# Simulated properties of K12Mg4Zn3Sn5F36, polymorph S57 (part 2 of 4)

The nominal charges in K12Mg4Zn3Sn5F36 are K +1, Mg +2, Zn +2, Sn +2 and F -1. A structure search gave the polymorphs and their orderings their names. “The learned potential” is the interatomic potential of that search. PET-MAD and PET-OMat are open learned potentials, and are named wherever they're used. Our DFT code, like VASP, is a plane-wave DFT code. These logs supplement a report on the compound, whose other calculations supply the inputs that aren't derived here.

S57, an ordered state, as relaxed in r²SCAN+rVV10 with no U, in fractional coordinates:
P1; a 7.062, b 11.222, c 12.117, α 72.3, β 80.2, γ 72.8
K 0.781 0.112 0.255
K 0.213 0.045 0.982
K 0.326 0.194 0.508
K 0.161 0.725 0.255
K 0.618 0.655 0.995
K 0.048 0.574 0.758
K 0.720 0.799 0.529
K 0.632 0.963 0.728
K 0.970 0.417 0.257
K 0.436 0.345 0.002
K 0.879 0.274 0.756
K 0.503 0.497 0.510
Mg 0.373 0.271 0.756
Mg 0.470 0.422 0.251
Mg 0.120 0.635 0.017
Mg 0.927 0.344 0.008
Zn 0.802 0.200 0.498
Zn 0.560 0.571 0.758
Zn 0.015 0.494 0.504
Sn 0.183 0.858 0.799
Sn 0.741 0.001 0.996
Sn 0.194 0.844 0.503
Sn 0.294 0.080 0.262
Sn 0.649 0.757 0.248
F 0.569 0.159 0.872
F 0.198 0.386 0.632
F 0.635 0.321 0.377
F 0.301 0.526 0.130
F 0.704 0.382 0.132
F 0.157 0.307 0.885
F 0.602 0.233 0.632
F 0.237 0.455 0.377
F 0.210 0.790 0.007
F 0.280 0.128 0.749
F 0.720 0.051 0.500
F 0.389 0.269 0.250
F 0.966 0.753 0.889
F 0.352 0.943 0.562
F 0.141 0.977 0.205
F 0.102 0.231 0.140
F 0.471 0.095 0.093
F 0.926 0.017 0.816
F 0.003 0.853 0.668
F 0.032 0.164 0.380
F 0.020 0.492 0.010
F 0.658 0.716 0.757
F 0.097 0.648 0.506
F 0.805 0.859 0.305
F 0.751 0.455 0.883
F 0.350 0.687 0.639
F 0.831 0.601 0.372
F 0.566 0.907 0.950
F 0.912 0.669 0.140
F 0.334 0.603 0.887
F 0.780 0.531 0.626
F 0.477 0.744 0.419
F 0.839 0.197 0.003
F 0.468 0.420 0.757
F 0.932 0.327 0.518
F 0.547 0.574 0.257
K has 7 to 12 F at 2.55–3.11 Å (uncounted ones from 3.07); Mg has 6 F at 1.91–2.07 Å; Zn has 5 or 6 F at 1.92–2.10 Å; Sn has 4 or 5 F at 2.08–2.49 Å (uncounted ones from 2.52).
By those neighbours, the K polyhedra share corners, edges and faces with one another and form a three-dimensional network; the Mg polyhedra share corners with one another and form chains; the Zn polyhedra share corners with one another and form isolated groups; the Sn polyhedra share corners with one another and form isolated groups. All the bonds between cations and anions together form a three-dimensional network.

A calculation below may use another cell or other axes, or relax the structure again.

## The vibrations under pressure: polymorph S57 of K12Mg4Zn3Sn5F36

The modes are from r²SCAN+rVV10, in our DFT code.

Pressure shortens bonds and usually raises their frequencies, and a mode that falls instead may point to a coming distortion. The elastic constants and the atoms' shifts under strain, from strained cells, gave the cell and the atoms for a small pressure of each sign. Each of those cells then had its force constants calculated as the relaxed one had, by displacements of 0.015 Å in r²SCAN+rVV10, in our DFT code.

### The squeezed cell

Its vectors, as rows in Å, are:

```
 7.0371   0.0019  -0.0044
 3.3169  10.6802   0.0007
 2.0565   3.2005  11.4656
```

It returned this stress in GPa, positive in tension:

```
-0.5514  -0.0011   0.0002
-0.0011  -0.5570   0.0028
 0.0002   0.0028  -0.5517
```

So its pressure is +0.5540 GPa from the relaxed cell's -0.0006, at a volume -1.20% from it. The largest force left on an atom is 3.8 meV/Å. Its displaced cells returned these forces in eV/Å, with the shifts in Å:

```
at rest
F1 0.00016 -0.00029 0.00091
F2 0.00001 -0.00022 -0.00011
F3 0.00076 0.00009 0.00099
F4 0.00007 -0.00038 0.00022
F5 0.00032 0.00035 0.00003
F6 -0.00027 0.00026 -0.00027
F7 -0.00087 0.00103 -0.00062
F8 -0.00031 -0.00041 -0.00020
F9 -0.00038 -0.00177 0.00172
F10 0.00108 0.00106 -0.00063
F11 -0.00082 0.00237 -0.00104
F12 0.00066 0.00139 -0.00045
F13 0.00095 -0.00099 0.00130
F14 0.00087 0.00043 0.00006
F15 0.00008 0.00099 0.00061
F16 -0.00042 0.00001 -0.00052
F17 -0.00016 0.00058 0.00019
F18 -0.00060 -0.00188 0.00135
F19 -0.00002 -0.00059 -0.00106
F20 0.00008 0.00064 -0.00056
F21 0.00027 -0.00005 0.00074
F22 0.00030 -0.00129 -0.00016
F23 -0.00094 -0.00132 0.00018
F24 0.00053 -0.00155 -0.00008
F25 -0.00025 0.00011 0.00017
F26 0.00063 -0.00107 -0.00109
F27 -0.00015 0.00004 -0.00066
F28 0.00014 0.00001 -0.00020
F29 0.00037 -0.00103 0.00006
F30 0.00036 -0.00142 0.00161
F31 0.00066 -0.00031 -0.00008
F32 -0.00029 -0.00066 0.00048
F33 0.00085 0.00061 -0.00003
F34 -0.00019 -0.00005 -0.00019
F35 0.00028 0.00117 -0.00100
F36 -0.00100 -0.00092 0.00027
Mg1 -0.00021 -0.00092 -0.00092
Mg2 -0.00004 -0.00024 -0.00001
Mg3 -0.00042 0.00157 -0.00239
Mg4 -0.00018 -0.00049 0.00084
K1 0.00030 0.00066 -0.00054
K2 -0.00070 0.00065 -0.00039
K3 0.00216 0.00058 0.00105
K4 -0.00029 -0.00075 0.00073
K5 -0.00024 -0.00037 -0.00068
K6 0.00010 0.00018 -0.00017
K7 -0.00118 -0.00151 0.00072
K8 0.00066 0.00083 0.00019
K9 -0.00045 -0.00020 0.00033
K10 0.00030 -0.00026 -0.00040
K11 0.00001 0.00061 0.00043
K12 0.00026 -0.00026 0.00074
Zn1 -0.00195 -0.00126 0.00175
Zn2 -0.00040 0.00220 0.00005
Zn3 -0.00003 -0.00067 0.00076
Sn1 -0.00099 0.00334 -0.00162
Sn2 0.00076 0.00026 -0.00249
Sn3 -0.00054 0.00051 0.00234
Sn4 0.00036 -0.00005 -0.00206
Sn5 -0.00005 0.00064 0.00005

F1 moved by 0.01500 0.00000 -0.00001
F1 -0.07774 0.03237 -0.03528
F2 0.00183 -0.00172 0.00235
F3 0.00080 -0.00011 0.00177
F4 0.00005 -0.00095 0.00004
F5 0.00029 0.00059 -0.00003
F6 0.01122 -0.00823 -0.00272
F7 -0.00463 0.00185 0.00294
F8 -0.00037 -0.00069 0.00047
F9 0.00099 -0.00254 0.00080
F10 0.01335 0.00604 0.00738
F11 -0.00093 0.00300 -0.00042
F12 0.00070 0.00170 -0.00050
F13 0.00131 -0.00206 0.00040
F14 0.00128 0.00104 0.00014
F15 0.00092 0.00167 0.00044
F16 0.00003 0.00032 -0.00147
F17 -0.00429 0.00226 -0.00697
F18 0.01129 -0.01471 -0.00219
F19 -0.00030 -0.00079 -0.00110
F20 -0.00009 0.00098 -0.00012
F21 0.00033 -0.00133 0.00000
F22 0.00058 -0.00139 -0.00028
F23 -0.00096 -0.00179 0.00069
F24 0.00057 -0.00154 0.00133
F25 0.00030 0.00031 -0.00025
F26 0.00079 -0.00181 -0.00053
F27 0.00060 -0.00091 0.00062
F28 -0.00465 0.00682 -0.00574
F29 0.00035 -0.00246 0.00041
F30 0.00048 -0.00258 0.00127
F31 0.00049 -0.00030 0.00026
F32 -0.00114 -0.00009 0.00282
F33 0.00936 0.00379 0.00495
F34 -0.00387 -0.00422 0.00124
F35 0.00017 0.00087 -0.00084
F36 -0.00180 -0.00287 0.00066
Mg1 0.01943 -0.00620 0.00827
Mg2 0.00031 0.00043 -0.00042
Mg3 -0.00079 0.00371 -0.00164
Mg4 -0.00437 -0.00108 0.00387
K1 0.00021 -0.00024 -0.00149
K2 -0.00583 -0.00191 0.00399
K3 0.00187 0.00025 -0.00040
K4 -0.00063 -0.00028 0.00008
K5 -0.00013 0.00003 -0.00017
K6 -0.00024 0.00153 -0.00048
K7 -0.00123 -0.00166 0.00012
K8 0.00275 -0.00201 -0.00057
K9 -0.00057 0.00027 0.00020
K10 0.00309 0.00101 0.00142
K11 0.00209 0.00092 -0.00018
K12 0.00058 0.00038 -0.00030
Zn1 -0.00101 -0.00197 0.00029
Zn2 0.00058 0.00380 0.00012
Zn3 -0.00098 0.00027 -0.00090
Sn1 -0.00450 0.00589 0.00057
Sn2 0.03203 -0.01499 0.01825
Sn3 -0.00033 0.00014 0.00141
Sn4 0.00013 -0.00123 -0.00126
Sn5 0.00019 0.00243 -0.00312

F1 moved by -0.01500 0.00000 0.00001
F1 0.07836 -0.03297 0.03805
F2 -0.00181 0.00131 -0.00259
F3 0.00072 0.00028 0.00021
F4 0.00008 0.00018 0.00040
F5 0.00034 0.00012 0.00011
F6 -0.01197 0.00896 0.00220
F7 0.00290 0.00021 -0.00403
F8 -0.00025 -0.00013 -0.00088
F9 -0.00175 -0.00101 0.00266
F10 -0.01141 -0.00403 -0.00886
F11 -0.00070 0.00174 -0.00166
F12 0.00061 0.00107 -0.00040
F13 0.00058 0.00009 0.00221
F14 0.00045 -0.00017 -0.00003
F15 -0.00075 0.00032 0.00080
F16 -0.00086 -0.00031 0.00045
F17 0.00405 -0.00110 0.00715
F18 -0.01222 0.01054 0.00476
F19 0.00024 -0.00039 -0.00102
F20 0.00026 0.00030 -0.00100
F21 0.00022 0.00125 0.00150
F22 0.00003 -0.00118 -0.00005
F23 -0.00092 -0.00084 -0.00033
F24 0.00049 -0.00157 -0.00149
F25 -0.00082 -0.00008 0.00058
F26 0.00047 -0.00033 -0.00165
F27 -0.00090 0.00099 -0.00195
F28 0.00498 -0.00671 0.00527
F29 0.00039 0.00041 -0.00030
F30 0.00024 -0.00026 0.00195
F31 0.00082 -0.00032 -0.00042
F32 0.00055 -0.00123 -0.00186
F33 -0.00747 -0.00247 -0.00480
F34 0.00351 0.00400 -0.00157
F35 0.00037 0.00147 -0.00117
F36 -0.00019 0.00103 -0.00012
Mg1 -0.02103 0.00534 -0.01168
Mg2 -0.00038 -0.00090 0.00040
Mg3 -0.00006 -0.00057 -0.00315
Mg4 0.00403 0.00005 -0.00223
K1 0.00039 0.00156 0.00040
K2 0.00433 0.00323 -0.00478
K3 0.00245 0.00092 0.00251
K4 0.00004 -0.00122 0.00138
K5 -0.00035 -0.00078 -0.00118
K6 0.00043 -0.00120 0.00015
K7 -0.00112 -0.00136 0.00133
K8 -0.00144 0.00366 0.00093
K9 -0.00033 -0.00066 0.00046
K10 -0.00250 -0.00152 -0.00222
K11 -0.00169 0.00043 0.00085
K12 -0.00006 -0.00089 0.00178
Zn1 -0.00286 -0.00055 0.00319
Zn2 -0.00136 0.00061 -0.00001
Zn3 0.00092 -0.00162 0.00243
Sn1 0.00252 0.00083 -0.00383
Sn2 -0.03008 0.01464 -0.02219
Sn3 -0.00074 0.00088 0.00328
Sn4 0.00055 0.00115 -0.00285
Sn5 -0.00028 -0.00114 0.00321

F1 moved by 0.00445 0.01433 0.00000
F1 0.00789 -0.07208 0.03153
F2 -0.00080 -0.00033 -0.00191
F3 0.00073 -0.00001 0.00074
F4 0.00003 0.00116 0.00074
F5 0.00065 0.00107 0.00108
F6 -0.00573 0.00114 0.00091
F7 -0.00115 -0.00271 -0.00304
F8 -0.00026 -0.00023 -0.00067
F9 -0.00059 -0.00007 0.00216
F10 0.00614 -0.00153 0.00317
F11 -0.00110 0.00155 -0.00066
F12 0.00029 0.00055 0.00046
F13 0.00059 0.00066 0.00154
F14 0.00104 0.00063 0.00058
F15 -0.00063 -0.00004 -0.00016
F16 0.00013 -0.00104 0.00104
F17 0.00036 -0.00484 -0.00093
F18 -0.00870 0.00200 0.00353
F19 0.00011 0.00020 -0.00011
F20 0.00046 -0.00002 -0.00086
F21 0.00006 0.00163 0.00133
F22 0.00061 0.00095 -0.00007
F23 -0.00071 -0.00036 -0.00047
F24 0.00038 -0.00161 -0.00133
F25 0.00068 0.00206 0.00056
F26 -0.00006 0.00122 -0.00237
F27 -0.00087 0.00116 -0.00213
F28 0.00191 0.01728 -0.00996
F29 0.00024 0.00032 -0.00031
F30 -0.00017 0.00190 0.00194
F31 0.00156 0.00045 -0.00160
F32 0.00025 -0.00071 -0.00141
F33 0.00647 -0.00284 0.00605
F34 0.00004 0.01530 -0.00918
F35 0.00030 0.00076 -0.00188
F36 -0.00029 0.00091 -0.00010
Mg1 0.00181 0.01201 -0.00186
Mg2 -0.00024 -0.00121 -0.00061
Mg3 0.00013 -0.00214 -0.00264
Mg4 -0.00068 -0.00178 -0.00197
K1 0.00038 0.00196 -0.00070
K2 -0.00219 0.00411 -0.00002
K3 0.00218 0.00143 0.00089
K4 -0.00012 -0.00150 0.00159
K5 -0.00055 -0.00308 -0.00069
K6 0.00063 -0.00188 0.00020
K7 -0.00120 -0.00215 0.00102
K8 0.00077 -0.00050 -0.00299
K9 -0.00037 -0.00069 0.00020
K10 0.00067 0.00035 -0.00243
K11 -0.00078 0.00369 0.00100
K12 0.00027 -0.00077 0.00255
Zn1 -0.00209 0.00046 0.00266
Zn2 -0.00268 -0.00447 0.00100
Zn3 0.00004 -0.00148 0.00304
Sn1 -0.00025 -0.00035 -0.00332
Sn2 -0.00485 0.03302 -0.01885
Sn3 -0.00054 -0.00077 0.00283
Sn4 0.00009 0.00269 -0.00209
Sn5 -0.00025 -0.00140 0.00327

F1 moved by -0.00445 -0.01433 0.00000
F1 -0.00827 0.07221 -0.03081
F2 0.00083 -0.00011 0.00170
F3 0.00078 0.00018 0.00125
F4 0.00010 -0.00191 -0.00029
F5 0.00000 -0.00037 -0.00100
F6 0.00520 -0.00069 -0.00146
F7 -0.00062 0.00475 0.00195
F8 -0.00036 -0.00059 0.00027
F9 -0.00018 -0.00346 0.00130
F10 -0.00396 0.00369 -0.00444
F11 -0.00054 0.00320 -0.00142
F12 0.00103 0.00222 -0.00135
F13 0.00132 -0.00262 0.00107
F14 0.00069 0.00025 -0.00047
F15 0.00080 0.00202 0.00138
F16 -0.00097 0.00104 -0.00208
F17 -0.00066 0.00600 0.00111
F18 0.00758 -0.00574 -0.00087
F19 -0.00016 -0.00137 -0.00201
F20 -0.00029 0.00130 -0.00026
F21 0.00047 -0.00172 0.00016
F22 -0.00001 -0.00352 -0.00025
F23 -0.00117 -0.00228 0.00082
F24 0.00069 -0.00150 0.00116
F25 -0.00115 -0.00185 -0.00022
F26 0.00131 -0.00335 0.00018
F27 0.00057 -0.00107 0.00080
F28 -0.00178 -0.01797 0.00994
F29 0.00050 -0.00236 0.00043
F30 0.00087 -0.00470 0.00128
F31 -0.00024 -0.00107 0.00143
F32 -0.00083 -0.00061 0.00236
F33 -0.00469 0.00405 -0.00605
F34 -0.00046 -0.01506 0.00853
F35 0.00025 0.00157 -0.00012
F36 -0.00170 -0.00273 0.00065
Mg1 -0.00224 -0.01385 0.00000
Mg2 0.00017 0.00073 0.00057
Mg3 -0.00097 0.00526 -0.00215
Mg4 0.00030 0.00082 0.00364
K1 0.00022 -0.00064 -0.00039
K2 0.00074 -0.00284 -0.00073
K3 0.00214 -0.00026 0.00121
K4 -0.00047 0.00000 -0.00013
K5 0.00007 0.00235 -0.00067
K6 -0.00043 0.00223 -0.00053
K7 -0.00116 -0.00087 0.00044
K8 0.00054 0.00205 0.00334
K9 -0.00052 0.00029 0.00045
K10 -0.00007 -0.00056 0.00180
K11 0.00092 -0.00241 -0.00021
K12 0.00026 0.00026 -0.00106
Zn1 -0.00179 -0.00299 0.00081
Zn2 0.00186 0.00882 -0.00087
Zn3 -0.00011 0.00014 -0.00151
Sn1 -0.00172 0.00698 0.00008
Sn2 0.00704 -0.03303 0.01479
Sn3 -0.00054 0.00179 0.00187
Sn4 0.00061 -0.00277 -0.00201
Sn5 0.00016 0.00267 -0.00316

F1 moved by 0.00255 0.00397 0.01424
F1 -0.03904 0.02448 -0.10533
F2 0.00182 -0.00238 0.00223
F3 0.00117 -0.00021 0.00374
F4 0.00008 -0.00025 0.00043
F5 0.00051 0.00096 0.00040
F6 0.00157 -0.00160 -0.00499
F7 -0.00354 0.00177 0.02019
F8 -0.00045 -0.00066 0.00134
F9 0.00099 -0.00340 -0.00056
F10 0.01239 0.00489 0.00305
F11 -0.00074 0.00432 0.00098
F12 0.00097 0.00230 0.00052
F13 0.00185 -0.00145 -0.00082
F14 0.00166 0.00130 0.00110
F15 0.00060 0.00126 0.00136
F16 -0.00063 0.00076 -0.00025
F17 -0.00640 -0.00005 0.02804
F18 -0.00681 0.00410 -0.00329
F19 -0.00081 0.00018 0.00023
F20 -0.00195 0.00278 0.00214
F21 0.00008 -0.00024 -0.00009
F22 0.00042 -0.00071 -0.00062
F23 -0.00124 -0.00257 0.00099
F24 0.00061 -0.00171 0.00169
F25 -0.00046 0.00028 -0.00183
F26 0.00125 -0.00212 0.00032
F27 0.00088 -0.00142 0.00155
F28 -0.00330 -0.00069 -0.00615
F29 0.00038 -0.00256 0.00054
F30 0.00073 -0.00150 -0.00020
F31 0.00032 -0.00116 0.00060
F32 -0.00136 -0.00026 0.00348
F33 0.00839 0.00316 0.00199
F34 -0.00178 -0.00890 0.00019
F35 -0.00082 0.00033 0.00067
F36 -0.00189 -0.00309 0.00115
Mg1 0.01118 -0.00328 0.01941
Mg2 -0.00020 -0.00017 -0.00212
Mg3 -0.00083 0.00299 -0.00065
Mg4 -0.00179 -0.00238 0.00360
K1 -0.00004 -0.00040 -0.00247
K2 -0.00179 0.00040 0.00415
K3 0.00120 -0.00033 -0.00162
K4 -0.00060 0.00007 -0.00042
K5 -0.00007 0.00012 0.00034
K6 -0.00017 0.00115 0.00037
K7 -0.00126 -0.00179 -0.00053
K8 0.00077 -0.00487 -0.00006
K9 -0.00038 -0.00013 -0.00067
K10 0.00093 0.00088 0.00404
K11 0.00136 0.00196 0.00305
K12 0.00039 0.00147 -0.00134
Zn1 0.00130 -0.00424 -0.00514
Zn2 0.00075 0.00466 0.00131
Zn3 -0.00046 0.00139 -0.00238
Sn1 -0.00190 0.00069 0.00228
Sn2 0.02189 -0.01436 0.03844
Sn3 -0.00020 0.00028 -0.00100
Sn4 0.00414 -0.00328 -0.00866
Sn5 0.00032 0.00325 -0.00446

F1 moved by -0.00255 -0.00397 -0.01424
F1 0.03997 -0.02491 0.10656
F2 -0.00182 0.00197 -0.00244
F3 0.00033 0.00039 -0.00180
F4 0.00005 -0.00051 0.00001
F5 0.00013 -0.00026 -0.00034
F6 -0.00201 0.00204 0.00445
F7 0.00184 0.00032 -0.02203
F8 -0.00017 -0.00016 -0.00175
F9 -0.00173 -0.00014 0.00401
F10 -0.01042 -0.00280 -0.00433
F11 -0.00090 0.00039 -0.00307
F12 0.00035 0.00048 -0.00143
F13 0.00004 -0.00053 0.00343
F14 0.00006 -0.00044 -0.00097
F15 -0.00044 0.00071 -0.00015
F16 -0.00022 -0.00074 -0.00081
F17 0.00579 0.00116 -0.02662
F18 0.00555 -0.00778 0.00604
F19 0.00077 -0.00135 -0.00233
F20 0.00210 -0.00149 -0.00325
F21 0.00045 0.00015 0.00157
F22 0.00017 -0.00187 0.00031
F23 -0.00064 -0.00007 -0.00063
F24 0.00046 -0.00140 -0.00186
F25 -0.00004 -0.00008 0.00217
F26 0.00002 -0.00003 -0.00248
F27 -0.00118 0.00151 -0.00289
F28 0.00359 0.00088 0.00566
F29 0.00035 0.00050 -0.00043
F30 -0.00002 -0.00134 0.00342
F31 0.00098 0.00055 -0.00075
F32 0.00078 -0.00107 -0.00253
F33 -0.00648 -0.00188 -0.00199
F34 0.00141 0.00875 -0.00048
F35 0.00140 0.00203 -0.00266
F36 -0.00010 0.00126 -0.00062
Mg1 -0.01308 0.00253 -0.02263
Mg2 0.00013 -0.00032 0.00212
Mg3 -0.00002 0.00016 -0.00413
Mg4 0.00142 0.00140 -0.00188
K1 0.00064 0.00172 0.00140
K2 0.00035 0.00090 -0.00491
K3 0.00313 0.00150 0.00373
K4 0.00002 -0.00156 0.00188
K5 -0.00041 -0.00086 -0.00169
K6 0.00036 -0.00079 -0.00072
K7 -0.00109 -0.00122 0.00197
K8 0.00054 0.00650 0.00036
K9 -0.00051 -0.00027 0.00134
K10 -0.00033 -0.00112 -0.00465
K11 -0.00132 -0.00074 -0.00222
K12 0.00013 -0.00201 0.00282
Zn1 -0.00523 0.00176 0.00868
Zn2 -0.00154 -0.00024 -0.00121
Zn3 0.00040 -0.00275 0.00389
Sn1 -0.00007 0.00597 -0.00555
Sn2 -0.01929 0.01328 -0.04209
Sn3 -0.00088 0.00076 0.00567
Sn4 -0.00337 0.00316 0.00451
Sn5 -0.00041 -0.00197 0.00457

F2 moved by 0.01500 0.00000 -0.00001
F1 0.00198 -0.00171 0.00290
F2 -0.08417 0.02637 -0.05274
F3 0.00157 -0.00027 0.00031
F4 0.00003 -0.00032 0.00074
F5 0.00038 0.00041 0.00014
F6 -0.00332 0.00063 0.00123
F7 0.01215 -0.00876 -0.00362
F8 -0.00528 0.00137 0.00387
F9 -0.00038 -0.00178 0.00192
F10 -0.00319 -0.00043 -0.00017
F11 -0.00092 0.00121 -0.00170
F12 0.00049 0.00155 -0.00023
F13 0.00082 -0.00099 0.00134
F14 0.00039 0.00012 -0.00042
F15 0.00014 0.00096 0.00082
F16 -0.00038 -0.00002 -0.00007
F17 -0.00033 0.00057 0.00087
F18 -0.00041 -0.00157 0.00138
F19 -0.00010 -0.00072 -0.00145
F20 -0.00026 0.00171 0.00049
F21 0.00014 0.00016 0.00102
F22 0.00021 -0.00229 -0.00079
F23 -0.00700 -0.00762 0.00100
F24 0.00064 -0.00175 0.00018
F25 0.00070 -0.00007 -0.00028
F26 0.00090 0.00003 -0.00170
F27 0.00107 -0.00070 0.00051
F28 0.00020 -0.00019 0.00007
F29 0.00036 -0.00107 0.00043
F30 0.00025 -0.00054 0.00219
F31 0.01495 -0.00948 -0.00473
F32 -0.00004 0.00006 0.00020
F33 0.00087 0.00059 -0.00026
F34 0.01481 0.00771 0.00853
F35 0.01490 0.01252 0.00448
F36 -0.00102 -0.00088 -0.00009
Mg1 0.02214 -0.00957 0.01361
Mg2 0.00095 -0.00064 -0.00025
Mg3 -0.00025 0.00138 -0.00298
Mg4 0.00040 -0.00071 0.00057
K1 0.00023 0.00073 -0.00060
K2 -0.00042 0.00081 -0.00076
K3 0.00534 0.00095 0.00219
K4 -0.00001 -0.00052 0.00027
K5 -0.00030 -0.00035 -0.00074
K6 0.00317 -0.00084 0.00013
K7 -0.00146 -0.00039 0.00058
K8 0.00059 0.00196 0.00002
K9 -0.00081 -0.00043 -0.00063
K10 0.00003 -0.00040 -0.00154
K11 -0.00026 0.00004 0.00169
K12 0.00170 -0.00106 0.00146
Zn1 -0.00800 -0.00238 0.00462
Zn2 -0.00616 0.00002 0.00294
Zn3 0.02203 -0.00928 0.01829
Sn1 -0.00065 0.00327 -0.00147
Sn2 0.00004 0.00089 -0.00345
Sn3 0.00091 0.00087 0.00346
Sn4 0.00061 -0.00021 -0.00297
Sn5 -0.00096 0.00108 -0.00055

F2 moved by -0.01500 0.00000 0.00001
F1 -0.00166 0.00113 -0.00107
F2 0.08412 -0.02681 0.05274
F3 -0.00008 0.00044 0.00163
F4 0.00010 -0.00045 -0.00029
F5 0.00026 0.00029 -0.00008
F6 0.00278 -0.00012 -0.00190
F7 -0.01370 0.01059 0.00238
F8 0.00466 -0.00218 -0.00419
F9 -0.00037 -0.00177 0.00152
F10 0.00534 0.00272 -0.00120
F11 -0.00073 0.00350 -0.00039
F12 0.00083 0.00123 -0.00066
F13 0.00108 -0.00099 0.00126
F14 0.00134 0.00076 0.00053
F15 0.00003 0.00103 0.00041
F16 -0.00047 0.00004 -0.00099
F17 -0.00001 0.00058 -0.00050
F18 -0.00078 -0.00221 0.00133
F19 0.00005 -0.00046 -0.00066
F20 0.00043 -0.00044 -0.00162
F21 0.00040 -0.00026 0.00046
F22 0.00040 -0.00027 0.00048
F23 0.00513 0.00488 -0.00058
F24 0.00043 -0.00136 -0.00035
F25 -0.00117 0.00028 0.00064
F26 0.00034 -0.00215 -0.00048
F27 -0.00132 0.00078 -0.00183
F28 0.00008 0.00021 -0.00047
F29 0.00037 -0.00099 -0.00032
F30 0.00044 -0.00228 0.00104
F31 -0.01387 0.00909 0.00462
F32 -0.00055 -0.00137 0.00076
F33 0.00084 0.00064 0.00020
F34 -0.01493 -0.00767 -0.00866
F35 -0.01458 -0.01038 -0.00665
F36 -0.00098 -0.00096 0.00063
Mg1 -0.02165 0.00682 -0.01391
Mg2 -0.00099 0.00015 0.00022
Mg3 -0.00060 0.00177 -0.00180
Mg4 -0.00078 -0.00026 0.00113
K1 0.00037 0.00059 -0.00049
K2 -0.00098 0.00050 -0.00001
K3 -0.00101 0.00020 -0.00010
K4 -0.00057 -0.00097 0.00118
K5 -0.00018 -0.00039 -0.00061
K6 -0.00298 0.00120 -0.00046
K7 -0.00091 -0.00264 0.00088
K8 0.00075 -0.00029 0.00036
K9 -0.00010 0.00004 0.00131
K10 0.00058 -0.00011 0.00073
K11 -0.00004 0.00110 -0.00068
K12 -0.00078 0.00066 -0.00020
Zn1 0.00412 -0.00008 -0.00108
Zn2 0.00536 0.00430 -0.00287
Zn3 -0.02304 0.00883 -0.01852
Sn1 -0.00134 0.00339 -0.00177
Sn2 0.00148 -0.00035 -0.00153
Sn3 -0.00196 0.00016 0.00123
Sn4 0.00011 0.00011 -0.00115
Sn5 0.00086 0.00020 0.00066

F2 moved by 0.00445 0.01433 0.00000
F1 -0.00075 -0.00036 -0.00054
F2 0.00038 -0.05999 0.02355
F3 0.00097 -0.00082 0.00214
F4 0.00011 -0.00053 0.00040
F5 0.00028 0.00009 0.00040
F6 -0.00078 -0.00295 -0.00099
F7 -0.00587 0.00182 -0.00006
F8 -0.00033 -0.00367 -0.00066
F9 -0.00031 -0.00136 0.00145
F10 0.00021 0.01699 -0.01199
F11 -0.00136 0.00387 -0.00062
F12 0.00088 0.00170 0.00018
F13 0.00180 0.00037 0.00123
F14 0.00260 0.00308 0.00090
F15 0.00029 0.00134 0.00025
F16 -0.00052 -0.00008 -0.00050
F17 -0.00006 0.00037 -0.00030
F18 -0.00072 -0.00049 0.00054
F19 0.00036 0.00065 -0.00027
F20 -0.00017 0.00192 0.00058
F21 0.00025 -0.00031 0.00149
F22 -0.00024 0.00017 0.00021
F23 -0.00021 0.01352 -0.00862
F24 0.00032 -0.00116 -0.00059
F25 -0.00007 -0.00082 0.00121
F26 0.00110 0.00128 -0.00143
F27 -0.00048 -0.00026 -0.00157
F28 -0.00010 0.00052 -0.00073
F29 0.00039 -0.00101 -0.00010
F30 0.00045 -0.00012 0.00222
F31 -0.00353 -0.00023 0.00072
F32 -0.00008 -0.00008 -0.00054
F33 0.00097 0.00027 -0.00045
F34 0.00732 -0.00089 0.00507
F35 0.00684 0.00073 0.00373
F36 -0.00091 -0.00113 -0.00012
Mg1 -0.00155 0.01682 -0.00716
Mg2 -0.00015 0.00090 -0.00068
Mg3 -0.00057 0.00093 -0.00289
Mg4 -0.00025 0.00091 0.00036
K1 0.00036 0.00030 -0.00072
K2 -0.00080 0.00040 0.00113
K3 0.00278 0.00097 -0.00075
K4 -0.00032 -0.00088 0.00181
K5 -0.00014 -0.00080 -0.00094
K6 0.00081 0.00248 -0.00058
K7 -0.00057 -0.00321 0.00104
K8 0.00158 -0.00135 0.00046
K9 -0.00046 0.00043 -0.00028
K10 0.00027 0.00042 -0.00100
K11 -0.00112 0.00405 0.00134
K12 0.00149 0.00347 0.00048
Zn1 -0.00239 -0.00306 -0.00056
Zn2 -0.00122 0.00051 -0.00182
Zn3 -0.00256 0.01214 -0.00476
Sn1 -0.00230 -0.00082 -0.00140
Sn2 0.00090 -0.00048 -0.00085
Sn3 -0.00312 -0.00542 0.00239
Sn4 0.00036 -0.00124 -0.00223
Sn5 -0.00004 0.00014 0.00166

F2 moved by -0.00445 -0.01433 0.00000
F1 0.00106 -0.00020 0.00234
F2 -0.00053 0.05971 -0.02402
F3 0.00054 0.00100 -0.00017
F4 0.00003 -0.00023 0.00005
F5 0.00035 0.00061 -0.00033
F6 0.00025 0.00347 0.00035
F7 0.00411 0.00029 -0.00116
F8 -0.00032 0.00287 0.00037
F9 -0.00044 -0.00219 0.00201
F10 0.00201 -0.01525 0.01103
F11 -0.00026 0.00087 -0.00146
F12 0.00044 0.00109 -0.00108
F13 0.00009 -0.00233 0.00139
F14 -0.00087 -0.00222 -0.00078
F15 -0.00013 0.00064 0.00098
F16 -0.00033 0.00010 -0.00055
F17 -0.00027 0.00079 0.00067
F18 -0.00049 -0.00327 0.00216
F19 -0.00041 -0.00182 -0.00185
F20 0.00033 -0.00062 -0.00169
F21 0.00029 0.00021 0.00001
F22 0.00084 -0.00275 -0.00054
F23 -0.00174 -0.01591 0.00873
F24 0.00074 -0.00195 0.00042
F25 -0.00043 0.00102 -0.00088
F26 0.00018 -0.00343 -0.00074
F27 0.00019 0.00033 0.00025
F28 0.00039 -0.00049 0.00033
F29 0.00035 -0.00105 0.00021
F30 0.00026 -0.00272 0.00100
F31 0.00488 -0.00045 -0.00090
F32 -0.00050 -0.00126 0.00150
F33 0.00073 0.00097 0.00039
F34 -0.00764 0.00073 -0.00541
F35 -0.00635 0.00168 -0.00580
F36 -0.00109 -0.00072 0.00066
Mg1 0.00127 -0.01856 0.00542
Mg2 0.00009 -0.00139 0.00064
Mg3 -0.00028 0.00222 -0.00191
Mg4 -0.00012 -0.00189 0.00133
K1 0.00024 0.00102 -0.00036
K2 -0.00059 0.00090 -0.00191
K3 0.00155 -0.00013 0.00268
K4 -0.00026 -0.00061 -0.00035
K5 -0.00034 0.00007 -0.00042
K6 -0.00065 -0.00178 0.00044
K7 -0.00178 0.00020 0.00041
K8 -0.00026 0.00302 -0.00008
K9 -0.00045 -0.00083 0.00093
K10 0.00034 -0.00093 0.00021
K11 0.00104 -0.00288 -0.00040
K12 -0.00082 -0.00394 0.00089
Zn1 -0.00150 0.00053 0.00403
Zn2 0.00041 0.00392 0.00194
Zn3 0.00255 -0.01368 0.00640
Sn1 0.00033 0.00750 -0.00186
Sn2 0.00062 0.00099 -0.00413
Sn3 0.00203 0.00644 0.00231
Sn4 0.00036 0.00113 -0.00188
Sn5 -0.00006 0.00116 -0.00156

F2 moved by 0.00255 0.00397 0.01424
F1 0.00242 -0.00296 0.00330
F2 -0.05732 0.02475 -0.10159
F3 0.00014 0.00099 0.00174
F4 0.00028 -0.00024 0.00290
F5 -0.00009 0.00095 0.00204
F6 -0.00191 -0.00038 0.01586
F7 0.00143 -0.00110 -0.00649
F8 -0.00438 0.00157 0.01696
F9 -0.00033 -0.00189 0.00257
F10 0.00019 -0.00781 -0.00164
F11 -0.00110 0.00281 -0.00174
F12 0.00082 0.00291 0.00125
F13 0.00116 -0.00007 0.00176
F14 0.00047 0.00093 -0.00146
F15 0.00052 0.00097 0.00167
F16 0.00017 -0.00037 0.00223
F17 -0.00070 0.00063 0.00250
F18 -0.00081 -0.00241 0.00173
F19 -0.00005 -0.00040 -0.00304
F20 -0.00056 0.00243 0.00132
F21 0.00042 0.00134 0.00286
F22 -0.00034 -0.00089 -0.00106
F23 -0.00496 -0.01419 -0.00035
F24 0.00066 -0.00202 0.00035
F25 -0.00099 0.00118 0.00105
F26 0.00031 0.00032 -0.00381
F27 0.00141 -0.00178 0.00099
F28 0.00025 -0.00043 0.00030
F29 0.00022 -0.00088 0.00152
F30 0.00051 0.00007 0.00266
F31 0.00571 -0.00410 -0.00845
F32 -0.00025 -0.00122 0.00074
F33 -0.00019 -0.00043 0.00143
F34 0.01446 0.00608 0.00393
F35 0.01408 0.01105 0.00067
F36 -0.00203 -0.00202 0.00157
Mg1 0.01418 -0.00702 0.03021
Mg2 0.00277 -0.00212 -0.00543
Mg3 -0.00082 0.00063 -0.00522
Mg4 0.00238 -0.00215 -0.00501
K1 0.00040 0.00033 -0.00168
K2 -0.00055 0.00221 -0.00219
K3 0.00315 -0.00046 0.00468
K4 -0.00016 0.00063 -0.00093
K5 -0.00008 -0.00086 -0.00186
K6 0.00121 -0.00139 0.00308
K7 -0.00149 -0.00100 0.00185
K8 0.00039 0.00121 0.00137
K9 -0.00138 -0.00088 -0.00223
K10 -0.00059 -0.00075 -0.00315
K11 0.00173 0.00214 0.00397
K12 -0.00050 0.00052 0.00567
Zn1 -0.00490 -0.00437 0.00357
Zn2 -0.00312 -0.00163 0.00340
Zn3 0.01718 -0.00709 0.03218
Sn1 -0.00081 0.00315 -0.00044
Sn2 0.00055 0.00227 -0.00532
Sn3 0.00113 0.00169 0.00586
Sn4 0.00009 -0.00101 -0.00584
Sn5 -0.00040 0.00257 -0.00256

F2 moved by -0.00255 -0.00397 -0.01424
F1 -0.00208 0.00238 -0.00149
F2 0.05752 -0.02520 0.10144
F3 0.00138 -0.00082 0.00025
F4 -0.00015 -0.00052 -0.00248
F5 0.00072 -0.00025 -0.00197
F6 0.00134 0.00084 -0.01600
F7 -0.00331 0.00324 0.00528
F8 0.00384 -0.00241 -0.01781
F9 -0.00042 -0.00166 0.00088
F10 0.00197 0.01002 0.00024
F11 -0.00053 0.00193 -0.00033
F12 0.00049 -0.00015 -0.00215
F13 0.00075 -0.00189 0.00084
F14 0.00125 -0.00007 0.00158
F15 -0.00036 0.00101 -0.00044
F16 -0.00102 0.00038 -0.00326
F17 0.00038 0.00052 -0.00213
F18 -0.00039 -0.00135 0.00096
F19 0.00000 -0.00077 0.00092
F20 0.00072 -0.00115 -0.00243
F21 0.00012 -0.00141 -0.00137
F22 0.00093 -0.00168 0.00073
F23 0.00311 0.01155 0.00080
F24 0.00041 -0.00109 -0.00051
F25 0.00049 -0.00097 -0.00072
F26 0.00096 -0.00247 0.00162
F27 -0.00169 0.00186 -0.00226
F28 0.00003 0.00045 -0.00071
F29 0.00051 -0.00116 -0.00141
F30 0.00021 -0.00289 0.00055
F31 -0.00433 0.00344 0.00830
F32 -0.00034 -0.00011 0.00023
F33 0.00188 0.00165 -0.00149
F34 -0.01458 -0.00612 -0.00428
F35 -0.01376 -0.00885 -0.00267
F36 0.00005 0.00019 -0.00103
Mg1 -0.01290 0.00375 -0.03016
Mg2 -0.00288 0.00166 0.00542
Mg3 -0.00003 0.00250 0.00043
Mg4 -0.00270 0.00116 0.00666
K1 0.00020 0.00100 0.00059
K2 -0.00085 -0.00089 0.00142
K3 0.00117 0.00136 -0.00276
K4 -0.00042 -0.00214 0.00238
K5 -0.00040 0.00012 0.00051
K6 -0.00103 0.00199 -0.00325
K7 -0.00087 -0.00201 -0.00041
K8 0.00094 0.00044 -0.00099
K9 0.00049 0.00049 0.00290
K10 0.00118 0.00024 0.00235
K11 -0.00175 -0.00093 -0.00306
K12 0.00107 -0.00101 -0.00422
Zn1 0.00104 0.00185 -0.00012
Zn2 0.00230 0.00602 -0.00324
Zn3 -0.01920 0.00719 -0.03264
Sn1 -0.00118 0.00350 -0.00278
Sn2 0.00097 -0.00173 0.00036
Sn3 -0.00219 -0.00065 -0.00118
Sn4 0.00063 0.00093 0.00171
Sn5 0.00030 -0.00130 0.00264

F3 moved by 0.01500 0.00000 -0.00001
F1 0.00020 -0.00032 0.00134
F2 0.00084 -0.00025 -0.00089
F3 -0.10050 0.05371 -0.08764
F4 0.00154 -0.00149 0.00232
F5 -0.00289 0.00073 0.00035
F6 -0.00021 0.00033 -0.00019
F7 -0.00530 0.00259 0.00295
F8 0.01581 -0.01121 -0.00272
F9 -0.00032 -0.00202 0.00214
F10 0.00096 0.00097 -0.00099
F11 -0.00581 -0.00172 -0.00068
F12 0.01351 0.01030 0.00810
F13 0.00096 -0.00109 0.00147
F14 0.00104 0.00085 -0.00001
F15 0.00047 0.00108 0.00094
F16 0.00051 -0.00015 -0.00101
F17 0.00013 0.00090 -0.00056
F18 -0.00049 -0.00210 0.00185
F19 0.00023 -0.00087 -0.00108
F20 0.01454 -0.01126 -0.00530
F21 0.00041 -0.00002 0.00055
F22 0.00027 -0.00134 -0.00002
F23 -0.00106 -0.00249 -0.00035
F24 0.00044 -0.00179 -0.00035
F25 -0.00027 0.00018 0.00049
F26 0.00062 -0.00118 -0.00106
F27 0.00078 0.00064 -0.00086
F28 0.00014 -0.00003 -0.00004
F29 0.00064 -0.00075 -0.00012
F30 0.00033 -0.00150 0.00203
F31 0.00048 0.00042 0.00031
F32 -0.00010 -0.00107 0.00027
F33 0.00076 0.00077 0.00020
F34 -0.00031 0.00024 -0.00002
F35 0.01313 0.00793 0.00521
F36 -0.00519 -0.00310 0.00092
Mg1 0.00069 -0.00142 -0.00116
Mg2 0.03039 -0.01356 0.02832
Mg3 -0.00123 0.00191 -0.00299
Mg4 0.00024 -0.00067 0.00077
K1 0.00288 -0.00018 -0.00018
K2 -0.00069 0.00070 -0.00050
K3 0.00066 -0.00092 0.00356
K4 -0.00056 0.00031 0.00041
K5 0.00001 -0.00021 -0.00100
K6 0.00002 0.00022 -0.00018
K7 -0.00112 -0.00127 0.00079
K8 0.00111 0.00109 -0.00024
K9 -0.00064 -0.00091 0.00101
K10 0.00017 -0.00054 -0.00141
K11 -0.00031 0.00029 -0.00063
K12 0.00307 -0.00002 0.00183
Zn1 0.03077 -0.02615 0.04116
Zn2 -0.00019 0.00202 -0.00033
Zn3 -0.00566 -0.00198 0.00418
Sn1 -0.00133 0.00372 -0.00215
Sn2 0.00076 0.00028 -0.00303
Sn3 -0.00090 0.00174 0.00247
Sn4 -0.00535 -0.00151 0.00155
Sn5 0.00091 0.00114 0.00048

F3 moved by -0.01500 0.00000 0.00001
F1 0.00012 -0.00025 0.00046
F2 -0.00080 -0.00018 0.00070
F3 0.10233 -0.05310 0.08970
F4 -0.00140 0.00074 -0.00190
F5 0.00351 -0.00002 -0.00015
F6 -0.00033 0.00018 -0.00036
F7 0.00356 -0.00055 -0.00426
F8 -0.01677 0.01070 0.00234
F9 -0.00044 -0.00152 0.00131
F10 0.00121 0.00115 -0.00026
F11 0.00418 0.00656 -0.00145
F12 -0.01240 -0.00769 -0.00924
F13 0.00094 -0.00089 0.00114
F14 0.00070 0.00000 0.00014
F15 -0.00032 0.00089 0.00028
F16 -0.00137 0.00016 -0.00005
F17 -0.00045 0.00025 0.00091
F18 -0.00071 -0.00167 0.00085
F19 -0.00028 -0.00030 -0.00103
F20 -0.01414 0.01228 0.00414
F21 0.00012 -0.00007 0.00093
F22 0.00033 -0.00124 -0.00031
F23 -0.00081 -0.00014 0.00072
F24 0.00062 -0.00131 0.00018
F25 -0.00023 0.00004 -0.00014
F26 0.00064 -0.00097 -0.00111
F27 -0.00110 -0.00053 -0.00049
F28 0.00015 0.00005 -0.00036
F29 0.00009 -0.00129 0.00023
F30 0.00039 -0.00133 0.00119
F31 0.00082 -0.00103 -0.00046
F32 -0.00049 -0.00027 0.00069
F33 0.00093 0.00046 -0.00025
F34 -0.00007 -0.00035 -0.00037
F35 -0.01240 -0.00551 -0.00703
F36 0.00319 0.00109 -0.00029
Mg1 -0.00113 -0.00041 -0.00068
Mg2 -0.03144 0.01413 -0.03051
Mg3 0.00038 0.00123 -0.00179
Mg4 -0.00056 -0.00032 0.00090
K1 -0.00228 0.00147 -0.00092
K2 -0.00070 0.00061 -0.00027
K3 0.00344 0.00202 -0.00136
K4 -0.00004 -0.00182 0.00104
K5 -0.00049 -0.00052 -0.00035
K6 0.00017 0.00013 -0.00017
K7 -0.00123 -0.00176 0.00066
K8 0.00021 0.00058 0.00064
K9 0.00007 0.00059 -0.00050
K10 0.00043 0.00002 0.00063
K11 0.00034 0.00093 0.00149
K12 -0.00255 -0.00051 -0.00035
Zn1 -0.03399 0.02224 -0.03550
Zn2 -0.00061 0.00237 0.00044
Zn3 0.00560 0.00058 -0.00271
Sn1 -0.00065 0.00295 -0.00109
Sn2 0.00076 0.00025 -0.00193
Sn3 -0.00017 -0.00072 0.00220
Sn4 0.00609 0.00147 -0.00563
Sn5 -0.00097 0.00015 -0.00037

F3 moved by 0.00445 0.01433 0.00000
F1 -0.00002 -0.00033 0.00078
F2 -0.00009 -0.00103 0.00085
F3 0.02158 -0.06220 0.04153
F4 -0.00055 -0.00102 -0.00091
F5 -0.00034 -0.00300 -0.00004
F6 -0.00029 -0.00005 0.00001
F7 -0.00053 -0.00258 -0.00271
F8 -0.00613 -0.00035 0.00054
F9 -0.00044 -0.00134 0.00091
F10 0.00126 0.00062 -0.00114
F11 -0.00050 0.01521 -0.00928
F12 0.00934 0.00262 0.00548
F13 0.00116 -0.00063 0.00079
F14 0.00178 0.00148 -0.00025
F15 0.00029 0.00244 0.00130
F16 -0.00014 -0.00072 0.00039
F17 -0.00059 0.00131 0.00130
F18 -0.00072 -0.00190 0.00091
F19 -0.00068 -0.00011 -0.00160
F20 -0.00687 0.00262 0.00128
F21 0.00024 -0.00049 0.00032
F22 0.00044 -0.00065 -0.00040
F23 -0.00072 0.00088 0.00049
F24 0.00211 0.00097 0.00084
F25 -0.00022 -0.00007 0.00033
F26 0.00015 0.00048 -0.00132
F27 0.00050 0.00202 -0.00108
F28 0.00028 0.00032 -0.00062
F29 0.00036 -0.00033 -0.00052
F30 0.00034 -0.00119 0.00135
F31 0.00106 0.00030 0.00083
F32 -0.00113 0.00173 0.00099
F33 0.00097 0.00073 0.00062
F34 -0.00022 -0.00036 0.00062
F35 0.00314 -0.00217 0.00217
F36 -0.00045 0.01736 -0.01110
Mg1 -0.00043 0.00063 -0.00120
Mg2 -0.00402 0.01475 -0.00887
Mg3 -0.00046 0.00129 -0.00113
Mg4 -0.00025 0.00071 0.00032
K1 0.00142 -0.00074 -0.00273
K2 -0.00068 0.00041 -0.00054
K3 0.00125 0.00358 0.00194
K4 0.00030 -0.00247 0.00112
K5 -0.00027 -0.00054 0.00042
K6 0.00015 -0.00018 -0.00037
K7 -0.00152 -0.00357 0.00080
K8 0.00046 0.00049 0.00172
K9 -0.00128 0.00309 0.00091
K10 0.00030 0.00035 -0.00104
K11 0.00004 0.00128 0.00007
K12 0.00060 0.00312 0.00081
Zn1 -0.01589 0.01894 -0.01923
Zn2 -0.00046 0.00137 -0.00067
Zn3 -0.00050 -0.00146 -0.00143
Sn1 -0.00079 0.00260 -0.00026
Sn2 0.00083 -0.00086 -0.00230
Sn3 0.00030 -0.00366 0.00241
Sn4 -0.00026 -0.00331 -0.00457
Sn5 -0.00325 -0.00634 0.00042

F3 moved by -0.00445 -0.01433 0.00000
F1 0.00034 -0.00024 0.00103
F2 0.00010 0.00059 -0.00106
F3 -0.02031 0.06201 -0.03995
F4 0.00069 0.00024 0.00136
F5 0.00096 0.00371 0.00022
F6 -0.00025 0.00056 -0.00056
F7 -0.00120 0.00463 0.00139
F8 0.00555 -0.00055 -0.00094
F9 -0.00032 -0.00221 0.00254
F10 0.00091 0.00150 -0.00013
F11 -0.00108 -0.01071 0.00742
F12 -0.00810 0.00020 -0.00645
F13 0.00074 -0.00134 0.00181
F14 -0.00005 -0.00061 0.00037
F15 -0.00011 -0.00046 -0.00007
F16 -0.00072 0.00075 -0.00144
F17 0.00026 -0.00015 -0.00093
F18 -0.00048 -0.00186 0.00178
F19 0.00063 -0.00106 -0.00051
F20 0.00701 -0.00126 -0.00237
F21 0.00030 0.00039 0.00117
F22 0.00017 -0.00192 0.00008
F23 -0.00117 -0.00352 -0.00013
F24 -0.00104 -0.00408 -0.00101
F25 -0.00028 0.00028 0.00002
F26 0.00110 -0.00261 -0.00085
F27 -0.00078 -0.00194 -0.00024
F28 0.00000 -0.00030 0.00022
F29 0.00038 -0.00173 0.00063
F30 0.00037 -0.00165 0.00187
F31 0.00026 -0.00093 -0.00098
F32 0.00054 -0.00304 -0.00004
F33 0.00073 0.00051 -0.00068
F34 -0.00015 0.00025 -0.00099
F35 -0.00261 0.00443 -0.00415
F36 -0.00159 -0.01880 0.01132
Mg1 0.00000 -0.00245 -0.00063
Mg2 0.00401 -0.01549 0.00901
Mg3 -0.00040 0.00187 -0.00366
Mg4 -0.00008 -0.00171 0.00134
K1 -0.00082 0.00186 0.00156
K2 -0.00072 0.00089 -0.00024
K3 0.00299 -0.00247 0.00023
K4 -0.00088 0.00098 0.00033
K5 -0.00021 -0.00019 -0.00177
K6 0.00005 0.00053 0.00003
K7 -0.00084 0.00055 0.00064
K8 0.00086 0.00117 -0.00134
K9 0.00046 -0.00346 -0.00030
K10 0.00030 -0.00087 0.00024
K11 -0.00002 -0.00006 0.00080
K12 -0.00010 -0.00323 0.00095
Zn1 0.01226 -0.02105 0.02287
Zn2 -0.00035 0.00303 0.00076
Zn3 0.00041 0.00016 0.00296
Sn1 -0.00119 0.00407 -0.00299
Sn2 0.00070 0.00138 -0.00265
Sn3 -0.00137 0.00466 0.00227
Sn4 0.00099 0.00318 0.00043
Sn5 0.00313 0.00760 -0.00031

F3 moved by 0.00255 0.00397 0.01424
F1 0.00086 -0.00079 0.00369
F2 -0.00058 0.00090 0.00056
F3 -0.08649 0.05447 -0.14171
F4 0.00213 -0.00252 0.00236
F5 -0.00245 0.00094 0.01765
F6 -0.00066 0.00093 0.00161
F7 -0.00444 0.00191 0.01624
F8 0.00192 -0.00261 -0.00633
F9 -0.00029 -0.00234 0.00305
F10 0.00019 0.00042 0.00088
F11 -0.00393 -0.00818 -0.00180
F12 0.01490 0.00970 0.00411
F13 0.00056 -0.00149 0.00232
F14 0.00030 -0.00030 -0.00021
F15 0.00005 0.00189 0.00087
F16 -0.00130 0.00162 -0.00069
F17 -0.00028 0.00151 0.00027
F18 -0.00052 -0.00238 0.00313
F19 0.00065 -0.00117 -0.00125
F20 0.00419 -0.00326 -0.00884
F21 -0.00047 -0.00054 0.00220
F22 0.00024 -0.00149 0.00064
F23 -0.00106 -0.00050 -0.00045
F24 0.00022 -0.00115 -0.00112
F25 0.00018 0.00014 0.00297
F26 0.00034 -0.00020 -0.00103
F27 -0.00051 0.00094 -0.00309
F28 0.00046 -0.00011 0.00071
F29 0.00063 -0.00202 -0.00010
F30 0.00018 -0.00166 0.00321
F31 0.00076 0.00110 0.00097
F32 0.00032 -0.00029 -0.00129
F33 0.00102 0.00225 0.00177
F34 0.00011 0.00148 0.00167
F35 0.01316 0.00746 0.00211
F36 -0.00266 -0.01099 0.00020
Mg1 0.00238 -0.00288 -0.00640
Mg2 0.02725 -0.01338 0.04692
Mg3 -0.00076 0.00316 -0.00459
Mg4 0.00255 -0.00280 -0.00455
K1 0.00155 -0.00354 0.00135
K2 -0.00052 0.00041 -0.00156
K3 0.00240 0.00159 0.00493
K4 -0.00058 -0.00015 0.00150
K5 -0.00013 0.00102 -0.00237
K6 0.00023 -0.00024 -0.00130
K7 -0.00109 -0.00119 0.00130
K8 0.00105 0.00239 -0.00154
K9 0.00112 0.00118 0.00381
K10 -0.00056 -0.00107 -0.00305
K11 -0.00080 -0.00009 -0.00226
K12 0.00087 0.00124 0.00580
Zn1 0.03334 -0.02924 0.05655
Zn2 -0.00077 0.00116 -0.00254
Zn3 -0.00230 -0.00438 0.00414
Sn1 -0.00109 0.00450 -0.00398
Sn2 0.00027 -0.00023 -0.00562
Sn3 -0.00078 0.00076 0.00417
Sn4 -0.00282 -0.00434 0.00142
Sn5 0.00146 0.00249 0.00285

F3 moved by -0.00255 -0.00397 -0.01424
F1 -0.00053 0.00021 -0.00186
F2 0.00058 -0.00133 -0.00079
F3 0.08831 -0.05391 0.14418
F4 -0.00202 0.00178 -0.00192
F5 0.00315 -0.00022 -0.01808
F6 0.00012 -0.00042 -0.00215
F7 0.00264 0.00012 -0.01707
F8 -0.00240 0.00170 0.00592
F9 -0.00047 -0.00121 0.00040
F10 0.00197 0.00169 -0.00216
F11 0.00228 0.01294 -0.00036
F12 -0.01385 -0.00703 -0.00507
F13 0.00134 -0.00048 0.00029
F14 0.00144 0.00118 0.00033
F15 0.00013 0.00008 0.00036
F16 0.00046 -0.00161 -0.00034
F17 -0.00006 -0.00036 0.00012
F18 -0.00068 -0.00139 -0.00043
F19 -0.00070 0.00000 -0.00088
F20 -0.00413 0.00462 0.00775
F21 0.00102 0.00046 -0.00072
F22 0.00037 -0.00108 -0.00097
F23 -0.00083 -0.00214 0.00080
F24 0.00084 -0.00196 0.00095
F25 -0.00068 0.00007 -0.00266
F26 0.00092 -0.00193 -0.00115
F27 0.00021 -0.00087 0.00175
F28 -0.00018 0.00013 -0.00111
F29 0.00010 -0.00003 0.00022
F30 0.00053 -0.00116 0.00000
F31 0.00056 -0.00171 -0.00114
F32 -0.00091 -0.00103 0.00224
F33 0.00068 -0.00105 -0.00183
F34 -0.00048 -0.00158 -0.00205
F35 -0.01239 -0.00505 -0.00407
F36 0.00066 0.00907 0.00045
Mg1 -0.00277 0.00103 0.00454
Mg2 -0.02998 0.01493 -0.04990
Mg3 -0.00008 -0.00003 -0.00020
Mg4 -0.00294 0.00183 0.00625
K1 -0.00096 0.00475 -0.00253
K2 -0.00088 0.00090 0.00078
K3 0.00189 -0.00044 -0.00278
K4 -0.00001 -0.00134 -0.00005
K5 -0.00035 -0.00177 0.00102
K6 -0.00004 0.00059 0.00097
K7 -0.00126 -0.00184 0.00015
K8 0.00028 -0.00071 0.00194
K9 -0.00199 -0.00158 -0.00319
K10 0.00118 0.00056 0.00226
K11 0.00081 0.00131 0.00312
K12 -0.00036 -0.00136 -0.00406
Zn1 -0.03483 0.02417 -0.05066
Zn2 -0.00003 0.00322 0.00266
Zn3 0.00220 0.00303 -0.00257
Sn1 -0.00089 0.00217 0.00075
Sn2 0.00125 0.00078 0.00064
Sn3 -0.00029 0.00024 0.00052
Sn4 0.00357 0.00425 -0.00560
Sn5 -0.00154 -0.00117 -0.00275

F4 moved by 0.01500 0.00000 -0.00001
F1 0.00015 -0.00031 0.00093
F2 -0.00003 -0.00016 0.00010
F3 0.00222 -0.00102 0.00322
F4 -0.11610 0.05337 -0.09213
F5 0.01418 -0.00968 -0.00114
F6 -0.00026 0.00099 0.00012
F7 -0.00092 0.00103 -0.00030
F8 -0.00336 -0.00013 -0.00053
F9 -0.00359 -0.00267 0.00214
F10 0.00102 0.00102 -0.00052
F11 -0.00080 0.00213 -0.00083
F12 -0.00332 0.00028 -0.00019
F13 0.00123 -0.00242 0.00333
F14 0.00083 0.00043 0.00024
F15 0.00007 0.00082 0.00047
F16 0.00039 0.00072 -0.00088
F17 -0.00009 0.00039 0.00005
F18 -0.00049 -0.00215 0.00126
F19 0.00001 -0.00058 -0.00063
F20 0.00037 0.00090 -0.00083
F21 0.01319 0.00543 0.00829
F22 0.00025 -0.00137 -0.00056
F23 -0.00103 -0.00124 0.00030
F24 0.00107 -0.00149 0.00028
F25 0.00067 0.00001 -0.00060
F26 0.00061 -0.00106 -0.00087
F27 0.00091 -0.00016 -0.00123
F28 0.00035 0.00049 -0.00031
F29 0.01594 -0.01402 -0.00326
F30 -0.00309 -0.00120 0.00272
F31 0.00075 -0.00028 -0.00008
F32 -0.00004 -0.00035 -0.00020
F33 0.00089 -0.00027 -0.00057
F34 -0.00031 0.00011 -0.00004
F35 0.00047 0.00125 -0.00115
F36 0.01254 0.00838 0.00975
Mg1 0.00004 -0.00110 -0.00126
Mg2 0.03684 -0.01858 0.03384
Mg3 0.04025 -0.01852 0.03121
Mg4 -0.00547 -0.00193 0.00331
K1 0.00009 0.00162 -0.00088
K2 -0.00068 0.00066 -0.00033
K3 0.00244 0.00066 0.00086
K4 0.00263 -0.00095 0.00126
K5 -0.00252 -0.00185 0.00190
K6 -0.00014 0.00006 -0.00108
K7 -0.00118 -0.00145 0.00067
K8 0.00060 0.00088 0.00014
K9 -0.00327 -0.00178 0.00276
K10 0.00358 -0.00054 0.00027
K11 -0.00008 0.00064 0.00044
K12 0.00018 -0.00048 -0.00015
Zn1 -0.00279 -0.00088 0.00118
Zn2 0.00023 0.00201 0.00014
Zn3 0.00024 -0.00077 0.00095
Sn1 -0.00018 0.00413 -0.00276
Sn2 0.00044 0.00099 -0.00235
Sn3 -0.00051 0.00044 0.00199
Sn4 0.00109 0.00004 -0.00170
Sn5 -0.00651 -0.00043 0.00353

F4 moved by -0.01500 0.00000 0.00001
F1 0.00018 -0.00025 0.00088
F2 0.00005 -0.00027 -0.00032
F3 -0.00072 0.00118 -0.00123
F4 0.11669 -0.05459 0.09275
F5 -0.01328 0.01010 0.00122
F6 -0.00027 -0.00049 -0.00067
F7 -0.00083 0.00103 -0.00092
F8 0.00277 -0.00070 0.00000
F9 0.00285 -0.00100 0.00140
F10 0.00115 0.00110 -0.00075
F11 -0.00084 0.00261 -0.00125
F12 0.00464 0.00265 -0.00079
F13 0.00069 0.00047 -0.00074
F14 0.00090 0.00044 -0.00012
F15 0.00010 0.00116 0.00076
F16 -0.00121 -0.00073 -0.00015
F17 -0.00024 0.00077 0.00032
F18 -0.00070 -0.00163 0.00143
F19 -0.00005 -0.00059 -0.00149
F20 -0.00021 0.00038 -0.00028
F21 -0.01289 -0.00564 -0.00704
F22 0.00035 -0.00121 0.00023
F23 -0.00086 -0.00141 0.00006
F24 0.00002 -0.00161 -0.00044
F25 -0.00119 0.00020 0.00092
F26 0.00065 -0.00109 -0.00129
F27 -0.00119 0.00024 -0.00008
F28 -0.00007 -0.00045 -0.00009
F29 -0.01551 0.01230 0.00341
F30 0.00380 -0.00163 0.00064
F31 0.00057 -0.00034 -0.00008
F32 -0.00056 -0.00096 0.00119
F33 0.00080 0.00148 0.00050
F34 -0.00006 -0.00020 -0.00033
F35 0.00010 0.00109 -0.00084
F36 -0.01431 -0.01005 -0.00895
Mg1 -0.00046 -0.00074 -0.00058
Mg2 -0.03582 0.01686 -0.03153
Mg3 -0.04258 0.02324 -0.03860
Mg4 0.00511 0.00101 -0.00160
K1 0.00052 -0.00029 -0.00021
K2 -0.00072 0.00065 -0.00045
K3 0.00189 0.00049 0.00125
K4 -0.00322 -0.00052 0.00020
K5 0.00221 0.00115 -0.00332
K6 0.00033 0.00029 0.00075
K7 -0.00117 -0.00156 0.00078
K8 0.00073 0.00078 0.00024
K9 0.00215 0.00134 -0.00202
K10 -0.00298 0.00003 -0.00106
K11 0.00010 0.00058 0.00043
K12 0.00035 -0.00004 0.00162
Zn1 -0.00110 -0.00162 0.00230
Zn2 -0.00100 0.00237 -0.00005
Zn3 -0.00034 -0.00056 0.00057
Sn1 -0.00183 0.00256 -0.00052
Sn2 0.00108 -0.00047 -0.00261
Sn3 -0.00056 0.00058 0.00269
Sn4 -0.00041 -0.00016 -0.00243
Sn5 0.00641 0.00164 -0.00349

F4 moved by 0.00445 0.01433 0.00000
F1 -0.00038 0.00140 0.00066
F2 0.00006 -0.00037 0.00013
F3 0.00012 -0.00054 -0.00025
F4 0.01711 -0.06361 0.03204
F5 -0.00486 0.00054 0.00017
F6 0.00014 0.00112 0.00072
F7 -0.00084 0.00110 -0.00080
F8 -0.00088 -0.00372 -0.00074
F9 -0.00226 0.01084 -0.01055
F10 0.00125 0.00175 -0.00079
F11 -0.00081 0.00289 -0.00151
F12 0.00132 0.01806 -0.01071
F13 0.00032 -0.00157 0.00031
F14 0.00118 0.00075 -0.00076
F15 0.00166 0.00363 0.00141
F16 -0.00020 0.00214 -0.00134
F17 -0.00090 0.00286 0.00059
F18 -0.00097 -0.00125 0.00126
F19 -0.00090 -0.00101 -0.00217
F20 0.00012 0.00130 -0.00120
F21 0.00766 -0.00117 0.00586
F22 0.00031 -0.00197 -0.00049
F23 -0.00088 -0.00124 0.00087
F24 0.00060 -0.00003 0.00066
F25 -0.00002 -0.00067 0.00142
F26 0.00054 -0.00143 -0.00115
F27 0.00032 -0.00085 0.00045
F28 0.00093 0.00099 -0.00040
F29 -0.00682 0.00008 0.00089
F30 -0.00034 -0.00512 0.00141
F31 0.00060 -0.00055 0.00031
F32 -0.00066 -0.00001 0.00154
F33 0.00097 0.00281 0.00035
F34 -0.00033 -0.00041 0.00071
F35 0.00016 0.00071 -0.00127
F36 0.00842 0.00039 0.00668
Mg1 -0.00028 -0.00175 -0.00172
Mg2 -0.00638 0.01836 -0.01148
Mg3 -0.00847 0.02153 -0.01504
Mg4 -0.00116 -0.00228 -0.00094
K1 0.00086 -0.00111 -0.00008
K2 -0.00097 -0.00130 -0.00028
K3 0.00212 0.00039 0.00219
K4 0.00086 -0.00138 -0.00116
K5 -0.00230 0.00225 0.00092
K6 0.00006 0.00092 -0.00089
K7 -0.00117 -0.00173 0.00056
K8 0.00062 0.00042 0.00063
K9 -0.00219 0.00279 0.00187
K10 0.00100 0.00185 -0.00104
K11 0.00006 0.00020 0.00016
K12 0.00026 0.00036 0.00000
Zn1 -0.00197 -0.00153 0.00287
Zn2 -0.00044 0.00386 -0.00072
Zn3 -0.00019 0.00067 0.00010
Sn1 0.00047 0.00336 0.00332
Sn2 0.00149 -0.00377 -0.00242
Sn3 -0.00047 -0.00037 0.00275
Sn4 -0.00269 -0.00706 -0.00139
Sn5 -0.00088 -0.00257 -0.00231

F4 moved by -0.00445 -0.01433 0.00000
F1 0.00071 -0.00198 0.00114
F2 -0.00005 -0.00006 -0.00035
F3 0.00138 0.00072 0.00221
F4 -0.01697 0.06302 -0.03152
F5 0.00546 0.00023 -0.00009
F6 -0.00069 -0.00061 -0.00127
F7 -0.00091 0.00096 -0.00044
F8 0.00027 0.00289 0.00023
F9 0.00145 -0.01411 0.01372
F10 0.00092 0.00037 -0.00048
F11 -0.00083 0.00185 -0.00057
F12 0.00004 -0.01563 0.01009
F13 0.00158 -0.00042 0.00231
F14 0.00055 0.00012 0.00088
F15 -0.00150 -0.00164 -0.00019
F16 -0.00066 -0.00212 0.00029
F17 0.00057 -0.00172 -0.00022
F18 -0.00023 -0.00252 0.00143
F19 0.00084 -0.00016 0.00006
F20 0.00003 0.00000 0.00009
F21 -0.00718 0.00112 -0.00442
F22 0.00028 -0.00061 0.00017
F23 -0.00101 -0.00141 -0.00051
F24 0.00045 -0.00308 -0.00082
F25 -0.00047 0.00089 -0.00108
F26 0.00072 -0.00073 -0.00102
F27 -0.00061 0.00092 -0.00177
F28 -0.00065 -0.00098 -0.00001
F29 0.00759 -0.00223 -0.00079
F30 0.00104 0.00228 0.00194
F31 0.00071 -0.00007 -0.00047
F32 0.00008 -0.00132 -0.00058
F33 0.00073 -0.00158 -0.00041
F34 -0.00005 0.00032 -0.00110
F35 0.00040 0.00163 -0.00072
F36 -0.01032 -0.00228 -0.00605
Mg1 -0.00013 -0.00009 -0.00011
Mg2 0.00632 -0.01853 0.01137
Mg3 0.00757 -0.01869 0.01029
Mg4 0.00083 0.00127 0.00261
K1 -0.00027 0.00242 -0.00100
K2 -0.00042 0.00261 -0.00050
K3 0.00220 0.00076 -0.00009
K4 -0.00144 0.00015 0.00275
K5 0.00189 -0.00294 -0.00232
K6 0.00013 -0.00057 0.00054
K7 -0.00118 -0.00129 0.00088
K8 0.00071 0.00125 -0.00025
K9 0.00121 -0.00323 -0.00115
K10 -0.00038 -0.00278 -0.00002
K11 -0.00005 0.00101 0.00071
K12 0.00027 -0.00087 0.00148
Zn1 -0.00192 -0.00099 0.00063
Zn2 -0.00034 0.00052 0.00081
Zn3 0.00011 -0.00199 0.00143
Sn1 -0.00244 0.00334 -0.00654
Sn2 0.00003 0.00431 -0.00255
Sn3 -0.00061 0.00140 0.00192
Sn4 0.00344 0.00698 -0.00275
Sn5 0.00077 0.00390 0.00242

F4 moved by 0.00255 0.00397 0.01424
F1 -0.00016 0.00074 0.00093
F2 0.00051 -0.00023 0.00258
F3 0.00272 -0.00194 0.00311
F4 -0.09341 0.04580 -0.14405
F5 0.00128 -0.00105 -0.00520
F6 0.00009 0.00153 0.00064
F7 -0.00113 0.00113 0.00085
F8 -0.00372 -0.00011 0.01721
F9 -0.00083 -0.00843 0.00186
F10 0.00086 0.00060 0.00024
F11 -0.00086 0.00179 -0.00040
F12 -0.00066 -0.00648 -0.00129
F13 0.00153 -0.00335 0.00316
F14 0.00109 0.00045 0.00151
F15 -0.00008 0.00169 -0.00023
F16 -0.00070 0.00101 -0.00275
F17 0.00047 0.00110 -0.00159
F18 0.00046 -0.00310 0.00058
F19 0.00038 -0.00024 0.00120
F20 0.00029 -0.00011 -0.00078
F21 0.01193 0.00375 0.00374
F22 -0.00040 -0.00190 0.00119
F23 -0.00063 0.00039 0.00180
F24 0.00057 -0.00052 0.00033
F25 -0.00071 0.00101 0.00102
F26 0.00143 -0.00167 0.00172
F27 -0.00076 0.00131 -0.00055
F28 -0.00025 -0.00057 -0.00076
F29 0.00035 -0.00253 -0.00524
F30 -0.00134 -0.00310 0.02101
F31 -0.00010 0.00052 0.00206
F32 -0.00058 0.00029 0.00095
F33 0.00067 0.00163 -0.00060
F34 0.00012 0.00140 0.00168
F35 -0.00045 0.00047 0.00021
F36 0.01355 0.00695 0.00518
Mg1 -0.00053 -0.00185 -0.00343
Mg2 0.03418 -0.01902 0.05325
Mg3 0.03298 -0.01593 0.04545
Mg4 -0.00199 -0.00375 0.00322
K1 0.00010 0.00095 0.00027
K2 -0.00066 0.00067 0.00030
K3 0.00225 0.00194 -0.00047
K4 0.00091 -0.00342 0.00310
K5 0.00120 0.00136 0.00204
K6 -0.00058 -0.00032 -0.00259
K7 -0.00100 -0.00175 -0.00052
K8 0.00071 0.00137 -0.00069
K9 0.00085 0.00138 0.00378
K10 0.00124 -0.00092 0.00336
K11 0.00015 0.00020 -0.00075
K12 -0.00049 -0.00096 -0.00174
Zn1 -0.00217 0.00008 -0.00013
Zn2 0.00224 0.00046 -0.00581
Zn3 0.00285 -0.00297 -0.00500
Sn1 -0.00196 0.00756 -0.00589
Sn2 0.00058 -0.00003 -0.00043
Sn3 -0.00100 -0.00036 -0.00109
Sn4 0.00142 0.00084 0.00060
Sn5 -0.00283 -0.00379 0.00204

F4 moved by -0.00255 -0.00397 -0.01424
F1 0.00049 -0.00132 0.00089
F2 -0.00049 -0.00020 -0.00278
F3 -0.00120 0.00210 -0.00114
F4 0.09333 -0.04640 0.14404
F5 -0.00077 0.00183 0.00527
F6 -0.00063 -0.00103 -0.00117
F7 -0.00062 0.00092 -0.00208
F8 0.00302 -0.00074 -0.01717
F9 0.00008 0.00482 0.00171
F10 0.00131 0.00152 -0.00151
F11 -0.00077 0.00294 -0.00169
F12 0.00198 0.00935 0.00029
F13 0.00035 0.00139 -0.00055
F14 0.00064 0.00042 -0.00139
F15 0.00025 0.00030 0.00146
F16 -0.00015 -0.00098 0.00171
F17 -0.00080 0.00005 0.00197
F18 -0.00167 -0.00067 0.00212
F19 -0.00042 -0.00093 -0.00332
F20 -0.00013 0.00139 -0.00035
F21 -0.01159 -0.00387 -0.00227
F22 0.00101 -0.00066 -0.00151
F23 -0.00125 -0.00301 -0.00144
F24 0.00049 -0.00258 -0.00050
F25 0.00023 -0.00080 -0.00067
F26 -0.00018 -0.00045 -0.00391
F27 0.00046 -0.00121 -0.00079
F28 0.00053 0.00059 0.00036
F29 0.00054 0.00036 0.00532
F30 0.00208 0.00033 -0.01833
F31 0.00142 -0.00114 -0.00222
F32 0.00000 -0.00161 -0.00001
F33 0.00103 -0.00040 0.00055
F34 -0.00049 -0.00152 -0.00207
F35 0.00100 0.00186 -0.00220
F36 -0.01527 -0.00870 -0.00457
Mg1 0.00011 0.00003 0.00158
Mg2 -0.03159 0.01638 -0.05053
Mg3 -0.03635 0.02115 -0.05242
Mg4 0.00166 0.00276 -0.00159
K1 0.00050 0.00036 -0.00135
K2 -0.00073 0.00064 -0.00108
K3 0.00207 -0.00076 0.00258
K4 -0.00148 0.00210 -0.00151
K5 -0.00165 -0.00209 -0.00344
K6 0.00078 0.00066 0.00225
K7 -0.00135 -0.00127 0.00197
K8 0.00062 0.00030 0.00107
K9 -0.00178 -0.00178 -0.00306
K10 -0.00063 0.00007 -0.00438
K11 -0.00013 0.00102 0.00162
K12 0.00100 0.00044 0.00322
Zn1 -0.00173 -0.00258 0.00364
Zn2 -0.00307 0.00395 0.00594
Zn3 -0.00288 0.00160 0.00649
Sn1 -0.00002 -0.00093 0.00262
Sn2 0.00094 0.00058 -0.00456
Sn3 -0.00008 0.00137 0.00578
Sn4 -0.00072 -0.00098 -0.00472
Sn5 0.00270 0.00507 -0.00188

F5 moved by 0.01500 0.00000 -0.00001
F1 0.00014 0.00006 0.00101
F2 0.00007 -0.00027 -0.00053
F3 -0.00244 0.00040 -0.00155
F4 0.01367 -0.00992 0.00154
F5 -0.08592 0.02341 0.03895
F6 0.00143 -0.00077 -0.00186
F7 -0.00090 0.00102 -0.00087
F8 0.00165 -0.00116 -0.00176
F9 -0.00018 -0.00249 0.00242
F10 0.00115 0.00090 -0.00088
F11 -0.00099 0.00253 -0.00119
F12 0.01426 0.00918 -0.00825
F13 0.00147 -0.00025 0.00087
F14 0.00086 0.00046 0.00004
F15 0.00071 0.00043 0.00152
F16 0.01312 -0.01098 0.00385
F17 0.00081 0.00090 -0.00006
F18 -0.00059 -0.00190 0.00135
F19 0.00006 -0.00056 -0.00128
F20 0.00042 0.00006 0.00044
F21 0.01362 0.00600 -0.00711
F22 0.00014 -0.00111 -0.00029
F23 -0.00087 -0.00142 -0.00003
F24 0.00047 -0.00162 -0.00019
F25 -0.00370 0.00045 -0.00141
F26 0.00063 -0.00104 -0.00117
F27 -0.00022 0.00060 -0.00043
F28 0.00005 -0.00001 -0.00022
F29 0.00131 0.00010 0.00044
F30 0.00122 -0.00173 0.00252
F31 0.00061 -0.00034 -0.00029
F32 -0.00036 -0.00072 0.00052
F33 -0.00280 -0.00116 -0.00059
F34 -0.00021 -0.00015 0.00015
F35 0.00024 0.00116 -0.00074
F36 -0.00435 -0.00359 -0.00062
Mg1 -0.00091 -0.00078 -0.00055
Mg2 0.01971 -0.00432 -0.00618
Mg3 -0.00614 0.00031 -0.00491
Mg4 0.02168 -0.00564 -0.00959
K1 0.00335 0.00018 -0.00100
K2 -0.00089 0.00142 -0.00016
K3 0.00181 0.00045 0.00176
K4 -0.00065 0.00014 0.00102
K5 0.00283 -0.00078 -0.00118
K6 -0.00017 0.00005 0.00082
K7 -0.00118 -0.00157 0.00082
K8 0.00068 0.00075 0.00031
K9 0.00126 -0.00068 -0.00006
K10 0.00001 -0.00119 -0.00199
K11 0.00029 0.00076 0.00068
K12 0.00048 -0.00009 0.00103
Zn1 -0.00080 -0.00159 0.00173
Zn2 0.00045 0.00208 0.00000
Zn3 -0.00077 -0.00056 0.00107
Sn1 -0.00150 0.00338 -0.00168
Sn2 0.00143 0.00018 -0.00257
Sn3 -0.00054 0.00060 0.00258
Sn4 -0.00621 -0.00011 -0.00574
Sn5 0.00118 0.00055 -0.00023

F5 moved by -0.01500 0.00000 0.00001
F1 0.00019 -0.00064 0.00080
F2 -0.00005 -0.00016 0.00032
F3 0.00397 -0.00023 0.00339
F4 -0.01379 0.00942 -0.00110
F5 0.08660 -0.02280 -0.03896
F6 -0.00199 0.00127 0.00130
F7 -0.00084 0.00104 -0.00037
F8 -0.00225 0.00035 0.00138
F9 -0.00057 -0.00104 0.00102
F10 0.00102 0.00122 -0.00038
F11 -0.00065 0.00221 -0.00089
F12 -0.01317 -0.00656 0.00755
F13 0.00043 -0.00171 0.00173
F14 0.00087 0.00040 0.00009
F15 -0.00057 0.00154 -0.00030
F16 -0.01373 0.01073 -0.00484
F17 -0.00112 0.00023 0.00043
F18 -0.00061 -0.00187 0.00135
F19 -0.00011 -0.00061 -0.00084
F20 -0.00028 0.00122 -0.00154
F21 -0.01286 -0.00597 0.00837
F22 0.00046 -0.00147 -0.00002
F23 -0.00101 -0.00122 0.00039
F24 0.00059 -0.00148 0.00002
F25 0.00320 -0.00025 0.00188
F26 0.00064 -0.00110 -0.00100
F27 -0.00008 -0.00051 -0.00090
F28 0.00024 0.00002 -0.00018
F29 -0.00060 -0.00213 -0.00032
F30 -0.00048 -0.00109 0.00068
F31 0.00070 -0.00028 0.00013
F32 -0.00022 -0.00061 0.00043
F33 0.00449 0.00253 0.00061
F34 -0.00015 0.00005 -0.00054
F35 0.00031 0.00118 -0.00125
F36 0.00237 0.00163 0.00110
Mg1 0.00048 -0.00105 -0.00128
Mg2 -0.02096 0.00472 0.00762
Mg3 0.00529 0.00278 0.00016
Mg4 -0.02100 0.00382 0.00978
K1 -0.00275 0.00112 -0.00007
K2 -0.00049 -0.00011 -0.00062
K3 0.00251 0.00072 0.00033
K4 0.00006 -0.00165 0.00043
K5 -0.00331 0.00007 -0.00018
K6 0.00037 0.00030 -0.00115
K7 -0.00117 -0.00145 0.00062
K8 0.00065 0.00092 0.00008
K9 -0.00175 0.00041 0.00095
K10 0.00027 0.00059 0.00103
K11 -0.00027 0.00046 0.00018
K12 0.00004 -0.00043 0.00045
Zn1 -0.00306 -0.00094 0.00178
Zn2 -0.00128 0.00233 0.00009
Zn3 0.00071 -0.00079 0.00043
Sn1 -0.00049 0.00329 -0.00155
Sn2 0.00006 0.00034 -0.00240
Sn3 -0.00053 0.00043 0.00210
Sn4 0.00695 0.00009 0.00158
Sn5 -0.00124 0.00075 0.00034

F5 moved by 0.00445 0.01433 0.00000
F1 0.00038 0.00047 0.00132
F2 0.00008 -0.00051 0.00044
F3 0.00016 -0.00329 0.00168
F4 -0.00529 -0.00020 0.00000
F5 -0.00322 -0.05249 -0.01634
F6 -0.00062 -0.00044 0.00077
F7 -0.00090 0.00085 -0.00032
F8 -0.00055 -0.00087 0.00106
F9 -0.00085 -0.00036 0.00089
F10 0.00111 0.00139 -0.00032
F11 -0.00092 0.00217 -0.00194
F12 0.00873 0.00167 -0.00555
F13 0.00161 0.00005 0.00039
F14 0.00097 0.00061 -0.00037
F15 -0.00035 0.00261 0.00058
F16 -0.00618 0.00114 -0.00183
F17 -0.00010 0.00214 0.00007
F18 -0.00106 -0.00103 0.00180
F19 -0.00012 -0.00063 -0.00170
F20 -0.00004 -0.00027 -0.00150
F21 0.00778 -0.00101 -0.00437
F22 0.00016 -0.00143 -0.00107
F23 -0.00067 -0.00054 0.00040
F24 0.00208 0.00087 0.00047
F25 -0.00090 -0.00328 0.00040
F26 0.00035 -0.00075 -0.00145
F27 0.00023 0.00090 -0.00001
F28 0.00172 0.00222 0.00018
F29 0.00030 0.00139 0.00064
F30 0.00051 -0.00188 0.00044
F31 0.00062 -0.00045 0.00021
F32 -0.00067 0.00032 0.00112
F33 0.00075 0.01418 0.00930
F34 -0.00033 -0.00067 0.00041
F35 0.00007 0.00044 -0.00044
F36 -0.00121 0.01260 0.00803
Mg1 -0.00029 -0.00074 -0.00212
Mg2 0.00158 0.01624 0.00165
Mg3 -0.00136 -0.00036 -0.00043
Mg4 0.00119 0.01709 0.00415
K1 0.00107 0.00018 0.00144
K2 -0.00005 -0.00084 -0.00085
K3 0.00205 0.00111 0.00141
K4 0.00023 -0.00251 0.00043
K5 0.00040 -0.00157 0.00189
K6 -0.00004 0.00065 0.00039
K7 -0.00125 -0.00203 0.00096
K8 0.00061 0.00032 0.00042
K9 0.00015 0.00369 0.00018
K10 -0.00040 0.00332 -0.00117
K11 0.00006 0.00079 -0.00078
K12 0.00032 -0.00016 -0.00042
Zn1 -0.00186 0.00017 0.00202
Zn2 -0.00019 0.00336 0.00043
Zn3 -0.00015 -0.00061 -0.00069
Sn1 -0.00073 0.00179 -0.00035
Sn2 -0.00181 -0.00558 -0.00366
Sn3 -0.00025 -0.00081 0.00297
Sn4 -0.00017 -0.00312 0.00038
Sn5 -0.00271 -0.00632 -0.00138

F5 moved by -0.00445 -0.01433 0.00000
F1 -0.00006 -0.00103 0.00048
F2 -0.00007 0.00008 -0.00065
F3 0.00134 0.00346 0.00017
F4 0.00545 -0.00064 0.00045
F5 0.00382 0.05331 0.01640
F6 0.00007 0.00097 -0.00130
F7 -0.00085 0.00121 -0.00092
F8 -0.00006 0.00004 -0.00147
F9 0.00009 -0.00319 0.00255
F10 0.00106 0.00073 -0.00096
F11 -0.00071 0.00258 -0.00014
F12 -0.00746 0.00116 0.00469
F13 0.00030 -0.00202 0.00221
F14 0.00077 0.00026 0.00049
F15 0.00053 -0.00062 0.00065
F16 0.00531 -0.00105 0.00077
F17 -0.00024 -0.00098 0.00030
F18 -0.00014 -0.00274 0.00089
F19 0.00007 -0.00055 -0.00041
F20 0.00020 0.00158 0.00039
F21 -0.00720 0.00086 0.00582
F22 0.00044 -0.00116 0.00075
F23 -0.00122 -0.00211 -0.00004
F24 -0.00101 -0.00399 -0.00063
F25 0.00041 0.00349 0.00005
F26 0.00091 -0.00140 -0.00072
F27 -0.00051 -0.00082 -0.00131
F28 -0.00143 -0.00219 -0.00059
F29 0.00045 -0.00345 -0.00053
F30 0.00020 -0.00097 0.00278
F31 0.00069 -0.00017 -0.00036
F32 0.00008 -0.00164 -0.00015
F33 0.00100 -0.01321 -0.00959
F34 -0.00004 0.00057 -0.00079
F35 0.00049 0.00190 -0.00156
F36 -0.00083 -0.01421 -0.00729
Mg1 -0.00012 -0.00111 0.00028
Mg2 -0.00173 -0.01674 -0.00161
Mg3 0.00050 0.00354 -0.00437
Mg4 -0.00144 -0.01804 -0.00255
K1 -0.00049 0.00084 -0.00236
K2 -0.00135 0.00214 0.00007
K3 0.00227 0.00005 0.00070
K4 -0.00082 0.00102 0.00103
K5 -0.00087 0.00105 -0.00336
K6 0.00023 -0.00029 -0.00073
K7 -0.00110 -0.00099 0.00048
K8 0.00072 0.00135 -0.00003
K9 -0.00090 -0.00404 0.00059
K10 0.00088 -0.00389 0.00029
K11 -0.00004 0.00042 0.00165
K12 0.00020 -0.00035 0.00190
Zn1 -0.00202 -0.00271 0.00150
Zn2 -0.00063 0.00105 -0.00035
Zn3 0.00008 -0.00072 0.00220
Sn1 -0.00125 0.00489 -0.00288
Sn2 0.00336 0.00612 -0.00129
Sn3 -0.00082 0.00183 0.00170
Sn4 0.00090 0.00297 -0.00450
Sn5 0.00259 0.00758 0.00147

F5 moved by 0.00255 0.00397 0.01424
F1 0.00016 0.00101 0.00113
F2 0.00014 0.00003 0.00191
F3 0.00053 -0.00104 0.01908
F4 -0.00128 -0.00074 -0.00490
F5 0.02856 -0.03995 -0.09162
F6 -0.00169 0.00173 0.00165
F7 -0.00138 0.00156 0.00210
F8 -0.00171 0.00104 0.00183
F9 -0.00030 -0.00179 0.00101
F10 0.00086 0.00142 0.00051
F11 -0.00106 0.00086 0.00010
F12 -0.00482 -0.00311 -0.00156
F13 0.00058 -0.00170 0.00153
F14 0.00088 0.00017 0.00088
F15 -0.00043 0.00085 -0.00055
F16 -0.00195 0.00022 -0.00580
F17 0.00075 0.00108 -0.00209
F18 -0.00039 -0.00177 0.00130
F19 0.00012 -0.00054 0.00032
F20 0.00163 -0.00134 -0.00065
F21 -0.00538 -0.00384 -0.00037
F22 0.00015 -0.00281 0.00112
F23 -0.00104 -0.00091 0.00110
F24 0.00101 -0.00134 0.00015
F25 0.00059 -0.00147 0.01729
F26 0.00124 -0.00171 0.00060
F27 0.00002 0.00139 -0.00026
F28 0.00071 0.00014 -0.00013
F29 0.00085 -0.00072 -0.00175
F30 0.00114 -0.00317 0.00203
F31 0.00005 0.00035 0.00270
F32 -0.00034 -0.00008 0.00063
F33 0.00139 0.01582 0.00487
F34 0.00061 0.00064 0.00170
F35 0.00113 0.00184 0.00074
F36 -0.00069 0.01342 0.00386
Mg1 0.00017 -0.00243 -0.00421
Mg2 -0.00528 0.00823 0.02358
Mg3 0.00000 0.00368 0.00075
Mg4 -0.00591 0.00866 0.02616
K1 0.00022 0.00277 0.00294
K2 -0.00015 -0.00050 0.00017
K3 0.00280 0.00126 -0.00062
K4 0.00013 -0.00181 0.00135
K5 -0.00023 0.00242 0.00224
K6 0.00087 0.00080 -0.00203
K7 -0.00109 -0.00127 -0.00032
K8 0.00076 0.00118 -0.00086
K9 -0.00002 0.00071 0.00464
K10 -0.00108 -0.00003 0.00274
K11 -0.00007 -0.00075 -0.00213
K12 0.00020 -0.00164 -0.00170
Zn1 -0.00431 0.00131 -0.00376
Zn2 -0.00307 0.00454 -0.00544
Zn3 0.00036 -0.00231 -0.00277
Sn1 -0.00114 0.00419 -0.00308
Sn2 -0.00158 -0.00368 -0.00137
Sn3 -0.00064 0.00077 0.00014
Sn4 0.00095 0.00228 0.00207
Sn5 -0.00253 -0.00388 0.00126

F5 moved by -0.00255 -0.00397 -0.01424
F1 0.00017 -0.00159 0.00070
F2 -0.00012 -0.00046 -0.00212
F3 0.00093 0.00119 -0.01665
F4 0.00153 -0.00011 0.00533
F5 -0.02817 0.04082 0.09194
F6 0.00116 -0.00123 -0.00219
F7 -0.00037 0.00049 -0.00332
F8 0.00108 -0.00186 -0.00223
F9 -0.00045 -0.00177 0.00245
F10 0.00131 0.00069 -0.00178
F11 -0.00058 0.00386 -0.00219
F12 0.00621 0.00592 0.00056
F13 0.00131 -0.00028 0.00108
F14 0.00085 0.00069 -0.00077
F15 0.00060 0.00115 0.00178
F16 0.00098 -0.00011 0.00473
F17 -0.00108 0.00008 0.00247
F18 -0.00081 -0.00201 0.00141
F19 -0.00016 -0.00064 -0.00244
F20 -0.00145 0.00261 -0.00049
F21 0.00586 0.00374 0.00195
F22 0.00045 0.00025 -0.00144
F23 -0.00084 -0.00173 -0.00075
F24 0.00006 -0.00176 -0.00031
F25 -0.00107 0.00171 -0.01739
F26 0.00002 -0.00042 -0.00278
F27 -0.00031 -0.00129 -0.00108
F28 -0.00043 -0.00012 -0.00027
F29 -0.00010 -0.00135 0.00184
F30 -0.00044 0.00035 0.00121
F31 0.00127 -0.00097 -0.00288
F32 -0.00025 -0.00124 0.00033
F33 0.00033 -0.01484 -0.00497
F34 -0.00099 -0.00074 -0.00208
F35 -0.00056 0.00050 -0.00273
F36 -0.00133 -0.01506 -0.00329
Mg1 -0.00058 0.00060 0.00236
Mg2 0.00372 -0.00783 -0.02219
Mg3 -0.00085 -0.00050 -0.00557
Mg4 0.00724 -0.01068 -0.02617
K1 0.00038 -0.00149 -0.00399
K2 -0.00125 0.00181 -0.00097
K3 0.00153 -0.00008 0.00273
K4 -0.00072 0.00031 0.00012
K5 -0.00025 -0.00311 -0.00364
K6 -0.00069 -0.00046 0.00169
K7 -0.00126 -0.00176 0.00177
K8 0.00057 0.00050 0.00124
K9 -0.00059 -0.00100 -0.00377
K10 0.00147 -0.00058 -0.00371
K11 0.00008 0.00198 0.00300
K12 0.00033 0.00111 0.00318
Zn1 0.00038 -0.00377 0.00722
Zn2 0.00231 -0.00018 0.00558
Zn3 -0.00043 0.00096 0.00429
Sn1 -0.00084 0.00249 -0.00018
Sn2 0.00312 0.00423 -0.00361
Sn3 -0.00044 0.00025 0.00455
Sn4 -0.00023 -0.00243 -0.00616
Sn5 0.00242 0.00514 -0.00114

F6 moved by 0.01500 0.00000 -0.00001
F1 0.01186 -0.00972 0.00332
F2 -0.00304 0.00019 -0.00133
F3 0.00081 0.00005 0.00057
F4 0.00007 0.00005 0.00048
F5 0.00204 -0.00054 -0.00151
F6 -0.07912 0.01882 0.03644
F7 0.00063 0.00009 -0.00215
F8 -0.00036 -0.00042 -0.00039
F9 -0.00031 -0.00165 0.00185
F10 -0.00264 0.00003 -0.00102
F11 -0.00083 0.00216 -0.00128
F12 0.00067 0.00129 -0.00003
F13 0.00067 -0.00111 0.00149
F14 0.00085 0.00042 0.00003
F15 -0.00024 0.00112 0.00027
F16 -0.00312 0.00064 -0.00246
F17 0.00043 -0.00038 0.00178
F18 0.00011 -0.00171 0.00121
F19 -0.00006 -0.00060 -0.00100
F20 -0.00003 0.00075 -0.00073
F21 -0.00344 -0.00194 0.00003
F22 0.00031 -0.00218 0.00040
F23 -0.00105 -0.00115 0.00012
F24 0.00053 -0.00149 -0.00011
F25 0.01307 -0.00928 0.00236
F26 0.00038 -0.00028 -0.00160
F27 -0.00016 0.00005 -0.00075
F28 0.00062 -0.00043 0.00056
F29 0.00035 -0.00123 -0.00011
F30 0.00108 -0.00039 0.00172
F31 0.00156 -0.00056 0.00041
F32 -0.00020 -0.00062 0.00026
F33 0.01455 0.00757 -0.00780
F34 0.01261 0.00676 -0.00786
F35 0.00034 0.00120 -0.00056
F36 -0.00092 -0.00105 0.00007
Mg1 0.01898 -0.00519 -0.00891
Mg2 -0.00076 -0.00015 0.00027
Mg3 0.00047 0.00138 -0.00268
Mg4 0.01865 -0.00368 -0.00502
K1 -0.00001 0.00051 0.00026
K2 0.00257 0.00043 -0.00112
K3 0.00239 0.00069 0.00126
K4 -0.00029 -0.00082 0.00081
K5 -0.00058 0.00049 -0.00044
K6 0.00336 0.00000 -0.00092
K7 -0.00120 -0.00146 0.00069
K8 0.00059 0.00160 0.00036
K9 -0.00018 -0.00005 0.00065
K10 0.00109 -0.00060 -0.00109
K11 -0.00094 -0.00035 -0.00138
K12 0.00001 -0.00038 0.00163
Zn1 -0.00255 -0.00113 0.00232
Zn2 -0.00601 0.00052 -0.00247
Zn3 0.00067 -0.00077 0.00074
Sn1 -0.00064 0.00305 -0.00194
Sn2 -0.00486 0.00095 -0.00606
Sn3 -0.00040 0.00026 0.00264
Sn4 0.00173 -0.00044 -0.00233
Sn5 -0.00014 0.00074 0.00032

F6 moved by -0.01500 0.00000 0.00001
F1 -0.01134 0.00893 -0.00150
F2 0.00306 -0.00063 0.00124
F3 0.00070 0.00013 0.00140
F4 0.00005 -0.00081 -0.00004
F5 -0.00138 0.00125 0.00160
F6 0.07876 -0.01848 -0.03717
F7 -0.00239 0.00196 0.00090
F8 -0.00026 -0.00040 0.00000
F9 -0.00044 -0.00188 0.00160
F10 0.00480 0.00222 -0.00017
F11 -0.00081 0.00257 -0.00080
F12 0.00064 0.00148 -0.00086
F13 0.00123 -0.00087 0.00112
F14 0.00089 0.00046 0.00009
F15 0.00041 0.00086 0.00094
F16 0.00227 -0.00061 0.00131
F17 -0.00078 0.00153 -0.00139
F18 -0.00129 -0.00207 0.00148
F19 0.00001 -0.00057 -0.00111
F20 0.00019 0.00054 -0.00038
F21 0.00399 0.00171 0.00138
F22 0.00030 -0.00038 -0.00073
F23 -0.00083 -0.00150 0.00025
F24 0.00053 -0.00162 -0.00005
F25 -0.01380 0.00973 -0.00203
F26 0.00087 -0.00185 -0.00058
F27 -0.00014 0.00003 -0.00058
F28 -0.00036 0.00044 -0.00096
F29 0.00039 -0.00084 0.00022
F30 -0.00040 -0.00242 0.00150
F31 -0.00022 -0.00006 -0.00059
F32 -0.00039 -0.00070 0.00070
F33 -0.01309 -0.00649 0.00796
F34 -0.01278 -0.00674 0.00727
F35 0.00023 0.00115 -0.00144
F36 -0.00107 -0.00079 0.00048
Mg1 -0.01856 0.00266 0.00578
Mg2 0.00069 -0.00033 -0.00030
Mg3 -0.00129 0.00179 -0.00211
Mg4 -0.02006 0.00348 0.00810
K1 0.00060 0.00081 -0.00136
K2 -0.00396 0.00088 0.00035
K3 0.00194 0.00047 0.00083
K4 -0.00030 -0.00068 0.00064
K5 0.00009 -0.00124 -0.00092
K6 -0.00317 0.00037 0.00057
K7 -0.00115 -0.00156 0.00076
K8 0.00075 0.00007 0.00003
K9 -0.00072 -0.00034 0.00002
K10 -0.00008 0.00020 0.00050
K11 0.00066 0.00150 0.00211
K12 0.00052 -0.00014 -0.00015
Zn1 -0.00135 -0.00137 0.00119
Zn2 0.00521 0.00382 0.00261
Zn3 -0.00077 -0.00056 0.00076
Sn1 -0.00135 0.00362 -0.00130
Sn2 0.00640 -0.00035 0.00106
Sn3 -0.00067 0.00076 0.00204
Sn4 -0.00098 0.00032 -0.00178
Sn5 0.00004 0.00055 -0.00022

F6 moved by 0.00445 0.01433 0.00000
F1 -0.00461 0.00045 0.00028
F2 -0.00053 -0.00342 -0.00018
F3 0.00085 -0.00025 0.00162
F4 0.00078 0.00039 0.00128
F5 -0.00014 -0.00033 0.00134
F6 -0.00586 -0.06117 -0.01465
F7 -0.00147 0.00046 0.00053
F8 -0.00034 -0.00055 0.00015
F9 0.00014 0.00049 0.00170
F10 0.00012 0.01268 0.00936
F11 -0.00094 0.00263 -0.00078
F12 0.00046 0.00052 0.00036
F13 0.00203 0.00158 0.00053
F14 0.00122 0.00121 0.00032
F15 -0.00038 0.00055 -0.00115
F16 -0.00067 -0.00293 -0.00002
F17 -0.00039 -0.00047 -0.00146
F18 -0.00099 0.00014 0.00146
F19 0.00057 0.00046 -0.00092
F20 0.00019 0.00044 -0.00040
F21 -0.00066 0.01316 0.01033
F22 -0.00028 0.00038 -0.00061
F23 -0.00076 -0.00107 -0.00066
F24 0.00061 -0.00132 -0.00040
F25 -0.00551 0.00035 -0.00041
F26 0.00055 0.00044 -0.00234
F27 -0.00040 0.00039 -0.00096
F28 -0.00045 0.00174 -0.00020
F29 -0.00005 0.00093 0.00108
F30 0.00132 0.00147 0.00100
F31 0.00101 -0.00116 -0.00133
F32 -0.00022 -0.00057 -0.00008
F33 0.00873 -0.00003 -0.00493
F34 0.00683 -0.00068 -0.00525
F35 0.00012 0.00043 -0.00031
F36 -0.00068 -0.00004 0.00049
Mg1 0.00181 0.01679 0.00206
Mg2 -0.00018 -0.00016 -0.00153
Mg3 -0.00269 -0.00398 -0.00329
Mg4 0.00216 0.01646 0.00243
K1 0.00018 0.00123 -0.00011
K2 0.00064 0.00478 -0.00018
K3 0.00220 0.00076 -0.00029
K4 -0.00038 -0.00146 0.00102
K5 0.00044 -0.00243 -0.00095
K6 0.00074 0.00072 0.00148
K7 -0.00106 -0.00214 0.00125
K8 0.00144 -0.00094 -0.00031
K9 -0.00038 -0.00006 -0.00113
K10 0.00041 0.00383 -0.00077
K11 -0.00104 0.00430 -0.00040
K12 0.00019 0.00024 0.00131
Zn1 -0.00182 -0.00120 0.00065
Zn2 -0.00114 0.00012 0.00231
Zn3 0.00002 0.00054 0.00119
Sn1 -0.00226 -0.00212 -0.00137
Sn2 0.00046 -0.00229 -0.00080
Sn3 -0.00079 -0.00115 0.00337
Sn4 0.00063 0.00184 -0.00085
Sn5 0.00023 -0.00095 0.00041

F6 moved by -0.00445 -0.01433 0.00000
F1 0.00491 -0.00095 0.00151
F2 0.00056 0.00298 0.00008
F3 0.00066 0.00042 0.00036
F4 -0.00064 -0.00116 -0.00083
F5 0.00079 0.00101 -0.00128
F6 0.00534 0.06198 0.01397
F7 -0.00029 0.00161 -0.00175
F8 -0.00028 -0.00027 -0.00054
F9 -0.00090 -0.00405 0.00175
F10 0.00209 -0.01078 -0.01087
F11 -0.00069 0.00210 -0.00131
F12 0.00086 0.00226 -0.00126
F13 -0.00013 -0.00354 0.00208
F14 0.00051 -0.00035 -0.00021
F15 0.00055 0.00145 0.00239
F16 -0.00019 0.00296 -0.00112
F17 0.00006 0.00164 0.00182
F18 -0.00022 -0.00390 0.00124
F19 -0.00062 -0.00163 -0.00121
F20 -0.00003 0.00085 -0.00072
F21 0.00114 -0.01297 -0.00860
F22 0.00087 -0.00296 0.00029
F23 -0.00112 -0.00159 0.00102
F24 0.00046 -0.00178 0.00023
F25 0.00505 -0.00021 0.00075
F26 0.00072 -0.00259 0.00016
F27 0.00010 -0.00031 -0.00036
F28 0.00076 -0.00171 -0.00020
F29 0.00078 -0.00297 -0.00095
F30 -0.00059 -0.00431 0.00221
F31 0.00031 0.00053 0.00117
F32 -0.00037 -0.00076 0.00104
F33 -0.00708 0.00131 0.00491
F34 -0.00716 0.00052 0.00483
F35 0.00044 0.00192 -0.00168
F36 -0.00131 -0.00180 0.00006
Mg1 -0.00213 -0.01861 -0.00401
Mg2 0.00011 -0.00031 0.00150
Mg3 0.00183 0.00711 -0.00151
Mg4 -0.00258 -0.01746 -0.00068
K1 0.00041 0.00009 -0.00097
K2 -0.00210 -0.00412 -0.00031
K3 0.00212 0.00039 0.00239
K4 -0.00021 -0.00004 0.00043
K5 -0.00091 0.00170 -0.00040
K6 -0.00057 -0.00005 -0.00199
K7 -0.00129 -0.00088 0.00020
K8 -0.00011 0.00261 0.00069
K9 -0.00052 -0.00033 0.00179
K10 0.00034 -0.00430 0.00007
K11 0.00095 -0.00313 0.00119
K12 0.00034 -0.00075 0.00017
Zn1 -0.00207 -0.00132 0.00285
Zn2 0.00032 0.00432 -0.00220
Zn3 -0.00011 -0.00186 0.00030
Sn1 0.00029 0.00880 -0.00186
Sn2 0.00107 0.00277 -0.00417
Sn3 -0.00029 0.00218 0.00133
Sn4 0.00010 -0.00198 -0.00325
Sn5 -0.00032 0.00223 -0.00032

F6 moved by 0.00255 0.00397 0.01424
F1 -0.00253 0.00104 -0.00388
F2 0.00109 -0.00218 0.01553
F3 0.00087 0.00025 0.00292
F4 0.00064 0.00074 0.00113
F5 -0.00117 0.00158 0.00203
F6 0.02602 -0.04019 -0.08841
F7 -0.00261 0.00256 0.00157
F8 -0.00070 0.00004 0.00244
F9 -0.00037 -0.00154 0.00056
F10 0.00073 0.01555 0.00509
F11 -0.00098 0.00293 -0.00004
F12 0.00097 0.00131 0.00132
F13 0.00179 0.00007 -0.00041
F14 0.00119 0.00093 0.00061
F15 0.00005 -0.00027 0.00125
F16 0.00133 -0.00333 0.01463
F17 0.00138 -0.00168 0.00086
F18 -0.00017 -0.00077 -0.00043
F19 -0.00026 -0.00048 -0.00038
F20 -0.00060 0.00137 0.00204
F21 0.00011 0.01484 0.00554
F22 0.00053 -0.00122 -0.00093
F23 -0.00149 -0.00341 0.00119
F24 0.00066 -0.00184 0.00040
F25 -0.00201 0.00009 -0.00533
F26 0.00091 -0.00204 -0.00038
F27 0.00041 -0.00047 0.00096
F28 -0.00041 -0.00002 -0.00133
F29 0.00010 0.00041 0.00104
F30 0.00119 -0.00055 -0.00082
F31 0.00141 -0.00172 0.00023
F32 -0.00060 -0.00088 0.00159
F33 -0.00492 -0.00389 -0.00125
F34 -0.00628 -0.00452 -0.00071
F35 0.00116 0.00198 0.00078
F36 -0.00110 -0.00058 0.00121
Mg1 -0.00364 0.00802 0.02303
Mg2 0.00030 -0.00153 -0.00331
Mg3 -0.00266 -0.00266 -0.00123
Mg4 -0.00456 0.00799 0.02325
K1 0.00083 0.00129 -0.00207
K2 -0.00099 0.00176 0.00403
K3 0.00211 -0.00079 -0.00152
K4 -0.00028 -0.00064 -0.00003
K5 0.00035 -0.00156 0.00015
K6 0.00006 0.00243 0.00359
K7 -0.00127 -0.00116 0.00007
K8 0.00139 -0.00055 0.00056
K9 -0.00053 -0.00144 -0.00230
K10 0.00023 0.00078 0.00360
K11 -0.00195 0.00101 0.00337
K12 0.00097 0.00048 -0.00106
Zn1 -0.00146 -0.00303 -0.00165
Zn2 0.00024 0.00459 0.00314
Zn3 -0.00256 0.00166 -0.00476
Sn1 -0.00200 0.00107 0.00085
Sn2 0.00135 0.00212 0.00202
Sn3 -0.00031 0.00145 0.00035
Sn4 -0.00202 0.00390 -0.00847
Sn5 0.00006 0.00070 -0.00195

F6 moved by -0.00255 -0.00397 -0.01424
F1 0.00275 -0.00153 0.00570
F2 -0.00106 0.00179 -0.01613
F3 0.00064 -0.00007 -0.00095
F4 -0.00051 -0.00150 -0.00070
F5 0.00179 -0.00088 -0.00197
F6 -0.02680 0.04083 0.08834
F7 0.00087 -0.00050 -0.00280
F8 0.00008 -0.00085 -0.00286
F9 -0.00038 -0.00199 0.00288
F10 0.00146 -0.01370 -0.00643
F11 -0.00066 0.00179 -0.00204
F12 0.00035 0.00146 -0.00222
F13 0.00011 -0.00205 0.00302
F14 0.00054 -0.00007 -0.00049
F15 0.00011 0.00224 -0.00004
F16 -0.00218 0.00329 -0.01533
F17 -0.00169 0.00281 -0.00051
F18 -0.00103 -0.00300 0.00314
F19 0.00022 -0.00069 -0.00172
F20 0.00076 -0.00008 -0.00314
F21 0.00040 -0.01466 -0.00401
F22 0.00007 -0.00137 0.00061
F23 -0.00039 0.00078 -0.00083
F24 0.00041 -0.00127 -0.00056
F25 0.00163 0.00004 0.00566
F26 0.00035 -0.00011 -0.00177
F27 -0.00071 0.00056 -0.00229
F28 0.00070 0.00006 0.00093
F29 0.00063 -0.00245 -0.00093
F30 -0.00047 -0.00230 0.00402
F31 -0.00012 0.00111 -0.00037
F32 0.00001 -0.00045 -0.00063
F33 0.00668 0.00514 0.00110
F34 0.00586 0.00440 0.00041
F35 -0.00062 0.00036 -0.00277
F36 -0.00089 -0.00125 -0.00067
Mg1 0.00486 -0.01093 -0.02674
Mg2 -0.00038 0.00105 0.00330
Mg3 0.00179 0.00579 -0.00354
Mg4 0.00272 -0.00808 -0.02008
K1 -0.00022 0.00004 0.00100
K2 -0.00040 -0.00045 -0.00481
K3 0.00222 0.00197 0.00363
K4 -0.00030 -0.00086 0.00149
K5 -0.00083 0.00083 -0.00148
K6 0.00014 -0.00204 -0.00397
K7 -0.00109 -0.00186 0.00137
K8 -0.00007 0.00223 -0.00018
K9 -0.00037 0.00103 0.00296
K10 0.00062 -0.00120 -0.00423
K11 0.00178 0.00013 -0.00266
K12 -0.00046 -0.00100 0.00254
Zn1 -0.00243 0.00052 0.00514
Zn2 -0.00104 -0.00016 -0.00306
Zn3 0.00253 -0.00304 0.00630
Sn1 0.00002 0.00561 -0.00411
Sn2 0.00017 -0.00163 -0.00696
Sn3 -0.00076 -0.00042 0.00432
Sn4 0.00271 -0.00394 0.00432
Sn5 -0.00016 0.00057 0.00206

F7 moved by 0.01500 0.00000 -0.00001
F1 -0.00361 0.00062 -0.00159
F2 0.01284 -0.00935 0.00266
F3 -0.00368 0.00181 -0.00239
F4 0.00003 -0.00033 -0.00006
F5 0.00029 0.00033 -0.00048
F6 0.00125 -0.00083 -0.00206
F7 -0.07230 0.01955 0.04864
F8 0.00090 -0.00060 0.00016
F9 -0.00034 -0.00170 0.00148
F10 0.01457 0.00602 -0.00928
F11 -0.00857 -0.00479 -0.00253
F12 0.00050 0.00135 -0.00036
F13 0.00122 -0.00104 0.00108
F14 0.00134 0.00127 0.00050
F15 0.00008 0.00084 0.00025
F16 -0.00036 -0.00005 -0.00117
F17 -0.00012 0.00056 -0.00057
F18 0.00074 -0.00339 0.00330
F19 0.00037 -0.00096 -0.00034
F20 0.00123 -0.00064 -0.00194
F21 0.00035 -0.00019 0.00033
F22 0.00042 -0.00090 0.00000
F23 -0.00092 -0.00222 0.00074
F24 0.00049 -0.00170 -0.00025
F25 -0.00034 0.00048 0.00020
F26 0.00077 -0.00144 -0.00052
F27 -0.00048 0.00103 -0.00149
F28 -0.00030 0.00017 -0.00080
F29 0.00047 -0.00099 -0.00027
F30 0.00034 -0.00152 0.00130
F31 0.00092 0.00090 0.00078
F32 -0.00025 -0.00089 0.00051
F33 0.00092 0.00051 0.00006
F34 -0.00380 -0.00276 -0.00099
F35 0.02079 0.01426 -0.00897
F36 -0.00109 -0.00055 0.00012
Mg1 0.01563 -0.00253 -0.00480
Mg2 0.00081 -0.00058 0.00046
Mg3 -0.00053 0.00157 -0.00183
Mg4 -0.00086 -0.00026 0.00168
K1 0.00048 0.00098 0.00026
K2 -0.00115 0.00050 0.00087
K3 0.00143 -0.00020 -0.00136
K4 -0.00036 -0.00077 0.00082
K5 -0.00022 -0.00049 -0.00040
K6 -0.00031 0.00096 0.00001
K7 -0.00101 -0.00126 0.00033
K8 0.00369 -0.00063 -0.00041
K9 -0.00081 -0.00043 0.00156
K10 0.00059 -0.00009 0.00016
K11 0.00028 0.00041 -0.00064
K12 0.00335 0.00015 -0.00061
Zn1 0.02221 -0.01411 -0.01731
Zn2 0.00072 0.00239 -0.00048
Zn3 -0.00621 -0.00375 -0.00197
Sn1 -0.00307 0.00340 -0.00170
Sn2 0.00217 -0.00034 -0.00189
Sn3 -0.00127 0.00128 0.00165
Sn4 -0.00046 0.00062 -0.00075
Sn5 0.00023 0.00031 0.00060

F7 moved by -0.01500 0.00000 0.00001
F1 0.00393 -0.00117 0.00325
F2 -0.01302 0.00914 -0.00287
F3 0.00520 -0.00165 0.00446
F4 0.00011 -0.00043 0.00049
F5 0.00035 0.00036 0.00056
F6 -0.00178 0.00135 0.00154
F7 0.07108 -0.01765 -0.04962
F8 -0.00150 -0.00022 -0.00059
F9 -0.00041 -0.00185 0.00197
F10 -0.01267 -0.00403 0.00825
F11 0.00692 0.00964 0.00051
F12 0.00083 0.00143 -0.00055
F13 0.00068 -0.00093 0.00153
F14 0.00039 -0.00042 -0.00038
F15 0.00008 0.00114 0.00097
F16 -0.00048 0.00007 0.00013
F17 -0.00020 0.00059 0.00093
F18 -0.00195 -0.00040 -0.00058
F19 -0.00043 -0.00021 -0.00178
F20 -0.00111 0.00192 0.00082
F21 0.00019 0.00010 0.00116
F22 0.00018 -0.00167 -0.00032
F23 -0.00096 -0.00041 -0.00038
F24 0.00058 -0.00140 0.00009
F25 -0.00017 -0.00026 0.00014
F26 0.00049 -0.00071 -0.00165
F27 0.00017 -0.00094 0.00014
F28 0.00059 -0.00014 0.00039
F29 0.00026 -0.00106 0.00039
F30 0.00037 -0.00133 0.00191
F31 0.00036 -0.00150 -0.00093
F32 -0.00034 -0.00044 0.00046
F33 0.00077 0.00072 -0.00011
F34 0.00343 0.00253 0.00054
F35 -0.01989 -0.01171 0.00673
F36 -0.00090 -0.00129 0.00043
Mg1 -0.01703 0.00141 0.00425
Mg2 -0.00091 0.00012 -0.00049
Mg3 -0.00032 0.00158 -0.00296
Mg4 0.00052 -0.00073 -0.00001
K1 0.00012 0.00033 -0.00135
K2 -0.00025 0.00081 -0.00166
K3 0.00260 0.00129 0.00332
K4 -0.00023 -0.00073 0.00063
K5 -0.00026 -0.00025 -0.00095
K6 0.00050 -0.00062 -0.00035
K7 -0.00135 -0.00177 0.00112
K8 -0.00237 0.00229 0.00081
K9 -0.00007 0.00003 -0.00088
K10 0.00001 -0.00043 -0.00095
K11 0.00006 0.00090 0.00166
K12 -0.00283 -0.00066 0.00209
Zn1 -0.02551 0.01076 0.01928
Zn2 -0.00149 0.00202 0.00059
Zn3 0.00615 0.00233 0.00352
Sn1 0.00110 0.00331 -0.00155
Sn2 -0.00062 0.00084 -0.00306
Sn3 0.00020 -0.00025 0.00304
Sn4 0.00118 -0.00071 -0.00336
Sn5 -0.00032 0.00097 -0.00050

F7 moved by 0.00445 0.01433 0.00000
F1 -0.00018 -0.00399 0.00183
F2 -0.00539 0.00065 -0.00083
F3 0.00096 -0.00349 0.00180
F4 0.00006 -0.00030 0.00023
F5 0.00030 0.00017 0.00048
F6 -0.00071 -0.00037 0.00098
F7 -0.00433 -0.05348 -0.02060
F8 -0.00034 -0.00118 -0.00121
F9 -0.00036 -0.00142 0.00109
F10 0.00824 -0.00082 -0.00533
F11 0.00083 0.01680 0.00883
F12 0.00066 0.00086 0.00007
F13 0.00113 -0.00016 0.00065
F14 0.00229 0.00178 0.00036
F15 0.00021 0.00127 0.00085
F16 -0.00024 -0.00044 0.00023
F17 -0.00022 0.00034 0.00074
F18 -0.00154 -0.00215 -0.00017
F19 -0.00121 0.00074 -0.00076
F20 -0.00062 0.00005 0.00014
F21 0.00029 0.00029 0.00107
F22 0.00093 0.00135 -0.00038
F23 -0.00075 0.00095 -0.00033
F24 0.00086 -0.00070 0.00025
F25 0.00043 0.00071 0.00126
F26 -0.00020 0.00163 -0.00214
F27 -0.00024 0.00094 -0.00187
F28 -0.00027 -0.00037 -0.00156
F29 0.00031 -0.00079 -0.00012
F30 -0.00002 0.00058 0.00226
F31 0.00185 0.00146 -0.00042
F32 -0.00072 0.00147 0.00012
F33 0.00069 -0.00015 0.00081
F34 -0.00023 0.01299 0.00847
F35 0.00535 -0.00236 -0.00531
F36 -0.00075 -0.00061 -0.00052
Mg1 0.00214 0.01331 -0.00023
Mg2 -0.00016 0.00089 0.00015
Mg3 -0.00025 0.00058 -0.00230
Mg4 -0.00029 -0.00026 -0.00071
K1 0.00041 0.00073 -0.00202
K2 -0.00086 0.00124 -0.00009
K3 0.00157 0.00427 0.00076
K4 -0.00022 -0.00131 0.00110
K5 -0.00033 -0.00107 -0.00048
K6 0.00063 -0.00155 -0.00052
K7 -0.00158 -0.00410 0.00075
K8 0.00133 0.00201 0.00161
K9 -0.00043 0.00039 0.00056
K10 0.00034 -0.00008 -0.00183
K11 -0.00072 0.00390 -0.00033
K12 0.00047 0.00176 0.00165
Zn1 -0.00687 0.01460 0.01094
Zn2 -0.00258 -0.00369 -0.00084
Zn3 -0.00042 -0.00191 0.00334
Sn1 -0.00071 0.00119 -0.00001
Sn2 0.00095 0.00206 -0.00179
Sn3 0.00032 -0.00398 0.00202
Sn4 0.00053 -0.00016 -0.00349
Sn5 -0.00035 -0.00103 0.00107

F7 moved by -0.00445 -0.01433 0.00000
F1 0.00048 0.00344 -0.00015
F2 0.00542 -0.00114 0.00062
F3 0.00058 0.00364 0.00028
F4 0.00008 -0.00047 0.00021
F5 0.00034 0.00053 -0.00040
F6 0.00018 0.00087 -0.00152
F7 0.00267 0.05544 0.01939
F8 -0.00028 0.00035 0.00082
F9 -0.00039 -0.00212 0.00236
F10 -0.00609 0.00299 0.00408
F11 -0.00240 -0.01227 -0.01117
F12 0.00067 0.00193 -0.00097
F13 0.00077 -0.00181 0.00196
F14 -0.00056 -0.00090 -0.00024
F15 -0.00004 0.00072 0.00038
F16 -0.00061 0.00046 -0.00127
F17 -0.00010 0.00081 -0.00037
F18 0.00033 -0.00159 0.00287
F19 0.00117 -0.00192 -0.00136
F20 0.00078 0.00126 -0.00125
F21 0.00025 -0.00038 0.00043
F22 -0.00034 -0.00395 0.00006
F23 -0.00114 -0.00360 0.00069
F24 0.00021 -0.00240 -0.00042
F25 -0.00091 -0.00050 -0.00091
F26 0.00145 -0.00376 -0.00004
F27 -0.00005 -0.00086 0.00055
F28 0.00056 0.00040 0.00117
F29 0.00042 -0.00127 0.00023
F30 0.00073 -0.00341 0.00097
F31 -0.00051 -0.00209 0.00025
F32 0.00014 -0.00279 0.00083
F33 0.00101 0.00138 -0.00087
F34 -0.00019 -0.01282 -0.00863
F35 -0.00480 0.00456 0.00326
F36 -0.00124 -0.00124 0.00106
Mg1 -0.00260 -0.01515 -0.00156
Mg2 0.00007 -0.00135 -0.00019
Mg3 -0.00060 0.00257 -0.00250
Mg4 -0.00006 -0.00072 0.00239
K1 0.00019 0.00058 0.00094
K2 -0.00054 0.00006 -0.00069
K3 0.00265 -0.00316 0.00127
K4 -0.00036 -0.00018 0.00035
K5 -0.00015 0.00034 -0.00088
K6 -0.00044 0.00191 0.00018
K7 -0.00077 0.00108 0.00071
K8 -0.00008 -0.00078 -0.00105
K9 -0.00046 -0.00078 0.00010
K10 0.00026 -0.00043 0.00103
K11 0.00084 -0.00263 0.00127
K12 0.00003 -0.00190 -0.00039
Zn1 0.00302 -0.01687 -0.00741
Zn2 0.00176 0.00806 0.00094
Zn3 0.00034 0.00062 -0.00182
Sn1 -0.00127 0.00546 -0.00324
Sn2 0.00058 -0.00156 -0.00316
Sn3 -0.00139 0.00499 0.00268
Sn4 0.00019 0.00004 -0.00063
Sn5 0.00025 0.00231 -0.00095

F7 moved by 0.00255 0.00397 0.01424
F1 0.00308 -0.00480 0.02277
F2 -0.00315 0.00061 -0.00584
F3 0.00383 -0.00381 0.01759
F4 0.00035 -0.00062 0.00169
F5 0.00008 0.00067 0.00275
F6 -0.00172 0.00157 0.00192
F7 0.03781 -0.04633 -0.11009
F8 0.00031 -0.00191 0.00008
F9 -0.00028 -0.00210 0.00214
F10 -0.00493 -0.00270 -0.00150
F11 0.00413 0.02363 0.00499
F12 0.00173 0.00234 0.00126
F13 0.00088 -0.00120 0.00140
F14 0.00163 0.00143 -0.00125
F15 0.00065 0.00166 0.00192
F16 -0.00021 -0.00001 0.00157
F17 -0.00160 0.00132 0.00441
F18 0.00101 -0.00466 0.00261
F19 -0.00081 -0.00055 -0.00327
F20 -0.00180 0.00234 0.00142
F21 0.00018 0.00036 0.00190
F22 0.00045 -0.00109 -0.00084
F23 -0.00063 -0.00077 -0.00068
F24 0.00080 -0.00094 0.00074
F25 0.00035 0.00111 0.00124
F26 -0.00030 0.00047 -0.00356
F27 0.00026 -0.00106 0.00003
F28 -0.00008 -0.00133 0.00057
F29 0.00005 -0.00117 0.00106
F30 0.00005 -0.00032 0.00263
F31 0.00192 -0.00032 -0.00293
F32 -0.00085 -0.00031 0.00135
F33 0.00125 0.00078 0.00192
F34 0.00065 0.01498 0.00441
F35 -0.01159 -0.00938 -0.00219
F36 -0.00142 -0.00299 0.00134
Mg1 -0.00345 0.00531 0.01731
Mg2 -0.00246 0.00194 -0.00527
Mg3 -0.00028 0.00160 -0.00420
Mg4 0.00005 -0.00174 -0.00281
K1 0.00035 -0.00073 -0.00351
K2 -0.00016 0.00130 -0.00226
K3 0.00204 0.00153 0.00500
K4 -0.00035 -0.00041 0.00000
K5 -0.00027 -0.00025 -0.00159
K6 0.00061 -0.00100 0.00053
K7 -0.00157 -0.00317 0.00183
K8 0.00051 0.00322 0.00421
K9 0.00031 0.00053 -0.00168
K10 0.00023 -0.00147 -0.00315
K11 -0.00168 0.00084 0.00343
K12 0.00029 0.00036 0.00548
Zn1 -0.02367 0.01934 0.04153
Zn2 -0.00271 -0.00230 0.00158
Zn3 0.00118 0.00272 0.00430
Sn1 -0.00103 0.00535 0.00046
Sn2 -0.00160 0.00510 -0.00996
Sn3 0.00024 -0.00188 0.00460
Sn4 0.00123 -0.00256 -0.00706
Sn5 0.00013 0.00149 -0.00208

F7 moved by -0.00255 -0.00397 -0.01424
F1 -0.00273 0.00414 -0.02035
F2 0.00327 -0.00112 0.00562
F3 -0.00236 0.00407 -0.01604
F4 -0.00022 -0.00014 -0.00125
F5 0.00056 0.00003 -0.00270
F6 0.00116 -0.00106 -0.00246
F7 -0.04083 0.04931 0.11032
F8 -0.00094 0.00110 -0.00046
F9 -0.00047 -0.00145 0.00130
F10 0.00716 0.00482 0.00013
F11 -0.00582 -0.01927 -0.00714
F12 -0.00042 0.00043 -0.00217
F13 0.00102 -0.00077 0.00120
F14 0.00011 -0.00056 0.00137
F15 -0.00048 0.00032 -0.00069
F16 -0.00064 0.00002 -0.00260
F17 0.00126 -0.00017 -0.00401
F18 -0.00220 0.00088 0.00007
F19 0.00076 -0.00062 0.00116
F20 0.00190 -0.00100 -0.00244
F21 0.00035 -0.00045 -0.00042
F22 0.00016 -0.00147 0.00051
F23 -0.00125 -0.00189 0.00104
F24 0.00026 -0.00217 -0.00091
F25 -0.00085 -0.00089 -0.00091
F26 0.00156 -0.00261 0.00138
F27 -0.00055 0.00113 -0.00134
F28 0.00035 0.00133 -0.00098
F29 0.00068 -0.00088 -0.00095
F30 0.00066 -0.00250 0.00058
F31 -0.00060 -0.00031 0.00275
F32 0.00026 -0.00102 -0.00038
F33 0.00046 0.00045 -0.00198
F34 -0.00104 -0.01482 -0.00474
F35 0.01215 0.01177 0.00028
F36 -0.00057 0.00116 -0.00079
Mg1 0.00164 -0.00629 -0.01774
Mg2 0.00242 -0.00244 0.00526
Mg3 -0.00056 0.00155 -0.00059
Mg4 -0.00040 0.00075 0.00449
K1 0.00024 0.00206 0.00243
K2 -0.00123 0.00002 0.00149
K3 0.00207 -0.00046 -0.00305
K4 -0.00023 -0.00109 0.00145
K5 -0.00021 -0.00049 0.00025
K6 -0.00042 0.00135 -0.00086
K7 -0.00078 0.00016 -0.00039
K8 0.00083 -0.00157 -0.00381
K9 -0.00121 -0.00093 0.00233
K10 0.00037 0.00094 0.00234
K11 0.00188 0.00046 -0.00242
K12 0.00024 -0.00082 -0.00402
Zn1 0.02251 -0.02358 -0.04107
Zn2 0.00190 0.00667 -0.00145
Zn3 -0.00125 -0.00404 -0.00281
Sn1 -0.00096 0.00131 -0.00369
Sn2 0.00308 -0.00450 0.00496
Sn3 -0.00131 0.00291 0.00008
Sn4 -0.00049 0.00246 0.00291
Sn5 -0.00022 -0.00020 0.00217

F8 moved by 0.01500 0.00000 -0.00001
F1 0.00010 -0.00022 0.00075
F2 -0.00497 0.00133 -0.00403
F3 0.01722 -0.01125 0.00347
F4 -0.00301 -0.00003 -0.00282
F5 0.00226 -0.00052 -0.00156
F6 -0.00032 0.00024 -0.00067
F7 0.00032 0.00062 -0.00005
F8 -0.07778 0.02292 0.03549
F9 -0.00054 -0.00152 0.00130
F10 0.00090 0.00141 -0.00079
F11 -0.00071 0.00138 -0.00039
F12 -0.00287 -0.00222 -0.00158
F13 0.00093 -0.00100 0.00121
F14 0.00054 0.00019 -0.00012
F15 0.00002 0.00095 0.00051
F16 -0.00050 0.00042 -0.00038
F17 -0.00023 0.00047 0.00025
F18 -0.00054 -0.00178 0.00111
F19 -0.00012 -0.00063 -0.00108
F20 0.00087 0.00155 0.00010
F21 0.00018 -0.00008 0.00099
F22 0.00035 -0.00153 -0.00046
F23 -0.00633 -0.00707 -0.00068
F24 0.00113 -0.00205 0.00091
F25 -0.00018 0.00003 -0.00039
F26 0.00052 -0.00088 -0.00100
F27 0.01475 -0.01151 0.00666
F28 0.00013 0.00006 -0.00024
F29 0.00068 -0.00156 0.00102
F30 0.00034 -0.00141 0.00114
F31 0.00203 -0.00091 -0.00102
F32 0.00071 -0.00037 0.00029
F33 0.00094 0.00047 -0.00034
F34 -0.00023 -0.00006 0.00003
F35 0.01184 0.01072 -0.00673
F36 0.01267 0.00732 -0.00732
Mg1 0.00077 -0.00129 -0.00068
Mg2 0.01416 -0.00147 -0.00248
Mg3 0.00076 0.00123 -0.00213
Mg4 -0.00088 -0.00034 0.00137
K1 -0.00009 0.00162 -0.00030
K2 -0.00071 0.00057 -0.00023
K3 0.00531 0.00080 -0.00011
K4 0.00264 -0.00214 0.00061
K5 -0.00062 -0.00056 0.00013
K6 0.00034 0.00047 0.00034
K7 -0.00145 -0.00062 0.00087
K8 0.00068 0.00089 0.00016
K9 0.00254 -0.00004 0.00098
K10 0.00055 0.00002 0.00012
K11 -0.00038 0.00046 0.00146
K12 -0.00063 -0.00173 -0.00144
Zn1 -0.00853 -0.00151 -0.00236
Zn2 -0.00112 0.00242 0.00066
Zn3 0.02011 -0.00780 -0.01274
Sn1 -0.00087 0.00318 -0.00116
Sn2 0.00074 0.00032 -0.00214
Sn3 0.00062 0.00107 0.00232
Sn4 0.00167 0.00038 -0.00247
Sn5 -0.00669 0.00062 -0.00408

F8 moved by -0.01500 0.00000 0.00001
F1 0.00022 -0.00035 0.00106
F2 0.00499 -0.00175 0.00373
F3 -0.01537 0.01111 -0.00149
F4 0.00312 -0.00073 0.00339
F5 -0.00164 0.00121 0.00160
F6 -0.00022 0.00027 0.00012
F7 -0.00209 0.00143 -0.00116
F8 0.07709 -0.02385 -0.03598
F9 -0.00021 -0.00203 0.00216
F10 0.00127 0.00071 -0.00049
F11 -0.00094 0.00333 -0.00168
F12 0.00417 0.00513 0.00074
F13 0.00098 -0.00098 0.00140
F14 0.00118 0.00069 0.00023
F15 0.00015 0.00103 0.00072
F16 -0.00033 -0.00041 -0.00066
F17 -0.00010 0.00069 0.00012
F18 -0.00065 -0.00200 0.00159
F19 0.00007 -0.00054 -0.00103
F20 -0.00068 -0.00028 -0.00122
F21 0.00037 -0.00001 0.00049
F22 0.00025 -0.00105 0.00014
F23 0.00445 0.00433 0.00099
F24 -0.00005 -0.00104 -0.00107
F25 -0.00031 0.00018 0.00072
F26 0.00074 -0.00125 -0.00117
F27 -0.01531 0.01186 -0.00807
F28 0.00016 -0.00003 -0.00017
F29 0.00007 -0.00049 -0.00092
F30 0.00037 -0.00143 0.00209
F31 -0.00067 0.00028 0.00085
F32 -0.00132 -0.00093 0.00068
F33 0.00076 0.00076 0.00028
F34 -0.00015 -0.00004 -0.00041
F35 -0.01143 -0.00852 0.00489
F36 -0.01444 -0.00901 0.00767
Mg1 -0.00116 -0.00056 -0.00115
Mg2 -0.01322 0.00034 0.00123
Mg3 -0.00164 0.00193 -0.00267
Mg4 0.00053 -0.00064 0.00033
K1 0.00069 -0.00029 -0.00078
K2 -0.00069 0.00074 -0.00055
K3 -0.00098 0.00035 0.00221
K4 -0.00322 0.00067 0.00084
K5 0.00014 -0.00017 -0.00147
K6 -0.00015 -0.00012 -0.00067
K7 -0.00091 -0.00240 0.00057
K8 0.00065 0.00078 0.00022
K9 -0.00391 -0.00051 -0.00058
K10 0.00006 -0.00054 -0.00092
K11 0.00039 0.00075 -0.00060
K12 0.00141 0.00128 0.00304
Zn1 0.00464 -0.00094 0.00582
Zn2 0.00032 0.00197 -0.00056
Zn3 -0.02105 0.00733 0.01581
Sn1 -0.00111 0.00349 -0.00208
Sn2 0.00078 0.00020 -0.00282
Sn3 -0.00167 -0.00004 0.00236
Sn4 -0.00098 -0.00050 -0.00166
Sn5 0.00657 0.00059 0.00421

F8 moved by 0.00445 0.01433 0.00000
F1 -0.00012 0.00000 0.00058
F2 0.00022 -0.00355 0.00145
F3 -0.00490 0.00016 0.00049
F4 -0.00057 -0.00367 0.00057
F5 0.00017 -0.00013 0.00122
F6 -0.00030 0.00012 0.00009
F7 -0.00070 0.00021 -0.00174
F8 -0.00093 -0.05092 -0.01520
F9 -0.00046 -0.00186 0.00074
F10 0.00111 0.00097 -0.00173
F11 -0.00136 0.00388 -0.00146
F12 0.00042 0.01508 0.00746
F13 0.00103 -0.00095 0.00121
F14 0.00253 0.00288 0.00047
F15 0.00158 0.00335 0.00111
F16 -0.00023 0.00101 -0.00006
F17 -0.00049 0.00156 0.00076
F18 -0.00067 -0.00161 0.00097
F19 -0.00007 -0.00017 -0.00075
F20 0.00014 0.00298 -0.00013
F21 0.00020 -0.00061 0.00148
F22 0.00026 -0.00103 0.00013
F23 0.00023 0.01208 0.00755
F24 0.00015 0.00001 -0.00005
F25 -0.00015 -0.00020 0.00078
F26 0.00093 -0.00030 -0.00063
F27 -0.00569 0.00113 -0.00264
F28 0.00021 0.00023 -0.00049
F29 0.00012 -0.00204 -0.00078
F30 0.00029 -0.00151 0.00191
F31 0.00053 -0.00092 0.00072
F32 -0.00037 0.00079 0.00043
F33 0.00105 0.00128 0.00028
F34 -0.00025 -0.00057 0.00040
F35 0.00449 -0.00004 -0.00462
F36 0.00652 -0.00059 -0.00466
Mg1 -0.00025 0.00037 -0.00065
Mg2 0.00298 0.01412 0.00013
Mg3 -0.00032 0.00290 -0.00215
Mg4 -0.00031 -0.00053 -0.00055
K1 0.00081 -0.00105 -0.00084
K2 -0.00076 0.00014 -0.00021
K3 0.00273 0.00223 0.00196
K4 0.00060 -0.00033 0.00194
K5 -0.00032 0.00010 -0.00040
K6 0.00013 0.00025 -0.00131
K7 -0.00062 -0.00297 0.00037
K8 0.00085 0.00015 0.00072
K9 0.00053 0.00372 0.00058
K10 0.00036 -0.00017 -0.00161
K11 -0.00004 0.00116 0.00082
K12 -0.00020 0.00283 -0.00005
Zn1 -0.00250 -0.00267 0.00350
Zn2 -0.00042 0.00230 -0.00117
Zn3 -0.00227 0.01342 0.00634
Sn1 -0.00108 0.00254 -0.00126
Sn2 0.00102 -0.00110 -0.00208
Sn3 -0.00303 -0.00526 0.00135
Sn4 -0.00221 -0.00701 -0.00323
Sn5 -0.00059 -0.00219 0.00218

F8 moved by -0.00445 -0.01433 0.00000
F1 0.00045 -0.00057 0.00123
F2 -0.00023 0.00313 -0.00177
F3 0.00637 0.00010 0.00147
F4 0.00071 0.00290 -0.00002
F5 0.00045 0.00084 -0.00115
F6 -0.00024 0.00039 -0.00064
F7 -0.00105 0.00186 0.00051
F8 0.00035 0.05030 0.01481
F9 -0.00030 -0.00169 0.00271
F10 0.00106 0.00117 0.00047
F11 -0.00027 0.00086 -0.00063
F12 0.00096 -0.01254 -0.00857
F13 0.00087 -0.00103 0.00140
F14 -0.00080 -0.00202 -0.00034
F15 -0.00141 -0.00136 0.00011
F16 -0.00062 -0.00099 -0.00099
F17 0.00017 -0.00041 -0.00040
F18 -0.00053 -0.00216 0.00173
F19 0.00003 -0.00100 -0.00136
F20 0.00000 -0.00168 -0.00097
F21 0.00035 0.00052 0.00001
F22 0.00034 -0.00155 -0.00045
F23 -0.00217 -0.01454 -0.00701
F24 0.00090 -0.00312 -0.00012
F25 -0.00035 0.00041 -0.00044
F26 0.00034 -0.00185 -0.00154
F27 0.00544 -0.00113 0.00136
F28 0.00008 -0.00021 0.00009
F29 0.00062 -0.00003 0.00089
F30 0.00042 -0.00133 0.00132
F31 0.00079 0.00029 -0.00089
F32 -0.00020 -0.00213 0.00052
F33 0.00065 -0.00005 -0.00034
F34 -0.00013 0.00046 -0.00078
F35 -0.00395 0.00246 0.00267
F36 -0.00847 -0.00130 0.00516
Mg1 -0.00016 -0.00223 -0.00117
Mg2 -0.00300 -0.01459 -0.00019
Mg3 -0.00054 0.00027 -0.00266
Mg4 -0.00004 -0.00046 0.00223
K1 -0.00021 0.00236 -0.00024
K2 -0.00064 0.00116 -0.00057
K3 0.00161 -0.00143 0.00037
K4 -0.00117 -0.00086 -0.00065
K5 -0.00016 -0.00084 -0.00096
K6 0.00006 0.00012 0.00097
K7 -0.00173 -0.00004 0.00108
K8 0.00047 0.00152 -0.00034
K9 -0.00160 -0.00416 -0.00003
K10 0.00024 -0.00035 0.00082
K11 0.00005 0.00005 0.00006
K12 0.00082 -0.00329 0.00160
Zn1 -0.00138 0.00012 0.00000
Zn2 -0.00038 0.00211 0.00127
Zn3 0.00216 -0.01491 -0.00483
Sn1 -0.00090 0.00414 -0.00200
Sn2 0.00051 0.00163 -0.00288
Sn3 0.00194 0.00627 0.00332
Sn4 0.00295 0.00693 -0.00088
Sn5 0.00048 0.00352 -0.00210

F8 moved by 0.00255 0.00397 0.01424
F1 0.00072 -0.00087 0.00242
F2 0.00349 -0.00274 0.01739
F3 -0.00186 0.00065 -0.00504
F4 -0.00059 -0.00165 0.01715
F5 -0.00103 0.00185 0.00204
F6 -0.00047 0.00062 0.00237
F7 -0.00036 -0.00036 -0.00037
F8 0.02696 -0.03802 -0.08683
F9 -0.00032 -0.00314 0.00387
F10 0.00098 -0.00059 0.00068
F11 -0.00071 0.00245 -0.00197
F12 0.00116 0.01742 0.00381
F13 0.00073 -0.00134 0.00259
F14 0.00144 0.00068 0.00061
F15 0.00055 0.00120 0.00078
F16 -0.00045 0.00155 -0.00030
F17 -0.00020 0.00123 0.00022
F18 -0.00079 -0.00217 0.00235
F19 0.00045 -0.00034 -0.00079
F20 0.00090 0.00082 -0.00314
F21 0.00104 0.00043 0.00286
F22 0.00016 -0.00074 0.00085
F23 0.00276 0.01674 0.00399
F24 0.00007 -0.00165 -0.00138
F25 -0.00009 0.00032 0.00227
F26 0.00077 0.00026 -0.00082
F27 -0.00456 0.00244 -0.00937
F28 0.00025 -0.00021 0.00033
F29 0.00223 -0.00337 -0.00010
F30 -0.00003 -0.00126 0.00447
F31 -0.00035 0.00081 0.00122
F32 0.00033 -0.00019 -0.00165
F33 0.00072 0.00107 0.00101
F34 0.00072 0.00066 0.00169
F35 -0.00744 -0.00681 -0.00101
F36 -0.00727 -0.00612 -0.00041
Mg1 -0.00278 0.00143 -0.00614
Mg2 0.00174 0.00342 0.01546
Mg3 -0.00288 0.00419 -0.00797
Mg4 0.00011 -0.00207 -0.00261
K1 0.00078 -0.00057 0.00013
K2 -0.00064 0.00083 -0.00139
K3 0.00207 0.00143 0.00552
K4 -0.00047 0.00228 0.00376
K5 0.00038 0.00036 -0.00250
K6 0.00006 -0.00128 -0.00270
K7 -0.00059 -0.00278 0.00124
K8 0.00054 0.00120 -0.00041
K9 -0.00015 0.00078 0.00449
K10 0.00025 -0.00169 -0.00306
K11 0.00083 0.00126 -0.00162
K12 -0.00035 0.00003 0.00419
Zn1 -0.00053 0.00099 0.00605
Zn2 0.00002 0.00055 -0.00331
Zn3 -0.01358 0.01170 0.03052
Sn1 -0.00098 0.00386 -0.00450
Sn2 0.00070 0.00044 -0.00446
Sn3 -0.00320 -0.00382 0.00331
Sn4 -0.00238 -0.00513 -0.00037
Sn5 0.00110 0.00298 0.00485

F8 moved by -0.00255 -0.00397 -0.01424
F1 -0.00039 0.00029 -0.00060
F2 -0.00343 0.00226 -0.01717
F3 0.00322 -0.00037 0.00701
F4 0.00079 0.00092 -0.01717
F5 0.00168 -0.00116 -0.00197
F6 -0.00008 -0.00011 -0.00290
F7 -0.00138 0.00240 -0.00088
F8 -0.02684 0.03683 0.08600
F9 -0.00043 -0.00039 -0.00043
F10 0.00118 0.00269 -0.00195
F11 -0.00093 0.00229 -0.00012
F12 0.00019 -0.01489 -0.00475
F13 0.00116 -0.00062 0.00001
F14 0.00030 0.00020 -0.00049
F15 -0.00039 0.00077 0.00044
F16 -0.00040 -0.00155 -0.00074
F17 -0.00013 -0.00009 0.00015
F18 -0.00042 -0.00160 0.00035
F19 -0.00050 -0.00083 -0.00133
F20 -0.00074 0.00049 0.00205
F21 -0.00051 -0.00052 -0.00138
F22 0.00044 -0.00183 -0.00118
F23 -0.00461 -0.01912 -0.00360
F24 0.00099 -0.00146 0.00122
F25 -0.00041 -0.00010 -0.00193
F26 0.00049 -0.00239 -0.00136
F27 0.00435 -0.00243 0.00805
F28 0.00004 0.00024 -0.00073
F29 -0.00151 0.00133 0.00023
F30 0.00074 -0.00156 -0.00127
F31 0.00169 -0.00145 -0.00143
F32 -0.00091 -0.00115 0.00260
F33 0.00097 0.00015 -0.00106
F34 -0.00109 -0.00076 -0.00207
F35 0.00798 0.00912 -0.00104
F36 0.00522 0.00426 0.00105
Mg1 0.00233 -0.00323 0.00428
Mg2 -0.00056 -0.00461 -0.01682
Mg3 0.00207 -0.00108 0.00321
Mg4 -0.00045 0.00109 0.00429
K1 -0.00018 0.00189 -0.00122
K2 -0.00076 0.00048 0.00061
K3 0.00226 -0.00032 -0.00338
K4 -0.00011 -0.00375 -0.00234
K5 -0.00087 -0.00110 0.00115
K6 0.00013 0.00162 0.00236
K7 -0.00176 -0.00024 0.00021
K8 0.00079 0.00047 0.00080
K9 -0.00105 -0.00128 -0.00401
K10 0.00035 0.00119 0.00227
K11 -0.00081 -0.00004 0.00249
K12 0.00107 -0.00047 -0.00255
Zn1 -0.00335 -0.00353 -0.00252
Zn2 -0.00083 0.00385 0.00344
Zn3 0.01155 -0.01187 -0.02717
Sn1 -0.00100 0.00280 0.00127
Sn2 0.00082 0.00010 -0.00052
Sn3 0.00211 0.00482 0.00139
Sn4 0.00312 0.00505 -0.00378
Sn5 -0.00120 -0.00166 -0.00479

F9 moved by 0.01500 0.00000 -0.00001
F1 0.00153 -0.00092 0.00226
F2 0.00000 -0.00014 -0.00007
F3 0.00081 0.00000 0.00110
F4 -0.00317 -0.00126 0.00054
F5 0.00050 -0.00021 0.00024
F6 -0.00021 0.00078 -0.00043
F7 -0.00084 0.00103 -0.00053
F8 -0.00047 -0.00044 -0.00011
F9 -0.06659 -0.03873 -0.00056
F10 0.00104 0.00087 -0.00103
F11 -0.00081 0.00239 -0.00104
F12 0.00061 0.00132 -0.00045
F13 0.01564 0.00598 0.01846
F14 0.00103 0.00050 0.00016
F15 0.00032 0.00189 0.00156
F16 -0.00027 0.00020 -0.00053
F17 0.00267 -0.00114 -0.00126
F18 -0.00178 -0.00102 0.00248
F19 -0.00202 -0.00136 -0.00162
F20 0.00015 0.00065 -0.00059
F21 0.00174 0.00155 0.00066
F22 0.00046 -0.00105 -0.00070
F23 -0.00097 -0.00132 0.00031
F24 0.00114 -0.00110 0.00009
F25 -0.00016 -0.00043 -0.00018
F26 0.00059 -0.00121 -0.00114
F27 0.00004 -0.00018 -0.00103
F28 0.00956 0.00490 -0.00063
F29 0.01059 0.00053 -0.00827
F30 -0.00292 -0.00184 0.00135
F31 0.00072 -0.00034 -0.00014
F32 -0.00031 -0.00065 0.00031
F33 -0.00044 -0.00057 0.00011
F34 -0.00024 -0.00013 -0.00019
F35 0.00028 0.00118 -0.00100
F36 -0.00021 -0.00067 0.00096
Mg1 -0.00055 -0.00103 -0.00086
Mg2 0.00022 0.00042 -0.00063
Mg3 0.02815 0.02372 -0.00266
Mg4 -0.00058 -0.00051 0.00082
K1 0.00046 0.00075 -0.00041
K2 0.00123 0.00018 -0.00012
K3 0.00218 0.00059 0.00106
K4 0.00216 -0.00047 0.00007
K5 -0.00009 -0.00004 -0.00009
K6 -0.00007 -0.00056 -0.00065
K7 -0.00117 -0.00150 0.00069
K8 0.00004 0.00100 0.00055
K9 -0.00061 -0.00067 0.00063
K10 0.00049 -0.00002 -0.00038
K11 0.00016 0.00073 0.00041
K12 0.00023 -0.00026 0.00064
Zn1 -0.00200 -0.00126 0.00167
Zn2 -0.00013 0.00246 0.00052
Zn3 0.00007 -0.00069 0.00077
Sn1 0.01117 0.00515 -0.00836
Sn2 -0.00448 0.00085 -0.00463
Sn3 -0.00063 0.00045 0.00222
Sn4 -0.00058 -0.00053 -0.00189
Sn5 -0.00372 0.00220 0.00181

F9 moved by -0.01500 0.00000 0.00001
F1 -0.00122 0.00037 -0.00048
F2 0.00001 -0.00029 -0.00014
F3 0.00070 0.00017 0.00088
F4 0.00328 0.00060 -0.00017
F5 0.00012 0.00090 -0.00016
F6 -0.00033 -0.00027 -0.00012
F7 -0.00091 0.00102 -0.00071
F8 -0.00015 -0.00038 -0.00029
F9 0.06697 0.03743 0.00424
F10 0.00111 0.00122 -0.00025
F11 -0.00083 0.00234 -0.00104
F12 0.00071 0.00146 -0.00045
F13 -0.01420 -0.00825 -0.01636
F14 0.00070 0.00038 0.00004
F15 -0.00016 0.00009 -0.00033
F16 -0.00057 -0.00019 -0.00051
F17 -0.00304 0.00232 0.00167
F18 0.00061 -0.00277 0.00015
F19 0.00208 0.00023 -0.00043
F20 0.00001 0.00064 -0.00051
F21 -0.00117 -0.00166 0.00082
F22 0.00011 -0.00152 0.00035
F23 -0.00091 -0.00131 0.00005
F24 -0.00005 -0.00200 -0.00024
F25 -0.00035 0.00064 0.00050
F26 0.00067 -0.00090 -0.00100
F27 -0.00032 0.00026 -0.00028
F28 -0.00906 -0.00476 0.00019
F29 -0.01002 -0.00267 0.00857
F30 0.00362 -0.00088 0.00194
F31 0.00059 -0.00027 -0.00002
F32 -0.00030 -0.00066 0.00069
F33 0.00216 0.00183 -0.00018
F34 -0.00013 0.00004 -0.00020
F35 0.00028 0.00116 -0.00099
F36 -0.00179 -0.00118 -0.00040
Mg1 0.00014 -0.00081 -0.00097
Mg2 -0.00027 -0.00089 0.00061
Mg3 -0.02994 -0.02254 -0.00201
Mg4 0.00022 -0.00046 0.00086
K1 0.00013 0.00057 -0.00068
K2 -0.00261 0.00115 -0.00065
K3 0.00215 0.00058 0.00104
K4 -0.00274 -0.00103 0.00138
K5 -0.00003 -0.00088 -0.00128
K6 0.00024 0.00091 0.00033
K7 -0.00118 -0.00153 0.00074
K8 0.00130 0.00067 -0.00014
K9 -0.00029 0.00029 0.00003
K10 0.00012 -0.00051 -0.00041
K11 -0.00015 0.00049 0.00047
K12 0.00029 -0.00026 0.00083
Zn1 -0.00190 -0.00124 0.00181
Zn2 -0.00063 0.00191 -0.00041
Zn3 -0.00015 -0.00065 0.00074
Sn1 -0.01336 0.00151 0.00510
Sn2 0.00595 -0.00038 -0.00031
Sn3 -0.00046 0.00053 0.00240
Sn4 0.00131 0.00042 -0.00227
Sn5 0.00362 -0.00094 -0.00178

F9 moved by 0.00445 0.01433 0.00000
F1 -0.00015 0.00144 -0.00073
F2 0.00000 0.00022 -0.00033
F3 0.00054 0.00057 0.00035
F4 -0.00169 0.01194 -0.00964
F5 -0.00032 0.00182 -0.00025
F6 -0.00014 0.00266 -0.00075
F7 -0.00079 0.00135 -0.00102
F8 -0.00012 -0.00058 -0.00155
F9 -0.05468 -0.09396 -0.00173
F10 0.00083 0.00062 -0.00194
F11 -0.00079 0.00256 -0.00113
F12 0.00114 0.00387 -0.00129
F13 0.01085 -0.00190 0.01416
F14 0.00102 0.00047 -0.00062
F15 0.00141 0.00298 0.00352
F16 -0.00056 0.00182 -0.00056
F17 -0.00127 0.00285 0.00248
F18 0.00074 -0.00383 -0.00036
F19 -0.00306 -0.00120 -0.00224
F20 -0.00021 0.00133 -0.00035
F21 0.00267 0.00335 0.00084
F22 0.00045 -0.00241 0.00090
F23 -0.00120 -0.00195 0.00035
F24 0.00036 -0.00195 0.00034
F25 -0.00080 0.00141 0.00037
F26 0.00115 -0.00277 -0.00032
F27 0.00030 -0.00079 -0.00079
F28 0.00428 -0.00092 -0.00197
F29 0.00924 -0.00372 -0.00708
F30 -0.00188 0.00961 0.01525
F31 0.00050 -0.00009 0.00034
F32 -0.00023 -0.00092 0.00068
F33 0.00065 0.00311 -0.00005
F34 0.00019 0.00175 0.00038
F35 0.00043 0.00159 -0.00128
F36 -0.00216 -0.00284 -0.00054
Mg1 -0.00051 -0.00285 0.00035
Mg2 0.00229 -0.00225 0.00385
Mg3 0.02556 0.04778 -0.00493
Mg4 -0.00041 -0.00478 0.00075
K1 0.00053 -0.00035 -0.00101
K2 0.00096 0.00473 -0.00004
K3 0.00214 0.00014 0.00141
K4 0.00069 0.00308 0.00099
K5 0.00021 0.00324 -0.00095
K6 -0.00034 -0.00050 -0.00160
K7 -0.00118 -0.00110 0.00042
K8 0.00032 0.00164 0.00071
K9 -0.00115 -0.00123 0.00165
K10 0.00041 -0.00354 -0.00044
K11 0.00019 -0.00040 0.00102
K12 0.00027 -0.00021 0.00082
Zn1 -0.00192 -0.00193 0.00222
Zn2 0.00156 0.00128 -0.00396
Zn3 -0.00009 -0.00058 0.00119
Sn1 0.00589 0.01692 -0.00378
Sn2 0.00117 -0.00063 -0.00126
Sn3 -0.00059 0.00171 0.00230
Sn4 -0.00076 -0.00330 -0.00429
Sn5 -0.00191 0.00564 0.00139

F9 moved by -0.00445 -0.01433 0.00000
F1 0.00050 -0.00202 0.00254
F2 0.00001 -0.00065 0.00011
F3 0.00098 -0.00040 0.00163
F4 0.00185 -0.01295 0.01029
F5 0.00096 -0.00112 0.00032
F6 -0.00040 -0.00212 0.00018
F7 -0.00095 0.00070 -0.00022
F8 -0.00050 -0.00024 0.00116
F9 0.05770 0.09537 0.00496
F10 0.00132 0.00146 0.00064
F11 -0.00085 0.00216 -0.00094
F12 0.00017 -0.00110 0.00040
F13 -0.00909 0.00001 -0.01166
F14 0.00070 0.00041 0.00084
F15 -0.00123 -0.00098 -0.00224
F16 -0.00028 -0.00180 -0.00046
F17 0.00096 -0.00170 -0.00209
F18 -0.00192 0.00002 0.00298
F19 0.00312 0.00008 0.00022
F20 0.00037 -0.00004 -0.00075
F21 -0.00217 -0.00346 0.00064
F22 0.00015 -0.00013 -0.00123
F23 -0.00068 -0.00068 0.00000
F24 0.00071 -0.00116 -0.00049
F25 0.00031 -0.00119 -0.00004
F26 0.00011 0.00067 -0.00185
F27 -0.00059 0.00088 -0.00053
F28 -0.00391 0.00092 0.00153
F29 -0.00853 0.00171 0.00722
F30 0.00264 -0.01277 -0.01233
F31 0.00082 -0.00053 -0.00050
F32 -0.00037 -0.00039 0.00029
F33 0.00102 -0.00188 0.00000
F34 -0.00056 -0.00186 -0.00078
F35 0.00012 0.00075 -0.00072
F36 0.00016 0.00101 0.00109
Mg1 0.00009 0.00102 -0.00216
Mg2 -0.00238 0.00177 -0.00390
Mg3 -0.03033 -0.04989 0.00052
Mg4 0.00008 0.00377 0.00093
K1 0.00007 0.00167 -0.00008
K2 -0.00213 -0.00270 -0.00081
K3 0.00219 0.00103 0.00068
K4 -0.00127 -0.00457 0.00045
K5 -0.00066 -0.00400 -0.00040
K6 0.00053 0.00083 0.00128
K7 -0.00117 -0.00192 0.00101
K8 0.00102 0.00004 -0.00032
K9 0.00026 0.00083 -0.00100
K10 0.00018 0.00303 -0.00035
K11 -0.00016 0.00162 -0.00013
K12 0.00025 -0.00031 0.00066
Zn1 -0.00197 -0.00057 0.00127
Zn2 -0.00239 0.00309 0.00412
Zn3 0.00002 -0.00078 0.00033
Sn1 -0.00802 -0.01023 0.00055
Sn2 0.00034 0.00120 -0.00370
Sn3 -0.00049 -0.00073 0.00232
Sn4 0.00147 0.00320 0.00011
Sn5 0.00181 -0.00435 -0.00131

F9 moved by 0.00255 0.00397 0.01424
F1 -0.00068 0.00083 -0.00173
F2 0.00020 -0.00043 0.00075
F3 0.00109 -0.00071 0.00232
F4 -0.00036 -0.00914 0.00083
F5 0.00082 -0.00031 -0.00058
F6 -0.00011 0.00090 -0.00157
F7 -0.00108 0.00056 -0.00010
F8 -0.00068 -0.00132 0.00189
F9 -0.02372 -0.03372 -0.04629
F10 -0.00047 -0.00273 -0.00181
F11 -0.00102 0.00163 0.00042
F12 0.00060 0.00057 0.00000
F13 0.01621 0.00437 0.00711
F14 0.00062 0.00182 0.01021
F15 0.00229 0.00534 0.00367
F16 -0.00020 0.00045 -0.00059
F17 -0.00042 0.00159 0.00136
F18 0.00445 -0.00759 -0.00596
F19 0.01101 0.00422 0.01069
F20 -0.00058 0.00088 0.00102
F21 0.00058 0.00036 -0.00136
F22 -0.00099 0.00073 -0.00061
F23 -0.00042 0.00008 0.00234
F24 0.00057 0.00044 0.00200
F25 -0.00095 0.00098 -0.00143
F26 0.00105 0.00196 0.00276
F27 0.00002 -0.00078 0.00184
F28 0.00123 -0.00076 -0.00356
F29 -0.00697 -0.00346 0.00120
F30 -0.00085 0.00872 0.00440
F31 0.00009 0.00060 0.00127
F32 -0.00246 0.00140 0.00451
F33 0.00100 0.00193 -0.00071
F34 0.00004 0.00139 -0.00018
F35 0.00016 0.00063 -0.00011
F36 0.00036 -0.00166 0.00150
Mg1 0.00018 -0.00052 0.00025
Mg2 -0.00118 0.00285 -0.00227
Mg3 0.01576 0.02320 0.01439
Mg4 -0.00032 -0.00136 0.00282
K1 0.00051 0.00000 -0.00141
K2 -0.00100 -0.00173 0.00377
K3 0.00237 0.00192 -0.00070
K4 0.00049 -0.00098 -0.00187
K5 -0.00278 0.00222 0.00422
K6 -0.00064 -0.00200 -0.00031
K7 -0.00078 -0.00262 -0.00186
K8 0.00111 0.00245 0.00087
K9 -0.00007 0.00104 -0.00031
K10 0.00036 -0.00071 0.00119
K11 -0.00009 0.00114 0.00092
K12 0.00017 -0.00048 -0.00099
Zn1 -0.00176 0.00001 -0.00047
Zn2 0.00177 -0.00192 -0.00052
Zn3 0.00015 -0.00058 -0.00277
Sn1 -0.01355 0.00736 0.00496
Sn2 0.00025 -0.00031 0.00455
Sn3 -0.00141 -0.00494 -0.00878
Sn4 -0.00095 -0.00246 -0.00532
Sn5 0.00094 -0.00133 -0.00534

F9 moved by -0.00255 -0.00397 -0.01424
F1 0.00102 -0.00142 0.00358
F2 -0.00018 0.00000 -0.00095
F3 0.00042 0.00089 -0.00037
F4 0.00047 0.00845 -0.00053
F5 -0.00019 0.00103 0.00064
F6 -0.00043 -0.00039 0.00104
F7 -0.00067 0.00150 -0.00112
F8 0.00006 0.00049 -0.00230
F9 0.02379 0.03067 0.05120
F10 0.00265 0.00489 0.00057
F11 -0.00061 0.00312 -0.00250
F12 0.00072 0.00223 -0.00093
F13 -0.01476 -0.00649 -0.00457
F14 0.00113 -0.00097 -0.01021
F15 -0.00210 -0.00331 -0.00244
F16 -0.00065 -0.00042 -0.00047
F17 0.00013 -0.00047 -0.00104
F18 -0.00569 0.00384 0.00874
F19 -0.01122 -0.00547 -0.01289
F20 0.00075 0.00041 -0.00215
F21 -0.00002 -0.00041 0.00285
F22 0.00159 -0.00332 0.00032
F23 -0.00147 -0.00274 -0.00196
F24 0.00047 -0.00354 -0.00217
F25 0.00046 -0.00077 0.00179
F26 0.00022 -0.00415 -0.00494
F27 -0.00033 0.00085 -0.00319
F28 -0.00100 0.00076 0.00317
F29 0.00778 0.00136 -0.00122
F30 0.00156 -0.01176 -0.00117
F31 0.00121 -0.00122 -0.00142
F32 0.00189 -0.00274 -0.00359
F33 0.00068 -0.00073 0.00065
F34 -0.00041 -0.00150 -0.00019
F35 0.00040 0.00172 -0.00189
F36 -0.00234 -0.00019 -0.00097
Mg1 -0.00061 -0.00132 -0.00212
Mg2 0.00113 -0.00333 0.00231
Mg3 -0.01689 -0.02039 -0.01890
Mg4 -0.00003 0.00036 -0.00114
K1 0.00009 0.00131 0.00034
K2 -0.00038 0.00309 -0.00453
K3 0.00195 -0.00078 0.00282
K4 -0.00107 -0.00048 0.00393
K5 0.00236 -0.00298 -0.00556
K6 0.00083 0.00236 -0.00006
K7 -0.00157 -0.00039 0.00331
K8 0.00022 -0.00078 -0.00052
K9 -0.00083 -0.00144 0.00099
K10 0.00024 0.00018 -0.00199
K11 0.00011 0.00007 -0.00006
K12 0.00035 -0.00003 0.00246
Zn1 -0.00213 -0.00254 0.00398
Zn2 -0.00257 0.00633 0.00058
Zn3 -0.00021 -0.00075 0.00428
Sn1 0.01150 -0.00058 -0.01004
Sn2 0.00125 0.00090 -0.00954
Sn3 0.00034 0.00601 0.01352
Sn4 0.00164 0.00232 0.00125
Sn5 -0.00107 0.00266 0.00552

F10 moved by 0.01500 0.00000 -0.00001
F1 0.01264 0.00119 0.01039
F2 -0.00425 0.00009 -0.00033
F3 0.00063 0.00031 0.00000
F4 0.00000 -0.00019 -0.00006
F5 0.00038 0.00035 -0.00022
F6 -0.00398 0.00031 -0.00007
F7 0.01286 0.00436 -0.01045
F8 -0.00049 -0.00033 -0.00029
F9 -0.00041 -0.00201 0.00016
F10 -0.07440 -0.03802 0.00053
F11 -0.00057 0.00142 -0.00250
F12 0.00055 0.00134 -0.00050
F13 0.00341 -0.00037 0.00003
F14 0.00030 0.00101 0.00091
F15 0.00006 0.00086 0.00030
F16 -0.00051 0.00000 -0.00061
F17 -0.00009 0.00026 0.00097
F18 0.00725 0.00192 -0.00234
F19 0.00260 -0.00086 0.00028
F20 0.00038 0.00064 -0.00058
F21 0.00033 0.00018 0.00058
F22 -0.00081 -0.00222 0.00024
F23 -0.00092 -0.00116 0.00022
F24 0.00055 -0.00163 -0.00012
F25 -0.00012 -0.00041 -0.00010
F26 0.00066 -0.00031 -0.00037
F27 -0.00008 0.00000 -0.00061
F28 0.00107 -0.00087 0.00216
F29 0.00055 -0.00114 -0.00018
F30 0.00009 0.00058 0.00097
F31 0.00078 -0.00077 0.00032
F32 -0.00037 -0.00052 0.00058
F33 0.00181 0.00075 -0.00069
F34 0.00171 0.00254 -0.00004
F35 0.00214 0.00135 0.00002
F36 -0.00101 -0.00084 0.00012
Mg1 0.03991 0.03477 0.00086
Mg2 0.00020 -0.00045 0.00048
Mg3 -0.00075 0.00110 -0.00138
Mg4 0.00016 -0.00028 0.00137
K1 0.00022 0.00075 -0.00025
K2 0.00210 0.00069 -0.00146
K3 0.00549 0.00083 0.00107
K4 -0.00030 -0.00076 0.00088
K5 0.00000 -0.00012 -0.00058
K6 0.00014 -0.00006 -0.00034
K7 -0.00099 -0.00096 0.00091
K8 0.00768 -0.00316 -0.00079
K9 -0.00053 -0.00027 0.00042
K10 0.00011 -0.00108 -0.00076
K11 -0.00025 0.00115 0.00037
K12 0.00004 -0.00119 0.00118
Zn1 -0.00606 -0.00049 0.00467
Zn2 -0.00053 0.00141 -0.00038
Zn3 0.00054 -0.00039 0.00036
Sn1 -0.00420 -0.00362 0.00004
Sn2 -0.00521 0.00333 -0.00432
Sn3 -0.00108 0.00014 0.00131
Sn4 0.00070 0.00009 -0.00217
Sn5 -0.00012 0.00076 0.00006

F10 moved by -0.01500 0.00000 0.00001
F1 -0.01213 -0.00168 -0.00839
F2 0.00429 -0.00069 0.00024
F3 0.00087 -0.00014 0.00196
F4 0.00013 -0.00058 0.00050
F5 0.00025 0.00035 0.00028
F6 0.00346 0.00007 -0.00057
F7 -0.01438 -0.00220 0.00900
F8 -0.00013 -0.00050 -0.00010
F9 -0.00034 -0.00153 0.00329
F10 0.07492 0.03766 -0.00193
F11 -0.00108 0.00330 0.00041
F12 0.00076 0.00144 -0.00040
F13 -0.00150 -0.00161 0.00258
F14 0.00144 -0.00013 -0.00079
F15 0.00011 0.00112 0.00091
F16 -0.00034 0.00001 -0.00044
F17 -0.00026 0.00091 -0.00059
F18 -0.00867 -0.00582 0.00516
F19 -0.00262 -0.00032 -0.00240
F20 -0.00021 0.00065 -0.00054
F21 0.00021 -0.00028 0.00090
F22 0.00141 -0.00037 -0.00056
F23 -0.00096 -0.00149 0.00015
F24 0.00051 -0.00148 -0.00004
F25 -0.00037 0.00063 0.00045
F26 0.00059 -0.00183 -0.00181
F27 -0.00022 0.00008 -0.00072
F28 -0.00081 0.00089 -0.00256
F29 0.00018 -0.00091 0.00030
F30 0.00062 -0.00342 0.00226
F31 0.00054 0.00016 -0.00049
F32 -0.00022 -0.00081 0.00038
F33 -0.00009 0.00048 0.00064
F34 -0.00211 -0.00263 -0.00034
F35 -0.00155 0.00102 -0.00204
F36 -0.00099 -0.00101 0.00043
Mg1 -0.03891 -0.03377 -0.00256
Mg2 -0.00027 -0.00002 -0.00051
Mg3 -0.00010 0.00205 -0.00341
Mg4 -0.00055 -0.00069 0.00033
K1 0.00037 0.00057 -0.00084
K2 -0.00349 0.00060 0.00068
K3 -0.00117 0.00032 0.00102
K4 -0.00028 -0.00074 0.00057
K5 -0.00048 -0.00062 -0.00077
K6 0.00005 0.00042 0.00000
K7 -0.00136 -0.00206 0.00054
K8 -0.00590 0.00433 0.00111
K9 -0.00037 -0.00013 0.00024
K10 0.00050 0.00057 -0.00003
K11 -0.00012 0.00029 0.00051
K12 0.00049 0.00067 0.00031
Zn1 0.00217 -0.00200 -0.00112
Zn2 -0.00026 0.00298 0.00049
Zn3 -0.00065 -0.00094 0.00113
Sn1 0.00215 0.01040 -0.00330
Sn2 0.00676 -0.00278 -0.00074
Sn3 0.00000 0.00088 0.00338
Sn4 0.00003 -0.00020 -0.00196
Sn5 0.00002 0.00053 0.00004

F10 moved by 0.00445 0.01433 0.00000
F1 0.00863 -0.00398 0.00783
F2 -0.00279 0.01665 -0.01366
F3 0.00063 -0.00027 0.00019
F4 0.00001 0.00038 -0.00051
F5 0.00018 0.00073 0.00025
F6 -0.00244 0.01243 0.01144
F7 0.00795 -0.00142 -0.00719
F8 -0.00003 -0.00060 -0.00188
F9 -0.00055 -0.00219 -0.00241
F10 -0.05996 -0.11524 -0.00171
F11 -0.00152 0.00052 -0.00028
F12 0.00042 0.00077 -0.00030
F13 0.00625 0.00143 -0.00270
F14 0.00221 0.00254 0.00322
F15 0.00003 0.00063 0.00062
F16 0.00000 -0.00062 0.00094
F17 0.00032 -0.00045 0.00094
F18 0.00437 -0.00342 -0.00176
F19 0.00275 0.00092 0.00415
F20 0.00033 -0.00007 -0.00059
F21 0.00066 0.00229 0.00113
F22 -0.00049 0.00155 0.00014
F23 -0.00012 0.00192 -0.00063
F24 0.00056 -0.00145 -0.00001
F25 -0.00119 0.00196 0.00032
F26 0.00053 0.00203 0.00012
F27 -0.00062 0.00090 -0.00164
F28 -0.00163 -0.00143 -0.00205
F29 0.00065 -0.00083 -0.00072
F30 -0.00021 0.00410 0.00006
F31 -0.00030 0.00162 0.00008
F32 -0.00082 0.00039 0.00080
F33 0.00000 -0.00096 0.00120
F34 0.00300 0.00478 0.00005
F35 0.00007 0.00024 -0.00203
F36 -0.00083 -0.00033 -0.00024
Mg1 0.04612 0.07137 0.00219
Mg2 0.00001 -0.00047 0.00090
Mg3 -0.00112 -0.00112 0.00039
Mg4 0.00230 -0.00254 -0.00289
K1 0.00033 0.00114 -0.00084
K2 0.00020 0.00470 -0.00213
K3 0.00326 0.00500 0.00155
K4 -0.00036 -0.00115 0.00136
K5 0.00012 -0.00161 0.00029
K6 -0.00004 -0.00392 -0.00049
K7 -0.00087 -0.00275 -0.00008
K8 -0.00256 0.00791 0.00009
K9 -0.00046 -0.00035 0.00069
K10 -0.00053 -0.00148 -0.00174
K11 0.00122 0.00391 0.00016
K12 -0.00060 -0.00183 0.00224
Zn1 -0.00308 0.00252 0.00397
Zn2 0.00003 -0.00411 -0.00068
Zn3 0.00307 -0.00373 0.00563
Sn1 -0.01056 -0.00213 0.00297
Sn2 -0.00128 0.00722 -0.00248
Sn3 -0.00163 -0.00320 -0.00160
Sn4 0.00031 0.00133 -0.00322
Sn5 0.00007 -0.00022 0.00077

F10 moved by -0.00445 -0.01433 0.00000
F1 -0.00834 0.00338 -0.00604
F2 0.00277 -0.01677 0.01317
F3 0.00088 0.00043 0.00179
F4 0.00013 -0.00115 0.00096
F5 0.00045 -0.00003 -0.00017
F6 0.00186 -0.01175 -0.01179
F7 -0.00972 0.00342 0.00597
F8 -0.00059 -0.00024 0.00148
F9 -0.00019 -0.00132 0.00593
F10 0.05666 0.11048 0.00014
F11 -0.00013 0.00424 -0.00179
F12 0.00091 0.00200 -0.00059
F13 -0.00448 -0.00343 0.00539
F14 -0.00048 -0.00168 -0.00315
F15 0.00014 0.00135 0.00058
F16 -0.00085 0.00063 -0.00198
F17 -0.00066 0.00160 -0.00059
F18 -0.00566 -0.00030 0.00450
F19 -0.00287 -0.00209 -0.00636
F20 -0.00016 0.00137 -0.00051
F21 -0.00013 -0.00239 0.00037
F22 0.00111 -0.00413 -0.00047
F23 -0.00176 -0.00455 0.00098
F24 0.00051 -0.00166 -0.00016
F25 0.00070 -0.00177 0.00002
F26 0.00073 -0.00419 -0.00234
F27 0.00032 -0.00082 0.00031
F28 0.00191 0.00148 0.00164
F29 0.00007 -0.00121 0.00084
F30 0.00094 -0.00701 0.00320
F31 0.00161 -0.00225 -0.00024
F32 0.00024 -0.00172 0.00014
F33 0.00170 0.00218 -0.00127
F34 -0.00335 -0.00489 -0.00044
F35 0.00049 0.00207 0.00005
F36 -0.00116 -0.00151 0.00078
Mg1 -0.04111 -0.06653 -0.00360
Mg2 -0.00008 0.00001 -0.00095
Mg3 0.00028 0.00428 -0.00524
Mg4 -0.00264 0.00159 0.00456
K1 0.00027 0.00018 -0.00024
K2 -0.00159 -0.00340 0.00136
K3 0.00106 -0.00385 0.00052
K4 -0.00023 -0.00035 0.00010
K5 -0.00060 0.00087 -0.00166
K6 0.00024 0.00428 0.00015
K7 -0.00148 -0.00027 0.00154
K8 0.00412 -0.00642 0.00027
K9 -0.00044 -0.00004 -0.00004
K10 0.00112 0.00098 0.00093
K11 -0.00127 -0.00263 0.00072
K12 0.00112 0.00133 -0.00075
Zn1 -0.00080 -0.00506 -0.00050
Zn2 -0.00086 0.00856 0.00080
Zn3 -0.00311 0.00243 -0.00410
Sn1 0.00876 0.00877 -0.00629
Sn2 0.00284 -0.00674 -0.00247
Sn3 0.00056 0.00422 0.00634
Sn4 0.00041 -0.00144 -0.00090
Sn5 -0.00016 0.00149 -0.00067

F10 moved by 0.00255 0.00397 0.01424
F1 0.01139 0.00022 0.00557
F2 -0.00063 -0.00718 -0.00157
F3 0.00037 -0.00039 0.00237
F4 0.00015 -0.00034 0.00090
F5 0.00005 0.00085 0.00115
F6 -0.00161 0.01392 0.00599
F7 -0.00558 -0.00144 -0.00198
F8 -0.00039 -0.00149 0.00096
F9 -0.00080 -0.00309 -0.00037
F10 -0.02074 -0.03518 -0.04397
F11 -0.00205 0.00326 -0.00035
F12 0.00085 0.00199 0.00130
F13 0.00236 -0.00060 -0.00003
F14 0.00302 0.00459 0.00117
F15 0.00098 0.00167 0.00387
F16 0.00019 0.00012 0.00186
F17 -0.00011 0.00107 0.00346
F18 0.00014 -0.00358 -0.00137
F19 -0.00065 -0.00034 -0.00140
F20 -0.00034 0.00188 0.00160
F21 0.00040 0.00140 0.00141
F22 0.00024 -0.00061 -0.00078
F23 -0.00087 -0.00154 0.00020
F24 0.00073 -0.00142 0.00072
F25 -0.00112 0.00118 -0.00064
F26 0.00053 -0.00037 -0.00168
F27 0.00040 -0.00072 0.00037
F28 0.00186 -0.00239 0.00033
F29 0.00030 -0.00115 0.00053
F30 0.00039 -0.00023 0.00091
F31 0.00120 -0.00069 -0.00112
F32 -0.00089 -0.00021 0.00182
F33 -0.00043 0.00109 0.00105
F34 0.00092 0.00149 -0.00183
F35 0.00131 -0.00044 -0.00022
F36 -0.00133 -0.00166 0.00088
Mg1 0.01742 0.02426 0.01673
Mg2 0.00035 0.00014 -0.00242
Mg3 -0.00066 0.00122 -0.00219
Mg4 0.00201 -0.00357 -0.00227
K1 0.00057 0.00014 -0.00221
K2 -0.00047 0.00222 0.00648
K3 0.00253 0.00117 0.00321
K4 -0.00025 -0.00024 -0.00015
K5 -0.00013 -0.00013 -0.00059
K6 0.00013 -0.00081 0.00114
K7 -0.00100 -0.00226 0.00052
K8 -0.00020 0.00267 0.00405
K9 -0.00063 -0.00011 -0.00098
K10 -0.00047 -0.00172 -0.00146
K11 0.00029 0.00164 0.00506
K12 0.00056 0.00062 0.00081
Zn1 -0.00189 -0.00147 0.00005
Zn2 -0.00053 0.00078 0.00163
Zn3 -0.00080 0.00184 0.00012
Sn1 -0.00297 0.00268 0.00481
Sn2 -0.00194 0.00395 -0.00499
Sn3 -0.00183 -0.00197 0.00129
Sn4 -0.00029 -0.00206 -0.00758
Sn5 -0.00005 0.00134 -0.00215

F10 moved by -0.00255 -0.00397 -0.01424
F1 -0.01091 -0.00076 -0.00376
F2 0.00068 0.00666 0.00150
F3 0.00115 0.00057 -0.00040
F4 -0.00002 -0.00042 -0.00046
F5 0.00059 -0.00015 -0.00108
F6 0.00105 -0.01316 -0.00648
F7 0.00375 0.00351 0.00086
F8 -0.00023 0.00069 -0.00135
F9 0.00004 -0.00047 0.00380
F10 0.02242 0.03657 0.04255
F11 0.00044 0.00147 -0.00171
F12 0.00047 0.00078 -0.00222
F13 -0.00045 -0.00137 0.00262
F14 -0.00131 -0.00380 -0.00107
F15 -0.00082 0.00031 -0.00262
F16 -0.00104 -0.00010 -0.00290
F17 -0.00020 0.00008 -0.00310
F18 -0.00131 -0.00017 0.00404
F19 0.00061 -0.00082 -0.00067
F20 0.00049 -0.00059 -0.00271
F21 0.00014 -0.00148 0.00007
F22 0.00037 -0.00196 0.00046
F23 -0.00102 -0.00113 0.00017
F24 0.00034 -0.00169 -0.00088
F25 0.00062 -0.00097 0.00096
F26 0.00073 -0.00178 -0.00047
F27 -0.00069 0.00081 -0.00169
F28 -0.00157 0.00239 -0.00075
F29 0.00044 -0.00091 -0.00042
F30 0.00032 -0.00259 0.00229
F31 0.00011 0.00006 0.00097
F32 0.00030 -0.00112 -0.00085
F33 0.00212 0.00014 -0.00112
F34 -0.00130 -0.00161 0.00144
F35 -0.00077 0.00280 -0.00176
F36 -0.00067 -0.00018 -0.00033
Mg1 -0.01735 -0.02547 -0.01895
Mg2 -0.00043 -0.00063 0.00241
Mg3 -0.00019 0.00192 -0.00257
Mg4 -0.00235 0.00257 0.00396
K1 0.00003 0.00119 0.00113
K2 -0.00103 -0.00098 -0.00640
K3 0.00181 -0.00005 -0.00192
K4 -0.00033 -0.00125 0.00160
K5 -0.00035 -0.00060 -0.00075
K6 0.00006 0.00117 -0.00147
K7 -0.00136 -0.00075 0.00091
K8 0.00152 -0.00099 -0.00365
K9 -0.00026 -0.00029 0.00164
K10 0.00106 0.00120 0.00068
K11 -0.00029 -0.00042 -0.00419
K12 -0.00004 -0.00114 0.00065
Zn1 -0.00198 -0.00107 0.00339
Zn2 -0.00026 0.00363 -0.00152
Zn3 0.00072 -0.00318 0.00134
Sn1 0.00097 0.00399 -0.00807
Sn2 0.00345 -0.00340 0.00006
Sn3 0.00079 0.00303 0.00336
Sn4 0.00101 0.00196 0.00345
Sn5 -0.00005 -0.00005 0.00224

F11 moved by 0.01500 0.00000 -0.00001
F1 0.00004 -0.00054 0.00108
F2 -0.00008 -0.00076 -0.00023
F3 -0.00423 0.00191 -0.00187
F4 0.00009 -0.00038 0.00017
F5 0.00014 0.00029 -0.00017
F6 -0.00028 0.00013 -0.00040
F7 -0.00861 0.00506 0.00483
F8 -0.00019 -0.00101 0.00006
F9 -0.00036 -0.00175 0.00150
F10 0.00135 0.00025 -0.00176
F11 -0.06915 -0.06080 0.00841
F12 0.00147 0.00149 0.00027
F13 0.00109 -0.00083 0.00128
F14 0.01019 0.00504 0.00007
F15 0.00053 0.00143 0.00073
F16 -0.00015 -0.00038 -0.00117
F17 -0.00001 0.00049 -0.00054
F18 -0.00046 -0.00228 0.00185
F19 0.00221 -0.00303 0.00149
F20 0.01854 -0.00074 -0.01722
F21 0.00028 0.00004 0.00058
F22 0.00059 -0.00048 -0.00091
F23 -0.00214 -0.00202 0.00043
F24 0.00091 -0.00054 0.00112
F25 -0.00028 0.00029 0.00005
F26 0.00185 -0.00144 0.00009
F27 -0.00001 0.00043 -0.00072
F28 -0.00003 -0.00020 -0.00104
F29 0.00050 -0.00099 -0.00008
F30 0.00043 -0.00123 0.00155
F31 0.00065 0.00052 -0.00001
F32 0.00250 -0.00215 -0.00035
F33 0.00082 0.00053 0.00001
F34 -0.00016 0.00027 0.00001
F35 0.00114 0.00225 -0.00119
F36 -0.00103 -0.00066 0.00012
Mg1 0.00117 -0.00039 -0.00141
Mg2 0.00072 0.00019 -0.00004
Mg3 -0.00052 0.00143 -0.00215
Mg4 -0.00002 -0.00052 0.00118
K1 0.00302 0.00117 -0.00191
K2 -0.00075 0.00079 -0.00014
K3 0.00342 0.00115 0.00073
K4 -0.00010 -0.00074 0.00084
K5 -0.00023 -0.00050 -0.00041
K6 0.00035 0.00015 -0.00017
K7 0.00062 -0.00218 0.00065
K8 0.00306 0.00129 -0.00048
K9 -0.00081 -0.00105 0.00095
K10 0.00025 -0.00029 -0.00040
K11 -0.00051 0.00033 -0.00006
K12 0.00052 -0.00063 0.00074
Zn1 0.04685 0.05338 0.00614
Zn2 -0.00104 0.00149 0.00012
Zn3 -0.00069 -0.00113 0.00060
Sn1 -0.00311 0.00315 -0.00186
Sn2 0.00104 0.00070 -0.00222
Sn3 -0.00618 0.00151 0.00010
Sn4 -0.00412 0.00260 0.00141
Sn5 -0.00109 -0.00006 0.00001

F11 moved by -0.01500 0.00000 0.00001
F1 0.00028 -0.00003 0.00072
F2 0.00011 0.00033 0.00003
F3 0.00577 -0.00183 0.00392
F4 0.00004 -0.00038 0.00027
F5 0.00049 0.00040 0.00024
F6 -0.00026 0.00038 -0.00014
F7 0.00688 -0.00312 -0.00615
F8 -0.00042 0.00020 -0.00047
F9 -0.00039 -0.00180 0.00196
F10 0.00083 0.00187 0.00050
F11 0.06663 0.06209 -0.01031
F12 -0.00013 0.00129 -0.00119
F13 0.00080 -0.00114 0.00133
F14 -0.00864 -0.00427 0.00009
F15 -0.00039 0.00055 0.00049
F16 -0.00071 0.00040 0.00011
F17 -0.00031 0.00066 0.00088
F18 -0.00075 -0.00149 0.00085
F19 -0.00227 0.00182 -0.00356
F20 -0.01813 0.00210 0.01582
F21 0.00026 -0.00013 0.00091
F22 0.00002 -0.00208 0.00058
F23 0.00024 -0.00064 -0.00006
F24 0.00017 -0.00255 -0.00128
F25 -0.00022 -0.00007 0.00028
F26 -0.00058 -0.00072 -0.00224
F27 -0.00029 -0.00035 -0.00061
F28 0.00031 0.00023 0.00062
F29 0.00024 -0.00107 0.00019
F30 0.00028 -0.00161 0.00167
F31 0.00066 -0.00114 -0.00015
F32 -0.00306 0.00080 0.00130
F33 0.00088 0.00070 -0.00007
F34 -0.00021 -0.00039 -0.00040
F35 -0.00064 0.00012 -0.00081
F36 -0.00096 -0.00119 0.00043
Mg1 -0.00163 -0.00143 -0.00041
Mg2 -0.00083 -0.00066 0.00000
Mg3 -0.00033 0.00172 -0.00263
Mg4 -0.00032 -0.00047 0.00050
K1 -0.00243 0.00015 0.00082
K2 -0.00064 0.00052 -0.00063
K3 0.00047 0.00029 0.00138
K4 -0.00048 -0.00075 0.00062
K5 -0.00025 -0.00023 -0.00094
K6 -0.00015 0.00020 -0.00017
K7 -0.00299 -0.00089 0.00080
K8 -0.00172 0.00038 0.00085
K9 -0.00008 0.00066 -0.00029
K10 0.00035 -0.00022 -0.00039
K11 0.00055 0.00089 0.00093
K12 0.00000 0.00013 0.00074
Zn1 -0.04952 -0.05250 -0.00261
Zn2 0.00024 0.00292 -0.00001
Zn3 0.00063 -0.00022 0.00091
Sn1 0.00114 0.00352 -0.00141
Sn2 0.00048 -0.00018 -0.00273
Sn3 0.00516 -0.00043 0.00459
Sn4 0.00485 -0.00267 -0.00547
Sn5 0.00098 0.00135 0.00010

F11 moved by 0.00445 0.01433 0.00000
F1 0.00073 -0.00138 0.00312
F2 -0.00112 0.00146 -0.00002
F3 -0.00476 0.01499 -0.01392
F4 -0.00016 0.00021 -0.00050
F5 0.00042 0.00008 -0.00149
F6 -0.00047 0.00054 0.00021
F7 -0.01016 0.01908 0.01938
F8 -0.00121 0.00120 -0.00037
F9 -0.00035 -0.00157 0.00085
F10 0.00027 -0.00077 0.00052
F11 -0.08302 -0.14824 0.00726
F12 -0.00046 -0.00094 -0.00124
F13 0.00105 -0.00076 0.00057
F14 0.00611 -0.00057 -0.00155
F15 -0.00032 0.00068 0.00129
F16 0.00018 -0.00112 -0.00073
F17 -0.00015 0.00042 0.00031
F18 0.00003 -0.00362 0.00215
F19 -0.00356 -0.00044 -0.00370
F20 0.01777 -0.00636 -0.01741
F21 0.00037 0.00041 0.00029
F22 0.00091 -0.00005 -0.00222
F23 -0.00102 0.00176 0.00019
F24 0.00216 0.00102 0.00338
F25 -0.00032 0.00088 -0.00022
F26 0.00025 0.00083 -0.00287
F27 -0.00039 0.00226 -0.00097
F28 -0.00010 -0.00051 -0.00084
F29 0.00014 -0.00021 0.00008
F30 0.00048 -0.00083 0.00112
F31 0.00065 0.00257 -0.00020
F32 -0.00137 0.00218 0.00310
F33 0.00070 0.00006 0.00035
F34 0.00032 0.00262 0.00069
F35 0.00063 0.00249 -0.00180
F36 -0.00044 0.00207 -0.00079
Mg1 0.00340 -0.00288 -0.00595
Mg2 0.00283 -0.00222 0.00455
Mg3 -0.00039 0.00064 -0.00153
Mg4 -0.00016 -0.00049 0.00129
K1 0.00163 0.00468 -0.00216
K2 -0.00065 0.00125 -0.00074
K3 0.00074 0.00619 0.00090
K4 -0.00002 -0.00199 0.00028
K5 -0.00026 -0.00089 0.00000
K6 0.00043 -0.00126 0.00047
K7 0.00044 0.00230 0.00057
K8 0.00151 0.00490 0.00037
K9 -0.00138 -0.00157 0.00207
K10 0.00029 -0.00038 -0.00035
K11 -0.00110 -0.00030 -0.00134
K12 0.00034 -0.00438 0.00088
Zn1 0.07303 0.10491 0.00689
Zn2 -0.00118 -0.00103 0.00135
Zn3 -0.00034 -0.00613 0.00077
Sn1 -0.00115 0.00528 0.00139
Sn2 0.00063 0.00205 -0.00350
Sn3 0.00127 -0.00204 0.00203
Sn4 -0.00221 0.00632 0.00054
Sn5 -0.00152 -0.00336 -0.00251

F11 moved by -0.00445 -0.01433 0.00000
F1 -0.00041 0.00080 -0.00129
F2 0.00112 -0.00190 -0.00020
F3 0.00614 -0.01451 0.01556
F4 0.00029 -0.00098 0.00094
F5 0.00021 0.00061 0.00156
F6 -0.00007 -0.00003 -0.00075
F7 0.00821 -0.01669 -0.02020
F8 0.00058 -0.00203 -0.00002
F9 -0.00040 -0.00197 0.00260
F10 0.00190 0.00287 -0.00181
F11 0.07469 0.14392 -0.00927
F12 0.00179 0.00372 0.00035
F13 0.00084 -0.00121 0.00203
F14 -0.00444 0.00147 0.00169
F15 0.00048 0.00131 -0.00006
F16 -0.00103 0.00114 -0.00032
F17 -0.00018 0.00074 0.00006
F18 -0.00124 -0.00015 0.00054
F19 0.00352 -0.00070 0.00159
F20 -0.01745 0.00754 0.01611
F21 0.00017 -0.00051 0.00120
F22 -0.00031 -0.00251 0.00193
F23 -0.00083 -0.00440 0.00016
F24 -0.00111 -0.00415 -0.00360
F25 -0.00018 -0.00067 0.00056
F26 0.00099 -0.00297 0.00070
F27 0.00009 -0.00220 -0.00036
F28 0.00038 0.00054 0.00042
F29 0.00060 -0.00185 0.00003
F30 0.00022 -0.00200 0.00210
F31 0.00067 -0.00322 0.00005
F32 0.00075 -0.00351 -0.00216
F33 0.00100 0.00117 -0.00040
F34 -0.00070 -0.00272 -0.00107
F35 -0.00021 -0.00031 -0.00024
F36 -0.00155 -0.00390 0.00133
Mg1 -0.00379 0.00106 0.00410
Mg2 -0.00289 0.00177 -0.00457
Mg3 -0.00046 0.00251 -0.00325
Mg4 -0.00019 -0.00049 0.00038
K1 -0.00103 -0.00339 0.00106
K2 -0.00075 0.00006 -0.00004
K3 0.00349 -0.00499 0.00121
K4 -0.00057 0.00049 0.00118
K5 -0.00022 0.00015 -0.00135
K6 -0.00024 0.00162 -0.00082
K7 -0.00306 -0.00619 0.00099
K8 -0.00017 -0.00324 -0.00001
K9 0.00047 0.00118 -0.00141
K10 0.00031 -0.00013 -0.00045
K11 0.00111 0.00153 0.00221
K12 0.00018 0.00387 0.00060
Zn1 -0.06952 -0.09790 -0.00337
Zn2 0.00039 0.00543 -0.00126
Zn3 0.00027 0.00485 0.00075
Sn1 -0.00082 0.00138 -0.00463
Sn2 0.00089 -0.00152 -0.00147
Sn3 -0.00233 0.00301 0.00265
Sn4 0.00293 -0.00644 -0.00467
Sn5 0.00143 0.00467 0.00265

F11 moved by 0.00255 0.00397 0.01424
F1 0.00090 -0.00041 0.00340
F2 -0.00093 0.00081 -0.00086
F3 -0.00080 -0.00410 -0.00173
F4 0.00021 -0.00075 0.00077
F5 0.00019 -0.00057 0.00100
F6 -0.00055 0.00066 0.00079
F7 -0.00554 0.01685 0.00879
F8 0.00006 -0.00062 -0.00109
F9 -0.00037 -0.00181 0.00295
F10 -0.00051 0.00167 0.00018
F11 -0.01980 -0.03820 -0.03820
F12 0.00165 0.00044 0.00008
F13 0.00092 -0.00145 0.00232
F14 0.00087 -0.00074 -0.00260
F15 -0.00017 0.00235 0.00167
F16 -0.00056 -0.00067 0.00068
F17 -0.00107 0.00153 0.00218
F18 0.00004 -0.00195 0.00397
F19 0.00422 -0.00485 -0.00128
F20 -0.00159 -0.00282 -0.00506
F21 0.00017 -0.00033 0.00140
F22 -0.00020 -0.00286 -0.00051
F23 -0.00072 -0.00012 -0.00036
F24 0.00207 0.00179 0.00161
F25 -0.00007 -0.00001 0.00095
F26 0.00016 -0.00044 -0.00298
F27 -0.00032 0.00089 -0.00139
F28 0.00098 0.00064 0.00266
F29 -0.00003 -0.00067 0.00077
F30 0.00032 -0.00180 0.00219
F31 0.00084 0.00038 -0.00070
F32 -0.00040 0.00019 0.00073
F33 0.00099 0.00103 0.00174
F34 0.00006 0.00155 0.00047
F35 0.00111 0.00205 -0.00299
F36 -0.00084 -0.00080 0.00017
Mg1 0.00238 -0.00379 -0.00438
Mg2 -0.00045 0.00166 -0.00028
Mg3 -0.00039 0.00202 -0.00387
Mg4 0.00011 -0.00005 -0.00141
K1 0.00124 0.00120 0.00036
K2 -0.00039 0.00025 -0.00201
K3 0.00202 0.00235 0.00491
K4 -0.00011 -0.00145 0.00048
K5 -0.00021 0.00006 -0.00163
K6 0.00014 0.00034 -0.00012
K7 -0.00081 -0.00117 0.00395
K8 -0.00019 0.00154 0.01165
K9 -0.00030 0.00037 0.00061
K10 0.00016 -0.00016 -0.00163
K11 -0.00083 -0.00042 -0.00059
K12 0.00033 -0.00154 0.00209
Zn1 0.02179 0.02940 0.01463
Zn2 -0.00040 0.00199 0.00035
Zn3 -0.00033 -0.00231 0.00244
Sn1 -0.00229 0.00467 -0.00337
Sn2 -0.00007 -0.00124 -0.00718
Sn3 -0.00148 0.00126 0.00804
Sn4 -0.00001 -0.00002 -0.00361
Sn5 -0.00122 -0.00178 -0.00100

F11 moved by -0.00255 -0.00397 -0.01424
F1 -0.00058 -0.00015 -0.00159
F2 0.00094 -0.00125 0.00064
F3 0.00237 0.00421 0.00383
F4 -0.00007 -0.00002 -0.00033
F5 0.00045 0.00129 -0.00093
F6 0.00001 -0.00015 -0.00134
F7 0.00380 -0.01456 -0.01001
F8 -0.00068 -0.00021 0.00069
F9 -0.00038 -0.00174 0.00050
F10 0.00267 0.00046 -0.00146
F11 0.01811 0.04264 0.03608
F12 -0.00034 0.00236 -0.00097
F13 0.00098 -0.00053 0.00028
F14 0.00090 0.00163 0.00271
F15 0.00036 -0.00038 -0.00044
F16 -0.00028 0.00069 -0.00172
F17 0.00073 -0.00037 -0.00179
F18 -0.00123 -0.00183 -0.00127
F19 -0.00425 0.00363 -0.00082
F20 0.00162 0.00419 0.00414
F21 0.00037 0.00024 0.00009
F22 0.00080 0.00027 0.00018
F23 -0.00116 -0.00252 0.00072
F24 -0.00103 -0.00495 -0.00179
F25 -0.00043 0.00022 -0.00062
F26 0.00110 -0.00170 0.00079
F27 0.00003 -0.00082 0.00008
F28 -0.00069 -0.00061 -0.00303
F29 0.00076 -0.00139 -0.00066
F30 0.00040 -0.00104 0.00103
F31 0.00048 -0.00100 0.00053
F32 -0.00021 -0.00150 0.00025
F33 0.00071 0.00020 -0.00182
F34 -0.00044 -0.00165 -0.00086
F35 -0.00053 0.00030 0.00098
F36 -0.00115 -0.00106 0.00039
Mg1 -0.00280 0.00194 0.00255
Mg2 0.00036 -0.00214 0.00021
Mg3 -0.00046 0.00113 -0.00092
Mg4 -0.00047 -0.00095 0.00310
K1 -0.00062 0.00008 -0.00201
K2 -0.00101 0.00106 0.00123
K3 0.00232 -0.00120 -0.00282
K4 -0.00048 -0.00004 0.00097
K5 -0.00027 -0.00079 0.00027
K6 0.00006 0.00001 -0.00021
K7 -0.00154 -0.00185 -0.00251
K8 0.00131 0.00001 -0.01029
K9 -0.00059 -0.00076 0.00003
K10 0.00044 -0.00036 0.00084
K11 0.00085 0.00164 0.00147
K12 0.00019 0.00104 -0.00061
Zn1 -0.02549 -0.03162 -0.01178
Zn2 -0.00039 0.00241 -0.00022
Zn3 0.00026 0.00098 -0.00093
Sn1 0.00030 0.00201 0.00015
Sn2 0.00159 0.00177 0.00221
Sn3 0.00042 -0.00027 -0.00334
Sn4 0.00076 -0.00012 -0.00059
Sn5 0.00115 0.00309 0.00108

F12 moved by 0.01500 0.00000 -0.00001
F1 0.00021 -0.00068 0.00134
F2 -0.00016 0.00007 0.00001
F3 0.01381 0.00527 0.01250
F4 -0.00391 0.00146 -0.00094
F5 0.01414 0.00464 -0.00952
F6 -0.00025 0.00004 0.00010
F7 -0.00104 0.00108 0.00054
F8 -0.00382 0.00034 0.00067
F9 -0.00043 -0.00125 0.00153
F10 0.00098 0.00083 -0.00036
F11 -0.00002 0.00093 0.00027
F12 -0.06386 -0.04232 -0.00268
F13 0.00104 -0.00076 0.00107
F14 0.00043 -0.00005 -0.00120
F15 0.00798 0.00294 0.00421
F16 0.01109 0.00423 0.00546
F17 -0.00217 -0.00053 0.00190
F18 -0.00058 -0.00208 0.00157
F19 0.00018 -0.00140 -0.00311
F20 0.00418 0.00176 -0.00254
F21 0.00123 -0.00011 0.00087
F22 0.00029 -0.00108 -0.00052
F23 -0.00020 0.00070 0.00010
F24 -0.00020 -0.00186 0.00016
F25 -0.00021 0.00025 -0.00105
F26 -0.00020 -0.00012 -0.00235
F27 -0.00050 0.00065 -0.00142
F28 -0.00002 0.00009 -0.00002
F29 -0.00074 -0.00009 0.00095
F30 0.00023 -0.00099 0.00104
F31 0.00080 -0.00005 -0.00033
F32 -0.00036 0.00053 0.00045
F33 0.00166 -0.00090 -0.00089
F34 -0.00022 0.00017 -0.00035
F35 0.00121 0.00130 -0.00100
F36 0.00123 0.00364 0.00010
Mg1 0.00013 -0.00086 -0.00142
Mg2 0.02498 0.01824 -0.00004
Mg3 0.00050 0.00076 -0.00215
Mg4 -0.00509 0.00231 0.00173
K1 0.00077 0.00321 -0.00048
K2 -0.00086 0.00054 -0.00123
K3 0.00478 0.00128 -0.00034
K4 -0.00024 -0.00191 0.00060
K5 -0.00053 -0.00162 -0.00007
K6 -0.00001 -0.00012 0.00017
K7 -0.00097 -0.00150 0.00112
K8 0.00068 0.00115 0.00004
K9 -0.00179 0.00069 0.00032
K10 0.00322 0.00039 0.00150
K11 -0.00012 0.00074 0.00043
K12 0.00016 -0.00172 0.00018
Zn1 -0.00667 0.00160 -0.00103
Zn2 -0.00007 0.00149 0.00104
Zn3 0.00028 -0.00187 0.00074
Sn1 -0.00073 0.00332 -0.00064
Sn2 0.00154 0.00119 -0.00316
Sn3 -0.00075 -0.00094 0.00590
Sn4 -0.00134 -0.00026 -0.00936
Sn5 0.00031 -0.00275 -0.00019

F12 moved by -0.01500 0.00000 0.00001
F1 0.00012 0.00012 0.00047
F2 0.00018 -0.00050 -0.00023
F3 -0.01210 -0.00494 -0.01029
F4 0.00405 -0.00238 0.00148
F5 -0.01328 -0.00380 0.00937
F6 -0.00028 0.00047 -0.00066
F7 -0.00071 0.00098 -0.00176
F8 0.00323 -0.00128 -0.00117
F9 -0.00032 -0.00230 0.00193
F10 0.00119 0.00128 -0.00092
F11 -0.00162 0.00379 -0.00233
F12 0.06443 0.04380 0.00180
F13 0.00086 -0.00121 0.00154
F14 0.00129 0.00092 0.00131
F15 -0.00771 -0.00091 -0.00293
F16 -0.01231 -0.00439 -0.00678
F17 0.00185 0.00171 -0.00153
F18 -0.00062 -0.00170 0.00113
F19 -0.00022 0.00022 0.00098
F20 -0.00411 -0.00058 0.00152
F21 -0.00067 0.00003 0.00060
F22 0.00031 -0.00150 0.00019
F23 -0.00168 -0.00334 0.00026
F24 0.00127 -0.00127 -0.00033
F25 -0.00030 -0.00003 0.00137
F26 0.00146 -0.00202 0.00017
F27 0.00021 -0.00056 0.00010
F28 0.00030 -0.00007 -0.00039
F29 0.00149 -0.00196 -0.00085
F30 0.00048 -0.00185 0.00219
F31 0.00052 -0.00057 0.00017
F32 -0.00023 -0.00186 0.00052
F33 0.00002 0.00211 0.00081
F34 -0.00016 -0.00027 -0.00003
F35 -0.00063 0.00106 -0.00099
F36 -0.00324 -0.00546 0.00045
Mg1 -0.00054 -0.00098 -0.00042
Mg2 -0.02414 -0.01680 0.00006
Mg3 -0.00139 0.00240 -0.00266
Mg4 0.00474 -0.00331 0.00003
K1 0.00016 -0.00212 -0.00060
K2 -0.00054 0.00078 0.00045
K3 -0.00045 -0.00013 0.00247
K4 -0.00035 0.00042 0.00086
K5 0.00006 0.00087 -0.00128
K6 0.00020 0.00047 -0.00051
K7 -0.00138 -0.00151 0.00032
K8 0.00065 0.00052 0.00034
K9 0.00062 -0.00098 0.00035
K10 -0.00261 -0.00092 -0.00231
K11 0.00014 0.00048 0.00044
K12 0.00037 0.00119 0.00130
Zn1 0.00277 -0.00412 0.00446
Zn2 -0.00072 0.00290 -0.00093
Zn3 -0.00039 0.00053 0.00080
Sn1 -0.00125 0.00336 -0.00261
Sn2 0.00000 -0.00066 -0.00181
Sn3 -0.00031 0.00197 -0.00121
Sn4 0.00174 -0.00018 0.00526
Sn5 -0.00040 0.00404 0.00029

F12 moved by 0.00445 0.01433 0.00000
F1 0.00047 -0.00132 0.00215
F2 0.00011 0.00012 0.00138
F3 0.01320 0.00010 0.01165
F4 -0.00228 0.01752 -0.01283
F5 0.01190 -0.00051 -0.00808
F6 -0.00036 -0.00065 0.00003
F7 -0.00096 0.00052 0.00083
F8 -0.00490 0.01481 0.01290
F9 -0.00046 0.00089 0.00014
F10 0.00100 0.00040 0.00023
F11 -0.00049 -0.00040 -0.00099
F12 -0.06093 -0.11513 0.00152
F13 0.00118 0.00015 0.00015
F14 -0.00007 -0.00088 -0.00277
F15 0.01617 0.00926 0.01132
F16 0.00651 -0.00339 0.00448
F17 -0.00179 0.00206 0.00377
F18 -0.00096 -0.00198 0.00231
F19 0.00021 -0.00242 -0.00640
F20 0.00313 -0.00574 -0.00324
F21 -0.00014 -0.00025 -0.00092
F22 0.00033 -0.00063 -0.00106
F23 0.00147 0.00560 0.00062
F24 0.00060 0.00061 0.00046
F25 -0.00028 -0.00001 -0.00137
F26 -0.00152 0.00154 -0.00439
F27 -0.00210 0.00368 -0.00221
F28 0.00049 0.00082 0.00035
F29 -0.00330 0.00350 0.00164
F30 0.00053 -0.00055 -0.00094
F31 0.00061 0.00059 -0.00004
F32 -0.00105 0.00263 0.00097
F33 0.00110 -0.00167 0.00020
F34 -0.00012 0.00022 -0.00042
F35 -0.00018 0.00014 0.00024
F36 0.00399 0.00821 -0.00006
Mg1 -0.00030 -0.00006 -0.00226
Mg2 0.02546 0.04418 -0.00059
Mg3 0.00308 -0.00319 0.00253
Mg4 -0.00310 0.00455 0.00238
K1 -0.00366 0.00811 -0.00080
K2 -0.00089 0.00065 -0.00247
K3 0.00343 0.00479 -0.00274
K4 -0.00042 -0.00606 0.00050
K5 -0.00116 -0.00266 0.00093
K6 -0.00005 -0.00062 0.00075
K7 -0.00096 -0.00246 0.00188
K8 0.00052 0.00136 0.00024
K9 0.00280 0.00035 0.00022
K10 0.00153 0.00406 0.00326
K11 0.00002 0.00111 -0.00015
K12 -0.00049 -0.00279 -0.00071
Zn1 -0.00517 0.00464 -0.00112
Zn2 0.00009 0.00076 0.00215
Zn3 0.00285 -0.00576 -0.00382
Sn1 -0.00007 0.00250 0.00159
Sn2 0.00219 -0.00044 -0.00577
Sn3 -0.00025 -0.00379 0.01050
Sn4 -0.00777 0.02353 -0.01703
Sn5 0.00117 -0.01052 -0.00086

F12 moved by -0.00445 -0.01433 0.00000
F1 -0.00015 0.00077 -0.00035
F2 -0.00009 -0.00057 -0.00158
F3 -0.01167 0.00000 -0.00967
F4 0.00238 -0.01801 0.01302
F5 -0.01125 0.00114 0.00814
F6 -0.00018 0.00117 -0.00056
F7 -0.00079 0.00154 -0.00207
F8 0.00421 -0.01547 -0.01311
F9 -0.00030 -0.00443 0.00330
F10 0.00117 0.00173 -0.00151
F11 -0.00116 0.00517 -0.00112
F12 0.05943 0.11389 -0.00265
F13 0.00072 -0.00213 0.00246
F14 0.00182 0.00179 0.00293
F15 -0.01627 -0.00736 -0.01029
F16 -0.00744 0.00351 -0.00559
F17 0.00145 -0.00096 -0.00343
F18 -0.00025 -0.00177 0.00039
F19 -0.00027 0.00129 0.00436
F20 -0.00294 0.00712 0.00211
F21 0.00068 0.00014 0.00242
F22 0.00027 -0.00195 0.00075
F23 -0.00338 -0.00830 -0.00026
F24 0.00048 -0.00370 -0.00063
F25 -0.00022 0.00021 0.00172
F26 0.00281 -0.00371 0.00227
F27 0.00181 -0.00362 0.00090
F28 -0.00020 -0.00079 -0.00076
F29 0.00406 -0.00560 -0.00155
F30 0.00018 -0.00230 0.00417
F31 0.00070 -0.00122 -0.00011
F32 0.00047 -0.00400 0.00000
F33 0.00060 0.00294 -0.00024
F34 -0.00026 -0.00033 0.00005
F35 0.00073 0.00218 -0.00224
F36 -0.00597 -0.01006 0.00061
Mg1 -0.00012 -0.00178 0.00041
Mg2 -0.02140 -0.03869 0.00064
Mg3 -0.00392 0.00638 -0.00731
Mg4 0.00276 -0.00554 -0.00074
K1 0.00444 -0.00692 -0.00028
K2 -0.00051 0.00064 0.00171
K3 0.00089 -0.00362 0.00494
K4 -0.00015 0.00457 0.00095
K5 0.00068 0.00194 -0.00228
K6 0.00024 0.00098 -0.00111
K7 -0.00140 -0.00056 -0.00044
K8 0.00081 0.00030 0.00015
K9 -0.00376 -0.00065 0.00045
K10 -0.00092 -0.00456 -0.00413
K11 0.00000 0.00011 0.00101
K12 0.00101 0.00230 0.00218
Zn1 0.00130 -0.00716 0.00466
Zn2 -0.00090 0.00367 -0.00208
Zn3 -0.00289 0.00447 0.00532
Sn1 -0.00192 0.00416 -0.00486
Sn2 -0.00068 0.00092 0.00081
Sn3 -0.00081 0.00484 -0.00598
Sn4 0.00739 -0.02597 0.01339
Sn5 -0.00133 0.01190 0.00099

F12 moved by 0.00255 0.00397 0.01424
F1 0.00021 0.00029 0.00202
F2 0.00022 0.00047 0.00182
F3 0.01371 0.00397 0.00716
F4 -0.00064 -0.00574 -0.00136
F5 -0.00279 -0.00227 -0.00196
F6 0.00009 0.00067 0.00135
F7 -0.00081 0.00138 0.00145
F8 -0.00301 0.01229 0.00568
F9 -0.00040 -0.00183 0.00198
F10 0.00101 0.00101 0.00136
F11 0.00005 0.00045 -0.00023
F12 -0.02389 -0.03166 -0.03370
F13 0.00078 -0.00121 0.00165
F14 0.00019 -0.00087 -0.00031
F15 0.00090 0.00176 0.00140
F16 0.00832 0.00411 0.00059
F17 0.00126 0.00658 -0.00078
F18 -0.00078 -0.00190 0.00228
F19 0.00032 -0.00103 -0.00154
F20 0.00050 -0.00337 -0.00253
F21 0.00078 -0.00114 0.00098
F22 0.00021 -0.00146 0.00028
F23 -0.00027 0.00117 0.00070
F24 0.00045 -0.00115 -0.00030
F25 -0.00048 -0.00028 0.00124
F26 0.00039 -0.00075 -0.00100
F27 -0.00126 0.00156 -0.00190
F28 0.00044 0.00044 0.00021
F29 0.00041 -0.00095 -0.00061
F30 0.00025 -0.00232 0.00244
F31 0.00025 0.00038 0.00098
F32 -0.00027 0.00000 0.00005
F33 0.00070 0.00166 0.00066
F34 -0.00010 0.00026 0.00149
F35 -0.00008 0.00164 -0.00002
F36 0.00027 0.00152 -0.00123
Mg1 -0.00061 -0.00191 -0.00433
Mg2 0.01019 0.01509 0.01400
Mg3 -0.00079 0.00304 -0.00235
Mg4 -0.00107 0.00050 -0.00090
K1 -0.00033 0.00218 0.00276
K2 -0.00090 -0.00009 -0.00111
K3 0.00314 0.00254 -0.00169
K4 -0.00031 -0.00189 0.00169
K5 -0.00014 0.00006 -0.00057
K6 -0.00002 0.00008 -0.00107
K7 -0.00107 -0.00141 0.00071
K8 0.00050 0.00135 -0.00088
K9 0.00030 0.00038 0.00426
K10 0.00073 0.00049 0.00045
K11 0.00020 0.00029 -0.00115
K12 -0.00034 -0.00199 -0.00034
Zn1 -0.00428 0.00116 -0.00119
Zn2 -0.00001 0.00230 -0.00178
Zn3 0.00212 -0.00416 -0.00221
Sn1 -0.00072 0.00389 -0.00285
Sn2 0.00176 -0.00234 -0.00441
Sn3 -0.00037 0.00019 0.00347
Sn4 -0.00489 -0.00164 0.00811
Sn5 -0.00003 -0.00177 0.00153

F12 moved by -0.00255 -0.00397 -0.01424
F1 0.00012 -0.00088 -0.00020
F2 -0.00021 -0.00089 -0.00203
F3 -0.01193 -0.00370 -0.00511
F4 0.00078 0.00491 0.00189
F5 0.00336 0.00297 0.00210
F6 -0.00065 -0.00016 -0.00190
F7 -0.00093 0.00067 -0.00268
F8 0.00234 -0.01287 -0.00602
F9 -0.00035 -0.00172 0.00149
F10 0.00116 0.00111 -0.00261
F11 -0.00167 0.00426 -0.00186
F12 0.02502 0.03390 0.03327
F13 0.00111 -0.00077 0.00096
F14 0.00152 0.00172 0.00041
F15 -0.00060 0.00028 -0.00009
F16 -0.00945 -0.00415 -0.00168
F17 -0.00161 -0.00566 0.00107
F18 -0.00042 -0.00188 0.00042
F19 -0.00036 -0.00015 -0.00061
F20 -0.00035 0.00463 0.00139
F21 -0.00025 0.00106 0.00052
F22 0.00040 -0.00111 -0.00060
F23 -0.00160 -0.00377 -0.00035
F24 0.00061 -0.00195 0.00013
F25 0.00000 0.00050 -0.00090
F26 0.00086 -0.00138 -0.00119
F27 0.00095 -0.00146 0.00055
F28 -0.00016 -0.00042 -0.00060
F29 0.00032 -0.00110 0.00073
F30 0.00046 -0.00050 0.00078
F31 0.00106 -0.00099 -0.00115
F32 -0.00031 -0.00131 0.00091
F33 0.00100 -0.00044 -0.00071
F34 -0.00028 -0.00035 -0.00189
F35 0.00063 0.00071 -0.00198
F36 -0.00226 -0.00335 0.00176
Mg1 0.00019 0.00007 0.00248
Mg2 -0.01001 -0.01522 -0.01424
Mg3 -0.00007 0.00010 -0.00248
Mg4 0.00075 -0.00151 0.00256
K1 0.00090 -0.00084 -0.00385
K2 -0.00049 0.00141 0.00031
K3 0.00118 -0.00135 0.00394
K4 -0.00028 0.00039 -0.00023
K5 -0.00034 -0.00079 -0.00080
K6 0.00021 0.00026 0.00074
K7 -0.00128 -0.00160 0.00075
K8 0.00083 0.00033 0.00126
K9 -0.00121 -0.00078 -0.00358
K10 -0.00012 -0.00103 -0.00154
K11 -0.00019 0.00093 0.00202
K12 0.00085 0.00146 0.00182
Zn1 0.00036 -0.00365 0.00469
Zn2 -0.00079 0.00208 0.00190
Zn3 -0.00217 0.00278 0.00373
Sn1 -0.00125 0.00279 -0.00039
Sn2 -0.00027 0.00291 -0.00057
Sn3 -0.00070 0.00083 0.00127
Sn4 0.00559 0.00168 -0.01240
Sn5 -0.00006 0.00302 -0.00143

F13 moved by 0.01500 0.00000 -0.00001
F1 0.00054 -0.00078 0.00194
F2 -0.00012 0.00073 -0.00013
F3 0.00076 0.00030 0.00052
F4 0.00032 -0.00112 0.00099
F5 0.00084 0.00087 -0.00059
F6 -0.00055 0.00148 0.00033
F7 -0.00060 0.00113 -0.00077
F8 -0.00034 -0.00032 -0.00045
F9 0.01473 0.00413 0.01395
F10 0.00354 0.00594 -0.00095
F11 -0.00067 0.00243 -0.00112
F12 0.00074 0.00160 -0.00070
F13 -0.12374 -0.00466 -0.01107
F14 0.00059 -0.00128 -0.00699
F15 0.00004 0.00115 0.00063
F16 -0.00072 0.00076 -0.00114
F17 0.00054 0.00013 -0.00055
F18 -0.00671 -0.00084 0.00415
F19 -0.00566 -0.00209 0.00072
F20 0.00016 0.00066 -0.00109
F21 -0.00194 0.00545 -0.00209
F22 0.00892 -0.00059 0.00335
F23 -0.00134 -0.00188 0.00050
F24 0.00006 -0.00187 -0.00049
F25 0.00136 0.00080 0.00086
F26 0.00030 -0.00255 -0.00163
F27 -0.00028 0.00012 -0.00132
F28 0.00568 -0.00731 -0.00254
F29 -0.00100 -0.00223 -0.00475
F30 0.01419 -0.01382 0.00054
F31 0.00083 0.00006 0.00033
F32 0.00028 -0.00118 -0.00074
F33 0.00037 0.00009 0.00019
F34 -0.00042 -0.00053 -0.00028
F35 0.00027 0.00159 -0.00126
F36 -0.00068 -0.00101 -0.00024
Mg1 -0.00107 -0.00251 -0.00153
Mg2 -0.00062 -0.00039 0.00063
Mg3 0.03452 -0.01582 0.03021
Mg4 -0.00076 -0.00291 0.00098
K1 0.00033 0.00058 -0.00015
K2 -0.00135 -0.00077 -0.00161
K3 0.00187 -0.00018 0.00204
K4 0.00000 -0.00052 0.00017
K5 -0.00597 -0.00099 0.00084
K6 0.00218 -0.00238 -0.00237
K7 -0.00177 -0.00089 0.00052
K8 -0.00393 0.00388 -0.00298
K9 -0.00024 -0.00059 0.00122
K10 0.00042 0.00001 -0.00077
K11 0.00031 -0.00036 0.00014
K12 0.00020 -0.00029 0.00095
Zn1 -0.00182 -0.00160 0.00237
Zn2 -0.00441 0.00300 0.00129
Zn3 0.00021 -0.00108 0.00090
Sn1 0.06674 0.02607 -0.02506
Sn2 0.00358 0.00731 -0.00191
Sn3 0.00204 0.00321 0.00445
Sn4 0.00017 -0.00031 -0.00092
Sn5 -0.00092 0.00216 0.00274

F13 moved by -0.01500 0.00000 0.00001
F1 -0.00019 0.00021 -0.00011
F2 0.00014 -0.00115 -0.00008
F3 0.00075 -0.00013 0.00145
F4 -0.00022 0.00036 -0.00056
F5 -0.00020 -0.00018 0.00066
F6 0.00001 -0.00095 -0.00087
F7 -0.00114 0.00093 -0.00047
F8 -0.00029 -0.00050 0.00005
F9 -0.01510 -0.00747 -0.01009
F10 -0.00136 -0.00378 -0.00032
F11 -0.00096 0.00230 -0.00097
F12 0.00057 0.00117 -0.00020
F13 0.12116 0.00149 0.01431
F14 0.00114 0.00213 0.00705
F15 0.00013 0.00084 0.00060
F16 -0.00012 -0.00073 0.00009
F17 -0.00085 0.00101 0.00092
F18 0.00545 -0.00305 -0.00140
F19 0.00558 0.00088 -0.00258
F20 0.00001 0.00063 -0.00003
F21 0.00256 -0.00542 0.00351
F22 -0.00844 -0.00206 -0.00377
F23 -0.00054 -0.00076 -0.00014
F24 0.00101 -0.00124 0.00032
F25 -0.00184 -0.00061 -0.00051
F26 0.00094 0.00041 -0.00054
F27 -0.00001 -0.00004 -0.00001
F28 -0.00548 0.00753 0.00223
F29 0.00179 0.00015 0.00474
F30 -0.01319 0.01059 0.00270
F31 0.00049 -0.00069 -0.00050
F32 -0.00087 -0.00015 0.00170
F33 0.00132 0.00113 -0.00025
F34 0.00004 0.00043 -0.00010
F35 0.00029 0.00075 -0.00074
F36 -0.00131 -0.00083 0.00079
Mg1 0.00064 0.00065 -0.00032
Mg2 0.00055 -0.00008 -0.00066
Mg3 -0.03495 0.01809 -0.03345
Mg4 0.00038 0.00190 0.00069
K1 0.00027 0.00074 -0.00093
K2 -0.00004 0.00206 0.00082
K3 0.00246 0.00134 0.00008
K4 -0.00058 -0.00098 0.00128
K5 0.00530 0.00023 -0.00214
K6 -0.00202 0.00272 0.00202
K7 -0.00059 -0.00212 0.00094
K8 0.00521 -0.00223 0.00338
K9 -0.00066 0.00019 -0.00054
K10 0.00019 -0.00052 -0.00003
K11 -0.00029 0.00158 0.00072
K12 0.00033 -0.00023 0.00054
Zn1 -0.00208 -0.00092 0.00114
Zn2 0.00364 0.00143 -0.00117
Zn3 -0.00028 -0.00026 0.00062
Sn1 -0.06482 -0.01717 0.01909
Sn2 -0.00217 -0.00678 -0.00308
Sn3 -0.00306 -0.00219 0.00021
Sn4 0.00055 0.00021 -0.00320
Sn5 0.00079 -0.00086 -0.00262

F13 moved by 0.00445 0.01433 0.00000
F1 -0.00076 0.00153 0.00039
F2 -0.00003 0.00140 0.00042
F3 0.00066 0.00053 0.00025
F4 -0.00124 -0.00074 -0.00165
F5 0.00116 0.00132 -0.00121
F6 -0.00046 0.00320 0.00027
F7 -0.00085 0.00189 -0.00110
F8 -0.00033 -0.00034 -0.00065
F9 0.01091 -0.00316 0.01045
F10 0.00240 0.00473 -0.00107
F11 -0.00062 0.00256 -0.00160
F12 0.00090 0.00252 -0.00108
F13 -0.03950 -0.07329 0.03688
F14 0.00043 -0.00090 -0.00515
F15 0.00035 0.00136 0.00100
F16 -0.00105 0.00216 -0.00193
F17 -0.00239 0.00280 0.00166
F18 0.00281 0.01138 -0.00152
F19 -0.00191 -0.00515 -0.00506
F20 -0.00001 0.00107 -0.00097
F21 0.00184 0.01456 -0.00867
F22 0.00570 -0.00406 0.00271
F23 -0.00142 -0.00227 0.00117
F24 0.00020 -0.00203 0.00017
F25 0.00084 0.00191 0.00068
F26 0.00060 -0.00397 -0.00005
F27 0.00017 -0.00049 -0.00067
F28 -0.00100 -0.00036 0.00118
F29 0.00086 -0.00484 -0.00410
F30 -0.01287 0.00144 0.00429
F31 0.00088 0.00024 0.00100
F32 0.00015 -0.00127 0.00033
F33 0.00194 0.00378 -0.00015
F34 -0.00035 0.00164 0.00045
F35 0.00052 0.00199 -0.00134
F36 -0.00134 -0.00217 -0.00026
Mg1 -0.00010 -0.00480 -0.00107
Mg2 0.00006 -0.00065 0.00183
Mg3 0.00066 0.01832 -0.00848
Mg4 -0.00282 -0.00687 0.00184
K1 0.00019 -0.00011 -0.00050
K2 -0.00112 -0.00097 -0.00136
K3 0.00205 -0.00038 0.00201
K4 -0.00009 0.00020 0.00031
K5 -0.00400 0.00271 0.00039
K6 0.00054 0.00151 -0.00226
K7 -0.00160 -0.00040 0.00034
K8 -0.00022 0.00220 0.00072
K9 -0.00049 -0.00058 0.00217
K10 0.00114 -0.00274 0.00016
K11 -0.00012 -0.00192 0.00057
K12 0.00033 -0.00043 0.00048
Zn1 -0.00205 -0.00221 0.00290
Zn2 -0.00048 0.00238 -0.00379
Zn3 -0.00013 -0.00128 0.00009
Sn1 0.03555 0.03518 -0.01761
Sn2 0.00489 -0.00436 -0.00638
Sn3 0.00066 0.00442 0.00372
Sn4 0.00089 -0.00196 -0.00192
Sn5 -0.00090 0.00378 0.00100

F13 moved by -0.00445 -0.01433 0.00000
F1 0.00108 -0.00210 0.00143
F2 0.00005 -0.00185 -0.00064
F3 0.00085 -0.00036 0.00172
F4 0.00136 -0.00001 0.00208
F5 -0.00054 -0.00062 0.00129
F6 -0.00007 -0.00271 -0.00081
F7 -0.00090 0.00016 -0.00014
F8 -0.00029 -0.00048 0.00024
F9 -0.01154 -0.00047 -0.00687
F10 -0.00024 -0.00265 -0.00019
F11 -0.00101 0.00217 -0.00048
F12 0.00042 0.00025 0.00018
F13 0.03891 0.07067 -0.03294
F14 0.00130 0.00177 0.00527
F15 -0.00019 0.00061 0.00023
F16 0.00021 -0.00216 0.00090
F17 0.00204 -0.00164 -0.00128
F18 -0.00386 -0.01457 0.00398
F19 0.00182 0.00393 0.00312
F20 0.00018 0.00021 -0.00014
F21 -0.00130 -0.01498 0.01043
F22 -0.00513 0.00151 -0.00306
F23 -0.00045 -0.00036 -0.00082
F24 0.00086 -0.00108 -0.00034
F25 -0.00137 -0.00170 -0.00035
F26 0.00066 0.00183 -0.00214
F27 -0.00047 0.00058 -0.00067
F28 0.00127 0.00034 -0.00159
F29 -0.00009 0.00279 0.00410
F30 0.01358 -0.00417 -0.00104
F31 0.00042 -0.00086 -0.00117
F32 -0.00074 -0.00005 0.00063
F33 -0.00024 -0.00256 0.00010
F34 -0.00002 -0.00174 -0.00084
F35 0.00004 0.00035 -0.00066
F36 -0.00065 0.00034 0.00080
Mg1 -0.00032 0.00299 -0.00077
Mg2 -0.00012 0.00017 -0.00186
Mg3 -0.00135 -0.01516 0.00392
Mg4 0.00249 0.00593 -0.00017
K1 0.00041 0.00143 -0.00059
K2 -0.00028 0.00230 0.00058
K3 0.00228 0.00155 0.00009
K4 -0.00049 -0.00170 0.00115
K5 0.00347 -0.00350 -0.00172
K6 -0.00039 -0.00155 0.00168
K7 -0.00075 -0.00263 0.00111
K8 0.00153 -0.00051 -0.00036
K9 -0.00041 0.00018 -0.00152
K10 -0.00055 0.00222 -0.00096
K11 0.00014 0.00314 0.00030
K12 0.00019 -0.00009 0.00100
Zn1 -0.00184 -0.00030 0.00059
Zn2 -0.00029 0.00200 0.00388
Zn3 0.00007 -0.00006 0.00145
Sn1 -0.03535 -0.02774 0.01286
Sn2 -0.00331 0.00497 0.00140
Sn3 -0.00171 -0.00344 0.00094
Sn4 -0.00017 0.00187 -0.00222
Sn5 0.00079 -0.00247 -0.00087

F13 moved by 0.00255 0.00397 0.01424
F1 -0.00093 0.00067 -0.00127
F2 0.00003 0.00022 0.00052
F3 0.00089 -0.00033 0.00188
F4 0.00167 -0.00215 0.00173
F5 0.00020 -0.00011 0.00014
F6 -0.00017 0.00035 -0.00158
F7 -0.00106 0.00069 -0.00045
F8 -0.00041 -0.00045 0.00098
F9 0.02083 0.00613 0.00599
F10 0.00044 -0.00116 -0.00087
F11 -0.00077 0.00171 0.00002
F12 0.00051 0.00065 0.00004
F13 -0.03393 0.01820 -0.10297
F14 0.00094 0.00058 0.00140
F15 0.00048 0.00162 0.00153
F16 -0.00015 -0.00047 0.00001
F17 -0.00216 0.00210 0.00209
F18 0.00103 -0.00465 -0.00233
F19 -0.00705 -0.00499 0.02658
F20 -0.00039 0.00067 0.00045
F21 -0.00098 -0.00571 0.00002
F22 0.00372 0.00107 0.00035
F23 -0.00070 -0.00067 0.00128
F24 0.00108 -0.00081 0.00124
F25 -0.00035 0.00066 -0.00150
F26 0.00010 -0.00080 -0.00043
F27 0.00015 -0.00023 0.00153
F28 -0.00177 0.00135 -0.00203
F29 -0.00290 0.00061 0.01316
F30 -0.00052 -0.00171 -0.00405
F31 0.00075 0.00043 0.00074
F32 -0.00229 0.00099 0.00351
F33 0.00184 0.00244 -0.00060
F34 -0.00044 0.00039 -0.00066
F35 0.00029 0.00104 -0.00048
F36 -0.00110 -0.00111 0.00106
Mg1 0.00049 -0.00087 0.00023
Mg2 -0.00036 0.00080 -0.00168
Mg3 0.02279 -0.01416 0.04088
Mg4 0.00028 0.00030 0.00234
K1 0.00023 0.00053 -0.00137
K2 -0.00089 0.00000 0.00111
K3 0.00213 0.00104 0.00017
K4 -0.00082 -0.00141 -0.00144
K5 0.00064 0.00062 0.00217
K6 0.00057 0.00155 0.00327
K7 -0.00160 -0.00194 -0.00102
K8 -0.00022 0.00316 0.00047
K9 -0.00031 0.00085 -0.00092
K10 0.00018 -0.00005 0.00039
K11 -0.00026 0.00062 0.00098
K12 0.00040 -0.00051 -0.00014
Zn1 -0.00170 -0.00032 0.00041
Zn2 -0.00116 0.00020 0.00152
Zn3 -0.00045 -0.00117 -0.00148
Sn1 -0.00590 0.00363 0.02103
Sn2 0.00275 -0.00483 0.00128
Sn3 0.00293 -0.00261 -0.00442
Sn4 0.00069 -0.00019 -0.00456
Sn5 0.00271 -0.00244 -0.00601

F13 moved by -0.00255 -0.00397 -0.01424
F1 0.00124 -0.00124 0.00306
F2 -0.00001 -0.00066 -0.00073
F3 0.00063 0.00050 0.00009
F4 -0.00152 0.00137 -0.00129
F5 0.00044 0.00081 -0.00008
F6 -0.00037 0.00015 0.00104
F7 -0.00069 0.00136 -0.00077
F8 -0.00021 -0.00038 -0.00138
F9 -0.02106 -0.00954 -0.00239
F10 0.00170 0.00323 -0.00039
F11 -0.00087 0.00303 -0.00210
F12 0.00081 0.00213 -0.00094
F13 0.03368 -0.01830 0.10385
F14 0.00081 0.00031 -0.00119
F15 -0.00031 0.00037 -0.00031
F16 -0.00070 0.00049 -0.00107
F17 0.00182 -0.00094 -0.00172
F18 -0.00224 0.00078 0.00503
F19 0.00715 0.00407 -0.02977
F20 0.00055 0.00063 -0.00156
F21 0.00153 0.00565 0.00140
F22 -0.00321 -0.00364 -0.00067
F23 -0.00118 -0.00197 -0.00092
F24 -0.00001 -0.00229 -0.00140
F25 -0.00015 -0.00044 0.00184
F26 0.00118 -0.00133 -0.00172
F27 -0.00044 0.00031 -0.00284
F28 0.00205 -0.00134 0.00158
F29 0.00359 -0.00268 -0.01271
F30 0.00107 -0.00100 0.00731
F31 0.00055 -0.00104 -0.00089
F32 0.00171 -0.00233 -0.00254
F33 -0.00013 -0.00120 0.00054
F34 0.00007 -0.00049 0.00028
F35 0.00027 0.00130 -0.00151
F36 -0.00089 -0.00073 -0.00052
Mg1 -0.00091 -0.00095 -0.00208
Mg2 0.00028 -0.00127 0.00166
Mg3 -0.02182 0.01537 -0.04327
Mg4 -0.00064 -0.00129 -0.00065
K1 0.00037 0.00079 0.00028
K2 -0.00050 0.00131 -0.00186
K3 0.00220 0.00013 0.00192
K4 0.00023 -0.00009 0.00288
K5 -0.00111 -0.00136 -0.00349
K6 -0.00041 -0.00152 -0.00380
K7 -0.00074 -0.00109 0.00246
K8 0.00156 -0.00148 -0.00013
K9 -0.00059 -0.00123 0.00158
K10 0.00043 -0.00048 -0.00118
K11 0.00027 0.00061 -0.00012
K12 0.00012 0.00000 0.00162
Zn1 -0.00219 -0.00219 0.00307
Zn2 0.00038 0.00417 -0.00145
Zn3 0.00038 -0.00017 0.00299
Sn1 0.00388 0.00306 -0.02423
Sn2 -0.00121 0.00536 -0.00616
Sn3 -0.00409 0.00364 0.00912
Sn4 0.00004 0.00007 0.00044
Sn5 -0.00277 0.00368 0.00607

F14 moved by 0.01500 0.00000 -0.00001
F1 0.00058 -0.00023 0.00166
F2 -0.00046 0.00174 -0.00098
F3 0.00092 0.00100 0.00009
F4 0.00003 -0.00004 0.00036
F5 0.00032 0.00045 0.00002
F6 -0.00029 0.00063 -0.00003
F7 -0.00040 0.00238 -0.00027
F8 -0.00063 0.00143 -0.00006
F9 -0.00021 -0.00165 0.00135
F10 0.00050 0.00264 0.00130
F11 0.00870 0.00502 -0.00350
F12 0.00023 0.00053 -0.00084
F13 0.00071 -0.00135 0.00152
F14 -0.08592 -0.04245 -0.02015
F15 -0.00172 -0.00107 0.00283
F16 -0.00058 0.00000 -0.00064
F17 -0.00011 0.00065 0.00039
F18 -0.00052 -0.00165 0.00213
F19 0.00448 -0.00017 -0.00654
F20 0.00080 -0.00048 -0.00068
F21 0.00036 0.00009 0.00083
F22 0.00038 -0.00380 0.00224
F23 0.00728 0.01215 -0.00296
F24 0.00218 -0.00194 -0.00064
F25 -0.00016 -0.00010 0.00040
F26 -0.00335 0.00175 -0.00444
F27 0.00029 0.00024 -0.00043
F28 0.00026 0.00012 0.00097
F29 0.00033 -0.00064 0.00045
F30 0.00011 -0.00131 0.00167
F31 0.00146 -0.00110 -0.00082
F32 -0.00796 -0.00056 0.00038
F33 0.00083 0.00048 0.00014
F34 -0.00018 0.00065 -0.00037
F35 0.00019 0.00201 -0.00128
F36 -0.00112 -0.00040 0.00035
Mg1 -0.00039 -0.00287 -0.00153
Mg2 0.00020 -0.00122 0.00052
Mg3 -0.00062 0.00122 -0.00289
Mg4 -0.00024 -0.00056 0.00058
K1 -0.00080 0.00152 0.00003
K2 -0.00052 0.00085 -0.00115
K3 0.00404 -0.00107 0.00187
K4 -0.00076 -0.00226 -0.00121
K5 -0.00012 -0.00042 -0.00126
K6 -0.00063 -0.00007 0.00079
K7 0.00214 -0.00359 0.00138
K8 -0.00344 0.00001 -0.00407
K9 -0.00050 -0.00056 0.00049
K10 0.00033 -0.00037 -0.00050
K11 0.00007 0.00022 0.00027
K12 0.00095 -0.00164 0.00108
Zn1 -0.00493 -0.00279 0.00279
Zn2 0.00156 0.00358 0.00032
Zn3 -0.00234 -0.00439 0.00141
Sn1 0.00394 0.00478 -0.00184
Sn2 0.00026 0.00040 -0.00396
Sn3 0.07026 0.03068 0.03539
Sn4 0.00343 0.00295 -0.00212
Sn5 0.00076 0.00057 -0.00060

F14 moved by -0.01500 0.00000 0.00001
F1 -0.00025 -0.00034 0.00016
F2 0.00048 -0.00219 0.00077
F3 0.00058 -0.00082 0.00187
F4 0.00011 -0.00072 0.00007
F5 0.00032 0.00024 0.00004
F6 -0.00025 -0.00012 -0.00051
F7 -0.00135 -0.00031 -0.00095
F8 0.00001 -0.00226 -0.00034
F9 -0.00054 -0.00189 0.00202
F10 0.00164 -0.00052 -0.00258
F11 -0.01013 -0.00019 0.00136
F12 0.00108 0.00224 -0.00007
F13 0.00125 -0.00060 0.00108
F14 0.09078 0.04735 0.02225
F15 0.00191 0.00308 -0.00161
F16 -0.00026 0.00000 -0.00039
F17 -0.00023 0.00051 0.00000
F18 -0.00064 -0.00216 0.00058
F19 -0.00478 -0.00114 0.00453
F20 -0.00062 0.00176 -0.00046
F21 0.00018 -0.00018 0.00066
F22 0.00020 0.00119 -0.00252
F23 -0.00918 -0.01486 0.00334
F24 -0.00113 -0.00117 0.00044
F25 -0.00033 0.00031 -0.00005
F26 0.00469 -0.00380 0.00226
F27 -0.00059 -0.00017 -0.00092
F28 0.00002 -0.00009 -0.00136
F29 0.00041 -0.00142 -0.00035
F30 0.00059 -0.00149 0.00155
F31 -0.00016 0.00046 0.00067
F32 0.00744 -0.00076 0.00059
F33 0.00087 0.00075 -0.00020
F34 -0.00020 -0.00075 -0.00001
F35 0.00038 0.00033 -0.00072
F36 -0.00087 -0.00144 0.00019
Mg1 -0.00002 0.00103 -0.00033
Mg2 -0.00027 0.00075 -0.00053
Mg3 -0.00025 0.00191 -0.00188
Mg4 -0.00012 -0.00042 0.00109
K1 0.00140 -0.00020 -0.00110
K2 -0.00088 0.00046 0.00037
K3 0.00029 0.00223 0.00023
K4 0.00017 0.00077 0.00269
K5 -0.00035 -0.00032 -0.00009
K6 0.00081 0.00043 -0.00114
K7 -0.00397 0.00012 -0.00004
K8 0.00481 0.00165 0.00443
K9 -0.00040 0.00017 0.00018
K10 0.00027 -0.00015 -0.00030
K11 -0.00006 0.00101 0.00059
K12 -0.00043 0.00113 0.00040
Zn1 0.00100 0.00023 0.00072
Zn2 -0.00232 0.00081 -0.00022
Zn3 0.00227 0.00308 0.00011
Sn1 -0.00605 0.00188 -0.00131
Sn2 0.00125 0.00013 -0.00102
Sn3 -0.07505 -0.03316 -0.03271
Sn4 -0.00272 -0.00306 -0.00202
Sn5 -0.00084 0.00072 0.00073

F14 moved by 0.00445 0.01433 0.00000
F1 0.00087 -0.00027 0.00191
F2 -0.00044 0.00313 -0.00057
F3 0.00122 0.00128 -0.00036
F4 0.00005 0.00005 0.00018
F5 0.00035 0.00054 -0.00029
F6 -0.00030 0.00116 0.00010
F7 0.00009 0.00252 0.00005
F8 -0.00065 0.00269 -0.00059
F9 -0.00027 -0.00172 0.00297
F10 0.00146 0.00349 0.00357
F11 0.00646 0.00072 -0.00309
F12 0.00006 -0.00007 -0.00147
F13 -0.00073 -0.00191 0.00201
F14 -0.06606 -0.08529 -0.01535
F15 -0.00217 -0.00124 0.00267
F16 -0.00051 -0.00009 -0.00084
F17 0.00005 0.00056 0.00009
F18 0.00006 -0.00268 0.00247
F19 0.00050 -0.00384 -0.00667
F20 -0.00054 -0.00147 -0.00368
F21 0.00028 0.00016 0.00060
F22 -0.00010 -0.00290 -0.00120
F23 0.00388 0.01050 -0.00171
F24 0.00232 -0.00152 0.00151
F25 -0.00040 0.00055 -0.00031
F26 0.00462 0.01309 -0.00895
F27 0.00003 0.00117 -0.00011
F28 0.00039 -0.00008 0.00093
F29 -0.00005 -0.00029 0.00077
F30 0.00064 -0.00286 0.00108
F31 0.00064 0.00106 -0.00063
F32 -0.00216 0.00144 0.00425
F33 0.00074 0.00051 0.00014
F34 0.00020 0.00202 -0.00077
F35 -0.00026 0.00389 -0.00141
F36 -0.00090 0.00019 0.00041
Mg1 -0.00140 -0.00456 -0.00231
Mg2 -0.00016 -0.00189 0.00138
Mg3 -0.00037 0.00168 -0.00299
Mg4 0.00000 -0.00095 0.00102
K1 -0.00053 0.00229 -0.00029
K2 -0.00054 0.00084 -0.00151
K3 0.00487 0.01026 -0.00045
K4 -0.00057 -0.00239 -0.00147
K5 -0.00027 -0.00026 -0.00087
K6 -0.00054 -0.00050 0.00151
K7 -0.00819 0.00579 0.00278
K8 -0.00296 0.00272 -0.00292
K9 -0.00034 -0.00116 0.00098
K10 0.00025 -0.00054 -0.00019
K11 0.00054 -0.00090 -0.00027
K12 0.00049 -0.00344 0.00071
Zn1 -0.00186 -0.00261 0.00310
Zn2 0.00184 0.00065 0.00396
Zn3 -0.00129 -0.00753 0.00098
Sn1 0.00379 0.00953 -0.00535
Sn2 0.00042 0.00069 -0.00442
Sn3 0.05367 0.04392 0.03318
Sn4 0.00285 0.00495 -0.00021
Sn5 0.00092 -0.00104 -0.00383

F14 moved by -0.00445 -0.01433 0.00000
F1 -0.00053 -0.00032 -0.00007
F2 0.00045 -0.00352 0.00037
F3 0.00031 -0.00110 0.00231
F4 0.00009 -0.00080 0.00024
F5 0.00029 0.00016 0.00034
F6 -0.00025 -0.00064 -0.00062
F7 -0.00181 -0.00046 -0.00126
F8 0.00002 -0.00346 0.00016
F9 -0.00048 -0.00181 0.00039
F10 0.00071 -0.00134 -0.00475
F11 -0.00802 0.00398 0.00100
F12 0.00124 0.00282 0.00054
F13 0.00268 -0.00003 0.00057
F14 0.07211 0.08844 0.01772
F15 0.00235 0.00322 -0.00144
F16 -0.00033 0.00009 -0.00020
F17 -0.00038 0.00059 0.00029
F18 -0.00122 -0.00114 0.00024
F19 -0.00057 0.00268 0.00456
F20 0.00071 0.00274 0.00252
F21 0.00026 -0.00024 0.00088
F22 0.00070 0.00036 0.00086
F23 -0.00572 -0.01304 0.00206
F24 -0.00125 -0.00158 -0.00167
F25 -0.00010 -0.00032 0.00064
F26 -0.00353 -0.01585 0.00707
F27 -0.00033 -0.00106 -0.00122
F28 -0.00011 0.00009 -0.00133
F29 0.00079 -0.00176 -0.00067
F30 0.00007 0.00007 0.00214
F31 0.00068 -0.00166 0.00047
F32 0.00150 -0.00282 -0.00336
F33 0.00095 0.00071 -0.00019
F34 -0.00057 -0.00212 0.00040
F35 0.00080 -0.00152 -0.00058
F36 -0.00108 -0.00201 0.00012
Mg1 0.00097 0.00270 0.00042
Mg2 0.00008 0.00140 -0.00136
Mg3 -0.00049 0.00143 -0.00177
Mg4 -0.00035 -0.00004 0.00065
K1 0.00113 -0.00095 -0.00078
K2 -0.00085 0.00048 0.00072
K3 -0.00029 -0.00794 0.00225
K4 -0.00002 0.00089 0.00293
K5 -0.00021 -0.00048 -0.00047
K6 0.00074 0.00083 -0.00186
K7 0.00600 -0.00884 -0.00137
K8 0.00430 -0.00099 0.00329
K9 -0.00056 0.00076 -0.00030
K10 0.00035 0.00002 -0.00060
K11 -0.00052 0.00211 0.00111
K12 0.00003 0.00290 0.00078
Zn1 -0.00205 0.00011 0.00041
Zn2 -0.00269 0.00371 -0.00389
Zn3 0.00123 0.00610 0.00054
Sn1 -0.00586 -0.00281 0.00219
Sn2 0.00109 -0.00013 -0.00056
Sn3 -0.05929 -0.04589 -0.03067
Sn4 -0.00213 -0.00499 -0.00387
Sn5 -0.00103 0.00230 0.00394

F14 moved by 0.00255 0.00397 0.01424
F1 0.00048 0.00023 0.00212
F2 -0.00061 0.00185 -0.00204
F3 0.00083 0.00021 0.00037
F4 0.00023 -0.00111 0.00190
F5 0.00030 -0.00001 0.00090
F6 -0.00031 0.00081 0.00033
F7 -0.00015 0.00172 -0.00185
F8 -0.00060 0.00105 0.00017
F9 -0.00026 -0.00250 0.01255
F10 0.00195 0.00481 0.00086
F11 0.00198 0.00052 -0.00404
F12 -0.00073 -0.00154 -0.00021
F13 -0.00628 -0.00443 0.00491
F14 -0.04485 -0.03677 -0.04315
F15 0.00187 0.00198 0.00467
F16 0.00109 -0.00184 0.00212
F17 -0.00297 0.00246 0.00563
F18 -0.00487 0.00289 0.00296
F19 -0.00505 -0.00603 -0.01012
F20 0.00100 -0.00138 -0.00216
F21 -0.00003 -0.00102 0.00175
F22 0.00131 -0.00443 -0.00065
F23 0.00522 0.01297 -0.00241
F24 0.00243 -0.00058 0.00171
F25 0.00003 -0.00050 0.00047
F26 -0.00283 -0.00275 -0.00708
F27 0.00027 0.00074 -0.00001
F28 0.00159 0.00112 0.00193
F29 -0.00123 0.00022 0.00248
F30 0.00081 -0.00627 0.00273
F31 0.00185 -0.00042 -0.00224
F32 -0.00247 0.00167 0.00370
F33 0.00101 0.00101 0.00081
F34 -0.00018 0.00006 -0.00085
F35 0.00018 0.00191 -0.00192
F36 -0.00077 -0.00007 0.00087
Mg1 -0.00099 -0.00359 -0.00046
Mg2 0.00016 0.00000 -0.00093
Mg3 0.00093 0.00430 -0.00685
Mg4 -0.00049 0.00018 -0.00111
K1 -0.00012 0.00183 -0.00160
K2 -0.00099 -0.00093 -0.00293
K3 0.00220 -0.00079 0.00424
K4 -0.00053 -0.00253 -0.00238
K5 -0.00088 0.00045 -0.00250
K6 0.00013 0.00106 0.00184
K7 -0.00615 0.00216 0.00507
K8 -0.00314 0.00020 -0.00027
K9 -0.00051 0.00001 -0.00011
K10 0.00040 0.00035 -0.00145
K11 0.00031 -0.00070 0.00074
K12 0.00076 -0.00177 0.00173
Zn1 -0.00273 -0.00052 0.00466
Zn2 -0.00042 0.00518 0.00293
Zn3 -0.00212 -0.00519 0.00222
Sn1 0.01291 0.00667 -0.00771
Sn2 0.00225 -0.00291 -0.00810
Sn3 0.04681 0.02884 0.04547
Sn4 0.00089 0.00348 -0.00460
Sn5 0.00105 -0.00233 -0.00481

F14 moved by -0.00255 -0.00397 -0.01424
F1 -0.00015 -0.00079 -0.00032
F2 0.00062 -0.00228 0.00181
F3 0.00069 -0.00005 0.00162
F4 -0.00010 0.00033 -0.00144
F5 0.00033 0.00071 -0.00082
F6 -0.00024 -0.00029 -0.00087
F7 -0.00159 0.00033 0.00059
F8 -0.00002 -0.00188 -0.00056
F9 -0.00048 -0.00105 -0.00893
F10 0.00023 -0.00263 -0.00211
F11 -0.00367 0.00418 0.00194
F12 0.00206 0.00433 -0.00067
F13 0.00803 0.00238 -0.00224
F14 0.04927 0.03964 0.04374
F15 -0.00172 -0.00002 -0.00341
F16 -0.00195 0.00186 -0.00316
F17 0.00264 -0.00130 -0.00526
F18 0.00362 -0.00660 -0.00028
F19 0.00503 0.00488 0.00796
F20 -0.00084 0.00266 0.00109
F21 0.00057 0.00092 -0.00025
F22 -0.00070 0.00182 0.00030
F23 -0.00711 -0.01563 0.00275
F24 -0.00136 -0.00251 -0.00184
F25 -0.00052 0.00071 -0.00014
F26 0.00415 0.00076 0.00480
F27 -0.00056 -0.00066 -0.00130
F28 -0.00130 -0.00109 -0.00232
F29 0.00195 -0.00227 -0.00234
F30 -0.00009 0.00335 0.00049
F31 -0.00054 -0.00019 0.00207
F32 0.00180 -0.00303 -0.00275
F33 0.00069 0.00022 -0.00086
F34 -0.00020 -0.00016 0.00045
F35 0.00038 0.00041 -0.00008
F36 -0.00122 -0.00177 -0.00031
Mg1 0.00056 0.00173 -0.00135
Mg2 -0.00024 -0.00046 0.00088
Mg3 -0.00176 -0.00110 0.00201
Mg4 0.00014 -0.00116 0.00278
K1 0.00071 -0.00051 0.00049
K2 -0.00040 0.00222 0.00213
K3 0.00212 0.00194 -0.00210
K4 -0.00006 0.00102 0.00381
K5 0.00039 -0.00117 0.00114
K6 0.00006 -0.00070 -0.00216
K7 0.00383 -0.00519 -0.00357
K8 0.00450 0.00149 0.00074
K9 -0.00039 -0.00040 0.00076
K10 0.00020 -0.00086 0.00065
K11 -0.00029 0.00191 0.00015
K12 -0.00024 0.00124 -0.00025
Zn1 -0.00118 -0.00195 -0.00115
Zn2 -0.00036 -0.00078 -0.00275
Zn3 0.00205 0.00385 -0.00070
Sn1 -0.01469 0.00008 0.00452
Sn2 -0.00072 0.00341 0.00310
Sn3 -0.05066 -0.02997 -0.04132
Sn4 -0.00013 -0.00355 0.00025
Sn5 -0.00114 0.00359 0.00485

F15 moved by 0.01500 0.00000 -0.00001
F1 0.00099 -0.00129 0.00158
F2 0.00006 -0.00001 0.00030
F3 0.00115 0.00018 0.00086
F4 0.00004 0.00128 -0.00042
F5 0.00096 -0.00030 -0.00045
F6 -0.00060 -0.00013 -0.00014
F7 -0.00087 0.00116 -0.00005
F8 -0.00038 0.00119 -0.00013
F9 -0.00013 -0.00046 0.00364
F10 0.00106 0.00100 0.00034
F11 -0.00035 0.00180 -0.00123
F12 0.00851 0.01597 -0.00515
F13 0.00091 -0.00069 0.00164
F14 -0.00097 -0.00138 0.00278
F15 -0.09284 -0.04572 -0.02085
F16 -0.00573 0.00124 -0.00288
F17 0.00526 -0.00093 -0.00449
F18 -0.00109 -0.00153 0.00234
F19 0.00042 -0.00031 -0.00040
F20 -0.00752 0.00203 0.00091
F21 0.00016 0.00020 0.00041
F22 0.00030 -0.00122 0.00003
F23 -0.00129 -0.00204 -0.00025
F24 0.01188 0.00244 -0.00238
F25 -0.00017 -0.00017 0.00033
F26 0.00065 -0.00105 -0.00094
F27 0.00049 0.00052 -0.00051
F28 0.00169 0.00108 0.00053
F29 0.00244 -0.00162 -0.00087
F30 0.00034 -0.00107 0.00167
F31 0.00058 -0.00017 0.00013
F32 -0.00063 -0.00103 0.00028
F33 0.00205 -0.00075 0.00182
F34 -0.00016 -0.00008 -0.00007
F35 0.00036 0.00195 -0.00064
F36 -0.00187 -0.00072 0.00026
Mg1 -0.00024 -0.00075 -0.00180
Mg2 -0.00216 -0.00327 0.00043
Mg3 -0.00082 0.00015 -0.00224
Mg4 0.00110 0.00130 0.00117
K1 0.00435 -0.00203 -0.00090
K2 0.00154 0.00119 -0.00632
K3 0.00165 -0.00100 -0.00119
K4 0.00107 -0.00275 0.00136
K5 -0.00008 -0.00079 -0.00060
K6 0.00012 0.00012 -0.00030
K7 -0.00198 -0.00084 0.00096
K8 0.00055 0.00085 -0.00053
K9 0.00031 -0.00120 0.00066
K10 -0.00019 -0.00037 0.00077
K11 0.00002 0.00072 -0.00027
K12 0.00029 -0.00056 0.00074
Zn1 -0.00102 -0.00146 0.00096
Zn2 -0.00045 0.00212 -0.00026
Zn3 -0.00003 -0.00164 0.00084
Sn1 -0.00090 0.00282 -0.00387
Sn2 -0.00451 0.00203 -0.00265
Sn3 0.00273 0.00339 0.00194
Sn4 0.07610 0.03391 0.03414
Sn5 -0.00314 -0.00131 -0.00074

F15 moved by -0.01500 0.00000 0.00001
F1 -0.00068 0.00073 0.00022
F2 -0.00004 -0.00042 -0.00050
F3 0.00036 0.00001 0.00112
F4 0.00008 -0.00204 0.00085
F5 -0.00031 0.00101 0.00050
F6 0.00005 0.00064 -0.00039
F7 -0.00088 0.00090 -0.00117
F8 -0.00025 -0.00199 -0.00027
F9 -0.00061 -0.00307 -0.00018
F10 0.00111 0.00111 -0.00159
F11 -0.00128 0.00293 -0.00082
F12 -0.00717 -0.01312 0.00420
F13 0.00100 -0.00128 0.00096
F14 0.00267 0.00222 -0.00265
F15 0.09016 0.04369 0.01978
F16 0.00480 -0.00140 0.00186
F17 -0.00544 0.00217 0.00485
F18 -0.00009 -0.00225 0.00034
F19 -0.00045 -0.00087 -0.00174
F20 0.00761 -0.00072 -0.00200
F21 0.00038 -0.00029 0.00108
F22 0.00030 -0.00135 -0.00035
F23 -0.00058 -0.00059 0.00061
F24 -0.01104 -0.00567 0.00231
F25 -0.00033 0.00038 0.00001
F26 0.00060 -0.00108 -0.00124
F27 -0.00078 -0.00044 -0.00081
F28 -0.00146 -0.00107 -0.00094
F29 -0.00169 -0.00044 0.00097
F30 0.00037 -0.00176 0.00155
F31 0.00073 -0.00045 -0.00029
F32 0.00002 -0.00028 0.00069
F33 -0.00034 0.00198 -0.00191
F34 -0.00022 -0.00002 -0.00031
F35 0.00020 0.00040 -0.00135
F36 -0.00014 -0.00112 0.00029
Mg1 -0.00017 -0.00108 -0.00006
Mg2 0.00209 0.00277 -0.00044
Mg3 -0.00003 0.00299 -0.00254
Mg4 -0.00149 -0.00227 0.00050
K1 -0.00432 0.00386 0.00002
K2 -0.00300 0.00012 0.00560
K3 0.00268 0.00216 0.00327
K4 -0.00167 0.00124 0.00010
K5 -0.00040 0.00004 -0.00075
K6 0.00007 0.00023 -0.00004
K7 -0.00037 -0.00217 0.00048
K8 0.00078 0.00082 0.00091
K9 -0.00120 0.00081 0.00001
K10 0.00081 -0.00015 -0.00156
K11 -0.00001 0.00050 0.00114
K12 0.00024 0.00004 0.00074
Zn1 -0.00288 -0.00106 0.00252
Zn2 -0.00034 0.00227 0.00037
Zn3 -0.00004 0.00029 0.00067
Sn1 -0.00109 0.00386 0.00062
Sn2 0.00608 -0.00148 -0.00226
Sn3 -0.00379 -0.00236 0.00277
Sn4 -0.07178 -0.03039 -0.03631
Sn5 0.00316 0.00257 0.00084

F15 moved by 0.00445 0.01433 0.00000
F1 0.00105 -0.00182 0.00161
F2 -0.00001 0.00020 -0.00010
F3 0.00096 0.00152 0.00144
F4 -0.00010 0.00278 0.00001
F5 -0.00003 0.00192 -0.00066
F6 -0.00025 -0.00036 -0.00138
F7 -0.00101 0.00138 0.00017
F8 -0.00037 0.00241 -0.00061
F9 0.00055 0.00032 0.00597
F10 0.00095 0.00072 0.00046
F11 -0.00026 0.00175 0.00031
F12 0.00479 0.01339 -0.00358
F13 0.00108 -0.00056 0.00191
F14 -0.00166 -0.00172 0.00267
F15 -0.07194 -0.09144 -0.01836
F16 0.00319 0.02132 -0.00830
F17 0.00356 -0.00327 -0.00586
F18 -0.00086 -0.00181 0.00232
F19 0.00081 -0.00042 -0.00083
F20 -0.00222 0.00123 0.00142
F21 0.00052 0.00219 -0.00013
F22 0.00028 -0.00105 0.00001
F23 -0.00144 -0.00241 -0.00098
F24 0.00743 -0.00380 -0.00374
F25 -0.00044 0.00050 -0.00040
F26 0.00061 -0.00093 -0.00116
F27 -0.00027 0.00192 -0.00251
F28 0.00019 0.00023 0.00070
F29 0.00086 0.00112 0.00126
F30 0.00031 -0.00048 0.00179
F31 0.00069 -0.00008 -0.00034
F32 0.00044 -0.00287 -0.00085
F33 -0.00013 -0.00182 -0.00121
F34 -0.00009 0.00016 -0.00037
F35 0.00069 0.00277 -0.00061
F36 -0.00151 0.00143 0.00009
Mg1 -0.00028 -0.00055 -0.00130
Mg2 -0.00110 -0.00643 0.00011
Mg3 -0.00126 -0.00192 -0.00355
Mg4 0.00255 -0.00192 0.00551
K1 -0.00783 0.00910 0.00199
K2 0.00052 0.00352 -0.00464
K3 0.00187 -0.00113 -0.00143
K4 0.00176 0.00616 0.00010
K5 0.00015 -0.00183 -0.00114
K6 0.00007 -0.00020 0.00006
K7 -0.00189 -0.00020 0.00085
K8 0.00061 0.00108 -0.00081
K9 -0.00015 -0.00364 0.00005
K10 -0.00044 -0.00097 0.00147
K11 0.00001 0.00081 0.00018
K12 0.00036 -0.00113 0.00125
Zn1 -0.00114 -0.00262 -0.00063
Zn2 -0.00027 0.00154 0.00028
Zn3 -0.00010 -0.00268 0.00216
Sn1 -0.00129 0.00308 -0.00497
Sn2 -0.00204 0.00564 -0.00242
Sn3 0.00270 0.00495 0.00268
Sn4 0.06210 0.04455 0.03165
Sn5 -0.00133 0.00039 0.00265

F15 moved by -0.00445 -0.01433 0.00000
F1 -0.00074 0.00125 0.00020
F2 0.00003 -0.00064 -0.00010
F3 0.00055 -0.00137 0.00053
F4 0.00024 -0.00358 0.00042
F5 0.00065 -0.00124 0.00073
F6 -0.00030 0.00085 0.00084
F7 -0.00073 0.00067 -0.00139
F8 -0.00025 -0.00327 0.00023
F9 -0.00131 -0.00388 -0.00260
F10 0.00121 0.00140 -0.00171
F11 -0.00138 0.00298 -0.00241
F12 -0.00353 -0.01073 0.00269
F13 0.00082 -0.00140 0.00068
F14 0.00338 0.00258 -0.00256
F15 0.06773 0.09053 0.01733
F16 -0.00393 -0.02041 0.00690
F17 -0.00388 0.00443 0.00624
F18 -0.00035 -0.00195 0.00038
F19 -0.00085 -0.00076 -0.00131
F20 0.00245 0.00004 -0.00255
F21 0.00001 -0.00227 0.00160
F22 0.00032 -0.00153 -0.00033
F23 -0.00042 -0.00020 0.00136
F24 -0.00645 0.00073 0.00362
F25 -0.00006 -0.00030 0.00074
F26 0.00064 -0.00119 -0.00103
F27 -0.00004 -0.00183 0.00119
F28 0.00009 -0.00019 -0.00111
F29 -0.00015 -0.00317 -0.00116
F30 0.00040 -0.00235 0.00141
F31 0.00062 -0.00054 0.00018
F32 -0.00104 0.00155 0.00184
F33 0.00185 0.00304 0.00117
F34 -0.00028 -0.00027 -0.00001
F35 -0.00014 -0.00044 -0.00138
F36 -0.00045 -0.00327 0.00045
Mg1 -0.00014 -0.00127 -0.00056
Mg2 0.00102 0.00603 -0.00013
Mg3 0.00042 0.00508 -0.00120
Mg4 -0.00285 0.00097 -0.00379
K1 0.00825 -0.00773 -0.00302
K2 -0.00193 -0.00227 0.00395
K3 0.00246 0.00230 0.00353
K4 -0.00260 -0.00875 0.00161
K5 -0.00063 0.00110 -0.00019
K6 0.00012 0.00055 -0.00040
K7 -0.00047 -0.00283 0.00059
K8 0.00072 0.00058 0.00119
K9 -0.00075 0.00326 0.00060
K10 0.00103 0.00047 -0.00227
K11 0.00000 0.00042 0.00068
K12 0.00016 0.00062 0.00022
Zn1 -0.00275 0.00013 0.00414
Zn2 -0.00053 0.00286 -0.00017
Zn3 0.00004 0.00135 -0.00068
Sn1 -0.00068 0.00358 0.00176
Sn2 0.00357 -0.00516 -0.00255
Sn3 -0.00375 -0.00399 0.00197
Sn4 -0.05663 -0.04145 -0.03359
Sn5 0.00123 0.00090 -0.00255

F15 moved by 0.00255 0.00397 0.01424
F1 0.00032 -0.00150 0.00214
F2 0.00020 -0.00050 0.00106
F3 0.00116 0.00107 0.00113
F4 -0.00012 0.00149 -0.00094
F5 0.00114 0.00042 -0.00143
F6 -0.00061 -0.00159 0.00060
F7 -0.00125 0.00148 0.00091
F8 -0.00043 0.00104 -0.00028
F9 0.00079 0.00148 0.00525
F10 0.00076 0.00107 0.00299
F11 -0.00051 0.00278 0.00016
F12 0.00589 0.01572 -0.00429
F13 0.00100 -0.00047 0.00231
F14 0.00213 0.00107 0.00429
F15 -0.04803 -0.04088 -0.05962
F16 -0.00346 -0.00313 -0.00631
F17 -0.00299 -0.00499 -0.00844
F18 -0.00116 -0.00077 0.00306
F19 0.00039 0.00095 0.00431
F20 -0.00151 0.00109 0.00002
F21 0.00025 0.00011 0.00035
F22 0.00029 -0.00108 0.00069
F23 -0.00222 -0.00397 -0.00014
F24 0.00150 -0.00447 -0.00290
F25 0.00000 -0.00047 0.00059
F26 0.00216 -0.00267 0.00173
F27 -0.00058 0.00083 -0.00203
F28 -0.00028 0.00190 0.00092
F29 0.00118 -0.00037 -0.00047
F30 0.00018 -0.00074 0.00218
F31 0.00051 -0.00045 0.00053
F32 0.00152 -0.00306 -0.00274
F33 0.00279 -0.00190 0.00054
F34 -0.00037 -0.00064 0.00045
F35 0.00048 0.00221 -0.00036
F36 -0.00100 0.00021 -0.00016
Mg1 0.00051 0.00028 -0.00378
Mg2 -0.00175 -0.00427 0.00121
Mg3 -0.00098 -0.00073 -0.00224
Mg4 -0.00001 0.00256 0.00214
K1 -0.00690 0.00604 0.00414
K2 -0.00120 0.00137 0.01464
K3 0.00191 -0.00110 -0.00141
K4 -0.00064 -0.00295 0.00394
K5 0.00004 -0.00157 -0.00072
K6 0.00019 0.00049 -0.00104
K7 -0.00141 -0.00044 -0.00001
K8 0.00091 0.00027 -0.00183
K9 0.00008 -0.00157 0.00116
K10 0.00028 0.00041 0.00099
K11 -0.00033 0.00117 -0.00111
K12 0.00018 -0.00026 0.00062
Zn1 -0.00127 -0.00322 -0.00042
Zn2 -0.00074 0.00262 -0.00161
Zn3 0.00038 -0.00085 0.00065
Sn1 -0.00208 0.00104 -0.00786
Sn2 -0.00146 0.00144 -0.00331
Sn3 -0.00068 0.00401 0.00112
Sn4 0.05543 0.03229 0.04438
Sn5 -0.00057 0.00171 0.00458

F15 moved by -0.00255 -0.00397 -0.01424
F1 0.00002 0.00094 -0.00033
F2 -0.00019 0.00008 -0.00129
F3 0.00036 -0.00091 0.00083
F4 0.00025 -0.00225 0.00139
F5 -0.00050 0.00027 0.00151
F6 0.00007 0.00214 -0.00114
F7 -0.00049 0.00058 -0.00216
F8 -0.00019 -0.00186 -0.00013
F9 -0.00156 -0.00508 -0.00182
F10 0.00142 0.00105 -0.00432
F11 -0.00113 0.00195 -0.00227
F12 -0.00456 -0.01290 0.00340
F13 0.00089 -0.00151 0.00030
F14 -0.00037 -0.00018 -0.00420
F15 0.04539 0.04089 0.06190
F16 0.00256 0.00295 0.00535
F17 0.00262 0.00615 0.00881
F18 -0.00005 -0.00301 -0.00036
F19 -0.00045 -0.00212 -0.00641
F20 0.00176 0.00018 -0.00114
F21 0.00029 -0.00021 0.00115
F22 0.00031 -0.00150 -0.00101
F23 0.00033 0.00132 0.00048
F24 -0.00037 0.00138 0.00273
F25 -0.00050 0.00069 -0.00025
F26 -0.00089 0.00051 -0.00390
F27 0.00028 -0.00074 0.00068
F28 0.00058 -0.00190 -0.00132
F29 -0.00047 -0.00167 0.00061
F30 0.00053 -0.00210 0.00104
F31 0.00081 -0.00017 -0.00070
F32 -0.00209 0.00174 0.00368
F33 -0.00111 0.00316 -0.00058
F34 0.00000 0.00054 -0.00084
F35 0.00008 0.00013 -0.00164
F36 -0.00099 -0.00204 0.00070
Mg1 -0.00094 -0.00214 0.00197
Mg2 0.00168 0.00380 -0.00124
Mg3 0.00015 0.00391 -0.00258
Mg4 -0.00036 -0.00356 -0.00053
K1 0.00743 -0.00469 -0.00529
K2 -0.00001 -0.00002 -0.01685
K3 0.00242 0.00227 0.00354
K4 0.00006 0.00148 -0.00253
K5 -0.00052 0.00085 -0.00065
K6 0.00000 -0.00014 0.00070
K7 -0.00094 -0.00258 0.00148
K8 0.00042 0.00141 0.00224
K9 -0.00098 0.00119 -0.00050
K10 0.00033 -0.00093 -0.00180
K11 0.00035 0.00004 0.00199
K12 0.00035 -0.00025 0.00087
Zn1 -0.00262 0.00072 0.00395
Zn2 -0.00007 0.00179 0.00172
Zn3 -0.00044 -0.00050 0.00090
Sn1 0.00011 0.00566 0.00465
Sn2 0.00301 -0.00093 -0.00169
Sn3 -0.00044 -0.00303 0.00379
Sn4 -0.05206 -0.03033 -0.04810
Sn5 0.00047 -0.00046 -0.00450

F16 moved by 0.01500 0.00000 -0.00001
F1 0.00060 0.00015 0.00048
F2 0.00006 -0.00033 0.00055
F3 0.00170 0.00010 -0.00010
F4 0.00086 -0.00038 -0.00022
F5 0.01361 -0.00970 -0.00108
F6 -0.00296 0.00084 0.00194
F7 -0.00081 0.00121 -0.00045
F8 -0.00040 -0.00017 -0.00027
F9 -0.00023 -0.00197 0.00199
F10 0.00100 0.00153 -0.00010
F11 -0.00053 0.00292 -0.00139
F12 0.01253 0.00512 0.00592
F13 0.00065 -0.00155 0.00180
F14 0.00071 0.00039 0.00170
F15 -0.00516 0.00644 -0.00315
F16 -0.07596 0.02753 -0.03464
F17 0.01308 -0.01174 -0.00435
F18 -0.00039 -0.00159 0.00065
F19 -0.00005 0.00008 0.00106
F20 -0.00315 0.00198 -0.00360
F21 -0.00305 -0.00305 0.00195
F22 0.00034 -0.00173 0.00042
F23 -0.00169 -0.00303 0.00040
F24 0.00129 -0.00162 -0.00058
F25 0.00130 -0.00112 0.00258
F26 0.00139 -0.00196 0.00026
F27 0.00008 -0.00067 -0.00052
F28 0.00054 0.00013 -0.00007
F29 0.00124 -0.00246 -0.00083
F30 0.00032 -0.00167 0.00194
F31 0.00053 -0.00049 0.00054
F32 -0.00013 -0.00169 0.00017
F33 0.01219 0.00788 0.00810
F34 -0.00018 -0.00019 0.00007
F35 0.00013 0.00118 -0.00097
F36 -0.00139 -0.00295 -0.00017
Mg1 0.00044 -0.00143 -0.00181
Mg2 -0.00477 -0.00086 0.00317
Mg3 0.00039 0.00285 -0.00225
Mg4 0.01206 -0.00175 0.00234
K1 -0.00224 -0.00144 0.00256
K2 0.00149 -0.00141 -0.00093
K3 0.00206 -0.00028 0.00019
K4 -0.00025 -0.00050 0.00114
K5 -0.00049 0.00101 -0.00107
K6 0.00038 0.00069 -0.00111
K7 -0.00142 -0.00114 0.00016
K8 0.00069 0.00067 -0.00016
K9 0.00222 0.00138 0.00217
K10 -0.00130 -0.00132 0.00102
K11 -0.00022 0.00027 -0.00073
K12 0.00016 0.00018 0.00064
Zn1 -0.00191 -0.00180 0.00259
Zn2 -0.00130 0.00308 -0.00147
Zn3 0.00034 0.00001 0.00039
Sn1 -0.00117 0.00339 -0.00314
Sn2 -0.00426 -0.00095 0.00050
Sn3 -0.00002 0.00210 -0.00082
Sn4 0.03207 -0.01374 0.01586
Sn5 -0.00099 0.00359 0.00100

F16 moved by -0.01500 0.00000 0.00001
F1 -0.00029 -0.00072 0.00132
F2 -0.00004 -0.00010 -0.00075
F3 -0.00017 0.00008 0.00210
F4 -0.00075 -0.00037 0.00065
F5 -0.01323 0.01067 0.00113
F6 0.00242 -0.00032 -0.00238
F7 -0.00093 0.00085 -0.00078
F8 -0.00023 -0.00064 -0.00012
F9 -0.00052 -0.00158 0.00146
F10 0.00117 0.00059 -0.00116
F11 -0.00109 0.00182 -0.00068
F12 -0.01087 -0.00221 -0.00656
F13 0.00125 -0.00043 0.00081
F14 0.00103 0.00048 -0.00158
F15 0.00536 -0.00430 0.00430
F16 0.07479 -0.02685 0.03347
F17 -0.01306 0.01249 0.00459
F18 -0.00080 -0.00219 0.00204
F19 0.00001 -0.00125 -0.00318
F20 0.00333 -0.00068 0.00237
F21 0.00361 0.00285 -0.00040
F22 0.00027 -0.00084 -0.00074
F23 -0.00020 0.00039 -0.00004
F24 -0.00023 -0.00150 0.00042
F25 -0.00178 0.00134 -0.00226
F26 -0.00013 -0.00018 -0.00243
F27 -0.00038 0.00074 -0.00081
F28 -0.00028 -0.00012 -0.00034
F29 -0.00050 0.00040 0.00094
F30 0.00039 -0.00117 0.00128
F31 0.00078 -0.00013 -0.00071
F32 -0.00046 0.00037 0.00079
F33 -0.01067 -0.00678 -0.00836
F34 -0.00021 0.00008 -0.00045
F35 0.00042 0.00116 -0.00103
F36 -0.00059 0.00113 0.00072
Mg1 -0.00083 -0.00042 -0.00005
Mg2 0.00472 0.00033 -0.00322
Mg3 -0.00122 0.00032 -0.00254
Mg4 -0.01310 0.00131 -0.00169
K1 0.00259 0.00271 -0.00354
K2 -0.00290 0.00269 0.00013
K3 0.00228 0.00145 0.00191
K4 -0.00034 -0.00101 0.00031
K5 0.00001 -0.00175 -0.00028
K6 -0.00019 -0.00034 0.00076
K7 -0.00093 -0.00188 0.00129
K8 0.00064 0.00100 0.00054
K9 -0.00313 -0.00180 -0.00152
K10 0.00208 0.00084 -0.00187
K11 0.00023 0.00094 0.00161
K12 0.00036 -0.00070 0.00084
Zn1 -0.00201 -0.00070 0.00091
Zn2 0.00050 0.00131 0.00158
Zn3 -0.00041 -0.00135 0.00113
Sn1 -0.00082 0.00329 -0.00010
Sn2 0.00579 0.00154 -0.00543
Sn3 -0.00105 -0.00108 0.00550
Sn4 -0.03056 0.01254 -0.01870
Sn5 0.00089 -0.00230 -0.00090

F16 moved by 0.00445 0.01433 0.00000
F1 0.00060 -0.00129 0.00180
F2 -0.00001 -0.00033 -0.00026
F3 0.00089 -0.00060 0.00250
F4 0.00100 0.00153 0.00044
F5 -0.00607 0.00161 0.00052
F6 -0.00048 -0.00271 -0.00215
F7 -0.00091 0.00065 -0.00045
F8 0.00006 0.00054 0.00103
F9 -0.00015 -0.00008 0.00171
F10 0.00105 0.00058 -0.00020
F11 -0.00110 0.00152 -0.00148
F12 0.00830 -0.00226 0.00616
F13 0.00157 0.00080 0.00029
F14 0.00082 0.00034 -0.00129
F15 -0.00028 0.02260 -0.00931
F16 0.00301 -0.07575 0.01817
F17 -0.00731 0.00276 0.00238
F18 -0.00105 -0.00147 0.00233
F19 0.00016 -0.00084 -0.00259
F20 0.00051 -0.00305 -0.00030
F21 0.00015 0.01217 -0.00790
F22 0.00025 -0.00063 -0.00081
F23 -0.00031 0.00030 -0.00008
F24 0.00121 -0.00001 -0.00006
F25 -0.00113 -0.00008 -0.00149
F26 -0.00001 -0.00002 -0.00240
F27 -0.00066 0.00231 -0.00076
F28 0.00041 0.00100 0.00029
F29 -0.00083 0.00239 0.00118
F30 0.00102 -0.00024 0.00021
F31 0.00073 -0.00015 -0.00047
F32 -0.00049 0.00025 0.00048
F33 0.00556 -0.00099 0.00389
F34 -0.00014 -0.00030 -0.00081
F35 0.00013 0.00064 -0.00035
F36 -0.00053 0.00192 0.00053
Mg1 -0.00056 0.00057 -0.00066
Mg2 -0.00051 -0.00205 -0.00252
Mg3 -0.00256 -0.00401 -0.00138
Mg4 0.00396 0.01166 0.00209
K1 0.00028 0.00456 -0.00061
K2 -0.00009 -0.00026 -0.00368
K3 0.00217 0.00185 0.00074
K4 -0.00061 -0.00328 0.00083
K5 0.00037 -0.00237 -0.00016
K6 0.00003 -0.00025 0.00138
K7 -0.00107 -0.00214 0.00152
K8 0.00068 0.00072 0.00024
K9 -0.00027 0.00444 0.00108
K10 -0.00215 0.00213 0.00148
K11 0.00009 0.00133 0.00021
K12 0.00033 -0.00079 0.00061
Zn1 -0.00191 0.00064 0.00103
Zn2 -0.00014 0.00140 0.00187
Zn3 -0.00020 -0.00183 0.00001
Sn1 -0.00112 0.00163 -0.00054
Sn2 0.00077 -0.00120 -0.00515
Sn3 -0.00083 -0.00115 0.00532
Sn4 -0.00328 0.03004 -0.01377
Sn5 0.00063 -0.00470 -0.00043

F16 moved by -0.00445 -0.01433 0.00000
F1 -0.00028 0.00073 0.00001
F2 0.00002 -0.00010 0.00006
F3 0.00063 0.00076 -0.00053
F4 -0.00085 -0.00229 0.00000
F5 0.00670 -0.00098 -0.00045
F6 -0.00007 0.00321 0.00169
F7 -0.00083 0.00141 -0.00078
F8 -0.00068 -0.00136 -0.00141
F9 -0.00061 -0.00346 0.00173
F10 0.00112 0.00154 -0.00107
F11 -0.00053 0.00322 -0.00060
F12 -0.00687 0.00502 -0.00700
F13 0.00033 -0.00275 0.00231
F14 0.00092 0.00054 0.00140
F15 0.00035 -0.02154 0.01090
F16 -0.00426 0.07625 -0.02030
F17 0.00702 -0.00155 -0.00202
F18 -0.00016 -0.00230 0.00037
F19 -0.00021 -0.00033 0.00046
F20 -0.00035 0.00434 -0.00090
F21 0.00035 -0.01200 0.00915
F22 0.00035 -0.00194 0.00048
F23 -0.00156 -0.00292 0.00044
F24 -0.00016 -0.00308 -0.00010
F25 0.00064 0.00028 0.00183
F26 0.00126 -0.00212 0.00022
F27 0.00036 -0.00220 -0.00056
F28 -0.00012 -0.00097 -0.00069
F29 0.00155 -0.00442 -0.00106
F30 -0.00030 -0.00260 0.00299
F31 0.00058 -0.00047 0.00032
F32 -0.00010 -0.00157 0.00049
F33 -0.00385 0.00226 -0.00396
F34 -0.00024 0.00019 0.00043
F35 0.00042 0.00169 -0.00164
F36 -0.00146 -0.00375 0.00002
Mg1 0.00015 -0.00241 -0.00120
Mg2 0.00042 0.00160 0.00250
Mg3 0.00169 0.00712 -0.00339
Mg4 -0.00432 -0.01258 -0.00044
K1 0.00021 -0.00329 -0.00041
K2 -0.00131 0.00146 0.00286
K3 0.00216 -0.00068 0.00136
K4 0.00002 0.00179 0.00062
K5 -0.00085 0.00163 -0.00118
K6 0.00016 0.00061 -0.00171
K7 -0.00128 -0.00089 -0.00007
K8 0.00065 0.00095 0.00014
K9 -0.00066 -0.00431 -0.00010
K10 0.00279 -0.00260 -0.00230
K11 -0.00007 -0.00011 0.00065
K12 0.00020 0.00027 0.00087
Zn1 -0.00199 -0.00313 0.00247
Zn2 -0.00067 0.00300 -0.00176
Zn3 0.00012 0.00048 0.00148
Sn1 -0.00086 0.00503 -0.00268
Sn2 0.00076 0.00169 0.00017
Sn3 -0.00024 0.00215 -0.00063
Sn4 0.00453 -0.03046 0.01026
Sn5 -0.00072 0.00595 0.00053

F16 moved by 0.00255 0.00397 0.01424
F1 -0.00058 0.00130 0.00106
F2 0.00045 -0.00037 0.00260
F3 0.00041 0.00095 0.00091
F4 0.00005 -0.00056 -0.00173
F5 0.00390 -0.00279 -0.00520
F6 -0.00233 0.00059 0.01421
F7 -0.00150 0.00187 0.00138
F8 -0.00008 0.00029 0.00021
F9 -0.00031 -0.00137 0.00171
F10 0.00099 0.00244 0.00151
F11 -0.00149 0.00216 0.00012
F12 0.00971 0.00392 0.00114
F13 0.00051 -0.00177 0.00206
F14 0.00072 0.00012 0.00256
F15 -0.00272 0.00083 -0.00607
F16 -0.03836 0.01042 -0.08396
F17 -0.00540 0.00477 -0.00593
F18 -0.00072 -0.00111 0.00175
F19 0.00022 0.00016 0.00224
F20 -0.00106 -0.00019 0.01503
F21 -0.00109 -0.00918 0.00175
F22 0.00032 -0.00196 0.00087
F23 -0.00174 -0.00318 0.00093
F24 0.00100 -0.00282 -0.00090
F25 0.00175 -0.00199 0.00272
F26 0.00172 -0.00245 0.00141
F27 -0.00010 0.00039 -0.00024
F28 0.00044 0.00103 -0.00008
F29 0.00169 -0.00220 -0.00223
F30 0.00004 -0.00249 0.00226
F31 0.00027 -0.00028 0.00170
F32 0.00001 -0.00198 -0.00009
F33 0.01346 0.00735 0.00494
F34 -0.00090 -0.00068 0.00146
F35 0.00081 0.00288 0.00047
F36 -0.00159 -0.00163 -0.00029
Mg1 0.00225 -0.00296 -0.00649
Mg2 -0.00182 -0.00195 0.00342
Mg3 0.00079 0.00420 -0.00057
Mg4 0.00301 0.00161 0.01543
K1 -0.00115 0.00043 0.00428
K2 0.00002 -0.00534 -0.00113
K3 0.00158 -0.00050 -0.00102
K4 -0.00029 -0.00052 0.00162
K5 -0.00058 0.00073 -0.00007
K6 0.00023 0.00163 -0.00233
K7 -0.00138 -0.00074 -0.00065
K8 0.00082 0.00050 -0.00127
K9 0.00009 0.00491 0.00713
K10 0.00290 0.00137 0.00108
K11 -0.00079 -0.00003 -0.00226
K12 0.00035 -0.00026 -0.00034
Zn1 0.00095 -0.00391 -0.00225
Zn2 -0.00098 0.00396 -0.00307
Zn3 -0.00028 -0.00090 -0.00163
Sn1 -0.00115 0.00292 -0.00479
Sn2 -0.00127 -0.00475 -0.00138
Sn3 0.00004 0.00342 -0.00280
Sn4 0.01898 -0.00938 0.03661
Sn5 -0.00080 0.00307 0.00245

F16 moved by -0.00255 -0.00397 -0.01424
F1 0.00092 -0.00188 0.00077
F2 -0.00043 -0.00006 -0.00283
F3 0.00109 -0.00078 0.00104
F4 0.00008 -0.00021 0.00217
F5 -0.00315 0.00342 0.00529
F6 0.00183 -0.00006 -0.01510
F7 -0.00025 0.00018 -0.00261
F8 -0.00054 -0.00111 -0.00062
F9 -0.00044 -0.00218 0.00175
F10 0.00118 -0.00034 -0.00279
F11 -0.00016 0.00256 -0.00220
F12 -0.00817 -0.00110 -0.00202
F13 0.00138 -0.00021 0.00056
F14 0.00101 0.00074 -0.00245
F15 0.00288 0.00136 0.00722
F16 0.03766 -0.01058 0.08285
F17 0.00497 -0.00350 0.00638
F18 -0.00049 -0.00267 0.00096
F19 -0.00026 -0.00133 -0.00437
F20 0.00113 0.00146 -0.01554
F21 0.00164 0.00908 -0.00018
F22 0.00028 -0.00061 -0.00119
F23 -0.00014 0.00055 -0.00058
F24 0.00008 -0.00028 0.00074
F25 -0.00227 0.00222 -0.00239
F26 -0.00046 0.00032 -0.00359
F27 -0.00020 -0.00030 -0.00109
F28 -0.00014 -0.00101 -0.00032
F29 -0.00096 0.00015 0.00233
F30 0.00067 -0.00035 0.00097
F31 0.00105 -0.00033 -0.00186
F32 -0.00059 0.00065 0.00105
F33 -0.01200 -0.00620 -0.00506
F34 0.00054 0.00059 -0.00185
F35 -0.00025 -0.00052 -0.00247
F36 -0.00041 -0.00021 0.00083
Mg1 -0.00270 0.00114 0.00469
Mg2 0.00174 0.00149 -0.00341
Mg3 -0.00163 -0.00104 -0.00423
Mg4 -0.00462 -0.00165 -0.01537
K1 0.00170 0.00088 -0.00534
K2 -0.00144 0.00662 0.00026
K3 0.00274 0.00167 0.00313
K4 -0.00030 -0.00099 -0.00017
K5 0.00010 -0.00146 -0.00129
K6 -0.00004 -0.00129 0.00200
K7 -0.00097 -0.00228 0.00210
K8 0.00051 0.00118 0.00165
K9 -0.00100 -0.00486 -0.00625
K10 -0.00228 -0.00189 -0.00194
K11 0.00082 0.00125 0.00313
K12 0.00018 -0.00026 0.00183
Zn1 -0.00480 0.00138 0.00574
Zn2 0.00018 0.00042 0.00318
Zn3 0.00021 -0.00046 0.00316
Sn1 -0.00083 0.00376 0.00154
Sn2 0.00282 0.00529 -0.00364
Sn3 -0.00110 -0.00239 0.00749
Sn4 -0.01709 0.00786 -0.03946
Sn5 0.00070 -0.00178 -0.00234

F17 moved by 0.01500 0.00000 -0.00001
F1 -0.00406 0.00156 -0.00524
F2 -0.00015 -0.00006 -0.00069
F3 0.00105 -0.00046 0.00097
F4 0.00014 -0.00118 0.00110
F5 0.00127 0.00013 0.00089
F6 0.00034 -0.00016 0.00134
F7 -0.00084 0.00095 -0.00211
F8 -0.00038 -0.00074 -0.00013
F9 0.00249 -0.00384 0.00149
F10 0.00117 0.00155 -0.00075
F11 -0.00066 0.00234 -0.00201
F12 -0.00136 0.00030 0.00172
F13 0.00164 -0.00354 -0.00022
F14 0.00093 0.00064 -0.00298
F15 0.00534 0.00320 -0.00379
F16 0.01245 -0.01133 -0.00502
F17 -0.06130 0.02677 0.03962
F18 0.00485 -0.00395 -0.01264
F19 -0.00030 -0.00219 -0.00511
F20 0.00554 -0.00383 -0.00411
F21 0.00010 -0.00155 0.00156
F22 0.00037 -0.00189 -0.00084
F23 -0.00007 0.00051 -0.00007
F24 0.00043 -0.00093 0.00128
F25 0.00002 0.00033 0.00011
F26 -0.00041 -0.00041 -0.00317
F27 0.00005 -0.00021 -0.00027
F28 -0.00809 0.00084 0.00069
F29 -0.00093 -0.00220 0.00248
F30 0.00060 -0.00234 0.00146
F31 0.00092 -0.00035 -0.00076
F32 -0.00109 0.00067 0.00220
F33 0.00698 0.00340 -0.00085
F34 -0.00036 0.00039 -0.00064
F35 0.00013 0.00036 -0.00177
F36 -0.00104 -0.00149 0.00057
Mg1 0.00164 -0.00211 -0.00017
Mg2 0.00029 0.00090 -0.00091
Mg3 -0.00071 0.00483 -0.00361
Mg4 -0.00459 -0.00007 -0.00277
K1 -0.00238 -0.00008 -0.00311
K2 0.00304 0.00115 0.00053
K3 0.00261 0.00160 0.00255
K4 -0.00100 -0.00129 -0.00052
K5 -0.00006 0.00063 -0.00116
K6 0.00008 0.00062 0.00036
K7 -0.00108 -0.00195 0.00152
K8 0.00147 0.00116 0.00203
K9 -0.00056 0.00157 0.00020
K10 0.00252 0.00211 -0.00247
K11 -0.00071 -0.00051 0.00164
K12 0.00036 -0.00031 0.00105
Zn1 -0.00334 0.00001 0.00443
Zn2 -0.00036 0.00248 0.00126
Zn3 -0.00038 -0.00067 0.00127
Sn1 -0.00435 0.00775 0.00347
Sn2 0.03653 -0.02183 -0.00618
Sn3 -0.00063 -0.00176 0.00750
Sn4 0.00387 0.00456 -0.00664
Sn5 0.00198 -0.00007 -0.00433

F17 moved by -0.01500 0.00000 0.00001
F1 0.00427 -0.00210 0.00715
F2 0.00017 -0.00037 0.00047
F3 0.00047 0.00062 0.00101
F4 -0.00001 0.00041 -0.00065
F5 -0.00066 0.00058 -0.00082
F6 -0.00086 0.00068 -0.00190
F7 -0.00091 0.00110 0.00088
F8 -0.00024 -0.00009 -0.00027
F9 -0.00322 0.00026 0.00195
F10 0.00101 0.00057 -0.00054
F11 -0.00096 0.00240 -0.00008
F12 0.00267 0.00246 -0.00263
F13 0.00026 0.00154 0.00281
F14 0.00080 0.00022 0.00307
F15 -0.00536 -0.00127 0.00528
F16 -0.01368 0.01180 0.00414
F17 0.06109 -0.02446 -0.03870
F18 -0.00602 0.00019 0.01524
F19 0.00025 0.00099 0.00293
F20 -0.00524 0.00499 0.00291
F21 0.00045 0.00147 -0.00008
F22 0.00023 -0.00069 0.00051
F23 -0.00180 -0.00311 0.00043
F24 0.00063 -0.00220 -0.00143
F25 -0.00052 -0.00011 0.00022
F26 0.00166 -0.00172 0.00097
F27 -0.00034 0.00029 -0.00105
F28 0.00828 -0.00079 -0.00108
F29 0.00165 0.00015 -0.00235
F30 0.00012 -0.00051 0.00176
F31 0.00039 -0.00027 0.00059
F32 0.00049 -0.00197 -0.00122
F33 -0.00513 -0.00216 0.00070
F34 -0.00001 -0.00049 0.00026
F35 0.00043 0.00197 -0.00023
F36 -0.00095 -0.00034 -0.00002
Mg1 -0.00208 0.00027 -0.00167
Mg2 -0.00035 -0.00136 0.00087
Mg3 -0.00015 -0.00165 -0.00118
Mg4 0.00424 -0.00097 0.00447
K1 0.00303 0.00139 0.00202
K2 -0.00497 -0.00007 -0.00162
K3 0.00172 -0.00042 -0.00044
K4 0.00041 -0.00019 0.00195
K5 -0.00041 -0.00136 -0.00019
K6 0.00011 -0.00027 -0.00069
K7 -0.00128 -0.00107 -0.00007
K8 -0.00014 0.00051 -0.00163
K9 -0.00034 -0.00197 0.00045
K10 -0.00195 -0.00266 0.00169
K11 0.00073 0.00172 -0.00075
K12 0.00016 -0.00021 0.00043
Zn1 -0.00058 -0.00251 -0.00091
Zn2 -0.00043 0.00192 -0.00113
Zn3 0.00031 -0.00067 0.00025
Sn1 0.00235 -0.00103 -0.00664
Sn2 -0.03375 0.02098 0.00017
Sn3 -0.00042 0.00276 -0.00277
Sn4 -0.00354 -0.00452 0.00305
Sn5 -0.00205 0.00136 0.00439

F17 moved by 0.00445 0.01433 0.00000
F1 0.00051 -0.00567 -0.00009
F2 -0.00005 -0.00038 -0.00016
F3 0.00116 0.00055 0.00170
F4 -0.00010 0.00175 0.00039
F5 0.00094 0.00175 0.00033
F6 -0.00101 -0.00065 -0.00168
F7 -0.00088 0.00077 -0.00024
F8 -0.00044 0.00051 0.00023
F9 -0.00119 0.00042 0.00220
F10 0.00080 0.00028 0.00015
F11 -0.00085 0.00222 -0.00032
F12 -0.00101 0.00299 0.00614
F13 0.00073 0.00062 0.00181
F14 0.00095 0.00046 0.00103
F15 0.00015 -0.00173 -0.00509
F16 -0.00816 0.00230 0.00277
F17 0.00592 -0.05128 -0.00070
F18 -0.00287 -0.00029 0.00898
F19 0.00030 0.00030 0.00084
F20 0.00063 0.00092 -0.00010
F21 -0.00014 0.00169 0.00043
F22 0.00037 -0.00035 -0.00004
F23 -0.00133 -0.00194 0.00003
F24 -0.00023 -0.00352 -0.00104
F25 0.00022 0.00074 -0.00085
F26 0.00097 -0.00087 -0.00070
F27 -0.00119 0.00129 -0.00218
F28 -0.00181 0.00353 0.00205
F29 -0.00079 0.00132 0.00038
F30 0.00017 0.00116 0.00063
F31 0.00073 -0.00024 -0.00039
F32 0.00078 -0.00177 -0.00211
F33 0.00441 -0.00459 -0.00289
F34 -0.00010 -0.00015 -0.00121
F35 0.00031 0.00140 -0.00078
F36 0.00029 0.00209 -0.00006
Mg1 -0.00011 0.00088 -0.00023
Mg2 -0.00136 -0.00387 -0.00116
Mg3 0.00018 -0.00238 -0.00219
Mg4 0.00031 -0.00126 0.00271
K1 -0.00180 0.00234 -0.00241
K2 0.00434 0.00558 0.00211
K3 0.00220 0.00065 0.00011
K4 -0.00026 -0.00134 0.00162
K5 -0.00051 -0.00244 -0.00059
K6 0.00021 -0.00048 0.00014
K7 -0.00111 -0.00140 0.00067
K8 0.00046 0.00079 -0.00109
K9 -0.00006 -0.00174 -0.00022
K10 0.00247 0.01220 -0.00468
K11 -0.00007 0.00179 0.00054
K12 0.00013 -0.00052 0.00101
Zn1 -0.00192 -0.00129 0.00053
Zn2 -0.00072 0.00081 0.00115
Zn3 0.00048 -0.00114 0.00111
Sn1 0.00024 -0.00014 -0.00424
Sn2 -0.01102 0.02511 0.00242
Sn3 -0.00112 0.00118 0.00102
Sn4 0.01013 0.00903 -0.01042
Sn5 0.00066 0.00201 0.00287

F17 moved by -0.00445 -0.01433 0.00000
F1 -0.00023 0.00509 0.00206
F2 0.00006 -0.00006 -0.00005
F3 0.00037 -0.00039 0.00030
F4 0.00023 -0.00248 0.00006
F5 -0.00028 -0.00104 -0.00025
F6 0.00046 0.00114 0.00112
F7 -0.00087 0.00128 -0.00099
F8 -0.00019 -0.00132 -0.00061
F9 0.00042 -0.00394 0.00123
F10 0.00137 0.00184 -0.00142
F11 -0.00078 0.00251 -0.00177
F12 0.00232 -0.00006 -0.00682
F13 0.00117 -0.00257 0.00080
F14 0.00078 0.00041 -0.00095
F15 -0.00006 0.00373 0.00639
F16 0.00723 -0.00234 -0.00378
F17 -0.00671 0.05148 0.00232
F18 0.00164 -0.00349 -0.00624
F19 -0.00035 -0.00149 -0.00300
F20 -0.00034 0.00024 -0.00109
F21 0.00067 -0.00177 0.00106
F22 0.00023 -0.00221 -0.00029
F23 -0.00053 -0.00065 0.00033
F24 0.00131 0.00045 0.00088
F25 -0.00071 -0.00052 0.00116
F26 0.00027 -0.00125 -0.00151
F27 0.00091 -0.00122 0.00088
F28 0.00219 -0.00367 -0.00260
F29 0.00155 -0.00337 -0.00030
F30 0.00054 -0.00395 0.00256
F31 0.00058 -0.00038 0.00022
F32 -0.00140 0.00049 0.00311
F33 -0.00263 0.00582 0.00279
F34 -0.00028 0.00004 0.00081
F35 0.00024 0.00092 -0.00122
F36 -0.00230 -0.00396 0.00061
Mg1 -0.00032 -0.00269 -0.00160
Mg2 0.00127 0.00337 0.00110
Mg3 -0.00102 0.00548 -0.00259
Mg4 -0.00069 0.00028 -0.00103
K1 0.00239 -0.00099 0.00129
K2 -0.00597 -0.00432 -0.00304
K3 0.00214 0.00053 0.00199
K4 -0.00032 -0.00017 -0.00017
K5 0.00003 0.00169 -0.00075
K6 -0.00002 0.00082 -0.00047
K7 -0.00124 -0.00163 0.00078
K8 0.00086 0.00088 0.00149
K9 -0.00084 0.00135 0.00086
K10 -0.00172 -0.01171 0.00339
K11 0.00009 -0.00056 0.00034
K12 0.00040 0.00000 0.00047
Zn1 -0.00200 -0.00119 0.00298
Zn2 -0.00008 0.00357 -0.00100
Zn3 -0.00055 -0.00021 0.00039
Sn1 -0.00220 0.00679 0.00102
Sn2 0.01290 -0.02460 -0.00772
Sn3 0.00007 -0.00022 0.00371
Sn4 -0.00926 -0.00893 0.00577
Sn5 -0.00079 -0.00082 -0.00277

F17 moved by 0.00255 0.00397 0.01424
F1 -0.00664 -0.00052 0.02774
F2 0.00063 -0.00093 0.00222
F3 0.00019 0.00150 0.00100
F4 -0.00010 0.00058 -0.00155
F5 0.00034 0.00067 -0.00204
F6 0.00108 -0.00212 0.00050
F7 -0.00158 0.00172 0.00348
F8 -0.00029 0.00038 -0.00022
F9 -0.00175 0.00136 0.00254
F10 0.00174 0.00141 0.00258
F11 -0.00149 0.00265 0.00109
F12 0.00164 0.00484 -0.00050
F13 0.00025 0.00092 0.00289
F14 0.00109 0.00030 0.00556
F15 -0.00384 -0.00423 -0.00799
F16 -0.00563 0.00311 -0.00646
F17 0.03397 -0.02428 -0.09627
F18 -0.00416 0.00114 0.01025
F19 0.00055 0.00229 0.00703
F20 -0.01260 0.01322 0.00841
F21 0.00045 0.00031 -0.00038
F22 0.00032 -0.00064 0.00123
F23 -0.00313 -0.00611 0.00080
F24 -0.00019 -0.00338 -0.00270
F25 -0.00022 -0.00075 0.00053
F26 0.00311 -0.00319 0.00341
F27 -0.00078 0.00051 -0.00173
F28 0.00010 0.00619 0.00237
F29 0.00186 -0.00047 -0.00254
F30 0.00012 -0.00082 0.00210
F31 0.00009 -0.00046 0.00152
F32 0.00185 -0.00375 -0.00260
F33 -0.00043 -0.00332 -0.00220
F34 -0.00057 -0.00213 0.00144
F35 0.00079 0.00322 0.00070
F36 -0.00073 0.00014 -0.00038
Mg1 -0.00311 0.00233 -0.00816
Mg2 -0.00109 -0.00326 0.00215
Mg3 -0.00039 -0.00110 -0.00069
Mg4 0.00055 0.00164 0.00521
K1 -0.00041 0.00134 0.00177
K2 0.00305 0.00339 0.00416
K3 0.00121 -0.00154 -0.00217
K4 0.00015 -0.00046 0.00307
K5 -0.00036 -0.00203 0.00013
K6 0.00014 0.00062 -0.00172
K7 -0.00120 -0.00053 -0.00080
K8 0.00043 -0.00070 -0.00367
K9 -0.00014 -0.00223 0.00164
K10 0.00015 0.00101 0.00264
K11 0.00087 0.00199 -0.00221
K12 0.00009 0.00008 -0.00015
Zn1 0.00121 -0.00468 -0.00398
Zn2 -0.00053 0.00319 -0.00277
Zn3 0.00059 -0.00021 -0.00070
Sn1 0.00032 -0.00190 -0.00973
Sn2 -0.00034 0.00415 -0.00125
Sn3 -0.00146 0.00550 -0.00736
Sn4 -0.00406 0.00220 0.05599
Sn5 -0.00169 0.00184 0.00709

F17 moved by -0.00255 -0.00397 -0.01424
F1 0.00726 0.00003 -0.02705
F2 -0.00061 0.00050 -0.00242
F3 0.00131 -0.00131 0.00096
F4 0.00023 -0.00134 0.00197
F5 0.00030 0.00002 0.00209
F6 -0.00163 0.00264 -0.00102
F7 -0.00017 0.00033 -0.00472
F8 -0.00033 -0.00119 -0.00019
F9 0.00097 -0.00489 0.00092
F10 0.00040 0.00070 -0.00384
F11 -0.00015 0.00208 -0.00316
F12 -0.00033 -0.00197 -0.00032
F13 0.00164 -0.00288 -0.00026
F14 0.00065 0.00056 -0.00538
F15 0.00402 0.00617 0.00906
F16 0.00483 -0.00315 0.00527
F17 -0.03303 0.02578 0.09495
F18 0.00289 -0.00488 -0.00734
F19 -0.00059 -0.00343 -0.00907
F20 0.01265 -0.01176 -0.00943
F21 0.00010 -0.00040 0.00187
F22 0.00028 -0.00193 -0.00154
F23 0.00123 0.00342 -0.00044
F24 0.00124 0.00025 0.00252
F25 -0.00028 0.00095 -0.00017
F26 -0.00182 0.00103 -0.00554
F27 0.00047 -0.00042 0.00037
F28 0.00028 -0.00635 -0.00286
F29 -0.00112 -0.00157 0.00264
F30 0.00058 -0.00202 0.00114
F31 0.00122 -0.00015 -0.00167
F32 -0.00241 0.00238 0.00352
F33 0.00209 0.00453 0.00217
F34 0.00020 0.00204 -0.00181
F35 -0.00023 -0.00085 -0.00269
F36 -0.00125 -0.00196 0.00091
Mg1 0.00273 -0.00420 0.00632
Mg2 0.00101 0.00276 -0.00213
Mg3 -0.00045 0.00424 -0.00409
Mg4 -0.00089 -0.00260 -0.00355
K1 0.00107 -0.00001 -0.00278
K2 -0.00481 -0.00224 -0.00514
K3 0.00311 0.00269 0.00427
K4 -0.00074 -0.00104 -0.00159
K5 -0.00012 0.00130 -0.00149
K6 0.00005 -0.00027 0.00136
K7 -0.00115 -0.00248 0.00225
K8 0.00089 0.00238 0.00404
K9 -0.00076 0.00182 -0.00095
K10 0.00045 -0.00155 -0.00342
K11 -0.00086 -0.00077 0.00306
K12 0.00043 -0.00060 0.00163
Zn1 -0.00508 0.00215 0.00745
Zn2 -0.00028 0.00121 0.00284
Zn3 -0.00065 -0.00113 0.00222
Sn1 -0.00227 0.00853 0.00642
Sn2 0.00255 -0.00436 -0.00443
Sn3 0.00041 -0.00440 0.01192
Sn4 0.00290 -0.00183 -0.05648
Sn5 0.00159 -0.00054 -0.00692

F18 moved by 0.01500 0.00000 -0.00001
F1 0.01176 -0.01224 -0.00423
F2 0.00019 -0.00039 -0.00031
F3 0.00087 -0.00007 0.00109
F4 0.00017 -0.00080 0.00144
F5 0.00033 -0.00014 0.00039
F6 0.00042 -0.00036 0.00023
F7 0.00048 -0.00036 0.00120
F8 -0.00026 -0.00050 -0.00038
F9 -0.00156 -0.00002 0.00679
F10 0.00913 0.00389 -0.00211
F11 -0.00067 0.00299 -0.00058
F12 0.00068 0.00100 -0.00054
F13 -0.00515 0.00444 0.00262
F14 0.00092 0.00109 -0.00461
F15 -0.00042 0.00088 0.00015
F16 -0.00021 -0.00053 -0.00053
F17 0.00533 -0.00353 -0.00340
F18 -0.06176 0.03617 0.01193
F19 -0.00573 0.00248 -0.00331
F20 0.00028 0.00039 -0.00110
F21 -0.00022 -0.00060 0.00150
F22 0.00454 -0.00311 -0.00113
F23 -0.00120 -0.00163 -0.00043
F24 0.00044 -0.00125 -0.00168
F25 0.00036 -0.00129 0.00110
F26 -0.00034 -0.00415 -0.00596
F27 -0.00081 0.00068 -0.00176
F28 0.00353 0.00174 -0.00224
F29 -0.00037 0.00022 0.00068
F30 0.00025 -0.01005 0.00644
F31 0.00108 -0.00123 -0.00098
F32 0.00075 -0.00146 -0.00240
F33 -0.00095 -0.00162 0.00119
F34 -0.00060 -0.00264 0.00006
F35 -0.00027 0.00072 -0.00109
F36 -0.00018 0.00066 0.00021
Mg1 -0.00445 0.00073 -0.00343
Mg2 -0.00050 0.00003 -0.00047
Mg3 0.00250 0.00151 -0.00636
Mg4 0.00013 0.00121 -0.00008
K1 0.00062 0.00144 0.00036
K2 -0.00263 -0.00048 -0.00267
K3 0.00159 0.00027 0.00173
K4 -0.00004 -0.00130 0.00083
K5 -0.00181 -0.00084 -0.00243
K6 0.00084 0.00137 -0.00008
K7 -0.00171 -0.00173 0.00208
K8 0.00221 -0.00017 0.00096
K9 -0.00030 -0.00013 0.00019
K10 0.00021 0.00205 -0.00078
K11 0.00241 0.00367 -0.00071
K12 0.00017 0.00048 0.00125
Zn1 -0.00112 -0.00118 0.00031
Zn2 -0.00254 0.00792 0.00120
Zn3 0.00019 -0.00004 0.00180
Sn1 0.04516 -0.02961 -0.00940
Sn2 -0.00194 0.00536 0.00574
Sn3 0.00129 0.00071 0.00806
Sn4 -0.00092 0.00096 0.00087
Sn5 -0.00017 -0.00161 0.00303

F18 moved by -0.01500 0.00000 0.00001
F1 -0.01176 0.01212 0.00621
F2 -0.00018 -0.00003 0.00010
F3 0.00065 0.00025 0.00088
F4 -0.00004 0.00003 -0.00099
F5 0.00031 0.00083 -0.00032
F6 -0.00098 0.00088 -0.00077
F7 -0.00221 0.00243 -0.00246
F8 -0.00037 -0.00032 -0.00002
F9 0.00082 -0.00354 -0.00334
F10 -0.00679 -0.00168 0.00076
F11 -0.00096 0.00175 -0.00152
F12 0.00063 0.00177 -0.00036
F13 0.00702 -0.00633 0.00000
F14 0.00080 -0.00021 0.00472
F15 0.00058 0.00110 0.00108
F16 -0.00063 0.00053 -0.00051
F17 -0.00555 0.00458 0.00373
F18 0.06031 -0.03814 -0.00900
F19 0.00564 -0.00357 0.00119
F20 -0.00011 0.00089 -0.00002
F21 0.00076 0.00051 -0.00001
F22 -0.00393 0.00052 0.00080
F23 -0.00068 -0.00101 0.00078
F24 0.00062 -0.00186 0.00150
F25 -0.00085 0.00149 -0.00076
F26 0.00159 0.00199 0.00375
F27 0.00051 -0.00058 0.00041
F28 -0.00332 -0.00172 0.00202
F29 0.00109 -0.00226 -0.00056
F30 0.00047 0.00715 -0.00318
F31 0.00023 0.00060 0.00081
F32 -0.00133 0.00013 0.00332
F33 0.00264 0.00284 -0.00124
F34 0.00023 0.00254 -0.00045
F35 0.00083 0.00162 -0.00090
F36 -0.00180 -0.00248 0.00033
Mg1 0.00405 -0.00262 0.00162
Mg2 0.00042 -0.00051 0.00044
Mg3 -0.00333 0.00163 0.00155
Mg4 -0.00047 -0.00218 0.00175
K1 -0.00002 -0.00011 -0.00144
K2 0.00130 0.00179 0.00190
K3 0.00275 0.00089 0.00039
K4 -0.00054 -0.00020 0.00063
K5 0.00133 0.00011 0.00106
K6 -0.00064 -0.00101 -0.00026
K7 -0.00065 -0.00128 -0.00062
K8 -0.00137 0.00166 -0.00078
K9 -0.00059 -0.00027 0.00047
K10 0.00039 -0.00256 -0.00003
K11 -0.00243 -0.00248 0.00159
K12 0.00035 -0.00100 0.00024
Zn1 -0.00280 -0.00133 0.00319
Zn2 0.00172 -0.00348 -0.00108
Zn3 -0.00025 -0.00130 -0.00027
Sn1 -0.04598 0.03407 0.00588
Sn2 0.00315 -0.00478 -0.01073
Sn3 -0.00235 0.00030 -0.00334
Sn4 0.00162 -0.00105 -0.00497
Sn5 0.00008 0.00287 -0.00291

F18 moved by 0.00445 0.01433 0.00000
F1 -0.00847 0.00370 0.00539
F2 0.00037 0.00103 -0.00113
F3 0.00058 0.00008 0.00054
F4 -0.00015 0.00021 -0.00080
F5 0.00031 0.00107 0.00003
F6 0.00012 0.00205 0.00043
F7 -0.00190 0.00077 -0.00266
F8 -0.00019 -0.00020 -0.00063
F9 0.00011 -0.00343 -0.00207
F10 0.00719 -0.00083 -0.00270
F11 -0.00115 0.00093 -0.00044
F12 0.00048 0.00122 -0.00044
F13 0.00019 0.01293 -0.00464
F14 0.00113 -0.00022 0.00365
F15 0.00028 0.00092 0.00155
F16 -0.00007 0.00017 0.00013
F17 -0.00046 0.00153 0.00187
F18 0.01598 -0.08723 0.00569
F19 -0.00122 0.00587 0.00697
F20 0.00013 0.00014 -0.00065
F21 0.00082 0.00190 -0.00008
F22 -0.00154 0.00205 0.00062
F23 -0.00048 -0.00012 0.00042
F24 0.00073 -0.00154 0.00067
F25 -0.00076 0.00280 0.00016
F26 0.00077 0.00134 0.00136
F27 0.00003 0.00019 -0.00061
F28 -0.00235 -0.00377 -0.00429
F29 0.00099 -0.00189 -0.00114
F30 -0.00025 0.00391 -0.00044
F31 0.00024 0.00213 -0.00018
F32 -0.00142 0.00051 0.00239
F33 -0.00038 0.00006 0.00292
F34 -0.00028 0.00274 -0.00029
F35 0.00046 0.00164 -0.00252
F36 -0.00142 -0.00158 0.00006
Mg1 0.00017 -0.00341 0.00057
Mg2 0.00032 -0.00065 0.00071
Mg3 -0.00011 -0.00012 0.00259
Mg4 -0.00091 -0.00356 -0.00017
K1 0.00028 0.00069 -0.00124
K2 -0.00282 0.00251 -0.00280
K3 0.00184 0.00165 0.00178
K4 -0.00038 -0.00061 0.00086
K5 0.00002 -0.00107 0.00116
K6 -0.00043 -0.00274 -0.00060
K7 -0.00108 -0.00209 -0.00068
K8 0.00483 0.00648 0.00122
K9 -0.00056 -0.00042 0.00081
K10 0.00058 -0.00210 -0.00078
K11 0.00180 0.00994 -0.00156
K12 0.00045 -0.00133 0.00102
Zn1 -0.00132 0.00085 0.00400
Zn2 0.00088 -0.00437 -0.00075
Zn3 -0.00052 -0.00267 0.00180
Sn1 -0.02183 0.04192 0.00317
Sn2 0.00999 0.00970 -0.01148
Sn3 0.00020 -0.00127 -0.00353
Sn4 0.00048 0.00022 -0.00397
Sn5 -0.00032 0.00138 -0.00100

F18 moved by -0.00445 -0.01433 0.00000
F1 0.00865 -0.00430 -0.00353
F2 -0.00034 -0.00145 0.00089
F3 0.00093 0.00009 0.00142
F4 0.00029 -0.00097 0.00124
F5 0.00033 -0.00036 0.00005
F6 -0.00064 -0.00152 -0.00095
F7 0.00015 0.00127 0.00141
F8 -0.00043 -0.00062 0.00022
F9 -0.00085 -0.00011 0.00551
F10 -0.00491 0.00294 0.00139
F11 -0.00048 0.00380 -0.00164
F12 0.00083 0.00155 -0.00046
F13 0.00170 -0.01555 0.00748
F14 0.00060 0.00109 -0.00351
F15 -0.00012 0.00106 -0.00032
F16 -0.00076 -0.00017 -0.00115
F17 0.00027 -0.00049 -0.00156
F18 -0.01883 0.08480 -0.00219
F19 0.00122 -0.00726 -0.00931
F20 0.00004 0.00113 -0.00047
F21 -0.00028 -0.00200 0.00158
F22 0.00212 -0.00461 -0.00094
F23 -0.00139 -0.00251 -0.00008
F24 0.00034 -0.00156 -0.00086
F25 0.00025 -0.00256 0.00019
F26 0.00049 -0.00346 -0.00353
F27 -0.00034 -0.00009 -0.00075
F28 0.00263 0.00381 0.00393
F29 -0.00026 -0.00014 0.00127
F30 0.00097 -0.00669 0.00363
F31 0.00106 -0.00271 -0.00001
F32 0.00085 -0.00184 -0.00146
F33 0.00205 0.00119 -0.00286
F34 -0.00010 -0.00282 -0.00009
F35 0.00009 0.00069 0.00050
F36 -0.00056 -0.00023 0.00048
Mg1 -0.00062 0.00157 -0.00241
Mg2 -0.00039 0.00017 -0.00073
Mg3 -0.00078 0.00327 -0.00741
Mg4 0.00054 0.00256 0.00181
K1 0.00033 0.00065 0.00016
K2 0.00142 -0.00117 0.00199
K3 0.00249 -0.00048 0.00034
K4 -0.00021 -0.00089 0.00060
K5 -0.00048 0.00032 -0.00252
K6 0.00061 0.00309 0.00026
K7 -0.00127 -0.00094 0.00214
K8 -0.00372 -0.00484 -0.00093
K9 -0.00034 0.00002 -0.00015
K10 0.00003 0.00158 -0.00003
K11 -0.00164 -0.00774 0.00214
K12 0.00007 0.00080 0.00048
Zn1 -0.00256 -0.00333 -0.00049
Zn2 -0.00165 0.00871 0.00085
Zn3 0.00045 0.00131 -0.00024
Sn1 0.02150 -0.03696 -0.00663
Sn2 -0.00845 -0.00892 0.00623
Sn3 -0.00131 0.00230 0.00824
Sn4 0.00021 -0.00029 -0.00012
Sn5 0.00023 -0.00014 0.00114

F18 moved by 0.00255 0.00397 0.01424
F1 -0.00448 0.00295 -0.00333
F2 0.00015 -0.00070 0.00022
F3 0.00119 -0.00051 0.00273
F4 -0.00007 -0.00031 -0.00071
F5 0.00032 0.00096 -0.00013
F6 -0.00023 0.00085 -0.00185
F7 0.00078 -0.00123 0.00051
F8 -0.00050 -0.00067 0.00079
F9 0.00077 -0.00411 -0.00588
F10 -0.00012 -0.00124 -0.00282
F11 -0.00043 0.00267 0.00152
F12 0.00083 0.00221 0.00019
F13 0.00284 -0.00006 -0.00346
F14 0.00169 0.00119 0.00193
F15 0.00105 0.00164 0.00218
F16 -0.00098 0.00119 -0.00017
F17 -0.01309 0.01227 0.00829
F18 0.00936 -0.02159 -0.04047
F19 -0.00352 0.01089 0.00841
F20 -0.00157 0.00211 0.00213
F21 0.00060 0.00067 -0.00039
F22 -0.00083 0.00140 0.00005
F23 -0.00078 -0.00113 0.00114
F24 0.00094 -0.00176 0.00329
F25 -0.00075 0.00126 -0.00142
F26 0.00073 0.00011 0.00144
F27 0.00147 -0.00182 0.00210
F28 -0.00480 -0.00470 -0.00794
F29 0.00143 -0.00343 -0.00084
F30 0.00037 0.00341 -0.00126
F31 0.00041 0.00008 0.00081
F32 -0.00298 0.00142 0.00634
F33 0.00238 0.00340 -0.00211
F34 0.00003 0.00065 -0.00079
F35 -0.00021 -0.00004 0.00027
F36 -0.00273 -0.00483 0.00094
Mg1 0.00001 0.00022 0.00262
Mg2 0.00037 0.00018 -0.00081
Mg3 -0.00170 0.00181 0.00243
Mg4 -0.00077 -0.00310 0.00254
K1 -0.00033 -0.00121 -0.00307
K2 -0.00169 0.00118 0.00167
K3 0.00230 0.00101 -0.00089
K4 -0.00067 0.00027 -0.00018
K5 0.00049 0.00004 0.00170
K6 -0.00016 -0.00130 0.00011
K7 -0.00145 -0.00242 -0.00174
K8 0.00142 0.00240 0.00281
K9 -0.00056 0.00007 -0.00021
K10 0.00045 -0.00236 0.00085
K11 0.00039 0.00361 0.00224
K12 0.00033 0.00025 -0.00054
Zn1 -0.00202 0.00001 -0.00430
Zn2 0.00025 -0.00105 -0.00018
Zn3 -0.00018 0.00022 -0.00160
Sn1 -0.00034 0.00106 0.01456
Sn2 0.00956 -0.00305 0.03299
Sn3 0.00216 -0.00309 -0.00662
Sn4 0.00315 -0.00323 -0.00936
Sn5 -0.00030 0.00528 -0.00649

F18 moved by -0.00255 -0.00397 -0.01424
F1 0.00481 -0.00355 0.00505
F2 -0.00013 0.00027 -0.00041
F3 0.00032 0.00069 -0.00076
F4 0.00020 -0.00045 0.00112
F5 0.00032 -0.00025 0.00018
F6 -0.00031 -0.00034 0.00129
F7 -0.00256 0.00332 -0.00173
F8 -0.00012 -0.00015 -0.00119
F9 -0.00150 0.00050 0.00931
F10 0.00223 0.00333 0.00158
F11 -0.00122 0.00205 -0.00360
F12 0.00050 0.00058 -0.00109
F13 -0.00093 -0.00180 0.00600
F14 0.00006 -0.00033 -0.00171
F15 -0.00088 0.00035 -0.00095
F16 0.00011 -0.00116 -0.00089
F17 0.01261 -0.01093 -0.00785
F18 -0.00937 0.01790 0.04150
F19 0.00350 -0.01246 -0.01066
F20 0.00173 -0.00082 -0.00324
F21 -0.00005 -0.00074 0.00185
F22 0.00137 -0.00393 -0.00035
F23 -0.00110 -0.00151 -0.00077
F24 0.00012 -0.00136 -0.00341
F25 0.00025 -0.00104 0.00174
F26 0.00057 -0.00222 -0.00352
F27 -0.00175 0.00188 -0.00340
F28 0.00504 0.00466 0.00739
F29 -0.00068 0.00134 0.00093
F30 0.00033 -0.00613 0.00441
F31 0.00089 -0.00069 -0.00093
F32 0.00237 -0.00273 -0.00531
F33 -0.00069 -0.00218 0.00205
F34 -0.00040 -0.00074 0.00041
F35 0.00078 0.00240 -0.00226
F36 0.00072 0.00294 -0.00040
Mg1 -0.00042 -0.00205 -0.00447
Mg2 -0.00044 -0.00066 0.00080
Mg3 0.00084 0.00133 -0.00712
Mg4 0.00042 0.00209 -0.00082
K1 0.00092 0.00251 0.00197
K2 0.00036 0.00016 -0.00236
K3 0.00202 0.00015 0.00298
K4 0.00008 -0.00175 0.00163
K5 -0.00096 -0.00077 -0.00301
K6 0.00034 0.00163 -0.00046
K7 -0.00089 -0.00060 0.00315
K8 -0.00028 -0.00078 -0.00253
K9 -0.00034 -0.00047 0.00088
K10 0.00015 0.00182 -0.00162
K11 -0.00039 -0.00245 -0.00138
K12 0.00019 -0.00078 0.00200
Zn1 -0.00185 -0.00256 0.00782
Zn2 -0.00102 0.00537 0.00027
Zn3 0.00011 -0.00157 0.00308
Sn1 -0.00175 0.00559 -0.01785
Sn2 -0.00874 0.00377 -0.03600
Sn3 -0.00330 0.00413 0.01123
Sn4 -0.00240 0.00310 0.00519
Sn5 0.00022 -0.00391 0.00650

F19 moved by 0.01500 0.00000 -0.00001
F1 -0.00010 -0.00005 0.00007
F2 -0.00007 0.00022 -0.00024
F3 0.00101 -0.00068 0.00186
F4 0.00010 -0.00131 0.00090
F5 0.00041 0.00022 0.00020
F6 -0.00030 0.00089 -0.00069
F7 -0.00047 -0.00033 -0.00114
F8 -0.00041 -0.00043 0.00032
F9 -0.00243 -0.00439 0.01460
F10 0.00367 0.00322 -0.00236
F11 0.00142 -0.00198 0.00420
F12 0.00085 0.00156 -0.00018
F13 -0.00467 -0.00119 -0.00524
F14 0.00561 -0.00042 -0.00595
F15 0.00052 0.00172 0.00079
F16 -0.00045 0.00021 -0.00031
F17 -0.00045 0.00101 0.00074
F18 -0.00630 -0.00142 -0.00151
F19 -0.08965 0.01617 0.00890
F20 -0.00095 0.00116 0.00059
F21 0.00000 -0.00020 0.00034
F22 0.00848 0.00056 -0.00378
F23 -0.00222 -0.00131 0.00238
F24 0.00047 -0.00120 0.00095
F25 0.00004 0.00044 -0.00051
F26 0.00918 -0.01177 -0.00402
F27 0.00017 -0.00015 0.00011
F28 0.00184 0.00026 -0.00116
F29 -0.00040 -0.00118 0.00049
F30 -0.00007 -0.00459 0.00121
F31 0.00135 0.00026 -0.00010
F32 0.00110 -0.00039 0.00159
F33 0.00086 0.00116 -0.00009
F34 -0.00042 -0.00060 -0.00038
F35 -0.00001 0.00087 -0.00089
F36 -0.00090 -0.00121 0.00064
Mg1 -0.00087 -0.00103 0.00009
Mg2 -0.00039 0.00030 -0.00101
Mg3 0.00267 0.00433 -0.00236
Mg4 -0.00019 -0.00088 0.00123
K1 0.00047 0.00033 -0.00144
K2 -0.00121 -0.00142 -0.00124
K3 0.00139 0.00065 0.00106
K4 -0.00006 -0.00046 -0.00030
K5 -0.00190 0.00066 -0.00043
K6 0.00165 -0.00321 0.00155
K7 -0.00538 -0.00356 -0.00281
K8 0.00645 -0.00334 0.00002
K9 -0.00033 0.00001 -0.00006
K10 0.00030 -0.00014 -0.00030
K11 0.00027 0.00028 0.00097
K12 0.00028 0.00022 0.00068
Zn1 -0.00027 0.00218 0.00005
Zn2 -0.00368 0.00244 0.00025
Zn3 -0.00007 -0.00134 0.00004
Sn1 0.05201 0.01626 0.02209
Sn2 0.00176 -0.00051 -0.00167
Sn3 0.02050 -0.00608 -0.02424
Sn4 0.00017 -0.00134 -0.00289
Sn5 -0.00039 0.00054 -0.00137

F19 moved by -0.01500 0.00000 0.00001
F1 0.00044 -0.00051 0.00176
F2 0.00008 -0.00064 0.00002
F3 0.00050 0.00085 0.00010
F4 0.00003 0.00053 -0.00045
F5 0.00023 0.00047 -0.00013
F6 -0.00024 -0.00038 0.00016
F7 -0.00127 0.00241 -0.00011
F8 -0.00022 -0.00039 -0.00072
F9 0.00166 0.00081 -0.01100
F10 -0.00154 -0.00105 0.00109
F11 -0.00306 0.00682 -0.00638
F12 0.00045 0.00117 -0.00072
F13 0.00658 -0.00078 0.00764
F14 -0.00365 0.00133 0.00584
F15 -0.00035 0.00026 0.00047
F16 -0.00038 -0.00021 -0.00071
F17 0.00010 0.00016 -0.00031
F18 0.00506 -0.00239 0.00413
F19 0.08792 -0.01794 -0.01215
F20 0.00114 0.00010 -0.00171
F21 0.00054 0.00011 0.00115
F22 -0.00801 -0.00324 0.00352
F23 0.00038 -0.00133 -0.00206
F24 0.00060 -0.00190 -0.00113
F25 -0.00052 -0.00024 0.00086
F26 -0.00775 0.00926 0.00176
F27 -0.00048 0.00024 -0.00145
F28 -0.00152 -0.00022 0.00080
F29 0.00112 -0.00086 -0.00036
F30 0.00076 0.00175 0.00201
F31 -0.00002 -0.00090 -0.00008
F32 -0.00188 -0.00079 -0.00056
F33 0.00084 0.00007 0.00004
F34 0.00004 0.00050 -0.00001
F35 0.00056 0.00147 -0.00112
F36 -0.00109 -0.00062 -0.00009
Mg1 0.00046 -0.00084 -0.00194
Mg2 0.00032 -0.00077 0.00099
Mg3 -0.00348 -0.00117 -0.00242
Mg4 -0.00017 -0.00011 0.00043
K1 0.00012 0.00099 0.00035
K2 -0.00018 0.00271 0.00043
K3 0.00295 0.00050 0.00106
K4 -0.00054 -0.00105 0.00173
K5 0.00141 -0.00138 -0.00095
K6 -0.00150 0.00355 -0.00189
K7 0.00300 0.00056 0.00429
K8 -0.00580 0.00548 0.00063
K9 -0.00057 -0.00040 0.00073
K10 0.00030 -0.00037 -0.00051
K11 -0.00025 0.00094 -0.00011
K12 0.00025 -0.00075 0.00081
Zn1 -0.00367 -0.00470 0.00347
Zn2 0.00292 0.00200 -0.00015
Zn3 0.00000 -0.00001 0.00150
Sn1 -0.05195 -0.00880 -0.02313
Sn2 -0.00026 0.00102 -0.00335
Sn3 -0.02126 0.00666 0.02805
Sn4 0.00055 0.00128 -0.00130
Sn5 0.00033 0.00072 0.00142

F19 moved by 0.00445 0.01433 0.00000
F1 -0.00011 0.00062 0.00123
F2 -0.00014 0.00118 -0.00030
F3 0.00056 0.00042 0.00055
F4 0.00008 -0.00108 0.00089
F5 0.00037 0.00026 0.00015
F6 -0.00030 0.00148 -0.00057
F7 -0.00112 0.00206 -0.00107
F8 -0.00038 0.00001 0.00009
F9 -0.00173 -0.00294 0.01064
F10 0.00160 0.00325 -0.00129
F11 -0.00248 0.00190 -0.00357
F12 -0.00006 -0.00019 -0.00022
F13 -0.00215 -0.00511 -0.00382
F14 0.00275 -0.00324 -0.00634
F15 0.00048 0.00129 0.00215
F16 0.00021 -0.00039 0.00031
F17 -0.00177 0.00207 0.00313
F18 0.00063 0.00403 0.01032
F19 -0.01030 -0.02919 -0.01673
F20 0.00069 -0.00065 -0.00120
F21 0.00005 -0.00042 0.00036
F22 0.00528 -0.00292 -0.00303
F23 -0.00202 -0.00196 0.00248
F24 0.00082 -0.00127 0.00094
F25 0.00016 0.00048 -0.00055
F26 -0.01077 0.00540 0.00063
F27 -0.00001 0.00023 0.00005
F28 0.00134 0.00039 0.00089
F29 -0.00045 -0.00090 0.00088
F30 0.00013 -0.00589 0.00140
F31 0.00066 0.00078 0.00001
F32 -0.00226 0.00215 0.00288
F33 0.00107 0.00148 0.00020
F34 -0.00030 0.00113 -0.00076
F35 0.00066 0.00217 -0.00137
F36 -0.00096 -0.00089 0.00066
Mg1 -0.00012 -0.00356 -0.00058
Mg2 0.00016 0.00000 -0.00040
Mg3 0.00163 0.00409 -0.00312
Mg4 -0.00050 -0.00108 0.00102
K1 0.00021 0.00088 -0.00084
K2 -0.00107 -0.00092 -0.00177
K3 0.00212 0.00007 0.00206
K4 -0.00038 -0.00114 -0.00077
K5 -0.00133 0.00086 -0.00099
K6 0.00008 -0.00091 0.00168
K7 -0.00305 -0.00034 -0.00071
K8 -0.00380 0.00459 0.00248
K9 -0.00052 -0.00013 0.00023
K10 0.00043 -0.00036 -0.00045
K11 -0.00012 -0.00130 0.00073
K12 0.00042 -0.00151 0.00044
Zn1 -0.00199 -0.00304 0.00451
Zn2 -0.00018 0.00208 0.00356
Zn3 -0.00057 -0.00292 0.00019
Sn1 0.01784 0.02094 0.00347
Sn2 0.00290 -0.00209 -0.00659
Sn3 0.00720 0.00897 0.00378
Sn4 -0.00013 0.00119 -0.00472
Sn5 0.00053 -0.00012 -0.00295

F19 moved by -0.00445 -0.01433 0.00000
F1 0.00043 -0.00120 0.00060
F2 0.00015 -0.00162 0.00008
F3 0.00095 -0.00025 0.00141
F4 0.00005 0.00032 -0.00044
F5 0.00027 0.00043 -0.00007
F6 -0.00025 -0.00099 0.00005
F7 -0.00064 -0.00001 -0.00016
F8 -0.00024 -0.00083 -0.00050
F9 0.00098 -0.00058 -0.00721
F10 0.00056 -0.00118 0.00004
F11 0.00082 0.00281 0.00147
F12 0.00136 0.00293 -0.00068
F13 0.00403 0.00321 0.00630
F14 -0.00091 0.00408 0.00641
F15 -0.00032 0.00068 -0.00089
F16 -0.00104 0.00039 -0.00133
F17 0.00143 -0.00091 -0.00273
F18 -0.00178 -0.00760 -0.00730
F19 0.00980 0.02824 0.01362
F20 -0.00052 0.00192 0.00006
F21 0.00049 0.00034 0.00114
F22 -0.00474 0.00035 0.00274
F23 0.00017 -0.00072 -0.00224
F24 0.00025 -0.00183 -0.00111
F25 -0.00066 -0.00027 0.00091
F26 0.01225 -0.00759 -0.00283
F27 -0.00030 -0.00013 -0.00140
F28 -0.00106 -0.00038 -0.00129
F29 0.00118 -0.00115 -0.00077
F30 0.00058 0.00305 0.00185
F31 0.00064 -0.00141 -0.00019
F32 0.00151 -0.00337 -0.00188
F33 0.00062 -0.00026 -0.00025
F34 -0.00007 -0.00125 0.00038
F35 -0.00011 0.00017 -0.00063
F36 -0.00103 -0.00094 -0.00012
Mg1 -0.00030 0.00175 -0.00127
Mg2 -0.00023 -0.00048 0.00038
Mg3 -0.00247 -0.00098 -0.00168
Mg4 0.00015 0.00011 0.00063
K1 0.00039 0.00045 -0.00025
K2 -0.00032 0.00225 0.00099
K3 0.00220 0.00109 0.00005
K4 -0.00021 -0.00037 0.00222
K5 0.00085 -0.00161 -0.00038
K6 0.00008 0.00102 -0.00195
K7 0.00069 -0.00271 0.00218
K8 0.00513 -0.00298 -0.00211
K9 -0.00038 -0.00027 0.00044
K10 0.00017 -0.00015 -0.00036
K11 0.00013 0.00252 0.00013
K12 0.00010 0.00099 0.00106
Zn1 -0.00188 0.00051 -0.00097
Zn2 -0.00061 0.00233 -0.00345
Zn3 0.00051 0.00159 0.00136
Sn1 -0.01944 -0.01429 -0.00627
Sn2 -0.00135 0.00262 0.00157
Sn3 -0.00835 -0.00799 0.00132
Sn4 0.00085 -0.00124 0.00056
Sn5 -0.00060 0.00138 0.00302

F19 moved by 0.00255 0.00397 0.01424
F1 0.00002 0.00095 0.00193
F2 -0.00041 0.00111 -0.00233
F3 0.00070 -0.00043 0.00092
F4 0.00048 -0.00189 0.00299
F5 0.00013 -0.00026 0.00166
F6 -0.00023 0.00079 0.00022
F7 -0.00022 0.00127 -0.00315
F8 -0.00036 0.00001 0.00012
F9 -0.00149 -0.00338 0.01749
F10 0.00273 0.00669 -0.00292
F11 0.00130 -0.00150 -0.00098
F12 -0.00145 -0.00375 0.00084
F13 0.00113 -0.00686 0.02902
F14 -0.00350 -0.00459 -0.00915
F15 0.00087 0.00119 0.00626
F16 0.00175 -0.00221 0.00326
F17 -0.00443 0.00411 0.00889
F18 -0.00287 0.00865 0.01110
F19 -0.00279 -0.02519 -0.10469
F20 0.00079 -0.00216 -0.00104
F21 -0.00026 -0.00224 0.00247
F22 0.00201 -0.00581 -0.00392
F23 0.00126 0.00208 -0.00205
F24 0.00191 -0.00029 0.00222
F25 -0.00009 -0.00072 0.00031
F26 -0.00446 0.00209 -0.00876
F27 -0.00083 0.00135 0.00022
F28 0.00281 0.00229 0.00298
F29 -0.00240 0.00092 0.00465
F30 0.00113 -0.00713 0.00149
F31 0.00126 -0.00027 -0.00264
F32 -0.01716 0.01418 0.00948
F33 0.00119 0.00168 0.00118
F34 -0.00011 0.00015 -0.00142
F35 0.00025 0.00111 -0.00214
F36 -0.00074 -0.00016 0.00152
Mg1 -0.00104 -0.00353 0.00083
Mg2 0.00022 0.00105 -0.00227
Mg3 -0.00023 0.00729 -0.01016
Mg4 -0.00047 0.00058 -0.00196
K1 -0.00008 0.00161 -0.00254
K2 -0.00138 -0.00264 -0.00434
K3 0.00227 0.00136 0.00351
K4 -0.00111 -0.00321 -0.00349
K5 -0.00089 0.00158 -0.00373
K6 0.00029 0.00212 0.00339
K7 -0.00214 -0.00162 0.00358
K8 -0.00417 0.00249 0.00569
K9 -0.00053 0.00051 -0.00086
K10 0.00040 0.00061 -0.00197
K11 0.00023 -0.00123 0.00165
K12 0.00040 -0.00209 0.00209
Zn1 -0.00246 0.00158 0.00523
Zn2 0.00009 0.00548 0.00557
Zn3 -0.00084 -0.00339 0.00277
Sn1 0.02123 0.01406 0.01395
Sn2 0.00422 -0.00645 -0.01223
Sn3 0.00408 0.00091 0.05196
Sn4 0.00055 0.00515 -0.01240
Sn5 0.00344 -0.00399 -0.01004

F19 moved by -0.00255 -0.00397 -0.01424
F1 0.00029 -0.00151 -0.00014
F2 0.00043 -0.00154 0.00213
F3 0.00082 0.00059 0.00107
F4 -0.00035 0.00113 -0.00256
F5 0.00050 0.00096 -0.00159
F6 -0.00031 -0.00027 -0.00078
F7 -0.00153 0.00077 0.00192
F8 -0.00026 -0.00083 -0.00051
F9 0.00074 -0.00016 -0.01407
F10 -0.00055 -0.00457 0.00164
F11 -0.00296 0.00627 -0.00108
F12 0.00279 0.00657 -0.00174
F13 0.00066 0.00461 -0.02536
F14 0.00518 0.00550 0.00941
F15 -0.00071 0.00080 -0.00507
F16 -0.00262 0.00225 -0.00432
F17 0.00412 -0.00297 -0.00857
F18 0.00173 -0.01216 -0.00824
F19 -0.00146 0.02410 0.10231
F20 -0.00065 0.00349 -0.00004
F21 0.00080 0.00214 -0.00100
F22 -0.00132 0.00326 0.00355
F23 -0.00312 -0.00469 0.00241
F24 -0.00084 -0.00282 -0.00237
F25 -0.00041 0.00094 0.00001
F26 0.00560 -0.00412 0.00670
F27 0.00055 -0.00129 -0.00153
F28 -0.00253 -0.00227 -0.00341
F29 0.00314 -0.00298 -0.00453
F30 -0.00041 0.00429 0.00169
F31 0.00005 -0.00033 0.00250
F32 0.01672 -0.01569 -0.00856
F33 0.00051 -0.00044 -0.00124
F34 -0.00026 -0.00024 0.00103
F35 0.00031 0.00123 0.00015
F36 -0.00125 -0.00169 -0.00097
Mg1 0.00062 0.00169 -0.00265
Mg2 -0.00030 -0.00152 0.00224
Mg3 -0.00066 -0.00411 0.00537
Mg4 0.00013 -0.00158 0.00367
K1 0.00068 -0.00030 0.00145
K2 -0.00002 0.00394 0.00357
K3 0.00205 -0.00018 -0.00143
K4 0.00054 0.00172 0.00494
K5 0.00041 -0.00230 0.00239
K6 -0.00011 -0.00184 -0.00369
K7 -0.00033 -0.00145 -0.00224
K8 0.00540 -0.00077 -0.00530
K9 -0.00036 -0.00090 0.00152
K10 0.00021 -0.00113 0.00119
K11 -0.00021 0.00244 -0.00077
K12 0.00012 0.00157 -0.00063
Zn1 -0.00142 -0.00405 -0.00179
Zn2 -0.00088 -0.00112 -0.00542
Zn3 0.00077 0.00204 -0.00129
Sn1 -0.02051 -0.00656 -0.01474
Sn2 -0.00269 0.00697 0.00728
Sn3 -0.00344 -0.00081 -0.05073
Sn4 0.00015 -0.00536 0.00836
Sn5 -0.00356 0.00530 0.01015

F20 moved by 0.01500 0.00000 -0.00001
F1 -0.00001 0.00016 -0.00133
F2 -0.00034 -0.00036 -0.00068
F3 0.01497 -0.01150 0.00606
F4 0.00035 -0.00042 0.00040
F5 0.00068 0.00012 0.00165
F6 -0.00038 0.00041 -0.00101
F7 0.00033 -0.00008 -0.00249
F8 0.00045 -0.00057 0.00058
F9 -0.00031 -0.00210 0.00110
F10 0.00137 0.00123 -0.00116
F11 0.01737 0.01502 -0.00946
F12 0.00485 0.00326 -0.00132
F13 0.00102 -0.00111 0.00083
F14 0.00157 -0.00045 0.00115
F15 -0.00752 0.00089 0.00027
F16 -0.00369 0.00148 -0.00146
F17 0.00524 -0.00058 -0.01379
F18 -0.00041 -0.00189 -0.00043
F19 -0.00107 0.00037 -0.00038
F20 -0.07457 0.03154 0.04216
F21 0.00006 -0.00008 0.00064
F22 0.00044 -0.00122 -0.00047
F23 -0.00116 -0.00217 0.00039
F24 0.00231 -0.00174 0.00062
F25 -0.00031 0.00013 -0.00014
F26 0.00076 -0.00139 -0.00094
F27 0.00083 -0.00175 0.00143
F28 -0.00012 -0.00042 -0.00121
F29 0.00191 -0.00270 -0.00076
F30 0.00048 -0.00151 0.00125
F31 0.00086 -0.00110 -0.00061
F32 -0.00163 -0.00125 0.00254
F33 0.00115 0.00135 0.00010
F34 -0.00016 -0.00041 -0.00084
F35 -0.00895 -0.00746 -0.00225
F36 -0.00220 -0.00444 0.00160
Mg1 -0.00086 -0.00069 0.00133
Mg2 -0.00429 0.00074 -0.00416
Mg3 -0.00064 0.00208 -0.00184
Mg4 0.00080 -0.00125 0.00079
K1 0.00102 -0.00095 -0.00199
K2 -0.00013 0.00074 0.00075
K3 0.00163 0.00040 0.00082
K4 -0.00019 -0.00003 0.00025
K5 -0.00016 0.00013 -0.00038
K6 0.00019 0.00032 0.00014
K7 -0.00206 -0.00263 0.00002
K8 0.00003 0.00034 0.00233
K9 0.00201 0.00123 -0.00161
K10 -0.00009 -0.00111 0.00033
K11 0.00030 0.00079 0.00185
K12 -0.00011 0.00172 0.00088
Zn1 0.02371 -0.01184 -0.02210
Zn2 -0.00068 0.00265 0.00071
Zn3 0.00132 0.00203 -0.00020
Sn1 -0.00072 0.00332 -0.00041
Sn2 -0.00182 0.00198 0.00158
Sn3 0.00296 -0.00010 -0.00069
Sn4 0.02501 -0.01452 0.00193
Sn5 -0.00141 0.00540 -0.00209

F20 moved by -0.01500 0.00000 0.00001
F1 0.00033 -0.00073 0.00313
F2 0.00035 -0.00006 0.00046
F3 -0.01371 0.01195 -0.00413
F4 -0.00023 -0.00034 0.00004
F5 -0.00002 0.00059 -0.00160
F6 -0.00016 0.00011 0.00047
F7 -0.00201 0.00212 0.00121
F8 -0.00110 -0.00024 -0.00097
F9 -0.00044 -0.00145 0.00235
F10 0.00079 0.00089 -0.00010
F11 -0.01930 -0.01048 0.00761
F12 -0.00344 -0.00052 0.00033
F13 0.00087 -0.00087 0.00178
F14 0.00015 0.00130 -0.00103
F15 0.00761 0.00109 0.00095
F16 0.00279 -0.00144 0.00052
F17 -0.00553 0.00175 0.01410
F18 -0.00079 -0.00188 0.00311
F19 0.00102 -0.00155 -0.00174
F20 0.07613 -0.03069 -0.04489
F21 0.00048 -0.00002 0.00085
F22 0.00016 -0.00137 0.00015
F23 -0.00071 -0.00045 -0.00003
F24 -0.00124 -0.00139 -0.00078
F25 -0.00019 0.00008 0.00047
F26 0.00050 -0.00075 -0.00124
F27 -0.00112 0.00181 -0.00274
F28 0.00040 0.00044 0.00081
F29 -0.00117 0.00062 0.00087
F30 0.00023 -0.00132 0.00197
F31 0.00046 0.00047 0.00045
F32 0.00101 -0.00007 -0.00155
F33 0.00055 -0.00012 -0.00016
F34 -0.00021 0.00031 0.00045
F35 0.00951 0.00965 0.00017
F36 0.00020 0.00260 -0.00106
Mg1 0.00044 -0.00116 -0.00316
Mg2 0.00423 -0.00125 0.00416
Mg3 -0.00020 0.00108 -0.00295
Mg4 -0.00118 0.00027 0.00088
K1 -0.00076 0.00213 0.00069
K2 -0.00126 0.00057 -0.00153
K3 0.00297 0.00083 0.00142
K4 -0.00039 -0.00147 0.00120
K5 -0.00032 -0.00086 -0.00096
K6 0.00001 0.00003 -0.00048
K7 -0.00029 -0.00038 0.00142
K8 0.00130 0.00133 -0.00196
K9 -0.00292 -0.00164 0.00228
K10 0.00070 0.00059 -0.00112
K11 -0.00029 0.00043 -0.00097
K12 0.00063 -0.00224 0.00059
Zn1 -0.02913 0.01064 0.02793
Zn2 -0.00012 0.00175 -0.00059
Zn3 -0.00136 -0.00334 0.00170
Sn1 -0.00126 0.00335 -0.00282
Sn2 0.00333 -0.00145 -0.00653
Sn3 -0.00400 0.00110 0.00538
Sn4 -0.02357 0.01369 -0.00672
Sn5 0.00130 -0.00406 0.00217

F20 moved by 0.00445 0.01433 0.00000
F1 0.00044 -0.00091 0.00255
F2 0.00094 0.00069 0.00109
F3 -0.00622 0.00200 -0.00095
F4 0.00040 0.00018 -0.00069
F5 -0.00013 -0.00048 -0.00116
F6 -0.00021 0.00006 0.00029
F7 -0.00175 0.00047 0.00080
F8 0.00080 0.00160 -0.00053
F9 -0.00035 -0.00118 0.00158
F10 0.00117 0.00039 0.00065
F11 0.00328 -0.00031 -0.00502
F12 0.00303 -0.00482 -0.00304
F13 0.00099 -0.00060 0.00106
F14 0.00001 -0.00158 -0.00097
F15 -0.00081 0.00114 0.00067
F16 -0.00012 -0.00365 -0.00069
F17 -0.00278 0.00187 0.00893
F18 -0.00078 -0.00231 0.00246
F19 0.00017 -0.00173 -0.00338
F20 0.00732 -0.05065 -0.01471
F21 0.00035 0.00000 -0.00020
F22 0.00027 -0.00087 -0.00039
F23 0.00115 0.00331 -0.00020
F24 0.00068 0.00037 0.00022
F25 -0.00032 0.00023 0.00022
F26 -0.00095 0.00082 -0.00364
F27 -0.00131 0.00338 -0.00218
F28 0.00043 0.00033 0.00026
F29 -0.00083 0.00177 0.00007
F30 0.00040 -0.00112 0.00126
F31 0.00015 0.00176 0.00096
F32 -0.00298 0.00254 0.00158
F33 0.00052 -0.00016 0.00064
F34 -0.00012 0.00057 0.00024
F35 0.00333 0.01944 0.01115
F36 -0.00039 0.00217 -0.00056
Mg1 -0.00045 -0.00092 -0.00310
Mg2 0.00013 -0.00114 0.00281
Mg3 -0.00061 0.00029 -0.00137
Mg4 -0.00011 0.00090 0.00117
K1 0.00324 0.00467 0.00076
K2 -0.00093 0.00081 -0.00142
K3 0.00038 0.00361 -0.00005
K4 -0.00055 -0.00262 0.00070
K5 -0.00018 -0.00106 -0.00038
K6 -0.00010 -0.00054 0.00002
K7 -0.00125 -0.00233 0.00159
K8 0.00053 0.00160 0.00001
K9 0.00017 0.00528 -0.00117
K10 0.00028 0.00065 -0.00040
K11 0.00012 0.00058 -0.00155
K12 0.00089 -0.00257 0.00047
Zn1 -0.00168 0.00761 0.00559
Zn2 0.00034 0.00074 0.00018
Zn3 -0.00282 -0.00809 0.00027
Sn1 -0.00061 0.00373 -0.00088
Sn2 0.00206 -0.00072 -0.00535
Sn3 0.00142 0.00036 0.00595
Sn4 -0.00716 0.01984 -0.00199
Sn5 0.00112 -0.00539 0.00001

F20 moved by -0.00445 -0.01433 0.00000
F1 -0.00011 0.00034 -0.00073
F2 -0.00091 -0.00113 -0.00129
F3 0.00776 -0.00191 0.00296
F4 -0.00026 -0.00094 0.00112
F5 0.00077 0.00117 0.00123
F6 -0.00034 0.00044 -0.00082
F7 0.00000 0.00157 -0.00203
F8 -0.00141 -0.00242 0.00014
F9 -0.00040 -0.00236 0.00186
F10 0.00100 0.00172 -0.00192
F11 -0.00488 0.00518 0.00298
F12 -0.00166 0.00761 0.00211
F13 0.00091 -0.00137 0.00154
F14 0.00173 0.00249 0.00108
F15 0.00106 0.00081 0.00054
F16 -0.00074 0.00367 -0.00027
F17 0.00243 -0.00072 -0.00853
F18 -0.00042 -0.00146 0.00024
F19 -0.00023 0.00059 0.00128
F20 -0.00740 0.05143 0.01398
F21 0.00019 -0.00009 0.00167
F22 0.00033 -0.00170 0.00007
F23 -0.00306 -0.00599 0.00056
F24 0.00038 -0.00347 -0.00039
F25 -0.00017 -0.00002 0.00012
F26 0.00224 -0.00298 0.00151
F27 0.00101 -0.00328 0.00084
F28 -0.00015 -0.00031 -0.00066
F29 0.00155 -0.00379 0.00004
F30 0.00031 -0.00171 0.00196
F31 0.00115 -0.00237 -0.00111
F32 0.00244 -0.00388 -0.00065
F33 0.00118 0.00139 -0.00069
F34 -0.00026 -0.00068 -0.00062
F35 -0.00285 -0.01682 -0.01279
F36 -0.00160 -0.00400 0.00111
Mg1 0.00003 -0.00091 0.00125
Mg2 -0.00023 0.00069 -0.00285
Mg3 -0.00024 0.00285 -0.00340
Mg4 -0.00025 -0.00187 0.00050
K1 -0.00280 -0.00341 -0.00197
K2 -0.00047 0.00049 0.00064
K3 0.00400 -0.00240 0.00219
K4 -0.00004 0.00111 0.00076
K5 -0.00030 0.00032 -0.00097
K6 0.00030 0.00089 -0.00037
K7 -0.00110 -0.00071 -0.00014
K8 0.00079 0.00007 0.00038
K9 -0.00105 -0.00512 0.00146
K10 0.00033 -0.00116 -0.00039
K11 -0.00010 0.00064 0.00242
K12 -0.00037 0.00207 0.00101
Zn1 -0.00211 -0.01032 -0.00229
Zn2 -0.00114 0.00366 -0.00009
Zn3 0.00275 0.00674 0.00123
Sn1 -0.00137 0.00292 -0.00236
Sn2 -0.00053 0.00124 0.00037
Sn3 -0.00256 0.00055 -0.00123
Sn4 0.00807 -0.01996 -0.00241
Sn5 -0.00121 0.00664 0.00011

F20 moved by 0.00255 0.00397 0.01424
F1 0.00064 -0.00085 0.00391
F2 0.00124 0.00084 0.00164
F3 -0.00436 0.00277 -0.00750
F4 -0.00008 -0.00079 -0.00002
F5 0.00116 -0.00112 -0.00005
F6 -0.00043 0.00042 0.00237
F7 -0.00232 0.00187 0.00145
F8 0.00070 0.00035 -0.00300
F9 -0.00040 -0.00143 0.00317
F10 0.00112 0.00085 0.00185
F11 -0.01376 -0.00908 -0.00145
F12 -0.00026 -0.00223 -0.00226
F13 0.00046 -0.00114 0.00236
F14 0.00059 -0.00328 -0.00088
F15 0.00059 0.00254 0.00049
F16 -0.00340 0.00031 0.01446
F17 -0.00377 0.00237 0.01052
F18 -0.00115 -0.00193 0.00427
F19 0.00103 -0.00179 -0.00208
F20 0.03751 -0.03830 -0.06820
F21 0.00016 -0.00106 0.00172
F22 0.00026 -0.00134 0.00050
F23 -0.00065 -0.00013 -0.00017
F24 -0.00023 0.00059 -0.00101
F25 0.00013 -0.00013 0.00176
F26 0.00029 -0.00075 -0.00126
F27 -0.00174 0.00275 -0.00440
F28 0.00081 0.00066 0.00120
F29 -0.00085 -0.00007 0.00068
F30 0.00012 -0.00162 0.00262
F31 -0.00016 0.00196 0.00155
F32 0.00136 -0.00019 -0.00212
F33 0.00134 0.00084 0.00181
F34 -0.00021 0.00057 0.00112
F35 0.00868 0.02939 0.00787
F36 0.00017 0.00140 -0.00126
Mg1 0.00006 -0.00188 -0.00555
Mg2 0.00042 0.00093 0.00454
Mg3 0.00008 0.00185 -0.00365
Mg4 -0.00228 0.00173 -0.00390
K1 0.00288 0.00279 0.00427
K2 -0.00095 -0.00021 -0.00281
K3 0.00064 0.00151 0.00299
K4 -0.00036 -0.00201 0.00172
K5 -0.00041 -0.00040 -0.00147
K6 -0.00001 -0.00012 -0.00117
K7 -0.00075 -0.00096 0.00213
K8 0.00093 0.00178 -0.00225
K9 -0.00045 -0.00086 0.00586
K10 0.00088 0.00076 -0.00212
K11 -0.00006 -0.00003 -0.00310
K12 0.00093 -0.00248 0.00142
Zn1 -0.01936 0.01208 0.03618
Zn2 -0.00002 0.00150 -0.00190
Zn3 -0.00331 -0.00822 0.00294
Sn1 -0.00077 0.00415 -0.00500
Sn2 0.00241 -0.00236 -0.00814
Sn3 -0.00210 0.00439 0.00683
Sn4 -0.00371 0.00722 -0.00230
Sn5 0.00068 -0.00437 0.00310

F20 moved by -0.00255 -0.00397 -0.01424
F1 -0.00031 0.00028 -0.00209
F2 -0.00121 -0.00127 -0.00185
F3 0.00597 -0.00267 0.00946
F4 0.00021 0.00002 0.00047
F5 -0.00053 0.00184 0.00014
F6 -0.00011 0.00009 -0.00293
F7 0.00058 0.00017 -0.00273
F8 -0.00130 -0.00118 0.00258
F9 -0.00036 -0.00212 0.00029
F10 0.00106 0.00126 -0.00311
F11 0.01210 0.01377 -0.00074
F12 0.00156 0.00501 0.00139
F13 0.00143 -0.00083 0.00025
F14 0.00115 0.00410 0.00101
F15 -0.00033 -0.00062 0.00072
F16 0.00264 -0.00026 -0.01618
F17 0.00339 -0.00120 -0.01005
F18 -0.00006 -0.00184 -0.00156
F19 -0.00108 0.00061 -0.00006
F20 -0.03588 0.03871 0.06650
F21 0.00038 0.00099 -0.00023
F22 0.00034 -0.00123 -0.00082
F23 -0.00122 -0.00249 0.00052
F24 0.00129 -0.00370 0.00084
F25 -0.00063 0.00034 -0.00143
F26 0.00096 -0.00138 -0.00093
F27 0.00144 -0.00266 0.00305
F28 -0.00053 -0.00064 -0.00160
F29 0.00158 -0.00199 -0.00056
F30 0.00059 -0.00121 0.00060
F31 0.00146 -0.00256 -0.00171
F32 -0.00196 -0.00112 0.00308
F33 0.00034 0.00037 -0.00187
F34 -0.00017 -0.00067 -0.00150
F35 -0.00803 -0.02646 -0.00972
F36 -0.00216 -0.00325 0.00181
Mg1 -0.00048 0.00004 0.00370
Mg2 -0.00050 -0.00139 -0.00460
Mg3 -0.00093 0.00129 -0.00116
Mg4 0.00197 -0.00275 0.00561
K1 -0.00256 -0.00161 -0.00554
K2 -0.00045 0.00153 0.00204
K3 0.00382 -0.00031 -0.00077
K4 -0.00022 0.00052 -0.00027
K5 -0.00007 -0.00034 0.00011
K6 0.00020 0.00047 0.00084
K7 -0.00161 -0.00206 -0.00068
K8 0.00040 -0.00011 0.00263
K9 -0.00043 0.00052 -0.00521
K10 -0.00028 -0.00128 0.00132
K11 0.00008 0.00125 0.00395
K12 -0.00040 0.00196 0.00008
Zn1 0.01327 -0.01353 -0.03082
Zn2 -0.00077 0.00289 0.00201
Zn3 0.00321 0.00683 -0.00139
Sn1 -0.00121 0.00254 0.00174
Sn2 -0.00087 0.00289 0.00315
Sn3 0.00105 -0.00332 -0.00211
Sn4 0.00497 -0.00792 -0.00245
Sn5 -0.00077 0.00567 -0.00299

F21 moved by 0.01500 0.00000 -0.00001
F1 0.00021 -0.00052 0.00077
F2 -0.00012 -0.00020 0.00008
F3 0.00091 0.00001 0.00020
F4 0.01323 0.00340 0.00935
F5 0.01345 0.00402 -0.00920
F6 -0.00399 0.00053 0.00023
F7 -0.00079 0.00102 -0.00072
F8 -0.00041 -0.00046 0.00065
F9 0.00107 0.00032 0.00120
F10 0.00115 0.00146 -0.00062
F11 -0.00080 0.00247 -0.00118
F12 0.00160 0.00065 0.00013
F13 -0.00133 0.00131 -0.00024
F14 0.00095 0.00042 -0.00027
F15 -0.00002 0.00130 0.00053
F16 -0.00376 0.00101 -0.00167
F17 -0.00035 0.00021 0.00051
F18 -0.00110 -0.00115 0.00158
F19 -0.00030 -0.00073 -0.00152
F20 -0.00013 0.00079 -0.00068
F21 -0.09955 -0.07659 -0.00128
F22 0.00125 -0.00186 0.00062
F23 -0.00104 -0.00136 0.00031
F24 0.00040 -0.00140 -0.00009
F25 0.01267 0.00352 0.01038
F26 0.00056 -0.00102 -0.00175
F27 -0.00027 0.00000 -0.00047
F28 0.00004 -0.00060 -0.00004
F29 -0.00355 0.00033 0.00129
F30 0.01302 0.00267 -0.00848
F31 0.00059 -0.00028 0.00072
F32 -0.00022 -0.00071 0.00048
F33 0.00267 0.00334 0.00011
F34 0.00075 -0.00040 -0.00067
F35 0.00019 0.00115 -0.00093
F36 0.00008 -0.00152 -0.00003
Mg1 0.00022 -0.00077 -0.00081
Mg2 -0.00542 0.00261 -0.00043
Mg3 0.03095 0.02638 -0.00044
Mg4 0.02947 0.02282 0.00114
K1 0.00008 -0.00016 0.00000
K2 -0.00056 0.00016 -0.00043
K3 0.00212 0.00055 0.00104
K4 -0.00041 -0.00154 0.00015
K5 -0.00124 0.00192 -0.00092
K6 0.00327 0.00083 -0.00038
K7 -0.00119 -0.00145 0.00064
K8 0.00072 0.00089 0.00016
K9 0.00294 0.00055 0.00052
K10 -0.00170 0.00227 -0.00030
K11 -0.00017 -0.00023 -0.00013
K12 0.00014 -0.00014 0.00076
Zn1 -0.00185 -0.00143 0.00207
Zn2 -0.00586 0.00496 -0.00015
Zn3 0.00035 -0.00070 0.00018
Sn1 -0.00078 0.00079 0.00032
Sn2 0.00049 -0.00033 -0.00273
Sn3 -0.00047 0.00048 0.00279
Sn4 0.00124 -0.00026 -0.00193
Sn5 0.00061 0.00068 -0.00018

F21 moved by -0.01500 0.00000 0.00001
F1 0.00010 -0.00006 0.00104
F2 0.00014 -0.00023 -0.00028
F3 0.00061 0.00016 0.00178
F4 -0.01286 -0.00403 -0.00869
F5 -0.01304 -0.00345 0.00949
F6 0.00343 0.00011 -0.00068
F7 -0.00095 0.00103 -0.00051
F8 -0.00022 -0.00036 -0.00104
F9 -0.00184 -0.00384 0.00224
F10 0.00102 0.00067 -0.00064
F11 -0.00083 0.00226 -0.00090
F12 -0.00030 0.00210 -0.00102
F13 0.00317 -0.00339 0.00292
F14 0.00078 0.00045 0.00039
F15 0.00019 0.00069 0.00070
F16 0.00290 -0.00088 0.00054
F17 0.00001 0.00094 -0.00013
F18 -0.00011 -0.00262 0.00113
F19 0.00024 -0.00045 -0.00059
F20 0.00029 0.00050 -0.00044
F21 0.09994 0.07636 0.00271
F22 -0.00063 -0.00070 -0.00096
F23 -0.00084 -0.00128 0.00005
F24 0.00066 -0.00171 -0.00007
F25 -0.01337 -0.00343 -0.01027
F26 0.00069 -0.00111 -0.00043
F27 -0.00003 0.00008 -0.00087
F28 0.00025 0.00063 -0.00037
F29 0.00428 -0.00253 -0.00128
F30 -0.01209 -0.00538 0.01148
F31 0.00074 -0.00034 -0.00090
F32 -0.00036 -0.00061 0.00048
F33 -0.00096 -0.00214 -0.00017
F34 -0.00115 0.00028 0.00027
F35 0.00037 0.00119 -0.00107
F36 -0.00205 -0.00030 0.00058
Mg1 -0.00060 -0.00107 -0.00105
Mg2 0.00535 -0.00308 0.00034
Mg3 -0.03047 -0.02088 -0.00423
Mg4 -0.03095 -0.02606 0.00051
K1 0.00051 0.00149 -0.00109
K2 -0.00084 0.00113 -0.00035
K3 0.00220 0.00061 0.00106
K4 -0.00017 0.00004 0.00130
K5 0.00048 -0.00251 -0.00044
K6 -0.00308 -0.00048 0.00001
K7 -0.00116 -0.00156 0.00081
K8 0.00061 0.00078 0.00023
K9 -0.00384 -0.00095 0.00016
K10 0.00257 -0.00290 -0.00051
K11 0.00018 0.00146 0.00100
K12 0.00038 -0.00038 0.00072
Zn1 -0.00205 -0.00108 0.00142
Zn2 0.00506 -0.00057 0.00032
Zn3 -0.00042 -0.00064 0.00133
Sn1 -0.00114 0.00587 -0.00356
Sn2 0.00103 0.00088 -0.00224
Sn3 -0.00060 0.00054 0.00190
Sn4 -0.00048 0.00014 -0.00218
Sn5 -0.00075 0.00061 0.00031

F21 moved by 0.00445 0.01433 0.00000
F1 -0.00105 0.00171 0.00031
F2 0.00017 -0.00053 0.00138
F3 0.00082 -0.00038 0.00036
F4 0.00923 -0.00210 0.00656
F5 0.00994 -0.00122 -0.00681
F6 -0.00308 0.01379 0.01110
F7 -0.00099 0.00141 -0.00032
F8 -0.00037 -0.00098 0.00069
F9 0.00161 0.00179 0.00086
F10 0.00132 0.00345 0.00014
F11 -0.00074 0.00283 -0.00151
F12 0.00088 0.00101 -0.00133
F13 0.00549 0.01301 -0.00960
F14 0.00102 0.00059 -0.00108
F15 0.00029 0.00324 0.00011
F16 -0.00421 0.01313 -0.01303
F17 -0.00166 0.00265 0.00029
F18 -0.00127 0.00045 0.00163
F19 -0.00026 -0.00096 -0.00329
F20 -0.00001 0.00075 -0.00163
F21 -0.10240 -0.16582 -0.00514
F22 0.00032 -0.00264 -0.00082
F23 -0.00092 -0.00141 0.00051
F24 0.00099 -0.00035 0.00034
F25 0.00963 -0.00171 0.00799
F26 0.00046 -0.00144 -0.00173
F27 -0.00008 -0.00047 0.00084
F28 0.00078 0.00190 0.00017
F29 -0.00310 0.01501 0.01365
F30 0.00953 -0.00274 -0.00571
F31 0.00057 -0.00081 0.00083
F32 -0.00069 -0.00037 0.00175
F33 0.00429 0.00604 0.00003
F34 -0.00060 -0.00127 0.00075
F35 0.00016 0.00085 -0.00073
F36 -0.00064 -0.00164 0.00088
Mg1 0.00234 -0.00308 -0.00467
Mg2 -0.00307 0.00419 -0.00018
Mg3 0.03384 0.05432 -0.00025
Mg4 0.03048 0.04990 0.00178
K1 -0.00034 -0.00066 0.00070
K2 -0.00066 -0.00260 -0.00035
K3 0.00216 0.00039 0.00122
K4 -0.00091 -0.00189 -0.00052
K5 0.00071 0.00282 -0.00051
K6 0.00148 0.00459 -0.00024
K7 -0.00121 -0.00156 0.00086
K8 0.00098 -0.00025 0.00085
K9 0.00114 0.00448 0.00052
K10 0.00148 0.00288 -0.00029
K11 -0.00082 -0.00058 -0.00094
K12 0.00030 0.00023 0.00017
Zn1 -0.00205 -0.00151 0.00225
Zn2 -0.00350 0.00709 -0.00029
Zn3 -0.00021 0.00018 -0.00081
Sn1 -0.00461 -0.00126 0.00407
Sn2 0.00074 -0.00629 -0.00310
Sn3 -0.00045 0.00021 0.00374
Sn4 0.00359 -0.00507 0.00284
Sn5 0.00318 -0.00328 -0.00503

F21 moved by -0.00445 -0.01433 0.00000
F1 0.00138 -0.00227 0.00150
F2 -0.00015 0.00011 -0.00160
F3 0.00069 0.00056 0.00160
F4 -0.00908 0.00127 -0.00611
F5 -0.00933 0.00198 0.00690
F6 0.00260 -0.01354 -0.01189
F7 -0.00075 0.00065 -0.00091
F8 -0.00025 0.00016 -0.00110
F9 -0.00233 -0.00531 0.00258
F10 0.00084 -0.00133 -0.00142
F11 -0.00090 0.00190 -0.00057
F12 0.00045 0.00179 0.00042
F13 -0.00354 -0.01470 0.01197
F14 0.00071 0.00028 0.00120
F15 -0.00012 -0.00126 0.00113
F16 0.00342 -0.01334 0.01222
F17 0.00133 -0.00149 0.00008
F18 0.00008 -0.00421 0.00106
F19 0.00021 -0.00022 0.00116
F20 0.00017 0.00056 0.00052
F21 0.10293 0.16609 0.00646
F22 0.00029 0.00005 0.00050
F23 -0.00096 -0.00123 -0.00014
F24 0.00008 -0.00275 -0.00050
F25 -0.01016 0.00198 -0.00768
F26 0.00080 -0.00072 -0.00043
F27 -0.00021 0.00054 -0.00216
F28 -0.00050 -0.00188 -0.00057
F29 0.00380 -0.01679 -0.01327
F30 -0.00879 -0.00016 0.00891
F31 0.00074 0.00019 -0.00098
F32 0.00011 -0.00095 -0.00078
F33 -0.00263 -0.00484 -0.00009
F34 0.00022 0.00118 -0.00113
F35 0.00040 0.00150 -0.00128
F36 -0.00136 -0.00022 -0.00034
Mg1 -0.00278 0.00123 0.00285
Mg2 0.00300 -0.00466 0.00018
Mg3 -0.03030 -0.04586 -0.00426
Mg4 -0.03526 -0.05662 -0.00019
K1 0.00095 0.00197 -0.00179
K2 -0.00074 0.00392 -0.00043
K3 0.00217 0.00077 0.00089
K4 0.00032 0.00040 0.00197
K5 -0.00124 -0.00349 -0.00085
K6 -0.00129 -0.00424 -0.00014
K7 -0.00115 -0.00145 0.00058
K8 0.00035 0.00192 -0.00046
K9 -0.00203 -0.00488 0.00017
K10 -0.00084 -0.00346 -0.00051
K11 0.00084 0.00179 0.00182
K12 0.00022 -0.00075 0.00131
Zn1 -0.00184 -0.00101 0.00125
Zn2 0.00270 -0.00269 0.00038
Zn3 0.00014 -0.00153 0.00233
Sn1 0.00258 0.00794 -0.00728
Sn2 0.00080 0.00681 -0.00187
Sn3 -0.00062 0.00082 0.00094
Sn4 -0.00290 0.00496 -0.00700
Sn5 -0.00325 0.00457 0.00509

F21 moved by 0.00255 0.00397 0.01424
F1 -0.00088 0.00105 -0.00020
F2 0.00031 0.00034 0.00220
F3 0.00060 -0.00042 0.00234
F4 0.01113 0.00235 0.00369
F5 -0.00316 -0.00255 -0.00179
F6 -0.00201 0.01354 0.00514
F7 -0.00129 0.00157 0.00057
F8 -0.00010 0.00009 0.00202
F9 0.00022 -0.00049 -0.00069
F10 0.00100 0.00218 0.00016
F11 -0.00095 0.00210 -0.00039
F12 0.00093 -0.00048 0.00003
F13 -0.00066 -0.00564 0.00042
F14 0.00100 0.00031 0.00075
F15 -0.00019 0.00088 0.00033
F16 -0.00067 -0.00503 -0.00093
F17 0.00018 0.00057 -0.00087
F18 -0.00011 -0.00222 0.00049
F19 -0.00049 -0.00097 0.00017
F20 -0.00006 -0.00022 0.00037
F21 -0.03891 -0.05798 -0.04722
F22 0.00102 -0.00283 0.00058
F23 -0.00105 -0.00137 0.00191
F24 0.00093 -0.00089 0.00050
F25 0.01152 0.00268 0.00513
F26 0.00081 -0.00220 0.00077
F27 -0.00006 0.00074 0.00125
F28 0.00007 0.00012 -0.00086
F29 -0.00178 0.01460 0.00771
F30 -0.00300 -0.00456 0.00032
F31 0.00053 0.00024 0.00224
F32 -0.00098 -0.00018 0.00230
F33 0.00216 0.00259 -0.00161
F34 -0.00056 0.00062 0.00089
F35 0.00040 0.00141 0.00060
F36 -0.00077 0.00039 0.00105
Mg1 0.00188 -0.00370 -0.00381
Mg2 -0.00141 0.00113 -0.00259
Mg3 0.01281 0.01886 0.01290
Mg4 0.01158 0.01678 0.01585
K1 0.00040 0.00119 -0.00039
K2 -0.00068 -0.00048 0.00096
K3 0.00204 0.00069 -0.00018
K4 -0.00080 -0.00209 -0.00007
K5 -0.00027 0.00093 0.00343
K6 0.00088 0.00160 -0.00218
K7 -0.00130 -0.00124 -0.00064
K8 0.00071 0.00114 -0.00013
K9 0.00022 0.00109 0.00042
K10 0.00065 0.00078 0.00395
K11 -0.00071 -0.00084 -0.00068
K12 0.00043 -0.00058 -0.00103
Zn1 -0.00148 -0.00099 -0.00051
Zn2 -0.00208 0.00398 -0.00318
Zn3 -0.00042 -0.00166 -0.00352
Sn1 -0.00031 0.00496 -0.00107
Sn2 0.00054 -0.00125 0.00006
Sn3 -0.00016 0.00110 -0.00069
Sn4 -0.00002 0.00190 -0.00212
Sn5 0.00236 -0.00361 -0.00383

F21 moved by -0.00255 -0.00397 -0.01424
F1 0.00121 -0.00162 0.00202
F2 -0.00029 -0.00078 -0.00242
F3 0.00090 0.00059 -0.00037
F4 -0.01079 -0.00307 -0.00322
F5 0.00386 0.00325 0.00178
F6 0.00150 -0.01329 -0.00574
F7 -0.00046 0.00048 -0.00179
F8 -0.00052 -0.00091 -0.00242
F9 -0.00097 -0.00307 0.00413
F10 0.00116 -0.00007 -0.00143
F11 -0.00069 0.00264 -0.00170
F12 0.00039 0.00326 -0.00095
F13 0.00254 0.00360 0.00227
F14 0.00074 0.00056 -0.00062
F15 0.00035 0.00111 0.00089
F16 -0.00020 0.00510 -0.00019
F17 -0.00051 0.00059 0.00124
F18 -0.00109 -0.00156 0.00221
F19 0.00045 -0.00019 -0.00227
F20 0.00022 0.00150 -0.00149
F21 0.03936 0.05778 0.04837
F22 -0.00043 0.00026 -0.00089
F23 -0.00083 -0.00126 -0.00157
F24 0.00014 -0.00221 -0.00066
F25 -0.01225 -0.00252 -0.00484
F26 0.00045 0.00006 -0.00294
F27 -0.00024 -0.00065 -0.00258
F28 0.00021 -0.00010 0.00046
F29 0.00249 -0.01634 -0.00750
F30 0.00366 0.00172 0.00298
F31 0.00077 -0.00086 -0.00240
F32 0.00039 -0.00115 -0.00134
F33 -0.00045 -0.00135 0.00156
F34 0.00019 -0.00072 -0.00127
F35 0.00016 0.00092 -0.00258
F36 -0.00122 -0.00223 -0.00052
Mg1 -0.00231 0.00188 0.00197
Mg2 0.00132 -0.00158 0.00260
Mg3 -0.01327 -0.01522 -0.01794
Mg4 -0.01222 -0.01817 -0.01391
K1 0.00020 0.00012 -0.00068
K2 -0.00071 0.00179 -0.00175
K3 0.00228 0.00049 0.00228
K4 0.00021 0.00059 0.00153
K5 -0.00022 -0.00165 -0.00478
K6 -0.00070 -0.00126 0.00141
K7 -0.00105 -0.00178 0.00208
K8 0.00062 0.00053 0.00050
K9 -0.00113 -0.00147 0.00055
K10 -0.00003 -0.00132 -0.00476
K11 0.00073 0.00207 0.00155
K12 0.00009 0.00006 0.00251
Zn1 -0.00241 -0.00151 0.00400
Zn2 0.00131 0.00039 0.00326
Zn3 0.00036 0.00032 0.00503
Sn1 -0.00166 0.00174 -0.00221
Sn2 0.00098 0.00178 -0.00503
Sn3 -0.00092 -0.00009 0.00538
Sn4 0.00076 -0.00202 -0.00197
Sn5 -0.00244 0.00487 0.00393

F22 moved by 0.01500 0.00000 -0.00001
F1 0.00043 -0.00004 0.00092
F2 -0.00009 -0.00076 -0.00061
F3 0.00072 0.00024 0.00088
F4 0.00002 -0.00035 -0.00052
F5 0.00016 0.00026 -0.00008
F6 -0.00027 -0.00035 0.00014
F7 -0.00075 0.00166 -0.00066
F8 -0.00026 -0.00047 -0.00034
F9 -0.00019 -0.00168 0.00032
F10 -0.00002 0.00057 -0.00037
F11 -0.00054 0.00292 -0.00177
F12 0.00066 0.00142 -0.00056
F13 0.00968 0.00201 0.00260
F14 0.00097 -0.00001 0.00122
F15 0.00009 0.00097 0.00060
F16 -0.00039 -0.00005 -0.00049
F17 -0.00009 0.00063 0.00017
F18 0.00361 -0.00509 0.00034
F19 0.00827 0.00213 -0.00156
F20 0.00022 0.00057 -0.00060
F21 0.00120 -0.00032 0.00142
F22 -0.07500 -0.05917 0.00042
F23 -0.00003 -0.00156 -0.00054
F24 0.00055 -0.00166 -0.00064
F25 -0.00668 0.00168 -0.00312
F26 0.01403 -0.00362 0.00901
F27 -0.00016 -0.00014 -0.00048
F28 0.00030 0.00105 0.00086
F29 0.00051 -0.00093 0.00030
F30 0.01257 -0.00259 -0.00828
F31 -0.00549 0.00173 0.00374
F32 -0.00054 -0.00098 0.00110
F33 0.00085 0.00087 -0.00013
F34 0.00010 -0.00015 -0.00011
F35 0.00036 0.00146 -0.00093
F36 -0.00107 -0.00095 0.00036
Mg1 -0.00073 -0.00105 -0.00107
Mg2 0.00015 -0.00027 0.00023
Mg3 -0.00381 0.00284 -0.00155
Mg4 0.00058 -0.00005 0.00070
K1 0.00027 0.00061 -0.00037
K2 -0.00042 0.00087 -0.00023
K3 0.00243 0.00059 0.00110
K4 -0.00036 -0.00070 0.00090
K5 0.00254 0.00015 -0.00230
K6 0.00234 -0.00072 -0.00002
K7 0.00084 -0.00120 0.00123
K8 0.00272 0.00124 -0.00010
K9 -0.00051 -0.00018 0.00028
K10 0.00001 -0.00099 0.00010
K11 0.00032 0.00056 0.00036
K12 -0.00005 -0.00084 0.00024
Zn1 -0.00244 -0.00182 0.00201
Zn2 0.04658 0.05442 0.00015
Zn3 0.00088 -0.00024 0.00080
Sn1 -0.01054 0.00420 -0.00103
Sn2 -0.00049 -0.00064 -0.00236
Sn3 -0.00469 0.00327 0.00069
Sn4 0.00033 -0.00003 -0.00206
Sn5 0.00031 0.00072 -0.00006

F22 moved by -0.01500 0.00000 0.00001
F1 -0.00011 -0.00052 0.00089
F2 0.00010 0.00032 0.00039
F3 0.00079 -0.00006 0.00109
F4 0.00012 -0.00041 0.00097
F5 0.00048 0.00044 0.00014
F6 -0.00028 0.00086 -0.00068
F7 -0.00099 0.00040 -0.00057
F8 -0.00036 -0.00035 -0.00006
F9 -0.00054 -0.00187 0.00316
F10 0.00220 0.00156 -0.00090
F11 -0.00110 0.00181 -0.00031
F12 0.00067 0.00136 -0.00034
F13 -0.00768 -0.00394 0.00008
F14 0.00079 0.00088 -0.00111
F15 0.00008 0.00101 0.00062
F16 -0.00046 0.00007 -0.00055
F17 -0.00024 0.00052 0.00020
F18 -0.00487 0.00138 0.00238
F19 -0.00822 -0.00325 -0.00062
F20 -0.00006 0.00072 -0.00051
F21 -0.00068 0.00022 0.00008
F22 0.07703 0.06036 -0.00084
F23 -0.00187 -0.00109 0.00088
F24 0.00051 -0.00144 0.00050
F25 0.00615 -0.00136 0.00338
F26 -0.01297 0.00146 -0.01138
F27 -0.00013 0.00022 -0.00084
F28 -0.00002 -0.00104 -0.00127
F29 0.00022 -0.00112 -0.00018
F30 -0.01203 -0.00029 0.01169
F31 0.00677 -0.00225 -0.00382
F32 -0.00003 -0.00035 -0.00014
F33 0.00085 0.00037 0.00007
F34 -0.00039 0.00008 -0.00028
F35 0.00020 0.00089 -0.00106
F36 -0.00093 -0.00089 0.00017
Mg1 0.00030 -0.00078 -0.00077
Mg2 -0.00023 -0.00021 -0.00025
Mg3 0.00295 0.00031 -0.00329
Mg4 -0.00090 -0.00095 0.00099
K1 0.00033 0.00071 -0.00071
K2 -0.00098 0.00044 -0.00055
K3 0.00189 0.00057 0.00100
K4 -0.00023 -0.00080 0.00055
K5 -0.00300 -0.00088 0.00094
K6 -0.00165 0.00075 -0.00031
K7 -0.00319 -0.00181 0.00026
K8 -0.00140 0.00044 0.00048
K9 -0.00039 -0.00022 0.00038
K10 0.00058 0.00047 -0.00090
K11 -0.00029 0.00064 0.00051
K12 0.00056 0.00033 0.00124
Zn1 -0.00145 -0.00070 0.00148
Zn2 -0.04905 -0.05374 -0.00003
Zn3 -0.00091 -0.00111 0.00070
Sn1 0.00848 0.00246 -0.00222
Sn2 0.00204 0.00116 -0.00263
Sn3 0.00359 -0.00226 0.00407
Sn4 0.00039 -0.00008 -0.00206
Sn5 -0.00041 0.00057 0.00015

F22 moved by 0.00445 0.01433 0.00000
F1 0.00015 0.00206 0.00089
F2 -0.00098 0.00139 -0.00017
F3 0.00070 0.00079 0.00057
F4 -0.00003 -0.00103 -0.00043
F5 0.00044 0.00014 -0.00151
F6 -0.00112 0.00202 -0.00046
F7 -0.00047 0.00377 -0.00122
F8 -0.00053 -0.00009 0.00025
F9 -0.00009 -0.00296 0.00364
F10 -0.00015 0.00404 -0.00058
F11 0.00003 0.00352 -0.00326
F12 0.00086 0.00199 -0.00086
F13 0.00424 -0.00312 0.00477
F14 -0.00150 -0.00060 -0.00206
F15 0.00015 0.00120 0.00075
F16 -0.00084 0.00078 -0.00133
F17 -0.00072 0.00170 0.00063
F18 -0.00105 0.00101 0.00296
F19 0.00427 -0.00199 -0.00548
F20 0.00020 0.00101 -0.00075
F21 -0.00001 -0.00129 -0.00019
F22 -0.07619 -0.13461 0.00351
F23 -0.00181 -0.00355 0.00130
F24 0.00052 -0.00190 -0.00046
F25 -0.00774 0.01571 -0.01644
F26 0.01241 -0.00843 0.00907
F27 0.00059 -0.00106 0.00151
F28 0.00171 0.00252 0.00327
F29 0.00043 -0.00153 0.00064
F30 0.01210 -0.00753 -0.00828
F31 -0.00701 0.01449 0.01705
F32 -0.00009 -0.00183 0.00138
F33 0.00147 0.00380 -0.00105
F34 0.00052 0.00062 -0.00012
F35 0.00104 0.00388 -0.00050
F36 -0.00124 -0.00160 0.00066
Mg1 -0.00032 -0.00600 -0.00094
Mg2 0.00003 -0.00023 0.00046
Mg3 -0.00251 0.00603 -0.00207
Mg4 0.00271 -0.00293 0.00535
K1 0.00022 0.00017 -0.00004
K2 -0.00030 -0.00077 -0.00100
K3 0.00272 -0.00091 0.00190
K4 -0.00026 -0.00025 0.00020
K5 0.00112 0.00418 -0.00208
K6 -0.00148 0.00577 -0.00028
K7 -0.00035 0.00230 0.00121
K8 0.00396 0.01227 -0.00084
K9 -0.00047 -0.00028 0.00039
K10 -0.00063 -0.00175 0.00129
K11 0.00015 -0.00326 0.00054
K12 -0.00066 -0.00120 -0.00089
Zn1 -0.00345 -0.00396 0.00287
Zn2 0.05927 0.08832 0.00003
Zn3 0.00348 -0.00261 -0.00394
Sn1 -0.00066 0.00718 -0.00383
Sn2 -0.00080 -0.00418 -0.00534
Sn3 -0.00250 0.00780 0.00271
Sn4 0.00051 -0.00112 -0.00169
Sn5 -0.00005 0.00211 -0.00141

F22 moved by -0.00445 -0.01433 0.00000
F1 0.00019 -0.00262 0.00094
F2 0.00101 -0.00181 -0.00003
F3 0.00081 -0.00061 0.00139
F4 0.00016 0.00027 0.00086
F5 0.00020 0.00057 0.00158
F6 0.00059 -0.00150 -0.00008
F7 -0.00127 -0.00167 -0.00003
F8 -0.00009 -0.00072 -0.00065
F9 -0.00065 -0.00059 -0.00019
F10 0.00228 -0.00191 -0.00068
F11 -0.00166 0.00120 0.00115
F12 0.00046 0.00078 -0.00004
F13 -0.00232 0.00112 -0.00214
F14 0.00322 0.00145 0.00218
F15 0.00002 0.00078 0.00048
F16 -0.00001 -0.00076 0.00029
F17 0.00038 -0.00055 -0.00025
F18 -0.00010 -0.00481 -0.00026
F19 -0.00425 0.00081 0.00335
F20 -0.00003 0.00027 -0.00037
F21 0.00054 0.00122 0.00167
F22 0.08311 0.13912 -0.00377
F23 -0.00008 0.00093 -0.00093
F24 0.00054 -0.00120 0.00031
F25 0.00742 -0.01581 0.01715
F26 -0.01124 0.00636 -0.01133
F27 -0.00089 0.00116 -0.00285
F28 -0.00141 -0.00248 -0.00362
F29 0.00030 -0.00053 -0.00054
F30 -0.01150 0.00476 0.01163
F31 0.00849 -0.01539 -0.01756
F32 -0.00048 0.00051 -0.00041
F33 0.00023 -0.00258 0.00100
F34 -0.00081 -0.00055 -0.00026
F35 -0.00048 -0.00154 -0.00150
F36 -0.00076 -0.00024 -0.00013
Mg1 -0.00010 0.00410 -0.00091
Mg2 -0.00010 -0.00025 -0.00047
Mg3 0.00166 -0.00287 -0.00271
Mg4 -0.00308 0.00193 -0.00368
K1 0.00038 0.00116 -0.00104
K2 -0.00109 0.00207 0.00021
K3 0.00162 0.00207 0.00021
K4 -0.00033 -0.00125 0.00125
K5 -0.00160 -0.00489 0.00073
K6 0.00175 -0.00545 -0.00006
K7 -0.00201 -0.00531 0.00027
K8 -0.00233 -0.00929 0.00104
K9 -0.00042 -0.00012 0.00028
K10 0.00124 0.00122 -0.00208
K11 -0.00013 0.00447 0.00033
K12 0.00119 0.00067 0.00237
Zn1 -0.00046 0.00144 0.00066
Zn2 -0.06703 -0.09205 0.00009
Zn3 -0.00358 0.00124 0.00547
Sn1 -0.00138 -0.00045 0.00058
Sn2 0.00229 0.00470 0.00033
Sn3 0.00140 -0.00675 0.00197
Sn4 0.00021 0.00102 -0.00243
Sn5 -0.00005 -0.00083 0.00150

F22 moved by 0.00255 0.00397 0.01424
F1 0.00007 0.00052 0.00041
F2 -0.00087 0.00074 -0.00110
F3 0.00088 0.00001 0.00172
F4 -0.00035 -0.00077 0.00145
F5 0.00021 -0.00059 0.00113
F6 0.00002 0.00008 -0.00099
F7 -0.00060 0.00158 -0.00141
F8 -0.00065 0.00004 0.00088
F9 -0.00079 -0.00087 0.00140
F10 0.00102 0.00202 -0.00133
F11 -0.00126 0.00090 -0.00142
F12 0.00038 0.00077 0.00015
F13 0.00605 0.00052 0.00176
F14 0.00247 -0.00161 -0.00082
F15 0.00028 0.00116 0.00144
F16 0.00002 -0.00059 0.00041
F17 -0.00095 0.00122 0.00172
F18 -0.00126 -0.00032 0.00176
F19 -0.00159 -0.00253 -0.00492
F20 -0.00017 0.00060 0.00014
F21 0.00103 -0.00132 0.00138
F22 -0.02778 -0.04083 -0.04405
F23 -0.00220 -0.00113 0.00114
F24 0.00133 -0.00081 0.00300
F25 -0.00195 -0.00534 -0.00225
F26 0.01103 -0.00316 0.00348
F27 0.00059 -0.00011 0.00171
F28 0.00167 0.00331 0.00135
F29 0.00004 0.00004 0.00202
F30 -0.00176 -0.00372 -0.00077
F31 -0.00301 0.01317 0.00793
F32 0.00008 -0.00021 0.00345
F33 0.00101 0.00066 0.00004
F34 -0.00005 -0.00004 -0.00184
F35 0.00068 0.00277 -0.00068
F36 -0.00085 -0.00043 0.00187
Mg1 -0.00032 -0.00220 0.00065
Mg2 0.00037 0.00017 -0.00231
Mg3 -0.00109 0.00199 -0.00441
Mg4 -0.00076 0.00142 0.00025
K1 0.00033 0.00107 -0.00148
K2 -0.00051 -0.00006 -0.00071
K3 0.00225 0.00065 0.00120
K4 -0.00002 -0.00118 -0.00079
K5 0.00038 0.00033 0.00464
K6 -0.00028 0.00179 0.00401
K7 -0.00161 -0.00080 0.01281
K8 0.00125 0.00247 0.00316
K9 -0.00062 -0.00012 -0.00089
K10 0.00053 0.00041 -0.00033
K11 0.00008 -0.00047 0.00184
K12 -0.00045 -0.00144 -0.00015
Zn1 -0.00226 -0.00121 0.00179
Zn2 0.02122 0.03168 0.01138
Zn3 0.00247 -0.00367 -0.00240
Sn1 -0.00077 0.00270 0.00466
Sn2 -0.00028 -0.00253 -0.00402
Sn3 -0.00235 0.00409 0.00072
Sn4 0.00049 0.00036 -0.00436
Sn5 -0.00081 -0.00115 -0.00505

F22 moved by -0.00255 -0.00397 -0.01424
F1 0.00025 -0.00107 0.00138
F2 0.00090 -0.00117 0.00091
F3 0.00064 0.00016 0.00026
F4 0.00047 0.00000 -0.00102
F5 0.00043 0.00127 -0.00108
F6 -0.00057 0.00044 0.00044
F7 -0.00115 0.00048 0.00019
F8 0.00003 -0.00087 -0.00127
F9 0.00002 -0.00267 0.00201
F10 0.00114 0.00009 0.00007
F11 -0.00037 0.00384 -0.00065
F12 0.00094 0.00201 -0.00105
F13 -0.00404 -0.00247 0.00083
F14 -0.00075 0.00249 0.00095
F15 -0.00011 0.00082 -0.00021
F16 -0.00087 0.00061 -0.00146
F17 0.00063 -0.00006 -0.00135
F18 0.00009 -0.00348 0.00091
F19 0.00152 0.00135 0.00284
F20 0.00033 0.00069 -0.00125
F21 -0.00048 0.00121 0.00009
F22 0.02857 0.03866 0.04365
F23 0.00033 -0.00152 -0.00077
F24 -0.00026 -0.00230 -0.00320
F25 0.00138 0.00561 0.00243
F26 -0.00986 0.00097 -0.00562
F27 -0.00088 0.00018 -0.00303
F28 -0.00137 -0.00324 -0.00175
F29 0.00070 -0.00209 -0.00190
F30 0.00254 0.00082 0.00387
F31 0.00432 -0.01401 -0.00811
F32 -0.00068 -0.00111 -0.00248
F33 0.00069 0.00059 -0.00011
F34 -0.00033 -0.00005 0.00148
F35 -0.00012 -0.00043 -0.00131
F36 -0.00114 -0.00141 -0.00130
Mg1 -0.00010 0.00035 -0.00250
Mg2 -0.00043 -0.00063 0.00228
Mg3 0.00022 0.00118 -0.00034
Mg4 0.00042 -0.00240 0.00148
K1 0.00026 0.00025 0.00040
K2 -0.00088 0.00136 -0.00006
K3 0.00207 0.00052 0.00089
K4 -0.00057 -0.00032 0.00224
K5 -0.00086 -0.00104 -0.00519
K6 0.00046 -0.00142 -0.00435
K7 -0.00060 -0.00210 -0.01252
K8 0.00006 -0.00083 -0.00279
K9 -0.00028 -0.00027 0.00155
K10 0.00007 -0.00093 -0.00045
K11 -0.00006 0.00167 -0.00098
K12 0.00097 0.00093 0.00161
Zn1 -0.00163 -0.00131 0.00169
Zn2 -0.02229 -0.02759 -0.01070
Zn3 -0.00254 0.00234 0.00389
Sn1 -0.00124 0.00398 -0.00786
Sn2 0.00178 0.00303 -0.00092
Sn3 0.00129 -0.00307 0.00391
Sn4 0.00023 -0.00046 0.00024
Sn5 0.00071 0.00244 0.00515

F23 moved by 0.01500 0.00000 -0.00001
F1 0.00014 -0.00003 0.00052
F2 -0.00608 0.00255 -0.00408
F3 0.00063 0.00036 0.00081
F4 -0.00002 -0.00029 0.00054
F5 0.00039 0.00061 -0.00016
F6 -0.00038 0.00048 -0.00090
F7 -0.00086 0.00123 -0.00035
F8 -0.00571 0.00257 0.00387
F9 -0.00041 -0.00204 0.00236
F10 0.00110 0.00192 -0.00080
F11 -0.00201 0.00264 -0.00067
F12 0.00140 0.00371 -0.00052
F13 0.00055 -0.00137 0.00174
F14 0.00908 0.00290 0.00438
F15 -0.00027 0.00057 -0.00055
F16 -0.00117 0.00089 -0.00148
F17 0.00070 -0.00011 -0.00207
F18 -0.00086 -0.00132 0.00141
F19 -0.00133 -0.00134 0.00170
F20 -0.00015 0.00292 -0.00085
F21 0.00017 0.00001 0.00063
F22 0.00123 -0.00248 -0.00131
F23 -0.06449 -0.04025 -0.00259
F24 0.00152 -0.00319 0.00207
F25 -0.00036 0.00022 -0.00104
F26 0.01072 0.00285 0.00670
F27 0.01219 -0.00055 0.01178
F28 0.00015 -0.00010 -0.00015
F29 0.00066 -0.00158 0.00086
F30 0.00051 -0.00182 0.00197
F31 0.01624 0.00088 -0.01251
F32 0.00504 0.00052 -0.00196
F33 0.00087 0.00083 -0.00042
F34 0.00087 -0.00004 -0.00019
F35 0.00141 0.00338 -0.00081
F36 -0.00019 -0.00110 0.00016
Mg1 0.00073 -0.00172 -0.00013
Mg2 0.00067 -0.00115 -0.00060
Mg3 -0.00013 0.00187 -0.00287
Mg4 0.00011 -0.00101 0.00181
K1 0.00060 0.00059 -0.00018
K2 -0.00066 0.00056 -0.00008
K3 0.00222 -0.00103 0.00087
K4 0.00216 -0.00012 0.00005
K5 -0.00035 -0.00014 -0.00060
K6 0.00295 0.00095 0.00051
K7 0.00267 -0.00236 0.00015
K8 0.00069 0.00110 0.00010
K9 -0.00072 -0.00162 -0.00043
K10 0.00020 -0.00051 -0.00001
K11 -0.00033 -0.00067 0.00137
K12 0.00025 0.00026 0.00047
Zn1 -0.00221 -0.00354 0.00094
Zn2 -0.00590 0.00545 0.00176
Zn3 0.02700 0.02723 0.00089
Sn1 -0.00083 0.00274 -0.00404
Sn2 0.00050 0.00056 -0.00210
Sn3 -0.00537 -0.00491 -0.00494
Sn4 0.00017 -0.00178 0.00142
Sn5 -0.00572 0.00487 -0.00223

F23 moved by -0.01500 0.00000 0.00001
F1 0.00019 -0.00054 0.00129
F2 0.00606 -0.00285 0.00377
F3 0.00087 -0.00019 0.00116
F4 0.00015 -0.00048 -0.00009
F5 0.00024 0.00008 0.00023
F6 -0.00016 0.00003 0.00034
F7 -0.00090 0.00083 -0.00088
F8 0.00506 -0.00329 -0.00419
F9 -0.00035 -0.00151 0.00110
F10 0.00106 0.00021 -0.00047
F11 0.00037 0.00211 -0.00141
F12 -0.00008 -0.00092 -0.00037
F13 0.00134 -0.00060 0.00087
F14 -0.00739 -0.00205 -0.00429
F15 0.00044 0.00141 0.00178
F16 0.00032 -0.00088 0.00043
F17 -0.00103 0.00127 0.00245
F18 -0.00034 -0.00244 0.00129
F19 0.00128 0.00015 -0.00381
F20 0.00031 -0.00163 -0.00027
F21 0.00037 -0.00010 0.00085
F22 -0.00061 -0.00009 0.00101
F23 0.06354 0.03943 0.00275
F24 -0.00044 0.00009 -0.00225
F25 -0.00013 -0.00001 0.00139
F26 -0.00921 -0.00485 -0.00860
F27 -0.01263 0.00058 -0.01330
F28 0.00014 0.00013 -0.00026
F29 0.00009 -0.00048 -0.00076
F30 0.00019 -0.00101 0.00126
F31 -0.01515 -0.00159 0.01258
F32 -0.00550 -0.00172 0.00284
F33 0.00083 0.00040 0.00036
F34 -0.00128 -0.00009 -0.00018
F35 -0.00080 -0.00101 -0.00119
F36 -0.00182 -0.00075 0.00037
Mg1 -0.00111 -0.00013 -0.00169
Mg2 -0.00071 0.00067 0.00056
Mg3 -0.00072 0.00128 -0.00192
Mg4 -0.00047 0.00003 -0.00013
K1 -0.00001 0.00072 -0.00090
K2 -0.00073 0.00075 -0.00070
K3 0.00211 0.00218 0.00123
K4 -0.00274 -0.00137 0.00138
K5 -0.00013 -0.00060 -0.00076
K6 -0.00276 -0.00058 -0.00083
K7 -0.00546 -0.00027 0.00135
K8 0.00063 0.00057 0.00028
K9 -0.00019 0.00123 0.00109
K10 0.00041 0.00000 -0.00079
K11 0.00033 0.00189 -0.00050
K12 0.00059 -0.00095 0.00102
Zn1 -0.00169 0.00102 0.00256
Zn2 0.00509 -0.00105 -0.00171
Zn3 -0.02801 -0.03095 0.00058
Sn1 -0.00114 0.00392 0.00079
Sn2 0.00103 -0.00004 -0.00287
Sn3 0.00446 0.00596 0.00959
Sn4 0.00054 0.00167 -0.00554
Sn5 0.00561 -0.00359 0.00240

F23 moved by 0.00445 0.01433 0.00000
F1 -0.00030 0.00089 -0.00069
F2 -0.00769 0.01701 -0.01759
F3 -0.00040 0.00273 0.00125
F4 0.00012 -0.00029 0.00199
F5 0.00024 0.00125 0.00018
F6 -0.00014 0.00054 -0.00265
F7 -0.00173 0.00364 -0.00052
F8 -0.00727 0.01535 0.01568
F9 -0.00039 -0.00249 0.00353
F10 0.00124 0.00450 -0.00180
F11 -0.00184 0.00573 -0.00052
F12 0.00282 0.00846 -0.00011
F13 0.00029 -0.00190 0.00241
F14 0.01635 0.00899 0.01137
F15 -0.00073 -0.00005 -0.00204
F16 -0.00230 0.00240 -0.00299
F17 0.00184 -0.00082 -0.00530
F18 -0.00097 -0.00043 0.00125
F19 -0.00040 -0.00145 0.00333
F20 -0.00082 0.00626 -0.00069
F21 0.00020 -0.00010 0.00068
F22 0.00036 -0.00382 0.00033
F23 -0.05584 -0.10684 0.00297
F24 -0.00068 -0.00431 -0.00130
F25 -0.00039 -0.00022 -0.00136
F26 0.00822 -0.00371 0.00568
F27 0.01394 -0.00586 0.01400
F28 0.00010 -0.00005 -0.00007
F29 0.00121 -0.00236 0.00107
F30 0.00051 -0.00269 0.00206
F31 0.01619 -0.00482 -0.01341
F32 0.00418 -0.00732 -0.00277
F33 0.00100 0.00131 -0.00100
F34 -0.00046 -0.00085 -0.00197
F35 0.00279 0.00575 -0.00070
F36 -0.00205 -0.00297 0.00217
Mg1 0.00319 -0.00499 0.00473
Mg2 0.00288 -0.00429 -0.00492
Mg3 -0.00041 0.00278 -0.00383
Mg4 0.00016 -0.00149 0.00286
K1 0.00072 -0.00067 0.00057
K2 -0.00063 0.00024 0.00061
K3 0.00199 -0.00548 0.00073
K4 0.00077 0.00366 -0.00151
K5 -0.00027 0.00032 -0.00114
K6 0.00134 0.00453 0.00150
K7 -0.00508 0.00570 0.00068
K8 0.00071 -0.00043 -0.00085
K9 -0.00142 -0.00278 -0.00166
K10 0.00019 -0.00092 0.00059
K11 -0.00106 -0.00151 0.00278
K12 0.00183 0.00238 0.00041
Zn1 -0.00184 -0.00928 -0.00009
Zn2 -0.00432 0.00867 0.00243
Zn3 0.03193 0.05340 0.00148
Sn1 -0.00123 0.00277 -0.00738
Sn2 0.00025 0.00030 -0.00092
Sn3 -0.01347 0.01058 -0.01284
Sn4 0.00029 -0.00540 0.00571
Sn5 -0.00377 0.01050 -0.00215

F23 moved by -0.00445 -0.01433 0.00000
F1 0.00063 -0.00146 0.00250
F2 0.00788 -0.01772 0.01774
F3 0.00192 -0.00253 0.00073
F4 0.00001 -0.00046 -0.00156
F5 0.00040 -0.00054 -0.00012
F6 -0.00041 -0.00001 0.00210
F7 -0.00001 -0.00156 -0.00071
F8 0.00680 -0.01639 -0.01637
F9 -0.00036 -0.00106 -0.00005
F10 0.00092 -0.00238 0.00054
F11 0.00018 -0.00100 -0.00155
F12 -0.00148 -0.00562 -0.00080
F13 0.00159 -0.00009 0.00021
F14 -0.01433 -0.00801 -0.01102
F15 0.00087 0.00199 0.00322
F16 0.00142 -0.00236 0.00191
F17 -0.00213 0.00195 0.00558
F18 -0.00023 -0.00333 0.00145
F19 0.00035 0.00025 -0.00546
F20 0.00097 -0.00490 -0.00045
F21 0.00034 0.00002 0.00079
F22 0.00026 0.00123 -0.00067
F23 0.05831 0.11042 -0.00247
F24 0.00178 0.00116 0.00117
F25 -0.00011 0.00044 0.00168
F26 -0.00687 0.00147 -0.00775
F27 -0.01431 0.00603 -0.01542
F28 0.00018 0.00007 -0.00034
F29 -0.00046 0.00030 -0.00096
F30 0.00020 -0.00016 0.00115
F31 -0.01499 0.00432 0.01337
F32 -0.00476 0.00590 0.00374
F33 0.00070 -0.00008 0.00093
F34 0.00008 0.00076 0.00157
F35 -0.00216 -0.00326 -0.00130
F36 0.00005 0.00114 -0.00160
Mg1 -0.00363 0.00312 -0.00657
Mg2 -0.00297 0.00377 0.00490
Mg3 -0.00044 0.00037 -0.00096
Mg4 -0.00051 0.00049 -0.00115
K1 -0.00012 0.00200 -0.00164
K2 -0.00077 0.00107 -0.00138
K3 0.00232 0.00662 0.00136
K4 -0.00135 -0.00515 0.00286
K5 -0.00021 -0.00106 -0.00021
K6 -0.00114 -0.00418 -0.00175
K7 0.00251 -0.00858 0.00078
K8 0.00062 0.00211 0.00123
K9 0.00053 0.00235 0.00233
K10 0.00041 0.00039 -0.00136
K11 0.00108 0.00271 -0.00191
K12 -0.00121 -0.00298 0.00107
Zn1 -0.00203 0.00669 0.00356
Zn2 0.00350 -0.00425 -0.00229
Zn3 -0.03716 -0.06191 -0.00011
Sn1 -0.00074 0.00395 0.00408
Sn2 0.00126 0.00026 -0.00403
Sn3 0.01277 -0.00837 0.01714
Sn4 0.00041 0.00523 -0.00965
Sn5 0.00363 -0.00917 0.00219

F23 moved by 0.00255 0.00397 0.01424
F1 0.00052 -0.00073 0.00137
F2 -0.00196 -0.00399 -0.00365
F3 -0.00008 0.00130 0.00038
F4 0.00019 0.00029 0.00216
F5 0.00010 0.00090 0.00094
F6 -0.00030 -0.00048 0.00026
F7 -0.00058 0.00110 -0.00134
F8 -0.00352 0.01163 0.00643
F9 -0.00026 -0.00186 0.00435
F10 0.00117 0.00128 -0.00074
F11 -0.00097 0.00326 -0.00143
F12 0.00124 0.00399 0.00005
F13 0.00104 -0.00037 0.00244
F14 0.00281 0.00205 0.00173
F15 -0.00057 -0.00035 -0.00016
F16 -0.00079 0.00042 -0.00047
F17 0.00022 0.00006 -0.00083
F18 -0.00130 -0.00100 0.00227
F19 0.00189 0.00085 -0.00269
F20 0.00001 0.00195 -0.00086
F21 0.00037 0.00022 0.00236
F22 -0.00028 -0.00077 0.00058
F23 -0.02487 -0.03115 -0.02793
F24 0.00210 -0.00408 0.00062
F25 -0.00060 -0.00037 0.00107
F26 0.01014 0.00367 0.00246
F27 0.01097 -0.00045 0.00679
F28 0.00032 0.00012 0.00050
F29 0.00091 -0.00089 0.00180
F30 0.00050 -0.00099 0.00314
F31 -0.00005 -0.00371 -0.00414
F32 0.00092 -0.00421 -0.00181
F33 0.00065 0.00018 0.00028
F34 0.00025 -0.00121 -0.00006
F35 0.00090 0.00218 -0.00217
F36 -0.00191 -0.00101 0.00140
Mg1 -0.00041 0.00023 -0.00061
Mg2 0.00201 -0.00328 -0.00291
Mg3 -0.00070 0.00082 -0.00573
Mg4 0.00016 -0.00029 -0.00077
K1 0.00043 0.00070 -0.00040
K2 -0.00065 0.00091 -0.00096
K3 0.00219 -0.00102 0.00205
K4 0.00050 0.00117 -0.00039
K5 -0.00008 -0.00070 -0.00221
K6 0.00080 0.00094 0.00001
K7 -0.00210 0.00009 0.00402
K8 0.00076 0.00003 -0.00001
K9 -0.00114 -0.00192 -0.00080
K10 0.00016 -0.00027 -0.00124
K11 0.00010 0.00100 0.00083
K12 0.00073 0.00069 0.00452
Zn1 -0.00212 -0.00321 0.00260
Zn2 -0.00172 0.00398 -0.00147
Zn3 0.01221 0.01927 0.01156
Sn1 -0.00141 0.00127 -0.00478
Sn2 0.00060 0.00087 -0.00403
Sn3 -0.00700 -0.00320 0.00896
Sn4 0.00059 -0.00082 -0.00039
Sn5 -0.00308 0.00491 -0.00276

F23 moved by -0.00255 -0.00397 -0.01424
F1 -0.00020 0.00016 0.00044
F2 0.00192 0.00362 0.00331
F3 0.00160 -0.00113 0.00160
F4 -0.00005 -0.00107 -0.00172
F5 0.00054 -0.00021 -0.00087
F6 -0.00024 0.00097 -0.00081
F7 -0.00117 0.00096 0.00010
F8 0.00292 -0.01265 -0.00686
F9 -0.00049 -0.00169 -0.00093
F10 0.00100 0.00085 -0.00054
F11 -0.00066 0.00147 -0.00065
F12 0.00007 -0.00124 -0.00095
F13 0.00086 -0.00159 0.00016
F14 -0.00116 -0.00122 -0.00168
F15 0.00075 0.00236 0.00140
F16 -0.00005 -0.00041 -0.00056
F17 -0.00056 0.00110 0.00122
F18 0.00010 -0.00276 0.00043
F19 -0.00189 -0.00193 0.00055
F20 0.00015 -0.00067 -0.00023
F21 0.00017 -0.00032 -0.00086
F22 0.00088 -0.00180 -0.00091
F23 0.02310 0.02906 0.02810
F24 -0.00106 0.00100 -0.00079
F25 0.00009 0.00057 -0.00074
F26 -0.00856 -0.00573 -0.00451
F27 -0.01143 0.00048 -0.00815
F28 -0.00004 -0.00009 -0.00090
F29 -0.00020 -0.00116 -0.00169
F30 0.00022 -0.00184 0.00008
F31 0.00146 0.00305 0.00386
F32 -0.00152 0.00289 0.00280
F33 0.00105 0.00104 -0.00034
F34 -0.00062 0.00109 -0.00033
F35 -0.00033 0.00018 0.00018
F36 -0.00007 -0.00084 -0.00085
Mg1 0.00001 -0.00207 -0.00119
Mg2 -0.00209 0.00283 0.00288
Mg3 -0.00015 0.00233 0.00095
Mg4 -0.00051 -0.00068 0.00244
K1 0.00016 0.00061 -0.00069
K2 -0.00075 0.00039 0.00018
K3 0.00214 0.00219 0.00004
K4 -0.00106 -0.00267 0.00153
K5 -0.00040 -0.00004 0.00086
K6 -0.00061 -0.00057 0.00017
K7 -0.00022 -0.00313 -0.00258
K8 0.00057 0.00163 0.00040
K9 0.00025 0.00153 0.00145
K10 0.00044 -0.00024 0.00044
K11 -0.00009 0.00022 0.00006
K12 -0.00021 -0.00120 -0.00305
Zn1 -0.00178 0.00070 0.00089
Zn2 0.00089 0.00046 0.00160
Zn3 -0.01253 -0.02097 -0.00969
Sn1 -0.00059 0.00537 0.00156
Sn2 0.00093 -0.00035 -0.00095
Sn3 0.00590 0.00410 -0.00410
Sn4 0.00012 0.00072 -0.00377
Sn5 0.00301 -0.00365 0.00284

F24 moved by 0.01500 0.00000 -0.00001
F1 0.00021 -0.00046 0.00103
F2 0.00012 -0.00047 0.00008
F3 0.00067 0.00176 0.00021
F4 0.00059 -0.00048 0.00018
F5 0.00026 0.00198 0.00009
F6 -0.00027 0.00034 -0.00016
F7 -0.00092 0.00138 -0.00042
F8 0.00027 -0.00099 -0.00062
F9 0.00022 -0.00214 0.00176
F10 0.00110 0.00108 -0.00044
F11 -0.00046 0.00395 0.00008
F12 -0.00007 0.00168 -0.00048
F13 0.00047 -0.00118 0.00202
F14 0.00255 0.00179 0.00138
F15 0.01166 0.00476 -0.00154
F16 0.00033 0.00049 -0.00031
F17 -0.00025 -0.00020 -0.00034
F18 -0.00069 -0.00165 0.00174
F19 -0.00009 -0.00026 0.00032
F20 0.00185 0.00026 -0.00156
F21 0.00014 0.00047 0.00104
F22 0.00032 -0.00130 0.00067
F23 0.00003 -0.00292 0.00213
F24 -0.09276 -0.04122 -0.01782
F25 -0.00020 0.00033 0.00051
F26 0.00154 -0.00206 -0.00017
F27 -0.00470 0.00184 -0.00321
F28 -0.00138 -0.00181 0.00255
F29 -0.00765 0.00002 0.00053
F30 0.00038 -0.00138 0.00209
F31 0.00034 -0.00059 -0.00004
F32 0.00570 -0.00251 -0.00475
F33 0.00047 -0.00005 -0.00059
F34 -0.00017 -0.00013 -0.00010
F35 0.00022 0.00147 -0.00124
F36 0.00748 0.01428 -0.00447
Mg1 -0.00030 -0.00090 -0.00122
Mg2 -0.00227 -0.00329 0.00032
Mg3 0.00045 0.00158 -0.00311
Mg4 -0.00017 -0.00136 0.00098
K1 0.00165 -0.00144 0.00009
K2 -0.00162 0.00127 -0.00002
K3 0.00231 0.00015 0.00110
K4 0.00562 -0.00511 -0.00037
K5 -0.00073 -0.00189 -0.00294
K6 0.00015 0.00023 -0.00080
K7 0.00128 -0.00113 -0.00528
K8 0.00070 0.00072 -0.00065
K9 0.00029 -0.00125 0.00064
K10 0.00032 -0.00050 -0.00038
K11 0.00005 0.00061 0.00032
K12 -0.00027 -0.00042 0.00189
Zn1 -0.00238 -0.00292 0.00184
Zn2 -0.00054 0.00236 -0.00071
Zn3 0.00145 0.00113 0.00111
Sn1 -0.00097 0.00335 -0.00323
Sn2 0.00423 0.00334 -0.00326
Sn3 -0.00585 0.00235 0.00139
Sn4 -0.00296 -0.00161 -0.00237
Sn5 0.07224 0.02867 0.03477

F24 moved by -0.01500 0.00000 0.00001
F1 0.00013 -0.00012 0.00079
F2 -0.00010 0.00003 -0.00028
F3 0.00085 -0.00160 0.00177
F4 -0.00046 -0.00031 0.00024
F5 0.00038 -0.00129 -0.00002
F6 -0.00027 0.00017 -0.00038
F7 -0.00083 0.00067 -0.00081
F8 -0.00091 0.00016 0.00024
F9 -0.00098 -0.00140 0.00166
F10 0.00106 0.00104 -0.00083
F11 -0.00120 0.00076 -0.00217
F12 0.00140 0.00110 -0.00042
F13 0.00142 -0.00079 0.00059
F14 -0.00077 -0.00091 -0.00125
F15 -0.01127 -0.00266 0.00268
F16 -0.00118 -0.00047 -0.00074
F17 -0.00006 0.00135 0.00070
F18 -0.00052 -0.00211 0.00098
F19 0.00003 -0.00090 -0.00242
F20 -0.00170 0.00104 0.00045
F21 0.00040 -0.00056 0.00045
F22 0.00028 -0.00127 -0.00101
F23 -0.00193 0.00027 -0.00174
F24 0.09669 0.04218 0.01992
F25 -0.00030 -0.00012 -0.00018
F26 -0.00027 -0.00009 -0.00199
F27 0.00448 -0.00161 0.00187
F28 0.00169 0.00185 -0.00297
F29 0.00846 -0.00209 -0.00042
F30 0.00033 -0.00146 0.00112
F31 0.00097 -0.00002 -0.00013
F32 -0.00644 0.00110 0.00573
F33 0.00122 0.00127 0.00054
F34 -0.00021 0.00002 -0.00029
F35 0.00034 0.00088 -0.00076
F36 -0.00949 -0.01620 0.00506
Mg1 -0.00012 -0.00093 -0.00062
Mg2 0.00219 0.00285 -0.00035
Mg3 -0.00128 0.00157 -0.00166
Mg4 -0.00018 0.00039 0.00070
K1 -0.00104 0.00277 -0.00119
K2 0.00022 0.00003 -0.00075
K3 0.00201 0.00101 0.00100
K4 -0.00558 0.00304 0.00160
K5 0.00025 0.00117 0.00161
K6 0.00005 0.00012 0.00046
K7 -0.00357 -0.00190 0.00670
K8 0.00062 0.00095 0.00104
K9 -0.00119 0.00086 0.00001
K10 0.00028 -0.00001 -0.00041
K11 -0.00003 0.00061 0.00054
K12 0.00078 -0.00010 -0.00041
Zn1 -0.00150 0.00042 0.00165
Zn2 -0.00027 0.00204 0.00083
Zn3 -0.00148 -0.00249 0.00042
Sn1 -0.00101 0.00331 0.00000
Sn2 -0.00273 -0.00282 -0.00173
Sn3 0.00474 -0.00134 0.00324
Sn4 0.00358 0.00153 -0.00175
Sn5 -0.07599 -0.03096 -0.03663

F24 moved by 0.00445 0.01433 0.00000
F1 0.00019 -0.00040 0.00081
F2 -0.00014 0.00017 -0.00061
F3 0.00049 0.00320 0.00048
F4 0.00028 0.00111 0.00082
F5 0.00023 0.00331 -0.00042
F6 -0.00021 0.00049 -0.00060
F7 -0.00103 0.00203 -0.00016
F8 -0.00061 0.00114 -0.00082
F9 0.00023 -0.00241 0.00382
F10 0.00102 0.00119 -0.00046
F11 0.00025 0.00514 0.00190
F12 0.00014 0.00372 -0.00063
F13 0.00051 -0.00142 0.00242
F14 0.00099 0.00097 0.00145
F15 0.00739 -0.00140 -0.00270
F16 -0.00025 0.00171 -0.00217
F17 0.00041 -0.00182 -0.00131
F18 -0.00034 -0.00190 0.00124
F19 0.00029 -0.00032 0.00051
F20 0.00046 0.00250 0.00079
F21 0.00038 0.00127 0.00114
F22 0.00020 -0.00161 0.00093
F23 -0.00223 -0.00403 -0.00091
F24 -0.06527 -0.08530 -0.01803
F25 -0.00025 0.00056 0.00012
F26 0.00152 -0.00253 -0.00011
F27 0.00283 0.01796 -0.00820
F28 -0.00196 -0.00208 0.00234
F29 -0.00143 -0.00024 0.00161
F30 0.00030 -0.00128 0.00232
F31 0.00088 -0.00095 -0.00134
F32 0.00382 -0.00471 -0.00565
F33 0.00034 -0.00038 -0.00148
F34 -0.00012 0.00011 -0.00039
F35 0.00094 0.00354 -0.00160
F36 0.00331 0.01145 -0.00290
Mg1 -0.00007 -0.00144 -0.00075
Mg2 -0.00109 -0.00647 0.00007
Mg3 0.00047 0.00047 -0.00509
Mg4 -0.00031 -0.00240 0.00224
K1 0.00235 0.00813 -0.00115
K2 -0.00151 0.00193 -0.00005
K3 0.00260 -0.00093 0.00058
K4 -0.00902 0.00806 0.00342
K5 -0.00057 -0.00194 -0.00317
K6 0.00012 0.00034 -0.00037
K7 0.00010 0.00132 -0.00303
K8 0.00077 0.00083 -0.00103
K9 -0.00019 -0.00364 0.00016
K10 0.00042 -0.00112 0.00013
K11 -0.00003 0.00031 0.00068
K12 -0.00041 -0.00097 0.00256
Zn1 -0.00293 -0.00533 0.00059
Zn2 -0.00059 0.00264 -0.00019
Zn3 0.00266 -0.00227 0.00552
Sn1 -0.00127 0.00395 -0.00428
Sn2 0.00410 0.00500 -0.00199
Sn3 -0.00346 0.00580 0.00167
Sn4 -0.00084 0.00029 0.00012
Sn5 0.05511 0.03868 0.03142

F24 moved by -0.00445 -0.01433 0.00000
F1 0.00014 -0.00018 0.00102
F2 0.00016 -0.00059 0.00040
F3 0.00101 -0.00299 0.00150
F4 -0.00014 -0.00185 -0.00038
F5 0.00041 -0.00256 0.00047
F6 -0.00033 0.00002 0.00005
F7 -0.00072 0.00003 -0.00106
F8 0.00000 -0.00194 0.00041
F9 -0.00099 -0.00113 -0.00035
F10 0.00115 0.00092 -0.00081
F11 -0.00188 -0.00039 -0.00392
F12 0.00115 -0.00094 -0.00027
F13 0.00139 -0.00055 0.00019
F14 0.00074 -0.00012 -0.00133
F15 -0.00714 0.00334 0.00389
F16 -0.00058 -0.00169 0.00111
F17 -0.00074 0.00298 0.00166
F18 -0.00087 -0.00188 0.00147
F19 -0.00034 -0.00086 -0.00263
F20 -0.00027 -0.00121 -0.00189
F21 0.00016 -0.00135 0.00034
F22 0.00040 -0.00096 -0.00128
F23 0.00033 0.00141 0.00124
F24 0.07058 0.08479 0.02009
F25 -0.00025 -0.00034 0.00021
F26 -0.00025 0.00038 -0.00206
F27 -0.00323 -0.01862 0.00719
F28 0.00226 0.00210 -0.00274
F29 0.00209 -0.00181 -0.00152
F30 0.00042 -0.00155 0.00090
F31 0.00043 0.00035 0.00119
F32 -0.00442 0.00337 0.00659
F33 0.00135 0.00158 0.00140
F34 -0.00026 -0.00021 0.00001
F35 -0.00038 -0.00120 -0.00039
F36 -0.00524 -0.01315 0.00343
Mg1 -0.00035 -0.00040 -0.00110
Mg2 0.00102 0.00592 -0.00009
Mg3 -0.00132 0.00266 0.00029
Mg4 -0.00004 0.00140 -0.00053
K1 -0.00152 -0.00575 -0.00018
K2 0.00011 -0.00061 -0.00072
K3 0.00173 0.00209 0.00150
K4 0.00862 -0.00960 -0.00202
K5 0.00009 0.00119 0.00181
K6 0.00007 0.00001 0.00004
K7 -0.00243 -0.00429 0.00440
K8 0.00056 0.00085 0.00141
K9 -0.00071 0.00323 0.00051
K10 0.00019 0.00060 -0.00092
K11 0.00005 0.00091 0.00018
K12 0.00095 0.00043 -0.00107
Zn1 -0.00097 0.00279 0.00288
Zn2 -0.00022 0.00173 0.00031
Zn3 -0.00278 0.00089 -0.00403
Sn1 -0.00072 0.00273 0.00103
Sn2 -0.00259 -0.00442 -0.00295
Sn3 0.00237 -0.00472 0.00302
Sn4 0.00156 -0.00039 -0.00425
Sn5 -0.05980 -0.04045 -0.03340

F24 moved by 0.00255 0.00397 0.01424
F1 0.00151 -0.00198 0.00288
F2 0.00023 -0.00071 0.00032
F3 0.00042 0.00209 -0.00050
F4 0.00051 0.00065 0.00056
F5 0.00019 0.00188 0.00001
F6 -0.00028 0.00002 0.00022
F7 -0.00108 0.00172 0.00027
F8 0.00059 -0.00029 -0.00181
F9 0.00000 -0.00162 0.00428
F10 0.00103 0.00119 0.00022
F11 0.00066 0.00642 0.00050
F12 0.00069 0.00253 -0.00089
F13 0.00040 -0.00075 0.00297
F14 0.00053 0.00246 0.00195
F15 0.00085 -0.00232 -0.00207
F16 -0.00079 0.00068 -0.00173
F17 0.00127 -0.00151 -0.00273
F18 -0.00204 -0.00064 0.00462
F19 0.00105 0.00023 0.00142
F20 0.00101 0.00122 -0.00136
F21 0.00028 0.00078 0.00135
F22 -0.00027 -0.00160 0.00351
F23 0.00085 -0.00410 0.00091
F24 -0.04318 -0.04123 -0.05719
F25 -0.00003 -0.00015 0.00125
F26 0.00096 -0.00198 0.00051
F27 -0.00320 -0.00234 -0.00606
F28 0.00130 0.00008 0.00288
F29 -0.00106 -0.00028 0.00070
F30 0.00002 -0.00104 0.00290
F31 0.00036 -0.00188 0.00058
F32 -0.00339 -0.00659 -0.00826
F33 -0.00011 -0.00145 -0.00048
F34 -0.00035 -0.00059 0.00039
F35 0.00032 0.00149 -0.00124
F36 0.00467 0.01420 -0.00355
Mg1 -0.00050 -0.00044 -0.00247
Mg2 -0.00181 -0.00448 0.00118
Mg3 0.00034 0.00011 -0.00485
Mg4 0.00010 -0.00075 0.00073
K1 -0.00008 -0.00132 0.00279
K2 -0.00096 0.00168 -0.00110
K3 0.00249 -0.00057 0.00108
K4 -0.00782 0.00482 0.00535
K5 -0.00052 -0.00196 -0.00326
K6 -0.00023 0.00056 -0.00161
K7 -0.00221 -0.00008 0.01506
K8 0.00052 -0.00028 -0.00219
K9 0.00007 -0.00170 0.00120
K10 0.00023 -0.00025 -0.00053
K11 0.00011 0.00106 -0.00039
K12 0.00024 0.00031 0.00213
Zn1 -0.00271 -0.00429 0.00196
Zn2 0.00035 0.00336 -0.00258
Zn3 0.00024 0.00240 0.00216
Sn1 -0.00047 0.00190 -0.00667
Sn2 0.00063 0.00392 -0.00414
Sn3 -0.00308 0.00153 0.00109
Sn4 -0.00015 0.00171 0.00262
Sn5 0.05128 0.02818 0.04538

F24 moved by -0.00255 -0.00397 -0.01424
F1 -0.00119 0.00142 -0.00107
F2 -0.00021 0.00028 -0.00053
F3 0.00109 -0.00192 0.00245
F4 -0.00038 -0.00141 -0.00012
F5 0.00045 -0.00119 0.00007
F6 -0.00026 0.00049 -0.00076
F7 -0.00066 0.00034 -0.00150
F8 -0.00122 -0.00053 0.00140
F9 -0.00076 -0.00193 -0.00080
F10 0.00113 0.00094 -0.00148
F11 -0.00228 -0.00162 -0.00257
F12 0.00063 0.00024 -0.00001
F13 0.00150 -0.00122 -0.00034
F14 0.00118 -0.00156 -0.00182
F15 -0.00075 0.00428 0.00330
F16 -0.00006 -0.00067 0.00070
F17 -0.00160 0.00266 0.00311
F18 0.00084 -0.00313 -0.00194
F19 -0.00109 -0.00140 -0.00353
F20 -0.00083 0.00006 0.00021
F21 0.00026 -0.00088 0.00015
F22 0.00086 -0.00099 -0.00376
F23 -0.00271 0.00142 -0.00056
F24 0.04700 0.04000 0.05602
F25 -0.00047 0.00035 -0.00090
F26 0.00030 -0.00017 -0.00267
F27 0.00295 0.00260 0.00465
F28 -0.00104 -0.00007 -0.00325
F29 0.00170 -0.00178 -0.00060
F30 0.00069 -0.00179 0.00033
F31 0.00095 0.00123 -0.00074
F32 0.00285 0.00525 0.00922
F33 0.00181 0.00268 0.00044
F34 -0.00003 0.00048 -0.00076
F35 0.00024 0.00086 -0.00077
F36 -0.00667 -0.01608 0.00407
Mg1 0.00008 -0.00140 0.00062
Mg2 0.00174 0.00400 -0.00120
Mg3 -0.00119 0.00303 0.00003
Mg4 -0.00045 -0.00023 0.00092
K1 0.00067 0.00262 -0.00383
K2 -0.00043 -0.00037 0.00030
K3 0.00184 0.00172 0.00103
K4 0.00729 -0.00633 -0.00382
K5 0.00003 0.00122 0.00189
K6 0.00042 -0.00020 0.00126
K7 -0.00036 -0.00292 -0.01226
K8 0.00081 0.00193 0.00255
K9 -0.00097 0.00130 -0.00054
K10 0.00037 -0.00027 -0.00027
K11 -0.00010 0.00016 0.00126
K12 0.00028 -0.00082 -0.00063
Zn1 -0.00120 0.00175 0.00156
Zn2 -0.00113 0.00107 0.00267
Zn3 -0.00028 -0.00372 -0.00059
Sn1 -0.00152 0.00477 0.00339
Sn2 0.00094 -0.00336 -0.00099
Sn3 0.00198 -0.00049 0.00362
Sn4 0.00087 -0.00179 -0.00671
Sn5 -0.05393 -0.02885 -0.04565

F25 moved by 0.01500 0.00000 -0.00001
F1 0.00074 0.00049 0.00037
F2 0.00094 -0.00032 -0.00103
F3 0.00074 0.00012 0.00143
F4 0.00100 -0.00043 -0.00042
F5 -0.00313 0.00073 0.00134
F6 0.01328 -0.00957 -0.00189
F7 -0.00095 0.00175 -0.00017
F8 -0.00024 -0.00033 -0.00007
F9 -0.00027 -0.00238 0.00114
F10 0.00121 0.00003 -0.00129
F11 -0.00085 0.00230 -0.00083
F12 0.00071 0.00134 -0.00070
F13 0.00254 -0.00031 0.00073
F14 0.00095 0.00025 0.00039
F15 0.00016 0.00077 0.00092
F16 0.00111 -0.00140 0.00172
F17 0.00011 0.00097 0.00006
F18 0.00000 -0.00259 0.00092
F19 0.00026 -0.00024 -0.00104
F20 0.00002 0.00058 -0.00013
F21 0.01339 0.00633 0.00928
F22 -0.00609 -0.00726 0.00092
F23 -0.00106 -0.00143 -0.00014
F24 0.00059 -0.00157 0.00014
F25 -0.08097 0.02575 -0.04585
F26 0.00264 -0.00230 0.00035
F27 -0.00006 0.00001 -0.00004
F28 -0.00006 -0.00015 -0.00051
F29 0.00031 -0.00001 0.00071
F30 0.01266 -0.01066 -0.00212
F31 -0.00383 0.00140 0.00366
F32 -0.00039 -0.00069 0.00111
F33 -0.00345 -0.00159 0.00058
F34 0.01364 0.00911 0.00609
F35 0.00021 0.00152 -0.00086
F36 -0.00111 -0.00073 0.00053
Mg1 -0.00557 -0.00237 0.00193
Mg2 0.00059 -0.00047 -0.00019
Mg3 -0.00552 -0.00035 -0.00016
Mg4 0.02306 -0.00777 0.01445
K1 0.00054 0.00086 -0.00093
K2 -0.00089 0.00196 -0.00064
K3 0.00209 0.00065 0.00098
K4 -0.00035 -0.00074 0.00063
K5 0.00295 -0.00148 -0.00018
K6 0.00095 -0.00045 0.00101
K7 -0.00080 -0.00130 0.00014
K8 0.00076 0.00117 0.00028
K9 -0.00067 -0.00041 -0.00089
K10 0.00103 -0.00075 0.00021
K11 0.00335 0.00093 0.00166
K12 -0.00009 -0.00049 -0.00043
Zn1 -0.00174 -0.00139 0.00117
Zn2 0.01763 -0.00406 0.01139
Zn3 0.00103 -0.00117 0.00041
Sn1 -0.00304 0.00568 -0.00176
Sn2 0.00159 0.00053 -0.00173
Sn3 -0.00122 0.00102 0.00145
Sn4 -0.00057 0.00063 -0.00300
Sn5 0.00018 0.00033 -0.00086

F25 moved by -0.01500 0.00000 0.00001
F1 -0.00039 -0.00108 0.00145
F2 -0.00094 -0.00011 0.00080
F3 0.00078 0.00005 0.00053
F4 -0.00085 -0.00032 0.00088
F5 0.00377 -0.00004 -0.00141
F6 -0.01359 0.00983 0.00135
F7 -0.00078 0.00029 -0.00106
F8 -0.00038 -0.00049 -0.00033
F9 -0.00047 -0.00115 0.00231
F10 0.00095 0.00208 0.00001
F11 -0.00079 0.00243 -0.00126
F12 0.00062 0.00143 -0.00020
F13 -0.00065 -0.00164 0.00188
F14 0.00078 0.00062 -0.00027
F15 0.00000 0.00121 0.00030
F16 -0.00197 0.00141 -0.00275
F17 -0.00043 0.00016 0.00032
F18 -0.00120 -0.00116 0.00178
F19 -0.00030 -0.00092 -0.00108
F20 0.00014 0.00071 -0.00098
F21 -0.01264 -0.00629 -0.00757
F22 0.00672 0.00459 -0.00118
F23 -0.00083 -0.00121 0.00049
F24 0.00048 -0.00154 -0.00031
F25 0.08031 -0.02550 0.04599
F26 -0.00134 0.00016 -0.00252
F27 -0.00024 0.00008 -0.00129
F28 0.00035 0.00016 0.00012
F29 0.00042 -0.00203 -0.00059
F30 -0.01216 0.00805 0.00538
F31 0.00515 -0.00202 -0.00375
F32 -0.00020 -0.00063 -0.00015
F33 0.00515 0.00299 -0.00072
F34 -0.01424 -0.00937 -0.00666
F35 0.00035 0.00082 -0.00113
F36 -0.00088 -0.00112 0.00001
Mg1 0.00515 0.00059 -0.00374
Mg2 -0.00070 0.00001 0.00018
Mg3 0.00467 0.00345 -0.00466
Mg4 -0.02244 0.00592 -0.01118
K1 0.00005 0.00045 -0.00015
K2 -0.00049 -0.00064 -0.00015
K3 0.00224 0.00051 0.00112
K4 -0.00024 -0.00076 0.00082
K5 -0.00343 0.00076 -0.00117
K6 -0.00040 0.00092 -0.00155
K7 -0.00155 -0.00171 0.00130
K8 0.00057 0.00051 0.00010
K9 -0.00022 0.00002 0.00155
K10 -0.00082 0.00013 -0.00081
K11 -0.00333 0.00030 -0.00079
K12 0.00061 -0.00003 0.00192
Zn1 -0.00216 -0.00113 0.00233
Zn2 -0.01926 0.00929 -0.01269
Zn3 -0.00107 -0.00018 0.00110
Sn1 0.00106 0.00095 -0.00147
Sn2 -0.00011 -0.00001 -0.00326
Sn3 0.00014 0.00000 0.00325
Sn4 0.00129 -0.00072 -0.00114
Sn5 -0.00027 0.00095 0.00096

F25 moved by 0.00445 0.01433 0.00000
F1 0.00051 0.00185 0.00037
F2 0.00012 -0.00111 0.00098
F3 0.00082 -0.00010 0.00119
F4 0.00025 -0.00115 0.00117
F5 -0.00036 -0.00303 -0.00030
F6 -0.00537 0.00051 0.00004
F7 -0.00055 0.00174 0.00032
F8 -0.00036 -0.00067 0.00014
F9 -0.00086 -0.00050 0.00211
F10 0.00063 0.00277 -0.00022
F11 -0.00066 0.00307 -0.00132
F12 0.00081 0.00122 -0.00090
F13 0.00210 0.00080 0.00112
F14 0.00069 0.00087 -0.00056
F15 -0.00016 0.00141 0.00004
F16 -0.00115 -0.00021 -0.00182
F17 0.00013 0.00126 -0.00090
F18 -0.00175 0.00099 0.00175
F19 0.00039 -0.00022 -0.00202
F20 0.00009 0.00075 -0.00071
F21 0.00747 -0.00108 0.00608
F22 -0.00020 0.01239 -0.01002
F23 -0.00087 -0.00172 -0.00030
F24 0.00077 -0.00117 -0.00041
F25 0.00030 -0.06091 0.02121
F26 0.00011 -0.00094 -0.00228
F27 -0.00019 -0.00009 -0.00059
F28 0.00198 0.00276 0.00054
F29 0.00026 0.00002 0.00104
F30 -0.00399 -0.00054 0.00241
F31 0.00086 -0.00359 -0.00106
F32 -0.00023 -0.00087 0.00005
F33 0.00102 0.01687 -0.01028
F34 0.00437 -0.00237 0.00371
F35 0.00015 0.00077 0.00006
F36 -0.00082 -0.00068 0.00087
Mg1 -0.00071 -0.00198 -0.00285
Mg2 -0.00012 0.00101 -0.00059
Mg3 -0.00133 0.00011 -0.00421
Mg4 -0.00062 0.01644 -0.00399
K1 0.00027 0.00046 0.00067
K2 0.00005 -0.00128 -0.00008
K3 0.00225 0.00018 0.00083
K4 -0.00023 -0.00108 0.00058
K5 0.00055 0.00172 -0.00095
K6 0.00061 0.00412 -0.00020
K7 -0.00124 -0.00171 0.00229
K8 0.00045 -0.00143 0.00041
K9 -0.00046 0.00041 -0.00037
K10 -0.00005 0.00332 0.00002
K11 0.00053 0.00400 0.00032
K12 0.00022 0.00048 0.00024
Zn1 -0.00213 -0.00213 0.00100
Zn2 -0.00191 0.01563 -0.00474
Zn3 -0.00009 0.00096 0.00021
Sn1 -0.00001 -0.00078 -0.00101
Sn2 -0.00207 -0.00629 -0.00252
Sn3 -0.00052 -0.00002 0.00419
Sn4 0.00036 -0.00069 -0.00025
Sn5 -0.00008 -0.00047 -0.00021

F25 moved by -0.00445 -0.01433 0.00000
F1 -0.00020 -0.00241 0.00144
F2 -0.00010 0.00069 -0.00119
F3 0.00069 0.00028 0.00077
F4 -0.00012 0.00038 -0.00073
F5 0.00101 0.00372 0.00025
F6 0.00480 0.00007 -0.00058
F7 -0.00120 0.00032 -0.00156
F8 -0.00026 -0.00015 -0.00054
F9 0.00010 -0.00305 0.00133
F10 0.00155 -0.00065 -0.00105
F11 -0.00098 0.00167 -0.00076
F12 0.00052 0.00156 -0.00001
F13 -0.00019 -0.00278 0.00149
F14 0.00103 -0.00001 0.00067
F15 0.00033 0.00058 0.00119
F16 0.00029 0.00024 0.00077
F17 -0.00046 -0.00010 0.00128
F18 0.00055 -0.00477 0.00095
F19 -0.00043 -0.00096 -0.00010
F20 0.00007 0.00054 -0.00041
F21 -0.00689 0.00093 -0.00456
F22 0.00072 -0.01472 0.00943
F23 -0.00102 -0.00093 0.00066
F24 0.00030 -0.00193 0.00025
F25 -0.00084 0.06120 -0.02080
F26 0.00116 -0.00122 0.00012
F27 -0.00010 0.00017 -0.00073
F28 -0.00170 -0.00273 -0.00094
F29 0.00048 -0.00208 -0.00093
F30 0.00473 -0.00236 0.00079
F31 0.00043 0.00298 0.00100
F32 -0.00035 -0.00045 0.00092
F33 0.00072 -0.01598 0.01051
F34 -0.00476 0.00236 -0.00413
F35 0.00041 0.00158 -0.00207
F36 -0.00117 -0.00117 -0.00033
Mg1 0.00031 0.00010 0.00100
Mg2 0.00003 -0.00147 0.00059
Mg3 0.00047 0.00307 -0.00057
Mg4 0.00034 -0.01733 0.00571
K1 0.00033 0.00085 -0.00176
K2 -0.00145 0.00259 -0.00070
K3 0.00207 0.00099 0.00127
K4 -0.00036 -0.00041 0.00087
K5 -0.00105 -0.00204 -0.00019
K6 -0.00027 -0.00370 -0.00025
K7 -0.00111 -0.00130 -0.00085
K8 0.00088 0.00309 -0.00002
K9 -0.00043 -0.00080 0.00104
K10 0.00052 -0.00388 -0.00073
K11 -0.00050 -0.00320 0.00027
K12 0.00029 -0.00100 0.00123
Zn1 -0.00176 -0.00038 0.00251
Zn2 0.00107 -0.01137 0.00485
Zn3 0.00003 -0.00232 0.00129
Sn1 -0.00198 0.00748 -0.00223
Sn2 0.00362 0.00683 -0.00246
Sn3 -0.00055 0.00106 0.00050
Sn4 0.00036 0.00057 -0.00388
Sn5 -0.00002 0.00176 0.00029

F25 moved by 0.00255 0.00397 0.01424
F1 -0.00009 0.00089 -0.00136
F2 -0.00031 0.00070 0.00076
F3 0.00107 0.00010 0.00384
F4 -0.00053 0.00087 0.00099
F5 -0.00175 0.00008 0.01775
F6 0.00151 -0.00172 -0.00585
F7 -0.00077 0.00235 0.00046
F8 -0.00084 0.00029 0.00189
F9 -0.00082 -0.00117 0.00014
F10 0.00071 0.00167 -0.00139
F11 -0.00089 0.00220 -0.00020
F12 -0.00045 0.00015 0.00101
F13 0.00206 -0.00012 -0.00067
F14 0.00104 0.00000 0.00033
F15 0.00017 0.00047 0.00104
F16 0.00182 -0.00255 0.00212
F17 -0.00010 -0.00018 0.00049
F18 0.00002 -0.00144 -0.00023
F19 -0.00054 -0.00098 -0.00090
F20 -0.00021 0.00080 0.00105
F21 0.01332 0.00500 0.00488
F22 -0.00345 -0.01378 -0.00012
F23 -0.00207 -0.00258 0.00145
F24 0.00093 -0.00159 0.00090
F25 -0.05103 0.02004 -0.09609
F26 0.00242 -0.00344 0.00095
F27 0.00065 -0.00045 0.00221
F28 -0.00010 0.00080 -0.00122
F29 0.00008 0.00075 0.00136
F30 0.00381 -0.00402 -0.00578
F31 -0.00299 0.00137 0.01502
F32 -0.00061 -0.00070 0.00251
F33 -0.00063 -0.00871 -0.00072
F34 0.01314 0.00809 0.00251
F35 0.00075 0.00283 0.00069
F36 -0.00076 0.00078 0.00198
Mg1 -0.00229 -0.00433 0.00177
Mg2 0.00286 -0.00228 -0.00574
Mg3 -0.00287 -0.00219 0.00012
Mg4 0.01493 -0.00503 0.03167
K1 0.00039 0.00214 -0.00217
K2 -0.00092 0.00118 0.00064
K3 0.00229 0.00013 -0.00011
K4 -0.00015 -0.00114 -0.00031
K5 0.00089 -0.00194 0.00343
K6 -0.00042 0.00083 0.00452
K7 -0.00096 -0.00015 -0.00114
K8 0.00078 0.00123 0.00075
K9 -0.00140 -0.00090 -0.00249
K10 0.00152 0.00121 0.00358
K11 0.00092 0.00202 0.00543
K12 -0.00050 -0.00077 -0.00189
Zn1 -0.00232 -0.00224 -0.00110
Zn2 0.01127 -0.00139 0.02349
Zn3 0.00274 -0.00250 -0.00509
Sn1 -0.00201 0.00388 0.00135
Sn2 0.00179 0.00129 0.00045
Sn3 -0.00071 0.00252 -0.00034
Sn4 0.00004 0.00215 -0.00490
Sn5 -0.00043 -0.00047 -0.00343

F25 moved by -0.00255 -0.00397 -0.01424
F1 0.00041 -0.00145 0.00318
F2 0.00033 -0.00113 -0.00095
F3 0.00044 0.00007 -0.00185
F4 0.00065 -0.00163 -0.00056
F5 0.00235 0.00058 -0.01722
F6 -0.00219 0.00231 0.00532
F7 -0.00099 -0.00030 -0.00169
F8 0.00022 -0.00111 -0.00229
F9 0.00007 -0.00237 0.00330
F10 0.00146 0.00045 0.00013
F11 -0.00075 0.00253 -0.00188
F12 0.00176 0.00261 -0.00191
F13 -0.00016 -0.00186 0.00327
F14 0.00069 0.00087 -0.00021
F15 -0.00001 0.00151 0.00018
F16 -0.00265 0.00255 -0.00316
F17 -0.00022 0.00133 -0.00014
F18 -0.00122 -0.00234 0.00293
F19 0.00049 -0.00020 -0.00120
F20 0.00038 0.00048 -0.00216
F21 -0.01255 -0.00504 -0.00335
F22 0.00409 0.01121 -0.00011
F23 0.00021 -0.00004 -0.00109
F24 0.00013 -0.00151 -0.00106
F25 0.05017 -0.01952 0.09587
F26 -0.00114 0.00129 -0.00309
F27 -0.00095 0.00054 -0.00356
F28 0.00039 -0.00076 0.00081
F29 0.00065 -0.00279 -0.00126
F30 -0.00303 0.00114 0.00900
F31 0.00436 -0.00199 -0.01555
F32 0.00002 -0.00062 -0.00155
F33 0.00233 0.01003 0.00054
F34 -0.01375 -0.00830 -0.00291
F35 -0.00019 -0.00050 -0.00269
F36 -0.00123 -0.00260 -0.00143
Mg1 0.00189 0.00249 -0.00366
Mg2 -0.00289 0.00179 0.00569
Mg3 0.00200 0.00533 -0.00487
Mg4 -0.01350 0.00266 -0.02799
K1 0.00020 -0.00080 0.00109
K2 -0.00047 0.00012 -0.00141
K3 0.00204 0.00104 0.00220
K4 -0.00043 -0.00036 0.00177
K5 -0.00137 0.00146 -0.00463
K6 0.00066 -0.00046 -0.00489
K7 -0.00139 -0.00288 0.00258
K8 0.00055 0.00044 -0.00037
K9 0.00049 0.00051 0.00315
K10 -0.00095 -0.00173 -0.00434
K11 -0.00090 -0.00117 -0.00480
K12 0.00103 0.00025 0.00337
Zn1 -0.00157 -0.00026 0.00459
Zn2 -0.01353 0.00696 -0.02482
Zn3 -0.00285 0.00117 0.00663
Sn1 0.00002 0.00282 -0.00460
Sn2 -0.00029 -0.00079 -0.00541
Sn3 -0.00037 -0.00150 0.00501
Sn4 0.00068 -0.00224 0.00079
Sn5 0.00033 0.00173 0.00354

F26 moved by 0.01500 0.00000 -0.00001
F1 0.00033 -0.00106 0.00174
F2 0.00030 0.00017 -0.00060
F3 0.00075 -0.00041 0.00082
F4 0.00005 -0.00047 0.00109
F5 0.00031 0.00006 0.00076
F6 -0.00051 0.00024 0.00007
F7 -0.00073 0.00012 -0.00136
F8 -0.00042 -0.00007 -0.00013
F9 -0.00042 -0.00121 0.00200
F10 0.00111 0.00093 -0.00071
F11 0.00040 0.00160 -0.00154
F12 -0.00017 -0.00062 0.00001
F13 0.00064 -0.00091 0.00078
F14 -0.00318 0.00593 -0.00441
F15 0.00011 0.00097 0.00222
F16 0.00034 -0.00090 0.00074
F17 -0.00119 0.00126 0.00277
F18 -0.00154 -0.00145 0.00148
F19 0.00833 -0.01504 -0.00374
F20 0.00021 -0.00107 -0.00045
F21 0.00021 -0.00020 0.00099
F22 0.01394 0.00698 0.00623
F23 0.00891 0.00341 0.00677
F24 0.00144 -0.00091 -0.00008
F25 0.00172 -0.00106 0.00201
F26 -0.06713 0.02099 -0.02689
F27 0.00035 0.00036 -0.00144
F28 0.00039 0.00046 0.00012
F29 0.00029 -0.00076 0.00042
F30 -0.00434 0.00112 0.00682
F31 0.01125 -0.00775 -0.00536
F32 -0.00314 0.00053 -0.00820
F33 0.00091 0.00016 0.00059
F34 -0.00567 -0.00781 0.00130
F35 0.00007 -0.00026 -0.00165
F36 -0.00097 -0.00062 0.00027
Mg1 0.00123 0.00066 -0.00070
Mg2 0.00032 0.00037 -0.00054
Mg3 0.00060 0.00073 -0.00364
Mg4 -0.00107 0.00029 -0.00071
K1 -0.00002 0.00113 -0.00121
K2 -0.00072 0.00061 -0.00103
K3 0.00228 0.00098 0.00165
K4 -0.00036 -0.00163 -0.00020
K5 -0.00061 -0.00089 -0.00224
K6 0.00334 0.00115 -0.00143
K7 -0.00582 -0.00360 0.00441
K8 -0.00049 -0.00011 0.00082
K9 -0.00057 0.00024 0.00017
K10 0.00067 0.00047 -0.00177
K11 -0.00055 0.00192 0.00020
K12 0.00275 0.00037 0.00219
Zn1 -0.00235 0.00098 0.00285
Zn2 0.01328 -0.00256 0.00667
Zn3 -0.00462 -0.00186 0.00394
Sn1 0.00554 0.00361 0.00261
Sn2 0.00091 -0.00002 -0.00385
Sn3 0.02313 -0.00697 0.01330
Sn4 0.00068 0.00176 -0.00546
Sn5 -0.00052 -0.00032 0.00078

F26 moved by -0.01500 0.00000 0.00001
F1 0.00000 0.00048 0.00007
F2 -0.00026 -0.00062 0.00040
F3 0.00077 0.00058 0.00115
F4 0.00008 -0.00029 -0.00066
F5 0.00032 0.00064 -0.00069
F6 -0.00002 0.00026 -0.00061
F7 -0.00102 0.00193 0.00013
F8 -0.00020 -0.00076 -0.00028
F9 -0.00034 -0.00232 0.00142
F10 0.00105 0.00117 -0.00055
F11 -0.00203 0.00313 -0.00055
F12 0.00148 0.00339 -0.00091
F13 0.00128 -0.00104 0.00184
F14 0.00486 -0.00513 0.00458
F15 0.00006 0.00101 -0.00099
F16 -0.00118 0.00091 -0.00178
F17 0.00087 -0.00011 -0.00240
F18 0.00038 -0.00234 0.00122
F19 -0.00860 0.01433 0.00168
F20 -0.00005 0.00235 -0.00066
F21 0.00034 0.00011 0.00051
F22 -0.01306 -0.00938 -0.00637
F23 -0.01102 -0.00619 -0.00667
F24 -0.00037 -0.00219 -0.00009
F25 -0.00225 0.00127 -0.00167
F26 0.06843 -0.02301 0.02388
F27 -0.00067 -0.00026 0.00008
F28 -0.00011 -0.00043 -0.00052
F29 0.00043 -0.00128 -0.00030
F30 0.00500 -0.00394 -0.00362
F31 -0.00977 0.00696 0.00513
F32 0.00245 -0.00186 0.00929
F33 0.00078 0.00106 -0.00065
F34 0.00523 0.00771 -0.00171
F35 0.00048 0.00258 -0.00035
F36 -0.00102 -0.00121 0.00027
Mg1 -0.00166 -0.00249 -0.00115
Mg2 -0.00039 -0.00084 0.00052
Mg3 -0.00147 0.00240 -0.00115
Mg4 0.00071 -0.00126 0.00237
K1 0.00062 0.00019 0.00012
K2 -0.00067 0.00070 0.00025
K3 0.00205 0.00020 0.00045
K4 -0.00023 0.00013 0.00166
K5 0.00014 0.00015 0.00087
K6 -0.00360 -0.00097 0.00136
K7 0.00354 0.00056 -0.00294
K8 0.00183 0.00175 -0.00044
K9 -0.00032 -0.00063 0.00049
K10 -0.00007 -0.00098 0.00097
K11 0.00057 -0.00069 0.00066
K12 -0.00222 -0.00090 -0.00070
Zn1 -0.00154 -0.00348 0.00065
Zn2 -0.01316 0.00618 -0.00534
Zn3 0.00454 0.00057 -0.00238
Sn1 -0.00761 0.00308 -0.00582
Sn2 0.00061 0.00055 -0.00112
Sn3 -0.02450 0.00855 -0.00931
Sn4 0.00004 -0.00185 0.00134
Sn5 0.00046 0.00158 -0.00070

F26 moved by 0.00445 0.01433 0.00000
F1 -0.00049 0.00198 -0.00046
F2 0.00112 0.00193 0.00039
F3 0.00065 0.00151 0.00138
F4 0.00008 -0.00076 -0.00004
F5 0.00034 0.00058 -0.00050
F6 0.00040 0.00154 -0.00162
F7 -0.00118 0.00355 -0.00001
F8 -0.00017 0.00042 0.00092
F9 -0.00053 -0.00329 0.00540
F10 0.00182 0.00391 -0.00088
F11 -0.00079 0.00414 -0.00106
F12 0.00131 0.00312 -0.00081
F13 -0.00057 -0.00344 0.00235
F14 0.00238 0.01604 -0.00748
F15 0.00010 0.00111 -0.00054
F16 -0.00104 0.00105 -0.00175
F17 0.00015 0.00078 -0.00127
F18 -0.00384 0.00157 0.00217
F19 -0.00764 0.00469 0.00039
F20 -0.00018 0.00212 -0.00071
F21 0.00030 -0.00046 -0.00023
F22 0.00186 -0.00554 0.00192
F23 0.00565 -0.00362 0.00725
F24 -0.00014 -0.00252 -0.00050
F25 -0.00083 0.00027 -0.00160
F26 0.00195 -0.06401 0.02272
F27 0.00059 -0.00107 0.00128
F28 0.00060 0.00023 0.00017
F29 0.00047 -0.00168 0.00014
F30 0.00127 -0.00568 -0.00281
F31 -0.00419 0.00128 0.00227
F32 -0.00011 -0.00562 0.00060
F33 0.00103 0.00178 -0.00072
F34 0.00031 0.01343 -0.00729
F35 0.00051 0.00319 -0.00053
F36 -0.00134 -0.00178 0.00114
Mg1 -0.00228 -0.00715 0.00018
Mg2 -0.00019 -0.00105 -0.00057
Mg3 -0.00059 0.00432 -0.00172
Mg4 -0.00004 -0.00156 0.00308
K1 0.00050 -0.00008 0.00014
K2 -0.00087 -0.00043 -0.00037
K3 0.00184 -0.00188 0.00116
K4 -0.00019 0.00052 0.00014
K5 -0.00029 0.00092 -0.00051
K6 0.00084 0.00365 -0.00029
K7 -0.00247 0.00166 0.00076
K8 0.00031 0.00013 -0.00035
K9 -0.00038 -0.00070 0.00017
K10 0.00029 -0.00096 0.00153
K11 0.00065 -0.00176 0.00101
K12 0.00082 -0.00067 -0.00182
Zn1 -0.00163 -0.00501 0.00103
Zn2 0.00409 0.00876 0.00287
Zn3 -0.00070 -0.00276 -0.00247
Sn1 0.00370 0.00495 -0.00896
Sn2 0.00140 -0.00152 -0.00258
Sn3 -0.00433 0.02878 -0.01179
Sn4 -0.00008 -0.00211 0.00073
Sn5 -0.00025 0.00321 -0.00082

F26 moved by -0.00445 -0.01433 0.00000
F1 0.00083 -0.00257 0.00229
F2 -0.00112 -0.00237 -0.00061
F3 0.00086 -0.00135 0.00058
F4 0.00006 0.00000 0.00047
F5 0.00029 0.00012 0.00056
F6 -0.00095 -0.00102 0.00110
F7 -0.00056 -0.00151 -0.00123
F8 -0.00046 -0.00124 -0.00133
F9 -0.00022 -0.00027 -0.00191
F10 0.00035 -0.00179 -0.00039
F11 -0.00083 0.00058 -0.00103
F12 0.00000 -0.00037 -0.00009
F13 0.00245 0.00144 0.00025
F14 -0.00052 -0.01453 0.00730
F15 0.00006 0.00087 0.00178
F16 0.00020 -0.00104 0.00072
F17 -0.00049 0.00038 0.00166
F18 0.00260 -0.00532 0.00054
F19 0.00742 -0.00584 -0.00248
F20 0.00035 -0.00085 -0.00041
F21 0.00025 0.00038 0.00171
F22 -0.00131 0.00289 -0.00224
F23 -0.00763 0.00100 -0.00696
F24 0.00120 -0.00058 0.00034
F25 0.00033 -0.00004 0.00193
F26 0.00009 0.06115 -0.02398
F27 -0.00089 0.00116 -0.00262
F28 -0.00031 -0.00021 -0.00056
F29 0.00025 -0.00037 -0.00003
F30 -0.00054 0.00285 0.00593
F31 0.00549 -0.00185 -0.00242
F32 -0.00052 0.00430 0.00055
F33 0.00067 -0.00056 0.00066
F34 -0.00061 -0.01379 0.00712
F35 0.00005 -0.00085 -0.00147
F36 -0.00065 -0.00005 -0.00060
Mg1 0.00188 0.00535 -0.00204
Mg2 0.00012 0.00058 0.00056
Mg3 -0.00027 -0.00115 -0.00306
Mg4 -0.00031 0.00057 -0.00141
K1 0.00009 0.00141 -0.00123
K2 -0.00053 0.00173 -0.00042
K3 0.00248 0.00304 0.00095
K4 -0.00040 -0.00203 0.00131
K5 -0.00019 -0.00165 -0.00083
K6 -0.00081 -0.00335 0.00006
K7 0.00015 -0.00465 0.00067
K8 0.00101 0.00155 0.00073
K9 -0.00052 0.00030 0.00049
K10 0.00031 0.00044 -0.00233
K11 -0.00064 0.00298 -0.00015
K12 -0.00028 -0.00010 0.00318
Zn1 -0.00227 0.00252 0.00248
Zn2 -0.00494 -0.00435 -0.00281
Zn3 0.00066 0.00140 0.00399
Sn1 -0.00561 0.00186 0.00574
Sn2 0.00013 0.00206 -0.00242
Sn3 0.00275 -0.02731 0.01565
Sn4 0.00080 0.00202 -0.00487
Sn5 0.00018 -0.00196 0.00090

F26 moved by 0.00255 0.00397 0.01424
F1 0.00053 -0.00115 0.00230
F2 -0.00024 0.00027 -0.00257
F3 0.00075 0.00020 0.00121
F4 0.00027 -0.00063 0.00305
F5 0.00025 0.00004 0.00175
F6 -0.00058 -0.00048 0.00046
F7 -0.00041 0.00045 -0.00274
F8 -0.00020 0.00028 0.00026
F9 -0.00049 -0.00136 0.00642
F10 0.00198 0.00286 -0.00172
F11 0.00040 0.00067 -0.00258
F12 -0.00042 -0.00125 0.00062
F13 -0.00002 -0.00046 0.00194
F14 -0.00227 -0.00189 -0.00577
F15 0.00024 0.00092 0.00325
F16 0.00075 -0.00149 0.00200
F17 -0.00213 0.00171 0.00455
F18 -0.00622 0.00300 0.00382
F19 -0.00408 0.00207 -0.00888
F20 0.00016 -0.00169 -0.00006
F21 -0.00036 -0.00063 0.00259
F22 0.01169 0.00543 0.00179
F23 0.00890 0.00284 0.00365
F24 0.00129 -0.00106 0.00105
F25 0.00112 -0.00156 0.00205
F26 -0.02940 0.01409 -0.08460
F27 -0.00041 0.00096 -0.00040
F28 0.00110 0.00089 0.00132
F29 -0.00170 0.00108 0.00269
F30 -0.00227 0.00131 0.01783
F31 0.00448 -0.00319 -0.00701
F32 -0.00745 -0.00033 0.02585
F33 0.00078 -0.00014 0.00103
F34 -0.00371 -0.01112 -0.00018
F35 0.00001 0.00062 -0.00204
F36 -0.00070 -0.00004 0.00131
Mg1 0.00082 0.00099 0.00080
Mg2 -0.00013 -0.00004 -0.00236
Mg3 0.00238 0.00014 -0.00835
Mg4 -0.00069 0.00114 -0.00244
K1 -0.00011 0.00155 -0.00207
K2 -0.00097 -0.00008 -0.00232
K3 0.00228 0.00112 0.00239
K4 -0.00063 -0.00198 -0.00162
K5 -0.00121 -0.00112 -0.00356
K6 -0.00055 0.00071 0.00333
K7 -0.00134 -0.00145 0.00495
K8 0.00010 -0.00035 0.00204
K9 -0.00042 -0.00005 -0.00074
K10 0.00047 0.00143 -0.00284
K11 -0.00034 0.00128 0.00127
K12 0.00089 -0.00101 0.00423
Zn1 -0.00253 0.00078 0.00410
Zn2 0.00698 -0.00022 0.01425
Zn3 -0.00242 -0.00325 0.00428
Sn1 0.00730 -0.00544 -0.00199
Sn2 0.00202 -0.00092 -0.00759
Sn3 0.01190 -0.00428 0.03546
Sn4 0.00102 0.00285 -0.00818
Sn5 0.00354 -0.00300 -0.00702

F26 moved by -0.00255 -0.00397 -0.01424
F1 -0.00021 0.00060 -0.00050
F2 0.00026 -0.00068 0.00237
F3 0.00076 -0.00003 0.00077
F4 -0.00014 -0.00014 -0.00259
F5 0.00039 0.00065 -0.00168
F6 0.00004 0.00100 -0.00102
F7 -0.00134 0.00162 0.00151
F8 -0.00042 -0.00110 -0.00065
F9 -0.00027 -0.00219 -0.00294
F10 0.00020 -0.00072 0.00044
F11 -0.00204 0.00406 0.00050
F12 0.00174 0.00402 -0.00152
F13 0.00191 -0.00151 0.00065
F14 0.00400 0.00260 0.00597
F15 -0.00006 0.00107 -0.00202
F16 -0.00159 0.00150 -0.00304
F17 0.00180 -0.00055 -0.00417
F18 0.00495 -0.00671 -0.00112
F19 0.00411 -0.00341 0.00670
F20 0.00000 0.00299 -0.00105
F21 0.00089 0.00053 -0.00111
F22 -0.01090 -0.00794 -0.00212
F23 -0.01105 -0.00557 -0.00338
F24 -0.00022 -0.00204 -0.00120
F25 -0.00163 0.00178 -0.00175
F26 0.03033 -0.01652 0.08378
F27 0.00012 -0.00089 -0.00091
F28 -0.00081 -0.00086 -0.00173
F29 0.00244 -0.00314 -0.00258
F30 0.00295 -0.00416 -0.01413
F31 -0.00324 0.00261 0.00686
F32 0.00719 -0.00099 -0.02578
F33 0.00092 0.00138 -0.00109
F34 0.00330 0.01102 -0.00029
F35 0.00055 0.00173 0.00005
F36 -0.00129 -0.00180 -0.00076
Mg1 -0.00125 -0.00287 -0.00263
Mg2 0.00005 -0.00042 0.00232
Mg3 -0.00320 0.00300 0.00353
Mg4 0.00034 -0.00212 0.00413
K1 0.00071 -0.00023 0.00098
K2 -0.00043 0.00138 0.00154
K3 0.00204 0.00005 -0.00029
K4 0.00004 0.00048 0.00306
K5 0.00072 0.00038 0.00221
K6 0.00069 -0.00037 -0.00363
K7 -0.00097 -0.00155 -0.00354
K8 0.00122 0.00203 -0.00164
K9 -0.00048 -0.00034 0.00139
K10 0.00013 -0.00193 0.00205
K11 0.00036 -0.00008 -0.00039
K12 -0.00035 0.00026 -0.00291
Zn1 -0.00136 -0.00330 -0.00061
Zn2 -0.00668 0.00381 -0.01315
Zn3 0.00237 0.00190 -0.00281
Sn1 -0.00915 0.01208 -0.00114
Sn2 -0.00048 0.00142 0.00262
Sn3 -0.01401 0.00690 -0.03251
Sn4 -0.00031 -0.00297 0.00405
Sn5 -0.00368 0.00431 0.00714

F27 moved by 0.01500 0.00000 -0.00001
F1 0.00091 -0.00127 0.00213
F2 0.00119 -0.00093 0.00151
F3 0.00171 0.00046 0.00034
F4 0.00111 -0.00022 -0.00067
F5 0.00025 0.00075 0.00010
F6 -0.00028 0.00000 0.00039
F7 -0.00119 0.00103 -0.00013
F8 0.01486 -0.01104 -0.00467
F9 -0.00020 -0.00136 0.00176
F10 0.00115 0.00055 0.00007
F11 -0.00068 0.00207 -0.00117
F12 0.00030 -0.00056 -0.00101
F13 0.00081 -0.00061 0.00154
F14 0.00131 0.00048 0.00041
F15 0.00072 0.00068 0.00013
F16 -0.00019 -0.00059 -0.00034
F17 0.00003 -0.00058 -0.00019
F18 -0.00126 -0.00149 0.00305
F19 0.00030 -0.00054 -0.00185
F20 0.00105 -0.00087 -0.00198
F21 0.00015 0.00006 0.00083
F22 0.00028 -0.00051 0.00039
F23 0.01155 0.00970 0.00678
F24 -0.00408 0.00299 -0.00374
F25 -0.00016 0.00003 0.00101
F26 0.00114 -0.00046 -0.00162
F27 -0.07278 0.02687 -0.03370
F28 0.00014 -0.00019 0.00134
F29 -0.00369 0.00045 -0.00309
F30 0.00031 -0.00107 0.00185
F31 -0.00430 0.00185 0.00488
F32 0.01422 -0.01554 -0.00492
F33 0.00028 -0.00077 0.00018
F34 -0.00037 -0.00031 0.00010
F35 -0.00408 -0.00469 0.00041
F36 0.01213 0.00291 0.00765
Mg1 -0.00101 -0.00010 -0.00245
Mg2 -0.00513 -0.00142 0.00344
Mg3 -0.00013 0.00092 -0.00202
Mg4 0.00009 -0.00003 0.00029
K1 0.00035 0.00101 -0.00013
K2 -0.00095 0.00109 -0.00095
K3 0.00174 0.00221 0.00073
K4 -0.00306 -0.00267 0.00363
K5 -0.00036 -0.00126 -0.00175
K6 -0.00019 -0.00036 -0.00143
K7 0.00079 -0.00291 0.00085
K8 0.00056 0.00084 -0.00038
K9 0.00213 0.00021 0.00168
K10 0.00021 0.00013 -0.00057
K11 0.00035 0.00124 -0.00076
K12 -0.00106 -0.00140 0.00235
Zn1 -0.00051 0.00005 0.00256
Zn2 0.00070 0.00120 -0.00133
Zn3 0.01382 -0.00606 0.01007
Sn1 -0.00060 0.00269 -0.00242
Sn2 0.00140 0.00222 -0.00547
Sn3 -0.00623 -0.00057 0.00563
Sn4 -0.00051 0.00301 -0.00077
Sn5 0.02492 -0.00730 0.01173

F27 moved by -0.01500 0.00000 0.00001
F1 -0.00059 0.00070 -0.00031
F2 -0.00121 0.00051 -0.00173
F3 -0.00017 -0.00030 0.00164
F4 -0.00100 -0.00055 0.00109
F5 0.00039 -0.00006 -0.00004
F6 -0.00026 0.00051 -0.00093
F7 -0.00055 0.00102 -0.00110
F8 -0.01519 0.00995 0.00424
F9 -0.00056 -0.00218 0.00169
F10 0.00101 0.00157 -0.00134
F11 -0.00096 0.00266 -0.00091
F12 0.00101 0.00332 0.00010
F13 0.00108 -0.00136 0.00108
F14 0.00043 0.00039 -0.00028
F15 -0.00055 0.00131 0.00109
F16 -0.00066 0.00062 -0.00070
F17 -0.00036 0.00174 0.00056
F18 0.00006 -0.00228 -0.00035
F19 -0.00035 -0.00063 -0.00025
F20 -0.00089 0.00216 0.00087
F21 0.00039 -0.00015 0.00066
F22 0.00032 -0.00207 -0.00072
F23 -0.01325 -0.01216 -0.00626
F24 0.00511 -0.00622 0.00365
F25 -0.00034 0.00018 -0.00068
F26 0.00013 -0.00168 -0.00054
F27 0.07278 -0.02720 0.03195
F28 0.00014 0.00022 -0.00174
F29 0.00439 -0.00251 0.00336
F30 0.00040 -0.00176 0.00137
F31 0.00561 -0.00247 -0.00511
F32 -0.01516 0.01469 0.00604
F33 0.00142 0.00200 -0.00024
F34 0.00000 0.00021 -0.00048
F35 0.00462 0.00707 -0.00243
F36 -0.01451 -0.00488 -0.00742
Mg1 0.00059 -0.00174 0.00060
Mg2 0.00504 0.00100 -0.00343
Mg3 -0.00069 0.00221 -0.00278
Mg4 -0.00044 -0.00096 0.00138
K1 0.00025 0.00032 -0.00095
K2 -0.00044 0.00022 0.00017
K3 0.00259 -0.00103 0.00137
K4 0.00265 0.00121 -0.00223
K5 -0.00013 0.00052 0.00040
K6 0.00038 0.00071 0.00108
K7 -0.00314 -0.00008 0.00062
K8 0.00077 0.00083 0.00076
K9 -0.00302 -0.00057 -0.00099
K10 0.00039 -0.00064 -0.00022
K11 -0.00034 -0.00003 0.00163
K12 0.00137 0.00084 -0.00077
Zn1 -0.00340 -0.00257 0.00093
Zn2 -0.00152 0.00321 0.00145
Zn3 -0.01318 0.00408 -0.00728
Sn1 -0.00139 0.00398 -0.00083
Sn2 0.00012 -0.00168 0.00050
Sn3 0.00516 0.00153 -0.00097
Sn4 0.00123 -0.00312 -0.00335
Sn5 -0.02564 0.00948 -0.01266

F27 moved by 0.00445 0.01433 0.00000
F1 -0.00052 0.00082 -0.00043
F2 -0.00035 -0.00050 -0.00131
F3 0.00158 0.00200 0.00110
F4 0.00019 -0.00116 0.00149
F5 0.00082 0.00116 0.00111
F6 -0.00027 0.00052 -0.00070
F7 -0.00004 0.00164 -0.00191
F8 -0.00702 0.00111 0.00165
F9 -0.00053 -0.00242 0.00117
F10 0.00107 0.00178 -0.00143
F11 -0.00041 0.00439 -0.00087
F12 0.00113 0.00428 -0.00017
F13 0.00098 -0.00143 0.00124
F14 0.00119 0.00150 0.00054
F15 0.00074 0.00262 0.00069
F16 -0.00103 0.00228 -0.00069
F17 -0.00035 0.00156 0.00021
F18 -0.00020 -0.00181 -0.00010
F19 -0.00011 -0.00033 0.00000
F20 -0.00132 0.00404 0.00097
F21 0.00019 -0.00050 0.00160
F22 0.00012 -0.00212 0.00019
F23 0.00220 -0.00390 0.00337
F24 0.00086 0.01797 -0.00908
F25 -0.00026 -0.00003 -0.00004
F26 0.00108 -0.00210 -0.00003
F27 0.00440 -0.06470 0.01185
F28 0.00005 0.00013 -0.00150
F29 0.00069 -0.00562 -0.00057
F30 0.00038 -0.00197 0.00175
F31 0.00156 -0.00387 -0.00315
F32 -0.01008 0.00336 0.00358
F33 0.00137 0.00211 -0.00025
F34 -0.00015 -0.00035 -0.00090
F35 0.00166 0.01056 -0.00645
F36 0.00630 -0.00505 0.00705
Mg1 -0.00006 -0.00162 0.00097
Mg2 -0.00048 -0.00167 -0.00276
Mg3 -0.00068 0.00354 -0.00284
Mg4 -0.00035 -0.00162 0.00022
K1 -0.00001 -0.00190 -0.00051
K2 -0.00057 -0.00005 0.00040
K3 0.00269 -0.00140 0.00148
K4 -0.00130 0.00270 0.00096
K5 -0.00015 0.00096 -0.00077
K6 0.00021 0.00098 -0.00023
K7 -0.00087 -0.00294 -0.00278
K8 0.00069 0.00023 0.00051
K9 -0.00042 0.00615 0.00212
K10 0.00037 -0.00080 -0.00051
K11 -0.00005 0.00019 0.00204
K12 -0.00120 0.00242 0.00204
Zn1 -0.00428 -0.00654 0.00215
Zn2 -0.00096 0.00403 0.00063
Zn3 0.00313 0.00765 0.00227
Sn1 -0.00124 0.00350 -0.00145
Sn2 0.00043 -0.00174 0.00040
Sn3 0.00003 -0.00115 -0.00066
Sn4 0.00106 -0.00558 -0.00277
Sn5 -0.00192 0.02868 -0.01059

F27 moved by -0.00445 -0.01433 0.00000
F1 0.00085 -0.00139 0.00225
F2 0.00036 0.00008 0.00110
F3 -0.00010 -0.00183 0.00088
F4 -0.00005 0.00040 -0.00105
F5 -0.00020 -0.00046 -0.00105
F6 -0.00028 -0.00001 0.00015
F7 -0.00172 0.00042 0.00069
F8 0.00638 -0.00186 -0.00204
F9 -0.00022 -0.00113 0.00228
F10 0.00110 0.00034 0.00016
F11 -0.00123 0.00034 -0.00120
F12 0.00019 -0.00151 -0.00073
F13 0.00091 -0.00054 0.00137
F14 0.00054 -0.00064 -0.00042
F15 -0.00056 -0.00065 0.00053
F16 0.00019 -0.00229 -0.00036
F17 0.00002 -0.00042 0.00015
F18 -0.00101 -0.00196 0.00280
F19 0.00007 -0.00084 -0.00212
F20 0.00150 -0.00278 -0.00208
F21 0.00035 0.00042 -0.00013
F22 0.00048 -0.00047 -0.00051
F23 -0.00409 0.00117 -0.00298
F24 0.00031 -0.02032 0.00860
F25 -0.00024 0.00025 0.00037
F26 0.00018 -0.00005 -0.00214
F27 -0.00411 0.06428 -0.01184
F28 0.00023 -0.00011 0.00111
F29 0.00004 0.00356 0.00081
F30 0.00033 -0.00086 0.00147
F31 -0.00022 0.00325 0.00289
F32 0.00941 -0.00474 -0.00260
F33 0.00033 -0.00090 0.00019
F34 -0.00022 0.00025 0.00051
F35 -0.00108 -0.00835 0.00460
F36 -0.00838 0.00325 -0.00655
Mg1 -0.00036 -0.00023 -0.00282
Mg2 0.00043 0.00117 0.00274
Mg3 -0.00016 -0.00042 -0.00195
Mg4 0.00001 0.00064 0.00149
K1 0.00061 0.00321 -0.00056
K2 -0.00083 0.00136 -0.00118
K3 0.00163 0.00256 0.00061
K4 0.00079 -0.00415 0.00045
K5 -0.00033 -0.00171 -0.00058
K6 -0.00001 -0.00063 -0.00010
K7 -0.00147 -0.00001 0.00423
K8 0.00064 0.00145 -0.00013
K9 -0.00042 -0.00716 -0.00183
K10 0.00023 0.00029 -0.00027
K11 0.00007 0.00102 -0.00118
K12 0.00167 -0.00297 -0.00053
Zn1 0.00041 0.00407 0.00132
Zn2 0.00015 0.00037 -0.00050
Zn3 -0.00330 -0.00895 -0.00090
Sn1 -0.00074 0.00318 -0.00180
Sn2 0.00110 0.00229 -0.00537
Sn3 -0.00111 0.00220 0.00535
Sn4 -0.00036 0.00552 -0.00135
Sn5 0.00128 -0.02697 0.01002

F27 moved by 0.00255 0.00397 0.01424
F1 0.00126 -0.00191 0.00316
F2 0.00112 -0.00161 0.00145
F3 0.00089 0.00030 -0.00133
F4 -0.00035 0.00069 0.00036
F5 0.00067 0.00118 0.00056
F6 -0.00035 0.00003 0.00139
F7 -0.00144 0.00023 0.00016
F8 0.00611 -0.00506 -0.00891
F9 -0.00075 -0.00193 0.00416
F10 0.00114 0.00023 0.00050
F11 -0.00074 0.00262 -0.00166
F12 0.00004 0.00070 -0.00114
F13 0.00033 -0.00088 0.00354
F14 0.00123 0.00122 0.00069
F15 0.00046 -0.00047 -0.00026
F16 -0.00044 0.00045 -0.00011
F17 0.00017 -0.00088 -0.00050
F18 -0.00158 -0.00144 0.00392
F19 0.00072 -0.00002 -0.00024
F20 0.00176 -0.00066 -0.00375
F21 0.00043 0.00126 0.00247
F22 0.00042 0.00068 0.00173
F23 0.01305 0.00994 0.00394
F24 -0.00220 -0.00282 -0.00582
F25 0.00036 -0.00006 0.00301
F26 0.00007 0.00087 -0.00107
F27 -0.03686 0.00623 -0.08784
F28 0.00022 -0.00036 0.00193
F29 -0.00141 -0.00241 0.02005
F30 -0.00031 -0.00054 0.00349
F31 -0.00483 0.00276 0.01822
F32 -0.00562 0.00350 -0.00575
F33 0.00018 -0.00105 0.00074
F34 -0.00112 -0.00085 0.00147
F35 -0.00358 -0.00958 0.00035
F36 0.00987 0.00197 0.00290
Mg1 -0.00071 0.00087 -0.00397
Mg2 -0.00252 -0.00246 0.00383
Mg3 0.00244 -0.00073 -0.00732
Mg4 -0.00051 -0.00074 -0.00165
K1 0.00034 0.00106 0.00036
K2 -0.00094 0.00141 -0.00171
K3 0.00175 0.00202 0.00174
K4 -0.00057 -0.00055 0.00471
K5 -0.00096 -0.00151 -0.00313
K6 -0.00068 -0.00080 -0.00279
K7 -0.00066 -0.00647 0.00071
K8 0.00055 0.00063 -0.00104
K9 0.00009 0.00478 0.00724
K10 0.00042 -0.00021 -0.00160
K11 0.00020 0.00226 -0.00200
K12 0.00152 0.00077 0.00310
Zn1 -0.00007 0.00138 0.00436
Zn2 0.00261 -0.00071 -0.00599
Zn3 0.00979 -0.00481 0.02097
Sn1 -0.00034 0.00243 -0.00554
Sn2 0.00137 0.00341 -0.00728
Sn3 -0.00322 -0.00452 0.00375
Sn4 -0.00047 0.00265 0.00091
Sn5 0.01165 -0.00248 0.03078

F27 moved by -0.00255 -0.00397 -0.01424
F1 -0.00094 0.00133 -0.00134
F2 -0.00112 0.00118 -0.00171
F3 0.00062 -0.00011 0.00330
F4 0.00049 -0.00145 0.00009
F5 -0.00004 -0.00049 -0.00048
F6 -0.00019 0.00048 -0.00192
F7 -0.00031 0.00182 -0.00139
F8 -0.00679 0.00427 0.00845
F9 0.00001 -0.00160 -0.00071
F10 0.00103 0.00189 -0.00177
F11 -0.00089 0.00212 -0.00043
F12 0.00128 0.00208 0.00025
F13 0.00157 -0.00109 -0.00095
F14 0.00050 -0.00035 -0.00058
F15 -0.00030 0.00244 0.00149
F16 -0.00041 -0.00044 -0.00093
F17 -0.00050 0.00204 0.00087
F18 0.00037 -0.00233 -0.00122
F19 -0.00077 -0.00115 -0.00190
F20 -0.00160 0.00195 0.00263
F21 0.00011 -0.00136 -0.00099
F22 0.00018 -0.00323 -0.00205
F23 -0.01467 -0.01242 -0.00354
F24 0.00327 -0.00046 0.00574
F25 -0.00085 0.00027 -0.00265
F26 0.00118 -0.00300 -0.00112
F27 0.03604 -0.00574 0.08673
F28 0.00007 0.00038 -0.00233
F29 0.00228 0.00040 -0.02075
F30 0.00102 -0.00229 -0.00027
F31 0.00603 -0.00334 -0.01793
F32 0.00515 -0.00496 0.00662
F33 0.00151 0.00227 -0.00079
F34 0.00072 0.00073 -0.00185
F35 0.00410 0.01185 -0.00238
F36 -0.01213 -0.00386 -0.00240
Mg1 0.00030 -0.00270 0.00213
Mg2 0.00246 0.00198 -0.00389
Mg3 -0.00333 0.00389 0.00254
Mg4 0.00016 -0.00024 0.00331
K1 0.00026 0.00027 -0.00145
K2 -0.00045 -0.00010 0.00092
K3 0.00258 -0.00086 0.00037
K4 0.00002 -0.00093 -0.00328
K5 0.00048 0.00077 0.00177
K6 0.00086 0.00114 0.00244
K7 -0.00168 0.00346 0.00081
K8 0.00078 0.00104 0.00142
K9 -0.00095 -0.00566 -0.00679
K10 0.00018 -0.00030 0.00080
K11 -0.00019 -0.00102 0.00287
K12 -0.00103 -0.00129 -0.00156
Zn1 -0.00381 -0.00390 -0.00084
Zn2 -0.00337 0.00508 0.00605
Zn3 -0.00834 0.00237 -0.01774
Sn1 -0.00164 0.00423 0.00230
Sn2 0.00015 -0.00289 0.00230
Sn3 0.00210 0.00554 0.00099
Sn4 0.00120 -0.00276 -0.00505
Sn5 -0.01278 0.00508 -0.03196

F28 moved by 0.01500 0.00000 -0.00001
F1 -0.00471 0.00310 -0.00282
F2 0.00007 -0.00049 0.00008
F3 0.00075 0.00024 0.00129
F4 0.00028 0.00038 -0.00044
F5 0.00022 0.00204 0.00018
F6 0.00023 -0.00052 -0.00073
F7 -0.00132 0.00073 -0.00068
F8 -0.00033 -0.00034 -0.00011
F9 0.00883 -0.00043 0.00085
F10 0.00203 -0.00108 0.00158
F11 -0.00099 0.00217 -0.00007
F12 0.00050 0.00180 -0.00022
F13 0.00654 -0.00396 -0.00090
F14 0.00099 0.00065 0.00149
F15 0.00167 0.00056 0.00002
F16 -0.00001 0.00016 -0.00032
F17 -0.00839 0.00101 0.00142
F18 0.00284 -0.00554 -0.00341
F19 0.00163 0.00015 0.00123
F20 -0.00018 0.00103 0.00009
F21 0.00016 0.00067 0.00050
F22 0.00047 0.00031 0.00097
F23 -0.00094 -0.00137 0.00038
F24 -0.00102 -0.00330 0.00191
F25 -0.00046 0.00211 -0.00061
F26 0.00089 -0.00068 -0.00024
F27 -0.00016 -0.00005 -0.00057
F28 -0.11641 -0.04509 -0.02268
F29 0.00035 -0.00177 -0.00008
F30 0.00087 -0.00035 0.00163
F31 0.00057 0.00011 0.00015
F32 -0.00049 -0.00039 0.00115
F33 0.00998 0.01605 -0.00240
F34 -0.00022 0.00067 -0.00053
F35 0.00040 0.00128 -0.00095
F36 -0.00149 -0.00193 0.00002
Mg1 0.00185 0.00056 -0.00028
Mg2 0.00020 -0.00110 0.00023
Mg3 -0.00239 0.00076 -0.00186
Mg4 -0.00264 -0.00376 0.00140
K1 -0.00019 -0.00078 -0.00291
K2 0.00791 -0.00653 -0.00075
K3 0.00212 0.00071 0.00033
K4 -0.00139 0.00000 0.00118
K5 0.00110 -0.00270 0.00003
K6 0.00019 -0.00028 -0.00018
K7 -0.00112 -0.00168 -0.00019
K8 0.00262 0.00117 -0.00547
K9 -0.00051 -0.00049 0.00037
K10 0.00119 -0.00183 -0.00011
K11 -0.00081 0.00029 0.00177
K12 0.00031 -0.00035 0.00060
Zn1 -0.00171 -0.00117 0.00116
Zn2 -0.00062 0.00020 -0.00020
Zn3 -0.00015 -0.00075 0.00041
Sn1 -0.00980 0.00490 -0.00309
Sn2 0.09709 0.04168 0.03387
Sn3 -0.00058 0.00005 0.00023
Sn4 0.00159 -0.00002 -0.00344
Sn5 0.00255 0.00320 -0.00003

F28 moved by -0.01500 0.00000 0.00001
F1 0.00492 -0.00377 0.00463
F2 -0.00005 0.00006 -0.00029
F3 0.00076 -0.00006 0.00069
F4 -0.00014 -0.00115 0.00088
F5 0.00041 -0.00132 -0.00011
F6 -0.00076 0.00105 0.00017
F7 -0.00043 0.00131 -0.00054
F8 -0.00030 -0.00048 -0.00029
F9 -0.00979 -0.00322 0.00262
F10 0.00016 0.00320 -0.00289
F11 -0.00065 0.00256 -0.00199
F12 0.00082 0.00098 -0.00068
F13 -0.00462 0.00188 0.00349
F14 0.00075 0.00021 -0.00138
F15 -0.00148 0.00143 0.00125
F16 -0.00083 -0.00013 -0.00070
F17 0.00798 0.00012 -0.00107
F18 -0.00401 0.00180 0.00613
F19 -0.00173 -0.00132 -0.00337
F20 0.00034 0.00026 -0.00120
F21 0.00038 -0.00074 0.00099
F22 0.00015 -0.00286 -0.00129
F23 -0.00095 -0.00128 -0.00002
F24 0.00205 0.00017 -0.00207
F25 -0.00005 -0.00188 0.00094
F26 0.00038 -0.00147 -0.00194
F27 -0.00015 0.00014 -0.00077
F28 0.11236 0.04000 0.01982
F29 0.00037 -0.00028 0.00020
F30 -0.00015 -0.00249 0.00159
F31 0.00074 -0.00073 -0.00031
F32 -0.00008 -0.00094 -0.00023
F33 -0.00826 -0.01469 0.00231
F34 -0.00015 -0.00078 0.00015
F35 0.00016 0.00107 -0.00105
F36 -0.00049 0.00010 0.00052
Mg1 -0.00231 -0.00238 -0.00156
Mg2 -0.00027 0.00061 -0.00025
Mg3 0.00157 0.00241 -0.00293
Mg4 0.00229 0.00273 0.00028
K1 0.00079 0.00209 0.00179
K2 -0.01012 0.00860 0.00015
K3 0.00221 0.00046 0.00177
K4 0.00081 -0.00149 0.00026
K5 -0.00160 0.00199 -0.00138
K6 0.00001 0.00062 -0.00016
K7 -0.00123 -0.00135 0.00163
K8 -0.00136 0.00051 0.00594
K9 -0.00039 0.00009 0.00029
K10 -0.00058 0.00131 -0.00068
K11 0.00084 0.00092 -0.00089
K12 0.00021 -0.00017 0.00088
Zn1 -0.00217 -0.00134 0.00233
Zn2 -0.00019 0.00419 0.00031
Zn3 0.00008 -0.00059 0.00111
Sn1 0.00792 0.00181 -0.00009
Sn2 -0.09014 -0.03672 -0.03662
Sn3 -0.00050 0.00098 0.00446
Sn4 -0.00090 -0.00009 -0.00071
Sn5 -0.00262 -0.00190 0.00016

F28 moved by 0.00445 0.01433 0.00000
F1 0.00529 0.01669 -0.00667
F2 -0.00017 0.00026 -0.00061
F3 0.00071 0.00045 0.00087
F4 0.00057 0.00069 -0.00087
F5 0.00028 0.00303 -0.00040
F6 -0.00055 0.00186 -0.00088
F7 -0.00086 0.00050 -0.00188
F8 -0.00027 -0.00018 -0.00046
F9 0.00695 -0.00370 0.00053
F10 0.00053 -0.00078 -0.00187
F11 -0.00108 0.00184 0.00005
F12 0.00068 0.00228 -0.00018
F13 -0.00447 0.00001 0.00275
F14 0.00100 0.00039 0.00161
F15 0.00158 0.00075 0.00218
F16 -0.00018 0.00099 0.00028
F17 -0.00178 0.00412 0.00583
F18 0.00205 -0.00726 -0.00385
F19 0.00070 -0.00005 0.00179
F20 -0.00040 0.00120 0.00024
F21 -0.00034 0.00223 0.00031
F22 0.00134 0.00137 0.00265
F23 -0.00105 -0.00136 0.00037
F24 -0.00168 -0.00361 0.00133
F25 -0.00046 0.00347 -0.00004
F26 0.00113 -0.00086 -0.00007
F27 -0.00035 0.00021 -0.00103
F28 -0.07699 -0.10005 -0.02221
F29 0.00012 -0.00284 -0.00173
F30 0.00071 0.00000 0.00229
F31 0.00049 0.00069 0.00035
F32 -0.00005 -0.00065 0.00022
F33 0.00498 0.01179 -0.00109
F34 0.00022 0.00236 -0.00097
F35 0.00046 0.00159 -0.00127
F36 -0.00148 -0.00203 -0.00056
Mg1 0.00250 -0.00281 0.00330
Mg2 -0.00021 -0.00187 0.00117
Mg3 0.00006 0.00020 -0.00040
Mg4 -0.00121 -0.00640 0.00096
K1 0.00003 -0.00064 -0.00281
K2 -0.01203 0.01047 0.00214
K3 0.00209 0.00080 0.00083
K4 -0.00114 0.00057 0.00099
K5 0.00146 0.00924 -0.00204
K6 0.00057 -0.00153 -0.00080
K7 -0.00111 -0.00155 -0.00045
K8 0.00154 0.00347 -0.00290
K9 -0.00034 -0.00106 0.00083
K10 0.00056 -0.00362 -0.00053
K11 -0.00081 -0.00039 0.00224
K12 0.00022 -0.00068 0.00096
Zn1 -0.00175 -0.00088 0.00174
Zn2 -0.00169 -0.00165 -0.00114
Zn3 0.00015 -0.00140 0.00099
Sn1 -0.00472 0.00915 -0.00435
Sn2 0.07472 0.05161 0.02793
Sn3 -0.00062 0.00054 -0.00022
Sn4 0.00174 -0.00118 -0.00680
Sn5 0.00233 0.00425 0.00163

F28 moved by -0.00445 -0.01433 0.00000
F1 -0.00477 -0.01658 0.00816
F2 0.00018 -0.00070 0.00040
F3 0.00080 -0.00028 0.00111
F4 -0.00045 -0.00146 0.00132
F5 0.00036 -0.00238 0.00048
F6 -0.00001 -0.00138 0.00035
F7 -0.00089 0.00154 0.00065
F8 -0.00035 -0.00064 0.00007
F9 -0.00780 0.00018 0.00293
F10 0.00165 0.00287 0.00064
F11 -0.00057 0.00288 -0.00211
F12 0.00063 0.00048 -0.00072
F13 0.00639 -0.00195 -0.00016
F14 0.00073 0.00048 -0.00150
F15 -0.00141 0.00123 -0.00098
F16 -0.00067 -0.00099 -0.00132
F17 0.00152 -0.00287 -0.00537
F18 -0.00328 0.00353 0.00658
F19 -0.00076 -0.00111 -0.00391
F20 0.00057 0.00008 -0.00135
F21 0.00090 -0.00234 0.00118
F22 -0.00075 -0.00396 -0.00303
F23 -0.00083 -0.00128 -0.00002
F24 0.00273 0.00050 -0.00150
F25 -0.00004 -0.00330 0.00036
F26 0.00012 -0.00127 -0.00212
F27 0.00004 -0.00011 -0.00031
F28 0.07210 0.09773 0.01968
F29 0.00060 0.00081 0.00188
F30 -0.00002 -0.00283 0.00090
F31 0.00082 -0.00132 -0.00052
F32 -0.00053 -0.00068 0.00072
F33 -0.00333 -0.01067 0.00103
F34 -0.00060 -0.00246 0.00058
F35 0.00009 0.00075 -0.00073
F36 -0.00049 0.00023 0.00113
Mg1 -0.00287 0.00101 -0.00512
Mg2 0.00014 0.00141 -0.00122
Mg3 -0.00089 0.00293 -0.00438
Mg4 0.00086 0.00550 0.00072
K1 0.00057 0.00197 0.00173
K2 0.01042 -0.00915 -0.00287
K3 0.00224 0.00037 0.00127
K4 0.00055 -0.00208 0.00046
K5 -0.00212 -0.01122 0.00096
K6 -0.00039 0.00189 0.00047
K7 -0.00125 -0.00148 0.00191
K8 -0.00023 -0.00184 0.00340
K9 -0.00056 0.00067 -0.00018
K10 0.00004 0.00312 -0.00028
K11 0.00081 0.00162 -0.00138
K12 0.00030 0.00016 0.00052
Zn1 -0.00213 -0.00162 0.00175
Zn2 0.00091 0.00607 0.00129
Zn3 -0.00021 0.00005 0.00053
Sn1 0.00280 -0.00254 0.00115
Sn2 -0.06780 -0.04814 -0.03100
Sn3 -0.00045 0.00047 0.00492
Sn4 -0.00100 0.00110 0.00268
Sn5 -0.00242 -0.00302 -0.00157

F28 moved by 0.00255 0.00397 0.01424
F1 -0.00412 -0.00371 -0.00409
F2 0.00022 -0.00071 0.00041
F3 0.00090 -0.00026 0.00198
F4 0.00012 -0.00018 -0.00064
F5 0.00028 0.00163 -0.00012
F6 0.00042 0.00040 -0.00167
F7 -0.00147 -0.00031 0.00024
F8 -0.00033 -0.00062 0.00034
F9 0.00211 -0.00379 -0.00151
F10 0.00324 -0.00215 0.00007
F11 -0.00168 0.00183 0.00240
F12 0.00083 0.00217 -0.00013
F13 -0.00235 0.00111 -0.00043
F14 0.00201 0.00122 0.00232
F15 0.00132 0.00156 0.00179
F16 -0.00019 0.00074 -0.00032
F17 -0.00045 0.00368 0.00376
F18 -0.00158 -0.00716 -0.00687
F19 -0.00059 0.00099 0.00291
F20 -0.00103 0.00159 0.00107
F21 0.00024 0.00097 -0.00017
F22 0.00161 0.00267 0.00123
F23 -0.00092 -0.00122 0.00091
F24 0.00242 -0.00055 0.00259
F25 -0.00062 0.00204 -0.00114
F26 0.00110 -0.00072 0.00067
F27 0.00127 -0.00168 0.00160
F28 -0.05214 -0.04647 -0.05887
F29 0.00130 -0.00277 -0.00205
F30 0.00037 -0.00008 0.00080
F31 0.00037 0.00042 0.00091
F32 -0.00234 0.00068 0.00506
F33 0.00550 0.01244 -0.00122
F34 -0.00017 0.00022 -0.00041
F35 0.00016 0.00086 -0.00045
F36 -0.00236 -0.00367 0.00020
Mg1 0.00012 0.00185 0.00006
Mg2 0.00021 -0.00024 -0.00013
Mg3 -0.00034 0.00129 0.00111
Mg4 -0.00170 -0.00411 0.00213
K1 0.00012 -0.00058 -0.00258
K2 -0.00819 0.00593 0.00330
K3 0.00164 0.00111 -0.00054
K4 -0.00050 0.00023 0.00023
K5 -0.00040 -0.00189 0.00228
K6 0.00037 -0.00114 -0.00040
K7 -0.00134 -0.00262 -0.00169
K8 0.00030 0.00245 0.01797
K9 -0.00052 -0.00014 0.00026
K10 0.00078 -0.00175 0.00057
K11 -0.00012 0.00079 0.00178
K12 0.00038 0.00006 -0.00016
Zn1 -0.00065 -0.00035 -0.00062
Zn2 -0.00121 -0.00068 -0.00025
Zn3 -0.00039 -0.00031 -0.00107
Sn1 -0.00399 0.00493 -0.00059
Sn2 0.06070 0.03428 0.03663
Sn3 0.00039 -0.00158 -0.00285
Sn4 0.00150 -0.00242 -0.00595
Sn5 -0.00062 0.00372 -0.00031

F28 moved by -0.00255 -0.00397 -0.01424
F1 0.00438 0.00299 0.00599
F2 -0.00021 0.00029 -0.00061
F3 0.00061 0.00044 -0.00003
F4 0.00001 -0.00058 0.00108
F5 0.00036 -0.00093 0.00017
F6 -0.00096 0.00010 0.00114
F7 -0.00027 0.00240 -0.00146
F8 -0.00029 -0.00020 -0.00075
F9 -0.00283 0.00027 0.00500
F10 -0.00110 0.00431 -0.00132
F11 0.00006 0.00291 -0.00455
F12 0.00049 0.00060 -0.00078
F13 0.00421 -0.00308 0.00311
F14 -0.00030 -0.00036 -0.00221
F15 -0.00117 0.00041 -0.00059
F16 -0.00066 -0.00073 -0.00074
F17 0.00023 -0.00243 -0.00336
F18 0.00038 0.00340 0.00954
F19 0.00056 -0.00218 -0.00504
F20 0.00120 -0.00030 -0.00220
F21 0.00029 -0.00106 0.00166
F22 -0.00102 -0.00530 -0.00155
F23 -0.00096 -0.00143 -0.00055
F24 -0.00132 -0.00253 -0.00279
F25 0.00013 -0.00184 0.00150
F26 0.00016 -0.00144 -0.00284
F27 -0.00155 0.00175 -0.00293
F28 0.04968 0.04492 0.06003
F29 -0.00056 0.00073 0.00213
F30 0.00034 -0.00276 0.00245
F31 0.00094 -0.00104 -0.00107
F32 0.00175 -0.00201 -0.00408
F33 -0.00382 -0.01124 0.00120
F34 -0.00021 -0.00034 0.00004
F35 0.00040 0.00149 -0.00154
F36 0.00036 0.00181 0.00033
Mg1 -0.00056 -0.00370 -0.00197
Mg2 -0.00028 -0.00023 0.00013
Mg3 -0.00050 0.00183 -0.00591
Mg4 0.00136 0.00314 -0.00045
K1 0.00048 0.00191 0.00153
K2 0.00682 -0.00467 -0.00418
K3 0.00269 0.00005 0.00266
K4 -0.00008 -0.00173 0.00125
K5 -0.00008 0.00120 -0.00367
K6 -0.00019 0.00150 0.00005
K7 -0.00101 -0.00037 0.00316
K8 0.00119 -0.00081 -0.01924
K9 -0.00038 -0.00026 0.00041
K10 -0.00018 0.00125 -0.00137
K11 0.00015 0.00042 -0.00093
K12 0.00014 -0.00057 0.00164
Zn1 -0.00326 -0.00219 0.00414
Zn2 0.00042 0.00511 0.00034
Zn3 0.00032 -0.00103 0.00259
Sn1 0.00206 0.00175 -0.00274
Sn2 -0.05667 -0.03208 -0.04162
Sn3 -0.00147 0.00262 0.00757
Sn4 -0.00077 0.00233 0.00188
Sn5 0.00048 -0.00248 0.00059

F29 moved by 0.01500 0.00000 -0.00001
F1 0.00015 -0.00042 0.00096
F2 0.00000 -0.00019 -0.00026
F3 0.00104 -0.00001 0.00124
F4 0.01595 -0.01298 0.00075
F5 0.00129 -0.00003 0.00047
F6 -0.00029 -0.00017 -0.00043
F7 -0.00076 0.00094 -0.00094
F8 -0.00002 -0.00077 0.00182
F9 0.01001 0.00439 -0.00972
F10 0.00127 0.00131 -0.00081
F11 -0.00069 0.00209 -0.00140
F12 -0.00045 -0.00212 0.00078
F13 -0.00048 -0.00007 -0.00207
F14 0.00083 0.00001 -0.00149
F15 0.00215 0.00089 0.00114
F16 0.00044 -0.00150 0.00114
F17 -0.00144 -0.00024 0.00221
F18 -0.00134 -0.00100 0.00235
F19 -0.00079 -0.00121 -0.00366
F20 0.00162 -0.00107 -0.00163
F21 -0.00365 -0.00237 -0.00009
F22 0.00045 -0.00127 -0.00054
F23 -0.00066 -0.00054 0.00050
F24 -0.00748 -0.00090 -0.00028
F25 -0.00030 0.00000 -0.00009
F26 0.00056 -0.00093 -0.00329
F27 -0.00416 0.00163 -0.00241
F28 0.00014 -0.00024 0.00085
F29 -0.08219 0.03775 0.05171
F30 0.00199 -0.00237 -0.00135
F31 0.00063 -0.00026 -0.00074
F32 0.00455 -0.00161 -0.01360
F33 0.00090 0.00026 0.00012
F34 -0.00017 -0.00032 -0.00067
F35 0.00001 0.00092 -0.00106
F36 0.00374 0.00082 -0.00069
Mg1 -0.00037 -0.00070 -0.00053
Mg2 -0.00464 0.00119 -0.00401
Mg3 0.02572 -0.00971 -0.02130
Mg4 0.00039 0.00091 0.00035
K1 0.00040 0.00129 -0.00093
K2 -0.00148 -0.00003 -0.00109
K3 0.00221 0.00107 0.00128
K4 0.00178 -0.00199 0.00036
K5 -0.00104 -0.00079 -0.00116
K6 0.00032 0.00043 0.00071
K7 -0.00058 -0.00140 0.00183
K8 0.00066 0.00071 0.00056
K9 0.00224 0.00258 -0.00204
K10 0.00005 0.00154 -0.00011
K11 0.00007 0.00065 0.00064
K12 -0.00016 -0.00104 0.00135
Zn1 -0.00223 -0.00058 0.00225
Zn2 -0.00101 0.00251 0.00189
Zn3 0.00109 -0.00137 0.00021
Sn1 -0.00018 0.00191 0.00481
Sn2 0.00403 -0.00063 -0.00544
Sn3 -0.00333 0.00236 0.00659
Sn4 -0.00109 0.00494 -0.00361
Sn5 0.03430 -0.02226 -0.00116

F29 moved by -0.01500 0.00000 0.00001
F1 0.00019 -0.00016 0.00086
F2 0.00001 -0.00024 0.00006
F3 0.00048 0.00019 0.00073
F4 -0.01551 0.01188 -0.00035
F5 -0.00063 0.00072 -0.00041
F6 -0.00025 0.00069 -0.00011
F7 -0.00098 0.00112 -0.00029
F8 -0.00063 -0.00006 -0.00220
F9 -0.01059 -0.00783 0.01293
F10 0.00090 0.00081 -0.00046
F11 -0.00095 0.00265 -0.00068
F12 0.00177 0.00489 -0.00168
F13 0.00231 -0.00193 0.00480
F14 0.00091 0.00086 0.00161
F15 -0.00199 0.00112 0.00008
F16 -0.00130 0.00154 -0.00220
F17 0.00114 0.00140 -0.00186
F18 0.00013 -0.00277 0.00035
F19 0.00073 0.00004 0.00156
F20 -0.00146 0.00238 0.00052
F21 0.00419 0.00244 0.00166
F22 0.00016 -0.00131 0.00022
F23 -0.00123 -0.00211 -0.00013
F24 0.00863 -0.00221 0.00012
F25 -0.00019 0.00021 0.00043
F26 0.00070 -0.00121 0.00113
F27 0.00392 -0.00156 0.00095
F28 0.00016 0.00026 -0.00125
F29 0.08215 -0.04005 -0.05085
F30 -0.00129 -0.00047 0.00455
F31 0.00068 -0.00037 0.00058
F32 -0.00516 0.00025 0.01461
F33 0.00080 0.00095 -0.00018
F34 -0.00021 0.00021 0.00029
F35 0.00055 0.00142 -0.00094
F36 -0.00585 -0.00261 0.00133
Mg1 -0.00005 -0.00114 -0.00132
Mg2 0.00455 -0.00162 0.00397
Mg3 -0.02548 0.01183 0.01460
Mg4 -0.00077 -0.00193 0.00133
K1 0.00020 0.00002 -0.00015
K2 0.00008 0.00133 0.00032
K3 0.00212 0.00009 0.00082
K4 -0.00191 0.00069 0.00137
K5 0.00035 0.00001 -0.00030
K6 -0.00013 -0.00008 -0.00107
K7 -0.00178 -0.00162 -0.00039
K8 0.00067 0.00097 -0.00018
K9 -0.00312 -0.00296 0.00271
K10 0.00056 -0.00205 -0.00068
K11 -0.00005 0.00057 0.00022
K12 0.00068 0.00053 0.00012
Zn1 -0.00167 -0.00194 0.00124
Zn2 0.00020 0.00189 -0.00178
Zn3 -0.00113 0.00002 0.00132
Sn1 -0.00174 0.00478 -0.00805
Sn2 -0.00253 0.00118 0.00048
Sn3 0.00226 -0.00134 -0.00193
Sn4 0.00182 -0.00510 -0.00050
Sn5 -0.03541 0.02476 0.00232

F29 moved by 0.00445 0.01433 0.00000
F1 -0.00122 0.00145 -0.00088
F2 -0.00003 -0.00017 -0.00001
F3 0.00109 0.00067 -0.00015
F4 -0.00785 0.00104 -0.00023
F5 0.00166 0.00232 -0.00030
F6 -0.00046 0.00213 0.00059
F7 -0.00081 0.00123 -0.00093
F8 -0.00073 -0.00135 -0.00164
F9 0.00421 -0.00317 -0.00345
F10 0.00103 0.00135 -0.00085
F11 -0.00074 0.00309 -0.00101
F12 0.00122 0.00461 -0.00136
F13 -0.00061 -0.00418 0.00317
F14 0.00123 0.00093 0.00061
F15 0.00014 0.00327 0.00088
F16 -0.00153 0.00337 -0.00203
F17 -0.00168 0.00302 0.00080
F18 0.00037 -0.00288 -0.00063
F19 -0.00040 -0.00060 0.00012
F20 -0.00104 0.00339 -0.00054
F21 0.00050 0.01456 0.01133
F22 0.00043 -0.00180 0.00093
F23 -0.00138 -0.00225 0.00083
F24 -0.00090 -0.00086 0.00032
F25 0.00069 0.00083 0.00148
F26 0.00086 -0.00176 0.00054
F27 0.00008 -0.00451 -0.00148
F28 -0.00057 -0.00168 -0.00107
F29 0.01325 -0.05789 -0.01882
F30 -0.00054 -0.00221 0.00368
F31 0.00065 -0.00047 0.00045
F32 -0.00268 0.00068 0.01002
F33 0.00220 0.00410 -0.00007
F34 -0.00018 0.00037 0.00022
F35 0.00038 0.00135 -0.00172
F36 0.00195 -0.00815 -0.00255
Mg1 0.00035 -0.00206 -0.00084
Mg2 0.00012 -0.00107 0.00284
Mg3 -0.00005 0.01592 0.00156
Mg4 -0.00270 -0.00674 -0.00013
K1 0.00009 -0.00128 -0.00043
K2 -0.00077 -0.00033 0.00050
K3 0.00224 -0.00012 0.00140
K4 0.00478 0.00438 0.00311
K5 -0.00289 0.00253 -0.00261
K6 0.00022 0.00032 -0.00198
K7 -0.00144 -0.00144 -0.00040
K8 0.00072 0.00107 0.00020
K9 0.00021 0.00486 -0.00042
K10 0.00106 -0.00244 -0.00085
K11 -0.00017 -0.00004 0.00059
K12 0.00024 0.00076 0.00071
Zn1 -0.00217 -0.00259 0.00277
Zn2 -0.00075 0.00246 -0.00209
Zn3 0.00008 0.00086 0.00132
Sn1 -0.00029 0.00573 -0.00175
Sn2 0.00246 -0.00049 0.00018
Sn3 0.00097 -0.00079 -0.00064
Sn4 0.00130 -0.00655 -0.00183
Sn5 -0.01220 0.02724 0.00276

F29 moved by -0.00445 -0.01433 0.00000
F1 0.00153 -0.00201 0.00267
F2 0.00005 -0.00025 -0.00020
F3 0.00041 -0.00050 0.00214
F4 0.00796 -0.00171 0.00066
F5 -0.00105 -0.00163 0.00036
F6 -0.00008 -0.00163 -0.00114
F7 -0.00094 0.00083 -0.00030
F8 0.00011 0.00055 0.00124
F9 -0.00494 -0.00042 0.00688
F10 0.00114 0.00076 -0.00042
F11 -0.00090 0.00164 -0.00106
F12 0.00010 -0.00186 0.00046
F13 0.00249 0.00220 -0.00046
F14 0.00050 -0.00006 -0.00049
F15 0.00004 -0.00130 0.00035
F16 0.00069 -0.00339 0.00100
F17 0.00133 -0.00188 -0.00041
F18 -0.00156 -0.00091 0.00331
F19 0.00036 -0.00057 -0.00222
F20 0.00122 -0.00213 -0.00057
F21 0.00008 -0.01497 -0.01015
F22 0.00017 -0.00077 -0.00125
F23 -0.00050 -0.00039 -0.00047
F24 0.00186 -0.00219 -0.00044
F25 -0.00120 -0.00061 -0.00116
F26 0.00040 -0.00038 -0.00272
F27 -0.00035 0.00460 0.00003
F28 0.00085 0.00168 0.00068
F29 -0.01230 0.05636 0.01829
F30 0.00124 -0.00061 -0.00045
F31 0.00066 -0.00014 -0.00062
F32 0.00212 -0.00200 -0.00911
F33 -0.00049 -0.00285 0.00001
F34 -0.00020 -0.00046 -0.00061
F35 0.00017 0.00100 -0.00026
F36 -0.00402 0.00631 0.00313
Mg1 -0.00077 0.00022 -0.00100
Mg2 -0.00016 0.00058 -0.00286
Mg3 -0.00081 -0.01265 -0.00629
Mg4 0.00237 0.00578 0.00183
K1 0.00051 0.00260 -0.00066
K2 -0.00063 0.00165 -0.00128
K3 0.00209 0.00129 0.00069
K4 -0.00512 -0.00581 -0.00149
K5 0.00237 -0.00330 0.00124
K6 -0.00003 0.00002 0.00164
K7 -0.00091 -0.00157 0.00184
K8 0.00061 0.00060 0.00018
K9 -0.00114 -0.00588 0.00147
K10 -0.00047 0.00192 0.00006
K11 0.00019 0.00125 0.00028
K12 0.00028 -0.00129 0.00077
Zn1 -0.00172 0.00009 0.00071
Zn2 -0.00004 0.00192 0.00221
Zn3 -0.00013 -0.00223 0.00021
Sn1 -0.00167 0.00097 -0.00154
Sn2 -0.00088 0.00111 -0.00520
Sn3 -0.00206 0.00182 0.00533
Sn4 -0.00060 0.00650 -0.00231
Sn5 0.01176 -0.02589 -0.00226

F29 moved by 0.00255 0.00397 0.01424
F1 0.00012 -0.00029 0.00098
F2 0.00036 -0.00047 0.00138
F3 0.00071 -0.00028 0.00070
F4 -0.00399 0.00078 -0.00506
F5 0.00113 0.00134 -0.00200
F6 -0.00048 0.00179 0.00067
F7 -0.00116 0.00100 0.00035
F8 0.00052 -0.00182 -0.00046
F9 -0.00620 -0.00624 0.00328
F10 0.00086 0.00046 0.00000
F11 -0.00091 0.00261 -0.00035
F12 0.00157 0.00330 -0.00178
F13 -0.00404 -0.00444 0.01581
F14 0.00135 0.00113 0.00225
F15 -0.00059 0.00309 -0.00006
F16 -0.00149 0.00218 -0.00330
F17 0.00160 0.00081 -0.00237
F18 0.00019 -0.00345 0.00029
F19 0.00021 0.00005 0.00334
F20 -0.00086 0.00151 0.00003
F21 0.00121 0.01666 0.00736
F22 0.00058 -0.00092 0.00188
F23 -0.00026 -0.00073 0.00178
F24 -0.00016 0.00015 0.00020
F25 0.00062 0.00108 0.00149
F26 0.00103 -0.00127 0.00174
F27 -0.00355 -0.00087 0.02030
F28 -0.00019 -0.00221 -0.00193
F29 0.04450 -0.04662 -0.09431
F30 -0.00172 -0.00037 0.00462
F31 0.00002 0.00028 0.00284
F32 -0.00278 0.00083 0.00853
F33 0.00076 0.00103 -0.00032
F34 -0.00021 0.00047 0.00091
F35 0.00002 0.00015 -0.00019
F36 -0.00142 -0.00437 -0.00163
Mg1 0.00001 -0.00117 -0.00257
Mg2 0.00017 0.00073 0.00401
Mg3 -0.01689 0.01898 0.03283
Mg4 -0.00237 -0.00566 0.00201
K1 0.00025 -0.00049 0.00035
K2 -0.00035 0.00085 0.00098
K3 0.00204 0.00074 0.00033
K4 0.00531 0.00274 0.00674
K5 -0.00398 0.00021 -0.00043
K6 0.00002 -0.00089 -0.00311
K7 -0.00136 -0.00241 -0.00160
K8 0.00050 0.00153 -0.00121
K9 -0.00057 -0.00217 0.00634
K10 0.00094 -0.00202 0.00010
K11 -0.00006 0.00056 -0.00052
K12 0.00086 0.00053 -0.00082
Zn1 -0.00135 -0.00114 0.00078
Zn2 -0.00012 0.00091 -0.00402
Zn3 -0.00252 0.00158 -0.00429
Sn1 0.00229 0.00715 -0.00880
Sn2 -0.00112 0.00391 0.00130
Sn3 0.00081 -0.00231 -0.00345
Sn4 0.00085 -0.00462 0.00028
Sn5 -0.01070 0.01612 0.00806

F29 moved by -0.00255 -0.00397 -0.01424
F1 0.00021 -0.00028 0.00084
F2 -0.00034 0.00004 -0.00159
F3 0.00080 0.00046 0.00126
F4 0.00397 -0.00143 0.00553
F5 -0.00051 -0.00063 0.00209
F6 -0.00006 -0.00129 -0.00121
F7 -0.00059 0.00105 -0.00159
F8 -0.00113 0.00099 0.00003
F9 0.00542 0.00269 0.00027
F10 0.00131 0.00166 -0.00127
F11 -0.00072 0.00213 -0.00174
F12 -0.00025 -0.00052 0.00088
F13 0.00605 0.00253 -0.01357
F14 0.00038 -0.00026 -0.00214
F15 0.00077 -0.00111 0.00129
F16 0.00065 -0.00217 0.00227
F17 -0.00192 0.00034 0.00274
F18 -0.00140 -0.00030 0.00242
F19 -0.00025 -0.00122 -0.00549
F20 0.00103 -0.00023 -0.00116
F21 -0.00065 -0.01710 -0.00596
F22 0.00002 -0.00166 -0.00221
F23 -0.00160 -0.00190 -0.00142
F24 0.00112 -0.00317 -0.00033
F25 -0.00113 -0.00088 -0.00115
F26 0.00023 -0.00086 -0.00394
F27 0.00314 0.00086 -0.02074
F28 0.00047 0.00227 0.00153
F29 -0.04540 0.04533 0.09568
F30 0.00245 -0.00248 -0.00140
F31 0.00129 -0.00089 -0.00298
F32 0.00225 -0.00217 -0.00772
F33 0.00094 0.00018 0.00027
F34 -0.00017 -0.00058 -0.00130
F35 0.00053 0.00217 -0.00181
F36 -0.00056 0.00253 0.00216
Mg1 -0.00043 -0.00066 0.00072
Mg2 -0.00023 -0.00123 -0.00400
Mg3 0.01848 -0.01727 -0.04008
Mg4 0.00204 0.00471 -0.00036
K1 0.00035 0.00180 -0.00143
K2 -0.00104 0.00046 -0.00177
K3 0.00229 0.00043 0.00178
K4 -0.00553 -0.00406 -0.00509
K5 0.00343 -0.00097 -0.00102
K6 0.00017 0.00125 0.00278
K7 -0.00099 -0.00062 0.00305
K8 0.00083 0.00013 0.00160
K9 -0.00034 0.00173 -0.00568
K10 -0.00035 0.00150 -0.00091
K11 0.00008 0.00066 0.00139
K12 -0.00033 -0.00105 0.00231
Zn1 -0.00254 -0.00137 0.00273
Zn2 -0.00067 0.00349 0.00414
Zn3 0.00240 -0.00288 0.00577
Sn1 -0.00434 -0.00053 0.00558
Sn2 0.00263 -0.00342 -0.00630
Sn3 -0.00192 0.00334 0.00818
Sn4 -0.00014 0.00452 -0.00442
Sn5 0.00979 -0.01403 -0.00725

F30 moved by 0.01500 0.00000 -0.00001
F1 0.00028 -0.00086 0.00144
F2 -0.00008 -0.00009 0.00003
F3 0.00073 0.00008 0.00081
F4 -0.00338 -0.00003 -0.00114
F5 0.00116 0.00024 0.00075
F6 0.00048 0.00101 0.00025
F7 -0.00089 0.00064 -0.00083
F8 -0.00032 -0.00048 -0.00059
F9 -0.00364 -0.00320 0.00139
F10 0.00082 0.00053 -0.00041
F11 -0.00075 0.00248 -0.00113
F12 0.00053 0.00161 -0.00060
F13 0.01445 -0.01883 0.00307
F14 0.00062 0.00081 0.00049
F15 0.00007 0.00095 0.00044
F16 -0.00046 0.00070 -0.00104
F17 0.00008 0.00031 -0.00003
F18 -0.00068 -0.00251 0.00155
F19 -0.00042 -0.00068 -0.00014
F20 0.00021 0.00065 -0.00083
F21 0.01272 0.00559 -0.00650
F22 0.01271 0.00733 -0.00711
F23 -0.00077 -0.00121 0.00026
F24 0.00056 -0.00162 -0.00042
F25 0.01228 -0.00843 0.00392
F26 -0.00404 0.00133 -0.00365
F27 -0.00020 0.00008 -0.00136
F28 0.00065 0.00024 -0.00034
F29 0.00201 -0.00246 -0.00202
F30 -0.07970 0.02426 0.04675
F31 0.00217 -0.00128 -0.00177
F32 -0.00034 -0.00061 -0.00009
F33 0.00077 -0.00050 0.00055
F34 -0.00620 -0.00595 -0.00090
F35 0.00028 0.00084 -0.00128
F36 -0.00105 -0.00086 0.00035
Mg1 0.00105 -0.00014 -0.00150
Mg2 0.00067 -0.00041 0.00016
Mg3 0.01796 -0.00296 -0.01066
Mg4 -0.00517 -0.00184 -0.00179
K1 0.00027 0.00069 -0.00045
K2 -0.00063 0.00089 -0.00039
K3 0.00222 0.00064 0.00112
K4 -0.00011 -0.00058 0.00118
K5 0.00050 -0.00090 -0.00107
K6 -0.00157 -0.00085 -0.00214
K7 -0.00152 -0.00183 0.00190
K8 0.00015 0.00013 -0.00019
K9 -0.00074 -0.00031 0.00136
K10 0.00327 -0.00127 -0.00088
K11 -0.00048 0.00188 0.00063
K12 0.00059 -0.00006 0.00140
Zn1 -0.00206 -0.00106 0.00207
Zn2 0.01903 -0.00523 -0.01383
Zn3 -0.00085 -0.00034 0.00165
Sn1 0.00683 0.01119 -0.00826
Sn2 0.00014 0.00206 -0.00226
Sn3 0.00013 -0.00054 0.00260
Sn4 0.00048 -0.00030 -0.00148
Sn5 -0.00081 0.00109 0.00122

F30 moved by -0.01500 0.00000 0.00001
F1 0.00004 0.00029 0.00037
F2 0.00011 -0.00035 -0.00024
F3 0.00078 0.00009 0.00117
F4 0.00352 -0.00073 0.00144
F5 -0.00055 0.00045 -0.00066
F6 -0.00100 -0.00052 -0.00080
F7 -0.00086 0.00141 -0.00040
F8 -0.00030 -0.00034 0.00018
F9 0.00290 -0.00047 0.00200
F10 0.00134 0.00156 -0.00086
F11 -0.00089 0.00225 -0.00095
F12 0.00078 0.00117 -0.00030
F13 -0.01294 0.01738 -0.00046
F14 0.00110 0.00007 -0.00034
F15 0.00010 0.00103 0.00078
F16 -0.00038 -0.00070 0.00001
F17 -0.00040 0.00085 0.00039
F18 -0.00044 -0.00131 0.00111
F19 0.00041 -0.00046 -0.00197
F20 -0.00004 0.00064 -0.00028
F21 -0.01240 -0.00581 0.00821
F22 -0.01189 -0.00975 0.00660
F23 -0.00110 -0.00143 0.00008
F24 0.00051 -0.00148 0.00025
F25 -0.01255 0.00842 -0.00355
F26 0.00531 -0.00348 0.00154
F27 -0.00010 0.00000 0.00004
F28 -0.00037 -0.00019 -0.00006
F29 -0.00127 0.00042 0.00216
F30 0.08061 -0.02740 -0.04343
F31 -0.00089 0.00066 0.00161
F32 -0.00025 -0.00072 0.00106
F33 0.00092 0.00171 -0.00061
F34 0.00580 0.00591 0.00056
F35 0.00027 0.00150 -0.00072
F36 -0.00095 -0.00098 0.00020
Mg1 -0.00148 -0.00169 -0.00034
Mg2 -0.00072 -0.00007 -0.00017
Mg3 -0.01963 0.00680 0.00718
Mg4 0.00482 0.00092 0.00343
K1 0.00033 0.00063 -0.00063
K2 -0.00076 0.00043 -0.00038
K3 0.00211 0.00053 0.00098
K4 -0.00048 -0.00092 0.00028
K5 -0.00061 0.00028 -0.00013
K6 0.00150 0.00115 0.00168
K7 -0.00083 -0.00119 -0.00044
K8 0.00119 0.00152 0.00058
K9 -0.00017 -0.00009 -0.00071
K10 -0.00267 0.00078 0.00007
K11 0.00051 -0.00064 0.00025
K12 -0.00006 -0.00046 0.00007
Zn1 -0.00183 -0.00145 0.00142
Zn2 -0.01900 0.00890 0.01250
Zn3 0.00078 -0.00099 -0.00012
Sn1 -0.00901 -0.00452 0.00501
Sn2 0.00137 -0.00155 -0.00270
Sn3 -0.00123 0.00156 0.00207
Sn4 0.00023 0.00021 -0.00265
Sn5 0.00072 0.00018 -0.00113

F30 moved by 0.00445 0.01433 0.00000
F1 -0.00091 0.00319 0.00017
F2 0.00081 0.00087 0.00098
F3 0.00067 0.00034 0.00062
F4 -0.00075 -0.00404 -0.00094
F5 0.00026 -0.00003 -0.00137
F6 0.00091 0.00308 -0.00013
F7 -0.00097 0.00293 -0.00013
F8 -0.00031 -0.00052 -0.00015
F9 -0.00183 0.00931 0.00898
F10 0.00292 0.00589 -0.00111
F11 -0.00062 0.00293 -0.00163
F12 0.00103 0.00221 -0.00169
F13 -0.00666 0.00001 0.00177
F14 0.00088 -0.00096 -0.00428
F15 0.00041 0.00181 0.00096
F16 -0.00068 0.00147 -0.00206
F17 -0.00097 0.00331 0.00011
F18 -0.00891 0.00584 0.00553
F19 -0.00320 -0.00417 -0.00502
F20 0.00003 0.00097 -0.00092
F21 0.00781 -0.00081 -0.00457
F22 0.00283 -0.00461 -0.00267
F23 -0.00128 -0.00244 0.00102
F24 0.00058 -0.00146 0.00016
F25 -0.00552 0.00133 -0.00076
F26 0.00169 -0.00540 0.00194
F27 0.00017 -0.00061 0.00013
F28 0.00132 0.00116 0.00062
F29 -0.00005 -0.00198 0.00080
F30 0.00129 -0.05751 -0.01309
F31 -0.00016 -0.00047 0.00155
F32 -0.00010 -0.00123 0.00101
F33 0.00096 0.00357 -0.00041
F34 0.00047 0.01347 0.00848
F35 0.00038 0.00190 -0.00091
F36 -0.00126 -0.00188 0.00055
Mg1 -0.00269 -0.00788 -0.00203
Mg2 0.00017 0.00071 0.00121
Mg3 -0.00263 0.01955 0.00450
Mg4 -0.00105 -0.00331 0.00321
K1 0.00037 -0.00013 -0.00008
K2 -0.00123 -0.00216 -0.00123
K3 0.00198 -0.00046 0.00186
K4 -0.00022 -0.00029 -0.00041
K5 0.00063 0.00402 -0.00022
K6 -0.00135 0.00331 -0.00175
K7 -0.00125 -0.00049 0.00085
K8 0.00006 0.00029 0.00103
K9 -0.00055 0.00022 0.00117
K10 0.00082 0.00295 -0.00077
K11 0.00079 -0.00226 0.00009
K12 0.00027 -0.00021 -0.00078
Zn1 -0.00187 -0.00261 0.00220
Zn2 0.00220 0.01116 -0.00147
Zn3 -0.00002 -0.00070 -0.00081
Sn1 0.01197 0.00245 0.00344
Sn2 0.00277 -0.00525 -0.00524
Sn3 -0.00050 0.00449 0.00384
Sn4 0.00007 -0.00230 -0.00071
Sn5 -0.00001 0.00140 -0.00119

F30 moved by -0.00445 -0.01433 0.00000
F1 0.00124 -0.00376 0.00165
F2 -0.00080 -0.00129 -0.00120
F3 0.00084 -0.00016 0.00134
F4 0.00088 0.00328 0.00123
F5 0.00037 0.00075 0.00143
F6 -0.00147 -0.00255 -0.00041
F7 -0.00078 -0.00088 -0.00111
F8 -0.00031 -0.00029 -0.00027
F9 0.00102 -0.01255 -0.00529
F10 -0.00074 -0.00373 -0.00016
F11 -0.00102 0.00180 -0.00046
F12 0.00029 0.00058 0.00079
F13 0.00852 -0.00211 0.00085
F14 0.00086 0.00180 0.00435
F15 -0.00024 0.00017 0.00027
F16 -0.00018 -0.00145 0.00102
F17 0.00063 -0.00217 0.00028
F18 0.00758 -0.00951 -0.00276
F19 0.00311 0.00294 0.00287
F20 0.00013 0.00032 -0.00019
F21 -0.00731 0.00078 0.00610
F22 -0.00227 0.00193 0.00234
F23 -0.00061 -0.00021 -0.00066
F24 0.00049 -0.00165 -0.00032
F25 0.00498 -0.00104 0.00107
F26 -0.00039 0.00321 -0.00397
F27 -0.00046 0.00069 -0.00146
F28 -0.00103 -0.00116 -0.00102
F29 0.00080 -0.00009 -0.00071
F30 -0.00050 0.05474 0.01597
F31 0.00146 -0.00013 -0.00168
F32 -0.00049 -0.00010 -0.00004
F33 0.00075 -0.00233 0.00035
F34 -0.00076 -0.01376 -0.00909
F35 0.00018 0.00045 -0.00109
F36 -0.00075 0.00002 -0.00002
Mg1 0.00228 0.00603 0.00020
Mg2 -0.00023 -0.00121 -0.00120
Mg3 0.00165 -0.01644 -0.00919
Mg4 0.00072 0.00228 -0.00152
K1 0.00022 0.00144 -0.00101
K2 -0.00017 0.00346 0.00044
K3 0.00235 0.00162 0.00025
K4 -0.00036 -0.00119 0.00186
K5 -0.00093 -0.00469 -0.00103
K6 0.00145 -0.00301 0.00134
K7 -0.00110 -0.00252 0.00058
K8 0.00126 0.00141 -0.00065
K9 -0.00036 -0.00063 -0.00050
K10 -0.00017 -0.00403 0.00029
K11 -0.00077 0.00345 0.00078
K12 0.00025 -0.00032 0.00227
Zn1 -0.00202 0.00010 0.00131
Zn2 -0.00303 -0.00669 0.00161
Zn3 -0.00004 -0.00066 0.00232
Sn1 -0.01378 0.00461 -0.00682
Sn2 -0.00123 0.00579 0.00023
Sn3 -0.00059 -0.00340 0.00082
Sn4 0.00066 0.00219 -0.00343
Sn5 -0.00009 -0.00010 0.00128

F30 moved by 0.00255 0.00397 0.01424
F1 -0.00045 0.00105 -0.00112
F2 0.00076 0.00053 0.00105
F3 0.00113 -0.00023 0.00251
F4 0.00052 -0.00197 0.01973
F5 0.00126 -0.00121 0.00035
F6 0.00023 0.00047 -0.00244
F7 -0.00119 0.00225 0.00038
F8 -0.00076 -0.00002 0.00263
F9 -0.00136 0.01509 0.00269
F10 0.00095 0.00096 -0.00094
F11 -0.00082 0.00206 -0.00048
F12 0.00021 -0.00075 0.00078
F13 -0.00091 0.00061 -0.00474
F14 0.00091 -0.00045 0.00018
F15 0.00023 0.00139 0.00120
F16 -0.00018 -0.00100 0.00000
F17 -0.00050 0.00040 0.00089
F18 0.00170 -0.00328 -0.00019
F19 -0.00131 -0.00167 -0.00205
F20 -0.00026 0.00050 0.00046
F21 -0.00598 -0.00408 0.00015
F22 -0.00737 -0.00837 -0.00011
F23 -0.00068 -0.00127 0.00179
F24 0.00101 -0.00097 0.00100
F25 -0.00420 0.00163 -0.00704
F26 0.00543 -0.00788 0.01598
F27 0.00016 -0.00006 0.00132
F28 0.00054 0.00104 -0.00101
F29 -0.00241 0.00151 0.00278
F30 0.03631 -0.04254 -0.09376
F31 -0.00072 0.00074 0.00199
F32 -0.00125 -0.00021 0.00370
F33 0.00123 0.00084 -0.00093
F34 0.00318 0.01699 0.00418
F35 0.00030 0.00167 -0.00012
F36 0.00023 0.00025 0.00193
Mg1 -0.00225 -0.00476 0.00035
Mg2 -0.00265 0.00206 -0.00568
Mg3 -0.00683 0.01001 0.02238
Mg4 0.00059 0.00186 0.00419
K1 0.00020 0.00108 -0.00119
K2 -0.00085 -0.00034 0.00069
K3 0.00213 0.00063 0.00012
K4 -0.00021 -0.00227 -0.00164
K5 -0.00148 -0.00017 0.00299
K6 -0.00008 0.00103 0.00300
K7 -0.00074 -0.00087 -0.00101
K8 0.00090 0.00126 0.00085
K9 0.00031 0.00041 -0.00155
K10 0.00022 0.00174 0.00364
K11 0.00062 -0.00060 0.00099
K12 0.00015 -0.00121 -0.00187
Zn1 -0.00179 -0.00135 -0.00001
Zn2 -0.01158 0.01245 0.02431
Zn3 0.00040 -0.00187 -0.00292
Sn1 -0.00275 0.00438 0.01141
Sn2 0.00084 -0.00131 -0.00024
Sn3 -0.00237 0.00470 -0.00324
Sn4 0.00074 0.00100 -0.00400
Sn5 0.00057 -0.00185 -0.00408

F30 moved by -0.00255 -0.00397 -0.01424
F1 0.00077 -0.00163 0.00294
F2 -0.00075 -0.00097 -0.00125
F3 0.00039 0.00040 -0.00054
F4 -0.00042 0.00116 -0.01874
F5 -0.00061 0.00190 -0.00030
F6 -0.00077 0.00004 0.00191
F7 -0.00056 -0.00020 -0.00160
F8 0.00014 -0.00081 -0.00300
F9 0.00057 -0.01831 0.00082
F10 0.00120 0.00112 -0.00032
F11 -0.00082 0.00267 -0.00159
F12 0.00111 0.00350 -0.00168
F13 0.00295 -0.00274 0.00734
F14 0.00083 0.00134 -0.00002
F15 -0.00006 0.00060 0.00002
F16 -0.00067 0.00102 -0.00105
F17 0.00018 0.00075 -0.00054
F18 -0.00283 -0.00055 0.00285
F19 0.00128 0.00054 -0.00002
F20 0.00042 0.00079 -0.00157
F21 0.00656 0.00400 0.00125
F22 0.00801 0.00584 -0.00016
F23 -0.00121 -0.00137 -0.00143
F24 0.00006 -0.00213 -0.00116
F25 0.00366 -0.00138 0.00739
F26 -0.00425 0.00586 -0.01866
F27 -0.00046 0.00015 -0.00264
F28 -0.00025 -0.00101 0.00060
F29 0.00313 -0.00355 -0.00266
F30 -0.03561 0.03951 0.09660
F31 0.00202 -0.00134 -0.00211
F32 0.00067 -0.00112 -0.00275
F33 0.00047 0.00040 0.00087
F34 -0.00359 -0.01743 -0.00462
F35 0.00025 0.00067 -0.00187
F36 -0.00220 -0.00208 -0.00139
Mg1 0.00185 0.00296 -0.00221
Mg2 0.00254 -0.00250 0.00562
Mg3 0.00429 -0.00580 -0.02524
Mg4 -0.00094 -0.00286 -0.00248
K1 0.00040 0.00024 0.00011
K2 -0.00055 0.00165 -0.00145
K3 0.00220 0.00055 0.00197
K4 -0.00037 0.00075 0.00308
K5 0.00117 -0.00049 -0.00423
K6 0.00010 -0.00075 -0.00348
K7 -0.00162 -0.00215 0.00244
K8 0.00043 0.00041 -0.00048
K9 -0.00119 -0.00080 0.00222
K10 0.00039 -0.00227 -0.00442
K11 -0.00061 0.00183 -0.00014
K12 0.00037 0.00070 0.00336
Zn1 -0.00210 -0.00116 0.00349
Zn2 0.01251 -0.00892 -0.02580
Zn3 -0.00046 0.00053 0.00442
Sn1 0.00070 0.00236 -0.01470
Sn2 0.00067 0.00185 -0.00470
Sn3 0.00133 -0.00376 0.00794
Sn4 -0.00002 -0.00110 -0.00011
Sn5 -0.00067 0.00311 0.00419

F31 moved by 0.01500 0.00000 -0.00001
F1 0.00000 0.00071 0.00031
F2 0.01454 -0.00921 0.00511
F3 0.00059 0.00055 0.00098
F4 0.00016 -0.00047 -0.00057
F5 0.00027 0.00033 -0.00060
F6 0.00061 0.00034 0.00036
F7 -0.00058 0.00217 0.00034
F8 0.00102 -0.00096 -0.00135
F9 -0.00031 -0.00196 0.00118
F10 0.00120 0.00001 0.00021
F11 -0.00083 0.00235 -0.00085
F12 0.00080 0.00130 -0.00088
F13 0.00112 -0.00080 0.00133
F14 0.00169 0.00017 0.00125
F15 0.00001 0.00106 0.00045
F16 -0.00055 0.00013 -0.00094
F17 0.00010 0.00057 -0.00046
F18 -0.00018 -0.00244 0.00118
F19 0.00066 -0.00078 -0.00048
F20 0.00028 0.00006 -0.00128
F21 0.00019 -0.00011 0.00065
F22 -0.00582 -0.00756 -0.00122
F23 0.01488 0.01024 -0.00672
F24 0.00022 -0.00122 -0.00043
F25 -0.00474 0.00172 -0.00340
F26 0.01107 -0.00933 0.00341
F27 -0.00511 0.00251 -0.00616
F28 0.00006 -0.00014 -0.00044
F29 0.00034 -0.00102 -0.00061
F30 0.00190 -0.00274 0.00026
F31 -0.07277 0.02036 0.04154
F32 0.00022 -0.00164 0.00233
F33 0.00074 0.00106 -0.00027
F34 0.01445 0.00990 -0.00726
F35 -0.00560 -0.00547 -0.00123
F36 -0.00111 -0.00103 0.00042
Mg1 -0.00571 -0.00286 -0.00402
Mg2 -0.00080 -0.00003 0.00087
Mg3 -0.00111 0.00193 -0.00137
Mg4 0.00081 -0.00101 0.00160
K1 0.00033 0.00059 -0.00028
K2 -0.00071 0.00071 -0.00027
K3 0.00161 0.00174 0.00123
K4 -0.00071 -0.00099 0.00183
K5 0.00008 0.00003 0.00021
K6 -0.00024 -0.00085 -0.00197
K7 0.00175 -0.00169 -0.00036
K8 0.00073 0.00130 -0.00017
K9 -0.00010 0.00014 0.00115
K10 -0.00006 -0.00059 0.00102
K11 0.00323 -0.00012 -0.00049
K12 0.00264 -0.00006 0.00096
Zn1 -0.00005 -0.00086 0.00150
Zn2 0.01262 -0.00112 -0.00655
Zn3 0.02165 -0.00975 -0.01510
Sn1 -0.00224 0.00507 -0.00142
Sn2 0.00086 -0.00002 -0.00167
Sn3 -0.00610 0.00027 -0.00208
Sn4 0.00022 0.00006 -0.00115
Sn5 0.00175 -0.00055 0.00065

F31 moved by -0.01500 0.00000 0.00001
F1 0.00033 -0.00129 0.00151
F2 -0.01429 0.00855 -0.00526
F3 0.00093 -0.00039 0.00098
F4 -0.00002 -0.00029 0.00101
F5 0.00037 0.00037 0.00066
F6 -0.00118 0.00016 -0.00088
F7 -0.00114 -0.00013 -0.00158
F8 -0.00169 0.00015 0.00097
F9 -0.00044 -0.00158 0.00228
F10 0.00096 0.00209 -0.00147
F11 -0.00081 0.00237 -0.00124
F12 0.00052 0.00148 -0.00002
F13 0.00077 -0.00117 0.00128
F14 0.00006 0.00071 -0.00113
F15 0.00016 0.00093 0.00078
F16 -0.00030 -0.00011 -0.00010
F17 -0.00043 0.00058 0.00083
F18 -0.00103 -0.00132 0.00152
F19 -0.00071 -0.00038 -0.00162
F20 -0.00012 0.00124 0.00018
F21 0.00034 0.00002 0.00084
F22 0.00644 0.00488 0.00084
F23 -0.01651 -0.01268 0.00689
F24 0.00085 -0.00189 0.00027
F25 0.00424 -0.00151 0.00366
F26 -0.00996 0.00735 -0.00561
F27 0.00481 -0.00244 0.00491
F28 0.00023 0.00016 0.00004
F29 0.00039 -0.00103 0.00073
F30 -0.00115 -0.00009 0.00295
F31 0.07369 -0.02050 -0.04095
F32 -0.00079 0.00033 -0.00139
F33 0.00096 0.00018 0.00021
F34 -0.01506 -0.01016 0.00709
F35 0.00613 0.00790 -0.00072
F36 -0.00087 -0.00080 0.00012
Mg1 0.00529 0.00107 0.00214
Mg2 0.00073 -0.00044 -0.00088
Mg3 0.00026 0.00122 -0.00342
Mg4 -0.00114 0.00002 0.00009
K1 0.00027 0.00073 -0.00080
K2 -0.00069 0.00060 -0.00051
K3 0.00273 -0.00056 0.00087
K4 0.00013 -0.00051 -0.00036
K5 -0.00056 -0.00076 -0.00155
K6 0.00069 0.00126 0.00175
K7 -0.00411 -0.00132 0.00179
K8 0.00060 0.00038 0.00055
K9 -0.00080 -0.00054 -0.00050
K10 0.00066 0.00007 -0.00183
K11 -0.00322 0.00134 0.00135
K12 -0.00261 -0.00061 0.00026
Zn1 -0.00388 -0.00167 0.00199
Zn2 -0.01406 0.00616 0.00779
Zn3 -0.02052 0.00741 0.01485
Sn1 0.00025 0.00159 -0.00184
Sn2 0.00066 0.00055 -0.00330
Sn3 0.00501 0.00068 0.00679
Sn4 0.00050 -0.00017 -0.00297
Sn5 -0.00188 0.00185 -0.00056

F31 moved by 0.00445 0.01433 0.00000
F1 0.00012 0.00077 -0.00034
F2 -0.00460 0.00005 -0.00158
F3 0.00140 0.00063 0.00216
F4 0.00012 -0.00066 0.00089
F5 0.00028 0.00021 0.00055
F6 -0.00025 -0.00048 -0.00125
F7 0.00035 0.00279 -0.00094
F8 -0.00048 -0.00100 0.00082
F9 -0.00039 -0.00160 0.00242
F10 0.00068 0.00283 -0.00126
F11 -0.00002 0.00502 -0.00118
F12 0.00095 0.00219 -0.00017
F13 0.00136 -0.00049 0.00187
F14 0.00035 0.00195 -0.00002
F15 0.00019 0.00120 0.00035
F16 -0.00064 0.00026 -0.00065
F17 -0.00013 0.00066 -0.00018
F18 -0.00135 0.00064 0.00109
F19 0.00074 0.00028 -0.00122
F20 -0.00061 0.00277 0.00099
F21 0.00028 -0.00057 0.00140
F22 0.00035 0.01132 0.00898
F23 0.00490 -0.00292 -0.00410
F24 0.00016 -0.00203 -0.00155
F25 0.00005 -0.00321 0.00154
F26 -0.00327 0.00018 -0.00244
F27 0.00046 -0.00344 0.00162
F28 0.00052 0.00085 0.00015
F29 0.00041 -0.00121 0.00049
F30 -0.00011 -0.00170 0.00239
F31 -0.00151 -0.05288 -0.01489
F32 -0.00072 -0.00173 -0.00115
F33 0.00101 0.00074 -0.00084
F34 0.00406 -0.00271 -0.00451
F35 0.00097 0.01488 0.00527
F36 -0.00117 -0.00169 0.00109
Mg1 -0.00076 -0.00202 0.00139
Mg2 -0.00017 -0.00017 -0.00163
Mg3 -0.00042 0.00176 -0.00368
Mg4 -0.00029 0.00073 0.00086
K1 0.00022 0.00002 -0.00039
K2 -0.00059 0.00002 0.00002
K3 0.00279 -0.00126 0.00073
K4 -0.00034 -0.00018 0.00089
K5 -0.00020 -0.00035 -0.00220
K6 -0.00090 0.00343 -0.00078
K7 -0.00028 0.00166 0.00148
K8 0.00042 -0.00181 0.00020
K9 -0.00040 -0.00015 -0.00104
K10 0.00031 0.00033 -0.00012
K11 0.00043 0.00385 0.00078
K12 0.00201 0.00387 0.00132
Zn1 -0.00487 -0.00664 -0.00005
Zn2 -0.00064 0.01473 0.00394
Zn3 -0.00092 0.01178 0.00401
Sn1 -0.00009 0.00037 -0.00277
Sn2 0.00053 -0.00152 -0.00168
Sn3 -0.00083 -0.00152 0.00457
Sn4 0.00062 -0.00153 -0.00200
Sn5 -0.00008 0.00272 0.00062

F31 moved by -0.00445 -0.01433 0.00000
F1 0.00020 -0.00134 0.00216
F2 0.00458 -0.00041 0.00135
F3 0.00011 -0.00045 -0.00020
F4 0.00001 -0.00010 -0.00045
F5 0.00036 0.00049 -0.00049
F6 -0.00029 0.00100 0.00071
F7 -0.00212 -0.00073 -0.00029
F8 -0.00015 0.00019 -0.00121
F9 -0.00036 -0.00195 0.00103
F10 0.00150 -0.00070 -0.00001
F11 -0.00160 -0.00027 -0.00091
F12 0.00037 0.00059 -0.00074
F13 0.00054 -0.00148 0.00075
F14 0.00136 -0.00108 0.00014
F15 -0.00002 0.00078 0.00088
F16 -0.00021 -0.00024 -0.00040
F17 -0.00020 0.00050 0.00055
F18 0.00015 -0.00442 0.00161
F19 -0.00078 -0.00145 -0.00090
F20 0.00078 -0.00149 -0.00212
F21 0.00026 0.00048 0.00008
F22 0.00018 -0.01369 -0.00906
F23 -0.00677 0.00017 0.00441
F24 0.00090 -0.00109 0.00137
F25 -0.00056 0.00343 -0.00129
F26 0.00455 -0.00237 0.00029
F27 -0.00073 0.00350 -0.00285
F28 -0.00023 -0.00082 -0.00054
F29 0.00032 -0.00085 -0.00037
F30 0.00083 -0.00115 0.00082
F31 0.00291 0.05211 0.01459
F32 0.00014 0.00039 0.00211
F33 0.00069 0.00050 0.00079
F34 -0.00445 0.00270 0.00417
F35 -0.00034 -0.01281 -0.00746
F36 -0.00082 -0.00015 -0.00054
Mg1 0.00035 0.00015 -0.00323
Mg2 0.00010 -0.00031 0.00161
Mg3 -0.00043 0.00140 -0.00111
Mg4 -0.00005 -0.00174 0.00083
K1 0.00038 0.00130 -0.00069
K2 -0.00081 0.00129 -0.00081
K3 0.00153 0.00241 0.00138
K4 -0.00024 -0.00132 0.00056
K5 -0.00028 -0.00038 0.00085
K6 0.00118 -0.00302 0.00050
K7 -0.00202 -0.00418 -0.00025
K8 0.00090 0.00347 0.00018
K9 -0.00050 -0.00026 0.00171
K10 0.00029 -0.00085 -0.00066
K11 -0.00039 -0.00303 0.00034
K12 -0.00164 -0.00442 0.00006
Zn1 0.00100 0.00414 0.00356
Zn2 -0.00020 -0.01043 -0.00383
Zn3 0.00080 -0.01295 -0.00239
Sn1 -0.00189 0.00632 -0.00048
Sn2 0.00099 0.00205 -0.00330
Sn3 -0.00025 0.00259 0.00012
Sn4 0.00010 0.00143 -0.00212
Sn5 -0.00003 -0.00140 -0.00054

F31 moved by 0.00255 0.00397 0.01424
F1 0.00046 -0.00151 0.00157
F2 -0.00448 0.00128 -0.00824
F3 0.00129 0.00106 0.00209
F4 0.00009 -0.00008 0.00237
F5 0.00010 0.00065 0.00286
F6 0.00030 -0.00134 0.00010
F7 0.00030 0.00104 -0.00343
F8 -0.00113 0.00046 0.00119
F9 -0.00043 -0.00130 0.00310
F10 0.00136 0.00150 -0.00186
F11 -0.00054 0.00295 -0.00164
F12 0.00052 0.00171 0.00067
F13 0.00147 0.00013 0.00194
F14 0.00009 0.00050 -0.00180
F15 0.00031 0.00073 0.00119
F16 0.00010 -0.00050 0.00124
F17 -0.00077 0.00050 0.00176
F18 -0.00162 -0.00105 0.00223
F19 0.00024 -0.00026 -0.00365
F20 -0.00060 0.00237 0.00120
F21 0.00104 0.00046 0.00292
F22 0.00339 0.01790 0.00517
F23 -0.00986 -0.01035 -0.00074
F24 0.00045 -0.00291 0.00050
F25 0.00299 -0.00282 0.01568
F26 -0.00450 0.00241 -0.00820
F27 0.00431 -0.00514 0.01773
F28 0.00046 0.00060 0.00072
F29 -0.00025 -0.00035 0.00293
F30 -0.00124 0.00049 0.00344
F31 0.03273 -0.03994 -0.08513
F32 0.00142 -0.00317 0.00103
F33 0.00050 -0.00134 0.00119
F34 -0.01030 -0.00931 -0.00032
F35 0.00354 0.01816 0.00069
F36 -0.00057 -0.00095 0.00214
Mg1 0.00109 0.00198 0.00302
Mg2 0.00030 -0.00154 -0.00369
Mg3 0.00006 0.00006 -0.00615
Mg4 -0.00257 0.00189 -0.00467
K1 0.00028 0.00073 -0.00149
K2 -0.00082 0.00097 -0.00120
K3 0.00285 -0.00095 0.00177
K4 0.00029 -0.00003 -0.00105
K5 -0.00036 -0.00197 -0.00380
K6 -0.00147 0.00069 0.00282
K7 -0.00140 -0.00042 0.00531
K8 0.00041 -0.00101 0.00137
K9 -0.00056 -0.00158 -0.00241
K10 0.00109 0.00064 -0.00273
K11 -0.00011 0.00201 0.00503
K12 0.00232 0.00142 0.00578
Zn1 -0.00533 -0.00528 0.00210
Zn2 -0.00751 0.01128 0.02196
Zn3 -0.00981 0.00948 0.02419
Sn1 0.00026 0.00031 -0.00076
Sn2 0.00109 0.00097 -0.00501
Sn3 0.00089 0.00266 0.00856
Sn4 0.00058 -0.00009 -0.00462
Sn5 -0.00273 0.00521 -0.00668

F31 moved by -0.00255 -0.00397 -0.01424
F1 -0.00013 0.00094 0.00024
F2 0.00442 -0.00166 0.00804
F3 0.00022 -0.00089 -0.00011
F4 0.00005 -0.00069 -0.00193
F5 0.00053 0.00005 -0.00278
F6 -0.00083 0.00184 -0.00066
F7 -0.00206 0.00103 0.00222
F8 0.00049 -0.00126 -0.00154
F9 -0.00033 -0.00224 0.00035
F10 0.00080 0.00063 0.00059
F11 -0.00111 0.00178 -0.00044
F12 0.00080 0.00106 -0.00157
F13 0.00043 -0.00210 0.00067
F14 0.00165 0.00036 0.00191
F15 -0.00014 0.00125 0.00003
F16 -0.00094 0.00050 -0.00228
F17 0.00044 0.00066 -0.00139
F18 0.00042 -0.00271 0.00046
F19 -0.00028 -0.00091 0.00153
F20 0.00076 -0.00108 -0.00231
F21 -0.00049 -0.00055 -0.00143
F22 -0.00275 -0.02012 -0.00543
F23 0.00795 0.00772 0.00118
F24 0.00063 -0.00017 -0.00065
F25 -0.00344 0.00298 -0.01497
F26 0.00580 -0.00459 0.00601
F27 -0.00465 0.00531 -0.01948
F28 -0.00017 -0.00057 -0.00112
F29 0.00098 -0.00170 -0.00283
F30 0.00197 -0.00333 -0.00026
F31 -0.03139 0.03920 0.08471
F32 -0.00202 0.00186 -0.00005
F33 0.00119 0.00255 -0.00125
F34 0.00990 0.00914 -0.00014
F35 -0.00300 -0.01607 -0.00268
F36 -0.00144 -0.00089 -0.00159
Mg1 -0.00150 -0.00384 -0.00483
Mg2 -0.00036 0.00107 0.00366
Mg3 -0.00092 0.00308 0.00137
Mg4 0.00219 -0.00285 0.00633
K1 0.00032 0.00059 0.00040
K2 -0.00058 0.00034 0.00042
K3 0.00147 0.00211 0.00033
K4 -0.00088 -0.00147 0.00250
K5 -0.00011 0.00123 0.00244
K6 0.00183 -0.00026 -0.00301
K7 -0.00095 -0.00258 -0.00388
K8 0.00092 0.00267 -0.00097
K9 -0.00034 0.00119 0.00307
K10 -0.00048 -0.00115 0.00194
K11 0.00013 -0.00085 -0.00413
K12 -0.00211 -0.00204 -0.00448
Zn1 0.00146 0.00278 0.00139
Zn2 0.00510 -0.00584 -0.02015
Zn3 0.01152 -0.01178 -0.02415
Sn1 -0.00224 0.00636 -0.00246
Sn2 0.00043 -0.00045 0.00005
Sn3 -0.00196 -0.00161 -0.00390
Sn4 0.00015 -0.00001 0.00048
Sn5 0.00267 -0.00399 0.00680

F32 moved by 0.01500 0.00000 -0.00001
F1 -0.00068 0.00054 -0.00029
F2 0.00027 -0.00008 -0.00014
F3 0.00095 -0.00084 0.00185
F4 0.00032 -0.00085 0.00000
F5 0.00025 -0.00002 0.00010
F6 -0.00018 0.00031 -0.00062
F7 -0.00083 0.00058 -0.00108
F8 0.00071 -0.00082 0.00038
F9 -0.00038 -0.00170 -0.00058
F10 0.00101 0.00053 -0.00109
F11 0.00196 0.00042 -0.00109
F12 0.00060 0.00061 -0.00020
F13 0.00152 -0.00070 -0.00098
F14 -0.00678 0.00090 -0.00094
F15 -0.00024 0.00187 0.00232
F16 -0.00026 -0.00025 -0.00017
F17 -0.00094 0.00195 0.00217
F18 0.00044 -0.00339 -0.00121
F19 0.00145 -0.00302 -0.01843
F20 -0.00123 -0.00178 0.00209
F21 0.00034 -0.00048 0.00014
F22 0.00004 -0.00101 0.00022
F23 0.00427 0.00173 -0.00029
F24 0.00670 0.00091 -0.00528
F25 -0.00034 0.00020 -0.00016
F26 -0.00210 0.00000 -0.00863
F27 0.01473 -0.01499 -0.00492
F28 -0.00006 0.00033 -0.00240
F29 0.00516 -0.00498 -0.00231
F30 0.00031 -0.00120 0.00055
F31 0.00115 -0.00092 0.00182
F32 -0.06748 0.02569 0.03194
F33 0.00145 0.00188 -0.00002
F34 -0.00036 0.00039 -0.00051
F35 -0.00018 -0.00054 -0.00055
F36 -0.00291 -0.00206 0.00245
Mg1 -0.00011 -0.00087 -0.00007
Mg2 0.00024 0.00102 -0.00067
Mg3 -0.00146 0.00212 0.00011
Mg4 -0.00043 -0.00041 0.00107
K1 -0.00059 0.00023 -0.00185
K2 -0.00050 0.00036 0.00018
K3 0.00229 0.00153 0.00079
K4 -0.00296 -0.00157 -0.00152
K5 0.00022 0.00050 0.00075
K6 -0.00067 -0.00066 0.00068
K7 0.00652 0.00103 0.00458
K8 0.00007 0.00111 0.00126
K9 -0.00053 0.00169 0.00026
K10 0.00039 -0.00032 -0.00022
K11 -0.00003 0.00086 0.00072
K12 0.00259 0.00327 -0.00163
Zn1 -0.00216 0.00236 0.00162
Zn2 0.00173 0.00107 0.00033
Zn3 -0.00484 0.00019 -0.00304
Sn1 0.00127 0.00490 0.00491
Sn2 0.00033 -0.00207 0.00124
Sn3 0.03433 -0.02154 0.00593
Sn4 0.00306 -0.00053 -0.00737
Sn5 0.00258 0.00655 -0.00191

F32 moved by -0.01500 0.00000 0.00001
F1 0.00102 -0.00112 0.00213
F2 -0.00024 -0.00036 -0.00006
F3 0.00056 0.00103 0.00011
F4 -0.00020 0.00009 0.00043
F5 0.00039 0.00072 -0.00004
F6 -0.00037 0.00020 0.00009
F7 -0.00092 0.00150 -0.00014
F8 -0.00131 -0.00001 -0.00079
F9 -0.00037 -0.00185 0.00405
F10 0.00116 0.00159 -0.00017
F11 -0.00361 0.00436 -0.00099
F12 0.00072 0.00217 -0.00070
F13 0.00037 -0.00128 0.00361
F14 0.00861 -0.00005 0.00107
F15 0.00041 0.00012 -0.00112
F16 -0.00059 0.00026 -0.00088
F17 0.00063 -0.00082 -0.00183
F18 -0.00165 -0.00036 0.00396
F19 -0.00151 0.00184 0.01645
F20 0.00141 0.00309 -0.00324
F21 0.00020 0.00040 0.00136
F22 0.00055 -0.00157 -0.00051
F23 -0.00628 -0.00436 0.00072
F24 -0.00543 -0.00396 0.00483
F25 -0.00015 0.00001 0.00051
F26 0.00348 -0.00217 0.00643
F27 -0.01465 0.01455 0.00344
F28 0.00035 -0.00031 0.00202
F29 -0.00457 0.00308 0.00249
F30 0.00040 -0.00164 0.00268
F31 0.00014 0.00029 -0.00196
F32 0.06679 -0.02841 -0.03173
F33 0.00023 -0.00069 -0.00004
F34 -0.00002 -0.00050 0.00013
F35 0.00074 0.00288 -0.00144
F36 0.00094 0.00023 -0.00190
Mg1 -0.00032 -0.00097 -0.00179
Mg2 -0.00032 -0.00152 0.00066
Mg3 0.00063 0.00101 -0.00493
Mg4 0.00008 -0.00057 0.00060
K1 0.00119 0.00108 0.00079
K2 -0.00089 0.00096 -0.00096
K3 0.00203 -0.00037 0.00132
K4 0.00234 0.00008 0.00299
K5 -0.00071 -0.00125 -0.00212
K6 0.00085 0.00102 -0.00103
K7 -0.00820 -0.00369 -0.00270
K8 0.00126 0.00055 -0.00090
K9 -0.00036 -0.00210 0.00042
K10 0.00021 -0.00019 -0.00057
K11 0.00005 0.00036 0.00014
K12 -0.00202 -0.00375 0.00310
Zn1 -0.00172 -0.00492 0.00188
Zn2 -0.00250 0.00333 -0.00022
Zn3 0.00477 -0.00148 0.00452
Sn1 -0.00326 0.00176 -0.00821
Sn2 0.00118 0.00264 -0.00626
Sn3 -0.03682 0.02407 -0.00037
Sn4 -0.00237 0.00042 0.00332
Sn5 -0.00232 -0.00541 0.00164

F32 moved by 0.00445 0.01433 0.00000
F1 0.00047 -0.00027 0.00093
F2 0.00076 0.00020 -0.00090
F3 0.00043 0.00230 0.00098
F4 0.00042 0.00005 0.00090
F5 0.00024 0.00124 0.00036
F6 -0.00021 0.00035 -0.00062
F7 -0.00108 0.00307 -0.00096
F8 0.00025 0.00084 0.00002
F9 -0.00038 -0.00201 0.00320
F10 0.00120 0.00190 -0.00061
F11 -0.00140 0.00505 -0.00087
F12 0.00179 0.00413 -0.00075
F13 0.00063 -0.00136 0.00252
F14 -0.00137 0.00274 0.00156
F15 -0.00038 -0.00086 -0.00065
F16 -0.00137 0.00116 -0.00192
F17 0.00088 -0.00055 -0.00213
F18 -0.00105 -0.00092 0.00243
F19 0.00063 0.00139 0.00798
F20 -0.00089 0.00330 -0.00013
F21 0.00025 0.00014 0.00097
F22 -0.00008 -0.00228 0.00076
F23 0.00165 -0.00736 -0.00178
F24 0.00064 -0.00435 -0.00629
F25 -0.00030 -0.00007 0.00009
F26 0.00097 -0.00606 -0.00176
F27 -0.01016 0.00422 0.00254
F28 0.00034 0.00004 0.00048
F29 0.00085 -0.00053 0.00059
F30 0.00039 -0.00193 0.00190
F31 -0.00014 -0.00125 -0.00166
F32 0.00577 -0.05274 0.00026
F33 0.00053 0.00019 -0.00031
F34 -0.00024 -0.00039 -0.00127
F35 0.00029 0.00308 -0.00119
F36 -0.00254 0.00017 0.00647
Mg1 -0.00059 -0.00200 0.00019
Mg2 -0.00129 -0.00363 -0.00110
Mg3 -0.00037 0.00180 -0.00370
Mg4 0.00024 -0.00097 0.00124
K1 0.00045 -0.00008 0.00046
K2 -0.00071 0.00069 -0.00034
K3 0.00190 -0.00142 0.00104
K4 -0.00244 0.00098 -0.00105
K5 -0.00025 -0.00027 -0.00158
K6 -0.00002 0.00128 -0.00011
K7 0.00756 0.00466 0.00507
K8 0.00083 -0.00004 -0.00080
K9 -0.00006 -0.00180 -0.00020
K10 0.00018 -0.00048 -0.00011
K11 0.00018 0.00011 0.00087
K12 0.00274 0.01315 -0.00388
Zn1 -0.00147 -0.00573 0.00131
Zn2 -0.00024 0.00431 0.00087
Zn3 0.00084 -0.00129 0.00290
Sn1 -0.00208 0.00303 -0.00556
Sn2 0.00049 0.00103 -0.00336
Sn3 -0.01340 0.02339 0.00333
Sn4 0.00015 0.00116 0.00095
Sn5 0.00957 0.00952 -0.00733

F32 moved by -0.00445 -0.01433 0.00000
F1 -0.00012 -0.00032 0.00091
F2 -0.00076 -0.00064 0.00071
F3 0.00108 -0.00215 0.00098
F4 -0.00031 -0.00080 -0.00048
F5 0.00040 -0.00055 -0.00031
F6 -0.00034 0.00016 0.00008
F7 -0.00067 -0.00105 -0.00025
F8 -0.00089 -0.00167 -0.00043
F9 -0.00038 -0.00153 0.00026
F10 0.00097 0.00020 -0.00064
F11 -0.00023 -0.00034 -0.00121
F12 -0.00046 -0.00133 -0.00016
F13 0.00126 -0.00061 0.00010
F14 0.00300 -0.00174 -0.00135
F15 0.00053 0.00282 0.00186
F16 0.00050 -0.00113 0.00085
F17 -0.00117 0.00166 0.00246
F18 -0.00016 -0.00284 0.00030
F19 -0.00065 -0.00256 -0.01015
F20 0.00103 -0.00203 -0.00096
F21 0.00030 -0.00021 0.00051
F22 0.00067 -0.00029 -0.00107
F23 -0.00361 0.00471 0.00217
F24 0.00049 0.00122 0.00604
F25 -0.00019 0.00028 0.00025
F26 0.00034 0.00392 -0.00054
F27 0.00999 -0.00409 -0.00390
F28 -0.00006 -0.00002 -0.00085
F29 -0.00025 -0.00138 -0.00042
F30 0.00031 -0.00090 0.00132
F31 0.00145 0.00064 0.00152
F32 -0.00608 0.05253 -0.00054
F33 0.00115 0.00099 0.00025
F34 -0.00013 0.00030 0.00091
F35 0.00028 -0.00075 -0.00080
F36 0.00056 -0.00215 -0.00615
Mg1 0.00018 0.00018 -0.00208
Mg2 0.00124 0.00318 0.00111
Mg3 -0.00046 0.00131 -0.00111
Mg4 -0.00058 -0.00001 0.00045
K1 0.00014 0.00142 -0.00153
K2 -0.00069 0.00063 -0.00045
K3 0.00243 0.00260 0.00105
K4 0.00187 -0.00250 0.00253
K5 -0.00024 -0.00049 0.00023
K6 0.00021 -0.00094 -0.00024
K7 -0.00957 -0.00761 -0.00339
K8 0.00049 0.00172 0.00117
K9 -0.00084 0.00140 0.00088
K10 0.00042 -0.00003 -0.00068
K11 -0.00017 0.00112 -0.00002
K12 -0.00241 -0.01479 0.00591
Zn1 -0.00244 0.00327 0.00218
Zn2 -0.00055 0.00006 -0.00077
Zn3 -0.00088 -0.00006 -0.00138
Sn1 0.00013 0.00364 0.00230
Sn2 0.00103 -0.00044 -0.00166
Sn3 0.01200 -0.02238 0.00165
Sn4 0.00060 -0.00116 -0.00509
Sn5 -0.00977 -0.00846 0.00793

F32 moved by 0.00255 0.00397 0.01424
F1 0.00238 -0.00276 0.00411
F2 -0.00002 -0.00101 0.00022
F3 0.00048 0.00120 -0.00082
F4 -0.00047 0.00094 0.00065
F5 0.00033 0.00118 0.00011
F6 -0.00045 -0.00020 0.00088
F7 -0.00090 0.00120 0.00020
F8 -0.00025 -0.00008 -0.00217
F9 -0.00056 -0.00158 0.00593
F10 0.00121 0.00155 0.00056
F11 -0.00150 0.00578 -0.00142
F12 0.00093 0.00256 -0.00107
F13 -0.00024 -0.00086 0.00460
F14 -0.00057 0.00498 0.00258
F15 -0.00026 -0.00071 -0.00239
F16 -0.00096 0.00039 -0.00140
F17 0.00166 -0.00268 -0.00274
F18 -0.00334 0.00099 0.00693
F19 0.00132 0.00177 0.00804
F20 0.00163 0.00166 -0.00328
F21 0.00027 0.00122 0.00222
F22 0.00077 -0.00083 0.00278
F23 -0.00201 -0.00524 -0.00161
F24 -0.00389 -0.00663 -0.00874
F25 0.00032 -0.00056 0.00221
F26 -0.00799 0.00021 0.02516
F27 -0.00687 0.00461 -0.00662
F28 0.00083 -0.00040 0.00434
F29 -0.01237 0.01230 0.00667
F30 -0.00018 -0.00085 0.00473
F31 0.00226 -0.00280 0.00046
F32 0.02485 -0.02191 -0.08539
F33 -0.00079 -0.00314 0.00019
F34 -0.00057 -0.00200 0.00119
F35 0.00043 0.00152 -0.00167
F36 0.00013 0.00240 -0.00004
Mg1 -0.00045 0.00037 -0.00331
Mg2 -0.00115 -0.00337 0.00186
Mg3 0.00208 -0.00064 -0.00789
Mg4 0.00023 -0.00011 -0.00039
K1 0.00081 0.00089 0.00169
K2 -0.00098 0.00150 -0.00163
K3 0.00215 -0.00076 0.00170
K4 -0.00114 0.00000 0.00263
K5 -0.00124 -0.00253 -0.00403
K6 0.00079 0.00109 -0.00246
K7 0.00648 0.00284 0.00692
K8 0.00059 -0.00062 -0.00252
K9 -0.00016 -0.00235 0.00158
K10 0.00017 0.00020 -0.00121
K11 0.00010 0.00144 -0.00090
K12 0.00013 0.00074 0.00353
Zn1 -0.00220 -0.00416 0.00268
Zn2 -0.00305 0.00510 -0.00680
Zn3 0.00080 0.00152 0.00542
Sn1 -0.00025 -0.00087 -0.01152
Sn2 0.00075 0.00588 -0.01055
Sn3 0.00157 0.00082 -0.00011
Sn4 -0.00180 0.00133 0.00536
Sn5 0.00014 -0.00051 0.05484

F32 moved by -0.00255 -0.00397 -0.01424
F1 -0.00209 0.00221 -0.00233
F2 0.00004 0.00059 -0.00045
F3 0.00103 -0.00102 0.00281
F4 0.00060 -0.00172 -0.00020
F5 0.00030 -0.00049 -0.00003
F6 -0.00009 0.00071 -0.00143
F7 -0.00084 0.00086 -0.00145
F8 -0.00037 -0.00073 0.00179
F9 -0.00020 -0.00196 -0.00250
F10 0.00096 0.00057 -0.00184
F11 -0.00010 -0.00107 -0.00067
F12 0.00038 0.00020 0.00018
F13 0.00214 -0.00111 -0.00202
F14 0.00219 -0.00397 -0.00242
F15 0.00043 0.00271 0.00364
F16 0.00012 -0.00038 0.00038
F17 -0.00201 0.00388 0.00315
F18 0.00215 -0.00479 -0.00429
F19 -0.00135 -0.00299 -0.01046
F20 -0.00148 -0.00040 0.00219
F21 0.00027 -0.00132 -0.00073
F22 -0.00015 -0.00174 -0.00311
F23 0.00016 0.00263 0.00195
F24 0.00495 0.00356 0.00873
F25 -0.00082 0.00077 -0.00188
F26 0.00890 -0.00240 -0.02633
F27 0.00654 -0.00448 0.00545
F28 -0.00056 0.00043 -0.00480
F29 0.01324 -0.01455 -0.00661
F30 0.00090 -0.00199 -0.00150
F31 -0.00093 0.00216 -0.00064
F32 -0.02699 0.02048 0.08839
F33 0.00251 0.00441 -0.00024
F34 0.00019 0.00188 -0.00158
F35 0.00013 0.00082 -0.00033
F36 -0.00212 -0.00431 0.00049
Mg1 0.00003 -0.00221 0.00151
Mg2 0.00108 0.00292 -0.00192
Mg3 -0.00294 0.00381 0.00313
Mg4 -0.00059 -0.00087 0.00206
K1 -0.00022 0.00043 -0.00280
K2 -0.00042 -0.00021 0.00085
K3 0.00218 0.00193 0.00040
K4 0.00051 -0.00151 -0.00125
K5 0.00077 0.00181 0.00269
K6 -0.00059 -0.00074 0.00214
K7 -0.00833 -0.00563 -0.00522
K8 0.00073 0.00229 0.00293
K9 -0.00074 0.00196 -0.00094
K10 0.00044 -0.00072 0.00041
K11 -0.00008 -0.00022 0.00179
K12 0.00040 -0.00122 -0.00207
Zn1 -0.00170 0.00167 0.00082
Zn2 0.00220 -0.00066 0.00690
Zn3 -0.00087 -0.00289 -0.00389
Sn1 -0.00168 0.00754 0.00836
Sn2 0.00075 -0.00545 0.00569
Sn3 -0.00298 0.00064 0.00534
Sn4 0.00254 -0.00145 -0.00957
Sn5 0.00145 0.00134 -0.05839

F33 moved by 0.01500 0.00000 -0.00001
F1 0.00847 0.00287 0.00623
F2 0.00002 -0.00009 -0.00124
F3 0.00067 0.00023 0.00113
F4 0.00012 -0.00027 0.00000
F5 -0.00332 0.00128 0.00092
F6 0.01367 0.00431 -0.01009
F7 -0.00079 0.00084 -0.00017
F8 -0.00022 -0.00023 -0.00040
F9 -0.00168 -0.00157 0.00207
F10 0.00203 -0.00013 -0.00183
F11 -0.00085 0.00222 -0.00085
F12 0.00149 0.00140 -0.00076
F13 0.00047 0.00030 0.00207
F14 0.00085 0.00033 0.00026
F15 0.00127 -0.00042 0.00286
F16 0.01109 0.00142 0.01056
F17 0.00581 0.00232 -0.00268
F18 -0.00239 -0.00259 0.00348
F19 -0.00002 -0.00035 -0.00077
F20 0.00037 0.00021 0.00005
F21 0.00207 0.00302 0.00094
F22 0.00030 -0.00065 -0.00017
F23 -0.00092 -0.00117 -0.00008
F24 0.00016 -0.00196 -0.00091
F25 -0.00454 0.00153 -0.00098
F26 0.00070 -0.00090 -0.00122
F27 -0.00072 0.00076 -0.00146
F28 0.00931 0.00154 0.00267
F29 0.00041 0.00037 -0.00044
F30 0.00028 -0.00128 0.00198
F31 0.00055 -0.00011 -0.00048
F32 0.00032 -0.00118 -0.00123
F33 -0.06837 -0.03659 -0.00190
F34 0.00073 -0.00024 0.00000
F35 0.00019 0.00121 -0.00114
F36 -0.00047 0.00066 0.00015
Mg1 -0.00516 0.00166 0.00041
Mg2 0.00035 -0.00083 0.00001
Mg3 -0.00068 -0.00039 -0.00258
Mg4 0.03047 0.02514 0.00109
K1 0.00297 0.00115 -0.00175
K2 0.00329 0.00004 -0.00086
K3 0.00207 0.00072 0.00113
K4 -0.00004 -0.00066 0.00104
K5 -0.00022 -0.00154 -0.00077
K6 -0.00013 -0.00109 0.00050
K7 -0.00113 -0.00152 0.00090
K8 0.00029 0.00070 -0.00060
K9 -0.00061 -0.00143 -0.00028
K10 0.00076 -0.00012 -0.00061
K11 0.00316 0.00125 0.00171
K12 0.00017 -0.00046 0.00102
Zn1 -0.00163 -0.00116 0.00136
Zn2 0.00040 0.00158 0.00035
Zn3 0.00025 -0.00113 0.00161
Sn1 0.00026 0.00311 -0.00279
Sn2 -0.00523 -0.00586 -0.00830
Sn3 -0.00081 0.00080 0.00239
Sn4 -0.00569 0.00357 -0.00409
Sn5 -0.00015 -0.00059 0.00278

F33 moved by -0.01500 0.00000 0.00001
F1 -0.00836 -0.00357 -0.00462
F2 -0.00001 -0.00033 0.00102
F3 0.00084 -0.00006 0.00082
F4 0.00003 -0.00049 0.00045
F5 0.00397 -0.00071 -0.00095
F6 -0.01398 -0.00367 0.00932
F7 -0.00095 0.00122 -0.00108
F8 -0.00040 -0.00059 0.00000
F9 0.00092 -0.00199 0.00138
F10 0.00012 0.00224 0.00054
F11 -0.00079 0.00252 -0.00124
F12 -0.00015 0.00139 -0.00014
F13 0.00142 -0.00228 0.00054
F14 0.00088 0.00054 -0.00014
F15 -0.00112 0.00239 -0.00161
F16 -0.01178 -0.00132 -0.01140
F17 -0.00630 -0.00129 0.00316
F18 0.00119 -0.00116 -0.00079
F19 -0.00004 -0.00082 -0.00135
F20 -0.00023 0.00109 -0.00115
F21 -0.00156 -0.00310 0.00055
F22 0.00030 -0.00194 -0.00015
F23 -0.00096 -0.00147 0.00044
F24 0.00091 -0.00114 0.00075
F25 0.00406 -0.00148 0.00143
F26 0.00057 -0.00124 -0.00095
F27 0.00042 -0.00068 0.00014
F28 -0.00895 -0.00150 -0.00304
F29 0.00032 -0.00242 0.00055
F30 0.00044 -0.00155 0.00123
F31 0.00076 -0.00051 0.00033
F32 -0.00090 -0.00015 0.00218
F33 0.06893 0.03597 0.00193
F34 -0.00107 0.00015 -0.00040
F35 0.00037 0.00113 -0.00085
F36 -0.00152 -0.00250 0.00039
Mg1 0.00474 -0.00351 -0.00219
Mg2 -0.00046 0.00036 -0.00001
Mg3 -0.00017 0.00353 -0.00221
Mg4 -0.02966 -0.02380 0.00067
K1 -0.00237 0.00016 0.00069
K2 -0.00423 0.00087 0.00002
K3 0.00226 0.00044 0.00097
K4 -0.00055 -0.00083 0.00041
K5 -0.00026 0.00082 -0.00058
K6 0.00034 0.00144 -0.00084
K7 -0.00123 -0.00149 0.00055
K8 0.00103 0.00098 0.00099
K9 -0.00027 0.00103 0.00094
K10 -0.00054 -0.00019 -0.00018
K11 -0.00314 -0.00004 -0.00086
K12 0.00035 -0.00006 0.00047
Zn1 -0.00226 -0.00136 0.00214
Zn2 -0.00124 0.00283 -0.00027
Zn3 -0.00031 -0.00021 -0.00010
Sn1 -0.00223 0.00357 -0.00045
Sn2 0.00657 0.00638 0.00333
Sn3 -0.00027 0.00023 0.00230
Sn4 0.00642 -0.00366 -0.00012
Sn5 0.00006 0.00188 -0.00268

F33 moved by 0.00445 0.01433 0.00000
F1 0.00562 -0.00366 0.00570
F2 -0.00001 -0.00053 -0.00137
F3 0.00088 0.00019 0.00265
F4 -0.00076 0.00209 0.00064
F5 -0.00254 0.01497 0.01217
F6 0.01053 -0.00135 -0.00812
F7 -0.00095 0.00024 -0.00009
F8 -0.00043 0.00035 0.00004
F9 -0.00190 0.00114 0.00257
F10 0.00149 -0.00088 -0.00008
F11 -0.00091 0.00180 -0.00041
F12 -0.00053 -0.00047 0.00128
F13 0.00032 0.00270 0.00250
F14 0.00073 0.00034 0.00055
F15 -0.00088 -0.00143 -0.00049
F16 0.00996 -0.00341 0.00934
F17 0.00427 -0.00487 -0.00342
F18 -0.00326 -0.00198 0.00514
F19 0.00050 0.00019 -0.00020
F20 0.00087 -0.00048 0.00001
F21 0.00344 0.00549 0.00102
F22 0.00054 0.00202 -0.00105
F23 -0.00073 -0.00065 -0.00054
F24 -0.00020 -0.00244 -0.00206
F25 -0.00375 0.01779 -0.01412
F26 0.00022 0.00028 -0.00218
F27 -0.00163 0.00216 -0.00285
F28 0.01735 0.00708 0.00797
F29 0.00005 0.00294 -0.00059
F30 -0.00072 0.00189 0.00122
F31 0.00104 -0.00027 -0.00222
F32 0.00110 -0.00158 -0.00379
F33 -0.05624 -0.11338 0.00091
F34 -0.00063 -0.00083 -0.00167
F35 0.00021 0.00102 -0.00116
F36 0.00075 0.00480 0.00060
Mg1 -0.00309 0.00421 0.00040
Mg2 0.00261 -0.00398 -0.00439
Mg3 -0.00009 -0.00569 -0.00260
Mg4 0.03337 0.05504 0.00213
K1 0.00140 0.00498 -0.00346
K2 -0.00562 0.00903 -0.00021
K3 0.00217 0.00115 0.00057
K4 0.00008 -0.00195 0.00182
K5 -0.00051 -0.00595 -0.00072
K6 -0.00092 -0.00199 0.00164
K7 -0.00109 -0.00182 0.00148
K8 0.00033 0.00045 -0.00194
K9 -0.00133 -0.00226 -0.00142
K10 0.00290 0.00191 -0.00050
K11 0.00133 0.00493 0.00319
K12 0.00020 -0.00082 0.00154
Zn1 -0.00189 -0.00031 0.00058
Zn2 0.00318 -0.00220 0.00541
Zn3 0.00020 -0.00155 0.00256
Sn1 0.00102 -0.00073 -0.00485
Sn2 -0.01394 0.01166 -0.01489
Sn3 -0.00102 0.00035 0.00313
Sn4 -0.00302 0.00822 -0.00338
Sn5 -0.00010 -0.00393 0.00625

F33 moved by -0.00445 -0.01433 0.00000
F1 -0.00535 0.00318 -0.00395
F2 0.00002 0.00009 0.00118
F3 0.00063 -0.00003 -0.00067
F4 0.00089 -0.00288 -0.00020
F5 0.00313 -0.01410 -0.01191
F6 -0.01108 0.00179 0.00759
F7 -0.00080 0.00182 -0.00113
F8 -0.00020 -0.00118 -0.00043
F9 0.00117 -0.00469 0.00087
F10 0.00066 0.00303 -0.00118
F11 -0.00073 0.00294 -0.00169
F12 0.00186 0.00324 -0.00220
F13 0.00160 -0.00471 0.00007
F14 0.00100 0.00053 -0.00044
F15 0.00102 0.00345 0.00168
F16 -0.01084 0.00338 -0.01042
F17 -0.00463 0.00612 0.00379
F18 0.00206 -0.00175 -0.00245
F19 -0.00055 -0.00137 -0.00192
F20 -0.00071 0.00177 -0.00113
F21 -0.00286 -0.00558 0.00046
F22 0.00006 -0.00460 0.00071
F23 -0.00115 -0.00200 0.00090
F24 0.00128 -0.00063 0.00193
F25 0.00320 -0.01731 0.01421
F26 0.00104 -0.00243 0.00001
F27 0.00136 -0.00210 0.00156
F28 -0.01743 -0.00716 -0.00856
F29 0.00068 -0.00504 0.00073
F30 0.00144 -0.00475 0.00200
F31 0.00027 -0.00037 0.00207
F32 -0.00171 0.00028 0.00482
F33 0.05384 0.10913 -0.00120
F34 0.00025 0.00070 0.00130
F35 0.00035 0.00131 -0.00081
F36 -0.00277 -0.00669 -0.00005
Mg1 0.00269 -0.00606 -0.00228
Mg2 -0.00266 0.00355 0.00436
Mg3 -0.00080 0.00890 -0.00218
Mg4 -0.02899 -0.04975 -0.00017
K1 -0.00081 -0.00367 0.00247
K2 0.00446 -0.00786 -0.00060
K3 0.00216 0.00001 0.00153
K4 -0.00067 0.00045 -0.00038
K5 0.00004 0.00524 -0.00063
K6 0.00110 0.00236 -0.00198
K7 -0.00126 -0.00121 -0.00003
K8 0.00101 0.00121 0.00235
K9 0.00042 0.00189 0.00207
K10 -0.00237 -0.00233 -0.00029
K11 -0.00132 -0.00371 -0.00240
K12 0.00033 0.00032 -0.00008
Zn1 -0.00200 -0.00220 0.00291
Zn2 -0.00396 0.00664 -0.00529
Zn3 -0.00027 0.00023 -0.00108
Sn1 -0.00302 0.00739 0.00166
Sn2 0.01516 -0.01232 0.01020
Sn3 -0.00005 0.00065 0.00155
Sn4 0.00379 -0.00837 -0.00070
Sn5 0.00002 0.00525 -0.00630

F33 moved by 0.00255 0.00397 0.01424
F1 0.00693 0.00359 0.00257
F2 -0.00021 -0.00064 0.00104
F3 0.00100 0.00072 0.00306
F4 -0.00067 0.00086 -0.00033
F5 -0.00138 0.01416 0.00583
F6 -0.00357 -0.00240 -0.00237
F7 -0.00081 0.00160 0.00128
F8 -0.00063 0.00022 0.00082
F9 -0.00078 -0.00101 0.00131
F10 0.00065 0.00183 0.00022
F11 -0.00081 0.00255 0.00084
F12 -0.00041 0.00134 0.00071
F13 0.00093 -0.00003 0.00116
F14 0.00099 0.00051 0.00099
F15 0.00170 -0.00155 0.00123
F16 0.01138 0.00068 0.00640
F17 0.00088 -0.00338 -0.00242
F18 -0.00035 0.00048 -0.00039
F19 0.00006 -0.00010 0.00036
F20 0.00046 0.00091 0.00129
F21 0.00143 0.00177 -0.00078
F22 0.00027 -0.00131 -0.00003
F23 -0.00125 -0.00196 0.00057
F24 -0.00025 -0.00311 -0.00072
F25 -0.00096 -0.00546 -0.00161
F26 0.00111 -0.00155 -0.00020
F27 -0.00042 0.00042 -0.00054
F28 0.00358 0.00178 0.00165
F29 0.00043 0.00012 -0.00047
F30 0.00060 -0.00104 0.00069
F31 0.00052 -0.00101 0.00076
F32 0.00016 -0.00125 -0.00058
F33 -0.02240 -0.03213 -0.03266
F34 0.00020 -0.00127 0.00009
F35 0.00048 0.00171 0.00082
F36 -0.00043 0.00163 0.00077
Mg1 -0.00104 0.00029 -0.00277
Mg2 0.00217 -0.00360 -0.00296
Mg3 -0.00046 -0.00053 -0.00108
Mg4 0.01170 0.01815 0.01594
K1 0.00129 0.00295 -0.00264
K2 -0.00235 0.00288 0.00318
K3 0.00234 0.00017 -0.00050
K4 -0.00015 -0.00066 0.00094
K5 -0.00028 -0.00189 0.00047
K6 0.00026 0.00062 -0.00003
K7 -0.00107 -0.00109 0.00004
K8 0.00059 0.00013 -0.00082
K9 -0.00122 -0.00200 -0.00086
K10 0.00136 0.00039 0.00378
K11 0.00048 0.00134 0.00146
K12 0.00011 -0.00031 -0.00017
Zn1 -0.00217 -0.00266 -0.00169
Zn2 -0.00080 0.00356 -0.00008
Zn3 0.00041 -0.00048 -0.00116
Sn1 -0.00030 0.00105 -0.00247
Sn2 -0.00587 -0.00170 0.00345
Sn3 -0.00086 0.00141 0.00040
Sn4 -0.00283 0.00434 -0.00518
Sn5 0.00024 -0.00002 0.00176

F33 moved by -0.00255 -0.00397 -0.01424
F1 -0.00685 -0.00423 -0.00083
F2 0.00023 0.00022 -0.00124
F3 0.00051 -0.00053 -0.00109
F4 0.00080 -0.00162 0.00075
F5 0.00199 -0.01320 -0.00572
F6 0.00295 0.00291 0.00192
F7 -0.00095 0.00045 -0.00251
F8 0.00000 -0.00104 -0.00122
F9 0.00002 -0.00253 0.00214
F10 0.00152 0.00028 -0.00147
F11 -0.00083 0.00218 -0.00290
F12 0.00172 0.00143 -0.00161
F13 0.00096 -0.00194 0.00146
F14 0.00074 0.00035 -0.00086
F15 -0.00152 0.00351 -0.00001
F16 -0.01202 -0.00062 -0.00738
F17 -0.00119 0.00453 0.00275
F18 -0.00087 -0.00435 0.00311
F19 -0.00010 -0.00107 -0.00247
F20 -0.00028 0.00037 -0.00241
F21 -0.00090 -0.00187 0.00226
F22 0.00033 -0.00128 -0.00028
F23 -0.00063 -0.00068 -0.00021
F24 0.00130 -0.00001 0.00055
F25 0.00049 0.00559 0.00207
F26 0.00015 -0.00059 -0.00196
F27 0.00012 -0.00033 -0.00079
F28 -0.00321 -0.00172 -0.00202
F29 0.00031 -0.00217 0.00057
F30 0.00011 -0.00180 0.00254
F31 0.00078 0.00041 -0.00091
F32 -0.00074 -0.00008 0.00153
F33 0.02384 0.03267 0.03286
F34 -0.00058 0.00118 -0.00046
F35 0.00008 0.00063 -0.00284
F36 -0.00156 -0.00345 -0.00023
Mg1 0.00065 -0.00216 0.00090
Mg2 -0.00223 0.00310 0.00294
Mg3 -0.00039 0.00368 -0.00370
Mg4 -0.01168 -0.01862 -0.01450
K1 -0.00071 -0.00163 0.00187
K2 0.00094 -0.00156 -0.00395
K3 0.00198 0.00099 0.00259
K4 -0.00043 -0.00084 0.00052
K5 -0.00020 0.00115 -0.00181
K6 -0.00007 -0.00026 -0.00033
K7 -0.00128 -0.00192 0.00140
K8 0.00074 0.00155 0.00118
K9 0.00031 0.00159 0.00153
K10 -0.00076 -0.00090 -0.00456
K11 -0.00047 -0.00014 -0.00112
K12 0.00041 -0.00021 0.00165
Zn1 -0.00173 0.00015 0.00518
Zn2 -0.00002 0.00084 0.00014
Zn3 -0.00048 -0.00088 0.00268
Sn1 -0.00169 0.00565 -0.00081
Sn2 0.00738 0.00231 -0.00855
Sn3 -0.00022 -0.00038 0.00428
Sn4 0.00353 -0.00441 0.00107
Sn5 -0.00033 0.00131 -0.00163

F34 moved by 0.01500 0.00000 -0.00001
F1 -0.00354 0.00120 -0.00056
F2 0.01475 0.00293 0.01149
F3 0.00064 0.00009 0.00132
F4 -0.00006 -0.00049 0.00059
F5 0.00029 0.00021 0.00093
F6 0.01232 0.00358 -0.00978
F7 -0.00449 0.00219 0.00067
F8 -0.00035 -0.00047 0.00077
F9 -0.00043 -0.00137 0.00186
F10 0.00300 0.00377 -0.00057
F11 -0.00079 0.00290 -0.00092
F12 0.00063 0.00147 -0.00038
F13 0.00072 -0.00109 0.00111
F14 0.00088 0.00083 -0.00004
F15 0.00012 0.00108 0.00039
F16 -0.00040 0.00005 -0.00129
F17 -0.00034 0.00072 -0.00024
F18 -0.00102 -0.00185 0.00164
F19 -0.00025 -0.00063 -0.00092
F20 0.00011 0.00071 -0.00060
F21 0.00123 -0.00076 0.00038
F22 0.00051 -0.00067 -0.00023
F23 0.00015 -0.00192 0.00061
F24 0.00055 -0.00148 -0.00027
F25 0.01380 0.00059 0.01183
F26 -0.00481 0.00107 -0.00439
F27 -0.00034 0.00014 -0.00163
F28 0.00011 0.00046 -0.00030
F29 0.00039 -0.00102 0.00003
F30 -0.00564 0.00104 0.00552
F31 0.01552 -0.00040 -0.01346
F32 -0.00046 -0.00067 0.00012
F33 0.00174 -0.00013 0.00043
F34 -0.08978 -0.07013 -0.00150
F35 0.00097 0.00043 -0.00133
F36 -0.00107 -0.00094 0.00045
Mg1 0.02417 0.01671 -0.00112
Mg2 0.00027 -0.00019 -0.00069
Mg3 0.00035 0.00166 -0.00279
Mg4 -0.00538 0.00265 0.00061
K1 0.00029 0.00063 -0.00056
K2 -0.00108 -0.00031 0.00020
K3 0.00192 -0.00029 0.00041
K4 -0.00032 -0.00073 0.00069
K5 -0.00056 -0.00132 -0.00138
K6 -0.00308 0.00347 0.00005
K7 -0.00156 -0.00239 0.00136
K8 0.00079 0.00000 0.00021
K9 -0.00056 -0.00004 0.00030
K10 0.00362 0.00073 0.00050
K11 -0.00026 0.00192 0.00046
K12 0.00352 0.00074 -0.00014
Zn1 -0.00123 -0.00135 0.00128
Zn2 0.02888 0.03192 0.00009
Zn3 -0.00628 0.00300 0.00053
Sn1 -0.00042 0.00220 -0.00149
Sn2 0.00166 -0.00043 -0.00201
Sn3 0.00010 -0.00006 0.00301
Sn4 0.00043 -0.00037 -0.00148
Sn5 0.00008 0.00044 0.00050

F34 moved by -0.01500 0.00000 0.00001
F1 0.00385 -0.00163 0.00228
F2 -0.01499 -0.00349 -0.01197
F3 0.00088 0.00009 0.00066
F4 0.00019 -0.00027 -0.00016
F5 0.00034 0.00049 -0.00085
F6 -0.01307 -0.00319 0.00946
F7 0.00273 -0.00001 -0.00181
F8 -0.00026 -0.00036 -0.00118
F9 -0.00032 -0.00219 0.00159
F10 -0.00082 -0.00169 -0.00070
F11 -0.00084 0.00185 -0.00115
F12 0.00069 0.00130 -0.00053
F13 0.00119 -0.00088 0.00150
F14 0.00085 0.00003 0.00016
F15 0.00005 0.00090 0.00084
F16 -0.00044 -0.00004 0.00026
F17 0.00001 0.00043 0.00060
F18 -0.00019 -0.00193 0.00106
F19 0.00021 -0.00054 -0.00119
F20 0.00005 0.00058 -0.00051
F21 -0.00067 0.00069 0.00112
F22 0.00002 -0.00191 -0.00009
F23 -0.00200 -0.00070 -0.00027
F24 0.00051 -0.00162 0.00011
F25 -0.01408 -0.00030 -0.01126
F26 0.00610 -0.00330 0.00227
F27 0.00003 -0.00005 0.00029
F28 0.00018 -0.00043 -0.00011
F29 0.00035 -0.00103 0.00008
F30 0.00636 -0.00397 -0.00236
F31 -0.01399 -0.00015 0.01305
F32 -0.00013 -0.00066 0.00085
F33 -0.00006 0.00134 -0.00048
F34 0.08942 0.06991 0.00117
F35 -0.00045 0.00189 -0.00067
F36 -0.00092 -0.00090 0.00010
Mg1 -0.02571 -0.02061 -0.00072
Mg2 -0.00034 -0.00028 0.00067
Mg3 -0.00123 0.00149 -0.00198
Mg4 0.00503 -0.00363 0.00100
K1 0.00031 0.00069 -0.00053
K2 -0.00033 0.00163 -0.00099
K3 0.00240 0.00147 0.00170
K4 -0.00026 -0.00077 0.00077
K5 0.00009 0.00057 0.00002
K6 0.00306 -0.00304 -0.00039
K7 -0.00079 -0.00064 0.00009
K8 0.00054 0.00167 0.00017
K9 -0.00033 -0.00036 0.00036
K10 -0.00302 -0.00124 -0.00129
K11 0.00061 -0.00086 0.00040
K12 -0.00300 -0.00126 0.00161
Zn1 -0.00263 -0.00116 0.00219
Zn2 -0.02862 -0.02521 0.00003
Zn3 0.00622 -0.00435 0.00106
Sn1 -0.00158 0.00450 -0.00176
Sn2 -0.00011 0.00094 -0.00293
Sn3 -0.00120 0.00110 0.00166
Sn4 0.00028 0.00028 -0.00265
Sn5 -0.00017 0.00084 -0.00040

F34 moved by 0.00445 0.01433 0.00000
F1 -0.00483 0.01638 -0.01214
F2 0.01175 -0.00232 0.00904
F3 0.00100 -0.00030 0.00268
F4 0.00018 -0.00083 0.00189
F5 0.00021 -0.00028 0.00117
F6 0.00992 -0.00131 -0.00803
F7 -0.00443 0.01492 0.01126
F8 -0.00033 -0.00094 0.00095
F9 -0.00047 0.00018 0.00273
F10 0.00409 0.00592 -0.00063
F11 -0.00049 0.00509 -0.00017
F12 0.00087 0.00163 -0.00022
F13 0.00041 0.00081 0.00126
F14 0.00154 0.00242 -0.00050
F15 0.00006 0.00125 -0.00010
F16 -0.00055 -0.00018 -0.00131
F17 0.00020 0.00040 -0.00205
F18 -0.00320 0.00168 0.00159
F19 -0.00063 0.00075 -0.00111
F20 -0.00025 0.00140 -0.00009
F21 0.00023 -0.00139 0.00168
F22 0.00022 -0.00056 -0.00032
F23 -0.00060 -0.00232 -0.00062
F24 0.00047 -0.00135 -0.00071
F25 0.01278 -0.00492 0.01175
F26 -0.00851 0.01565 -0.01648
F27 -0.00045 -0.00016 -0.00163
F28 0.00082 0.00233 -0.00068
F29 0.00012 -0.00053 0.00049
F30 -0.00717 0.01485 0.01701
F31 0.01467 -0.00609 -0.01350
F32 0.00008 -0.00115 -0.00152
F33 0.00093 -0.00031 -0.00090
F34 -0.09391 -0.15715 -0.00245
F35 -0.00065 -0.00072 0.00015
F36 -0.00089 -0.00090 0.00069
Mg1 0.02389 0.03897 -0.00088
Mg2 -0.00026 0.00046 -0.00173
Mg3 0.00225 -0.00033 -0.00639
Mg4 -0.00363 0.00463 0.00048
K1 0.00036 0.00046 -0.00039
K2 -0.00146 -0.00092 0.00095
K3 0.00131 -0.00080 -0.00037
K4 -0.00027 -0.00082 0.00083
K5 -0.00115 -0.00190 -0.00225
K6 -0.00016 0.00396 -0.00008
K7 -0.00188 -0.00294 0.00222
K8 0.00055 -0.00266 0.00027
K9 -0.00039 0.00023 -0.00035
K10 0.00201 0.00452 0.00095
K11 0.00182 0.00369 0.00054
K12 0.00194 0.00444 -0.00066
Zn1 0.00079 -0.00393 -0.00331
Zn2 0.03865 0.06107 0.00040
Zn3 -0.00439 0.00525 0.00069
Sn1 0.00105 -0.00491 -0.00155
Sn2 0.00393 -0.00553 0.00277
Sn3 0.00183 -0.00426 0.00816
Sn4 0.00015 -0.00080 -0.00049
Sn5 -0.00011 0.00022 0.00131

F34 moved by -0.00445 -0.01433 0.00000
F1 0.00523 -0.01725 0.01420
F2 -0.01176 0.00196 -0.00928
F3 0.00051 0.00049 -0.00071
F4 -0.00005 0.00005 -0.00144
F5 0.00042 0.00098 -0.00111
F6 -0.01049 0.00188 0.00751
F7 0.00275 -0.01311 -0.01273
F8 -0.00029 0.00012 -0.00134
F9 -0.00028 -0.00372 0.00073
F10 -0.00197 -0.00384 -0.00064
F11 -0.00115 -0.00037 -0.00192
F12 0.00046 0.00116 -0.00069
F13 0.00147 -0.00278 0.00135
F14 0.00019 -0.00154 0.00061
F15 0.00010 0.00074 0.00133
F16 -0.00030 0.00021 0.00026
F17 -0.00053 0.00077 0.00242
F18 0.00200 -0.00544 0.00111
F19 0.00057 -0.00192 -0.00101
F20 0.00042 -0.00010 -0.00102
F21 0.00031 0.00129 -0.00020
F22 0.00030 -0.00217 0.00000
F23 -0.00128 -0.00034 0.00099
F24 0.00060 -0.00176 0.00055
F25 -0.01314 0.00502 -0.01127
F26 0.00958 -0.01748 0.01399
F27 0.00016 0.00023 0.00031
F28 -0.00054 -0.00231 0.00028
F29 0.00062 -0.00153 -0.00037
F30 0.00771 -0.01739 -0.01342
F31 -0.01322 0.00534 0.01319
F32 -0.00066 -0.00019 0.00248
F33 0.00077 0.00155 0.00083
F34 0.09307 0.15645 0.00200
F35 0.00121 0.00307 -0.00214
F36 -0.00110 -0.00095 -0.00014
Mg1 -0.02837 -0.04603 -0.00098
Mg2 0.00019 -0.00094 0.00171
Mg3 -0.00308 0.00349 0.00158
Mg4 0.00327 -0.00562 0.00121
K1 0.00024 0.00086 -0.00068
K2 0.00007 0.00222 -0.00173
K3 0.00302 0.00196 0.00248
K4 -0.00032 -0.00067 0.00062
K5 0.00066 0.00117 0.00089
K6 0.00029 -0.00354 -0.00026
K7 -0.00048 -0.00007 -0.00077
K8 0.00078 0.00435 0.00011
K9 -0.00051 -0.00063 0.00102
K10 -0.00140 -0.00504 -0.00172
K11 -0.00175 -0.00253 0.00032
K12 -0.00141 -0.00496 0.00211
Zn1 -0.00470 0.00141 0.00684
Zn2 -0.03473 -0.05059 -0.00026
Zn3 0.00431 -0.00659 0.00081
Sn1 -0.00301 0.01157 -0.00169
Sn2 -0.00243 0.00606 -0.00778
Sn3 -0.00288 0.00527 -0.00343
Sn4 0.00057 0.00068 -0.00362
Sn5 0.00001 0.00107 -0.00122

F34 moved by 0.00255 0.00397 0.01424
F1 -0.00023 -0.00467 -0.00025
F2 0.01261 0.00212 0.00533
F3 0.00098 0.00072 0.00310
F4 0.00022 0.00035 0.00232
F5 0.00062 0.00066 0.00212
F6 -0.00347 -0.00267 -0.00181
F7 -0.00290 0.01361 0.00506
F8 -0.00011 -0.00004 0.00190
F9 -0.00040 -0.00062 0.00185
F10 0.00224 0.00286 -0.00234
F11 -0.00053 0.00397 -0.00038
F12 0.00056 0.00127 0.00140
F13 0.00070 0.00017 0.00063
F14 0.00088 0.00049 -0.00057
F15 0.00020 0.00085 0.00108
F16 -0.00021 -0.00074 0.00099
F17 -0.00051 -0.00034 0.00147
F18 -0.00112 -0.00106 0.00085
F19 -0.00038 -0.00074 -0.00210
F20 -0.00062 0.00148 0.00081
F21 -0.00011 0.00059 0.00183
F22 0.00039 -0.00097 -0.00191
F23 -0.00076 -0.00340 0.00063
F24 0.00061 -0.00172 0.00035
F25 0.01071 0.00080 0.00545
F26 -0.00090 -0.00392 -0.00364
F27 0.00003 -0.00079 0.00081
F28 0.00001 0.00003 -0.00033
F29 -0.00016 -0.00033 0.00120
F30 -0.00294 0.01235 0.00823
F31 -0.00102 -0.00409 -0.00315
F32 -0.00051 -0.00177 0.00161
F33 0.00115 -0.00125 0.00043
F34 -0.03522 -0.05147 -0.04501
F35 -0.00013 0.00171 -0.00017
F36 -0.00112 -0.00111 0.00204
Mg1 0.00911 0.01262 0.01256
Mg2 -0.00045 -0.00112 -0.00396
Mg3 0.00138 -0.00113 -0.00518
Mg4 -0.00151 0.00124 -0.00194
K1 0.00021 0.00076 -0.00168
K2 -0.00071 0.00103 -0.00018
K3 0.00154 -0.00091 0.00016
K4 -0.00037 -0.00058 -0.00035
K5 -0.00085 -0.00183 -0.00153
K6 -0.00025 0.00152 0.00378
K7 -0.00125 -0.00119 0.00113
K8 0.00059 -0.00040 0.00139
K9 -0.00029 -0.00053 -0.00140
K10 0.00088 0.00120 0.00153
K11 0.00047 0.00159 0.00461
K12 0.00115 0.00161 0.00122
Zn1 -0.00017 -0.00420 -0.00189
Zn2 0.01262 0.02093 0.01047
Zn3 -0.00193 0.00145 -0.00226
Sn1 -0.00012 0.00009 0.00146
Sn2 0.00070 0.00175 -0.00264
Sn3 -0.00050 0.00207 0.00277
Sn4 0.00083 0.00041 -0.00486
Sn5 0.00034 0.00128 -0.00259

F34 moved by -0.00255 -0.00397 -0.01424
F1 0.00053 0.00418 0.00198
F2 -0.01285 -0.00261 -0.00560
F3 0.00053 -0.00056 -0.00114
F4 -0.00009 -0.00111 -0.00188
F5 0.00002 0.00004 -0.00205
F6 0.00299 0.00318 0.00119
F7 0.00118 -0.01180 -0.00636
F8 -0.00052 -0.00078 -0.00230
F9 -0.00035 -0.00292 0.00159
F10 -0.00007 -0.00073 0.00108
F11 -0.00111 0.00074 -0.00170
F12 0.00075 0.00150 -0.00228
F13 0.00120 -0.00214 0.00197
F14 0.00085 0.00037 0.00069
F15 -0.00003 0.00113 0.00015
F16 -0.00064 0.00075 -0.00204
F17 0.00018 0.00148 -0.00111
F18 -0.00008 -0.00270 0.00185
F19 0.00034 -0.00044 -0.00001
F20 0.00079 -0.00019 -0.00193
F21 0.00064 -0.00068 -0.00035
F22 0.00021 -0.00161 0.00157
F23 -0.00113 0.00077 -0.00026
F24 0.00046 -0.00139 -0.00051
F25 -0.01103 -0.00055 -0.00509
F26 0.00221 0.00171 0.00156
F27 -0.00032 0.00088 -0.00214
F28 0.00028 0.00000 -0.00008
F29 0.00089 -0.00172 -0.00109
F30 0.00363 -0.01493 -0.00495
F31 0.00227 0.00351 0.00310
F32 -0.00008 0.00047 -0.00064
F33 0.00056 0.00247 -0.00050
F34 0.03492 0.05136 0.04476
F35 0.00070 0.00064 -0.00182
F36 -0.00087 -0.00072 -0.00151
Mg1 -0.00977 -0.01479 -0.01420
Mg2 0.00038 0.00064 0.00394
Mg3 -0.00222 0.00426 0.00040
Mg4 0.00114 -0.00220 0.00365
K1 0.00038 0.00056 0.00059
K2 -0.00069 0.00027 -0.00059
K3 0.00280 0.00209 0.00194
K4 -0.00021 -0.00093 0.00181
K5 0.00036 0.00108 0.00019
K6 0.00043 -0.00116 -0.00412
K7 -0.00110 -0.00182 0.00031
K8 0.00074 0.00208 -0.00101
K9 -0.00061 0.00014 0.00207
K10 -0.00026 -0.00171 -0.00194
K11 -0.00045 -0.00038 -0.00375
K12 -0.00063 -0.00214 -0.00004
Zn1 -0.00374 0.00170 0.00539
Zn2 -0.01322 -0.01625 -0.01069
Zn3 0.00189 -0.00282 0.00375
Sn1 -0.00186 0.00657 -0.00469
Sn2 0.00084 -0.00124 -0.00229
Sn3 -0.00058 -0.00103 0.00188
Sn4 -0.00011 -0.00050 0.00073
Sn5 -0.00044 -0.00002 0.00270

F35 moved by 0.01500 0.00000 -0.00001
F1 0.00007 -0.00023 -0.00025
F2 0.01488 0.00218 0.01139
F3 0.01343 -0.00088 0.01230
F4 0.00025 -0.00056 -0.00053
F5 0.00029 0.00014 0.00098
F6 -0.00022 0.00007 0.00071
F7 0.01929 0.00000 -0.01633
F8 0.01140 0.00043 -0.01073
F9 -0.00038 -0.00161 0.00155
F10 0.00291 0.00026 0.00036
F11 0.00012 0.00256 -0.00039
F12 0.00157 0.00061 -0.00079
F13 0.00094 -0.00073 0.00124
F14 0.00077 -0.00010 0.00012
F15 0.00016 0.00140 0.00070
F16 -0.00057 -0.00010 0.00010
F17 -0.00031 0.00066 0.00073
F18 -0.00115 -0.00151 0.00082
F19 -0.00031 -0.00010 -0.00118
F20 -0.00913 0.00680 0.00825
F21 0.00018 -0.00014 0.00091
F22 0.00038 -0.00052 0.00003
F23 0.00014 0.00092 0.00001
F24 0.00047 -0.00084 -0.00022
F25 -0.00032 -0.00001 0.00070
F26 0.00042 -0.00077 -0.00142
F27 -0.00450 0.00281 -0.00469
F28 0.00026 0.00017 -0.00039
F29 0.00009 -0.00083 -0.00022
F30 0.00036 -0.00132 0.00161
F31 -0.00521 0.00214 0.00369
F32 -0.00075 -0.00051 0.00068
F33 0.00076 0.00057 0.00020
F34 0.00054 -0.00124 -0.00042
F35 -0.08905 -0.05481 -0.00492
F36 -0.00023 -0.00158 0.00050
Mg1 -0.00664 0.00312 -0.00051
Mg2 -0.00509 0.00299 -0.00031
Mg3 -0.00032 0.00142 -0.00212
Mg4 0.00008 -0.00028 -0.00006
K1 -0.00001 -0.00022 -0.00138
K2 -0.00075 0.00065 -0.00057
K3 0.00560 -0.00031 0.00066
K4 -0.00056 -0.00171 0.00142
K5 -0.00027 -0.00043 -0.00073
K6 -0.00014 -0.00082 -0.00099
K7 -0.00110 -0.00258 0.00087
K8 -0.00015 -0.00034 0.00097
K9 0.00249 0.00098 0.00067
K10 0.00020 0.00002 -0.00052
K11 0.00329 0.00169 0.00004
K12 -0.00242 0.00297 0.00070
Zn1 0.03103 0.03025 0.00174
Zn2 0.00063 0.00196 -0.00084
Zn3 0.01355 0.00781 -0.00006
Sn1 -0.00038 0.00278 -0.00147
Sn2 0.00099 -0.00027 -0.00198
Sn3 -0.00061 -0.00125 0.00262
Sn4 0.00188 -0.00106 -0.00407
Sn5 0.00114 -0.00069 0.00107

F35 moved by -0.01500 0.00000 0.00001
F1 0.00027 -0.00035 0.00208
F2 -0.01461 -0.00247 -0.01136
F3 -0.01212 0.00104 -0.01057
F4 -0.00012 -0.00020 0.00096
F5 0.00036 0.00056 -0.00093
F6 -0.00033 0.00045 -0.00124
F7 -0.02139 0.00199 0.01543
F8 -0.01187 -0.00118 0.01014
F9 -0.00037 -0.00194 0.00190
F10 -0.00077 0.00184 -0.00161
F11 -0.00166 0.00223 -0.00171
F12 -0.00027 0.00214 -0.00013
F13 0.00096 -0.00124 0.00137
F14 0.00096 0.00096 0.00000
F15 0.00000 0.00058 0.00053
F16 -0.00028 0.00011 -0.00114
F17 -0.00002 0.00049 -0.00035
F18 -0.00005 -0.00225 0.00188
F19 0.00026 -0.00108 -0.00094
F20 0.00933 -0.00539 -0.00928
F21 0.00036 0.00005 0.00058
F22 0.00022 -0.00207 -0.00036
F23 -0.00206 -0.00357 0.00035
F24 0.00059 -0.00227 0.00006
F25 -0.00018 0.00022 -0.00037
F26 0.00084 -0.00137 -0.00075
F27 0.00421 -0.00278 0.00341
F28 0.00002 -0.00014 -0.00001
F29 0.00064 -0.00122 0.00034
F30 0.00035 -0.00152 0.00161
F31 0.00653 -0.00287 -0.00391
F32 0.00017 -0.00081 0.00028
F33 0.00094 0.00066 -0.00027
F34 -0.00088 0.00116 0.00004
F35 0.09087 0.05923 0.00335
F36 -0.00174 -0.00024 0.00003
Mg1 0.00622 -0.00497 -0.00140
Mg2 0.00502 -0.00346 0.00034
Mg3 -0.00053 0.00173 -0.00267
Mg4 -0.00043 -0.00070 0.00174
K1 0.00060 0.00155 0.00029
K2 -0.00065 0.00066 -0.00022
K3 -0.00074 0.00114 0.00141
K4 -0.00002 0.00020 0.00003
K5 -0.00022 -0.00030 -0.00061
K6 0.00034 0.00117 0.00064
K7 -0.00126 -0.00042 0.00058
K8 0.00148 0.00202 -0.00060
K9 -0.00338 -0.00137 -0.00004
K10 0.00040 -0.00053 -0.00027
K11 -0.00327 -0.00048 0.00080
K12 0.00280 -0.00344 0.00078
Zn1 -0.03711 -0.03591 0.00135
Zn2 -0.00146 0.00244 0.00097
Zn3 -0.01303 -0.00793 0.00147
Sn1 -0.00160 0.00390 -0.00177
Sn2 0.00053 0.00080 -0.00300
Sn3 -0.00046 0.00227 0.00207
Sn4 -0.00113 0.00095 -0.00008
Sn5 -0.00126 0.00198 -0.00099

F35 moved by 0.00445 0.01433 0.00000
F1 -0.00015 -0.00058 -0.00016
F2 0.01543 -0.00345 0.01250
F3 0.01095 -0.00545 0.01096
F4 0.00020 -0.00092 -0.00058
F5 0.00030 -0.00044 0.00120
F6 -0.00023 -0.00056 0.00104
F7 0.01748 -0.00650 -0.01607
F8 0.01239 -0.00433 -0.01189
F9 -0.00037 -0.00130 0.00101
F10 0.00178 -0.00014 -0.00174
F11 0.00046 0.00356 -0.00047
F12 0.00105 0.00012 0.00020
F13 0.00135 -0.00021 0.00089
F14 0.00164 0.00274 0.00000
F15 0.00085 0.00248 0.00116
F16 -0.00046 -0.00054 0.00151
F17 -0.00097 0.00108 0.00239
F18 -0.00120 -0.00116 -0.00013
F19 -0.00039 0.00064 -0.00140
F20 -0.01071 0.02293 0.02557
F21 0.00023 -0.00039 0.00114
F22 0.00060 0.00158 0.00073
F23 0.00145 0.00315 -0.00032
F24 0.00079 0.00094 -0.00050
F25 0.00007 -0.00044 0.00209
F26 -0.00080 0.00146 -0.00219
F27 -0.00714 0.01217 -0.01490
F28 0.00028 0.00045 -0.00070
F29 0.00005 -0.00073 -0.00108
F30 0.00004 -0.00057 0.00194
F31 -0.00757 0.01644 0.01518
F32 -0.00207 0.00180 0.00051
F33 0.00086 0.00044 0.00062
F34 -0.00067 -0.00210 0.00087
F35 -0.07985 -0.11575 -0.01722
F36 -0.00059 -0.00125 -0.00068
Mg1 -0.00509 0.00586 -0.00050
Mg2 -0.00399 0.00503 0.00007
Mg3 -0.00044 0.00122 -0.00185
Mg4 -0.00043 0.00062 -0.00123
K1 -0.00049 -0.00065 -0.00232
K2 -0.00078 0.00052 -0.00047
K3 0.00064 0.00535 0.00112
K4 -0.00095 -0.00244 0.00215
K5 -0.00023 -0.00066 -0.00073
K6 -0.00082 -0.00136 -0.00183
K7 -0.00115 -0.00530 0.00124
K8 -0.00004 -0.00119 0.00193
K9 0.00119 0.00459 0.00088
K10 0.00036 0.00045 -0.00123
K11 0.00181 0.00526 0.00055
K12 0.00151 0.00241 0.00091
Zn1 0.02915 0.04695 -0.00022
Zn2 0.00324 -0.00074 -0.00495
Zn3 0.01381 0.02653 -0.00134
Sn1 -0.00032 0.00062 0.00000
Sn2 0.00105 -0.00081 -0.00170
Sn3 -0.00084 -0.00712 0.00298
Sn4 0.00454 -0.00508 -0.00975
Sn5 0.00321 -0.00524 0.00511

F35 moved by -0.00445 -0.01433 0.00000
F1 0.00048 0.00001 0.00196
F2 -0.01520 0.00292 -0.01251
F3 -0.00948 0.00571 -0.00905
F4 -0.00007 0.00015 0.00102
F5 0.00034 0.00114 -0.00112
F6 -0.00032 0.00106 -0.00158
F7 -0.01937 0.00872 0.01499
F8 -0.01286 0.00340 0.01133
F9 -0.00038 -0.00224 0.00244
F10 0.00037 0.00226 0.00045
F11 -0.00210 0.00130 -0.00165
F12 0.00027 0.00267 -0.00109
F13 0.00055 -0.00176 0.00172
F14 0.00010 -0.00186 0.00012
F15 -0.00068 -0.00050 0.00006
F16 -0.00039 0.00057 -0.00257
F17 0.00065 0.00007 -0.00203
F18 0.00000 -0.00260 0.00283
F19 0.00035 -0.00182 -0.00071
F20 0.01108 -0.02201 -0.02722
F21 0.00031 0.00030 0.00036
F22 0.00001 -0.00413 -0.00104
F23 -0.00339 -0.00589 0.00067
F24 0.00027 -0.00404 0.00033
F25 -0.00056 0.00064 -0.00174
F26 0.00205 -0.00360 0.00001
F27 0.00670 -0.01190 0.01331
F28 0.00001 -0.00042 0.00030
F29 0.00069 -0.00134 0.00117
F30 0.00067 -0.00227 0.00128
F31 0.00867 -0.01670 -0.01497
F32 0.00147 -0.00313 0.00045
F33 0.00084 0.00079 -0.00069
F34 0.00030 0.00197 -0.00125
F35 0.08250 0.11850 0.01665
F36 -0.00141 -0.00061 0.00122
Mg1 0.00467 -0.00767 -0.00133
Mg2 0.00390 -0.00549 -0.00011
Mg3 -0.00041 0.00194 -0.00295
Mg4 0.00008 -0.00160 0.00291
K1 0.00110 0.00196 0.00124
K2 -0.00061 0.00078 -0.00031
K3 0.00376 -0.00422 0.00098
K4 0.00036 0.00094 -0.00069
K5 -0.00025 -0.00007 -0.00063
K6 0.00100 0.00172 0.00148
K7 -0.00120 0.00226 0.00021
K8 0.00138 0.00285 -0.00155
K9 -0.00208 -0.00497 -0.00028
K10 0.00024 -0.00097 0.00043
K11 -0.00180 -0.00404 0.00033
K12 -0.00104 -0.00285 0.00057
Zn1 -0.03791 -0.05432 0.00309
Zn2 -0.00400 0.00514 0.00501
Zn3 -0.01110 -0.02374 0.00247
Sn1 -0.00167 0.00605 -0.00325
Sn2 0.00047 0.00133 -0.00325
Sn3 -0.00024 0.00814 0.00171
Sn4 -0.00385 0.00498 0.00567
Sn5 -0.00328 0.00651 -0.00497

F35 moved by 0.00255 0.00397 0.01424
F1 0.00022 -0.00129 0.00240
F2 0.01093 0.00224 0.00423
F3 0.01044 -0.00022 0.00643
F4 -0.00002 -0.00077 0.00123
F5 0.00055 0.00060 0.00200
F6 0.00017 0.00057 0.00172
F7 -0.00138 -0.00313 -0.00574
F8 -0.00132 -0.00331 -0.00276
F9 -0.00038 -0.00190 0.00248
F10 0.00243 -0.00069 0.00011
F11 -0.00056 0.00200 -0.00256
F12 0.00084 0.00220 0.00034
F13 0.00081 -0.00100 0.00182
F14 0.00081 0.00070 -0.00073
F15 0.00064 0.00171 0.00128
F16 -0.00041 0.00047 0.00139
F17 -0.00114 0.00117 0.00255
F18 -0.00091 -0.00313 0.00258
F19 -0.00004 -0.00060 -0.00222
F20 -0.00489 0.01947 0.01303
F21 0.00032 0.00010 0.00237
F22 0.00045 0.00005 0.00027
F23 0.00000 0.00037 -0.00125
F24 0.00037 -0.00133 -0.00025
F25 -0.00004 0.00097 0.00213
F26 -0.00040 0.00032 -0.00254
F27 -0.00108 -0.00230 -0.00212
F28 0.00024 -0.00014 0.00026
F29 0.00020 -0.00163 0.00074
F30 0.00000 -0.00100 0.00258
F31 -0.00236 0.01100 0.00437
F32 -0.00040 -0.00030 -0.00015
F33 0.00071 0.00043 0.00207
F34 -0.00058 0.00052 0.00061
F35 -0.03372 -0.05151 -0.04779
F36 -0.00084 -0.00239 0.00066
Mg1 -0.00231 0.00090 -0.00295
Mg2 -0.00152 0.00143 -0.00248
Mg3 -0.00013 0.00185 -0.00430
Mg4 -0.00069 -0.00128 -0.00301
K1 -0.00023 -0.00052 -0.00160
K2 -0.00090 0.00096 -0.00176
K3 0.00166 0.00208 0.00481
K4 -0.00030 -0.00053 0.00084
K5 -0.00033 -0.00039 -0.00173
K6 -0.00046 -0.00125 -0.00094
K7 -0.00120 -0.00271 0.00190
K8 0.00044 0.00108 0.00076
K9 0.00024 0.00133 -0.00209
K10 0.00051 -0.00047 -0.00210
K11 0.00075 0.00228 0.00686
K12 0.00035 0.00068 0.00434
Zn1 0.01632 0.02171 0.01293
Zn2 0.00156 -0.00075 -0.00226
Zn3 0.00356 0.00484 0.01085
Sn1 -0.00079 0.00413 -0.00179
Sn2 0.00146 0.00088 -0.00541
Sn3 -0.00052 -0.00183 0.00489
Sn4 0.00293 -0.00417 -0.00723
Sn5 -0.00004 0.00153 0.00010

F35 moved by -0.00255 -0.00397 -0.01424
F1 0.00010 0.00071 -0.00059
F2 -0.01072 -0.00260 -0.00442
F3 -0.00909 0.00037 -0.00449
F4 0.00016 0.00001 -0.00079
F5 0.00008 0.00010 -0.00193
F6 -0.00070 -0.00006 -0.00226
F7 -0.00028 0.00515 0.00439
F8 0.00065 0.00251 0.00244
F9 -0.00037 -0.00164 0.00097
F10 -0.00024 0.00279 -0.00139
F11 -0.00107 0.00277 0.00050
F12 0.00048 0.00058 -0.00123
F13 0.00109 -0.00097 0.00079
F14 0.00093 0.00018 0.00085
F15 -0.00047 0.00026 -0.00005
F16 -0.00043 -0.00047 -0.00243
F17 0.00081 -0.00002 -0.00217
F18 -0.00030 -0.00065 0.00011
F19 -0.00001 -0.00057 0.00010
F20 0.00507 -0.01858 -0.01431
F21 0.00022 -0.00019 -0.00089
F22 0.00015 -0.00262 -0.00059
F23 -0.00189 -0.00302 0.00160
F24 0.00070 -0.00178 0.00009
F25 -0.00046 -0.00074 -0.00179
F26 0.00166 -0.00246 0.00036
F27 0.00083 0.00235 0.00087
F28 0.00005 0.00016 -0.00066
F29 0.00053 -0.00041 -0.00062
F30 0.00071 -0.00183 0.00064
F31 0.00366 -0.01145 -0.00454
F32 -0.00019 -0.00104 0.00112
F33 0.00099 0.00079 -0.00211
F34 0.00020 -0.00062 -0.00101
F35 0.03496 0.05464 0.04501
F36 -0.00116 0.00056 -0.00010
Mg1 0.00186 -0.00271 0.00115
Mg2 0.00147 -0.00192 0.00243
Mg3 -0.00072 0.00128 -0.00048
Mg4 0.00034 0.00030 0.00468
K1 0.00083 0.00184 0.00050
K2 -0.00050 0.00036 0.00097
K3 0.00263 -0.00090 -0.00270
K4 -0.00029 -0.00096 0.00061
K5 -0.00015 -0.00035 0.00038
K6 0.00065 0.00160 0.00061
K7 -0.00115 -0.00031 -0.00045
K8 0.00089 0.00058 -0.00036
K9 -0.00114 -0.00173 0.00242
K10 0.00009 -0.00005 0.00131
K11 -0.00075 -0.00102 -0.00515
K12 0.00016 -0.00118 -0.00286
Zn1 -0.02092 -0.02491 -0.00912
Zn2 -0.00235 0.00513 0.00238
Zn3 -0.00361 -0.00616 -0.00943
Sn1 -0.00119 0.00255 -0.00144
Sn2 0.00007 -0.00033 0.00042
Sn3 -0.00055 0.00285 -0.00021
Sn4 -0.00223 0.00408 0.00310
Sn5 -0.00007 -0.00023 -0.00004

F36 moved by 0.01500 0.00000 -0.00001
F1 -0.00064 0.00070 -0.00016
F2 -0.00001 -0.00011 -0.00122
F3 -0.00344 0.00208 -0.00061
F4 0.01339 0.00517 0.01129
F5 -0.00305 0.00125 0.00078
F6 -0.00020 0.00056 -0.00048
F7 -0.00097 0.00131 -0.00113
F8 0.01313 0.00317 -0.01012
F9 0.00042 -0.00323 0.00340
F10 0.00107 0.00123 -0.00103
F11 -0.00085 0.00296 -0.00104
F12 0.00291 0.00590 -0.00078
F13 0.00126 -0.00144 0.00126
F14 0.00074 0.00057 0.00028
F15 -0.00078 0.00071 0.00084
F16 -0.00083 0.00062 -0.00124
F17 -0.00021 0.00195 0.00008
F18 0.00021 -0.00259 -0.00041
F19 0.00007 -0.00058 -0.00081
F20 -0.00113 0.00165 0.00061
F21 0.00133 -0.00001 0.00077
F22 0.00023 -0.00152 0.00007
F23 -0.00012 -0.00266 -0.00055
F24 0.00897 0.00027 0.00383
F25 -0.00037 0.00033 0.00038
F26 0.00066 -0.00145 -0.00067
F27 0.01338 0.00366 0.00771
F28 -0.00036 -0.00035 -0.00144
F29 0.00522 0.00068 -0.00176
F30 0.00031 -0.00167 0.00296
F31 0.00053 -0.00045 0.00045
F32 -0.00222 -0.00171 0.00230
F33 0.00138 0.00230 0.00000
F34 -0.00027 0.00008 -0.00035
F35 0.00102 0.00135 -0.00101
F36 -0.06881 -0.04625 -0.00472
Mg1 0.00006 -0.00152 0.00000
Mg2 0.02412 0.01734 0.00138
Mg3 -0.00509 0.00429 -0.00465
Mg4 0.00019 -0.00147 0.00081
K1 0.00031 -0.00052 -0.00066
K2 -0.00046 0.00061 -0.00003
K3 0.00187 -0.00065 0.00164
K4 0.00109 0.00111 0.00091
K5 0.00222 0.00045 -0.00191
K6 -0.00001 0.00035 -0.00016
K7 -0.00134 -0.00167 -0.00013
K8 0.00076 0.00084 0.00048
K9 -0.00196 0.00099 0.00040
K10 0.00018 -0.00181 -0.00105
K11 -0.00008 0.00032 0.00079
K12 0.00303 0.00041 0.00258
Zn1 -0.00092 -0.00228 0.00213
Zn2 -0.00007 0.00233 -0.00050
Zn3 -0.00538 0.00248 0.00160
Sn1 -0.00177 0.00440 -0.00226
Sn2 0.00040 -0.00145 0.00091
Sn3 0.00027 0.00127 0.00157
Sn4 0.00094 -0.00369 -0.00251
Sn5 -0.00035 0.00340 -0.00856

F36 moved by -0.01500 0.00000 0.00001
F1 0.00097 -0.00128 0.00198
F2 0.00003 -0.00032 0.00102
F3 0.00495 -0.00174 0.00246
F4 -0.01347 -0.00611 -0.01111
F5 0.00367 -0.00043 -0.00063
F6 -0.00035 -0.00005 -0.00006
F7 -0.00078 0.00074 -0.00011
F8 -0.01397 -0.00412 0.00993
F9 -0.00116 -0.00031 0.00002
F10 0.00110 0.00088 -0.00024
F11 -0.00078 0.00178 -0.00105
F12 -0.00157 -0.00314 -0.00012
F13 0.00063 -0.00052 0.00134
F14 0.00099 0.00030 -0.00016
F15 0.00095 0.00129 0.00039
F16 -0.00003 -0.00060 0.00020
F17 -0.00011 -0.00080 0.00028
F18 -0.00142 -0.00118 0.00312
F19 -0.00012 -0.00059 -0.00131
F20 0.00128 -0.00036 -0.00172
F21 -0.00081 -0.00010 0.00071
F22 0.00037 -0.00105 -0.00039
F23 -0.00174 0.00004 0.00093
F24 -0.00801 -0.00342 -0.00405
F25 -0.00013 -0.00012 -0.00003
F26 0.00060 -0.00070 -0.00150
F27 -0.01326 -0.00343 -0.00871
F28 0.00065 0.00037 0.00104
F29 -0.00436 -0.00260 0.00177
F30 0.00041 -0.00117 0.00025
F31 0.00077 -0.00016 -0.00059
F32 0.00163 0.00036 -0.00135
F33 0.00032 -0.00107 -0.00006
F34 -0.00011 -0.00019 -0.00004
F35 -0.00049 0.00096 -0.00097
F36 0.06752 0.04547 0.00534
Mg1 -0.00049 -0.00031 -0.00184
Mg2 -0.02507 -0.01973 -0.00150
Mg3 0.00425 -0.00114 -0.00007
Mg4 -0.00051 0.00048 0.00085
K1 0.00029 0.00182 -0.00043
K2 -0.00093 0.00069 -0.00075
K3 0.00244 0.00183 0.00046
K4 -0.00209 -0.00232 0.00053
K5 -0.00270 -0.00117 0.00052
K6 0.00020 0.00000 -0.00018
K7 -0.00101 -0.00136 0.00157
K8 0.00057 0.00083 -0.00010
K9 0.00129 -0.00147 0.00026
K10 0.00041 0.00130 0.00025
K11 0.00010 0.00090 0.00007
K12 -0.00252 -0.00092 -0.00107
Zn1 -0.00293 -0.00024 0.00139
Zn2 -0.00073 0.00206 0.00060
Zn3 0.00531 -0.00381 -0.00017
Sn1 -0.00021 0.00226 -0.00097
Sn2 0.00111 0.00198 -0.00588
Sn3 -0.00136 -0.00026 0.00312
Sn4 -0.00023 0.00358 -0.00161
Sn5 0.00063 -0.00165 0.00862

F36 moved by 0.00445 0.01433 0.00000
F1 -0.00196 0.00242 -0.00196
F2 0.00004 -0.00040 -0.00150
F3 -0.00247 0.01920 -0.01427
F4 0.01284 -0.00007 0.01022
F5 -0.00314 0.01470 0.01097
F6 -0.00037 0.00127 -0.00024
F7 -0.00055 0.00133 -0.00298
F8 0.01149 -0.00136 -0.00921
F9 0.00011 -0.00422 0.00202
F10 0.00116 0.00168 -0.00167
F11 -0.00058 0.00544 -0.00176
F12 0.00566 0.01052 -0.00105
F13 0.00096 -0.00236 0.00147
F14 0.00132 0.00142 0.00063
F15 0.00001 0.00319 0.00114
F16 -0.00250 0.00364 -0.00207
F17 -0.00073 0.00421 0.00041
F18 0.00115 -0.00325 -0.00307
F19 -0.00028 -0.00048 -0.00019
F20 -0.00365 0.00509 0.00159
F21 0.00001 -0.00055 0.00233
F22 0.00025 -0.00203 0.00060
F23 -0.00087 -0.00374 0.00046
F24 0.01774 0.00681 0.01164
F25 -0.00010 0.00037 0.00184
F26 0.00093 -0.00214 0.00014
F27 0.00755 -0.00427 0.00555
F28 -0.00099 -0.00094 -0.00294
F29 0.00341 -0.00833 -0.00206
F30 0.00040 -0.00246 0.00345
F31 0.00051 -0.00109 0.00026
F32 -0.00194 0.00055 0.00419
F33 0.00252 0.00640 0.00080
F34 -0.00023 0.00002 -0.00045
F35 -0.00014 0.00112 -0.00234
F36 -0.06372 -0.11975 0.00169
Mg1 0.00012 -0.00211 0.00117
Mg2 0.02214 0.04016 0.00207
Mg3 -0.00370 0.00709 -0.00519
Mg4 0.00241 -0.00507 -0.00316
K1 0.00012 -0.00464 -0.00069
K2 -0.00038 -0.00037 0.00068
K3 0.00118 -0.00168 0.00261
K4 -0.00544 0.00747 0.00053
K5 0.00111 0.00388 -0.00428
K6 0.00014 0.00078 -0.00069
K7 -0.00140 -0.00166 -0.00141
K8 0.00081 0.00060 0.00111
K9 0.00320 0.00003 0.00044
K10 -0.00052 -0.00294 -0.00202
K11 -0.00011 -0.00017 0.00143
K12 0.00148 0.00395 0.00423
Zn1 0.00178 -0.00641 0.00693
Zn2 -0.00058 0.00332 -0.00134
Zn3 -0.00344 0.00469 0.00251
Sn1 -0.00204 0.00555 -0.00165
Sn2 0.00056 -0.00483 0.00532
Sn3 0.00102 -0.00042 -0.00099
Sn4 0.00192 -0.01167 -0.00333
Sn5 -0.00424 0.03249 -0.01762

F36 moved by -0.00445 -0.01433 0.00000
F1 0.00225 -0.00296 0.00373
F2 -0.00002 -0.00002 0.00127
F3 0.00404 -0.01934 0.01654
F4 -0.01273 -0.00061 -0.00980
F5 0.00383 -0.01416 -0.01108
F6 -0.00017 -0.00074 -0.00031
F7 -0.00120 0.00074 0.00175
F8 -0.01213 0.00061 0.00882
F9 -0.00085 0.00064 0.00147
F10 0.00101 0.00044 0.00039
F11 -0.00106 -0.00072 -0.00031
F12 -0.00436 -0.00773 0.00015
F13 0.00094 0.00037 0.00115
F14 0.00041 -0.00056 -0.00051
F15 0.00014 -0.00122 0.00009
F16 0.00164 -0.00360 0.00101
F17 0.00040 -0.00300 -0.00005
F18 -0.00232 -0.00055 0.00570
F19 0.00023 -0.00070 -0.00191
F20 0.00379 -0.00377 -0.00267
F21 0.00053 0.00048 -0.00083
F22 0.00035 -0.00055 -0.00091
F23 -0.00101 0.00106 -0.00011
F24 -0.01641 -0.00984 -0.01160
F25 -0.00040 -0.00014 -0.00151
F26 0.00034 -0.00002 -0.00231
F27 -0.00779 0.00424 -0.00682
F28 0.00125 0.00093 0.00250
F29 -0.00271 0.00618 0.00219
F30 0.00031 -0.00038 -0.00022
F31 0.00080 0.00047 -0.00043
F32 0.00138 -0.00184 -0.00320
F33 -0.00081 -0.00514 -0.00086
F34 -0.00015 -0.00012 0.00005
F35 0.00070 0.00125 0.00034
F36 0.06437 0.12189 -0.00073
Mg1 -0.00054 0.00025 -0.00299
Mg2 -0.02642 -0.04678 -0.00239
Mg3 0.00284 -0.00393 0.00036
Mg4 -0.00277 0.00404 0.00485
K1 0.00047 0.00595 -0.00040
K2 -0.00102 0.00168 -0.00145
K3 0.00315 0.00283 -0.00051
K4 0.00466 -0.00885 0.00092
K5 -0.00158 -0.00462 0.00282
K6 0.00005 -0.00043 0.00036
K7 -0.00095 -0.00134 0.00284
K8 0.00052 0.00108 -0.00072
K9 -0.00404 -0.00053 0.00023
K10 0.00113 0.00240 0.00123
K11 0.00012 0.00137 -0.00055
K12 -0.00096 -0.00449 -0.00265
Zn1 -0.00569 0.00387 -0.00346
Zn2 -0.00022 0.00108 0.00145
Zn3 0.00336 -0.00603 -0.00095
Sn1 0.00003 0.00116 -0.00161
Sn2 0.00095 0.00531 -0.01013
Sn3 -0.00209 0.00149 0.00566
Sn4 -0.00113 0.01147 -0.00083
Sn5 0.00552 -0.02856 0.01722

F36 moved by 0.00255 0.00397 0.01424
F1 -0.00011 0.00005 0.00099
F2 -0.00033 -0.00054 0.00085
F3 0.00006 -0.00568 -0.00054
F4 0.01352 0.00371 0.00623
F5 -0.00174 0.01218 0.00466
F6 -0.00049 0.00083 0.00062
F7 -0.00093 0.00038 -0.00002
F8 -0.00292 -0.00303 -0.00233
F9 0.00046 -0.00358 0.00335
F10 0.00096 0.00078 -0.00019
F11 -0.00090 0.00227 -0.00105
F12 0.00208 0.00403 -0.00203
F13 0.00049 -0.00177 0.00233
F14 0.00106 0.00085 0.00077
F15 -0.00002 0.00140 0.00040
F16 -0.00145 0.00144 -0.00160
F17 -0.00005 0.00127 -0.00034
F18 -0.00011 -0.00250 0.00072
F19 0.00026 -0.00028 0.00031
F20 0.00021 0.00074 -0.00129
F21 0.00000 0.00051 0.00183
F22 0.00037 -0.00115 0.00153
F23 -0.00095 -0.00020 0.00080
F24 0.00143 -0.00085 0.00093
F25 0.00003 0.00071 0.00217
F26 0.00071 -0.00053 0.00009
F27 0.01046 0.00374 0.00191
F28 -0.00044 -0.00103 -0.00087
F29 0.00068 -0.00540 -0.00170
F30 0.00043 -0.00147 0.00381
F31 0.00075 0.00023 0.00169
F32 0.00116 0.00532 -0.00050
F33 0.00124 0.00271 0.00063
F34 -0.00004 0.00034 0.00138
F35 0.00045 0.00015 -0.00075
F36 -0.02940 -0.03541 -0.03187
Mg1 0.00010 -0.00079 -0.00258
Mg2 0.01059 0.01629 0.01487
Mg3 -0.00261 0.00405 -0.00535
Mg4 0.00169 -0.00358 -0.00179
K1 0.00029 -0.00055 0.00044
K2 -0.00059 0.00067 -0.00038
K3 0.00228 0.00103 0.00122
K4 -0.00100 0.00096 0.00390
K5 0.00084 0.00167 -0.00470
K6 0.00029 -0.00017 -0.00163
K7 -0.00138 -0.00224 -0.00001
K8 0.00075 0.00119 -0.00039
K9 0.00037 0.00033 0.00420
K10 -0.00031 -0.00203 -0.00159
K11 -0.00011 0.00055 -0.00046
K12 0.00074 0.00044 0.00053
Zn1 -0.00220 0.00001 0.00193
Zn2 -0.00080 0.00119 -0.00329
Zn3 -0.00108 0.00055 -0.00120
Sn1 -0.00153 0.00448 -0.00432
Sn2 0.00080 -0.00028 -0.00130
Sn3 0.00048 -0.00222 0.00031
Sn4 0.00033 -0.00252 -0.00059
Sn5 -0.00486 0.00078 0.00930

F36 moved by -0.00255 -0.00397 -0.01424
F1 0.00045 -0.00064 0.00084
F2 0.00034 0.00011 -0.00107
F3 0.00144 0.00593 0.00241
F4 -0.01369 -0.00458 -0.00587
F5 0.00241 -0.01171 -0.00463
F6 -0.00005 -0.00033 -0.00116
F7 -0.00081 0.00166 -0.00122
F8 0.00236 0.00221 0.00186
F9 -0.00123 0.00005 0.00010
F10 0.00121 0.00133 -0.00107
F11 -0.00074 0.00248 -0.00105
F12 -0.00076 -0.00127 0.00114
F13 0.00141 -0.00019 0.00028
F14 0.00067 0.00003 -0.00066
F15 0.00019 0.00058 0.00083
F16 0.00062 -0.00144 0.00057
F17 -0.00028 -0.00013 0.00071
F18 -0.00110 -0.00125 0.00200
F19 -0.00031 -0.00089 -0.00243
F20 -0.00004 0.00055 0.00017
F21 0.00054 -0.00061 -0.00034
F22 0.00023 -0.00142 -0.00187
F23 -0.00093 -0.00244 -0.00045
F24 -0.00049 -0.00231 -0.00118
F25 -0.00053 -0.00051 -0.00184
F26 0.00054 -0.00160 -0.00226
F27 -0.01044 -0.00360 -0.00316
F28 0.00074 0.00108 0.00048
F29 0.00006 0.00338 0.00183
F30 0.00027 -0.00136 -0.00060
F31 0.00057 -0.00085 -0.00185
F32 -0.00171 -0.00642 0.00154
F33 0.00045 -0.00151 -0.00068
F34 -0.00034 -0.00045 -0.00175
F35 0.00011 0.00218 -0.00125
F36 0.02766 0.03424 0.03186
Mg1 -0.00052 -0.00103 0.00073
Mg2 -0.01099 -0.01724 -0.01467
Mg3 0.00178 -0.00092 0.00056
Mg4 -0.00206 0.00262 0.00346
K1 0.00031 0.00188 -0.00153
K2 -0.00080 0.00063 -0.00041
K3 0.00204 0.00013 0.00089
K4 0.00046 -0.00249 -0.00245
K5 -0.00133 -0.00243 0.00319
K6 -0.00010 0.00052 0.00129
K7 -0.00098 -0.00079 0.00147
K8 0.00058 0.00048 0.00078
K9 -0.00125 -0.00072 -0.00356
K10 0.00092 0.00153 0.00079
K11 0.00013 0.00068 0.00133
K12 -0.00021 -0.00094 0.00121
Zn1 -0.00167 -0.00252 0.00161
Zn2 0.00001 0.00321 0.00340
Zn3 0.00099 -0.00186 0.00273
Sn1 -0.00044 0.00216 0.00109
Sn2 0.00071 0.00082 -0.00372
Sn3 -0.00153 0.00320 0.00438
Sn4 0.00037 0.00244 -0.00354
Sn5 0.00477 0.00035 -0.00904

Mg1 moved by 0.01500 0.00000 -0.00001
F1 0.02098 -0.00493 0.01198
F2 0.02147 -0.00807 0.01180
F3 0.00167 -0.00042 0.00367
F4 0.00031 -0.00054 -0.00011
F5 -0.00038 0.00048 0.00052
F6 0.01809 -0.00320 -0.00648
F7 0.01594 -0.00190 -0.00611
F8 0.00065 -0.00076 -0.00297
F9 -0.00072 -0.00198 0.00226
F10 0.03979 0.03312 0.00122
F11 0.00058 0.00570 0.00051
F12 0.00099 0.00119 -0.00087
F13 0.00009 -0.00061 0.00209
F14 0.00068 -0.00075 -0.00039
F15 0.00005 0.00093 0.00140
F16 0.00021 -0.00056 0.00214
F17 0.00170 0.00011 -0.00309
F18 -0.00486 -0.00013 0.00184
F19 -0.00069 -0.00029 -0.00190
F20 -0.00057 0.00060 -0.00014
F21 0.00068 0.00251 0.00217
F22 -0.00022 -0.00125 -0.00020
F23 -0.00002 0.00197 -0.00112
F24 0.00044 -0.00138 -0.00042
F25 -0.00560 0.00122 -0.00140
F26 0.00208 -0.00370 0.00048
F27 -0.00095 0.00044 -0.00116
F28 0.00223 0.00218 -0.00082
F29 0.00020 -0.00039 0.00014
F30 0.00162 -0.00441 0.00007
F31 -0.00484 0.00080 0.00196
F32 -0.00019 -0.00110 0.00033
F33 -0.00410 -0.00087 0.00037
F34 0.02529 0.02050 -0.00018
F35 -0.00615 -0.00194 -0.00115
F36 -0.00072 -0.00066 0.00048
Mg1 -0.17717 -0.03232 -0.01616
Mg2 -0.00120 0.00022 -0.00001
Mg3 -0.00137 0.00102 -0.00241
Mg4 0.00720 -0.00424 -0.00611
K1 0.00059 0.00071 -0.00087
K2 -0.00109 0.00528 -0.00713
K3 -0.00011 0.00361 0.00639
K4 -0.00030 -0.00098 0.00103
K5 0.00004 -0.00064 -0.00067
K6 -0.00113 -0.00602 -0.00012
K7 -0.00094 -0.00190 0.00081
K8 -0.00284 -0.00266 0.00032
K9 -0.00001 -0.00022 0.00006
K10 -0.00190 0.00248 0.00455
K11 0.02731 0.00065 0.00049
K12 -0.00191 0.00267 -0.00407
Zn1 0.00499 -0.00474 -0.00757
Zn2 0.00732 0.01146 0.00023
Zn3 0.00831 -0.00488 0.00881
Sn1 0.00263 0.00613 -0.00300
Sn2 0.00794 -0.00904 0.00804
Sn3 -0.00124 0.00076 0.00220
Sn4 -0.00111 0.00081 -0.00218
Sn5 0.00025 -0.00007 0.00074

Mg1 moved by -0.01500 0.00000 0.00001
F1 -0.01947 0.00340 -0.00862
F2 -0.02232 0.00848 -0.01345
F3 -0.00015 0.00059 -0.00171
F4 -0.00018 -0.00023 0.00055
F5 0.00101 0.00022 -0.00046
F6 -0.01945 0.00434 0.00711
F7 -0.01672 0.00328 0.00368
F8 -0.00127 -0.00007 0.00256
F9 -0.00003 -0.00156 0.00119
F10 -0.03903 -0.03367 -0.00264
F11 -0.00222 -0.00097 -0.00259
F12 0.00032 0.00159 -0.00003
F13 0.00180 -0.00136 0.00052
F14 0.00105 0.00162 0.00051
F15 0.00012 0.00106 -0.00018
F16 -0.00106 0.00057 -0.00318
F17 -0.00202 0.00104 0.00346
F18 0.00364 -0.00359 0.00084
F19 0.00064 -0.00088 -0.00022
F20 0.00073 0.00070 -0.00097
F21 -0.00014 -0.00260 -0.00068
F22 0.00082 -0.00134 -0.00012
F23 -0.00186 -0.00459 0.00148
F24 0.00063 -0.00172 0.00026
F25 0.00512 -0.00105 0.00172
F26 -0.00082 0.00156 -0.00266
F27 0.00065 -0.00036 -0.00016
F28 -0.00193 -0.00215 0.00042
F29 0.00053 -0.00166 -0.00003
F30 -0.00091 0.00158 0.00317
F31 0.00615 -0.00145 -0.00210
F32 -0.00039 -0.00023 0.00063
F33 0.00580 0.00210 -0.00046
F34 -0.02458 -0.01866 -0.00020
F35 0.00671 0.00428 -0.00081
F36 -0.00127 -0.00118 0.00007
Mg1 0.17664 0.03133 0.01435
Mg2 0.00112 -0.00069 -0.00001
Mg3 0.00053 0.00213 -0.00238
Mg4 -0.00752 0.00328 0.00782
K1 0.00001 0.00061 -0.00021
K2 -0.00026 -0.00398 0.00637
K3 0.00448 -0.00244 -0.00428
K4 -0.00029 -0.00052 0.00042
K5 -0.00052 -0.00009 -0.00068
K6 0.00137 0.00638 -0.00022
K7 -0.00141 -0.00112 0.00063
K8 0.00413 0.00437 0.00007
K9 -0.00089 -0.00017 0.00060
K10 0.00245 -0.00300 -0.00535
K11 -0.02733 0.00058 0.00037
K12 0.00238 -0.00319 0.00556
Zn1 -0.00890 0.00220 0.01105
Zn2 -0.00817 -0.00704 -0.00012
Zn3 -0.00833 0.00355 -0.00731
Sn1 -0.00457 0.00053 -0.00025
Sn2 -0.00644 0.00955 -0.01298
Sn3 0.00016 0.00025 0.00249
Sn4 0.00184 -0.00091 -0.00195
Sn5 -0.00035 0.00136 -0.00064

Mg1 moved by 0.00445 0.01433 0.00000
F1 0.00063 0.01317 -0.00208
F2 -0.00133 0.01737 -0.00595
F3 0.00054 0.00163 -0.00058
F4 -0.00003 -0.00120 -0.00059
F5 0.00024 0.00053 -0.00141
F6 0.00156 0.01796 0.00263
F7 0.00206 0.01510 0.00000
F8 -0.00037 0.00089 0.00098
F9 -0.00058 -0.00374 0.00283
F10 0.04284 0.06640 0.00250
F11 0.00008 0.00122 -0.00296
F12 0.00081 0.00217 -0.00182
F13 -0.00082 -0.00430 0.00280
F14 -0.00104 -0.00297 -0.00156
F15 0.00023 0.00128 0.00194
F16 -0.00072 0.00148 -0.00216
F17 -0.00075 0.00258 0.00211
F18 -0.00025 -0.00437 0.00318
F19 -0.00032 -0.00313 -0.00318
F20 0.00012 0.00055 -0.00142
F21 0.00054 -0.00148 -0.00106
F22 0.00003 -0.00628 -0.00004
F23 -0.00142 -0.00416 0.00216
F24 0.00052 -0.00203 0.00045
F25 -0.00327 -0.00015 -0.00331
F26 0.00256 -0.00858 0.00293
F27 0.00039 -0.00077 0.00110
F28 0.00215 -0.00170 0.00279
F29 0.00053 -0.00205 0.00012
F30 0.00146 -0.00950 -0.00086
F31 -0.00286 -0.00047 0.00393
F32 -0.00022 -0.00190 0.00204
F33 0.00184 0.00454 -0.00033
F34 0.02707 0.04533 0.00012
F35 0.00224 0.00582 -0.00149
F36 -0.00149 -0.00184 0.00083
Mg1 -0.08240 -0.19956 0.00194
Mg2 0.00029 -0.00105 0.00118
Mg3 -0.00088 0.00597 -0.00142
Mg4 -0.00162 -0.00258 0.00584
K1 0.00026 0.00020 -0.00009
K2 0.00283 0.00140 -0.01017
K3 0.00412 0.00029 0.01020
K4 -0.00029 0.00010 -0.00017
K5 -0.00008 0.00227 -0.00035
K6 -0.00559 0.01054 0.00000
K7 -0.00112 0.00109 0.00023
K8 -0.00438 0.01349 0.00159
K9 -0.00053 -0.00061 0.00099
K10 0.00251 -0.00090 0.00883
K11 0.00829 -0.00949 0.00038
K12 0.00235 -0.00009 -0.00845
Zn1 -0.00456 -0.00219 0.00639
Zn2 0.01032 0.02088 0.00006
Zn3 -0.00207 -0.00217 -0.00507
Sn1 0.00245 0.01562 -0.00378
Sn2 -0.00282 0.00070 -0.00974
Sn3 -0.00051 0.00748 0.00131
Sn4 0.00047 -0.00149 -0.00189
Sn5 -0.00002 0.00272 -0.00224

Mg1 moved by -0.00445 -0.01433 0.00000
F1 -0.00035 -0.01365 0.00383
F2 0.00133 -0.01796 0.00577
F3 0.00097 -0.00145 0.00253
F4 0.00017 0.00044 0.00101
F5 0.00039 0.00017 0.00147
F6 -0.00209 -0.01753 -0.00322
F7 -0.00386 -0.01299 -0.00117
F8 -0.00024 -0.00171 -0.00140
F9 -0.00017 0.00019 0.00061
F10 -0.04607 -0.07098 -0.00420
F11 -0.00174 0.00348 0.00089
F12 0.00051 0.00061 0.00091
F13 0.00271 0.00232 -0.00020
F14 0.00278 0.00384 0.00169
F15 -0.00006 0.00070 -0.00072
F16 -0.00012 -0.00147 0.00113
F17 0.00041 -0.00143 -0.00172
F18 -0.00093 0.00057 -0.00049
F19 0.00026 0.00195 0.00108
F20 0.00005 0.00073 0.00030
F21 0.00001 0.00141 0.00254
F22 0.00058 0.00371 -0.00028
F23 -0.00045 0.00154 -0.00179
F24 0.00054 -0.00107 -0.00061
F25 0.00275 0.00038 0.00364
F26 -0.00131 0.00641 -0.00509
F27 -0.00069 0.00086 -0.00243
F28 -0.00190 0.00171 -0.00323
F29 0.00020 -0.00001 -0.00002
F30 -0.00077 0.00664 0.00408
F31 0.00415 -0.00013 -0.00408
F32 -0.00037 0.00057 -0.00107
F33 -0.00015 -0.00332 0.00028
F34 -0.02343 -0.04021 -0.00049
F35 -0.00167 -0.00347 -0.00052
F36 -0.00050 0.00001 -0.00029
Mg1 0.08346 0.19927 -0.00334
Mg2 -0.00036 0.00057 -0.00119
Mg3 0.00003 -0.00282 -0.00335
Mg4 0.00131 0.00155 -0.00419
K1 0.00033 0.00112 -0.00100
K2 -0.00424 -0.00006 0.00947
K3 0.00020 0.00091 -0.00815
K4 -0.00029 -0.00160 0.00163
K5 -0.00040 -0.00301 -0.00099
K6 0.00568 -0.01010 -0.00034
K7 -0.00123 -0.00411 0.00120
K8 0.00580 -0.01198 -0.00123
K9 -0.00037 0.00021 -0.00032
K10 -0.00191 0.00034 -0.00957
K11 -0.00826 0.01071 0.00049
K12 -0.00183 -0.00046 0.00987
Zn1 0.00064 -0.00027 -0.00283
Zn2 -0.01104 -0.01642 0.00005
Zn3 0.00205 0.00077 0.00663
Sn1 -0.00443 -0.00892 0.00054
Sn2 0.00434 -0.00006 0.00472
Sn3 -0.00058 -0.00646 0.00334
Sn4 0.00026 0.00139 -0.00225
Sn5 -0.00008 -0.00144 0.00233

Mg1 moved by 0.00255 0.00397 0.01424
F1 0.01230 -0.00136 0.02208
F2 0.01383 -0.00569 0.02917
F3 0.00053 0.00026 -0.00457
F4 -0.00026 -0.00133 -0.00228
F5 0.00057 -0.00089 -0.00330
F6 -0.00587 0.01055 0.02556
F7 -0.00225 0.00628 0.01616
F8 -0.00001 0.00010 -0.00542
F9 -0.00041 -0.00110 0.00292
F10 0.01832 0.02516 0.01750
F11 -0.00093 -0.00250 -0.00347
F12 0.00025 0.00041 -0.00386
F13 -0.00019 -0.00184 0.00305
F14 -0.00025 -0.00178 0.00044
F15 -0.00070 0.00096 -0.00164
F16 -0.00128 0.00090 -0.00634
F17 0.00053 0.00157 -0.00708
F18 -0.00328 -0.00019 0.00526
F19 0.00080 -0.00123 -0.00018
F20 0.00216 -0.00220 -0.00498
F21 0.00050 -0.00400 -0.00148
F22 0.00004 -0.00264 0.00146
F23 -0.00025 0.00357 -0.00074
F24 0.00023 -0.00141 -0.00153
F25 0.00115 -0.00262 0.00209
F26 0.00150 -0.00234 0.00154
F27 -0.00152 0.00218 -0.00366
F28 0.00149 0.00373 0.00038
F29 0.00077 -0.00129 -0.00162
F30 0.00022 -0.00486 0.00245
F31 -0.00371 0.00295 0.00475
F32 0.00055 -0.00017 -0.00190
F33 0.00192 0.00253 -0.00239
F34 0.00890 0.01373 0.01319
F35 0.00069 0.00246 -0.00336
F36 -0.00024 0.00064 -0.00187
Mg1 -0.05299 -0.05195 -0.15290
Mg2 -0.00012 0.00039 0.00714
Mg3 -0.00008 0.00408 -0.00129
Mg4 -0.00677 0.00504 0.01020
K1 0.00023 0.00132 0.00281
K2 -0.00480 -0.00661 0.00302
K3 0.00689 0.00859 0.01188
K4 -0.00025 -0.00168 0.00270
K5 -0.00036 0.00041 -0.00037
K6 -0.00162 0.00254 -0.00623
K7 -0.00088 -0.00109 0.00059
K8 -0.00114 0.00602 -0.00509
K9 -0.00041 0.00024 0.00391
K10 0.00585 0.00715 0.01063
K11 0.00450 -0.00222 -0.01013
K12 -0.00405 -0.00787 0.00535
Zn1 -0.00821 0.00553 0.01396
Zn2 0.00348 0.00785 -0.00598
Zn3 0.00778 -0.00945 0.00953
Sn1 0.00089 0.00604 -0.00727
Sn2 0.00794 -0.01357 0.00640
Sn3 -0.00138 0.00097 0.00211
Sn4 -0.00044 0.00122 0.00781
Sn5 -0.00018 -0.00145 0.00517

Mg1 moved by -0.00255 -0.00397 -0.01424
F1 -0.01049 -0.00031 -0.01890
F2 -0.01546 0.00662 -0.03123
F3 0.00096 -0.00008 0.00655
F4 0.00040 0.00055 0.00272
F5 0.00005 0.00159 0.00337
F6 0.00375 -0.00899 -0.02424
F7 0.00181 -0.00505 -0.01877
F8 -0.00059 -0.00094 0.00501
F9 -0.00034 -0.00244 0.00054
F10 -0.01650 -0.02350 -0.01847
F11 -0.00073 0.00723 0.00138
F12 0.00107 0.00237 0.00296
F13 0.00208 -0.00013 -0.00043
F14 0.00199 0.00267 -0.00033
F15 0.00088 0.00103 0.00287
F16 0.00045 -0.00088 0.00528
F17 -0.00088 -0.00038 0.00743
F18 0.00207 -0.00358 -0.00255
F19 -0.00085 0.00005 -0.00196
F20 -0.00200 0.00350 0.00387
F21 0.00005 0.00390 0.00298
F22 0.00056 0.00007 -0.00178
F23 -0.00162 -0.00620 0.00109
F24 0.00083 -0.00170 0.00136
F25 -0.00163 0.00283 -0.00171
F26 -0.00026 0.00022 -0.00374
F27 0.00122 -0.00210 0.00233
F28 -0.00121 -0.00370 -0.00077
F29 -0.00004 -0.00077 0.00173
F30 0.00048 0.00202 0.00081
F31 0.00504 -0.00356 -0.00494
F32 -0.00114 -0.00116 0.00286
F33 -0.00023 -0.00128 0.00235
F34 -0.00910 -0.01361 -0.01375
F35 -0.00011 -0.00013 0.00135
F36 -0.00176 -0.00249 0.00241
Mg1 0.05318 0.04984 0.15097
Mg2 0.00005 -0.00085 -0.00717
Mg3 -0.00077 -0.00091 -0.00352
Mg4 0.00639 -0.00601 -0.00854
K1 0.00037 -0.00001 -0.00389
K2 0.00336 0.00787 -0.00382
K3 -0.00266 -0.00756 -0.00995
K4 -0.00034 0.00018 -0.00125
K5 -0.00012 -0.00114 -0.00099
K6 0.00183 -0.00223 0.00587
K7 -0.00148 -0.00193 0.00087
K8 0.00247 -0.00432 0.00552
K9 -0.00049 -0.00062 -0.00325
K10 -0.00515 -0.00753 -0.01127
K11 -0.00447 0.00344 0.01100
K12 0.00461 0.00742 -0.00387
Zn1 0.00435 -0.00805 -0.01044
Zn2 -0.00432 -0.00351 0.00607
Zn3 -0.00786 0.00814 -0.00798
Sn1 -0.00285 0.00067 0.00401
Sn2 -0.00639 0.01407 -0.01141
Sn3 0.00030 0.00004 0.00261
Sn4 0.00115 -0.00135 -0.01192
Sn5 0.00009 0.00274 -0.00507

Mg2 moved by 0.01500 0.00000 -0.00001
F1 0.00050 -0.00061 0.00076
F2 0.00098 -0.00065 0.00282
F3 0.03215 -0.01421 0.03042
F4 0.03585 -0.01773 0.03220
F5 0.02124 -0.00464 -0.00777
F6 -0.00100 0.00033 0.00020
F7 -0.00002 0.00064 -0.00322
F8 0.01289 -0.00124 -0.00058
F9 -0.00013 0.00060 -0.00020
F10 0.00132 0.00104 -0.00026
F11 -0.00005 0.00511 -0.00237
F12 0.02478 0.01735 0.00106
F13 0.00036 -0.00071 0.00100
F14 0.00110 0.00023 0.00029
F15 -0.00205 0.00054 -0.00069
F16 -0.00518 0.00102 -0.00183
F17 0.00016 -0.00090 -0.00057
F18 -0.00106 -0.00137 0.00171
F19 -0.00038 -0.00027 -0.00080
F20 -0.00417 0.00217 0.00026
F21 -0.00511 -0.00155 0.00071
F22 0.00049 -0.00128 0.00022
F23 -0.00025 0.00153 0.00142
F24 -0.00169 -0.00196 -0.00144
F25 0.00040 -0.00017 0.00316
F26 0.00099 -0.00134 -0.00117
F27 -0.00524 0.00113 -0.00269
F28 0.00038 -0.00025 0.00009
F29 -0.00422 0.00052 0.00066
F30 0.00105 -0.00143 -0.00125
F31 -0.00011 -0.00021 0.00038
F32 -0.00001 -0.00208 -0.00035
F33 0.00126 0.00325 0.00148
F34 0.00012 -0.00038 -0.00059
F35 -0.00477 -0.00139 -0.00096
F36 0.02402 0.01773 0.00232
Mg1 -0.00136 -0.00022 -0.00101
Mg2 -0.18517 -0.00435 -0.05613
Mg3 0.00703 -0.00278 0.00530
Mg4 0.00762 -0.00444 -0.00637
K1 -0.00097 -0.00518 -0.00028
K2 -0.00053 0.00035 -0.00028
K3 0.00046 0.00341 -0.00315
K4 -0.00156 -0.00686 0.00074
K5 -0.00181 0.00234 -0.00462
K6 0.00048 0.00014 -0.00057
K7 -0.00101 -0.00187 0.00088
K8 0.00044 0.00062 0.00039
K9 0.02642 0.00057 0.00091
K10 -0.00243 0.00264 0.00397
K11 0.00043 0.00066 0.00010
K12 -0.00215 0.00229 0.00471
Zn1 0.00551 -0.00627 0.01032
Zn2 -0.00162 0.00284 -0.00015
Zn3 0.00854 -0.00497 -0.00726
Sn1 -0.00045 0.00246 -0.00069
Sn2 -0.00009 0.00029 -0.00293
Sn3 -0.00148 0.00037 0.00195
Sn4 0.00959 0.00923 -0.00118
Sn5 0.00952 0.00992 0.00119

Mg2 moved by -0.01500 0.00000 0.00001
F1 -0.00018 0.00004 0.00105
F2 -0.00096 0.00022 -0.00302
F3 -0.02968 0.01341 -0.02640
F4 -0.03680 0.01814 -0.03398
F5 -0.01944 0.00454 0.00647
F6 0.00045 0.00018 -0.00073
F7 -0.00173 0.00141 0.00200
F8 -0.01449 0.00101 0.00130
F9 -0.00062 -0.00414 0.00364
F10 0.00085 0.00108 -0.00101
F11 -0.00159 -0.00039 0.00029
F12 -0.02434 -0.01639 -0.00200
F13 0.00153 -0.00126 0.00161
F14 0.00063 0.00064 -0.00017
F15 0.00220 0.00144 0.00191
F16 0.00432 -0.00096 0.00079
F17 -0.00049 0.00205 0.00094
F18 -0.00014 -0.00240 0.00098
F19 0.00033 -0.00090 -0.00131
F20 0.00434 -0.00085 -0.00139
F21 0.00565 0.00146 0.00081
F22 0.00011 -0.00130 -0.00055
F23 -0.00163 -0.00417 -0.00106
F24 0.00277 -0.00114 0.00128
F25 -0.00089 0.00038 -0.00282
F26 0.00027 -0.00080 -0.00100
F27 0.00495 -0.00108 0.00135
F28 -0.00009 0.00027 -0.00049
F29 0.00496 -0.00262 -0.00053
F30 -0.00034 -0.00141 0.00446
F31 0.00142 -0.00041 -0.00055
F32 -0.00057 0.00075 0.00131
F33 0.00045 -0.00202 -0.00154
F34 -0.00049 0.00028 0.00021
F35 0.00534 0.00374 -0.00106
F36 -0.02517 -0.01775 -0.00168
Mg1 0.00095 -0.00162 -0.00084
Mg2 0.18507 0.00388 0.05647
Mg3 -0.00783 0.00595 -0.01013
Mg4 -0.00799 0.00342 0.00801
K1 0.00153 0.00650 -0.00080
K2 -0.00087 0.00095 -0.00050
K3 0.00390 -0.00225 0.00526
K4 0.00102 0.00536 0.00071
K5 0.00129 -0.00307 0.00327
K6 -0.00029 0.00021 0.00023
K7 -0.00135 -0.00114 0.00056
K8 0.00089 0.00105 0.00000
K9 -0.02731 -0.00098 -0.00024
K10 0.00307 -0.00314 -0.00474
K11 -0.00041 0.00056 0.00077
K12 0.00264 -0.00282 -0.00324
Zn1 -0.00946 0.00376 -0.00681
Zn2 0.00081 0.00156 0.00026
Zn3 -0.00858 0.00364 0.00881
Sn1 -0.00153 0.00421 -0.00255
Sn2 0.00161 0.00024 -0.00204
Sn3 0.00040 0.00066 0.00273
Sn4 -0.00879 -0.00936 -0.00293
Sn5 -0.00969 -0.00860 -0.00110

Mg2 moved by 0.00445 0.01433 0.00000
F1 0.00090 -0.00155 0.00115
F2 -0.00008 0.00092 -0.00142
F3 -0.00339 0.01539 -0.00795
F4 -0.00601 0.01781 -0.01118
F5 0.00201 0.01685 0.00184
F6 -0.00040 0.00032 -0.00146
F7 -0.00096 0.00214 0.00054
F8 0.00291 0.01386 -0.00040
F9 0.00033 -0.00327 0.00478
F10 0.00095 0.00087 -0.00005
F11 -0.00019 0.00105 0.00099
F12 0.02268 0.03973 0.00212
F13 0.00063 -0.00126 0.00238
F14 0.00000 -0.00098 0.00090
F15 -0.00344 -0.00448 -0.00183
F16 -0.00239 -0.00136 -0.00207
F17 0.00101 -0.00380 -0.00215
F18 -0.00048 -0.00222 0.00198
F19 0.00039 -0.00041 0.00019
F20 -0.00021 -0.00013 0.00102
F21 0.00139 0.00309 0.00059
F22 0.00033 -0.00126 0.00036
F23 -0.00160 -0.00422 -0.00133
F24 -0.00305 -0.00696 -0.00275
F25 -0.00029 0.00134 -0.00132
F26 0.00131 -0.00214 -0.00075
F27 -0.00283 -0.00068 -0.00301
F28 -0.00060 -0.00145 0.00042
F29 0.00034 -0.00179 0.00133
F30 0.00040 -0.00041 0.00279
F31 0.00062 -0.00027 -0.00129
F32 0.00100 -0.00487 -0.00210
F33 0.00040 -0.00220 -0.00185
F34 -0.00006 0.00054 -0.00140
F35 0.00186 0.00471 -0.00105
F36 0.02611 0.04531 0.00415
Mg1 -0.00012 -0.00165 -0.00014
Mg2 -0.05895 -0.18890 0.01526
Mg3 -0.00268 0.00026 -0.00716
Mg4 -0.00149 -0.00171 0.00539
K1 -0.00491 0.01125 -0.00081
K2 -0.00068 0.00240 0.00003
K3 0.00411 0.00052 -0.00612
K4 -0.00598 0.01043 0.00082
K5 0.00165 -0.00039 -0.00746
K6 0.00013 -0.00016 0.00025
K7 -0.00108 0.00021 0.00109
K8 0.00064 0.00151 -0.00076
K9 0.00695 -0.00953 0.00028
K10 0.00198 -0.00038 0.00832
K11 0.00000 0.00034 0.00087
K12 0.00159 -0.00060 0.00862
Zn1 -0.00422 -0.00233 -0.00304
Zn2 -0.00042 0.00132 0.00093
Zn3 -0.00115 -0.00210 0.00563
Sn1 -0.00137 0.00436 -0.00436
Sn2 0.00029 0.00611 -0.00259
Sn3 -0.00120 0.00609 0.00187
Sn4 0.01353 0.02214 -0.00091
Sn5 0.01380 0.02261 0.00211

Mg2 moved by -0.00445 -0.01433 0.00000
F1 -0.00057 0.00098 0.00067
F2 0.00010 -0.00135 0.00123
F3 0.00471 -0.01488 0.00959
F4 0.00629 -0.01895 0.01190
F5 -0.00143 -0.01608 -0.00170
F6 -0.00014 0.00018 0.00092
F7 -0.00080 -0.00008 -0.00175
F8 -0.00348 -0.01472 -0.00006
F9 -0.00107 -0.00026 -0.00131
F10 0.00122 0.00124 -0.00122
F11 -0.00146 0.00366 -0.00308
F12 -0.02543 -0.04276 -0.00312
F13 0.00127 -0.00070 0.00023
F14 0.00173 0.00185 -0.00079
F15 0.00359 0.00646 0.00306
F16 0.00156 0.00135 0.00104
F17 -0.00134 0.00497 0.00253
F18 -0.00072 -0.00155 0.00073
F19 -0.00043 -0.00076 -0.00231
F20 0.00041 0.00139 -0.00215
F21 -0.00085 -0.00318 0.00088
F22 0.00027 -0.00131 -0.00068
F23 -0.00027 0.00160 0.00168
F24 0.00414 0.00385 0.00258
F25 -0.00021 -0.00112 0.00164
F26 -0.00005 0.00001 -0.00143
F27 0.00250 0.00078 0.00166
F28 0.00089 0.00148 -0.00082
F29 0.00037 -0.00023 -0.00121
F30 0.00031 -0.00242 0.00041
F31 0.00069 -0.00035 0.00113
F32 -0.00159 0.00353 0.00305
F33 0.00129 0.00341 0.00180
F34 -0.00032 -0.00064 0.00102
F35 -0.00130 -0.00237 -0.00094
F36 -0.02396 -0.04117 -0.00329
Mg1 -0.00030 -0.00018 -0.00172
Mg2 0.05887 0.18822 -0.01543
Mg3 0.00187 0.00283 0.00241
Mg4 0.00110 0.00078 -0.00368
K1 0.00561 -0.01003 -0.00027
K2 -0.00072 -0.00109 -0.00082
K3 0.00021 0.00068 0.00828
K4 0.00529 -0.01181 0.00063
K5 -0.00212 -0.00038 0.00606
K6 0.00006 0.00050 -0.00059
K7 -0.00127 -0.00323 0.00037
K8 0.00069 0.00016 0.00114
K9 -0.00785 0.00913 0.00039
K10 -0.00137 -0.00009 -0.00917
K11 0.00002 0.00088 -0.00001
K12 -0.00107 0.00005 -0.00709
Zn1 0.00029 -0.00011 0.00649
Zn2 -0.00038 0.00307 -0.00081
Zn3 0.00113 0.00069 -0.00416
Sn1 -0.00061 0.00231 0.00111
Sn2 0.00124 -0.00559 -0.00239
Sn3 0.00012 -0.00506 0.00283
Sn4 -0.01285 -0.02232 -0.00319
Sn5 -0.01386 -0.02125 -0.00203

Mg2 moved by 0.00255 0.00397 0.01424
F1 0.00000 -0.00112 -0.00096
F2 -0.00015 -0.00053 -0.00543
F3 0.03162 -0.01550 0.05083
F4 0.03132 -0.01685 0.05074
F5 -0.00327 0.00775 0.02225
F6 -0.00010 -0.00130 -0.00347
F7 -0.00038 0.00134 -0.00588
F8 -0.00055 0.00450 0.01658
F9 -0.00075 0.00206 -0.00091
F10 0.00154 0.00178 -0.00316
F11 -0.00060 0.00679 -0.00209
F12 0.00933 0.01354 0.01480
F13 0.00142 0.00060 -0.00067
F14 0.00114 0.00123 -0.00101
F15 -0.00067 -0.00058 0.00097
F16 0.00164 -0.00372 0.00275
F17 -0.00065 -0.00162 0.00199
F18 -0.00104 -0.00109 0.00059
F19 -0.00089 -0.00060 -0.00274
F20 -0.00432 0.00460 0.00411
F21 -0.00025 0.00062 -0.00182
F22 0.00055 -0.00090 -0.00243
F23 -0.00161 -0.00659 -0.00161
F24 -0.00033 -0.00311 0.00020
F25 -0.00039 -0.00011 -0.00551
F26 0.00035 -0.00181 -0.00313
F27 0.00193 -0.00381 0.00285
F28 0.00018 0.00070 -0.00049
F29 -0.00383 0.00290 0.00402
F30 0.00058 0.00000 -0.00430
F31 0.00141 -0.00216 -0.00367
F32 -0.00054 -0.00286 0.00196
F33 0.00076 -0.00427 -0.00215
F34 -0.00077 -0.00143 -0.00397
F35 -0.00004 0.00212 -0.00345
F36 0.00960 0.01460 0.01540
Mg1 -0.00029 0.00011 0.00612
Mg2 -0.08635 -0.02096 -0.18991
Mg3 0.00743 -0.00736 0.00543
Mg4 -0.00633 0.00602 0.00899
K1 -0.00108 0.00316 -0.00631
K2 -0.00090 0.00125 0.00020
K3 -0.00148 -0.00593 0.00536
K4 -0.00178 0.00155 -0.00501
K5 -0.00371 -0.00665 0.00363
K6 0.00004 0.00082 0.00321
K7 -0.00141 -0.00102 0.00144
K8 0.00060 -0.00032 0.00232
K9 0.00399 -0.00293 -0.01038
K10 0.00486 0.00821 0.01099
K11 -0.00001 0.00123 0.00401
K12 0.00424 0.00740 0.01092
Zn1 0.00589 -0.01077 0.01030
Zn2 -0.00050 0.00327 0.00743
Zn3 -0.00677 0.00657 0.01014
Sn1 -0.00046 0.00077 0.00383
Sn2 0.00130 0.00270 -0.00184
Sn3 0.00001 0.00295 0.00345
Sn4 0.00541 0.00708 -0.00892
Sn5 0.00504 0.00767 -0.00630

Mg2 moved by -0.00255 -0.00397 -0.01424
F1 0.00031 0.00057 0.00277
F2 0.00019 0.00009 0.00523
F3 -0.02750 0.01372 -0.04591
F4 -0.03380 0.01817 -0.05305
F5 0.00528 -0.00788 -0.02356
F6 -0.00043 0.00182 0.00293
F7 -0.00138 0.00074 0.00465
F8 -0.00122 -0.00464 -0.01569
F9 0.00000 -0.00560 0.00435
F10 0.00063 0.00034 0.00188
F11 -0.00105 -0.00206 0.00003
F12 -0.00821 -0.01106 -0.01551
F13 0.00048 -0.00258 0.00327
F14 0.00059 -0.00036 0.00114
F15 0.00082 0.00255 0.00024
F16 -0.00250 0.00374 -0.00382
F17 0.00033 0.00279 -0.00164
F18 -0.00016 -0.00268 0.00210
F19 0.00084 -0.00057 0.00064
F20 0.00449 -0.00332 -0.00521
F21 0.00080 -0.00072 0.00329
F22 0.00005 -0.00169 0.00211
F23 -0.00027 0.00394 0.00198
F24 0.00141 0.00000 -0.00035
F25 -0.00012 0.00032 0.00586
F26 0.00092 -0.00036 0.00097
F27 -0.00222 0.00389 -0.00415
F28 0.00010 -0.00068 0.00008
F29 0.00456 -0.00495 -0.00392
F30 0.00014 -0.00286 0.00754
F31 -0.00011 0.00154 0.00352
F32 -0.00005 0.00152 -0.00098
F33 0.00092 0.00552 0.00208
F34 0.00039 0.00133 0.00359
F35 0.00060 0.00023 0.00147
F36 -0.01132 -0.01603 -0.01507
Mg1 -0.00013 -0.00197 -0.00796
Mg2 0.08598 0.02040 0.18983
Mg3 -0.00831 0.01056 -0.01020
Mg4 0.00601 -0.00702 -0.00728
K1 0.00166 -0.00179 0.00525
K2 -0.00049 0.00005 -0.00096
K3 0.00578 0.00703 -0.00326
K4 0.00121 -0.00309 0.00644
K5 0.00326 0.00597 -0.00498
K6 0.00015 -0.00046 -0.00356
K7 -0.00095 -0.00199 0.00000
K8 0.00073 0.00199 -0.00194
K9 -0.00488 0.00254 0.01103
K10 -0.00435 -0.00887 -0.01196
K11 0.00004 -0.00002 -0.00314
K12 -0.00364 -0.00780 -0.00928
Zn1 -0.00976 0.00822 -0.00683
Zn2 -0.00029 0.00115 -0.00734
Zn3 0.00668 -0.00791 -0.00865
Sn1 -0.00153 0.00591 -0.00707
Sn2 0.00023 -0.00219 -0.00310
Sn3 -0.00109 -0.00191 0.00120
Sn4 -0.00463 -0.00712 0.00483
Sn5 -0.00519 -0.00645 0.00635

Mg3 moved by 0.01500 0.00000 -0.00001
F1 -0.00020 0.00040 0.00036
F2 0.00018 -0.00042 -0.00049
F3 -0.00005 0.00031 0.00071
F4 0.04222 -0.02241 0.03646
F5 -0.00540 0.00116 0.00127
F6 0.00061 -0.00239 -0.00204
F7 -0.00098 0.00125 -0.00051
F8 0.00089 -0.00067 -0.00294
F9 0.02916 0.01936 0.00802
F10 0.00076 0.00042 -0.00065
F11 -0.00091 0.00243 -0.00100
F12 0.00161 0.00475 -0.00194
F13 0.03546 -0.01034 0.02060
F14 0.00068 0.00055 0.00148
F15 -0.00031 0.00024 0.00030
F16 0.00038 -0.00247 0.00130
F17 -0.00044 0.00129 0.00006
F18 0.00232 -0.00244 -0.00036
F19 0.00305 0.00061 -0.00172
F20 -0.00014 0.00052 0.00005
F21 0.03031 0.02285 0.00222
F22 -0.00307 -0.00241 0.00009
F23 -0.00065 -0.00139 -0.00014
F24 0.00139 -0.00089 0.00038
F25 -0.00534 0.00076 -0.00165
F26 0.00167 -0.00156 0.00180
F27 0.00013 -0.00031 0.00243
F28 -0.00185 0.00110 -0.00007
F29 0.02545 -0.00808 -0.02014
F30 0.01955 -0.00982 -0.00598
F31 -0.00003 -0.00009 0.00051
F32 -0.00134 -0.00029 0.00321
F33 0.00059 0.00107 -0.00015
F34 0.00060 0.00249 0.00086
F35 0.00038 0.00112 -0.00069
F36 -0.00567 -0.00289 -0.00067
Mg1 -0.00116 -0.00110 -0.00034
Mg2 0.00737 -0.00494 0.00827
Mg3 -0.19685 0.00479 -0.02221
Mg4 0.00732 0.00823 0.00109
K1 0.00056 0.00045 -0.00065
K2 -0.00013 0.00302 -0.00055
K3 0.00209 0.00052 0.00108
K4 -0.00261 0.00284 0.00589
K5 0.02523 -0.00062 -0.00079
K6 -0.00134 0.00226 0.00487
K7 -0.00101 -0.00165 0.00027
K8 0.00164 0.00029 0.00088
K9 -0.00202 0.00291 -0.00536
K10 -0.00153 -0.00709 -0.00078
K11 0.00035 0.00064 0.00060
K12 0.00059 -0.00019 0.00043
Zn1 -0.00155 -0.00135 0.00144
Zn2 0.00671 -0.00145 -0.00679
Zn3 -0.00125 -0.00010 0.00047
Sn1 -0.02142 0.00903 -0.01451
Sn2 0.00070 -0.00403 -0.00156
Sn3 -0.00106 0.00052 0.00077
Sn4 -0.00066 -0.00042 -0.00273
Sn5 0.00897 -0.00637 -0.01052

Mg3 moved by -0.01500 0.00000 0.00001
F1 0.00053 -0.00097 0.00146
F2 -0.00017 -0.00001 0.00028
F3 0.00157 -0.00013 0.00125
F4 -0.04061 0.02013 -0.03352
F5 0.00603 -0.00043 -0.00123
F6 -0.00116 0.00289 0.00150
F7 -0.00077 0.00081 -0.00072
F8 -0.00151 -0.00015 0.00255
F9 -0.02893 -0.02106 -0.00468
F10 0.00141 0.00169 -0.00062
F11 -0.00073 0.00230 -0.00108
F12 -0.00028 -0.00198 0.00104
F13 -0.03399 0.00912 -0.01930
F14 0.00105 0.00031 -0.00136
F15 0.00048 0.00174 0.00093
F16 -0.00123 0.00248 -0.00234
F17 0.00012 -0.00013 0.00030
F18 -0.00352 -0.00132 0.00306
F19 -0.00309 -0.00178 -0.00041
F20 0.00030 0.00077 -0.00117
F21 -0.03110 -0.02518 -0.00084
F22 0.00369 -0.00015 -0.00037
F23 -0.00123 -0.00125 0.00050
F24 -0.00034 -0.00222 -0.00055
F25 0.00485 -0.00052 0.00202
F26 -0.00041 -0.00058 -0.00398
F27 -0.00043 0.00040 -0.00375
F28 0.00212 -0.00113 -0.00033
F29 -0.02575 0.00703 0.02210
F30 -0.01804 0.00635 0.00797
F31 0.00134 -0.00053 -0.00066
F32 0.00076 -0.00104 -0.00225
F33 0.00111 0.00017 0.00009
F34 -0.00098 -0.00260 -0.00124
F35 0.00017 0.00122 -0.00130
F36 0.00367 0.00104 0.00118
Mg1 0.00074 -0.00074 -0.00151
Mg2 -0.00748 0.00444 -0.00825
Mg3 0.19565 -0.00073 0.01572
Mg4 -0.00764 -0.00927 0.00058
K1 0.00003 0.00087 -0.00043
K2 -0.00127 -0.00171 -0.00023
K3 0.00223 0.00065 0.00102
K4 0.00197 -0.00435 -0.00445
K5 -0.02571 -0.00010 -0.00061
K6 0.00157 -0.00190 -0.00521
K7 -0.00134 -0.00137 0.00117
K8 -0.00031 0.00138 -0.00051
K9 0.00117 -0.00331 0.00603
K10 0.00208 0.00658 -0.00002
K11 -0.00033 0.00057 0.00027
K12 -0.00007 -0.00032 0.00105
Zn1 -0.00234 -0.00116 0.00206
Zn2 -0.00756 0.00584 0.00688
Zn3 0.00118 -0.00125 0.00104
Sn1 0.01929 -0.00244 0.01139
Sn2 0.00086 0.00457 -0.00341
Sn3 -0.00002 0.00050 0.00392
Sn4 0.00138 0.00031 -0.00139
Sn5 -0.00903 0.00766 0.01063

Mg3 moved by 0.00445 0.01433 0.00000
F1 0.00211 -0.00442 0.00302
F2 -0.00013 -0.00086 -0.00096
F3 0.00084 -0.00024 0.00256
F4 -0.00763 0.01980 -0.01189
F5 -0.00254 -0.00101 0.00315
F6 -0.00020 -0.00600 -0.00347
F7 -0.00091 0.00010 -0.00028
F8 -0.00029 0.00093 0.00131
F9 0.03234 0.04888 0.00971
F10 0.00054 -0.00169 -0.00019
F11 -0.00098 0.00149 -0.00031
F12 0.00016 -0.00217 0.00199
F13 -0.00495 0.01780 -0.01079
F14 0.00048 0.00070 0.00320
F15 -0.00140 -0.00231 -0.00072
F16 0.00103 -0.00665 0.00408
F17 0.00285 -0.00410 -0.00174
F18 0.00020 -0.00371 0.00157
F19 0.00353 0.00149 0.00353
F20 0.00049 -0.00082 0.00022
F21 0.02977 0.04746 0.00216
F22 0.00051 0.00245 -0.00104
F23 -0.00057 -0.00023 -0.00104
F24 0.00080 -0.00244 -0.00111
F25 -0.00356 -0.00063 -0.00357
F26 0.00013 0.00177 -0.00237
F27 -0.00068 0.00211 -0.00256
F28 -0.00123 -0.00076 0.00003
F29 -0.00230 0.01411 0.00892
F30 0.00125 0.01569 0.00293
F31 0.00079 -0.00017 -0.00151
F32 -0.00008 -0.00047 -0.00106
F33 -0.00110 -0.00597 0.00003
F34 0.00012 -0.00125 -0.00206
F35 0.00016 0.00084 -0.00050
F36 0.00021 0.00321 0.00073
Mg1 -0.00102 0.00358 0.00057
Mg2 -0.00202 -0.00158 -0.00585
Mg3 -0.05579 -0.18582 0.02357
Mg4 0.01022 0.01626 0.00103
K1 0.00042 0.00309 -0.00109
K2 0.00043 0.00670 -0.00097
K3 0.00220 0.00163 0.00001
K4 0.00166 -0.00033 0.00992
K5 0.00764 -0.01020 -0.00031
K6 0.00155 -0.00126 0.00815
K7 -0.00111 -0.00217 0.00110
K8 0.00059 0.00135 -0.00113
K9 0.00199 -0.00024 -0.00931
K10 -0.00641 0.01163 0.00033
K11 0.00026 0.00297 0.00081
K12 0.00022 -0.00087 0.00130
Zn1 -0.00175 0.00029 0.00016
Zn2 -0.00142 -0.00036 0.00594
Zn3 0.00025 -0.00200 0.00173
Sn1 -0.00030 0.00667 -0.03709
Sn2 -0.00380 0.01206 -0.00284
Sn3 -0.00055 -0.00170 0.00091
Sn4 -0.00007 0.00751 -0.00375
Sn5 -0.00298 -0.00012 0.00511

Mg3 moved by -0.00445 -0.01433 0.00000
F1 -0.00177 0.00385 -0.00119
F2 0.00015 0.00043 0.00076
F3 0.00068 0.00041 -0.00059
F4 0.00768 -0.02020 0.01214
F5 0.00321 0.00168 -0.00310
F6 -0.00033 0.00653 0.00295
F7 -0.00084 0.00196 -0.00095
F8 -0.00033 -0.00176 -0.00168
F9 -0.02914 -0.04706 -0.00660
F10 0.00163 0.00381 -0.00107
F11 -0.00065 0.00324 -0.00177
F12 0.00115 0.00492 -0.00290
F13 0.00684 -0.01996 0.01337
F14 0.00125 0.00017 -0.00307
F15 0.00155 0.00429 0.00193
F16 -0.00187 0.00670 -0.00516
F17 -0.00316 0.00525 0.00208
F18 -0.00141 -0.00003 0.00114
F19 -0.00355 -0.00265 -0.00565
F20 -0.00033 0.00211 -0.00133
F21 -0.03364 -0.05295 -0.00094
F22 0.00010 -0.00502 0.00071
F23 -0.00131 -0.00241 0.00140
F24 0.00028 -0.00065 0.00094
F25 0.00310 0.00082 0.00392
F26 0.00112 -0.00390 0.00018
F27 0.00039 -0.00202 0.00126
F28 0.00152 0.00082 -0.00042
F29 0.00307 -0.01637 -0.00895
F30 -0.00058 -0.01841 0.00034
F31 0.00052 -0.00045 0.00135
F32 -0.00051 -0.00085 0.00203
F33 0.00279 0.00719 -0.00008
F34 -0.00051 0.00112 0.00169
F35 0.00039 0.00150 -0.00149
F36 -0.00219 -0.00503 -0.00017
Mg1 0.00060 -0.00542 -0.00245
Mg2 0.00191 0.00117 0.00579
Mg3 0.05547 0.18911 -0.02718
Mg4 -0.01067 -0.01732 0.00064
K1 0.00018 -0.00177 0.00001
K2 -0.00181 -0.00539 0.00018
K3 0.00213 -0.00047 0.00209
K4 -0.00224 -0.00120 -0.00839
K5 -0.00811 0.00945 -0.00103
K6 -0.00136 0.00165 -0.00853
K7 -0.00125 -0.00085 0.00035
K8 0.00075 0.00031 0.00152
K9 -0.00289 -0.00011 0.01004
K10 0.00713 -0.01224 -0.00114
K11 -0.00024 -0.00175 0.00005
K12 0.00031 0.00036 0.00017
Zn1 -0.00214 -0.00280 0.00333
Zn2 0.00057 0.00481 -0.00578
Zn3 -0.00032 0.00066 -0.00023
Sn1 -0.00175 -0.00011 0.03355
Sn2 0.00527 -0.01153 -0.00216
Sn3 -0.00053 0.00270 0.00379
Sn4 0.00080 -0.00763 -0.00033
Sn5 0.00292 0.00131 -0.00508

Mg3 moved by 0.00255 0.00397 0.01424
F1 0.00138 -0.00184 0.00318
F2 -0.00058 -0.00072 -0.00302
F3 0.00014 0.00145 -0.00109
F4 0.03597 -0.02060 0.05043
F5 -0.00339 0.00274 0.00386
F6 -0.00044 -0.00252 0.00010
F7 -0.00036 0.00073 -0.00240
F8 0.00005 0.00013 -0.00571
F9 0.01039 0.01069 0.02189
F10 0.00187 0.00274 -0.00120
F11 -0.00064 0.00291 -0.00257
F12 0.00084 0.00552 -0.00122
F13 0.03172 -0.01125 0.03949
F14 0.00026 0.00006 -0.00316
F15 -0.00023 -0.00121 0.00071
F16 0.00019 -0.00111 0.00247
F17 -0.00051 -0.00010 0.00140
F18 -0.00386 0.00369 0.00499
F19 0.00125 -0.00064 -0.00742
F20 0.00070 0.00108 -0.00186
F21 0.01341 0.01723 0.01611
F22 0.00089 -0.00029 -0.00259
F23 -0.00127 -0.00232 -0.00309
F24 0.00000 -0.00421 -0.00195
F25 0.00052 -0.00251 0.00176
F26 -0.00061 0.00070 -0.00720
F27 0.00010 0.00002 -0.00575
F28 0.00010 0.00172 0.00278
F29 -0.01636 0.01245 0.03884
F30 -0.00539 0.01151 0.02310
F31 0.00161 -0.00183 -0.00392
F32 0.00206 -0.00261 -0.00507
F33 0.00011 -0.00133 0.00136
F34 -0.00042 -0.00400 -0.00227
F35 0.00052 0.00155 -0.00292
F36 -0.00326 -0.00203 -0.00166
Mg1 -0.00053 0.00127 0.00041
Mg2 0.00742 -0.00809 0.00755
Mg3 -0.05104 -0.01934 -0.21758
Mg4 0.00373 0.00510 -0.00503
K1 0.00045 0.00081 -0.00074
K2 -0.00048 0.00189 -0.00299
K3 0.00223 -0.00027 0.00322
K4 0.00418 0.00840 0.01145
K5 0.00456 -0.00278 -0.01004
K6 0.00431 0.00585 0.00991
K7 -0.00122 -0.00116 0.00415
K8 0.00119 -0.00117 0.00168
K9 -0.00510 -0.00741 0.00449
K10 -0.00206 0.00294 -0.00667
K11 0.00011 0.00136 0.00116
K12 0.00030 0.00013 0.00419
Zn1 -0.00242 -0.00224 0.00507
Zn2 -0.00677 0.00753 0.01059
Zn3 -0.00024 0.00011 0.00853
Sn1 -0.01552 -0.02392 0.01355
Sn2 0.00048 0.00008 -0.01094
Sn3 -0.00108 0.00199 0.01165
Sn4 -0.00046 0.00054 -0.00287
Sn5 -0.00881 0.01259 0.01317

Mg3 moved by -0.00255 -0.00397 -0.01424
F1 -0.00106 0.00127 -0.00138
F2 0.00059 0.00030 0.00280
F3 0.00138 -0.00127 0.00307
F4 -0.03341 0.01786 -0.04782
F5 0.00402 -0.00206 -0.00378
F6 -0.00009 0.00303 -0.00066
F7 -0.00139 0.00133 0.00116
F8 -0.00068 -0.00093 0.00530
F9 -0.01114 -0.01421 -0.01862
F10 0.00030 -0.00062 -0.00008
F11 -0.00099 0.00182 0.00049
F12 0.00047 -0.00275 0.00033
F13 -0.03162 0.01114 -0.03930
F14 0.00147 0.00080 0.00328
F15 0.00038 0.00318 0.00053
F16 -0.00103 0.00111 -0.00349
F17 0.00018 0.00125 -0.00102
F18 0.00268 -0.00746 -0.00230
F19 -0.00131 -0.00055 0.00528
F20 -0.00054 0.00022 0.00075
F21 -0.01316 -0.01767 -0.01442
F22 -0.00027 -0.00229 0.00225
F23 -0.00062 -0.00034 0.00344
F24 0.00109 0.00109 0.00179
F25 -0.00101 0.00272 -0.00145
F26 0.00185 -0.00285 0.00503
F27 -0.00037 0.00005 0.00444
F28 0.00019 -0.00168 -0.00319
F29 0.01469 -0.01306 -0.03628
F30 0.00773 -0.01539 -0.02179
F31 -0.00029 0.00121 0.00376
F32 -0.00265 0.00128 0.00605
F33 0.00159 0.00255 -0.00142
F34 0.00003 0.00389 0.00188
F35 0.00005 0.00080 0.00092
F36 0.00125 0.00020 0.00222
Mg1 0.00011 -0.00312 -0.00224
Mg2 -0.00746 0.00757 -0.00761
Mg3 0.05054 0.02232 0.21240
Mg4 -0.00406 -0.00604 0.00674
K1 0.00014 0.00052 -0.00036
K2 -0.00092 -0.00059 0.00221
K3 0.00210 0.00143 -0.00112
K4 -0.00467 -0.00973 -0.00982
K5 -0.00505 0.00204 0.00871
K6 -0.00420 -0.00559 -0.01040
K7 -0.00114 -0.00185 -0.00270
K8 0.00014 0.00284 -0.00128
K9 0.00415 0.00695 -0.00384
K10 0.00265 -0.00340 0.00591
K11 -0.00010 -0.00014 -0.00028
K12 0.00023 -0.00065 -0.00271
Zn1 -0.00147 -0.00028 -0.00157
Zn2 0.00598 -0.00313 -0.01046
Zn3 0.00016 -0.00147 -0.00701
Sn1 0.01363 0.03084 -0.01676
Sn2 0.00105 0.00041 0.00597
Sn3 0.00001 -0.00095 -0.00698
Sn4 0.00119 -0.00063 -0.00128
Sn5 0.00868 -0.01129 -0.01313

Mg4 moved by 0.01500 0.00000 -0.00001
F1 -0.00404 0.00052 -0.00025
F2 0.00061 -0.00047 0.00254
F3 0.00116 -0.00013 0.00387
F4 -0.00523 0.00021 -0.00094
F5 0.02115 -0.00452 -0.00858
F6 0.01961 -0.00363 -0.00725
F7 -0.00156 0.00112 -0.00027
F8 -0.00102 -0.00033 0.00020
F9 -0.00077 -0.00191 0.00168
F10 0.00144 0.00354 0.00091
F11 -0.00067 0.00234 -0.00075
F12 -0.00425 -0.00014 -0.00012
F13 0.00039 -0.00359 0.00261
F14 0.00080 0.00064 -0.00032
F15 0.00138 0.00341 -0.00011
F16 0.01249 0.00017 0.00161
F17 -0.00458 0.00249 0.00119
F18 -0.00030 -0.00274 0.00091
F19 -0.00003 -0.00092 -0.00128
F20 0.00107 0.00041 -0.00290
F21 0.03104 0.02602 0.00090
F22 0.00104 0.00152 -0.00170
F23 -0.00065 -0.00106 0.00041
F24 0.00054 -0.00170 0.00025
F25 0.02203 -0.00706 0.01240
F26 -0.00026 -0.00066 -0.00158
F27 0.00012 -0.00023 -0.00099
F28 -0.00233 -0.00030 -0.00129
F29 0.00095 -0.00386 -0.00158
F30 -0.00464 -0.00082 0.00315
F31 0.00163 -0.00074 -0.00265
F32 -0.00055 -0.00016 0.00082
F33 0.03035 0.02279 0.00035
F34 -0.00540 -0.00205 -0.00007
F35 0.00053 0.00082 -0.00149
F36 -0.00065 0.00169 0.00146
Mg1 0.00714 -0.00475 -0.00813
Mg2 0.00778 -0.00401 -0.00684
Mg3 0.00704 0.01022 -0.00204
Mg4 -0.16895 -0.03367 -0.00370
K1 -0.00094 0.00400 -0.00542
K2 -0.00300 -0.00475 -0.00035
K3 0.00250 0.00069 0.00088
K4 -0.00008 -0.00096 0.00072
K5 -0.00211 -0.00593 -0.00041
K6 -0.00224 0.00309 -0.00487
K7 -0.00126 -0.00173 0.00109
K8 0.00084 0.00047 0.00042
K9 -0.00315 0.00257 0.00515
K10 0.02757 0.00004 0.00003
K11 -0.00247 0.00333 0.00510
K12 0.00066 -0.00031 0.00052
Zn1 -0.00317 -0.00048 0.00154
Zn2 0.00752 -0.00206 0.00752
Zn3 -0.00127 -0.00014 0.00079
Sn1 -0.00035 0.00399 -0.00173
Sn2 0.00957 0.00762 -0.00124
Sn3 -0.00038 -0.00023 0.00310
Sn4 0.00857 -0.00800 0.00709
Sn5 -0.00122 0.00035 -0.00007

Mg4 moved by -0.01500 0.00000 0.00001
F1 0.00436 -0.00106 0.00207
F2 -0.00058 0.00004 -0.00275
F3 0.00035 0.00030 -0.00189
F4 0.00536 -0.00100 0.00136
F5 -0.02153 0.00599 0.01001
F6 -0.01910 0.00343 0.00540
F7 -0.00019 0.00094 -0.00095
F8 0.00040 -0.00049 -0.00060
F9 0.00002 -0.00164 0.00177
F10 0.00073 -0.00142 -0.00218
F11 -0.00097 0.00240 -0.00133
F12 0.00558 0.00293 -0.00082
F13 0.00152 0.00163 -0.00001
F14 0.00093 0.00023 0.00044
F15 -0.00120 -0.00143 0.00134
F16 -0.01267 -0.00068 -0.00165
F17 0.00425 -0.00129 -0.00085
F18 -0.00090 -0.00103 0.00179
F19 -0.00002 -0.00025 -0.00084
F20 -0.00091 0.00088 0.00179
F21 -0.02938 -0.02398 0.00062
F22 -0.00044 -0.00408 0.00137
F23 -0.00123 -0.00158 -0.00005
F24 0.00053 -0.00141 -0.00041
F25 -0.02346 0.00807 -0.01355
F26 0.00152 -0.00149 -0.00059
F27 -0.00041 0.00031 -0.00034
F28 0.00260 0.00033 0.00088
F29 -0.00021 0.00181 0.00170
F30 0.00534 -0.00205 0.00010
F31 -0.00032 0.00011 0.00248
F32 -0.00004 -0.00117 0.00015
F33 -0.02978 -0.02376 -0.00051
F34 0.00501 0.00194 -0.00028
F35 0.00003 0.00152 -0.00051
F36 -0.00135 -0.00352 -0.00092
Mg1 -0.00758 0.00289 0.00625
Mg2 -0.00783 0.00356 0.00686
Mg3 -0.00793 -0.00702 -0.00275
Mg4 0.16889 0.03238 0.00587
K1 0.00157 -0.00268 0.00434
K2 0.00156 0.00608 -0.00043
K3 0.00182 0.00047 0.00123
K4 -0.00051 -0.00053 0.00073
K5 0.00168 0.00519 -0.00094
K6 0.00239 -0.00275 0.00455
K7 -0.00110 -0.00128 0.00036
K8 0.00049 0.00119 -0.00004
K9 0.00221 -0.00298 -0.00451
K10 -0.02701 -0.00055 -0.00085
K11 0.00253 -0.00210 -0.00422
K12 -0.00014 -0.00020 0.00096
Zn1 -0.00072 -0.00203 0.00195
Zn2 -0.00828 0.00646 -0.00742
Zn3 0.00120 -0.00120 0.00072
Sn1 -0.00164 0.00269 -0.00151
Sn2 -0.00798 -0.00712 -0.00372
Sn3 -0.00070 0.00125 0.00158
Sn4 -0.00789 0.00789 -0.01118
Sn5 0.00112 0.00094 0.00016

Mg4 moved by 0.00445 0.01433 0.00000
F1 -0.00161 -0.00119 -0.00092
F2 -0.00003 0.00118 -0.00137
F3 0.00071 0.00129 -0.00080
F4 -0.00292 -0.00153 -0.00277
F5 0.00216 0.01771 0.00249
F6 0.00202 0.01727 0.00156
F7 -0.00085 0.00121 -0.00185
F8 -0.00038 -0.00046 -0.00168
F9 -0.00051 -0.00608 0.00204
F10 0.00138 -0.00034 -0.00270
F11 -0.00080 0.00236 -0.00050
F12 0.00188 0.00514 -0.00099
F13 -0.00152 -0.00746 0.00450
F14 0.00078 0.00006 0.00076
F15 0.00216 -0.00027 0.00371
F16 0.00185 0.01272 -0.00164
F17 -0.00103 0.00022 0.00279
F18 0.00111 -0.00570 -0.00069
F19 -0.00039 -0.00117 0.00017
F20 -0.00035 0.00218 0.00069
F21 0.03482 0.05629 0.00141
F22 0.00096 -0.00301 0.00195
F23 -0.00135 -0.00208 0.00077
F24 -0.00030 -0.00324 0.00036
F25 -0.00002 0.01670 -0.00389
F26 0.00111 -0.00224 0.00064
F27 0.00038 -0.00130 -0.00074
F28 -0.00370 -0.00508 -0.00222
F29 0.00190 -0.00857 -0.00404
F30 -0.00246 -0.00361 0.00535
F31 0.00046 0.00095 0.00123
F32 -0.00029 -0.00101 0.00109
F33 0.03084 0.04959 0.00169
F34 0.00127 0.00355 -0.00014
F35 0.00056 0.00211 -0.00227
F36 -0.00182 -0.00440 -0.00114
Mg1 -0.00163 -0.00298 0.00344
Mg2 -0.00145 -0.00146 0.00520
Mg3 0.01020 0.01837 -0.00214
Mg4 -0.08179 -0.19798 -0.00110
K1 0.00251 0.00069 -0.00819
K2 -0.00633 0.01230 0.00100
K3 0.00215 0.00011 0.00159
K4 -0.00017 0.00160 0.00089
K5 -0.00603 0.01119 -0.00160
K6 0.00216 0.00037 -0.00912
K7 -0.00120 -0.00076 -0.00030
K8 0.00062 0.00272 0.00056
K9 0.00140 -0.00034 0.01012
K10 0.00844 -0.01029 -0.00050
K11 0.00178 -0.00021 0.00877
K12 0.00024 -0.00057 0.00111
Zn1 -0.00181 -0.00238 0.00277
Zn2 -0.00273 0.00147 -0.00541
Zn3 0.00013 -0.00150 0.00170
Sn1 -0.00048 0.01079 -0.00364
Sn2 0.01222 0.01806 0.00051
Sn3 -0.00052 0.00226 0.00003
Sn4 -0.00286 -0.00053 -0.00927
Sn5 -0.00083 0.00734 0.00097

Mg4 moved by -0.00445 -0.01433 0.00000
F1 0.00196 0.00060 0.00274
F2 0.00005 -0.00161 0.00114
F3 0.00081 -0.00111 0.00279
F4 0.00303 0.00079 0.00320
F5 -0.00148 -0.01711 -0.00249
F6 -0.00263 -0.01668 -0.00202
F7 -0.00089 0.00084 0.00062
F8 -0.00025 -0.00035 0.00127
F9 -0.00023 0.00254 0.00141
F10 0.00078 0.00244 0.00144
F11 -0.00084 0.00237 -0.00158
F12 -0.00057 -0.00237 0.00010
F13 0.00340 0.00546 -0.00188
F14 0.00095 0.00081 -0.00063
F15 -0.00203 0.00224 -0.00252
F16 -0.00270 -0.01268 0.00058
F17 0.00073 0.00090 -0.00244
F18 -0.00231 0.00193 0.00339
F19 0.00035 0.00000 -0.00227
F20 0.00051 -0.00090 -0.00179
F21 -0.02985 -0.05057 0.00016
F22 -0.00034 0.00046 -0.00226
F23 -0.00053 -0.00056 -0.00041
F24 0.00137 0.00013 -0.00053
F25 -0.00044 -0.01664 0.00432
F26 0.00015 0.00011 -0.00281
F27 -0.00067 0.00139 -0.00059
F28 0.00396 0.00509 0.00182
F29 -0.00117 0.00648 0.00413
F30 0.00314 0.00079 -0.00211
F31 0.00086 -0.00157 -0.00142
F32 -0.00029 -0.00031 -0.00013
F33 -0.03381 -0.05450 -0.00204
F34 -0.00165 -0.00366 -0.00025
F35 0.00000 0.00023 0.00027
F36 -0.00016 0.00258 0.00168
Mg1 0.00118 0.00119 -0.00524
Mg2 0.00142 0.00094 -0.00525
Mg3 -0.01095 -0.01514 -0.00264
Mg4 0.08164 0.19747 0.00293
K1 -0.00192 0.00066 0.00717
K2 0.00504 -0.01113 -0.00181
K3 0.00217 0.00106 0.00050
K4 -0.00042 -0.00310 0.00057
K5 0.00546 -0.01183 0.00024
K6 -0.00196 -0.00006 0.00873
K7 -0.00116 -0.00226 0.00174
K8 0.00071 -0.00104 -0.00019
K9 -0.00230 -0.00010 -0.00940
K10 -0.00783 0.00978 -0.00030
K11 -0.00176 0.00147 -0.00796
K12 0.00028 0.00005 0.00037
Zn1 -0.00209 -0.00012 0.00072
Zn2 0.00198 0.00287 0.00556
Zn3 -0.00020 0.00015 -0.00017
Sn1 -0.00149 -0.00412 0.00036
Sn2 -0.01072 -0.01754 -0.00546
Sn3 -0.00056 -0.00124 0.00464
Sn4 0.00355 0.00054 0.00510
Sn5 0.00073 -0.00604 -0.00085

Mg4 moved by 0.00255 0.00397 0.01424
F1 0.00220 -0.00416 0.00353
F2 -0.00023 -0.00025 -0.00589
F3 0.00072 -0.00009 -0.00452
F4 0.00111 -0.00314 0.00198
F5 -0.00729 0.01141 0.02683
F6 -0.00345 0.00770 0.02074
F7 -0.00012 -0.00070 -0.00422
F8 0.00010 -0.00196 -0.00368
F9 -0.00047 -0.00306 0.00381
F10 0.00168 -0.00295 -0.00321
F11 -0.00048 0.00272 -0.00328
F12 0.00137 0.00360 -0.00280
F13 0.00036 -0.00204 0.00350
F14 0.00059 0.00061 -0.00176
F15 0.00109 0.00538 0.00143
F16 0.00387 0.00375 0.01499
F17 -0.00424 0.00357 0.00519
F18 -0.00096 -0.00373 0.00277
F19 0.00025 -0.00070 -0.00364
F20 -0.00001 0.00141 -0.00526
F21 0.01228 0.01796 0.01540
F22 0.00041 0.00301 -0.00158
F23 -0.00011 0.00019 -0.00188
F24 0.00044 -0.00070 -0.00042
F25 0.01313 -0.00390 0.02924
F26 -0.00078 0.00132 -0.00443
F27 -0.00049 -0.00084 -0.00297
F28 -0.00061 -0.00147 0.00034
F29 0.00038 -0.00420 0.00030
F30 -0.00333 0.00115 0.00568
F31 0.00141 -0.00022 -0.00551
F32 -0.00009 -0.00040 -0.00067
F33 0.01251 0.01795 0.01553
F34 -0.00043 0.00046 -0.00285
F35 -0.00048 -0.00039 -0.00458
F36 -0.00121 -0.00564 -0.00152
Mg1 -0.00654 0.00520 0.00825
Mg2 -0.00658 0.00573 0.00833
Mg3 0.00339 0.00708 -0.00827
Mg4 -0.04193 -0.05895 -0.14745
K1 -0.00319 -0.00594 0.00309
K2 -0.00263 0.00559 -0.00607
K3 0.00216 0.00128 0.00447
K4 -0.00039 -0.00004 0.00098
K5 -0.00183 0.00148 -0.00691
K6 -0.00390 -0.00697 0.00462
K7 -0.00119 -0.00254 0.00305
K8 0.00034 0.00131 0.00118
K9 0.00465 0.00809 0.01205
K10 0.00449 -0.00318 -0.01101
K11 0.00482 0.00811 0.01153
K12 0.00028 0.00021 0.00421
Zn1 -0.00243 0.00012 0.00885
Zn2 0.00738 -0.00628 0.00881
Zn3 -0.00021 0.00013 0.00844
Sn1 -0.00016 0.00433 -0.00210
Sn2 0.00528 0.00661 -0.00834
Sn3 -0.00057 -0.00188 0.00797
Sn4 0.00937 -0.01445 0.00707
Sn5 0.00025 0.00332 0.00097

Mg4 moved by -0.00255 -0.00397 -0.01424
F1 -0.00187 0.00359 -0.00175
F2 0.00023 -0.00018 0.00569
F3 0.00081 0.00026 0.00649
F4 -0.00097 0.00237 -0.00152
F5 0.00632 -0.00970 -0.02509
F6 0.00430 -0.00805 -0.02277
F7 -0.00161 0.00276 0.00299
F8 -0.00073 0.00113 0.00328
F9 -0.00028 -0.00048 -0.00036
F10 0.00047 0.00509 0.00193
F11 -0.00116 0.00202 0.00119
F12 -0.00006 -0.00081 0.00191
F13 0.00155 0.00009 -0.00091
F14 0.00114 0.00026 0.00187
F15 -0.00093 -0.00339 -0.00019
F16 -0.00347 -0.00467 -0.01442
F17 0.00390 -0.00242 -0.00480
F18 -0.00023 -0.00002 -0.00009
F19 -0.00030 -0.00047 0.00152
F20 0.00015 -0.00009 0.00415
F21 -0.01155 -0.01779 -0.01414
F22 0.00020 -0.00558 0.00124
F23 -0.00177 -0.00284 0.00224
F24 0.00063 -0.00240 0.00026
F25 -0.01537 0.00543 -0.03086
F26 0.00204 -0.00347 0.00225
F27 0.00021 0.00090 0.00165
F28 0.00088 0.00149 -0.00076
F29 0.00035 0.00214 -0.00015
F30 0.00405 -0.00397 -0.00248
F31 -0.00008 -0.00043 0.00534
F32 -0.00049 -0.00093 0.00164
F33 -0.01109 -0.01712 -0.01535
F34 0.00005 -0.00058 0.00245
F35 0.00104 0.00273 0.00259
F36 -0.00077 0.00379 0.00207
Mg1 0.00615 -0.00705 -0.01007
Mg2 0.00648 -0.00619 -0.00838
Mg3 -0.00427 -0.00398 0.00345
Mg4 0.04232 0.05753 0.14924
K1 0.00375 0.00720 -0.00418
K2 0.00123 -0.00425 0.00532
K3 0.00217 -0.00012 -0.00236
K4 -0.00020 -0.00145 0.00046
K5 0.00137 -0.00227 0.00555
K6 0.00413 0.00739 -0.00496
K7 -0.00116 -0.00048 -0.00160
K8 0.00099 0.00035 -0.00078
K9 -0.00545 -0.00834 -0.01121
K10 -0.00389 0.00268 0.01022
K11 -0.00490 -0.00702 -0.01083
K12 0.00024 -0.00072 -0.00273
Zn1 -0.00147 -0.00265 -0.00534
Zn2 -0.00819 0.01071 -0.00866
Zn3 0.00015 -0.00145 -0.00693
Sn1 -0.00183 0.00233 -0.00111
Sn2 -0.00371 -0.00603 0.00341
Sn3 -0.00050 0.00291 -0.00328
Sn4 -0.00861 0.01430 -0.01121
Sn5 -0.00035 -0.00201 -0.00090

K1 moved by 0.01500 0.00000 -0.00001
F1 0.00007 -0.00017 0.00054
F2 -0.00007 -0.00013 -0.00001
F3 0.00334 0.00047 0.00174
F4 -0.00015 0.00027 -0.00014
F5 0.00337 0.00022 -0.00057
F6 -0.00058 0.00023 0.00035
F7 -0.00070 0.00109 -0.00060
F8 -0.00070 0.00024 0.00019
F9 -0.00021 -0.00159 0.00186
F10 0.00101 0.00111 -0.00035
F11 0.00191 0.00292 -0.00070
F12 0.00079 -0.00282 0.00005
F13 0.00098 -0.00111 0.00126
F14 -0.00023 -0.00009 -0.00004
F15 0.00473 -0.00905 -0.00510
F16 -0.00271 0.00083 -0.00187
F17 -0.00289 -0.00076 0.00028
F18 -0.00028 -0.00201 0.00067
F19 0.00015 -0.00074 -0.00145
F20 0.00116 0.00361 0.00145
F21 0.00006 -0.00066 0.00106
F22 0.00027 -0.00137 -0.00010
F23 -0.00063 -0.00097 0.00017
F24 0.00187 0.00004 -0.00117
F25 0.00000 0.00000 0.00025
F26 0.00030 -0.00075 -0.00155
F27 -0.00010 -0.00031 -0.00054
F28 -0.00035 -0.00012 -0.00027
F29 0.00047 -0.00128 0.00005
F30 0.00032 -0.00133 0.00149
F31 0.00068 -0.00040 -0.00008
F32 -0.00119 -0.00022 0.00106
F33 0.00352 0.00094 0.00045
F34 -0.00020 0.00002 -0.00030
F35 -0.00002 0.00043 -0.00130
F36 -0.00098 -0.00110 0.00031
Mg1 0.00008 -0.00105 -0.00102
Mg2 -0.00125 -0.00536 0.00020
Mg3 -0.00016 0.00162 -0.00229
Mg4 -0.00146 0.00223 -0.00335
K1 -0.04982 0.00599 0.00178
K2 0.00026 -0.00020 -0.00222
K3 0.00356 -0.00015 -0.00050
K4 -0.00051 -0.00194 0.00086
K5 -0.00030 -0.00032 -0.00064
K6 0.00009 0.00021 -0.00021
K7 -0.00140 -0.00084 -0.00014
K8 0.00066 0.00086 0.00012
K9 0.00079 0.00206 0.00042
K10 0.00142 -0.00120 0.00145
K11 -0.00010 0.00058 0.00042
K12 0.00020 -0.00035 0.00066
Zn1 -0.00501 0.00100 0.00530
Zn2 -0.00038 0.00219 0.00016
Zn3 0.00020 -0.00060 0.00057
Sn1 -0.00108 0.00350 -0.00150
Sn2 -0.00012 0.00238 0.00094
Sn3 0.00088 -0.00038 0.00359
Sn4 0.03929 0.00165 -0.00154
Sn5 0.00117 0.00270 0.00010

K1 moved by -0.01500 0.00000 0.00001
F1 0.00025 -0.00040 0.00128
F2 0.00008 -0.00030 -0.00020
F3 -0.00183 -0.00027 0.00024
F4 0.00028 -0.00104 0.00058
F5 -0.00273 0.00049 0.00063
F6 0.00004 0.00028 -0.00088
F7 -0.00106 0.00098 -0.00062
F8 0.00007 -0.00107 -0.00059
F9 -0.00054 -0.00196 0.00159
F10 0.00116 0.00100 -0.00091
F11 -0.00354 0.00183 -0.00138
F12 0.00017 0.00585 -0.00096
F13 0.00092 -0.00086 0.00135
F14 0.00197 0.00096 0.00014
F15 -0.00394 0.01048 0.00610
F16 0.00213 -0.00075 0.00072
F17 0.00251 0.00194 0.00012
F18 -0.00092 -0.00176 0.00202
F19 -0.00019 -0.00044 -0.00067
F20 -0.00063 -0.00217 -0.00235
F21 0.00049 0.00056 0.00043
F22 0.00033 -0.00121 -0.00023
F23 -0.00124 -0.00166 0.00019
F24 -0.00081 -0.00318 0.00100
F25 -0.00049 0.00021 0.00008
F26 0.00095 -0.00138 -0.00063
F27 -0.00020 0.00038 -0.00079
F28 0.00062 0.00014 -0.00014
F29 0.00026 -0.00077 0.00006
F30 0.00039 -0.00151 0.00173
F31 0.00063 -0.00021 -0.00008
F32 0.00060 -0.00110 -0.00010
F33 -0.00182 0.00028 -0.00052
F34 -0.00018 -0.00012 -0.00009
F35 0.00059 0.00190 -0.00070
F36 -0.00101 -0.00072 0.00023
Mg1 -0.00049 -0.00079 -0.00083
Mg2 0.00125 0.00487 -0.00022
Mg3 -0.00069 0.00153 -0.00250
Mg4 0.00104 -0.00321 0.00503
K1 0.04963 -0.00451 -0.00272
K2 -0.00167 0.00150 0.00142
K3 0.00078 0.00133 0.00262
K4 -0.00009 0.00045 0.00060
K5 -0.00018 -0.00042 -0.00071
K6 0.00010 0.00014 -0.00013
K7 -0.00094 -0.00217 0.00158
K8 0.00067 0.00081 0.00026
K9 -0.00171 -0.00243 0.00024
K10 -0.00080 0.00070 -0.00227
K11 0.00012 0.00064 0.00045
K12 0.00032 -0.00017 0.00082
Zn1 0.00105 -0.00353 -0.00183
Zn2 -0.00042 0.00221 -0.00005
Zn3 -0.00027 -0.00074 0.00095
Sn1 -0.00090 0.00318 -0.00174
Sn2 0.00171 -0.00186 -0.00592
Sn3 -0.00196 0.00139 0.00113
Sn4 -0.03864 -0.00186 -0.00257
Sn5 -0.00123 -0.00141 0.00001

K1 moved by 0.00445 0.01433 0.00000
F1 -0.00072 0.00131 -0.00055
F2 0.00005 -0.00057 -0.00032
F3 0.00073 -0.00075 -0.00249
F4 0.00092 -0.00223 0.00082
F5 0.00078 0.00028 0.00206
F6 -0.00051 0.00087 0.00039
F7 -0.00051 0.00103 -0.00207
F8 0.00049 -0.00220 -0.00093
F9 -0.00024 -0.00275 0.00138
F10 0.00115 0.00153 -0.00122
F11 0.00048 0.00642 -0.00154
F12 0.00327 0.00685 -0.00111
F13 0.00088 -0.00177 0.00139
F14 0.00136 0.00164 0.00068
F15 -0.00138 0.00735 0.00225
F16 -0.00307 0.00482 -0.00207
F17 -0.00167 0.00204 0.00048
F18 0.00023 -0.00213 -0.00080
F19 -0.00028 -0.00032 -0.00024
F20 -0.00104 0.00604 0.00129
F21 -0.00058 -0.00130 0.00182
F22 0.00025 -0.00179 0.00041
F23 -0.00092 -0.00254 0.00060
F24 -0.00119 0.00592 -0.00400
F25 0.00002 -0.00018 0.00171
F26 0.00099 -0.00187 -0.00016
F27 0.00020 -0.00272 0.00045
F28 -0.00137 -0.00091 -0.00098
F29 0.00101 -0.00323 -0.00061
F30 0.00037 -0.00218 0.00222
F31 0.00060 -0.00096 0.00017
F32 -0.00096 -0.00116 0.00113
F33 0.00211 0.00489 0.00116
F34 -0.00022 -0.00022 -0.00007
F35 -0.00066 -0.00009 -0.00183
F36 -0.00211 -0.00592 0.00064
Mg1 -0.00008 -0.00143 -0.00016
Mg2 -0.00604 0.01066 0.00009
Mg3 -0.00055 0.00408 -0.00288
Mg4 0.00264 -0.00069 -0.00734
K1 -0.00942 -0.03843 -0.00159
K2 -0.00107 -0.00034 0.00072
K3 0.00153 -0.00033 0.00253
K4 -0.00151 0.00265 0.00076
K5 -0.00020 0.00146 -0.00122
K6 0.00016 0.00068 -0.00071
K7 -0.00064 -0.00050 -0.00240
K8 0.00069 0.00044 0.00064
K9 0.00230 0.00401 0.00051
K10 -0.00066 -0.00106 -0.00216
K11 -0.00003 0.00026 0.00077
K12 0.00029 0.00139 0.00110
Zn1 -0.00005 -0.00145 0.01109
Zn2 -0.00067 0.00326 -0.00104
Zn3 -0.00020 0.00194 0.00076
Sn1 -0.00134 0.00410 -0.00153
Sn2 0.00277 0.00007 0.00381
Sn3 -0.00103 0.00005 0.00036
Sn4 0.00878 -0.01443 -0.00299
Sn5 0.00586 0.01042 0.00112

K1 moved by -0.00445 -0.01433 0.00000
F1 0.00105 -0.00189 0.00237
F2 -0.00003 0.00014 0.00011
F3 0.00078 0.00114 0.00452
F4 -0.00078 0.00147 -0.00038
F5 -0.00013 0.00074 -0.00214
F6 -0.00003 -0.00035 -0.00094
F7 -0.00124 0.00103 0.00084
F8 -0.00111 0.00139 0.00052
F9 -0.00051 -0.00080 0.00208
F10 0.00102 0.00059 -0.00005
F11 -0.00211 -0.00167 -0.00053
F12 -0.00200 -0.00403 0.00021
F13 0.00102 -0.00021 0.00123
F14 0.00037 -0.00078 -0.00056
F15 0.00166 -0.00543 -0.00105
F16 0.00233 -0.00473 0.00097
F17 0.00133 -0.00092 -0.00013
F18 -0.00143 -0.00164 0.00351
F19 0.00024 -0.00085 -0.00187
F20 0.00138 -0.00467 -0.00228
F21 0.00111 0.00121 -0.00032
F22 0.00036 -0.00078 -0.00074
F23 -0.00097 -0.00011 -0.00024
F24 0.00204 -0.01016 0.00411
F25 -0.00052 0.00040 -0.00137
F26 0.00028 -0.00028 -0.00201
F27 -0.00050 0.00280 -0.00179
F28 0.00166 0.00093 0.00058
F29 -0.00027 0.00118 0.00073
F30 0.00034 -0.00065 0.00101
F31 0.00071 0.00034 -0.00034
F32 0.00039 -0.00018 -0.00018
F33 -0.00042 -0.00367 -0.00124
F34 -0.00015 0.00012 -0.00032
F35 0.00121 0.00244 -0.00017
F36 0.00012 0.00408 -0.00010
Mg1 -0.00034 -0.00041 -0.00168
Mg2 0.00586 -0.01105 -0.00011
Mg3 -0.00030 -0.00093 -0.00192
Mg4 -0.00298 -0.00035 0.00896
K1 0.01004 0.04027 0.00031
K2 -0.00034 0.00167 -0.00149
K3 0.00281 0.00147 -0.00044
K4 0.00094 -0.00417 0.00069
K5 -0.00028 -0.00220 -0.00013
K6 0.00004 -0.00033 0.00037
K7 -0.00172 -0.00251 0.00388
K8 0.00064 0.00123 -0.00027
K9 -0.00315 -0.00437 0.00016
K10 0.00127 0.00052 0.00138
K11 0.00005 0.00095 0.00011
K12 0.00023 -0.00191 0.00039
Zn1 -0.00384 -0.00113 -0.00753
Zn2 -0.00013 0.00113 0.00115
Zn3 0.00013 -0.00329 0.00077
Sn1 -0.00064 0.00258 -0.00172
Sn2 -0.00126 0.00050 -0.00883
Sn3 -0.00006 0.00100 0.00432
Sn4 -0.00813 0.01436 -0.00114
Sn5 -0.00603 -0.00922 -0.00102

K1 moved by 0.00255 0.00397 0.01424
F1 -0.00098 0.00029 -0.00134
F2 -0.00004 -0.00047 -0.00123
F3 0.00134 -0.00233 0.00264
F4 -0.00003 -0.00028 0.00106
F5 0.00027 0.00231 0.00353
F6 0.00040 0.00061 -0.00176
F7 0.00001 -0.00068 -0.00366
F8 0.00010 -0.00122 0.00038
F9 -0.00020 -0.00253 0.00088
F10 0.00138 0.00081 -0.00239
F11 -0.00153 0.00237 0.00091
F12 0.00148 0.00224 0.00279
F13 0.00130 -0.00128 0.00045
F14 0.00145 0.00080 -0.00094
F15 -0.00037 0.00452 0.00465
F16 0.00152 0.00040 0.00350
F17 -0.00325 -0.00022 0.00326
F18 0.00051 -0.00292 -0.00171
F19 -0.00094 -0.00055 -0.00269
F20 -0.00133 0.00421 0.00486
F21 0.00053 0.00063 0.00082
F22 0.00044 -0.00099 -0.00109
F23 -0.00056 -0.00063 0.00010
F24 0.00080 0.00015 0.00208
F25 -0.00052 0.00134 -0.00133
F26 0.00007 -0.00039 -0.00253
F27 0.00034 -0.00086 0.00053
F28 -0.00254 -0.00181 -0.00164
F29 0.00018 -0.00143 0.00076
F30 0.00044 -0.00118 0.00098
F31 0.00089 -0.00043 -0.00101
F32 -0.00182 0.00062 0.00280
F33 0.00030 -0.00074 -0.00118
F34 -0.00021 0.00005 -0.00134
F35 -0.00081 -0.00078 -0.00173
F36 -0.00141 -0.00244 0.00142
Mg1 -0.00046 -0.00052 0.00253
Mg2 -0.00155 0.00195 -0.00571
Mg3 -0.00054 0.00176 -0.00254
Mg4 -0.00412 -0.00647 0.00442
K1 -0.00484 -0.01161 -0.02891
K2 -0.00230 0.00205 0.00154
K3 0.00024 0.00191 0.00278
K4 -0.00053 0.00014 -0.00050
K5 -0.00019 -0.00035 -0.00058
K6 0.00005 -0.00009 0.00078
K7 -0.00192 -0.00402 0.00199
K8 0.00050 0.00077 0.00288
K9 0.00036 0.00107 -0.00181
K10 0.00210 -0.00246 0.00108
K11 0.00007 0.00068 0.00277
K12 0.00025 0.00073 0.00114
Zn1 0.00279 0.00772 0.01179
Zn2 -0.00019 0.00159 0.00207
Zn3 -0.00002 0.00046 0.00100
Sn1 -0.00131 0.00435 0.00182
Sn2 0.00618 0.00794 0.00605
Sn3 0.00118 -0.00241 0.00353
Sn4 0.00618 -0.00474 -0.01563
Sn5 0.00083 0.00236 -0.00325

K1 moved by -0.00255 -0.00397 -0.01424
F1 0.00131 -0.00086 0.00316
F2 0.00006 0.00003 0.00103
F3 0.00019 0.00262 -0.00055
F4 0.00016 -0.00048 -0.00063
F5 0.00037 -0.00159 -0.00350
F6 -0.00095 -0.00010 0.00121
F7 -0.00175 0.00272 0.00241
F8 -0.00072 0.00040 -0.00076
F9 -0.00056 -0.00101 0.00256
F10 0.00079 0.00131 0.00112
F11 -0.00014 0.00242 -0.00238
F12 -0.00015 0.00053 -0.00368
F13 0.00059 -0.00068 0.00216
F14 0.00029 0.00007 0.00106
F15 0.00057 -0.00255 -0.00340
F16 -0.00235 -0.00038 -0.00457
F17 0.00292 0.00136 -0.00295
F18 -0.00172 -0.00084 0.00442
F19 0.00088 -0.00061 0.00059
F20 0.00173 -0.00277 -0.00575
F21 0.00001 -0.00072 0.00066
F22 0.00016 -0.00159 0.00076
F23 -0.00132 -0.00201 0.00026
F24 0.00024 -0.00325 -0.00225
F25 0.00002 -0.00113 0.00166
F26 0.00119 -0.00176 0.00036
F27 -0.00064 0.00093 -0.00185
F28 0.00285 0.00184 0.00124
F29 0.00055 -0.00063 -0.00066
F30 0.00027 -0.00165 0.00223
F31 0.00042 -0.00019 0.00086
F32 0.00122 -0.00194 -0.00183
F33 0.00144 0.00200 0.00071
F34 -0.00017 -0.00016 0.00096
F35 0.00135 0.00310 -0.00025
F36 -0.00058 0.00059 -0.00087
Mg1 0.00004 -0.00131 -0.00437
Mg2 0.00149 -0.00248 0.00565
Mg3 -0.00031 0.00138 -0.00223
Mg4 0.00380 0.00554 -0.00271
K1 0.00507 0.01251 0.02729
K2 0.00092 -0.00075 -0.00232
K3 0.00406 -0.00073 -0.00068
K4 -0.00006 -0.00162 0.00196
K5 -0.00029 -0.00039 -0.00076
K6 0.00015 0.00044 -0.00112
K7 -0.00044 0.00099 -0.00055
K8 0.00083 0.00089 -0.00249
K9 -0.00126 -0.00148 0.00246
K10 -0.00151 0.00197 -0.00187
K11 -0.00005 0.00054 -0.00190
K12 0.00027 -0.00124 0.00034
Zn1 -0.00659 -0.01006 -0.00813
Zn2 -0.00061 0.00281 -0.00196
Zn3 -0.00004 -0.00180 0.00050
Sn1 -0.00067 0.00231 -0.00506
Sn2 -0.00475 -0.00755 -0.01115
Sn3 -0.00224 0.00341 0.00113
Sn4 -0.00547 0.00464 0.01149
Sn5 -0.00089 -0.00103 0.00336

K2 moved by 0.01500 0.00000 -0.00001
F1 -0.00487 -0.00024 0.00067
F2 0.00029 -0.00041 0.00005
F3 0.00076 0.00011 0.00117
F4 0.00009 -0.00068 0.00034
F5 0.00012 0.00109 0.00044
F6 0.00299 0.00068 -0.00129
F7 -0.00132 0.00100 0.00004
F8 -0.00032 -0.00047 -0.00012
F9 0.00153 -0.00078 0.00076
F10 0.00388 0.00113 -0.00085
F11 -0.00087 0.00244 -0.00072
F12 0.00051 0.00124 -0.00060
F13 0.00029 -0.00121 0.00128
F14 0.00105 0.00054 -0.00031
F15 0.00238 0.00158 -0.00063
F16 0.00177 -0.00002 -0.00012
F17 0.00413 0.00485 0.00260
F18 -0.00260 -0.00348 0.00108
F19 -0.00055 -0.00082 -0.00162
F20 0.00065 0.00023 -0.00080
F21 0.00041 -0.00004 0.00073
F22 0.00059 -0.00097 -0.00011
F23 -0.00091 -0.00126 0.00021
F24 -0.00039 -0.00211 -0.00004
F25 -0.00045 0.00095 -0.00027
F26 0.00061 -0.00124 -0.00132
F27 -0.00041 0.00026 -0.00094
F28 0.00959 -0.01495 -0.00576
F29 -0.00041 -0.00086 0.00051
F30 0.00042 -0.00200 0.00160
F31 0.00065 -0.00019 -0.00024
F32 -0.00010 -0.00073 0.00016
F33 0.00437 -0.00563 -0.00061
F34 -0.00056 -0.00074 0.00006
F35 0.00023 0.00110 -0.00118
F36 -0.00076 -0.00065 0.00027
Mg1 -0.00067 0.00292 -0.00623
Mg2 0.00013 -0.00027 -0.00025
Mg3 0.00016 0.00257 -0.00255
Mg4 -0.00242 -0.00574 0.00068
K1 0.00127 -0.00002 -0.00221
K2 -0.06030 0.01239 0.00186
K3 0.00207 0.00062 0.00093
K4 -0.00059 -0.00009 -0.00007
K5 -0.00043 -0.00165 -0.00056
K6 0.00004 0.00026 -0.00013
K7 -0.00116 -0.00158 0.00068
K8 0.00182 -0.00042 -0.00203
K9 -0.00051 -0.00022 0.00025
K10 0.00179 0.00149 -0.00026
K11 0.00142 -0.00091 0.00307
K12 0.00029 -0.00021 0.00071
Zn1 -0.00176 -0.00126 0.00161
Zn2 -0.00022 0.00227 0.00030
Zn3 -0.00011 -0.00066 0.00083
Sn1 -0.00145 0.00862 0.00291
Sn2 0.04036 0.00169 -0.00097
Sn3 -0.00066 0.00050 0.00282
Sn4 -0.00284 0.00165 0.00380
Sn5 0.00098 0.00036 0.00064

K2 moved by -0.01500 0.00000 0.00001
F1 0.00530 -0.00033 0.00113
F2 -0.00027 -0.00001 -0.00027
F3 0.00075 0.00007 0.00080
F4 0.00005 -0.00009 0.00011
F5 0.00052 -0.00039 -0.00038
F6 -0.00353 -0.00017 0.00075
F7 -0.00042 0.00106 -0.00127
F8 -0.00030 -0.00035 -0.00028
F9 -0.00231 -0.00281 0.00268
F10 -0.00171 0.00098 -0.00040
F11 -0.00076 0.00229 -0.00136
F12 0.00082 0.00154 -0.00031
F13 0.00159 -0.00075 0.00133
F14 0.00069 0.00033 0.00043
F15 -0.00216 0.00042 0.00177
F16 -0.00261 0.00005 -0.00089
F17 -0.00389 -0.00347 -0.00192
F18 0.00133 -0.00026 0.00164
F19 0.00049 -0.00035 -0.00050
F20 -0.00048 0.00105 -0.00031
F21 0.00013 -0.00004 0.00076
F22 0.00002 -0.00161 -0.00021
F23 -0.00098 -0.00138 0.00015
F24 0.00145 -0.00099 -0.00013
F25 -0.00005 -0.00074 0.00061
F26 0.00065 -0.00090 -0.00085
F27 0.00010 -0.00017 -0.00040
F28 -0.00845 0.01416 0.00517
F29 0.00114 -0.00119 -0.00040
F30 0.00029 -0.00085 0.00162
F31 0.00067 -0.00043 0.00008
F32 -0.00048 -0.00060 0.00078
F33 -0.00315 0.00726 0.00061
F34 0.00019 0.00063 -0.00044
F35 0.00033 0.00124 -0.00081
F36 -0.00123 -0.00118 0.00028
Mg1 0.00016 -0.00475 0.00437
Mg2 -0.00021 -0.00021 0.00023
Mg3 -0.00099 0.00058 -0.00224
Mg4 0.00214 0.00473 0.00099
K1 -0.00066 0.00135 0.00115
K2 0.05810 -0.01076 -0.00278
K3 0.00225 0.00055 0.00118
K4 0.00001 -0.00140 0.00151
K5 -0.00006 0.00091 -0.00079
K6 0.00015 0.00009 -0.00021
K7 -0.00119 -0.00144 0.00076
K8 -0.00051 0.00208 0.00239
K9 -0.00038 -0.00018 0.00041
K10 -0.00119 -0.00198 -0.00054
K11 -0.00137 0.00214 -0.00223
K12 0.00023 -0.00031 0.00077
Zn1 -0.00213 -0.00126 0.00188
Zn2 -0.00059 0.00213 -0.00019
Zn3 0.00005 -0.00069 0.00069
Sn1 -0.00044 -0.00196 -0.00614
Sn2 -0.03904 -0.00130 -0.00395
Sn3 -0.00042 0.00052 0.00187
Sn4 0.00347 -0.00176 -0.00793
Sn5 -0.00108 0.00091 -0.00052

K2 moved by 0.00445 0.01433 0.00000
F1 -0.00378 0.00399 -0.00017
F2 0.00024 -0.00057 0.00156
F3 0.00080 -0.00016 0.00085
F4 0.00008 -0.00242 0.00081
F5 0.00099 -0.00115 -0.00066
F6 0.00051 0.00524 -0.00083
F7 -0.00115 0.00166 0.00007
F8 -0.00039 -0.00091 0.00015
F9 -0.00039 0.00200 -0.00191
F10 0.00195 0.00512 -0.00020
F11 -0.00070 0.00294 -0.00153
F12 0.00050 0.00139 -0.00124
F13 -0.00059 -0.00227 0.00123
F14 0.00110 0.00059 -0.00170
F15 0.00129 0.00391 0.00006
F16 -0.00173 -0.00021 -0.00601
F17 0.00173 0.00662 0.00234
F18 -0.00227 -0.00020 0.00136
F19 -0.00214 -0.00162 -0.00390
F20 0.00033 0.00066 -0.00156
F21 -0.00015 -0.00317 0.00055
F22 0.00059 -0.00268 -0.00048
F23 -0.00102 -0.00169 0.00058
F24 0.00085 -0.00064 0.00056
F25 0.00094 -0.00196 0.00100
F26 0.00058 -0.00219 -0.00158
F27 0.00019 -0.00073 0.00018
F28 -0.00433 0.00773 0.00143
F29 -0.00050 -0.00177 0.00072
F30 0.00060 -0.00446 0.00138
F31 0.00071 -0.00092 0.00037
F32 -0.00052 -0.00056 0.00127
F33 0.00153 0.00730 -0.00029
F34 -0.00123 -0.00154 0.00079
F35 0.00026 0.00102 -0.00071
F36 -0.00097 -0.00186 0.00058
Mg1 0.00410 -0.00045 -0.01043
Mg2 -0.00027 0.00158 0.00007
Mg3 0.00199 0.00720 -0.00309
Mg4 -0.00608 0.01134 0.00296
K1 -0.00022 -0.00031 0.00072
K2 -0.00720 -0.04298 -0.00203
K3 0.00217 0.00016 0.00116
K4 0.00022 0.00041 -0.00219
K5 -0.00152 0.00277 -0.00082
K6 0.00021 0.00230 -0.00081
K7 -0.00122 -0.00136 0.00088
K8 0.00015 -0.00010 0.00168
K9 -0.00039 0.00115 0.00072
K10 0.00252 0.00289 0.00003
K11 -0.00159 -0.00011 -0.00170
K12 0.00032 0.00024 0.00021
Zn1 -0.00212 -0.00185 0.00203
Zn2 -0.00084 0.00532 -0.00036
Zn3 -0.00030 0.00030 -0.00048
Sn1 0.00523 0.01042 0.01063
Sn2 0.00973 -0.01355 -0.00354
Sn3 -0.00047 0.00085 0.00408
Sn4 0.00178 -0.00353 0.00726
Sn5 -0.00012 0.00082 -0.00177

K2 moved by -0.00445 -0.01433 0.00000
F1 0.00414 -0.00451 0.00196
F2 -0.00022 0.00015 -0.00177
F3 0.00071 0.00033 0.00112
F4 0.00005 0.00166 -0.00038
F5 -0.00035 0.00185 0.00072
F6 -0.00099 -0.00404 -0.00001
F7 -0.00059 0.00040 -0.00130
F8 -0.00023 0.00010 -0.00055
F9 -0.00059 -0.00632 0.00549
F10 0.00021 -0.00300 -0.00103
F11 -0.00093 0.00179 -0.00055
F12 0.00082 0.00140 0.00033
F13 0.00250 0.00029 0.00139
F14 0.00063 0.00028 0.00183
F15 -0.00108 -0.00190 0.00107
F16 0.00089 0.00032 0.00496
F17 -0.00181 -0.00538 -0.00180
F18 0.00107 -0.00361 0.00133
F19 0.00211 0.00046 0.00180
F20 -0.00017 0.00064 0.00044
F21 0.00069 0.00307 0.00094
F22 0.00001 0.00010 0.00016
F23 -0.00086 -0.00096 -0.00022
F24 0.00021 -0.00247 -0.00072
F25 -0.00143 0.00218 -0.00066
F26 0.00068 0.00005 -0.00058
F27 -0.00049 0.00081 -0.00150
F28 0.00476 -0.00773 -0.00186
F29 0.00126 -0.00029 -0.00062
F30 0.00011 0.00163 0.00185
F31 0.00060 0.00031 -0.00052
F32 -0.00006 -0.00076 -0.00030
F33 0.00009 -0.00601 0.00024
F34 0.00085 0.00144 -0.00117
F35 0.00030 0.00132 -0.00129
F36 -0.00103 0.00001 -0.00004
Mg1 -0.00449 -0.00144 0.00850
Mg2 0.00020 -0.00206 -0.00008
Mg3 -0.00286 -0.00408 -0.00169
Mg4 0.00561 -0.01220 -0.00126
K1 0.00083 0.00161 -0.00181
K2 0.00580 0.04417 0.00156
K3 0.00215 0.00101 0.00095
K4 -0.00081 -0.00190 0.00367
K5 0.00105 -0.00352 -0.00053
K6 -0.00002 -0.00195 0.00046
K7 -0.00113 -0.00165 0.00057
K8 0.00117 0.00180 -0.00129
K9 -0.00051 -0.00155 -0.00005
K10 -0.00188 -0.00339 -0.00081
K11 0.00162 0.00130 0.00258
K12 0.00020 -0.00076 0.00127
Zn1 -0.00178 -0.00067 0.00147
Zn2 0.00004 -0.00092 0.00046
Zn3 0.00023 -0.00164 0.00199
Sn1 -0.00732 -0.00384 -0.01411
Sn2 -0.00830 0.01412 -0.00142
Sn3 -0.00061 0.00018 0.00058
Sn4 -0.00107 0.00334 -0.01137
Sn5 0.00002 0.00048 0.00187

K2 moved by 0.00255 0.00397 0.01424
F1 0.00279 -0.00004 0.00462
F2 -0.00026 0.00129 -0.00182
F3 0.00066 -0.00009 -0.00015
F4 0.00012 -0.00089 0.00106
F5 0.00071 -0.00053 0.00056
F6 -0.00047 0.00186 0.00399
F7 0.00021 0.00112 -0.00244
F8 -0.00018 -0.00043 -0.00116
F9 0.00006 -0.00025 0.00462
F10 0.00062 0.00081 0.00600
F11 -0.00056 0.00212 -0.00269
F12 -0.00020 -0.00046 -0.00073
F13 -0.00069 -0.00197 0.00313
F14 0.00023 -0.00039 -0.00262
F15 -0.00515 -0.00070 0.01863
F16 -0.00109 -0.00316 -0.00171
F17 0.00187 0.00494 0.00491
F18 -0.00341 -0.00327 0.00418
F19 -0.00145 -0.00202 -0.00540
F20 0.00128 -0.00075 -0.00310
F21 0.00013 -0.00086 0.00204
F22 0.00055 -0.00229 -0.00042
F23 -0.00066 -0.00052 -0.00058
F24 0.00089 -0.00112 -0.00072
F25 -0.00017 -0.00001 0.00131
F26 0.00000 -0.00118 -0.00313
F27 -0.00061 0.00080 -0.00194
F28 -0.00077 0.00352 0.00288
F29 -0.00062 -0.00012 0.00148
F30 0.00043 -0.00314 0.00284
F31 0.00079 -0.00010 -0.00091
F32 0.00020 -0.00075 -0.00063
F33 0.00097 0.00220 0.00340
F34 0.00006 0.00063 -0.00013
F35 0.00010 0.00109 -0.00226
F36 -0.00063 -0.00020 0.00004
Mg1 -0.00544 -0.00818 0.00275
Mg2 0.00002 0.00066 0.00044
Mg3 0.00015 0.00271 -0.00503
Mg4 -0.00197 0.00367 -0.00471
K1 -0.00150 0.00197 0.00145
K2 -0.00570 -0.01296 -0.05658
K3 0.00224 0.00091 0.00372
K4 -0.00092 -0.00322 0.00184
K5 -0.00051 0.00029 -0.00208
K6 0.00019 0.00022 -0.00008
K7 -0.00123 -0.00141 0.00215
K8 -0.00151 0.00281 0.00254
K9 -0.00047 0.00071 0.00081
K10 0.00099 0.00102 -0.00240
K11 0.00264 -0.00247 0.00209
K12 0.00020 -0.00059 0.00176
Zn1 -0.00269 -0.00030 0.00495
Zn2 -0.00064 0.00277 0.00028
Zn3 0.00019 -0.00150 0.00307
Sn1 0.00539 0.01523 0.00364
Sn2 0.00624 -0.00465 -0.01499
Sn3 -0.00034 0.00089 0.00752
Sn4 0.00845 0.00768 0.01313
Sn5 0.00042 -0.00142 0.00090

K2 moved by -0.00255 -0.00397 -0.01424
F1 -0.00245 -0.00053 -0.00284
F2 0.00027 -0.00172 0.00161
F3 0.00085 0.00026 0.00213
F4 0.00001 0.00012 -0.00061
F5 -0.00007 0.00123 -0.00048
F6 -0.00007 -0.00135 -0.00454
F7 -0.00196 0.00093 0.00120
F8 -0.00044 -0.00040 0.00076
F9 -0.00084 -0.00334 -0.00119
F10 0.00167 0.00139 -0.00821
F11 -0.00108 0.00262 0.00061
F12 0.00151 0.00323 -0.00016
F13 0.00260 0.00000 -0.00055
F14 0.00151 0.00127 0.00274
F15 0.00509 0.00263 -0.01579
F16 0.00025 0.00319 0.00075
F17 -0.00185 -0.00361 -0.00431
F18 0.00220 -0.00051 -0.00154
F19 0.00141 0.00085 0.00328
F20 -0.00112 0.00203 0.00198
F21 0.00041 0.00077 -0.00054
F22 0.00004 -0.00028 0.00009
F23 -0.00122 -0.00212 0.00094
F24 0.00018 -0.00198 0.00056
F25 -0.00033 0.00023 -0.00098
F26 0.00125 -0.00095 0.00095
F27 0.00032 -0.00072 0.00061
F28 0.00102 -0.00344 -0.00324
F29 0.00134 -0.00193 -0.00135
F30 0.00028 0.00031 0.00037
F31 0.00053 -0.00052 0.00074
F32 -0.00079 -0.00057 0.00160
F33 0.00074 -0.00100 -0.00345
F34 -0.00043 -0.00073 -0.00027
F35 0.00046 0.00124 0.00026
F36 -0.00137 -0.00164 0.00050
Mg1 0.00506 0.00641 -0.00455
Mg2 -0.00009 -0.00112 -0.00047
Mg3 -0.00099 0.00046 0.00024
Mg4 0.00161 -0.00471 0.00632
K1 0.00207 -0.00064 -0.00253
K2 0.00399 0.01408 0.05478
K3 0.00209 0.00026 -0.00162
K4 0.00032 0.00171 -0.00040
K5 0.00003 -0.00101 0.00074
K6 0.00000 0.00013 -0.00025
K7 -0.00112 -0.00161 -0.00070
K8 0.00287 -0.00115 -0.00215
K9 -0.00043 -0.00109 -0.00015
K10 -0.00039 -0.00155 0.00159
K11 -0.00265 0.00372 -0.00121
K12 0.00033 0.00007 -0.00027
Zn1 -0.00121 -0.00221 -0.00146
Zn2 -0.00016 0.00162 -0.00015
Zn3 -0.00026 0.00016 -0.00156
Sn1 -0.00748 -0.00877 -0.00690
Sn2 -0.00471 0.00519 0.01002
Sn3 -0.00073 0.00012 -0.00283
Sn4 -0.00757 -0.00765 -0.01702
Sn5 -0.00052 0.00269 -0.00083

K3 moved by 0.01500 0.00000 -0.00001
F1 -0.00012 -0.00018 -0.00009
F2 0.00318 -0.00055 0.00046
F3 -0.00051 -0.00037 0.00159
F4 0.00034 -0.00051 0.00030
F5 -0.00003 0.00034 0.00077
F6 -0.00005 0.00023 -0.00035
F7 -0.00129 0.00068 -0.00036
F8 0.00283 -0.00080 -0.00075
F9 -0.00036 -0.00180 0.00196
F10 0.00442 0.00118 -0.00088
F11 0.00090 0.00033 -0.00094
F12 0.00328 0.00190 -0.00004
F13 0.00065 -0.00102 0.00133
F14 0.00274 0.00254 -0.00083
F15 -0.00043 0.00084 0.00048
F16 -0.00054 0.00005 -0.00111
F17 0.00028 0.00047 -0.00086
F18 -0.00119 -0.00204 0.00164
F19 -0.00081 -0.00038 -0.00086
F20 -0.00073 -0.00105 -0.00168
F21 0.00023 -0.00004 0.00062
F22 0.00057 -0.00080 -0.00025
F23 -0.00088 -0.00151 0.00025
F24 0.00068 -0.00115 0.00012
F25 -0.00032 0.00022 0.00028
F26 0.00074 -0.00145 -0.00088
F27 -0.00057 0.00073 -0.00122
F28 0.00010 -0.00005 -0.00073
F29 0.00041 -0.00096 -0.00010
F30 0.00041 -0.00163 0.00162
F31 0.00009 0.00052 0.00051
F32 -0.00016 -0.00098 0.00053
F33 0.00075 0.00065 0.00017
F34 -0.00042 -0.00088 -0.00058
F35 0.00315 -0.00128 -0.00134
F36 -0.00128 -0.00187 0.00071
Mg1 -0.00254 0.00183 0.00374
Mg2 -0.00179 0.00234 -0.00425
Mg3 -0.00049 0.00163 -0.00233
Mg4 0.00017 -0.00061 0.00080
K1 0.00168 -0.00045 -0.00251
K2 -0.00079 0.00069 -0.00031
K3 -0.03899 0.00271 -0.00171
K4 -0.00037 -0.00071 0.00077
K5 -0.00024 -0.00036 -0.00065
K6 0.00004 0.00012 -0.00022
K7 -0.00143 -0.00297 0.00079
K8 0.00136 -0.00161 0.00387
K9 0.00100 -0.00125 0.00232
K10 0.00019 -0.00025 -0.00037
K11 0.00164 -0.00027 -0.00143
K12 0.00157 0.00240 0.00075
Zn1 0.02468 0.00051 -0.00003
Zn2 -0.00018 0.00227 -0.00013
Zn3 -0.00186 -0.00661 0.00087
Sn1 -0.00055 0.00424 -0.00287
Sn2 0.00112 0.00021 -0.00194
Sn3 0.00094 0.00301 0.00220
Sn4 -0.00144 0.00314 0.00330
Sn5 0.00019 0.00064 0.00015

K3 moved by -0.01500 0.00000 0.00001
F1 0.00046 -0.00039 0.00190
F2 -0.00317 0.00013 -0.00067
F3 0.00227 0.00059 0.00029
F4 -0.00021 -0.00025 0.00013
F5 0.00067 0.00036 -0.00070
F6 -0.00050 0.00029 -0.00018
F7 -0.00012 0.00145 -0.00074
F8 -0.00346 -0.00002 0.00036
F9 -0.00039 -0.00174 0.00150
F10 -0.00224 0.00094 -0.00038
F11 -0.00206 0.00413 -0.00115
F12 -0.00196 0.00086 -0.00088
F13 0.00124 -0.00095 0.00128
F14 -0.00100 -0.00170 0.00094
F15 0.00059 0.00114 0.00074
F16 -0.00032 -0.00003 0.00008
F17 -0.00061 0.00068 0.00123
F18 -0.00002 -0.00172 0.00104
F19 0.00075 -0.00078 -0.00126
F20 0.00061 0.00232 0.00048
F21 0.00031 -0.00005 0.00087
F22 0.00003 -0.00178 -0.00007
F23 -0.00100 -0.00113 0.00011
F24 0.00038 -0.00196 -0.00028
F25 -0.00017 -0.00001 0.00006
F26 0.00052 -0.00070 -0.00129
F27 0.00027 -0.00065 -0.00011
F28 0.00019 0.00008 0.00032
F29 0.00032 -0.00109 0.00021
F30 0.00030 -0.00121 0.00160
F31 0.00121 -0.00114 -0.00067
F32 -0.00043 -0.00035 0.00043
F33 0.00094 0.00058 -0.00022
F34 0.00005 0.00077 0.00020
F35 -0.00319 0.00395 -0.00064
F36 -0.00071 0.00002 -0.00017
Mg1 0.00204 -0.00368 -0.00559
Mg2 0.00165 -0.00281 0.00423
Mg3 -0.00035 0.00152 -0.00246
Mg4 -0.00051 -0.00038 0.00087
K1 -0.00109 0.00175 0.00140
K2 -0.00061 0.00062 -0.00048
K3 0.04294 -0.00170 0.00391
K4 -0.00021 -0.00079 0.00069
K5 -0.00024 -0.00037 -0.00070
K6 0.00015 0.00023 -0.00012
K7 -0.00093 -0.00005 0.00066
K8 -0.00007 0.00327 -0.00346
K9 -0.00188 0.00087 -0.00168
K10 0.00041 -0.00026 -0.00042
K11 -0.00161 0.00150 0.00233
K12 -0.00106 -0.00289 0.00073
Zn1 -0.02842 -0.00300 0.00349
Zn2 -0.00062 0.00214 0.00024
Zn3 0.00187 0.00528 0.00064
Sn1 -0.00141 0.00244 -0.00038
Sn2 0.00040 0.00032 -0.00302
Sn3 -0.00197 -0.00199 0.00250
Sn4 0.00224 -0.00325 -0.00744
Sn5 -0.00029 0.00064 -0.00005

K3 moved by 0.00445 0.01433 0.00000
F1 -0.00024 0.00069 -0.00051
F2 0.00131 0.00029 -0.00095
F3 -0.00101 0.00344 0.00145
F4 0.00023 -0.00063 0.00165
F5 0.00009 0.00092 0.00079
F6 -0.00010 0.00041 -0.00175
F7 -0.00170 0.00488 -0.00048
F8 0.00083 0.00144 -0.00013
F9 -0.00037 -0.00223 0.00327
F10 0.00231 0.00544 -0.00135
F11 0.00006 0.00724 -0.00082
F12 0.00210 0.00553 0.00038
F13 0.00014 -0.00174 0.00211
F14 -0.00027 0.01003 -0.00380
F15 -0.00158 -0.00030 -0.00050
F16 -0.00128 0.00153 -0.00207
F17 0.00093 0.00031 -0.00236
F18 -0.00107 -0.00078 0.00160
F19 -0.00018 -0.00106 -0.00009
F20 -0.00036 0.00319 -0.00081
F21 0.00023 -0.00022 0.00086
F22 0.00039 -0.00264 0.00029
F23 -0.00245 -0.00695 0.00042
F24 0.00017 -0.00282 -0.00071
F25 -0.00020 -0.00028 -0.00015
F26 0.00104 -0.00376 0.00016
F27 0.00128 -0.00221 0.00104
F28 0.00025 0.00017 0.00011
F29 0.00085 -0.00186 0.00032
F30 0.00042 -0.00253 0.00193
F31 0.00159 -0.00224 -0.00104
F32 0.00065 -0.00305 -0.00037
F33 0.00095 0.00115 -0.00056
F34 -0.00110 -0.00141 -0.00136
F35 0.00051 0.00542 -0.00088
F36 -0.00227 -0.00308 0.00160
Mg1 0.00201 -0.00134 0.00843
Mg2 0.00215 -0.00042 -0.00803
Mg3 -0.00051 0.00266 -0.00351
Mg4 0.00003 -0.00104 0.00166
K1 0.00000 -0.00034 0.00053
K2 -0.00069 0.00023 0.00007
K3 -0.00777 -0.04437 0.00151
K4 -0.00024 0.00113 0.00007
K5 -0.00024 0.00018 -0.00116
K6 0.00012 0.00198 0.00037
K7 -0.00232 0.00167 0.00062
K8 -0.00123 0.00007 -0.00228
K9 -0.00128 -0.00118 -0.00134
K10 0.00025 -0.00057 -0.00004
K11 -0.00064 -0.00025 0.00223
K12 0.00320 0.00444 0.00069
Zn1 0.00478 -0.01169 0.00037
Zn2 -0.00068 0.00504 0.00042
Zn3 -0.00695 0.01098 0.00046
Sn1 0.00059 0.00440 -0.00645
Sn2 0.00066 -0.00043 -0.00178
Sn3 0.00503 0.01108 0.00362
Sn4 0.00188 0.00103 0.00686
Sn5 -0.00027 0.00445 -0.00037

K3 moved by -0.00445 -0.01433 0.00000
F1 0.00057 -0.00126 0.00234
F2 -0.00129 -0.00038 0.00091
F3 0.00262 -0.00319 0.00044
F4 -0.00010 -0.00013 -0.00121
F5 0.00055 -0.00021 -0.00073
F6 -0.00044 0.00011 0.00120
F7 0.00007 -0.00276 -0.00066
F8 -0.00146 -0.00186 -0.00050
F9 -0.00039 -0.00132 0.00017
F10 -0.00014 -0.00332 0.00008
F11 -0.00164 -0.00255 -0.00126
F12 -0.00080 -0.00278 -0.00131
F13 0.00177 -0.00023 0.00050
F14 0.00177 -0.01041 0.00426
F15 0.00175 0.00228 0.00173
F16 0.00044 -0.00153 0.00103
F17 -0.00126 0.00085 0.00274
F18 -0.00013 -0.00300 0.00110
F19 0.00014 -0.00011 -0.00203
F20 0.00045 -0.00195 -0.00036
F21 0.00031 0.00013 0.00062
F22 0.00021 0.00006 -0.00062
F23 0.00058 0.00431 -0.00006
F24 0.00090 -0.00029 0.00055
F25 -0.00029 0.00050 0.00048
F26 0.00022 0.00162 -0.00234
F27 -0.00157 0.00230 -0.00236
F28 0.00004 -0.00015 -0.00051
F29 -0.00011 -0.00019 -0.00021
F30 0.00029 -0.00030 0.00128
F31 -0.00027 0.00162 0.00087
F32 -0.00124 0.00172 0.00135
F33 0.00074 0.00007 0.00050
F34 0.00072 0.00132 0.00097
F35 0.00002 -0.00303 -0.00112
F36 0.00027 0.00125 -0.00104
Mg1 -0.00242 -0.00056 -0.01022
Mg2 -0.00222 -0.00011 0.00798
Mg3 -0.00034 0.00049 -0.00127
Mg4 -0.00038 0.00005 0.00002
K1 0.00059 0.00168 -0.00160
K2 -0.00071 0.00108 -0.00086
K3 0.01230 0.04600 0.00040
K4 -0.00034 -0.00263 0.00137
K5 -0.00023 -0.00092 -0.00019
K6 0.00007 -0.00163 -0.00070
K7 -0.00002 -0.00470 0.00082
K8 0.00256 0.00164 0.00265
K9 0.00039 0.00077 0.00202
K10 0.00036 0.00005 -0.00075
K11 0.00067 0.00145 -0.00138
K12 -0.00262 -0.00492 0.00079
Zn1 -0.00869 0.00917 0.00313
Zn2 -0.00012 -0.00065 -0.00030
Zn3 0.00676 -0.01225 0.00106
Sn1 -0.00259 0.00228 0.00325
Sn2 0.00086 0.00097 -0.00321
Sn3 -0.00618 -0.01015 0.00105
Sn4 -0.00117 -0.00109 -0.01108
Sn5 0.00017 -0.00317 0.00045

K3 moved by 0.00255 0.00397 0.01424
F1 -0.00137 0.00027 -0.00209
F2 0.00174 -0.00209 0.00387
F3 0.00248 0.00109 0.00456
F4 -0.00005 0.00072 -0.00120
F5 0.00090 0.00064 -0.00153
F6 0.00000 -0.00111 -0.00292
F7 -0.00331 0.00254 0.00382
F8 -0.00082 0.00117 0.00412
F9 -0.00037 -0.00154 0.00031
F10 0.00174 0.00282 0.00188
F11 -0.00075 0.00350 0.00297
F12 -0.00003 -0.00081 -0.00202
F13 0.00163 -0.00053 0.00030
F14 0.00152 0.00189 0.00233
F15 -0.00253 -0.00118 -0.00130
F16 -0.00149 0.00038 -0.00292
F17 0.00160 -0.00088 -0.00370
F18 -0.00015 -0.00106 -0.00075
F19 -0.00014 0.00029 0.00143
F20 -0.00044 0.00016 0.00143
F21 0.00025 0.00007 -0.00051
F22 0.00040 -0.00079 -0.00012
F23 -0.00153 -0.00316 0.00136
F24 0.00050 -0.00234 -0.00010
F25 -0.00031 -0.00020 -0.00099
F26 0.00133 -0.00193 0.00054
F27 -0.00010 0.00001 0.00035
F28 -0.00052 0.00005 -0.00164
F29 0.00073 -0.00097 -0.00073
F30 0.00044 -0.00097 0.00055
F31 0.00103 -0.00115 0.00051
F32 -0.00027 -0.00128 0.00091
F33 0.00095 0.00026 -0.00158
F34 -0.00108 -0.00174 -0.00099
F35 0.00029 0.00228 0.00278
F36 -0.00081 -0.00022 0.00035
Mg1 0.00532 0.00684 0.01007
Mg2 -0.00355 -0.00595 0.00408
Mg3 -0.00042 0.00084 -0.00024
Mg4 -0.00026 -0.00005 0.00435
K1 -0.00113 0.00221 0.00104
K2 -0.00082 0.00068 0.00240
K3 -0.00697 -0.01055 -0.03346
K4 -0.00024 -0.00077 0.00082
K5 -0.00023 -0.00072 0.00038
K6 0.00005 0.00113 0.00019
K7 -0.00133 -0.00097 -0.00066
K8 0.00367 -0.00336 0.00223
K9 0.00136 -0.00245 0.00186
K10 0.00032 -0.00008 0.00187
K11 -0.00213 0.00232 0.00248
K12 0.00116 0.00126 -0.00163
Zn1 0.00267 -0.00483 -0.00856
Zn2 -0.00036 0.00318 0.00027
Zn3 -0.00181 0.00183 -0.00626
Sn1 -0.00264 0.00011 -0.00033
Sn2 0.00055 0.00085 0.00217
Sn3 -0.00007 0.00263 -0.00163
Sn4 0.00571 0.01031 0.00920
Sn5 -0.00029 0.00134 0.00002

K3 moved by -0.00255 -0.00397 -0.01424
F1 0.00168 -0.00084 0.00389
F2 -0.00171 0.00186 -0.00390
F3 -0.00094 -0.00090 -0.00264
F4 0.00018 -0.00149 0.00164
F5 -0.00027 0.00005 0.00159
F6 -0.00054 0.00160 0.00236
F7 0.00172 -0.00039 -0.00487
F8 0.00020 -0.00195 -0.00454
F9 -0.00039 -0.00201 0.00314
F10 0.00043 -0.00064 -0.00254
F11 -0.00087 0.00125 -0.00504
F12 0.00136 0.00360 0.00070
F13 0.00027 -0.00144 0.00231
F14 0.00019 -0.00099 -0.00222
F15 0.00272 0.00317 0.00252
F16 0.00065 -0.00037 0.00188
F17 -0.00193 0.00203 0.00407
F18 -0.00105 -0.00270 0.00345
F19 0.00009 -0.00147 -0.00353
F20 0.00047 0.00107 -0.00268
F21 0.00029 -0.00016 0.00200
F22 0.00021 -0.00178 -0.00020
F23 -0.00036 0.00052 -0.00100
F24 0.00057 -0.00076 -0.00008
F25 -0.00019 0.00040 0.00133
F26 -0.00006 -0.00022 -0.00270
F27 -0.00020 0.00009 -0.00169
F28 0.00080 -0.00002 0.00124
F29 0.00001 -0.00109 0.00084
F30 0.00027 -0.00187 0.00267
F31 0.00028 0.00053 -0.00065
F32 -0.00031 -0.00005 0.00003
F33 0.00075 0.00097 0.00152
F34 0.00069 0.00162 0.00061
F35 0.00030 0.00005 -0.00477
F36 -0.00117 -0.00161 0.00018
Mg1 -0.00563 -0.00852 -0.01174
Mg2 0.00352 0.00553 -0.00409
Mg3 -0.00043 0.00231 -0.00454
Mg4 -0.00010 -0.00092 -0.00266
K1 0.00175 -0.00090 -0.00212
K2 -0.00058 0.00062 -0.00317
K3 0.01118 0.01136 0.03478
K4 -0.00034 -0.00073 0.00065
K5 -0.00025 -0.00002 -0.00172
K6 0.00014 -0.00078 -0.00053
K7 -0.00103 -0.00203 0.00211
K8 -0.00231 0.00498 -0.00186
K9 -0.00227 0.00208 -0.00119
K10 0.00028 -0.00043 -0.00267
K11 0.00212 -0.00109 -0.00161
K12 -0.00064 -0.00179 0.00309
Zn1 -0.00659 0.00230 0.01205
Zn2 -0.00043 0.00122 -0.00018
Zn3 0.00175 -0.00324 0.00773
Sn1 0.00066 0.00654 -0.00294
Sn2 0.00098 -0.00034 -0.00713
Sn3 -0.00098 -0.00156 0.00634
Sn4 -0.00511 -0.01061 -0.01350
Sn5 0.00020 -0.00007 0.00010

K4 moved by 0.01500 0.00000 -0.00001
F1 -0.00017 0.00000 0.00056
F2 0.00029 -0.00034 0.00002
F3 0.00050 0.00079 0.00053
F4 0.00300 -0.00010 0.00087
F5 -0.00004 0.00101 0.00036
F6 -0.00026 0.00017 -0.00024
F7 -0.00094 0.00112 -0.00069
F8 0.00261 -0.00040 -0.00091
F9 0.00207 -0.00151 0.00202
F10 0.00108 0.00099 -0.00057
F11 -0.00063 0.00259 -0.00094
F12 0.00071 0.00122 -0.00043
F13 0.00123 -0.00087 0.00067
F14 0.00041 0.00029 -0.00006
F15 0.00145 0.00287 -0.00052
F16 -0.00038 -0.00034 -0.00043
F17 -0.00087 0.00082 0.00071
F18 -0.00035 -0.00205 0.00097
F19 0.00021 -0.00075 -0.00192
F20 0.00019 0.00034 -0.00057
F21 0.00015 -0.00065 0.00040
F22 0.00023 -0.00123 0.00012
F23 0.00150 -0.00097 0.00047
F24 0.00579 -0.01222 -0.00587
F25 -0.00030 0.00019 0.00030
F26 0.00057 -0.00094 -0.00146
F27 -0.00310 -0.00018 -0.00038
F28 -0.00096 -0.00053 -0.00006
F29 0.00196 0.00347 0.00400
F30 0.00054 -0.00140 0.00165
F31 0.00024 -0.00023 0.00059
F32 -0.00292 -0.00211 0.00046
F33 0.00110 0.00092 -0.00001
F34 -0.00022 -0.00002 -0.00028
F35 0.00000 0.00057 -0.00079
F36 0.00082 -0.00687 0.00083
Mg1 -0.00022 -0.00092 -0.00088
Mg2 -0.00136 -0.00573 0.00018
Mg3 -0.00268 0.00432 0.00192
Mg4 0.00004 -0.00043 0.00068
K1 0.00009 -0.00056 -0.00041
K2 -0.00100 0.00128 -0.00116
K3 0.00209 0.00066 0.00109
K4 -0.05357 0.00608 -0.00006
K5 0.00111 -0.00101 -0.00215
K6 0.00000 0.00014 -0.00021
K7 -0.00029 -0.00230 -0.00094
K8 0.00070 0.00082 0.00016
K9 0.00079 0.00200 0.00036
K10 0.00023 -0.00035 -0.00049
K11 0.00002 0.00064 0.00038
K12 0.00135 -0.00118 0.00266
Zn1 -0.00164 -0.00125 0.00195
Zn2 -0.00009 0.00205 -0.00009
Zn3 -0.00146 0.00185 -0.00325
Sn1 -0.00138 0.00341 -0.00148
Sn2 0.00229 -0.00030 -0.00176
Sn3 -0.00158 0.00282 0.00605
Sn4 0.00156 0.00204 -0.00198
Sn5 0.03950 0.00222 0.00028

K4 moved by -0.01500 0.00000 0.00001
F1 0.00050 -0.00058 0.00126
F2 -0.00027 -0.00010 -0.00022
F3 0.00102 -0.00061 0.00144
F4 -0.00286 -0.00068 -0.00043
F5 0.00068 -0.00031 -0.00029
F6 -0.00028 0.00035 -0.00031
F7 -0.00081 0.00093 -0.00054
F8 -0.00324 -0.00043 0.00053
F9 -0.00283 -0.00204 0.00140
F10 0.00109 0.00113 -0.00070
F11 -0.00101 0.00214 -0.00114
F12 0.00061 0.00154 -0.00047
F13 0.00066 -0.00111 0.00195
F14 0.00134 0.00058 0.00019
F15 -0.00128 -0.00085 0.00175
F16 -0.00047 0.00036 -0.00061
F17 0.00055 0.00032 -0.00034
F18 -0.00086 -0.00171 0.00174
F19 -0.00027 -0.00043 -0.00019
F20 -0.00002 0.00094 -0.00055
F21 0.00039 0.00056 0.00108
F22 0.00037 -0.00134 -0.00045
F23 -0.00340 -0.00167 -0.00010
F24 -0.00541 0.00974 0.00594
F25 -0.00020 0.00002 0.00003
F26 0.00070 -0.00120 -0.00071
F27 0.00262 0.00024 -0.00090
F28 0.00124 0.00055 -0.00033
F29 -0.00173 -0.00576 -0.00419
F30 0.00017 -0.00144 0.00156
F31 0.00107 -0.00039 -0.00075
F32 0.00238 0.00075 0.00045
F33 0.00059 0.00030 -0.00005
F34 -0.00016 -0.00009 -0.00011
F35 0.00055 0.00177 -0.00121
F36 -0.00237 0.00470 -0.00028
Mg1 -0.00021 -0.00092 -0.00097
Mg2 0.00122 0.00526 -0.00021
Mg3 0.00190 -0.00116 -0.00669
Mg4 -0.00039 -0.00056 0.00099
K1 0.00052 0.00188 -0.00068
K2 -0.00040 0.00002 0.00039
K3 0.00224 0.00050 0.00101
K4 0.05383 -0.00769 0.00151
K5 -0.00160 0.00026 0.00078
K6 0.00019 0.00021 -0.00013
K7 -0.00206 -0.00071 0.00241
K8 0.00063 0.00084 0.00022
K9 -0.00168 -0.00243 0.00030
K10 0.00037 -0.00016 -0.00030
K11 0.00000 0.00058 0.00049
K12 -0.00084 0.00065 -0.00116
Zn1 -0.00225 -0.00127 0.00154
Zn2 -0.00071 0.00235 0.00021
Zn3 0.00147 -0.00320 0.00477
Sn1 -0.00059 0.00326 -0.00174
Sn2 -0.00076 0.00085 -0.00324
Sn3 0.00044 -0.00179 -0.00136
Sn4 -0.00088 -0.00215 -0.00216
Sn5 -0.03953 -0.00083 -0.00020

K4 moved by 0.00445 0.01433 0.00000
F1 0.00051 -0.00109 0.00179
F2 0.00030 -0.00046 0.00134
F3 0.00170 -0.00175 0.00184
F4 0.00073 -0.00113 -0.00219
F5 0.00107 -0.00148 -0.00052
F6 -0.00034 -0.00046 0.00006
F7 -0.00091 0.00050 -0.00014
F8 -0.00079 0.00011 0.00274
F9 0.00061 0.00204 0.00046
F10 0.00107 0.00064 0.00000
F11 -0.00076 0.00119 -0.00138
F12 -0.00044 -0.00363 0.00000
F13 0.00125 -0.00007 0.00016
F14 -0.00072 -0.00080 -0.00118
F15 -0.00130 0.01016 -0.00400
F16 -0.00017 -0.00271 0.00043
F17 -0.00091 0.00024 0.00085
F18 -0.00105 -0.00163 0.00226
F19 0.00033 -0.00111 -0.00372
F20 0.00080 -0.00152 -0.00138
F21 -0.00052 -0.00114 -0.00031
F22 0.00033 -0.00079 -0.00065
F23 0.00039 0.00300 0.00092
F24 -0.00175 0.00526 0.00169
F25 -0.00025 -0.00021 -0.00009
F26 -0.00023 0.00051 -0.00271
F27 -0.00289 0.00395 -0.00116
F28 0.00053 0.00096 0.00039
F29 -0.00048 0.00578 0.00330
F30 0.00057 -0.00102 -0.00004
F31 0.00030 0.00035 0.00071
F32 -0.00187 0.00091 0.00083
F33 0.00101 -0.00052 0.00040
F34 -0.00018 -0.00012 -0.00002
F35 -0.00071 -0.00041 -0.00017
F36 0.00114 0.00500 -0.00026
Mg1 -0.00043 0.00000 -0.00206
Mg2 -0.00620 0.01102 -0.00018
Mg3 0.00233 0.00178 0.00753
Mg4 -0.00032 0.00194 0.00086
K1 -0.00092 0.00408 -0.00047
K2 -0.00017 0.00180 -0.00350
K3 0.00218 0.00247 0.00052
K4 -0.00964 -0.04410 -0.00360
K5 -0.00080 -0.00142 0.00081
K6 0.00003 -0.00022 0.00008
K7 -0.00151 -0.00240 0.00184
K8 0.00061 0.00092 0.00021
K9 0.00214 0.00389 0.00036
K10 0.00031 0.00146 0.00005
K11 0.00007 0.00109 -0.00019
K12 -0.00064 -0.00110 -0.00092
Zn1 -0.00201 0.00139 0.00147
Zn2 -0.00014 0.00149 0.00072
Zn3 0.00265 -0.00138 -0.00730
Sn1 -0.00067 0.00222 0.00010
Sn2 0.00035 0.00005 -0.00427
Sn3 0.00163 0.00103 0.01005
Sn4 0.00638 0.00972 -0.00086
Sn5 0.00837 -0.01427 -0.00124

K4 moved by -0.00445 -0.01433 0.00000
F1 -0.00019 0.00052 0.00002
F2 -0.00029 0.00002 -0.00155
F3 -0.00019 0.00192 0.00013
F4 -0.00060 0.00009 0.00251
F5 -0.00044 0.00218 0.00060
F6 -0.00021 0.00097 -0.00060
F7 -0.00084 0.00156 -0.00109
F8 0.00016 -0.00126 -0.00300
F9 -0.00137 -0.00559 0.00296
F10 0.00110 0.00148 -0.00127
F11 -0.00088 0.00354 -0.00071
F12 0.00175 0.00641 -0.00090
F13 0.00064 -0.00190 0.00244
F14 0.00245 0.00167 0.00129
F15 0.00170 -0.00703 0.00494
F16 -0.00068 0.00272 -0.00147
F17 0.00056 0.00093 -0.00047
F18 -0.00015 -0.00214 0.00044
F19 -0.00037 -0.00007 0.00159
F20 -0.00064 0.00281 0.00026
F21 0.00106 0.00104 0.00181
F22 0.00027 -0.00179 0.00033
F23 -0.00226 -0.00563 -0.00055
F24 0.00270 -0.00831 -0.00183
F25 -0.00024 0.00042 0.00043
F26 0.00149 -0.00264 0.00053
F27 0.00252 -0.00393 -0.00013
F28 -0.00024 -0.00093 -0.00079
F29 0.00098 -0.00794 -0.00336
F30 0.00014 -0.00182 0.00326
F31 0.00100 -0.00097 -0.00086
F32 0.00128 -0.00221 0.00014
F33 0.00070 0.00175 -0.00045
F34 -0.00020 0.00002 -0.00036
F35 0.00127 0.00275 -0.00183
F36 -0.00308 -0.00688 0.00080
Mg1 0.00001 -0.00183 0.00021
Mg2 0.00625 -0.01159 0.00016
Mg3 -0.00319 0.00142 -0.01239
Mg4 -0.00003 -0.00292 0.00081
K1 0.00149 -0.00274 -0.00062
K2 -0.00123 -0.00050 0.00268
K3 0.00215 -0.00131 0.00159
K4 0.00905 0.04214 0.00538
K5 0.00031 0.00070 -0.00215
K6 0.00016 0.00057 -0.00043
K7 -0.00084 -0.00063 -0.00041
K8 0.00072 0.00075 0.00017
K9 -0.00309 -0.00432 0.00030
K10 0.00029 -0.00197 -0.00085
K11 -0.00005 0.00013 0.00105
K12 0.00116 0.00060 0.00239
Zn1 -0.00189 -0.00390 0.00204
Zn2 -0.00066 0.00291 -0.00062
Zn3 -0.00273 0.00010 0.00886
Sn1 -0.00130 0.00445 -0.00331
Sn2 0.00119 0.00045 -0.00070
Sn3 -0.00269 -0.00004 -0.00528
Sn4 -0.00559 -0.00974 -0.00326
Sn5 -0.00839 0.01553 0.00134

K4 moved by 0.00255 0.00397 0.01424
F1 -0.00039 0.00056 -0.00021
F2 -0.00032 0.00092 -0.00160
F3 0.00070 0.00012 0.00188
F4 0.00100 -0.00271 0.00235
F5 0.00078 -0.00049 0.00057
F6 -0.00021 0.00031 -0.00103
F7 -0.00080 0.00123 -0.00133
F8 -0.00030 0.00109 0.00325
F9 -0.00051 -0.00025 -0.00172
F10 0.00123 0.00151 -0.00151
F11 -0.00068 0.00158 -0.00125
F12 0.00024 -0.00020 0.00070
F13 0.00053 -0.00097 -0.00106
F14 -0.00147 -0.00154 -0.00261
F15 0.00039 0.00259 0.00267
F16 0.00005 -0.00079 0.00058
F17 -0.00159 0.00175 0.00260
F18 -0.00061 -0.00173 0.00061
F19 -0.00087 -0.00193 -0.00559
F20 -0.00016 0.00013 0.00026
F21 -0.00050 -0.00146 0.00001
F22 0.00047 -0.00172 -0.00166
F23 -0.00101 -0.00207 0.00034
F24 -0.00054 0.00235 0.00379
F25 -0.00035 -0.00009 -0.00088
F26 -0.00050 -0.00093 -0.00367
F27 0.00163 0.00050 0.00290
F28 0.00058 0.00035 -0.00065
F29 -0.00031 0.00362 0.00654
F30 0.00086 -0.00256 -0.00092
F31 0.00156 -0.00028 -0.00172
F32 -0.00311 -0.00146 0.00323
F33 0.00121 0.00133 -0.00004
F34 -0.00023 0.00005 -0.00126
F35 0.00064 0.00188 -0.00108
F36 -0.00009 -0.00002 0.00337
Mg1 0.00002 -0.00165 0.00097
Mg2 -0.00187 0.00254 -0.00577
Mg3 0.00499 0.00935 0.00830
Mg4 -0.00020 0.00034 0.00106
K1 0.00007 0.00148 -0.00176
K2 -0.00132 -0.00164 0.00069
K3 0.00220 0.00046 0.00116
K4 -0.00812 -0.01610 -0.02761
K5 -0.00197 0.00077 0.00115
K6 0.00012 0.00049 0.00189
K7 -0.00259 -0.00019 0.00255
K8 0.00061 0.00095 0.00148
K9 0.00032 0.00108 -0.00172
K10 0.00029 0.00066 0.00002
K11 -0.00007 0.00020 0.00140
K12 0.00204 -0.00227 0.00229
Zn1 -0.00213 -0.00093 0.00171
Zn2 -0.00063 0.00280 0.00328
Zn3 -0.00399 -0.00660 0.00411
Sn1 0.00057 0.00342 0.00713
Sn2 0.00223 -0.00236 -0.00193
Sn3 0.00487 0.00946 0.01261
Sn4 0.00128 0.00155 -0.00545
Sn5 0.00595 -0.00448 -0.01292

K4 moved by -0.00255 -0.00397 -0.01424
F1 0.00071 -0.00113 0.00202
F2 0.00034 -0.00134 0.00140
F3 0.00082 0.00005 0.00010
F4 -0.00089 0.00178 -0.00206
F5 -0.00014 0.00118 -0.00052
F6 -0.00033 0.00020 0.00048
F7 -0.00095 0.00082 0.00010
F8 -0.00033 -0.00194 -0.00361
F9 -0.00025 -0.00334 0.00477
F10 0.00094 0.00060 0.00025
F11 -0.00095 0.00315 -0.00082
F12 0.00108 0.00298 -0.00161
F13 0.00137 -0.00100 0.00368
F14 0.00319 0.00239 0.00273
F15 -0.00021 -0.00063 -0.00143
F16 -0.00089 0.00081 -0.00163
F17 0.00128 -0.00060 -0.00224
F18 -0.00059 -0.00205 0.00207
F19 0.00083 0.00076 0.00347
F20 0.00032 0.00116 -0.00137
F21 0.00105 0.00138 0.00147
F22 0.00013 -0.00086 0.00134
F23 -0.00091 -0.00058 0.00047
F24 0.00158 -0.00546 -0.00398
F25 -0.00015 0.00031 0.00121
F26 0.00176 -0.00122 0.00150
F27 -0.00194 -0.00042 -0.00419
F28 -0.00031 -0.00033 0.00024
F29 0.00073 -0.00586 -0.00667
F30 -0.00015 -0.00026 0.00415
F31 -0.00025 -0.00034 0.00156
F32 0.00250 0.00015 -0.00223
F33 0.00049 -0.00010 -0.00003
F34 -0.00015 -0.00015 0.00087
F35 -0.00008 0.00045 -0.00090
F36 -0.00192 -0.00180 -0.00285
Mg1 -0.00044 -0.00019 -0.00281
Mg2 0.00179 -0.00295 0.00579
Mg3 -0.00596 -0.00638 -0.01326
Mg4 -0.00015 -0.00134 0.00063
K1 0.00053 -0.00018 0.00068
K2 -0.00007 0.00297 -0.00146
K3 0.00213 0.00071 0.00093
K4 0.00804 0.01506 0.02967
K5 0.00152 -0.00152 -0.00249
K6 0.00007 -0.00014 -0.00223
K7 0.00022 -0.00281 -0.00111
K8 0.00072 0.00073 -0.00110
K9 -0.00122 -0.00146 0.00239
K10 0.00031 -0.00118 -0.00081
K11 0.00008 0.00102 -0.00053
K12 -0.00150 0.00173 -0.00082
Zn1 -0.00176 -0.00158 0.00178
Zn2 -0.00017 0.00159 -0.00317
Zn3 0.00388 0.00519 -0.00263
Sn1 -0.00256 0.00327 -0.01042
Sn2 -0.00072 0.00291 -0.00302
Sn3 -0.00585 -0.00827 -0.00777
Sn4 -0.00059 -0.00170 0.00130
Sn5 -0.00603 0.00575 0.01302

K5 moved by 0.01500 0.00000 -0.00001
F1 0.00027 -0.00064 0.00116
F2 -0.00005 -0.00009 0.00005
F3 0.00101 -0.00002 0.00109
F4 -0.00239 -0.00185 0.00257
F5 0.00339 0.00005 -0.00042
F6 -0.00060 0.00107 0.00018
F7 -0.00085 0.00093 -0.00063
F8 -0.00069 -0.00038 0.00052
F9 -0.00061 -0.00121 -0.00109
F10 0.00132 0.00136 -0.00065
F11 -0.00081 0.00235 -0.00101
F12 0.00036 0.00052 -0.00005
F13 -0.00458 -0.00314 0.00381
F14 0.00098 0.00037 -0.00060
F15 0.00024 0.00135 0.00078
F16 -0.00067 0.00072 -0.00103
F17 0.00001 0.00024 0.00013
F18 -0.00216 -0.00114 0.00218
F19 -0.00167 -0.00121 -0.00126
F20 0.00017 0.00068 -0.00076
F21 -0.00044 0.00117 0.00052
F22 0.00307 -0.00073 -0.00016
F23 -0.00105 -0.00132 0.00036
F24 0.00005 -0.00175 -0.00023
F25 0.00294 -0.00005 0.00082
F26 0.00025 -0.00100 -0.00205
F27 -0.00026 0.00017 -0.00144
F28 0.00149 0.00146 -0.00101
F29 -0.00023 -0.00356 -0.00299
F30 0.00072 -0.00082 -0.00013
F31 0.00098 -0.00037 -0.00026
F32 0.00017 -0.00081 -0.00062
F33 0.00086 0.00031 0.00001
F34 -0.00051 -0.00090 -0.00053
F35 0.00025 0.00119 -0.00109
F36 0.00147 -0.00027 0.00081
Mg1 0.00007 -0.00084 -0.00112
Mg2 -0.00155 0.00222 -0.00410
Mg3 0.02504 0.00190 -0.00196
Mg4 -0.00211 -0.00591 0.00101
K1 0.00024 0.00073 -0.00049
K2 -0.00087 -0.00063 -0.00028
K3 0.00216 0.00058 0.00106
K4 0.00107 -0.00174 -0.00107
K5 -0.03349 -0.00137 -0.00441
K6 0.00178 -0.00119 -0.00264
K7 -0.00126 -0.00146 0.00081
K8 -0.00003 0.00144 -0.00063
K9 0.00061 -0.00112 0.00211
K10 0.00166 0.00218 -0.00045
K11 -0.00010 0.00056 0.00037
K12 0.00018 -0.00027 0.00081
Zn1 -0.00205 -0.00122 0.00183
Zn2 -0.00275 0.00510 0.00514
Zn3 0.00028 -0.00082 0.00078
Sn1 0.00878 0.00153 0.00253
Sn2 0.00196 0.00330 -0.00263
Sn3 -0.00034 0.00061 0.00297
Sn4 0.00054 0.00000 -0.00185
Sn5 -0.00224 0.00380 0.00551

K5 moved by -0.01500 0.00000 0.00001
F1 0.00006 0.00008 0.00065
F2 0.00007 -0.00034 -0.00025
F3 0.00051 0.00019 0.00089
F4 0.00234 0.00106 -0.00209
F5 -0.00275 0.00063 0.00050
F6 0.00006 -0.00055 -0.00072
F7 -0.00090 0.00113 -0.00060
F8 0.00007 -0.00044 -0.00093
F9 -0.00054 -0.00215 0.00458
F10 0.00084 0.00075 -0.00062
F11 -0.00083 0.00239 -0.00107
F12 0.00095 0.00227 -0.00085
F13 0.00669 0.00119 -0.00126
F14 0.00075 0.00050 0.00073
F15 -0.00008 0.00063 0.00045
F16 -0.00017 -0.00071 -0.00001
F17 -0.00034 0.00092 0.00024
F18 0.00097 -0.00264 0.00051
F19 0.00164 0.00004 -0.00084
F20 0.00000 0.00061 -0.00035
F21 0.00128 -0.00141 0.00098
F22 -0.00248 -0.00186 -0.00015
F23 -0.00083 -0.00132 -0.00001
F24 0.00103 -0.00136 0.00006
F25 -0.00344 0.00026 -0.00049
F26 0.00100 -0.00114 -0.00011
F27 -0.00003 -0.00009 0.00011
F28 -0.00121 -0.00146 0.00063
F29 0.00116 0.00150 0.00314
F30 -0.00039 -0.00212 0.00323
F31 0.00034 -0.00025 0.00009
F32 -0.00076 -0.00051 0.00159
F33 0.00083 0.00090 -0.00006
F34 0.00013 0.00080 0.00015
F35 0.00030 0.00115 -0.00090
F36 -0.00346 -0.00156 -0.00025
Mg1 -0.00049 -0.00100 -0.00073
Mg2 0.00154 -0.00270 0.00408
Mg3 -0.02590 0.00122 -0.00277
Mg4 0.00168 0.00494 0.00066
K1 0.00036 0.00060 -0.00059
K2 -0.00051 0.00194 -0.00050
K3 0.00216 0.00059 0.00104
K4 -0.00164 0.00026 0.00254
K5 0.03333 0.00072 0.00306
K6 -0.00161 0.00153 0.00228
K7 -0.00109 -0.00156 0.00065
K8 0.00135 0.00021 0.00104
K9 -0.00152 0.00072 -0.00143
K10 -0.00104 -0.00272 -0.00034
K11 0.00012 0.00066 0.00050
K12 0.00035 -0.00025 0.00067
Zn1 -0.00185 -0.00129 0.00166
Zn2 0.00204 -0.00069 -0.00503
Zn3 -0.00035 -0.00052 0.00074
Sn1 -0.01076 0.00522 -0.00589
Sn2 -0.00049 -0.00277 -0.00235
Sn3 -0.00073 0.00040 0.00170
Sn4 0.00018 -0.00010 -0.00228
Sn5 0.00207 -0.00252 -0.00541

K5 moved by 0.00445 0.01433 0.00000
F1 0.00059 -0.00323 0.00220
F2 0.00001 -0.00062 -0.00043
F3 0.00098 -0.00017 0.00245
F4 -0.00210 0.00219 0.00208
F5 0.00082 -0.00104 0.00313
F6 0.00045 -0.00183 -0.00083
F7 -0.00098 0.00033 -0.00029
F8 -0.00061 0.00012 0.00064
F9 0.00000 0.00189 0.00245
F10 0.00139 -0.00016 -0.00007
F11 -0.00094 0.00188 -0.00045
F12 -0.00061 -0.00081 0.00085
F13 -0.00127 0.00168 0.00222
F14 0.00085 0.00054 0.00065
F15 -0.00027 -0.00024 -0.00011
F16 0.00082 -0.00219 0.00086
F17 0.00084 -0.00189 -0.00102
F18 -0.00153 -0.00221 0.00225
F19 0.00046 0.00016 0.00039
F20 0.00058 -0.00018 -0.00050
F21 0.00214 0.00280 0.00090
F22 0.00160 0.00325 -0.00078
F23 -0.00075 -0.00070 -0.00031
F24 -0.00107 -0.00272 -0.00115
F25 -0.00037 0.00205 -0.00187
F26 0.00002 0.00039 -0.00245
F27 -0.00103 0.00168 -0.00233
F28 -0.00162 0.01204 -0.00480
F29 -0.00020 0.00128 -0.00101
F30 -0.00012 0.00327 0.00006
F31 0.00113 -0.00044 -0.00178
F32 0.00069 -0.00086 -0.00214
F33 -0.00028 -0.00472 0.00012
F34 -0.00118 -0.00156 -0.00124
F35 0.00021 0.00090 -0.00096
F36 0.00051 0.00329 0.00124
Mg1 -0.00039 0.00183 -0.00092
Mg2 0.00208 -0.00029 -0.00779
Mg3 0.00688 -0.00807 -0.00193
Mg4 -0.00599 0.01102 0.00006
K1 0.00033 0.00249 -0.00102
K2 -0.00198 0.00380 -0.00047
K3 0.00217 0.00113 0.00055
K4 -0.00050 -0.00193 0.00169
K5 -0.01122 -0.04503 -0.00365
K6 -0.00095 -0.00106 0.00171
K7 -0.00118 -0.00196 0.00120
K8 0.00091 0.00207 -0.00354
K9 -0.00120 -0.00095 -0.00139
K10 0.00296 0.00440 -0.00053
K11 0.00003 0.00254 0.00085
K12 0.00023 -0.00057 0.00115
Zn1 -0.00198 -0.00026 0.00087
Zn2 0.00255 0.00163 0.01040
Zn3 0.00011 -0.00117 0.00168
Sn1 -0.00001 0.00056 -0.00471
Sn2 0.00712 0.01150 -0.00138
Sn3 -0.00063 -0.00037 0.00273
Sn4 0.00013 0.00374 -0.00208
Sn5 0.00138 0.00077 0.00883

K5 moved by -0.00445 -0.01433 0.00000
F1 -0.00026 0.00266 -0.00039
F2 0.00001 0.00019 0.00022
F3 0.00053 0.00034 -0.00048
F4 0.00216 -0.00302 -0.00159
F5 -0.00019 0.00150 -0.00296
F6 -0.00100 0.00233 0.00030
F7 -0.00077 0.00173 -0.00094
F8 -0.00001 -0.00095 -0.00103
F9 -0.00079 -0.00538 0.00099
F10 0.00078 0.00229 -0.00119
F11 -0.00069 0.00285 -0.00163
F12 0.00194 0.00358 -0.00176
F13 0.00324 -0.00360 0.00035
F14 0.00088 0.00033 -0.00053
F15 0.00043 0.00223 0.00133
F16 -0.00167 0.00220 -0.00191
F17 -0.00116 0.00303 0.00138
F18 0.00031 -0.00154 0.00046
F19 -0.00051 -0.00133 -0.00251
F20 -0.00041 0.00147 -0.00062
F21 -0.00157 -0.00296 0.00059
F22 -0.00101 -0.00585 0.00046
F23 -0.00113 -0.00194 0.00067
F24 0.00214 -0.00038 0.00099
F25 -0.00011 -0.00228 0.00201
F26 0.00124 -0.00253 0.00027
F27 0.00073 -0.00159 0.00100
F28 0.00206 -0.01069 0.00409
F29 0.00098 -0.00329 0.00117
F30 0.00068 -0.00618 0.00307
F31 0.00018 -0.00019 0.00162
F32 -0.00127 -0.00047 0.00309
F33 0.00197 0.00595 -0.00018
F34 0.00081 0.00145 0.00087
F35 0.00035 0.00144 -0.00104
F36 -0.00249 -0.00511 -0.00067
Mg1 -0.00003 -0.00366 -0.00094
Mg2 -0.00216 -0.00014 0.00780
Mg3 -0.00774 0.01123 -0.00285
Mg4 0.00575 -0.01208 0.00163
K1 0.00027 -0.00117 -0.00006
K2 0.00057 -0.00248 -0.00032
K3 0.00216 0.00003 0.00155
K4 -0.00008 0.00041 -0.00025
K5 0.01057 0.04365 0.00268
K6 0.00114 0.00143 -0.00203
K7 -0.00118 -0.00106 0.00025
K8 0.00042 -0.00041 0.00389
K9 0.00030 0.00058 0.00204
K10 -0.00241 -0.00495 -0.00026
K11 -0.00001 -0.00133 0.00001
K12 0.00029 0.00005 0.00032
Zn1 -0.00191 -0.00225 0.00263
Zn2 -0.00336 0.00283 -0.01036
Zn3 -0.00018 -0.00017 -0.00017
Sn1 -0.00193 0.00606 0.00150
Sn2 -0.00552 -0.01087 -0.00359
Sn3 -0.00045 0.00139 0.00197
Sn4 0.00058 -0.00384 -0.00203
Sn5 -0.00146 0.00047 -0.00866

K5 moved by 0.00255 0.00397 0.01424
F1 0.00077 -0.00129 0.00226
F2 -0.00006 -0.00055 -0.00129
F3 0.00053 0.00119 -0.00057
F4 0.00173 0.00105 0.00302
F5 0.00025 0.00271 0.00311
F6 0.00013 -0.00060 0.00048
F7 -0.00064 0.00094 -0.00153
F8 0.00033 -0.00021 -0.00188
F9 0.00029 -0.00117 0.00658
F10 0.00128 0.00169 -0.00069
F11 -0.00060 0.00282 -0.00204
F12 0.00085 0.00212 -0.00043
F13 0.00126 0.00017 0.00417
F14 0.00032 0.00043 -0.00155
F15 0.00008 0.00018 0.00052
F16 -0.00047 0.00008 0.00032
F17 -0.00033 0.00009 0.00068
F18 -0.00264 0.00043 0.00367
F19 0.00020 -0.00082 -0.00368
F20 0.00050 0.00063 -0.00145
F21 0.00048 0.00110 0.00484
F22 -0.00062 -0.00091 0.00466
F23 -0.00082 -0.00163 -0.00135
F24 -0.00212 -0.00371 -0.00208
F25 0.00047 0.00004 0.00369
F26 -0.00104 -0.00005 -0.00434
F27 -0.00142 0.00073 -0.00353
F28 0.00044 0.00158 0.00183
F29 -0.00022 -0.00238 0.00040
F30 -0.00024 0.00044 0.00451
F31 0.00164 -0.00211 -0.00333
F32 0.00138 -0.00206 -0.00358
F33 0.00045 -0.00091 0.00118
F34 -0.00115 -0.00189 -0.00088
F35 0.00020 0.00107 -0.00203
F36 -0.00152 -0.00287 -0.00218
Mg1 -0.00023 0.00016 -0.00070
Mg2 -0.00334 -0.00563 0.00398
Mg3 0.00376 -0.00068 -0.01171
Mg4 -0.00173 0.00128 -0.00535
K1 0.00034 0.00062 -0.00044
K2 -0.00096 0.00123 -0.00178
K3 0.00219 0.00024 0.00210
K4 -0.00163 0.00075 0.00237
K5 -0.00971 -0.01460 -0.03508
K6 -0.00250 0.00206 0.00204
K7 -0.00126 -0.00150 0.00367
K8 0.00003 -0.00227 0.00176
K9 0.00104 -0.00229 0.00187
K10 0.00109 0.00102 -0.00281
K11 0.00000 0.00168 0.00084
K12 0.00031 -0.00001 0.00303
Zn1 -0.00208 -0.00178 0.00371
Zn2 0.00597 0.01037 0.01073
Zn3 -0.00024 -0.00008 0.00470
Sn1 0.00322 -0.00177 -0.00143
Sn2 0.00184 0.00236 -0.00651
Sn3 -0.00094 0.00112 0.00735
Sn4 0.00012 0.00068 -0.00188
Sn5 0.00505 0.01073 0.01247

K5 moved by -0.00255 -0.00397 -0.01424
F1 -0.00045 0.00073 -0.00045
F2 0.00008 0.00013 0.00108
F3 0.00098 -0.00101 0.00254
F4 -0.00162 -0.00182 -0.00253
F5 0.00038 -0.00205 -0.00300
F6 -0.00067 0.00111 -0.00103
F7 -0.00111 0.00112 0.00029
F8 -0.00095 -0.00060 0.00148
F9 -0.00106 -0.00237 -0.00315
F10 0.00089 0.00043 -0.00059
F11 -0.00104 0.00191 -0.00005
F12 0.00046 0.00065 -0.00046
F13 0.00067 -0.00213 -0.00161
F14 0.00142 0.00043 0.00167
F15 0.00009 0.00180 0.00071
F16 -0.00037 -0.00008 -0.00135
F17 0.00000 0.00107 -0.00030
F18 0.00145 -0.00420 -0.00097
F19 -0.00026 -0.00036 0.00155
F20 -0.00034 0.00066 0.00034
F21 0.00006 -0.00120 -0.00336
F22 0.00123 -0.00170 -0.00588
F23 -0.00106 -0.00101 0.00171
F24 0.00317 0.00058 0.00191
F25 -0.00097 -0.00008 -0.00353
F26 0.00232 -0.00211 0.00218
F27 0.00112 -0.00064 0.00219
F28 -0.00013 -0.00158 -0.00222
F29 0.00105 0.00037 -0.00018
F30 0.00078 -0.00337 -0.00144
F31 -0.00034 0.00151 0.00319
F32 -0.00196 0.00072 0.00454
F33 0.00125 0.00214 -0.00124
F34 0.00079 0.00180 0.00049
F35 0.00036 0.00128 0.00004
F36 -0.00048 0.00102 0.00291
Mg1 -0.00019 -0.00201 -0.00113
Mg2 0.00323 0.00510 -0.00403
Mg3 -0.00459 0.00383 0.00690
Mg4 0.00137 -0.00220 0.00705
K1 0.00026 0.00070 -0.00065
K2 -0.00043 0.00006 0.00100
K3 0.00214 0.00092 0.00000
K4 0.00103 -0.00224 -0.00092
K5 0.00935 0.01426 0.03447
K6 0.00273 -0.00172 -0.00238
K7 -0.00109 -0.00151 -0.00224
K8 0.00130 0.00397 -0.00136
K9 -0.00192 0.00188 -0.00121
K10 -0.00048 -0.00152 0.00203
K11 0.00002 -0.00047 0.00004
K12 0.00021 -0.00051 -0.00155
Zn1 -0.00181 -0.00073 -0.00021
Zn2 -0.00689 -0.00613 -0.01079
Zn3 0.00018 -0.00128 -0.00319
Sn1 -0.00526 0.00847 -0.00174
Sn2 -0.00036 -0.00188 0.00152
Sn3 -0.00014 -0.00008 -0.00267
Sn4 0.00060 -0.00077 -0.00226
Sn5 -0.00502 -0.00925 -0.01217

K6 moved by 0.01500 0.00000 -0.00001
F1 -0.00017 0.00037 0.00050
F2 0.00309 -0.00041 0.00057
F3 0.00068 0.00016 0.00112
F4 -0.00017 -0.00035 -0.00046
F5 0.00005 0.00029 0.00091
F6 0.00300 -0.00009 -0.00080
F7 -0.00127 0.00172 -0.00019
F8 -0.00006 -0.00045 -0.00027
F9 -0.00053 -0.00218 0.00109
F10 0.00113 0.00089 -0.00056
F11 -0.00057 0.00264 -0.00112
F12 0.00056 0.00127 -0.00052
F13 0.00306 -0.00115 0.00148
F14 0.00015 -0.00001 0.00035
F15 0.00011 0.00095 0.00072
F16 -0.00014 -0.00015 -0.00038
F17 -0.00018 0.00070 0.00020
F18 0.00014 -0.00266 0.00117
F19 0.00157 -0.00107 -0.00100
F20 0.00017 0.00041 -0.00061
F21 0.00345 0.00042 0.00089
F22 0.00203 -0.00344 -0.00027
F23 0.00192 -0.00091 0.00028
F24 0.00058 -0.00154 -0.00044
F25 0.00023 0.00030 -0.00050
F26 0.00434 -0.00121 -0.00243
F27 -0.00044 0.00024 -0.00147
F28 0.00023 0.00049 -0.00006
F29 0.00059 -0.00096 -0.00008
F30 -0.00103 -0.00238 0.00213
F31 0.00005 -0.00128 -0.00152
F32 -0.00105 -0.00055 0.00132
F33 0.00061 -0.00037 0.00046
F34 -0.00314 0.00062 -0.00020
F35 0.00004 0.00029 -0.00130
F36 -0.00110 -0.00084 0.00048
Mg1 -0.00150 -0.00643 -0.00097
Mg2 0.00035 -0.00032 -0.00012
Mg3 -0.00192 0.00354 0.00180
Mg4 -0.00245 0.00239 -0.00379
K1 0.00029 0.00072 -0.00061
K2 -0.00075 0.00080 -0.00032
K3 0.00211 0.00063 0.00100
K4 -0.00039 -0.00079 0.00078
K5 0.00147 -0.00198 -0.00327
K6 -0.04280 -0.00374 0.00230
K7 0.00014 -0.00341 0.00393
K8 0.00064 -0.00075 0.00032
K9 -0.00058 -0.00014 0.00036
K10 0.00197 -0.00126 0.00135
K11 0.00141 0.00352 0.00047
K12 0.00187 -0.00123 -0.00112
Zn1 -0.00165 -0.00110 0.00168
Zn2 0.02663 0.00321 0.00018
Zn3 -0.00291 0.00170 0.00473
Sn1 0.00025 0.01005 -0.00068
Sn2 0.00081 0.00024 -0.00222
Sn3 -0.00161 0.00411 -0.00287
Sn4 0.00028 0.00015 -0.00223
Sn5 0.00041 0.00032 0.00010

K6 moved by -0.01500 0.00000 0.00001
F1 0.00050 -0.00094 0.00130
F2 -0.00307 -0.00003 -0.00079
F3 0.00083 0.00001 0.00085
F4 0.00031 -0.00042 0.00090
F5 0.00058 0.00041 -0.00085
F6 -0.00354 0.00058 0.00027
F7 -0.00047 0.00035 -0.00104
F8 -0.00056 -0.00038 -0.00013
F9 -0.00022 -0.00137 0.00236
F10 0.00104 0.00121 -0.00071
F11 -0.00107 0.00209 -0.00096
F12 0.00076 0.00151 -0.00038
F13 -0.00114 -0.00082 0.00112
F14 0.00159 0.00088 -0.00022
F15 0.00006 0.00103 0.00051
F16 -0.00071 0.00016 -0.00065
F17 -0.00015 0.00045 0.00017
F18 -0.00133 -0.00111 0.00153
F19 -0.00159 -0.00009 -0.00113
F20 -0.00001 0.00088 -0.00050
F21 -0.00291 -0.00051 0.00062
F22 -0.00197 0.00119 -0.00005
F23 -0.00380 -0.00173 0.00006
F24 0.00048 -0.00157 0.00027
F25 -0.00112 -0.00021 0.00103
F26 -0.00261 -0.00079 0.00001
F27 0.00014 -0.00016 0.00015
F28 0.00005 -0.00047 -0.00035
F29 0.00014 -0.00109 0.00020
F30 0.00204 -0.00041 0.00122
F31 0.00099 0.00061 0.00127
F32 0.00047 -0.00078 -0.00035
F33 0.00108 0.00160 -0.00052
F34 0.00300 -0.00081 -0.00018
F35 0.00051 0.00205 -0.00070
F36 -0.00089 -0.00100 0.00007
Mg1 0.00100 0.00460 -0.00087
Mg2 -0.00042 -0.00016 0.00010
Mg3 0.00100 -0.00039 -0.00659
Mg4 0.00218 -0.00337 0.00545
K1 0.00031 0.00059 -0.00047
K2 -0.00064 0.00052 -0.00046
K3 0.00222 0.00054 0.00110
K4 -0.00020 -0.00071 0.00067
K5 -0.00193 0.00126 0.00195
K6 0.04331 0.00377 -0.00260
K7 -0.00247 0.00040 -0.00252
K8 0.00070 0.00243 0.00006
K9 -0.00032 -0.00026 0.00030
K10 -0.00139 0.00073 -0.00212
K11 -0.00136 -0.00233 0.00040
K12 -0.00136 0.00070 0.00257
Zn1 -0.00224 -0.00142 0.00182
Zn2 -0.02750 0.00119 -0.00007
Zn3 0.00292 -0.00304 -0.00319
Sn1 -0.00232 -0.00332 -0.00255
Sn2 0.00072 0.00028 -0.00274
Sn3 0.00046 -0.00307 0.00754
Sn4 0.00044 -0.00025 -0.00189
Sn5 -0.00051 0.00096 -0.00001

K6 moved by 0.00445 0.01433 0.00000
F1 0.00137 -0.00255 0.00221
F2 -0.00004 0.00197 -0.00220
F3 0.00077 -0.00026 0.00070
F4 -0.00011 0.00041 -0.00067
F5 0.00012 0.00084 0.00081
F6 0.00052 0.00044 0.00180
F7 -0.00024 -0.00073 -0.00126
F8 0.00004 -0.00045 -0.00172
F9 -0.00113 -0.00234 -0.00041
F10 0.00087 -0.00301 -0.00044
F11 -0.00077 0.00102 -0.00049
F12 0.00035 0.00064 -0.00032
F13 -0.00084 0.00146 0.00283
F14 0.00041 -0.00029 0.00125
F15 0.00004 0.00062 0.00107
F16 0.00015 -0.00062 0.00106
F17 0.00026 -0.00018 0.00078
F18 0.00076 -0.00538 0.00053
F19 -0.00277 -0.00055 0.00149
F20 0.00025 -0.00019 -0.00068
F21 0.00183 0.00432 0.00093
F22 0.00016 0.00387 -0.00008
F23 0.00064 0.00293 -0.00032
F24 0.00060 -0.00140 0.00014
F25 -0.00078 0.00426 -0.00038
F26 0.00275 0.00209 -0.00204
F27 -0.00074 0.00107 -0.00206
F28 -0.00026 -0.00143 -0.00097
F29 0.00067 -0.00093 -0.00113
F30 -0.00102 0.00178 0.00188
F31 -0.00054 0.00292 -0.00086
F32 -0.00132 0.00073 0.00141
F33 -0.00043 -0.00148 0.00128
F34 0.00202 0.00292 -0.00018
F35 -0.00074 -0.00034 -0.00200
F36 -0.00086 -0.00034 -0.00019
Mg1 -0.00645 0.00957 -0.00087
Mg2 0.00005 -0.00058 0.00069
Mg3 0.00114 0.00006 0.00484
Mg4 0.00192 -0.00026 -0.00804
K1 0.00033 0.00117 -0.00097
K2 -0.00064 0.00279 -0.00092
K3 0.00209 0.00241 0.00149
K4 -0.00035 -0.00115 0.00118
K5 -0.00103 -0.00170 0.00091
K6 -0.01638 -0.04085 -0.00043
K7 -0.00219 -0.00255 -0.00113
K8 -0.00052 0.00387 -0.00020
K9 -0.00046 -0.00038 0.00070
K10 -0.00035 -0.00105 -0.00194
K11 0.00315 0.00544 0.00030
K12 -0.00037 -0.00141 0.00230
Zn1 -0.00160 0.00131 0.00236
Zn2 0.00731 -0.00848 0.00009
Zn3 0.00185 -0.00148 0.00966
Sn1 0.00747 0.01510 0.00057
Sn2 0.00039 0.00464 -0.00204
Sn3 0.00234 0.00056 -0.00727
Sn4 0.00014 0.00151 -0.00343
Sn5 0.00015 -0.00030 0.00065

K6 moved by -0.00445 -0.01433 0.00000
F1 -0.00104 0.00198 -0.00041
F2 0.00009 -0.00278 0.00180
F3 0.00074 0.00043 0.00127
F4 0.00024 -0.00117 0.00112
F5 0.00051 -0.00015 -0.00074
F6 -0.00106 -0.00025 -0.00219
F7 -0.00151 0.00279 0.00003
F8 -0.00067 -0.00038 0.00133
F9 0.00037 -0.00120 0.00384
F10 0.00129 0.00514 -0.00082
F11 -0.00087 0.00372 -0.00158
F12 0.00097 0.00213 -0.00058
F13 0.00278 -0.00301 0.00003
F14 0.00132 0.00117 -0.00112
F15 0.00013 0.00136 0.00015
F16 -0.00100 0.00063 -0.00210
F17 -0.00059 0.00132 -0.00041
F18 -0.00195 0.00161 0.00216
F19 0.00275 -0.00034 -0.00367
F20 -0.00008 0.00148 -0.00043
F21 -0.00129 -0.00441 0.00057
F22 0.00038 -0.00641 -0.00024
F23 -0.00252 -0.00557 0.00066
F24 0.00047 -0.00171 -0.00031
F25 0.00013 -0.00412 0.00083
F26 -0.00132 -0.00416 -0.00026
F27 0.00044 -0.00098 0.00073
F28 0.00054 0.00145 0.00056
F29 0.00006 -0.00112 0.00124
F30 0.00181 -0.00455 0.00140
F31 0.00176 -0.00360 0.00063
F32 0.00073 -0.00205 -0.00046
F33 0.00213 0.00270 -0.00134
F34 -0.00238 -0.00308 -0.00020
F35 0.00130 0.00268 0.00001
F36 -0.00113 -0.00149 0.00074
Mg1 0.00614 -0.01148 -0.00098
Mg2 -0.00012 0.00011 -0.00072
Mg3 -0.00198 0.00303 -0.00960
Mg4 -0.00227 -0.00067 0.00978
K1 0.00027 0.00015 -0.00011
K2 -0.00076 -0.00149 0.00015
K3 0.00223 -0.00125 0.00060
K4 -0.00023 -0.00036 0.00029
K5 0.00056 0.00094 -0.00227
K6 0.01630 0.04119 -0.00005
K7 -0.00015 -0.00050 0.00259
K8 0.00183 -0.00219 0.00058
K9 -0.00044 -0.00001 -0.00004
K10 0.00094 0.00056 0.00114
K11 -0.00319 -0.00426 0.00057
K12 0.00089 0.00092 -0.00081
Zn1 -0.00229 -0.00382 0.00112
Zn2 -0.00810 0.01289 0.00002
Zn3 -0.00192 0.00020 -0.00820
Sn1 -0.00930 -0.00827 -0.00376
Sn2 0.00112 -0.00411 -0.00291
Sn3 -0.00338 0.00040 0.01188
Sn4 0.00058 -0.00160 -0.00070
Sn5 -0.00025 0.00158 -0.00054

K6 moved by 0.00255 0.00397 0.01424
F1 0.00017 -0.00041 0.00171
F2 0.00055 -0.00030 0.00258
F3 0.00075 -0.00020 -0.00016
F4 -0.00088 -0.00060 -0.00223
F5 0.00118 0.00075 -0.00178
F6 -0.00047 0.00225 0.00362
F7 -0.00056 0.00020 0.00001
F8 0.00028 -0.00170 -0.00288
F9 -0.00107 -0.00326 0.00140
F10 0.00087 -0.00035 0.00083
F11 -0.00079 0.00266 -0.00103
F12 0.00089 0.00200 -0.00161
F13 -0.00143 -0.00154 0.00610
F14 0.00159 0.00158 0.00185
F15 -0.00005 0.00115 -0.00017
F16 -0.00113 0.00164 -0.00258
F17 0.00045 0.00053 -0.00132
F18 -0.00008 -0.00338 0.00151
F19 0.00099 0.00065 0.00255
F20 0.00043 0.00050 -0.00168
F21 0.00081 0.00122 -0.00079
F22 0.00058 -0.00022 0.00405
F23 0.00038 0.00129 -0.00068
F24 -0.00004 -0.00153 -0.00137
F25 0.00089 0.00093 0.00454
F26 0.00019 0.00003 0.00219
F27 -0.00153 0.00064 -0.00360
F28 0.00003 -0.00098 -0.00044
F29 0.00132 -0.00306 -0.00281
F30 -0.00191 -0.00156 0.00564
F31 -0.00154 0.00038 0.00276
F32 0.00017 -0.00046 -0.00159
F33 0.00111 0.00154 -0.00003
F34 0.00037 0.00086 0.00371
F35 -0.00080 -0.00072 -0.00155
F36 -0.00096 -0.00128 -0.00116
Mg1 -0.00202 0.00170 -0.00700
Mg2 -0.00036 0.00019 0.00348
Mg3 0.00472 0.00820 0.00745
Mg4 -0.00429 -0.00771 0.00563
K1 0.00027 0.00028 0.00044
K2 -0.00065 0.00062 -0.00028
K3 0.00209 0.00164 0.00139
K4 -0.00035 -0.00059 0.00284
K5 -0.00266 0.00171 0.00144
K6 -0.00598 -0.01244 -0.03777
K7 0.00117 -0.00469 0.00253
K8 0.00044 0.00141 -0.00137
K9 -0.00034 0.00006 0.00285
K10 0.00203 -0.00259 0.00089
K11 0.00101 0.00222 -0.00211
K12 -0.00154 0.00101 0.00264
Zn1 -0.00159 -0.00033 0.00242
Zn2 0.00372 -0.00068 -0.01079
Zn3 0.00439 0.00597 0.01094
Sn1 0.00310 0.01000 -0.00864
Sn2 0.00037 0.00154 -0.00179
Sn3 -0.00456 -0.00693 0.00414
Sn4 0.00045 -0.00109 0.00093
Sn5 -0.00018 0.00128 0.00456

K6 moved by -0.00255 -0.00397 -0.01424
F1 0.00016 -0.00018 0.00011
F2 -0.00053 -0.00039 -0.00299
F3 0.00076 0.00038 0.00213
F4 0.00100 -0.00016 0.00267
F5 -0.00053 -0.00005 0.00185
F6 -0.00007 -0.00177 -0.00412
F7 -0.00119 0.00185 -0.00125
F8 -0.00091 0.00089 0.00249
F9 0.00031 -0.00030 0.00206
F10 0.00130 0.00247 -0.00211
F11 -0.00085 0.00208 -0.00106
F12 0.00043 0.00079 0.00071
F13 0.00336 -0.00013 -0.00326
F14 0.00014 -0.00072 -0.00175
F15 0.00022 0.00083 0.00140
F16 0.00028 -0.00162 0.00154
F17 -0.00078 0.00063 0.00169
F18 -0.00113 -0.00039 0.00120
F19 -0.00101 -0.00180 -0.00468
F20 -0.00026 0.00079 0.00057
F21 -0.00024 -0.00129 0.00262
F22 0.00002 -0.00236 -0.00437
F23 -0.00226 -0.00398 0.00074
F24 0.00111 -0.00158 0.00121
F25 -0.00142 -0.00073 -0.00416
F26 0.00109 -0.00215 -0.00440
F27 0.00124 -0.00057 0.00229
F28 0.00025 0.00100 0.00005
F29 -0.00058 0.00100 0.00291
F30 0.00277 -0.00120 -0.00225
F31 0.00271 -0.00109 -0.00309
F32 -0.00075 -0.00087 0.00254
F33 0.00058 -0.00032 -0.00002
F34 -0.00073 -0.00098 -0.00410
F35 0.00136 0.00308 -0.00045
F36 -0.00104 -0.00056 0.00170
Mg1 0.00160 -0.00348 0.00519
Mg2 0.00029 -0.00067 -0.00350
Mg3 -0.00547 -0.00493 -0.01209
Mg4 0.00389 0.00665 -0.00398
K1 0.00032 0.00104 -0.00152
K2 -0.00075 0.00069 -0.00051
K3 0.00224 -0.00048 0.00072
K4 -0.00023 -0.00090 -0.00140
K5 0.00215 -0.00244 -0.00280
K6 0.00607 0.01277 0.03746
K7 -0.00355 0.00171 -0.00107
K8 0.00089 0.00024 0.00175
K9 -0.00056 -0.00046 -0.00218
K10 -0.00141 0.00206 -0.00169
K11 -0.00099 -0.00098 0.00300
K12 0.00209 -0.00153 -0.00115
Zn1 -0.00231 -0.00219 0.00109
Zn2 -0.00449 0.00508 0.01091
Zn3 -0.00454 -0.00745 -0.00957
Sn1 -0.00507 -0.00333 0.00532
Sn2 0.00115 -0.00100 -0.00320
Sn3 0.00353 0.00801 0.00061
Sn4 0.00027 0.00098 -0.00506
Sn5 0.00007 0.00002 -0.00446

K7 moved by 0.01500 0.00000 -0.00001
F1 0.00011 -0.00029 0.00083
F2 -0.00026 0.00051 -0.00059
F3 0.00081 -0.00028 0.00116
F4 0.00006 -0.00037 0.00040
F5 0.00031 0.00027 0.00014
F6 -0.00030 0.00039 -0.00040
F7 -0.00070 0.00055 -0.00093
F8 -0.00058 0.00026 0.00028
F9 -0.00037 -0.00178 0.00214
F10 0.00126 0.00132 -0.00055
F11 0.00100 0.00367 -0.00134
F12 0.00086 0.00155 -0.00042
F13 0.00037 -0.00125 0.00103
F14 0.00363 -0.00770 -0.00335
F15 -0.00072 0.00050 0.00066
F16 -0.00066 0.00019 -0.00074
F17 -0.00007 0.00062 0.00014
F18 -0.00113 -0.00163 0.00108
F19 -0.00418 -0.00124 -0.00107
F20 -0.00080 0.00084 0.00000
F21 0.00026 -0.00007 0.00063
F22 0.00231 -0.00105 -0.00116
F23 0.00335 -0.00674 -0.00011
F24 0.00294 -0.00099 -0.00162
F25 0.00013 -0.00008 0.00038
F26 -0.00409 -0.00098 -0.00048
F27 0.00181 -0.00026 -0.00041
F28 0.00020 0.00007 -0.00039
F29 0.00097 -0.00149 -0.00012
F30 0.00000 -0.00138 0.00213
F31 0.00359 -0.00031 -0.00085
F32 0.00671 0.00584 0.00488
F33 0.00090 0.00069 0.00005
F34 -0.00058 -0.00066 -0.00003
F35 0.00036 0.00117 -0.00104
F36 -0.00117 -0.00110 0.00014
Mg1 0.00003 -0.00093 -0.00064
Mg2 0.00013 -0.00019 -0.00029
Mg3 -0.00026 0.00159 -0.00247
Mg4 -0.00026 -0.00049 0.00083
K1 0.00006 0.00130 -0.00145
K2 -0.00068 0.00060 -0.00044
K3 0.00192 -0.00054 0.00125
K4 0.00059 -0.00138 -0.00075
K5 -0.00032 -0.00034 -0.00076
K6 0.00139 -0.00131 0.00250
K7 -0.05321 0.00264 -0.00013
K8 -0.00162 0.00163 0.00124
K9 -0.00051 -0.00017 0.00022
K10 0.00034 -0.00021 -0.00049
K11 -0.00009 0.00066 0.00051
K12 0.00171 0.00152 0.00085
Zn1 -0.00118 0.00027 0.00157
Zn2 -0.00089 0.00540 -0.00460
Zn3 -0.00248 -0.00536 0.00075
Sn1 0.00279 0.00296 -0.00213
Sn2 0.00070 0.00012 -0.00232
Sn3 0.03747 0.00135 0.00267
Sn4 0.00122 -0.00029 -0.00172
Sn5 -0.00316 0.00239 0.00561

K7 moved by -0.01500 0.00000 0.00001
F1 0.00022 -0.00028 0.00099
F2 0.00029 -0.00093 0.00038
F3 0.00070 0.00046 0.00080
F4 0.00007 -0.00039 0.00003
F5 0.00032 0.00043 -0.00008
F6 -0.00025 0.00012 -0.00014
F7 -0.00105 0.00151 -0.00030
F8 -0.00004 -0.00107 -0.00068
F9 -0.00038 -0.00176 0.00130
F10 0.00090 0.00079 -0.00072
F11 -0.00261 0.00113 -0.00075
F12 0.00045 0.00122 -0.00048
F13 0.00154 -0.00072 0.00157
F14 -0.00248 0.00906 0.00359
F15 0.00089 0.00148 0.00058
F16 -0.00018 -0.00018 -0.00030
F17 -0.00027 0.00054 0.00024
F18 -0.00006 -0.00215 0.00162
F19 0.00420 0.00007 -0.00103
F20 0.00097 0.00044 -0.00112
F21 0.00029 -0.00002 0.00086
F22 -0.00172 -0.00153 0.00078
F23 -0.00477 0.00373 0.00041
F24 -0.00192 -0.00213 0.00153
F25 -0.00062 0.00028 -0.00004
F26 0.00528 -0.00115 -0.00171
F27 -0.00212 0.00033 -0.00094
F28 0.00009 -0.00004 0.00000
F29 -0.00023 -0.00056 0.00023
F30 0.00070 -0.00145 0.00109
F31 -0.00228 -0.00031 0.00068
F32 -0.00801 -0.00753 -0.00436
F33 0.00080 0.00054 -0.00011
F34 0.00019 0.00056 -0.00036
F35 0.00020 0.00116 -0.00095
F36 -0.00083 -0.00074 0.00041
Mg1 -0.00044 -0.00091 -0.00120
Mg2 -0.00020 -0.00028 0.00027
Mg3 -0.00059 0.00155 -0.00231
Mg4 -0.00010 -0.00049 0.00084
K1 0.00053 0.00002 0.00038
K2 -0.00071 0.00071 -0.00034
K3 0.00242 0.00171 0.00085
K4 -0.00118 -0.00013 0.00219
K5 -0.00016 -0.00039 -0.00060
K6 -0.00122 0.00164 -0.00282
K7 0.05151 -0.00552 0.00204
K8 0.00293 -0.00001 -0.00091
K9 -0.00039 -0.00022 0.00044
K10 0.00026 -0.00031 -0.00030
K11 0.00010 0.00056 0.00036
K12 -0.00118 -0.00206 0.00063
Zn1 -0.00273 -0.00279 0.00193
Zn2 0.00019 -0.00100 0.00472
Zn3 0.00235 0.00403 0.00077
Sn1 -0.00476 0.00373 -0.00106
Sn2 0.00082 0.00040 -0.00265
Sn3 -0.03837 -0.00020 0.00193
Sn4 -0.00050 0.00020 -0.00243
Sn5 0.00315 -0.00110 -0.00550

K7 moved by 0.00445 0.01433 0.00000
F1 0.00000 -0.00088 0.00079
F2 0.00100 -0.00204 0.00064
F3 0.00101 -0.00216 0.00193
F4 0.00012 -0.00062 0.00009
F5 0.00026 -0.00018 0.00047
F6 -0.00023 -0.00036 0.00022
F7 -0.00058 -0.00179 -0.00169
F8 0.00045 -0.00194 -0.00100
F9 -0.00036 -0.00137 0.00061
F10 0.00167 -0.00026 -0.00108
F11 -0.00076 0.00763 -0.00197
F12 0.00073 0.00049 -0.00008
F13 0.00136 -0.00013 0.00043
F14 -0.00005 0.00584 0.00086
F15 0.00048 0.00197 0.00127
F16 -0.00014 -0.00067 0.00033
F17 -0.00055 0.00084 0.00115
F18 -0.00098 -0.00231 0.00053
F19 -0.00322 0.00104 -0.00128
F20 -0.00126 0.00023 0.00050
F21 0.00032 -0.00013 0.00099
F22 0.00119 0.00250 -0.00091
F23 -0.00069 0.00454 -0.00019
F24 0.00160 0.00130 0.00011
F25 0.00006 -0.00022 0.00164
F26 -0.00276 0.00271 -0.00155
F27 -0.00092 -0.00113 -0.00504
F28 0.00000 0.00004 -0.00137
F29 0.00065 -0.00113 -0.00093
F30 -0.00005 -0.00030 0.00215
F31 0.00132 0.00239 0.00009
F32 0.00395 0.00670 0.00406
F33 0.00085 0.00034 0.00050
F34 -0.00113 -0.00141 0.00065
F35 -0.00073 -0.00229 -0.00107
F36 -0.00120 -0.00109 -0.00044
Mg1 -0.00051 0.00179 -0.00110
Mg2 -0.00034 0.00161 -0.00006
Mg3 -0.00051 0.00096 -0.00187
Mg4 -0.00042 0.00033 -0.00039
K1 0.00086 0.00166 -0.00369
K2 -0.00076 0.00080 -0.00033
K3 0.00068 0.00388 0.00088
K4 -0.00079 -0.00158 0.00193
K5 -0.00022 -0.00083 -0.00058
K6 -0.00134 -0.00071 -0.00215
K7 -0.01276 -0.04011 -0.00270
K8 0.00072 0.00495 0.00785
K9 -0.00035 0.00120 0.00060
K10 0.00037 0.00018 -0.00102
K11 0.00009 0.00242 -0.00016
K12 0.00237 0.00291 0.00112
Zn1 0.00154 0.00615 0.00127
Zn2 0.00339 0.00201 -0.00858
Zn3 -0.00527 0.00964 0.00252
Sn1 -0.00012 0.00167 0.00153
Sn2 0.00104 0.00028 -0.00164
Sn3 0.00941 -0.01330 0.00038
Sn4 0.00038 -0.00026 -0.00411
Sn5 0.00114 -0.00182 0.00913

K7 moved by -0.00445 -0.01433 0.00000
F1 0.00033 0.00031 0.00102
F2 -0.00099 0.00161 -0.00085
F3 0.00050 0.00233 0.00005
F4 0.00001 -0.00015 0.00036
F5 0.00038 0.00087 -0.00039
F6 -0.00031 0.00086 -0.00076
F7 -0.00117 0.00383 0.00044
F8 -0.00108 0.00112 0.00061
F9 -0.00039 -0.00217 0.00284
F10 0.00051 0.00238 -0.00020
F11 -0.00060 -0.00199 -0.00023
F12 0.00060 0.00230 -0.00082
F13 0.00054 -0.00184 0.00218
F14 0.00168 -0.00492 -0.00072
F15 -0.00031 0.00002 -0.00005
F16 -0.00071 0.00069 -0.00137
F17 0.00023 0.00032 -0.00079
F18 -0.00023 -0.00145 0.00216
F19 0.00320 -0.00217 -0.00081
F20 0.00140 0.00107 -0.00159
F21 0.00022 0.00003 0.00050
F22 -0.00059 -0.00508 0.00053
F23 -0.00111 -0.00725 0.00053
F24 -0.00058 -0.00442 -0.00018
F25 -0.00056 0.00042 -0.00131
F26 0.00399 -0.00489 -0.00061
F27 0.00062 0.00114 0.00372
F28 0.00028 -0.00002 0.00096
F29 0.00008 -0.00093 0.00104
F30 0.00076 -0.00254 0.00107
F31 -0.00006 -0.00357 -0.00003
F32 -0.00492 -0.00813 -0.00335
F33 0.00085 0.00089 -0.00055
F34 0.00076 0.00130 -0.00104
F35 0.00129 0.00463 -0.00093
F36 -0.00080 -0.00076 0.00099
Mg1 0.00009 -0.00362 -0.00073
Mg2 0.00026 -0.00207 0.00002
Mg3 -0.00034 0.00219 -0.00292
Mg4 0.00007 -0.00131 0.00206
K1 -0.00026 -0.00034 0.00257
K2 -0.00064 0.00050 -0.00044
K3 0.00362 -0.00270 0.00122
K4 0.00020 0.00009 -0.00047
K5 -0.00026 0.00009 -0.00078
K6 0.00152 0.00109 0.00180
K7 0.01050 0.03685 0.00409
K8 0.00060 -0.00325 -0.00734
K9 -0.00055 -0.00160 0.00005
K10 0.00023 -0.00069 0.00023
K11 -0.00007 -0.00121 0.00104
K12 -0.00188 -0.00345 0.00035
Zn1 -0.00540 -0.00861 0.00221
Zn2 -0.00420 0.00244 0.00876
Zn3 0.00531 -0.01107 -0.00102
Sn1 -0.00184 0.00499 -0.00479
Sn2 0.00048 0.00024 -0.00332
Sn3 -0.01040 0.01427 0.00430
Sn4 0.00035 0.00014 -0.00002
Sn5 -0.00122 0.00319 -0.00904

K7 moved by 0.00255 0.00397 0.01424
F1 -0.00046 0.00001 -0.00041
F2 0.00012 -0.00030 0.00112
F3 0.00089 -0.00050 0.00180
F4 0.00003 -0.00058 -0.00100
F5 0.00039 0.00041 -0.00096
F6 -0.00030 0.00063 -0.00094
F7 -0.00116 0.00035 0.00021
F8 0.00002 -0.00117 0.00021
F9 -0.00040 -0.00195 -0.00104
F10 0.00144 -0.00015 -0.00073
F11 -0.00074 0.00365 0.00198
F12 0.00107 0.00219 -0.00072
F13 0.00081 -0.00109 -0.00058
F14 0.00157 0.00304 0.00365
F15 0.00035 0.00127 -0.00001
F16 -0.00090 0.00079 -0.00185
F17 0.00050 0.00036 -0.00114
F18 0.00053 -0.00379 -0.00107
F19 -0.00463 -0.00057 0.00254
F20 -0.00102 0.00161 0.00100
F21 0.00020 0.00009 -0.00059
F22 0.00113 0.00005 0.01262
F23 -0.00110 -0.00001 0.00342
F24 -0.00451 -0.00265 0.01431
F25 -0.00068 0.00174 -0.00165
F26 0.00277 -0.00105 0.00277
F27 -0.00009 -0.00382 -0.00097
F28 -0.00076 -0.00088 -0.00257
F29 0.00155 -0.00253 -0.00234
F30 0.00132 -0.00131 -0.00006
F31 0.00008 0.00170 0.00433
F32 0.00479 0.00499 0.00635
F33 0.00102 0.00124 -0.00078
F34 0.00012 0.00081 0.00000
F35 0.00014 0.00068 -0.00001
F36 -0.00187 -0.00284 -0.00002
Mg1 -0.00019 -0.00067 -0.00097
Mg2 0.00005 0.00058 0.00057
Mg3 -0.00086 0.00191 0.00111
Mg4 0.00010 -0.00139 0.00307
K1 -0.00038 -0.00187 0.00073
K2 -0.00075 0.00086 0.00100
K3 0.00180 0.00127 -0.00034
K4 -0.00193 0.00057 0.00260
K5 -0.00017 -0.00005 0.00217
K6 0.00289 -0.00302 0.00154
K7 -0.00980 -0.01469 -0.05850
K8 0.00144 0.00956 0.00587
K9 -0.00048 0.00061 0.00079
K10 0.00022 -0.00073 0.00069
K11 0.00001 0.00040 0.00035
K12 0.00098 0.00097 -0.00124
Zn1 -0.00087 -0.00006 -0.00039
Zn2 -0.00584 -0.00548 0.00292
Zn3 -0.00155 0.00269 -0.00484
Sn1 -0.00181 0.00546 0.00221
Sn2 0.00100 0.00083 0.00196
Sn3 0.00573 -0.00507 -0.01118
Sn4 0.00093 -0.00208 -0.00110
Sn5 0.00724 0.00904 0.01434

K7 moved by -0.00255 -0.00397 -0.01424
F1 0.00079 -0.00059 0.00222
F2 -0.00010 -0.00014 -0.00132
F3 0.00062 0.00068 0.00016
F4 0.00010 -0.00018 0.00143
F5 0.00024 0.00029 0.00102
F6 -0.00025 -0.00012 0.00040
F7 -0.00060 0.00171 -0.00142
F8 -0.00065 0.00035 -0.00062
F9 -0.00036 -0.00160 0.00450
F10 0.00073 0.00226 -0.00053
F11 -0.00087 0.00113 -0.00407
F12 0.00024 0.00059 -0.00018
F13 0.00108 -0.00088 0.00318
F14 0.00015 -0.00219 -0.00354
F15 -0.00018 0.00071 0.00122
F16 0.00005 -0.00078 0.00081
F17 -0.00082 0.00079 0.00149
F18 -0.00173 0.00001 0.00377
F19 0.00462 -0.00057 -0.00457
F20 0.00121 -0.00033 -0.00213
F21 0.00033 -0.00018 0.00208
F22 -0.00066 -0.00273 -0.01179
F23 -0.00080 -0.00262 -0.00306
F24 0.00582 -0.00047 -0.01594
F25 0.00019 -0.00152 0.00198
F26 -0.00152 -0.00109 -0.00490
F27 -0.00022 0.00391 -0.00042
F28 0.00104 0.00090 0.00216
F29 -0.00082 0.00049 0.00246
F30 -0.00061 -0.00152 0.00328
F31 0.00122 -0.00231 -0.00447
F32 -0.00588 -0.00657 -0.00567
F33 0.00068 -0.00002 0.00073
F34 -0.00049 -0.00092 -0.00038
F35 0.00041 0.00166 -0.00199
F36 -0.00012 0.00101 0.00055
Mg1 -0.00023 -0.00116 -0.00089
Mg2 -0.00012 -0.00107 -0.00057
Mg3 0.00001 0.00124 -0.00590
Mg4 -0.00045 0.00040 -0.00139
K1 0.00098 0.00321 -0.00180
K2 -0.00065 0.00045 -0.00178
K3 0.00253 -0.00012 0.00244
K4 0.00137 -0.00208 -0.00114
K5 -0.00032 -0.00069 -0.00351
K6 -0.00267 0.00333 -0.00189
K7 0.00798 0.01201 0.06053
K8 -0.00010 -0.00771 -0.00541
K9 -0.00042 -0.00102 -0.00012
K10 0.00038 0.00021 -0.00148
K11 0.00001 0.00083 0.00051
K12 -0.00045 -0.00147 0.00273
Zn1 -0.00304 -0.00249 0.00389
Zn2 0.00499 0.00981 -0.00286
Zn3 0.00149 -0.00399 0.00642
Sn1 -0.00017 0.00122 -0.00548
Sn2 0.00052 -0.00029 -0.00693
Sn3 -0.00684 0.00609 0.01588
Sn4 -0.00021 0.00199 -0.00300
Sn5 -0.00748 -0.00789 -0.01447

K8 moved by 0.01500 0.00000 -0.00001
F1 0.00227 -0.00080 0.00081
F2 -0.00007 0.00078 -0.00066
F3 0.00121 -0.00026 0.00140
F4 0.00000 -0.00040 0.00028
F5 0.00033 0.00029 0.00015
F6 -0.00035 0.00109 0.00028
F7 0.00216 0.00083 -0.00128
F8 -0.00030 -0.00022 -0.00039
F9 -0.00101 -0.00194 0.00234
F10 0.00763 -0.00430 -0.00116
F11 0.00157 0.00251 -0.00229
F12 0.00067 0.00123 -0.00058
F13 -0.00359 -0.00048 0.00104
F14 -0.00329 -0.00208 -0.00252
F15 -0.00003 0.00097 0.00090
F16 -0.00039 0.00001 -0.00036
F17 0.00064 0.00012 -0.00007
F18 0.00146 0.00214 0.00092
F19 0.00646 -0.00744 -0.00551
F20 -0.00055 0.00071 -0.00017
F21 0.00033 0.00027 0.00069
F22 0.00236 0.00136 -0.00064
F23 -0.00091 -0.00128 0.00026
F24 0.00057 -0.00146 -0.00027
F25 -0.00015 -0.00016 0.00034
F26 -0.00053 -0.00107 -0.00147
F27 -0.00025 0.00010 -0.00078
F28 0.00216 0.00033 -0.00117
F29 0.00036 -0.00097 -0.00013
F30 -0.00017 -0.00187 0.00208
F31 0.00073 -0.00059 -0.00029
F32 -0.00090 -0.00029 0.00041
F33 0.00048 0.00038 0.00003
F34 -0.00006 -0.00021 -0.00025
F35 -0.00054 0.00067 -0.00095
F36 -0.00090 -0.00080 0.00031
Mg1 -0.00367 -0.00519 -0.00101
Mg2 -0.00026 -0.00019 -0.00005
Mg3 0.00055 0.00118 -0.00190
Mg4 0.00000 -0.00059 0.00049
K1 0.00029 0.00069 -0.00072
K2 0.00047 -0.00024 -0.00265
K3 0.00290 -0.00162 0.00467
K4 -0.00026 -0.00081 0.00068
K5 -0.00093 0.00011 -0.00136
K6 0.00006 -0.00105 -0.00006
K7 -0.00344 -0.00072 0.00175
K8 -0.04535 0.00902 0.00965
K9 -0.00035 -0.00018 0.00031
K10 0.00024 -0.00014 -0.00048
K11 0.00157 0.00166 0.00045
K12 0.00014 -0.00014 0.00081
Zn1 -0.00115 0.00184 -0.00228
Zn2 0.00015 0.00355 0.00007
Zn3 0.00033 -0.00084 0.00112
Sn1 0.02709 0.00321 -0.00254
Sn2 -0.00153 0.00270 0.00417
Sn3 0.00545 0.00007 -0.00031
Sn4 0.00041 0.00006 -0.00211
Sn5 -0.00009 0.00046 0.00025

K8 moved by -0.01500 0.00000 0.00001
F1 -0.00192 0.00025 0.00103
F2 0.00008 -0.00121 0.00045
F3 0.00031 0.00044 0.00056
F4 0.00013 -0.00036 0.00015
F5 0.00030 0.00041 -0.00008
F6 -0.00019 -0.00058 -0.00082
F7 -0.00390 0.00124 0.00003
F8 -0.00032 -0.00060 -0.00001
F9 0.00025 -0.00160 0.00108
F10 -0.00595 0.00692 -0.00004
F11 -0.00321 0.00223 0.00023
F12 0.00065 0.00155 -0.00032
F13 0.00554 -0.00148 0.00155
F14 0.00496 0.00295 0.00264
F15 0.00020 0.00101 0.00033
F16 -0.00045 0.00000 -0.00068
F17 -0.00097 0.00103 0.00044
F18 -0.00212 -0.00572 0.00197
F19 -0.00578 0.00572 0.00311
F20 0.00072 0.00058 -0.00094
F21 0.00022 -0.00036 0.00079
F22 -0.00176 -0.00395 0.00033
F23 -0.00097 -0.00136 0.00010
F24 0.00049 -0.00165 0.00010
F25 -0.00035 0.00036 0.00000
F26 0.00178 -0.00106 -0.00071
F27 -0.00005 -0.00001 -0.00055
F28 -0.00183 -0.00029 0.00067
F29 0.00037 -0.00109 0.00024
F30 0.00087 -0.00094 0.00114
F31 0.00059 -0.00004 0.00013
F32 0.00030 -0.00102 0.00055
F33 0.00122 0.00085 -0.00009
F34 -0.00031 0.00012 -0.00013
F35 0.00110 0.00166 -0.00104
F36 -0.00109 -0.00104 0.00023
Mg1 0.00330 0.00331 -0.00084
Mg2 0.00019 -0.00029 0.00003
Mg3 -0.00140 0.00195 -0.00287
Mg4 -0.00035 -0.00039 0.00119
K1 0.00031 0.00063 -0.00036
K2 -0.00186 0.00156 0.00188
K3 0.00146 0.00280 -0.00260
K4 -0.00033 -0.00068 0.00078
K5 0.00046 -0.00083 0.00000
K6 0.00012 0.00139 -0.00028
K7 0.00111 -0.00225 -0.00026
K8 0.04604 -0.00738 -0.00933
K9 -0.00055 -0.00022 0.00036
K10 0.00037 -0.00038 -0.00031
K11 -0.00156 -0.00042 0.00042
K12 0.00038 -0.00039 0.00068
Zn1 -0.00280 -0.00435 0.00577
Zn2 -0.00091 0.00085 0.00004
Zn3 -0.00040 -0.00051 0.00039
Sn1 -0.02925 0.00326 -0.00052
Sn2 0.00294 -0.00217 -0.00913
Sn3 -0.00652 0.00091 0.00494
Sn4 0.00031 -0.00016 -0.00202
Sn5 -0.00001 0.00082 -0.00015

K8 moved by 0.00445 0.01433 0.00000
F1 -0.00192 -0.00082 -0.00424
F2 0.00106 -0.00244 0.00063
F3 0.00114 -0.00043 0.00274
F4 0.00010 -0.00082 0.00089
F5 0.00024 -0.00016 0.00056
F6 0.00043 -0.00150 -0.00108
F7 -0.00133 0.00303 0.00126
F8 -0.00025 -0.00105 0.00030
F9 -0.00040 -0.00108 0.00330
F10 -0.00057 0.00775 -0.00062
F11 0.00032 0.00634 -0.00180
F12 0.00096 0.00178 -0.00015
F13 0.00251 -0.00041 0.00292
F14 -0.00116 0.00176 -0.00180
F15 0.00006 0.00123 0.00005
F16 -0.00057 -0.00005 -0.00077
F17 0.00038 0.00030 -0.00146
F18 -0.00084 0.00525 0.00135
F19 -0.00240 0.00256 -0.00137
F20 -0.00058 0.00158 0.00034
F21 0.00034 -0.00105 0.00133
F22 0.00115 0.00949 -0.00159
F23 -0.00068 -0.00267 -0.00027
F24 0.00044 -0.00151 -0.00123
F25 0.00010 -0.00233 0.00122
F26 -0.00059 -0.00152 -0.00211
F27 -0.00017 -0.00056 -0.00073
F28 0.00107 0.00266 0.00034
F29 0.00024 -0.00074 0.00065
F30 -0.00045 -0.00192 0.00239
F31 0.00112 -0.00316 -0.00129
F32 -0.00020 -0.00152 -0.00078
F33 0.00061 0.00021 -0.00061
F34 -0.00095 -0.00336 -0.00040
F35 -0.00109 -0.00064 -0.00006
F36 -0.00096 -0.00113 0.00071
Mg1 -0.00465 0.01167 0.00102
Mg2 -0.00031 0.00052 -0.00136
Mg3 -0.00066 0.00215 -0.00436
Mg4 -0.00046 0.00146 0.00073
K1 0.00032 0.00026 -0.00054
K2 -0.00154 -0.00020 0.00130
K3 0.00005 -0.00015 -0.00162
K4 -0.00029 -0.00068 0.00080
K5 0.00014 0.00083 -0.00439
K6 -0.00142 0.00330 -0.00025
K7 -0.00106 0.00256 0.00843
K8 -0.00489 -0.04527 -0.00056
K9 -0.00037 0.00021 -0.00033
K10 0.00040 0.00118 -0.00014
K11 0.00145 0.00335 0.00093
K12 0.00039 0.00181 0.00028
Zn1 0.00202 -0.00159 -0.00675
Zn2 0.00338 0.00974 -0.00022
Zn3 -0.00037 0.00252 0.00056
Sn1 0.00746 -0.00454 -0.00467
Sn2 0.00309 -0.00316 0.00694
Sn3 -0.00021 0.00124 0.00603
Sn4 0.00028 -0.00101 -0.00117
Sn5 0.00010 0.00073 0.00097

K8 moved by -0.00445 -0.01433 0.00000
F1 0.00225 0.00037 0.00605
F2 -0.00104 0.00201 -0.00084
F3 0.00038 0.00061 -0.00077
F4 0.00004 0.00005 -0.00045
F5 0.00039 0.00086 -0.00050
F6 -0.00097 0.00201 0.00053
F7 -0.00035 -0.00050 -0.00265
F8 -0.00037 0.00023 -0.00070
F9 -0.00035 -0.00248 0.00016
F10 0.00256 -0.00548 -0.00063
F11 -0.00196 -0.00160 -0.00025
F12 0.00036 0.00100 -0.00075
F13 -0.00062 -0.00160 -0.00029
F14 0.00286 -0.00094 0.00191
F15 0.00010 0.00075 0.00117
F16 -0.00028 0.00007 -0.00027
F17 -0.00071 0.00086 0.00182
F18 -0.00014 -0.00896 0.00145
F19 0.00239 -0.00372 -0.00076
F20 0.00074 -0.00028 -0.00145
F21 0.00020 0.00096 0.00015
F22 -0.00084 -0.01342 0.00146
F23 -0.00121 0.00001 0.00064
F24 0.00063 -0.00160 0.00107
F25 -0.00059 0.00255 -0.00089
F26 0.00188 -0.00065 -0.00005
F27 -0.00012 0.00063 -0.00059
F28 -0.00075 -0.00263 -0.00087
F29 0.00049 -0.00132 -0.00054
F30 0.00118 -0.00094 0.00082
F31 0.00019 0.00255 0.00114
F32 -0.00038 0.00019 0.00174
F33 0.00109 0.00103 0.00054
F34 0.00057 0.00325 0.00002
F35 0.00164 0.00298 -0.00193
F36 -0.00103 -0.00072 -0.00016
Mg1 0.00413 -0.01337 -0.00284
Mg2 0.00024 -0.00099 0.00134
Mg3 -0.00019 0.00102 -0.00043
Mg4 0.00012 -0.00245 0.00096
K1 0.00028 0.00105 -0.00053
K2 0.00015 0.00149 -0.00209
K3 0.00428 0.00128 0.00374
K4 -0.00029 -0.00082 0.00065
K5 -0.00062 -0.00156 0.00308
K6 0.00163 -0.00297 -0.00009
K7 -0.00129 -0.00561 -0.00711
K8 0.00654 0.04760 0.00095
K9 -0.00053 -0.00060 0.00099
K10 0.00020 -0.00169 -0.00065
K11 -0.00140 -0.00212 -0.00005
K12 0.00014 -0.00233 0.00119
Zn1 -0.00590 -0.00098 0.01017
Zn2 -0.00422 -0.00540 0.00033
Zn3 0.00031 -0.00387 0.00094
Sn1 -0.00959 0.01127 0.00141
Sn2 -0.00159 0.00358 -0.01189
Sn3 -0.00089 -0.00016 -0.00133
Sn4 0.00044 0.00090 -0.00295
Sn5 -0.00020 0.00056 -0.00088

K8 moved by 0.00255 0.00397 0.01424
F1 -0.00094 -0.00340 0.00024
F2 0.00013 -0.00042 0.00117
F3 0.00048 0.00156 -0.00062
F4 0.00002 -0.00005 -0.00058
F5 0.00041 0.00039 -0.00093
F6 0.00007 -0.00070 0.00006
F7 -0.00131 0.00300 0.00355
F8 -0.00032 -0.00003 -0.00083
F9 -0.00011 -0.00118 0.00276
F10 0.00036 0.00258 0.00327
F11 -0.00081 0.00391 0.00910
F12 0.00060 0.00157 -0.00145
F13 -0.00204 0.00070 0.00218
F14 -0.00410 -0.00126 0.00001
F15 -0.00061 0.00028 -0.00121
F16 -0.00079 0.00014 -0.00202
F17 0.00180 -0.00137 -0.00396
F18 0.00039 0.00129 0.00364
F19 -0.00042 0.00207 0.00337
F20 0.00188 0.00009 -0.00285
F21 0.00026 0.00036 0.00042
F22 0.00048 0.00127 0.00265
F23 -0.00095 -0.00269 0.00015
F24 -0.00029 -0.00249 -0.00237
F25 -0.00006 -0.00041 0.00098
F26 0.00078 -0.00191 0.00051
F27 -0.00071 0.00037 -0.00196
F28 -0.00494 -0.00067 0.02075
F29 0.00068 -0.00103 -0.00123
F30 -0.00029 -0.00065 0.00234
F31 0.00045 -0.00101 0.00076
F32 0.00071 -0.00216 -0.00243
F33 -0.00001 -0.00143 -0.00052
F34 -0.00037 -0.00091 0.00092
F35 0.00057 0.00212 -0.00073
F36 -0.00070 -0.00014 -0.00047
Mg1 -0.00163 0.00353 -0.00613
Mg2 0.00005 -0.00102 0.00199
Mg3 0.00026 0.00018 -0.00112
Mg4 -0.00002 0.00035 0.00163
K1 0.00024 0.00103 0.00200
K2 -0.00295 0.00248 0.00201
K3 0.00511 -0.00332 0.00304
K4 -0.00032 -0.00071 0.00203
K5 -0.00099 -0.00346 0.00088
K6 -0.00021 0.00052 -0.00165
K7 -0.00033 0.00683 0.00637
K8 0.00382 -0.01498 -0.06159
K9 -0.00047 -0.00061 0.00131
K10 0.00026 0.00060 0.00016
K11 0.00049 0.00180 -0.00132
K12 0.00025 -0.00039 0.00065
Zn1 -0.00633 -0.00839 0.00434
Zn2 0.00035 0.00352 -0.00238
Zn3 0.00002 -0.00040 0.00072
Sn1 0.00282 -0.00100 -0.01109
Sn2 0.01005 0.00861 0.01239
Sn3 -0.00057 0.00482 0.00392
Sn4 -0.00035 0.00124 0.00305
Sn5 0.00015 0.00100 0.00448

K8 moved by -0.00255 -0.00397 -0.01424
F1 0.00127 0.00287 0.00165
F2 -0.00012 0.00000 -0.00139
F3 0.00103 -0.00139 0.00259
F4 0.00011 -0.00071 0.00102
F5 0.00023 0.00030 0.00100
F6 -0.00061 0.00121 -0.00058
F7 -0.00042 -0.00095 -0.00481
F8 -0.00030 -0.00079 0.00043
F9 -0.00064 -0.00236 0.00072
F10 0.00183 -0.00048 -0.00454
F11 -0.00062 0.00093 -0.01220
F12 0.00071 0.00120 0.00055
F13 0.00393 -0.00267 0.00048
F14 0.00581 0.00211 0.00004
F15 0.00078 0.00171 0.00244
F16 -0.00005 -0.00013 0.00098
F17 -0.00212 0.00251 0.00432
F18 -0.00139 -0.00496 -0.00083
F19 0.00040 -0.00325 -0.00548
F20 -0.00172 0.00120 0.00174
F21 0.00028 -0.00046 0.00108
F22 0.00012 -0.00385 -0.00295
F23 -0.00094 0.00006 0.00021
F24 0.00136 -0.00061 0.00221
F25 -0.00044 0.00061 -0.00063
F26 0.00048 -0.00023 -0.00271
F27 0.00041 -0.00028 0.00063
F28 0.00502 0.00071 -0.01938
F29 0.00005 -0.00101 0.00134
F30 0.00099 -0.00220 0.00089
F31 0.00087 0.00039 -0.00093
F32 -0.00128 0.00084 0.00338
F33 0.00170 0.00263 0.00046
F34 -0.00001 0.00081 -0.00130
F35 -0.00001 0.00022 -0.00127
F36 -0.00129 -0.00169 0.00101
Mg1 0.00119 -0.00541 0.00423
Mg2 -0.00013 0.00055 -0.00201
Mg3 -0.00110 0.00297 -0.00369
Mg4 -0.00033 -0.00132 0.00004
K1 0.00036 0.00030 -0.00309
K2 0.00152 -0.00115 -0.00279
K3 -0.00081 0.00452 -0.00093
K4 -0.00027 -0.00079 -0.00057
K5 0.00050 0.00269 -0.00225
K6 0.00040 -0.00016 0.00131
K7 -0.00203 -0.01003 -0.00500
K8 -0.00292 0.01640 0.06096
K9 -0.00042 0.00022 -0.00064
K10 0.00034 -0.00110 -0.00096
K11 -0.00046 -0.00059 0.00217
K12 0.00027 -0.00014 0.00084
Zn1 0.00245 0.00593 -0.00080
Zn2 -0.00113 0.00092 0.00250
Zn3 -0.00008 -0.00095 0.00082
Sn1 -0.00474 0.00769 0.00776
Sn2 -0.00834 -0.00794 -0.01713
Sn3 -0.00053 -0.00381 0.00082
Sn4 0.00107 -0.00133 -0.00717
Sn5 -0.00025 0.00026 -0.00438

K9 moved by 0.01500 0.00000 -0.00001
F1 0.00005 -0.00017 0.00096
F2 -0.00035 -0.00011 -0.00106
F3 0.00024 -0.00074 0.00296
F4 -0.00253 -0.00130 0.00232
F5 0.00160 0.00038 -0.00007
F6 0.00000 0.00024 -0.00040
F7 -0.00125 0.00116 0.00021
F8 0.00316 -0.00022 -0.00022
F9 -0.00053 -0.00246 0.00235
F10 0.00101 0.00107 -0.00082
F11 -0.00119 0.00151 -0.00059
F12 -0.00041 0.00517 -0.00051
F13 0.00116 -0.00109 0.00144
F14 0.00082 0.00057 -0.00003
F15 0.00084 0.00107 0.00102
F16 0.00226 -0.00061 -0.00024
F17 -0.00027 0.00102 0.00040
F18 -0.00045 -0.00204 0.00125
F19 0.00010 -0.00069 -0.00114
F20 0.00255 0.00053 -0.00099
F21 0.00366 0.00056 0.00067
F22 0.00024 -0.00130 -0.00032
F23 -0.00120 -0.00227 -0.00025
F24 0.00127 -0.00150 0.00032
F25 -0.00047 0.00016 -0.00080
F26 0.00051 -0.00096 -0.00106
F27 0.00242 -0.00078 -0.00037
F28 0.00008 0.00014 -0.00030
F29 0.00304 -0.00116 -0.00050
F30 0.00007 -0.00143 0.00246
F31 0.00100 -0.00036 -0.00024
F32 -0.00038 -0.00023 0.00068
F33 0.00068 -0.00025 -0.00056
F34 -0.00030 0.00004 -0.00003
F35 0.00321 0.00197 -0.00101
F36 -0.00273 0.00339 0.00021
Mg1 0.00023 -0.00114 -0.00090
Mg2 0.02683 -0.00083 0.00001
Mg3 -0.00206 0.00463 -0.00784
Mg4 -0.00282 0.00227 0.00587
K1 0.00156 0.00311 -0.00060
K2 -0.00076 0.00074 -0.00042
K3 0.00359 -0.00074 0.00308
K4 0.00093 0.00162 0.00066
K5 0.00083 -0.00148 0.00099
K6 -0.00004 0.00021 -0.00004
K7 -0.00124 -0.00139 0.00067
K8 0.00076 0.00089 0.00013
K9 -0.03674 -0.00583 -0.00296
K10 0.00185 -0.00121 -0.00194
K11 -0.00015 0.00059 0.00054
K12 0.00174 -0.00127 -0.00083
Zn1 -0.00349 0.00180 -0.00374
Zn2 0.00001 0.00201 0.00013
Zn3 -0.00298 0.00217 0.00577
Sn1 -0.00116 0.00360 -0.00192
Sn2 0.00104 0.00027 -0.00237
Sn3 -0.00024 0.00059 0.00246
Sn4 -0.00260 -0.00539 -0.00223
Sn5 -0.00300 -0.00452 -0.00003

K9 moved by -0.01500 0.00000 0.00001
F1 0.00028 -0.00040 0.00085
F2 0.00037 -0.00032 0.00084
F3 0.00094 0.00086 -0.00088
F4 0.00289 0.00057 -0.00194
F5 -0.00140 0.00020 -0.00008
F6 -0.00054 0.00026 -0.00015
F7 -0.00051 0.00090 -0.00145
F8 -0.00329 -0.00046 0.00006
F9 -0.00021 -0.00109 0.00111
F10 0.00116 0.00104 -0.00045
F11 -0.00046 0.00323 -0.00150
F12 0.00200 -0.00245 -0.00040
F13 0.00074 -0.00088 0.00116
F14 0.00092 0.00030 0.00015
F15 -0.00067 0.00091 0.00021
F16 -0.00310 0.00064 -0.00077
F17 -0.00005 0.00014 -0.00004
F18 -0.00075 -0.00173 0.00145
F19 -0.00014 -0.00048 -0.00098
F20 -0.00239 0.00079 -0.00014
F21 -0.00312 -0.00065 0.00080
F22 0.00036 -0.00128 0.00000
F23 -0.00068 -0.00038 0.00060
F24 -0.00021 -0.00160 -0.00049
F25 -0.00003 0.00005 0.00114
F26 0.00075 -0.00118 -0.00111
F27 -0.00272 0.00082 -0.00098
F28 0.00020 -0.00012 -0.00011
F29 -0.00232 -0.00091 0.00064
F30 0.00064 -0.00141 0.00077
F31 0.00031 -0.00026 0.00009
F32 -0.00022 -0.00109 0.00028
F33 0.00102 0.00148 0.00051
F34 -0.00007 -0.00015 -0.00036
F35 -0.00266 0.00037 -0.00097
F36 0.00052 -0.00519 0.00033
Mg1 -0.00065 -0.00070 -0.00094
Mg2 -0.02691 0.00036 -0.00004
Mg3 0.00113 -0.00148 0.00305
Mg4 0.00254 -0.00325 -0.00418
K1 -0.00094 -0.00182 -0.00048
K2 -0.00063 0.00057 -0.00036
K3 0.00072 0.00189 -0.00096
K4 -0.00153 -0.00309 0.00079
K5 -0.00130 0.00076 -0.00236
K6 0.00023 0.00015 -0.00030
K7 -0.00112 -0.00163 0.00078
K8 0.00057 0.00078 0.00025
K9 0.03586 0.00548 0.00353
K10 -0.00126 0.00069 0.00113
K11 0.00017 0.00062 0.00033
K12 -0.00121 0.00077 0.00233
Zn1 -0.00032 -0.00432 0.00725
Zn2 -0.00080 0.00238 -0.00003
Zn3 0.00284 -0.00351 -0.00426
Sn1 -0.00083 0.00307 -0.00133
Sn2 0.00048 0.00025 -0.00260
Sn3 -0.00084 0.00044 0.00222
Sn4 0.00324 0.00530 -0.00190
Sn5 0.00299 0.00578 0.00013

K9 moved by 0.00445 0.01433 0.00000
F1 0.00057 -0.00088 0.00110
F2 -0.00032 0.00052 -0.00123
F3 -0.00011 0.00332 0.00213
F4 -0.00220 0.00285 0.00172
F5 0.00017 0.00436 -0.00019
F6 -0.00005 0.00034 -0.00160
F7 -0.00120 0.00172 0.00023
F8 0.00095 0.00353 -0.00026
F9 -0.00088 -0.00286 0.00349
F10 0.00099 0.00093 -0.00055
F11 -0.00174 0.00099 0.00012
F12 0.00111 0.00274 -0.00009
F13 0.00064 -0.00128 0.00253
F14 0.00050 -0.00038 0.00054
F15 -0.00066 -0.00214 0.00040
F16 0.00190 0.00344 0.00295
F17 0.00149 -0.00136 -0.00151
F18 -0.00049 -0.00217 0.00165
F19 0.00021 -0.00061 -0.00042
F20 0.00216 0.00509 -0.00277
F21 0.00199 0.00460 0.00062
F22 0.00030 -0.00137 -0.00012
F23 -0.00239 -0.00374 -0.00084
F24 -0.00025 -0.00466 -0.00042
F25 -0.00052 0.00079 -0.00098
F26 0.00101 -0.00167 -0.00084
F27 0.00096 0.00667 0.00297
F28 -0.00015 -0.00072 0.00010
F29 0.00383 0.00382 -0.00402
F30 0.00017 -0.00096 0.00236
F31 0.00109 -0.00037 -0.00157
F32 0.00149 -0.00270 -0.00136
F33 -0.00037 -0.00136 -0.00130
F34 -0.00007 0.00036 -0.00061
F35 0.00227 0.00584 -0.00089
F36 -0.00032 0.00031 0.00060
Mg1 -0.00010 -0.00139 -0.00037
Mg2 0.00868 -0.00998 -0.00022
Mg3 0.00207 0.00146 -0.01152
Mg4 0.00168 -0.00058 0.01035
K1 0.00279 0.00489 -0.00064
K2 -0.00073 0.00203 0.00013
K3 0.00157 -0.00046 -0.00027
K4 0.00221 0.00342 0.00064
K5 -0.00080 -0.00121 -0.00198
K6 0.00012 -0.00002 0.00018
K7 -0.00117 -0.00008 0.00114
K8 0.00071 0.00125 -0.00036
K9 -0.01659 -0.06077 -0.00193
K10 -0.00009 -0.00127 0.00096
K11 -0.00003 0.00035 0.00073
K12 -0.00019 -0.00128 0.00211
Zn1 0.00081 -0.00191 -0.00657
Zn2 -0.00045 0.00184 0.00076
Zn3 0.00187 -0.00113 0.01049
Sn1 -0.00098 0.00416 -0.00331
Sn2 0.00051 0.00366 -0.00253
Sn3 -0.00082 0.00414 0.00203
Sn4 -0.00626 0.01449 -0.00209
Sn5 -0.00692 0.01540 0.00063

K9 moved by -0.00445 -0.01433 0.00000
F1 -0.00024 0.00030 0.00072
F2 0.00034 -0.00094 0.00102
F3 0.00153 -0.00320 -0.00010
F4 0.00240 -0.00355 -0.00132
F5 0.00032 -0.00374 0.00015
F6 -0.00049 0.00016 0.00106
F7 -0.00055 0.00034 -0.00145
F8 -0.00141 -0.00428 -0.00002
F9 0.00013 -0.00068 -0.00003
F10 0.00117 0.00118 -0.00072
F11 0.00011 0.00374 -0.00221
F12 0.00023 -0.00003 -0.00081
F13 0.00126 -0.00068 0.00008
F14 0.00123 0.00125 -0.00042
F15 0.00082 0.00412 0.00083
F16 -0.00273 -0.00399 -0.00432
F17 -0.00182 0.00251 0.00189
F18 -0.00072 -0.00160 0.00105
F19 -0.00025 -0.00056 -0.00171
F20 -0.00203 -0.00439 0.00203
F21 -0.00145 -0.00468 0.00084
F22 0.00030 -0.00120 -0.00021
F23 0.00050 0.00110 0.00119
F24 0.00132 0.00155 0.00025
F25 0.00002 -0.00058 0.00131
F26 0.00025 -0.00047 -0.00134
F27 -0.00131 -0.00593 -0.00393
F28 0.00044 0.00075 -0.00050
F29 -0.00304 -0.00521 0.00373
F30 0.00055 -0.00187 0.00085
F31 0.00023 -0.00024 0.00140
F32 -0.00208 0.00137 0.00230
F33 0.00207 0.00258 0.00125
F34 -0.00030 -0.00046 0.00023
F35 -0.00172 -0.00351 -0.00108
F36 -0.00170 -0.00207 -0.00005
Mg1 -0.00032 -0.00045 -0.00148
Mg2 -0.00874 0.00950 0.00020
Mg3 -0.00291 0.00162 0.00667
Mg4 -0.00204 -0.00034 -0.00873
K1 -0.00224 -0.00361 -0.00044
K2 -0.00066 -0.00073 -0.00092
K3 0.00275 0.00164 0.00236
K4 -0.00275 -0.00488 0.00081
K5 0.00033 0.00045 0.00064
K6 0.00007 0.00037 -0.00051
K7 -0.00118 -0.00294 0.00032
K8 0.00062 0.00042 0.00074
K9 0.01570 0.06021 0.00257
K10 0.00068 0.00077 -0.00174
K11 0.00004 0.00087 0.00013
K12 0.00071 0.00074 -0.00063
Zn1 -0.00472 -0.00054 0.01011
Zn2 -0.00035 0.00255 -0.00064
Zn3 -0.00192 -0.00027 -0.00891
Sn1 -0.00100 0.00251 0.00007
Sn2 0.00101 -0.00313 -0.00245
Sn3 -0.00025 -0.00312 0.00267
Sn4 0.00710 -0.01470 -0.00204
Sn5 0.00670 -0.01400 -0.00052

K9 moved by 0.00255 0.00397 0.01424
F1 0.00014 -0.00052 0.00000
F2 -0.00104 -0.00032 -0.00282
F3 0.00120 0.00129 0.00475
F4 0.00147 0.00122 0.00360
F5 -0.00018 0.00137 0.00418
F6 0.00011 -0.00126 -0.00290
F7 0.00016 0.00110 -0.00249
F8 0.00119 0.00082 0.00396
F9 -0.00025 -0.00091 0.00122
F10 0.00114 0.00136 -0.00205
F11 -0.00052 0.00345 -0.00092
F12 0.00066 0.00198 0.00360
F13 0.00172 0.00049 -0.00018
F14 0.00091 0.00081 -0.00044
F15 0.00025 -0.00024 0.00146
F16 0.00220 0.00083 0.00675
F17 0.00017 -0.00042 0.00118
F18 -0.00069 -0.00146 0.00075
F19 -0.00033 -0.00059 -0.00201
F20 -0.00097 0.00119 0.00482
F21 0.00121 0.00140 0.00022
F22 0.00025 -0.00124 -0.00139
F23 -0.00209 -0.00385 -0.00064
F24 0.00068 -0.00267 0.00075
F25 -0.00150 -0.00004 -0.00275
F26 0.00058 -0.00134 -0.00202
F27 0.00165 0.00351 0.00680
F28 0.00009 0.00031 -0.00035
F29 -0.00070 -0.00001 0.00541
F30 0.00126 -0.00077 -0.00032
F31 0.00159 -0.00195 -0.00295
F32 0.00012 -0.00170 0.00141
F33 -0.00008 -0.00155 -0.00109
F34 -0.00020 -0.00060 -0.00183
F35 0.00143 0.00301 -0.00334
F36 -0.00088 -0.00012 0.00420
Mg1 -0.00039 -0.00034 0.00266
Mg2 0.00528 -0.00321 -0.01080
Mg3 -0.00525 -0.00608 0.00196
Mg4 0.00464 0.00792 0.01233
K1 0.00119 0.00221 -0.00276
K2 -0.00079 0.00145 0.00014
K3 0.00403 -0.00210 0.00268
K4 0.00053 0.00062 -0.00138
K5 0.00137 -0.00291 0.00097
K6 0.00012 0.00048 0.00235
K7 -0.00129 -0.00079 0.00121
K8 0.00066 0.00030 0.00119
K9 -0.01123 -0.01877 -0.04657
K10 -0.00117 0.00135 0.00148
K11 0.00004 0.00090 0.00292
K12 -0.00105 0.00134 0.00249
Zn1 -0.00697 -0.00774 0.00465
Zn2 -0.00057 0.00284 0.00374
Zn3 0.00434 0.00734 0.01172
Sn1 -0.00129 0.00206 0.00094
Sn2 0.00106 0.00119 -0.00193
Sn3 -0.00019 0.00155 0.00300
Sn4 -0.00185 0.00380 -0.01001
Sn5 -0.00202 0.00399 -0.00763

K9 moved by -0.00255 -0.00397 -0.01424
F1 0.00018 -0.00004 0.00181
F2 0.00105 -0.00011 0.00260
F3 0.00028 -0.00113 -0.00274
F4 -0.00132 -0.00198 -0.00321
F5 0.00055 -0.00079 -0.00434
F6 -0.00066 0.00178 0.00236
F7 -0.00190 0.00096 0.00126
F8 -0.00151 -0.00151 -0.00414
F9 -0.00051 -0.00264 0.00222
F10 0.00103 0.00076 0.00077
F11 -0.00112 0.00128 -0.00115
F12 0.00066 0.00077 -0.00450
F13 0.00018 -0.00248 0.00279
F14 0.00082 0.00005 0.00057
F15 -0.00009 0.00222 -0.00024
F16 -0.00306 -0.00120 -0.00804
F17 -0.00050 0.00158 -0.00083
F18 -0.00051 -0.00231 0.00194
F19 0.00028 -0.00058 -0.00010
F20 0.00112 0.00006 -0.00592
F21 -0.00069 -0.00152 0.00057
F22 0.00036 -0.00134 0.00107
F23 0.00020 0.00118 0.00101
F24 0.00039 -0.00043 -0.00091
F25 0.00101 0.00025 0.00309
F26 0.00069 -0.00081 -0.00015
F27 -0.00196 -0.00297 -0.00788
F28 0.00019 -0.00028 -0.00006
F29 0.00143 -0.00202 -0.00530
F30 -0.00055 -0.00207 0.00353
F31 -0.00027 0.00131 0.00278
F32 -0.00071 0.00037 -0.00043
F33 0.00179 0.00280 0.00103
F34 -0.00018 0.00050 0.00145
F35 -0.00086 -0.00065 0.00150
F36 -0.00112 -0.00169 -0.00366
Mg1 -0.00002 -0.00150 -0.00450
Mg2 -0.00535 0.00274 0.01079
Mg3 0.00445 0.00931 -0.00673
Mg4 -0.00510 -0.00905 -0.01084
K1 -0.00059 -0.00088 0.00169
K2 -0.00060 -0.00014 -0.00091
K3 0.00031 0.00324 -0.00058
K4 -0.00112 -0.00213 0.00282
K5 -0.00187 0.00220 -0.00232
K6 0.00007 -0.00013 -0.00269
K7 -0.00107 -0.00222 0.00023
K8 0.00067 0.00137 -0.00081
K9 0.01032 0.01833 0.04720
K10 0.00179 -0.00187 -0.00227
K11 -0.00002 0.00031 -0.00204
K12 0.00156 -0.00185 -0.00101
Zn1 0.00302 0.00516 -0.00120
Zn2 -0.00024 0.00157 -0.00363
Zn3 -0.00430 -0.00854 -0.01006
Sn1 -0.00069 0.00462 -0.00418
Sn2 0.00046 -0.00067 -0.00302
Sn3 -0.00089 -0.00051 0.00166
Sn4 0.00258 -0.00384 0.00594
Sn5 0.00192 -0.00277 0.00768

K10 moved by 0.01500 0.00000 -0.00001
F1 0.00296 -0.00077 0.00121
F2 -0.00027 -0.00017 -0.00100
F3 0.00063 0.00012 0.00008
F4 0.00335 -0.00068 0.00070
F5 0.00036 -0.00024 -0.00104
F6 0.00010 0.00006 -0.00064
F7 -0.00058 0.00098 -0.00073
F8 -0.00007 -0.00042 -0.00028
F9 -0.00019 -0.00171 0.00174
F10 0.00088 0.00026 -0.00118
F11 -0.00086 0.00237 -0.00118
F12 0.00357 0.00176 -0.00062
F13 0.00106 -0.00014 0.00092
F14 0.00090 0.00037 0.00018
F15 -0.00042 0.00038 0.00084
F16 -0.00220 -0.00205 0.00308
F17 0.00209 0.00210 -0.00080
F18 -0.00069 -0.00157 0.00143
F19 -0.00002 -0.00045 -0.00099
F20 -0.00032 0.00075 0.00010
F21 -0.00201 0.00188 0.00096
F22 0.00002 -0.00218 0.00038
F23 -0.00105 -0.00141 0.00008
F24 0.00055 -0.00144 -0.00019
F25 0.00088 -0.00043 0.00139
F26 0.00100 -0.00120 -0.00094
F27 -0.00024 0.00014 -0.00055
F28 0.00103 0.00001 0.00015
F29 0.00011 -0.00015 0.00053
F30 0.00333 -0.00183 0.00110
F31 0.00030 -0.00019 0.00078
F32 -0.00020 -0.00082 0.00037
F33 0.00169 0.00310 0.00025
F34 0.00313 0.00071 -0.00040
F35 0.00018 0.00127 -0.00078
F36 -0.00111 -0.00175 -0.00013
Mg1 -0.00235 0.00206 0.00442
Mg2 -0.00283 0.00236 0.00459
Mg3 -0.00218 -0.00495 -0.00272
Mg4 0.02714 -0.00045 0.00036
K1 0.00140 -0.00071 0.00155
K2 0.00080 0.00248 -0.00044
K3 0.00205 0.00056 0.00109
K4 -0.00036 -0.00072 0.00072
K5 0.00111 0.00204 -0.00076
K6 0.00178 -0.00101 0.00166
K7 -0.00114 -0.00144 0.00061
K8 0.00060 0.00097 0.00013
K9 0.00111 -0.00108 -0.00125
K10 -0.03726 -0.00270 -0.00234
K11 0.00171 -0.00060 -0.00166
K12 0.00010 -0.00023 0.00082
Zn1 -0.00156 -0.00148 0.00182
Zn2 -0.00317 0.00502 -0.00480
Zn3 0.00045 -0.00083 0.00071
Sn1 -0.00119 0.00302 -0.00155
Sn2 -0.00274 -0.00381 -0.00262
Sn3 -0.00061 0.00072 0.00213
Sn4 -0.00106 0.00341 -0.00711
Sn5 0.00031 0.00072 0.00008

K10 moved by -0.01500 0.00000 0.00001
F1 -0.00262 0.00019 0.00062
F2 0.00028 -0.00026 0.00080
F3 0.00089 0.00005 0.00188
F4 -0.00321 -0.00009 -0.00026
F5 0.00061 0.00102 0.00125
F6 -0.00107 0.00034 -0.00010
F7 -0.00117 0.00107 -0.00050
F8 -0.00056 -0.00040 -0.00011
F9 -0.00056 -0.00183 0.00171
F10 0.00128 0.00187 -0.00009
F11 -0.00077 0.00236 -0.00090
F12 -0.00226 0.00100 -0.00026
F13 0.00083 -0.00184 0.00170
F14 0.00083 0.00050 -0.00006
F15 0.00058 0.00161 0.00037
F16 0.00119 0.00207 -0.00412
F17 -0.00239 -0.00091 0.00116
F18 -0.00051 -0.00220 0.00127
F19 -0.00003 -0.00072 -0.00112
F20 0.00048 0.00055 -0.00122
F21 0.00227 -0.00187 0.00053
F22 0.00059 -0.00040 -0.00070
F23 -0.00084 -0.00124 0.00028
F24 0.00051 -0.00167 0.00003
F25 -0.00097 0.00074 -0.00121
F26 0.00025 -0.00094 -0.00124
F27 -0.00006 -0.00006 -0.00078
F28 -0.00074 0.00001 -0.00054
F29 0.00062 -0.00191 -0.00043
F30 -0.00261 -0.00102 0.00212
F31 0.00102 -0.00043 -0.00094
F32 -0.00038 -0.00051 0.00059
F33 0.00039 -0.00202 -0.00031
F34 -0.00350 -0.00081 0.00002
F35 0.00038 0.00107 -0.00121
F36 -0.00088 -0.00009 0.00067
Mg1 0.00200 -0.00390 -0.00627
Mg2 0.00268 -0.00284 -0.00463
Mg3 0.00142 0.00810 -0.00206
Mg4 -0.02744 -0.00054 0.00133
K1 -0.00082 0.00201 -0.00261
K2 -0.00218 -0.00120 -0.00034
K3 0.00227 0.00060 0.00100
K4 -0.00022 -0.00079 0.00073
K5 -0.00160 -0.00274 -0.00059
K6 -0.00158 0.00138 -0.00203
K7 -0.00122 -0.00157 0.00084
K8 0.00073 0.00071 0.00026
K9 -0.00199 0.00069 0.00194
K10 0.03753 0.00219 0.00173
K11 -0.00171 0.00180 0.00250
K12 0.00042 -0.00028 0.00066
Zn1 -0.00233 -0.00103 0.00168
Zn2 0.00229 -0.00063 0.00491
Zn3 -0.00051 -0.00051 0.00080
Sn1 -0.00079 0.00364 -0.00169
Sn2 0.00419 0.00437 -0.00235
Sn3 -0.00046 0.00030 0.00256
Sn4 0.00187 -0.00352 0.00299
Sn5 -0.00041 0.00056 0.00002

K10 moved by 0.00445 0.01433 0.00000
F1 0.00220 -0.00052 0.00167
F2 -0.00021 0.00052 -0.00105
F3 0.00045 0.00079 -0.00025
F4 0.00076 0.00213 -0.00065
F5 -0.00052 0.00407 -0.00091
F6 -0.00056 0.00436 -0.00050
F7 -0.00063 0.00114 -0.00193
F8 0.00003 -0.00040 -0.00173
F9 -0.00009 -0.00512 0.00218
F10 0.00024 -0.00017 -0.00185
F11 -0.00087 0.00226 -0.00095
F12 0.00214 0.00561 -0.00099
F13 0.00124 -0.00329 0.00208
F14 0.00077 0.00017 0.00079
F15 -0.00017 0.00011 0.00157
F16 -0.00197 0.00205 0.00164
F17 0.00269 0.01173 -0.00212
F18 0.00157 -0.00431 -0.00041
F19 0.00009 -0.00068 -0.00014
F20 -0.00084 0.00183 0.00048
F21 0.00209 0.00295 0.00075
F22 -0.00048 -0.00282 0.00115
F23 -0.00121 -0.00192 0.00034
F24 0.00030 -0.00231 0.00015
F25 -0.00033 0.00369 0.00103
F26 0.00143 -0.00202 0.00078
F27 0.00019 -0.00058 -0.00047
F28 -0.00109 -0.00289 -0.00053
F29 0.00201 -0.00347 -0.00112
F30 0.00023 0.00255 0.00244
F31 0.00023 0.00042 0.00093
F32 -0.00033 -0.00092 0.00097
F33 0.00109 0.00345 0.00011
F34 0.00174 0.00467 -0.00021
F35 0.00051 0.00183 -0.00137
F36 -0.00252 -0.00337 -0.00076
Mg1 0.00176 -0.00143 0.00795
Mg2 0.00192 -0.00050 0.00976
Mg3 -0.00756 0.01365 -0.00202
Mg4 0.00820 -0.01061 0.00052
K1 -0.00028 -0.00024 -0.00185
K2 0.00138 0.00381 -0.00015
K3 0.00213 0.00026 0.00132
K4 -0.00041 0.00101 0.00119
K5 0.00253 0.00430 -0.00095
K6 -0.00035 -0.00070 -0.00164
K7 -0.00112 -0.00107 0.00009
K8 0.00076 0.00227 0.00061
K9 -0.00089 -0.00121 0.00184
K10 -0.01301 -0.05858 0.00306
K11 -0.00054 -0.00072 0.00180
K12 0.00024 -0.00050 0.00093
Zn1 -0.00177 -0.00184 0.00236
Zn2 0.00153 0.00218 -0.00958
Zn3 0.00005 -0.00108 0.00127
Sn1 -0.00249 0.00917 -0.00366
Sn2 -0.00497 0.01415 -0.00165
Sn3 -0.00072 0.00179 0.00050
Sn4 0.00349 0.00033 -0.01259
Sn5 -0.00007 0.00403 0.00002

K10 moved by -0.00445 -0.01433 0.00000
F1 -0.00188 -0.00038 -0.00004
F2 0.00023 -0.00095 0.00083
F3 0.00107 -0.00061 0.00222
F4 -0.00064 -0.00250 0.00130
F5 0.00127 -0.00330 0.00107
F6 -0.00013 -0.00393 -0.00013
F7 -0.00112 0.00091 0.00070
F8 -0.00065 -0.00041 0.00133
F9 -0.00066 0.00157 0.00128
F10 0.00193 0.00228 0.00059
F11 -0.00077 0.00247 -0.00113
F12 -0.00083 -0.00285 0.00011
F13 0.00066 0.00132 0.00054
F14 0.00096 0.00070 -0.00067
F15 0.00033 0.00186 -0.00035
F16 0.00109 -0.00210 -0.00265
F17 -0.00318 -0.01165 0.00298
F18 -0.00278 0.00054 0.00312
F19 -0.00013 -0.00048 -0.00197
F20 0.00101 -0.00055 -0.00160
F21 -0.00158 -0.00297 0.00074
F22 0.00108 0.00025 -0.00147
F23 -0.00067 -0.00071 0.00002
F24 0.00076 -0.00080 -0.00032
F25 -0.00004 -0.00341 -0.00078
F26 -0.00017 -0.00012 -0.00295
F27 -0.00049 0.00067 -0.00087
F28 0.00137 0.00292 0.00013
F29 -0.00127 0.00143 0.00123
F30 0.00044 -0.00480 0.00048
F31 0.00108 -0.00103 -0.00110
F32 -0.00026 -0.00041 -0.00002
F33 0.00064 -0.00229 -0.00017
F34 -0.00211 -0.00476 -0.00018
F35 0.00004 0.00051 -0.00063
F36 0.00052 0.00154 0.00129
Mg1 -0.00219 -0.00034 -0.00985
Mg2 -0.00198 -0.00003 -0.00973
Mg3 0.00658 -0.01041 -0.00275
Mg4 -0.00856 0.00962 0.00116
K1 0.00087 0.00159 0.00076
K2 -0.00282 -0.00253 -0.00064
K3 0.00219 0.00091 0.00077
K4 -0.00018 -0.00250 0.00027
K5 -0.00296 -0.00500 -0.00041
K6 0.00055 0.00103 0.00131
K7 -0.00123 -0.00195 0.00136
K8 0.00057 -0.00060 -0.00024
K9 0.00000 0.00080 -0.00119
K10 0.01379 0.05846 -0.00409
K11 0.00055 0.00196 -0.00092
K12 0.00029 -0.00002 0.00056
Zn1 -0.00212 -0.00067 0.00113
Zn2 -0.00232 0.00215 0.00964
Zn3 -0.00012 -0.00027 0.00025
Sn1 0.00051 -0.00249 0.00039
Sn2 0.00660 -0.01376 -0.00333
Sn3 -0.00036 -0.00078 0.00419
Sn4 -0.00279 -0.00037 0.00856
Sn5 -0.00002 -0.00275 0.00010

K10 moved by 0.00255 0.00397 0.01424
F1 0.00269 -0.00310 0.00584
F2 -0.00115 -0.00028 -0.00292
F3 -0.00032 -0.00005 -0.00183
F4 0.00119 -0.00033 0.00405
F5 -0.00128 0.00109 0.00331
F6 -0.00114 0.00116 0.00366
F7 -0.00025 -0.00052 -0.00338
F8 0.00030 -0.00178 -0.00301
F9 -0.00027 -0.00274 0.00345
F10 0.00049 -0.00056 -0.00169
F11 -0.00084 0.00239 -0.00228
F12 0.00314 0.00574 -0.00048
F13 0.00069 -0.00088 0.00214
F14 0.00075 0.00059 -0.00083
F15 0.00108 0.00221 0.00168
F16 0.00037 0.00185 0.00128
F17 -0.00112 0.00058 0.00371
F18 -0.00036 -0.00279 0.00223
F19 0.00011 -0.00068 -0.00238
F20 0.00048 0.00077 -0.00199
F21 0.00069 0.00102 0.00509
F22 0.00054 -0.00026 -0.00021
F23 -0.00065 -0.00064 -0.00093
F24 0.00049 -0.00123 -0.00030
F25 0.00029 0.00127 0.00433
F26 -0.00042 0.00097 -0.00342
F27 -0.00023 -0.00020 -0.00174
F28 0.00015 -0.00100 0.00071
F29 0.00107 -0.00216 0.00038
F30 0.00014 -0.00080 0.00604
F31 0.00186 -0.00025 -0.00226
F32 -0.00013 -0.00052 -0.00029
F33 0.00077 0.00158 0.00425
F34 0.00147 0.00237 0.00068
F35 0.00021 0.00058 -0.00254
F36 -0.00205 -0.00311 -0.00072
Mg1 0.00480 0.00681 0.00990
Mg2 0.00445 0.00741 0.01186
Mg3 -0.00291 0.00515 -0.00881
Mg4 0.00496 -0.00352 -0.00993
K1 0.00201 -0.00203 0.00108
K2 0.00015 0.00208 -0.00244
K3 0.00217 0.00083 0.00331
K4 -0.00042 0.00022 0.00115
K5 0.00059 0.00101 -0.00314
K6 0.00176 -0.00220 0.00115
K7 -0.00125 -0.00197 0.00180
K8 0.00061 0.00152 0.00080
K9 -0.00190 0.00124 0.00225
K10 -0.00865 -0.01264 -0.04387
K11 -0.00193 0.00231 0.00253
K12 0.00035 -0.00007 0.00327
Zn1 -0.00216 -0.00052 0.00534
Zn2 -0.00481 -0.00564 0.00460
Zn3 -0.00040 -0.00019 0.00466
Sn1 -0.00070 0.00313 -0.00199
Sn2 -0.00117 0.00441 -0.00956
Sn3 -0.00031 -0.00082 0.00545
Sn4 -0.00419 -0.00853 0.00077
Sn5 0.00023 0.00179 0.00067

K10 moved by -0.00255 -0.00397 -0.01424
F1 -0.00239 0.00230 -0.00422
F2 0.00118 -0.00015 0.00272
F3 0.00182 0.00023 0.00379
F4 -0.00105 -0.00015 -0.00340
F5 0.00211 -0.00029 -0.00305
F6 0.00038 -0.00075 -0.00439
F7 -0.00150 0.00259 0.00216
F8 -0.00092 0.00095 0.00260
F9 -0.00049 -0.00080 0.00000
F10 0.00169 0.00269 0.00042
F11 -0.00079 0.00235 0.00019
F12 -0.00180 -0.00290 0.00025
F13 0.00121 -0.00109 0.00046
F14 0.00098 0.00028 0.00095
F15 -0.00090 -0.00023 -0.00044
F16 -0.00123 -0.00184 -0.00227
F17 0.00080 0.00062 -0.00337
F18 -0.00084 -0.00097 0.00046
F19 -0.00016 -0.00049 0.00025
F20 -0.00032 0.00053 0.00088
F21 -0.00016 -0.00110 -0.00359
F22 0.00007 -0.00231 -0.00013
F23 -0.00123 -0.00200 0.00129
F24 0.00058 -0.00187 0.00014
F25 -0.00077 -0.00104 -0.00403
F26 0.00168 -0.00313 0.00125
F27 -0.00007 0.00027 0.00042
F28 0.00013 0.00103 -0.00112
F29 -0.00033 0.00011 -0.00026
F30 0.00058 -0.00201 -0.00284
F31 -0.00055 -0.00037 0.00209
F32 -0.00046 -0.00081 0.00126
F33 0.00093 -0.00038 -0.00431
F34 -0.00187 -0.00251 -0.00183
F35 0.00034 0.00177 0.00055
F36 0.00005 0.00125 0.00127
Mg1 -0.00532 -0.00878 -0.01191
Mg2 -0.00443 -0.00774 -0.01169
Mg3 0.00206 -0.00206 0.00397
Mg4 -0.00531 0.00254 0.01159
K1 -0.00140 0.00333 -0.00217
K2 -0.00154 -0.00076 0.00167
K3 0.00215 0.00033 -0.00120
K4 -0.00017 -0.00171 0.00030
K5 -0.00107 -0.00176 0.00177
K6 -0.00158 0.00257 -0.00148
K7 -0.00111 -0.00105 -0.00036
K8 0.00072 0.00015 -0.00041
K9 0.00098 -0.00163 -0.00159
K10 0.00929 0.01194 0.04315
K11 0.00197 -0.00110 -0.00166
K12 0.00018 -0.00044 -0.00180
Zn1 -0.00172 -0.00200 -0.00185
Zn2 0.00406 0.01012 -0.00447
Zn3 0.00032 -0.00115 -0.00314
Sn1 -0.00128 0.00353 -0.00124
Sn2 0.00270 -0.00383 0.00465
Sn3 -0.00076 0.00185 -0.00076
Sn4 0.00487 0.00836 -0.00495
Sn5 -0.00032 -0.00050 -0.00058

K11 moved by 0.01500 0.00000 -0.00001
F1 0.00186 -0.00181 0.00246
F2 0.00006 -0.00128 0.00200
F3 0.00043 0.00022 0.00017
F4 -0.00003 -0.00030 0.00036
F5 0.00059 0.00032 -0.00008
F6 -0.00091 -0.00050 -0.00181
F7 -0.00093 0.00014 -0.00233
F8 -0.00069 -0.00034 0.00072
F9 -0.00022 -0.00164 0.00155
F10 0.00122 0.00229 -0.00070
F11 -0.00135 0.00137 -0.00155
F12 0.00053 0.00144 -0.00024
F13 0.00125 -0.00122 0.00103
F14 0.00093 0.00097 0.00021
F15 0.00010 0.00099 0.00025
F16 -0.00064 0.00016 -0.00137
F17 -0.00089 0.00071 0.00118
F18 0.00183 -0.00082 0.00103
F19 0.00024 -0.00080 -0.00082
F20 0.00038 0.00066 -0.00069
F21 0.00010 -0.00086 0.00024
F22 0.00061 -0.00123 -0.00016
F23 -0.00127 -0.00234 0.00062
F24 0.00058 -0.00161 0.00004
F25 0.00309 -0.00039 0.00066
F26 0.00007 -0.00023 -0.00159
F27 0.00020 -0.00013 -0.00048
F28 -0.00069 -0.00058 -0.00003
F29 0.00043 -0.00124 0.00003
F30 -0.00014 -0.00045 0.00208
F31 0.00388 -0.00088 -0.00063
F32 -0.00034 -0.00047 0.00053
F33 0.00400 0.00101 -0.00021
F34 -0.00079 0.00201 -0.00019
F35 0.00356 0.00204 -0.00103
F36 -0.00109 -0.00101 0.00019
Mg1 0.02714 -0.00074 -0.00114
Mg2 0.00039 -0.00038 -0.00008
Mg3 -0.00009 0.00173 -0.00239
Mg4 -0.00272 0.00213 0.00566
K1 0.00019 0.00065 -0.00046
K2 0.00069 -0.00147 0.00275
K3 0.00378 -0.00062 -0.00116
K4 -0.00029 -0.00069 0.00063
K5 -0.00035 -0.00031 -0.00069
K6 0.00147 0.00308 -0.00017
K7 -0.00127 -0.00140 0.00071
K8 0.00223 0.00182 0.00013
K9 -0.00061 -0.00018 0.00039
K10 0.00202 -0.00135 -0.00244
K11 -0.03880 -0.00201 0.00097
K12 0.00191 -0.00139 0.00269
Zn1 -0.00388 0.00076 0.00657
Zn2 -0.00236 -0.00405 -0.00002
Zn3 -0.00267 0.00212 -0.00420
Sn1 -0.00265 0.00238 -0.00102
Sn2 -0.00045 0.00475 -0.00815
Sn3 -0.00033 0.00035 0.00240
Sn4 0.00090 -0.00030 -0.00204
Sn5 -0.00019 0.00087 -0.00017

K11 moved by -0.01500 0.00000 0.00001
F1 -0.00192 0.00114 -0.00051
F2 0.00028 0.00091 -0.00232
F3 0.00108 -0.00005 0.00181
F4 0.00016 -0.00047 0.00008
F5 0.00004 0.00038 0.00016
F6 0.00068 0.00108 0.00139
F7 -0.00115 0.00184 0.00098
F8 0.00008 -0.00048 -0.00111
F9 -0.00053 -0.00191 0.00190
F10 0.00135 -0.00037 -0.00058
F11 -0.00029 0.00337 -0.00053
F12 0.00079 0.00133 -0.00067
F13 0.00065 -0.00076 0.00157
F14 0.00080 -0.00010 -0.00009
F15 0.00007 0.00099 0.00097
F16 -0.00020 -0.00014 0.00033
F17 0.00055 0.00044 -0.00082
F18 -0.00301 -0.00292 0.00167
F19 -0.00028 -0.00038 -0.00130
F20 -0.00021 0.00062 -0.00043
F21 0.00045 0.00077 0.00124
F22 0.00000 -0.00133 -0.00017
F23 -0.00061 -0.00030 -0.00026
F24 0.00049 -0.00150 -0.00020
F25 -0.00359 0.00060 -0.00033
F26 0.00119 -0.00192 -0.00058
F27 -0.00050 0.00021 -0.00086
F28 0.00097 0.00061 -0.00038
F29 0.00031 -0.00082 0.00008
F30 0.00085 -0.00239 0.00114
F31 -0.00257 0.00026 0.00047
F32 -0.00025 -0.00086 0.00043
F33 -0.00231 0.00020 0.00016
F34 0.00008 -0.00200 -0.00019
F35 -0.00300 0.00029 -0.00094
F36 -0.00090 -0.00083 0.00036
Mg1 -0.02750 -0.00110 -0.00071
Mg2 -0.00045 -0.00010 0.00005
Mg3 -0.00076 0.00142 -0.00240
Mg4 0.00229 -0.00312 -0.00400
K1 0.00041 0.00066 -0.00063
K2 -0.00211 0.00276 -0.00350
K3 0.00053 0.00177 0.00323
K4 -0.00030 -0.00081 0.00082
K5 -0.00013 -0.00043 -0.00067
K6 -0.00130 -0.00270 -0.00017
K7 -0.00108 -0.00163 0.00074
K8 -0.00090 -0.00018 0.00025
K9 -0.00029 -0.00021 0.00028
K10 -0.00140 0.00086 0.00167
K11 0.03874 0.00334 -0.00016
K12 -0.00138 0.00089 -0.00123
Zn1 0.00005 -0.00327 -0.00309
Zn2 0.00165 0.00844 0.00013
Zn3 0.00252 -0.00346 0.00572
Sn1 0.00064 0.00432 -0.00222
Sn2 0.00206 -0.00424 0.00320
Sn3 -0.00074 0.00067 0.00228
Sn4 -0.00018 0.00020 -0.00208
Sn5 0.00009 0.00041 0.00027

K11 moved by 0.00445 0.01433 0.00000
F1 0.00089 0.00221 0.00187
F2 -0.00047 0.00311 0.00112
F3 0.00035 0.00089 -0.00013
F4 0.00007 -0.00077 -0.00004
F5 0.00054 0.00048 -0.00144
F6 -0.00135 0.00404 -0.00122
F7 -0.00113 0.00408 -0.00184
F8 -0.00056 0.00022 0.00058
F9 -0.00022 -0.00278 0.00248
F10 0.00150 0.00456 -0.00056
F11 -0.00124 0.00124 -0.00194
F12 0.00074 0.00187 -0.00086
F13 0.00011 -0.00330 0.00202
F14 0.00051 -0.00079 -0.00075
F15 0.00020 0.00115 0.00101
F16 -0.00081 0.00087 -0.00159
F17 -0.00143 0.00212 0.00164
F18 0.00298 0.00582 0.00171
F19 -0.00026 -0.00245 -0.00227
F20 0.00034 0.00056 -0.00125
F21 -0.00059 -0.00122 -0.00047
F22 0.00036 -0.00513 -0.00015
F23 -0.00227 -0.00335 0.00141
F24 0.00055 -0.00187 0.00049
F25 0.00104 0.00370 0.00104
F26 0.00171 -0.00357 0.00000
F27 0.00056 -0.00061 0.00110
F28 -0.00040 -0.00108 0.00035
F29 0.00042 -0.00174 0.00017
F30 0.00141 -0.00435 0.00121
F31 0.00090 0.00339 0.00017
F32 -0.00007 -0.00118 0.00145
F33 0.00239 0.00486 -0.00060
F34 0.00100 0.00327 -0.00019
F35 0.00229 0.00576 -0.00074
F36 -0.00130 -0.00163 0.00042
Mg1 0.00792 -0.01098 -0.00103
Mg2 0.00014 -0.00056 0.00068
Mg3 -0.00029 0.00397 -0.00229
Mg4 0.00168 -0.00139 0.00990
K1 0.00024 0.00032 -0.00035
K2 -0.00175 -0.00021 -0.00225
K3 0.00179 -0.00034 0.00244
K4 -0.00026 -0.00027 0.00015
K5 -0.00032 0.00160 -0.00012
K6 0.00332 0.00504 -0.00018
K7 -0.00116 0.00033 -0.00001
K8 0.00210 0.00356 0.00052
K9 -0.00051 -0.00045 0.00072
K10 -0.00033 -0.00158 0.00118
K11 -0.01388 -0.04774 0.00386
K12 -0.00034 -0.00128 -0.00079
Zn1 -0.00161 -0.00096 0.00818
Zn2 -0.00762 0.01343 -0.00001
Zn3 0.00186 -0.00165 -0.00815
Sn1 -0.00404 0.01358 -0.00208
Sn2 0.00442 0.00206 -0.01297
Sn3 -0.00047 0.00392 0.00245
Sn4 0.00064 -0.00087 -0.00209
Sn5 -0.00030 0.00213 -0.00166

K11 moved by -0.00445 -0.01433 0.00000
F1 -0.00069 -0.00286 0.00003
F2 0.00061 -0.00348 -0.00141
F3 0.00116 -0.00072 0.00209
F4 0.00007 0.00001 0.00048
F5 0.00009 0.00022 0.00151
F6 0.00090 -0.00347 0.00075
F7 -0.00073 -0.00209 0.00054
F8 -0.00006 -0.00103 -0.00099
F9 -0.00054 -0.00077 0.00096
F10 0.00072 -0.00251 -0.00070
F11 -0.00039 0.00349 -0.00013
F12 0.00057 0.00091 -0.00004
F13 0.00178 0.00133 0.00058
F14 0.00122 0.00166 0.00088
F15 -0.00003 0.00083 0.00022
F16 -0.00003 -0.00086 0.00055
F17 0.00111 -0.00098 -0.00127
F18 -0.00433 -0.01066 0.00128
F19 0.00021 0.00129 0.00017
F20 -0.00018 0.00071 0.00013
F21 0.00113 0.00113 0.00194
F22 0.00024 0.00255 -0.00017
F23 0.00038 0.00072 -0.00104
F24 0.00052 -0.00124 -0.00065
F25 -0.00154 -0.00301 -0.00040
F26 -0.00045 0.00143 -0.00216
F27 -0.00086 0.00070 -0.00243
F28 0.00069 0.00110 -0.00075
F29 0.00031 -0.00031 -0.00007
F30 -0.00070 0.00153 0.00201
F31 0.00038 -0.00358 -0.00059
F32 -0.00052 -0.00014 -0.00049
F33 -0.00070 -0.00364 0.00055
F34 -0.00139 -0.00331 -0.00019
F35 -0.00174 -0.00341 -0.00125
F36 -0.00069 -0.00020 0.00012
Mg1 -0.00836 0.00914 -0.00083
Mg2 -0.00021 0.00008 -0.00069
Mg3 -0.00056 -0.00082 -0.00248
Mg4 -0.00203 0.00035 -0.00818
K1 0.00036 0.00100 -0.00074
K2 0.00034 0.00155 0.00145
K3 0.00252 0.00153 -0.00032
K4 -0.00032 -0.00123 0.00131
K5 -0.00016 -0.00233 -0.00122
K6 -0.00308 -0.00464 -0.00017
K7 -0.00120 -0.00334 0.00145
K8 -0.00081 -0.00189 -0.00014
K9 -0.00039 0.00005 -0.00005
K10 0.00094 0.00104 -0.00198
K11 0.01419 0.04913 -0.00342
K12 0.00087 0.00074 0.00228
Zn1 -0.00227 -0.00150 -0.00471
Zn2 0.00671 -0.00896 0.00011
Zn3 -0.00193 0.00024 0.00963
Sn1 0.00209 -0.00698 -0.00115
Sn2 -0.00295 -0.00149 0.00811
Sn3 -0.00060 -0.00290 0.00221
Sn4 0.00008 0.00078 -0.00204
Sn5 0.00020 -0.00085 0.00176

K11 moved by 0.00255 0.00397 0.01424
F1 0.00006 0.00103 0.00383
F2 0.00099 0.00112 0.00358
F3 -0.00038 0.00027 -0.00189
F4 0.00006 -0.00076 -0.00095
F5 0.00065 -0.00091 -0.00264
F6 -0.00222 0.00100 0.00279
F7 -0.00210 0.00131 0.00207
F8 0.00056 -0.00016 -0.00216
F9 -0.00035 -0.00146 0.00226
F10 0.00113 0.00189 0.00409
F11 -0.00145 0.00035 -0.00183
F12 0.00067 0.00095 -0.00197
F13 0.00046 -0.00143 0.00202
F14 0.00062 -0.00050 0.00034
F15 -0.00055 0.00100 -0.00073
F16 -0.00167 0.00039 -0.00343
F17 0.00055 0.00077 -0.00208
F18 -0.00046 -0.00100 0.00382
F19 0.00044 -0.00099 -0.00030
F20 0.00151 -0.00175 -0.00385
F21 -0.00052 -0.00165 -0.00032
F22 0.00027 -0.00222 0.00123
F23 -0.00044 0.00008 0.00021
F24 0.00043 -0.00136 -0.00080
F25 0.00158 0.00083 0.00554
F26 0.00066 -0.00105 -0.00015
F27 -0.00105 0.00179 -0.00293
F28 0.00118 0.00106 0.00071
F29 0.00058 -0.00115 -0.00093
F30 0.00079 -0.00255 0.00219
F31 0.00014 0.00112 0.00456
F32 0.00004 -0.00043 -0.00074
F33 0.00279 0.00426 0.00043
F34 0.00014 0.00115 0.00396
F35 0.00077 0.00272 0.00463
F36 -0.00075 -0.00025 -0.00089
Mg1 0.00449 -0.00377 -0.01153
Mg2 -0.00027 0.00020 0.00365
Mg3 -0.00020 0.00259 -0.00177
Mg4 0.00459 0.00651 0.01231
K1 0.00026 0.00089 0.00177
K2 0.00166 -0.00270 0.00137
K3 0.00043 0.00256 0.00296
K4 -0.00034 -0.00121 0.00170
K5 -0.00034 0.00062 -0.00024
K6 0.00114 0.00162 -0.00270
K7 -0.00111 -0.00162 0.00060
K8 0.00122 0.00217 -0.00160
K9 -0.00038 0.00001 0.00283
K10 -0.00171 0.00125 0.00176
K11 -0.00682 -0.00983 -0.04440
K12 0.00200 -0.00285 0.00224
Zn1 0.00239 0.00579 0.01075
Zn2 -0.00257 0.00446 -0.00691
Zn3 -0.00435 -0.00825 0.00580
Sn1 -0.00116 0.00464 -0.00470
Sn2 -0.00355 -0.00758 -0.00091
Sn3 -0.00077 0.00089 0.00226
Sn4 0.00012 0.00077 0.00275
Sn5 0.00014 -0.00059 0.00290

K11 moved by -0.00255 -0.00397 -0.01424
F1 0.00026 -0.00162 -0.00197
F2 -0.00096 -0.00154 -0.00385
F3 0.00191 -0.00010 0.00387
F4 0.00007 -0.00001 0.00139
F5 -0.00001 0.00160 0.00270
F6 0.00185 -0.00040 -0.00316
F7 0.00018 0.00066 -0.00347
F8 -0.00119 -0.00067 0.00176
F9 -0.00041 -0.00209 0.00120
F10 0.00106 0.00022 -0.00536
F11 -0.00018 0.00439 -0.00025
F12 0.00065 0.00183 0.00107
F13 0.00143 -0.00055 0.00060
F14 0.00111 0.00137 -0.00023
F15 0.00072 0.00099 0.00195
F16 0.00081 -0.00037 0.00238
F17 -0.00088 0.00040 0.00247
F18 -0.00073 -0.00275 -0.00110
F19 -0.00049 -0.00019 -0.00183
F20 -0.00136 0.00306 0.00275
F21 0.00106 0.00155 0.00181
F22 0.00033 -0.00036 -0.00155
F23 -0.00143 -0.00272 0.00014
F24 0.00063 -0.00174 0.00063
F25 -0.00206 -0.00027 -0.00494
F26 0.00059 -0.00109 -0.00204
F27 0.00076 -0.00172 0.00161
F28 -0.00089 -0.00104 -0.00110
F29 0.00015 -0.00090 0.00105
F30 -0.00007 -0.00029 0.00104
F31 0.00117 -0.00170 -0.00476
F32 -0.00062 -0.00090 0.00170
F33 -0.00107 -0.00297 -0.00001
F34 -0.00051 -0.00124 -0.00434
F35 -0.00021 -0.00042 -0.00752
F36 -0.00124 -0.00159 0.00144
Mg1 -0.00493 0.00192 0.00968
Mg2 0.00019 -0.00066 -0.00368
Mg3 -0.00065 0.00057 -0.00303
Mg4 -0.00485 -0.00736 -0.01046
K1 0.00033 0.00042 -0.00285
K2 -0.00303 0.00397 -0.00217
K3 0.00392 -0.00140 -0.00085
K4 -0.00025 -0.00029 -0.00024
K5 -0.00014 -0.00135 -0.00112
K6 -0.00095 -0.00128 0.00234
K7 -0.00125 -0.00141 0.00085
K8 0.00011 -0.00049 0.00199
K9 -0.00052 -0.00040 -0.00217
K10 0.00228 -0.00176 -0.00255
K11 0.00677 0.01059 0.04542
K12 -0.00150 0.00236 -0.00075
Zn1 -0.00637 -0.00839 -0.00736
Zn2 0.00177 -0.00012 0.00698
Zn3 0.00434 0.00698 -0.00428
Sn1 -0.00083 0.00209 0.00146
Sn2 0.00504 0.00806 -0.00414
Sn3 -0.00031 0.00012 0.00245
Sn4 0.00062 -0.00089 -0.00688
Sn5 -0.00024 0.00188 -0.00280

K12 moved by 0.01500 0.00000 -0.00001
F1 0.00049 -0.00039 0.00102
F2 0.00103 0.00055 -0.00127
F3 0.00357 -0.00042 0.00127
F4 -0.00002 -0.00036 -0.00055
F5 0.00054 0.00034 -0.00008
F6 -0.00053 0.00026 0.00053
F7 0.00222 0.00030 -0.00095
F8 -0.00147 -0.00066 -0.00076
F9 -0.00041 -0.00175 0.00163
F10 0.00085 0.00023 -0.00005
F11 -0.00056 0.00236 -0.00102
F12 0.00055 0.00064 -0.00085
F13 0.00088 -0.00090 0.00144
F14 0.00155 0.00047 0.00045
F15 0.00011 0.00109 0.00049
F16 -0.00053 0.00011 -0.00044
F17 -0.00007 0.00041 0.00004
F18 -0.00069 -0.00166 0.00138
F19 -0.00001 -0.00042 -0.00096
F20 -0.00028 0.00142 0.00000
F21 0.00015 0.00003 0.00092
F22 0.00000 -0.00216 -0.00062
F23 -0.00128 0.00039 0.00024
F24 0.00002 -0.00211 0.00015
F25 -0.00060 0.00018 -0.00060
F26 0.00311 -0.00126 -0.00083
F27 -0.00125 -0.00107 0.00118
F28 0.00019 -0.00005 -0.00007
F29 -0.00005 -0.00092 0.00074
F30 0.00068 -0.00151 0.00146
F31 0.00354 0.00086 0.00160
F32 0.00199 0.00131 -0.00063
F33 0.00076 0.00057 -0.00016
F34 0.00307 0.00070 -0.00005
F35 -0.00225 0.00331 -0.00103
F36 0.00178 -0.00050 0.00015
Mg1 -0.00232 0.00194 -0.00590
Mg2 -0.00239 0.00190 0.00398
Mg3 -0.00009 0.00142 -0.00238
Mg4 0.00022 -0.00063 0.00083
K1 0.00024 0.00071 -0.00055
K2 -0.00067 0.00071 -0.00048
K3 0.00349 0.00321 0.00103
K4 0.00081 -0.00203 0.00274
K5 -0.00032 -0.00037 -0.00061
K6 0.00172 -0.00098 -0.00203
K7 0.00026 0.00028 0.00072
K8 0.00055 0.00101 0.00016
K9 0.00102 -0.00113 -0.00106
K10 0.00014 -0.00024 -0.00029
K11 0.00165 -0.00054 0.00231
K12 -0.03597 -0.00642 0.00035
Zn1 -0.00437 -0.00626 0.00119
Zn2 -0.00284 0.00495 0.00496
Zn3 0.02633 -0.00108 0.00052
Sn1 -0.00097 0.00323 -0.00189
Sn2 0.00068 0.00044 -0.00265
Sn3 -0.00360 -0.00345 0.00261
Sn4 0.00067 0.00007 -0.00198
Sn5 -0.00133 0.00389 -0.00509

K12 moved by -0.01500 0.00000 0.00001
F1 -0.00016 -0.00019 0.00080
F2 -0.00145 -0.00110 0.00129
F3 -0.00206 0.00059 0.00071
F4 0.00014 -0.00040 0.00100
F5 0.00009 0.00036 0.00013
F6 -0.00002 0.00025 -0.00108
F7 -0.00397 0.00176 -0.00029
F8 0.00057 -0.00023 0.00024
F9 -0.00035 -0.00179 0.00182
F10 0.00130 0.00190 -0.00123
F11 -0.00108 0.00236 -0.00106
F12 0.00076 0.00214 -0.00005
F13 0.00101 -0.00108 0.00117
F14 0.00018 0.00041 -0.00033
F15 0.00006 0.00089 0.00073
F16 -0.00032 -0.00009 -0.00060
F17 -0.00026 0.00075 0.00033
F18 -0.00051 -0.00211 0.00132
F19 -0.00004 -0.00075 -0.00115
F20 0.00045 -0.00012 -0.00110
F21 0.00039 -0.00012 0.00056
F22 0.00061 -0.00042 0.00029
F23 -0.00094 -0.00289 0.00012
F24 0.00106 -0.00100 -0.00030
F25 0.00011 0.00003 0.00093
F26 -0.00186 -0.00087 -0.00134
F27 0.00118 0.00118 -0.00257
F28 0.00010 0.00007 -0.00033
F29 0.00079 -0.00114 -0.00062
F30 0.00003 -0.00132 0.00176
F31 -0.00170 -0.00133 -0.00150
F32 -0.00262 -0.00266 0.00159
F33 0.00094 0.00066 0.00010
F34 -0.00344 -0.00079 -0.00034
F35 0.00297 -0.00098 -0.00096
F36 -0.00377 -0.00132 0.00037
Mg1 0.00198 -0.00378 0.00406
Mg2 0.00239 -0.00237 -0.00398
Mg3 -0.00076 0.00173 -0.00241
Mg4 -0.00057 -0.00035 0.00086
K1 0.00036 0.00061 -0.00053
K2 -0.00073 0.00060 -0.00030
K3 0.00086 -0.00207 0.00107
K4 -0.00138 0.00054 -0.00130
K5 -0.00016 -0.00037 -0.00073
K6 -0.00151 0.00135 0.00172
K7 -0.00263 -0.00327 0.00072
K8 0.00078 0.00067 0.00023
K9 -0.00193 0.00073 0.00170
K10 0.00046 -0.00028 -0.00051
K11 -0.00164 0.00174 -0.00142
K12 0.03676 0.00580 0.00081
Zn1 0.00039 0.00377 0.00230
Zn2 0.00197 -0.00055 -0.00484
Zn3 -0.02646 -0.00027 0.00098
Sn1 -0.00101 0.00343 -0.00136
Sn2 0.00084 0.00009 -0.00233
Sn3 0.00260 0.00445 0.00208
Sn4 0.00005 -0.00018 -0.00215
Sn5 0.00114 -0.00260 0.00519

K12 moved by 0.00445 0.01433 0.00000
F1 0.00087 -0.00102 0.00278
F2 -0.00053 0.00396 -0.00062
F3 0.00183 0.00284 0.00135
F4 -0.00017 0.00031 -0.00087
F5 0.00054 0.00039 -0.00142
F6 -0.00046 0.00078 0.00059
F7 0.00043 0.00232 -0.00055
F8 -0.00210 0.00300 -0.00086
F9 -0.00038 -0.00172 0.00145
F10 0.00013 -0.00049 0.00094
F11 -0.00111 -0.00164 -0.00115
F12 -0.00076 -0.00095 -0.00146
F13 0.00091 -0.00112 0.00114
F14 -0.00025 -0.00231 -0.00033
F15 -0.00019 0.00024 0.00084
F16 -0.00004 -0.00063 -0.00038
F17 -0.00018 0.00028 0.00056
F18 0.00008 -0.00311 0.00211
F19 0.00044 -0.00193 -0.00257
F20 0.00186 -0.00203 -0.00215
F21 0.00035 0.00043 0.00033
F22 -0.00035 -0.00230 -0.00118
F23 -0.00043 0.00170 0.00035
F24 0.00023 -0.00236 0.00077
F25 -0.00057 0.00093 -0.00075
F26 0.00197 -0.00147 -0.00157
F27 -0.00156 0.00276 0.00025
F28 0.00007 -0.00040 0.00028
F29 -0.00051 0.00027 0.00084
F30 0.00064 -0.00145 0.00057
F31 0.00178 0.00411 0.00100
F32 0.00385 0.01345 -0.00336
F33 0.00064 0.00009 0.00006
F34 0.00174 0.00458 0.00034
F35 0.00257 0.00345 -0.00109
F36 0.00047 0.00323 -0.00032
Mg1 0.00194 -0.00072 -0.01038
Mg2 0.00170 -0.00067 0.00866
Mg3 -0.00026 0.00089 -0.00183
Mg4 -0.00011 -0.00083 0.00139
K1 0.00020 0.00235 -0.00001
K2 -0.00064 0.00116 -0.00089
K3 0.00505 0.00524 0.00103
K4 -0.00084 -0.00172 -0.00036
K5 -0.00027 -0.00068 -0.00031
K6 -0.00035 -0.00106 0.00095
K7 0.00098 0.00168 0.00091
K8 0.00075 0.00292 -0.00053
K9 -0.00099 -0.00117 0.00191
K10 0.00028 -0.00050 -0.00012
K11 -0.00060 -0.00039 -0.00126
K12 -0.01644 -0.05674 0.00625
Zn1 -0.00838 0.01075 0.00321
Zn2 0.00131 0.00134 0.00834
Zn3 0.00854 -0.01134 0.00074
Sn1 -0.00132 0.00604 -0.00019
Sn2 0.00052 0.00185 -0.00400
Sn3 -0.00628 0.01361 0.00271
Sn4 0.00032 0.00339 -0.00191
Sn5 0.00306 0.00043 -0.00995

K12 moved by -0.00445 -0.01433 0.00000
F1 -0.00054 0.00044 -0.00096
F2 0.00039 -0.00445 0.00051
F3 -0.00031 -0.00307 0.00037
F4 0.00030 -0.00107 0.00131
F5 0.00009 0.00031 0.00149
F6 -0.00008 -0.00028 -0.00112
F7 -0.00217 -0.00067 -0.00046
F8 0.00138 -0.00389 0.00038
F9 -0.00037 -0.00182 0.00199
F10 0.00204 0.00260 -0.00222
F11 -0.00053 0.00638 -0.00093
F12 0.00208 0.00372 0.00057
F13 0.00100 -0.00085 0.00146
F14 0.00199 0.00318 0.00045
F15 0.00036 0.00175 0.00039
F16 -0.00081 0.00064 -0.00065
F17 -0.00015 0.00088 -0.00018
F18 -0.00129 -0.00066 0.00059
F19 -0.00049 0.00076 0.00044
F20 -0.00171 0.00332 0.00105
F21 0.00019 -0.00052 0.00116
F22 0.00094 -0.00027 0.00085
F23 -0.00149 -0.00428 0.00001
F24 0.00084 -0.00073 -0.00092
F25 0.00008 -0.00072 0.00110
F26 -0.00072 -0.00041 -0.00049
F27 0.00130 -0.00262 -0.00162
F28 0.00021 0.00043 -0.00068
F29 0.00124 -0.00231 -0.00073
F30 0.00007 -0.00138 0.00265
F31 -0.00029 -0.00467 -0.00105
F32 -0.00422 -0.01359 0.00376
F33 0.00106 0.00113 -0.00011
F34 -0.00211 -0.00467 -0.00071
F35 -0.00200 -0.00118 -0.00091
F36 -0.00245 -0.00506 0.00084
Mg1 -0.00237 -0.00106 0.00859
Mg2 -0.00177 0.00024 -0.00873
Mg3 -0.00059 0.00225 -0.00296
Mg4 -0.00024 -0.00015 0.00028
K1 0.00040 -0.00103 -0.00109
K2 -0.00076 0.00015 0.00011
K3 -0.00078 -0.00412 0.00107
K4 0.00026 0.00020 0.00183
K5 -0.00021 -0.00006 -0.00103
K6 0.00054 0.00139 -0.00131
K7 -0.00329 -0.00468 0.00055
K8 0.00058 -0.00125 0.00092
K9 0.00008 0.00080 -0.00123
K10 0.00033 -0.00001 -0.00069
K11 0.00061 0.00163 0.00211
K12 0.01675 0.05563 -0.00433
Zn1 0.00461 -0.01337 0.00028
Zn2 -0.00210 0.00299 -0.00818
Zn3 -0.00860 0.01001 0.00079
Sn1 -0.00067 0.00063 -0.00304
Sn2 0.00101 -0.00131 -0.00098
Sn3 0.00510 -0.01247 0.00198
Sn4 0.00040 -0.00349 -0.00224
Sn5 -0.00314 0.00079 0.00996

K12 moved by 0.00255 0.00397 0.01424
F1 -0.00060 0.00161 -0.00105
F2 0.00077 0.00057 0.00457
F3 0.00233 0.00031 0.00588
F4 -0.00084 -0.00066 -0.00234
F5 0.00067 -0.00088 -0.00252
F6 0.00050 0.00071 -0.00200
F7 -0.00152 0.00278 0.00394
F8 -0.00308 0.00032 0.00329
F9 -0.00047 -0.00165 -0.00009
F10 0.00121 0.00191 -0.00051
F11 -0.00088 0.00139 0.00024
F12 -0.00027 -0.00059 -0.00140
F13 0.00112 -0.00134 0.00045
F14 0.00094 -0.00046 0.00096
F15 0.00000 0.00130 0.00040
F16 -0.00042 -0.00026 -0.00152
F17 0.00014 0.00066 -0.00072
F18 0.00006 -0.00209 0.00017
F19 0.00005 -0.00123 -0.00001
F20 0.00068 -0.00034 -0.00023
F21 0.00030 -0.00048 -0.00097
F22 -0.00038 -0.00313 -0.00086
F23 -0.00108 -0.00058 0.00413
F24 0.00149 -0.00037 0.00094
F25 -0.00149 0.00020 -0.00255
F26 0.00260 -0.00405 0.00300
F27 0.00084 0.00151 0.00157
F28 -0.00001 0.00015 -0.00100
F29 0.00067 -0.00087 -0.00128
F30 0.00110 -0.00315 -0.00095
F31 0.00166 0.00158 0.00537
F32 -0.00122 -0.00093 0.00377
F33 0.00104 0.00119 -0.00117
F34 -0.00020 0.00018 0.00147
F35 0.00065 0.00217 0.00253
F36 0.00137 0.00312 -0.00161
Mg1 -0.00439 -0.00835 0.00357
Mg2 0.00397 0.00639 0.01024
Mg3 -0.00065 0.00203 0.00108
Mg4 -0.00032 -0.00017 0.00437
K1 0.00019 0.00151 -0.00008
K2 -0.00071 0.00028 0.00063
K3 0.00309 0.00207 -0.00129
K4 0.00145 -0.00332 0.00244
K5 -0.00019 -0.00006 0.00160
K6 -0.00165 0.00183 0.00160
K7 -0.00035 -0.00013 -0.00134
K8 0.00074 0.00096 0.00001
K9 -0.00196 0.00127 0.00216
K10 0.00036 -0.00016 0.00217
K11 0.00186 -0.00188 0.00187
K12 -0.00786 -0.01091 -0.04041
Zn1 -0.00420 0.00204 -0.00498
Zn2 0.00477 0.01030 0.01013
Zn3 0.00496 -0.00366 -0.01085
Sn1 -0.00163 0.00514 -0.00004
Sn2 0.00084 -0.00096 0.00046
Sn3 -0.00204 0.00382 -0.00473
Sn4 0.00062 0.00094 -0.00141
Sn5 -0.00465 -0.00757 0.00311

K12 moved by -0.00255 -0.00397 -0.01424
F1 0.00093 -0.00217 0.00287
F2 -0.00078 -0.00101 -0.00475
F3 -0.00083 -0.00045 -0.00415
F4 0.00099 -0.00010 0.00279
F5 -0.00004 0.00158 0.00260
F6 -0.00104 -0.00019 0.00146
F7 -0.00022 -0.00075 -0.00515
F8 0.00231 -0.00123 -0.00387
F9 -0.00028 -0.00190 0.00355
F10 0.00096 0.00020 -0.00075
F11 -0.00076 0.00334 -0.00233
F12 0.00160 0.00338 0.00049
F13 0.00077 -0.00064 0.00217
F14 0.00080 0.00133 -0.00083
F15 0.00016 0.00068 0.00083
F16 -0.00043 0.00028 0.00047
F17 -0.00046 0.00049 0.00108
F18 -0.00126 -0.00168 0.00253
F19 -0.00009 0.00006 -0.00209
F20 -0.00052 0.00163 -0.00090
F21 0.00024 0.00039 0.00245
F22 0.00097 0.00054 0.00055
F23 -0.00082 -0.00204 -0.00377
F24 -0.00043 -0.00274 -0.00112
F25 0.00098 0.00002 0.00288
F26 -0.00133 0.00210 -0.00501
F27 -0.00112 -0.00142 -0.00295
F28 0.00029 -0.00013 0.00060
F29 0.00007 -0.00119 0.00139
F30 -0.00038 0.00030 0.00416
F31 -0.00005 -0.00209 -0.00532
F32 0.00062 -0.00045 -0.00279
F33 0.00066 0.00004 0.00111
F34 -0.00017 -0.00028 -0.00104
F35 -0.00008 0.00015 -0.00453
F36 -0.00339 -0.00502 0.00162
Mg1 0.00392 0.00644 -0.00543
Mg2 -0.00413 -0.00700 -0.01043
Mg3 -0.00021 0.00113 -0.00587
Mg4 -0.00002 -0.00082 -0.00270
K1 0.00041 -0.00020 -0.00100
K2 -0.00069 0.00103 -0.00141
K3 0.00123 -0.00089 0.00341
K4 -0.00206 0.00185 -0.00099
K5 -0.00029 -0.00067 -0.00295
K6 0.00182 -0.00147 -0.00195
K7 -0.00200 -0.00290 0.00277
K8 0.00059 0.00072 0.00037
K9 0.00108 -0.00167 -0.00149
K10 0.00024 -0.00036 -0.00296
K11 -0.00182 0.00308 -0.00101
K12 0.00824 0.01067 0.04184
Zn1 0.00031 -0.00450 0.00854
Zn2 -0.00547 -0.00578 -0.00987
Zn3 -0.00501 0.00233 0.01239
Sn1 -0.00036 0.00155 -0.00322
Sn2 0.00068 0.00148 -0.00543
Sn3 0.00097 -0.00287 0.00937
Sn4 0.00010 -0.00105 -0.00270
Sn5 0.00460 0.00893 -0.00295

Zn1 moved by 0.01500 0.00000 -0.00001
F1 0.00109 -0.00074 0.00432
F2 -0.00606 0.00119 -0.00255
F3 0.03284 -0.02400 0.03689
F4 -0.00078 -0.00014 0.00007
F5 0.00145 0.00008 -0.00256
F6 -0.00087 0.00057 0.00026
F7 0.02274 -0.01112 -0.02488
F8 -0.00690 0.00103 0.00206
F9 -0.00043 -0.00173 0.00192
F10 -0.00304 0.00114 0.00011
F11 0.04682 0.06022 -0.00140
F12 -0.00406 -0.00053 -0.00149
F13 0.00108 -0.00113 0.00158
F14 -0.00210 0.00149 -0.00051
F15 0.00102 0.00155 0.00100
F16 -0.00037 0.00003 0.00249
F17 -0.00154 0.00105 0.00361
F18 0.00025 -0.00150 0.00101
F19 0.00169 -0.00118 -0.00174
F20 0.02724 -0.00802 -0.02142
F21 0.00037 -0.00019 0.00126
F22 -0.00019 -0.00270 -0.00001
F23 -0.00120 -0.00114 0.00000
F24 0.00009 -0.00244 -0.00055
F25 -0.00004 -0.00016 -0.00019
F26 0.00023 -0.00061 -0.00176
F27 0.00130 -0.00286 0.00186
F28 0.00037 0.00014 0.00110
F29 0.00009 -0.00118 0.00077
F30 0.00024 -0.00130 0.00177
F31 0.00257 -0.00397 -0.00297
F32 -0.00051 -0.00009 0.00010
F33 0.00117 0.00057 -0.00030
F34 0.00051 0.00262 0.00083
F35 0.03546 0.02722 0.00594
F36 0.00000 0.00268 -0.00119
Mg1 0.00677 -0.00580 -0.00743
Mg2 0.00748 -0.00492 0.00818
Mg3 -0.00003 0.00166 -0.00299
Mg4 -0.00140 0.00003 0.00040
K1 -0.00271 0.00359 0.00414
K2 -0.00051 0.00042 -0.00114
K3 0.02867 -0.00061 0.00151
K4 0.00001 -0.00091 0.00052
K5 -0.00034 -0.00037 -0.00080
K6 0.00039 0.00045 0.00008
K7 -0.00040 0.00189 0.00078
K8 0.00151 0.00473 -0.00567
K9 -0.00205 0.00320 -0.00561
K10 0.00069 -0.00019 -0.00072
K11 -0.00198 0.00156 0.00514
K12 -0.00210 -0.00633 0.00049
Zn1 -0.20082 -0.04067 0.01337
Zn2 -0.00153 0.00245 0.00104
Zn3 0.01018 0.01206 0.00015
Sn1 -0.00075 0.00278 -0.00106
Sn2 0.00011 0.00030 -0.00475
Sn3 -0.00108 -0.00233 0.00467
Sn4 0.01055 -0.00835 -0.01475
Sn5 -0.00121 0.00054 -0.00067

Zn1 moved by -0.01500 0.00000 0.00001
F1 -0.00077 0.00016 -0.00249
F2 0.00608 -0.00165 0.00233
F3 -0.03191 0.02558 -0.03705
F4 0.00091 -0.00062 0.00037
F5 -0.00081 0.00062 0.00262
F6 0.00033 -0.00006 -0.00081
F7 -0.02497 0.01407 0.02530
F8 0.00627 -0.00188 -0.00245
F9 -0.00033 -0.00182 0.00153
F10 0.00519 0.00097 -0.00142
F11 -0.04953 -0.05900 -0.00067
F12 0.00537 0.00331 0.00062
F13 0.00083 -0.00084 0.00102
F14 0.00384 -0.00055 0.00063
F15 -0.00084 0.00043 0.00023
F16 -0.00047 -0.00002 -0.00354
F17 0.00121 0.00010 -0.00325
F18 -0.00144 -0.00227 0.00169
F19 -0.00172 0.00000 -0.00036
F20 -0.02560 0.00796 0.01801
F21 0.00017 0.00010 0.00023
F22 0.00079 0.00013 -0.00031
F23 -0.00068 -0.00150 0.00036
F24 0.00097 -0.00067 0.00039
F25 -0.00046 0.00037 0.00053
F26 0.00103 -0.00152 -0.00041
F27 -0.00159 0.00295 -0.00319
F28 -0.00009 -0.00012 -0.00150
F29 0.00065 -0.00088 -0.00066
F30 0.00047 -0.00153 0.00145
F31 -0.00126 0.00336 0.00282
F32 -0.00007 -0.00124 0.00086
F33 0.00053 0.00065 0.00024
F34 -0.00089 -0.00270 -0.00120
F35 -0.03269 -0.02178 -0.00742
F36 -0.00200 -0.00450 0.00173
Mg1 -0.00713 0.00397 0.00558
Mg2 -0.00750 0.00445 -0.00821
Mg3 -0.00082 0.00149 -0.00180
Mg4 0.00104 -0.00102 0.00128
K1 0.00334 -0.00225 -0.00519
K2 -0.00088 0.00089 0.00036
K3 -0.02443 0.00177 0.00060
K4 -0.00060 -0.00059 0.00093
K5 -0.00014 -0.00037 -0.00055
K6 -0.00020 -0.00010 -0.00042
K7 -0.00195 -0.00490 0.00066
K8 -0.00014 -0.00306 0.00606
K9 0.00111 -0.00359 0.00625
K10 -0.00008 -0.00032 -0.00008
K11 0.00196 -0.00034 -0.00426
K12 0.00266 0.00578 0.00099
Zn1 0.19538 0.03762 -0.00763
Zn2 0.00073 0.00194 -0.00093
Zn3 -0.01026 -0.01336 0.00138
Sn1 -0.00126 0.00388 -0.00217
Sn2 0.00141 0.00024 -0.00022
Sn3 -0.00004 0.00332 0.00001
Sn4 -0.00984 0.00822 0.01062
Sn5 0.00111 0.00075 0.00077

Zn1 moved by 0.00445 0.01433 0.00000
F1 -0.00024 0.00152 -0.00150
F2 -0.00291 -0.00123 -0.00336
F3 -0.01288 0.01970 -0.01839
F4 0.00017 -0.00069 0.00155
F5 0.00035 0.00180 0.00143
F6 -0.00034 0.00038 -0.00193
F7 -0.00576 0.01662 0.01029
F8 -0.00255 -0.00128 0.00317
F9 -0.00040 -0.00243 0.00325
F10 0.00057 0.00464 -0.00173
F11 0.06056 0.10106 -0.00329
F12 0.00198 0.00586 -0.00025
F13 0.00066 -0.00188 0.00262
F14 -0.00146 -0.00020 0.00112
F15 0.00016 -0.00017 -0.00085
F16 -0.00093 0.00206 -0.00278
F17 0.00063 0.00029 -0.00234
F18 -0.00027 0.00029 0.00196
F19 0.00374 -0.00354 0.00175
F20 -0.00276 0.01069 0.00498
F21 0.00013 -0.00028 0.00124
F22 -0.00038 -0.00424 0.00073
F23 -0.00319 -0.00858 0.00059
F24 -0.00119 -0.00538 -0.00197
F25 -0.00031 -0.00081 -0.00069
F26 0.00264 -0.00536 0.00161
F27 0.00154 -0.00653 0.00412
F28 0.00029 0.00039 0.00099
F29 0.00093 -0.00261 0.00070
F30 0.00051 -0.00280 0.00192
F31 0.00161 -0.00692 -0.00354
F32 0.00310 -0.00607 -0.00162
F33 0.00104 0.00152 -0.00180
F34 -0.00007 -0.00189 -0.00211
F35 0.04448 0.05149 0.00781
F36 -0.00167 -0.00468 0.00264
Mg1 -0.00142 -0.00233 0.00452
Mg2 -0.00258 -0.00128 -0.00635
Mg3 -0.00040 0.00316 -0.00398
Mg4 0.00020 -0.00170 0.00236
K1 0.00157 0.00071 0.00960
K2 -0.00064 0.00000 0.00051
K3 0.01173 -0.01071 0.00035
K4 -0.00019 0.00184 0.00025
K5 -0.00024 0.00061 -0.00152
K6 0.00034 0.00277 0.00012
K7 0.00050 0.00641 -0.00023
K8 0.00385 0.00079 -0.00891
K9 0.00200 -0.00081 -0.00803
K10 0.00020 -0.00076 0.00044
K11 0.00135 0.00054 0.00873
K12 -0.00529 0.01154 0.00104
Zn1 -0.09691 -0.21187 -0.00306
Zn2 -0.00137 0.00763 0.00149
Zn3 0.01071 0.01881 -0.00076
Sn1 -0.00272 0.00320 -0.00679
Sn2 0.00059 -0.00125 -0.00131
Sn3 -0.00599 0.01362 0.00203
Sn4 -0.00280 -0.00032 0.00440
Sn5 -0.00027 0.00868 -0.00095

Zn1 moved by -0.00445 -0.01433 0.00000
F1 0.00058 -0.00209 0.00335
F2 0.00289 0.00083 0.00314
F3 0.01413 -0.01993 0.02021
F4 -0.00004 -0.00007 -0.00112
F5 0.00029 -0.00110 -0.00140
F6 -0.00021 0.00014 0.00138
F7 0.00383 -0.01474 -0.01142
F8 0.00189 0.00049 -0.00355
F9 -0.00035 -0.00111 0.00019
F10 0.00157 -0.00254 0.00047
F11 -0.06924 -0.10571 0.00141
F12 -0.00068 -0.00310 -0.00066
F13 0.00123 -0.00009 -0.00002
F14 0.00319 0.00103 -0.00101
F15 -0.00001 0.00214 0.00208
F16 0.00009 -0.00205 0.00171
F17 -0.00095 0.00085 0.00269
F18 -0.00092 -0.00408 0.00076
F19 -0.00383 0.00239 -0.00389
F20 0.00301 -0.00916 -0.00608
F21 0.00041 0.00020 0.00024
F22 0.00098 0.00167 -0.00106
F23 0.00131 0.00594 -0.00023
F24 0.00226 0.00228 0.00182
F25 -0.00019 0.00102 0.00101
F26 -0.00138 0.00322 -0.00380
F27 -0.00184 0.00658 -0.00541
F28 -0.00001 -0.00037 -0.00140
F29 -0.00020 0.00056 -0.00058
F30 0.00021 -0.00004 0.00129
F31 -0.00030 0.00628 0.00336
F32 -0.00372 0.00475 0.00261
F33 0.00066 -0.00029 0.00174
F34 -0.00030 0.00182 0.00172
F35 -0.03897 -0.04468 -0.00901
F36 -0.00032 0.00286 -0.00209
Mg1 0.00108 0.00043 -0.00643
Mg2 0.00256 0.00074 0.00638
Mg3 -0.00045 -0.00002 -0.00080
Mg4 -0.00055 0.00071 -0.00066
K1 -0.00097 0.00065 -0.01075
K2 -0.00075 0.00131 -0.00129
K3 -0.00737 0.01190 0.00175
K4 -0.00039 -0.00334 0.00119
K5 -0.00024 -0.00135 0.00017
K6 -0.00014 -0.00242 -0.00044
K7 -0.00287 -0.00946 0.00168
K8 -0.00254 0.00092 0.00935
K9 -0.00290 0.00036 0.00863
K10 0.00040 0.00024 -0.00123
K11 -0.00134 0.00064 -0.00782
K12 0.00571 -0.01196 0.00045
Zn1 0.09554 0.21444 0.00555
Zn2 0.00055 -0.00324 -0.00134
Zn3 -0.01066 -0.02008 0.00227
Sn1 0.00075 0.00350 0.00358
Sn2 0.00092 0.00180 -0.00367
Sn3 0.00497 -0.01260 0.00265
Sn4 0.00346 0.00034 -0.00841
Sn5 0.00016 -0.00739 0.00100

Zn1 moved by 0.00255 0.00397 0.01424
F1 -0.00124 0.00152 -0.00652
F2 0.00139 -0.00350 0.00103
F3 0.03510 -0.02757 0.05380
F4 -0.00051 0.00083 -0.00157
F5 0.00040 0.00098 -0.00536
F6 0.00019 -0.00095 -0.00382
F7 -0.01876 0.01959 0.04203
F8 -0.00538 0.00242 0.00507
F9 -0.00046 -0.00146 -0.00018
F10 0.00333 0.00343 -0.00341
F11 0.02543 0.03988 0.01004
F12 -0.00198 0.00039 -0.00239
F13 0.00146 -0.00028 -0.00001
F14 0.00093 0.00138 0.00275
F15 -0.00056 -0.00141 -0.00122
F16 0.00022 -0.00038 -0.00476
F17 0.00248 -0.00147 -0.00584
F18 -0.00182 0.00144 -0.00510
F19 -0.00043 0.00177 0.00258
F20 -0.02092 0.01342 0.03301
F21 0.00054 0.00027 -0.00149
F22 0.00032 -0.00121 -0.00017
F23 -0.00235 -0.00489 0.00171
F24 0.00011 -0.00385 -0.00015
F25 -0.00080 -0.00076 -0.00268
F26 0.00220 -0.00327 0.00207
F27 0.00122 -0.00185 0.00328
F28 -0.00035 0.00030 -0.00208
F29 0.00098 -0.00061 -0.00101
F30 0.00070 -0.00144 -0.00019
F31 0.00085 -0.00418 -0.00040
F32 0.00051 -0.00251 0.00091
F33 0.00055 -0.00018 -0.00362
F34 -0.00052 -0.00525 -0.00283
F35 0.01544 0.01532 0.01324
F36 -0.00074 0.00341 -0.00052
Mg1 -0.00880 0.00560 0.01177
Mg2 0.00803 -0.00817 0.00810
Mg3 -0.00068 0.00054 0.00090
Mg4 -0.00037 0.00031 0.00805
K1 0.00374 0.00906 0.00969
K2 -0.00079 0.00076 0.00294
K3 0.00549 -0.00351 -0.00888
K4 -0.00004 -0.00039 0.00061
K5 -0.00017 -0.00100 0.00128
K6 0.00012 0.00155 0.00042
K7 -0.00081 0.00059 -0.00153
K8 -0.00221 -0.00608 0.00239
K9 -0.00510 -0.00670 0.00323
K10 0.00038 0.00020 0.00322
K11 0.00484 0.00570 0.01003
K12 -0.00200 0.00407 -0.00634
Zn1 -0.03516 -0.07281 -0.16810
Zn2 -0.00042 0.00596 0.00137
Zn3 0.00598 0.00930 -0.00652
Sn1 0.00011 -0.00131 -0.00023
Sn2 0.00024 0.00036 0.00686
Sn3 -0.00178 0.00449 -0.00504
Sn4 -0.00693 0.01053 0.01057
Sn5 -0.00122 0.00165 -0.00076

Zn1 moved by -0.00255 -0.00397 -0.01424
F1 0.00158 -0.00209 0.00831
F2 -0.00134 0.00306 -0.00120
F3 -0.03596 0.03032 -0.05413
F4 0.00065 -0.00160 0.00200
F5 0.00025 -0.00031 0.00543
F6 -0.00074 0.00145 0.00328
F7 0.01444 -0.01594 -0.04030
F8 0.00477 -0.00323 -0.00550
F9 -0.00030 -0.00209 0.00363
F10 -0.00117 -0.00131 0.00215
F11 -0.02731 -0.03550 -0.01138
F12 0.00332 0.00238 0.00147
F13 0.00043 -0.00169 0.00262
F14 0.00078 -0.00052 -0.00262
F15 0.00071 0.00341 0.00244
F16 -0.00109 0.00041 0.00370
F17 -0.00279 0.00262 0.00618
F18 0.00059 -0.00515 0.00774
F19 0.00040 -0.00294 -0.00467
F20 0.02349 -0.01326 -0.03580
F21 -0.00001 -0.00037 0.00298
F22 0.00028 -0.00136 -0.00014
F23 0.00047 0.00225 -0.00134
F24 0.00096 0.00076 -0.00003
F25 0.00030 0.00096 0.00302
F26 -0.00094 0.00112 -0.00423
F27 -0.00153 0.00196 -0.00464
F28 0.00064 -0.00027 0.00168
F29 -0.00024 -0.00145 0.00112
F30 0.00001 -0.00139 0.00341
F31 0.00044 0.00357 0.00027
F32 -0.00109 0.00118 0.00003
F33 0.00115 0.00141 0.00356
F34 0.00015 0.00513 0.00244
F35 -0.01404 -0.01220 -0.01552
F36 -0.00124 -0.00524 0.00105
Mg1 0.00834 -0.00741 -0.01361
Mg2 -0.00813 0.00774 -0.00808
Mg3 -0.00017 0.00261 -0.00568
Mg4 0.00003 -0.00128 -0.00637
K1 -0.00321 -0.00787 -0.01090
K2 -0.00061 0.00054 -0.00371
K3 -0.00112 0.00467 0.01097
K4 -0.00054 -0.00112 0.00086
K5 -0.00031 0.00026 -0.00262
K6 0.00007 -0.00120 -0.00077
K7 -0.00154 -0.00358 0.00297
K8 0.00351 0.00771 -0.00205
K9 0.00424 0.00636 -0.00254
K10 0.00022 -0.00071 -0.00402
K11 -0.00474 -0.00439 -0.00907
K12 0.00253 -0.00462 0.00778
Zn1 0.03320 0.06687 0.17222
Zn2 -0.00038 -0.00155 -0.00129
Zn3 -0.00608 -0.01073 0.00802
Sn1 -0.00208 0.00794 -0.00305
Sn2 0.00126 0.00015 -0.01179
Sn3 0.00069 -0.00342 0.00972
Sn4 0.00768 -0.01064 -0.01463
Sn5 0.00112 -0.00038 0.00089

Zn2 moved by 0.01500 0.00000 -0.00001
F1 0.00114 -0.00297 0.00269
F2 -0.00576 0.00074 -0.00218
F3 0.00096 -0.00004 0.00060
F4 0.00068 -0.00063 0.00298
F5 0.00118 0.00031 -0.00293
F6 -0.00588 0.00124 0.00113
F7 0.00023 -0.00159 -0.00252
F8 -0.00103 -0.00020 0.00032
F9 -0.00012 0.00022 0.00341
F10 0.00095 0.00157 -0.00089
F11 -0.00146 0.00174 -0.00076
F12 0.00099 0.00180 -0.00022
F13 -0.00309 0.00015 0.00089
F14 0.00280 0.00220 -0.00081
F15 0.00003 0.00114 0.00023
F16 -0.00132 0.00056 -0.00113
F17 -0.00013 0.00023 0.00015
F18 -0.00273 0.00010 0.00185
F19 -0.00333 0.00065 -0.00030
F20 -0.00020 0.00151 -0.00035
F21 -0.00519 -0.00159 0.00035
F22 0.04894 0.05180 -0.00011
F23 -0.00643 -0.00371 0.00047
F24 0.00040 -0.00171 0.00077
F25 0.01859 -0.00762 0.01264
F26 0.01336 -0.00004 0.00291
F27 0.00096 -0.00088 0.00254
F28 -0.00007 -0.00128 -0.00066
F29 -0.00024 -0.00121 0.00051
F30 0.01895 -0.00420 -0.01286
F31 0.01428 -0.00503 -0.00848
F32 0.00182 -0.00116 -0.00252
F33 0.00167 0.00409 -0.00156
F34 0.02804 0.02817 0.00004
F35 0.00132 0.00464 -0.00009
F36 -0.00067 -0.00121 -0.00013
Mg1 0.00756 0.00786 -0.00065
Mg2 -0.00125 0.00011 -0.00001
Mg3 0.00672 -0.00168 -0.00947
Mg4 0.00771 -0.00542 0.00901
K1 0.00032 0.00037 -0.00024
K2 -0.00051 0.00013 -0.00053
K3 0.00238 0.00022 0.00115
K4 0.00002 -0.00057 0.00038
K5 -0.00266 0.00346 0.00544
K6 0.02719 -0.00016 -0.00060
K7 -0.00174 0.00264 -0.00604
K8 0.00119 0.00465 -0.00019
K9 -0.00004 -0.00037 0.00014
K10 -0.00241 0.00261 -0.00539
K11 -0.00202 -0.00626 0.00043
K12 -0.00212 0.00227 0.00586
Zn1 -0.00307 -0.00191 0.00211
Zn2 -0.17439 -0.05387 0.00311
Zn3 0.00931 -0.00542 -0.00738
Sn1 0.00241 -0.00951 -0.00199
Sn2 0.00030 0.00054 -0.00343
Sn3 0.00640 -0.00857 0.01421
Sn4 0.00062 -0.00085 -0.00137
Sn5 -0.00158 0.00195 -0.00024

Zn2 moved by -0.01500 0.00000 0.00001
F1 -0.00081 0.00239 -0.00087
F2 0.00578 -0.00114 0.00199
F3 0.00055 0.00021 0.00137
F4 -0.00055 -0.00014 -0.00254
F5 -0.00054 0.00039 0.00300
F6 0.00533 -0.00070 -0.00169
F7 -0.00198 0.00364 0.00128
F8 0.00041 -0.00061 -0.00072
F9 -0.00063 -0.00376 0.00004
F10 0.00121 0.00055 -0.00037
F11 -0.00018 0.00299 -0.00132
F12 0.00033 0.00097 -0.00069
F13 0.00496 -0.00215 0.00171
F14 -0.00108 -0.00133 0.00093
F15 0.00014 0.00084 0.00100
F16 0.00047 -0.00055 0.00008
F17 -0.00020 0.00093 0.00022
F18 0.00153 -0.00387 0.00085
F19 0.00327 -0.00184 -0.00181
F20 0.00036 -0.00022 -0.00076
F21 0.00573 0.00150 0.00110
F22 -0.04669 -0.05065 -0.00022
F23 0.00456 0.00107 -0.00008
F24 0.00067 -0.00140 -0.00093
F25 -0.01829 0.00697 -0.01089
F26 -0.01307 -0.00127 -0.00638
F27 -0.00126 0.00097 -0.00388
F28 0.00036 0.00131 0.00026
F29 0.00097 -0.00084 -0.00040
F30 -0.01907 0.00214 0.01758
F31 -0.01239 0.00372 0.00714
F32 -0.00241 -0.00017 0.00349
F33 0.00003 -0.00287 0.00150
F34 -0.02946 -0.03072 -0.00044
F35 -0.00077 -0.00230 -0.00191
F36 -0.00132 -0.00063 0.00067
Mg1 -0.00793 -0.00971 -0.00120
Mg2 0.00118 -0.00059 -0.00002
Mg3 -0.00755 0.00484 0.00470
Mg4 -0.00809 0.00442 -0.00730
K1 0.00028 0.00095 -0.00084
K2 -0.00088 0.00117 -0.00025
K3 0.00194 0.00094 0.00095
K4 -0.00060 -0.00092 0.00107
K5 0.00213 -0.00420 -0.00681
K6 -0.02695 0.00052 0.00026
K7 -0.00066 -0.00565 0.00750
K8 0.00013 -0.00299 0.00057
K9 -0.00085 -0.00002 0.00053
K10 0.00305 -0.00312 0.00458
K11 0.00199 0.00749 0.00044
K12 0.00269 -0.00279 -0.00437
Zn1 -0.00082 -0.00060 0.00139
Zn2 0.17338 0.05688 -0.00339
Zn3 -0.00942 0.00406 0.00888
Sn1 -0.00432 0.01622 -0.00124
Sn2 0.00122 0.00000 -0.00154
Sn3 -0.00748 0.00963 -0.00957
Sn4 0.00010 0.00075 -0.00276
Sn5 0.00148 -0.00066 0.00034

Zn2 moved by 0.00445 0.01433 0.00000
F1 0.00198 -0.00817 0.00559
F2 -0.00372 -0.00102 -0.00389
F3 0.00065 -0.00073 0.00009
F4 0.00008 0.00127 -0.00116
F5 0.00045 0.00153 0.00123
F6 -0.00348 -0.00108 0.00326
F7 -0.00037 -0.00566 -0.00405
F8 -0.00031 -0.00032 -0.00175
F9 -0.00004 -0.00215 -0.00171
F10 0.00029 -0.00490 -0.00030
F11 -0.00169 -0.00083 -0.00020
F12 0.00008 0.00027 0.00020
F13 0.00050 -0.00066 -0.00095
F14 0.00278 -0.00097 0.00312
F15 0.00000 0.00040 0.00110
F16 0.00016 -0.00090 0.00123
F17 0.00012 -0.00099 0.00152
F18 0.00422 -0.00954 -0.00042
F19 -0.00079 -0.00039 0.00253
F20 0.00042 -0.00069 -0.00082
F21 0.00129 0.00357 0.00084
F22 0.06959 0.09200 -0.00027
F23 0.00054 0.00347 -0.00007
F24 0.00064 -0.00119 0.00118
F25 -0.00111 0.01348 -0.00368
F26 0.00033 0.00693 -0.00321
F27 -0.00078 0.00190 -0.00306
F28 -0.00183 -0.00364 -0.00200
F29 0.00048 -0.00090 -0.00121
F30 -0.00076 0.00858 0.00595
F31 0.00121 0.01209 0.00297
F32 -0.00074 0.00165 0.00198
F33 0.00049 -0.00261 0.00217
F34 0.03334 0.05309 0.00048
F35 0.00035 -0.00069 -0.00284
F36 -0.00077 0.00008 -0.00119
Mg1 0.01085 0.01753 -0.00115
Mg2 0.00021 -0.00119 0.00124
Mg3 -0.00176 -0.00093 0.00189
Mg4 -0.00193 -0.00135 -0.00474
K1 0.00029 0.00165 -0.00137
K2 -0.00058 0.00360 -0.00072
K3 0.00229 0.00330 0.00126
K4 -0.00034 -0.00136 0.00144
K5 0.00182 -0.00071 0.00938
K6 0.00908 -0.01091 -0.00030
K7 0.00172 -0.00146 -0.00923
K8 0.00212 0.00915 -0.00085
K9 -0.00051 -0.00055 0.00103
K10 0.00219 -0.00020 -0.01002
K11 -0.00650 0.01158 0.00016
K12 0.00219 -0.00113 0.01030
Zn1 -0.00203 0.00390 0.00407
Zn2 -0.10612 -0.20518 -0.00194
Zn3 -0.00220 -0.00256 0.00717
Sn1 -0.01214 0.01506 0.00179
Sn2 0.00011 0.00872 -0.00302
Sn3 -0.00295 -0.00036 -0.00548
Sn4 0.00046 0.00239 -0.00421
Sn5 0.00009 -0.00125 0.00091

Zn2 moved by -0.00445 -0.01433 0.00000
F1 -0.00166 0.00765 -0.00382
F2 0.00379 0.00056 0.00372
F3 0.00086 0.00090 0.00190
F4 0.00006 -0.00203 0.00162
F5 0.00018 -0.00083 -0.00113
F6 0.00299 0.00157 -0.00383
F7 -0.00138 0.00775 0.00286
F8 -0.00031 -0.00050 0.00136
F9 -0.00071 -0.00136 0.00514
F10 0.00187 0.00701 -0.00096
F11 0.00005 0.00557 -0.00187
F12 0.00123 0.00251 -0.00110
F13 0.00139 -0.00126 0.00353
F14 -0.00102 0.00186 -0.00297
F15 0.00017 0.00158 0.00012
F16 -0.00100 0.00091 -0.00227
F17 -0.00044 0.00214 -0.00117
F18 -0.00540 0.00575 0.00310
F19 0.00074 -0.00075 -0.00460
F20 -0.00026 0.00199 -0.00029
F21 -0.00075 -0.00366 0.00066
F22 -0.06215 -0.08667 -0.00009
F23 -0.00241 -0.00610 0.00041
F24 0.00042 -0.00191 -0.00134
F25 0.00070 -0.01315 0.00406
F26 0.00083 -0.00914 0.00096
F27 0.00048 -0.00181 0.00170
F28 0.00211 0.00366 0.00158
F29 0.00025 -0.00114 0.00132
F30 0.00145 -0.01157 -0.00279
F31 0.00024 -0.01263 -0.00323
F32 0.00016 -0.00297 -0.00105
F33 0.00120 0.00380 -0.00223
F34 -0.03835 -0.05909 -0.00091
F35 0.00019 0.00299 0.00086
F36 -0.00122 -0.00191 0.00173
Mg1 -0.01140 -0.01949 -0.00070
Mg2 -0.00029 0.00072 -0.00128
Mg3 0.00096 0.00401 -0.00673
Mg4 0.00152 0.00044 0.00637
K1 0.00031 -0.00032 0.00028
K2 -0.00082 -0.00229 -0.00004
K3 0.00203 -0.00214 0.00083
K4 -0.00024 -0.00014 0.00001
K5 -0.00230 -0.00008 -0.01067
K6 -0.00891 0.01126 -0.00003
K7 -0.00406 -0.00159 0.01061
K8 -0.00077 -0.00745 0.00122
K9 -0.00039 0.00016 -0.00037
K10 -0.00158 -0.00026 0.00930
K11 0.00663 -0.01044 0.00071
K12 -0.00166 0.00066 -0.00889
Zn1 -0.00185 -0.00643 -0.00061
Zn2 0.10298 0.20779 0.00225
Zn3 0.00206 0.00129 -0.00560
Sn1 0.01005 -0.00846 -0.00499
Sn2 0.00142 -0.00821 -0.00190
Sn3 0.00191 0.00125 0.01024
Sn4 0.00026 -0.00250 0.00010
Sn5 -0.00019 0.00252 -0.00079

Zn2 moved by 0.00255 0.00397 0.01424
F1 0.00082 -0.00182 0.00338
F2 0.00121 -0.00308 0.00222
F3 0.00038 -0.00074 -0.00167
F4 0.00022 -0.00074 -0.00560
F5 0.00038 0.00108 -0.00552
F6 -0.00409 0.00296 0.00355
F7 -0.00113 -0.00180 0.00006
F8 0.00021 -0.00176 -0.00368
F9 0.00019 -0.00587 0.00147
F10 0.00044 -0.00116 0.00125
F11 -0.00105 0.00270 -0.00087
F12 0.00146 0.00293 -0.00277
F13 0.00164 -0.00498 0.00310
F14 0.00182 0.00401 0.00255
F15 -0.00024 0.00116 -0.00098
F16 -0.00179 0.00206 -0.00358
F17 0.00105 0.00083 -0.00265
F18 0.00163 -0.00496 0.00081
F19 -0.00032 0.00300 0.00449
F20 0.00077 0.00030 -0.00267
F21 -0.00016 0.00057 -0.00236
F22 0.02300 0.02810 0.01055
F23 0.00063 0.00163 -0.00221
F24 -0.00018 -0.00149 -0.00215
F25 0.01328 -0.00578 0.02525
F26 0.00689 0.00267 0.01069
F27 -0.00155 0.00145 -0.00709
F28 -0.00066 -0.00226 -0.00067
F29 0.00209 -0.00369 -0.00390
F30 -0.01163 0.00387 0.02889
F31 -0.00405 0.00822 0.01989
F32 0.00004 0.00066 -0.00645
F33 0.00111 0.00525 -0.00117
F34 0.01214 0.01817 0.01069
F35 -0.00047 -0.00372 -0.00230
F36 -0.00143 -0.00190 -0.00308
Mg1 0.00375 0.00499 -0.00699
Mg2 -0.00026 0.00044 0.00751
Mg3 -0.00667 0.00845 0.00767
Mg4 0.00715 -0.00885 0.00961
K1 0.00040 -0.00022 0.00156
K2 -0.00041 0.00095 -0.00020
K3 0.00205 0.00171 0.00127
K4 -0.00042 -0.00019 0.00394
K5 0.00500 0.00877 0.01014
K6 0.00507 -0.00293 -0.01111
K7 -0.00483 -0.00834 0.00310
K8 0.00112 0.00318 -0.00249
K9 -0.00035 0.00035 0.00400
K10 -0.00404 -0.00815 0.00410
K11 -0.00207 0.00304 -0.00655
K12 0.00519 0.00642 0.01106
Zn1 -0.00114 0.00123 0.00329
Zn2 -0.04173 -0.06262 -0.12644
Zn3 -0.00854 0.00606 0.01210
Sn1 -0.00656 0.01272 -0.01530
Sn2 -0.00033 0.00129 -0.00170
Sn3 0.00555 -0.01375 0.01117
Sn4 -0.00004 -0.00197 0.00354
Sn5 -0.00052 0.00154 0.00951

Zn2 moved by -0.00255 -0.00397 -0.01424
F1 -0.00048 0.00122 -0.00153
F2 -0.00121 0.00265 -0.00247
F3 0.00113 0.00093 0.00364
F4 -0.00007 -0.00003 0.00603
F5 0.00025 -0.00037 0.00558
F6 0.00352 -0.00246 -0.00406
F7 -0.00060 0.00384 -0.00132
F8 -0.00082 0.00094 0.00327
F9 -0.00093 0.00231 0.00201
F10 0.00173 0.00327 -0.00252
F11 -0.00058 0.00203 -0.00122
F12 -0.00014 -0.00014 0.00186
F13 0.00025 0.00300 -0.00047
F14 -0.00010 -0.00315 -0.00244
F15 0.00041 0.00082 0.00221
F16 0.00094 -0.00204 0.00254
F17 -0.00138 0.00033 0.00303
F18 -0.00284 0.00120 0.00190
F19 0.00030 -0.00417 -0.00663
F20 -0.00060 0.00100 0.00155
F21 0.00069 -0.00065 0.00386
F22 -0.02208 -0.03030 -0.01148
F23 -0.00251 -0.00428 0.00256
F24 0.00124 -0.00162 0.00198
F25 -0.01235 0.00479 -0.02353
F26 -0.00671 -0.00398 -0.01373
F27 0.00125 -0.00137 0.00577
F28 0.00095 0.00227 0.00028
F29 -0.00136 0.00163 0.00401
F30 0.01062 -0.00586 -0.02413
F31 0.00695 -0.00983 -0.02167
F32 -0.00060 -0.00202 0.00744
F33 0.00058 -0.00403 0.00112
F34 -0.01284 -0.01871 -0.01071
F35 0.00101 0.00607 0.00029
F36 -0.00056 0.00005 0.00362
Mg1 -0.00411 -0.00674 0.00517
Mg2 0.00019 -0.00093 -0.00752
Mg3 0.00579 -0.00528 -0.01247
Mg4 -0.00747 0.00783 -0.00795
K1 0.00020 0.00153 -0.00265
K2 -0.00098 0.00037 -0.00060
K3 0.00228 -0.00055 0.00085
K4 -0.00016 -0.00130 -0.00249
K5 -0.00538 -0.00936 -0.01136
K6 -0.00490 0.00328 0.01077
K7 0.00251 0.00538 -0.00162
K8 0.00020 -0.00154 0.00288
K9 -0.00054 -0.00076 -0.00333
K10 0.00460 0.00757 -0.00492
K11 0.00206 -0.00178 0.00745
K12 -0.00476 -0.00706 -0.00971
Zn1 -0.00276 -0.00376 0.00022
Zn2 0.04071 0.06758 0.12634
Zn3 0.00851 -0.00743 -0.01059
Sn1 0.00461 -0.00608 0.01200
Sn2 0.00185 -0.00075 -0.00331
Sn3 -0.00666 0.01483 -0.00646
Sn4 0.00075 0.00186 -0.00767
Sn5 0.00043 -0.00024 -0.00943

Zn3 moved by 0.01500 0.00000 -0.00001
F1 -0.00078 0.00008 0.00052
F2 0.02299 -0.01034 0.01856
F3 -0.00488 0.00138 -0.00073
F4 0.00036 -0.00063 0.00325
F5 -0.00042 0.00046 0.00056
F6 0.00045 0.00010 -0.00303
F7 -0.00706 0.00257 0.00135
F8 0.02068 -0.00958 -0.01548
F9 -0.00027 -0.00186 0.00192
F10 0.00168 0.00410 -0.00239
F11 -0.00148 0.00225 -0.00120
F12 0.00100 0.00429 0.00094
F13 0.00120 -0.00117 0.00087
F14 -0.00143 -0.00017 -0.00155
F15 0.00009 0.00091 0.00107
F16 -0.00005 -0.00028 -0.00077
F17 -0.00051 0.00122 0.00072
F18 -0.00038 -0.00246 0.00132
F19 -0.00006 -0.00114 -0.00175
F20 0.00142 -0.00270 -0.00331
F21 0.00066 -0.00035 0.00035
F22 0.00119 0.00214 0.00137
F23 0.02700 0.02748 0.00061
F24 0.00199 0.00084 -0.00074
F25 0.00080 -0.00028 0.00304
F26 -0.00395 -0.00037 -0.00299
F27 0.01301 -0.00046 0.00600
F28 0.00003 0.00024 -0.00062
F29 0.00148 -0.00126 -0.00267
F30 -0.00046 -0.00115 0.00214
F31 0.02116 -0.00726 -0.01214
F32 -0.00509 0.00170 0.00157
F33 0.00113 0.00077 0.00035
F34 -0.00644 -0.00267 -0.00036
F35 0.01330 0.00941 -0.00203
F36 -0.00635 -0.00283 0.00069
Mg1 0.00810 -0.00566 0.00715
Mg2 0.00851 -0.00410 -0.00757
Mg3 -0.00164 0.00225 -0.00258
Mg4 -0.00141 0.00006 0.00071
K1 0.00053 0.00041 -0.00050
K2 -0.00077 0.00040 -0.00007
K3 0.00027 -0.00601 0.00136
K4 -0.00177 0.00253 -0.00407
K5 0.00008 -0.00031 -0.00097
K6 -0.00283 0.00305 0.00424
K7 -0.00358 -0.00630 0.00090
K8 0.00103 0.00036 0.00031
K9 -0.00334 0.00269 0.00460
K10 0.00078 -0.00032 -0.00085
K11 -0.00256 0.00340 -0.00447
K12 0.02667 0.00052 0.00106
Zn1 0.00830 0.00674 0.00404
Zn2 0.00898 -0.00294 -0.00917
Zn3 -0.15411 -0.01270 0.00166
Sn1 -0.00101 0.00345 -0.00073
Sn2 0.00100 -0.00048 -0.00194
Sn3 0.00883 0.00910 0.00354
Sn4 -0.00092 -0.00046 -0.00230
Sn5 0.00888 -0.00864 0.01049

Zn3 moved by -0.01500 0.00000 0.00001
F1 0.00111 -0.00065 0.00128
F2 -0.02207 0.00901 -0.01701
F3 0.00639 -0.00117 0.00271
F4 -0.00023 -0.00013 -0.00282
F5 0.00105 0.00024 -0.00049
F6 -0.00099 0.00041 0.00249
F7 0.00530 -0.00047 -0.00258
F8 -0.02049 0.00786 0.01352
F9 -0.00049 -0.00168 0.00153
F10 0.00049 -0.00199 0.00112
F11 -0.00015 0.00249 -0.00088
F12 0.00033 -0.00151 -0.00184
F13 0.00070 -0.00080 0.00173
F14 0.00318 0.00104 0.00168
F15 0.00008 0.00107 0.00016
F16 -0.00080 0.00029 -0.00028
F17 0.00019 -0.00007 -0.00036
F18 -0.00082 -0.00131 0.00138
F19 0.00001 -0.00003 -0.00036
F20 -0.00126 0.00398 0.00219
F21 -0.00012 0.00026 0.00114
F22 -0.00059 -0.00471 -0.00169
F23 -0.02801 -0.02769 -0.00020
F24 -0.00094 -0.00395 0.00057
F25 -0.00130 0.00049 -0.00270
F26 0.00521 -0.00180 0.00082
F27 -0.01399 0.00120 -0.00868
F28 0.00026 -0.00021 0.00022
F29 -0.00074 -0.00079 0.00278
F30 0.00117 -0.00168 0.00108
F31 -0.02101 0.00765 0.01376
F32 0.00452 -0.00308 -0.00058
F33 0.00057 0.00046 -0.00041
F34 0.00606 0.00256 -0.00005
F35 -0.01327 -0.00837 0.00015
F36 0.00435 0.00098 -0.00011
Mg1 -0.00854 0.00381 -0.00897
Mg2 -0.00861 0.00361 0.00753
Mg3 0.00079 0.00090 -0.00221
Mg4 0.00106 -0.00105 0.00097
K1 0.00007 0.00090 -0.00058
K2 -0.00062 0.00090 -0.00071
K3 0.00401 0.00718 0.00074
K4 0.00116 -0.00402 0.00553
K5 -0.00056 -0.00042 -0.00038
K6 0.00299 -0.00270 -0.00460
K7 0.00126 0.00327 0.00055
K8 0.00030 0.00130 0.00007
K9 0.00248 -0.00308 -0.00393
K10 -0.00018 -0.00020 0.00006
K11 0.00262 -0.00219 0.00533
K12 -0.02612 -0.00103 0.00044
Zn1 -0.01214 -0.00930 -0.00054
Zn2 -0.00976 0.00735 0.00930
Zn3 0.15381 0.01042 -0.00094
Sn1 -0.00097 0.00323 -0.00252
Sn2 0.00052 0.00101 -0.00303
Sn3 -0.00998 -0.00808 0.00112
Sn4 0.00164 0.00036 -0.00182
Sn5 -0.00895 0.00994 -0.01043

Zn3 moved by 0.00445 0.01433 0.00000
F1 0.00079 -0.00127 0.00302
F2 -0.00195 0.01259 -0.00482
F3 -0.00211 0.00002 -0.00289
F4 0.00005 0.00090 -0.00155
F5 0.00021 0.00040 -0.00148
F6 -0.00016 0.00144 0.00096
F7 -0.00558 0.00110 0.00397
F8 -0.00138 0.01348 0.00405
F9 -0.00036 -0.00169 0.00184
F10 0.00152 -0.00121 0.00220
F11 -0.00145 -0.00302 -0.00117
F12 -0.00039 -0.00252 -0.00199
F13 0.00063 -0.00153 0.00087
F14 -0.00338 -0.00545 -0.00273
F15 -0.00084 -0.00075 0.00122
F16 0.00034 -0.00144 -0.00054
F17 -0.00027 0.00031 0.00095
F18 0.00007 -0.00423 0.00273
F19 -0.00067 -0.00281 -0.00331
F20 0.00304 -0.00852 -0.00709
F21 0.00035 0.00073 -0.00061
F22 0.00099 -0.00231 -0.00224
F23 0.03752 0.05925 0.00199
F24 0.00272 -0.00295 0.00310
F25 -0.00041 0.00178 -0.00123
F26 -0.00191 -0.00257 -0.00357
F27 -0.00101 0.00956 -0.00395
F28 0.00003 -0.00062 0.00024
F29 0.00003 0.00066 0.00111
F30 0.00042 -0.00145 0.00053
F31 -0.00130 0.01230 0.00408
F32 -0.00094 -0.00080 0.00313
F33 0.00049 -0.00009 0.00057
F34 0.00147 0.00400 -0.00006
F35 0.01042 0.02463 -0.00328
F36 0.00042 0.00295 -0.00018
Mg1 -0.00180 -0.00250 -0.00662
Mg2 -0.00164 -0.00147 0.00583
Mg3 -0.00023 0.00027 -0.00132
Mg4 -0.00004 -0.00130 0.00177
K1 0.00044 0.00318 -0.00014
K2 -0.00070 0.00155 -0.00140
K3 -0.00401 0.01196 0.00097
K4 0.00168 -0.00129 -0.00667
K5 -0.00029 -0.00081 -0.00001
K6 0.00149 -0.00054 0.00794
K7 -0.00642 0.00886 0.00167
K8 0.00061 0.00394 -0.00037
K9 0.00141 -0.00059 0.00942
K10 0.00029 -0.00063 0.00008
K11 0.00191 -0.00030 -0.00863
K12 0.00770 -0.01058 0.00083
Zn1 0.01313 0.01671 0.00594
Zn2 -0.00211 0.00011 0.00503
Zn3 -0.05795 -0.16558 -0.00058
Sn1 -0.00074 0.00742 0.00016
Sn2 0.00076 0.00251 -0.00470
Sn3 0.01266 0.02130 0.00484
Sn4 -0.00056 0.00731 -0.00097
Sn5 -0.00297 -0.00039 -0.00667

Zn3 moved by -0.00445 -0.01433 0.00000
F1 -0.00046 0.00069 -0.00121
F2 0.00197 -0.01285 0.00456
F3 0.00368 0.00012 0.00490
F4 0.00008 -0.00167 0.00196
F5 0.00043 0.00029 0.00156
F6 -0.00038 -0.00094 -0.00147
F7 0.00389 0.00093 -0.00524
F8 0.00085 -0.01417 -0.00449
F9 -0.00039 -0.00185 0.00160
F10 0.00064 0.00330 -0.00348
F11 -0.00019 0.00776 -0.00091
F12 0.00170 0.00527 0.00110
F13 0.00127 -0.00044 0.00172
F14 0.00512 0.00633 0.00285
F15 0.00101 0.00274 0.00001
F16 -0.00119 0.00145 -0.00048
F17 -0.00006 0.00085 -0.00056
F18 -0.00127 0.00046 -0.00005
F19 0.00061 0.00164 0.00118
F20 -0.00288 0.00988 0.00603
F21 0.00019 -0.00082 0.00210
F22 -0.00037 -0.00023 0.00191
F23 -0.03444 -0.05516 -0.00148
F24 -0.00161 -0.00013 -0.00323
F25 -0.00008 -0.00157 0.00160
F26 0.00313 0.00045 0.00137
F27 0.00067 -0.00956 0.00262
F28 0.00025 0.00065 -0.00065
F29 0.00070 -0.00271 -0.00102
F30 0.00028 -0.00138 0.00269
F31 0.00256 -0.01309 -0.00424
F32 0.00031 -0.00049 -0.00214
F33 0.00121 0.00131 -0.00063
F34 -0.00185 -0.00411 -0.00031
F35 -0.01255 -0.02624 0.00169
F36 -0.00241 -0.00478 0.00071
Mg1 0.00132 0.00075 0.00472
Mg2 0.00150 0.00106 -0.00580
Mg3 -0.00061 0.00287 -0.00345
Mg4 -0.00032 0.00033 -0.00012
K1 0.00016 -0.00186 -0.00096
K2 -0.00069 -0.00023 0.00062
K3 0.00845 -0.01088 0.00113
K4 -0.00226 -0.00025 0.00807
K5 -0.00019 0.00006 -0.00134
K6 -0.00131 0.00084 -0.00823
K7 0.00398 -0.01179 -0.00020
K8 0.00072 -0.00227 0.00077
K9 -0.00230 0.00025 -0.00883
K10 0.00031 0.00012 -0.00088
K11 -0.00188 0.00158 0.00956
K12 -0.00719 0.01006 0.00065
Zn1 -0.01721 -0.01939 -0.00247
Zn2 0.00138 0.00421 -0.00499
Zn3 0.05562 0.16151 0.00159
Sn1 -0.00124 -0.00076 -0.00337
Sn2 0.00076 -0.00198 -0.00026
Sn3 -0.01368 -0.02023 -0.00017
Sn4 0.00130 -0.00744 -0.00319
Sn5 0.00292 0.00152 0.00685

Zn3 moved by 0.00255 0.00397 0.01424
F1 -0.00133 0.00223 -0.00216
F2 0.01991 -0.00927 0.03346
F3 0.00273 -0.00301 0.00340
F4 0.00026 -0.00076 -0.00557
F5 0.00053 -0.00115 -0.00350
F6 -0.00020 0.00103 -0.00583
F7 -0.00535 0.00456 0.00393
F8 -0.01138 0.01184 0.02737
F9 -0.00035 -0.00134 -0.00187
F10 0.00089 0.00566 -0.00192
F11 -0.00120 0.00091 0.00060
F12 0.00036 -0.00396 -0.00246
F13 0.00101 -0.00188 -0.00091
F14 0.00011 -0.00123 0.00050
F15 -0.00009 0.00188 0.00029
F16 -0.00054 -0.00103 -0.00272
F17 0.00026 0.00077 -0.00117
F18 0.00058 -0.00188 -0.00098
F19 -0.00090 -0.00162 0.00053
F20 0.00013 -0.00240 -0.00026
F21 -0.00022 -0.00125 -0.00346
F22 0.00063 -0.00597 -0.00244
F23 0.01175 0.01792 0.01088
F24 0.00159 0.00290 0.00075
F25 -0.00052 0.00010 -0.00566
F26 0.00253 -0.00557 0.00224
F27 0.00827 0.00219 0.01638
F28 -0.00023 0.00018 -0.00198
F29 -0.00015 0.00012 -0.00502
F30 0.00113 -0.00322 -0.00195
F31 -0.01315 0.01061 0.02524
F32 -0.00447 0.00274 0.00569
F33 0.00159 0.00199 -0.00233
F34 -0.00054 0.00086 -0.00313
F35 0.00385 0.00727 0.00903
F36 -0.00023 0.00144 -0.00235
Mg1 0.00777 -0.01000 0.00788
Mg2 -0.00733 0.00629 0.00969
Mg3 -0.00074 0.00234 0.00540
Mg4 -0.00021 0.00024 0.00851
K1 0.00018 0.00138 -0.00015
K2 -0.00064 -0.00037 0.00201
K3 0.00036 0.00287 -0.00585
K4 -0.00366 -0.00743 0.00423
K5 -0.00021 0.00044 0.00317
K6 0.00402 0.00800 0.00995
K7 -0.00284 0.00269 -0.00513
K8 0.00103 0.00136 0.00001
K9 0.00453 0.00803 0.01092
K10 0.00030 0.00015 0.00346
K11 -0.00442 -0.00681 0.00542
K12 0.00441 -0.00301 -0.01080
Zn1 0.00262 0.00316 -0.00366
Zn2 -0.00778 0.00992 0.01090
Zn3 -0.02848 -0.04832 -0.14779
Sn1 -0.00157 0.00507 0.00127
Sn2 0.00055 -0.00208 0.00317
Sn3 0.00431 0.00740 -0.00433
Sn4 0.00085 0.00272 -0.00124
Sn5 0.00967 -0.01570 0.01060

Zn3 moved by -0.00255 -0.00397 -0.01424
F1 0.00165 -0.00279 0.00398
F2 -0.01796 0.00736 -0.03175
F3 -0.00123 0.00319 -0.00147
F4 -0.00014 0.00000 0.00602
F5 0.00012 0.00185 0.00357
F6 -0.00036 -0.00050 0.00528
F7 0.00357 -0.00250 -0.00513
F8 0.01271 -0.01381 -0.02955
F9 -0.00040 -0.00222 0.00533
F10 0.00128 -0.00353 0.00066
F11 -0.00044 0.00382 -0.00269
F12 0.00095 0.00676 0.00155
F13 0.00088 -0.00011 0.00352
F14 0.00164 0.00210 -0.00035
F15 0.00026 0.00009 0.00093
F16 -0.00032 0.00106 0.00166
F17 -0.00059 0.00038 0.00152
F18 -0.00178 -0.00189 0.00368
F19 0.00085 0.00044 -0.00262
F20 0.00005 0.00368 -0.00090
F21 0.00076 0.00116 0.00495
F22 0.00000 0.00339 0.00213
F23 -0.01331 -0.02008 -0.01093
F24 -0.00052 -0.00602 -0.00093
F25 0.00005 0.00011 0.00599
F26 -0.00127 0.00342 -0.00438
F27 -0.01015 -0.00096 -0.01939
F28 0.00052 -0.00016 0.00158
F29 0.00090 -0.00221 0.00514
F30 -0.00043 0.00038 0.00518
F31 0.01262 -0.01031 -0.02400
F32 0.00390 -0.00407 -0.00475
F33 0.00011 -0.00075 0.00227
F34 0.00015 -0.00096 0.00276
F35 -0.00339 -0.00504 -0.01087
F36 -0.00176 -0.00329 0.00288
Mg1 -0.00815 0.00813 -0.00973
Mg2 0.00728 -0.00679 -0.00970
Mg3 -0.00010 0.00083 -0.01020
Mg4 -0.00015 -0.00124 -0.00682
K1 0.00042 -0.00007 -0.00092
K2 -0.00075 0.00167 -0.00279
K3 0.00394 -0.00165 0.00797
K4 0.00311 0.00599 -0.00276
K5 -0.00028 -0.00116 -0.00452
K6 -0.00376 -0.00754 -0.01017
K7 0.00050 -0.00573 0.00655
K8 0.00030 0.00031 0.00036
K9 -0.00551 -0.00856 -0.01041
K10 0.00030 -0.00067 -0.00425
K11 0.00439 0.00797 -0.00456
K12 -0.00390 0.00248 0.01228
Zn1 -0.00642 -0.00561 0.00720
Zn2 0.00696 -0.00552 -0.01083
Zn3 0.02775 0.04719 0.14978
Sn1 -0.00040 0.00162 -0.00454
Sn2 0.00096 0.00261 -0.00814
Sn3 -0.00546 -0.00645 0.00897
Sn4 -0.00013 -0.00284 -0.00284
Sn5 -0.00982 0.01707 -0.01051

Sn1 moved by 0.01500 0.00000 -0.00001
F1 -0.00337 0.00158 0.00005
F2 0.00035 -0.00171 0.00044
F3 0.00041 0.00040 0.00086
F4 0.00089 0.00087 -0.00129
F5 -0.00018 0.00078 -0.00016
F6 0.00008 -0.00119 -0.00100
F7 -0.00297 0.00196 -0.00053
F8 -0.00019 -0.00054 -0.00017
F9 0.01199 0.00169 -0.01456
F10 -0.00205 -0.00813 0.00041
F11 -0.00295 0.00284 -0.00214
F12 0.00092 0.00227 -0.00046
F13 0.06459 0.01465 -0.01897
F14 0.00593 0.00394 0.01277
F15 0.00018 0.00065 -0.00045
F16 -0.00060 -0.00008 -0.00063
F17 -0.00352 0.00290 0.00151
F18 0.04426 -0.03749 0.00434
F19 0.05081 0.00245 0.00954
F20 0.00034 0.00096 -0.00045
F21 0.00044 -0.00387 0.00249
F22 -0.00921 0.00215 0.00087
F23 -0.00079 -0.00162 -0.00019
F24 0.00056 -0.00184 0.00056
F25 -0.00229 0.00179 -0.00101
F26 0.00725 0.00174 0.00558
F27 0.00025 -0.00035 0.00006
F28 -0.00877 -0.00122 -0.00154
F29 0.00113 -0.00055 0.00329
F30 0.00837 0.00955 -0.00472
F31 -0.00059 0.00104 0.00110
F32 0.00197 -0.00252 0.00136
F33 0.00209 0.00234 0.00000
F34 0.00039 0.00188 0.00007
F35 0.00089 0.00169 -0.00104
F36 -0.00178 -0.00176 0.00008
Mg1 0.00340 0.00159 -0.00028
Mg2 0.00050 -0.00080 0.00060
Mg3 -0.02066 0.00875 -0.01616
Mg4 0.00048 -0.00017 0.00152
K1 0.00021 0.00032 -0.00077
K2 -0.00124 0.00736 0.00461
K3 0.00258 0.00212 -0.00120
K4 -0.00068 -0.00030 0.00229
K5 0.00953 -0.00242 0.00267
K6 0.00142 0.00853 0.00157
K7 0.00260 -0.00179 -0.00078
K8 0.02893 0.00112 -0.00101
K9 -0.00061 -0.00014 0.00003
K10 0.00010 -0.00176 0.00037
K11 -0.00163 -0.00210 0.00131
K12 0.00028 -0.00060 0.00016
Zn1 -0.00167 -0.00315 0.00338
Zn2 0.00286 -0.01053 -0.00287
Zn3 -0.00005 -0.00041 0.00006
Sn1 -0.18436 0.00194 0.01811
Sn2 0.01427 -0.01084 -0.01809
Sn3 -0.02269 0.00555 0.01266
Sn4 0.00100 -0.00079 -0.00243
Sn5 0.00063 0.00128 -0.00155

Sn1 moved by -0.01500 0.00000 0.00001
F1 0.00366 -0.00214 0.00175
F2 -0.00033 0.00127 -0.00065
F3 0.00110 -0.00023 0.00112
F4 -0.00076 -0.00166 0.00176
F5 0.00083 -0.00008 0.00022
F6 -0.00063 0.00170 0.00045
F7 0.00121 0.00008 -0.00069
F8 -0.00043 -0.00028 -0.00022
F9 -0.01253 -0.00527 0.01819
F10 0.00429 0.01014 -0.00167
F11 0.00130 0.00188 0.00010
F12 0.00040 0.00050 -0.00044
F13 -0.06698 -0.01881 0.02434
F14 -0.00407 -0.00308 -0.01257
F15 -0.00001 0.00134 0.00169
F16 -0.00025 0.00009 -0.00041
F17 0.00318 -0.00173 -0.00113
F18 -0.04690 0.03617 -0.00132
F19 -0.05314 -0.00432 -0.01385
F20 -0.00019 0.00033 -0.00066
F21 0.00008 0.00378 -0.00101
F22 0.00980 -0.00451 -0.00116
F23 -0.00110 -0.00102 0.00055
F24 0.00051 -0.00126 -0.00071
F25 0.00181 -0.00154 0.00132
F26 -0.00591 -0.00393 -0.00780
F27 -0.00054 0.00043 -0.00138
F28 0.00895 0.00114 0.00100
F29 -0.00043 -0.00151 -0.00317
F30 -0.00747 -0.01249 0.00793
F31 0.00190 -0.00162 -0.00123
F32 -0.00256 0.00120 -0.00039
F33 -0.00040 -0.00112 -0.00006
F34 -0.00077 -0.00201 -0.00046
F35 -0.00033 0.00066 -0.00095
F36 -0.00021 -0.00008 0.00047
Mg1 -0.00380 -0.00339 -0.00155
Mg2 -0.00059 0.00033 -0.00064
Mg3 0.02006 -0.00547 0.01126
Mg4 -0.00082 -0.00082 0.00018
K1 0.00039 0.00100 -0.00032
K2 -0.00024 -0.00608 -0.00538
K3 0.00172 -0.00095 0.00329
K4 0.00010 -0.00120 -0.00087
K5 -0.01001 0.00163 -0.00389
K6 -0.00115 -0.00824 -0.00191
K7 -0.00495 -0.00125 0.00215
K8 -0.02740 0.00077 0.00122
K9 -0.00028 -0.00025 0.00063
K10 0.00050 0.00126 -0.00116
K11 0.00165 0.00329 -0.00044
K12 0.00024 0.00009 0.00132
Zn1 -0.00218 0.00065 0.00011
Zn2 -0.00387 0.01479 0.00301
Zn3 -0.00001 -0.00094 0.00143
Sn1 0.18946 0.00517 -0.02233
Sn2 -0.01259 0.01148 0.01318
Sn3 0.02169 -0.00453 -0.00789
Sn4 -0.00028 0.00068 -0.00170
Sn5 -0.00072 0.00000 0.00163

Sn1 moved by 0.00445 0.01433 0.00000
F1 0.00150 -0.00412 -0.00123
F2 0.00006 -0.00482 0.00107
F3 0.00102 -0.00067 0.00229
F4 0.00106 -0.00025 0.00396
F5 0.00021 -0.00109 0.00125
F6 -0.00044 -0.00556 -0.00124
F7 -0.00147 -0.00084 0.00205
F8 -0.00042 -0.00121 0.00059
F9 0.00501 0.01231 -0.00306
F10 -0.00660 -0.00500 0.00116
F11 -0.00163 0.00453 -0.00057
F12 0.00072 0.00084 0.00033
F13 0.03983 0.02862 -0.01473
F14 0.00374 0.00723 0.00526
F15 -0.00039 0.00080 -0.00192
F16 -0.00044 -0.00173 -0.00052
F17 0.00302 -0.00350 -0.00410
F18 -0.01846 0.03708 -0.00813
F19 0.02702 0.01432 0.00637
F20 0.00014 0.00115 0.00017
F21 -0.00209 -0.00503 0.00438
F22 -0.00166 0.00321 -0.00164
F23 -0.00147 -0.00184 -0.00177
F24 0.00055 -0.00103 -0.00151
F25 0.00140 -0.00424 0.00130
F26 0.00281 0.00111 -0.00839
F27 -0.00064 0.00027 -0.00134
F28 -0.00102 0.00507 -0.00075
F29 -0.00078 0.00191 0.00435
F30 0.01015 -0.00186 0.00049
F31 0.00195 -0.00342 -0.00209
F32 0.00188 -0.00200 -0.00354
F33 0.00101 -0.00285 -0.00120
F34 -0.00112 -0.00737 -0.00096
F35 -0.00007 -0.00123 0.00060
F36 -0.00021 0.00070 0.00068
Mg1 0.00358 0.01130 -0.00170
Mg2 -0.00071 0.00088 -0.00262
Mg3 -0.00102 0.00547 -0.03530
Mg4 0.00063 0.00687 -0.00007
K1 0.00042 0.00127 0.00019
K2 0.00424 0.00825 0.01082
K3 0.00315 0.00182 -0.00326
K4 -0.00033 -0.00175 0.00156
K5 0.00089 -0.00314 -0.00393
K6 0.00679 0.01230 0.00318
K7 -0.00042 -0.00312 0.00292
K8 0.00907 -0.00706 -0.00231
K9 -0.00025 0.00057 -0.00130
K10 -0.00005 0.00521 -0.00196
K11 -0.00144 0.01040 -0.00081
K12 0.00017 0.00238 0.00162
Zn1 -0.00240 -0.00183 -0.00234
Zn2 -0.01160 0.01402 0.00645
Zn3 0.00006 0.00348 0.00112
Sn1 -0.05538 -0.12109 0.00769
Sn2 -0.01276 0.00193 0.01739
Sn3 -0.00722 -0.00583 0.02220
Sn4 0.00001 0.00089 0.00105
Sn5 0.00037 -0.00270 0.00206

Sn1 moved by -0.00445 -0.01433 0.00000
F1 -0.00125 0.00360 0.00299
F2 -0.00003 0.00435 -0.00123
F3 0.00049 0.00084 -0.00031
F4 -0.00093 -0.00055 -0.00354
F5 0.00043 0.00178 -0.00120
F6 -0.00010 0.00605 0.00066
F7 -0.00031 0.00291 -0.00325
F8 -0.00020 0.00038 -0.00097
F9 -0.00573 -0.01582 0.00654
F10 0.00866 0.00716 -0.00242
F11 -0.00001 0.00024 -0.00152
F12 0.00060 0.00195 -0.00123
F13 -0.04041 -0.03140 0.01892
F14 -0.00200 -0.00633 -0.00517
F15 0.00056 0.00119 0.00313
F16 -0.00042 0.00175 -0.00055
F17 -0.00337 0.00467 0.00446
F18 0.01537 -0.03885 0.01112
F19 -0.02773 -0.01548 -0.00925
F20 0.00001 0.00015 -0.00128
F21 0.00265 0.00492 -0.00292
F22 0.00232 -0.00588 0.00132
F23 -0.00042 -0.00084 0.00215
F24 0.00051 -0.00207 0.00135
F25 -0.00190 0.00444 -0.00097
F26 -0.00159 -0.00350 0.00617
F27 0.00036 -0.00020 0.00003
F28 0.00129 -0.00500 0.00034
F29 0.00149 -0.00398 -0.00421
F30 -0.00955 -0.00159 0.00299
F31 -0.00064 0.00278 0.00195
F32 -0.00245 0.00064 0.00451
F33 0.00071 0.00410 0.00112
F34 0.00073 0.00728 0.00059
F35 0.00063 0.00357 -0.00258
F36 -0.00179 -0.00256 -0.00012
Mg1 -0.00390 -0.01305 -0.00014
Mg2 0.00064 -0.00134 0.00260
Mg3 0.00014 -0.00213 0.03082
Mg4 -0.00099 -0.00785 0.00180
K1 0.00018 0.00004 -0.00127
K2 -0.00557 -0.00686 -0.01137
K3 0.00118 -0.00068 0.00530
K4 -0.00025 0.00026 -0.00014
K5 -0.00139 0.00247 0.00257
K6 -0.00674 -0.01207 -0.00356
K7 -0.00193 0.00013 -0.00146
K8 -0.00759 0.00863 0.00268
K9 -0.00065 -0.00096 0.00196
K10 0.00066 -0.00574 0.00119
K11 0.00141 -0.00913 0.00168
K12 0.00035 -0.00289 -0.00016
Zn1 -0.00150 -0.00073 0.00581
Zn2 0.01097 -0.00962 -0.00642
Zn3 -0.00014 -0.00479 0.00035
Sn1 0.05843 0.12711 -0.01267
Sn2 0.01432 -0.00153 -0.02236
Sn3 0.00611 0.00707 -0.01743
Sn4 0.00072 -0.00103 -0.00515
Sn5 -0.00046 0.00399 -0.00199

Sn1 moved by 0.00255 0.00397 0.01424
F1 0.00232 -0.00353 0.00448
F2 0.00019 -0.00142 0.00134
F3 0.00030 0.00142 -0.00137
F4 -0.00065 0.00503 -0.00440
F5 0.00018 0.00127 -0.00143
F6 -0.00059 -0.00114 0.00186
F7 -0.00129 0.00222 0.00173
F8 0.00010 -0.00040 -0.00301
F9 -0.00412 0.00225 0.00865
F10 0.00032 0.00275 0.00495
F11 -0.00145 0.00605 -0.00359
F12 0.00163 0.00421 -0.00244
F13 -0.00305 0.00011 0.02352
F14 0.00188 -0.00104 -0.00255
F15 -0.00218 -0.00178 -0.00531
F16 -0.00188 0.00102 -0.00384
F17 0.00521 -0.00445 -0.00866
F18 -0.00864 0.01257 0.01443
F19 0.03207 0.00161 0.01185
F20 0.00127 0.00118 -0.00403
F21 0.00147 0.00329 0.00075
F22 -0.00051 -0.00213 0.00631
F23 -0.00335 -0.00644 -0.00177
F24 -0.00099 -0.00359 -0.00457
F25 -0.00010 -0.00031 0.00320
F26 0.00579 -0.00873 -0.00133
F27 -0.00101 0.00049 -0.00469
F28 -0.00238 -0.00097 0.00154
F29 0.00624 -0.00215 -0.00618
F30 -0.00248 0.00654 0.01295
F31 0.00110 -0.00225 0.00059
F32 0.00671 -0.00701 -0.00996
F33 -0.00011 -0.00310 -0.00016
F34 -0.00027 -0.00188 0.00265
F35 0.00038 0.00212 -0.00121
F36 -0.00147 -0.00037 -0.00227
Mg1 -0.00018 0.00090 -0.00600
Mg2 0.00072 -0.00298 0.00545
Mg3 -0.01479 -0.02823 0.01326
Mg4 0.00000 -0.00037 0.00068
K1 0.00044 0.00086 0.00304
K2 0.00496 0.01441 0.00457
K3 0.00130 -0.00338 0.00245
K4 -0.00021 0.00066 0.00941
K5 0.00497 -0.00567 -0.00067
K6 0.00296 0.00617 -0.00670
K7 -0.00113 0.00130 0.00422
K8 0.00446 -0.00404 -0.00903
K9 -0.00069 -0.00158 0.00291
K10 0.00025 -0.00090 -0.00060
K11 0.00004 0.00241 -0.00283
K12 -0.00001 0.00192 0.00216
Zn1 -0.00152 -0.00687 0.00359
Zn2 -0.00359 0.00787 -0.01289
Zn3 0.00084 0.00197 0.00316
Sn1 -0.01249 -0.02642 -0.12090
Sn2 -0.00982 0.01378 0.00296
Sn3 -0.00440 0.02198 0.05050
Sn4 -0.00005 0.00027 0.01012
Sn5 -0.00271 0.00451 0.01337

Sn1 moved by -0.00255 -0.00397 -0.01424
F1 -0.00201 0.00297 -0.00259
F2 -0.00018 0.00102 -0.00159
F3 0.00121 -0.00124 0.00333
F4 0.00079 -0.00575 0.00484
F5 0.00045 -0.00057 0.00152
F6 0.00005 0.00166 -0.00238
F7 -0.00045 -0.00016 -0.00301
F8 -0.00072 -0.00041 0.00260
F9 0.00351 -0.00582 -0.00320
F10 0.00193 -0.00049 -0.00625
F11 -0.00019 -0.00135 0.00149
F12 -0.00032 -0.00146 0.00155
F13 0.00493 -0.00220 -0.02094
F14 -0.00009 0.00193 0.00241
F15 0.00234 0.00375 0.00654
F16 0.00104 -0.00102 0.00283
F17 -0.00556 0.00561 0.00907
F18 0.00720 -0.01624 -0.01176
F19 -0.03523 -0.00363 -0.01655
F20 -0.00110 0.00009 0.00291
F21 -0.00093 -0.00341 0.00078
F22 0.00113 -0.00050 -0.00669
F23 0.00150 0.00386 0.00212
F24 0.00206 0.00049 0.00442
F25 -0.00039 0.00051 -0.00286
F26 -0.00460 0.00658 -0.00096
F27 0.00071 -0.00039 0.00336
F28 0.00266 0.00103 -0.00186
F29 -0.00547 0.00013 0.00632
F30 0.00325 -0.00944 -0.00967
F31 0.00021 0.00164 -0.00079
F32 -0.00734 0.00572 0.01097
F33 0.00181 0.00431 0.00013
F34 -0.00011 0.00179 -0.00306
F35 0.00018 0.00022 -0.00081
F36 -0.00053 -0.00146 0.00282
Mg1 -0.00027 -0.00281 0.00417
Mg2 -0.00078 0.00249 -0.00547
Mg3 0.01365 0.03101 -0.01817
Mg4 -0.00035 -0.00059 0.00095
K1 0.00016 0.00047 -0.00414
K2 -0.00626 -0.01288 -0.00534
K3 0.00304 0.00457 -0.00031
K4 -0.00038 -0.00217 -0.00792
K5 -0.00537 0.00490 -0.00074
K6 -0.00278 -0.00581 0.00645
K7 -0.00120 -0.00434 -0.00276
K8 -0.00318 0.00572 0.00953
K9 -0.00021 0.00118 -0.00225
K10 0.00035 0.00040 -0.00022
K11 -0.00002 -0.00126 0.00371
K12 0.00053 -0.00247 -0.00067
Zn1 -0.00238 0.00440 -0.00004
Zn2 0.00281 -0.00343 0.01317
Zn3 -0.00091 -0.00336 -0.00160
Sn1 0.01385 0.03435 0.11930
Sn2 0.01138 -0.01329 -0.00826
Sn3 0.00319 -0.02123 -0.04655
Sn4 0.00078 -0.00034 -0.01428
Sn5 0.00263 -0.00324 -0.01332

Sn2 moved by 0.01500 0.00000 -0.00001
F1 0.03096 -0.01565 0.02086
F2 -0.00071 0.00015 -0.00029
F3 0.00075 0.00015 0.00045
F4 -0.00025 0.00049 -0.00016
F5 0.00101 -0.00258 -0.00177
F6 -0.00591 0.00166 0.00098
F7 0.00052 0.00079 -0.00327
F8 -0.00033 -0.00014 -0.00034
F9 -0.00559 0.00034 0.00158
F10 -0.00491 0.00076 -0.00228
F11 -0.00054 0.00214 -0.00190
F12 0.00143 0.00265 0.00013
F13 0.00385 0.00240 0.00192
F14 0.00038 0.00024 0.00178
F15 -0.00525 -0.00032 -0.00049
F16 -0.00547 0.00157 -0.00223
F17 0.03422 -0.02204 -0.00046
F18 -0.00300 0.00855 0.00842
F19 0.00100 0.00133 0.00189
F20 -0.00250 0.00281 0.00103
F21 0.00000 0.00000 0.00054
F22 -0.00097 -0.00251 -0.00067
F23 -0.00121 -0.00177 0.00019
F24 0.00402 0.00087 -0.00155
F25 0.00061 -0.00315 0.00202
F26 0.00078 -0.00045 0.00004
F27 0.00052 -0.00053 0.00004
F28 0.09091 0.04332 0.03100
F29 0.00367 -0.00030 -0.00271
F30 -0.00026 0.00088 0.00118
F31 0.00076 -0.00058 0.00034
F32 -0.00074 -0.00079 0.00066
F33 -0.00492 -0.01278 -0.00222
F34 0.00070 0.00301 -0.00128
F35 0.00051 0.00140 -0.00037
F36 -0.00138 -0.00106 0.00041
Mg1 0.00703 -0.00689 0.00700
Mg2 -0.00088 -0.00046 0.00078
Mg3 -0.00054 -0.00317 -0.00135
Mg4 0.00862 0.00884 0.00142
K1 -0.00064 0.00305 0.00472
K2 0.03912 -0.00217 -0.00096
K3 0.00252 0.00036 0.00082
K4 0.00123 -0.00167 0.00229
K5 0.00099 0.00586 -0.00147
K6 0.00014 -0.00022 -0.00048
K7 -0.00124 -0.00120 0.00089
K8 -0.00153 0.00397 0.00939
K9 -0.00017 -0.00054 0.00069
K10 -0.00315 -0.00525 -0.00043
K11 -0.00127 0.00487 -0.00507
K12 0.00018 -0.00049 0.00089
Zn1 -0.00259 -0.00122 0.00132
Zn2 -0.00087 0.00165 -0.00087
Zn3 0.00020 -0.00074 0.00050
Sn1 0.01241 -0.01506 -0.01016
Sn2 -0.19919 0.00301 -0.04275
Sn3 -0.00005 0.00067 -0.00069
Sn4 0.01340 -0.00529 -0.01827
Sn5 -0.00639 0.00124 -0.00141

Sn2 moved by -0.01500 0.00000 0.00001
F1 -0.03115 0.01605 -0.02017
F2 0.00073 -0.00059 0.00009
F3 0.00076 0.00001 0.00152
F4 0.00038 -0.00124 0.00058
F5 -0.00037 0.00326 0.00181
F6 0.00534 -0.00119 -0.00148
F7 -0.00227 0.00126 0.00202
F8 -0.00029 -0.00068 -0.00006
F9 0.00484 -0.00377 0.00192
F10 0.00706 0.00134 0.00108
F11 -0.00110 0.00259 -0.00018
F12 -0.00011 0.00012 -0.00103
F13 -0.00190 -0.00440 0.00068
F14 0.00136 0.00063 -0.00164
F15 0.00535 0.00227 0.00160
F16 0.00458 -0.00156 0.00115
F17 -0.03606 0.02484 0.00211
F18 0.00210 -0.01236 -0.00592
F19 -0.00102 -0.00250 -0.00397
F20 0.00266 -0.00151 -0.00215
F21 0.00054 -0.00010 0.00094
F22 0.00156 -0.00006 0.00036
F23 -0.00068 -0.00087 0.00018
F24 -0.00293 -0.00397 0.00137
F25 -0.00110 0.00334 -0.00167
F26 0.00048 -0.00169 -0.00220
F27 -0.00077 0.00058 -0.00133
F28 -0.09631 -0.04778 -0.03369
F29 -0.00290 -0.00175 0.00282
F30 0.00097 -0.00370 0.00205
F31 0.00056 -0.00004 -0.00049
F32 0.00011 -0.00049 0.00041
F33 0.00688 0.01401 0.00215
F34 -0.00107 -0.00308 0.00089
F35 0.00005 0.00093 -0.00162
F36 -0.00066 -0.00087 0.00013
Mg1 -0.00734 0.00506 -0.00884
Mg2 0.00082 0.00000 -0.00079
Mg3 -0.00038 0.00627 -0.00343
Mg4 -0.00894 -0.00973 0.00027
K1 0.00119 -0.00173 -0.00578
K2 -0.04028 0.00362 0.00011
K3 0.00180 0.00080 0.00128
K4 -0.00181 0.00015 -0.00079
K5 -0.00145 -0.00662 0.00013
K6 0.00005 0.00057 0.00014
K7 -0.00112 -0.00182 0.00054
K8 0.00292 -0.00230 -0.00902
K9 -0.00073 0.00016 -0.00002
K10 0.00377 0.00471 -0.00038
K11 0.00123 -0.00364 0.00591
K12 0.00035 -0.00003 0.00058
Zn1 -0.00130 -0.00128 0.00219
Zn2 0.00006 0.00273 0.00096
Zn3 -0.00027 -0.00060 0.00099
Sn1 -0.01446 0.02167 0.00674
Sn2 0.20758 -0.00072 0.04032
Sn3 -0.00101 0.00032 0.00534
Sn4 -0.01260 0.00523 0.01422
Sn5 0.00627 0.00014 0.00134

Sn2 moved by 0.00445 0.01433 0.00000
F1 -0.00519 0.03277 -0.01532
F2 0.00039 -0.00102 0.00200
F3 0.00077 -0.00101 0.00062
F4 0.00067 -0.00439 0.00086
F5 0.00044 -0.00637 -0.00286
F6 -0.00135 -0.00203 0.00266
F7 -0.00102 0.00295 0.00296
F8 -0.00026 -0.00171 0.00030
F9 -0.00134 -0.00230 0.00128
F10 0.00222 0.00705 0.00034
F11 -0.00032 0.00396 -0.00336
F12 0.00178 0.00082 -0.00282
F13 0.00845 -0.00675 -0.00292
F14 0.00084 0.00074 -0.00274
F15 0.00019 0.00550 -0.00016
F16 -0.00315 -0.00058 -0.00559
F17 -0.01046 0.02495 -0.00073
F18 0.00353 0.00893 -0.00300
F19 -0.00047 -0.00216 -0.00622
F20 0.00095 -0.00019 -0.00261
F21 -0.00039 -0.00641 0.00104
F22 -0.00093 -0.00584 -0.00178
F23 -0.00074 -0.00153 0.00076
F24 0.00448 0.00294 0.00155
F25 0.00027 -0.00753 0.00360
F26 0.00040 -0.00260 -0.00141
F27 0.00191 -0.00273 0.00310
F28 0.06249 0.05020 0.02439
F29 0.00048 -0.00139 0.00322
F30 0.00189 -0.00681 0.00128
F31 0.00042 -0.00209 0.00128
F32 -0.00267 0.00072 0.00622
F33 -0.00647 0.01109 -0.00554
F34 -0.00057 -0.00472 0.00268
F35 -0.00016 0.00033 0.00014
F36 -0.00274 -0.00552 0.00132
Mg1 -0.00693 0.00040 -0.01174
Mg2 -0.00028 0.00555 0.00107
Mg3 -0.00452 0.01324 -0.00516
Mg4 0.00956 0.01799 0.00175
K1 0.00206 0.00051 0.00874
K2 0.01257 -0.01454 -0.00178
K3 0.00222 -0.00018 0.00179
K4 -0.00039 -0.00103 -0.00136
K5 0.00298 0.01175 -0.00217
K6 0.00009 0.00444 -0.00022
K7 -0.00133 -0.00135 0.00135
K8 0.00234 -0.00229 0.01197
K9 -0.00035 0.00309 0.00043
K10 -0.00470 0.01350 0.00021
K11 0.00393 0.00228 -0.01002
K12 0.00040 0.00120 -0.00089
Zn1 -0.00211 -0.00279 0.00217
Zn2 -0.00030 0.01044 -0.00160
Zn3 -0.00068 0.00178 -0.00223
Sn1 -0.00766 0.00309 0.00997
Sn2 -0.05454 -0.14327 -0.01038
Sn3 0.00016 -0.00020 0.00547
Sn4 -0.00591 -0.00274 0.01368
Sn5 -0.00100 0.00187 -0.01530

Sn2 moved by -0.00445 -0.01433 0.00000
F1 0.00471 -0.03265 0.01609
F2 -0.00038 0.00060 -0.00221
F3 0.00074 0.00119 0.00133
F4 -0.00054 0.00361 -0.00043
F5 0.00019 0.00701 0.00288
F6 0.00073 0.00257 -0.00315
F7 -0.00072 -0.00088 -0.00423
F8 -0.00036 0.00089 -0.00071
F9 0.00058 -0.00132 0.00219
F10 -0.00006 -0.00492 -0.00162
F11 -0.00132 0.00077 0.00126
F12 -0.00044 0.00198 0.00190
F13 -0.00671 0.00475 0.00560
F14 0.00089 0.00012 0.00286
F15 -0.00002 -0.00349 0.00140
F16 0.00221 0.00064 0.00448
F17 0.00958 -0.02355 0.00156
F18 -0.00463 -0.01288 0.00568
F19 0.00040 0.00096 0.00410
F20 -0.00080 0.00150 0.00149
F21 0.00092 0.00631 0.00044
F22 0.00155 0.00324 0.00148
F23 -0.00115 -0.00113 -0.00040
F24 -0.00346 -0.00608 -0.00173
F25 -0.00076 0.00768 -0.00320
F26 0.00086 0.00044 -0.00076
F27 -0.00220 0.00280 -0.00443
F28 -0.06791 -0.05332 -0.02683
F29 0.00026 -0.00076 -0.00312
F30 -0.00119 0.00393 0.00197
F31 0.00090 0.00147 -0.00143
F32 0.00208 -0.00205 -0.00526
F33 0.00871 -0.00856 0.00538
F34 0.00021 0.00465 -0.00305
F35 0.00072 0.00202 -0.00214
F36 0.00074 0.00365 -0.00079
Mg1 0.00657 -0.00234 0.00993
Mg2 0.00019 -0.00601 -0.00104
Mg3 0.00376 -0.01010 0.00039
Mg4 -0.00971 -0.01875 -0.00006
K1 -0.00146 0.00078 -0.00971
K2 -0.01383 0.01573 0.00098
K3 0.00211 0.00133 0.00033
K4 -0.00019 -0.00044 0.00281
K5 -0.00353 -0.01252 0.00082
K6 0.00011 -0.00409 -0.00015
K7 -0.00103 -0.00165 0.00010
K8 -0.00100 0.00403 -0.01159
K9 -0.00054 -0.00349 0.00025
K10 0.00518 -0.01388 -0.00101
K11 -0.00391 -0.00111 0.01076
K12 0.00012 -0.00172 0.00238
Zn1 -0.00179 0.00026 0.00137
Zn2 -0.00053 -0.00601 0.00166
Zn3 0.00061 -0.00312 0.00375
Sn1 0.00568 0.00390 -0.01326
Sn2 0.06250 0.14473 0.00814
Sn3 -0.00123 0.00126 -0.00078
Sn4 0.00672 0.00253 -0.01788
Sn5 0.00088 -0.00050 0.01549

Sn2 moved by 0.00255 0.00397 0.01424
F1 0.02012 -0.01442 0.04075
F2 -0.00087 0.00151 -0.00276
F3 0.00023 0.00012 -0.00228
F4 0.00033 -0.00139 0.00241
F5 0.00033 -0.00291 0.00055
F6 -0.00444 0.00248 0.00497
F7 -0.00024 0.00203 -0.00755
F8 0.00003 -0.00045 -0.00218
F9 -0.00314 0.00010 0.00848
F10 -0.00082 0.00320 -0.00289
F11 -0.00042 0.00170 -0.00619
F12 0.00040 -0.00174 -0.00199
F13 0.00385 -0.00634 0.00487
F14 -0.00058 -0.00098 -0.00550
F15 -0.00055 0.00225 -0.00049
F16 0.00120 -0.00354 -0.00043
F17 -0.00335 0.01167 0.00056
F18 0.00856 -0.00931 0.03583
F19 0.00072 -0.00514 -0.01093
F20 0.00394 -0.00344 -0.00619
F21 -0.00017 -0.00234 0.00355
F22 -0.00002 -0.00550 -0.00144
F23 -0.00054 0.00002 -0.00167
F24 0.00123 0.00064 -0.00137
F25 0.00070 -0.00254 0.00414
F26 -0.00072 -0.00111 -0.00605
F27 -0.00236 0.00298 -0.00489
F28 0.05862 0.03644 0.03753
F29 -0.00214 0.00251 0.00404
F30 0.00094 -0.00548 0.00444
F31 0.00138 -0.00026 -0.00250
F32 0.00257 -0.00225 -0.00614
F33 -0.00726 -0.00857 0.00834
F34 0.00022 0.00404 -0.00119
F35 0.00065 0.00158 -0.00380
F36 0.00172 0.00450 -0.00065
Mg1 0.00855 -0.01134 0.00680
Mg2 -0.00060 0.00137 0.00103
Mg3 -0.00071 0.00381 -0.01151
Mg4 0.00443 0.00800 -0.00568
K1 0.00400 0.00617 0.00908
K2 0.00787 -0.00530 -0.01316
K3 0.00272 0.00091 0.00563
K4 0.00053 -0.00292 0.00125
K5 0.00064 0.00470 -0.00547
K6 0.00035 0.00167 0.00036
K7 -0.00106 -0.00066 0.00512
K8 0.00717 0.00758 0.01573
K9 -0.00028 0.00061 0.00093
K10 -0.00150 0.00395 -0.00757
K11 -0.00439 -0.00733 0.00213
K12 0.00014 -0.00133 0.00369
Zn1 -0.00418 0.00017 0.01101
Zn2 -0.00131 0.00414 0.00058
Zn3 0.00033 -0.00237 0.00614
Sn1 -0.01641 0.02588 0.00237
Sn2 -0.07094 -0.03673 -0.15405
Sn3 -0.00194 0.00278 0.01526
Sn4 -0.01196 0.00768 0.01997
Sn5 -0.00156 -0.01150 0.00930

Sn2 moved by -0.00255 -0.00397 -0.01424
F1 -0.02105 0.01561 -0.04045
F2 0.00088 -0.00194 0.00253
F3 0.00128 0.00005 0.00426
F4 -0.00019 0.00062 -0.00195
F5 0.00030 0.00362 -0.00046
F6 0.00389 -0.00195 -0.00553
F7 -0.00150 -0.00001 0.00632
F8 -0.00065 -0.00037 0.00178
F9 0.00240 -0.00369 -0.00504
F10 0.00300 -0.00111 0.00159
F11 -0.00122 0.00302 0.00412
F12 0.00092 0.00450 0.00111
F13 -0.00198 0.00432 -0.00237
F14 0.00232 0.00185 0.00562
F15 0.00069 -0.00027 0.00175
F16 -0.00205 0.00356 -0.00056
F17 0.00206 -0.00962 0.00049
F18 -0.00891 0.00527 -0.03548
F19 -0.00081 0.00399 0.00881
F20 -0.00379 0.00473 0.00508
F21 0.00071 0.00225 -0.00206
F22 0.00063 0.00295 0.00110
F23 -0.00134 -0.00266 0.00202
F24 -0.00012 -0.00370 0.00125
F25 -0.00120 0.00277 -0.00382
F26 0.00198 -0.00103 0.00386
F27 0.00206 -0.00288 0.00356
F28 -0.06089 -0.03804 -0.03808
F29 0.00284 -0.00454 -0.00387
F30 -0.00023 0.00266 -0.00124
F31 -0.00006 -0.00035 0.00233
F32 -0.00315 0.00092 0.00708
F33 0.00901 0.00986 -0.00824
F34 -0.00059 -0.00411 0.00078
F35 -0.00010 0.00076 0.00180
F36 -0.00369 -0.00629 0.00120
Mg1 -0.00894 0.00953 -0.00855
Mg2 0.00052 -0.00185 -0.00108
Mg3 -0.00015 -0.00061 0.00673
Mg4 -0.00480 -0.00903 0.00734
K1 -0.00332 -0.00472 -0.01004
K2 -0.00926 0.00659 0.01238
K3 0.00160 0.00026 -0.00353
K4 -0.00110 0.00140 0.00019
K5 -0.00111 -0.00541 0.00412
K6 -0.00015 -0.00133 -0.00069
K7 -0.00129 -0.00237 -0.00366
K8 -0.00599 -0.00601 -0.01555
K9 -0.00061 -0.00101 -0.00028
K10 0.00211 -0.00453 0.00675
K11 0.00442 0.00859 -0.00122
K12 0.00038 0.00081 -0.00220
Zn1 0.00031 -0.00267 -0.00753
Zn2 0.00050 0.00022 -0.00044
Zn3 -0.00039 0.00102 -0.00461
Sn1 0.01462 -0.01938 -0.00553
Sn2 0.07626 0.03663 0.15230
Sn3 0.00088 -0.00176 -0.01058
Sn4 0.01268 -0.00776 -0.02419
Sn5 0.00140 0.01264 -0.00922

Sn3 moved by 0.01500 0.00000 -0.00001
F1 0.00037 -0.00035 0.00124
F2 0.00144 -0.00336 0.00225
F3 0.00039 0.00107 0.00053
F4 0.00009 -0.00031 -0.00028
F5 0.00031 0.00065 -0.00015
F6 -0.00014 -0.00005 0.00002
F7 -0.00161 0.00214 0.00001
F8 0.00083 -0.00336 -0.00237
F9 -0.00046 -0.00180 0.00084
F10 0.00055 0.00008 -0.00165
F11 -0.00650 0.00594 -0.00204
F12 0.00046 0.00179 -0.00033
F13 0.00350 -0.00054 0.00444
F14 0.07550 0.03877 0.02925
F15 0.00333 0.00336 -0.00074
F16 0.00007 -0.00045 0.00010
F17 -0.00025 -0.00003 -0.00066
F18 0.00121 -0.00164 0.00384
F19 0.02070 0.00117 -0.00099
F20 0.00354 0.00164 -0.00312
F21 0.00034 0.00002 0.00111
F22 -0.00382 -0.00202 -0.00115
F23 -0.00597 -0.01356 -0.00232
F24 -0.00474 -0.00295 -0.00135
F25 -0.00093 0.00034 0.00004
F26 0.02461 -0.01247 0.01176
F27 -0.00583 0.00241 -0.00309
F28 0.00011 -0.00007 0.00081
F29 -0.00243 0.00144 0.00132
F30 0.00104 -0.00158 -0.00040
F31 -0.00488 0.00112 0.00200
F32 0.03611 -0.02589 0.00275
F33 0.00058 0.00019 -0.00020
F34 0.00045 0.00219 -0.00089
F35 0.00020 0.00088 -0.00089
F36 -0.00018 0.00046 0.00080
Mg1 -0.00091 -0.00066 -0.00174
Mg2 -0.00098 -0.00065 0.00084
Mg3 -0.00094 0.00172 -0.00293
Mg4 -0.00001 -0.00052 0.00078
K1 0.00172 -0.00028 0.00124
K2 -0.00082 0.00076 -0.00020
K3 0.00361 0.00601 -0.00024
K4 -0.00128 0.00182 0.00582
K5 -0.00005 -0.00052 -0.00109
K6 -0.00091 0.00350 -0.00516
K7 0.03664 -0.00297 0.00100
K8 0.00665 -0.00065 -0.00046
K9 -0.00015 -0.00059 0.00075
K10 0.00022 -0.00042 -0.00010
K11 0.00021 0.00061 0.00016
K12 -0.00285 -0.00524 0.00112
Zn1 -0.00243 -0.00680 0.00210
Zn2 0.00647 -0.00249 0.00654
Zn3 0.00936 0.01016 0.00119
Sn1 -0.02322 0.00320 -0.00171
Sn2 0.00124 0.00085 -0.00422
Sn3 -0.17738 0.00277 -0.02412
Sn4 -0.00540 0.00067 -0.00359
Sn5 0.01322 -0.00547 -0.01621

Sn3 moved by -0.01500 0.00000 0.00001
F1 -0.00004 -0.00022 0.00056
F2 -0.00143 0.00294 -0.00248
F3 0.00113 -0.00090 0.00146
F4 0.00005 -0.00044 0.00073
F5 0.00032 0.00006 0.00022
F6 -0.00041 0.00056 -0.00057
F7 -0.00013 -0.00011 -0.00126
F8 -0.00145 0.00256 0.00199
F9 -0.00029 -0.00175 0.00263
F10 0.00163 0.00204 0.00037
F11 0.00484 -0.00135 -0.00003
F12 0.00090 0.00108 -0.00056
F13 -0.00161 -0.00144 -0.00181
F14 -0.06981 -0.03435 -0.02697
F15 -0.00318 -0.00138 0.00200
F16 -0.00096 0.00049 -0.00118
F17 -0.00003 0.00114 0.00092
F18 -0.00242 -0.00211 -0.00114
F19 -0.02109 -0.00213 -0.00048
F20 -0.00342 -0.00036 0.00201
F21 0.00020 -0.00011 0.00037
F22 0.00446 -0.00052 0.00076
F23 0.00385 0.01085 0.00270
F24 0.00585 -0.00013 0.00130
F25 0.00044 -0.00012 0.00028
F26 -0.02303 0.00971 -0.01312
F27 0.00557 -0.00232 0.00179
F28 0.00018 0.00009 -0.00121
F29 0.00316 -0.00348 -0.00119
F30 -0.00032 -0.00125 0.00365
F31 0.00622 -0.00171 -0.00220
F32 -0.03504 0.02281 -0.00286
F33 0.00112 0.00104 0.00014
F34 -0.00084 -0.00233 0.00051
F35 0.00036 0.00147 -0.00111
F36 -0.00181 -0.00229 -0.00026
Mg1 0.00049 -0.00117 -0.00008
Mg2 0.00090 0.00015 -0.00088
Mg3 0.00010 0.00142 -0.00187
Mg4 -0.00033 -0.00047 0.00091
K1 -0.00113 0.00163 -0.00238
K2 -0.00058 0.00055 -0.00058
K3 0.00069 -0.00483 0.00234
K4 0.00074 -0.00332 -0.00439
K5 -0.00044 -0.00022 -0.00026
K6 0.00116 -0.00315 0.00485
K7 -0.03920 -0.00017 0.00056
K8 -0.00532 0.00235 0.00090
K9 -0.00075 0.00018 -0.00010
K10 0.00038 -0.00010 -0.00069
K11 -0.00020 0.00060 0.00072
K12 0.00335 0.00474 0.00038
Zn1 -0.00139 0.00435 0.00139
Zn2 -0.00740 0.00690 -0.00644
Zn3 -0.00945 -0.01159 0.00033
Sn1 0.02117 0.00341 -0.00169
Sn2 0.00027 -0.00030 -0.00074
Sn3 0.17119 -0.00284 0.02623
Sn4 0.00614 -0.00085 -0.00038
Sn5 -0.01336 0.00669 0.01618

Sn3 moved by 0.00445 0.01433 0.00000
F1 -0.00013 -0.00147 0.00115
F2 0.00077 -0.00716 0.00337
F3 0.00183 -0.00414 0.00217
F4 0.00001 -0.00123 -0.00053
F5 0.00040 -0.00090 0.00061
F6 -0.00047 -0.00142 0.00124
F7 -0.00036 -0.00334 -0.00167
F8 0.00055 -0.00719 -0.00361
F9 -0.00045 -0.00055 -0.00437
F10 0.00057 -0.00281 -0.00240
F11 -0.00158 0.00068 0.00004
F12 -0.00079 -0.00236 0.00060
F13 0.00428 0.00227 -0.00223
F14 0.05535 0.04832 0.02382
F15 0.00381 0.00532 0.00227
F16 0.00124 -0.00225 0.00291
F17 -0.00235 0.00177 0.00492
F18 0.00013 -0.00364 -0.00106
F19 0.00015 0.01026 -0.00210
F20 0.00054 0.00110 0.00265
F21 0.00026 -0.00033 0.00154
F22 0.00172 0.00494 0.00088
F23 -0.00789 0.00547 -0.00629
F24 0.00073 0.00273 -0.00109
F25 0.00004 -0.00052 0.00226
F26 0.00056 0.02571 -0.00968
F27 -0.00280 -0.00064 -0.00585
F28 -0.00031 0.00017 -0.00198
F29 0.00131 -0.00216 -0.00220
F30 -0.00045 0.00278 0.00427
F31 -0.00114 -0.00190 0.00325
F32 -0.01129 0.02168 -0.00313
F33 0.00105 0.00026 0.00084
F34 -0.00056 -0.00399 0.00253
F35 -0.00142 -0.00602 -0.00104
F36 -0.00004 -0.00171 -0.00208
Mg1 -0.00017 0.00604 -0.00264
Mg2 -0.00045 0.00525 0.00112
Mg3 -0.00057 -0.00057 -0.00047
Mg4 -0.00084 0.00147 -0.00201
K1 -0.00013 0.00015 -0.00272
K2 -0.00074 0.00102 -0.00004
K3 0.00501 0.01208 -0.00040
K4 0.00161 -0.00013 0.01073
K5 -0.00008 -0.00132 0.00003
K6 0.00321 0.00020 -0.00946
K7 0.01076 -0.01589 -0.00104
K8 0.00206 0.00120 0.00417
K9 -0.00029 0.00330 0.00046
K10 0.00048 0.00092 -0.00203
K11 -0.00009 0.00406 -0.00019
K12 -0.00438 0.01241 0.00093
Zn1 -0.00484 0.01102 0.00244
Zn2 -0.00707 0.00275 -0.01138
Zn3 0.01084 0.02064 0.00130
Sn1 -0.00281 -0.00471 0.02137
Sn2 0.00107 -0.00036 -0.00053
Sn3 -0.05216 -0.13670 -0.01524
Sn4 0.00195 0.00039 -0.01975
Sn5 -0.00566 -0.00091 0.01563

Sn3 moved by -0.00445 -0.01433 0.00000
F1 0.00045 0.00091 0.00065
F2 -0.00076 0.00678 -0.00364
F3 -0.00031 0.00433 -0.00019
F4 0.00013 0.00046 0.00100
F5 0.00024 0.00160 -0.00053
F6 -0.00007 0.00194 -0.00180
F7 -0.00139 0.00542 0.00041
F8 -0.00118 0.00642 0.00326
F9 -0.00031 -0.00300 0.00787
F10 0.00160 0.00497 0.00110
F11 -0.00007 0.00414 -0.00214
F12 0.00212 0.00519 -0.00149
F13 -0.00238 -0.00426 0.00488
F14 -0.04875 -0.04424 -0.02137
F15 -0.00361 -0.00331 -0.00100
F16 -0.00210 0.00228 -0.00395
F17 0.00202 -0.00062 -0.00457
F18 -0.00134 -0.00008 0.00378
F19 -0.00006 -0.01146 -0.00008
F20 -0.00038 0.00034 -0.00375
F21 0.00028 0.00023 -0.00005
F22 -0.00110 -0.00753 -0.00120
F23 0.00540 -0.00946 0.00685
F24 0.00034 -0.00586 0.00092
F25 -0.00053 0.00073 -0.00193
F26 0.00129 -0.02841 0.00842
F27 0.00258 0.00068 0.00459
F28 0.00060 -0.00014 0.00158
F29 -0.00056 0.00009 0.00233
F30 0.00115 -0.00563 -0.00102
F31 0.00254 0.00125 -0.00348
F32 0.01116 -0.02318 0.00376
F33 0.00066 0.00098 -0.00090
F34 0.00016 0.00385 -0.00293
F35 0.00199 0.00837 -0.00097
F36 -0.00198 -0.00016 0.00265
Mg1 -0.00023 -0.00791 0.00085
Mg2 0.00039 -0.00574 -0.00119
Mg3 -0.00028 0.00374 -0.00435
Mg4 0.00048 -0.00246 0.00369
K1 0.00072 0.00114 0.00164
K2 -0.00065 0.00028 -0.00074
K3 -0.00063 -0.01088 0.00251
K4 -0.00221 -0.00136 -0.00943
K5 -0.00040 0.00059 -0.00140
K6 -0.00302 0.00020 0.00923
K7 -0.01322 0.01298 0.00251
K8 -0.00070 0.00044 -0.00379
K9 -0.00061 -0.00369 0.00018
K10 0.00013 -0.00143 0.00123
K11 0.00010 -0.00286 0.00108
K12 0.00502 -0.01306 0.00056
Zn1 0.00087 -0.01357 0.00109
Zn2 0.00620 0.00175 0.01146
Zn3 -0.01113 -0.02225 0.00022
Sn1 0.00070 0.01125 -0.02482
Sn2 0.00045 0.00086 -0.00445
Sn3 0.04587 0.13663 0.01713
Sn4 -0.00113 -0.00057 0.01545
Sn5 0.00549 0.00231 -0.01549

Sn3 moved by 0.00255 0.00397 0.01424
F1 -0.00079 0.00013 -0.00237
F2 0.00141 -0.00273 0.00450
F3 0.00114 -0.00097 0.00305
F4 -0.00029 -0.00009 -0.00356
F5 0.00056 0.00059 -0.00223
F6 -0.00003 0.00068 -0.00211
F7 -0.00146 -0.00022 0.00158
F8 0.00002 -0.00354 -0.00013
F9 -0.00049 -0.00141 -0.01122
F10 -0.00009 -0.00377 -0.00104
F11 -0.00367 0.00258 0.00514
F12 0.00359 0.00748 -0.00165
F13 0.00412 0.00073 -0.00675
F14 0.05540 0.03920 0.04066
F15 0.00097 0.00284 -0.00049
F16 -0.00292 0.00322 -0.00520
F17 0.00409 -0.00199 -0.00828
F18 0.00520 -0.00991 -0.00690
F19 -0.02399 0.01209 0.05376
F20 -0.00234 0.00529 0.00379
F21 0.00069 0.00115 -0.00247
F22 -0.00127 0.00126 -0.00149
F23 -0.01014 -0.01315 0.00937
F24 -0.00074 -0.00088 -0.00149
F25 -0.00108 0.00205 -0.00236
F26 0.01398 -0.01240 0.03525
F27 0.00174 -0.00389 -0.00044
F28 -0.00200 -0.00189 -0.00492
F29 0.00443 -0.00534 -0.00583
F30 0.00043 0.00119 -0.00385
F31 -0.00455 0.00289 0.00705
F32 0.00300 0.00304 -0.00372
F33 0.00092 0.00125 -0.00196
F34 0.00040 0.00460 -0.00070
F35 0.00006 -0.00030 0.00135
F36 -0.00139 -0.00408 -0.00139
Mg1 -0.00039 0.00009 -0.00146
Mg2 -0.00060 0.00089 0.00170
Mg3 -0.00200 0.00000 0.00796
Mg4 0.00038 -0.00246 0.00623
K1 0.00147 -0.00188 0.00066
K2 -0.00026 0.00237 0.00437
K3 0.00293 0.00556 -0.00379
K4 0.00363 0.00608 0.01164
K5 0.00043 -0.00046 0.00434
K6 -0.00407 -0.00754 0.00165
K7 0.00584 -0.00768 -0.01278
K8 -0.00093 0.00524 0.00198
K9 -0.00026 0.00038 0.00117
K10 0.00014 -0.00171 0.00281
K11 0.00005 0.00168 0.00009
K12 -0.00107 0.00315 -0.00634
Zn1 -0.00056 0.00063 -0.00553
Zn2 0.00964 -0.00940 0.00736
Zn3 0.00500 0.00841 -0.00650
Sn1 0.00638 0.01785 0.04720
Sn2 -0.00197 0.00414 0.01023
Sn3 -0.05466 -0.04622 -0.18711
Sn4 -0.00303 -0.01440 0.01072
Sn5 -0.01099 0.00962 0.02071

Sn3 moved by -0.00255 -0.00397 -0.01424
F1 0.00112 -0.00071 0.00420
F2 -0.00139 0.00227 -0.00468
F3 0.00036 0.00115 -0.00111
F4 0.00042 -0.00067 0.00399
F5 0.00007 0.00011 0.00229
F6 -0.00051 -0.00018 0.00158
F7 -0.00029 0.00227 -0.00278
F8 -0.00063 0.00270 -0.00032
F9 -0.00026 -0.00212 0.01461
F10 0.00224 0.00585 -0.00020
F11 0.00200 0.00220 -0.00724
F12 -0.00230 -0.00477 0.00074
F13 -0.00219 -0.00268 0.00935
F14 -0.05089 -0.03624 -0.03991
F15 -0.00087 -0.00092 0.00164
F16 0.00208 -0.00323 0.00417
F17 -0.00442 0.00315 0.00866
F18 -0.00635 0.00609 0.00959
F19 0.02189 -0.01209 -0.05224
F20 0.00255 -0.00402 -0.00502
F21 -0.00015 -0.00123 0.00396
F22 0.00188 -0.00379 0.00120
F23 0.00818 0.01039 -0.00919
F24 0.00184 -0.00222 0.00129
F25 0.00059 -0.00184 0.00272
F26 -0.01153 0.00852 -0.03552
F27 -0.00204 0.00398 -0.00096
F28 0.00228 0.00191 0.00451
F29 -0.00368 0.00329 0.00593
F30 0.00026 -0.00397 0.00710
F31 0.00586 -0.00352 -0.00719
F32 -0.00301 -0.00493 0.00417
F33 0.00078 -0.00003 0.00191
F34 -0.00079 -0.00475 0.00035
F35 0.00050 0.00264 -0.00335
F36 -0.00061 0.00226 0.00191
Mg1 -0.00002 -0.00189 -0.00043
Mg2 0.00054 -0.00136 -0.00168
Mg3 0.00114 0.00311 -0.01273
Mg4 -0.00073 0.00149 -0.00457
K1 -0.00088 0.00323 -0.00173
K2 -0.00113 -0.00105 -0.00516
K3 0.00139 -0.00441 0.00590
K4 -0.00430 -0.00776 -0.01032
K5 -0.00090 -0.00029 -0.00569
K6 0.00425 0.00784 -0.00204
K7 -0.00817 0.00467 0.01421
K8 0.00224 -0.00356 -0.00164
K9 -0.00064 -0.00078 -0.00048
K10 0.00046 0.00120 -0.00361
K11 -0.00004 -0.00044 0.00075
K12 0.00158 -0.00360 0.00784
Zn1 -0.00330 -0.00322 0.00903
Zn2 -0.01048 0.01378 -0.00735
Zn3 -0.00503 -0.00967 0.00804
Sn1 -0.00829 -0.01101 -0.04986
Sn2 0.00348 -0.00360 -0.01519
Sn3 0.05114 0.04631 0.18607
Sn4 0.00385 0.01453 -0.01482
Sn5 0.01087 -0.00837 -0.02046

Sn4 moved by 0.01500 0.00000 -0.00001
F1 -0.00004 -0.00050 0.00496
F2 0.00026 -0.00030 -0.00041
F3 -0.00498 0.00120 -0.00169
F4 0.00082 -0.00383 0.00218
F5 -0.00627 0.00181 0.00144
F6 0.00108 0.00011 -0.00297
F7 -0.00169 0.00146 0.00031
F8 0.00102 -0.00353 -0.00248
F9 -0.00132 -0.00265 0.00078
F10 0.00142 0.00090 -0.00133
F11 -0.00532 0.00106 -0.00031
F12 -0.00067 -0.00589 -0.00364
F13 0.00076 -0.00037 0.00152
F14 0.00395 0.00209 -0.00043
F15 0.07215 0.03834 0.03203
F16 0.03044 -0.01319 0.01595
F17 0.00370 0.00951 -0.00701
F18 -0.00188 -0.00134 0.00436
F19 -0.00022 -0.00101 -0.00064
F20 0.02394 -0.01440 -0.00468
F21 0.00113 0.00309 -0.00069
F22 0.00027 -0.00112 -0.00007
F23 -0.00115 -0.00137 0.00046
F24 -0.00271 -0.00174 0.00003
F25 -0.00118 0.00039 -0.00008
F26 0.00097 -0.00165 -0.00026
F27 -0.00102 0.00106 -0.00168
F28 0.00140 0.00106 0.00049
F29 -0.00109 0.00042 0.00043
F30 0.00048 -0.00176 0.00209
F31 0.00051 0.00001 0.00009
F32 0.00243 -0.00173 -0.00201
F33 -0.00521 -0.00107 -0.00180
F34 -0.00011 -0.00030 0.00036
F35 0.00179 0.00511 0.00036
F36 -0.00041 0.00050 -0.00025
Mg1 -0.00169 -0.00035 -0.00166
Mg2 0.00915 0.01076 0.00057
Mg3 -0.00145 0.00144 -0.00305
Mg4 0.00809 -0.00639 0.01047
K1 0.03931 -0.00254 -0.00049
K2 -0.00383 0.00312 0.00792
K3 0.00030 0.00274 0.00647
K4 0.00093 0.00513 -0.00014
K5 -0.00006 -0.00066 -0.00089
K6 0.00002 -0.00003 -0.00001
K7 -0.00031 -0.00177 0.00126
K8 0.00071 0.00074 -0.00054
K9 -0.00335 -0.00629 0.00023
K10 -0.00119 0.00349 -0.00596
K11 0.00055 0.00074 0.00003
K12 0.00057 -0.00039 0.00100
Zn1 0.00828 -0.00769 -0.00596
Zn2 -0.00014 0.00223 -0.00043
Zn3 -0.00131 -0.00124 0.00167
Sn1 -0.00036 0.00276 -0.00204
Sn2 0.01373 -0.01039 -0.01484
Sn3 -0.00633 0.00396 -0.00127
Sn4 -0.17654 -0.00477 -0.02957
Sn5 0.00165 -0.00495 0.00209

Sn4 moved by -0.01500 0.00000 0.00001
F1 0.00037 -0.00008 -0.00316
F2 -0.00024 -0.00014 0.00020
F3 0.00647 -0.00105 0.00363
F4 -0.00068 0.00306 -0.00173
F5 0.00688 -0.00115 -0.00134
F6 -0.00163 0.00039 0.00241
F7 -0.00006 0.00059 -0.00156
F8 -0.00163 0.00269 0.00206
F9 0.00057 -0.00090 0.00268
F10 0.00075 0.00122 0.00006
F11 0.00365 0.00365 -0.00183
F12 0.00240 0.00903 0.00270
F13 0.00114 -0.00160 0.00110
F14 -0.00220 -0.00122 0.00051
F15 -0.07572 -0.04001 -0.03282
F16 -0.03219 0.01442 -0.01846
F17 -0.00371 -0.00851 0.00671
F18 0.00067 -0.00242 -0.00165
F19 0.00016 -0.00011 -0.00139
F20 -0.02463 0.01663 0.00450
F21 -0.00059 -0.00316 0.00218
F22 0.00033 -0.00146 -0.00026
F23 -0.00077 -0.00135 -0.00011
F24 0.00383 -0.00126 -0.00019
F25 0.00068 -0.00018 0.00042
F26 0.00034 -0.00053 -0.00187
F27 0.00072 -0.00096 0.00034
F28 -0.00110 -0.00104 -0.00088
F29 0.00182 -0.00247 -0.00031
F30 0.00023 -0.00107 0.00114
F31 0.00080 -0.00063 -0.00025
F32 -0.00300 0.00043 0.00294
F33 0.00690 0.00229 0.00179
F34 -0.00026 0.00019 -0.00074
F35 -0.00123 -0.00275 -0.00235
F36 -0.00158 -0.00233 0.00079
Mg1 0.00126 -0.00148 -0.00018
Mg2 -0.00922 -0.01116 -0.00060
Mg3 0.00059 0.00170 -0.00175
Mg4 -0.00837 0.00542 -0.00879
K1 -0.03862 0.00397 -0.00063
K2 0.00248 -0.00181 -0.00870
K3 0.00398 -0.00158 -0.00437
K4 -0.00151 -0.00665 0.00160
K5 -0.00042 -0.00008 -0.00047
K6 0.00018 0.00038 -0.00033
K7 -0.00203 -0.00127 0.00023
K8 0.00062 0.00093 0.00093
K9 0.00249 0.00588 0.00043
K10 0.00174 -0.00401 0.00515
K11 -0.00053 0.00048 0.00083
K12 -0.00005 -0.00012 0.00049
Zn1 -0.01212 0.00521 0.00950
Zn2 -0.00067 0.00218 0.00052
Zn3 0.00125 -0.00009 -0.00014
Sn1 -0.00164 0.00390 -0.00124
Sn2 -0.01227 0.01093 0.00985
Sn3 0.00522 -0.00288 0.00583
Sn4 0.18196 0.00578 0.02883
Sn5 -0.00183 0.00616 -0.00201

Sn4 moved by 0.00445 0.01433 0.00000
F1 -0.00103 0.00274 -0.00181
F2 -0.00007 -0.00137 -0.00084
F3 -0.00241 -0.00237 -0.00312
F4 0.00039 -0.00848 0.00369
F5 -0.00177 -0.00221 0.00370
F6 -0.00023 0.00225 0.00236
F7 -0.00048 0.00086 -0.00290
F8 0.00050 -0.00846 -0.00412
F9 -0.00110 -0.00515 0.00000
F10 0.00132 0.00235 -0.00327
F11 0.00036 0.00758 -0.00277
F12 0.00085 0.02520 -0.01015
F13 0.00064 -0.00265 0.00179
F14 0.00462 0.00498 0.00179
F15 0.05025 0.04436 0.02577
F16 -0.00401 0.03028 -0.01172
F17 0.00526 0.01083 -0.00260
F18 -0.00001 -0.00177 -0.00112
F19 -0.00133 0.00088 0.00411
F20 -0.00638 0.02022 0.00157
F21 0.00035 -0.00406 0.00372
F22 0.00032 -0.00232 0.00058
F23 -0.00265 -0.00614 0.00112
F24 -0.00195 -0.00086 0.00175
F25 0.00012 -0.00064 0.00242
F26 0.00246 -0.00384 0.00250
F27 0.00253 -0.00612 0.00303
F28 0.00053 -0.00085 -0.00207
F29 0.00472 -0.00861 -0.00304
F30 0.00015 -0.00369 0.00346
F31 0.00073 -0.00173 0.00032
F32 0.00007 0.00028 0.00087
F33 0.00249 0.00734 0.00120
F34 -0.00048 -0.00076 0.00066
F35 -0.00022 -0.00237 -0.00326
F36 -0.00429 -0.01100 0.00117
Mg1 0.00018 -0.00245 0.00050
Mg2 0.01166 0.02260 0.00028
Mg3 -0.00109 0.00923 -0.00411
Mg4 -0.00529 -0.00047 -0.00988
K1 0.01359 -0.01526 -0.00139
K2 0.00001 -0.00252 0.01060
K3 0.00468 0.00132 0.01268
K4 0.00205 0.01009 -0.00080
K5 -0.00014 0.00332 -0.00108
K6 0.00026 0.00161 -0.00161
K7 -0.00116 -0.00170 -0.00109
K8 0.00079 -0.00018 0.00153
K9 -0.00648 0.01423 0.00054
K10 0.00317 0.00014 -0.01099
K11 -0.00007 -0.00011 0.00141
K12 0.00047 0.00311 0.00086
Zn1 -0.00679 -0.00109 0.01092
Zn2 -0.00109 0.00489 -0.00262
Zn3 -0.00082 0.00666 0.00183
Sn1 -0.00150 0.00436 -0.00164
Sn2 -0.00047 -0.00387 0.00290
Sn3 -0.00154 0.00182 -0.01339
Sn4 -0.05550 -0.14619 -0.00685
Sn5 -0.00517 0.01576 -0.00308

Sn4 moved by -0.00445 -0.01433 0.00000
F1 0.00137 -0.00331 0.00357
F2 0.00008 0.00095 0.00060
F3 0.00384 0.00257 0.00503
F4 -0.00026 0.00766 -0.00320
F5 0.00232 0.00294 -0.00358
F6 -0.00031 -0.00172 -0.00293
F7 -0.00127 0.00120 0.00166
F8 -0.00112 0.00758 0.00366
F9 0.00036 0.00158 0.00348
F10 0.00084 -0.00024 0.00199
F11 -0.00201 -0.00285 0.00070
F12 0.00182 -0.01990 0.00886
F13 0.00125 0.00066 0.00082
F14 -0.00294 -0.00416 -0.00169
F15 -0.05506 -0.04581 -0.02683
F16 0.00253 -0.02982 0.00995
F17 -0.00560 -0.00977 0.00320
F18 -0.00117 -0.00201 0.00379
F19 0.00128 -0.00205 -0.00623
F20 0.00616 -0.01875 -0.00231
F21 0.00021 0.00400 -0.00221
F22 0.00028 -0.00026 -0.00090
F23 0.00076 0.00347 -0.00078
F24 0.00298 -0.00233 -0.00194
F25 -0.00062 0.00086 -0.00208
F26 -0.00118 0.00169 -0.00467
F27 -0.00283 0.00620 -0.00438
F28 -0.00027 0.00084 0.00167
F29 -0.00401 0.00656 0.00318
F30 0.00056 0.00085 -0.00022
F31 0.00059 0.00111 -0.00049
F32 -0.00064 -0.00169 0.00011
F33 -0.00082 -0.00611 -0.00127
F34 0.00010 0.00067 -0.00105
F35 0.00081 0.00476 0.00125
F36 0.00229 0.00915 -0.00063
Mg1 -0.00059 0.00060 -0.00231
Mg2 -0.01154 -0.02285 -0.00030
Mg3 0.00022 -0.00606 -0.00074
Mg4 0.00501 -0.00061 0.01161
K1 -0.01288 0.01650 0.00029
K2 -0.00139 0.00390 -0.01138
K3 -0.00035 -0.00018 -0.01043
K4 -0.00267 -0.01161 0.00225
K5 -0.00034 -0.00405 -0.00030
K6 -0.00007 -0.00126 0.00127
K7 -0.00120 -0.00130 0.00254
K8 0.00054 0.00185 -0.00114
K9 0.00546 -0.01452 0.00012
K10 -0.00257 -0.00072 0.01010
K11 0.00008 0.00132 -0.00053
K12 0.00005 -0.00362 0.00065
Zn1 0.00298 -0.00151 -0.00745
Zn2 0.00029 -0.00049 0.00273
Zn3 0.00073 -0.00800 -0.00025
Sn1 -0.00049 0.00235 -0.00162
Sn2 0.00186 0.00460 -0.00772
Sn3 0.00044 -0.00072 0.01821
Sn4 0.06090 0.14633 0.00531
Sn5 0.00515 -0.01443 0.00322

Sn4 moved by 0.00255 0.00397 0.01424
F1 0.00055 0.00027 -0.00614
F2 -0.00086 -0.00045 -0.00398
F3 0.00281 -0.00405 0.00354
F4 0.00057 -0.00234 0.00377
F5 -0.00430 0.00328 0.00491
F6 -0.00040 0.00205 -0.00648
F7 0.00039 -0.00079 -0.00587
F8 -0.00036 -0.00395 0.00061
F9 -0.00048 -0.00502 -0.00155
F10 0.00107 0.00028 -0.00661
F11 0.00237 0.00526 -0.00398
F12 -0.00650 -0.00593 0.01184
F13 0.00193 -0.00157 -0.00120
F14 0.00216 0.00372 -0.00240
F15 0.05331 0.03793 0.04459
F16 0.01720 -0.00918 0.03711
F17 -0.00190 -0.00271 0.05566
F18 0.00222 -0.00458 -0.00608
F19 -0.00116 -0.00261 -0.00918
F20 0.00424 0.00398 -0.00040
F21 0.00048 0.00397 -0.00003
F22 0.00030 -0.00118 -0.00235
F23 0.00188 0.00398 -0.00027
F24 -0.00073 0.00088 0.00454
F25 -0.00112 0.00200 -0.00251
F26 -0.00207 0.00191 -0.00663
F27 0.00176 -0.00267 0.00337
F28 -0.00095 -0.00443 -0.00315
F29 0.00000 -0.00232 0.00163
F30 0.00086 -0.00089 -0.00022
F31 0.00152 -0.00088 -0.00260
F32 -0.00505 0.00412 0.00749
F33 -0.00110 0.00157 -0.00244
F34 0.00029 0.00111 -0.00318
F35 -0.00161 -0.00655 -0.00435
F36 -0.00230 -0.00471 0.00235
Mg1 -0.00033 -0.00107 0.00922
Mg2 0.00480 0.00787 -0.00716
Mg3 -0.00134 0.00217 -0.00316
Mg4 0.00780 -0.01081 0.00909
K1 0.00788 -0.00510 -0.01413
K2 0.00473 0.00745 0.01525
K3 0.00785 0.00842 0.01321
K4 0.00055 0.00395 -0.00349
K5 0.00001 0.00053 -0.00061
K6 -0.00003 -0.00075 0.00284
K7 -0.00075 -0.00374 0.00175
K8 0.00066 0.00144 0.00537
K9 -0.00252 0.00325 -0.00759
K10 -0.00381 -0.00880 0.00245
K11 0.00006 0.00040 0.00549
K12 0.00043 0.00080 0.00137
Zn1 -0.01445 0.00836 0.01555
Zn2 0.00010 0.00059 0.00542
Zn3 -0.00060 0.00248 0.00162
Sn1 -0.00142 0.00674 0.00974
Sn2 -0.01377 0.01858 0.01702
Sn3 -0.00288 -0.01598 0.01545
Sn4 -0.05808 -0.03829 -0.18242
Sn5 0.00006 0.00203 -0.01186

Sn4 moved by -0.00255 -0.00397 -0.01424
F1 -0.00025 -0.00082 0.00792
F2 0.00088 0.00001 0.00377
F3 -0.00127 0.00422 -0.00151
F4 -0.00044 0.00161 -0.00336
F5 0.00494 -0.00256 -0.00487
F6 -0.00013 -0.00157 0.00593
F7 -0.00215 0.00284 0.00464
F8 -0.00027 0.00315 -0.00096
F9 -0.00027 0.00150 0.00497
F10 0.00109 0.00183 0.00535
F11 -0.00403 -0.00055 0.00192
F12 0.00790 0.00882 -0.01257
F13 -0.00002 -0.00039 0.00378
F14 -0.00038 -0.00278 0.00257
F15 -0.05577 -0.03800 -0.04390
F16 -0.01936 0.01069 -0.03960
F17 0.00360 0.00324 -0.05934
F18 -0.00342 0.00081 0.00876
F19 0.00111 0.00143 0.00703
F20 -0.00475 -0.00198 0.00006
F21 0.00006 -0.00405 0.00148
F22 0.00030 -0.00138 0.00202
F23 -0.00374 -0.00656 0.00064
F24 0.00180 -0.00400 -0.00467
F25 0.00061 -0.00179 0.00282
F26 0.00332 -0.00403 0.00444
F27 -0.00202 0.00273 -0.00464
F28 0.00120 0.00447 0.00273
F29 0.00078 0.00024 -0.00156
F30 -0.00015 -0.00193 0.00342
F31 -0.00021 0.00027 0.00244
F32 0.00441 -0.00539 -0.00648
F33 0.00281 -0.00037 0.00235
F34 -0.00067 -0.00122 0.00280
F35 0.00219 0.00889 0.00237
F36 0.00028 0.00285 -0.00179
Mg1 -0.00008 -0.00075 -0.01107
Mg2 -0.00491 -0.00842 0.00711
Mg3 0.00047 0.00096 -0.00158
Mg4 -0.00815 0.00987 -0.00731
K1 -0.00727 0.00642 0.01303
K2 -0.00625 -0.00625 -0.01626
K3 -0.00342 -0.00704 -0.01094
K4 -0.00114 -0.00544 0.00494
K5 -0.00048 -0.00128 -0.00071
K6 0.00021 0.00110 -0.00317
K7 -0.00159 0.00069 -0.00031
K8 0.00067 0.00023 -0.00498
K9 0.00164 -0.00370 0.00821
K10 0.00443 0.00835 -0.00320
K11 -0.00004 0.00083 -0.00462
K12 0.00010 -0.00132 0.00009
Zn1 0.01053 -0.01083 -0.01206
Zn2 -0.00089 0.00379 -0.00529
Zn3 0.00051 -0.00383 -0.00015
Sn1 -0.00057 -0.00009 -0.01293
Sn2 0.01542 -0.01814 -0.02201
Sn3 0.00170 0.01677 -0.01075
Sn4 0.06129 0.03852 0.18338
Sn5 -0.00021 -0.00061 0.01189

Sn5 moved by 0.01500 0.00000 -0.00001
F1 0.00038 -0.00056 0.00131
F2 -0.00090 0.00008 -0.00040
F3 0.00169 -0.00354 0.00340
F4 -0.00639 0.00078 -0.00184
F5 0.00152 -0.00280 -0.00191
F6 -0.00036 0.00057 -0.00023
F7 -0.00060 0.00063 -0.00037
F8 -0.00692 0.00110 0.00176
F9 -0.00403 -0.00258 0.00371
F10 0.00101 0.00120 -0.00066
F11 -0.00186 0.00114 -0.00176
F12 0.00101 0.00258 -0.00083
F13 0.00010 -0.00161 0.00452
F14 0.00166 0.00120 0.00085
F15 -0.00310 0.00058 0.00072
F16 -0.00137 0.00100 -0.00142
F17 0.00183 0.00071 -0.00193
F18 -0.00071 -0.00216 0.00113
F19 -0.00037 0.00011 0.00250
F20 -0.00127 0.00228 -0.00001
F21 0.00095 0.00311 0.00227
F22 0.00066 -0.00140 -0.00099
F23 -0.00659 -0.00343 -0.00144
F24 0.07655 0.03737 0.03269
F25 -0.00002 0.00000 -0.00024
F26 0.00014 -0.00114 0.00283
F27 0.02548 -0.00998 0.01090
F28 0.00271 0.00170 -0.00169
F29 0.03580 -0.02509 -0.01108
F30 -0.00041 -0.00113 0.00233
F31 0.00247 -0.00090 -0.00306
F32 0.00202 0.00878 -0.00304
F33 0.00076 0.00061 0.00031
F34 -0.00006 -0.00015 0.00023
F35 0.00147 0.00418 -0.00203
F36 -0.00172 -0.00612 -0.00331
Mg1 0.00010 -0.00098 -0.00110
Mg2 0.00956 0.01122 0.00046
Mg3 0.00856 -0.00433 -0.01161
Mg4 -0.00135 -0.00095 0.00149
K1 0.00149 0.00653 -0.00148
K2 0.00033 0.00027 0.00001
K3 0.00240 0.00028 0.00084
K4 0.03917 -0.00431 0.00095
K5 -0.00237 0.00178 0.00441
K6 0.00056 0.00024 -0.00041
K7 -0.00435 0.00070 0.00841
K8 0.00063 0.00101 0.00036
K9 -0.00346 -0.00638 0.00053
K10 0.00066 -0.00040 -0.00014
K11 -0.00013 0.00039 0.00072
K12 -0.00095 0.00338 -0.00492
Zn1 -0.00310 -0.00111 0.00069
Zn2 -0.00193 0.00281 -0.00035
Zn3 0.00883 -0.00653 0.01104
Sn1 -0.00033 0.00358 -0.00464
Sn2 -0.00555 0.00121 -0.00312
Sn3 0.01279 -0.00947 -0.00877
Sn4 0.00215 -0.00595 -0.00057
Sn5 -0.18525 -0.00011 -0.02575

Sn5 moved by -0.01500 0.00000 0.00001
F1 -0.00011 0.00003 0.00046
F2 0.00092 -0.00050 0.00018
F3 -0.00019 0.00373 -0.00145
F4 0.00654 -0.00150 0.00230
F5 -0.00090 0.00351 0.00199
F6 -0.00018 -0.00006 -0.00031
F7 -0.00115 0.00142 -0.00087
F8 0.00634 -0.00190 -0.00221
F9 0.00330 -0.00097 -0.00018
F10 0.00115 0.00092 -0.00061
F11 0.00022 0.00359 -0.00033
F12 0.00030 0.00019 -0.00007
F13 0.00180 -0.00037 -0.00191
F14 0.00006 -0.00034 -0.00074
F15 0.00320 0.00130 0.00049
F16 0.00052 -0.00100 0.00039
F17 -0.00219 0.00044 0.00233
F18 -0.00045 -0.00165 0.00148
F19 0.00034 -0.00129 -0.00462
F20 0.00144 -0.00100 -0.00111
F21 -0.00041 -0.00321 -0.00079
F22 -0.00005 -0.00117 0.00067
F23 0.00473 0.00080 0.00175
F24 -0.07167 -0.03689 -0.03084
F25 -0.00047 0.00021 0.00058
F26 0.00111 -0.00100 -0.00500
F27 -0.02508 0.00906 -0.01103
F28 -0.00245 -0.00168 0.00133
F29 -0.03391 0.02165 0.00998
F30 0.00112 -0.00170 0.00091
F31 -0.00116 0.00029 0.00293
F32 -0.00287 -0.00997 0.00449
F33 0.00097 0.00068 -0.00035
F34 -0.00032 0.00005 -0.00061
F35 -0.00092 -0.00187 0.00004
F36 -0.00075 0.00379 0.00390
Mg1 -0.00050 -0.00086 -0.00073
Mg2 -0.00965 -0.01178 -0.00047
Mg3 -0.00944 0.00744 0.00677
Mg4 0.00099 -0.00005 0.00018
K1 -0.00090 -0.00519 0.00039
K2 -0.00173 0.00106 -0.00083
K3 0.00192 0.00088 0.00127
K4 -0.03985 0.00269 0.00054
K5 0.00194 -0.00252 -0.00576
K6 -0.00037 0.00011 0.00007
K7 0.00195 -0.00372 -0.00697
K8 0.00070 0.00067 0.00003
K9 0.00253 0.00601 0.00014
K10 -0.00006 -0.00013 -0.00067
K11 0.00015 0.00082 0.00015
K12 0.00152 -0.00389 0.00642
Zn1 -0.00078 -0.00139 0.00282
Zn2 0.00114 0.00158 0.00045
Zn3 -0.00900 0.00518 -0.00954
Sn1 -0.00168 0.00313 0.00137
Sn2 0.00711 -0.00077 -0.00170
Sn3 -0.01380 0.01048 0.01349
Sn4 -0.00133 0.00592 -0.00355
Sn5 0.18031 0.00076 0.02321

Sn5 moved by 0.00445 0.01433 0.00000
F1 0.00194 -0.00293 0.00407
F2 0.00016 -0.00078 0.00186
F3 0.00151 -0.00808 0.00542
F4 -0.00280 -0.00298 -0.00383
F5 0.00058 -0.00748 -0.00311
F6 -0.00021 -0.00127 0.00025
F7 -0.00110 -0.00066 0.00079
F8 -0.00222 -0.00284 0.00348
F9 0.00003 0.00252 -0.00125
F10 0.00117 0.00022 0.00028
F11 -0.00180 -0.00179 -0.00253
F12 -0.00247 -0.00846 0.00046
F13 0.00214 0.00151 -0.00184
F14 0.00104 -0.00097 -0.00221
F15 -0.00268 0.00124 0.00199
F16 0.00211 -0.00589 0.00289
F17 -0.00026 0.00229 0.00041
F18 -0.00278 -0.00054 0.00591
F19 -0.00022 -0.00110 -0.00445
F20 0.00421 -0.00628 -0.00420
F21 0.00049 -0.00306 -0.00197
F22 0.00048 0.00013 -0.00263
F23 0.00143 0.00664 0.00090
F24 0.05342 0.04181 0.02547
F25 -0.00047 -0.00095 -0.00071
F26 -0.00043 0.00178 -0.00421
F27 -0.00035 0.02725 -0.00781
F28 0.00337 0.00341 0.00123
F29 -0.01148 0.02546 0.00655
F30 0.00056 -0.00072 -0.00092
F31 0.00004 0.00193 0.00321
F32 0.00615 0.00939 -0.00471
F33 -0.00036 -0.00361 0.00080
F34 -0.00034 -0.00045 0.00073
F35 -0.00065 -0.00343 0.00133
F36 0.00047 0.02597 -0.00911
Mg1 -0.00080 0.00135 -0.00360
Mg2 0.01156 0.02225 0.00029
Mg3 -0.00448 0.00123 0.00773
Mg4 -0.00080 0.00615 0.00185
K1 0.00263 0.01162 -0.00204
K2 -0.00065 0.00078 -0.00235
K3 0.00223 0.00430 0.00064
K4 0.01283 -0.01711 -0.00033
K5 0.00215 -0.00050 0.01049
K6 -0.00007 -0.00064 0.00068
K7 -0.00045 -0.00391 0.01207
K8 0.00048 0.00102 0.00061
K9 -0.00620 0.01414 0.00014
K10 0.00048 0.00307 -0.00013
K11 0.00018 0.00197 -0.00116
K12 0.00299 -0.00029 -0.00943
Zn1 -0.00238 0.00684 0.00025
Zn2 0.00039 0.00012 0.00123
Zn3 -0.00631 -0.00056 -0.01161
Sn1 -0.00018 -0.00014 0.00226
Sn2 -0.00060 0.00153 -0.01525
Sn3 -0.00233 -0.00235 0.00902
Sn4 -0.00448 0.01492 -0.00402
Sn5 -0.05687 -0.15305 -0.00963

Sn5 moved by -0.00445 -0.01433 0.00000
F1 -0.00162 0.00237 -0.00226
F2 -0.00014 0.00033 -0.00207
F3 0.00000 0.00831 -0.00351
F4 0.00302 0.00219 0.00432
F5 0.00005 0.00823 0.00323
F6 -0.00034 0.00178 -0.00078
F7 -0.00064 0.00272 -0.00204
F8 0.00168 0.00198 -0.00395
F9 -0.00078 -0.00606 0.00468
F10 0.00100 0.00191 -0.00155
F11 0.00016 0.00655 0.00043
F12 0.00380 0.01124 -0.00136
F13 -0.00024 -0.00348 0.00443
F14 0.00071 0.00187 0.00233
F15 0.00289 0.00081 -0.00075
F16 -0.00296 0.00592 -0.00392
F17 -0.00009 -0.00104 -0.00006
F18 0.00157 -0.00323 -0.00320
F19 0.00017 -0.00007 0.00236
F20 -0.00402 0.00757 0.00305
F21 0.00003 0.00293 0.00347
F22 0.00013 -0.00270 0.00232
F23 -0.00329 -0.00927 -0.00053
F24 -0.04753 -0.04166 -0.02345
F25 -0.00002 0.00115 0.00107
F26 0.00168 -0.00392 0.00209
F27 0.00070 -0.02773 0.00730
F28 -0.00303 -0.00335 -0.00162
F29 0.01274 -0.02775 -0.00687
F30 0.00015 -0.00212 0.00415
F31 0.00126 -0.00256 -0.00333
F32 -0.00673 -0.01059 0.00544
F33 0.00206 0.00486 -0.00084
F34 -0.00004 0.00034 -0.00111
F35 0.00119 0.00573 -0.00334
F36 -0.00408 -0.03065 0.01006
Mg1 0.00038 -0.00319 0.00175
Mg2 -0.01182 -0.02294 -0.00031
Mg3 0.00357 0.00199 -0.01249
Mg4 0.00046 -0.00714 -0.00022
K1 -0.00200 -0.01028 0.00096
K2 -0.00074 0.00051 0.00157
K3 0.00209 -0.00314 0.00148
K4 -0.01353 0.01568 0.00180
K5 -0.00263 -0.00020 -0.01197
K6 0.00027 0.00100 -0.00103
K7 -0.00192 0.00083 -0.01062
K8 0.00084 0.00064 -0.00022
K9 0.00542 -0.01464 0.00053
K10 0.00012 -0.00359 -0.00069
K11 -0.00016 -0.00075 0.00203
K12 -0.00246 -0.00017 0.01101
Zn1 -0.00149 -0.00937 0.00331
Zn2 -0.00119 0.00429 -0.00115
Zn3 0.00616 -0.00069 0.01307
Sn1 -0.00181 0.00680 -0.00551
Sn2 0.00212 -0.00109 0.01020
Sn3 0.00139 0.00318 -0.00446
Sn4 0.00512 -0.01505 -0.00011
Sn5 0.05239 0.15471 0.00714

Sn5 moved by 0.00255 0.00397 0.01424
F1 -0.00232 0.00307 -0.00330
F2 -0.00060 0.00144 -0.00257
F3 0.00145 -0.00228 0.00511
F4 0.00202 -0.00439 0.00119
F5 0.00023 -0.00344 0.00058
F6 -0.00001 0.00014 -0.00226
F7 -0.00040 0.00137 -0.00264
F8 -0.00536 0.00239 0.00561
F9 0.00112 0.00016 -0.00490
F10 0.00111 0.00154 -0.00277
F11 -0.00123 -0.00147 -0.00182
F12 -0.00039 -0.00207 0.00151
F13 0.00373 -0.00020 -0.00581
F14 0.00036 -0.00357 -0.00419
F15 -0.00172 0.00384 0.00487
F16 0.00109 -0.00229 0.00275
F17 -0.00413 0.00511 0.00665
F18 0.00159 -0.00347 -0.00385
F19 -0.00144 -0.00322 -0.01083
F20 -0.00094 -0.00054 0.00176
F21 0.00016 -0.00555 -0.00234
F22 0.00028 -0.00231 -0.00561
F23 -0.00298 -0.00076 -0.00175
F24 0.05620 0.03591 0.04313
F25 -0.00116 -0.00017 -0.00345
F26 0.00100 -0.00136 -0.00851
F27 0.01410 -0.00773 0.03206
F28 0.00114 0.00269 -0.00085
F29 -0.00110 0.00684 0.00768
F30 0.00146 -0.00277 -0.00293
F31 0.00120 0.00068 -0.00638
F32 -0.00086 -0.00383 0.05964
F33 0.00309 0.00484 -0.00007
F34 0.00021 0.00096 -0.00293
F35 0.00110 0.00486 -0.00184
F36 -0.00859 -0.00833 0.01197
Mg1 0.00031 -0.00276 0.00400
Mg2 0.00515 0.00880 -0.00687
Mg3 -0.01077 0.00910 0.01229
Mg4 -0.00056 0.00225 0.00190
K1 0.00109 0.00526 -0.00465
K2 -0.00005 -0.00131 0.00043
K3 0.00230 0.00116 0.00096
K4 0.00705 -0.00696 -0.01217
K5 0.00537 0.00676 0.01221
K6 0.00014 0.00052 0.00439
K7 0.00409 0.00548 0.01605
K8 0.00080 0.00177 0.00447
K9 -0.00241 0.00388 -0.00750
K10 0.00041 0.00061 0.00035
K11 -0.00016 -0.00067 0.00335
K12 -0.00398 -0.00837 0.00363
Zn1 -0.00285 0.00026 0.00071
Zn2 -0.00059 0.00259 0.00961
Zn3 0.00895 -0.01100 0.00970
Sn1 -0.00220 0.00487 0.01211
Sn2 -0.00143 -0.01409 0.00757
Sn3 -0.01532 0.01916 0.02094
Sn4 0.00115 -0.00022 -0.01362
Sn5 -0.05592 -0.04318 -0.18253

Sn5 moved by -0.00255 -0.00397 -0.01424
F1 0.00266 -0.00367 0.00513
F2 0.00063 -0.00186 0.00238
F3 0.00006 0.00243 -0.00311
F4 -0.00190 0.00362 -0.00080
F5 0.00041 0.00413 -0.00056
F6 -0.00053 0.00036 0.00171
F7 -0.00135 0.00069 0.00143
F8 0.00475 -0.00323 -0.00598
F9 -0.00186 -0.00370 0.00832
F10 0.00106 0.00056 0.00152
F11 -0.00042 0.00617 -0.00024
F12 0.00174 0.00487 -0.00243
F13 -0.00186 -0.00176 0.00843
F14 0.00140 0.00441 0.00433
F15 0.00188 -0.00185 -0.00368
F16 -0.00196 0.00233 -0.00386
F17 0.00384 -0.00401 -0.00632
F18 -0.00280 -0.00030 0.00657
F19 0.00139 0.00205 0.00872
F20 0.00105 0.00185 -0.00282
F21 0.00037 0.00547 0.00380
F22 0.00033 -0.00025 0.00528
F23 0.00110 -0.00185 0.00213
F24 -0.05260 -0.03710 -0.04280
F25 0.00066 0.00040 0.00378
F26 0.00028 -0.00079 0.00636
F27 -0.01325 0.00640 -0.03199
F28 -0.00091 -0.00272 0.00039
F29 0.00280 -0.00984 -0.00842
F30 -0.00074 -0.00006 0.00614
F31 0.00008 -0.00126 0.00624
F32 -0.00152 0.00311 -0.05466
F33 -0.00141 -0.00367 0.00000
F34 -0.00058 -0.00106 0.00255
F35 -0.00055 -0.00254 -0.00012
F36 0.00653 0.00642 -0.01159
Mg1 -0.00073 0.00094 -0.00587
Mg2 -0.00519 -0.00920 0.00688
Mg3 0.00995 -0.00600 -0.01703
Mg4 0.00022 -0.00324 -0.00018
K1 -0.00049 -0.00394 0.00356
K2 -0.00136 0.00264 -0.00119
K3 0.00202 0.00002 0.00111
K4 -0.00765 0.00545 0.01364
K5 -0.00595 -0.00770 -0.01375
K6 0.00005 -0.00018 -0.00473
K7 -0.00632 -0.00838 -0.01438
K8 0.00052 -0.00009 -0.00410
K9 0.00150 -0.00421 0.00819
K10 0.00019 -0.00112 -0.00112
K11 0.00018 0.00189 -0.00250
K12 0.00447 0.00778 -0.00218
Zn1 -0.00102 -0.00275 0.00273
Zn2 -0.00022 0.00178 -0.00950
Zn3 -0.00903 0.00961 -0.00829
Sn1 0.00023 0.00180 -0.01537
Sn2 0.00303 0.01481 -0.01255
Sn3 0.01410 -0.01802 -0.01623
Sn4 -0.00037 -0.00002 0.00956
Sn5 0.05313 0.04437 0.17773
```

### The stretched cell

Its vectors, as rows in Å, are:

```
 7.0957   0.0001   0.0105
 3.3417  10.7712  -0.0057
 2.0971   3.2131  11.5483
```

It returned this stress in GPa, positive in tension:

```
 0.5227  -0.0008   0.0001
-0.0008   0.5171   0.0026
 0.0001   0.0026   0.5220
```

So its pressure is -0.5200 GPa from the relaxed cell's -0.0006, at a volume +1.20% from it. The largest force left on an atom is 3.8 meV/Å. Its displaced cells returned these forces in eV/Å, with the shifts in Å:

```
at rest
F1 0.00013 -0.00025 0.00090
F2 0.00001 -0.00021 -0.00013
F3 0.00076 0.00011 0.00099
F4 0.00007 -0.00039 0.00021
F5 0.00031 0.00033 0.00002
F6 -0.00027 0.00026 -0.00028
F7 -0.00089 0.00100 -0.00060
F8 -0.00030 -0.00039 -0.00019
F9 -0.00032 -0.00173 0.00170
F10 0.00102 0.00107 -0.00068
F11 -0.00088 0.00232 -0.00110
F12 0.00065 0.00141 -0.00045
F13 0.00098 -0.00094 0.00127
F14 0.00083 0.00038 0.00009
F15 0.00008 0.00100 0.00062
F16 -0.00042 0.00003 -0.00058
F17 -0.00008 0.00047 0.00021
F18 -0.00060 -0.00180 0.00136
F19 -0.00010 -0.00057 -0.00109
F20 0.00009 0.00060 -0.00049
F21 0.00026 -0.00003 0.00073
F22 0.00030 -0.00132 -0.00014
F23 -0.00085 -0.00126 0.00020
F24 0.00052 -0.00155 -0.00010
F25 -0.00025 0.00010 0.00014
F26 0.00064 -0.00111 -0.00107
F27 -0.00012 0.00001 -0.00059
F28 0.00015 0.00007 -0.00018
F29 0.00034 -0.00100 -0.00001
F30 0.00036 -0.00141 0.00157
F31 0.00066 -0.00031 -0.00009
F32 -0.00032 -0.00060 0.00046
F33 0.00082 0.00061 -0.00004
F34 -0.00017 -0.00004 -0.00021
F35 0.00022 0.00116 -0.00105
F36 -0.00098 -0.00094 0.00020
Mg1 -0.00017 -0.00096 -0.00090
Mg2 -0.00003 -0.00024 -0.00002
Mg3 -0.00053 0.00154 -0.00237
Mg4 -0.00013 -0.00050 0.00085
K1 0.00030 0.00066 -0.00060
K2 -0.00068 0.00062 -0.00042
K3 0.00214 0.00058 0.00093
K4 -0.00029 -0.00074 0.00070
K5 -0.00022 -0.00037 -0.00062
K6 0.00010 0.00018 -0.00014
K7 -0.00118 -0.00147 0.00073
K8 0.00067 0.00084 0.00012
K9 -0.00045 -0.00020 0.00033
K10 0.00031 -0.00024 -0.00040
K11 0.00001 0.00058 0.00039
K12 0.00024 -0.00029 0.00069
Zn1 -0.00173 -0.00132 0.00177
Zn2 -0.00045 0.00222 0.00001
Zn3 -0.00008 -0.00061 0.00069
Sn1 -0.00097 0.00333 -0.00166
Sn2 0.00074 0.00014 -0.00243
Sn3 -0.00051 0.00055 0.00218
Sn4 0.00030 -0.00019 -0.00194
Sn5 -0.00001 0.00077 -0.00010

F1 moved by 0.01500 0.00000 0.00002
F1 -0.07365 0.03020 -0.03300
F2 0.00184 -0.00168 0.00227
F3 0.00080 -0.00009 0.00178
F4 0.00005 -0.00095 0.00004
F5 0.00029 0.00056 -0.00003
F6 0.01077 -0.00783 -0.00272
F7 -0.00457 0.00181 0.00308
F8 -0.00035 -0.00066 0.00047
F9 0.00091 -0.00246 0.00082
F10 0.01324 0.00597 0.00729
F11 -0.00100 0.00296 -0.00048
F12 0.00068 0.00169 -0.00050
F13 0.00132 -0.00196 0.00044
F14 0.00123 0.00096 0.00017
F15 0.00093 0.00165 0.00049
F16 0.00002 0.00034 -0.00148
F17 -0.00401 0.00230 -0.00726
F18 0.01033 -0.01391 -0.00161
F19 -0.00038 -0.00077 -0.00116
F20 -0.00005 0.00090 -0.00008
F21 0.00031 -0.00129 0.00000
F22 0.00055 -0.00143 -0.00025
F23 -0.00086 -0.00172 0.00071
F24 0.00059 -0.00156 0.00128
F25 0.00029 0.00032 -0.00027
F26 0.00080 -0.00185 -0.00052
F27 0.00066 -0.00096 0.00071
F28 -0.00474 0.00657 -0.00582
F29 0.00039 -0.00235 0.00026
F30 0.00048 -0.00257 0.00123
F31 0.00049 -0.00029 0.00024
F32 -0.00114 -0.00001 0.00274
F33 0.00871 0.00364 0.00453
F34 -0.00382 -0.00429 0.00122
F35 0.00010 0.00085 -0.00090
F36 -0.00181 -0.00284 0.00059
Mg1 0.01732 -0.00460 0.00569
Mg2 0.00031 0.00043 -0.00044
Mg3 -0.00088 0.00360 -0.00166
Mg4 -0.00424 -0.00107 0.00379
K1 0.00020 -0.00024 -0.00154
K2 -0.00603 -0.00196 0.00393
K3 0.00184 0.00025 -0.00050
K4 -0.00062 -0.00030 0.00008
K5 -0.00010 0.00003 -0.00012
K6 -0.00024 0.00152 -0.00045
K7 -0.00123 -0.00162 0.00014
K8 0.00268 -0.00198 -0.00061
K9 -0.00057 0.00026 0.00020
K10 0.00307 0.00100 0.00139
K11 0.00207 0.00087 -0.00015
K12 0.00055 0.00035 -0.00035
Zn1 -0.00078 -0.00202 0.00030
Zn2 0.00056 0.00382 0.00010
Zn3 -0.00103 0.00032 -0.00094
Sn1 -0.00429 0.00599 0.00048
Sn2 0.03219 -0.01535 0.01875
Sn3 -0.00031 0.00019 0.00130
Sn4 0.00000 -0.00127 -0.00115
Sn5 0.00015 0.00253 -0.00315

F1 moved by -0.01500 0.00000 -0.00002
F1 0.07422 -0.03072 0.03567
F2 -0.00181 0.00129 -0.00256
F3 0.00071 0.00031 0.00021
F4 0.00009 0.00016 0.00039
F5 0.00033 0.00010 0.00009
F6 -0.01151 0.00856 0.00219
F7 0.00281 0.00019 -0.00416
F8 -0.00025 -0.00011 -0.00085
F9 -0.00156 -0.00100 0.00259
F10 -0.01142 -0.00393 -0.00887
F11 -0.00076 0.00168 -0.00171
F12 0.00062 0.00112 -0.00041
F13 0.00062 0.00007 0.00210
F14 0.00042 -0.00022 0.00000
F15 -0.00076 0.00035 0.00076
F16 -0.00085 -0.00028 0.00034
F17 0.00395 -0.00134 0.00750
F18 -0.01129 0.00994 0.00422
F19 0.00017 -0.00037 -0.00102
F20 0.00024 0.00030 -0.00091
F21 0.00021 0.00124 0.00147
F22 0.00005 -0.00120 -0.00003
F23 -0.00084 -0.00079 -0.00031
F24 0.00045 -0.00154 -0.00149
F25 -0.00081 -0.00010 0.00055
F26 0.00048 -0.00037 -0.00162
F27 -0.00089 0.00098 -0.00190
F28 0.00510 -0.00636 0.00540
F29 0.00029 0.00035 -0.00028
F30 0.00023 -0.00025 0.00190
F31 0.00083 -0.00032 -0.00042
F32 0.00051 -0.00119 -0.00182
F33 -0.00690 -0.00234 -0.00441
F34 0.00351 0.00410 -0.00160
F35 0.00034 0.00147 -0.00120
F36 -0.00014 0.00098 -0.00019
Mg1 -0.01880 0.00359 -0.00894
Mg2 -0.00037 -0.00090 0.00039
Mg3 -0.00019 -0.00053 -0.00309
Mg4 0.00399 0.00002 -0.00214
K1 0.00041 0.00156 0.00035
K2 0.00461 0.00322 -0.00478
K3 0.00243 0.00091 0.00238
K4 0.00003 -0.00119 0.00132
K5 -0.00033 -0.00078 -0.00111
K6 0.00043 -0.00117 0.00016
K7 -0.00112 -0.00132 0.00133
K8 -0.00136 0.00364 0.00083
K9 -0.00034 -0.00066 0.00046
K10 -0.00247 -0.00147 -0.00219
K11 -0.00166 0.00042 0.00074
K12 -0.00008 -0.00092 0.00172
Zn1 -0.00265 -0.00062 0.00324
Zn2 -0.00144 0.00063 -0.00007
Zn3 0.00087 -0.00155 0.00234
Sn1 0.00234 0.00072 -0.00382
Sn2 -0.03034 0.01481 -0.02263
Sn3 -0.00070 0.00090 0.00307
Sn4 0.00055 0.00091 -0.00271
Sn5 -0.00017 -0.00099 0.00294

F1 moved by 0.00444 0.01433 -0.00001
F1 0.00692 -0.06987 0.03141
F2 -0.00078 -0.00034 -0.00189
F3 0.00073 0.00002 0.00073
F4 0.00003 0.00109 0.00072
F5 0.00063 0.00103 0.00105
F6 -0.00551 0.00106 0.00091
F7 -0.00114 -0.00265 -0.00311
F8 -0.00025 -0.00021 -0.00065
F9 -0.00050 -0.00010 0.00211
F10 0.00602 -0.00154 0.00308
F11 -0.00116 0.00148 -0.00073
F12 0.00028 0.00059 0.00045
F13 0.00066 0.00068 0.00146
F14 0.00101 0.00057 0.00057
F15 -0.00062 0.00000 -0.00012
F16 0.00013 -0.00100 0.00094
F17 0.00061 -0.00489 -0.00111
F18 -0.00840 0.00216 0.00333
F19 0.00004 0.00020 -0.00015
F20 0.00048 -0.00006 -0.00082
F21 0.00006 0.00160 0.00132
F22 0.00061 0.00087 -0.00006
F23 -0.00062 -0.00032 -0.00044
F24 0.00038 -0.00156 -0.00131
F25 0.00068 0.00203 0.00055
F26 -0.00006 0.00116 -0.00237
F27 -0.00086 0.00114 -0.00207
F28 0.00179 0.01630 -0.00950
F29 0.00017 0.00030 -0.00032
F30 -0.00018 0.00187 0.00191
F31 0.00158 0.00044 -0.00161
F32 0.00020 -0.00067 -0.00138
F33 0.00597 -0.00284 0.00578
F34 0.00005 0.01500 -0.00892
F35 0.00025 0.00077 -0.00192
F36 -0.00024 0.00086 -0.00016
Mg1 0.00287 0.01154 -0.00084
Mg2 -0.00023 -0.00119 -0.00061
Mg3 0.00002 -0.00209 -0.00262
Mg4 -0.00063 -0.00174 -0.00194
K1 0.00040 0.00195 -0.00070
K2 -0.00230 0.00389 0.00000
K3 0.00215 0.00141 0.00078
K4 -0.00012 -0.00147 0.00152
K5 -0.00053 -0.00304 -0.00064
K6 0.00061 -0.00183 0.00022
K7 -0.00119 -0.00209 0.00104
K8 0.00070 -0.00066 -0.00314
K9 -0.00038 -0.00067 0.00021
K10 0.00070 -0.00004 -0.00271
K11 -0.00083 0.00360 0.00098
K12 0.00024 -0.00079 0.00247
Zn1 -0.00188 0.00039 0.00274
Zn2 -0.00273 -0.00439 0.00095
Zn3 -0.00003 -0.00140 0.00296
Sn1 -0.00018 -0.00037 -0.00329
Sn2 -0.00491 0.03328 -0.01940
Sn3 -0.00050 -0.00073 0.00267
Sn4 -0.00002 0.00251 -0.00188
Sn5 -0.00018 -0.00124 0.00297

F1 moved by -0.00444 -0.01433 0.00001
F1 -0.00738 0.07001 -0.03070
F2 0.00081 -0.00009 0.00163
F3 0.00078 0.00020 0.00126
F4 0.00010 -0.00186 -0.00028
F5 0.00001 -0.00037 -0.00100
F6 0.00497 -0.00060 -0.00147
F7 -0.00065 0.00463 0.00203
F8 -0.00035 -0.00056 0.00028
F9 -0.00015 -0.00335 0.00129
F10 -0.00397 0.00373 -0.00445
F11 -0.00060 0.00316 -0.00147
F12 0.00101 0.00222 -0.00134
F13 0.00130 -0.00256 0.00108
F14 0.00065 0.00019 -0.00039
F15 0.00079 0.00199 0.00135
F16 -0.00097 0.00105 -0.00209
F17 -0.00074 0.00585 0.00135
F18 0.00728 -0.00573 -0.00064
F19 -0.00024 -0.00134 -0.00203
F20 -0.00029 0.00126 -0.00017
F21 0.00044 -0.00166 0.00015
F22 -0.00002 -0.00350 -0.00023
F23 -0.00107 -0.00219 0.00084
F24 0.00066 -0.00154 0.00110
F25 -0.00116 -0.00182 -0.00026
F26 0.00132 -0.00336 0.00021
F27 0.00062 -0.00111 0.00088
F28 -0.00163 -0.01684 0.00950
F29 0.00051 -0.00230 0.00031
F30 0.00088 -0.00466 0.00122
F31 -0.00024 -0.00105 0.00142
F32 -0.00083 -0.00054 0.00228
F33 -0.00425 0.00405 -0.00580
F34 -0.00043 -0.01474 0.00824
F35 0.00019 0.00154 -0.00017
F36 -0.00170 -0.00272 0.00057
Mg1 -0.00323 -0.01342 -0.00099
Mg2 0.00017 0.00071 0.00054
Mg3 -0.00107 0.00514 -0.00213
Mg4 0.00034 0.00076 0.00363
K1 0.00021 -0.00063 -0.00049
K2 0.00091 -0.00268 -0.00080
K3 0.00212 -0.00025 0.00107
K4 -0.00046 -0.00002 -0.00012
K5 0.00010 0.00231 -0.00060
K6 -0.00041 0.00219 -0.00050
K7 -0.00116 -0.00085 0.00044
K8 0.00063 0.00224 0.00335
K9 -0.00052 0.00027 0.00045
K10 -0.00008 -0.00018 0.00206
K11 0.00097 -0.00238 -0.00026
K12 0.00023 0.00023 -0.00109
Zn1 -0.00156 -0.00304 0.00079
Zn2 0.00181 0.00877 -0.00091
Zn3 -0.00014 0.00019 -0.00157
Sn1 -0.00175 0.00700 -0.00003
Sn2 0.00705 -0.03354 0.01549
Sn3 -0.00052 0.00182 0.00170
Sn4 0.00058 -0.00286 -0.00199
Sn5 0.00017 0.00278 -0.00316

F1 moved by 0.00258 0.00396 0.01423
F1 -0.03676 0.02420 -0.10118
F2 0.00182 -0.00235 0.00218
F3 0.00119 -0.00018 0.00373
F4 0.00008 -0.00028 0.00040
F5 0.00050 0.00092 0.00037
F6 0.00165 -0.00162 -0.00494
F7 -0.00340 0.00165 0.01960
F8 -0.00045 -0.00063 0.00135
F9 0.00092 -0.00326 -0.00057
F10 0.01235 0.00485 0.00295
F11 -0.00081 0.00425 0.00090
F12 0.00097 0.00233 0.00049
F13 0.00186 -0.00136 -0.00074
F14 0.00160 0.00121 0.00107
F15 0.00059 0.00126 0.00135
F16 -0.00064 0.00079 -0.00033
F17 -0.00645 -0.00011 0.02642
F18 -0.00617 0.00378 -0.00357
F19 -0.00089 0.00014 0.00006
F20 -0.00194 0.00273 0.00221
F21 0.00008 -0.00025 -0.00010
F22 0.00042 -0.00083 -0.00059
F23 -0.00111 -0.00244 0.00101
F24 0.00061 -0.00173 0.00167
F25 -0.00046 0.00026 -0.00183
F26 0.00125 -0.00219 0.00031
F27 0.00095 -0.00149 0.00167
F28 -0.00349 -0.00057 -0.00621
F29 0.00042 -0.00247 0.00040
F30 0.00073 -0.00156 -0.00021
F31 0.00032 -0.00117 0.00060
F32 -0.00138 -0.00014 0.00345
F33 0.00782 0.00311 0.00167
F34 -0.00179 -0.00886 0.00014
F35 -0.00088 0.00034 0.00062
F36 -0.00192 -0.00311 0.00108
Mg1 0.00855 -0.00142 0.01668
Mg2 -0.00019 -0.00015 -0.00211
Mg3 -0.00093 0.00292 -0.00067
Mg4 -0.00175 -0.00233 0.00361
K1 -0.00003 -0.00042 -0.00251
K2 -0.00174 0.00035 0.00403
K3 0.00119 -0.00033 -0.00171
K4 -0.00060 0.00006 -0.00042
K5 -0.00004 0.00015 0.00038
K6 -0.00017 0.00117 0.00039
K7 -0.00126 -0.00174 -0.00049
K8 0.00071 -0.00492 -0.00022
K9 -0.00039 -0.00013 -0.00065
K10 0.00093 0.00055 0.00379
K11 0.00142 0.00192 0.00297
K12 0.00037 0.00143 -0.00139
Zn1 0.00148 -0.00428 -0.00512
Zn2 0.00072 0.00476 0.00126
Zn3 -0.00051 0.00144 -0.00246
Sn1 -0.00182 0.00100 0.00224
Sn2 0.02238 -0.01550 0.04028
Sn3 -0.00018 0.00030 -0.00100
Sn4 0.00395 -0.00346 -0.00841
Sn5 0.00030 0.00335 -0.00454

F1 moved by -0.00258 -0.00396 -0.01423
F1 0.03751 -0.02438 0.10223
F2 -0.00181 0.00195 -0.00244
F3 0.00032 0.00041 -0.00177
F4 0.00005 -0.00050 0.00002
F5 0.00013 -0.00026 -0.00034
F6 -0.00210 0.00208 0.00438
F7 0.00168 0.00038 -0.02140
F8 -0.00016 -0.00014 -0.00173
F9 -0.00155 -0.00020 0.00397
F10 -0.01051 -0.00274 -0.00433
F11 -0.00095 0.00036 -0.00311
F12 0.00032 0.00049 -0.00140
F13 0.00009 -0.00053 0.00328
F14 0.00005 -0.00047 -0.00088
F15 -0.00043 0.00072 -0.00012
F16 -0.00021 -0.00073 -0.00084
F17 0.00601 0.00101 -0.02503
F18 0.00490 -0.00729 0.00634
F19 0.00069 -0.00128 -0.00223
F20 0.00212 -0.00152 -0.00319
F21 0.00043 0.00018 0.00156
F22 0.00017 -0.00182 0.00032
F23 -0.00059 -0.00008 -0.00061
F24 0.00043 -0.00137 -0.00188
F25 -0.00004 -0.00007 0.00211
F26 0.00003 -0.00003 -0.00243
F27 -0.00119 0.00152 -0.00286
F28 0.00380 0.00086 0.00577
F29 0.00026 0.00046 -0.00042
F30 -0.00002 -0.00126 0.00334
F31 0.00099 0.00056 -0.00076
F32 0.00076 -0.00107 -0.00254
F33 -0.00601 -0.00184 -0.00169
F34 0.00145 0.00873 -0.00048
F35 0.00135 0.00201 -0.00271
F36 -0.00003 0.00125 -0.00069
Mg1 -0.01026 0.00049 -0.01975
Mg2 0.00013 -0.00034 0.00207
Mg3 -0.00013 0.00016 -0.00406
Mg4 0.00146 0.00133 -0.00188
K1 0.00063 0.00175 0.00133
K2 0.00035 0.00088 -0.00484
K3 0.00310 0.00149 0.00358
K4 0.00001 -0.00155 0.00183
K5 -0.00039 -0.00090 -0.00161
K6 0.00036 -0.00080 -0.00069
K7 -0.00109 -0.00119 0.00196
K8 0.00061 0.00658 0.00039
K9 -0.00052 -0.00028 0.00133
K10 -0.00032 -0.00079 -0.00442
K11 -0.00139 -0.00076 -0.00222
K12 0.00010 -0.00202 0.00276
Zn1 -0.00498 0.00167 0.00872
Zn2 -0.00162 -0.00030 -0.00126
Zn3 0.00035 -0.00268 0.00383
Sn1 -0.00011 0.00565 -0.00558
Sn2 -0.01981 0.01411 -0.04373
Sn3 -0.00084 0.00081 0.00534
Sn4 -0.00331 0.00306 0.00450
Sn5 -0.00030 -0.00181 0.00435

F2 moved by 0.01500 0.00000 0.00002
F1 0.00195 -0.00166 0.00288
F2 -0.07871 0.02436 -0.04786
F3 0.00151 -0.00022 0.00028
F4 0.00003 -0.00033 0.00074
F5 0.00037 0.00039 0.00013
F6 -0.00334 0.00065 0.00137
F7 0.01209 -0.00864 -0.00368
F8 -0.00515 0.00136 0.00392
F9 -0.00032 -0.00174 0.00190
F10 -0.00327 -0.00070 -0.00006
F11 -0.00097 0.00116 -0.00175
F12 0.00048 0.00159 -0.00023
F13 0.00084 -0.00095 0.00131
F14 0.00035 0.00006 -0.00037
F15 0.00014 0.00096 0.00082
F16 -0.00037 0.00000 -0.00012
F17 -0.00023 0.00047 0.00089
F18 -0.00042 -0.00151 0.00137
F19 -0.00017 -0.00070 -0.00149
F20 -0.00021 0.00166 0.00052
F21 0.00013 0.00018 0.00102
F22 0.00022 -0.00232 -0.00077
F23 -0.00691 -0.00757 0.00109
F24 0.00064 -0.00175 0.00016
F25 0.00066 -0.00009 -0.00033
F26 0.00090 0.00001 -0.00169
F27 0.00116 -0.00078 0.00068
F28 0.00021 -0.00013 0.00009
F29 0.00034 -0.00104 0.00037
F30 0.00027 -0.00055 0.00214
F31 0.01458 -0.00925 -0.00462
F32 -0.00004 0.00008 0.00019
F33 0.00082 0.00059 -0.00027
F34 0.01411 0.00748 0.00794
F35 0.01427 0.01200 0.00421
F36 -0.00101 -0.00090 -0.00017
Mg1 0.02096 -0.00817 0.01144
Mg2 0.00099 -0.00065 -0.00030
Mg3 -0.00036 0.00134 -0.00297
Mg4 0.00048 -0.00075 0.00056
K1 0.00023 0.00073 -0.00064
K2 -0.00040 0.00078 -0.00079
K3 0.00533 0.00092 0.00206
K4 -0.00002 -0.00052 0.00023
K5 -0.00028 -0.00035 -0.00069
K6 0.00321 -0.00081 0.00017
K7 -0.00145 -0.00034 0.00059
K8 0.00059 0.00196 -0.00005
K9 -0.00082 -0.00044 -0.00062
K10 0.00003 -0.00039 -0.00152
K11 -0.00049 -0.00010 0.00184
K12 0.00106 -0.00131 0.00183
Zn1 -0.00780 -0.00238 0.00468
Zn2 -0.00619 0.00013 0.00290
Zn3 0.02012 -0.00758 0.01523
Sn1 -0.00064 0.00327 -0.00152
Sn2 0.00003 0.00077 -0.00341
Sn3 0.00089 0.00083 0.00332
Sn4 0.00053 -0.00036 -0.00285
Sn5 -0.00093 0.00123 -0.00071

F2 moved by -0.01500 0.00000 -0.00002
F1 -0.00170 0.00114 -0.00106
F2 0.07863 -0.02476 0.04775
F3 -0.00002 0.00044 0.00168
F4 0.00011 -0.00046 -0.00031
F5 0.00026 0.00026 -0.00008
F6 0.00279 -0.00013 -0.00205
F7 -0.01367 0.01042 0.00247
F8 0.00455 -0.00213 -0.00423
F9 -0.00032 -0.00172 0.00150
F10 0.00529 0.00302 -0.00140
F11 -0.00081 0.00346 -0.00045
F12 0.00081 0.00123 -0.00068
F13 0.00111 -0.00094 0.00122
F14 0.00130 0.00070 0.00055
F15 0.00003 0.00103 0.00042
F16 -0.00047 0.00006 -0.00105
F17 0.00008 0.00047 -0.00047
F18 -0.00078 -0.00210 0.00135
F19 -0.00003 -0.00044 -0.00068
F20 0.00040 -0.00047 -0.00152
F21 0.00039 -0.00025 0.00044
F22 0.00039 -0.00029 0.00050
F23 0.00524 0.00495 -0.00063
F24 0.00041 -0.00135 -0.00037
F25 -0.00113 0.00028 0.00064
F26 0.00034 -0.00220 -0.00046
F27 -0.00136 0.00080 -0.00185
F28 0.00009 0.00027 -0.00045
F29 0.00034 -0.00097 -0.00039
F30 0.00043 -0.00225 0.00100
F31 -0.01349 0.00886 0.00449
F32 -0.00059 -0.00127 0.00072
F33 0.00082 0.00063 0.00019
F34 -0.01421 -0.00743 -0.00814
F35 -0.01405 -0.00986 -0.00646
F36 -0.00094 -0.00097 0.00057
Mg1 -0.02037 0.00539 -0.01174
Mg2 -0.00102 0.00017 0.00024
Mg3 -0.00070 0.00174 -0.00177
Mg4 -0.00078 -0.00025 0.00115
K1 0.00037 0.00059 -0.00054
K2 -0.00096 0.00046 -0.00003
K3 -0.00105 0.00023 -0.00021
K4 -0.00056 -0.00097 0.00116
K5 -0.00016 -0.00039 -0.00055
K6 -0.00302 0.00119 -0.00046
K7 -0.00091 -0.00259 0.00088
K8 0.00076 -0.00027 0.00028
K9 -0.00009 0.00004 0.00130
K10 0.00060 -0.00009 0.00071
K11 0.00021 0.00118 -0.00091
K12 -0.00022 0.00085 -0.00065
Zn1 0.00436 -0.00020 -0.00108
Zn2 0.00529 0.00424 -0.00292
Zn3 -0.02120 0.00719 -0.01548
Sn1 -0.00131 0.00339 -0.00179
Sn2 0.00145 -0.00047 -0.00147
Sn3 -0.00188 0.00027 0.00104
Sn4 0.00006 -0.00002 -0.00103
Sn5 0.00090 0.00031 0.00052

F2 moved by 0.00444 0.01433 -0.00001
F1 -0.00075 -0.00034 -0.00051
F2 0.00007 -0.05778 0.02210
F3 0.00094 -0.00078 0.00213
F4 0.00011 -0.00055 0.00040
F5 0.00028 0.00006 0.00038
F6 -0.00079 -0.00294 -0.00090
F7 -0.00573 0.00160 -0.00004
F8 -0.00036 -0.00358 -0.00053
F9 -0.00025 -0.00131 0.00144
F10 -0.00014 0.01649 -0.01191
F11 -0.00141 0.00378 -0.00069
F12 0.00086 0.00166 0.00016
F13 0.00181 0.00039 0.00121
F14 0.00255 0.00297 0.00089
F15 0.00030 0.00136 0.00028
F16 -0.00051 -0.00007 -0.00054
F17 0.00001 0.00027 -0.00023
F18 -0.00074 -0.00044 0.00061
F19 0.00026 0.00065 -0.00030
F20 -0.00017 0.00180 0.00064
F21 0.00024 -0.00030 0.00146
F22 -0.00023 0.00008 0.00023
F23 -0.00036 0.01298 -0.00860
F24 0.00032 -0.00116 -0.00060
F25 -0.00010 -0.00082 0.00118
F26 0.00110 0.00121 -0.00146
F27 -0.00048 -0.00028 -0.00151
F28 -0.00009 0.00058 -0.00070
F29 0.00036 -0.00100 -0.00016
F30 0.00044 -0.00017 0.00219
F31 -0.00332 -0.00035 0.00063
F32 -0.00011 -0.00005 -0.00053
F33 0.00093 0.00024 -0.00046
F34 0.00688 -0.00087 0.00473
F35 0.00634 0.00061 0.00343
F36 -0.00089 -0.00117 -0.00019
Mg1 -0.00058 0.01653 -0.00607
Mg2 -0.00013 0.00090 -0.00070
Mg3 -0.00067 0.00092 -0.00288
Mg4 -0.00019 0.00090 0.00034
K1 0.00036 0.00030 -0.00077
K2 -0.00079 0.00037 0.00110
K3 0.00278 0.00055 -0.00111
K4 -0.00032 -0.00087 0.00178
K5 -0.00012 -0.00080 -0.00088
K6 0.00086 0.00211 -0.00080
K7 -0.00055 -0.00315 0.00105
K8 0.00158 -0.00132 0.00037
K9 -0.00046 0.00042 -0.00027
K10 0.00027 0.00044 -0.00100
K11 -0.00127 0.00395 0.00140
K12 0.00103 0.00331 0.00070
Zn1 -0.00218 -0.00302 -0.00049
Zn2 -0.00127 0.00060 -0.00182
Zn3 -0.00171 0.01231 -0.00397
Sn1 -0.00218 -0.00060 -0.00148
Sn2 0.00089 -0.00056 -0.00084
Sn3 -0.00297 -0.00508 0.00222
Sn4 0.00029 -0.00129 -0.00216
Sn5 -0.00001 0.00030 0.00147

F2 moved by -0.00444 -0.01433 0.00001
F1 0.00100 -0.00015 0.00231
F2 -0.00018 0.05749 -0.02259
F3 0.00056 0.00101 -0.00015
F4 0.00003 -0.00024 0.00004
F5 0.00035 0.00059 -0.00034
F6 0.00025 0.00347 0.00025
F7 0.00394 0.00045 -0.00115
F8 -0.00027 0.00283 0.00026
F9 -0.00039 -0.00215 0.00197
F10 0.00224 -0.01470 0.01085
F11 -0.00034 0.00086 -0.00150
F12 0.00044 0.00117 -0.00106
F13 0.00014 -0.00226 0.00134
F14 -0.00089 -0.00223 -0.00071
F15 -0.00013 0.00063 0.00096
F16 -0.00034 0.00014 -0.00062
F17 -0.00016 0.00068 0.00065
F18 -0.00047 -0.00316 0.00211
F19 -0.00047 -0.00178 -0.00189
F20 0.00034 -0.00058 -0.00162
F21 0.00028 0.00023 0.00001
F22 0.00081 -0.00273 -0.00051
F23 -0.00141 -0.01526 0.00877
F24 0.00072 -0.00195 0.00039
F25 -0.00040 0.00101 -0.00090
F26 0.00019 -0.00342 -0.00068
F27 0.00025 0.00029 0.00034
F28 0.00040 -0.00044 0.00035
F29 0.00032 -0.00101 0.00015
F30 0.00028 -0.00266 0.00095
F31 0.00469 -0.00033 -0.00083
F32 -0.00051 -0.00116 0.00144
F33 0.00070 0.00099 0.00038
F34 -0.00718 0.00073 -0.00512
F35 -0.00596 0.00179 -0.00559
F36 -0.00107 -0.00071 0.00060
Mg1 0.00035 -0.01836 0.00437
Mg2 0.00008 -0.00138 0.00064
Mg3 -0.00039 0.00216 -0.00188
Mg4 -0.00009 -0.00189 0.00136
K1 0.00024 0.00101 -0.00041
K2 -0.00056 0.00086 -0.00194
K3 0.00150 0.00031 0.00281
K4 -0.00026 -0.00061 -0.00038
K5 -0.00031 0.00007 -0.00036
K6 -0.00069 -0.00141 0.00071
K7 -0.00180 0.00022 0.00042
K8 -0.00025 0.00300 -0.00014
K9 -0.00045 -0.00083 0.00093
K10 0.00035 -0.00091 0.00021
K11 0.00119 -0.00283 -0.00054
K12 -0.00042 -0.00383 0.00057
Zn1 -0.00127 0.00036 0.00402
Zn2 0.00036 0.00387 0.00185
Zn3 0.00159 -0.01370 0.00545
Sn1 0.00024 0.00726 -0.00186
Sn2 0.00058 0.00084 -0.00403
Sn3 0.00194 0.00617 0.00215
Sn4 0.00030 0.00090 -0.00172
Sn5 -0.00001 0.00126 -0.00167

F2 moved by 0.00258 0.00396 0.01423
F1 0.00235 -0.00287 0.00327
F2 -0.05224 0.02228 -0.09474
F3 0.00011 0.00100 0.00172
F4 0.00028 -0.00026 0.00285
F5 -0.00010 0.00093 0.00201
F6 -0.00191 -0.00028 0.01556
F7 0.00148 -0.00116 -0.00649
F8 -0.00414 0.00153 0.01643
F9 -0.00027 -0.00184 0.00253
F10 0.00020 -0.00786 -0.00161
F11 -0.00115 0.00274 -0.00180
F12 0.00080 0.00291 0.00124
F13 0.00119 -0.00005 0.00172
F14 0.00041 0.00083 -0.00133
F15 0.00052 0.00098 0.00165
F16 0.00017 -0.00035 0.00214
F17 -0.00059 0.00055 0.00249
F18 -0.00080 -0.00230 0.00172
F19 -0.00011 -0.00040 -0.00305
F20 -0.00055 0.00239 0.00136
F21 0.00042 0.00135 0.00282
F22 -0.00032 -0.00095 -0.00105
F23 -0.00479 -0.01408 -0.00022
F24 0.00064 -0.00202 0.00032
F25 -0.00104 0.00117 0.00098
F26 0.00033 0.00029 -0.00375
F27 0.00153 -0.00184 0.00117
F28 0.00026 -0.00037 0.00030
F29 0.00020 -0.00084 0.00144
F30 0.00049 0.00005 0.00260
F31 0.00572 -0.00408 -0.00833
F32 -0.00024 -0.00115 0.00067
F33 -0.00024 -0.00038 0.00141
F34 0.01376 0.00592 0.00357
F35 0.01350 0.01060 0.00059
F36 -0.00202 -0.00200 0.00148
Mg1 0.01227 -0.00521 0.02784
Mg2 0.00277 -0.00208 -0.00540
Mg3 -0.00092 0.00060 -0.00517
Mg4 0.00244 -0.00219 -0.00496
K1 0.00041 0.00033 -0.00171
K2 -0.00052 0.00216 -0.00220
K3 0.00314 -0.00084 0.00431
K4 -0.00016 0.00059 -0.00093
K5 -0.00005 -0.00085 -0.00178
K6 0.00124 -0.00172 0.00292
K7 -0.00150 -0.00093 0.00184
K8 0.00039 0.00124 0.00129
K9 -0.00137 -0.00088 -0.00220
K10 -0.00057 -0.00073 -0.00310
K11 0.00181 0.00210 0.00390
K12 -0.00027 0.00054 0.00546
Zn1 -0.00469 -0.00437 0.00356
Zn2 -0.00316 -0.00152 0.00335
Zn3 0.01446 -0.00504 0.02908
Sn1 -0.00082 0.00312 -0.00056
Sn2 0.00054 0.00208 -0.00521
Sn3 0.00106 0.00161 0.00569
Sn4 0.00003 -0.00113 -0.00569
Sn5 -0.00037 0.00268 -0.00264

F2 moved by -0.00258 -0.00396 -0.01423
F1 -0.00208 0.00236 -0.00147
F2 0.05239 -0.02271 0.09451
F3 0.00141 -0.00078 0.00028
F4 -0.00014 -0.00052 -0.00243
F5 0.00073 -0.00027 -0.00196
F6 0.00133 0.00077 -0.01573
F7 -0.00338 0.00324 0.00531
F8 0.00362 -0.00232 -0.01722
F9 -0.00037 -0.00162 0.00086
F10 0.00183 0.01010 0.00011
F11 -0.00060 0.00189 -0.00038
F12 0.00049 -0.00011 -0.00215
F13 0.00077 -0.00182 0.00081
F14 0.00125 -0.00008 0.00151
F15 -0.00035 0.00100 -0.00041
F16 -0.00102 0.00040 -0.00327
F17 0.00044 0.00039 -0.00207
F18 -0.00040 -0.00130 0.00099
F19 -0.00009 -0.00073 0.00087
F20 0.00073 -0.00119 -0.00234
F21 0.00009 -0.00140 -0.00135
F22 0.00091 -0.00168 0.00076
F23 0.00313 0.01157 0.00071
F24 0.00041 -0.00108 -0.00052
F25 0.00053 -0.00097 -0.00071
F26 0.00094 -0.00251 0.00161
F27 -0.00175 0.00186 -0.00231
F28 0.00005 0.00050 -0.00067
F29 0.00048 -0.00115 -0.00146
F30 0.00022 -0.00285 0.00053
F31 -0.00433 0.00343 0.00816
F32 -0.00040 -0.00007 0.00026
F33 0.00186 0.00159 -0.00149
F34 -0.01387 -0.00594 -0.00397
F35 -0.01329 -0.00841 -0.00269
F36 0.00008 0.00015 -0.00107
Mg1 -0.01098 0.00196 -0.02781
Mg2 -0.00286 0.00162 0.00537
Mg3 -0.00014 0.00246 0.00043
Mg4 -0.00267 0.00117 0.00662
K1 0.00020 0.00100 0.00052
K2 -0.00083 -0.00090 0.00137
K3 0.00112 0.00177 -0.00262
K4 -0.00042 -0.00209 0.00233
K5 -0.00038 0.00011 0.00054
K6 -0.00105 0.00232 -0.00304
K7 -0.00085 -0.00200 -0.00038
K8 0.00095 0.00043 -0.00105
K9 0.00048 0.00047 0.00287
K10 0.00117 0.00026 0.00230
K11 -0.00183 -0.00094 -0.00307
K12 0.00079 -0.00109 -0.00412
Zn1 0.00127 0.00173 -0.00006
Zn2 0.00224 0.00595 -0.00329
Zn3 -0.01645 0.00514 -0.02958
Sn1 -0.00114 0.00352 -0.00274
Sn2 0.00093 -0.00179 0.00035
Sn3 -0.00207 -0.00050 -0.00133
Sn4 0.00056 0.00077 0.00179
Sn5 0.00035 -0.00114 0.00242

F3 moved by 0.01500 0.00000 0.00002
F1 0.00018 -0.00029 0.00136
F2 0.00079 -0.00024 -0.00093
F3 -0.09671 0.05184 -0.08431
F4 0.00150 -0.00151 0.00231
F5 -0.00287 0.00072 0.00041
F6 -0.00022 0.00035 -0.00019
F7 -0.00528 0.00257 0.00316
F8 0.01550 -0.01089 -0.00281
F9 -0.00026 -0.00198 0.00212
F10 0.00087 0.00098 -0.00103
F11 -0.00585 -0.00198 -0.00057
F12 0.01317 0.01008 0.00805
F13 0.00098 -0.00104 0.00143
F14 0.00096 0.00077 0.00002
F15 0.00047 0.00110 0.00095
F16 0.00047 -0.00013 -0.00110
F17 0.00022 0.00077 -0.00056
F18 -0.00050 -0.00200 0.00183
F19 0.00016 -0.00084 -0.00109
F20 0.01436 -0.01119 -0.00530
F21 0.00040 -0.00001 0.00055
F22 0.00026 -0.00136 0.00001
F23 -0.00096 -0.00243 -0.00035
F24 0.00041 -0.00180 -0.00037
F25 -0.00026 0.00017 0.00047
F26 0.00063 -0.00121 -0.00104
F27 0.00080 0.00061 -0.00079
F28 0.00015 0.00002 -0.00001
F29 0.00062 -0.00074 -0.00018
F30 0.00033 -0.00149 0.00199
F31 0.00051 0.00042 0.00031
F32 -0.00013 -0.00098 0.00023
F33 0.00072 0.00078 0.00019
F34 -0.00028 0.00027 -0.00003
F35 0.01263 0.00776 0.00478
F36 -0.00523 -0.00322 0.00086
Mg1 0.00077 -0.00149 -0.00119
Mg2 0.02847 -0.01220 0.02534
Mg3 -0.00134 0.00188 -0.00298
Mg4 0.00030 -0.00071 0.00076
K1 0.00291 -0.00018 -0.00021
K2 -0.00067 0.00067 -0.00053
K3 0.00043 -0.00101 0.00362
K4 -0.00055 0.00030 0.00040
K5 0.00003 -0.00021 -0.00095
K6 0.00003 0.00022 -0.00015
K7 -0.00112 -0.00120 0.00080
K8 0.00111 0.00110 -0.00033
K9 -0.00118 -0.00108 0.00135
K10 0.00017 -0.00052 -0.00143
K11 -0.00033 0.00026 -0.00065
K12 0.00307 -0.00004 0.00178
Zn1 0.03118 -0.02513 0.04048
Zn2 -0.00025 0.00203 -0.00039
Zn3 -0.00567 -0.00185 0.00414
Sn1 -0.00130 0.00371 -0.00220
Sn2 0.00072 0.00016 -0.00298
Sn3 -0.00087 0.00168 0.00231
Sn4 -0.00540 -0.00153 0.00170
Sn5 0.00097 0.00127 0.00036

F3 moved by -0.01500 0.00000 -0.00002
F1 0.00008 -0.00021 0.00044
F2 -0.00075 -0.00017 0.00069
F3 0.09845 -0.05112 0.08620
F4 -0.00135 0.00073 -0.00189
F5 0.00348 -0.00005 -0.00023
F6 -0.00033 0.00018 -0.00036
F7 0.00352 -0.00059 -0.00444
F8 -0.01643 0.01042 0.00245
F9 -0.00038 -0.00148 0.00128
F10 0.00118 0.00116 -0.00033
F11 0.00410 0.00671 -0.00166
F12 -0.01207 -0.00743 -0.00917
F13 0.00097 -0.00084 0.00110
F14 0.00070 -0.00003 0.00017
F15 -0.00032 0.00089 0.00028
F16 -0.00134 0.00018 -0.00007
F17 -0.00037 0.00017 0.00096
F18 -0.00071 -0.00159 0.00089
F19 -0.00037 -0.00029 -0.00108
F20 -0.01395 0.01214 0.00428
F21 0.00011 -0.00006 0.00091
F22 0.00033 -0.00127 -0.00029
F23 -0.00073 -0.00007 0.00076
F24 0.00063 -0.00130 0.00016
F25 -0.00023 0.00003 -0.00018
F26 0.00065 -0.00101 -0.00110
F27 -0.00106 -0.00056 -0.00041
F28 0.00016 0.00011 -0.00035
F29 0.00005 -0.00125 0.00016
F30 0.00039 -0.00133 0.00114
F31 0.00080 -0.00103 -0.00047
F32 -0.00051 -0.00023 0.00069
F33 0.00091 0.00045 -0.00026
F34 -0.00005 -0.00035 -0.00041
F35 -0.01202 -0.00535 -0.00671
F36 0.00328 0.00118 -0.00038
Mg1 -0.00115 -0.00041 -0.00060
Mg2 -0.02947 0.01272 -0.02744
Mg3 0.00028 0.00119 -0.00175
Mg4 -0.00054 -0.00030 0.00092
K1 -0.00230 0.00147 -0.00099
K2 -0.00068 0.00058 -0.00030
K3 0.00364 0.00212 -0.00167
K4 -0.00004 -0.00180 0.00101
K5 -0.00046 -0.00053 -0.00029
K6 0.00017 0.00014 -0.00014
K7 -0.00123 -0.00174 0.00066
K8 0.00022 0.00058 0.00058
K9 0.00057 0.00074 -0.00081
K10 0.00043 0.00005 0.00064
K11 0.00036 0.00090 0.00143
K12 -0.00260 -0.00053 -0.00041
Zn1 -0.03390 0.02110 -0.03472
Zn2 -0.00065 0.00240 0.00041
Zn3 0.00552 0.00057 -0.00281
Sn1 -0.00064 0.00295 -0.00113
Sn2 0.00075 0.00013 -0.00188
Sn3 -0.00014 -0.00058 0.00204
Sn4 0.00601 0.00121 -0.00555
Sn5 -0.00095 0.00029 -0.00055

F3 moved by 0.00444 0.01433 -0.00001
F1 -0.00005 -0.00029 0.00078
F2 -0.00008 -0.00102 0.00080
F3 0.02088 -0.05959 0.04016
F4 -0.00056 -0.00105 -0.00090
F5 -0.00031 -0.00298 -0.00020
F6 -0.00029 -0.00004 0.00000
F7 -0.00059 -0.00255 -0.00251
F8 -0.00590 -0.00045 0.00055
F9 -0.00038 -0.00130 0.00089
F10 0.00119 0.00063 -0.00118
F11 -0.00075 0.01461 -0.00930
F12 0.00897 0.00241 0.00536
F13 0.00118 -0.00060 0.00077
F14 0.00178 0.00145 -0.00017
F15 0.00029 0.00244 0.00130
F16 -0.00015 -0.00071 0.00033
F17 -0.00053 0.00117 0.00135
F18 -0.00073 -0.00181 0.00097
F19 -0.00073 -0.00012 -0.00159
F20 -0.00666 0.00240 0.00128
F21 0.00023 -0.00048 0.00032
F22 0.00043 -0.00070 -0.00036
F23 -0.00068 0.00080 0.00054
F24 0.00212 0.00096 0.00082
F25 -0.00022 -0.00008 0.00030
F26 0.00017 0.00040 -0.00131
F27 0.00053 0.00193 -0.00099
F28 0.00030 0.00038 -0.00058
F29 0.00036 -0.00039 -0.00059
F30 0.00034 -0.00119 0.00131
F31 0.00103 0.00027 0.00081
F32 -0.00113 0.00168 0.00103
F33 0.00093 0.00070 0.00060
F34 -0.00020 -0.00035 0.00055
F35 0.00284 -0.00201 0.00187
F36 -0.00045 0.01722 -0.01093
Mg1 -0.00037 0.00055 -0.00119
Mg2 -0.00338 0.01493 -0.00830
Mg3 -0.00057 0.00128 -0.00112
Mg4 -0.00023 0.00071 0.00035
K1 0.00142 -0.00094 -0.00289
K2 -0.00066 0.00038 -0.00057
K3 0.00101 0.00346 0.00196
K4 0.00031 -0.00243 0.00108
K5 -0.00024 -0.00054 0.00046
K6 0.00015 -0.00015 -0.00035
K7 -0.00149 -0.00348 0.00079
K8 0.00047 0.00050 0.00163
K9 -0.00156 0.00299 0.00108
K10 0.00031 0.00036 -0.00104
K11 0.00004 0.00123 0.00004
K12 0.00065 0.00221 0.00013
Zn1 -0.01473 0.01807 -0.01786
Zn2 -0.00050 0.00143 -0.00069
Zn3 -0.00050 -0.00132 -0.00146
Sn1 -0.00077 0.00262 -0.00036
Sn2 0.00082 -0.00094 -0.00230
Sn3 0.00026 -0.00341 0.00219
Sn4 -0.00033 -0.00325 -0.00446
Sn5 -0.00328 -0.00599 0.00020

F3 moved by -0.00444 -0.01433 0.00001
F1 0.00031 -0.00021 0.00101
F2 0.00010 0.00059 -0.00107
F3 -0.01956 0.05942 -0.03845
F4 0.00071 0.00025 0.00134
F5 0.00092 0.00364 0.00035
F6 -0.00025 0.00057 -0.00056
F7 -0.00116 0.00454 0.00122
F8 0.00534 -0.00040 -0.00094
F9 -0.00026 -0.00216 0.00251
F10 0.00086 0.00152 -0.00019
F11 -0.00096 -0.01019 0.00732
F12 -0.00774 0.00045 -0.00634
F13 0.00077 -0.00129 0.00177
F14 -0.00012 -0.00069 0.00035
F15 -0.00012 -0.00045 -0.00006
F16 -0.00071 0.00078 -0.00149
F17 0.00037 -0.00022 -0.00092
F18 -0.00048 -0.00179 0.00174
F19 0.00053 -0.00102 -0.00058
F20 0.00682 -0.00113 -0.00223
F21 0.00028 0.00041 0.00115
F22 0.00016 -0.00194 0.00008
F23 -0.00103 -0.00333 -0.00014
F24 -0.00107 -0.00407 -0.00103
F25 -0.00027 0.00028 0.00000
F26 0.00110 -0.00260 -0.00082
F27 -0.00075 -0.00190 -0.00019
F28 0.00000 -0.00025 0.00022
F29 0.00033 -0.00163 0.00057
F30 0.00037 -0.00162 0.00182
F31 0.00030 -0.00088 -0.00098
F32 0.00050 -0.00287 -0.00011
F33 0.00070 0.00053 -0.00068
F34 -0.00013 0.00026 -0.00098
F35 -0.00242 0.00426 -0.00394
F36 -0.00154 -0.01870 0.01102
Mg1 0.00001 -0.00244 -0.00059
Mg2 0.00335 -0.01564 0.00838
Mg3 -0.00050 0.00180 -0.00363
Mg4 -0.00002 -0.00173 0.00133
K1 -0.00083 0.00207 0.00161
K2 -0.00069 0.00086 -0.00026
K3 0.00318 -0.00235 -0.00004
K4 -0.00089 0.00094 0.00032
K5 -0.00019 -0.00019 -0.00169
K6 0.00005 0.00052 0.00006
K7 -0.00086 0.00055 0.00067
K8 0.00086 0.00118 -0.00139
K9 0.00073 -0.00336 -0.00045
K10 0.00030 -0.00084 0.00024
K11 -0.00002 -0.00006 0.00075
K12 -0.00019 -0.00241 0.00148
Zn1 0.01150 -0.02030 0.02150
Zn2 -0.00041 0.00301 0.00069
Zn3 0.00032 0.00014 0.00285
Sn1 -0.00117 0.00404 -0.00297
Sn2 0.00065 0.00122 -0.00256
Sn3 -0.00127 0.00449 0.00216
Sn4 0.00093 0.00283 0.00055
Sn5 0.00323 0.00751 -0.00040

F3 moved by 0.00258 0.00396 0.01423
F1 0.00083 -0.00077 0.00368
F2 -0.00061 0.00090 0.00052
F3 -0.08314 0.05262 -0.13581
F4 0.00211 -0.00252 0.00233
F5 -0.00250 0.00080 0.01710
F6 -0.00068 0.00093 0.00158
F7 -0.00436 0.00201 0.01603
F8 0.00205 -0.00261 -0.00631
F9 -0.00022 -0.00229 0.00303
F10 0.00011 0.00046 0.00084
F11 -0.00393 -0.00835 -0.00161
F12 0.01472 0.00953 0.00422
F13 0.00060 -0.00145 0.00226
F14 0.00025 -0.00033 -0.00018
F15 0.00008 0.00190 0.00091
F16 -0.00132 0.00161 -0.00078
F17 -0.00022 0.00138 0.00031
F18 -0.00055 -0.00225 0.00306
F19 0.00058 -0.00112 -0.00121
F20 0.00432 -0.00345 -0.00878
F21 -0.00049 -0.00052 0.00216
F22 0.00023 -0.00151 0.00065
F23 -0.00099 -0.00052 -0.00044
F24 0.00019 -0.00120 -0.00112
F25 0.00018 0.00014 0.00291
F26 0.00035 -0.00025 -0.00102
F27 -0.00047 0.00090 -0.00297
F28 0.00047 -0.00004 0.00072
F29 0.00061 -0.00197 -0.00018
F30 0.00018 -0.00164 0.00315
F31 0.00074 0.00109 0.00095
F32 0.00029 -0.00029 -0.00128
F33 0.00098 0.00223 0.00175
F34 0.00014 0.00150 0.00162
F35 0.01262 0.00726 0.00184
F36 -0.00266 -0.01087 -0.00005
Mg1 0.00242 -0.00294 -0.00637
Mg2 0.02447 -0.01164 0.04353
Mg3 -0.00087 0.00311 -0.00455
Mg4 0.00258 -0.00279 -0.00449
K1 0.00157 -0.00362 0.00121
K2 -0.00050 0.00038 -0.00158
K3 0.00252 0.00162 0.00469
K4 -0.00059 -0.00015 0.00146
K5 -0.00011 0.00098 -0.00228
K6 0.00023 -0.00023 -0.00126
K7 -0.00109 -0.00111 0.00130
K8 0.00105 0.00236 -0.00161
K9 0.00122 0.00119 0.00374
K10 -0.00054 -0.00104 -0.00303
K11 -0.00079 -0.00011 -0.00225
K12 0.00090 0.00030 0.00516
Zn1 0.03314 -0.02770 0.05582
Zn2 -0.00081 0.00118 -0.00255
Zn3 -0.00233 -0.00424 0.00404
Sn1 -0.00109 0.00443 -0.00397
Sn2 0.00027 -0.00034 -0.00552
Sn3 -0.00072 0.00080 0.00389
Sn4 -0.00289 -0.00433 0.00147
Sn5 0.00150 0.00255 0.00270

F3 moved by -0.00258 -0.00396 -0.01423
F1 -0.00056 0.00025 -0.00185
F2 0.00063 -0.00132 -0.00079
F3 0.08476 -0.05191 0.13813
F4 -0.00199 0.00175 -0.00190
F5 0.00320 -0.00013 -0.01751
F6 0.00013 -0.00041 -0.00214
F7 0.00254 -0.00004 -0.01685
F8 -0.00251 0.00175 0.00592
F9 -0.00042 -0.00117 0.00037
F10 0.00192 0.00168 -0.00222
F11 0.00215 0.01300 -0.00065
F12 -0.01368 -0.00681 -0.00518
F13 0.00136 -0.00043 0.00027
F14 0.00141 0.00109 0.00036
F15 0.00010 0.00009 0.00033
F16 0.00048 -0.00157 -0.00036
F17 0.00006 -0.00044 0.00013
F18 -0.00066 -0.00135 -0.00034
F19 -0.00079 -0.00002 -0.00098
F20 -0.00424 0.00473 0.00781
F21 0.00101 0.00047 -0.00070
F22 0.00036 -0.00112 -0.00094
F23 -0.00071 -0.00200 0.00084
F24 0.00085 -0.00191 0.00091
F25 -0.00068 0.00006 -0.00264
F26 0.00091 -0.00195 -0.00113
F27 0.00024 -0.00089 0.00178
F28 -0.00017 0.00017 -0.00108
F29 0.00007 -0.00003 0.00017
F30 0.00053 -0.00117 -0.00002
F31 0.00059 -0.00170 -0.00113
F32 -0.00092 -0.00091 0.00219
F33 0.00066 -0.00103 -0.00184
F34 -0.00047 -0.00157 -0.00204
F35 -0.01198 -0.00487 -0.00390
F36 0.00071 0.00891 0.00057
Mg1 -0.00274 0.00101 0.00456
Mg2 -0.02703 0.01309 -0.04641
Mg3 -0.00018 -0.00005 -0.00021
Mg4 -0.00288 0.00181 0.00620
K1 -0.00097 0.00484 -0.00250
K2 -0.00086 0.00087 0.00074
K3 0.00172 -0.00047 -0.00279
K4 0.00000 -0.00133 -0.00007
K5 -0.00032 -0.00174 0.00104
K6 -0.00003 0.00059 0.00097
K7 -0.00127 -0.00183 0.00018
K8 0.00029 -0.00067 0.00186
K9 -0.00210 -0.00159 -0.00311
K10 0.00117 0.00057 0.00224
K11 0.00080 0.00127 0.00304
K12 -0.00043 -0.00053 -0.00355
Zn1 -0.03415 0.02255 -0.04984
Zn2 -0.00009 0.00324 0.00258
Zn3 0.00215 0.00302 -0.00261
Sn1 -0.00085 0.00223 0.00066
Sn2 0.00121 0.00065 0.00064
Sn3 -0.00029 0.00028 0.00048
Sn4 0.00351 0.00397 -0.00541
Sn5 -0.00150 -0.00098 -0.00290

F4 moved by 0.01500 0.00000 0.00002
F1 0.00011 -0.00028 0.00093
F2 -0.00003 -0.00015 0.00008
F3 0.00218 -0.00100 0.00321
F4 -0.11127 0.05077 -0.08717
F5 0.01391 -0.00950 -0.00122
F6 -0.00025 0.00099 0.00011
F7 -0.00093 0.00100 -0.00028
F8 -0.00330 -0.00010 -0.00046
F9 -0.00347 -0.00283 0.00225
F10 0.00095 0.00103 -0.00057
F11 -0.00086 0.00207 -0.00088
F12 -0.00336 0.00022 -0.00019
F13 0.00125 -0.00236 0.00331
F14 0.00079 0.00037 0.00027
F15 0.00005 0.00083 0.00047
F16 0.00040 0.00073 -0.00093
F17 0.00000 0.00029 0.00007
F18 -0.00048 -0.00208 0.00126
F19 -0.00005 -0.00056 -0.00064
F20 0.00039 0.00084 -0.00076
F21 0.01263 0.00531 0.00787
F22 0.00023 -0.00140 -0.00053
F23 -0.00094 -0.00117 0.00032
F24 0.00107 -0.00147 0.00026
F25 0.00063 -0.00001 -0.00065
F26 0.00062 -0.00109 -0.00084
F27 0.00091 -0.00018 -0.00118
F28 0.00034 0.00051 -0.00029
F29 0.01580 -0.01389 -0.00342
F30 -0.00309 -0.00118 0.00279
F31 0.00075 -0.00028 -0.00009
F32 -0.00006 -0.00033 -0.00024
F33 0.00087 -0.00026 -0.00059
F34 -0.00029 0.00013 -0.00006
F35 0.00041 0.00125 -0.00119
F36 0.01212 0.00806 0.00960
Mg1 0.00007 -0.00114 -0.00125
Mg2 0.03460 -0.01687 0.03047
Mg3 0.03943 -0.01716 0.02966
Mg4 -0.00541 -0.00187 0.00331
K1 0.00010 0.00160 -0.00092
K2 -0.00065 0.00065 -0.00036
K3 0.00240 0.00067 0.00073
K4 0.00263 -0.00096 0.00124
K5 -0.00271 -0.00194 0.00212
K6 -0.00015 0.00006 -0.00103
K7 -0.00118 -0.00141 0.00068
K8 0.00061 0.00089 0.00006
K9 -0.00361 -0.00189 0.00295
K10 0.00361 -0.00051 0.00028
K11 -0.00008 0.00061 0.00040
K12 0.00016 -0.00051 -0.00021
Zn1 -0.00258 -0.00094 0.00119
Zn2 0.00021 0.00201 0.00008
Zn3 0.00021 -0.00073 0.00087
Sn1 -0.00019 0.00416 -0.00286
Sn2 0.00044 0.00081 -0.00230
Sn3 -0.00048 0.00047 0.00181
Sn4 0.00102 -0.00010 -0.00156
Sn5 -0.00648 -0.00018 0.00342

F4 moved by -0.01500 0.00000 -0.00002
F1 0.00015 -0.00022 0.00088
F2 0.00005 -0.00026 -0.00035
F3 -0.00068 0.00122 -0.00121
F4 0.11194 -0.05203 0.08790
F5 -0.01303 0.00990 0.00127
F6 -0.00029 -0.00047 -0.00068
F7 -0.00085 0.00100 -0.00092
F8 0.00272 -0.00068 -0.00004
F9 0.00284 -0.00075 0.00123
F10 0.00109 0.00111 -0.00080
F11 -0.00091 0.00256 -0.00131
F12 0.00466 0.00275 -0.00079
F13 0.00072 0.00049 -0.00079
F14 0.00087 0.00039 -0.00008
F15 0.00012 0.00116 0.00077
F16 -0.00122 -0.00069 -0.00022
F17 -0.00015 0.00066 0.00035
F18 -0.00072 -0.00153 0.00145
F19 -0.00014 -0.00058 -0.00153
F20 -0.00020 0.00035 -0.00022
F21 -0.01233 -0.00547 -0.00661
F22 0.00036 -0.00124 0.00024
F23 -0.00076 -0.00135 0.00008
F24 0.00000 -0.00162 -0.00046
F25 -0.00115 0.00020 0.00091
F26 0.00065 -0.00112 -0.00128
F27 -0.00113 0.00021 0.00001
F28 -0.00004 -0.00037 -0.00007
F29 -0.01542 0.01221 0.00344
F30 0.00380 -0.00163 0.00048
F31 0.00058 -0.00034 -0.00009
F32 -0.00058 -0.00087 0.00119
F33 0.00076 0.00147 0.00050
F34 -0.00004 -0.00020 -0.00036
F35 0.00005 0.00108 -0.00090
F36 -0.01386 -0.00977 -0.00895
Mg1 -0.00042 -0.00078 -0.00054
Mg2 -0.03361 0.01521 -0.02833
Mg3 -0.04201 0.02176 -0.03699
Mg4 0.00514 0.00093 -0.00159
K1 0.00051 -0.00027 -0.00028
K2 -0.00070 0.00061 -0.00048
K3 0.00187 0.00049 0.00114
K4 -0.00323 -0.00050 0.00018
K5 0.00244 0.00123 -0.00341
K6 0.00034 0.00030 0.00075
K7 -0.00118 -0.00152 0.00079
K8 0.00073 0.00079 0.00018
K9 0.00251 0.00146 -0.00223
K10 -0.00299 0.00003 -0.00107
K11 0.00010 0.00055 0.00040
K12 0.00033 -0.00006 0.00157
Zn1 -0.00088 -0.00169 0.00235
Zn2 -0.00108 0.00241 -0.00007
Zn3 -0.00040 -0.00048 0.00052
Sn1 -0.00178 0.00252 -0.00049
Sn2 0.00103 -0.00054 -0.00256
Sn3 -0.00052 0.00062 0.00254
Sn4 -0.00047 -0.00029 -0.00233
Sn5 0.00645 0.00165 -0.00368

F4 moved by 0.00444 0.01433 -0.00001
F1 -0.00040 0.00138 0.00066
F2 0.00006 -0.00037 0.00009
F3 0.00010 -0.00052 -0.00023
F4 0.01605 -0.06093 0.03029
F5 -0.00473 0.00042 0.00017
F6 0.00011 0.00110 0.00070
F7 -0.00085 0.00106 -0.00078
F8 -0.00082 -0.00363 -0.00089
F9 -0.00232 0.01015 -0.01032
F10 0.00118 0.00175 -0.00083
F11 -0.00087 0.00284 -0.00157
F12 0.00129 0.01781 -0.01045
F13 0.00034 -0.00157 0.00031
F14 0.00114 0.00070 -0.00066
F15 0.00167 0.00361 0.00143
F16 -0.00020 0.00209 -0.00137
F17 -0.00081 0.00268 0.00067
F18 -0.00100 -0.00115 0.00132
F19 -0.00099 -0.00099 -0.00219
F20 0.00016 0.00118 -0.00114
F21 0.00726 -0.00115 0.00560
F22 0.00030 -0.00200 -0.00046
F23 -0.00081 -0.00125 0.00090
F24 0.00060 -0.00004 0.00062
F25 -0.00003 -0.00067 0.00137
F26 0.00055 -0.00145 -0.00113
F27 0.00034 -0.00090 0.00051
F28 0.00096 0.00107 -0.00035
F29 -0.00675 -0.00006 0.00083
F30 -0.00033 -0.00509 0.00141
F31 0.00061 -0.00055 0.00030
F32 -0.00070 0.00002 0.00153
F33 0.00093 0.00271 0.00035
F34 -0.00031 -0.00040 0.00067
F35 0.00011 0.00071 -0.00132
F36 0.00801 0.00011 0.00649
Mg1 -0.00023 -0.00176 -0.00168
Mg2 -0.00546 0.01848 -0.01067
Mg3 -0.00743 0.02107 -0.01381
Mg4 -0.00109 -0.00223 -0.00092
K1 0.00086 -0.00106 -0.00015
K2 -0.00094 -0.00129 -0.00033
K3 0.00210 0.00039 0.00205
K4 0.00087 -0.00174 -0.00141
K5 -0.00243 0.00212 0.00110
K6 0.00006 0.00092 -0.00084
K7 -0.00117 -0.00168 0.00056
K8 0.00063 0.00043 0.00055
K9 -0.00240 0.00267 0.00199
K10 0.00105 0.00125 -0.00148
K11 0.00006 0.00019 0.00013
K12 0.00024 0.00033 -0.00004
Zn1 -0.00176 -0.00157 0.00289
Zn2 -0.00049 0.00385 -0.00076
Zn3 -0.00026 0.00075 0.00008
Sn1 0.00059 0.00338 0.00328
Sn2 0.00142 -0.00375 -0.00244
Sn3 -0.00044 -0.00027 0.00258
Sn4 -0.00279 -0.00696 -0.00134
Sn5 -0.00085 -0.00223 -0.00248

F4 moved by -0.00444 -0.01433 0.00001
F1 0.00066 -0.00188 0.00114
F2 -0.00004 -0.00005 -0.00036
F3 0.00140 0.00076 0.00220
F4 -0.01595 0.06036 -0.02985
F5 0.00533 0.00031 -0.00012
F6 -0.00067 -0.00057 -0.00126
F7 -0.00092 0.00094 -0.00042
F8 0.00023 0.00286 0.00040
F9 0.00162 -0.01336 0.01345
F10 0.00086 0.00040 -0.00054
F11 -0.00089 0.00180 -0.00062
F12 0.00004 -0.01534 0.00981
F13 0.00161 -0.00033 0.00224
F14 0.00052 0.00005 0.00084
F15 -0.00151 -0.00162 -0.00019
F16 -0.00066 -0.00203 0.00021
F17 0.00066 -0.00174 -0.00024
F18 -0.00021 -0.00245 0.00140
F19 0.00077 -0.00015 0.00002
F20 0.00002 0.00003 0.00016
F21 -0.00680 0.00113 -0.00417
F22 0.00029 -0.00065 0.00018
F23 -0.00089 -0.00128 -0.00049
F24 0.00043 -0.00306 -0.00082
F25 -0.00046 0.00088 -0.00108
F26 0.00073 -0.00077 -0.00100
F27 -0.00057 0.00091 -0.00169
F28 -0.00065 -0.00094 -0.00001
F29 0.00747 -0.00204 -0.00086
F30 0.00103 0.00227 0.00185
F31 0.00072 -0.00006 -0.00047
F32 0.00007 -0.00123 -0.00062
F33 0.00071 -0.00148 -0.00043
F34 -0.00003 0.00033 -0.00110
F35 0.00034 0.00163 -0.00077
F36 -0.00989 -0.00203 -0.00601
Mg1 -0.00011 -0.00016 -0.00010
Mg2 0.00544 -0.01869 0.01057
Mg3 0.00635 -0.01829 0.00912
Mg4 0.00084 0.00119 0.00260
K1 -0.00027 0.00238 -0.00105
K2 -0.00041 0.00253 -0.00050
K3 0.00217 0.00076 -0.00019
K4 -0.00145 0.00050 0.00294
K5 0.00206 -0.00281 -0.00238
K6 0.00013 -0.00055 0.00055
K7 -0.00119 -0.00125 0.00090
K8 0.00071 0.00126 -0.00031
K9 0.00143 -0.00312 -0.00128
K10 -0.00042 -0.00210 0.00046
K11 -0.00004 0.00097 0.00066
K12 0.00024 -0.00090 0.00142
Zn1 -0.00170 -0.00108 0.00066
Zn2 -0.00040 0.00057 0.00076
Zn3 0.00008 -0.00195 0.00132
Sn1 -0.00252 0.00332 -0.00658
Sn2 0.00005 0.00405 -0.00242
Sn3 -0.00058 0.00137 0.00177
Sn4 0.00341 0.00660 -0.00255
Sn5 0.00082 0.00382 0.00229

F4 moved by 0.00258 0.00396 0.01423
F1 -0.00018 0.00074 0.00091
F2 0.00052 -0.00022 0.00250
F3 0.00270 -0.00190 0.00309
F4 -0.08851 0.04310 -0.13699
F5 0.00140 -0.00114 -0.00519
F6 0.00007 0.00152 0.00061
F7 -0.00114 0.00111 0.00086
F8 -0.00375 -0.00021 0.01651
F9 -0.00073 -0.00835 0.00202
F10 0.00081 0.00065 0.00018
F11 -0.00092 0.00174 -0.00045
F12 -0.00070 -0.00633 -0.00142
F13 0.00157 -0.00326 0.00313
F14 0.00106 0.00040 0.00144
F15 -0.00009 0.00164 -0.00021
F16 -0.00070 0.00102 -0.00276
F17 0.00055 0.00094 -0.00152
F18 0.00048 -0.00304 0.00061
F19 0.00031 -0.00021 0.00118
F20 0.00032 -0.00014 -0.00073
F21 0.01144 0.00367 0.00349
F22 -0.00043 -0.00191 0.00122
F23 -0.00055 0.00043 0.00184
F24 0.00059 -0.00051 0.00032
F25 -0.00074 0.00100 0.00097
F26 0.00143 -0.00170 0.00171
F27 -0.00073 0.00125 -0.00050
F28 -0.00022 -0.00050 -0.00071
F29 0.00044 -0.00262 -0.00535
F30 -0.00136 -0.00296 0.02052
F31 -0.00011 0.00053 0.00204
F32 -0.00064 0.00034 0.00098
F33 0.00064 0.00157 -0.00062
F34 0.00015 0.00141 0.00163
F35 -0.00052 0.00046 0.00014
F36 0.01338 0.00674 0.00524
Mg1 -0.00049 -0.00189 -0.00337
Mg2 0.03100 -0.01690 0.04972
Mg3 0.03159 -0.01430 0.04402
Mg4 -0.00196 -0.00369 0.00321
K1 0.00010 0.00096 0.00019
K2 -0.00063 0.00067 0.00026
K3 0.00222 0.00191 -0.00056
K4 0.00092 -0.00369 0.00283
K5 0.00133 0.00137 0.00199
K6 -0.00055 -0.00032 -0.00251
K7 -0.00100 -0.00172 -0.00050
K8 0.00072 0.00137 -0.00075
K9 0.00091 0.00139 0.00369
K10 0.00127 -0.00148 0.00298
K11 0.00015 0.00019 -0.00077
K12 -0.00049 -0.00097 -0.00177
Zn1 -0.00196 0.00000 -0.00008
Zn2 0.00218 0.00044 -0.00581
Zn3 0.00276 -0.00288 -0.00501
Sn1 -0.00202 0.00750 -0.00590
Sn2 0.00055 -0.00013 -0.00044
Sn3 -0.00090 -0.00030 -0.00121
Sn4 0.00134 0.00067 0.00071
Sn5 -0.00285 -0.00351 0.00178

F4 moved by -0.00258 -0.00396 -0.01423
F1 0.00045 -0.00125 0.00090
F2 -0.00049 -0.00020 -0.00275
F3 -0.00118 0.00211 -0.00111
F4 0.08857 -0.04377 0.13709
F5 -0.00089 0.00187 0.00524
F6 -0.00062 -0.00100 -0.00116
F7 -0.00063 0.00088 -0.00206
F8 0.00307 -0.00059 -0.01647
F9 0.00010 0.00482 0.00149
F10 0.00123 0.00149 -0.00154
F11 -0.00084 0.00289 -0.00174
F12 0.00199 0.00923 0.00042
F13 0.00037 0.00139 -0.00059
F14 0.00060 0.00035 -0.00126
F15 0.00027 0.00036 0.00145
F16 -0.00015 -0.00095 0.00161
F17 -0.00071 0.00000 0.00195
F18 -0.00169 -0.00055 0.00212
F19 -0.00051 -0.00093 -0.00335
F20 -0.00013 0.00135 -0.00027
F21 -0.01111 -0.00376 -0.00204
F22 0.00103 -0.00072 -0.00150
F23 -0.00114 -0.00293 -0.00143
F24 0.00044 -0.00259 -0.00054
F25 0.00025 -0.00081 -0.00067
F26 -0.00016 -0.00050 -0.00387
F27 0.00049 -0.00122 -0.00071
F28 0.00053 0.00063 0.00036
F29 0.00040 0.00050 0.00529
F30 0.00210 0.00021 -0.01790
F31 0.00143 -0.00114 -0.00221
F32 0.00002 -0.00154 -0.00008
F33 0.00099 -0.00035 0.00055
F34 -0.00048 -0.00151 -0.00206
F35 0.00095 0.00185 -0.00223
F36 -0.01506 -0.00852 -0.00478
Mg1 0.00014 -0.00001 0.00157
Mg2 -0.02856 0.01438 -0.04714
Mg3 -0.03516 0.01937 -0.05094
Mg4 0.00171 0.00268 -0.00156
K1 0.00051 0.00035 -0.00138
K2 -0.00072 0.00059 -0.00110
K3 0.00206 -0.00073 0.00242
K4 -0.00150 0.00237 -0.00129
K5 -0.00173 -0.00210 -0.00328
K6 0.00076 0.00068 0.00223
K7 -0.00135 -0.00122 0.00197
K8 0.00062 0.00031 0.00099
K9 -0.00185 -0.00180 -0.00297
K10 -0.00066 0.00071 -0.00397
K11 -0.00013 0.00097 0.00156
K12 0.00096 0.00040 0.00314
Zn1 -0.00150 -0.00263 0.00364
Zn2 -0.00312 0.00401 0.00586
Zn3 -0.00288 0.00164 0.00636
Sn1 0.00008 -0.00088 0.00254
Sn2 0.00092 0.00043 -0.00444
Sn3 -0.00011 0.00137 0.00558
Sn4 -0.00077 -0.00108 -0.00459
Sn5 0.00279 0.00506 -0.00192

F5 moved by 0.01500 0.00000 0.00002
F1 0.00012 0.00008 0.00101
F2 0.00006 -0.00026 -0.00056
F3 -0.00241 0.00045 -0.00157
F4 0.01341 -0.00971 0.00160
F5 -0.08136 0.02158 0.03580
F6 0.00138 -0.00078 -0.00187
F7 -0.00091 0.00098 -0.00086
F8 0.00162 -0.00113 -0.00175
F9 -0.00010 -0.00243 0.00240
F10 0.00109 0.00091 -0.00094
F11 -0.00106 0.00248 -0.00125
F12 0.01414 0.00916 -0.00806
F13 0.00151 -0.00019 0.00082
F14 0.00083 0.00041 0.00007
F15 0.00074 0.00048 0.00152
F16 0.01278 -0.01079 0.00389
F17 0.00089 0.00077 -0.00003
F18 -0.00059 -0.00181 0.00136
F19 -0.00001 -0.00054 -0.00130
F20 0.00041 0.00002 0.00050
F21 0.01353 0.00590 -0.00691
F22 0.00014 -0.00115 -0.00027
F23 -0.00078 -0.00138 -0.00002
F24 0.00046 -0.00162 -0.00021
F25 -0.00369 0.00045 -0.00143
F26 0.00063 -0.00108 -0.00115
F27 -0.00018 0.00056 -0.00036
F28 0.00006 0.00005 -0.00020
F29 0.00132 0.00014 0.00039
F30 0.00122 -0.00172 0.00249
F31 0.00062 -0.00033 -0.00030
F32 -0.00038 -0.00066 0.00050
F33 -0.00284 -0.00115 -0.00060
F34 -0.00018 -0.00013 0.00011
F35 0.00019 0.00116 -0.00079
F36 -0.00431 -0.00365 -0.00076
Mg1 -0.00087 -0.00080 -0.00050
Mg2 0.01826 -0.00321 -0.00435
Mg3 -0.00631 0.00023 -0.00490
Mg4 0.02065 -0.00477 -0.00800
K1 0.00331 0.00014 -0.00100
K2 -0.00086 0.00138 -0.00020
K3 0.00180 0.00044 0.00163
K4 -0.00065 0.00015 0.00100
K5 0.00283 -0.00076 -0.00111
K6 -0.00015 0.00006 0.00084
K7 -0.00118 -0.00153 0.00083
K8 0.00068 0.00076 0.00023
K9 0.00060 -0.00092 -0.00052
K10 -0.00049 -0.00134 -0.00236
K11 0.00028 0.00073 0.00064
K12 0.00046 -0.00012 0.00099
Zn1 -0.00057 -0.00166 0.00176
Zn2 0.00039 0.00209 -0.00004
Zn3 -0.00081 -0.00048 0.00103
Sn1 -0.00150 0.00336 -0.00173
Sn2 0.00138 0.00004 -0.00251
Sn3 -0.00052 0.00063 0.00241
Sn4 -0.00627 -0.00015 -0.00564
Sn5 0.00122 0.00067 -0.00039

F5 moved by -0.01500 0.00000 -0.00002
F1 0.00015 -0.00059 0.00080
F2 -0.00004 -0.00015 0.00030
F3 0.00393 -0.00022 0.00342
F4 -0.01352 0.00918 -0.00117
F5 0.08204 -0.02098 -0.03584
F6 -0.00194 0.00129 0.00130
F7 -0.00086 0.00101 -0.00035
F8 -0.00221 0.00037 0.00140
F9 -0.00053 -0.00102 0.00099
F10 0.00095 0.00124 -0.00043
F11 -0.00070 0.00216 -0.00095
F12 -0.01307 -0.00650 0.00736
F13 0.00044 -0.00168 0.00170
F14 0.00083 0.00035 0.00012
F15 -0.00059 0.00150 -0.00029
F16 -0.01340 0.01060 -0.00499
F17 -0.00102 0.00016 0.00044
F18 -0.00062 -0.00178 0.00136
F19 -0.00020 -0.00060 -0.00088
F20 -0.00025 0.00118 -0.00147
F21 -0.01280 -0.00585 0.00816
F22 0.00046 -0.00149 0.00000
F23 -0.00092 -0.00114 0.00042
F24 0.00058 -0.00147 0.00000
F25 0.00319 -0.00025 0.00185
F26 0.00064 -0.00114 -0.00098
F27 -0.00006 -0.00053 -0.00083
F28 0.00025 0.00008 -0.00015
F29 -0.00066 -0.00212 -0.00040
F30 -0.00049 -0.00109 0.00062
F31 0.00070 -0.00028 0.00013
F32 -0.00025 -0.00055 0.00041
F33 0.00447 0.00251 0.00060
F34 -0.00015 0.00005 -0.00055
F35 0.00024 0.00116 -0.00129
F36 0.00238 0.00166 0.00110
Mg1 0.00052 -0.00110 -0.00128
Mg2 -0.01947 0.00355 0.00569
Mg3 0.00525 0.00278 0.00018
Mg4 -0.01991 0.00297 0.00828
K1 -0.00271 0.00114 -0.00017
K2 -0.00048 -0.00013 -0.00063
K3 0.00247 0.00072 0.00022
K4 0.00006 -0.00164 0.00040
K5 -0.00327 0.00006 -0.00014
K6 0.00036 0.00031 -0.00112
K7 -0.00117 -0.00141 0.00063
K8 0.00066 0.00092 0.00000
K9 -0.00112 0.00062 0.00139
K10 0.00081 0.00079 0.00142
K11 -0.00026 0.00043 0.00014
K12 0.00002 -0.00045 0.00039
Zn1 -0.00285 -0.00099 0.00180
Zn2 -0.00132 0.00236 0.00005
Zn3 0.00065 -0.00075 0.00033
Sn1 -0.00044 0.00330 -0.00159
Sn2 0.00006 0.00024 -0.00236
Sn3 -0.00050 0.00047 0.00194
Sn4 0.00688 -0.00015 0.00172
Sn5 -0.00121 0.00089 0.00019

F5 moved by 0.00444 0.01433 -0.00001
F1 0.00034 0.00048 0.00131
F2 0.00009 -0.00051 0.00041
F3 0.00018 -0.00321 0.00153
F4 -0.00519 -0.00030 -0.00001
F5 -0.00360 -0.04982 -0.01524
F6 -0.00066 -0.00045 0.00075
F7 -0.00091 0.00082 -0.00031
F8 -0.00055 -0.00089 0.00103
F9 -0.00076 -0.00036 0.00085
F10 0.00103 0.00139 -0.00036
F11 -0.00098 0.00214 -0.00195
F12 0.00870 0.00166 -0.00544
F13 0.00165 0.00006 0.00034
F14 0.00095 0.00058 -0.00030
F15 -0.00029 0.00259 0.00059
F16 -0.00614 0.00117 -0.00193
F17 -0.00007 0.00194 0.00015
F18 -0.00108 -0.00093 0.00184
F19 -0.00020 -0.00060 -0.00170
F20 -0.00001 -0.00033 -0.00144
F21 0.00761 -0.00109 -0.00420
F22 0.00016 -0.00148 -0.00102
F23 -0.00060 -0.00055 0.00045
F24 0.00203 0.00079 0.00045
F25 -0.00089 -0.00327 0.00041
F26 0.00036 -0.00079 -0.00142
F27 0.00025 0.00081 0.00005
F28 0.00170 0.00222 0.00022
F29 0.00030 0.00132 0.00059
F30 0.00050 -0.00188 0.00041
F31 0.00063 -0.00046 0.00020
F32 -0.00070 0.00034 0.00115
F33 0.00068 0.01380 0.00914
F34 -0.00031 -0.00066 0.00038
F35 0.00000 0.00043 -0.00051
F36 -0.00124 0.01189 0.00788
Mg1 -0.00025 -0.00076 -0.00208
Mg2 0.00230 0.01609 0.00096
Mg3 -0.00149 -0.00032 -0.00042
Mg4 0.00175 0.01706 0.00366
K1 0.00104 -0.00070 0.00188
K2 -0.00003 -0.00085 -0.00088
K3 0.00203 0.00108 0.00129
K4 0.00023 -0.00246 0.00040
K5 0.00042 -0.00194 0.00222
K6 -0.00003 0.00066 0.00040
K7 -0.00125 -0.00198 0.00095
K8 0.00062 0.00033 0.00034
K9 -0.00027 0.00357 -0.00011
K10 -0.00074 0.00321 -0.00142
K11 0.00006 0.00075 -0.00081
K12 0.00029 -0.00017 -0.00047
Zn1 -0.00164 0.00007 0.00206
Zn2 -0.00025 0.00339 0.00036
Zn3 -0.00019 -0.00050 -0.00072
Sn1 -0.00072 0.00178 -0.00041
Sn2 -0.00176 -0.00543 -0.00363
Sn3 -0.00023 -0.00072 0.00274
Sn4 -0.00023 -0.00316 0.00041
Sn5 -0.00265 -0.00589 -0.00162

F5 moved by -0.00444 -0.01433 0.00001
F1 -0.00008 -0.00097 0.00049
F2 -0.00006 0.00009 -0.00067
F3 0.00133 0.00344 0.00034
F4 0.00535 -0.00056 0.00045
F5 0.00418 0.05058 0.01530
F6 0.00010 0.00099 -0.00130
F7 -0.00086 0.00118 -0.00090
F8 -0.00005 0.00011 -0.00141
F9 0.00012 -0.00310 0.00254
F10 0.00101 0.00076 -0.00101
F11 -0.00078 0.00250 -0.00023
F12 -0.00746 0.00121 0.00458
F13 0.00031 -0.00195 0.00220
F14 0.00071 0.00018 0.00048
F15 0.00047 -0.00059 0.00065
F16 0.00527 -0.00104 0.00075
F17 -0.00009 -0.00098 0.00028
F18 -0.00012 -0.00267 0.00087
F19 -0.00001 -0.00054 -0.00048
F20 0.00019 0.00155 0.00046
F21 -0.00705 0.00097 0.00562
F22 0.00043 -0.00117 0.00074
F23 -0.00110 -0.00197 -0.00004
F24 -0.00099 -0.00390 -0.00065
F25 0.00040 0.00346 -0.00001
F26 0.00091 -0.00143 -0.00071
F27 -0.00048 -0.00080 -0.00123
F28 -0.00140 -0.00208 -0.00059
F29 0.00039 -0.00333 -0.00061
F30 0.00021 -0.00095 0.00272
F31 0.00069 -0.00016 -0.00037
F32 0.00007 -0.00154 -0.00022
F33 0.00100 -0.01281 -0.00944
F34 -0.00002 0.00058 -0.00080
F35 0.00044 0.00190 -0.00159
F36 -0.00076 -0.01356 -0.00729
Mg1 -0.00010 -0.00116 0.00029
Mg2 -0.00243 -0.01657 -0.00094
Mg3 0.00041 0.00342 -0.00433
Mg4 -0.00191 -0.01805 -0.00206
K1 -0.00045 0.00177 -0.00295
K2 -0.00133 0.00209 0.00004
K3 0.00224 0.00007 0.00057
K4 -0.00082 0.00098 0.00100
K5 -0.00085 0.00139 -0.00355
K6 0.00023 -0.00029 -0.00069
K7 -0.00111 -0.00096 0.00052
K8 0.00072 0.00136 -0.00010
K9 -0.00051 -0.00392 0.00087
K10 0.00124 -0.00374 0.00055
K11 -0.00004 0.00039 0.00161
K12 0.00018 -0.00039 0.00184
Zn1 -0.00180 -0.00273 0.00151
Zn2 -0.00066 0.00107 -0.00036
Zn3 0.00002 -0.00071 0.00210
Sn1 -0.00123 0.00489 -0.00291
Sn2 0.00325 0.00573 -0.00122
Sn3 -0.00078 0.00181 0.00161
Sn4 0.00084 0.00274 -0.00429
Sn5 0.00261 0.00742 0.00140

F5 moved by 0.00258 0.00396 0.01423
F1 0.00013 0.00101 0.00111
F2 0.00013 0.00004 0.00186
F3 0.00056 -0.00113 0.01851
F4 -0.00128 -0.00075 -0.00487
F5 0.02585 -0.03734 -0.08592
F6 -0.00172 0.00171 0.00161
F7 -0.00138 0.00153 0.00210
F8 -0.00171 0.00101 0.00182
F9 -0.00024 -0.00175 0.00099
F10 0.00079 0.00143 0.00045
F11 -0.00111 0.00083 0.00006
F12 -0.00473 -0.00299 -0.00169
F13 0.00061 -0.00166 0.00148
F14 0.00084 0.00013 0.00086
F15 -0.00044 0.00084 -0.00053
F16 -0.00188 0.00019 -0.00578
F17 0.00082 0.00090 -0.00203
F18 -0.00040 -0.00170 0.00132
F19 0.00003 -0.00051 0.00028
F20 0.00165 -0.00136 -0.00060
F21 -0.00535 -0.00376 -0.00047
F22 0.00015 -0.00282 0.00115
F23 -0.00095 -0.00082 0.00113
F24 0.00104 -0.00128 0.00014
F25 0.00063 -0.00141 0.01685
F26 0.00124 -0.00175 0.00061
F27 0.00005 0.00134 -0.00019
F28 0.00073 0.00022 -0.00008
F29 0.00083 -0.00073 -0.00178
F30 0.00116 -0.00314 0.00198
F31 0.00005 0.00036 0.00267
F32 -0.00040 -0.00003 0.00067
F33 0.00132 0.01546 0.00470
F34 0.00062 0.00064 0.00164
F35 0.00106 0.00182 0.00066
F36 -0.00071 0.01306 0.00388
Mg1 0.00021 -0.00245 -0.00415
Mg2 -0.00329 0.00703 0.02165
Mg3 -0.00013 0.00364 0.00079
Mg4 -0.00432 0.00778 0.02468
K1 0.00026 0.00301 0.00268
K2 -0.00012 -0.00050 0.00014
K3 0.00277 0.00124 -0.00071
K4 0.00014 -0.00178 0.00130
K5 -0.00018 0.00255 0.00215
K6 0.00088 0.00079 -0.00199
K7 -0.00110 -0.00123 -0.00030
K8 0.00077 0.00118 -0.00093
K9 -0.00062 0.00050 0.00422
K10 -0.00155 -0.00018 0.00241
K11 -0.00007 -0.00075 -0.00213
K12 0.00017 -0.00164 -0.00173
Zn1 -0.00410 0.00118 -0.00369
Zn2 -0.00312 0.00450 -0.00545
Zn3 0.00032 -0.00223 -0.00281
Sn1 -0.00113 0.00416 -0.00304
Sn2 -0.00157 -0.00359 -0.00138
Sn3 -0.00056 0.00076 0.00000
Sn4 0.00085 0.00209 0.00216
Sn5 -0.00252 -0.00365 0.00096

F5 moved by -0.00258 -0.00396 -0.01423
F1 0.00013 -0.00152 0.00071
F2 -0.00011 -0.00045 -0.00212
F3 0.00090 0.00134 -0.01608
F4 0.00154 -0.00012 0.00529
F5 -0.02548 0.03820 0.08624
F6 0.00118 -0.00119 -0.00216
F7 -0.00039 0.00046 -0.00328
F8 0.00110 -0.00178 -0.00220
F9 -0.00040 -0.00172 0.00242
F10 0.00124 0.00071 -0.00182
F11 -0.00065 0.00378 -0.00225
F12 0.00610 0.00584 0.00070
F13 0.00133 -0.00023 0.00106
F14 0.00081 0.00062 -0.00068
F15 0.00061 0.00117 0.00177
F16 0.00091 -0.00004 0.00459
F17 -0.00099 0.00006 0.00246
F18 -0.00080 -0.00191 0.00140
F19 -0.00023 -0.00063 -0.00246
F20 -0.00145 0.00254 -0.00041
F21 0.00580 0.00368 0.00202
F22 0.00045 0.00020 -0.00143
F23 -0.00075 -0.00168 -0.00073
F24 0.00001 -0.00182 -0.00035
F25 -0.00111 0.00164 -0.01699
F26 0.00003 -0.00046 -0.00275
F27 -0.00028 -0.00130 -0.00100
F28 -0.00043 -0.00010 -0.00027
F29 -0.00014 -0.00129 0.00175
F30 -0.00046 0.00033 0.00117
F31 0.00127 -0.00097 -0.00286
F32 -0.00023 -0.00117 0.00024
F33 0.00034 -0.01447 -0.00482
F34 -0.00097 -0.00072 -0.00207
F35 -0.00061 0.00051 -0.00275
F36 -0.00127 -0.01473 -0.00345
Mg1 -0.00056 0.00054 0.00234
Mg2 0.00184 -0.00670 -0.02037
Mg3 -0.00093 -0.00054 -0.00557
Mg4 0.00564 -0.00978 -0.02461
K1 0.00034 -0.00173 -0.00383
K2 -0.00123 0.00175 -0.00099
K3 0.00152 -0.00007 0.00258
K4 -0.00073 0.00030 0.00011
K5 -0.00025 -0.00324 -0.00344
K6 -0.00069 -0.00044 0.00170
K7 -0.00126 -0.00170 0.00177
K8 0.00057 0.00051 0.00116
K9 -0.00003 -0.00080 -0.00336
K10 0.00197 -0.00038 -0.00337
K11 0.00008 0.00192 0.00293
K12 0.00030 0.00105 0.00310
Zn1 0.00061 -0.00377 0.00721
Zn2 0.00226 -0.00010 0.00550
Zn3 -0.00049 0.00100 0.00420
Sn1 -0.00082 0.00251 -0.00029
Sn2 0.00306 0.00389 -0.00350
Sn3 -0.00045 0.00033 0.00437
Sn4 -0.00026 -0.00251 -0.00600
Sn5 0.00248 0.00518 -0.00114

F6 moved by 0.01500 0.00000 0.00002
F1 0.01135 -0.00929 0.00335
F2 -0.00305 0.00019 -0.00131
F3 0.00081 0.00008 0.00057
F4 0.00008 0.00002 0.00046
F5 0.00198 -0.00058 -0.00155
F6 -0.07382 0.01681 0.03276
F7 0.00057 0.00005 -0.00216
F8 -0.00035 -0.00040 -0.00038
F9 -0.00026 -0.00161 0.00183
F10 -0.00274 -0.00009 -0.00115
F11 -0.00089 0.00210 -0.00133
F12 0.00067 0.00132 -0.00004
F13 0.00069 -0.00108 0.00146
F14 0.00081 0.00036 0.00006
F15 -0.00025 0.00112 0.00028
F16 -0.00308 0.00067 -0.00256
F17 0.00050 -0.00053 0.00187
F18 0.00008 -0.00166 0.00125
F19 -0.00014 -0.00059 -0.00103
F20 -0.00002 0.00070 -0.00068
F21 -0.00347 -0.00191 0.00002
F22 0.00032 -0.00220 0.00042
F23 -0.00096 -0.00109 0.00014
F24 0.00053 -0.00149 -0.00014
F25 0.01269 -0.00900 0.00241
F26 0.00038 -0.00031 -0.00159
F27 -0.00013 0.00002 -0.00069
F28 0.00064 -0.00035 0.00057
F29 0.00032 -0.00121 -0.00018
F30 0.00108 -0.00037 0.00170
F31 0.00158 -0.00055 0.00039
F32 -0.00022 -0.00057 0.00024
F33 0.01440 0.00739 -0.00772
F34 0.01238 0.00674 -0.00765
F35 0.00030 0.00119 -0.00064
F36 -0.00090 -0.00107 -0.00001
Mg1 0.01780 -0.00417 -0.00694
Mg2 -0.00075 -0.00014 0.00029
Mg3 0.00037 0.00135 -0.00267
Mg4 0.01716 -0.00255 -0.00292
K1 0.00000 0.00051 0.00021
K2 0.00263 0.00027 -0.00106
K3 0.00236 0.00068 0.00115
K4 -0.00029 -0.00081 0.00079
K5 -0.00054 0.00049 -0.00039
K6 0.00339 0.00004 -0.00090
K7 -0.00120 -0.00142 0.00070
K8 0.00059 0.00159 0.00027
K9 -0.00018 -0.00005 0.00066
K10 0.00027 -0.00086 -0.00158
K11 -0.00151 -0.00055 -0.00179
K12 0.00001 -0.00041 0.00158
Zn1 -0.00232 -0.00118 0.00238
Zn2 -0.00608 0.00050 -0.00250
Zn3 0.00060 -0.00072 0.00068
Sn1 -0.00063 0.00305 -0.00198
Sn2 -0.00477 0.00096 -0.00601
Sn3 -0.00037 0.00030 0.00248
Sn4 0.00169 -0.00061 -0.00222
Sn5 -0.00010 0.00087 0.00017

F6 moved by -0.01500 0.00000 -0.00002
F1 -0.01091 0.00859 -0.00153
F2 0.00307 -0.00061 0.00117
F3 0.00070 0.00015 0.00142
F4 0.00004 -0.00079 -0.00003
F5 -0.00134 0.00125 0.00161
F6 0.07346 -0.01645 -0.03349
F7 -0.00236 0.00193 0.00094
F8 -0.00025 -0.00037 0.00001
F9 -0.00038 -0.00185 0.00156
F10 0.00476 0.00236 -0.00013
F11 -0.00087 0.00253 -0.00086
F12 0.00061 0.00149 -0.00086
F13 0.00126 -0.00082 0.00108
F14 0.00085 0.00040 0.00012
F15 0.00042 0.00087 0.00095
F16 0.00223 -0.00060 0.00130
F17 -0.00067 0.00147 -0.00143
F18 -0.00127 -0.00196 0.00146
F19 -0.00007 -0.00055 -0.00114
F20 0.00020 0.00050 -0.00031
F21 0.00399 0.00172 0.00137
F22 0.00028 -0.00042 -0.00071
F23 -0.00073 -0.00143 0.00027
F24 0.00052 -0.00162 -0.00007
F25 -0.01340 0.00943 -0.00214
F26 0.00088 -0.00189 -0.00056
F27 -0.00010 0.00000 -0.00050
F28 -0.00036 0.00047 -0.00093
F29 0.00036 -0.00081 0.00015
F30 -0.00039 -0.00242 0.00144
F31 -0.00023 -0.00006 -0.00059
F32 -0.00041 -0.00064 0.00068
F33 -0.01300 -0.00631 0.00785
F34 -0.01252 -0.00670 0.00702
F35 0.00015 0.00114 -0.00146
F36 -0.00105 -0.00080 0.00041
Mg1 -0.01733 0.00161 0.00392
Mg2 0.00070 -0.00034 -0.00035
Mg3 -0.00139 0.00174 -0.00207
Mg4 -0.01845 0.00227 0.00592
K1 0.00059 0.00081 -0.00141
K2 -0.00398 0.00096 0.00024
K3 0.00192 0.00047 0.00070
K4 -0.00030 -0.00068 0.00061
K5 0.00010 -0.00123 -0.00085
K6 -0.00320 0.00034 0.00061
K7 -0.00115 -0.00152 0.00077
K8 0.00076 0.00010 -0.00003
K9 -0.00072 -0.00034 0.00001
K10 0.00071 0.00048 0.00096
K11 0.00126 0.00165 0.00246
K12 0.00048 -0.00016 -0.00020
Zn1 -0.00114 -0.00145 0.00118
Zn2 0.00518 0.00388 0.00256
Zn3 -0.00079 -0.00049 0.00069
Sn1 -0.00132 0.00361 -0.00134
Sn2 0.00626 -0.00060 0.00111
Sn3 -0.00064 0.00080 0.00188
Sn4 -0.00107 0.00022 -0.00165
Sn5 0.00007 0.00068 -0.00037

F6 moved by 0.00444 0.01433 -0.00001
F1 -0.00441 0.00039 0.00027
F2 -0.00052 -0.00342 -0.00013
F3 0.00085 -0.00022 0.00162
F4 0.00078 0.00034 0.00126
F5 -0.00018 -0.00036 0.00130
F6 -0.00620 -0.05840 -0.01343
F7 -0.00150 0.00040 0.00053
F8 -0.00033 -0.00053 0.00017
F9 0.00017 0.00044 0.00167
F10 -0.00009 0.01247 0.00923
F11 -0.00101 0.00258 -0.00083
F12 0.00045 0.00054 0.00034
F13 0.00206 0.00160 0.00047
F14 0.00119 0.00115 0.00034
F15 -0.00038 0.00056 -0.00108
F16 -0.00066 -0.00285 -0.00009
F17 -0.00037 -0.00055 -0.00146
F18 -0.00101 0.00021 0.00150
F19 0.00048 0.00045 -0.00094
F20 0.00021 0.00039 -0.00035
F21 -0.00058 0.01281 0.01015
F22 -0.00025 0.00030 -0.00059
F23 -0.00069 -0.00106 -0.00062
F24 0.00062 -0.00130 -0.00040
F25 -0.00537 0.00027 -0.00044
F26 0.00055 0.00038 -0.00234
F27 -0.00036 0.00035 -0.00089
F28 -0.00041 0.00175 -0.00018
F29 -0.00007 0.00089 0.00102
F30 0.00131 0.00141 0.00099
F31 0.00103 -0.00116 -0.00132
F32 -0.00025 -0.00052 -0.00006
F33 0.00857 -0.00017 -0.00484
F34 0.00666 -0.00066 -0.00511
F35 0.00006 0.00042 -0.00038
F36 -0.00066 -0.00011 0.00042
Mg1 0.00250 0.01660 0.00134
Mg2 -0.00017 -0.00013 -0.00151
Mg3 -0.00279 -0.00393 -0.00329
Mg4 0.00282 0.01632 0.00179
K1 0.00019 0.00120 -0.00016
K2 0.00053 0.00360 0.00033
K3 0.00217 0.00075 -0.00040
K4 -0.00037 -0.00143 0.00097
K5 0.00044 -0.00238 -0.00089
K6 0.00078 0.00043 0.00170
K7 -0.00106 -0.00209 0.00125
K8 0.00144 -0.00092 -0.00037
K9 -0.00038 -0.00005 -0.00111
K10 -0.00007 0.00368 -0.00107
K11 -0.00140 0.00411 -0.00069
K12 0.00017 0.00021 0.00125
Zn1 -0.00160 -0.00125 0.00069
Zn2 -0.00121 0.00020 0.00223
Zn3 -0.00004 0.00061 0.00109
Sn1 -0.00216 -0.00194 -0.00140
Sn2 0.00049 -0.00227 -0.00081
Sn3 -0.00075 -0.00109 0.00318
Sn4 0.00055 0.00170 -0.00072
Sn5 0.00025 -0.00075 0.00019

F6 moved by -0.00444 -0.01433 0.00001
F1 0.00464 -0.00083 0.00151
F2 0.00055 0.00299 -0.00003
F3 0.00066 0.00045 0.00037
F4 -0.00063 -0.00113 -0.00083
F5 0.00082 0.00100 -0.00127
F6 0.00568 0.05918 0.01276
F7 -0.00028 0.00161 -0.00173
F8 -0.00028 -0.00024 -0.00053
F9 -0.00082 -0.00391 0.00173
F10 0.00218 -0.01054 -0.01083
F11 -0.00075 0.00206 -0.00137
F12 0.00085 0.00228 -0.00125
F13 -0.00011 -0.00347 0.00206
F14 0.00047 -0.00040 -0.00016
F15 0.00055 0.00144 0.00234
F16 -0.00020 0.00292 -0.00115
F17 0.00021 0.00152 0.00188
F18 -0.00021 -0.00380 0.00122
F19 -0.00068 -0.00159 -0.00125
F20 -0.00002 0.00082 -0.00064
F21 0.00103 -0.01262 -0.00845
F22 0.00083 -0.00294 0.00031
F23 -0.00101 -0.00147 0.00102
F24 0.00043 -0.00180 0.00020
F25 0.00490 -0.00014 0.00073
F26 0.00073 -0.00260 0.00019
F27 0.00013 -0.00033 -0.00030
F28 0.00074 -0.00161 -0.00017
F29 0.00075 -0.00289 -0.00102
F30 -0.00058 -0.00423 0.00214
F31 0.00030 0.00054 0.00115
F32 -0.00038 -0.00069 0.00098
F33 -0.00698 0.00145 0.00480
F34 -0.00696 0.00053 0.00464
F35 0.00039 0.00191 -0.00171
F36 -0.00129 -0.00176 -0.00001
Mg1 -0.00274 -0.01852 -0.00325
Mg2 0.00011 -0.00034 0.00146
Mg3 0.00172 0.00699 -0.00147
Mg4 -0.00317 -0.01732 -0.00001
K1 0.00041 0.00011 -0.00103
K2 -0.00195 -0.00294 -0.00091
K3 0.00211 0.00040 0.00227
K4 -0.00022 -0.00006 0.00042
K5 -0.00087 0.00165 -0.00035
K6 -0.00059 0.00023 -0.00215
K7 -0.00129 -0.00084 0.00022
K8 -0.00011 0.00260 0.00062
K9 -0.00052 -0.00034 0.00177
K10 0.00081 -0.00411 0.00036
K11 0.00132 -0.00300 0.00141
K12 0.00031 -0.00078 0.00012
Zn1 -0.00186 -0.00140 0.00285
Zn2 0.00029 0.00427 -0.00221
Zn3 -0.00014 -0.00182 0.00026
Sn1 0.00022 0.00861 -0.00191
Sn2 0.00099 0.00251 -0.00405
Sn3 -0.00027 0.00219 0.00119
Sn4 0.00005 -0.00211 -0.00314
Sn5 -0.00027 0.00229 -0.00040

F6 moved by 0.00258 0.00396 0.01423
F1 -0.00248 0.00105 -0.00382
F2 0.00119 -0.00210 0.01521
F3 0.00087 0.00027 0.00290
F4 0.00064 0.00071 0.00111
F5 -0.00119 0.00155 0.00197
F6 0.02287 -0.03728 -0.08231
F7 -0.00264 0.00247 0.00157
F8 -0.00069 0.00006 0.00243
F9 -0.00031 -0.00148 0.00054
F10 0.00052 0.01534 0.00491
F11 -0.00105 0.00287 -0.00010
F12 0.00095 0.00137 0.00128
F13 0.00180 0.00013 -0.00042
F14 0.00113 0.00084 0.00062
F15 0.00003 -0.00024 0.00123
F16 0.00131 -0.00326 0.01403
F17 0.00155 -0.00181 0.00088
F18 -0.00017 -0.00077 -0.00038
F19 -0.00036 -0.00048 -0.00049
F20 -0.00060 0.00135 0.00207
F21 0.00019 0.01460 0.00546
F22 0.00054 -0.00127 -0.00090
F23 -0.00136 -0.00327 0.00123
F24 0.00064 -0.00182 0.00037
F25 -0.00196 0.00005 -0.00527
F26 0.00091 -0.00209 -0.00037
F27 0.00044 -0.00050 0.00101
F28 -0.00043 0.00001 -0.00131
F29 0.00007 0.00043 0.00097
F30 0.00120 -0.00058 -0.00082
F31 0.00142 -0.00169 0.00022
F32 -0.00062 -0.00078 0.00156
F33 -0.00492 -0.00379 -0.00129
F34 -0.00617 -0.00445 -0.00081
F35 0.00110 0.00196 0.00070
F36 -0.00109 -0.00061 0.00114
Mg1 -0.00179 0.00684 0.02102
Mg2 0.00031 -0.00151 -0.00328
Mg3 -0.00278 -0.00269 -0.00125
Mg4 -0.00236 0.00667 0.02102
K1 0.00081 0.00126 -0.00209
K2 -0.00091 0.00192 0.00396
K3 0.00208 -0.00078 -0.00162
K4 -0.00028 -0.00063 -0.00005
K5 0.00036 -0.00152 0.00020
K6 0.00007 0.00256 0.00353
K7 -0.00127 -0.00112 0.00009
K8 0.00140 -0.00053 0.00048
K9 -0.00053 -0.00142 -0.00226
K10 -0.00041 0.00055 0.00319
K11 -0.00245 0.00080 0.00297
K12 0.00095 0.00044 -0.00109
Zn1 -0.00123 -0.00306 -0.00161
Zn2 0.00018 0.00461 0.00306
Zn3 -0.00261 0.00166 -0.00478
Sn1 -0.00188 0.00125 0.00077
Sn2 0.00123 0.00199 0.00205
Sn3 -0.00030 0.00143 0.00029
Sn4 -0.00203 0.00365 -0.00823
Sn5 0.00011 0.00081 -0.00210

F6 moved by -0.00258 -0.00396 -0.01423
F1 0.00265 -0.00147 0.00562
F2 -0.00116 0.00172 -0.01584
F3 0.00065 -0.00005 -0.00092
F4 -0.00050 -0.00149 -0.00068
F5 0.00180 -0.00089 -0.00193
F6 -0.02367 0.03794 0.08224
F7 0.00088 -0.00048 -0.00277
F8 0.00009 -0.00083 -0.00282
F9 -0.00033 -0.00197 0.00286
F10 0.00155 -0.01345 -0.00635
F11 -0.00071 0.00175 -0.00209
F12 0.00035 0.00145 -0.00219
F13 0.00015 -0.00201 0.00296
F14 0.00053 -0.00009 -0.00043
F15 0.00013 0.00222 0.00000
F16 -0.00216 0.00327 -0.01487
F17 -0.00169 0.00274 -0.00048
F18 -0.00104 -0.00282 0.00311
F19 0.00016 -0.00066 -0.00168
F20 0.00079 -0.00015 -0.00305
F21 0.00029 -0.01440 -0.00395
F22 0.00006 -0.00138 0.00063
F23 -0.00033 0.00077 -0.00082
F24 0.00040 -0.00128 -0.00058
F25 0.00158 0.00007 0.00556
F26 0.00036 -0.00013 -0.00175
F27 -0.00068 0.00053 -0.00220
F28 0.00073 0.00014 0.00095
F29 0.00061 -0.00242 -0.00099
F30 -0.00048 -0.00225 0.00394
F31 -0.00012 0.00109 -0.00037
F32 -0.00001 -0.00043 -0.00064
F33 0.00662 0.00503 0.00112
F34 0.00578 0.00436 0.00046
F35 -0.00067 0.00037 -0.00279
F36 -0.00086 -0.00125 -0.00074
Mg1 0.00298 -0.00976 -0.02460
Mg2 -0.00038 0.00103 0.00324
Mg3 0.00171 0.00575 -0.00347
Mg4 0.00073 -0.00685 -0.01794
K1 -0.00021 0.00006 0.00091
K2 -0.00044 -0.00068 -0.00478
K3 0.00220 0.00195 0.00348
K4 -0.00030 -0.00086 0.00146
K5 -0.00079 0.00079 -0.00142
K6 0.00012 -0.00216 -0.00386
K7 -0.00108 -0.00181 0.00137
K8 -0.00006 0.00221 -0.00025
K9 -0.00037 0.00101 0.00293
K10 0.00124 -0.00094 -0.00383
K11 0.00231 0.00028 -0.00233
K12 -0.00049 -0.00102 0.00246
Zn1 -0.00222 0.00043 0.00516
Zn2 -0.00108 -0.00014 -0.00307
Zn3 0.00248 -0.00292 0.00619
Sn1 -0.00006 0.00542 -0.00411
Sn2 0.00024 -0.00174 -0.00689
Sn3 -0.00072 -0.00033 0.00405
Sn4 0.00259 -0.00397 0.00433
Sn5 -0.00013 0.00072 0.00191

F7 moved by 0.01500 0.00000 0.00002
F1 -0.00356 0.00064 -0.00139
F2 0.01278 -0.00915 0.00260
F3 -0.00363 0.00176 -0.00223
F4 0.00003 -0.00034 -0.00006
F5 0.00029 0.00031 -0.00048
F6 0.00120 -0.00082 -0.00208
F7 -0.06838 0.01818 0.04571
F8 0.00095 -0.00056 0.00016
F9 -0.00028 -0.00166 0.00146
F10 0.01415 0.00596 -0.00932
F11 -0.00851 -0.00470 -0.00241
F12 0.00049 0.00137 -0.00039
F13 0.00123 -0.00099 0.00105
F14 0.00125 0.00116 0.00051
F15 0.00008 0.00084 0.00026
F16 -0.00037 -0.00003 -0.00123
F17 -0.00003 0.00044 -0.00054
F18 0.00055 -0.00313 0.00305
F19 0.00029 -0.00093 -0.00039
F20 0.00123 -0.00071 -0.00198
F21 0.00033 -0.00018 0.00032
F22 0.00040 -0.00096 0.00002
F23 -0.00080 -0.00214 0.00077
F24 0.00048 -0.00169 -0.00027
F25 -0.00032 0.00045 0.00017
F26 0.00077 -0.00149 -0.00052
F27 -0.00044 0.00099 -0.00140
F28 -0.00029 0.00022 -0.00074
F29 0.00045 -0.00096 -0.00033
F30 0.00034 -0.00152 0.00127
F31 0.00094 0.00093 0.00078
F32 -0.00029 -0.00082 0.00050
F33 0.00091 0.00051 0.00004
F34 -0.00379 -0.00270 -0.00101
F35 0.02047 0.01381 -0.00878
F36 -0.00107 -0.00058 0.00007
Mg1 0.01479 -0.00183 -0.00347
Mg2 0.00077 -0.00059 0.00044
Mg3 -0.00063 0.00153 -0.00182
Mg4 -0.00082 -0.00026 0.00170
K1 0.00049 0.00098 0.00019
K2 -0.00112 0.00048 0.00084
K3 0.00080 -0.00041 -0.00183
K4 -0.00036 -0.00076 0.00079
K5 -0.00019 -0.00049 -0.00035
K6 -0.00030 0.00098 0.00004
K7 -0.00102 -0.00121 0.00036
K8 0.00363 -0.00080 -0.00037
K9 -0.00080 -0.00044 0.00156
K10 0.00059 -0.00008 0.00015
K11 -0.00036 0.00016 -0.00105
K12 0.00334 0.00012 -0.00064
Zn1 0.02124 -0.01287 -0.01546
Zn2 0.00067 0.00241 -0.00053
Zn3 -0.00630 -0.00369 -0.00206
Sn1 -0.00287 0.00343 -0.00176
Sn2 0.00205 -0.00041 -0.00185
Sn3 -0.00119 0.00125 0.00150
Sn4 -0.00052 0.00051 -0.00058
Sn5 0.00027 0.00044 0.00042

F7 moved by -0.01500 0.00000 -0.00002
F1 0.00381 -0.00112 0.00305
F2 -0.01296 0.00895 -0.00286
F3 0.00515 -0.00155 0.00431
F4 0.00011 -0.00044 0.00049
F5 0.00034 0.00034 0.00054
F6 -0.00173 0.00136 0.00155
F7 0.06712 -0.01634 -0.04671
F8 -0.00153 -0.00021 -0.00056
F9 -0.00036 -0.00180 0.00194
F10 -0.01236 -0.00394 0.00818
F11 0.00675 0.00945 0.00028
F12 0.00081 0.00145 -0.00052
F13 0.00071 -0.00090 0.00148
F14 0.00041 -0.00042 -0.00033
F15 0.00009 0.00115 0.00098
F16 -0.00048 0.00009 0.00008
F17 -0.00012 0.00051 0.00095
F18 -0.00177 -0.00049 -0.00031
F19 -0.00050 -0.00021 -0.00179
F20 -0.00109 0.00191 0.00099
F21 0.00018 0.00012 0.00114
F22 0.00019 -0.00166 -0.00030
F23 -0.00089 -0.00036 -0.00037
F24 0.00056 -0.00141 0.00006
F25 -0.00019 -0.00024 0.00012
F26 0.00050 -0.00073 -0.00162
F27 0.00019 -0.00096 0.00020
F28 0.00060 -0.00008 0.00038
F29 0.00023 -0.00104 0.00031
F30 0.00037 -0.00131 0.00186
F31 0.00035 -0.00152 -0.00094
F32 -0.00034 -0.00040 0.00042
F33 0.00072 0.00071 -0.00011
F34 0.00346 0.00249 0.00052
F35 -0.01970 -0.01129 0.00645
F36 -0.00088 -0.00130 0.00034
Mg1 -0.01609 0.00058 0.00290
Mg2 -0.00086 0.00013 -0.00051
Mg3 -0.00043 0.00154 -0.00293
Mg4 0.00056 -0.00075 -0.00002
K1 0.00012 0.00034 -0.00139
K2 -0.00024 0.00077 -0.00168
K3 0.00320 0.00151 0.00357
K4 -0.00023 -0.00073 0.00061
K5 -0.00024 -0.00025 -0.00088
K6 0.00049 -0.00063 -0.00033
K7 -0.00134 -0.00173 0.00111
K8 -0.00230 0.00247 0.00062
K9 -0.00009 0.00004 -0.00088
K10 0.00002 -0.00040 -0.00094
K11 0.00067 0.00108 0.00197
K12 -0.00287 -0.00069 0.00201
Zn1 -0.02414 0.00946 0.01759
Zn2 -0.00154 0.00204 0.00055
Zn3 0.00614 0.00239 0.00348
Sn1 0.00093 0.00326 -0.00156
Sn2 -0.00055 0.00067 -0.00300
Sn3 0.00018 -0.00015 0.00286
Sn4 0.00111 -0.00088 -0.00329
Sn5 -0.00028 0.00110 -0.00062

F7 moved by 0.00444 0.01433 -0.00001
F1 -0.00020 -0.00386 0.00174
F2 -0.00527 0.00047 -0.00082
F3 0.00097 -0.00342 0.00194
F4 0.00006 -0.00032 0.00023
F5 0.00029 0.00015 0.00047
F6 -0.00074 -0.00039 0.00092
F7 -0.00444 -0.05105 -0.01972
F8 -0.00031 -0.00116 -0.00117
F9 -0.00031 -0.00137 0.00108
F10 0.00812 -0.00079 -0.00544
F11 0.00063 0.01674 0.00866
F12 0.00066 0.00088 0.00006
F13 0.00117 -0.00013 0.00065
F14 0.00227 0.00175 0.00039
F15 0.00020 0.00127 0.00084
F16 -0.00024 -0.00042 0.00016
F17 -0.00014 0.00025 0.00074
F18 -0.00146 -0.00202 -0.00004
F19 -0.00125 0.00071 -0.00083
F20 -0.00070 0.00000 0.00027
F21 0.00027 0.00028 0.00105
F22 0.00090 0.00117 -0.00034
F23 -0.00070 0.00091 -0.00030
F24 0.00085 -0.00070 0.00022
F25 0.00043 0.00066 0.00122
F26 -0.00020 0.00156 -0.00214
F27 -0.00021 0.00089 -0.00180
F28 -0.00025 -0.00029 -0.00148
F29 0.00029 -0.00078 -0.00018
F30 -0.00002 0.00054 0.00223
F31 0.00189 0.00143 -0.00043
F32 -0.00072 0.00145 0.00013
F33 0.00067 -0.00013 0.00077
F34 -0.00015 0.01260 0.00830
F35 0.00511 -0.00240 -0.00525
F36 -0.00074 -0.00066 -0.00060
Mg1 0.00266 0.01321 -0.00066
Mg2 -0.00017 0.00091 0.00009
Mg3 -0.00035 0.00057 -0.00230
Mg4 -0.00025 -0.00025 -0.00067
K1 0.00040 0.00071 -0.00207
K2 -0.00084 0.00118 -0.00010
K3 0.00111 0.00409 0.00036
K4 -0.00022 -0.00129 0.00107
K5 -0.00030 -0.00105 -0.00044
K6 0.00062 -0.00148 -0.00050
K7 -0.00156 -0.00400 0.00078
K8 0.00104 0.00065 0.00214
K9 -0.00043 0.00039 0.00055
K10 0.00035 -0.00004 -0.00180
K11 -0.00106 0.00373 -0.00060
K12 0.00049 0.00149 0.00176
Zn1 -0.00583 0.01454 0.01033
Zn2 -0.00261 -0.00356 -0.00091
Zn3 -0.00050 -0.00175 0.00323
Sn1 -0.00067 0.00125 -0.00010
Sn2 0.00094 0.00185 -0.00176
Sn3 0.00028 -0.00382 0.00190
Sn4 0.00049 -0.00030 -0.00335
Sn5 -0.00032 -0.00085 0.00090

F7 moved by -0.00444 -0.01433 0.00001
F1 0.00045 0.00337 -0.00006
F2 0.00530 -0.00095 0.00056
F3 0.00057 0.00362 0.00015
F4 0.00008 -0.00047 0.00020
F5 0.00033 0.00051 -0.00041
F6 0.00020 0.00091 -0.00148
F7 0.00274 0.05290 0.01859
F8 -0.00030 0.00038 0.00080
F9 -0.00033 -0.00209 0.00233
F10 -0.00611 0.00299 0.00409
F11 -0.00232 -0.01232 -0.01111
F12 0.00064 0.00194 -0.00096
F13 0.00078 -0.00175 0.00189
F14 -0.00062 -0.00099 -0.00022
F15 -0.00003 0.00072 0.00040
F16 -0.00061 0.00047 -0.00131
F17 -0.00001 0.00070 -0.00033
F18 0.00025 -0.00155 0.00276
F19 0.00106 -0.00185 -0.00135
F20 0.00088 0.00122 -0.00125
F21 0.00024 -0.00035 0.00042
F22 -0.00031 -0.00382 0.00006
F23 -0.00100 -0.00343 0.00070
F24 0.00019 -0.00240 -0.00043
F25 -0.00092 -0.00046 -0.00093
F26 0.00146 -0.00376 -0.00001
F27 -0.00002 -0.00087 0.00061
F28 0.00056 0.00044 0.00113
F29 0.00039 -0.00123 0.00016
F30 0.00073 -0.00335 0.00091
F31 -0.00054 -0.00204 0.00024
F32 0.00010 -0.00264 0.00078
F33 0.00096 0.00135 -0.00085
F34 -0.00023 -0.01243 -0.00851
F35 -0.00468 0.00460 0.00312
F36 -0.00121 -0.00122 0.00100
Mg1 -0.00305 -0.01512 -0.00107
Mg2 0.00010 -0.00136 -0.00017
Mg3 -0.00070 0.00250 -0.00245
Mg4 -0.00002 -0.00075 0.00236
K1 0.00020 0.00060 0.00088
K2 -0.00052 0.00006 -0.00073
K3 0.00307 -0.00299 0.00143
K4 -0.00037 -0.00019 0.00033
K5 -0.00013 0.00032 -0.00080
K6 -0.00042 0.00185 0.00021
K7 -0.00080 0.00108 0.00070
K8 0.00023 0.00068 -0.00177
K9 -0.00047 -0.00079 0.00011
K10 0.00027 -0.00043 0.00100
K11 0.00117 -0.00252 0.00145
K12 -0.00003 -0.00170 -0.00059
Zn1 0.00243 -0.01696 -0.00676
Zn2 0.00169 0.00797 0.00092
Zn3 0.00033 0.00058 -0.00186
Sn1 -0.00128 0.00540 -0.00323
Sn2 0.00054 -0.00160 -0.00309
Sn3 -0.00129 0.00490 0.00247
Sn4 0.00010 -0.00009 -0.00054
Sn5 0.00030 0.00240 -0.00109

F7 moved by 0.00258 0.00396 0.01423
F1 0.00312 -0.00482 0.02211
F2 -0.00314 0.00058 -0.00585
F3 0.00397 -0.00363 0.01735
F4 0.00036 -0.00063 0.00168
F5 0.00006 0.00065 0.00273
F6 -0.00175 0.00157 0.00189
F7 0.03542 -0.04411 -0.10480
F8 0.00032 -0.00188 0.00010
F9 -0.00023 -0.00204 0.00212
F10 -0.00505 -0.00268 -0.00148
F11 0.00389 0.02347 0.00456
F12 0.00172 0.00233 0.00126
F13 0.00090 -0.00114 0.00137
F14 0.00162 0.00136 -0.00111
F15 0.00064 0.00167 0.00190
F16 -0.00021 0.00001 0.00149
F17 -0.00153 0.00125 0.00438
F18 0.00086 -0.00440 0.00250
F19 -0.00086 -0.00056 -0.00326
F20 -0.00190 0.00229 0.00158
F21 0.00017 0.00037 0.00189
F22 0.00045 -0.00108 -0.00081
F23 -0.00055 -0.00076 -0.00065
F24 0.00077 -0.00097 0.00068
F25 0.00036 0.00109 0.00120
F26 -0.00029 0.00044 -0.00352
F27 0.00029 -0.00109 0.00009
F28 -0.00009 -0.00124 0.00055
F29 0.00004 -0.00114 0.00098
F30 0.00005 -0.00030 0.00259
F31 0.00196 -0.00033 -0.00293
F32 -0.00082 -0.00029 0.00126
F33 0.00121 0.00081 0.00189
F34 0.00076 0.01480 0.00437
F35 -0.01168 -0.00916 -0.00239
F36 -0.00141 -0.00301 0.00126
Mg1 -0.00198 0.00438 0.01598
Mg2 -0.00246 0.00195 -0.00529
Mg3 -0.00038 0.00155 -0.00418
Mg4 0.00010 -0.00175 -0.00278
K1 0.00034 -0.00074 -0.00354
K2 -0.00017 0.00124 -0.00226
K3 0.00143 0.00133 0.00454
K4 -0.00035 -0.00041 -0.00001
K5 -0.00025 -0.00025 -0.00152
K6 0.00062 -0.00098 0.00054
K7 -0.00155 -0.00310 0.00181
K8 0.00057 0.00332 0.00410
K9 0.00031 0.00052 -0.00166
K10 0.00024 -0.00143 -0.00313
K11 -0.00218 0.00061 0.00306
K12 0.00029 0.00044 0.00537
Zn1 -0.02133 0.01799 0.03983
Zn2 -0.00281 -0.00229 0.00151
Zn3 0.00112 0.00281 0.00425
Sn1 -0.00100 0.00524 0.00027
Sn2 -0.00148 0.00487 -0.00983
Sn3 0.00015 -0.00169 0.00442
Sn4 0.00118 -0.00267 -0.00693
Sn5 0.00016 0.00162 -0.00213

F7 moved by -0.00258 -0.00396 -0.01423
F1 -0.00284 0.00423 -0.01975
F2 0.00327 -0.00107 0.00558
F3 -0.00251 0.00394 -0.01577
F4 -0.00022 -0.00015 -0.00125
F5 0.00057 0.00001 -0.00269
F6 0.00119 -0.00104 -0.00245
F7 -0.03842 0.04703 0.10502
F8 -0.00094 0.00111 -0.00045
F9 -0.00041 -0.00142 0.00127
F10 0.00715 0.00483 0.00001
F11 -0.00570 -0.01921 -0.00680
F12 -0.00044 0.00048 -0.00217
F13 0.00105 -0.00074 0.00115
F14 0.00004 -0.00061 0.00130
F15 -0.00047 0.00032 -0.00066
F16 -0.00063 0.00005 -0.00264
F17 0.00137 -0.00030 -0.00393
F18 -0.00206 0.00080 0.00020
F19 0.00065 -0.00057 0.00109
F20 0.00202 -0.00103 -0.00248
F21 0.00034 -0.00043 -0.00042
F22 0.00015 -0.00155 0.00053
F23 -0.00115 -0.00177 0.00106
F24 0.00027 -0.00214 -0.00089
F25 -0.00085 -0.00089 -0.00092
F26 0.00156 -0.00266 0.00138
F27 -0.00052 0.00111 -0.00127
F28 0.00038 0.00136 -0.00092
F29 0.00064 -0.00087 -0.00099
F30 0.00066 -0.00250 0.00054
F31 -0.00063 -0.00030 0.00274
F32 0.00018 -0.00092 -0.00033
F33 0.00043 0.00041 -0.00197
F34 -0.00111 -0.01463 -0.00475
F35 0.01212 0.01153 0.00039
F36 -0.00054 0.00115 -0.00085
Mg1 0.00031 -0.00548 -0.01640
Mg2 0.00243 -0.00245 0.00525
Mg3 -0.00068 0.00152 -0.00056
Mg4 -0.00037 0.00074 0.00447
K1 0.00026 0.00207 0.00235
K2 -0.00118 0.00001 0.00143
K3 0.00265 -0.00025 -0.00282
K4 -0.00023 -0.00108 0.00140
K5 -0.00018 -0.00049 0.00029
K6 -0.00041 0.00134 -0.00082
K7 -0.00080 0.00018 -0.00035
K8 0.00077 -0.00167 -0.00384
K9 -0.00122 -0.00093 0.00232
K10 0.00038 0.00094 0.00233
K11 0.00235 0.00062 -0.00213
K12 0.00019 -0.00096 -0.00403
Zn1 0.02049 -0.02230 -0.03927
Zn2 0.00189 0.00671 -0.00146
Zn3 -0.00129 -0.00400 -0.00290
Sn1 -0.00095 0.00141 -0.00358
Sn2 0.00292 -0.00451 0.00493
Sn3 -0.00116 0.00279 -0.00007
Sn4 -0.00058 0.00229 0.00302
Sn5 -0.00018 -0.00007 0.00190

F8 moved by 0.01500 0.00000 0.00002
F1 0.00008 -0.00018 0.00074
F2 -0.00483 0.00125 -0.00376
F3 0.01688 -0.01087 0.00350
F4 -0.00294 -0.00002 -0.00285
F5 0.00222 -0.00053 -0.00157
F6 -0.00032 0.00025 -0.00067
F7 0.00034 0.00061 -0.00004
F8 -0.07339 0.02113 0.03277
F9 -0.00049 -0.00149 0.00127
F10 0.00083 0.00141 -0.00083
F11 -0.00074 0.00136 -0.00043
F12 -0.00287 -0.00226 -0.00168
F13 0.00095 -0.00095 0.00117
F14 0.00050 0.00012 -0.00008
F15 0.00001 0.00094 0.00051
F16 -0.00049 0.00043 -0.00043
F17 -0.00014 0.00036 0.00026
F18 -0.00055 -0.00170 0.00112
F19 -0.00020 -0.00061 -0.00113
F20 0.00089 0.00154 0.00019
F21 0.00017 -0.00006 0.00097
F22 0.00034 -0.00156 -0.00044
F23 -0.00630 -0.00691 -0.00064
F24 0.00114 -0.00200 0.00087
F25 -0.00019 0.00003 -0.00042
F26 0.00054 -0.00093 -0.00098
F27 0.01421 -0.01121 0.00654
F28 0.00014 0.00011 -0.00022
F29 0.00062 -0.00155 0.00095
F30 0.00035 -0.00140 0.00109
F31 0.00196 -0.00094 -0.00106
F32 0.00065 -0.00035 0.00029
F33 0.00091 0.00046 -0.00035
F34 -0.00019 -0.00004 -0.00002
F35 0.01188 0.01071 -0.00676
F36 0.01254 0.00723 -0.00715
Mg1 0.00076 -0.00132 -0.00067
Mg2 0.01270 -0.00049 -0.00064
Mg3 0.00066 0.00118 -0.00211
Mg4 -0.00084 -0.00034 0.00139
K1 -0.00009 0.00162 -0.00036
K2 -0.00068 0.00055 -0.00025
K3 0.00530 0.00080 -0.00021
K4 0.00260 -0.00214 0.00061
K5 -0.00058 -0.00056 0.00017
K6 0.00034 0.00047 0.00036
K7 -0.00144 -0.00059 0.00087
K8 0.00068 0.00090 0.00009
K9 0.00201 -0.00025 0.00061
K10 0.00055 0.00003 0.00013
K11 -0.00035 0.00043 0.00143
K12 -0.00132 -0.00197 -0.00191
Zn1 -0.00845 -0.00164 -0.00238
Zn2 -0.00117 0.00246 0.00066
Zn3 0.01932 -0.00699 -0.01147
Sn1 -0.00085 0.00319 -0.00120
Sn2 0.00071 0.00021 -0.00209
Sn3 0.00059 0.00104 0.00219
Sn4 0.00162 0.00021 -0.00235
Sn5 -0.00659 0.00082 -0.00420

F8 moved by -0.01500 0.00000 -0.00002
F1 0.00018 -0.00032 0.00106
F2 0.00485 -0.00166 0.00341
F3 -0.01504 0.01080 -0.00151
F4 0.00306 -0.00077 0.00340
F5 -0.00161 0.00118 0.00160
F6 -0.00022 0.00028 0.00011
F7 -0.00214 0.00139 -0.00114
F8 0.07273 -0.02203 -0.03323
F9 -0.00015 -0.00198 0.00213
F10 0.00120 0.00074 -0.00055
F11 -0.00103 0.00326 -0.00175
F12 0.00414 0.00520 0.00084
F13 0.00100 -0.00093 0.00136
F14 0.00115 0.00064 0.00026
F15 0.00016 0.00105 0.00073
F16 -0.00034 -0.00039 -0.00072
F17 -0.00002 0.00059 0.00016
F18 -0.00066 -0.00190 0.00159
F19 -0.00001 -0.00053 -0.00105
F20 -0.00068 -0.00037 -0.00118
F21 0.00035 0.00000 0.00049
F22 0.00025 -0.00107 0.00016
F23 0.00461 0.00429 0.00100
F24 -0.00007 -0.00109 -0.00108
F25 -0.00031 0.00017 0.00070
F26 0.00073 -0.00127 -0.00116
F27 -0.01469 0.01150 -0.00782
F28 0.00017 0.00003 -0.00014
F29 0.00008 -0.00046 -0.00098
F30 0.00036 -0.00141 0.00205
F31 -0.00059 0.00033 0.00088
F32 -0.00129 -0.00083 0.00063
F33 0.00073 0.00076 0.00027
F34 -0.00016 -0.00004 -0.00040
F35 -0.01158 -0.00852 0.00482
F36 -0.01427 -0.00895 0.00736
Mg1 -0.00108 -0.00061 -0.00112
Mg2 -0.01178 -0.00058 -0.00055
Mg3 -0.00175 0.00190 -0.00265
Mg4 0.00057 -0.00066 0.00032
K1 0.00069 -0.00029 -0.00083
K2 -0.00067 0.00070 -0.00058
K3 -0.00103 0.00034 0.00207
K4 -0.00319 0.00068 0.00078
K5 0.00016 -0.00018 -0.00139
K6 -0.00015 -0.00010 -0.00064
K7 -0.00093 -0.00235 0.00059
K8 0.00066 0.00078 0.00015
K9 -0.00336 -0.00029 -0.00019
K10 0.00007 -0.00052 -0.00093
K11 0.00036 0.00073 -0.00065
K12 0.00201 0.00145 0.00338
Zn1 0.00499 -0.00094 0.00589
Zn2 0.00027 0.00197 -0.00064
Zn3 -0.02031 0.00660 0.01432
Sn1 -0.00110 0.00347 -0.00212
Sn2 0.00076 0.00008 -0.00277
Sn3 -0.00158 0.00006 0.00216
Sn4 -0.00106 -0.00060 -0.00154
Sn5 0.00655 0.00064 0.00403

F8 moved by 0.00444 0.01433 -0.00001
F1 -0.00015 0.00003 0.00058
F2 0.00022 -0.00349 0.00141
F3 -0.00471 0.00007 0.00052
F4 -0.00054 -0.00361 0.00039
F5 0.00016 -0.00020 0.00117
F6 -0.00030 0.00012 0.00009
F7 -0.00068 0.00017 -0.00172
F8 -0.00132 -0.04870 -0.01462
F9 -0.00040 -0.00180 0.00077
F10 0.00103 0.00096 -0.00174
F11 -0.00139 0.00379 -0.00153
F12 0.00033 0.01444 0.00741
F13 0.00105 -0.00090 0.00118
F14 0.00248 0.00276 0.00051
F15 0.00156 0.00329 0.00113
F16 -0.00023 0.00098 -0.00011
F17 -0.00043 0.00142 0.00085
F18 -0.00069 -0.00152 0.00102
F19 -0.00016 -0.00016 -0.00074
F20 0.00018 0.00283 -0.00005
F21 0.00018 -0.00060 0.00145
F22 0.00025 -0.00107 0.00015
F23 0.00028 0.01201 0.00772
F24 0.00018 -0.00001 -0.00008
F25 -0.00015 -0.00021 0.00074
F26 0.00091 -0.00035 -0.00064
F27 -0.00555 0.00109 -0.00255
F28 0.00023 0.00031 -0.00045
F29 0.00011 -0.00202 -0.00084
F30 0.00029 -0.00151 0.00185
F31 0.00048 -0.00096 0.00070
F32 -0.00043 0.00075 0.00045
F33 0.00101 0.00124 0.00028
F34 -0.00023 -0.00056 0.00035
F35 0.00445 -0.00009 -0.00468
F36 0.00652 -0.00062 -0.00460
Mg1 -0.00023 0.00033 -0.00065
Mg2 0.00354 0.01398 -0.00047
Mg3 -0.00042 0.00283 -0.00211
Mg4 -0.00026 -0.00050 -0.00052
K1 0.00081 -0.00101 -0.00089
K2 -0.00074 0.00012 -0.00026
K3 0.00277 0.00167 0.00221
K4 0.00055 -0.00125 0.00245
K5 -0.00029 0.00008 -0.00033
K6 0.00013 0.00026 -0.00129
K7 -0.00060 -0.00292 0.00038
K8 0.00085 0.00016 0.00063
K9 0.00018 0.00361 0.00034
K10 0.00037 -0.00013 -0.00160
K11 -0.00003 0.00113 0.00078
K12 -0.00070 0.00262 -0.00042
Zn1 -0.00234 -0.00266 0.00350
Zn2 -0.00046 0.00234 -0.00119
Zn3 -0.00190 0.01377 0.00602
Sn1 -0.00104 0.00256 -0.00135
Sn2 0.00100 -0.00119 -0.00209
Sn3 -0.00293 -0.00487 0.00115
Sn4 -0.00224 -0.00686 -0.00321
Sn5 -0.00056 -0.00196 0.00194

F8 moved by -0.00444 -0.01433 0.00001
F1 0.00041 -0.00053 0.00122
F2 -0.00023 0.00309 -0.00177
F3 0.00618 0.00023 0.00146
F4 0.00068 0.00282 0.00014
F5 0.00046 0.00087 -0.00112
F6 -0.00025 0.00041 -0.00065
F7 -0.00109 0.00183 0.00051
F8 0.00077 0.04812 0.01422
F9 -0.00024 -0.00167 0.00262
F10 0.00101 0.00120 0.00038
F11 -0.00036 0.00085 -0.00066
F12 0.00102 -0.01184 -0.00852
F13 0.00090 -0.00098 0.00135
F14 -0.00083 -0.00202 -0.00032
F15 -0.00139 -0.00129 0.00011
F16 -0.00062 -0.00091 -0.00105
F17 0.00028 -0.00047 -0.00044
F18 -0.00052 -0.00208 0.00169
F19 -0.00005 -0.00097 -0.00143
F20 -0.00002 -0.00162 -0.00092
F21 0.00034 0.00054 0.00002
F22 0.00035 -0.00157 -0.00043
F23 -0.00203 -0.01435 -0.00713
F24 0.00085 -0.00310 -0.00013
F25 -0.00035 0.00040 -0.00046
F26 0.00036 -0.00187 -0.00149
F27 0.00536 -0.00115 0.00140
F28 0.00007 -0.00018 0.00009
F29 0.00058 0.00000 0.00082
F30 0.00042 -0.00131 0.00129
F31 0.00085 0.00033 -0.00088
F32 -0.00019 -0.00197 0.00046
F33 0.00063 -0.00002 -0.00036
F34 -0.00011 0.00048 -0.00079
F35 -0.00403 0.00251 0.00263
F36 -0.00842 -0.00130 0.00496
Mg1 -0.00011 -0.00226 -0.00113
Mg2 -0.00356 -0.01447 0.00038
Mg3 -0.00065 0.00026 -0.00265
Mg4 0.00000 -0.00051 0.00222
K1 -0.00021 0.00232 -0.00030
K2 -0.00061 0.00112 -0.00057
K3 0.00151 -0.00085 -0.00014
K4 -0.00112 0.00002 -0.00118
K5 -0.00014 -0.00081 -0.00090
K6 0.00006 0.00012 0.00101
K7 -0.00176 0.00000 0.00109
K8 0.00049 0.00152 -0.00040
K9 -0.00124 -0.00406 0.00023
K10 0.00024 -0.00036 0.00081
K11 0.00004 0.00002 0.00002
K12 0.00126 -0.00314 0.00186
Zn1 -0.00111 -0.00001 0.00005
Zn2 -0.00044 0.00211 0.00121
Zn3 0.00168 -0.01513 -0.00463
Sn1 -0.00090 0.00411 -0.00199
Sn2 0.00047 0.00148 -0.00277
Sn3 0.00190 0.00596 0.00320
Sn4 0.00285 0.00650 -0.00066
Sn5 0.00053 0.00355 -0.00215

F8 moved by 0.00258 0.00396 0.01423
F1 0.00068 -0.00083 0.00241
F2 0.00350 -0.00259 0.01676
F3 -0.00186 0.00067 -0.00499
F4 -0.00057 -0.00179 0.01644
F5 -0.00105 0.00178 0.00201
F6 -0.00047 0.00063 0.00234
F7 -0.00037 -0.00036 -0.00035
F8 0.02466 -0.03618 -0.08184
F9 -0.00025 -0.00306 0.00385
F10 0.00094 -0.00054 0.00064
F11 -0.00076 0.00239 -0.00203
F12 0.00107 0.01713 0.00392
F13 0.00077 -0.00129 0.00255
F14 0.00145 0.00067 0.00061
F15 0.00061 0.00128 0.00083
F16 -0.00044 0.00155 -0.00036
F17 -0.00015 0.00113 0.00033
F18 -0.00079 -0.00205 0.00233
F19 0.00037 -0.00032 -0.00075
F20 0.00092 0.00071 -0.00307
F21 0.00101 0.00044 0.00283
F22 0.00015 -0.00077 0.00087
F23 0.00282 0.01673 0.00404
F24 0.00005 -0.00167 -0.00139
F25 -0.00010 0.00030 0.00222
F26 0.00077 0.00020 -0.00083
F27 -0.00429 0.00226 -0.00906
F28 0.00026 -0.00014 0.00035
F29 0.00221 -0.00332 -0.00016
F30 -0.00003 -0.00125 0.00438
F31 -0.00041 0.00079 0.00120
F32 0.00032 -0.00022 -0.00165
F33 0.00069 0.00108 0.00100
F34 0.00072 0.00065 0.00162
F35 -0.00765 -0.00685 -0.00114
F36 -0.00713 -0.00602 -0.00063
Mg1 -0.00276 0.00132 -0.00607
Mg2 0.00357 0.00240 0.01356
Mg3 -0.00296 0.00409 -0.00790
Mg4 0.00016 -0.00205 -0.00259
K1 0.00079 -0.00054 0.00007
K2 -0.00062 0.00079 -0.00142
K3 0.00205 0.00166 0.00525
K4 -0.00043 0.00247 0.00359
K5 0.00039 0.00033 -0.00241
K6 0.00006 -0.00126 -0.00266
K7 -0.00056 -0.00273 0.00125
K8 0.00055 0.00120 -0.00048
K9 -0.00061 0.00059 0.00418
K10 0.00026 -0.00164 -0.00305
K11 0.00084 0.00122 -0.00165
K12 -0.00103 -0.00023 0.00369
Zn1 -0.00028 0.00095 0.00613
Zn2 -0.00001 0.00059 -0.00332
Zn3 -0.01226 0.01115 0.02958
Sn1 -0.00102 0.00383 -0.00451
Sn2 0.00071 0.00027 -0.00440
Sn3 -0.00310 -0.00348 0.00299
Sn4 -0.00246 -0.00515 -0.00041
Sn5 0.00109 0.00307 0.00465

F8 moved by -0.00258 -0.00396 -0.01423
F1 -0.00041 0.00032 -0.00060
F2 -0.00343 0.00212 -0.01661
F3 0.00323 -0.00035 0.00698
F4 0.00077 0.00105 -0.01643
F5 0.00169 -0.00113 -0.00196
F6 -0.00008 -0.00010 -0.00288
F7 -0.00139 0.00234 -0.00087
F8 -0.02446 0.03497 0.08097
F9 -0.00039 -0.00039 -0.00045
F10 0.00110 0.00267 -0.00201
F11 -0.00100 0.00225 -0.00017
F12 0.00025 -0.01455 -0.00487
F13 0.00118 -0.00058 -0.00001
F14 0.00021 0.00010 -0.00042
F15 -0.00045 0.00070 0.00041
F16 -0.00040 -0.00151 -0.00079
F17 -0.00001 -0.00019 0.00010
F18 -0.00042 -0.00154 0.00039
F19 -0.00058 -0.00082 -0.00144
F20 -0.00075 0.00051 0.00210
F21 -0.00051 -0.00050 -0.00136
F22 0.00044 -0.00186 -0.00116
F23 -0.00448 -0.01898 -0.00361
F24 0.00099 -0.00144 0.00118
F25 -0.00040 -0.00011 -0.00194
F26 0.00051 -0.00241 -0.00132
F27 0.00414 -0.00230 0.00788
F28 0.00005 0.00027 -0.00071
F29 -0.00155 0.00134 0.00016
F30 0.00075 -0.00156 -0.00127
F31 0.00176 -0.00142 -0.00143
F32 -0.00095 -0.00100 0.00256
F33 0.00095 0.00013 -0.00108
F34 -0.00104 -0.00073 -0.00205
F35 0.00808 0.00914 -0.00100
F36 0.00511 0.00413 0.00112
Mg1 0.00238 -0.00320 0.00426
Mg2 -0.00249 -0.00353 -0.01487
Mg3 0.00193 -0.00105 0.00318
Mg4 -0.00042 0.00106 0.00428
K1 -0.00019 0.00186 -0.00127
K2 -0.00073 0.00046 0.00058
K3 0.00222 -0.00056 -0.00335
K4 -0.00016 -0.00392 -0.00223
K5 -0.00083 -0.00108 0.00117
K6 0.00014 0.00161 0.00237
K7 -0.00179 -0.00020 0.00023
K8 0.00079 0.00048 0.00072
K9 -0.00057 -0.00110 -0.00370
K10 0.00035 0.00117 0.00226
K11 -0.00081 -0.00005 0.00244
K12 0.00167 -0.00027 -0.00217
Zn1 -0.00317 -0.00361 -0.00255
Zn2 -0.00090 0.00384 0.00335
Zn3 0.01019 -0.01121 -0.02637
Sn1 -0.00093 0.00283 0.00120
Sn2 0.00076 0.00003 -0.00048
Sn3 0.00206 0.00456 0.00137
Sn4 0.00307 0.00480 -0.00350
Sn5 -0.00110 -0.00149 -0.00489

F9 moved by 0.01500 0.00000 0.00002
F1 0.00136 -0.00080 0.00212
F2 0.00001 -0.00014 -0.00009
F3 0.00082 0.00003 0.00111
F4 -0.00310 -0.00144 0.00062
F5 0.00052 -0.00020 0.00021
F6 -0.00021 0.00076 -0.00042
F7 -0.00085 0.00099 -0.00052
F8 -0.00047 -0.00042 -0.00008
F9 -0.06359 -0.03679 -0.00106
F10 0.00096 0.00089 -0.00108
F11 -0.00087 0.00233 -0.00108
F12 0.00059 0.00133 -0.00044
F13 0.01600 0.00646 0.01878
F14 0.00098 0.00045 0.00027
F15 0.00031 0.00189 0.00152
F16 -0.00029 0.00023 -0.00059
F17 0.00251 -0.00100 -0.00102
F18 -0.00168 -0.00103 0.00254
F19 -0.00205 -0.00133 -0.00165
F20 0.00015 0.00061 -0.00051
F21 0.00164 0.00159 0.00063
F22 0.00046 -0.00109 -0.00069
F23 -0.00087 -0.00125 0.00035
F24 0.00106 -0.00113 0.00005
F25 -0.00014 -0.00040 -0.00020
F26 0.00059 -0.00121 -0.00110
F27 0.00008 -0.00021 -0.00095
F28 0.00869 0.00459 -0.00058
F29 0.01028 0.00063 -0.00846
F30 -0.00296 -0.00194 0.00118
F31 0.00072 -0.00033 -0.00014
F32 -0.00033 -0.00058 0.00031
F33 -0.00033 -0.00037 0.00007
F34 -0.00023 -0.00011 -0.00022
F35 0.00022 0.00117 -0.00105
F36 -0.00023 -0.00075 0.00088
Mg1 -0.00048 -0.00106 -0.00083
Mg2 0.00018 0.00042 -0.00066
Mg3 0.02660 0.02168 -0.00269
Mg4 -0.00057 -0.00057 0.00084
K1 0.00045 0.00073 -0.00049
K2 0.00114 -0.00034 -0.00007
K3 0.00215 0.00060 0.00092
K4 0.00216 -0.00050 0.00002
K5 -0.00091 0.00046 0.00006
K6 -0.00006 -0.00057 -0.00064
K7 -0.00116 -0.00146 0.00069
K8 0.00007 0.00101 0.00048
K9 -0.00060 -0.00068 0.00063
K10 0.00050 -0.00001 -0.00037
K11 0.00015 0.00071 0.00038
K12 0.00021 -0.00029 0.00058
Zn1 -0.00178 -0.00132 0.00169
Zn2 -0.00020 0.00246 0.00049
Zn3 0.00003 -0.00064 0.00068
Sn1 0.01148 0.00515 -0.00856
Sn2 -0.00440 0.00066 -0.00432
Sn3 -0.00062 0.00046 0.00198
Sn4 -0.00056 -0.00067 -0.00185
Sn5 -0.00354 0.00236 0.00173

F9 moved by -0.01500 0.00000 -0.00002
F1 -0.00111 0.00032 -0.00034
F2 0.00002 -0.00028 -0.00017
F3 0.00069 0.00019 0.00088
F4 0.00321 0.00076 -0.00026
F5 0.00010 0.00085 -0.00016
F6 -0.00033 -0.00023 -0.00014
F7 -0.00092 0.00100 -0.00069
F8 -0.00013 -0.00035 -0.00030
F9 0.06405 0.03543 0.00466
F10 0.00106 0.00123 -0.00030
F11 -0.00089 0.00230 -0.00110
F12 0.00070 0.00149 -0.00047
F13 -0.01452 -0.00866 -0.01677
F14 0.00067 0.00031 -0.00001
F15 -0.00015 0.00010 -0.00028
F16 -0.00056 -0.00017 -0.00056
F17 -0.00269 0.00198 0.00147
F18 0.00051 -0.00259 0.00011
F19 0.00196 0.00024 -0.00046
F20 0.00003 0.00059 -0.00046
F21 -0.00111 -0.00168 0.00083
F22 0.00011 -0.00154 0.00038
F23 -0.00082 -0.00125 0.00006
F24 0.00001 -0.00196 -0.00024
F25 -0.00037 0.00060 0.00046
F26 0.00068 -0.00098 -0.00102
F27 -0.00030 0.00023 -0.00022
F28 -0.00820 -0.00434 0.00019
F29 -0.00975 -0.00272 0.00863
F30 0.00366 -0.00077 0.00202
F31 0.00060 -0.00028 -0.00004
F32 -0.00032 -0.00060 0.00065
F33 0.00198 0.00162 -0.00015
F34 -0.00011 0.00005 -0.00021
F35 0.00023 0.00116 -0.00104
F36 -0.00173 -0.00113 -0.00046
Mg1 0.00014 -0.00085 -0.00095
Mg2 -0.00022 -0.00089 0.00061
Mg3 -0.02851 -0.02044 -0.00192
Mg4 0.00030 -0.00042 0.00085
K1 0.00015 0.00058 -0.00071
K2 -0.00247 0.00161 -0.00076
K3 0.00212 0.00057 0.00093
K4 -0.00273 -0.00098 0.00138
K5 0.00080 -0.00135 -0.00131
K6 0.00025 0.00094 0.00037
K7 -0.00119 -0.00148 0.00077
K8 0.00127 0.00067 -0.00022
K9 -0.00031 0.00028 0.00003
K10 0.00012 -0.00048 -0.00042
K11 -0.00014 0.00046 0.00042
K12 0.00027 -0.00029 0.00079
Zn1 -0.00167 -0.00131 0.00185
Zn2 -0.00067 0.00195 -0.00046
Zn3 -0.00020 -0.00059 0.00069
Sn1 -0.01364 0.00150 0.00524
Sn2 0.00582 -0.00044 -0.00052
Sn3 -0.00040 0.00060 0.00231
Sn4 0.00116 0.00029 -0.00207
Sn5 0.00352 -0.00084 -0.00200

F9 moved by 0.00444 0.01433 -0.00001
F1 -0.00019 0.00141 -0.00066
F2 0.00000 0.00023 -0.00035
F3 0.00054 0.00059 0.00037
F4 -0.00183 0.01124 -0.00936
F5 -0.00030 0.00176 -0.00026
F6 -0.00014 0.00256 -0.00070
F7 -0.00080 0.00133 -0.00100
F8 -0.00011 -0.00053 -0.00150
F9 -0.05194 -0.08901 -0.00200
F10 0.00083 0.00078 -0.00198
F11 -0.00085 0.00251 -0.00120
F12 0.00113 0.00383 -0.00128
F13 0.01124 -0.00167 0.01457
F14 0.00097 0.00037 -0.00060
F15 0.00137 0.00294 0.00338
F16 -0.00057 0.00178 -0.00065
F17 -0.00110 0.00267 0.00237
F18 0.00067 -0.00371 -0.00045
F19 -0.00331 -0.00121 -0.00250
F20 -0.00020 0.00128 -0.00029
F21 0.00266 0.00331 0.00083
F22 0.00040 -0.00244 0.00091
F23 -0.00110 -0.00186 0.00037
F24 0.00026 -0.00198 0.00026
F25 -0.00080 0.00137 0.00033
F26 0.00116 -0.00280 -0.00032
F27 0.00031 -0.00078 -0.00075
F28 0.00409 -0.00075 -0.00177
F29 0.00908 -0.00360 -0.00721
F30 -0.00206 0.00970 0.01515
F31 0.00050 -0.00008 0.00032
F32 -0.00019 -0.00088 0.00052
F33 0.00063 0.00307 -0.00006
F34 0.00021 0.00174 0.00037
F35 0.00038 0.00159 -0.00132
F36 -0.00209 -0.00271 -0.00059
Mg1 -0.00047 -0.00288 0.00029
Mg2 0.00222 -0.00221 0.00374
Mg3 0.02322 0.04522 -0.00515
Mg4 -0.00041 -0.00467 0.00077
K1 0.00053 -0.00031 -0.00105
K2 0.00035 0.00278 0.00012
K3 0.00212 0.00015 0.00129
K4 0.00066 0.00299 0.00082
K5 0.00038 0.00308 -0.00089
K6 -0.00032 -0.00047 -0.00156
K7 -0.00118 -0.00106 0.00046
K8 0.00034 0.00161 0.00064
K9 -0.00113 -0.00121 0.00162
K10 0.00043 -0.00343 -0.00042
K11 0.00018 -0.00042 0.00096
K12 0.00024 -0.00025 0.00076
Zn1 -0.00170 -0.00199 0.00224
Zn2 0.00152 0.00131 -0.00399
Zn3 -0.00012 -0.00053 0.00112
Sn1 0.00626 0.01733 -0.00368
Sn2 0.00122 -0.00095 -0.00134
Sn3 -0.00061 0.00178 0.00228
Sn4 -0.00080 -0.00339 -0.00405
Sn5 -0.00176 0.00549 0.00143

F9 moved by -0.00444 -0.01433 0.00001
F1 0.00047 -0.00192 0.00246
F2 0.00002 -0.00065 0.00008
F3 0.00098 -0.00037 0.00162
F4 0.00200 -0.01224 0.00999
F5 0.00093 -0.00110 0.00030
F6 -0.00041 -0.00201 0.00012
F7 -0.00097 0.00066 -0.00021
F8 -0.00049 -0.00023 0.00113
F9 0.05493 0.09047 0.00510
F10 0.00120 0.00133 0.00058
F11 -0.00091 0.00211 -0.00098
F12 0.00016 -0.00102 0.00038
F13 -0.00944 -0.00013 -0.01215
F14 0.00068 0.00040 0.00087
F15 -0.00119 -0.00093 -0.00209
F16 -0.00027 -0.00172 -0.00048
F17 0.00096 -0.00172 -0.00193
F18 -0.00185 0.00006 0.00308
F19 0.00323 0.00013 0.00042
F20 0.00038 -0.00008 -0.00068
F21 -0.00218 -0.00339 0.00063
F22 0.00019 -0.00016 -0.00119
F23 -0.00059 -0.00064 0.00004
F24 0.00079 -0.00112 -0.00047
F25 0.00031 -0.00116 -0.00006
F26 0.00011 0.00062 -0.00182
F27 -0.00054 0.00081 -0.00044
F28 -0.00371 0.00087 0.00139
F29 -0.00842 0.00163 0.00722
F30 0.00283 -0.01284 -0.01231
F31 0.00083 -0.00052 -0.00050
F32 -0.00045 -0.00031 0.00042
F33 0.00098 -0.00185 -0.00002
F34 -0.00055 -0.00183 -0.00081
F35 0.00006 0.00074 -0.00077
F36 0.00014 0.00085 0.00099
Mg1 0.00012 0.00098 -0.00205
Mg2 -0.00230 0.00173 -0.00382
Mg3 -0.02799 -0.04726 0.00084
Mg4 0.00016 0.00365 0.00092
K1 0.00008 0.00163 -0.00016
K2 -0.00152 -0.00094 -0.00101
K3 0.00216 0.00102 0.00056
K4 -0.00124 -0.00447 0.00057
K5 -0.00078 -0.00384 -0.00034
K6 0.00052 0.00082 0.00129
K7 -0.00118 -0.00188 0.00100
K8 0.00100 0.00009 -0.00038
K9 0.00023 0.00080 -0.00096
K10 0.00018 0.00296 -0.00037
K11 -0.00016 0.00158 -0.00016
K12 0.00023 -0.00033 0.00061
Zn1 -0.00175 -0.00063 0.00129
Zn2 -0.00245 0.00309 0.00407
Zn3 -0.00004 -0.00070 0.00026
Sn1 -0.00836 -0.01064 0.00039
Sn2 0.00024 0.00127 -0.00351
Sn3 -0.00041 -0.00073 0.00201
Sn4 0.00137 0.00301 0.00011
Sn5 0.00174 -0.00395 -0.00165

F9 moved by 0.00258 0.00396 0.01423
F1 -0.00068 0.00082 -0.00170
F2 0.00020 -0.00040 0.00071
F3 0.00109 -0.00068 0.00233
F4 -0.00028 -0.00917 0.00102
F5 0.00083 -0.00037 -0.00059
F6 -0.00010 0.00087 -0.00156
F7 -0.00109 0.00054 -0.00008
F8 -0.00068 -0.00123 0.00190
F9 -0.02307 -0.03230 -0.04750
F10 -0.00047 -0.00253 -0.00184
F11 -0.00108 0.00154 0.00036
F12 0.00058 0.00056 0.00001
F13 0.01656 0.00481 0.00702
F14 0.00065 0.00177 0.00931
F15 0.00220 0.00520 0.00351
F16 -0.00020 0.00043 -0.00063
F17 -0.00026 0.00142 0.00130
F18 0.00456 -0.00765 -0.00590
F19 0.01127 0.00443 0.01097
F20 -0.00056 0.00083 0.00107
F21 0.00052 0.00032 -0.00138
F22 -0.00093 0.00068 -0.00059
F23 -0.00032 0.00013 0.00233
F24 0.00049 0.00038 0.00196
F25 -0.00094 0.00095 -0.00147
F26 0.00100 0.00184 0.00266
F27 0.00007 -0.00079 0.00192
F28 0.00139 -0.00057 -0.00344
F29 -0.00725 -0.00349 0.00142
F30 -0.00097 0.00864 0.00407
F31 0.00011 0.00059 0.00124
F32 -0.00258 0.00154 0.00457
F33 0.00096 0.00187 -0.00073
F34 0.00006 0.00138 -0.00022
F35 0.00010 0.00063 -0.00015
F36 0.00034 -0.00171 0.00147
Mg1 0.00021 -0.00057 0.00024
Mg2 -0.00120 0.00284 -0.00236
Mg3 0.01500 0.02243 0.01446
Mg4 -0.00029 -0.00131 0.00283
K1 0.00051 0.00001 -0.00146
K2 -0.00107 -0.00213 0.00383
K3 0.00234 0.00190 -0.00081
K4 0.00046 -0.00100 -0.00334
K5 -0.00283 0.00220 0.00432
K6 -0.00063 -0.00200 -0.00026
K7 -0.00083 -0.00257 -0.00182
K8 0.00111 0.00244 0.00079
K9 -0.00007 0.00104 -0.00033
K10 0.00037 -0.00064 0.00119
K11 -0.00009 0.00114 0.00087
K12 0.00016 -0.00053 -0.00102
Zn1 -0.00152 -0.00006 -0.00043
Zn2 0.00167 -0.00184 -0.00050
Zn3 0.00009 -0.00055 -0.00279
Sn1 -0.01409 0.00691 0.00792
Sn2 0.00004 -0.00035 0.00446
Sn3 -0.00108 -0.00490 -0.00885
Sn4 -0.00101 -0.00254 -0.00504
Sn5 0.00120 -0.00123 -0.00563

F9 moved by -0.00258 -0.00396 -0.01423
F1 0.00095 -0.00133 0.00354
F2 -0.00018 -0.00001 -0.00096
F3 0.00041 0.00091 -0.00036
F4 0.00039 0.00845 -0.00072
F5 -0.00021 0.00103 0.00062
F6 -0.00045 -0.00034 0.00102
F7 -0.00068 0.00146 -0.00111
F8 0.00007 0.00044 -0.00228
F9 0.02327 0.02928 0.05274
F10 0.00252 0.00471 0.00050
F11 -0.00068 0.00310 -0.00256
F12 0.00072 0.00228 -0.00093
F13 -0.01507 -0.00685 -0.00456
F14 0.00103 -0.00103 -0.00923
F15 -0.00202 -0.00317 -0.00227
F16 -0.00066 -0.00036 -0.00054
F17 0.00014 -0.00050 -0.00093
F18 -0.00579 0.00408 0.00870
F19 -0.01164 -0.00564 -0.01323
F20 0.00075 0.00038 -0.00206
F21 0.00001 -0.00035 0.00285
F22 0.00153 -0.00333 0.00035
F23 -0.00138 -0.00266 -0.00191
F24 0.00053 -0.00348 -0.00218
F25 0.00045 -0.00075 0.00177
F26 0.00028 -0.00410 -0.00480
F27 -0.00032 0.00081 -0.00313
F28 -0.00113 0.00068 0.00310
F29 0.00800 0.00143 -0.00157
F30 0.00168 -0.01164 -0.00092
F31 0.00121 -0.00121 -0.00140
F32 0.00197 -0.00276 -0.00368
F33 0.00066 -0.00067 0.00066
F34 -0.00039 -0.00146 -0.00020
F35 0.00034 0.00170 -0.00194
F36 -0.00228 -0.00018 -0.00109
Mg1 -0.00056 -0.00135 -0.00206
Mg2 0.00115 -0.00332 0.00237
Mg3 -0.01631 -0.01968 -0.01893
Mg4 0.00003 0.00029 -0.00114
K1 0.00009 0.00130 0.00028
K2 -0.00027 0.00343 -0.00465
K3 0.00193 -0.00076 0.00268
K4 -0.00103 -0.00045 0.00534
K5 0.00246 -0.00296 -0.00554
K6 0.00082 0.00237 -0.00005
K7 -0.00153 -0.00036 0.00329
K8 0.00023 -0.00076 -0.00058
K9 -0.00084 -0.00145 0.00102
K10 0.00024 0.00015 -0.00199
K11 0.00011 0.00002 -0.00010
K12 0.00031 -0.00003 0.00239
Zn1 -0.00193 -0.00259 0.00399
Zn2 -0.00258 0.00628 0.00047
Zn3 -0.00024 -0.00066 0.00416
Sn1 0.01205 -0.00011 -0.01331
Sn2 0.00142 0.00070 -0.00935
Sn3 0.00007 0.00604 0.01326
Sn4 0.00158 0.00212 0.00121
Sn5 -0.00125 0.00282 0.00550

F10 moved by 0.01500 0.00000 0.00002
F1 0.01255 0.00121 0.01041
F2 -0.00425 -0.00023 -0.00018
F3 0.00059 0.00033 0.00000
F4 0.00000 -0.00021 -0.00005
F5 0.00038 0.00032 -0.00022
F6 -0.00401 0.00019 -0.00018
F7 0.01248 0.00437 -0.01047
F8 -0.00049 -0.00032 -0.00025
F9 -0.00036 -0.00191 0.00018
F10 -0.07111 -0.03841 0.00027
F11 -0.00064 0.00139 -0.00256
F12 0.00054 0.00136 -0.00048
F13 0.00328 -0.00032 0.00006
F14 0.00029 0.00093 0.00084
F15 0.00005 0.00087 0.00027
F16 -0.00052 0.00002 -0.00068
F17 -0.00005 0.00018 0.00101
F18 0.00631 0.00153 -0.00193
F19 0.00238 -0.00079 0.00023
F20 0.00041 0.00060 -0.00053
F21 0.00031 0.00017 0.00057
F22 -0.00070 -0.00222 0.00022
F23 -0.00084 -0.00114 0.00025
F24 0.00054 -0.00163 -0.00013
F25 -0.00009 -0.00042 -0.00011
F26 0.00065 -0.00041 -0.00044
F27 -0.00004 -0.00003 -0.00053
F28 0.00105 -0.00080 0.00216
F29 0.00053 -0.00112 -0.00024
F30 0.00008 0.00043 0.00101
F31 0.00082 -0.00078 0.00029
F32 -0.00040 -0.00045 0.00057
F33 0.00181 0.00073 -0.00073
F34 0.00166 0.00254 -0.00006
F35 0.00212 0.00136 -0.00006
F36 -0.00100 -0.00087 0.00005
Mg1 0.03951 0.03433 0.00064
Mg2 0.00022 -0.00044 0.00045
Mg3 -0.00083 0.00108 -0.00143
Mg4 0.00017 -0.00024 0.00139
K1 0.00023 0.00074 -0.00030
K2 0.00220 0.00065 -0.00130
K3 0.00550 0.00080 0.00090
K4 -0.00030 -0.00075 0.00085
K5 0.00001 -0.00011 -0.00055
K6 0.00016 0.00000 -0.00030
K7 -0.00101 -0.00093 0.00092
K8 0.00689 -0.00244 -0.00072
K9 -0.00054 -0.00026 0.00042
K10 0.00013 -0.00104 -0.00077
K11 -0.00110 0.00165 0.00037
K12 0.00006 -0.00120 0.00112
Zn1 -0.00574 -0.00055 0.00478
Zn2 -0.00064 0.00149 -0.00040
Zn3 0.00040 -0.00029 0.00024
Sn1 -0.00410 -0.00310 -0.00002
Sn2 -0.00510 0.00316 -0.00453
Sn3 -0.00098 0.00014 0.00120
Sn4 0.00064 -0.00007 -0.00205
Sn5 -0.00008 0.00089 -0.00011

F10 moved by -0.01500 0.00000 -0.00002
F1 -0.01211 -0.00163 -0.00842
F2 0.00430 -0.00035 0.00003
F3 0.00090 -0.00010 0.00197
F4 0.00014 -0.00058 0.00048
F5 0.00025 0.00033 0.00027
F6 0.00349 0.00021 -0.00048
F7 -0.01404 -0.00227 0.00905
F8 -0.00012 -0.00046 -0.00012
F9 -0.00027 -0.00155 0.00322
F10 0.07153 0.03811 -0.00174
F11 -0.00113 0.00323 0.00036
F12 0.00075 0.00145 -0.00042
F13 -0.00132 -0.00157 0.00247
F14 0.00138 -0.00017 -0.00066
F15 0.00012 0.00112 0.00095
F16 -0.00033 0.00004 -0.00048
F17 -0.00012 0.00078 -0.00058
F18 -0.00768 -0.00524 0.00475
F19 -0.00256 -0.00035 -0.00240
F20 -0.00022 0.00060 -0.00046
F21 0.00020 -0.00025 0.00089
F22 0.00129 -0.00042 -0.00050
F23 -0.00086 -0.00139 0.00016
F24 0.00050 -0.00148 -0.00007
F25 -0.00039 0.00062 0.00040
F26 0.00062 -0.00180 -0.00170
F27 -0.00019 0.00006 -0.00066
F28 -0.00077 0.00093 -0.00252
F29 0.00016 -0.00089 0.00023
F30 0.00062 -0.00325 0.00213
F31 0.00051 0.00017 -0.00047
F32 -0.00023 -0.00076 0.00035
F33 -0.00015 0.00050 0.00066
F34 -0.00202 -0.00260 -0.00037
F35 -0.00165 0.00099 -0.00206
F36 -0.00096 -0.00101 0.00035
Mg1 -0.03850 -0.03345 -0.00231
Mg2 -0.00027 -0.00003 -0.00050
Mg3 -0.00023 0.00200 -0.00332
Mg4 -0.00047 -0.00075 0.00032
K1 0.00038 0.00057 -0.00089
K2 -0.00355 0.00059 0.00047
K3 -0.00124 0.00035 0.00095
K4 -0.00029 -0.00073 0.00055
K5 -0.00044 -0.00062 -0.00069
K6 0.00003 0.00038 0.00001
K7 -0.00134 -0.00200 0.00055
K8 -0.00514 0.00366 0.00090
K9 -0.00037 -0.00014 0.00025
K10 0.00050 0.00056 -0.00003
K11 0.00076 -0.00031 0.00043
K12 0.00043 0.00063 0.00025
Zn1 0.00228 -0.00207 -0.00118
Zn2 -0.00025 0.00294 0.00042
Zn3 -0.00061 -0.00092 0.00112
Sn1 0.00210 0.00987 -0.00332
Sn2 0.00660 -0.00286 -0.00042
Sn3 -0.00004 0.00095 0.00316
Sn4 -0.00005 -0.00031 -0.00184
Sn5 0.00007 0.00065 -0.00010

F10 moved by 0.00444 0.01433 -0.00001
F1 0.00848 -0.00395 0.00778
F2 -0.00304 0.01610 -0.01350
F3 0.00062 -0.00025 0.00023
F4 0.00001 0.00034 -0.00046
F5 0.00018 0.00069 0.00024
F6 -0.00259 0.01221 0.01125
F7 0.00778 -0.00140 -0.00719
F8 -0.00003 -0.00060 -0.00182
F9 -0.00048 -0.00200 -0.00227
F10 -0.05942 -0.11397 -0.00134
F11 -0.00163 0.00047 -0.00030
F12 0.00041 0.00083 -0.00029
F13 0.00585 0.00149 -0.00245
F14 0.00217 0.00245 0.00300
F15 0.00001 0.00063 0.00056
F16 -0.00001 -0.00060 0.00086
F17 0.00041 -0.00055 0.00092
F18 0.00384 -0.00335 -0.00154
F19 0.00239 0.00092 0.00380
F20 0.00033 -0.00007 -0.00051
F21 0.00064 0.00224 0.00115
F22 -0.00034 0.00145 0.00011
F23 -0.00007 0.00188 -0.00063
F24 0.00055 -0.00144 -0.00003
F25 -0.00117 0.00186 0.00029
F26 0.00051 0.00181 -0.00009
F27 -0.00058 0.00085 -0.00155
F28 -0.00173 -0.00132 -0.00211
F29 0.00061 -0.00079 -0.00074
F30 -0.00021 0.00368 0.00023
F31 -0.00026 0.00153 0.00004
F32 -0.00085 0.00044 0.00079
F33 -0.00002 -0.00093 0.00114
F34 0.00303 0.00468 0.00002
F35 0.00006 0.00023 -0.00202
F36 -0.00081 -0.00036 -0.00029
Mg1 0.04574 0.07175 0.00188
Mg2 0.00001 -0.00045 0.00084
Mg3 -0.00118 -0.00113 0.00019
Mg4 0.00235 -0.00247 -0.00283
K1 0.00033 0.00112 -0.00089
K2 0.00024 0.00470 -0.00188
K3 0.00323 0.00498 0.00123
K4 -0.00036 -0.00114 0.00132
K5 0.00011 -0.00160 0.00029
K6 0.00001 -0.00378 -0.00043
K7 -0.00089 -0.00271 -0.00003
K8 -0.00182 0.00733 -0.00002
K9 -0.00046 -0.00034 0.00066
K10 -0.00051 -0.00138 -0.00172
K11 0.00135 0.00380 0.00012
K12 -0.00061 -0.00180 0.00216
Zn1 -0.00281 0.00238 0.00399
Zn2 -0.00015 -0.00380 -0.00066
Zn3 0.00298 -0.00352 0.00549
Sn1 -0.00990 -0.00204 0.00285
Sn2 -0.00117 0.00695 -0.00250
Sn3 -0.00151 -0.00313 -0.00149
Sn4 0.00025 0.00113 -0.00303
Sn5 0.00010 -0.00009 0.00058

F10 moved by -0.00444 -0.01433 0.00001
F1 -0.00825 0.00341 -0.00600
F2 0.00301 -0.01622 0.01298
F3 0.00088 0.00047 0.00177
F4 0.00013 -0.00114 0.00091
F5 0.00045 -0.00004 -0.00019
F6 0.00201 -0.01152 -0.01162
F7 -0.00956 0.00334 0.00600
F8 -0.00057 -0.00019 0.00144
F9 -0.00015 -0.00143 0.00573
F10 0.05603 0.10921 -0.00029
F11 -0.00014 0.00418 -0.00189
F12 0.00089 0.00199 -0.00061
F13 -0.00401 -0.00340 0.00506
F14 -0.00052 -0.00170 -0.00285
F15 0.00015 0.00136 0.00066
F16 -0.00084 0.00065 -0.00201
F17 -0.00057 0.00149 -0.00052
F18 -0.00512 -0.00020 0.00429
F19 -0.00266 -0.00206 -0.00606
F20 -0.00015 0.00129 -0.00047
F21 -0.00013 -0.00231 0.00033
F22 0.00095 -0.00409 -0.00040
F23 -0.00162 -0.00439 0.00102
F24 0.00050 -0.00166 -0.00018
F25 0.00067 -0.00168 0.00000
F26 0.00076 -0.00404 -0.00208
F27 0.00035 -0.00083 0.00036
F28 0.00203 0.00148 0.00175
F29 0.00006 -0.00121 0.00074
F30 0.00093 -0.00656 0.00294
F31 0.00158 -0.00216 -0.00022
F32 0.00022 -0.00165 0.00012
F33 0.00166 0.00214 -0.00124
F34 -0.00333 -0.00475 -0.00046
F35 0.00039 0.00207 -0.00005
F36 -0.00114 -0.00151 0.00070
Mg1 -0.04072 -0.06695 -0.00328
Mg2 -0.00008 -0.00001 -0.00090
Mg3 0.00013 0.00421 -0.00499
Mg4 -0.00260 0.00149 0.00451
K1 0.00027 0.00020 -0.00030
K2 -0.00159 -0.00346 0.00106
K3 0.00104 -0.00384 0.00060
K4 -0.00023 -0.00035 0.00008
K5 -0.00055 0.00086 -0.00154
K6 0.00020 0.00415 0.00015
K7 -0.00147 -0.00023 0.00151
K8 0.00337 -0.00582 0.00024
K9 -0.00044 -0.00006 0.00000
K10 0.00112 0.00092 0.00092
K11 -0.00139 -0.00259 0.00067
K12 0.00108 0.00124 -0.00079
Zn1 -0.00064 -0.00504 -0.00047
Zn2 -0.00078 0.00828 0.00069
Zn3 -0.00312 0.00233 -0.00409
Sn1 0.00812 0.00868 -0.00625
Sn2 0.00267 -0.00671 -0.00234
Sn3 0.00049 0.00423 0.00590
Sn4 0.00034 -0.00151 -0.00085
Sn5 -0.00012 0.00163 -0.00078

F10 moved by 0.00258 0.00396 0.01423
F1 0.01130 0.00024 0.00553
F2 -0.00057 -0.00727 -0.00151
F3 0.00038 -0.00036 0.00239
F4 0.00015 -0.00035 0.00089
F5 0.00004 0.00083 0.00113
F6 -0.00174 0.01379 0.00583
F7 -0.00563 -0.00151 -0.00189
F8 -0.00038 -0.00144 0.00099
F9 -0.00074 -0.00299 -0.00033
F10 -0.02057 -0.03441 -0.04211
F11 -0.00214 0.00318 -0.00038
F12 0.00084 0.00199 0.00123
F13 0.00228 -0.00055 0.00000
F14 0.00286 0.00427 0.00115
F15 0.00098 0.00169 0.00373
F16 0.00018 0.00012 0.00177
F17 0.00000 0.00100 0.00348
F18 0.00018 -0.00345 -0.00122
F19 -0.00073 -0.00032 -0.00148
F20 -0.00037 0.00182 0.00166
F21 0.00038 0.00140 0.00140
F22 0.00026 -0.00065 -0.00077
F23 -0.00078 -0.00151 0.00025
F24 0.00070 -0.00143 0.00068
F25 -0.00112 0.00116 -0.00067
F26 0.00053 -0.00043 -0.00168
F27 0.00043 -0.00075 0.00044
F28 0.00188 -0.00231 0.00037
F29 0.00027 -0.00110 0.00046
F30 0.00039 -0.00031 0.00090
F31 0.00122 -0.00071 -0.00113
F32 -0.00089 -0.00013 0.00177
F33 -0.00046 0.00115 0.00101
F34 0.00094 0.00147 -0.00185
F35 0.00121 -0.00039 -0.00027
F36 -0.00131 -0.00166 0.00081
Mg1 0.01705 0.02400 0.01678
Mg2 0.00034 0.00012 -0.00242
Mg3 -0.00075 0.00118 -0.00223
Mg4 0.00204 -0.00355 -0.00223
K1 0.00057 0.00014 -0.00226
K2 -0.00047 0.00212 0.00571
K3 0.00254 0.00117 0.00221
K4 -0.00025 -0.00025 -0.00016
K5 -0.00012 -0.00013 -0.00054
K6 0.00014 -0.00077 0.00118
K7 -0.00101 -0.00220 0.00054
K8 0.00007 0.00250 0.00409
K9 -0.00062 -0.00012 -0.00096
K10 -0.00045 -0.00168 -0.00144
K11 0.00026 0.00161 0.00504
K12 0.00054 0.00060 0.00074
Zn1 -0.00155 -0.00150 0.00002
Zn2 -0.00061 0.00086 0.00161
Zn3 -0.00089 0.00189 0.00001
Sn1 -0.00273 0.00286 0.00438
Sn2 -0.00202 0.00370 -0.00496
Sn3 -0.00176 -0.00187 0.00123
Sn4 -0.00033 -0.00216 -0.00738
Sn5 0.00000 0.00144 -0.00224

F10 moved by -0.00258 -0.00396 -0.01423
F1 -0.01088 -0.00071 -0.00372
F2 0.00062 0.00677 0.00138
F3 0.00114 0.00059 -0.00040
F4 -0.00002 -0.00043 -0.00047
F5 0.00059 -0.00017 -0.00109
F6 0.00118 -0.01301 -0.00633
F7 0.00378 0.00351 0.00080
F8 -0.00022 0.00069 -0.00136
F9 0.00010 -0.00049 0.00371
F10 0.02217 0.03586 0.04074
F11 0.00040 0.00145 -0.00179
F12 0.00045 0.00083 -0.00215
F13 -0.00032 -0.00133 0.00251
F14 -0.00123 -0.00358 -0.00098
F15 -0.00082 0.00030 -0.00246
F16 -0.00103 -0.00006 -0.00293
F17 -0.00014 -0.00006 -0.00307
F18 -0.00136 -0.00013 0.00390
F19 0.00053 -0.00081 -0.00066
F20 0.00054 -0.00061 -0.00265
F21 0.00013 -0.00145 0.00006
F22 0.00034 -0.00197 0.00049
F23 -0.00092 -0.00103 0.00017
F24 0.00034 -0.00168 -0.00088
F25 0.00061 -0.00096 0.00094
F26 0.00075 -0.00179 -0.00044
F27 -0.00067 0.00077 -0.00162
F28 -0.00157 0.00243 -0.00074
F29 0.00041 -0.00091 -0.00048
F30 0.00032 -0.00249 0.00221
F31 0.00010 0.00009 0.00096
F32 0.00026 -0.00108 -0.00085
F33 0.00208 0.00008 -0.00110
F34 -0.00129 -0.00157 0.00142
F35 -0.00079 0.00274 -0.00181
F36 -0.00064 -0.00021 -0.00041
Mg1 -0.01694 -0.02530 -0.01894
Mg2 -0.00041 -0.00061 0.00238
Mg3 -0.00030 0.00189 -0.00250
Mg4 -0.00230 0.00253 0.00393
K1 0.00003 0.00118 0.00107
K2 -0.00099 -0.00094 -0.00573
K3 0.00173 -0.00005 -0.00093
K4 -0.00033 -0.00123 0.00156
K5 -0.00032 -0.00061 -0.00069
K6 0.00005 0.00114 -0.00146
K7 -0.00135 -0.00072 0.00092
K8 0.00126 -0.00081 -0.00384
K9 -0.00028 -0.00029 0.00163
K10 0.00106 0.00120 0.00066
K11 -0.00026 -0.00044 -0.00425
K12 -0.00007 -0.00116 0.00062
Zn1 -0.00188 -0.00116 0.00347
Zn2 -0.00029 0.00358 -0.00158
Zn3 0.00070 -0.00311 0.00132
Sn1 0.00077 0.00380 -0.00771
Sn2 0.00348 -0.00339 0.00014
Sn3 0.00078 0.00300 0.00310
Sn4 0.00092 0.00179 0.00349
Sn5 -0.00002 0.00011 0.00203

F11 moved by 0.01500 0.00000 0.00002
F1 0.00001 -0.00050 0.00107
F2 -0.00007 -0.00074 -0.00025
F3 -0.00420 0.00170 -0.00173
F4 0.00010 -0.00039 0.00017
F5 0.00014 0.00028 -0.00017
F6 -0.00028 0.00013 -0.00042
F7 -0.00852 0.00487 0.00470
F8 -0.00015 -0.00097 0.00007
F9 -0.00031 -0.00171 0.00148
F10 0.00127 0.00022 -0.00182
F11 -0.06613 -0.05865 0.00929
F12 0.00141 0.00147 0.00027
F13 0.00112 -0.00079 0.00124
F14 0.00985 0.00499 0.00010
F15 0.00043 0.00136 0.00071
F16 -0.00015 -0.00034 -0.00124
F17 0.00011 0.00037 -0.00056
F18 -0.00047 -0.00218 0.00183
F19 0.00185 -0.00272 0.00120
F20 0.01824 -0.00065 -0.01717
F21 0.00027 0.00005 0.00057
F22 0.00057 -0.00052 -0.00084
F23 -0.00188 -0.00177 0.00039
F24 0.00087 -0.00057 0.00102
F25 -0.00028 0.00027 0.00003
F26 0.00177 -0.00142 0.00001
F27 0.00000 0.00041 -0.00066
F28 -0.00002 -0.00016 -0.00099
F29 0.00046 -0.00095 -0.00014
F30 0.00043 -0.00123 0.00150
F31 0.00065 0.00048 0.00002
F32 0.00217 -0.00182 -0.00023
F33 0.00078 0.00052 0.00001
F34 -0.00015 0.00028 -0.00001
F35 0.00121 0.00251 -0.00123
F36 -0.00101 -0.00068 0.00007
Mg1 0.00120 -0.00041 -0.00139
Mg2 0.00068 0.00017 -0.00006
Mg3 -0.00062 0.00139 -0.00214
Mg4 0.00003 -0.00053 0.00119
K1 0.00307 0.00113 -0.00186
K2 -0.00073 0.00076 -0.00016
K3 0.00284 0.00159 0.00064
K4 -0.00012 -0.00075 0.00078
K5 -0.00020 -0.00050 -0.00036
K6 0.00033 0.00015 -0.00014
K7 0.00055 -0.00288 0.00076
K8 0.00312 0.00129 -0.00046
K9 -0.00080 -0.00107 0.00097
K10 0.00026 -0.00028 -0.00040
K11 -0.00051 0.00030 -0.00011
K12 0.00051 -0.00067 0.00070
Zn1 0.04534 0.05112 0.00511
Zn2 -0.00104 0.00151 0.00006
Zn3 -0.00083 -0.00114 0.00055
Sn1 -0.00293 0.00319 -0.00196
Sn2 0.00099 0.00060 -0.00217
Sn3 -0.00624 0.00128 0.00012
Sn4 -0.00403 0.00247 0.00164
Sn5 -0.00095 0.00007 -0.00019

F11 moved by -0.01500 0.00000 -0.00002
F1 0.00025 0.00000 0.00072
F2 0.00010 0.00033 0.00000
F3 0.00574 -0.00157 0.00379
F4 0.00004 -0.00040 0.00026
F5 0.00049 0.00038 0.00022
F6 -0.00026 0.00040 -0.00014
F7 0.00677 -0.00299 -0.00600
F8 -0.00045 0.00020 -0.00045
F9 -0.00033 -0.00176 0.00192
F10 0.00079 0.00193 0.00047
F11 0.06358 0.06000 -0.01122
F12 -0.00010 0.00135 -0.00118
F13 0.00083 -0.00110 0.00130
F14 -0.00837 -0.00434 0.00011
F15 -0.00028 0.00063 0.00052
F16 -0.00071 0.00041 0.00007
F17 -0.00025 0.00057 0.00096
F18 -0.00075 -0.00141 0.00089
F19 -0.00207 0.00155 -0.00334
F20 -0.01781 0.00192 0.01591
F21 0.00024 -0.00012 0.00090
F22 0.00003 -0.00211 0.00055
F23 0.00017 -0.00076 0.00002
F24 0.00018 -0.00252 -0.00122
F25 -0.00022 -0.00008 0.00025
F26 -0.00049 -0.00081 -0.00213
F27 -0.00024 -0.00039 -0.00053
F28 0.00033 0.00029 0.00062
F29 0.00022 -0.00106 0.00012
F30 0.00029 -0.00159 0.00163
F31 0.00067 -0.00109 -0.00019
F32 -0.00278 0.00060 0.00113
F33 0.00085 0.00070 -0.00008
F34 -0.00019 -0.00038 -0.00042
F35 -0.00082 -0.00015 -0.00086
F36 -0.00094 -0.00120 0.00034
Mg1 -0.00159 -0.00149 -0.00039
Mg2 -0.00078 -0.00064 -0.00001
Mg3 -0.00044 0.00168 -0.00261
Mg4 -0.00028 -0.00047 0.00050
K1 -0.00248 0.00018 0.00065
K2 -0.00062 0.00049 -0.00067
K3 0.00103 -0.00019 0.00123
K4 -0.00046 -0.00074 0.00062
K5 -0.00023 -0.00023 -0.00088
K6 -0.00013 0.00021 -0.00015
K7 -0.00293 -0.00009 0.00071
K8 -0.00177 0.00039 0.00068
K9 -0.00009 0.00066 -0.00030
K10 0.00035 -0.00020 -0.00039
K11 0.00055 0.00086 0.00089
K12 -0.00004 0.00012 0.00068
Zn1 -0.04768 -0.05053 -0.00160
Zn2 0.00014 0.00293 -0.00004
Zn3 0.00067 -0.00009 0.00083
Sn1 0.00100 0.00347 -0.00139
Sn2 0.00048 -0.00031 -0.00269
Sn3 0.00528 -0.00013 0.00424
Sn4 0.00462 -0.00283 -0.00547
Sn5 0.00093 0.00148 0.00000

F11 moved by 0.00444 0.01433 -0.00001
F1 0.00070 -0.00136 0.00309
F2 -0.00112 0.00143 -0.00004
F3 -0.00492 0.01442 -0.01379
F4 -0.00016 0.00020 -0.00050
F5 0.00042 0.00008 -0.00149
F6 -0.00048 0.00054 0.00019
F7 -0.01003 0.01896 0.01926
F8 -0.00117 0.00119 -0.00036
F9 -0.00030 -0.00152 0.00079
F10 0.00021 -0.00077 0.00044
F11 -0.08015 -0.14385 0.00862
F12 -0.00044 -0.00076 -0.00122
F13 0.00108 -0.00068 0.00052
F14 0.00622 -0.00025 -0.00131
F15 -0.00046 0.00063 0.00122
F16 0.00014 -0.00104 -0.00082
F17 0.00002 0.00027 0.00013
F18 0.00000 -0.00350 0.00200
F19 -0.00347 -0.00039 -0.00362
F20 0.01744 -0.00644 -0.01722
F21 0.00036 0.00044 0.00028
F22 0.00093 0.00001 -0.00213
F23 -0.00091 0.00189 0.00022
F24 0.00214 0.00100 0.00321
F25 -0.00032 0.00086 -0.00024
F26 0.00022 0.00082 -0.00281
F27 -0.00035 0.00220 -0.00093
F28 -0.00011 -0.00050 -0.00088
F29 0.00011 -0.00018 0.00001
F30 0.00048 -0.00080 0.00108
F31 0.00066 0.00246 -0.00014
F32 -0.00133 0.00216 0.00297
F33 0.00066 0.00007 0.00033
F34 0.00034 0.00262 0.00068
F35 0.00072 0.00268 -0.00189
F36 -0.00041 0.00203 -0.00085
Mg1 0.00345 -0.00287 -0.00594
Mg2 0.00280 -0.00221 0.00449
Mg3 -0.00049 0.00058 -0.00150
Mg4 -0.00011 -0.00051 0.00131
K1 0.00161 0.00467 -0.00234
K2 -0.00062 0.00122 -0.00073
K3 0.00092 0.00607 0.00074
K4 -0.00002 -0.00196 0.00026
K5 -0.00023 -0.00089 0.00006
K6 0.00041 -0.00126 0.00047
K7 -0.00041 -0.00038 0.00089
K8 0.00149 0.00492 0.00041
K9 -0.00137 -0.00155 0.00205
K10 0.00029 -0.00037 -0.00035
K11 -0.00110 -0.00028 -0.00137
K12 0.00034 -0.00434 0.00084
Zn1 0.07092 0.10379 0.00519
Zn2 -0.00120 -0.00102 0.00121
Zn3 -0.00048 -0.00601 0.00071
Sn1 -0.00106 0.00510 0.00135
Sn2 0.00058 0.00198 -0.00332
Sn3 0.00108 -0.00224 0.00184
Sn4 -0.00207 0.00586 0.00087
Sn5 -0.00146 -0.00322 -0.00253

F11 moved by -0.00444 -0.01433 0.00001
F1 -0.00044 0.00085 -0.00128
F2 0.00113 -0.00186 -0.00022
F3 0.00629 -0.01391 0.01545
F4 0.00029 -0.00099 0.00093
F5 0.00021 0.00057 0.00153
F6 -0.00007 -0.00002 -0.00075
F7 0.00806 -0.01664 -0.02006
F8 0.00056 -0.00197 -0.00001
F9 -0.00034 -0.00194 0.00261
F10 0.00183 0.00290 -0.00182
F11 0.07181 0.13928 -0.01053
F12 0.00174 0.00357 0.00032
F13 0.00087 -0.00120 0.00201
F14 -0.00463 0.00104 0.00152
F15 0.00063 0.00137 0.00002
F16 -0.00100 0.00110 -0.00034
F17 -0.00018 0.00068 0.00030
F18 -0.00121 -0.00010 0.00071
F19 0.00326 -0.00071 0.00146
F20 -0.01710 0.00753 0.01605
F21 0.00015 -0.00050 0.00119
F22 -0.00034 -0.00264 0.00188
F23 -0.00076 -0.00441 0.00018
F24 -0.00110 -0.00412 -0.00347
F25 -0.00018 -0.00067 0.00053
F26 0.00103 -0.00303 0.00067
F27 0.00011 -0.00219 -0.00026
F28 0.00041 0.00063 0.00051
F29 0.00058 -0.00183 -0.00003
F30 0.00023 -0.00201 0.00206
F31 0.00067 -0.00311 -0.00003
F32 0.00067 -0.00337 -0.00207
F33 0.00097 0.00115 -0.00040
F34 -0.00068 -0.00269 -0.00110
F35 -0.00042 -0.00050 -0.00024
F36 -0.00154 -0.00390 0.00125
Mg1 -0.00377 0.00097 0.00413
Mg2 -0.00284 0.00176 -0.00454
Mg3 -0.00057 0.00249 -0.00324
Mg4 -0.00016 -0.00049 0.00037
K1 -0.00101 -0.00339 0.00112
K2 -0.00073 0.00002 -0.00010
K3 0.00327 -0.00488 0.00113
K4 -0.00057 0.00047 0.00115
K5 -0.00020 0.00015 -0.00130
K6 -0.00022 0.00163 -0.00077
K7 -0.00215 -0.00326 0.00066
K8 -0.00014 -0.00324 -0.00019
K9 0.00046 0.00116 -0.00139
K10 0.00032 -0.00011 -0.00045
K11 0.00111 0.00144 0.00216
K12 0.00013 0.00378 0.00053
Zn1 -0.06715 -0.09691 -0.00182
Zn2 0.00031 0.00546 -0.00121
Zn3 0.00032 0.00484 0.00067
Sn1 -0.00088 0.00155 -0.00468
Sn2 0.00090 -0.00169 -0.00154
Sn3 -0.00208 0.00329 0.00251
Sn4 0.00267 -0.00626 -0.00475
Sn5 0.00145 0.00478 0.00236

F11 moved by 0.00258 0.00396 0.01423
F1 0.00086 -0.00039 0.00337
F2 -0.00093 0.00079 -0.00088
F3 -0.00070 -0.00427 -0.00146
F4 0.00021 -0.00076 0.00077
F5 0.00018 -0.00054 0.00100
F6 -0.00056 0.00067 0.00077
F7 -0.00536 0.01661 0.00839
F8 0.00010 -0.00064 -0.00108
F9 -0.00031 -0.00178 0.00291
F10 -0.00057 0.00171 0.00014
F11 -0.01791 -0.03579 -0.03627
F12 0.00162 0.00046 0.00012
F13 0.00093 -0.00141 0.00224
F14 0.00102 -0.00060 -0.00243
F15 -0.00025 0.00230 0.00168
F16 -0.00055 -0.00063 0.00063
F17 -0.00100 0.00141 0.00218
F18 0.00000 -0.00184 0.00388
F19 0.00373 -0.00444 -0.00153
F20 -0.00206 -0.00287 -0.00458
F21 0.00015 -0.00032 0.00138
F22 -0.00019 -0.00283 -0.00049
F23 -0.00067 -0.00014 -0.00033
F24 0.00200 0.00167 0.00148
F25 -0.00007 -0.00001 0.00091
F26 0.00017 -0.00047 -0.00288
F27 -0.00029 0.00082 -0.00131
F28 0.00098 0.00072 0.00259
F29 -0.00003 -0.00067 0.00069
F30 0.00031 -0.00177 0.00214
F31 0.00085 0.00034 -0.00068
F32 -0.00031 0.00014 0.00063
F33 0.00096 0.00102 0.00168
F34 0.00009 0.00154 0.00045
F35 0.00117 0.00214 -0.00304
F36 -0.00083 -0.00087 0.00011
Mg1 0.00238 -0.00380 -0.00431
Mg2 -0.00047 0.00166 -0.00037
Mg3 -0.00049 0.00199 -0.00383
Mg4 0.00014 -0.00009 -0.00137
K1 0.00127 0.00115 -0.00071
K2 -0.00037 0.00022 -0.00201
K3 0.00203 0.00232 0.00484
K4 -0.00011 -0.00142 0.00046
K5 -0.00019 0.00006 -0.00156
K6 0.00013 0.00033 -0.00010
K7 -0.00094 -0.00162 0.00410
K8 -0.00015 0.00139 0.01118
K9 -0.00030 0.00038 0.00059
K10 0.00018 -0.00016 -0.00162
K11 -0.00082 -0.00043 -0.00061
K12 0.00031 -0.00152 0.00204
Zn1 0.02027 0.02765 0.01455
Zn2 -0.00045 0.00200 0.00027
Zn3 -0.00040 -0.00219 0.00237
Sn1 -0.00220 0.00464 -0.00340
Sn2 -0.00004 -0.00134 -0.00702
Sn3 -0.00152 0.00123 0.00746
Sn4 0.00015 -0.00025 -0.00360
Sn5 -0.00115 -0.00156 -0.00103

F11 moved by -0.00258 -0.00396 -0.01423
F1 -0.00060 -0.00011 -0.00157
F2 0.00094 -0.00121 0.00061
F3 0.00227 0.00443 0.00358
F4 -0.00007 -0.00003 -0.00034
F5 0.00044 0.00122 -0.00095
F6 0.00001 -0.00014 -0.00134
F7 0.00359 -0.01439 -0.00958
F8 -0.00070 -0.00015 0.00071
F9 -0.00033 -0.00168 0.00048
F10 0.00260 0.00044 -0.00152
F11 0.01619 0.04022 0.03408
F12 -0.00033 0.00237 -0.00102
F13 0.00102 -0.00048 0.00029
F14 0.00067 0.00137 0.00261
F15 0.00044 -0.00032 -0.00044
F16 -0.00028 0.00069 -0.00177
F17 0.00084 -0.00046 -0.00174
F18 -0.00120 -0.00176 -0.00117
F19 -0.00392 0.00326 -0.00064
F20 0.00212 0.00415 0.00379
F21 0.00036 0.00025 0.00008
F22 0.00078 0.00018 0.00019
F23 -0.00102 -0.00237 0.00073
F24 -0.00098 -0.00482 -0.00170
F25 -0.00043 0.00021 -0.00063
F26 0.00110 -0.00174 0.00072
F27 0.00005 -0.00081 0.00014
F28 -0.00067 -0.00058 -0.00292
F29 0.00071 -0.00134 -0.00071
F30 0.00040 -0.00104 0.00099
F31 0.00048 -0.00096 0.00049
F32 -0.00034 -0.00133 0.00031
F33 0.00068 0.00021 -0.00178
F34 -0.00042 -0.00161 -0.00088
F35 -0.00070 0.00019 0.00093
F36 -0.00113 -0.00102 0.00031
Mg1 -0.00272 0.00188 0.00254
Mg2 0.00040 -0.00214 0.00027
Mg3 -0.00057 0.00109 -0.00092
Mg4 -0.00041 -0.00093 0.00307
K1 -0.00066 0.00013 -0.00087
K2 -0.00098 0.00102 0.00118
K3 0.00226 -0.00117 -0.00299
K4 -0.00048 -0.00005 0.00093
K5 -0.00024 -0.00079 0.00032
K6 0.00006 0.00004 -0.00019
K7 -0.00142 -0.00132 -0.00263
K8 0.00129 0.00016 -0.01000
K9 -0.00060 -0.00078 0.00006
K10 0.00044 -0.00033 0.00083
K11 0.00083 0.00159 0.00141
K12 0.00016 0.00096 -0.00066
Zn1 -0.02361 -0.03009 -0.01161
Zn2 -0.00044 0.00244 -0.00023
Zn3 0.00024 0.00098 -0.00099
Sn1 0.00025 0.00204 0.00009
Sn2 0.00152 0.00162 0.00215
Sn3 0.00052 -0.00017 -0.00309
Sn4 0.00047 -0.00017 -0.00035
Sn5 0.00115 0.00314 0.00081

F12 moved by 0.01500 0.00000 0.00002
F1 0.00016 -0.00064 0.00135
F2 -0.00016 0.00007 -0.00001
F3 0.01347 0.00504 0.01244
F4 -0.00394 0.00141 -0.00095
F5 0.01403 0.00462 -0.00944
F6 -0.00024 0.00005 0.00009
F7 -0.00105 0.00106 0.00056
F8 -0.00380 0.00029 0.00064
F9 -0.00038 -0.00121 0.00150
F10 0.00091 0.00086 -0.00040
F11 -0.00013 0.00094 0.00019
F12 -0.05994 -0.03976 -0.00280
F13 0.00107 -0.00071 0.00103
F14 0.00038 -0.00007 -0.00113
F15 0.00828 0.00324 0.00443
F16 0.01035 0.00387 0.00482
F17 -0.00211 -0.00049 0.00213
F18 -0.00058 -0.00198 0.00157
F19 0.00011 -0.00136 -0.00306
F20 0.00396 0.00128 -0.00231
F21 0.00126 -0.00011 0.00087
F22 0.00029 -0.00111 -0.00050
F23 -0.00013 0.00064 0.00014
F24 -0.00010 -0.00182 0.00012
F25 -0.00022 0.00024 -0.00109
F26 -0.00022 -0.00012 -0.00237
F27 -0.00046 0.00061 -0.00133
F28 -0.00001 0.00016 -0.00002
F29 -0.00069 -0.00013 0.00085
F30 0.00022 -0.00099 0.00100
F31 0.00080 -0.00005 -0.00033
F32 -0.00044 0.00053 0.00048
F33 0.00165 -0.00091 -0.00092
F34 -0.00020 0.00018 -0.00037
F35 0.00114 0.00128 -0.00106
F36 0.00121 0.00356 0.00009
Mg1 0.00016 -0.00090 -0.00141
Mg2 0.02432 0.01672 0.00013
Mg3 0.00039 0.00076 -0.00213
Mg4 -0.00506 0.00229 0.00179
K1 0.00020 0.00361 -0.00053
K2 -0.00085 0.00052 -0.00128
K3 0.00472 0.00128 -0.00034
K4 -0.00024 -0.00192 0.00058
K5 -0.00049 -0.00160 0.00000
K6 -0.00001 -0.00011 0.00019
K7 -0.00099 -0.00146 0.00110
K8 0.00069 0.00115 -0.00003
K9 -0.00226 0.00099 0.00033
K10 0.00327 0.00041 0.00149
K11 -0.00011 0.00071 0.00039
K12 0.00014 -0.00172 0.00013
Zn1 -0.00644 0.00148 -0.00100
Zn2 -0.00010 0.00151 0.00100
Zn3 0.00023 -0.00178 0.00066
Sn1 -0.00072 0.00329 -0.00070
Sn2 0.00160 0.00096 -0.00315
Sn3 -0.00060 -0.00086 0.00562
Sn4 -0.00253 -0.00132 -0.00930
Sn5 0.00023 -0.00248 -0.00036

F12 moved by -0.01500 0.00000 -0.00002
F1 0.00010 0.00014 0.00045
F2 0.00018 -0.00048 -0.00026
F3 -0.01177 -0.00466 -0.01022
F4 0.00408 -0.00235 0.00148
F5 -0.01318 -0.00382 0.00927
F6 -0.00030 0.00048 -0.00066
F7 -0.00073 0.00094 -0.00175
F8 0.00323 -0.00119 -0.00111
F9 -0.00026 -0.00226 0.00191
F10 0.00113 0.00129 -0.00097
F11 -0.00164 0.00368 -0.00236
F12 0.06047 0.04129 0.00188
F13 0.00089 -0.00117 0.00150
F14 0.00127 0.00083 0.00131
F15 -0.00803 -0.00120 -0.00314
F16 -0.01154 -0.00397 -0.00623
F17 0.00197 0.00147 -0.00171
F18 -0.00062 -0.00162 0.00114
F19 -0.00031 0.00022 0.00088
F20 -0.00385 -0.00018 0.00140
F21 -0.00072 0.00006 0.00058
F22 0.00031 -0.00153 0.00021
F23 -0.00156 -0.00316 0.00026
F24 0.00114 -0.00130 -0.00033
F25 -0.00029 -0.00004 0.00136
F26 0.00149 -0.00209 0.00023
F27 0.00023 -0.00058 0.00015
F28 0.00032 -0.00002 -0.00034
F29 0.00139 -0.00187 -0.00087
F30 0.00049 -0.00183 0.00214
F31 0.00053 -0.00056 0.00015
F32 -0.00020 -0.00174 0.00045
F33 -0.00004 0.00211 0.00082
F34 -0.00014 -0.00026 -0.00006
F35 -0.00067 0.00107 -0.00102
F36 -0.00318 -0.00541 0.00031
Mg1 -0.00050 -0.00101 -0.00038
Mg2 -0.02348 -0.01533 -0.00012
Mg3 -0.00149 0.00233 -0.00264
Mg4 0.00479 -0.00331 -0.00002
K1 0.00071 -0.00249 -0.00065
K2 -0.00050 0.00074 0.00045
K3 -0.00044 -0.00014 0.00223
K4 -0.00035 0.00044 0.00082
K5 0.00007 0.00085 -0.00123
K6 0.00021 0.00047 -0.00048
K7 -0.00137 -0.00147 0.00037
K8 0.00066 0.00054 0.00027
K9 0.00111 -0.00131 0.00034
K10 -0.00265 -0.00090 -0.00230
K11 0.00013 0.00045 0.00040
K12 0.00035 0.00114 0.00124
Zn1 0.00298 -0.00412 0.00449
Zn2 -0.00079 0.00292 -0.00098
Zn3 -0.00043 0.00056 0.00074
Sn1 -0.00123 0.00338 -0.00263
Sn2 -0.00012 -0.00067 -0.00172
Sn3 -0.00040 0.00196 -0.00127
Sn4 0.00282 0.00065 0.00545
Sn5 -0.00025 0.00403 0.00016

F12 moved by 0.00444 0.01433 -0.00001
F1 0.00041 -0.00125 0.00216
F2 0.00013 0.00006 0.00135
F3 0.01284 -0.00010 0.01151
F4 -0.00232 0.01724 -0.01260
F5 0.01185 -0.00056 -0.00797
F6 -0.00034 -0.00064 0.00005
F7 -0.00098 0.00050 0.00081
F8 -0.00496 0.01415 0.01279
F9 -0.00041 0.00087 0.00010
F10 0.00095 0.00044 0.00014
F11 -0.00061 -0.00026 -0.00109
F12 -0.05737 -0.10901 0.00108
F13 0.00121 0.00017 0.00014
F14 -0.00002 -0.00072 -0.00256
F15 0.01614 0.00956 0.01129
F16 0.00607 -0.00358 0.00422
F17 -0.00183 0.00188 0.00399
F18 -0.00099 -0.00182 0.00231
F19 0.00015 -0.00228 -0.00601
F20 0.00334 -0.00612 -0.00339
F21 -0.00015 -0.00031 -0.00088
F22 0.00032 -0.00067 -0.00101
F23 0.00140 0.00512 0.00073
F24 0.00076 0.00066 0.00040
F25 -0.00028 -0.00005 -0.00136
F26 -0.00148 0.00150 -0.00434
F27 -0.00202 0.00352 -0.00210
F28 0.00050 0.00091 0.00034
F29 -0.00313 0.00328 0.00149
F30 0.00052 -0.00059 -0.00095
F31 0.00059 0.00054 -0.00002
F32 -0.00115 0.00245 0.00104
F33 0.00109 -0.00162 0.00022
F34 -0.00011 0.00020 -0.00042
F35 -0.00030 0.00003 0.00012
F36 0.00395 0.00783 0.00002
Mg1 -0.00027 -0.00009 -0.00223
Mg2 0.02405 0.04245 -0.00034
Mg3 0.00299 -0.00310 0.00257
Mg4 -0.00307 0.00454 0.00232
K1 -0.00328 0.00778 -0.00085
K2 -0.00088 0.00057 -0.00252
K3 0.00337 0.00474 -0.00250
K4 -0.00041 -0.00595 0.00049
K5 -0.00112 -0.00258 0.00098
K6 -0.00006 -0.00057 0.00072
K7 -0.00097 -0.00241 0.00180
K8 0.00054 0.00131 0.00017
K9 0.00281 0.00043 0.00018
K10 0.00155 0.00411 0.00313
K11 0.00003 0.00108 -0.00018
K12 -0.00050 -0.00269 -0.00074
Zn1 -0.00501 0.00446 -0.00093
Zn2 0.00005 0.00085 0.00205
Zn3 0.00280 -0.00545 -0.00386
Sn1 -0.00010 0.00241 0.00143
Sn2 0.00225 -0.00074 -0.00574
Sn3 -0.00013 -0.00356 0.00979
Sn4 -0.00931 0.02085 -0.01688
Sn5 0.00092 -0.00980 -0.00102

F12 moved by -0.00444 -0.01433 0.00001
F1 -0.00015 0.00077 -0.00036
F2 -0.00010 -0.00049 -0.00160
F3 -0.01132 0.00025 -0.00951
F4 0.00243 -0.01776 0.01278
F5 -0.01120 0.00114 0.00801
F6 -0.00020 0.00118 -0.00059
F7 -0.00080 0.00150 -0.00203
F8 0.00429 -0.01478 -0.01298
F9 -0.00023 -0.00434 0.00329
F10 0.00110 0.00171 -0.00152
F11 -0.00117 0.00492 -0.00112
F12 0.05584 0.10773 -0.00228
F13 0.00074 -0.00206 0.00241
F14 0.00171 0.00151 0.00279
F15 -0.01624 -0.00766 -0.01026
F16 -0.00698 0.00373 -0.00544
F17 0.00166 -0.00097 -0.00360
F18 -0.00022 -0.00177 0.00041
F19 -0.00036 0.00118 0.00390
F20 -0.00313 0.00741 0.00239
F21 0.00066 0.00021 0.00236
F22 0.00027 -0.00197 0.00074
F23 -0.00312 -0.00768 -0.00032
F24 0.00030 -0.00375 -0.00061
F25 -0.00022 0.00024 0.00166
F26 0.00279 -0.00374 0.00225
F27 0.00180 -0.00352 0.00092
F28 -0.00019 -0.00077 -0.00070
F29 0.00384 -0.00532 -0.00153
F30 0.00019 -0.00225 0.00409
F31 0.00073 -0.00116 -0.00014
F32 0.00052 -0.00369 -0.00011
F33 0.00054 0.00288 -0.00029
F34 -0.00023 -0.00029 0.00001
F35 0.00074 0.00228 -0.00222
F36 -0.00588 -0.00971 0.00038
Mg1 -0.00008 -0.00182 0.00043
Mg2 -0.02009 -0.03710 0.00043
Mg3 -0.00403 0.00622 -0.00730
Mg4 0.00282 -0.00556 -0.00066
K1 0.00406 -0.00659 -0.00033
K2 -0.00047 0.00065 0.00171
K3 0.00090 -0.00358 0.00447
K4 -0.00017 0.00448 0.00091
K5 0.00068 0.00186 -0.00221
K6 0.00025 0.00094 -0.00103
K7 -0.00139 -0.00053 -0.00034
K8 0.00080 0.00036 0.00007
K9 -0.00378 -0.00074 0.00050
K10 -0.00094 -0.00457 -0.00401
K11 -0.00001 0.00007 0.00096
K12 0.00097 0.00214 0.00211
Zn1 0.00158 -0.00711 0.00452
Zn2 -0.00096 0.00361 -0.00206
Zn3 -0.00295 0.00427 0.00522
Sn1 -0.00186 0.00425 -0.00478
Sn2 -0.00079 0.00098 0.00089
Sn3 -0.00087 0.00469 -0.00560
Sn4 0.00892 -0.02332 0.01347
Sn5 -0.00100 0.01143 0.00084

F12 moved by 0.00258 0.00396 0.01423
F1 0.00017 0.00033 0.00200
F2 0.00024 0.00044 0.00179
F3 0.01354 0.00383 0.00726
F4 -0.00066 -0.00557 -0.00150
F5 -0.00262 -0.00223 -0.00210
F6 0.00009 0.00067 0.00132
F7 -0.00086 0.00135 0.00147
F8 -0.00312 0.01209 0.00579
F9 -0.00034 -0.00179 0.00194
F10 0.00096 0.00105 0.00123
F11 -0.00004 0.00049 -0.00026
F12 -0.02272 -0.03016 -0.03262
F13 0.00082 -0.00117 0.00160
F14 0.00019 -0.00083 -0.00026
F15 0.00106 0.00183 0.00153
F16 0.00753 0.00385 0.00013
F17 0.00131 0.00605 -0.00085
F18 -0.00079 -0.00178 0.00226
F19 0.00024 -0.00098 -0.00147
F20 0.00079 -0.00339 -0.00259
F21 0.00080 -0.00112 0.00096
F22 0.00020 -0.00148 0.00030
F23 -0.00021 0.00114 0.00076
F24 0.00046 -0.00116 -0.00033
F25 -0.00049 -0.00029 0.00120
F26 0.00040 -0.00078 -0.00098
F27 -0.00123 0.00152 -0.00183
F28 0.00046 0.00050 0.00023
F29 0.00039 -0.00095 -0.00067
F30 0.00025 -0.00231 0.00239
F31 0.00024 0.00037 0.00099
F32 -0.00033 0.00002 0.00007
F33 0.00061 0.00163 0.00065
F34 -0.00008 0.00026 0.00145
F35 -0.00015 0.00157 -0.00008
F36 0.00033 0.00152 -0.00127
Mg1 -0.00056 -0.00192 -0.00427
Mg2 0.00998 0.01474 0.01439
Mg3 -0.00089 0.00303 -0.00229
Mg4 -0.00099 0.00047 -0.00078
K1 -0.00031 0.00221 0.00273
K2 -0.00088 -0.00009 -0.00112
K3 0.00314 0.00248 -0.00260
K4 -0.00031 -0.00188 0.00165
K5 -0.00012 0.00005 -0.00050
K6 -0.00002 0.00009 -0.00105
K7 -0.00107 -0.00138 0.00070
K8 0.00052 0.00133 -0.00094
K9 0.00030 0.00038 0.00423
K10 0.00074 0.00052 0.00012
K11 0.00021 0.00027 -0.00117
K12 -0.00035 -0.00198 -0.00039
Zn1 -0.00412 0.00108 -0.00115
Zn2 -0.00005 0.00232 -0.00183
Zn3 0.00209 -0.00405 -0.00235
Sn1 -0.00075 0.00383 -0.00284
Sn2 0.00174 -0.00244 -0.00433
Sn3 -0.00032 0.00022 0.00320
Sn4 -0.00536 -0.00227 0.00801
Sn5 -0.00003 -0.00156 0.00135

F12 moved by -0.00258 -0.00396 -0.01423
F1 0.00010 -0.00085 -0.00019
F2 -0.00022 -0.00084 -0.00205
F3 -0.01176 -0.00351 -0.00521
F4 0.00081 0.00471 0.00203
F5 0.00318 0.00289 0.00223
F6 -0.00065 -0.00014 -0.00188
F7 -0.00090 0.00064 -0.00266
F8 0.00247 -0.01262 -0.00611
F9 -0.00030 -0.00168 0.00147
F10 0.00108 0.00110 -0.00258
F11 -0.00170 0.00412 -0.00193
F12 0.02377 0.03239 0.03204
F13 0.00113 -0.00071 0.00094
F14 0.00146 0.00156 0.00043
F15 -0.00077 0.00022 -0.00021
F16 -0.00863 -0.00385 -0.00132
F17 -0.00149 -0.00532 0.00121
F18 -0.00041 -0.00182 0.00046
F19 -0.00044 -0.00017 -0.00073
F20 -0.00061 0.00457 0.00157
F21 -0.00029 0.00107 0.00052
F22 0.00040 -0.00115 -0.00059
F23 -0.00148 -0.00362 -0.00036
F24 0.00058 -0.00194 0.00011
F25 0.00001 0.00050 -0.00091
F26 0.00086 -0.00142 -0.00118
F27 0.00098 -0.00148 0.00062
F28 -0.00015 -0.00038 -0.00058
F29 0.00028 -0.00106 0.00067
F30 0.00046 -0.00049 0.00075
F31 0.00109 -0.00098 -0.00116
F32 -0.00030 -0.00122 0.00085
F33 0.00103 -0.00041 -0.00072
F34 -0.00026 -0.00033 -0.00190
F35 0.00059 0.00076 -0.00202
F36 -0.00228 -0.00339 0.00166
Mg1 0.00021 0.00001 0.00247
Mg2 -0.00975 -0.01481 -0.01464
Mg3 -0.00018 0.00004 -0.00249
Mg4 0.00075 -0.00151 0.00245
K1 0.00089 -0.00088 -0.00392
K2 -0.00047 0.00135 0.00027
K3 0.00114 -0.00130 0.00469
K4 -0.00028 0.00038 -0.00025
K5 -0.00031 -0.00078 -0.00075
K6 0.00022 0.00027 0.00076
K7 -0.00128 -0.00155 0.00078
K8 0.00082 0.00037 0.00117
K9 -0.00122 -0.00078 -0.00355
K10 -0.00012 -0.00102 -0.00154
K11 -0.00019 0.00089 0.00196
K12 0.00082 0.00139 0.00177
Zn1 0.00064 -0.00369 0.00470
Zn2 -0.00085 0.00209 0.00186
Zn3 -0.00224 0.00279 0.00373
Sn1 -0.00119 0.00285 -0.00049
Sn2 -0.00030 0.00277 -0.00054
Sn3 -0.00069 0.00087 0.00121
Sn4 0.00593 0.00202 -0.01208
Sn5 0.00002 0.00308 -0.00155

F13 moved by 0.01500 0.00000 0.00002
F1 0.00049 -0.00069 0.00190
F2 -0.00012 0.00071 -0.00014
F3 0.00076 0.00033 0.00053
F4 0.00032 -0.00114 0.00101
F5 0.00085 0.00086 -0.00060
F6 -0.00056 0.00150 0.00030
F7 -0.00062 0.00112 -0.00077
F8 -0.00033 -0.00030 -0.00043
F9 0.01514 0.00450 0.01410
F10 0.00332 0.00554 -0.00097
F11 -0.00073 0.00238 -0.00119
F12 0.00074 0.00162 -0.00069
F13 -0.12419 -0.00840 -0.00838
F14 0.00056 -0.00128 -0.00619
F15 0.00007 0.00118 0.00069
F16 -0.00072 0.00079 -0.00119
F17 0.00055 0.00010 -0.00044
F18 -0.00691 -0.00080 0.00423
F19 -0.00586 -0.00219 0.00075
F20 0.00016 0.00063 -0.00099
F21 -0.00200 0.00546 -0.00213
F22 0.00833 -0.00067 0.00310
F23 -0.00123 -0.00178 0.00052
F24 0.00005 -0.00187 -0.00048
F25 0.00139 0.00082 0.00083
F26 0.00031 -0.00253 -0.00160
F27 -0.00025 0.00009 -0.00123
F28 0.00497 -0.00658 -0.00212
F29 -0.00108 -0.00219 -0.00466
F30 0.01415 -0.01369 0.00048
F31 0.00085 0.00006 0.00031
F32 0.00025 -0.00113 -0.00074
F33 0.00037 0.00022 0.00016
F34 -0.00041 -0.00052 -0.00032
F35 0.00022 0.00158 -0.00130
F36 -0.00066 -0.00102 -0.00029
Mg1 -0.00095 -0.00253 -0.00146
Mg2 -0.00061 -0.00038 0.00060
Mg3 0.03357 -0.01445 0.02834
Mg4 -0.00075 -0.00298 0.00101
K1 0.00033 0.00057 -0.00023
K2 -0.00131 -0.00085 -0.00163
K3 0.00186 -0.00017 0.00189
K4 -0.00002 -0.00051 0.00012
K5 -0.00606 -0.00096 0.00091
K6 0.00216 -0.00240 -0.00239
K7 -0.00174 -0.00087 0.00051
K8 -0.00384 0.00383 -0.00296
K9 -0.00025 -0.00059 0.00122
K10 0.00043 0.00001 -0.00077
K11 0.00029 -0.00039 0.00012
K12 0.00018 -0.00031 0.00089
Zn1 -0.00163 -0.00166 0.00239
Zn2 -0.00444 0.00302 0.00129
Zn3 0.00015 -0.00102 0.00081
Sn1 0.06982 0.02841 -0.02713
Sn2 0.00338 0.00656 -0.00210
Sn3 0.00196 0.00318 0.00428
Sn4 0.00013 -0.00050 -0.00091
Sn5 -0.00082 0.00226 0.00252

F13 moved by -0.01500 0.00000 -0.00002
F1 -0.00021 0.00019 -0.00008
F2 0.00015 -0.00112 -0.00012
F3 0.00075 -0.00010 0.00145
F4 -0.00022 0.00036 -0.00059
F5 -0.00021 -0.00021 0.00065
F6 0.00001 -0.00096 -0.00085
F7 -0.00115 0.00088 -0.00044
F8 -0.00028 -0.00048 0.00005
F9 -0.01539 -0.00774 -0.01029
F10 -0.00127 -0.00335 -0.00040
F11 -0.00102 0.00225 -0.00101
F12 0.00056 0.00119 -0.00022
F13 0.12151 0.00513 0.01165
F14 0.00109 0.00202 0.00632
F15 0.00010 0.00082 0.00056
F16 -0.00012 -0.00072 0.00003
F17 -0.00069 0.00085 0.00085
F18 0.00566 -0.00291 -0.00147
F19 0.00563 0.00101 -0.00268
F20 0.00002 0.00057 0.00001
F21 0.00258 -0.00541 0.00353
F22 -0.00784 -0.00204 -0.00347
F23 -0.00046 -0.00074 -0.00011
F24 0.00100 -0.00123 0.00027
F25 -0.00187 -0.00065 -0.00054
F26 0.00093 0.00032 -0.00054
F27 0.00001 -0.00006 0.00003
F28 -0.00473 0.00688 0.00183
F29 0.00182 0.00016 0.00452
F30 -0.01315 0.01049 0.00267
F31 0.00049 -0.00068 -0.00050
F32 -0.00089 -0.00007 0.00166
F33 0.00126 0.00100 -0.00024
F34 0.00007 0.00044 -0.00012
F35 0.00022 0.00075 -0.00079
F36 -0.00128 -0.00085 0.00070
Mg1 0.00060 0.00060 -0.00034
Mg2 0.00056 -0.00009 -0.00065
Mg3 -0.03420 0.01668 -0.03157
Mg4 0.00045 0.00196 0.00067
K1 0.00027 0.00075 -0.00096
K2 -0.00003 0.00208 0.00079
K3 0.00241 0.00132 -0.00002
K4 -0.00056 -0.00098 0.00128
K5 0.00545 0.00019 -0.00209
K6 -0.00200 0.00276 0.00208
K7 -0.00063 -0.00206 0.00097
K8 0.00513 -0.00217 0.00322
K9 -0.00066 0.00018 -0.00054
K10 0.00019 -0.00050 -0.00003
K11 -0.00027 0.00155 0.00066
K12 0.00030 -0.00026 0.00049
Zn1 -0.00183 -0.00098 0.00116
Zn2 0.00357 0.00145 -0.00125
Zn3 -0.00032 -0.00021 0.00057
Sn1 -0.06779 -0.01936 0.02100
Sn2 -0.00201 -0.00628 -0.00277
Sn3 -0.00293 -0.00208 0.00006
Sn4 0.00046 0.00011 -0.00297
Sn5 0.00077 -0.00070 -0.00270

F13 moved by 0.00444 0.01433 -0.00001
F1 -0.00074 0.00153 0.00043
F2 -0.00003 0.00138 0.00038
F3 0.00066 0.00055 0.00026
F4 -0.00122 -0.00080 -0.00159
F5 0.00118 0.00127 -0.00123
F6 -0.00048 0.00319 0.00028
F7 -0.00085 0.00186 -0.00107
F8 -0.00032 -0.00032 -0.00063
F9 0.01147 -0.00297 0.01078
F10 0.00230 0.00463 -0.00111
F11 -0.00069 0.00254 -0.00168
F12 0.00089 0.00252 -0.00108
F13 -0.04325 -0.07303 0.03675
F14 0.00040 -0.00096 -0.00471
F15 0.00034 0.00138 0.00100
F16 -0.00105 0.00216 -0.00199
F17 -0.00215 0.00258 0.00157
F18 0.00230 0.01070 -0.00110
F19 -0.00203 -0.00503 -0.00534
F20 0.00000 0.00103 -0.00090
F21 0.00185 0.01457 -0.00871
F22 0.00525 -0.00408 0.00254
F23 -0.00132 -0.00216 0.00115
F24 0.00019 -0.00203 0.00009
F25 0.00089 0.00185 0.00069
F26 0.00060 -0.00396 -0.00004
F27 0.00019 -0.00050 -0.00061
F28 -0.00071 -0.00027 0.00111
F29 0.00076 -0.00476 -0.00402
F30 -0.01257 0.00112 0.00423
F31 0.00088 0.00022 0.00097
F32 0.00019 -0.00126 0.00019
F33 0.00183 0.00359 -0.00013
F34 -0.00033 0.00160 0.00043
F35 0.00046 0.00197 -0.00138
F36 -0.00130 -0.00210 -0.00032
Mg1 -0.00006 -0.00480 -0.00106
Mg2 0.00004 -0.00063 0.00179
Mg3 0.00159 0.01780 -0.00723
Mg4 -0.00280 -0.00683 0.00182
K1 0.00019 -0.00007 -0.00053
K2 -0.00109 -0.00107 -0.00142
K3 0.00202 -0.00038 0.00189
K4 -0.00010 0.00017 0.00027
K5 -0.00403 0.00273 0.00039
K6 0.00052 0.00125 -0.00238
K7 -0.00158 -0.00038 0.00038
K8 -0.00019 0.00203 0.00074
K9 -0.00048 -0.00057 0.00217
K10 0.00114 -0.00265 0.00015
K11 -0.00012 -0.00191 0.00053
K12 0.00030 -0.00044 0.00044
Zn1 -0.00184 -0.00227 0.00290
Zn2 -0.00054 0.00246 -0.00377
Zn3 -0.00018 -0.00121 0.00005
Sn1 0.03840 0.03709 -0.01951
Sn2 0.00468 -0.00448 -0.00632
Sn3 0.00058 0.00449 0.00373
Sn4 0.00080 -0.00209 -0.00175
Sn5 -0.00083 0.00372 0.00096

F13 moved by -0.00444 -0.01433 0.00001
F1 0.00099 -0.00204 0.00138
F2 0.00005 -0.00181 -0.00065
F3 0.00085 -0.00033 0.00173
F4 0.00135 0.00003 0.00201
F5 -0.00057 -0.00062 0.00128
F6 -0.00006 -0.00268 -0.00084
F7 -0.00092 0.00013 -0.00014
F8 -0.00029 -0.00046 0.00025
F9 -0.01197 -0.00058 -0.00724
F10 -0.00026 -0.00252 -0.00026
F11 -0.00107 0.00208 -0.00051
F12 0.00040 0.00030 0.00018
F13 0.04254 0.07046 -0.03279
F14 0.00125 0.00172 0.00490
F15 -0.00018 0.00060 0.00024
F16 0.00021 -0.00213 0.00086
F17 0.00198 -0.00162 -0.00114
F18 -0.00337 -0.01377 0.00360
F19 0.00179 0.00385 0.00332
F20 0.00018 0.00017 -0.00008
F21 -0.00134 -0.01497 0.01045
F22 -0.00469 0.00147 -0.00284
F23 -0.00037 -0.00034 -0.00076
F24 0.00085 -0.00108 -0.00030
F25 -0.00141 -0.00166 -0.00040
F26 0.00067 0.00175 -0.00211
F27 -0.00043 0.00053 -0.00059
F28 0.00100 0.00037 -0.00148
F29 -0.00005 0.00276 0.00389
F30 0.01328 -0.00383 -0.00107
F31 0.00044 -0.00083 -0.00115
F32 -0.00083 0.00006 0.00072
F33 -0.00020 -0.00237 0.00005
F34 0.00000 -0.00167 -0.00086
F35 -0.00002 0.00036 -0.00072
F36 -0.00065 0.00023 0.00072
Mg1 -0.00029 0.00291 -0.00073
Mg2 -0.00009 0.00015 -0.00184
Mg3 -0.00249 -0.01474 0.00270
Mg4 0.00256 0.00587 -0.00014
K1 0.00041 0.00139 -0.00067
K2 -0.00026 0.00234 0.00059
K3 0.00225 0.00154 -0.00003
K4 -0.00049 -0.00165 0.00115
K5 0.00355 -0.00352 -0.00160
K6 -0.00037 -0.00124 0.00187
K7 -0.00077 -0.00256 0.00109
K8 0.00151 -0.00033 -0.00052
K9 -0.00042 0.00016 -0.00151
K10 -0.00053 0.00217 -0.00094
K11 0.00014 0.00307 0.00027
K12 0.00017 -0.00013 0.00094
Zn1 -0.00161 -0.00035 0.00065
Zn2 -0.00033 0.00196 0.00378
Zn3 0.00002 -0.00002 0.00135
Sn1 -0.03798 -0.02957 0.01458
Sn2 -0.00315 0.00484 0.00144
Sn3 -0.00157 -0.00342 0.00061
Sn4 -0.00021 0.00172 -0.00215
Sn5 0.00079 -0.00216 -0.00113

F13 moved by 0.00258 0.00396 0.01423
F1 -0.00087 0.00063 -0.00113
F2 0.00003 0.00023 0.00048
F3 0.00089 -0.00029 0.00187
F4 0.00169 -0.00214 0.00173
F5 0.00019 -0.00016 0.00012
F6 -0.00018 0.00033 -0.00156
F7 -0.00106 0.00069 -0.00044
F8 -0.00040 -0.00042 0.00098
F9 0.02143 0.00661 0.00586
F10 0.00043 -0.00093 -0.00093
F11 -0.00085 0.00166 -0.00008
F12 0.00050 0.00068 0.00002
F13 -0.03241 0.01690 -0.09920
F14 0.00087 0.00049 0.00129
F15 0.00044 0.00160 0.00144
F16 -0.00015 -0.00048 -0.00005
F17 -0.00181 0.00178 0.00186
F18 0.00114 -0.00437 -0.00225
F19 -0.00715 -0.00507 0.02498
F20 -0.00035 0.00062 0.00047
F21 -0.00106 -0.00582 0.00006
F22 0.00345 0.00088 0.00025
F23 -0.00058 -0.00057 0.00129
F24 0.00107 -0.00080 0.00114
F25 -0.00033 0.00061 -0.00148
F26 0.00009 -0.00083 -0.00043
F27 0.00016 -0.00025 0.00155
F28 -0.00143 0.00121 -0.00196
F29 -0.00287 0.00064 0.01291
F30 -0.00034 -0.00183 -0.00409
F31 0.00076 0.00041 0.00070
F32 -0.00230 0.00107 0.00346
F33 0.00168 0.00213 -0.00058
F34 -0.00042 0.00038 -0.00067
F35 0.00023 0.00103 -0.00053
F36 -0.00106 -0.00111 0.00098
Mg1 0.00049 -0.00093 0.00019
Mg2 -0.00036 0.00080 -0.00168
Mg3 0.02091 -0.01229 0.03830
Mg4 0.00039 0.00039 0.00234
K1 0.00024 0.00055 -0.00136
K2 -0.00086 -0.00001 0.00103
K3 0.00211 0.00103 0.00008
K4 -0.00082 -0.00141 -0.00143
K5 0.00064 0.00059 0.00222
K6 0.00054 0.00128 0.00313
K7 -0.00160 -0.00188 -0.00095
K8 -0.00024 0.00312 0.00028
K9 -0.00030 0.00083 -0.00091
K10 0.00016 0.00002 0.00037
K11 -0.00024 0.00060 0.00090
K12 0.00038 -0.00054 -0.00018
Zn1 -0.00149 -0.00043 0.00049
Zn2 -0.00120 0.00031 0.00150
Zn3 -0.00049 -0.00111 -0.00150
Sn1 -0.00637 0.00307 0.02202
Sn2 0.00245 -0.00439 0.00108
Sn3 0.00298 -0.00251 -0.00428
Sn4 0.00055 -0.00029 -0.00421
Sn5 0.00270 -0.00230 -0.00608

F13 moved by -0.00258 -0.00396 -0.01423
F1 0.00112 -0.00113 0.00292
F2 -0.00001 -0.00066 -0.00073
F3 0.00063 0.00052 0.00012
F4 -0.00153 0.00134 -0.00130
F5 0.00044 0.00081 -0.00009
F6 -0.00037 0.00019 0.00100
F7 -0.00072 0.00130 -0.00075
F8 -0.00020 -0.00036 -0.00135
F9 -0.02154 -0.00992 -0.00231
F10 0.00159 0.00303 -0.00043
F11 -0.00092 0.00298 -0.00211
F12 0.00079 0.00214 -0.00092
F13 0.03228 -0.01702 0.09999
F14 0.00081 0.00029 -0.00103
F15 -0.00027 0.00040 -0.00021
F16 -0.00070 0.00054 -0.00111
F17 0.00164 -0.00083 -0.00144
F18 -0.00235 0.00067 0.00496
F19 0.00709 0.00419 -0.02815
F20 0.00053 0.00059 -0.00145
F21 0.00158 0.00579 0.00134
F22 -0.00294 -0.00351 -0.00053
F23 -0.00111 -0.00194 -0.00089
F24 -0.00002 -0.00229 -0.00135
F25 -0.00018 -0.00041 0.00177
F26 0.00121 -0.00137 -0.00169
F27 -0.00040 0.00027 -0.00272
F28 0.00173 -0.00109 0.00157
F29 0.00351 -0.00266 -0.01260
F30 0.00089 -0.00087 0.00726
F31 0.00056 -0.00102 -0.00087
F32 0.00168 -0.00228 -0.00254
F33 -0.00004 -0.00090 0.00049
F34 0.00009 -0.00045 0.00025
F35 0.00021 0.00129 -0.00155
F36 -0.00089 -0.00076 -0.00058
Mg1 -0.00083 -0.00096 -0.00199
Mg2 0.00030 -0.00126 0.00163
Mg3 -0.02022 0.01353 -0.04073
Mg4 -0.00066 -0.00140 -0.00064
K1 0.00036 0.00076 0.00017
K2 -0.00049 0.00126 -0.00184
K3 0.00217 0.00014 0.00176
K4 0.00022 -0.00008 0.00282
K5 -0.00107 -0.00133 -0.00343
K6 -0.00038 -0.00123 -0.00361
K7 -0.00075 -0.00106 0.00241
K8 0.00160 -0.00143 -0.00007
K9 -0.00060 -0.00122 0.00157
K10 0.00045 -0.00051 -0.00116
K11 0.00026 0.00058 -0.00012
K12 0.00009 -0.00003 0.00155
Zn1 -0.00197 -0.00221 0.00305
Zn2 0.00032 0.00409 -0.00151
Zn3 0.00033 -0.00010 0.00287
Sn1 0.00436 0.00359 -0.02526
Sn2 -0.00097 0.00469 -0.00586
Sn3 -0.00408 0.00361 0.00864
Sn4 0.00004 -0.00010 0.00033
Sn5 -0.00268 0.00381 0.00584

F14 moved by 0.01500 0.00000 0.00002
F1 0.00054 -0.00019 0.00164
F2 -0.00046 0.00173 -0.00103
F3 0.00088 0.00107 0.00009
F4 0.00003 -0.00005 0.00037
F5 0.00031 0.00045 0.00000
F6 -0.00029 0.00065 -0.00007
F7 -0.00047 0.00239 -0.00023
F8 -0.00063 0.00144 0.00001
F9 -0.00017 -0.00162 0.00142
F10 0.00046 0.00265 0.00113
F11 0.00833 0.00522 -0.00339
F12 0.00020 0.00063 -0.00083
F13 0.00073 -0.00130 0.00145
F14 -0.08859 -0.04470 -0.02134
F15 -0.00154 -0.00103 0.00262
F16 -0.00054 0.00002 -0.00069
F17 -0.00006 0.00056 0.00045
F18 -0.00048 -0.00163 0.00207
F19 0.00366 -0.00069 -0.00654
F20 0.00082 -0.00042 -0.00078
F21 0.00035 0.00010 0.00081
F22 0.00037 -0.00394 0.00224
F23 0.00750 0.01183 -0.00254
F24 0.00200 -0.00210 -0.00076
F25 -0.00016 -0.00011 0.00036
F26 -0.00351 0.00164 -0.00471
F27 0.00033 0.00020 -0.00031
F28 0.00029 0.00019 0.00098
F29 0.00028 -0.00060 0.00040
F30 0.00010 -0.00135 0.00160
F31 0.00148 -0.00106 -0.00087
F32 -0.00822 -0.00071 0.00044
F33 0.00080 0.00050 0.00011
F34 -0.00015 0.00069 -0.00042
F35 0.00019 0.00205 -0.00132
F36 -0.00111 -0.00041 0.00030
Mg1 -0.00033 -0.00291 -0.00146
Mg2 0.00024 -0.00125 0.00046
Mg3 -0.00069 0.00121 -0.00287
Mg4 -0.00021 -0.00059 0.00062
K1 -0.00079 0.00143 0.00009
K2 -0.00050 0.00080 -0.00116
K3 0.00402 -0.00188 0.00190
K4 -0.00080 -0.00219 -0.00127
K5 -0.00011 -0.00040 -0.00121
K6 -0.00066 -0.00007 0.00086
K7 0.00141 -0.00287 0.00151
K8 -0.00345 -0.00007 -0.00425
K9 -0.00052 -0.00059 0.00048
K10 0.00034 -0.00035 -0.00048
K11 0.00007 0.00017 0.00025
K12 0.00096 -0.00173 0.00101
Zn1 -0.00460 -0.00309 0.00284
Zn2 0.00158 0.00360 0.00039
Zn3 -0.00244 -0.00439 0.00133
Sn1 0.00356 0.00475 -0.00160
Sn2 0.00026 0.00023 -0.00385
Sn3 0.07544 0.03462 0.03585
Sn4 0.00307 0.00268 -0.00197
Sn5 0.00089 0.00078 -0.00076

F14 moved by -0.01500 0.00000 -0.00002
F1 -0.00027 -0.00031 0.00018
F2 0.00049 -0.00216 0.00077
F3 0.00063 -0.00084 0.00188
F4 0.00011 -0.00073 0.00005
F5 0.00032 0.00021 0.00004
F6 -0.00026 -0.00012 -0.00049
F7 -0.00131 -0.00038 -0.00096
F8 0.00003 -0.00223 -0.00039
F9 -0.00047 -0.00183 0.00191
F10 0.00155 -0.00051 -0.00250
F11 -0.00990 -0.00048 0.00114
F12 0.00109 0.00217 -0.00008
F13 0.00128 -0.00056 0.00107
F14 0.09365 0.04972 0.02355
F15 0.00174 0.00304 -0.00139
F16 -0.00030 0.00003 -0.00046
F17 -0.00011 0.00039 -0.00001
F18 -0.00068 -0.00200 0.00066
F19 -0.00408 -0.00056 0.00445
F20 -0.00061 0.00162 -0.00023
F21 0.00017 -0.00016 0.00065
F22 0.00021 0.00128 -0.00248
F23 -0.00921 -0.01441 0.00297
F24 -0.00098 -0.00101 0.00052
F25 -0.00033 0.00030 -0.00006
F26 0.00486 -0.00378 0.00257
F27 -0.00058 -0.00018 -0.00089
F28 0.00002 -0.00005 -0.00133
F29 0.00041 -0.00141 -0.00043
F30 0.00060 -0.00144 0.00153
F31 -0.00017 0.00044 0.00071
F32 0.00765 -0.00048 0.00049
F33 0.00083 0.00072 -0.00019
F34 -0.00019 -0.00077 -0.00001
F35 0.00025 0.00027 -0.00077
F36 -0.00084 -0.00146 0.00010
Mg1 -0.00001 0.00100 -0.00035
Mg2 -0.00029 0.00078 -0.00050
Mg3 -0.00038 0.00185 -0.00186
Mg4 -0.00006 -0.00041 0.00107
K1 0.00139 -0.00012 -0.00126
K2 -0.00085 0.00046 0.00032
K3 0.00028 0.00303 -0.00004
K4 0.00021 0.00071 0.00269
K5 -0.00032 -0.00034 -0.00002
K6 0.00084 0.00044 -0.00116
K7 -0.00325 -0.00048 -0.00013
K8 0.00483 0.00175 0.00446
K9 -0.00039 0.00019 0.00019
K10 0.00027 -0.00013 -0.00031
K11 -0.00005 0.00099 0.00054
K12 -0.00049 0.00116 0.00036
Zn1 0.00110 0.00041 0.00072
Zn2 -0.00244 0.00082 -0.00038
Zn3 0.00228 0.00320 0.00005
Sn1 -0.00563 0.00189 -0.00164
Sn2 0.00120 0.00006 -0.00102
Sn3 -0.08045 -0.03732 -0.03354
Sn4 -0.00249 -0.00306 -0.00194
Sn5 -0.00089 0.00077 0.00059

F14 moved by 0.00444 0.01433 -0.00001
F1 0.00082 -0.00022 0.00187
F2 -0.00044 0.00308 -0.00063
F3 0.00118 0.00135 -0.00033
F4 0.00004 0.00004 0.00019
F5 0.00034 0.00056 -0.00030
F6 -0.00030 0.00116 0.00005
F7 0.00000 0.00255 0.00006
F8 -0.00065 0.00264 -0.00049
F9 -0.00021 -0.00173 0.00298
F10 0.00138 0.00347 0.00322
F11 0.00632 0.00112 -0.00301
F12 0.00008 0.00018 -0.00143
F13 -0.00065 -0.00189 0.00193
F14 -0.06888 -0.08476 -0.01765
F15 -0.00211 -0.00129 0.00241
F16 -0.00053 0.00000 -0.00093
F17 0.00018 0.00043 -0.00002
F18 -0.00002 -0.00252 0.00238
F19 0.00006 -0.00403 -0.00683
F20 -0.00037 -0.00130 -0.00336
F21 0.00027 0.00019 0.00059
F22 -0.00014 -0.00292 -0.00117
F23 0.00411 0.01023 -0.00140
F24 0.00211 -0.00166 0.00135
F25 -0.00040 0.00054 -0.00035
F26 0.00441 0.01196 -0.00855
F27 0.00005 0.00111 -0.00002
F28 0.00039 -0.00003 0.00093
F29 -0.00013 -0.00022 0.00074
F30 0.00064 -0.00277 0.00101
F31 0.00067 0.00104 -0.00067
F32 -0.00217 0.00195 0.00461
F33 0.00071 0.00053 0.00010
F34 0.00022 0.00200 -0.00080
F35 -0.00026 0.00385 -0.00145
F36 -0.00088 0.00019 0.00036
Mg1 -0.00130 -0.00456 -0.00219
Mg2 -0.00014 -0.00195 0.00129
Mg3 -0.00046 0.00165 -0.00295
Mg4 0.00005 -0.00100 0.00108
K1 -0.00053 0.00219 -0.00024
K2 -0.00052 0.00080 -0.00149
K3 0.00413 0.00741 0.00017
K4 -0.00059 -0.00230 -0.00151
K5 -0.00025 -0.00026 -0.00081
K6 -0.00054 -0.00051 0.00155
K7 -0.00790 0.00563 0.00266
K8 -0.00301 0.00263 -0.00312
K9 -0.00035 -0.00118 0.00095
K10 0.00025 -0.00054 -0.00017
K11 0.00052 -0.00090 -0.00027
K12 0.00049 -0.00346 0.00067
Zn1 -0.00186 -0.00290 0.00307
Zn2 0.00175 0.00068 0.00385
Zn3 -0.00138 -0.00739 0.00092
Sn1 0.00351 0.00899 -0.00476
Sn2 0.00038 0.00057 -0.00425
Sn3 0.05814 0.04804 0.03370
Sn4 0.00267 0.00442 -0.00009
Sn5 0.00113 -0.00090 -0.00405

F14 moved by -0.00444 -0.01433 0.00001
F1 -0.00054 -0.00029 -0.00004
F2 0.00045 -0.00346 0.00038
F3 0.00034 -0.00112 0.00230
F4 0.00009 -0.00082 0.00023
F5 0.00029 0.00010 0.00033
F6 -0.00025 -0.00063 -0.00059
F7 -0.00175 -0.00055 -0.00124
F8 0.00004 -0.00337 0.00010
F9 -0.00043 -0.00172 0.00034
F10 0.00066 -0.00129 -0.00450
F11 -0.00800 0.00348 0.00080
F12 0.00120 0.00260 0.00050
F13 0.00265 0.00003 0.00058
F14 0.07524 0.08812 0.02011
F15 0.00229 0.00328 -0.00117
F16 -0.00031 0.00004 -0.00022
F17 -0.00033 0.00051 0.00045
F18 -0.00115 -0.00114 0.00034
F19 -0.00029 0.00290 0.00465
F20 0.00057 0.00249 0.00233
F21 0.00024 -0.00024 0.00087
F22 0.00074 0.00032 0.00087
F23 -0.00576 -0.01264 0.00180
F24 -0.00106 -0.00144 -0.00154
F25 -0.00010 -0.00033 0.00063
F26 -0.00331 -0.01472 0.00667
F27 -0.00029 -0.00107 -0.00118
F28 -0.00009 0.00016 -0.00129
F29 0.00082 -0.00178 -0.00076
F30 0.00007 -0.00001 0.00212
F31 0.00066 -0.00163 0.00050
F32 0.00148 -0.00323 -0.00377
F33 0.00093 0.00068 -0.00017
F34 -0.00055 -0.00208 0.00038
F35 0.00068 -0.00150 -0.00064
F36 -0.00107 -0.00204 0.00003
Mg1 0.00094 0.00263 0.00035
Mg2 0.00007 0.00146 -0.00130
Mg3 -0.00060 0.00139 -0.00177
Mg4 -0.00031 -0.00001 0.00061
K1 0.00113 -0.00085 -0.00094
K2 -0.00083 0.00046 0.00064
K3 0.00036 -0.00525 0.00144
K4 0.00001 0.00081 0.00291
K5 -0.00018 -0.00049 -0.00041
K6 0.00075 0.00085 -0.00184
K7 0.00570 -0.00859 -0.00123
K8 0.00436 -0.00088 0.00335
K9 -0.00055 0.00077 -0.00026
K10 0.00036 0.00006 -0.00062
K11 -0.00049 0.00206 0.00104
K12 -0.00002 0.00287 0.00071
Zn1 -0.00161 0.00027 0.00049
Zn2 -0.00270 0.00372 -0.00386
Zn3 0.00122 0.00609 0.00046
Sn1 -0.00554 -0.00229 0.00152
Sn2 0.00108 -0.00026 -0.00062
Sn3 -0.06405 -0.05013 -0.03155
Sn4 -0.00208 -0.00474 -0.00376
Sn5 -0.00116 0.00243 0.00385

F14 moved by 0.00258 0.00396 0.01423
F1 0.00043 0.00023 0.00206
F2 -0.00059 0.00180 -0.00196
F3 0.00081 0.00030 0.00036
F4 0.00023 -0.00104 0.00178
F5 0.00029 0.00002 0.00082
F6 -0.00031 0.00080 0.00029
F7 -0.00020 0.00173 -0.00173
F8 -0.00058 0.00107 0.00017
F9 -0.00015 -0.00248 0.01158
F10 0.00179 0.00459 0.00074
F11 0.00190 0.00082 -0.00397
F12 -0.00070 -0.00129 -0.00024
F13 -0.00551 -0.00421 0.00455
F14 -0.04721 -0.03894 -0.04228
F15 0.00168 0.00185 0.00415
F16 0.00104 -0.00170 0.00190
F17 -0.00264 0.00225 0.00519
F18 -0.00462 0.00270 0.00301
F19 -0.00479 -0.00605 -0.01021
F20 0.00101 -0.00126 -0.00216
F21 -0.00002 -0.00093 0.00167
F22 0.00125 -0.00445 -0.00041
F23 0.00523 0.01209 -0.00195
F24 0.00217 -0.00071 0.00150
F25 0.00001 -0.00047 0.00043
F26 -0.00315 -0.00286 -0.00694
F27 0.00028 0.00068 0.00005
F28 0.00147 0.00110 0.00182
F29 -0.00116 0.00017 0.00227
F30 0.00079 -0.00572 0.00256
F31 0.00181 -0.00043 -0.00216
F32 -0.00226 0.00208 0.00386
F33 0.00097 0.00098 0.00074
F34 -0.00015 0.00011 -0.00083
F35 0.00014 0.00194 -0.00191
F36 -0.00078 -0.00012 0.00076
Mg1 -0.00089 -0.00354 -0.00049
Mg2 0.00018 -0.00009 -0.00085
Mg3 0.00068 0.00403 -0.00648
Mg4 -0.00043 0.00010 -0.00097
K1 -0.00005 0.00174 -0.00152
K2 -0.00094 -0.00081 -0.00277
K3 0.00219 -0.00101 0.00422
K4 -0.00054 -0.00239 -0.00225
K5 -0.00078 0.00037 -0.00233
K6 0.00008 0.00097 0.00178
K7 -0.00596 0.00211 0.00499
K8 -0.00324 0.00016 -0.00066
K9 -0.00051 -0.00005 -0.00006
K10 0.00041 0.00029 -0.00137
K11 0.00029 -0.00067 0.00066
K12 0.00073 -0.00181 0.00164
Zn1 -0.00255 -0.00083 0.00447
Zn2 -0.00035 0.00507 0.00266
Zn3 -0.00212 -0.00503 0.00211
Sn1 0.01174 0.00639 -0.00748
Sn2 0.00212 -0.00275 -0.00766
Sn3 0.04976 0.03212 0.04531
Sn4 0.00060 0.00300 -0.00428
Sn5 0.00114 -0.00203 -0.00479

F14 moved by -0.00258 -0.00396 -0.01423
F1 -0.00017 -0.00072 -0.00026
F2 0.00061 -0.00221 0.00168
F3 0.00070 -0.00008 0.00164
F4 -0.00009 0.00025 -0.00133
F5 0.00033 0.00063 -0.00076
F6 -0.00024 -0.00027 -0.00085
F7 -0.00156 0.00027 0.00050
F8 -0.00002 -0.00185 -0.00054
F9 -0.00047 -0.00099 -0.00803
F10 0.00026 -0.00239 -0.00210
F11 -0.00371 0.00378 0.00176
F12 0.00201 0.00411 -0.00065
F13 0.00733 0.00226 -0.00197
F14 0.05157 0.04172 0.04286
F15 -0.00153 0.00013 -0.00288
F16 -0.00190 0.00176 -0.00305
F17 0.00248 -0.00129 -0.00477
F18 0.00337 -0.00624 -0.00031
F19 0.00461 0.00494 0.00799
F20 -0.00083 0.00245 0.00121
F21 0.00053 0.00085 -0.00019
F22 -0.00064 0.00178 0.00011
F23 -0.00693 -0.01462 0.00233
F24 -0.00111 -0.00238 -0.00168
F25 -0.00051 0.00067 -0.00015
F26 0.00448 0.00078 0.00471
F27 -0.00051 -0.00066 -0.00122
F28 -0.00115 -0.00095 -0.00216
F29 0.00182 -0.00217 -0.00227
F30 -0.00007 0.00283 0.00057
F31 -0.00049 -0.00018 0.00197
F32 0.00155 -0.00334 -0.00295
F33 0.00067 0.00025 -0.00081
F34 -0.00019 -0.00019 0.00038
F35 0.00031 0.00038 -0.00018
F36 -0.00117 -0.00175 -0.00035
Mg1 0.00053 0.00161 -0.00128
Mg2 -0.00024 -0.00037 0.00077
Mg3 -0.00172 -0.00091 0.00168
Mg4 0.00017 -0.00110 0.00265
K1 0.00065 -0.00042 0.00030
K2 -0.00042 0.00204 0.00192
K3 0.00208 0.00216 -0.00232
K4 -0.00005 0.00089 0.00362
K5 0.00034 -0.00109 0.00108
K6 0.00011 -0.00060 -0.00205
K7 0.00363 -0.00505 -0.00347
K8 0.00460 0.00155 0.00097
K9 -0.00039 -0.00034 0.00071
K10 0.00021 -0.00077 0.00058
K11 -0.00027 0.00182 0.00014
K12 -0.00025 0.00123 -0.00027
Zn1 -0.00092 -0.00177 -0.00091
Zn2 -0.00053 -0.00063 -0.00257
Zn3 0.00195 0.00380 -0.00073
Sn1 -0.01350 0.00034 0.00418
Sn2 -0.00064 0.00301 0.00276
Sn3 -0.05355 -0.03318 -0.04138
Sn4 0.00003 -0.00334 0.00020
Sn5 -0.00115 0.00355 0.00454

F15 moved by 0.01500 0.00000 0.00002
F1 0.00096 -0.00125 0.00156
F2 0.00006 0.00000 0.00027
F3 0.00116 0.00021 0.00089
F4 0.00004 0.00129 -0.00044
F5 0.00099 -0.00027 -0.00049
F6 -0.00061 -0.00012 -0.00016
F7 -0.00090 0.00112 -0.00005
F8 -0.00038 0.00119 -0.00006
F9 -0.00008 -0.00045 0.00354
F10 0.00098 0.00101 0.00030
F11 -0.00052 0.00163 -0.00132
F12 0.00883 0.01587 -0.00501
F13 0.00096 -0.00067 0.00157
F14 -0.00083 -0.00143 0.00259
F15 -0.09122 -0.04602 -0.02061
F16 -0.00589 0.00101 -0.00307
F17 0.00558 -0.00095 -0.00473
F18 -0.00107 -0.00143 0.00227
F19 0.00030 -0.00029 -0.00042
F20 -0.00770 0.00200 0.00117
F21 0.00015 0.00023 0.00040
F22 0.00031 -0.00124 0.00003
F23 -0.00119 -0.00183 -0.00026
F24 0.01121 0.00252 -0.00225
F25 -0.00017 -0.00017 0.00029
F26 0.00070 -0.00112 -0.00088
F27 0.00046 0.00056 -0.00051
F28 0.00158 0.00106 0.00052
F29 0.00218 -0.00138 -0.00080
F30 0.00034 -0.00104 0.00161
F31 0.00059 -0.00015 0.00011
F32 -0.00052 -0.00095 0.00022
F33 0.00196 -0.00083 0.00178
F34 -0.00014 -0.00007 -0.00010
F35 0.00032 0.00197 -0.00067
F36 -0.00171 -0.00055 0.00015
Mg1 -0.00019 -0.00078 -0.00174
Mg2 -0.00221 -0.00337 0.00037
Mg3 -0.00087 0.00010 -0.00222
Mg4 0.00113 0.00126 0.00123
K1 0.00377 -0.00132 -0.00081
K2 0.00170 0.00114 -0.00581
K3 0.00160 -0.00093 -0.00131
K4 0.00111 -0.00342 0.00148
K5 -0.00007 -0.00080 -0.00055
K6 0.00013 0.00012 -0.00026
K7 -0.00196 -0.00089 0.00110
K8 0.00056 0.00087 -0.00057
K9 0.00032 -0.00127 0.00066
K10 -0.00019 -0.00037 0.00081
K11 0.00002 0.00069 -0.00030
K12 0.00026 -0.00060 0.00069
Zn1 -0.00073 -0.00150 0.00093
Zn2 -0.00052 0.00213 -0.00028
Zn3 -0.00006 -0.00164 0.00074
Sn1 -0.00096 0.00280 -0.00379
Sn2 -0.00448 0.00205 -0.00249
Sn3 0.00250 0.00329 0.00162
Sn4 0.07579 0.03426 0.03328
Sn5 -0.00336 -0.00129 -0.00080

F15 moved by -0.01500 0.00000 -0.00002
F1 -0.00072 0.00076 0.00023
F2 -0.00004 -0.00041 -0.00052
F3 0.00036 0.00003 0.00110
F4 0.00010 -0.00206 0.00086
F5 -0.00034 0.00094 0.00052
F6 0.00006 0.00064 -0.00039
F7 -0.00088 0.00087 -0.00115
F8 -0.00023 -0.00195 -0.00032
F9 -0.00054 -0.00300 -0.00013
F10 0.00105 0.00113 -0.00165
F11 -0.00123 0.00300 -0.00085
F12 -0.00751 -0.01299 0.00405
F13 0.00099 -0.00122 0.00096
F14 0.00246 0.00216 -0.00240
F15 0.08857 0.04399 0.01966
F16 0.00497 -0.00113 0.00193
F17 -0.00559 0.00199 0.00514
F18 -0.00012 -0.00217 0.00043
F19 -0.00050 -0.00086 -0.00178
F20 0.00782 -0.00078 -0.00213
F21 0.00036 -0.00031 0.00107
F22 0.00028 -0.00139 -0.00031
F23 -0.00050 -0.00067 0.00066
F24 -0.01037 -0.00574 0.00213
F25 -0.00033 0.00037 0.00000
F26 0.00057 -0.00108 -0.00127
F27 -0.00069 -0.00055 -0.00067
F28 -0.00132 -0.00094 -0.00088
F29 -0.00149 -0.00063 0.00078
F30 0.00037 -0.00177 0.00152
F31 0.00073 -0.00046 -0.00028
F32 -0.00013 -0.00024 0.00070
F33 -0.00031 0.00206 -0.00189
F34 -0.00020 -0.00001 -0.00033
F35 0.00013 0.00036 -0.00141
F36 -0.00025 -0.00132 0.00026
Mg1 -0.00014 -0.00113 -0.00006
Mg2 0.00216 0.00287 -0.00041
Mg3 -0.00019 0.00297 -0.00252
Mg4 -0.00143 -0.00225 0.00045
K1 -0.00372 0.00312 -0.00020
K2 -0.00311 0.00011 0.00502
K3 0.00268 0.00208 0.00315
K4 -0.00172 0.00191 -0.00007
K5 -0.00036 0.00005 -0.00068
K6 0.00007 0.00024 -0.00003
K7 -0.00039 -0.00204 0.00035
K8 0.00078 0.00082 0.00080
K9 -0.00123 0.00086 0.00002
K10 0.00082 -0.00011 -0.00160
K11 0.00000 0.00047 0.00109
K12 0.00022 0.00002 0.00068
Zn1 -0.00273 -0.00115 0.00260
Zn2 -0.00038 0.00230 0.00031
Zn3 -0.00011 0.00041 0.00063
Sn1 -0.00099 0.00387 0.00047
Sn2 0.00600 -0.00175 -0.00233
Sn3 -0.00349 -0.00218 0.00276
Sn4 -0.07167 -0.03099 -0.03528
Sn5 0.00344 0.00282 0.00060

F15 moved by 0.00444 0.01433 -0.00001
F1 0.00100 -0.00174 0.00159
F2 -0.00001 0.00023 -0.00012
F3 0.00097 0.00154 0.00146
F4 -0.00010 0.00275 -0.00005
F5 0.00001 0.00188 -0.00069
F6 -0.00025 -0.00034 -0.00137
F7 -0.00104 0.00135 0.00018
F8 -0.00037 0.00237 -0.00048
F9 0.00059 0.00032 0.00580
F10 0.00088 0.00073 0.00042
F11 -0.00043 0.00163 0.00022
F12 0.00516 0.01357 -0.00358
F13 0.00114 -0.00052 0.00183
F14 -0.00160 -0.00184 0.00251
F15 -0.07177 -0.08893 -0.01871
F16 0.00290 0.02021 -0.00803
F17 0.00372 -0.00343 -0.00604
F18 -0.00080 -0.00175 0.00217
F19 0.00071 -0.00043 -0.00090
F20 -0.00238 0.00135 0.00156
F21 0.00052 0.00217 -0.00014
F22 0.00029 -0.00107 0.00000
F23 -0.00128 -0.00209 -0.00099
F24 0.00733 -0.00342 -0.00349
F25 -0.00044 0.00049 -0.00044
F26 0.00062 -0.00096 -0.00115
F27 -0.00027 0.00191 -0.00240
F28 0.00003 0.00022 0.00071
F29 0.00078 0.00115 0.00116
F30 0.00031 -0.00047 0.00172
F31 0.00070 -0.00005 -0.00034
F32 0.00042 -0.00259 -0.00088
F33 -0.00011 -0.00175 -0.00117
F34 -0.00007 0.00019 -0.00040
F35 0.00065 0.00278 -0.00063
F36 -0.00141 0.00153 -0.00001
Mg1 -0.00023 -0.00060 -0.00126
Mg2 -0.00119 -0.00645 0.00007
Mg3 -0.00132 -0.00195 -0.00344
Mg4 0.00252 -0.00189 0.00546
K1 -0.00747 0.00888 0.00179
K2 0.00055 0.00365 -0.00457
K3 0.00182 -0.00107 -0.00156
K4 0.00107 0.00333 0.00071
K5 0.00016 -0.00182 -0.00108
K6 0.00007 -0.00020 0.00010
K7 -0.00188 -0.00024 0.00098
K8 0.00062 0.00110 -0.00085
K9 -0.00012 -0.00363 0.00007
K10 -0.00042 -0.00095 0.00149
K11 0.00001 0.00077 0.00013
K12 0.00033 -0.00117 0.00118
Zn1 -0.00085 -0.00269 -0.00064
Zn2 -0.00033 0.00154 0.00026
Zn3 -0.00014 -0.00269 0.00199
Sn1 -0.00137 0.00307 -0.00487
Sn2 -0.00196 0.00538 -0.00219
Sn3 0.00258 0.00477 0.00242
Sn4 0.06252 0.04567 0.03156
Sn5 -0.00138 0.00017 0.00235

F15 moved by -0.00444 -0.01433 0.00001
F1 -0.00074 0.00124 0.00022
F2 0.00003 -0.00065 -0.00013
F3 0.00054 -0.00134 0.00052
F4 0.00024 -0.00357 0.00046
F5 0.00060 -0.00125 0.00074
F6 -0.00029 0.00085 0.00081
F7 -0.00074 0.00064 -0.00138
F8 -0.00023 -0.00318 0.00012
F9 -0.00124 -0.00379 -0.00247
F10 0.00115 0.00141 -0.00177
F11 -0.00133 0.00300 -0.00242
F12 -0.00392 -0.01086 0.00268
F13 0.00081 -0.00136 0.00070
F14 0.00325 0.00259 -0.00233
F15 0.06743 0.08779 0.01774
F16 -0.00365 -0.01932 0.00654
F17 -0.00386 0.00439 0.00648
F18 -0.00041 -0.00184 0.00055
F19 -0.00091 -0.00071 -0.00129
F20 0.00263 -0.00017 -0.00256
F21 -0.00001 -0.00223 0.00159
F22 0.00031 -0.00156 -0.00029
F23 -0.00040 -0.00040 0.00142
F24 -0.00636 0.00035 0.00333
F25 -0.00006 -0.00031 0.00072
F26 0.00064 -0.00124 -0.00100
F27 0.00002 -0.00189 0.00123
F28 0.00027 -0.00006 -0.00107
F29 -0.00013 -0.00315 -0.00120
F30 0.00040 -0.00235 0.00140
F31 0.00062 -0.00056 0.00018
F32 -0.00107 0.00139 0.00183
F33 0.00177 0.00296 0.00112
F34 -0.00027 -0.00027 -0.00003
F35 -0.00021 -0.00046 -0.00145
F36 -0.00051 -0.00340 0.00041
Mg1 -0.00011 -0.00130 -0.00055
Mg2 0.00113 0.00606 -0.00012
Mg3 0.00027 0.00504 -0.00127
Mg4 -0.00274 0.00092 -0.00374
K1 0.00790 -0.00752 -0.00293
K2 -0.00192 -0.00247 0.00381
K3 0.00246 0.00223 0.00343
K4 -0.00187 -0.00573 0.00090
K5 -0.00060 0.00108 -0.00014
K6 0.00013 0.00056 -0.00039
K7 -0.00048 -0.00271 0.00047
K8 0.00072 0.00058 0.00109
K9 -0.00078 0.00325 0.00059
K10 0.00102 0.00048 -0.00228
K11 0.00001 0.00040 0.00065
K12 0.00014 0.00061 0.00018
Zn1 -0.00261 0.00007 0.00420
Zn2 -0.00057 0.00289 -0.00024
Zn3 -0.00001 0.00149 -0.00065
Sn1 -0.00057 0.00357 0.00158
Sn2 0.00345 -0.00514 -0.00268
Sn3 -0.00358 -0.00372 0.00190
Sn4 -0.05711 -0.04272 -0.03326
Sn5 0.00136 0.00138 -0.00255

F15 moved by 0.00258 0.00396 0.01423
F1 0.00032 -0.00144 0.00210
F2 0.00020 -0.00046 0.00101
F3 0.00117 0.00109 0.00118
F4 -0.00012 0.00148 -0.00095
F5 0.00116 0.00041 -0.00144
F6 -0.00062 -0.00152 0.00055
F7 -0.00127 0.00143 0.00091
F8 -0.00044 0.00106 -0.00018
F9 0.00080 0.00138 0.00506
F10 0.00066 0.00103 0.00282
F11 -0.00063 0.00263 0.00012
F12 0.00625 0.01570 -0.00417
F13 0.00108 -0.00044 0.00217
F14 0.00192 0.00081 0.00381
F15 -0.04764 -0.04068 -0.05587
F16 -0.00367 -0.00308 -0.00636
F17 -0.00306 -0.00529 -0.00837
F18 -0.00112 -0.00071 0.00294
F19 0.00033 0.00089 0.00387
F20 -0.00155 0.00118 0.00025
F21 0.00024 0.00014 0.00032
F22 0.00029 -0.00110 0.00066
F23 -0.00201 -0.00354 -0.00012
F24 0.00151 -0.00419 -0.00279
F25 -0.00001 -0.00045 0.00053
F26 0.00210 -0.00263 0.00163
F27 -0.00054 0.00081 -0.00189
F28 -0.00038 0.00182 0.00096
F29 0.00112 -0.00034 -0.00052
F30 0.00019 -0.00072 0.00209
F31 0.00052 -0.00041 0.00051
F32 0.00140 -0.00282 -0.00252
F33 0.00271 -0.00194 0.00051
F34 -0.00034 -0.00059 0.00040
F35 0.00044 0.00221 -0.00039
F36 -0.00095 0.00024 -0.00023
Mg1 0.00052 0.00021 -0.00364
Mg2 -0.00180 -0.00433 0.00113
Mg3 -0.00105 -0.00074 -0.00214
Mg4 0.00006 0.00248 0.00218
K1 -0.00652 0.00580 0.00402
K2 -0.00084 0.00153 0.01215
K3 0.00188 -0.00101 -0.00154
K4 -0.00064 -0.00314 0.00409
K5 0.00005 -0.00156 -0.00065
K6 0.00019 0.00046 -0.00096
K7 -0.00137 -0.00047 0.00006
K8 0.00090 0.00032 -0.00184
K9 0.00009 -0.00160 0.00115
K10 0.00027 0.00040 0.00103
K11 -0.00032 0.00112 -0.00111
K12 0.00016 -0.00032 0.00056
Zn1 -0.00100 -0.00321 -0.00043
Zn2 -0.00078 0.00259 -0.00157
Zn3 0.00030 -0.00089 0.00051
Sn1 -0.00208 0.00112 -0.00752
Sn2 -0.00128 0.00139 -0.00320
Sn3 -0.00072 0.00373 0.00059
Sn4 0.05459 0.03245 0.04388
Sn5 -0.00063 0.00172 0.00408

F15 moved by -0.00258 -0.00396 -0.01423
F1 -0.00005 0.00095 -0.00030
F2 -0.00018 0.00005 -0.00128
F3 0.00035 -0.00087 0.00079
F4 0.00026 -0.00227 0.00139
F5 -0.00052 0.00024 0.00149
F6 0.00007 0.00208 -0.00110
F7 -0.00050 0.00056 -0.00213
F8 -0.00017 -0.00183 -0.00020
F9 -0.00145 -0.00489 -0.00168
F10 0.00139 0.00112 -0.00424
F11 -0.00113 0.00200 -0.00233
F12 -0.00494 -0.01284 0.00329
F13 0.00087 -0.00145 0.00037
F14 -0.00024 -0.00003 -0.00366
F15 0.04511 0.04073 0.05808
F16 0.00277 0.00294 0.00529
F17 0.00286 0.00624 0.00879
F18 -0.00009 -0.00289 -0.00022
F19 -0.00055 -0.00203 -0.00604
F20 0.00182 0.00001 -0.00125
F21 0.00027 -0.00021 0.00117
F22 0.00030 -0.00153 -0.00095
F23 0.00030 0.00102 0.00051
F24 -0.00041 0.00111 0.00257
F25 -0.00049 0.00066 -0.00024
F26 -0.00081 0.00040 -0.00376
F27 0.00030 -0.00077 0.00069
F28 0.00071 -0.00171 -0.00132
F29 -0.00046 -0.00165 0.00053
F30 0.00052 -0.00210 0.00105
F31 0.00081 -0.00020 -0.00069
F32 -0.00202 0.00162 0.00342
F33 -0.00110 0.00320 -0.00058
F34 0.00001 0.00052 -0.00083
F35 0.00000 0.00011 -0.00171
F36 -0.00100 -0.00210 0.00063
Mg1 -0.00089 -0.00215 0.00188
Mg2 0.00173 0.00386 -0.00118
Mg3 0.00001 0.00384 -0.00263
Mg4 -0.00035 -0.00350 -0.00055
K1 0.00706 -0.00446 -0.00527
K2 -0.00037 -0.00025 -0.01430
K3 0.00240 0.00218 0.00342
K4 0.00006 0.00167 -0.00273
K5 -0.00049 0.00083 -0.00060
K6 0.00001 -0.00010 0.00068
K7 -0.00098 -0.00246 0.00143
K8 0.00043 0.00137 0.00209
K9 -0.00100 0.00121 -0.00047
K10 0.00035 -0.00088 -0.00184
K11 0.00034 0.00003 0.00192
K12 0.00032 -0.00025 0.00083
Zn1 -0.00246 0.00059 0.00401
Zn2 -0.00013 0.00185 0.00160
Zn3 -0.00046 -0.00034 0.00089
Sn1 0.00015 0.00557 0.00423
Sn2 0.00278 -0.00113 -0.00170
Sn3 -0.00033 -0.00268 0.00396
Sn4 -0.05144 -0.03078 -0.04740
Sn5 0.00060 -0.00020 -0.00430

F16 moved by 0.01500 0.00000 0.00002
F1 0.00056 0.00019 0.00047
F2 0.00006 -0.00032 0.00052
F3 0.00167 0.00013 -0.00011
F4 0.00087 -0.00040 -0.00022
F5 0.01329 -0.00958 -0.00105
F6 -0.00294 0.00085 0.00194
F7 -0.00083 0.00117 -0.00043
F8 -0.00038 -0.00016 -0.00026
F9 -0.00019 -0.00192 0.00197
F10 0.00092 0.00154 -0.00015
F11 -0.00060 0.00283 -0.00143
F12 0.01174 0.00492 0.00524
F13 0.00067 -0.00151 0.00177
F14 0.00071 0.00030 0.00169
F15 -0.00533 0.00617 -0.00326
F16 -0.07307 0.02772 -0.03346
F17 0.01265 -0.01158 -0.00449
F18 -0.00038 -0.00153 0.00067
F19 -0.00015 0.00009 0.00100
F20 -0.00326 0.00207 -0.00345
F21 -0.00310 -0.00301 0.00189
F22 0.00034 -0.00176 0.00044
F23 -0.00158 -0.00287 0.00041
F24 0.00122 -0.00164 -0.00056
F25 0.00125 -0.00112 0.00255
F26 0.00143 -0.00204 0.00034
F27 0.00012 -0.00070 -0.00044
F28 0.00056 0.00019 -0.00003
F29 0.00117 -0.00241 -0.00089
F30 0.00032 -0.00167 0.00191
F31 0.00054 -0.00048 0.00054
F32 -0.00011 -0.00160 0.00012
F33 0.01198 0.00769 0.00806
F34 -0.00016 -0.00018 0.00006
F35 0.00008 0.00119 -0.00101
F36 -0.00136 -0.00291 -0.00027
Mg1 0.00048 -0.00148 -0.00180
Mg2 -0.00474 -0.00084 0.00313
Mg3 0.00029 0.00282 -0.00222
Mg4 0.01071 -0.00066 0.00036
K1 -0.00258 -0.00155 0.00266
K2 0.00147 -0.00146 -0.00095
K3 0.00201 -0.00031 0.00007
K4 -0.00024 -0.00047 0.00111
K5 -0.00046 0.00098 -0.00101
K6 0.00038 0.00070 -0.00109
K7 -0.00141 -0.00111 0.00020
K8 0.00070 0.00068 -0.00023
K9 0.00223 0.00142 0.00220
K10 -0.00161 -0.00136 0.00119
K11 -0.00021 0.00024 -0.00077
K12 0.00014 0.00015 0.00059
Zn1 -0.00165 -0.00187 0.00259
Zn2 -0.00135 0.00311 -0.00153
Zn3 0.00028 0.00005 0.00030
Sn1 -0.00115 0.00340 -0.00317
Sn2 -0.00430 -0.00090 0.00055
Sn3 -0.00007 0.00213 -0.00097
Sn4 0.03325 -0.01500 0.01727
Sn5 -0.00090 0.00363 0.00083

F16 moved by -0.01500 0.00000 -0.00002
F1 -0.00031 -0.00069 0.00133
F2 -0.00004 -0.00010 -0.00078
F3 -0.00014 0.00010 0.00212
F4 -0.00075 -0.00037 0.00065
F5 -0.01291 0.01050 0.00108
F6 0.00239 -0.00032 -0.00240
F7 -0.00094 0.00082 -0.00077
F8 -0.00023 -0.00061 -0.00011
F9 -0.00045 -0.00154 0.00143
F10 0.00111 0.00061 -0.00121
F11 -0.00115 0.00181 -0.00076
F12 -0.01014 -0.00199 -0.00590
F13 0.00127 -0.00038 0.00077
F14 0.00095 0.00046 -0.00150
F15 0.00553 -0.00403 0.00442
F16 0.07187 -0.02690 0.03206
F17 -0.01249 0.01214 0.00478
F18 -0.00082 -0.00207 0.00204
F19 -0.00006 -0.00123 -0.00317
F20 0.00346 -0.00085 0.00235
F21 0.00363 0.00283 -0.00036
F22 0.00026 -0.00087 -0.00073
F23 -0.00012 0.00035 0.00000
F24 -0.00018 -0.00147 0.00036
F25 -0.00174 0.00133 -0.00228
F26 -0.00016 -0.00017 -0.00247
F27 -0.00035 0.00071 -0.00075
F28 -0.00028 -0.00006 -0.00034
F29 -0.00049 0.00039 0.00087
F30 0.00038 -0.00115 0.00122
F31 0.00079 -0.00013 -0.00071
F32 -0.00052 0.00039 0.00080
F33 -0.01052 -0.00659 -0.00834
F34 -0.00018 0.00010 -0.00049
F35 0.00036 0.00113 -0.00109
F36 -0.00058 0.00105 0.00068
Mg1 -0.00080 -0.00044 -0.00001
Mg2 0.00469 0.00031 -0.00321
Mg3 -0.00132 0.00028 -0.00252
Mg4 -0.01162 0.00015 0.00039
K1 0.00296 0.00282 -0.00377
K2 -0.00283 0.00267 0.00009
K3 0.00228 0.00147 0.00179
K4 -0.00035 -0.00103 0.00029
K5 0.00002 -0.00173 -0.00022
K6 -0.00019 -0.00033 0.00079
K7 -0.00095 -0.00182 0.00126
K8 0.00064 0.00100 0.00047
K9 -0.00315 -0.00184 -0.00155
K10 0.00238 0.00091 -0.00203
K11 0.00023 0.00092 0.00157
K12 0.00033 -0.00072 0.00078
Zn1 -0.00184 -0.00076 0.00096
Zn2 0.00046 0.00132 0.00156
Zn3 -0.00044 -0.00127 0.00107
Sn1 -0.00080 0.00327 -0.00016
Sn2 0.00578 0.00125 -0.00538
Sn3 -0.00094 -0.00103 0.00532
Sn4 -0.03186 0.01347 -0.01983
Sn5 0.00088 -0.00207 -0.00104

F16 moved by 0.00444 0.01433 -0.00001
F1 0.00055 -0.00124 0.00180
F2 0.00000 -0.00034 -0.00028
F3 0.00087 -0.00059 0.00249
F4 0.00100 0.00146 0.00044
F5 -0.00603 0.00160 0.00049
F6 -0.00046 -0.00264 -0.00215
F7 -0.00093 0.00062 -0.00044
F8 0.00007 0.00051 0.00104
F9 -0.00009 -0.00009 0.00166
F10 0.00098 0.00059 -0.00026
F11 -0.00115 0.00150 -0.00153
F12 0.00767 -0.00239 0.00576
F13 0.00161 0.00082 0.00023
F14 0.00079 0.00034 -0.00118
F15 -0.00053 0.02152 -0.00897
F16 0.00395 -0.07399 0.01799
F17 -0.00723 0.00271 0.00255
F18 -0.00107 -0.00134 0.00234
F19 0.00008 -0.00082 -0.00256
F20 0.00060 -0.00313 -0.00032
F21 0.00026 0.01198 -0.00779
F22 0.00026 -0.00068 -0.00078
F23 -0.00024 0.00028 -0.00003
F24 0.00124 -0.00001 -0.00008
F25 -0.00114 -0.00010 -0.00148
F26 -0.00001 -0.00005 -0.00240
F27 -0.00063 0.00223 -0.00069
F28 0.00043 0.00104 0.00030
F29 -0.00082 0.00234 0.00111
F30 0.00101 -0.00027 0.00019
F31 0.00073 -0.00016 -0.00047
F32 -0.00053 0.00028 0.00050
F33 0.00535 -0.00108 0.00380
F34 -0.00012 -0.00029 -0.00081
F35 0.00007 0.00062 -0.00041
F36 -0.00051 0.00180 0.00048
Mg1 -0.00053 0.00051 -0.00063
Mg2 -0.00043 -0.00194 -0.00253
Mg3 -0.00268 -0.00398 -0.00135
Mg4 0.00458 0.01134 0.00282
K1 0.00006 0.00439 -0.00053
K2 -0.00014 -0.00044 -0.00378
K3 0.00215 0.00183 0.00068
K4 -0.00061 -0.00324 0.00080
K5 0.00038 -0.00231 -0.00010
K6 0.00003 -0.00023 0.00138
K7 -0.00108 -0.00208 0.00149
K8 0.00068 0.00073 0.00017
K9 -0.00025 0.00412 0.00087
K10 -0.00229 0.00205 0.00155
K11 0.00009 0.00128 0.00017
K12 0.00030 -0.00080 0.00055
Zn1 -0.00171 0.00056 0.00108
Zn2 -0.00018 0.00145 0.00179
Zn3 -0.00023 -0.00172 -0.00005
Sn1 -0.00110 0.00162 -0.00059
Sn2 0.00085 -0.00127 -0.00512
Sn3 -0.00075 -0.00108 0.00501
Sn4 -0.00378 0.03057 -0.01422
Sn5 0.00061 -0.00440 -0.00061

F16 moved by -0.00444 -0.01433 0.00001
F1 -0.00030 0.00074 0.00001
F2 0.00003 -0.00008 0.00003
F3 0.00064 0.00080 -0.00050
F4 -0.00084 -0.00224 -0.00001
F5 0.00665 -0.00101 -0.00045
F6 -0.00010 0.00316 0.00167
F7 -0.00084 0.00137 -0.00076
F8 -0.00067 -0.00128 -0.00140
F9 -0.00055 -0.00336 0.00172
F10 0.00106 0.00156 -0.00110
F11 -0.00060 0.00313 -0.00067
F12 -0.00627 0.00518 -0.00661
F13 0.00034 -0.00269 0.00229
F14 0.00087 0.00042 0.00135
F15 0.00061 -0.02039 0.01055
F16 -0.00523 0.07449 -0.02020
F17 0.00711 -0.00171 -0.00214
F18 -0.00014 -0.00225 0.00038
F19 -0.00029 -0.00032 0.00037
F20 -0.00042 0.00434 -0.00075
F21 0.00022 -0.01179 0.00902
F22 0.00034 -0.00195 0.00049
F23 -0.00145 -0.00278 0.00044
F24 -0.00021 -0.00308 -0.00012
F25 0.00064 0.00028 0.00177
F26 0.00128 -0.00216 0.00025
F27 0.00039 -0.00219 -0.00049
F28 -0.00011 -0.00090 -0.00066
F29 0.00149 -0.00431 -0.00112
F30 -0.00029 -0.00255 0.00293
F31 0.00059 -0.00045 0.00030
F32 -0.00010 -0.00147 0.00042
F33 -0.00371 0.00235 -0.00389
F34 -0.00022 0.00021 0.00039
F35 0.00037 0.00170 -0.00167
F36 -0.00144 -0.00365 -0.00008
Mg1 0.00020 -0.00243 -0.00118
Mg2 0.00035 0.00149 0.00248
Mg3 0.00160 0.00701 -0.00338
Mg4 -0.00486 -0.01227 -0.00116
K1 0.00045 -0.00312 -0.00060
K2 -0.00123 0.00160 0.00292
K3 0.00213 -0.00066 0.00118
K4 0.00002 0.00176 0.00059
K5 -0.00081 0.00156 -0.00113
K6 0.00016 0.00060 -0.00166
K7 -0.00127 -0.00086 -0.00003
K8 0.00066 0.00096 0.00007
K9 -0.00068 -0.00401 0.00011
K10 0.00293 -0.00249 -0.00236
K11 -0.00007 -0.00012 0.00061
K12 0.00017 0.00023 0.00082
Zn1 -0.00175 -0.00317 0.00247
Zn2 -0.00072 0.00299 -0.00177
Zn3 0.00007 0.00049 0.00141
Sn1 -0.00084 0.00504 -0.00271
Sn2 0.00062 0.00153 0.00024
Sn3 -0.00027 0.00215 -0.00064
Sn4 0.00491 -0.03127 0.01096
Sn5 -0.00061 0.00590 0.00040

F16 moved by 0.00258 0.00396 0.01423
F1 -0.00057 0.00128 0.00104
F2 0.00045 -0.00034 0.00253
F3 0.00038 0.00098 0.00088
F4 0.00006 -0.00057 -0.00169
F5 0.00402 -0.00289 -0.00515
F6 -0.00239 0.00064 0.01370
F7 -0.00152 0.00183 0.00138
F8 -0.00007 0.00030 0.00021
F9 -0.00026 -0.00138 0.00170
F10 0.00090 0.00243 0.00144
F11 -0.00156 0.00209 0.00008
F12 0.00890 0.00386 0.00066
F13 0.00054 -0.00174 0.00201
F14 0.00069 0.00004 0.00247
F15 -0.00294 0.00085 -0.00605
F16 -0.03666 0.01052 -0.08115
F17 -0.00537 0.00474 -0.00596
F18 -0.00074 -0.00103 0.00180
F19 0.00011 0.00018 0.00216
F20 -0.00107 -0.00013 0.01467
F21 -0.00120 -0.00913 0.00174
F22 0.00032 -0.00198 0.00089
F23 -0.00162 -0.00298 0.00092
F24 0.00094 -0.00277 -0.00087
F25 0.00174 -0.00196 0.00268
F26 0.00175 -0.00253 0.00146
F27 -0.00007 0.00035 -0.00018
F28 0.00049 0.00106 0.00001
F29 0.00161 -0.00216 -0.00225
F30 0.00004 -0.00245 0.00221
F31 0.00027 -0.00027 0.00167
F32 -0.00001 -0.00184 -0.00009
F33 0.01335 0.00715 0.00497
F34 -0.00088 -0.00067 0.00141
F35 0.00077 0.00286 0.00041
F36 -0.00154 -0.00162 -0.00038
Mg1 0.00226 -0.00295 -0.00639
Mg2 -0.00183 -0.00190 0.00340
Mg3 0.00071 0.00419 -0.00056
Mg4 0.00132 0.00290 0.01301
K1 -0.00107 0.00044 0.00413
K2 0.00000 -0.00540 -0.00128
K3 0.00156 -0.00052 -0.00112
K4 -0.00028 -0.00048 0.00157
K5 -0.00056 0.00071 -0.00005
K6 0.00024 0.00160 -0.00229
K7 -0.00137 -0.00072 -0.00058
K8 0.00082 0.00051 -0.00133
K9 0.00012 0.00461 0.00697
K10 0.00290 0.00135 0.00100
K11 -0.00077 -0.00004 -0.00226
K12 0.00032 -0.00028 -0.00036
Zn1 0.00117 -0.00400 -0.00220
Zn2 -0.00104 0.00395 -0.00309
Zn3 -0.00033 -0.00086 -0.00167
Sn1 -0.00112 0.00294 -0.00471
Sn2 -0.00129 -0.00459 -0.00141
Sn3 0.00000 0.00332 -0.00285
Sn4 0.02008 -0.01061 0.03797
Sn5 -0.00071 0.00312 0.00217

F16 moved by -0.00258 -0.00396 -0.01423
F1 0.00084 -0.00180 0.00078
F2 -0.00043 -0.00007 -0.00281
F3 0.00113 -0.00075 0.00109
F4 0.00008 -0.00022 0.00212
F5 -0.00329 0.00349 0.00522
F6 0.00189 -0.00009 -0.01459
F7 -0.00026 0.00016 -0.00259
F8 -0.00053 -0.00108 -0.00060
F9 -0.00038 -0.00209 0.00171
F10 0.00114 -0.00030 -0.00282
F11 -0.00021 0.00253 -0.00227
F12 -0.00742 -0.00101 -0.00155
F13 0.00141 -0.00014 0.00053
F14 0.00096 0.00071 -0.00229
F15 0.00310 0.00135 0.00721
F16 0.03585 -0.01049 0.07983
F17 0.00512 -0.00368 0.00645
F18 -0.00047 -0.00257 0.00093
F19 -0.00032 -0.00132 -0.00435
F20 0.00117 0.00132 -0.01507
F21 0.00172 0.00906 -0.00020
F22 0.00028 -0.00065 -0.00117
F23 -0.00007 0.00048 -0.00052
F24 0.00012 -0.00033 0.00066
F25 -0.00226 0.00218 -0.00240
F26 -0.00048 0.00032 -0.00361
F27 -0.00017 -0.00032 -0.00101
F28 -0.00018 -0.00093 -0.00036
F29 -0.00092 0.00015 0.00223
F30 0.00067 -0.00036 0.00093
F31 0.00105 -0.00034 -0.00185
F32 -0.00062 0.00064 0.00101
F33 -0.01196 -0.00601 -0.00511
F34 0.00055 0.00060 -0.00184
F35 -0.00032 -0.00052 -0.00251
F36 -0.00041 -0.00025 0.00077
Mg1 -0.00264 0.00106 0.00463
Mg2 0.00176 0.00143 -0.00341
Mg3 -0.00176 -0.00110 -0.00420
Mg4 -0.00274 -0.00305 -0.01284
K1 0.00163 0.00086 -0.00530
K2 -0.00137 0.00664 0.00037
K3 0.00271 0.00168 0.00299
K4 -0.00031 -0.00102 -0.00017
K5 0.00012 -0.00144 -0.00119
K6 -0.00004 -0.00126 0.00200
K7 -0.00099 -0.00221 0.00205
K8 0.00051 0.00118 0.00157
K9 -0.00104 -0.00458 -0.00609
K10 -0.00227 -0.00183 -0.00185
K11 0.00080 0.00121 0.00306
K12 0.00015 -0.00029 0.00174
Zn1 -0.00458 0.00134 0.00574
Zn2 0.00014 0.00047 0.00312
Zn3 0.00017 -0.00038 0.00306
Sn1 -0.00082 0.00374 0.00139
Sn2 0.00280 0.00489 -0.00350
Sn3 -0.00100 -0.00222 0.00722
Sn4 -0.01829 0.00879 -0.04056
Sn5 0.00069 -0.00157 -0.00237

F17 moved by 0.01500 0.00000 0.00002
F1 -0.00391 0.00170 -0.00539
F2 -0.00014 -0.00007 -0.00068
F3 0.00105 -0.00045 0.00095
F4 0.00015 -0.00119 0.00109
F5 0.00126 0.00005 0.00088
F6 0.00032 -0.00021 0.00145
F7 -0.00084 0.00092 -0.00211
F8 -0.00036 -0.00074 -0.00015
F9 0.00229 -0.00363 0.00154
F10 0.00106 0.00158 -0.00076
F11 -0.00069 0.00236 -0.00211
F12 -0.00140 0.00022 0.00172
F13 0.00160 -0.00330 -0.00002
F14 0.00086 0.00063 -0.00269
F15 0.00558 0.00320 -0.00402
F16 0.01197 -0.01116 -0.00515
F17 -0.06078 0.02654 0.03738
F18 0.00529 -0.00433 -0.01298
F19 -0.00036 -0.00213 -0.00494
F20 0.00547 -0.00381 -0.00411
F21 0.00007 -0.00156 0.00156
F22 0.00037 -0.00192 -0.00079
F23 -0.00006 0.00030 -0.00002
F24 0.00049 -0.00089 0.00121
F25 0.00005 0.00029 0.00013
F26 -0.00038 -0.00045 -0.00312
F27 0.00011 -0.00028 -0.00019
F28 -0.00833 0.00084 0.00063
F29 -0.00084 -0.00211 0.00227
F30 0.00058 -0.00235 0.00146
F31 0.00092 -0.00037 -0.00074
F32 -0.00108 0.00064 0.00214
F33 0.00630 0.00345 -0.00042
F34 -0.00035 0.00039 -0.00065
F35 0.00005 0.00033 -0.00183
F36 -0.00107 -0.00159 0.00048
Mg1 0.00176 -0.00217 -0.00019
Mg2 0.00028 0.00097 -0.00088
Mg3 -0.00078 0.00467 -0.00362
Mg4 -0.00448 0.00009 -0.00276
K1 -0.00245 -0.00010 -0.00314
K2 0.00300 0.00112 0.00041
K3 0.00258 0.00155 0.00244
K4 -0.00099 -0.00132 -0.00046
K5 -0.00004 0.00065 -0.00111
K6 0.00009 0.00065 0.00034
K7 -0.00109 -0.00187 0.00149
K8 0.00148 0.00115 0.00195
K9 -0.00055 0.00160 0.00023
K10 0.00268 0.00214 -0.00246
K11 -0.00074 -0.00055 0.00157
K12 0.00033 -0.00030 0.00100
Zn1 -0.00315 -0.00004 0.00449
Zn2 -0.00043 0.00253 0.00116
Zn3 -0.00041 -0.00053 0.00121
Sn1 -0.00429 0.00792 0.00305
Sn2 0.03753 -0.02262 -0.00583
Sn3 -0.00057 -0.00152 0.00707
Sn4 0.00320 0.00491 -0.00429
Sn5 0.00184 0.00020 -0.00430

F17 moved by -0.01500 0.00000 -0.00002
F1 0.00405 -0.00217 0.00728
F2 0.00017 -0.00034 0.00041
F3 0.00046 0.00067 0.00104
F4 0.00000 0.00039 -0.00065
F5 -0.00065 0.00062 -0.00083
F6 -0.00085 0.00076 -0.00203
F7 -0.00093 0.00108 0.00090
F8 -0.00024 -0.00003 -0.00022
F9 -0.00291 0.00014 0.00185
F10 0.00099 0.00057 -0.00063
F11 -0.00106 0.00227 -0.00009
F12 0.00268 0.00259 -0.00263
F13 0.00036 0.00140 0.00253
F14 0.00080 0.00012 0.00284
F15 -0.00560 -0.00126 0.00552
F16 -0.01317 0.01165 0.00416
F17 0.06069 -0.02437 -0.03630
F18 -0.00645 0.00073 0.01560
F19 0.00015 0.00097 0.00271
F20 -0.00516 0.00489 0.00304
F21 0.00045 0.00150 -0.00009
F22 0.00023 -0.00072 0.00050
F23 -0.00162 -0.00278 0.00042
F24 0.00055 -0.00223 -0.00140
F25 -0.00056 -0.00008 0.00015
F26 0.00163 -0.00175 0.00095
F27 -0.00034 0.00031 -0.00099
F28 0.00854 -0.00067 -0.00097
F29 0.00150 0.00010 -0.00227
F30 0.00013 -0.00048 0.00167
F31 0.00040 -0.00024 0.00056
F32 0.00044 -0.00183 -0.00120
F33 -0.00455 -0.00222 0.00027
F34 0.00002 -0.00048 0.00022
F35 0.00039 0.00198 -0.00027
F36 -0.00087 -0.00027 -0.00008
Mg1 -0.00213 0.00025 -0.00160
Mg2 -0.00033 -0.00143 0.00081
Mg3 -0.00029 -0.00157 -0.00114
Mg4 0.00422 -0.00115 0.00448
K1 0.00309 0.00141 0.00192
K2 -0.00489 -0.00011 -0.00156
K3 0.00170 -0.00038 -0.00056
K4 0.00040 -0.00016 0.00184
K5 -0.00039 -0.00138 -0.00013
K6 0.00011 -0.00029 -0.00062
K7 -0.00126 -0.00106 -0.00002
K8 -0.00014 0.00053 -0.00170
K9 -0.00036 -0.00200 0.00042
K10 -0.00209 -0.00264 0.00167
K11 0.00077 0.00170 -0.00076
K12 0.00014 -0.00027 0.00038
Zn1 -0.00034 -0.00258 -0.00092
Zn2 -0.00047 0.00191 -0.00112
Zn3 0.00024 -0.00070 0.00017
Sn1 0.00233 -0.00121 -0.00631
Sn2 -0.03474 0.02149 -0.00010
Sn3 -0.00042 0.00259 -0.00266
Sn4 -0.00300 -0.00515 0.00086
Sn5 -0.00183 0.00135 0.00405

F17 moved by 0.00444 0.01433 -0.00001
F1 0.00067 -0.00559 -0.00017
F2 -0.00004 -0.00038 -0.00016
F3 0.00114 0.00054 0.00169
F4 -0.00009 0.00165 0.00035
F5 0.00090 0.00162 0.00027
F6 -0.00106 -0.00062 -0.00168
F7 -0.00091 0.00075 -0.00021
F8 -0.00043 0.00049 0.00025
F9 -0.00098 0.00035 0.00213
F10 0.00074 0.00029 0.00013
F11 -0.00092 0.00215 -0.00039
F12 -0.00091 0.00284 0.00572
F13 0.00080 0.00058 0.00165
F14 0.00091 0.00039 0.00104
F15 0.00031 -0.00181 -0.00533
F16 -0.00807 0.00235 0.00277
F17 0.00601 -0.04869 -0.00204
F18 -0.00301 0.00011 0.00897
F19 0.00022 0.00032 0.00079
F20 0.00043 0.00108 0.00005
F21 -0.00014 0.00164 0.00040
F22 0.00038 -0.00040 -0.00002
F23 -0.00121 -0.00179 0.00006
F24 -0.00011 -0.00328 -0.00103
F25 0.00021 0.00068 -0.00082
F26 0.00098 -0.00093 -0.00064
F27 -0.00107 0.00118 -0.00198
F28 -0.00201 0.00374 0.00225
F29 -0.00065 0.00111 0.00024
F30 0.00017 0.00109 0.00061
F31 0.00073 -0.00024 -0.00035
F32 0.00065 -0.00162 -0.00183
F33 0.00370 -0.00469 -0.00255
F34 -0.00008 -0.00015 -0.00119
F35 0.00026 0.00140 -0.00080
F36 0.00020 0.00175 -0.00007
Mg1 -0.00008 0.00084 -0.00026
Mg2 -0.00129 -0.00367 -0.00113
Mg3 0.00003 -0.00227 -0.00209
Mg4 0.00047 -0.00113 0.00270
K1 -0.00173 0.00228 -0.00233
K2 0.00437 0.00553 0.00204
K3 0.00216 0.00063 0.00000
K4 -0.00026 -0.00135 0.00156
K5 -0.00047 -0.00239 -0.00049
K6 0.00021 -0.00045 0.00015
K7 -0.00113 -0.00137 0.00067
K8 0.00047 0.00078 -0.00119
K9 -0.00008 -0.00167 -0.00020
K10 0.00244 0.01083 -0.00391
K11 -0.00007 0.00175 0.00042
K12 0.00011 -0.00053 0.00092
Zn1 -0.00165 -0.00136 0.00055
Zn2 -0.00077 0.00088 0.00104
Zn3 0.00039 -0.00106 0.00097
Sn1 0.00020 -0.00022 -0.00413
Sn2 -0.01037 0.02427 0.00166
Sn3 -0.00102 0.00113 0.00081
Sn4 0.00980 0.00900 -0.00914
Sn5 0.00053 0.00160 0.00267

F17 moved by -0.00444 -0.01433 0.00001
F1 -0.00045 0.00508 0.00211
F2 0.00006 -0.00004 -0.00010
F3 0.00039 -0.00033 0.00032
F4 0.00022 -0.00241 0.00009
F5 -0.00025 -0.00096 -0.00022
F6 0.00051 0.00114 0.00111
F7 -0.00086 0.00123 -0.00099
F8 -0.00018 -0.00126 -0.00060
F9 0.00032 -0.00379 0.00125
F10 0.00130 0.00185 -0.00151
F11 -0.00083 0.00248 -0.00181
F12 0.00219 0.00011 -0.00641
F13 0.00115 -0.00244 0.00088
F14 0.00075 0.00037 -0.00088
F15 -0.00022 0.00382 0.00664
F16 0.00713 -0.00234 -0.00389
F17 -0.00658 0.04874 0.00364
F18 0.00177 -0.00371 -0.00621
F19 -0.00042 -0.00147 -0.00301
F20 -0.00012 0.00000 -0.00111
F21 0.00065 -0.00169 0.00106
F22 0.00022 -0.00223 -0.00027
F23 -0.00047 -0.00069 0.00034
F24 0.00117 0.00020 0.00083
F25 -0.00070 -0.00047 0.00108
F26 0.00027 -0.00126 -0.00153
F27 0.00085 -0.00117 0.00082
F28 0.00240 -0.00378 -0.00276
F29 0.00135 -0.00311 -0.00028
F30 0.00054 -0.00386 0.00249
F31 0.00059 -0.00037 0.00017
F32 -0.00131 0.00046 0.00279
F33 -0.00199 0.00591 0.00243
F34 -0.00025 0.00006 0.00074
F35 0.00018 0.00091 -0.00129
F36 -0.00217 -0.00364 0.00048
Mg1 -0.00028 -0.00273 -0.00153
Mg2 0.00121 0.00317 0.00104
Mg3 -0.00107 0.00529 -0.00264
Mg4 -0.00076 0.00013 -0.00101
K1 0.00232 -0.00094 0.00110
K2 -0.00595 -0.00433 -0.00302
K3 0.00213 0.00055 0.00187
K4 -0.00033 -0.00015 -0.00017
K5 0.00004 0.00164 -0.00074
K6 -0.00001 0.00081 -0.00042
K7 -0.00123 -0.00157 0.00080
K8 0.00086 0.00091 0.00144
K9 -0.00082 0.00128 0.00085
K10 -0.00167 -0.01037 0.00268
K11 0.00009 -0.00058 0.00038
K12 0.00036 -0.00005 0.00045
Zn1 -0.00184 -0.00125 0.00302
Zn2 -0.00013 0.00353 -0.00098
Zn3 -0.00056 -0.00017 0.00040
Sn1 -0.00213 0.00685 0.00084
Sn2 0.01216 -0.02397 -0.00683
Sn3 0.00002 -0.00008 0.00359
Sn4 -0.00907 -0.00920 0.00475
Sn5 -0.00058 -0.00013 -0.00287

F17 moved by 0.00258 0.00396 0.01423
F1 -0.00697 -0.00053 0.02622
F2 0.00062 -0.00087 0.00216
F3 0.00016 0.00154 0.00101
F4 -0.00010 0.00058 -0.00153
F5 0.00034 0.00065 -0.00204
F6 0.00112 -0.00216 0.00050
F7 -0.00160 0.00168 0.00345
F8 -0.00029 0.00045 -0.00014
F9 -0.00146 0.00119 0.00245
F10 0.00168 0.00138 0.00254
F11 -0.00161 0.00241 0.00107
F12 0.00185 0.00492 -0.00079
F13 0.00037 0.00081 0.00260
F14 0.00107 0.00011 0.00516
F15 -0.00401 -0.00438 -0.00795
F16 -0.00575 0.00331 -0.00658
F17 0.03189 -0.02431 -0.09182
F18 -0.00424 0.00142 0.01017
F19 0.00042 0.00217 0.00651
F20 -0.01283 0.01331 0.00873
F21 0.00043 0.00033 -0.00043
F22 0.00033 -0.00069 0.00120
F23 -0.00284 -0.00542 0.00074
F24 -0.00010 -0.00327 -0.00256
F25 -0.00022 -0.00074 0.00046
F26 0.00306 -0.00323 0.00335
F27 -0.00074 0.00052 -0.00161
F28 -0.00005 0.00631 0.00255
F29 0.00170 -0.00050 -0.00247
F30 0.00014 -0.00078 0.00198
F31 0.00011 -0.00042 0.00147
F32 0.00172 -0.00346 -0.00249
F33 -0.00036 -0.00342 -0.00222
F34 -0.00056 -0.00209 0.00137
F35 0.00080 0.00328 0.00068
F36 -0.00067 0.00017 -0.00043
Mg1 -0.00297 0.00226 -0.00807
Mg2 -0.00110 -0.00330 0.00206
Mg3 -0.00052 -0.00101 -0.00062
Mg4 0.00060 0.00159 0.00531
K1 -0.00048 0.00136 0.00154
K2 0.00311 0.00342 0.00416
K3 0.00117 -0.00150 -0.00233
K4 0.00013 -0.00045 0.00289
K5 -0.00034 -0.00204 0.00019
K6 0.00015 0.00061 -0.00162
K7 -0.00121 -0.00055 -0.00070
K8 0.00044 -0.00064 -0.00370
K9 -0.00014 -0.00229 0.00161
K10 0.00023 0.00132 0.00266
K11 0.00086 0.00194 -0.00222
K12 0.00009 0.00000 -0.00019
Zn1 0.00154 -0.00475 -0.00402
Zn2 -0.00057 0.00318 -0.00271
Zn3 0.00046 -0.00034 -0.00081
Sn1 0.00028 -0.00189 -0.00921
Sn2 0.00026 0.00387 -0.00152
Sn3 -0.00136 0.00519 -0.00704
Sn4 -0.00250 0.00174 0.05400
Sn5 -0.00151 0.00194 0.00642

F17 moved by -0.00258 -0.00396 -0.01423
F1 0.00753 0.00011 -0.02546
F2 -0.00060 0.00046 -0.00241
F3 0.00134 -0.00130 0.00095
F4 0.00023 -0.00137 0.00194
F5 0.00029 -0.00001 0.00207
F6 -0.00168 0.00270 -0.00103
F7 -0.00017 0.00031 -0.00466
F8 -0.00031 -0.00122 -0.00025
F9 0.00080 -0.00463 0.00096
F10 0.00034 0.00076 -0.00390
F11 -0.00016 0.00221 -0.00325
F12 -0.00057 -0.00203 -0.00004
F13 0.00158 -0.00268 -0.00005
F14 0.00059 0.00064 -0.00492
F15 0.00418 0.00632 0.00903
F16 0.00494 -0.00330 0.00528
F17 -0.03085 0.02556 0.09058
F18 0.00296 -0.00498 -0.00724
F19 -0.00062 -0.00328 -0.00862
F20 0.01289 -0.01193 -0.00962
F21 0.00009 -0.00040 0.00189
F22 0.00027 -0.00195 -0.00147
F23 0.00113 0.00286 -0.00034
F24 0.00114 0.00015 0.00234
F25 -0.00028 0.00093 -0.00015
F26 -0.00176 0.00099 -0.00544
F27 0.00050 -0.00049 0.00040
F28 0.00046 -0.00637 -0.00299
F29 -0.00102 -0.00149 0.00244
F30 0.00057 -0.00204 0.00117
F31 0.00121 -0.00019 -0.00164
F32 -0.00233 0.00222 0.00337
F33 0.00195 0.00462 0.00216
F34 0.00022 0.00202 -0.00179
F35 -0.00034 -0.00093 -0.00276
F36 -0.00127 -0.00202 0.00082
Mg1 0.00267 -0.00421 0.00628
Mg2 0.00103 0.00281 -0.00207
Mg3 -0.00054 0.00408 -0.00412
Mg4 -0.00086 -0.00257 -0.00363
K1 0.00113 -0.00002 -0.00267
K2 -0.00483 -0.00234 -0.00520
K3 0.00309 0.00264 0.00418
K4 -0.00072 -0.00104 -0.00147
K5 -0.00009 0.00130 -0.00143
K6 0.00005 -0.00025 0.00131
K7 -0.00115 -0.00238 0.00216
K8 0.00089 0.00233 0.00392
K9 -0.00076 0.00188 -0.00092
K10 0.00038 -0.00181 -0.00344
K11 -0.00085 -0.00077 0.00299
K12 0.00039 -0.00057 0.00157
Zn1 -0.00498 0.00209 0.00755
Zn2 -0.00033 0.00126 0.00269
Zn3 -0.00062 -0.00089 0.00219
Sn1 -0.00219 0.00850 0.00582
Sn2 0.00186 -0.00428 -0.00404
Sn3 0.00036 -0.00402 0.01127
Sn4 0.00133 -0.00163 -0.05436
Sn5 0.00148 -0.00039 -0.00656

F18 moved by 0.01500 0.00000 0.00002
F1 0.01080 -0.01161 -0.00361
F2 0.00018 -0.00040 -0.00032
F3 0.00086 -0.00005 0.00108
F4 0.00019 -0.00084 0.00146
F5 0.00033 -0.00018 0.00037
F6 0.00039 -0.00035 0.00023
F7 0.00028 -0.00025 0.00106
F8 -0.00025 -0.00049 -0.00037
F9 -0.00142 -0.00007 0.00688
F10 0.00808 0.00363 -0.00188
F11 -0.00074 0.00291 -0.00066
F12 0.00067 0.00099 -0.00054
F13 -0.00532 0.00401 0.00288
F14 0.00093 0.00093 -0.00430
F15 -0.00039 0.00094 0.00018
F16 -0.00020 -0.00053 -0.00060
F17 0.00583 -0.00388 -0.00346
F18 -0.05800 0.03577 0.01190
F19 -0.00600 0.00243 -0.00355
F20 0.00032 0.00031 -0.00106
F21 -0.00025 -0.00064 0.00150
F22 0.00428 -0.00307 -0.00106
F23 -0.00111 -0.00159 -0.00039
F24 0.00043 -0.00120 -0.00167
F25 0.00036 -0.00131 0.00108
F26 -0.00029 -0.00402 -0.00580
F27 -0.00080 0.00066 -0.00170
F28 0.00385 0.00179 -0.00232
F29 -0.00047 0.00019 0.00070
F30 0.00039 -0.00996 0.00629
F31 0.00108 -0.00122 -0.00096
F32 0.00074 -0.00145 -0.00235
F33 -0.00109 -0.00172 0.00121
F34 -0.00059 -0.00261 0.00003
F35 -0.00031 0.00071 -0.00115
F36 -0.00013 0.00059 0.00014
Mg1 -0.00423 0.00074 -0.00338
Mg2 -0.00049 0.00007 -0.00049
Mg3 0.00236 0.00164 -0.00639
Mg4 0.00019 0.00125 -0.00009
K1 0.00064 0.00145 0.00035
K2 -0.00265 -0.00056 -0.00275
K3 0.00159 0.00027 0.00160
K4 -0.00005 -0.00129 0.00076
K5 -0.00179 -0.00087 -0.00233
K6 0.00083 0.00140 -0.00004
K7 -0.00167 -0.00168 0.00207
K8 0.00111 -0.00055 0.00034
K9 -0.00031 -0.00011 0.00019
K10 0.00021 0.00209 -0.00080
K11 0.00248 0.00309 -0.00063
K12 0.00015 0.00044 0.00120
Zn1 -0.00098 -0.00122 0.00050
Zn2 -0.00257 0.00782 0.00118
Zn3 0.00014 0.00003 0.00171
Sn1 0.04472 -0.02848 -0.00988
Sn2 -0.00239 0.00579 0.00528
Sn3 0.00120 0.00082 0.00795
Sn4 -0.00104 0.00086 0.00106
Sn5 -0.00010 -0.00143 0.00276

F18 moved by -0.01500 0.00000 -0.00002
F1 -0.01083 0.01153 0.00556
F2 -0.00017 -0.00001 0.00005
F3 0.00065 0.00028 0.00090
F4 -0.00005 0.00006 -0.00102
F5 0.00030 0.00083 -0.00033
F6 -0.00095 0.00089 -0.00078
F7 -0.00204 0.00226 -0.00229
F8 -0.00036 -0.00028 -0.00001
F9 0.00079 -0.00340 -0.00348
F10 -0.00590 -0.00140 0.00045
F11 -0.00101 0.00173 -0.00155
F12 0.00062 0.00182 -0.00037
F13 0.00724 -0.00581 -0.00033
F14 0.00071 -0.00018 0.00447
F15 0.00055 0.00105 0.00106
F16 -0.00064 0.00058 -0.00055
F17 -0.00588 0.00473 0.00383
F18 0.05653 -0.03763 -0.00900
F19 0.00575 -0.00349 0.00138
F20 -0.00013 0.00090 0.00007
F21 0.00076 0.00057 -0.00003
F22 -0.00368 0.00041 0.00078
F23 -0.00059 -0.00092 0.00079
F24 0.00061 -0.00191 0.00145
F25 -0.00085 0.00149 -0.00079
F26 0.00156 0.00180 0.00362
F27 0.00056 -0.00063 0.00050
F28 -0.00362 -0.00166 0.00215
F29 0.00114 -0.00219 -0.00071
F30 0.00033 0.00709 -0.00312
F31 0.00025 0.00060 0.00079
F32 -0.00136 0.00024 0.00324
F33 0.00271 0.00293 -0.00129
F34 0.00026 0.00253 -0.00047
F35 0.00076 0.00161 -0.00094
F36 -0.00181 -0.00244 0.00026
Mg1 0.00390 -0.00270 0.00161
Mg2 0.00043 -0.00055 0.00044
Mg3 -0.00340 0.00143 0.00163
Mg4 -0.00045 -0.00225 0.00177
K1 -0.00004 -0.00012 -0.00153
K2 0.00136 0.00181 0.00192
K3 0.00270 0.00089 0.00027
K4 -0.00054 -0.00021 0.00064
K5 0.00135 0.00014 0.00108
K6 -0.00063 -0.00103 -0.00025
K7 -0.00069 -0.00125 -0.00058
K8 -0.00020 0.00209 -0.00028
K9 -0.00060 -0.00030 0.00048
K10 0.00040 -0.00257 -0.00001
K11 -0.00249 -0.00194 0.00143
K12 0.00033 -0.00102 0.00018
Zn1 -0.00250 -0.00142 0.00304
Zn2 0.00165 -0.00335 -0.00114
Zn3 -0.00030 -0.00125 -0.00033
Sn1 -0.04553 0.03299 0.00630
Sn2 0.00355 -0.00544 -0.01016
Sn3 -0.00220 0.00027 -0.00356
Sn4 0.00161 -0.00123 -0.00492
Sn5 0.00009 0.00295 -0.00295

F18 moved by 0.00444 0.01433 -0.00001
F1 -0.00813 0.00379 0.00513
F2 0.00036 0.00101 -0.00111
F3 0.00059 0.00011 0.00058
F4 -0.00016 0.00021 -0.00082
F5 0.00030 0.00106 0.00000
F6 0.00008 0.00205 0.00034
F7 -0.00180 0.00077 -0.00255
F8 -0.00018 -0.00017 -0.00059
F9 0.00011 -0.00336 -0.00221
F10 0.00638 -0.00076 -0.00259
F11 -0.00121 0.00090 -0.00050
F12 0.00048 0.00131 -0.00044
F13 0.00013 0.01213 -0.00419
F14 0.00103 -0.00020 0.00347
F15 0.00029 0.00091 0.00154
F16 -0.00010 0.00023 0.00005
F17 -0.00068 0.00179 0.00201
F18 0.01666 -0.08086 0.00451
F19 -0.00133 0.00559 0.00679
F20 0.00011 0.00017 -0.00054
F21 0.00082 0.00190 -0.00010
F22 -0.00142 0.00188 0.00062
F23 -0.00040 -0.00008 0.00045
F24 0.00070 -0.00158 0.00069
F25 -0.00075 0.00270 0.00006
F26 0.00078 0.00122 0.00135
F27 0.00010 0.00011 -0.00047
F28 -0.00231 -0.00387 -0.00448
F29 0.00101 -0.00186 -0.00125
F30 -0.00031 0.00392 -0.00049
F31 0.00025 0.00202 -0.00012
F32 -0.00148 0.00061 0.00241
F33 -0.00036 0.00025 0.00270
F34 -0.00020 0.00271 -0.00033
F35 0.00040 0.00164 -0.00247
F36 -0.00144 -0.00162 0.00000
Mg1 0.00026 -0.00345 0.00066
Mg2 0.00033 -0.00066 0.00068
Mg3 -0.00027 -0.00022 0.00263
Mg4 -0.00085 -0.00358 -0.00005
K1 0.00026 0.00064 -0.00132
K2 -0.00283 0.00242 -0.00279
K3 0.00182 0.00161 0.00161
K4 -0.00038 -0.00058 0.00083
K5 0.00005 -0.00104 0.00121
K6 -0.00042 -0.00268 -0.00057
K7 -0.00109 -0.00202 -0.00066
K8 0.00404 0.00614 0.00083
K9 -0.00056 -0.00043 0.00080
K10 0.00057 -0.00210 -0.00073
K11 0.00132 0.00675 -0.00075
K12 0.00041 -0.00133 0.00091
Zn1 -0.00114 0.00064 0.00387
Zn2 0.00081 -0.00416 -0.00080
Zn3 -0.00055 -0.00255 0.00162
Sn1 -0.02093 0.04079 0.00350
Sn2 0.01031 0.00890 -0.01075
Sn3 0.00029 -0.00125 -0.00368
Sn4 0.00048 -0.00004 -0.00393
Sn5 -0.00028 0.00156 -0.00121

F18 moved by -0.00444 -0.01433 0.00001
F1 0.00824 -0.00431 -0.00328
F2 -0.00032 -0.00142 0.00082
F3 0.00092 0.00011 0.00139
F4 0.00030 -0.00099 0.00126
F5 0.00032 -0.00040 0.00006
F6 -0.00061 -0.00151 -0.00088
F7 0.00003 0.00121 0.00133
F8 -0.00042 -0.00060 0.00020
F9 -0.00074 -0.00010 0.00560
F10 -0.00424 0.00290 0.00118
F11 -0.00055 0.00373 -0.00170
F12 0.00081 0.00150 -0.00047
F13 0.00182 -0.01462 0.00693
F14 0.00062 0.00095 -0.00327
F15 -0.00013 0.00107 -0.00030
F16 -0.00073 -0.00019 -0.00119
F17 0.00066 -0.00096 -0.00165
F18 -0.01949 0.07874 -0.00104
F19 0.00118 -0.00694 -0.00918
F20 0.00008 0.00102 -0.00046
F21 -0.00030 -0.00197 0.00158
F22 0.00199 -0.00450 -0.00090
F23 -0.00129 -0.00242 -0.00005
F24 0.00034 -0.00152 -0.00092
F25 0.00024 -0.00248 0.00024
F26 0.00049 -0.00340 -0.00348
F27 -0.00035 -0.00007 -0.00074
F28 0.00260 0.00403 0.00416
F29 -0.00034 -0.00012 0.00125
F30 0.00102 -0.00668 0.00359
F31 0.00107 -0.00260 -0.00008
F32 0.00086 -0.00182 -0.00152
F33 0.00196 0.00099 -0.00267
F34 -0.00014 -0.00277 -0.00010
F35 0.00004 0.00068 0.00036
F36 -0.00050 -0.00022 0.00039
Mg1 -0.00063 0.00154 -0.00245
Mg2 -0.00039 0.00018 -0.00073
Mg3 -0.00084 0.00329 -0.00741
Mg4 0.00057 0.00256 0.00170
K1 0.00035 0.00070 0.00013
K2 0.00147 -0.00115 0.00192
K3 0.00246 -0.00044 0.00026
K4 -0.00020 -0.00092 0.00058
K5 -0.00047 0.00029 -0.00245
K6 0.00061 0.00303 0.00029
K7 -0.00126 -0.00092 0.00214
K8 -0.00288 -0.00448 -0.00067
K9 -0.00034 0.00002 -0.00013
K10 0.00004 0.00163 -0.00008
K11 -0.00119 -0.00480 0.00131
K12 0.00007 0.00075 0.00048
Zn1 -0.00231 -0.00324 -0.00030
Zn2 -0.00169 0.00854 0.00082
Zn3 0.00038 0.00130 -0.00020
Sn1 0.02061 -0.03584 -0.00704
Sn2 -0.00881 -0.00837 0.00560
Sn3 -0.00134 0.00235 0.00806
Sn4 0.00008 -0.00031 0.00008
Sn5 0.00027 -0.00006 0.00105

F18 moved by 0.00258 0.00396 0.01423
F1 -0.00391 0.00264 -0.00364
F2 0.00013 -0.00064 0.00017
F3 0.00116 -0.00042 0.00265
F4 -0.00007 -0.00028 -0.00071
F5 0.00031 0.00097 -0.00014
F6 -0.00022 0.00087 -0.00185
F7 0.00054 -0.00105 0.00041
F8 -0.00049 -0.00060 0.00077
F9 0.00087 -0.00418 -0.00584
F10 -0.00007 -0.00113 -0.00275
F11 -0.00052 0.00248 0.00142
F12 0.00081 0.00223 0.00016
F13 0.00289 0.00008 -0.00337
F14 0.00157 0.00107 0.00199
F15 0.00097 0.00150 0.00211
F16 -0.00097 0.00122 -0.00019
F17 -0.01339 0.01232 0.00832
F18 0.00978 -0.02089 -0.04088
F19 -0.00375 0.01045 0.00804
F20 -0.00155 0.00207 0.00216
F21 0.00059 0.00073 -0.00038
F22 -0.00074 0.00126 0.00006
F23 -0.00067 -0.00102 0.00113
F24 0.00090 -0.00186 0.00309
F25 -0.00075 0.00127 -0.00142
F26 0.00073 0.00005 0.00138
F27 0.00147 -0.00177 0.00209
F28 -0.00466 -0.00479 -0.00792
F29 0.00145 -0.00318 -0.00100
F30 0.00030 0.00337 -0.00125
F31 0.00042 0.00008 0.00077
F32 -0.00288 0.00148 0.00594
F33 0.00247 0.00351 -0.00212
F34 0.00006 0.00070 -0.00080
F35 -0.00021 0.00007 0.00017
F36 -0.00268 -0.00453 0.00083
Mg1 0.00006 0.00008 0.00250
Mg2 0.00036 0.00008 -0.00077
Mg3 -0.00171 0.00165 0.00235
Mg4 -0.00073 -0.00315 0.00253
K1 -0.00033 -0.00115 -0.00311
K2 -0.00163 0.00116 0.00161
K3 0.00228 0.00101 -0.00096
K4 -0.00065 0.00021 -0.00013
K5 0.00049 0.00001 0.00169
K6 -0.00016 -0.00129 0.00012
K7 -0.00144 -0.00234 -0.00164
K8 0.00069 0.00219 0.00241
K9 -0.00056 0.00001 -0.00017
K10 0.00045 -0.00237 0.00085
K11 0.00039 0.00333 0.00238
K12 0.00031 0.00015 -0.00054
Zn1 -0.00172 -0.00011 -0.00383
Zn2 0.00021 -0.00099 -0.00021
Zn3 -0.00023 0.00017 -0.00157
Sn1 -0.00027 0.00120 0.01499
Sn2 0.00928 -0.00280 0.03329
Sn3 0.00217 -0.00294 -0.00643
Sn4 0.00309 -0.00329 -0.00919
Sn5 -0.00023 0.00511 -0.00619

F18 moved by -0.00258 -0.00396 -0.01423
F1 0.00418 -0.00317 0.00535
F2 -0.00011 0.00023 -0.00041
F3 0.00035 0.00065 -0.00067
F4 0.00021 -0.00051 0.00111
F5 0.00032 -0.00030 0.00017
F6 -0.00033 -0.00034 0.00127
F7 -0.00234 0.00307 -0.00160
F8 -0.00011 -0.00017 -0.00114
F9 -0.00149 0.00066 0.00922
F10 0.00206 0.00326 0.00141
F11 -0.00125 0.00214 -0.00360
F12 0.00049 0.00060 -0.00107
F13 -0.00093 -0.00186 0.00584
F14 0.00010 -0.00033 -0.00171
F15 -0.00080 0.00049 -0.00087
F16 0.00011 -0.00114 -0.00098
F17 0.01307 -0.01118 -0.00782
F18 -0.00983 0.01732 0.04199
F19 0.00359 -0.01197 -0.01035
F20 0.00172 -0.00085 -0.00314
F21 -0.00007 -0.00078 0.00182
F22 0.00129 -0.00385 -0.00032
F23 -0.00103 -0.00150 -0.00071
F24 0.00015 -0.00125 -0.00325
F25 0.00025 -0.00106 0.00169
F26 0.00057 -0.00223 -0.00343
F27 -0.00168 0.00178 -0.00325
F28 0.00493 0.00485 0.00743
F29 -0.00075 0.00114 0.00096
F30 0.00040 -0.00608 0.00431
F31 0.00089 -0.00069 -0.00092
F32 0.00224 -0.00268 -0.00496
F33 -0.00084 -0.00229 0.00203
F34 -0.00039 -0.00076 0.00037
F35 0.00066 0.00227 -0.00225
F36 0.00070 0.00262 -0.00042
Mg1 -0.00040 -0.00199 -0.00431
Mg2 -0.00041 -0.00055 0.00073
Mg3 0.00065 0.00142 -0.00699
Mg4 0.00046 0.00212 -0.00080
K1 0.00093 0.00245 0.00190
K2 0.00035 0.00012 -0.00237
K3 0.00199 0.00015 0.00280
K4 0.00005 -0.00168 0.00153
K5 -0.00091 -0.00075 -0.00288
K6 0.00035 0.00164 -0.00043
K7 -0.00091 -0.00059 0.00308
K8 0.00048 -0.00055 -0.00227
K9 -0.00035 -0.00041 0.00085
K10 0.00017 0.00187 -0.00162
K11 -0.00038 -0.00221 -0.00160
K12 0.00016 -0.00073 0.00189
Zn1 -0.00171 -0.00256 0.00740
Zn2 -0.00109 0.00536 0.00020
Zn3 0.00006 -0.00140 0.00292
Sn1 -0.00179 0.00544 -0.01836
Sn2 -0.00853 0.00332 -0.03626
Sn3 -0.00324 0.00406 0.01071
Sn4 -0.00247 0.00288 0.00526
Sn5 0.00023 -0.00348 0.00591

F19 moved by 0.01500 0.00000 0.00002
F1 -0.00014 -0.00001 0.00006
F2 -0.00006 0.00020 -0.00025
F3 0.00102 -0.00062 0.00186
F4 0.00011 -0.00133 0.00091
F5 0.00041 0.00020 0.00018
F6 -0.00031 0.00089 -0.00071
F7 -0.00049 -0.00032 -0.00111
F8 -0.00040 -0.00041 0.00034
F9 -0.00235 -0.00454 0.01501
F10 0.00348 0.00298 -0.00233
F11 0.00108 -0.00177 0.00368
F12 0.00084 0.00158 -0.00019
F13 -0.00475 -0.00117 -0.00519
F14 0.00480 -0.00064 -0.00540
F15 0.00049 0.00172 0.00083
F16 -0.00046 0.00023 -0.00039
F17 -0.00034 0.00090 0.00073
F18 -0.00650 -0.00130 -0.00162
F19 -0.08486 0.01425 0.00539
F20 -0.00094 0.00111 0.00066
F21 -0.00002 -0.00019 0.00033
F22 0.00813 0.00058 -0.00356
F23 -0.00212 -0.00128 0.00227
F24 0.00050 -0.00118 0.00093
F25 0.00004 0.00044 -0.00055
F26 0.00843 -0.01112 -0.00396
F27 0.00021 -0.00019 0.00018
F28 0.00181 0.00029 -0.00115
F29 -0.00046 -0.00117 0.00045
F30 0.00000 -0.00461 0.00114
F31 0.00131 0.00027 -0.00007
F32 0.00123 -0.00045 0.00148
F33 0.00083 0.00115 -0.00011
F34 -0.00039 -0.00057 -0.00041
F35 -0.00006 0.00087 -0.00092
F36 -0.00088 -0.00123 0.00057
Mg1 -0.00079 -0.00107 0.00011
Mg2 -0.00038 0.00030 -0.00103
Mg3 0.00259 0.00438 -0.00233
Mg4 -0.00014 -0.00088 0.00126
K1 0.00045 0.00035 -0.00148
K2 -0.00118 -0.00144 -0.00123
K3 0.00140 0.00066 0.00091
K4 -0.00006 -0.00048 -0.00034
K5 -0.00189 0.00063 -0.00032
K6 0.00163 -0.00328 0.00157
K7 -0.00542 -0.00358 -0.00296
K8 0.00478 -0.00210 0.00065
K9 -0.00033 0.00001 -0.00006
K10 0.00031 -0.00012 -0.00029
K11 0.00026 0.00027 0.00093
K12 0.00026 0.00019 0.00060
Zn1 -0.00015 0.00197 0.00010
Zn2 -0.00369 0.00238 0.00029
Zn3 -0.00011 -0.00124 -0.00005
Sn1 0.05228 0.01652 0.02198
Sn2 0.00169 -0.00059 -0.00159
Sn3 0.01954 -0.00562 -0.02220
Sn4 0.00017 -0.00145 -0.00278
Sn5 -0.00035 0.00066 -0.00146

F19 moved by -0.01500 0.00000 -0.00002
F1 0.00041 -0.00048 0.00176
F2 0.00008 -0.00061 -0.00002
F3 0.00049 0.00086 0.00011
F4 0.00003 0.00054 -0.00047
F5 0.00022 0.00045 -0.00013
F6 -0.00024 -0.00035 0.00016
F7 -0.00128 0.00233 -0.00011
F8 -0.00021 -0.00036 -0.00072
F9 0.00170 0.00104 -0.01146
F10 -0.00147 -0.00079 0.00095
F11 -0.00284 0.00649 -0.00596
F12 0.00043 0.00120 -0.00072
F13 0.00671 -0.00070 0.00752
F14 -0.00295 0.00142 0.00537
F15 -0.00032 0.00027 0.00044
F16 -0.00037 -0.00018 -0.00075
F17 0.00017 0.00007 -0.00025
F18 0.00525 -0.00234 0.00425
F19 0.08299 -0.01592 -0.00871
F20 0.00114 0.00007 -0.00166
F21 0.00054 0.00013 0.00114
F22 -0.00765 -0.00331 0.00333
F23 0.00047 -0.00123 -0.00189
F24 0.00055 -0.00192 -0.00115
F25 -0.00053 -0.00025 0.00085
F26 -0.00701 0.00857 0.00174
F27 -0.00046 0.00023 -0.00138
F28 -0.00147 -0.00013 0.00084
F29 0.00112 -0.00083 -0.00045
F30 0.00069 0.00179 0.00199
F31 0.00002 -0.00090 -0.00012
F32 -0.00204 -0.00061 -0.00049
F33 0.00081 0.00008 0.00004
F34 0.00005 0.00049 -0.00002
F35 0.00050 0.00146 -0.00118
F36 -0.00107 -0.00063 -0.00016
Mg1 0.00044 -0.00088 -0.00191
Mg2 0.00033 -0.00077 0.00098
Mg3 -0.00361 -0.00129 -0.00241
Mg4 -0.00013 -0.00012 0.00041
K1 0.00015 0.00097 0.00029
K2 -0.00017 0.00267 0.00037
K3 0.00289 0.00049 0.00096
K4 -0.00054 -0.00103 0.00172
K5 0.00145 -0.00136 -0.00094
K6 -0.00148 0.00364 -0.00186
K7 0.00304 0.00067 0.00447
K8 -0.00406 0.00421 -0.00020
K9 -0.00057 -0.00041 0.00073
K10 0.00031 -0.00036 -0.00052
K11 -0.00024 0.00090 -0.00014
K12 0.00022 -0.00078 0.00078
Zn1 -0.00335 -0.00462 0.00347
Zn2 0.00282 0.00209 -0.00027
Zn3 -0.00006 0.00001 0.00145
Sn1 -0.05227 -0.00909 -0.02312
Sn2 -0.00024 0.00086 -0.00332
Sn3 -0.02021 0.00629 0.02572
Sn4 0.00042 0.00111 -0.00117
Sn5 0.00037 0.00086 0.00121

F19 moved by 0.00444 0.01433 -0.00001
F1 -0.00014 0.00064 0.00118
F2 -0.00013 0.00116 -0.00033
F3 0.00057 0.00043 0.00059
F4 0.00009 -0.00109 0.00090
F5 0.00037 0.00025 0.00014
F6 -0.00030 0.00146 -0.00059
F7 -0.00111 0.00199 -0.00107
F8 -0.00037 0.00002 0.00011
F9 -0.00168 -0.00297 0.01092
F10 0.00154 0.00316 -0.00131
F11 -0.00235 0.00187 -0.00340
F12 -0.00005 -0.00004 -0.00023
F13 -0.00226 -0.00494 -0.00398
F14 0.00197 -0.00339 -0.00608
F15 0.00047 0.00126 0.00209
F16 0.00020 -0.00036 0.00024
F17 -0.00164 0.00195 0.00299
F18 0.00050 0.00383 0.00990
F19 -0.01076 -0.02806 -0.01640
F20 0.00068 -0.00055 -0.00112
F21 0.00003 -0.00040 0.00036
F22 0.00501 -0.00284 -0.00287
F23 -0.00180 -0.00174 0.00221
F24 0.00082 -0.00130 0.00091
F25 0.00016 0.00046 -0.00059
F26 -0.01018 0.00513 0.00069
F27 0.00001 0.00021 0.00012
F28 0.00130 0.00045 0.00085
F29 -0.00051 -0.00086 0.00083
F30 0.00018 -0.00586 0.00135
F31 0.00067 0.00076 -0.00001
F32 -0.00244 0.00235 0.00289
F33 0.00105 0.00147 0.00018
F34 -0.00028 0.00111 -0.00080
F35 0.00059 0.00213 -0.00140
F36 -0.00094 -0.00090 0.00059
Mg1 -0.00008 -0.00353 -0.00053
Mg2 0.00014 -0.00001 -0.00043
Mg3 0.00156 0.00407 -0.00310
Mg4 -0.00045 -0.00109 0.00104
K1 0.00020 0.00087 -0.00090
K2 -0.00105 -0.00094 -0.00175
K3 0.00208 0.00011 0.00190
K4 -0.00039 -0.00115 -0.00081
K5 -0.00132 0.00084 -0.00090
K6 0.00001 -0.00136 0.00184
K7 -0.00309 -0.00040 -0.00077
K8 -0.00307 0.00435 0.00216
K9 -0.00051 -0.00014 0.00022
K10 0.00043 -0.00034 -0.00044
K11 -0.00012 -0.00128 0.00070
K12 0.00039 -0.00152 0.00039
Zn1 -0.00178 -0.00296 0.00433
Zn2 -0.00026 0.00208 0.00348
Zn3 -0.00059 -0.00279 0.00013
Sn1 0.01800 0.02097 0.00317
Sn2 0.00288 -0.00224 -0.00636
Sn3 0.00730 0.00869 0.00376
Sn4 -0.00014 0.00095 -0.00450
Sn5 0.00060 -0.00001 -0.00309

F19 moved by -0.00444 -0.01433 0.00001
F1 0.00040 -0.00115 0.00064
F2 0.00015 -0.00159 0.00006
F3 0.00094 -0.00020 0.00138
F4 0.00005 0.00031 -0.00046
F5 0.00026 0.00040 -0.00009
F6 -0.00025 -0.00095 0.00005
F7 -0.00067 0.00000 -0.00014
F8 -0.00023 -0.00080 -0.00049
F9 0.00104 -0.00046 -0.00755
F10 0.00050 -0.00106 -0.00005
F11 0.00057 0.00274 0.00119
F12 0.00133 0.00283 -0.00068
F13 0.00419 0.00313 0.00639
F14 -0.00021 0.00411 0.00622
F15 -0.00031 0.00072 -0.00083
F16 -0.00103 0.00040 -0.00138
F17 0.00147 -0.00100 -0.00255
F18 -0.00165 -0.00725 -0.00688
F19 0.01013 0.02712 0.01329
F20 -0.00049 0.00174 0.00011
F21 0.00048 0.00034 0.00112
F22 -0.00447 0.00022 0.00262
F23 0.00013 -0.00080 -0.00191
F24 0.00023 -0.00180 -0.00112
F25 -0.00066 -0.00027 0.00089
F26 0.01166 -0.00740 -0.00287
F27 -0.00026 -0.00017 -0.00133
F28 -0.00101 -0.00032 -0.00121
F29 0.00119 -0.00113 -0.00085
F30 0.00053 0.00304 0.00181
F31 0.00064 -0.00139 -0.00018
F32 0.00166 -0.00345 -0.00193
F33 0.00058 -0.00026 -0.00025
F34 -0.00006 -0.00120 0.00037
F35 -0.00014 0.00020 -0.00070
F36 -0.00100 -0.00096 -0.00019
Mg1 -0.00027 0.00165 -0.00128
Mg2 -0.00020 -0.00046 0.00039
Mg3 -0.00261 -0.00104 -0.00166
Mg4 0.00018 0.00010 0.00063
K1 0.00040 0.00046 -0.00029
K2 -0.00030 0.00220 0.00091
K3 0.00219 0.00105 -0.00003
K4 -0.00021 -0.00036 0.00221
K5 0.00089 -0.00159 -0.00034
K6 0.00016 0.00152 -0.00207
K7 0.00074 -0.00256 0.00226
K8 0.00441 -0.00271 -0.00193
K9 -0.00040 -0.00026 0.00045
K10 0.00019 -0.00013 -0.00036
K11 0.00013 0.00244 0.00009
K12 0.00008 0.00094 0.00100
Zn1 -0.00166 0.00031 -0.00074
Zn2 -0.00064 0.00237 -0.00347
Zn3 0.00044 0.00159 0.00128
Sn1 -0.01959 -0.01435 -0.00606
Sn2 -0.00137 0.00253 0.00145
Sn3 -0.00839 -0.00764 0.00099
Sn4 0.00073 -0.00129 0.00059
Sn5 -0.00059 0.00153 0.00286

F19 moved by 0.00258 0.00396 0.01423
F1 -0.00004 0.00098 0.00178
F2 -0.00041 0.00112 -0.00233
F3 0.00073 -0.00037 0.00099
F4 0.00050 -0.00190 0.00299
F5 0.00013 -0.00024 0.00162
F6 -0.00023 0.00080 0.00013
F7 -0.00024 0.00119 -0.00309
F8 -0.00037 0.00008 0.00020
F9 -0.00146 -0.00359 0.01799
F10 0.00265 0.00633 -0.00291
F11 0.00104 -0.00136 -0.00123
F12 -0.00139 -0.00329 0.00081
F13 0.00111 -0.00700 0.02735
F14 -0.00374 -0.00482 -0.00904
F15 0.00086 0.00114 0.00586
F16 0.00171 -0.00212 0.00312
F17 -0.00417 0.00394 0.00838
F18 -0.00316 0.00857 0.01070
F19 -0.00580 -0.02375 -0.09897
F20 0.00076 -0.00195 -0.00085
F21 -0.00030 -0.00223 0.00242
F22 0.00199 -0.00563 -0.00394
F23 0.00151 0.00244 -0.00194
F24 0.00181 -0.00042 0.00218
F25 -0.00009 -0.00069 0.00020
F26 -0.00433 0.00211 -0.00879
F27 -0.00075 0.00131 0.00039
F28 0.00276 0.00232 0.00281
F29 -0.00249 0.00095 0.00461
F30 0.00121 -0.00721 0.00138
F31 0.00127 -0.00024 -0.00263
F32 -0.01739 0.01426 0.00970
F33 0.00117 0.00167 0.00111
F34 -0.00010 0.00017 -0.00148
F35 0.00019 0.00112 -0.00213
F36 -0.00073 -0.00019 0.00144
Mg1 -0.00096 -0.00350 0.00095
Mg2 0.00017 0.00094 -0.00233
Mg3 -0.00024 0.00735 -0.01009
Mg4 -0.00041 0.00053 -0.00182
K1 -0.00008 0.00155 -0.00257
K2 -0.00137 -0.00267 -0.00423
K3 0.00224 0.00136 0.00326
K4 -0.00112 -0.00312 -0.00356
K5 -0.00089 0.00157 -0.00358
K6 0.00029 0.00204 0.00349
K7 -0.00235 -0.00167 0.00334
K8 -0.00344 0.00215 0.00560
K9 -0.00052 0.00045 -0.00087
K10 0.00040 0.00059 -0.00188
K11 0.00021 -0.00123 0.00165
K12 0.00038 -0.00217 0.00198
Zn1 -0.00224 0.00149 0.00495
Zn2 0.00001 0.00538 0.00564
Zn3 -0.00091 -0.00337 0.00261
Sn1 0.02214 0.01460 0.01353
Sn2 0.00422 -0.00642 -0.01174
Sn3 0.00628 -0.00008 0.04822
Sn4 0.00047 0.00457 -0.01179
Sn5 0.00352 -0.00383 -0.01018

F19 moved by -0.00258 -0.00396 -0.01423
F1 0.00029 -0.00147 0.00000
F2 0.00044 -0.00153 0.00208
F3 0.00079 0.00059 0.00101
F4 -0.00036 0.00111 -0.00257
F5 0.00049 0.00090 -0.00158
F6 -0.00032 -0.00026 -0.00070
F7 -0.00153 0.00078 0.00189
F8 -0.00023 -0.00085 -0.00057
F9 0.00082 0.00014 -0.01462
F10 -0.00059 -0.00419 0.00152
F11 -0.00281 0.00601 -0.00094
F12 0.00270 0.00615 -0.00172
F13 0.00075 0.00484 -0.02384
F14 0.00536 0.00562 0.00936
F15 -0.00070 0.00086 -0.00466
F16 -0.00257 0.00219 -0.00430
F17 0.00403 -0.00300 -0.00800
F18 0.00201 -0.01192 -0.00783
F19 0.00149 0.02265 0.09623
F20 -0.00060 0.00319 -0.00011
F21 0.00081 0.00214 -0.00097
F22 -0.00131 0.00303 0.00361
F23 -0.00319 -0.00492 0.00235
F24 -0.00076 -0.00267 -0.00238
F25 -0.00040 0.00090 0.00007
F26 0.00548 -0.00421 0.00677
F27 0.00054 -0.00130 -0.00155
F28 -0.00245 -0.00218 -0.00320
F29 0.00318 -0.00297 -0.00462
F30 -0.00049 0.00439 0.00172
F31 0.00005 -0.00036 0.00248
F32 0.01691 -0.01565 -0.00882
F33 0.00047 -0.00044 -0.00120
F34 -0.00024 -0.00024 0.00104
F35 0.00025 0.00120 0.00005
F36 -0.00123 -0.00169 -0.00104
Mg1 0.00061 0.00159 -0.00272
Mg2 -0.00024 -0.00141 0.00227
Mg3 -0.00086 -0.00425 0.00535
Mg4 0.00015 -0.00154 0.00354
K1 0.00069 -0.00024 0.00136
K2 0.00002 0.00391 0.00341
K3 0.00203 -0.00020 -0.00142
K4 0.00054 0.00165 0.00496
K5 0.00046 -0.00229 0.00237
K6 -0.00010 -0.00175 -0.00374
K7 -0.00011 -0.00131 -0.00197
K8 0.00468 -0.00042 -0.00536
K9 -0.00039 -0.00085 0.00154
K10 0.00021 -0.00107 0.00111
K11 -0.00019 0.00239 -0.00085
K12 0.00010 0.00160 -0.00063
Zn1 -0.00121 -0.00408 -0.00146
Zn2 -0.00091 -0.00098 -0.00558
Zn3 0.00074 0.00215 -0.00127
Sn1 -0.02136 -0.00711 -0.01432
Sn2 -0.00274 0.00669 0.00690
Sn3 -0.00572 0.00031 -0.04703
Sn4 0.00010 -0.00504 0.00798
Sn5 -0.00357 0.00540 0.00999

F20 moved by 0.01500 0.00000 0.00002
F1 -0.00001 0.00019 -0.00133
F2 -0.00030 -0.00038 -0.00070
F3 0.01478 -0.01119 0.00608
F4 0.00036 -0.00041 0.00040
F5 0.00065 0.00012 0.00165
F6 -0.00038 0.00042 -0.00103
F7 0.00030 -0.00019 -0.00257
F8 0.00047 -0.00052 0.00059
F9 -0.00026 -0.00206 0.00109
F10 0.00134 0.00123 -0.00126
F11 0.01699 0.01468 -0.00993
F12 0.00459 0.00356 -0.00107
F13 0.00104 -0.00106 0.00082
F14 0.00154 -0.00035 0.00113
F15 -0.00771 0.00078 0.00031
F16 -0.00381 0.00161 -0.00151
F17 0.00527 -0.00089 -0.01395
F18 -0.00038 -0.00186 -0.00039
F19 -0.00114 0.00036 -0.00045
F20 -0.07062 0.02967 0.04022
F21 0.00005 -0.00003 0.00064
F22 0.00044 -0.00124 -0.00045
F23 -0.00112 -0.00214 0.00041
F24 0.00211 -0.00168 0.00059
F25 -0.00031 0.00014 -0.00016
F26 0.00083 -0.00148 -0.00084
F27 0.00083 -0.00172 0.00142
F28 -0.00012 -0.00041 -0.00115
F29 0.00172 -0.00251 -0.00073
F30 0.00048 -0.00150 0.00123
F31 0.00087 -0.00109 -0.00062
F32 -0.00146 -0.00115 0.00233
F33 0.00108 0.00131 0.00008
F34 -0.00015 -0.00041 -0.00086
F35 -0.00894 -0.00700 -0.00228
F36 -0.00211 -0.00429 0.00147
Mg1 -0.00083 -0.00070 0.00140
Mg2 -0.00430 0.00074 -0.00420
Mg3 -0.00072 0.00201 -0.00187
Mg4 0.00086 -0.00129 0.00081
K1 0.00062 -0.00110 -0.00236
K2 -0.00010 0.00072 0.00074
K3 0.00076 0.00015 0.00023
K4 -0.00019 -0.00001 0.00024
K5 -0.00014 0.00010 -0.00036
K6 0.00019 0.00033 0.00015
K7 -0.00202 -0.00261 0.00010
K8 0.00005 0.00034 0.00228
K9 0.00209 0.00117 -0.00156
K10 -0.00010 -0.00111 0.00034
K11 0.00030 0.00075 0.00179
K12 -0.00012 0.00169 0.00085
Zn1 0.02254 -0.01101 -0.01971
Zn2 -0.00075 0.00267 0.00064
Zn3 0.00126 0.00204 -0.00022
Sn1 -0.00074 0.00336 -0.00049
Sn2 -0.00190 0.00198 0.00166
Sn3 0.00264 0.00020 -0.00082
Sn4 0.02492 -0.01414 0.00266
Sn5 -0.00123 0.00519 -0.00211

F20 moved by -0.01500 0.00000 -0.00002
F1 0.00027 -0.00069 0.00313
F2 0.00031 -0.00003 0.00043
F3 -0.01351 0.01169 -0.00414
F4 -0.00023 -0.00037 0.00003
F5 0.00000 0.00054 -0.00162
F6 -0.00016 0.00011 0.00047
F7 -0.00201 0.00217 0.00132
F8 -0.00110 -0.00024 -0.00095
F9 -0.00038 -0.00140 0.00230
F10 0.00070 0.00092 -0.00011
F11 -0.01903 -0.01024 0.00797
F12 -0.00322 -0.00078 0.00009
F13 0.00091 -0.00083 0.00171
F14 0.00011 0.00109 -0.00094
F15 0.00780 0.00121 0.00093
F16 0.00292 -0.00153 0.00046
F17 -0.00539 0.00185 0.01430
F18 -0.00083 -0.00174 0.00310
F19 0.00094 -0.00151 -0.00173
F20 0.07216 -0.02889 -0.04271
F21 0.00047 -0.00004 0.00083
F22 0.00015 -0.00140 0.00016
F23 -0.00057 -0.00036 -0.00001
F24 -0.00106 -0.00144 -0.00080
F25 -0.00019 0.00006 0.00044
F26 0.00043 -0.00072 -0.00132
F27 -0.00105 0.00172 -0.00259
F28 0.00042 0.00055 0.00079
F29 -0.00102 0.00048 0.00071
F30 0.00023 -0.00132 0.00190
F31 0.00046 0.00047 0.00044
F32 0.00080 -0.00005 -0.00138
F33 0.00056 -0.00009 -0.00017
F34 -0.00019 0.00033 0.00043
F35 0.00937 0.00919 0.00010
F36 0.00016 0.00241 -0.00107
Mg1 0.00048 -0.00122 -0.00319
Mg2 0.00425 -0.00125 0.00417
Mg3 -0.00033 0.00107 -0.00287
Mg4 -0.00115 0.00029 0.00087
K1 -0.00034 0.00228 0.00097
K2 -0.00125 0.00052 -0.00157
K3 0.00375 0.00106 0.00174
K4 -0.00040 -0.00147 0.00116
K5 -0.00029 -0.00083 -0.00087
K6 0.00000 0.00004 -0.00044
K7 -0.00034 -0.00031 0.00136
K8 0.00129 0.00134 -0.00205
K9 -0.00300 -0.00158 0.00223
K10 0.00072 0.00063 -0.00113
K11 -0.00028 0.00041 -0.00098
K12 0.00059 -0.00226 0.00052
Zn1 -0.02745 0.00965 0.02546
Zn2 -0.00015 0.00177 -0.00061
Zn3 -0.00139 -0.00324 0.00159
Sn1 -0.00120 0.00331 -0.00283
Sn2 0.00337 -0.00169 -0.00650
Sn3 -0.00362 0.00088 0.00518
Sn4 -0.02363 0.01307 -0.00720
Sn5 0.00120 -0.00359 0.00190

F20 moved by 0.00444 0.01433 -0.00001
F1 0.00037 -0.00087 0.00253
F2 0.00094 0.00061 0.00108
F3 -0.00617 0.00190 -0.00101
F4 0.00040 0.00011 -0.00067
F5 -0.00014 -0.00051 -0.00114
F6 -0.00021 0.00006 0.00030
F7 -0.00180 0.00042 0.00078
F8 0.00086 0.00152 -0.00056
F9 -0.00029 -0.00115 0.00155
F10 0.00111 0.00044 0.00056
F11 0.00327 -0.00051 -0.00520
F12 0.00253 -0.00493 -0.00283
F13 0.00102 -0.00055 0.00102
F14 0.00007 -0.00141 -0.00085
F15 -0.00085 0.00126 0.00076
F16 -0.00003 -0.00367 -0.00067
F17 -0.00268 0.00191 0.00898
F18 -0.00082 -0.00215 0.00245
F19 0.00008 -0.00158 -0.00320
F20 0.00680 -0.04801 -0.01390
F21 0.00033 -0.00003 -0.00017
F22 0.00027 -0.00088 -0.00035
F23 0.00101 0.00286 -0.00007
F24 0.00075 0.00037 0.00017
F25 -0.00032 0.00020 0.00022
F26 -0.00085 0.00073 -0.00345
F27 -0.00127 0.00328 -0.00212
F28 0.00046 0.00042 0.00026
F29 -0.00075 0.00163 -0.00003
F30 0.00039 -0.00111 0.00125
F31 0.00014 0.00173 0.00099
F32 -0.00270 0.00224 0.00144
F33 0.00052 -0.00014 0.00064
F34 -0.00011 0.00054 0.00023
F35 0.00349 0.01888 0.01085
F36 -0.00039 0.00200 -0.00061
Mg1 -0.00041 -0.00092 -0.00306
Mg2 0.00020 -0.00096 0.00280
Mg3 -0.00072 0.00031 -0.00135
Mg4 -0.00009 0.00091 0.00110
K1 0.00285 0.00452 0.00046
K2 -0.00091 0.00075 -0.00147
K3 0.00002 0.00350 -0.00034
K4 -0.00053 -0.00257 0.00073
K5 -0.00016 -0.00102 -0.00032
K6 -0.00010 -0.00051 0.00000
K7 -0.00126 -0.00232 0.00155
K8 0.00054 0.00155 -0.00004
K9 0.00015 0.00473 -0.00074
K10 0.00030 0.00068 -0.00045
K11 0.00011 0.00058 -0.00158
K12 0.00084 -0.00249 0.00041
Zn1 -0.00129 0.00820 0.00562
Zn2 0.00027 0.00080 0.00005
Zn3 -0.00284 -0.00779 0.00018
Sn1 -0.00062 0.00360 -0.00096
Sn2 0.00207 -0.00091 -0.00530
Sn3 0.00138 -0.00009 0.00564
Sn4 -0.00626 0.01885 -0.00273
Sn5 0.00102 -0.00502 -0.00003

F20 moved by -0.00444 -0.01433 0.00001
F1 -0.00011 0.00037 -0.00072
F2 -0.00091 -0.00104 -0.00133
F3 0.00771 -0.00175 0.00303
F4 -0.00025 -0.00089 0.00109
F5 0.00077 0.00115 0.00119
F6 -0.00034 0.00046 -0.00086
F7 0.00002 0.00156 -0.00199
F8 -0.00144 -0.00229 0.00019
F9 -0.00035 -0.00231 0.00184
F10 0.00093 0.00171 -0.00193
F11 -0.00499 0.00528 0.00305
F12 -0.00119 0.00775 0.00189
F13 0.00093 -0.00133 0.00151
F14 0.00160 0.00220 0.00102
F15 0.00111 0.00070 0.00045
F16 -0.00083 0.00373 -0.00041
F17 0.00250 -0.00096 -0.00852
F18 -0.00039 -0.00144 0.00026
F19 -0.00030 0.00047 0.00105
F20 -0.00680 0.04870 0.01325
F21 0.00018 -0.00004 0.00163
F22 0.00032 -0.00175 0.00006
F23 -0.00273 -0.00541 0.00047
F24 0.00029 -0.00346 -0.00038
F25 -0.00018 -0.00001 0.00006
F26 0.00215 -0.00296 0.00135
F27 0.00102 -0.00324 0.00092
F28 -0.00015 -0.00029 -0.00062
F29 0.00142 -0.00361 0.00001
F30 0.00032 -0.00170 0.00188
F31 0.00118 -0.00233 -0.00116
F32 0.00211 -0.00345 -0.00055
F33 0.00112 0.00136 -0.00071
F34 -0.00023 -0.00063 -0.00066
F35 -0.00311 -0.01629 -0.01259
F36 -0.00156 -0.00386 0.00101
Mg1 0.00005 -0.00098 0.00127
Mg2 -0.00029 0.00051 -0.00286
Mg3 -0.00034 0.00275 -0.00338
Mg4 -0.00018 -0.00190 0.00058
K1 -0.00240 -0.00325 -0.00177
K2 -0.00045 0.00049 0.00063
K3 0.00430 -0.00230 0.00223
K4 -0.00006 0.00107 0.00067
K5 -0.00027 0.00028 -0.00091
K6 0.00030 0.00088 -0.00029
K7 -0.00110 -0.00063 -0.00008
K8 0.00080 0.00013 0.00029
K9 -0.00104 -0.00462 0.00106
K10 0.00031 -0.00115 -0.00034
K11 -0.00009 0.00059 0.00237
K12 -0.00037 0.00193 0.00096
Zn1 -0.00210 -0.01102 -0.00224
Zn2 -0.00118 0.00364 -0.00004
Zn3 0.00267 0.00655 0.00118
Sn1 -0.00133 0.00305 -0.00235
Sn2 -0.00058 0.00119 0.00042
Sn3 -0.00245 0.00109 -0.00126
Sn4 0.00700 -0.01925 -0.00141
Sn5 -0.00103 0.00653 -0.00015

F20 moved by 0.00258 0.00396 0.01423
F1 0.00058 -0.00083 0.00391
F2 0.00121 0.00083 0.00160
F3 -0.00437 0.00269 -0.00746
F4 -0.00007 -0.00082 -0.00003
F5 0.00115 -0.00115 -0.00006
F6 -0.00044 0.00042 0.00234
F7 -0.00244 0.00192 0.00153
F8 0.00075 0.00035 -0.00300
F9 -0.00033 -0.00140 0.00312
F10 0.00104 0.00090 0.00177
F11 -0.01382 -0.00904 -0.00119
F12 -0.00025 -0.00247 -0.00226
F13 0.00052 -0.00111 0.00228
F14 0.00043 -0.00296 -0.00094
F15 0.00072 0.00259 0.00066
F16 -0.00335 0.00025 0.01404
F17 -0.00374 0.00239 0.01074
F18 -0.00119 -0.00177 0.00422
F19 0.00096 -0.00173 -0.00193
F20 0.03566 -0.03632 -0.06490
F21 0.00014 -0.00107 0.00169
F22 0.00025 -0.00135 0.00052
F23 -0.00055 -0.00010 -0.00015
F24 -0.00008 0.00051 -0.00101
F25 0.00013 -0.00014 0.00172
F26 0.00030 -0.00075 -0.00125
F27 -0.00169 0.00267 -0.00425
F28 0.00084 0.00077 0.00119
F29 -0.00075 -0.00016 0.00054
F30 0.00012 -0.00159 0.00255
F31 -0.00016 0.00196 0.00157
F32 0.00126 -0.00026 -0.00204
F33 0.00133 0.00083 0.00179
F34 -0.00019 0.00057 0.00109
F35 0.00874 0.02858 0.00772
F36 0.00015 0.00125 -0.00129
Mg1 0.00012 -0.00191 -0.00552
Mg2 0.00044 0.00097 0.00452
Mg3 -0.00004 0.00184 -0.00356
Mg4 -0.00221 0.00174 -0.00387
K1 0.00251 0.00266 0.00401
K2 -0.00094 -0.00024 -0.00285
K3 0.00004 0.00135 0.00246
K4 -0.00037 -0.00203 0.00169
K5 -0.00037 -0.00039 -0.00138
K6 -0.00001 -0.00011 -0.00114
K7 -0.00077 -0.00092 0.00206
K8 0.00096 0.00177 -0.00232
K9 -0.00043 -0.00062 0.00577
K10 0.00088 0.00079 -0.00211
K11 -0.00007 -0.00004 -0.00311
K12 0.00089 -0.00247 0.00134
Zn1 -0.01699 0.01129 0.03414
Zn2 -0.00006 0.00151 -0.00195
Zn3 -0.00339 -0.00809 0.00278
Sn1 -0.00081 0.00402 -0.00490
Sn2 0.00246 -0.00253 -0.00808
Sn3 -0.00201 0.00409 0.00641
Sn4 -0.00329 0.00680 -0.00274
Sn5 0.00059 -0.00395 0.00290

F20 moved by -0.00258 -0.00396 -0.01423
F1 -0.00032 0.00032 -0.00209
F2 -0.00118 -0.00124 -0.00186
F3 0.00598 -0.00254 0.00943
F4 0.00021 0.00004 0.00047
F5 -0.00053 0.00182 0.00013
F6 -0.00010 0.00010 -0.00291
F7 0.00067 0.00006 -0.00278
F8 -0.00134 -0.00113 0.00260
F9 -0.00031 -0.00207 0.00028
F10 0.00100 0.00124 -0.00314
F11 0.01204 0.01362 -0.00111
F12 0.00153 0.00529 0.00138
F13 0.00143 -0.00078 0.00026
F14 0.00124 0.00367 0.00114
F15 -0.00046 -0.00065 0.00056
F16 0.00259 -0.00015 -0.01585
F17 0.00354 -0.00143 -0.01023
F18 -0.00002 -0.00183 -0.00150
F19 -0.00116 0.00058 -0.00026
F20 -0.03409 0.03668 0.06340
F21 0.00037 0.00102 -0.00022
F22 0.00035 -0.00128 -0.00080
F23 -0.00114 -0.00240 0.00055
F24 0.00112 -0.00362 0.00080
F25 -0.00063 0.00034 -0.00144
F26 0.00096 -0.00145 -0.00091
F27 0.00145 -0.00264 0.00305
F28 -0.00053 -0.00064 -0.00155
F29 0.00142 -0.00185 -0.00055
F30 0.00059 -0.00122 0.00058
F31 0.00148 -0.00255 -0.00173
F32 -0.00191 -0.00094 0.00297
F33 0.00028 0.00038 -0.00188
F34 -0.00014 -0.00065 -0.00152
F35 -0.00821 -0.02569 -0.00967
F36 -0.00210 -0.00313 0.00170
Mg1 -0.00047 -0.00001 0.00372
Mg2 -0.00052 -0.00143 -0.00461
Mg3 -0.00101 0.00123 -0.00120
Mg4 0.00199 -0.00278 0.00559
K1 -0.00216 -0.00147 -0.00538
K2 -0.00042 0.00150 0.00202
K3 0.00433 -0.00016 -0.00050
K4 -0.00022 0.00055 -0.00029
K5 -0.00006 -0.00035 0.00014
K6 0.00020 0.00047 0.00086
K7 -0.00159 -0.00202 -0.00059
K8 0.00038 -0.00008 0.00256
K9 -0.00046 0.00027 -0.00512
K10 -0.00028 -0.00127 0.00131
K11 0.00009 0.00120 0.00389
K12 -0.00041 0.00190 0.00005
Zn1 0.01145 -0.01287 -0.02882
Zn2 -0.00083 0.00292 0.00197
Zn3 0.00319 0.00682 -0.00137
Sn1 -0.00114 0.00266 0.00157
Sn2 -0.00097 0.00282 0.00320
Sn3 0.00102 -0.00295 -0.00202
Sn4 0.00440 -0.00776 -0.00176
Sn5 -0.00060 0.00551 -0.00310

F21 moved by 0.01500 0.00000 0.00002
F1 0.00018 -0.00047 0.00076
F2 -0.00012 -0.00019 0.00007
F3 0.00091 0.00004 0.00021
F4 0.01266 0.00318 0.00896
F5 0.01337 0.00385 -0.00913
F6 -0.00401 0.00066 0.00030
F7 -0.00081 0.00099 -0.00070
F8 -0.00040 -0.00044 0.00066
F9 0.00105 0.00039 0.00113
F10 0.00107 0.00146 -0.00066
F11 -0.00087 0.00242 -0.00123
F12 0.00162 0.00067 0.00015
F13 -0.00135 0.00137 -0.00033
F14 0.00092 0.00037 -0.00021
F15 -0.00002 0.00131 0.00053
F16 -0.00379 0.00113 -0.00184
F17 -0.00027 0.00012 0.00053
F18 -0.00111 -0.00106 0.00159
F19 -0.00039 -0.00072 -0.00157
F20 -0.00012 0.00075 -0.00062
F21 -0.09517 -0.07298 -0.00106
F22 0.00126 -0.00188 0.00061
F23 -0.00095 -0.00130 0.00035
F24 0.00040 -0.00139 -0.00011
F25 0.01216 0.00324 0.01002
F26 0.00056 -0.00106 -0.00173
F27 -0.00024 -0.00003 -0.00039
F28 0.00008 -0.00048 -0.00002
F29 -0.00357 0.00049 0.00133
F30 0.01259 0.00249 -0.00825
F31 0.00061 -0.00028 0.00071
F32 -0.00025 -0.00065 0.00047
F33 0.00265 0.00336 0.00011
F34 0.00073 -0.00041 -0.00070
F35 0.00013 0.00114 -0.00097
F36 0.00009 -0.00154 -0.00008
Mg1 0.00028 -0.00081 -0.00082
Mg2 -0.00541 0.00261 -0.00041
Mg3 0.03006 0.02467 -0.00036
Mg4 0.02851 0.02061 0.00130
K1 0.00009 -0.00014 -0.00006
K2 -0.00054 0.00011 -0.00045
K3 0.00210 0.00055 0.00092
K4 -0.00041 -0.00153 0.00012
K5 -0.00187 0.00235 -0.00093
K6 0.00326 0.00083 -0.00043
K7 -0.00119 -0.00141 0.00065
K8 0.00072 0.00089 0.00009
K9 0.00294 0.00055 0.00053
K10 -0.00205 0.00251 -0.00028
K11 -0.00018 -0.00024 -0.00016
K12 0.00013 -0.00017 0.00071
Zn1 -0.00163 -0.00148 0.00210
Zn2 -0.00587 0.00496 -0.00016
Zn3 0.00029 -0.00064 0.00010
Sn1 -0.00071 0.00080 0.00029
Sn2 0.00044 -0.00043 -0.00268
Sn3 -0.00045 0.00052 0.00263
Sn4 0.00121 -0.00041 -0.00179
Sn5 0.00068 0.00078 -0.00039

F21 moved by -0.01500 0.00000 -0.00002
F1 0.00008 -0.00004 0.00104
F2 0.00014 -0.00023 -0.00032
F3 0.00061 0.00018 0.00179
F4 -0.01230 -0.00384 -0.00833
F5 -0.01296 -0.00332 0.00940
F6 0.00345 -0.00001 -0.00077
F7 -0.00096 0.00100 -0.00050
F8 -0.00022 -0.00033 -0.00102
F9 -0.00170 -0.00383 0.00226
F10 0.00097 0.00069 -0.00070
F11 -0.00089 0.00221 -0.00096
F12 -0.00035 0.00213 -0.00104
F13 0.00324 -0.00336 0.00294
F14 0.00074 0.00039 0.00039
F15 0.00019 0.00069 0.00070
F16 0.00293 -0.00097 0.00060
F17 0.00011 0.00083 -0.00010
F18 -0.00010 -0.00254 0.00113
F19 0.00018 -0.00042 -0.00060
F20 0.00030 0.00046 -0.00037
F21 0.09554 0.07280 0.00248
F22 -0.00064 -0.00074 -0.00091
F23 -0.00074 -0.00121 0.00006
F24 0.00065 -0.00171 -0.00010
F25 -0.01285 -0.00316 -0.00995
F26 0.00070 -0.00115 -0.00042
F27 0.00000 0.00006 -0.00081
F28 0.00023 0.00063 -0.00034
F29 0.00425 -0.00263 -0.00145
F30 -0.01167 -0.00518 0.01116
F31 0.00073 -0.00034 -0.00090
F32 -0.00038 -0.00056 0.00044
F33 -0.00100 -0.00216 -0.00019
F34 -0.00109 0.00032 0.00026
F35 0.00032 0.00118 -0.00112
F36 -0.00202 -0.00031 0.00050
Mg1 -0.00060 -0.00110 -0.00100
Mg2 0.00535 -0.00308 0.00029
Mg3 -0.02978 -0.01930 -0.00426
Mg4 -0.02993 -0.02381 0.00035
K1 0.00051 0.00147 -0.00114
K2 -0.00082 0.00113 -0.00038
K3 0.00218 0.00061 0.00094
K4 -0.00017 0.00003 0.00127
K5 0.00120 -0.00297 -0.00032
K6 -0.00306 -0.00047 0.00011
K7 -0.00117 -0.00152 0.00082
K8 0.00062 0.00079 0.00015
K9 -0.00385 -0.00096 0.00016
K10 0.00291 -0.00308 -0.00052
K11 0.00019 0.00141 0.00096
K12 0.00035 -0.00041 0.00067
Zn1 -0.00183 -0.00115 0.00145
Zn2 0.00497 -0.00052 0.00024
Zn3 -0.00046 -0.00058 0.00128
Sn1 -0.00118 0.00585 -0.00362
Sn2 0.00103 0.00073 -0.00219
Sn3 -0.00056 0.00057 0.00174
Sn4 -0.00058 0.00001 -0.00208
Sn5 -0.00073 0.00078 0.00021

F21 moved by 0.00444 0.01433 -0.00001
F1 -0.00106 0.00169 0.00031
F2 0.00018 -0.00052 0.00136
F3 0.00083 -0.00036 0.00038
F4 0.00891 -0.00212 0.00635
F5 0.00982 -0.00136 -0.00670
F6 -0.00310 0.01349 0.01098
F7 -0.00101 0.00136 -0.00031
F8 -0.00036 -0.00096 0.00069
F9 0.00167 0.00177 0.00078
F10 0.00123 0.00340 0.00010
F11 -0.00079 0.00279 -0.00156
F12 0.00086 0.00097 -0.00130
F13 0.00553 0.01306 -0.00978
F14 0.00098 0.00055 -0.00097
F15 0.00031 0.00320 0.00014
F16 -0.00417 0.01298 -0.01303
F17 -0.00159 0.00249 0.00035
F18 -0.00133 0.00054 0.00170
F19 -0.00034 -0.00094 -0.00332
F20 0.00003 0.00066 -0.00158
F21 -0.09771 -0.15819 -0.00474
F22 0.00034 -0.00266 -0.00077
F23 -0.00084 -0.00139 0.00055
F24 0.00099 -0.00035 0.00032
F25 0.00920 -0.00181 0.00769
F26 0.00046 -0.00147 -0.00171
F27 -0.00005 -0.00051 0.00090
F28 0.00082 0.00195 0.00020
F29 -0.00304 0.01451 0.01334
F30 0.00928 -0.00279 -0.00556
F31 0.00059 -0.00080 0.00081
F32 -0.00072 -0.00031 0.00176
F33 0.00425 0.00588 0.00003
F34 -0.00062 -0.00129 0.00070
F35 0.00010 0.00083 -0.00078
F36 -0.00063 -0.00171 0.00079
Mg1 0.00239 -0.00306 -0.00464
Mg2 -0.00306 0.00417 -0.00019
Mg3 0.03196 0.05184 -0.00018
Mg4 0.02830 0.04631 0.00194
K1 -0.00033 -0.00063 0.00062
K2 -0.00065 -0.00259 -0.00039
K3 0.00213 0.00040 0.00109
K4 -0.00091 -0.00187 -0.00053
K5 0.00100 0.00258 -0.00042
K6 0.00147 0.00455 -0.00025
K7 -0.00121 -0.00152 0.00085
K8 0.00097 -0.00022 0.00076
K9 0.00113 0.00447 0.00050
K10 0.00156 0.00284 -0.00030
K11 -0.00081 -0.00057 -0.00095
K12 0.00028 0.00021 0.00012
Zn1 -0.00184 -0.00154 0.00227
Zn2 -0.00352 0.00705 -0.00030
Zn3 -0.00026 0.00025 -0.00088
Sn1 -0.00457 -0.00131 0.00400
Sn2 0.00074 -0.00613 -0.00308
Sn3 -0.00044 0.00027 0.00354
Sn4 0.00349 -0.00510 0.00290
Sn5 0.00316 -0.00300 -0.00520

F21 moved by -0.00444 -0.01433 0.00001
F1 0.00132 -0.00219 0.00149
F2 -0.00016 0.00012 -0.00163
F3 0.00069 0.00059 0.00160
F4 -0.00876 0.00128 -0.00591
F5 -0.00922 0.00207 0.00677
F6 0.00261 -0.01321 -0.01178
F7 -0.00076 0.00064 -0.00090
F8 -0.00025 0.00019 -0.00107
F9 -0.00228 -0.00521 0.00261
F10 0.00081 -0.00126 -0.00148
F11 -0.00097 0.00184 -0.00063
F12 0.00044 0.00187 0.00039
F13 -0.00353 -0.01466 0.01208
F14 0.00067 0.00020 0.00115
F15 -0.00014 -0.00122 0.00111
F16 0.00337 -0.01314 0.01210
F17 0.00144 -0.00153 0.00007
F18 0.00013 -0.00413 0.00101
F19 0.00013 -0.00021 0.00113
F20 0.00015 0.00056 0.00060
F21 0.09817 0.15836 0.00606
F22 0.00027 0.00001 0.00050
F23 -0.00086 -0.00114 -0.00013
F24 0.00005 -0.00275 -0.00052
F25 -0.00973 0.00207 -0.00743
F26 0.00081 -0.00075 -0.00042
F27 -0.00018 0.00052 -0.00208
F28 -0.00052 -0.00182 -0.00056
F29 0.00368 -0.01625 -0.01310
F30 -0.00854 -0.00009 0.00868
F31 0.00074 0.00019 -0.00098
F32 0.00008 -0.00090 -0.00083
F33 -0.00266 -0.00469 -0.00011
F34 0.00028 0.00122 -0.00112
F35 0.00035 0.00150 -0.00132
F36 -0.00133 -0.00018 -0.00039
Mg1 -0.00276 0.00114 0.00287
Mg2 0.00300 -0.00464 0.00016
Mg3 -0.02875 -0.04364 -0.00428
Mg4 -0.03283 -0.05276 -0.00038
K1 0.00094 0.00194 -0.00182
K2 -0.00070 0.00384 -0.00044
K3 0.00215 0.00076 0.00077
K4 0.00031 0.00039 0.00192
K5 -0.00148 -0.00325 -0.00082
K6 -0.00127 -0.00419 -0.00008
K7 -0.00115 -0.00141 0.00061
K8 0.00037 0.00191 -0.00052
K9 -0.00204 -0.00487 0.00019
K10 -0.00090 -0.00337 -0.00049
K11 0.00083 0.00172 0.00175
K12 0.00019 -0.00078 0.00125
Zn1 -0.00161 -0.00110 0.00128
Zn2 0.00262 -0.00261 0.00031
Zn3 0.00010 -0.00147 0.00225
Sn1 0.00258 0.00798 -0.00728
Sn2 0.00075 0.00641 -0.00179
Sn3 -0.00058 0.00084 0.00081
Sn4 -0.00293 0.00471 -0.00681
Sn5 -0.00315 0.00455 0.00496

F21 moved by 0.00258 0.00396 0.01423
F1 -0.00089 0.00106 -0.00019
F2 0.00032 0.00034 0.00216
F3 0.00061 -0.00039 0.00231
F4 0.01060 0.00220 0.00346
F5 -0.00298 -0.00248 -0.00193
F6 -0.00203 0.01330 0.00509
F7 -0.00131 0.00153 0.00058
F8 -0.00010 0.00009 0.00201
F9 0.00026 -0.00046 -0.00074
F10 0.00093 0.00220 0.00011
F11 -0.00101 0.00205 -0.00045
F12 0.00094 -0.00044 0.00002
F13 -0.00068 -0.00561 0.00040
F14 0.00095 0.00026 0.00074
F15 -0.00018 0.00087 0.00032
F16 -0.00072 -0.00492 -0.00101
F17 0.00027 0.00043 -0.00087
F18 -0.00013 -0.00215 0.00054
F19 -0.00058 -0.00093 0.00009
F20 -0.00004 -0.00025 0.00041
F21 -0.03706 -0.05527 -0.04574
F22 0.00099 -0.00281 0.00061
F23 -0.00094 -0.00126 0.00190
F24 0.00093 -0.00088 0.00048
F25 0.01105 0.00246 0.00494
F26 0.00082 -0.00222 0.00077
F27 -0.00004 0.00070 0.00129
F28 0.00009 0.00017 -0.00081
F29 -0.00175 0.01414 0.00746
F30 -0.00276 -0.00443 0.00017
F31 0.00052 0.00023 0.00220
F32 -0.00102 -0.00008 0.00231
F33 0.00214 0.00255 -0.00162
F34 -0.00057 0.00060 0.00085
F35 0.00034 0.00140 0.00052
F36 -0.00076 0.00028 0.00099
Mg1 0.00193 -0.00371 -0.00381
Mg2 -0.00142 0.00113 -0.00255
Mg3 0.01216 0.01796 0.01319
Mg4 0.01100 0.01562 0.01614
K1 0.00040 0.00116 -0.00044
K2 -0.00067 -0.00050 0.00091
K3 0.00202 0.00068 -0.00028
K4 -0.00079 -0.00205 -0.00009
K5 -0.00032 0.00097 0.00343
K6 0.00087 0.00159 -0.00281
K7 -0.00130 -0.00122 -0.00060
K8 0.00072 0.00113 -0.00020
K9 0.00024 0.00108 -0.00014
K10 0.00064 0.00081 0.00391
K11 -0.00070 -0.00083 -0.00071
K12 0.00041 -0.00059 -0.00105
Zn1 -0.00126 -0.00107 -0.00046
Zn2 -0.00213 0.00398 -0.00317
Zn3 -0.00046 -0.00158 -0.00352
Sn1 -0.00023 0.00491 -0.00106
Sn2 0.00049 -0.00128 0.00003
Sn3 -0.00012 0.00107 -0.00077
Sn4 -0.00009 0.00177 -0.00194
Sn5 0.00237 -0.00337 -0.00405

F21 moved by -0.00258 -0.00396 -0.01423
F1 0.00116 -0.00157 0.00201
F2 -0.00029 -0.00076 -0.00242
F3 0.00089 0.00061 -0.00033
F4 -0.01028 -0.00294 -0.00301
F5 0.00368 0.00314 0.00189
F6 0.00151 -0.01303 -0.00570
F7 -0.00047 0.00046 -0.00178
F8 -0.00050 -0.00086 -0.00238
F9 -0.00090 -0.00301 0.00413
F10 0.00111 -0.00007 -0.00148
F11 -0.00075 0.00258 -0.00175
F12 0.00036 0.00325 -0.00094
F13 0.00261 0.00366 0.00221
F14 0.00071 0.00049 -0.00055
F15 0.00035 0.00113 0.00091
F16 -0.00016 0.00503 -0.00023
F17 -0.00042 0.00053 0.00128
F18 -0.00108 -0.00146 0.00218
F19 0.00038 -0.00020 -0.00226
F20 0.00022 0.00144 -0.00140
F21 0.03749 0.05511 0.04686
F22 -0.00041 0.00018 -0.00088
F23 -0.00076 -0.00125 -0.00150
F24 0.00012 -0.00222 -0.00069
F25 -0.01176 -0.00231 -0.00470
F26 0.00046 0.00002 -0.00290
F27 -0.00020 -0.00066 -0.00248
F28 0.00021 -0.00004 0.00045
F29 0.00241 -0.01585 -0.00739
F30 0.00341 0.00161 0.00304
F31 0.00079 -0.00084 -0.00237
F32 0.00039 -0.00112 -0.00139
F33 -0.00051 -0.00131 0.00155
F34 0.00024 -0.00067 -0.00128
F35 0.00010 0.00092 -0.00260
F36 -0.00119 -0.00215 -0.00059
Mg1 -0.00229 0.00181 0.00201
Mg2 0.00133 -0.00158 0.00253
Mg3 -0.01281 -0.01439 -0.01817
Mg4 -0.01157 -0.01704 -0.01422
K1 0.00020 0.00015 -0.00075
K2 -0.00068 0.00175 -0.00175
K3 0.00225 0.00049 0.00214
K4 0.00020 0.00056 0.00150
K5 -0.00013 -0.00170 -0.00467
K6 -0.00069 -0.00124 0.00216
K7 -0.00106 -0.00172 0.00207
K8 0.00062 0.00055 0.00043
K9 -0.00115 -0.00147 0.00108
K10 -0.00001 -0.00131 -0.00471
K11 0.00072 0.00200 0.00149
K12 0.00007 0.00002 0.00242
Zn1 -0.00219 -0.00156 0.00400
Zn2 0.00125 0.00043 0.00317
Zn3 0.00030 0.00035 0.00490
Sn1 -0.00169 0.00177 -0.00230
Sn2 0.00098 0.00157 -0.00489
Sn3 -0.00090 0.00001 0.00513
Sn4 0.00070 -0.00216 -0.00191
Sn5 -0.00236 0.00489 0.00384

F22 moved by 0.01500 0.00000 0.00002
F1 0.00038 0.00000 0.00091
F2 -0.00008 -0.00073 -0.00062
F3 0.00072 0.00026 0.00089
F4 0.00001 -0.00037 -0.00054
F5 0.00016 0.00023 -0.00009
F6 -0.00025 -0.00031 0.00013
F7 -0.00078 0.00159 -0.00063
F8 -0.00026 -0.00045 -0.00033
F9 -0.00013 -0.00167 0.00037
F10 0.00003 0.00071 -0.00045
F11 -0.00061 0.00289 -0.00181
F12 0.00064 0.00144 -0.00056
F13 0.00910 0.00178 0.00245
F14 0.00093 -0.00011 0.00121
F15 0.00010 0.00098 0.00062
F16 -0.00038 -0.00003 -0.00055
F17 -0.00001 0.00054 0.00021
F18 0.00335 -0.00479 0.00041
F19 0.00783 0.00197 -0.00151
F20 0.00023 0.00053 -0.00055
F21 0.00120 -0.00030 0.00138
F22 -0.07214 -0.05725 0.00079
F23 0.00002 -0.00157 -0.00053
F24 0.00052 -0.00167 -0.00068
F25 -0.00664 0.00148 -0.00302
F26 0.01386 -0.00362 0.00892
F27 -0.00014 -0.00017 -0.00041
F28 0.00031 0.00110 0.00084
F29 0.00050 -0.00093 0.00022
F30 0.01241 -0.00258 -0.00839
F31 -0.00546 0.00173 0.00370
F32 -0.00056 -0.00092 0.00109
F33 0.00081 0.00086 -0.00014
F34 0.00006 -0.00008 -0.00013
F35 0.00030 0.00146 -0.00098
F36 -0.00105 -0.00098 0.00029
Mg1 -0.00074 -0.00113 -0.00104
Mg2 0.00016 -0.00027 0.00022
Mg3 -0.00388 0.00283 -0.00145
Mg4 0.00060 -0.00008 0.00071
K1 0.00027 0.00060 -0.00043
K2 -0.00041 0.00082 -0.00028
K3 0.00240 0.00059 0.00098
K4 -0.00036 -0.00069 0.00088
K5 0.00263 0.00014 -0.00219
K6 0.00141 -0.00001 0.00000
K7 0.00095 -0.00116 0.00128
K8 0.00274 0.00055 -0.00006
K9 -0.00051 -0.00018 0.00029
K10 0.00003 -0.00098 0.00012
K11 0.00032 0.00051 0.00033
K12 -0.00008 -0.00086 0.00018
Zn1 -0.00219 -0.00189 0.00203
Zn2 0.04572 0.05276 -0.00023
Zn3 0.00085 -0.00018 0.00070
Sn1 -0.01043 0.00423 -0.00108
Sn2 -0.00047 -0.00073 -0.00234
Sn3 -0.00460 0.00338 0.00042
Sn4 0.00025 -0.00017 -0.00195
Sn5 0.00035 0.00087 -0.00022

F22 moved by -0.01500 0.00000 -0.00002
F1 -0.00012 -0.00050 0.00089
F2 0.00009 0.00030 0.00035
F3 0.00079 -0.00004 0.00110
F4 0.00014 -0.00042 0.00098
F5 0.00047 0.00042 0.00012
F6 -0.00030 0.00083 -0.00068
F7 -0.00099 0.00040 -0.00058
F8 -0.00035 -0.00032 -0.00005
F9 -0.00049 -0.00179 0.00305
F10 0.00202 0.00144 -0.00092
F11 -0.00115 0.00174 -0.00038
F12 0.00066 0.00138 -0.00034
F13 -0.00707 -0.00362 0.00015
F14 0.00076 0.00087 -0.00103
F15 0.00007 0.00101 0.00062
F16 -0.00046 0.00008 -0.00061
F17 -0.00015 0.00041 0.00021
F18 -0.00461 0.00125 0.00232
F19 -0.00794 -0.00305 -0.00072
F20 -0.00005 0.00068 -0.00043
F21 -0.00071 0.00022 0.00010
F22 0.07416 0.05828 -0.00118
F23 -0.00173 -0.00095 0.00092
F24 0.00052 -0.00143 0.00049
F25 0.00610 -0.00117 0.00322
F26 -0.01279 0.00140 -0.01125
F27 -0.00009 0.00020 -0.00077
F28 -0.00002 -0.00098 -0.00121
F29 0.00018 -0.00108 -0.00023
F30 -0.01186 -0.00027 0.01171
F31 0.00676 -0.00225 -0.00379
F32 -0.00005 -0.00030 -0.00017
F33 0.00082 0.00038 0.00005
F34 -0.00032 0.00004 -0.00030
F35 0.00014 0.00088 -0.00111
F36 -0.00090 -0.00089 0.00011
Mg1 0.00038 -0.00077 -0.00076
Mg2 -0.00023 -0.00021 -0.00027
Mg3 0.00282 0.00025 -0.00334
Mg4 -0.00083 -0.00094 0.00100
K1 0.00033 0.00071 -0.00076
K2 -0.00095 0.00042 -0.00056
K3 0.00188 0.00057 0.00088
K4 -0.00023 -0.00080 0.00052
K5 -0.00305 -0.00087 0.00095
K6 -0.00076 0.00010 -0.00028
K7 -0.00330 -0.00177 0.00023
K8 -0.00140 0.00115 0.00029
K9 -0.00039 -0.00022 0.00038
K10 0.00057 0.00050 -0.00091
K11 -0.00030 0.00063 0.00046
K12 0.00054 0.00030 0.00119
Zn1 -0.00126 -0.00076 0.00151
Zn2 -0.04826 -0.05195 0.00028
Zn3 -0.00097 -0.00106 0.00066
Sn1 0.00841 0.00241 -0.00225
Sn2 0.00196 0.00100 -0.00254
Sn3 0.00355 -0.00230 0.00401
Sn4 0.00034 -0.00022 -0.00193
Sn5 -0.00037 0.00068 0.00001

F22 moved by 0.00444 0.01433 -0.00001
F1 0.00010 0.00205 0.00081
F2 -0.00098 0.00135 -0.00020
F3 0.00070 0.00079 0.00059
F4 -0.00003 -0.00104 -0.00042
F5 0.00044 0.00010 -0.00150
F6 -0.00111 0.00198 -0.00048
F7 -0.00052 0.00359 -0.00111
F8 -0.00052 -0.00008 0.00026
F9 -0.00006 -0.00292 0.00362
F10 -0.00015 0.00401 -0.00063
F11 -0.00004 0.00357 -0.00328
F12 0.00085 0.00200 -0.00086
F13 0.00403 -0.00314 0.00454
F14 -0.00164 -0.00062 -0.00203
F15 0.00016 0.00121 0.00076
F16 -0.00083 0.00078 -0.00137
F17 -0.00063 0.00159 0.00065
F18 -0.00106 0.00100 0.00292
F19 0.00413 -0.00194 -0.00532
F20 0.00021 0.00099 -0.00068
F21 -0.00001 -0.00127 -0.00017
F22 -0.07349 -0.12892 0.00388
F23 -0.00175 -0.00348 0.00128
F24 0.00049 -0.00192 -0.00052
F25 -0.00780 0.01518 -0.01624
F26 0.01215 -0.00837 0.00890
F27 0.00061 -0.00109 0.00155
F28 0.00171 0.00259 0.00316
F29 0.00041 -0.00149 0.00057
F30 0.01192 -0.00750 -0.00830
F31 -0.00702 0.01434 0.01681
F32 -0.00010 -0.00178 0.00128
F33 0.00143 0.00373 -0.00107
F34 0.00051 0.00054 -0.00017
F35 0.00099 0.00384 -0.00052
F36 -0.00122 -0.00160 0.00059
Mg1 -0.00032 -0.00589 -0.00089
Mg2 0.00004 -0.00022 0.00042
Mg3 -0.00260 0.00590 -0.00200
Mg4 0.00274 -0.00288 0.00533
K1 0.00022 0.00017 -0.00010
K2 -0.00029 -0.00078 -0.00100
K3 0.00268 -0.00089 0.00174
K4 -0.00026 -0.00026 0.00019
K5 0.00116 0.00419 -0.00213
K6 -0.00114 0.00559 -0.00027
K7 -0.00035 0.00239 0.00139
K8 0.00322 0.00886 -0.00044
K9 -0.00048 -0.00028 0.00038
K10 -0.00062 -0.00169 0.00127
K11 0.00015 -0.00319 0.00052
K12 -0.00067 -0.00117 -0.00093
Zn1 -0.00320 -0.00402 0.00278
Zn2 0.05778 0.08707 -0.00051
Zn3 0.00348 -0.00251 -0.00400
Sn1 -0.00071 0.00701 -0.00400
Sn2 -0.00076 -0.00425 -0.00514
Sn3 -0.00235 0.00776 0.00252
Sn4 0.00044 -0.00124 -0.00160
Sn5 0.00000 0.00222 -0.00149

F22 moved by -0.00444 -0.01433 0.00001
F1 0.00017 -0.00253 0.00101
F2 0.00101 -0.00175 -0.00005
F3 0.00081 -0.00056 0.00138
F4 0.00017 0.00025 0.00084
F5 0.00019 0.00057 0.00155
F6 0.00057 -0.00144 -0.00009
F7 -0.00125 -0.00156 -0.00011
F8 -0.00008 -0.00069 -0.00064
F9 -0.00058 -0.00054 -0.00022
F10 0.00216 -0.00185 -0.00073
F11 -0.00172 0.00105 0.00106
F12 0.00045 0.00082 -0.00005
F13 -0.00205 0.00122 -0.00198
F14 0.00329 0.00136 0.00220
F15 0.00001 0.00078 0.00048
F16 -0.00001 -0.00072 0.00022
F17 0.00048 -0.00063 -0.00022
F18 -0.00009 -0.00462 -0.00020
F19 -0.00427 0.00079 0.00312
F20 -0.00002 0.00021 -0.00031
F21 0.00052 0.00121 0.00162
F22 0.08035 0.13350 -0.00420
F23 0.00005 0.00098 -0.00087
F24 0.00056 -0.00118 0.00033
F25 0.00748 -0.01527 0.01689
F26 -0.01096 0.00623 -0.01113
F27 -0.00085 0.00113 -0.00275
F28 -0.00139 -0.00244 -0.00347
F29 0.00027 -0.00052 -0.00059
F30 -0.01131 0.00475 0.01155
F31 0.00851 -0.01522 -0.01732
F32 -0.00052 0.00057 -0.00036
F33 0.00021 -0.00251 0.00099
F34 -0.00076 -0.00045 -0.00025
F35 -0.00055 -0.00152 -0.00158
F36 -0.00073 -0.00027 -0.00020
Mg1 -0.00002 0.00392 -0.00092
Mg2 -0.00010 -0.00026 -0.00046
Mg3 0.00154 -0.00282 -0.00273
Mg4 -0.00302 0.00186 -0.00365
K1 0.00038 0.00115 -0.00109
K2 -0.00106 0.00203 0.00015
K3 0.00161 0.00205 0.00013
K4 -0.00032 -0.00123 0.00121
K5 -0.00159 -0.00490 0.00089
K6 0.00141 -0.00526 -0.00002
K7 -0.00201 -0.00532 0.00011
K8 -0.00163 -0.00607 0.00053
K9 -0.00043 -0.00013 0.00029
K10 0.00124 0.00120 -0.00206
K11 -0.00014 0.00434 0.00026
K12 0.00116 0.00059 0.00230
Zn1 -0.00027 0.00138 0.00079
Zn2 -0.06554 -0.09071 0.00060
Zn3 -0.00367 0.00127 0.00540
Sn1 -0.00129 -0.00030 0.00067
Sn2 0.00221 0.00453 0.00024
Sn3 0.00131 -0.00663 0.00184
Sn4 0.00015 0.00087 -0.00229
Sn5 -0.00002 -0.00068 0.00128

F22 moved by 0.00258 0.00396 0.01423
F1 0.00004 0.00053 0.00040
F2 -0.00087 0.00073 -0.00114
F3 0.00088 0.00005 0.00172
F4 -0.00033 -0.00077 0.00145
F5 0.00020 -0.00059 0.00113
F6 0.00003 0.00007 -0.00099
F7 -0.00062 0.00152 -0.00136
F8 -0.00064 0.00007 0.00089
F9 -0.00074 -0.00085 0.00138
F10 0.00095 0.00200 -0.00139
F11 -0.00128 0.00094 -0.00148
F12 0.00036 0.00081 0.00014
F13 0.00572 0.00042 0.00161
F14 0.00239 -0.00164 -0.00058
F15 0.00026 0.00115 0.00141
F16 0.00002 -0.00057 0.00035
F17 -0.00084 0.00111 0.00169
F18 -0.00124 -0.00028 0.00176
F19 -0.00151 -0.00243 -0.00498
F20 -0.00015 0.00059 0.00020
F21 0.00100 -0.00127 0.00139
F22 -0.02648 -0.03892 -0.04191
F23 -0.00211 -0.00099 0.00113
F24 0.00134 -0.00081 0.00285
F25 -0.00188 -0.00544 -0.00213
F26 0.01084 -0.00312 0.00337
F27 0.00062 -0.00015 0.00174
F28 0.00163 0.00327 0.00128
F29 0.00000 0.00004 0.00193
F30 -0.00186 -0.00372 -0.00071
F31 -0.00300 0.01298 0.00768
F32 0.00007 -0.00014 0.00338
F33 0.00098 0.00062 0.00004
F34 -0.00002 -0.00003 -0.00189
F35 0.00063 0.00275 -0.00072
F36 -0.00083 -0.00048 0.00172
Mg1 -0.00030 -0.00220 0.00068
Mg2 0.00036 0.00015 -0.00231
Mg3 -0.00113 0.00193 -0.00439
Mg4 -0.00074 0.00141 0.00022
K1 0.00033 0.00106 -0.00151
K2 -0.00050 -0.00007 -0.00073
K3 0.00223 0.00064 0.00108
K4 -0.00002 -0.00117 -0.00080
K5 0.00043 0.00036 0.00367
K6 -0.00025 0.00178 0.00407
K7 -0.00166 -0.00077 0.01151
K8 0.00117 0.00196 0.00334
K9 -0.00062 -0.00014 -0.00087
K10 0.00054 0.00042 -0.00034
K11 0.00008 -0.00046 0.00180
K12 -0.00046 -0.00145 -0.00019
Zn1 -0.00205 -0.00131 0.00177
Zn2 0.02034 0.03071 0.01167
Zn3 0.00241 -0.00360 -0.00244
Sn1 -0.00069 0.00261 0.00433
Sn2 -0.00025 -0.00256 -0.00390
Sn3 -0.00245 0.00403 0.00067
Sn4 0.00042 0.00019 -0.00417
Sn5 -0.00074 -0.00097 -0.00508

F22 moved by -0.00258 -0.00396 -0.01423
F1 0.00022 -0.00102 0.00139
F2 0.00090 -0.00114 0.00089
F3 0.00063 0.00018 0.00027
F4 0.00046 -0.00002 -0.00103
F5 0.00043 0.00122 -0.00109
F6 -0.00058 0.00047 0.00042
F7 -0.00115 0.00048 0.00017
F8 0.00004 -0.00085 -0.00126
F9 0.00009 -0.00260 0.00198
F10 0.00108 0.00014 0.00002
F11 -0.00047 0.00371 -0.00070
F12 0.00093 0.00201 -0.00105
F13 -0.00367 -0.00228 0.00091
F14 -0.00074 0.00241 0.00077
F15 -0.00010 0.00084 -0.00017
F16 -0.00087 0.00063 -0.00152
F17 0.00069 -0.00015 -0.00127
F18 0.00006 -0.00334 0.00094
F19 0.00128 0.00129 0.00283
F20 0.00033 0.00062 -0.00118
F21 -0.00047 0.00118 0.00006
F22 0.02722 0.03663 0.04168
F23 0.00042 -0.00154 -0.00072
F24 -0.00029 -0.00229 -0.00309
F25 0.00130 0.00570 0.00226
F26 -0.00965 0.00087 -0.00547
F27 -0.00085 0.00016 -0.00292
F28 -0.00131 -0.00308 -0.00163
F29 0.00070 -0.00204 -0.00195
F30 0.00264 0.00084 0.00372
F31 0.00432 -0.01380 -0.00787
F32 -0.00072 -0.00106 -0.00246
F33 0.00066 0.00062 -0.00013
F34 -0.00032 -0.00004 0.00148
F35 -0.00019 -0.00043 -0.00137
F36 -0.00112 -0.00139 -0.00130
Mg1 -0.00005 0.00027 -0.00248
Mg2 -0.00041 -0.00060 0.00225
Mg3 0.00005 0.00117 -0.00031
Mg4 0.00049 -0.00241 0.00152
K1 0.00027 0.00025 0.00033
K2 -0.00085 0.00131 -0.00010
K3 0.00205 0.00051 0.00077
K4 -0.00057 -0.00032 0.00220
K5 -0.00086 -0.00105 -0.00404
K6 0.00044 -0.00140 -0.00436
K7 -0.00055 -0.00205 -0.01108
K8 0.00016 -0.00028 -0.00310
K9 -0.00029 -0.00026 0.00153
K10 0.00007 -0.00091 -0.00043
K11 -0.00006 0.00161 -0.00102
K12 0.00094 0.00088 0.00155
Zn1 -0.00140 -0.00133 0.00177
Zn2 -0.02150 -0.02657 -0.01109
Zn3 -0.00258 0.00238 0.00379
Sn1 -0.00128 0.00406 -0.00760
Sn2 0.00170 0.00282 -0.00094
Sn3 0.00145 -0.00295 0.00364
Sn4 0.00017 -0.00058 0.00029
Sn5 0.00072 0.00251 0.00487

F23 moved by 0.01500 0.00000 0.00002
F1 0.00012 -0.00001 0.00056
F2 -0.00607 0.00227 -0.00393
F3 0.00063 0.00033 0.00080
F4 -0.00002 -0.00032 0.00053
F5 0.00038 0.00057 -0.00016
F6 -0.00039 0.00047 -0.00086
F7 -0.00085 0.00114 -0.00033
F8 -0.00577 0.00258 0.00388
F9 -0.00035 -0.00199 0.00235
F10 0.00103 0.00189 -0.00084
F11 -0.00191 0.00256 -0.00080
F12 0.00136 0.00356 -0.00050
F13 0.00059 -0.00132 0.00172
F14 0.00916 0.00294 0.00426
F15 -0.00026 0.00064 -0.00044
F16 -0.00115 0.00089 -0.00150
F17 0.00070 -0.00016 -0.00184
F18 -0.00087 -0.00125 0.00144
F19 -0.00140 -0.00117 0.00179
F20 -0.00018 0.00265 -0.00070
F21 0.00015 0.00001 0.00064
F22 0.00118 -0.00253 -0.00129
F23 -0.06199 -0.03855 -0.00214
F24 0.00144 -0.00305 0.00195
F25 -0.00038 0.00020 -0.00105
F26 0.00965 0.00239 0.00587
F27 0.01202 -0.00066 0.01163
F28 0.00016 -0.00004 -0.00011
F29 0.00059 -0.00151 0.00079
F30 0.00055 -0.00180 0.00191
F31 0.01609 0.00078 -0.01250
F32 0.00461 0.00016 -0.00178
F33 0.00083 0.00082 -0.00041
F34 0.00096 0.00000 -0.00017
F35 0.00130 0.00327 -0.00085
F36 -0.00014 -0.00110 -0.00002
Mg1 0.00073 -0.00168 -0.00019
Mg2 0.00071 -0.00105 -0.00059
Mg3 -0.00024 0.00183 -0.00287
Mg4 0.00016 -0.00099 0.00177
K1 0.00059 0.00062 -0.00027
K2 -0.00064 0.00052 -0.00013
K3 0.00221 -0.00098 0.00079
K4 0.00220 -0.00015 0.00020
K5 -0.00032 -0.00015 -0.00054
K6 0.00299 0.00093 0.00042
K7 0.00247 -0.00224 0.00020
K8 0.00070 0.00109 0.00002
K9 -0.00073 -0.00158 -0.00042
K10 0.00020 -0.00047 -0.00003
K11 -0.00031 -0.00068 0.00132
K12 -0.00003 0.00041 0.00041
Zn1 -0.00208 -0.00343 0.00105
Zn2 -0.00589 0.00541 0.00179
Zn3 0.02787 0.02763 0.00076
Sn1 -0.00088 0.00278 -0.00405
Sn2 0.00049 0.00039 -0.00211
Sn3 -0.00652 -0.00588 -0.00491
Sn4 0.00018 -0.00182 0.00121
Sn5 -0.00560 0.00482 -0.00234

F23 moved by -0.01500 0.00000 -0.00002
F1 0.00014 -0.00049 0.00124
F2 0.00606 -0.00257 0.00357
F3 0.00087 -0.00011 0.00118
F4 0.00016 -0.00047 -0.00009
F5 0.00024 0.00009 0.00021
F6 -0.00016 0.00006 0.00029
F7 -0.00094 0.00085 -0.00087
F8 0.00514 -0.00326 -0.00417
F9 -0.00029 -0.00147 0.00106
F10 0.00101 0.00027 -0.00054
F11 0.00015 0.00209 -0.00139
F12 -0.00007 -0.00073 -0.00039
F13 0.00136 -0.00057 0.00081
F14 -0.00753 -0.00221 -0.00409
F15 0.00043 0.00135 0.00167
F16 0.00030 -0.00083 0.00034
F17 -0.00086 0.00111 0.00227
F18 -0.00034 -0.00235 0.00127
F19 0.00119 0.00003 -0.00396
F20 0.00037 -0.00144 -0.00029
F21 0.00036 -0.00008 0.00082
F22 -0.00057 -0.00010 0.00102
F23 0.06131 0.03798 0.00235
F24 -0.00038 -0.00005 -0.00217
F25 -0.00011 -0.00001 0.00134
F26 -0.00815 -0.00447 -0.00778
F27 -0.01239 0.00063 -0.01301
F28 0.00014 0.00018 -0.00024
F29 0.00011 -0.00051 -0.00082
F30 0.00016 -0.00101 0.00123
F31 -0.01497 -0.00147 0.01255
F32 -0.00515 -0.00125 0.00263
F33 0.00081 0.00040 0.00033
F34 -0.00132 -0.00010 -0.00025
F35 -0.00080 -0.00091 -0.00124
F36 -0.00183 -0.00078 0.00042
Mg1 -0.00104 -0.00024 -0.00158
Mg2 -0.00073 0.00056 0.00052
Mg3 -0.00082 0.00125 -0.00188
Mg4 -0.00043 -0.00001 -0.00008
K1 0.00002 0.00070 -0.00092
K2 -0.00071 0.00072 -0.00071
K3 0.00207 0.00212 0.00107
K4 -0.00278 -0.00133 0.00118
K5 -0.00011 -0.00059 -0.00070
K6 -0.00279 -0.00055 -0.00068
K7 -0.00525 -0.00031 0.00132
K8 0.00064 0.00059 0.00021
K9 -0.00019 0.00118 0.00108
K10 0.00042 -0.00001 -0.00076
K11 0.00031 0.00184 -0.00052
K12 0.00082 -0.00114 0.00096
Zn1 -0.00139 0.00078 0.00250
Zn2 0.00498 -0.00096 -0.00183
Zn3 -0.02901 -0.03129 0.00059
Sn1 -0.00106 0.00387 0.00071
Sn2 0.00098 -0.00011 -0.00275
Sn3 0.00564 0.00694 0.00923
Sn4 0.00040 0.00143 -0.00508
Sn5 0.00557 -0.00327 0.00220

F23 moved by 0.00444 0.01433 -0.00001
F1 -0.00031 0.00090 -0.00061
F2 -0.00766 0.01635 -0.01734
F3 -0.00041 0.00261 0.00121
F4 0.00013 -0.00038 0.00198
F5 0.00022 0.00115 0.00021
F6 -0.00014 0.00049 -0.00256
F7 -0.00172 0.00349 -0.00053
F8 -0.00721 0.01522 0.01567
F9 -0.00033 -0.00242 0.00347
F10 0.00115 0.00441 -0.00185
F11 -0.00168 0.00569 -0.00071
F12 0.00268 0.00791 -0.00003
F13 0.00036 -0.00182 0.00239
F14 0.01597 0.00876 0.01051
F15 -0.00058 0.00020 -0.00172
F16 -0.00219 0.00230 -0.00289
F17 0.00165 -0.00074 -0.00459
F18 -0.00100 -0.00037 0.00133
F19 -0.00052 -0.00122 0.00361
F20 -0.00085 0.00564 -0.00047
F21 0.00018 -0.00013 0.00073
F22 0.00027 -0.00382 0.00043
F23 -0.05343 -0.10396 0.00300
F24 -0.00085 -0.00409 -0.00147
F25 -0.00039 -0.00027 -0.00128
F26 0.00752 -0.00378 0.00522
F27 0.01338 -0.00591 0.01346
F28 0.00013 0.00005 -0.00003
F29 0.00110 -0.00227 0.00096
F30 0.00052 -0.00264 0.00205
F31 0.01587 -0.00495 -0.01319
F32 0.00411 -0.00722 -0.00291
F33 0.00096 0.00130 -0.00094
F34 -0.00039 -0.00087 -0.00188
F35 0.00265 0.00539 -0.00076
F36 -0.00204 -0.00292 0.00198
Mg1 0.00321 -0.00481 0.00461
Mg2 0.00296 -0.00400 -0.00490
Mg3 -0.00052 0.00273 -0.00383
Mg4 0.00018 -0.00140 0.00270
K1 0.00070 -0.00064 0.00044
K2 -0.00062 0.00018 0.00051
K3 0.00202 -0.00530 0.00071
K4 0.00072 0.00361 -0.00111
K5 -0.00024 0.00030 -0.00110
K6 0.00134 0.00453 0.00120
K7 -0.00461 0.00547 0.00070
K8 0.00073 -0.00048 -0.00093
K9 -0.00144 -0.00259 -0.00163
K10 0.00020 -0.00082 0.00048
K11 -0.00105 -0.00145 0.00267
K12 0.00169 0.00257 0.00037
Zn1 -0.00179 -0.00893 0.00014
Zn2 -0.00428 0.00860 0.00227
Zn3 0.03285 0.05505 0.00121
Sn1 -0.00130 0.00272 -0.00723
Sn2 0.00031 -0.00001 -0.00104
Sn3 -0.01496 0.00756 -0.01229
Sn4 0.00024 -0.00521 0.00488
Sn5 -0.00349 0.01023 -0.00191

F23 moved by -0.00444 -0.01433 0.00001
F1 0.00058 -0.00139 0.00240
F2 0.00785 -0.01702 0.01743
F3 0.00192 -0.00236 0.00078
F4 0.00001 -0.00039 -0.00156
F5 0.00041 -0.00048 -0.00017
F6 -0.00041 0.00006 0.00199
F7 -0.00004 -0.00147 -0.00067
F8 0.00676 -0.01620 -0.01634
F9 -0.00031 -0.00105 -0.00005
F10 0.00089 -0.00226 0.00049
F11 -0.00010 -0.00105 -0.00147
F12 -0.00136 -0.00504 -0.00088
F13 0.00158 -0.00009 0.00015
F14 -0.01401 -0.00789 -0.01010
F15 0.00073 0.00175 0.00292
F16 0.00131 -0.00221 0.00170
F17 -0.00177 0.00166 0.00493
F18 -0.00020 -0.00323 0.00139
F19 0.00031 0.00005 -0.00578
F20 0.00102 -0.00437 -0.00053
F21 0.00033 0.00007 0.00072
F22 0.00035 0.00117 -0.00073
F23 0.05634 0.10798 -0.00250
F24 0.00192 0.00095 0.00129
F25 -0.00010 0.00048 0.00155
F26 -0.00617 0.00148 -0.00727
F27 -0.01368 0.00603 -0.01473
F28 0.00017 0.00008 -0.00033
F29 -0.00041 0.00026 -0.00098
F30 0.00018 -0.00019 0.00107
F31 -0.01465 0.00445 0.01313
F32 -0.00473 0.00592 0.00383
F33 0.00067 -0.00007 0.00085
F34 0.00005 0.00080 0.00143
F35 -0.00213 -0.00291 -0.00134
F36 0.00008 0.00106 -0.00156
Mg1 -0.00357 0.00286 -0.00640
Mg2 -0.00304 0.00348 0.00486
Mg3 -0.00054 0.00034 -0.00091
Mg4 -0.00045 0.00037 -0.00097
K1 -0.00010 0.00197 -0.00162
K2 -0.00073 0.00106 -0.00134
K3 0.00225 0.00643 0.00115
K4 -0.00130 -0.00508 0.00240
K5 -0.00019 -0.00103 -0.00013
K6 -0.00114 -0.00416 -0.00140
K7 0.00204 -0.00826 0.00079
K8 0.00061 0.00217 0.00116
K9 0.00055 0.00216 0.00230
K10 0.00041 0.00033 -0.00125
K11 0.00107 0.00259 -0.00188
K12 -0.00112 -0.00323 0.00100
Zn1 -0.00165 0.00621 0.00338
Zn2 0.00336 -0.00415 -0.00222
Zn3 -0.03825 -0.06351 0.00006
Sn1 -0.00064 0.00398 0.00386
Sn2 0.00115 0.00032 -0.00381
Sn3 0.01413 -0.00558 0.01629
Sn4 0.00034 0.00477 -0.00861
Sn5 0.00343 -0.00864 0.00166

F23 moved by 0.00258 0.00396 0.01423
F1 0.00049 -0.00070 0.00139
F2 -0.00190 -0.00423 -0.00348
F3 -0.00010 0.00132 0.00036
F4 0.00019 0.00027 0.00216
F5 0.00008 0.00088 0.00094
F6 -0.00031 -0.00046 0.00029
F7 -0.00058 0.00104 -0.00133
F8 -0.00350 0.01174 0.00644
F9 -0.00019 -0.00182 0.00430
F10 0.00110 0.00124 -0.00077
F11 -0.00101 0.00323 -0.00151
F12 0.00121 0.00392 0.00008
F13 0.00108 -0.00035 0.00241
F14 0.00308 0.00211 0.00184
F15 -0.00056 -0.00031 -0.00005
F16 -0.00078 0.00043 -0.00052
F17 0.00025 0.00001 -0.00068
F18 -0.00130 -0.00092 0.00226
F19 0.00166 0.00067 -0.00245
F20 0.00000 0.00184 -0.00079
F21 0.00036 0.00024 0.00233
F22 -0.00032 -0.00084 0.00060
F23 -0.02360 -0.03034 -0.02665
F24 0.00203 -0.00398 0.00050
F25 -0.00061 -0.00037 0.00107
F26 0.00901 0.00330 0.00185
F27 0.01083 -0.00055 0.00669
F28 0.00032 0.00018 0.00050
F29 0.00087 -0.00084 0.00173
F30 0.00048 -0.00100 0.00308
F31 -0.00013 -0.00365 -0.00407
F32 0.00114 -0.00408 -0.00198
F33 0.00061 0.00020 0.00029
F34 0.00030 -0.00116 -0.00005
F35 0.00084 0.00211 -0.00224
F36 -0.00195 -0.00097 0.00129
Mg1 -0.00043 0.00025 -0.00067
Mg2 0.00206 -0.00327 -0.00295
Mg3 -0.00079 0.00080 -0.00571
Mg4 0.00020 -0.00031 -0.00080
K1 0.00043 0.00071 -0.00046
K2 -0.00063 0.00087 -0.00099
K3 0.00217 -0.00101 0.00196
K4 0.00051 0.00115 -0.00075
K5 -0.00006 -0.00070 -0.00215
K6 0.00080 0.00092 -0.00074
K7 -0.00199 0.00012 0.00408
K8 0.00075 0.00005 -0.00009
K9 -0.00116 -0.00190 -0.00079
K10 0.00018 -0.00025 -0.00125
K11 0.00012 0.00098 0.00076
K12 0.00066 0.00071 0.00452
Zn1 -0.00192 -0.00323 0.00267
Zn2 -0.00167 0.00391 -0.00147
Zn3 0.01231 0.01934 0.01195
Sn1 -0.00139 0.00138 -0.00481
Sn2 0.00060 0.00069 -0.00396
Sn3 -0.00734 -0.00346 0.00813
Sn4 0.00053 -0.00093 -0.00041
Sn5 -0.00304 0.00498 -0.00271

F23 moved by -0.00258 -0.00396 -0.01423
F1 -0.00023 0.00020 0.00041
F2 0.00186 0.00387 0.00309
F3 0.00162 -0.00110 0.00164
F4 -0.00005 -0.00106 -0.00174
F5 0.00054 -0.00023 -0.00089
F6 -0.00024 0.00097 -0.00086
F7 -0.00120 0.00096 0.00013
F8 0.00291 -0.01271 -0.00684
F9 -0.00045 -0.00164 -0.00092
F10 0.00094 0.00092 -0.00061
F11 -0.00075 0.00140 -0.00068
F12 0.00008 -0.00112 -0.00098
F13 0.00088 -0.00152 0.00012
F14 -0.00149 -0.00139 -0.00171
F15 0.00074 0.00232 0.00130
F16 -0.00006 -0.00038 -0.00063
F17 -0.00042 0.00094 0.00112
F18 0.00009 -0.00266 0.00046
F19 -0.00183 -0.00174 0.00024
F20 0.00017 -0.00064 -0.00018
F21 0.00015 -0.00031 -0.00085
F22 0.00091 -0.00180 -0.00090
F23 0.02203 0.02837 0.02683
F24 -0.00101 0.00090 -0.00071
F25 0.00009 0.00056 -0.00079
F26 -0.00745 -0.00544 -0.00388
F27 -0.01123 0.00053 -0.00791
F28 -0.00002 -0.00003 -0.00086
F29 -0.00020 -0.00116 -0.00175
F30 0.00024 -0.00181 0.00005
F31 0.00156 0.00300 0.00377
F32 -0.00178 0.00288 0.00292
F33 0.00102 0.00102 -0.00037
F34 -0.00063 0.00107 -0.00040
F35 -0.00039 0.00023 0.00016
F36 0.00001 -0.00090 -0.00088
Mg1 0.00010 -0.00216 -0.00109
Mg2 -0.00213 0.00281 0.00289
Mg3 -0.00026 0.00227 0.00097
Mg4 -0.00046 -0.00068 0.00248
K1 0.00017 0.00061 -0.00074
K2 -0.00072 0.00036 0.00016
K3 0.00211 0.00216 -0.00011
K4 -0.00107 -0.00264 0.00186
K5 -0.00037 -0.00004 0.00091
K6 -0.00060 -0.00054 0.00087
K7 -0.00034 -0.00307 -0.00262
K8 0.00059 0.00162 0.00034
K9 0.00026 0.00151 0.00145
K10 0.00044 -0.00022 0.00046
K11 -0.00010 0.00018 0.00005
K12 -0.00018 -0.00127 -0.00315
Zn1 -0.00154 0.00059 0.00087
Zn2 0.00073 0.00057 0.00152
Zn3 -0.01273 -0.02093 -0.01021
Sn1 -0.00057 0.00526 0.00150
Sn2 0.00087 -0.00042 -0.00091
Sn3 0.00629 0.00444 -0.00361
Sn4 0.00005 0.00054 -0.00351
Sn5 0.00304 -0.00345 0.00248

F24 moved by 0.01500 0.00000 0.00002
F1 0.00020 -0.00043 0.00104
F2 0.00012 -0.00046 0.00004
F3 0.00065 0.00181 0.00019
F4 0.00060 -0.00048 0.00021
F5 0.00025 0.00192 0.00013
F6 -0.00027 0.00036 -0.00018
F7 -0.00093 0.00136 -0.00043
F8 0.00030 -0.00094 -0.00064
F9 0.00020 -0.00216 0.00169
F10 0.00104 0.00110 -0.00051
F11 -0.00055 0.00390 -0.00004
F12 0.00003 0.00184 -0.00052
F13 0.00050 -0.00114 0.00198
F14 0.00234 0.00158 0.00122
F15 0.01098 0.00487 -0.00143
F16 0.00028 0.00058 -0.00043
F17 -0.00009 -0.00020 -0.00026
F18 -0.00070 -0.00158 0.00172
F19 -0.00013 -0.00025 0.00019
F20 0.00167 0.00035 -0.00134
F21 0.00013 0.00050 0.00103
F22 0.00030 -0.00135 0.00072
F23 0.00005 -0.00299 0.00213
F24 -0.09104 -0.04138 -0.01756
F25 -0.00020 0.00032 0.00049
F26 0.00153 -0.00208 -0.00022
F27 -0.00484 0.00162 -0.00327
F28 -0.00126 -0.00171 0.00225
F29 -0.00781 0.00001 0.00063
F30 0.00038 -0.00137 0.00204
F31 0.00034 -0.00060 -0.00006
F32 0.00585 -0.00228 -0.00497
F33 0.00043 0.00004 -0.00059
F34 -0.00015 -0.00011 -0.00013
F35 0.00017 0.00149 -0.00129
F36 0.00788 0.01410 -0.00438
Mg1 -0.00028 -0.00095 -0.00117
Mg2 -0.00232 -0.00337 0.00026
Mg3 0.00037 0.00156 -0.00313
Mg4 -0.00010 -0.00141 0.00096
K1 0.00171 -0.00206 0.00016
K2 -0.00155 0.00116 0.00004
K3 0.00228 0.00015 0.00097
K4 0.00515 -0.00447 -0.00023
K5 -0.00072 -0.00181 -0.00288
K6 0.00014 0.00024 -0.00076
K7 0.00134 -0.00109 -0.00476
K8 0.00071 0.00072 -0.00070
K9 0.00030 -0.00130 0.00064
K10 0.00032 -0.00049 -0.00038
K11 0.00006 0.00057 0.00030
K12 -0.00030 -0.00046 0.00188
Zn1 -0.00212 -0.00299 0.00189
Zn2 -0.00056 0.00238 -0.00072
Zn3 0.00141 0.00117 0.00110
Sn1 -0.00093 0.00338 -0.00314
Sn2 0.00389 0.00303 -0.00318
Sn3 -0.00571 0.00251 0.00153
Sn4 -0.00324 -0.00188 -0.00230
Sn5 0.07189 0.02915 0.03357

F24 moved by -0.01500 0.00000 -0.00002
F1 0.00007 -0.00008 0.00077
F2 -0.00010 0.00004 -0.00030
F3 0.00086 -0.00159 0.00180
F4 -0.00047 -0.00033 0.00021
F5 0.00038 -0.00128 -0.00009
F6 -0.00028 0.00017 -0.00038
F7 -0.00084 0.00063 -0.00077
F8 -0.00092 0.00015 0.00028
F9 -0.00085 -0.00129 0.00168
F10 0.00100 0.00105 -0.00086
F11 -0.00123 0.00071 -0.00216
F12 0.00127 0.00098 -0.00038
F13 0.00145 -0.00074 0.00055
F14 -0.00064 -0.00082 -0.00103
F15 -0.01061 -0.00276 0.00259
F16 -0.00113 -0.00051 -0.00073
F17 -0.00004 0.00114 0.00067
F18 -0.00052 -0.00202 0.00101
F19 -0.00009 -0.00088 -0.00235
F20 -0.00150 0.00085 0.00036
F21 0.00038 -0.00056 0.00043
F22 0.00030 -0.00128 -0.00103
F23 -0.00176 0.00047 -0.00170
F24 0.09492 0.04235 0.01950
F25 -0.00030 -0.00013 -0.00021
F26 -0.00024 -0.00015 -0.00190
F27 0.00467 -0.00145 0.00207
F28 0.00158 0.00187 -0.00262
F29 0.00857 -0.00202 -0.00065
F30 0.00033 -0.00144 0.00108
F31 0.00099 -0.00001 -0.00012
F32 -0.00664 0.00099 0.00592
F33 0.00120 0.00117 0.00051
F34 -0.00019 0.00002 -0.00030
F35 0.00027 0.00085 -0.00080
F36 -0.00986 -0.01604 0.00483
Mg1 -0.00008 -0.00096 -0.00062
Mg2 0.00225 0.00293 -0.00032
Mg3 -0.00142 0.00152 -0.00159
Mg4 -0.00016 0.00041 0.00073
K1 -0.00108 0.00340 -0.00136
K2 0.00019 0.00008 -0.00087
K3 0.00199 0.00102 0.00089
K4 -0.00512 0.00243 0.00143
K5 0.00028 0.00108 0.00166
K6 0.00006 0.00013 0.00048
K7 -0.00364 -0.00185 0.00620
K8 0.00063 0.00097 0.00095
K9 -0.00121 0.00090 0.00002
K10 0.00030 0.00002 -0.00041
K11 -0.00004 0.00059 0.00049
K12 0.00076 -0.00010 -0.00051
Zn1 -0.00133 0.00036 0.00165
Zn2 -0.00035 0.00205 0.00076
Zn3 -0.00153 -0.00241 0.00029
Sn1 -0.00101 0.00328 -0.00017
Sn2 -0.00245 -0.00276 -0.00171
Sn3 0.00466 -0.00144 0.00278
Sn4 0.00374 0.00150 -0.00159
Sn5 -0.07551 -0.03120 -0.03565

F24 moved by 0.00444 0.01433 -0.00001
F1 0.00015 -0.00031 0.00077
F2 -0.00014 0.00018 -0.00065
F3 0.00048 0.00322 0.00044
F4 0.00030 0.00109 0.00083
F5 0.00022 0.00319 -0.00033
F6 -0.00021 0.00052 -0.00060
F7 -0.00104 0.00200 -0.00018
F8 -0.00055 0.00114 -0.00083
F9 0.00023 -0.00241 0.00373
F10 0.00095 0.00121 -0.00053
F11 0.00015 0.00506 0.00171
F12 0.00020 0.00382 -0.00067
F13 0.00053 -0.00138 0.00239
F14 0.00075 0.00078 0.00134
F15 0.00727 -0.00100 -0.00252
F16 -0.00028 0.00175 -0.00219
F17 0.00056 -0.00166 -0.00124
F18 -0.00029 -0.00187 0.00113
F19 0.00024 -0.00033 0.00031
F20 0.00045 0.00248 0.00082
F21 0.00037 0.00128 0.00115
F22 0.00018 -0.00165 0.00096
F23 -0.00202 -0.00384 -0.00086
F24 -0.06481 -0.08243 -0.01817
F25 -0.00025 0.00055 0.00011
F26 0.00149 -0.00252 -0.00015
F27 0.00267 0.01691 -0.00780
F28 -0.00194 -0.00206 0.00208
F29 -0.00162 -0.00012 0.00161
F30 0.00029 -0.00128 0.00227
F31 0.00087 -0.00093 -0.00132
F32 0.00376 -0.00467 -0.00581
F33 0.00034 -0.00020 -0.00144
F34 -0.00009 0.00014 -0.00042
F35 0.00089 0.00349 -0.00163
F36 0.00375 0.01158 -0.00295
Mg1 -0.00003 -0.00150 -0.00069
Mg2 -0.00118 -0.00648 0.00004
Mg3 0.00040 0.00045 -0.00510
Mg4 -0.00025 -0.00245 0.00215
K1 0.00168 0.00522 -0.00057
K2 -0.00145 0.00181 0.00000
K3 0.00257 -0.00092 0.00047
K4 -0.00874 0.00788 0.00324
K5 -0.00056 -0.00187 -0.00312
K6 0.00012 0.00034 -0.00034
K7 0.00008 0.00150 -0.00303
K8 0.00077 0.00084 -0.00108
K9 -0.00016 -0.00362 0.00018
K10 0.00041 -0.00111 0.00011
K11 -0.00003 0.00027 0.00066
K12 -0.00043 -0.00099 0.00253
Zn1 -0.00267 -0.00538 0.00071
Zn2 -0.00062 0.00266 -0.00022
Zn3 0.00252 -0.00216 0.00533
Sn1 -0.00125 0.00401 -0.00420
Sn2 0.00391 0.00459 -0.00188
Sn3 -0.00327 0.00563 0.00179
Sn4 -0.00105 -0.00025 0.00012
Sn5 0.05539 0.03981 0.03095

F24 moved by -0.00444 -0.01433 0.00001
F1 0.00012 -0.00020 0.00105
F2 0.00017 -0.00059 0.00038
F3 0.00102 -0.00296 0.00155
F4 -0.00016 -0.00185 -0.00040
F5 0.00040 -0.00250 0.00036
F6 -0.00034 0.00001 0.00004
F7 -0.00074 0.00001 -0.00101
F8 -0.00004 -0.00190 0.00045
F9 -0.00087 -0.00105 -0.00032
F10 0.00108 0.00093 -0.00083
F11 -0.00190 -0.00042 -0.00385
F12 0.00107 -0.00100 -0.00023
F13 0.00142 -0.00051 0.00015
F14 0.00091 -0.00004 -0.00116
F15 -0.00702 0.00296 0.00371
F16 -0.00054 -0.00169 0.00102
F17 -0.00071 0.00261 0.00163
F18 -0.00092 -0.00173 0.00159
F19 -0.00045 -0.00081 -0.00249
F20 -0.00025 -0.00127 -0.00179
F21 0.00014 -0.00134 0.00031
F22 0.00042 -0.00097 -0.00127
F23 0.00030 0.00134 0.00124
F24 0.07021 0.08216 0.02013
F25 -0.00025 -0.00035 0.00017
F26 -0.00022 0.00031 -0.00199
F27 -0.00301 -0.01757 0.00690
F28 0.00225 0.00219 -0.00244
F29 0.00222 -0.00188 -0.00164
F30 0.00042 -0.00153 0.00086
F31 0.00046 0.00033 0.00115
F32 -0.00439 0.00346 0.00671
F33 0.00129 0.00140 0.00134
F34 -0.00024 -0.00021 -0.00001
F35 -0.00044 -0.00116 -0.00045
F36 -0.00564 -0.01332 0.00334
Mg1 -0.00031 -0.00041 -0.00111
Mg2 0.00112 0.00593 -0.00008
Mg3 -0.00147 0.00261 0.00034
Mg4 -0.00002 0.00143 -0.00043
K1 -0.00088 -0.00301 -0.00082
K2 0.00010 -0.00055 -0.00082
K3 0.00171 0.00208 0.00138
K4 0.00834 -0.00941 -0.00189
K5 0.00013 0.00112 0.00189
K6 0.00008 0.00002 0.00006
K7 -0.00242 -0.00438 0.00443
K8 0.00057 0.00086 0.00131
K9 -0.00075 0.00320 0.00050
K10 0.00020 0.00063 -0.00089
K11 0.00005 0.00089 0.00013
K12 0.00092 0.00040 -0.00115
Zn1 -0.00079 0.00272 0.00281
Zn2 -0.00029 0.00176 0.00025
Zn3 -0.00273 0.00090 -0.00398
Sn1 -0.00070 0.00266 0.00087
Sn2 -0.00245 -0.00426 -0.00295
Sn3 0.00224 -0.00449 0.00257
Sn4 0.00165 -0.00012 -0.00401
Sn5 -0.06006 -0.04142 -0.03320

F24 moved by 0.00258 0.00396 0.01423
F1 0.00144 -0.00188 0.00286
F2 0.00023 -0.00069 0.00028
F3 0.00042 0.00212 -0.00049
F4 0.00052 0.00062 0.00059
F5 0.00018 0.00184 0.00005
F6 -0.00029 0.00006 0.00021
F7 -0.00109 0.00168 0.00024
F8 0.00061 -0.00028 -0.00179
F9 0.00002 -0.00164 0.00423
F10 0.00097 0.00120 0.00014
F11 0.00051 0.00624 0.00033
F12 0.00068 0.00255 -0.00090
F13 0.00045 -0.00078 0.00287
F14 0.00032 0.00223 0.00179
F15 0.00093 -0.00196 -0.00196
F16 -0.00076 0.00070 -0.00173
F17 0.00134 -0.00149 -0.00253
F18 -0.00201 -0.00053 0.00441
F19 0.00098 0.00023 0.00132
F20 0.00100 0.00116 -0.00127
F21 0.00027 0.00079 0.00135
F22 -0.00030 -0.00167 0.00341
F23 0.00087 -0.00413 0.00089
F24 -0.04273 -0.04077 -0.05487
F25 -0.00003 -0.00014 0.00121
F26 0.00096 -0.00200 0.00045
F27 -0.00337 -0.00236 -0.00599
F28 0.00120 0.00011 0.00263
F29 -0.00112 -0.00014 0.00074
F30 0.00002 -0.00104 0.00284
F31 0.00036 -0.00182 0.00054
F32 -0.00373 -0.00664 -0.00804
F33 -0.00012 -0.00128 -0.00045
F34 -0.00033 -0.00056 0.00034
F35 0.00027 0.00149 -0.00130
F36 0.00506 0.01400 -0.00348
Mg1 -0.00046 -0.00050 -0.00238
Mg2 -0.00184 -0.00449 0.00111
Mg3 0.00026 0.00013 -0.00486
Mg4 0.00013 -0.00080 0.00070
K1 -0.00006 -0.00152 0.00289
K2 -0.00090 0.00158 -0.00107
K3 0.00246 -0.00056 0.00096
K4 -0.00746 0.00461 0.00525
K5 -0.00050 -0.00188 -0.00319
K6 -0.00022 0.00057 -0.00156
K7 -0.00177 0.00002 0.01363
K8 0.00055 -0.00025 -0.00219
K9 0.00007 -0.00171 0.00119
K10 0.00024 -0.00024 -0.00054
K11 0.00012 0.00100 -0.00040
K12 0.00020 0.00027 0.00210
Zn1 -0.00245 -0.00430 0.00206
Zn2 0.00029 0.00336 -0.00254
Zn3 0.00023 0.00239 0.00211
Sn1 -0.00055 0.00200 -0.00649
Sn2 0.00054 0.00354 -0.00419
Sn3 -0.00270 0.00160 0.00098
Sn4 -0.00033 0.00135 0.00239
Sn5 0.05042 0.02861 0.04451

F24 moved by -0.00258 -0.00396 -0.01423
F1 -0.00119 0.00139 -0.00106
F2 -0.00020 0.00027 -0.00054
F3 0.00109 -0.00189 0.00246
F4 -0.00038 -0.00140 -0.00015
F5 0.00045 -0.00118 0.00001
F6 -0.00026 0.00047 -0.00076
F7 -0.00069 0.00032 -0.00144
F8 -0.00122 -0.00049 0.00140
F9 -0.00066 -0.00183 -0.00080
F10 0.00106 0.00095 -0.00150
F11 -0.00225 -0.00155 -0.00252
F12 0.00061 0.00026 -0.00001
F13 0.00150 -0.00111 -0.00032
F14 0.00132 -0.00146 -0.00160
F15 -0.00082 0.00393 0.00320
F16 -0.00009 -0.00065 0.00059
F17 -0.00149 0.00244 0.00296
F18 0.00081 -0.00306 -0.00170
F19 -0.00117 -0.00137 -0.00349
F20 -0.00080 0.00004 0.00025
F21 0.00024 -0.00086 0.00013
F22 0.00089 -0.00098 -0.00363
F23 -0.00255 0.00157 -0.00049
F24 0.04640 0.03950 0.05366
F25 -0.00047 0.00033 -0.00091
F26 0.00030 -0.00022 -0.00258
F27 0.00318 0.00255 0.00472
F28 -0.00092 0.00001 -0.00296
F29 0.00171 -0.00188 -0.00076
F30 0.00069 -0.00177 0.00031
F31 0.00096 0.00118 -0.00072
F32 0.00314 0.00542 0.00896
F33 0.00176 0.00251 0.00039
F34 -0.00001 0.00047 -0.00077
F35 0.00017 0.00085 -0.00080
F36 -0.00702 -0.01591 0.00385
Mg1 0.00012 -0.00141 0.00058
Mg2 0.00178 0.00401 -0.00115
Mg3 -0.00132 0.00294 0.00008
Mg4 -0.00040 -0.00020 0.00097
K1 0.00066 0.00283 -0.00405
K2 -0.00045 -0.00033 0.00021
K3 0.00182 0.00170 0.00091
K4 0.00693 -0.00611 -0.00378
K5 0.00006 0.00113 0.00193
K6 0.00041 -0.00019 0.00125
K7 -0.00076 -0.00293 -0.01090
K8 0.00079 0.00191 0.00241
K9 -0.00098 0.00130 -0.00052
K10 0.00037 -0.00023 -0.00026
K11 -0.00010 0.00016 0.00119
K12 0.00027 -0.00083 -0.00071
Zn1 -0.00102 0.00163 0.00151
Zn2 -0.00118 0.00111 0.00254
Zn3 -0.00037 -0.00360 -0.00067
Sn1 -0.00140 0.00466 0.00312
Sn2 0.00097 -0.00322 -0.00081
Sn3 0.00166 -0.00049 0.00340
Sn4 0.00092 -0.00171 -0.00624
Sn5 -0.05289 -0.02900 -0.04503

F25 moved by 0.01500 0.00000 0.00002
F1 0.00069 0.00054 0.00037
F2 0.00089 -0.00033 -0.00110
F3 0.00074 0.00015 0.00144
F4 0.00097 -0.00044 -0.00045
F5 -0.00313 0.00072 0.00141
F6 0.01289 -0.00929 -0.00190
F7 -0.00095 0.00172 -0.00016
F8 -0.00024 -0.00030 -0.00006
F9 -0.00020 -0.00234 0.00112
F10 0.00117 0.00006 -0.00134
F11 -0.00091 0.00225 -0.00088
F12 0.00069 0.00136 -0.00071
F13 0.00260 -0.00023 0.00069
F14 0.00092 0.00019 0.00040
F15 0.00016 0.00077 0.00092
F16 0.00107 -0.00138 0.00166
F17 0.00023 0.00085 0.00009
F18 0.00000 -0.00250 0.00092
F19 0.00018 -0.00022 -0.00107
F20 0.00003 0.00055 -0.00006
F21 0.01286 0.00607 0.00891
F22 -0.00606 -0.00741 0.00105
F23 -0.00099 -0.00137 -0.00011
F24 0.00057 -0.00156 0.00012
F25 -0.07601 0.02358 -0.04161
F26 0.00266 -0.00234 0.00040
F27 -0.00003 -0.00002 0.00003
F28 -0.00005 -0.00010 -0.00049
F29 0.00030 0.00000 0.00064
F30 0.01236 -0.01043 -0.00212
F31 -0.00379 0.00141 0.00369
F32 -0.00041 -0.00062 0.00109
F33 -0.00351 -0.00165 0.00060
F34 0.01326 0.00883 0.00577
F35 0.00016 0.00153 -0.00090
F36 -0.00109 -0.00074 0.00046
Mg1 -0.00553 -0.00240 0.00193
Mg2 0.00062 -0.00049 -0.00022
Mg3 -0.00563 -0.00037 -0.00015
Mg4 0.02164 -0.00647 0.01221
K1 0.00054 0.00086 -0.00098
K2 -0.00086 0.00192 -0.00066
K3 0.00207 0.00066 0.00086
K4 -0.00034 -0.00073 0.00060
K5 0.00300 -0.00145 -0.00010
K6 0.00075 -0.00055 0.00122
K7 -0.00080 -0.00127 0.00015
K8 0.00077 0.00119 0.00021
K9 -0.00067 -0.00042 -0.00088
K10 0.00054 -0.00091 0.00055
K11 0.00338 0.00090 0.00161
K12 -0.00013 -0.00051 -0.00046
Zn1 -0.00153 -0.00146 0.00118
Zn2 0.01631 -0.00267 0.00919
Zn3 0.00102 -0.00113 0.00033
Sn1 -0.00307 0.00559 -0.00176
Sn2 0.00154 0.00039 -0.00165
Sn3 -0.00118 0.00107 0.00129
Sn4 -0.00063 0.00049 -0.00288
Sn5 0.00021 0.00046 -0.00101

F25 moved by -0.01500 0.00000 -0.00002
F1 -0.00040 -0.00106 0.00145
F2 -0.00089 -0.00009 0.00081
F3 0.00077 0.00008 0.00054
F4 -0.00081 -0.00034 0.00089
F5 0.00376 -0.00007 -0.00151
F6 -0.01322 0.00958 0.00134
F7 -0.00081 0.00027 -0.00105
F8 -0.00036 -0.00047 -0.00032
F9 -0.00043 -0.00111 0.00229
F10 0.00087 0.00208 -0.00003
F11 -0.00085 0.00238 -0.00131
F12 0.00062 0.00145 -0.00019
F13 -0.00066 -0.00163 0.00184
F14 0.00075 0.00056 -0.00022
F15 0.00000 0.00122 0.00032
F16 -0.00193 0.00142 -0.00279
F17 -0.00037 0.00009 0.00034
F18 -0.00121 -0.00109 0.00180
F19 -0.00038 -0.00091 -0.00111
F20 0.00015 0.00066 -0.00092
F21 -0.01215 -0.00602 -0.00723
F22 0.00669 0.00468 -0.00127
F23 -0.00071 -0.00115 0.00051
F24 0.00047 -0.00154 -0.00033
F25 0.07537 -0.02336 0.04174
F26 -0.00136 0.00013 -0.00254
F27 -0.00021 0.00005 -0.00122
F28 0.00036 0.00023 0.00014
F29 0.00038 -0.00199 -0.00065
F30 -0.01186 0.00783 0.00529
F31 0.00512 -0.00202 -0.00380
F32 -0.00022 -0.00058 -0.00017
F33 0.00514 0.00305 -0.00076
F34 -0.01381 -0.00906 -0.00637
F35 0.00029 0.00081 -0.00118
F36 -0.00085 -0.00114 -0.00007
Mg1 0.00518 0.00055 -0.00370
Mg2 -0.00071 0.00003 0.00018
Mg3 0.00457 0.00339 -0.00462
Mg4 -0.02096 0.00465 -0.00902
K1 0.00006 0.00045 -0.00020
K2 -0.00048 -0.00067 -0.00018
K3 0.00221 0.00051 0.00100
K4 -0.00024 -0.00076 0.00080
K5 -0.00343 0.00073 -0.00114
K6 -0.00020 0.00103 -0.00170
K7 -0.00155 -0.00166 0.00131
K8 0.00058 0.00050 0.00003
K9 -0.00022 0.00002 0.00154
K10 -0.00029 0.00034 -0.00117
K11 -0.00336 0.00026 -0.00082
K12 0.00060 -0.00006 0.00184
Zn1 -0.00193 -0.00118 0.00237
Zn2 -0.01805 0.00789 -0.01052
Zn3 -0.00116 -0.00010 0.00105
Sn1 0.00112 0.00103 -0.00155
Sn2 -0.00011 -0.00011 -0.00323
Sn3 0.00016 0.00002 0.00308
Sn4 0.00123 -0.00087 -0.00102
Sn5 -0.00023 0.00108 0.00081

F25 moved by 0.00444 0.01433 -0.00001
F1 0.00049 0.00185 0.00035
F2 0.00010 -0.00110 0.00094
F3 0.00081 -0.00008 0.00120
F4 0.00023 -0.00115 0.00115
F5 -0.00036 -0.00303 -0.00025
F6 -0.00522 0.00044 0.00002
F7 -0.00058 0.00167 0.00033
F8 -0.00035 -0.00065 0.00015
F9 -0.00077 -0.00050 0.00208
F10 0.00057 0.00270 -0.00026
F11 -0.00072 0.00301 -0.00137
F12 0.00079 0.00122 -0.00090
F13 0.00217 0.00080 0.00106
F14 0.00066 0.00082 -0.00049
F15 -0.00015 0.00141 0.00006
F16 -0.00115 -0.00021 -0.00185
F17 0.00019 0.00111 -0.00084
F18 -0.00176 0.00099 0.00181
F19 0.00031 -0.00020 -0.00202
F20 0.00011 0.00068 -0.00065
F21 0.00702 -0.00116 0.00579
F22 -0.00035 0.01185 -0.00989
F23 -0.00079 -0.00170 -0.00026
F24 0.00075 -0.00117 -0.00042
F25 -0.00030 -0.05807 0.02037
F26 0.00012 -0.00099 -0.00224
F27 -0.00015 -0.00013 -0.00051
F28 0.00196 0.00278 0.00057
F29 0.00022 -0.00002 0.00098
F30 -0.00384 -0.00066 0.00233
F31 0.00083 -0.00354 -0.00092
F32 -0.00026 -0.00082 0.00005
F33 0.00094 0.01639 -0.01017
F34 0.00415 -0.00230 0.00347
F35 0.00010 0.00077 -0.00004
F36 -0.00081 -0.00074 0.00078
Mg1 -0.00066 -0.00196 -0.00281
Mg2 -0.00010 0.00100 -0.00060
Mg3 -0.00143 0.00017 -0.00418
Mg4 0.00015 0.01636 -0.00327
K1 0.00027 0.00047 0.00060
K2 0.00006 -0.00128 -0.00012
K3 0.00222 0.00018 0.00071
K4 -0.00023 -0.00107 0.00055
K5 0.00059 0.00109 -0.00125
K6 0.00046 0.00407 -0.00007
K7 -0.00124 -0.00165 0.00228
K8 0.00046 -0.00138 0.00033
K9 -0.00046 0.00040 -0.00035
K10 -0.00035 0.00322 0.00021
K11 0.00057 0.00309 -0.00031
K12 0.00020 0.00044 0.00020
Zn1 -0.00191 -0.00215 0.00104
Zn2 -0.00110 0.01557 -0.00390
Zn3 -0.00011 0.00099 0.00013
Sn1 -0.00007 -0.00066 -0.00107
Sn2 -0.00202 -0.00615 -0.00248
Sn3 -0.00050 0.00004 0.00396
Sn4 0.00029 -0.00078 -0.00018
Sn5 -0.00005 -0.00025 -0.00038

F25 moved by -0.00444 -0.01433 0.00001
F1 -0.00024 -0.00235 0.00145
F2 -0.00007 0.00069 -0.00119
F3 0.00069 0.00030 0.00077
F4 -0.00009 0.00036 -0.00072
F5 0.00100 0.00368 0.00019
F6 0.00465 0.00016 -0.00058
F7 -0.00120 0.00033 -0.00154
F8 -0.00025 -0.00012 -0.00052
F9 0.00012 -0.00296 0.00132
F10 0.00148 -0.00055 -0.00111
F11 -0.00104 0.00162 -0.00082
F12 0.00051 0.00161 -0.00001
F13 -0.00020 -0.00269 0.00148
F14 0.00100 -0.00007 0.00067
F15 0.00032 0.00058 0.00118
F16 0.00030 0.00028 0.00068
F17 -0.00035 -0.00015 0.00127
F18 0.00056 -0.00460 0.00091
F19 -0.00052 -0.00094 -0.00016
F20 0.00007 0.00053 -0.00034
F21 -0.00647 0.00104 -0.00429
F22 0.00086 -0.01425 0.00935
F23 -0.00091 -0.00083 0.00067
F24 0.00029 -0.00193 0.00022
F25 -0.00025 0.05834 -0.02003
F26 0.00116 -0.00124 0.00012
F27 -0.00008 0.00015 -0.00067
F28 -0.00166 -0.00263 -0.00093
F29 0.00046 -0.00199 -0.00099
F30 0.00458 -0.00222 0.00079
F31 0.00048 0.00294 0.00084
F32 -0.00038 -0.00039 0.00088
F33 0.00074 -0.01550 0.01037
F34 -0.00450 0.00232 -0.00394
F35 0.00035 0.00157 -0.00207
F36 -0.00115 -0.00115 -0.00037
Mg1 0.00033 0.00001 0.00101
Mg2 0.00003 -0.00146 0.00057
Mg3 0.00036 0.00294 -0.00056
Mg4 -0.00035 -0.01729 0.00501
K1 0.00033 0.00084 -0.00179
K2 -0.00142 0.00252 -0.00072
K3 0.00205 0.00098 0.00115
K4 -0.00036 -0.00041 0.00084
K5 -0.00103 -0.00145 0.00021
K6 -0.00012 -0.00364 -0.00033
K7 -0.00111 -0.00127 -0.00081
K8 0.00088 0.00306 -0.00008
K9 -0.00044 -0.00080 0.00103
K10 0.00085 -0.00374 -0.00093
K11 -0.00054 -0.00230 0.00087
K12 0.00027 -0.00101 0.00116
Zn1 -0.00154 -0.00048 0.00252
Zn2 0.00016 -0.01125 0.00392
Zn3 -0.00004 -0.00223 0.00123
Sn1 -0.00188 0.00735 -0.00225
Sn2 0.00351 0.00645 -0.00239
Sn3 -0.00052 0.00106 0.00039
Sn4 0.00030 0.00039 -0.00370
Sn5 0.00002 0.00180 0.00016

F25 moved by 0.00258 0.00396 0.01423
F1 -0.00010 0.00092 -0.00134
F2 -0.00034 0.00071 0.00069
F3 0.00107 0.00012 0.00380
F4 -0.00055 0.00084 0.00095
F5 -0.00179 0.00013 0.01732
F6 0.00165 -0.00177 -0.00580
F7 -0.00079 0.00231 0.00047
F8 -0.00084 0.00032 0.00188
F9 -0.00075 -0.00116 0.00010
F10 0.00067 0.00165 -0.00145
F11 -0.00095 0.00215 -0.00026
F12 -0.00048 0.00021 0.00098
F13 0.00211 -0.00006 -0.00068
F14 0.00099 -0.00007 0.00037
F15 0.00016 0.00047 0.00102
F16 0.00181 -0.00250 0.00205
F17 0.00002 -0.00026 0.00047
F18 0.00002 -0.00146 -0.00017
F19 -0.00063 -0.00096 -0.00101
F20 -0.00019 0.00078 0.00109
F21 0.01284 0.00481 0.00470
F22 -0.00339 -0.01378 0.00001
F23 -0.00197 -0.00244 0.00147
F24 0.00092 -0.00157 0.00086
F25 -0.04669 0.01856 -0.09012
F26 0.00245 -0.00347 0.00100
F27 0.00068 -0.00047 0.00224
F28 -0.00011 0.00078 -0.00118
F29 0.00005 0.00075 0.00129
F30 0.00378 -0.00401 -0.00571
F31 -0.00290 0.00141 0.01471
F32 -0.00063 -0.00061 0.00248
F33 -0.00067 -0.00868 -0.00070
F34 0.01271 0.00782 0.00230
F35 0.00071 0.00283 0.00062
F36 -0.00075 0.00073 0.00190
Mg1 -0.00226 -0.00434 0.00178
Mg2 0.00287 -0.00225 -0.00570
Mg3 -0.00299 -0.00219 0.00011
Mg4 0.01295 -0.00348 0.02940
K1 0.00039 0.00209 -0.00219
K2 -0.00091 0.00116 0.00059
K3 0.00226 0.00014 -0.00020
K4 -0.00015 -0.00113 -0.00033
K5 0.00091 -0.00239 0.00321
K6 -0.00031 0.00086 0.00450
K7 -0.00096 -0.00014 -0.00111
K8 0.00078 0.00127 0.00067
K9 -0.00139 -0.00090 -0.00244
K10 0.00167 0.00126 0.00350
K11 0.00093 0.00115 0.00482
K12 -0.00051 -0.00079 -0.00189
Zn1 -0.00211 -0.00229 -0.00106
Zn2 0.00935 0.00029 0.02141
Zn3 0.00270 -0.00248 -0.00512
Sn1 -0.00197 0.00387 0.00130
Sn2 0.00174 0.00113 0.00046
Sn3 -0.00069 0.00250 -0.00041
Sn4 -0.00004 0.00197 -0.00469
Sn5 -0.00038 -0.00031 -0.00355

F25 moved by -0.00258 -0.00396 -0.01423
F1 0.00036 -0.00142 0.00315
F2 0.00037 -0.00113 -0.00093
F3 0.00044 0.00011 -0.00180
F4 0.00068 -0.00163 -0.00054
F5 0.00238 0.00049 -0.01685
F6 -0.00232 0.00237 0.00525
F7 -0.00099 -0.00032 -0.00166
F8 0.00024 -0.00109 -0.00226
F9 0.00010 -0.00230 0.00329
F10 0.00137 0.00050 0.00009
F11 -0.00082 0.00248 -0.00193
F12 0.00176 0.00260 -0.00189
F13 -0.00015 -0.00183 0.00321
F14 0.00067 0.00082 -0.00018
F15 0.00000 0.00152 0.00021
F16 -0.00264 0.00254 -0.00321
F17 -0.00017 0.00121 -0.00006
F18 -0.00122 -0.00215 0.00289
F19 0.00042 -0.00018 -0.00116
F20 0.00038 0.00041 -0.00208
F21 -0.01211 -0.00483 -0.00320
F22 0.00402 0.01117 -0.00020
F23 0.00029 -0.00006 -0.00107
F24 0.00013 -0.00152 -0.00107
F25 0.04585 -0.01805 0.08985
F26 -0.00116 0.00125 -0.00310
F27 -0.00092 0.00051 -0.00344
F28 0.00042 -0.00063 0.00082
F29 0.00063 -0.00275 -0.00131
F30 -0.00301 0.00115 0.00885
F31 0.00428 -0.00203 -0.01524
F32 -0.00001 -0.00059 -0.00156
F33 0.00231 0.00999 0.00051
F34 -0.01327 -0.00801 -0.00274
F35 -0.00026 -0.00051 -0.00271
F36 -0.00120 -0.00258 -0.00150
Mg1 0.00194 0.00242 -0.00363
Mg2 -0.00290 0.00176 0.00563
Mg3 0.00191 0.00526 -0.00481
Mg4 -0.01152 0.00118 -0.02577
K1 0.00021 -0.00076 0.00100
K2 -0.00044 0.00008 -0.00142
K3 0.00201 0.00102 0.00206
K4 -0.00044 -0.00037 0.00173
K5 -0.00134 0.00188 -0.00431
K6 0.00056 -0.00048 -0.00482
K7 -0.00139 -0.00280 0.00256
K8 0.00056 0.00043 -0.00044
K9 0.00048 0.00050 0.00311
K10 -0.00109 -0.00174 -0.00425
K11 -0.00091 -0.00030 -0.00424
K12 0.00099 0.00021 0.00327
Zn1 -0.00134 -0.00033 0.00460
Zn2 -0.01165 0.00523 -0.02277
Zn3 -0.00290 0.00127 0.00652
Sn1 0.00002 0.00282 -0.00462
Sn2 -0.00029 -0.00088 -0.00532
Sn3 -0.00033 -0.00141 0.00474
Sn4 0.00063 -0.00233 0.00082
Sn5 0.00036 0.00183 0.00335

F26 moved by 0.01500 0.00000 0.00002
F1 0.00029 -0.00103 0.00173
F2 0.00030 0.00017 -0.00061
F3 0.00075 -0.00037 0.00084
F4 0.00006 -0.00048 0.00109
F5 0.00031 0.00004 0.00075
F6 -0.00052 0.00024 0.00007
F7 -0.00075 0.00009 -0.00135
F8 -0.00039 -0.00007 -0.00013
F9 -0.00036 -0.00116 0.00193
F10 0.00103 0.00093 -0.00076
F11 0.00025 0.00154 -0.00158
F12 -0.00021 -0.00057 0.00001
F13 0.00068 -0.00087 0.00072
F14 -0.00338 0.00567 -0.00464
F15 0.00015 0.00097 0.00215
F16 0.00038 -0.00090 0.00071
F17 -0.00109 0.00116 0.00275
F18 -0.00152 -0.00137 0.00150
F19 0.00752 -0.01418 -0.00380
F20 0.00029 -0.00104 -0.00042
F21 0.00019 -0.00019 0.00099
F22 0.01377 0.00675 0.00611
F23 0.00796 0.00310 0.00592
F24 0.00141 -0.00093 -0.00009
F25 0.00174 -0.00107 0.00201
F26 -0.06333 0.02018 -0.02514
F27 0.00034 0.00032 -0.00136
F28 0.00040 0.00052 0.00013
F29 0.00029 -0.00076 0.00033
F30 -0.00421 0.00108 0.00672
F31 0.01081 -0.00746 -0.00517
F32 -0.00309 0.00079 -0.00826
F33 0.00089 0.00016 0.00058
F34 -0.00561 -0.00772 0.00128
F35 0.00000 -0.00026 -0.00169
F36 -0.00096 -0.00066 0.00021
Mg1 0.00128 0.00065 -0.00067
Mg2 0.00032 0.00037 -0.00055
Mg3 0.00051 0.00069 -0.00362
Mg4 -0.00103 0.00029 -0.00071
K1 -0.00002 0.00111 -0.00123
K2 -0.00070 0.00058 -0.00105
K3 0.00226 0.00099 0.00151
K4 -0.00038 -0.00163 -0.00022
K5 -0.00059 -0.00089 -0.00217
K6 0.00299 0.00100 -0.00115
K7 -0.00600 -0.00356 0.00442
K8 -0.00046 -0.00007 0.00074
K9 -0.00057 0.00024 0.00018
K10 0.00068 0.00048 -0.00176
K11 -0.00054 0.00187 0.00017
K12 0.00272 0.00035 0.00213
Zn1 -0.00212 0.00087 0.00287
Zn2 0.01130 -0.00096 0.00425
Zn3 -0.00455 -0.00168 0.00382
Sn1 0.00531 0.00353 0.00256
Sn2 0.00090 -0.00013 -0.00378
Sn3 0.02431 -0.00817 0.01480
Sn4 0.00052 0.00159 -0.00526
Sn5 -0.00050 -0.00013 0.00063

F26 moved by -0.01500 0.00000 -0.00002
F1 -0.00003 0.00052 0.00008
F2 -0.00026 -0.00060 0.00035
F3 0.00076 0.00060 0.00115
F4 0.00008 -0.00030 -0.00066
F5 0.00032 0.00061 -0.00070
F6 -0.00002 0.00028 -0.00062
F7 -0.00102 0.00191 0.00015
F8 -0.00020 -0.00071 -0.00026
F9 -0.00028 -0.00229 0.00145
F10 0.00100 0.00120 -0.00060
F11 -0.00201 0.00309 -0.00062
F12 0.00150 0.00338 -0.00091
F13 0.00130 -0.00100 0.00182
F14 0.00499 -0.00498 0.00486
F15 0.00002 0.00102 -0.00091
F16 -0.00122 0.00095 -0.00186
F17 0.00094 -0.00021 -0.00233
F18 0.00035 -0.00225 0.00122
F19 -0.00792 0.01347 0.00167
F20 -0.00011 0.00224 -0.00056
F21 0.00033 0.00013 0.00049
F22 -0.01290 -0.00921 -0.00621
F23 -0.00984 -0.00573 -0.00574
F24 -0.00036 -0.00217 -0.00012
F25 -0.00227 0.00127 -0.00172
F26 0.06460 -0.02233 0.02225
F27 -0.00060 -0.00028 0.00015
F28 -0.00009 -0.00037 -0.00048
F29 0.00038 -0.00123 -0.00035
F30 0.00487 -0.00388 -0.00362
F31 -0.00932 0.00669 0.00493
F32 0.00237 -0.00199 0.00929
F33 0.00074 0.00105 -0.00065
F34 0.00521 0.00764 -0.00173
F35 0.00044 0.00257 -0.00040
F36 -0.00099 -0.00120 0.00020
Mg1 -0.00164 -0.00255 -0.00113
Mg2 -0.00038 -0.00085 0.00050
Mg3 -0.00158 0.00237 -0.00113
Mg4 0.00076 -0.00128 0.00238
K1 0.00062 0.00021 0.00004
K2 -0.00065 0.00067 0.00021
K3 0.00202 0.00018 0.00034
K4 -0.00021 0.00014 0.00162
K5 0.00016 0.00015 0.00091
K6 -0.00322 -0.00079 0.00112
K7 0.00368 0.00061 -0.00292
K8 0.00180 0.00174 -0.00051
K9 -0.00033 -0.00064 0.00049
K10 -0.00006 -0.00096 0.00097
K11 0.00056 -0.00069 0.00061
K12 -0.00224 -0.00093 -0.00075
Zn1 -0.00133 -0.00350 0.00069
Zn2 -0.01132 0.00469 -0.00313
Zn3 0.00437 0.00050 -0.00239
Sn1 -0.00733 0.00315 -0.00585
Sn2 0.00057 0.00042 -0.00109
Sn3 -0.02558 0.00982 -0.01113
Sn4 0.00007 -0.00196 0.00137
Sn5 0.00051 0.00164 -0.00085

F26 moved by 0.00444 0.01433 -0.00001
F1 -0.00053 0.00199 -0.00049
F2 0.00114 0.00190 0.00039
F3 0.00066 0.00149 0.00138
F4 0.00008 -0.00076 -0.00005
F5 0.00034 0.00055 -0.00051
F6 0.00040 0.00152 -0.00164
F7 -0.00120 0.00350 0.00003
F8 -0.00017 0.00042 0.00091
F9 -0.00045 -0.00325 0.00526
F10 0.00169 0.00375 -0.00090
F11 -0.00083 0.00410 -0.00111
F12 0.00133 0.00314 -0.00081
F13 -0.00049 -0.00337 0.00230
F14 0.00225 0.01478 -0.00725
F15 0.00008 0.00113 -0.00049
F16 -0.00108 0.00108 -0.00184
F17 0.00024 0.00065 -0.00126
F18 -0.00367 0.00151 0.00217
F19 -0.00730 0.00453 0.00045
F20 -0.00021 0.00207 -0.00060
F21 0.00028 -0.00045 -0.00022
F22 0.00182 -0.00555 0.00194
F23 0.00500 -0.00358 0.00672
F24 -0.00014 -0.00250 -0.00051
F25 -0.00083 0.00025 -0.00161
F26 0.00236 -0.06305 0.02367
F27 0.00060 -0.00111 0.00131
F28 0.00057 0.00029 0.00016
F29 0.00046 -0.00166 0.00005
F30 0.00123 -0.00558 -0.00270
F31 -0.00402 0.00121 0.00220
F32 0.00006 -0.00556 0.00023
F33 0.00100 0.00175 -0.00073
F34 0.00027 0.01320 -0.00726
F35 0.00046 0.00313 -0.00056
F36 -0.00133 -0.00177 0.00107
Mg1 -0.00221 -0.00711 0.00020
Mg2 -0.00018 -0.00104 -0.00057
Mg3 -0.00072 0.00422 -0.00167
Mg4 0.00000 -0.00155 0.00309
K1 0.00049 -0.00007 0.00007
K2 -0.00083 -0.00042 -0.00036
K3 0.00183 -0.00187 0.00100
K4 -0.00018 0.00053 0.00017
K5 -0.00025 0.00088 -0.00044
K6 0.00056 0.00353 -0.00009
K7 -0.00256 0.00157 0.00079
K8 0.00036 0.00012 -0.00043
K9 -0.00039 -0.00069 0.00018
K10 0.00029 -0.00092 0.00152
K11 0.00063 -0.00171 0.00096
K12 0.00082 -0.00078 -0.00197
Zn1 -0.00142 -0.00503 0.00100
Zn2 0.00494 0.00871 0.00356
Zn3 -0.00072 -0.00262 -0.00251
Sn1 0.00339 0.00502 -0.00887
Sn2 0.00135 -0.00163 -0.00243
Sn3 -0.00495 0.02998 -0.01346
Sn4 -0.00006 -0.00224 0.00080
Sn5 -0.00025 0.00334 -0.00085

F26 moved by -0.00444 -0.01433 0.00001
F1 0.00079 -0.00251 0.00231
F2 -0.00114 -0.00232 -0.00065
F3 0.00086 -0.00128 0.00059
F4 0.00005 -0.00002 0.00047
F5 0.00029 0.00010 0.00055
F6 -0.00096 -0.00099 0.00110
F7 -0.00056 -0.00152 -0.00124
F8 -0.00044 -0.00119 -0.00130
F9 -0.00019 -0.00023 -0.00182
F10 0.00035 -0.00160 -0.00046
F11 -0.00092 0.00052 -0.00109
F12 -0.00005 -0.00035 -0.00009
F13 0.00242 0.00146 0.00024
F14 -0.00047 -0.01345 0.00714
F15 0.00008 0.00086 0.00173
F16 0.00024 -0.00103 0.00069
F17 -0.00040 0.00030 0.00170
F18 0.00243 -0.00509 0.00056
F19 0.00693 -0.00564 -0.00260
F20 0.00040 -0.00088 -0.00039
F21 0.00023 0.00039 0.00169
F22 -0.00127 0.00284 -0.00221
F23 -0.00679 0.00109 -0.00637
F24 0.00118 -0.00060 0.00031
F25 0.00033 -0.00003 0.00189
F26 -0.00028 0.06016 -0.02485
F27 -0.00084 0.00114 -0.00251
F28 -0.00027 -0.00016 -0.00051
F29 0.00021 -0.00034 -0.00007
F30 -0.00051 0.00277 0.00574
F31 0.00533 -0.00178 -0.00236
F32 -0.00073 0.00436 0.00087
F33 0.00064 -0.00053 0.00066
F34 -0.00053 -0.01352 0.00703
F35 -0.00001 -0.00080 -0.00153
F36 -0.00062 -0.00009 -0.00068
Mg1 0.00188 0.00523 -0.00201
Mg2 0.00013 0.00057 0.00054
Mg3 -0.00035 -0.00113 -0.00306
Mg4 -0.00026 0.00054 -0.00141
K1 0.00011 0.00139 -0.00127
K2 -0.00052 0.00166 -0.00049
K3 0.00245 0.00303 0.00087
K4 -0.00040 -0.00202 0.00122
K5 -0.00018 -0.00162 -0.00078
K6 -0.00051 -0.00323 -0.00010
K7 0.00024 -0.00447 0.00066
K8 0.00097 0.00158 0.00067
K9 -0.00052 0.00029 0.00050
K10 0.00032 0.00044 -0.00232
K11 -0.00061 0.00287 -0.00018
K12 -0.00033 -0.00003 0.00322
Zn1 -0.00204 0.00242 0.00256
Zn2 -0.00589 -0.00429 -0.00357
Zn3 0.00058 0.00137 0.00390
Sn1 -0.00527 0.00178 0.00557
Sn2 0.00013 0.00192 -0.00247
Sn3 0.00340 -0.02840 0.01692
Sn4 0.00065 0.00188 -0.00470
Sn5 0.00025 -0.00183 0.00062

F26 moved by 0.00258 0.00396 0.01423
F1 0.00048 -0.00113 0.00226
F2 -0.00023 0.00021 -0.00255
F3 0.00075 0.00020 0.00121
F4 0.00028 -0.00063 0.00302
F5 0.00024 0.00003 0.00173
F6 -0.00060 -0.00049 0.00045
F7 -0.00044 0.00039 -0.00270
F8 -0.00019 0.00026 0.00025
F9 -0.00040 -0.00134 0.00624
F10 0.00181 0.00261 -0.00171
F11 0.00024 0.00070 -0.00255
F12 -0.00047 -0.00118 0.00062
F13 0.00003 -0.00042 0.00189
F14 -0.00262 -0.00181 -0.00568
F15 0.00027 0.00091 0.00315
F16 0.00080 -0.00149 0.00196
F17 -0.00202 0.00164 0.00449
F18 -0.00604 0.00297 0.00376
F19 -0.00402 0.00211 -0.00896
F20 0.00025 -0.00159 -0.00004
F21 -0.00037 -0.00061 0.00256
F22 0.01159 0.00526 0.00172
F23 0.00795 0.00266 0.00303
F24 0.00122 -0.00108 0.00098
F25 0.00116 -0.00157 0.00205
F26 -0.02728 0.01456 -0.08207
F27 -0.00040 0.00092 -0.00037
F28 0.00105 0.00093 0.00124
F29 -0.00171 0.00107 0.00262
F30 -0.00213 0.00122 0.01731
F31 0.00444 -0.00316 -0.00684
F32 -0.00734 -0.00034 0.02444
F33 0.00077 -0.00012 0.00101
F34 -0.00366 -0.01103 -0.00016
F35 -0.00006 0.00058 -0.00206
F36 -0.00067 -0.00006 0.00122
Mg1 0.00091 0.00107 0.00082
Mg2 -0.00012 -0.00003 -0.00234
Mg3 0.00225 0.00012 -0.00829
Mg4 -0.00066 0.00113 -0.00243
K1 -0.00010 0.00151 -0.00207
K2 -0.00095 -0.00009 -0.00228
K3 0.00227 0.00116 0.00222
K4 -0.00063 -0.00198 -0.00159
K5 -0.00117 -0.00113 -0.00346
K6 -0.00033 0.00080 0.00319
K7 -0.00139 -0.00149 0.00487
K8 0.00014 -0.00033 0.00196
K9 -0.00042 -0.00005 -0.00071
K10 0.00048 0.00142 -0.00283
K11 -0.00034 0.00128 0.00121
K12 0.00086 -0.00106 0.00412
Zn1 -0.00230 0.00069 0.00402
Zn2 0.00452 0.00157 0.01198
Zn3 -0.00242 -0.00302 0.00419
Sn1 0.00711 -0.00522 -0.00238
Sn2 0.00200 -0.00105 -0.00734
Sn3 0.01327 -0.00622 0.03792
Sn4 0.00083 0.00262 -0.00791
Sn5 0.00350 -0.00290 -0.00696

F26 moved by -0.00258 -0.00396 -0.01423
F1 -0.00022 0.00064 -0.00047
F2 0.00026 -0.00061 0.00229
F3 0.00076 0.00002 0.00078
F4 -0.00014 -0.00016 -0.00256
F5 0.00039 0.00062 -0.00168
F6 0.00005 0.00103 -0.00102
F7 -0.00134 0.00161 0.00150
F8 -0.00041 -0.00104 -0.00061
F9 -0.00024 -0.00212 -0.00281
F10 0.00024 -0.00044 0.00033
F11 -0.00201 0.00393 0.00037
F12 0.00177 0.00399 -0.00152
F13 0.00191 -0.00146 0.00063
F14 0.00428 0.00241 0.00594
F15 -0.00010 0.00109 -0.00191
F16 -0.00164 0.00154 -0.00311
F17 0.00186 -0.00068 -0.00406
F18 0.00476 -0.00652 -0.00104
F19 0.00389 -0.00340 0.00672
F20 -0.00007 0.00280 -0.00094
F21 0.00087 0.00054 -0.00110
F22 -0.01081 -0.00783 -0.00201
F23 -0.00987 -0.00525 -0.00269
F24 -0.00016 -0.00201 -0.00118
F25 -0.00166 0.00177 -0.00180
F26 0.02830 -0.01725 0.08134
F27 0.00017 -0.00091 -0.00081
F28 -0.00074 -0.00079 -0.00160
F29 0.00240 -0.00308 -0.00263
F30 0.00281 -0.00405 -0.01372
F31 -0.00318 0.00259 0.00667
F32 0.00702 -0.00085 -0.02434
F33 0.00087 0.00135 -0.00109
F34 0.00329 0.01094 -0.00035
F35 0.00051 0.00176 -0.00002
F36 -0.00128 -0.00182 -0.00081
Mg1 -0.00127 -0.00302 -0.00260
Mg2 0.00006 -0.00044 0.00227
Mg3 -0.00327 0.00294 0.00352
Mg4 0.00039 -0.00213 0.00413
K1 0.00070 -0.00019 0.00087
K2 -0.00041 0.00132 0.00144
K3 0.00201 0.00000 -0.00036
K4 0.00004 0.00049 0.00298
K5 0.00072 0.00039 0.00222
K6 0.00048 -0.00045 -0.00344
K7 -0.00092 -0.00143 -0.00344
K8 0.00120 0.00202 -0.00170
K9 -0.00049 -0.00035 0.00137
K10 0.00013 -0.00189 0.00204
K11 0.00036 -0.00013 -0.00041
K12 -0.00037 0.00026 -0.00290
Zn1 -0.00115 -0.00333 -0.00048
Zn2 -0.00442 0.00214 -0.01103
Zn3 0.00227 0.00179 -0.00286
Sn1 -0.00892 0.01185 -0.00085
Sn2 -0.00052 0.00131 0.00247
Sn3 -0.01533 0.00899 -0.03533
Sn4 -0.00026 -0.00301 0.00403
Sn5 -0.00356 0.00447 0.00678

F27 moved by 0.01500 0.00000 0.00002
F1 0.00091 -0.00127 0.00218
F2 0.00126 -0.00098 0.00158
F3 0.00170 0.00049 0.00034
F4 0.00108 -0.00023 -0.00067
F5 0.00026 0.00072 0.00009
F6 -0.00029 0.00001 0.00039
F7 -0.00120 0.00099 -0.00012
F8 0.01431 -0.01073 -0.00445
F9 -0.00014 -0.00134 0.00176
F10 0.00110 0.00056 0.00003
F11 -0.00076 0.00204 -0.00122
F12 0.00030 -0.00050 -0.00103
F13 0.00084 -0.00058 0.00150
F14 0.00129 0.00042 0.00042
F15 0.00066 0.00066 0.00017
F16 -0.00019 -0.00058 -0.00039
F17 0.00015 -0.00060 -0.00019
F18 -0.00129 -0.00135 0.00302
F19 0.00024 -0.00053 -0.00183
F20 0.00104 -0.00089 -0.00191
F21 0.00014 0.00008 0.00082
F22 0.00027 -0.00054 0.00042
F23 0.01146 0.00923 0.00680
F24 -0.00425 0.00283 -0.00390
F25 -0.00016 0.00003 0.00099
F26 0.00111 -0.00049 -0.00162
F27 -0.06899 0.02605 -0.03091
F28 0.00016 -0.00015 0.00130
F29 -0.00374 0.00059 -0.00317
F30 0.00030 -0.00105 0.00180
F31 -0.00417 0.00179 0.00480
F32 0.01335 -0.01498 -0.00494
F33 0.00023 -0.00075 0.00018
F34 -0.00035 -0.00030 0.00009
F35 -0.00410 -0.00457 0.00028
F36 0.01135 0.00266 0.00689
Mg1 -0.00099 -0.00013 -0.00245
Mg2 -0.00508 -0.00142 0.00336
Mg3 -0.00022 0.00088 -0.00201
Mg4 0.00013 -0.00004 0.00029
K1 0.00036 0.00102 -0.00018
K2 -0.00092 0.00105 -0.00097
K3 0.00172 0.00218 0.00060
K4 -0.00339 -0.00277 0.00376
K5 -0.00035 -0.00128 -0.00169
K6 -0.00019 -0.00035 -0.00141
K7 0.00078 -0.00296 0.00080
K8 0.00057 0.00084 -0.00046
K9 0.00214 0.00029 0.00173
K10 0.00022 0.00014 -0.00057
K11 0.00035 0.00121 -0.00080
K12 -0.00129 -0.00144 0.00244
Zn1 -0.00028 -0.00003 0.00261
Zn2 0.00066 0.00120 -0.00139
Zn3 0.01142 -0.00418 0.00640
Sn1 -0.00060 0.00267 -0.00244
Sn2 0.00128 0.00208 -0.00538
Sn3 -0.00607 -0.00025 0.00539
Sn4 -0.00052 0.00278 -0.00069
Sn5 0.02637 -0.00826 0.01296

F27 moved by -0.01500 0.00000 -0.00002
F1 -0.00064 0.00077 -0.00037
F2 -0.00127 0.00057 -0.00185
F3 -0.00016 -0.00028 0.00165
F4 -0.00096 -0.00056 0.00108
F5 0.00038 -0.00008 -0.00005
F6 -0.00026 0.00052 -0.00095
F7 -0.00057 0.00100 -0.00108
F8 -0.01463 0.00969 0.00404
F9 -0.00051 -0.00212 0.00163
F10 0.00094 0.00158 -0.00139
F11 -0.00100 0.00259 -0.00097
F12 0.00099 0.00329 0.00012
F13 0.00110 -0.00131 0.00105
F14 0.00038 0.00034 -0.00023
F15 -0.00049 0.00134 0.00107
F16 -0.00066 0.00064 -0.00076
F17 -0.00030 0.00155 0.00060
F18 0.00008 -0.00225 -0.00030
F19 -0.00044 -0.00060 -0.00033
F20 -0.00085 0.00210 0.00092
F21 0.00037 -0.00014 0.00065
F22 0.00032 -0.00210 -0.00071
F23 -0.01297 -0.01157 -0.00624
F24 0.00526 -0.00605 0.00376
F25 -0.00034 0.00017 -0.00071
F26 0.00018 -0.00172 -0.00050
F27 0.06906 -0.02654 0.02946
F28 0.00014 0.00028 -0.00166
F29 0.00439 -0.00260 0.00331
F30 0.00041 -0.00176 0.00133
F31 0.00548 -0.00240 -0.00504
F32 -0.01429 0.01422 0.00601
F33 0.00141 0.00197 -0.00025
F34 0.00002 0.00022 -0.00052
F35 0.00452 0.00693 -0.00240
F36 -0.01365 -0.00465 -0.00677
Mg1 0.00064 -0.00178 0.00064
Mg2 0.00500 0.00100 -0.00338
Mg3 -0.00080 0.00218 -0.00275
Mg4 -0.00040 -0.00097 0.00140
K1 0.00025 0.00030 -0.00101
K2 -0.00044 0.00020 0.00014
K3 0.00256 -0.00101 0.00125
K4 0.00296 0.00131 -0.00241
K5 -0.00009 0.00053 0.00046
K6 0.00039 0.00071 0.00111
K7 -0.00313 0.00006 0.00069
K8 0.00077 0.00084 0.00070
K9 -0.00304 -0.00066 -0.00103
K10 0.00039 -0.00062 -0.00022
K11 -0.00033 -0.00006 0.00159
K12 0.00156 0.00083 -0.00098
Zn1 -0.00320 -0.00261 0.00093
Zn2 -0.00159 0.00324 0.00142
Zn3 -0.01092 0.00239 -0.00390
Sn1 -0.00135 0.00399 -0.00090
Sn2 0.00018 -0.00179 0.00052
Sn3 0.00505 0.00129 -0.00106
Sn4 0.00111 -0.00316 -0.00319
Sn5 -0.02703 0.01073 -0.01423

F27 moved by 0.00444 0.01433 -0.00001
F1 -0.00056 0.00086 -0.00046
F2 -0.00037 -0.00048 -0.00134
F3 0.00158 0.00197 0.00112
F4 0.00018 -0.00118 0.00146
F5 0.00081 0.00109 0.00109
F6 -0.00027 0.00052 -0.00069
F7 -0.00005 0.00159 -0.00189
F8 -0.00687 0.00111 0.00158
F9 -0.00048 -0.00234 0.00115
F10 0.00100 0.00177 -0.00147
F11 -0.00046 0.00431 -0.00096
F12 0.00111 0.00419 -0.00014
F13 0.00101 -0.00137 0.00121
F14 0.00114 0.00142 0.00054
F15 0.00079 0.00263 0.00070
F16 -0.00102 0.00225 -0.00074
F17 -0.00029 0.00141 0.00030
F18 -0.00019 -0.00177 -0.00002
F19 -0.00020 -0.00031 -0.00003
F20 -0.00127 0.00392 0.00102
F21 0.00018 -0.00050 0.00158
F22 0.00011 -0.00215 0.00019
F23 0.00213 -0.00400 0.00332
F24 0.00064 0.01690 -0.00880
F25 -0.00026 -0.00005 -0.00007
F26 0.00106 -0.00214 -0.00003
F27 0.00484 -0.06348 0.01177
F28 0.00007 0.00021 -0.00140
F29 0.00074 -0.00559 -0.00065
F30 0.00038 -0.00196 0.00170
F31 0.00155 -0.00378 -0.00313
F32 -0.00998 0.00354 0.00368
F33 0.00134 0.00207 -0.00025
F34 -0.00013 -0.00033 -0.00090
F35 0.00154 0.01026 -0.00636
F36 0.00578 -0.00518 0.00661
Mg1 -0.00002 -0.00163 0.00098
Mg2 -0.00042 -0.00157 -0.00277
Mg3 -0.00079 0.00349 -0.00280
Mg4 -0.00031 -0.00159 0.00022
K1 -0.00001 -0.00187 -0.00058
K2 -0.00056 -0.00006 0.00035
K3 0.00266 -0.00135 0.00136
K4 -0.00149 0.00256 0.00103
K5 -0.00012 0.00094 -0.00066
K6 0.00021 0.00098 -0.00020
K7 -0.00094 -0.00297 -0.00279
K8 0.00069 0.00024 0.00044
K9 -0.00038 0.00567 0.00182
K10 0.00037 -0.00076 -0.00052
K11 -0.00005 0.00017 0.00198
K12 -0.00137 0.00234 0.00207
Zn1 -0.00408 -0.00653 0.00219
Zn2 -0.00101 0.00404 0.00060
Zn3 0.00405 0.00761 0.00322
Sn1 -0.00121 0.00352 -0.00150
Sn2 0.00046 -0.00185 0.00035
Sn3 0.00020 -0.00103 -0.00082
Sn4 0.00093 -0.00554 -0.00267
Sn5 -0.00238 0.02977 -0.01158

F27 moved by -0.00444 -0.01433 0.00001
F1 0.00083 -0.00136 0.00227
F2 0.00039 0.00008 0.00107
F3 -0.00009 -0.00175 0.00087
F4 -0.00004 0.00041 -0.00104
F5 -0.00019 -0.00044 -0.00106
F6 -0.00028 0.00001 0.00013
F7 -0.00173 0.00041 0.00070
F8 0.00626 -0.00182 -0.00195
F9 -0.00017 -0.00112 0.00225
F10 0.00104 0.00038 0.00011
F11 -0.00130 0.00032 -0.00123
F12 0.00018 -0.00138 -0.00076
F13 0.00094 -0.00051 0.00133
F14 0.00051 -0.00067 -0.00036
F15 -0.00061 -0.00065 0.00053
F16 0.00018 -0.00222 -0.00042
F17 0.00014 -0.00048 0.00011
F18 -0.00102 -0.00183 0.00274
F19 0.00000 -0.00083 -0.00215
F20 0.00147 -0.00274 -0.00200
F21 0.00034 0.00044 -0.00013
F22 0.00048 -0.00049 -0.00047
F23 -0.00384 0.00141 -0.00289
F24 0.00049 -0.01929 0.00828
F25 -0.00024 0.00025 0.00034
F26 0.00021 -0.00008 -0.00211
F27 -0.00447 0.06304 -0.01166
F28 0.00023 -0.00008 0.00105
F29 -0.00006 0.00357 0.00076
F30 0.00033 -0.00085 0.00143
F31 -0.00020 0.00317 0.00286
F32 0.00926 -0.00479 -0.00274
F33 0.00029 -0.00086 0.00017
F34 -0.00020 0.00026 0.00047
F35 -0.00107 -0.00806 0.00440
F36 -0.00781 0.00335 -0.00625
Mg1 -0.00032 -0.00029 -0.00278
Mg2 0.00038 0.00107 0.00273
Mg3 -0.00025 -0.00044 -0.00195
Mg4 0.00004 0.00059 0.00149
K1 0.00061 0.00319 -0.00060
K2 -0.00079 0.00131 -0.00118
K3 0.00161 0.00251 0.00049
K4 0.00096 -0.00400 0.00034
K5 -0.00032 -0.00169 -0.00057
K6 -0.00001 -0.00062 -0.00008
K7 -0.00140 0.00010 0.00427
K8 0.00065 0.00145 -0.00020
K9 -0.00047 -0.00667 -0.00151
K10 0.00024 0.00028 -0.00027
K11 0.00007 0.00098 -0.00119
K12 0.00180 -0.00295 -0.00067
Zn1 0.00064 0.00392 0.00134
Zn2 0.00010 0.00040 -0.00056
Zn3 -0.00431 -0.00881 -0.00196
Sn1 -0.00073 0.00315 -0.00183
Sn2 0.00101 0.00215 -0.00522
Sn3 -0.00121 0.00216 0.00519
Sn4 -0.00035 0.00520 -0.00121
Sn5 0.00181 -0.02779 0.01069

F27 moved by 0.00258 0.00396 0.01423
F1 0.00125 -0.00189 0.00320
F2 0.00121 -0.00164 0.00155
F3 0.00089 0.00032 -0.00128
F4 -0.00037 0.00067 0.00034
F5 0.00067 0.00115 0.00054
F6 -0.00036 0.00005 0.00137
F7 -0.00144 0.00020 0.00016
F8 0.00599 -0.00497 -0.00869
F9 -0.00069 -0.00190 0.00415
F10 0.00108 0.00025 0.00045
F11 -0.00081 0.00253 -0.00170
F12 0.00005 0.00072 -0.00115
F13 0.00037 -0.00084 0.00346
F14 0.00123 0.00116 0.00069
F15 0.00040 -0.00041 -0.00019
F16 -0.00042 0.00045 -0.00018
F17 0.00026 -0.00087 -0.00045
F18 -0.00160 -0.00128 0.00386
F19 0.00064 0.00000 -0.00018
F20 0.00170 -0.00072 -0.00361
F21 0.00042 0.00126 0.00243
F22 0.00041 0.00062 0.00173
F23 0.01290 0.00940 0.00396
F24 -0.00241 -0.00275 -0.00585
F25 0.00035 -0.00005 0.00294
F26 0.00007 0.00079 -0.00108
F27 -0.03377 0.00546 -0.08298
F28 0.00022 -0.00031 0.00187
F29 -0.00147 -0.00225 0.01904
F30 -0.00031 -0.00053 0.00342
F31 -0.00458 0.00260 0.01749
F32 -0.00562 0.00364 -0.00580
F33 0.00014 -0.00100 0.00073
F34 -0.00109 -0.00081 0.00143
F35 -0.00359 -0.00930 0.00020
F36 0.00904 0.00185 0.00229
Mg1 -0.00069 0.00082 -0.00395
Mg2 -0.00250 -0.00242 0.00378
Mg3 0.00232 -0.00078 -0.00725
Mg4 -0.00046 -0.00074 -0.00161
K1 0.00034 0.00109 0.00030
K2 -0.00090 0.00136 -0.00171
K3 0.00172 0.00200 0.00159
K4 -0.00059 -0.00057 0.00465
K5 -0.00092 -0.00152 -0.00304
K6 -0.00066 -0.00078 -0.00273
K7 -0.00069 -0.00645 0.00065
K8 0.00056 0.00064 -0.00110
K9 0.00011 0.00443 0.00705
K10 0.00043 -0.00019 -0.00157
K11 0.00021 0.00219 -0.00202
K12 0.00157 0.00074 0.00295
Zn1 0.00016 0.00132 0.00440
Zn2 0.00252 -0.00067 -0.00595
Zn3 0.00632 -0.00239 0.01681
Sn1 -0.00039 0.00244 -0.00553
Sn2 0.00127 0.00318 -0.00713
Sn3 -0.00305 -0.00410 0.00339
Sn4 -0.00044 0.00242 0.00088
Sn5 0.01302 -0.00360 0.03238

F27 moved by -0.00258 -0.00396 -0.01423
F1 -0.00098 0.00138 -0.00139
F2 -0.00120 0.00123 -0.00186
F3 0.00062 -0.00008 0.00326
F4 0.00052 -0.00146 0.00010
F5 -0.00004 -0.00049 -0.00048
F6 -0.00018 0.00048 -0.00192
F7 -0.00033 0.00179 -0.00137
F8 -0.00664 0.00423 0.00825
F9 0.00006 -0.00155 -0.00075
F10 0.00096 0.00189 -0.00182
F11 -0.00094 0.00211 -0.00050
F12 0.00125 0.00210 0.00025
F13 0.00158 -0.00103 -0.00094
F14 0.00043 -0.00041 -0.00051
F15 -0.00025 0.00240 0.00143
F16 -0.00042 -0.00040 -0.00097
F17 -0.00042 0.00182 0.00087
F18 0.00039 -0.00231 -0.00113
F19 -0.00084 -0.00114 -0.00202
F20 -0.00152 0.00192 0.00263
F21 0.00010 -0.00134 -0.00097
F22 0.00019 -0.00323 -0.00200
F23 -0.01434 -0.01175 -0.00352
F24 0.00346 -0.00052 0.00572
F25 -0.00084 0.00025 -0.00263
F26 0.00119 -0.00299 -0.00107
F27 0.03320 -0.00524 0.08217
F28 0.00008 0.00045 -0.00222
F29 0.00229 0.00030 -0.01983
F30 0.00102 -0.00228 -0.00029
F31 0.00580 -0.00318 -0.01723
F32 0.00510 -0.00498 0.00663
F33 0.00149 0.00222 -0.00080
F34 0.00073 0.00072 -0.00185
F35 0.00399 0.01156 -0.00232
F36 -0.01123 -0.00377 -0.00193
Mg1 0.00035 -0.00272 0.00215
Mg2 0.00245 0.00194 -0.00386
Mg3 -0.00341 0.00387 0.00252
Mg4 0.00020 -0.00025 0.00329
K1 0.00026 0.00024 -0.00149
K2 -0.00045 -0.00011 0.00087
K3 0.00255 -0.00084 0.00028
K4 0.00004 -0.00090 -0.00328
K5 0.00049 0.00078 0.00180
K6 0.00084 0.00114 0.00244
K7 -0.00165 0.00353 0.00088
K8 0.00078 0.00104 0.00134
K9 -0.00098 -0.00530 -0.00660
K10 0.00019 -0.00029 0.00077
K11 -0.00019 -0.00101 0.00280
K12 -0.00113 -0.00132 -0.00152
Zn1 -0.00361 -0.00396 -0.00083
Zn2 -0.00338 0.00507 0.00593
Zn3 -0.00515 0.00021 -0.01389
Sn1 -0.00156 0.00421 0.00221
Sn2 0.00019 -0.00289 0.00225
Sn3 0.00199 0.00519 0.00102
Sn4 0.00104 -0.00280 -0.00477
Sn5 -0.01410 0.00650 -0.03390

F28 moved by 0.01500 0.00000 0.00002
F1 -0.00484 0.00300 -0.00297
F2 0.00007 -0.00049 0.00005
F3 0.00075 0.00027 0.00129
F4 0.00026 0.00039 -0.00043
F5 0.00022 0.00199 0.00019
F6 0.00024 -0.00048 -0.00078
F7 -0.00133 0.00071 -0.00068
F8 -0.00032 -0.00030 -0.00010
F9 0.00803 -0.00032 0.00109
F10 0.00194 -0.00117 0.00158
F11 -0.00106 0.00210 -0.00012
F12 0.00048 0.00183 -0.00021
F13 0.00583 -0.00338 -0.00062
F14 0.00097 0.00059 0.00139
F15 0.00155 0.00042 -0.00004
F16 0.00000 0.00019 -0.00034
F17 -0.00855 0.00077 0.00138
F18 0.00316 -0.00552 -0.00334
F19 0.00151 0.00014 0.00116
F20 -0.00018 0.00101 0.00017
F21 0.00018 0.00070 0.00048
F22 0.00047 0.00027 0.00094
F23 -0.00084 -0.00128 0.00039
F24 -0.00091 -0.00332 0.00177
F25 -0.00046 0.00207 -0.00065
F26 0.00088 -0.00074 -0.00028
F27 -0.00011 -0.00007 -0.00050
F28 -0.11279 -0.04668 -0.02361
F29 0.00037 -0.00167 -0.00018
F30 0.00083 -0.00033 0.00161
F31 0.00058 0.00011 0.00012
F32 -0.00052 -0.00033 0.00108
F33 0.01001 0.01536 -0.00231
F34 -0.00020 0.00069 -0.00056
F35 0.00035 0.00128 -0.00100
F36 -0.00147 -0.00183 -0.00004
Mg1 0.00192 0.00052 -0.00020
Mg2 0.00021 -0.00113 0.00019
Mg3 -0.00241 0.00060 -0.00180
Mg4 -0.00258 -0.00379 0.00140
K1 -0.00022 -0.00073 -0.00296
K2 0.00633 -0.00489 -0.00049
K3 0.00208 0.00070 0.00020
K4 -0.00136 -0.00007 0.00121
K5 0.00123 -0.00318 0.00015
K6 0.00019 -0.00029 -0.00015
K7 -0.00113 -0.00163 -0.00016
K8 0.00275 0.00114 -0.00531
K9 -0.00051 -0.00051 0.00037
K10 0.00119 -0.00184 -0.00011
K11 -0.00083 0.00026 0.00175
K12 0.00029 -0.00038 0.00056
Zn1 -0.00149 -0.00123 0.00118
Zn2 -0.00066 0.00023 -0.00021
Zn3 -0.00020 -0.00071 0.00036
Sn1 -0.00963 0.00503 -0.00314
Sn2 0.09632 0.04270 0.03406
Sn3 -0.00052 0.00009 0.00017
Sn4 0.00156 -0.00010 -0.00330
Sn5 0.00239 0.00323 -0.00028

F28 moved by -0.01500 0.00000 -0.00002
F1 0.00500 -0.00360 0.00477
F2 -0.00005 0.00007 -0.00031
F3 0.00076 -0.00004 0.00069
F4 -0.00012 -0.00118 0.00086
F5 0.00041 -0.00132 -0.00014
F6 -0.00077 0.00103 0.00020
F7 -0.00044 0.00128 -0.00051
F8 -0.00029 -0.00047 -0.00028
F9 -0.00886 -0.00324 0.00233
F10 0.00012 0.00333 -0.00298
F11 -0.00071 0.00253 -0.00205
F12 0.00081 0.00099 -0.00069
F13 -0.00387 0.00141 0.00314
F14 0.00070 0.00016 -0.00121
F15 -0.00136 0.00157 0.00132
F16 -0.00084 -0.00012 -0.00080
F17 0.00832 0.00015 -0.00098
F18 -0.00432 0.00196 0.00608
F19 -0.00176 -0.00128 -0.00336
F20 0.00037 0.00020 -0.00115
F21 0.00033 -0.00075 0.00098
F22 0.00014 -0.00288 -0.00122
F23 -0.00086 -0.00124 0.00002
F24 0.00192 0.00019 -0.00196
F25 -0.00004 -0.00186 0.00093
F26 0.00039 -0.00148 -0.00187
F27 -0.00014 0.00011 -0.00070
F28 0.10885 0.04177 0.02084
F29 0.00029 -0.00034 0.00016
F30 -0.00011 -0.00250 0.00152
F31 0.00074 -0.00072 -0.00030
F32 -0.00010 -0.00088 -0.00020
F33 -0.00835 -0.01402 0.00220
F34 -0.00014 -0.00078 0.00013
F35 0.00010 0.00105 -0.00109
F36 -0.00047 -0.00003 0.00044
Mg1 -0.00231 -0.00241 -0.00159
Mg2 -0.00027 0.00064 -0.00024
Mg3 0.00139 0.00249 -0.00295
Mg4 0.00231 0.00274 0.00029
K1 0.00082 0.00204 0.00174
K2 -0.00844 0.00682 -0.00018
K3 0.00219 0.00046 0.00165
K4 0.00077 -0.00140 0.00017
K5 -0.00169 0.00245 -0.00138
K6 0.00002 0.00064 -0.00014
K7 -0.00123 -0.00130 0.00162
K8 -0.00147 0.00055 0.00561
K9 -0.00039 0.00010 0.00030
K10 -0.00058 0.00136 -0.00068
K11 0.00086 0.00089 -0.00095
K12 0.00019 -0.00019 0.00082
Zn1 -0.00196 -0.00140 0.00236
Zn2 -0.00025 0.00420 0.00024
Zn3 0.00004 -0.00051 0.00102
Sn1 0.00780 0.00167 -0.00012
Sn2 -0.08957 -0.03797 -0.03673
Sn3 -0.00050 0.00101 0.00420
Sn4 -0.00099 -0.00029 -0.00060
Sn5 -0.00239 -0.00168 0.00011

F28 moved by 0.00444 0.01433 -0.00001
F1 0.00496 0.01570 -0.00631
F2 -0.00016 0.00027 -0.00064
F3 0.00071 0.00048 0.00090
F4 0.00054 0.00071 -0.00085
F5 0.00027 0.00296 -0.00036
F6 -0.00052 0.00183 -0.00091
F7 -0.00087 0.00050 -0.00185
F8 -0.00027 -0.00013 -0.00044
F9 0.00640 -0.00342 0.00071
F10 0.00047 -0.00075 -0.00191
F11 -0.00115 0.00175 0.00003
F12 0.00068 0.00233 -0.00018
F13 -0.00400 0.00003 0.00256
F14 0.00098 0.00032 0.00152
F15 0.00147 0.00067 0.00205
F16 -0.00018 0.00100 0.00021
F17 -0.00183 0.00415 0.00587
F18 0.00214 -0.00735 -0.00393
F19 0.00057 -0.00003 0.00171
F20 -0.00045 0.00122 0.00036
F21 -0.00029 0.00222 0.00030
F22 0.00133 0.00135 0.00255
F23 -0.00095 -0.00125 0.00038
F24 -0.00161 -0.00367 0.00125
F25 -0.00046 0.00341 -0.00013
F26 0.00113 -0.00090 -0.00008
F27 -0.00033 0.00020 -0.00097
F28 -0.07752 -0.09697 -0.02338
F29 0.00013 -0.00261 -0.00173
F30 0.00070 0.00004 0.00222
F31 0.00050 0.00069 0.00032
F32 -0.00008 -0.00059 0.00014
F33 0.00521 0.01159 -0.00109
F34 0.00024 0.00233 -0.00098
F35 0.00041 0.00159 -0.00130
F36 -0.00143 -0.00186 -0.00060
Mg1 0.00250 -0.00282 0.00325
Mg2 -0.00019 -0.00191 0.00109
Mg3 -0.00010 0.00002 -0.00040
Mg4 -0.00121 -0.00635 0.00099
K1 0.00001 -0.00061 -0.00287
K2 -0.01091 0.00973 0.00191
K3 0.00205 0.00080 0.00069
K4 -0.00113 0.00050 0.00102
K5 0.00103 0.00643 -0.00141
K6 0.00056 -0.00152 -0.00074
K7 -0.00111 -0.00152 -0.00043
K8 0.00158 0.00356 -0.00292
K9 -0.00036 -0.00107 0.00080
K10 0.00059 -0.00357 -0.00050
K11 -0.00082 -0.00039 0.00221
K12 0.00020 -0.00072 0.00091
Zn1 -0.00152 -0.00095 0.00172
Zn2 -0.00172 -0.00162 -0.00111
Zn3 0.00009 -0.00136 0.00093
Sn1 -0.00465 0.00903 -0.00434
Sn2 0.07485 0.05312 0.02876
Sn3 -0.00056 0.00056 -0.00030
Sn4 0.00176 -0.00136 -0.00663
Sn5 0.00230 0.00419 0.00137

F28 moved by -0.00444 -0.01433 0.00001
F1 -0.00451 -0.01557 0.00782
F2 0.00018 -0.00069 0.00038
F3 0.00080 -0.00026 0.00110
F4 -0.00042 -0.00150 0.00130
F5 0.00036 -0.00234 0.00042
F6 -0.00004 -0.00132 0.00036
F7 -0.00090 0.00148 0.00065
F8 -0.00034 -0.00064 0.00007
F9 -0.00713 -0.00002 0.00269
F10 0.00158 0.00287 0.00057
F11 -0.00061 0.00287 -0.00220
F12 0.00061 0.00047 -0.00072
F13 0.00598 -0.00189 -0.00005
F14 0.00068 0.00044 -0.00134
F15 -0.00130 0.00132 -0.00083
F16 -0.00066 -0.00096 -0.00137
F17 0.00174 -0.00311 -0.00536
F18 -0.00338 0.00378 0.00667
F19 -0.00079 -0.00110 -0.00390
F20 0.00063 -0.00002 -0.00134
F21 0.00081 -0.00230 0.00117
F22 -0.00074 -0.00400 -0.00289
F23 -0.00075 -0.00126 0.00003
F24 0.00265 0.00056 -0.00146
F25 -0.00003 -0.00326 0.00040
F26 0.00014 -0.00130 -0.00208
F27 0.00008 -0.00017 -0.00023
F28 0.07255 0.09450 0.02087
F29 0.00054 0.00062 0.00175
F30 -0.00001 -0.00285 0.00089
F31 0.00083 -0.00131 -0.00050
F32 -0.00054 -0.00062 0.00076
F33 -0.00362 -0.01048 0.00102
F34 -0.00058 -0.00241 0.00054
F35 0.00003 0.00073 -0.00079
F36 -0.00051 0.00002 0.00102
Mg1 -0.00280 0.00094 -0.00503
Mg2 0.00013 0.00145 -0.00117
Mg3 -0.00095 0.00305 -0.00434
Mg4 0.00095 0.00543 0.00070
K1 0.00059 0.00194 0.00169
K2 0.00935 -0.00848 -0.00270
K3 0.00222 0.00037 0.00116
K4 0.00054 -0.00200 0.00037
K5 -0.00162 -0.00824 0.00040
K6 -0.00037 0.00189 0.00046
K7 -0.00125 -0.00142 0.00190
K8 -0.00025 -0.00192 0.00326
K9 -0.00055 0.00068 -0.00015
K10 0.00003 0.00311 -0.00030
K11 0.00082 0.00157 -0.00142
K12 0.00028 0.00015 0.00047
Zn1 -0.00194 -0.00167 0.00181
Zn2 0.00083 0.00608 0.00116
Zn3 -0.00026 0.00014 0.00045
Sn1 0.00277 -0.00243 0.00107
Sn2 -0.06793 -0.04976 -0.03166
Sn3 -0.00045 0.00053 0.00467
Sn4 -0.00116 0.00101 0.00275
Sn5 -0.00231 -0.00269 -0.00161

F28 moved by 0.00258 0.00396 0.01423
F1 -0.00436 -0.00349 -0.00422
F2 0.00023 -0.00070 0.00035
F3 0.00090 -0.00021 0.00198
F4 0.00012 -0.00015 -0.00062
F5 0.00027 0.00162 -0.00009
F6 0.00042 0.00040 -0.00169
F7 -0.00146 -0.00028 0.00019
F8 -0.00033 -0.00056 0.00035
F9 0.00197 -0.00351 -0.00141
F10 0.00316 -0.00221 0.00006
F11 -0.00173 0.00170 0.00229
F12 0.00079 0.00217 -0.00011
F13 -0.00186 0.00097 -0.00045
F14 0.00196 0.00114 0.00217
F15 0.00125 0.00152 0.00177
F16 -0.00017 0.00074 -0.00031
F17 -0.00052 0.00381 0.00389
F18 -0.00161 -0.00731 -0.00683
F19 -0.00071 0.00095 0.00269
F20 -0.00100 0.00153 0.00113
F21 0.00025 0.00099 -0.00016
F22 0.00156 0.00253 0.00115
F23 -0.00081 -0.00113 0.00090
F24 0.00212 -0.00075 0.00237
F25 -0.00062 0.00203 -0.00117
F26 0.00108 -0.00078 0.00057
F27 0.00123 -0.00160 0.00157
F28 -0.05297 -0.04670 -0.05752
F29 0.00128 -0.00266 -0.00201
F30 0.00039 -0.00010 0.00078
F31 0.00039 0.00041 0.00084
F32 -0.00220 0.00073 0.00467
F33 0.00575 0.01224 -0.00123
F34 -0.00015 0.00026 -0.00046
F35 0.00011 0.00087 -0.00052
F36 -0.00229 -0.00346 0.00017
Mg1 0.00023 0.00176 0.00014
Mg2 0.00022 -0.00030 -0.00018
Mg3 -0.00049 0.00117 0.00099
Mg4 -0.00170 -0.00415 0.00211
K1 0.00011 -0.00055 -0.00268
K2 -0.00754 0.00549 0.00340
K3 0.00163 0.00109 -0.00063
K4 -0.00049 0.00019 0.00021
K5 -0.00037 -0.00211 0.00252
K6 0.00036 -0.00110 -0.00034
K7 -0.00132 -0.00255 -0.00159
K8 0.00047 0.00256 0.01607
K9 -0.00052 -0.00017 0.00025
K10 0.00080 -0.00178 0.00056
K11 -0.00015 0.00076 0.00178
K12 0.00035 -0.00001 -0.00017
Zn1 -0.00047 -0.00041 -0.00054
Zn2 -0.00123 -0.00062 -0.00023
Zn3 -0.00043 -0.00030 -0.00106
Sn1 -0.00381 0.00489 -0.00053
Sn2 0.06060 0.03540 0.03768
Sn3 0.00038 -0.00146 -0.00273
Sn4 0.00144 -0.00246 -0.00590
Sn5 -0.00050 0.00363 -0.00083

F28 moved by -0.00258 -0.00396 -0.01423
F1 0.00455 0.00285 0.00611
F2 -0.00020 0.00029 -0.00061
F3 0.00061 0.00044 -0.00001
F4 0.00002 -0.00063 0.00105
F5 0.00036 -0.00096 0.00012
F6 -0.00097 0.00012 0.00114
F7 -0.00031 0.00230 -0.00139
F8 -0.00027 -0.00021 -0.00074
F9 -0.00258 0.00008 0.00485
F10 -0.00114 0.00440 -0.00141
F11 -0.00001 0.00295 -0.00454
F12 0.00050 0.00064 -0.00080
F13 0.00377 -0.00286 0.00305
F14 -0.00032 -0.00039 -0.00201
F15 -0.00110 0.00046 -0.00056
F16 -0.00068 -0.00069 -0.00086
F17 0.00047 -0.00276 -0.00344
F18 0.00041 0.00372 0.00951
F19 0.00052 -0.00211 -0.00489
F20 0.00120 -0.00033 -0.00213
F21 0.00026 -0.00105 0.00162
F22 -0.00098 -0.00522 -0.00144
F23 -0.00088 -0.00139 -0.00050
F24 -0.00105 -0.00233 -0.00261
F25 0.00013 -0.00185 0.00147
F26 0.00018 -0.00144 -0.00271
F27 -0.00146 0.00161 -0.00275
F28 0.05053 0.04519 0.05865
F29 -0.00059 0.00066 0.00196
F30 0.00032 -0.00272 0.00237
F31 0.00093 -0.00102 -0.00101
F32 0.00156 -0.00194 -0.00374
F33 -0.00412 -0.01105 0.00118
F34 -0.00019 -0.00035 0.00004
F35 0.00033 0.00146 -0.00157
F36 0.00033 0.00158 0.00022
Mg1 -0.00060 -0.00369 -0.00200
Mg2 -0.00028 -0.00018 0.00015
Mg3 -0.00056 0.00188 -0.00575
Mg4 0.00144 0.00316 -0.00042
K1 0.00049 0.00188 0.00152
K2 0.00621 -0.00429 -0.00432
K3 0.00266 0.00006 0.00251
K4 -0.00010 -0.00168 0.00121
K5 -0.00006 0.00141 -0.00379
K6 -0.00017 0.00147 0.00004
K7 -0.00103 -0.00037 0.00308
K8 0.00102 -0.00093 -0.01734
K9 -0.00039 -0.00023 0.00043
K10 -0.00018 0.00131 -0.00135
K11 0.00018 0.00039 -0.00101
K12 0.00012 -0.00056 0.00154
Zn1 -0.00300 -0.00225 0.00411
Zn2 0.00035 0.00509 0.00023
Zn3 0.00026 -0.00092 0.00244
Sn1 0.00191 0.00178 -0.00288
Sn2 -0.05659 -0.03337 -0.04253
Sn3 -0.00140 0.00257 0.00712
Sn4 -0.00085 0.00210 0.00206
Sn5 0.00045 -0.00213 0.00078

F29 moved by 0.01500 0.00000 0.00002
F1 0.00019 -0.00045 0.00103
F2 0.00001 -0.00018 -0.00028
F3 0.00104 0.00004 0.00124
F4 0.01582 -0.01285 0.00079
F5 0.00132 -0.00003 0.00044
F6 -0.00029 -0.00015 -0.00044
F7 -0.00078 0.00092 -0.00091
F8 -0.00004 -0.00072 0.00184
F9 0.00978 0.00436 -0.00995
F10 0.00121 0.00130 -0.00085
F11 -0.00076 0.00203 -0.00143
F12 -0.00039 -0.00192 0.00072
F13 -0.00050 -0.00009 -0.00199
F14 0.00077 -0.00010 -0.00133
F15 0.00192 0.00092 0.00114
F16 0.00040 -0.00142 0.00100
F17 -0.00124 -0.00021 0.00204
F18 -0.00141 -0.00085 0.00240
F19 -0.00089 -0.00121 -0.00374
F20 0.00146 -0.00095 -0.00145
F21 -0.00365 -0.00224 -0.00006
F22 0.00046 -0.00130 -0.00054
F23 -0.00061 -0.00054 0.00053
F24 -0.00763 -0.00102 -0.00025
F25 -0.00028 -0.00002 -0.00012
F26 0.00059 -0.00096 -0.00326
F27 -0.00415 0.00168 -0.00234
F28 0.00019 -0.00016 0.00085
F29 -0.07786 0.03567 0.04896
F30 0.00195 -0.00238 -0.00139
F31 0.00064 -0.00025 -0.00076
F32 0.00451 -0.00189 -0.01384
F33 0.00080 0.00017 0.00011
F34 -0.00015 -0.00031 -0.00070
F35 -0.00005 0.00096 -0.00110
F36 0.00334 0.00105 -0.00044
Mg1 -0.00035 -0.00073 -0.00053
Mg2 -0.00465 0.00121 -0.00405
Mg3 0.02443 -0.00882 -0.01932
Mg4 0.00044 0.00087 0.00039
K1 0.00040 0.00130 -0.00097
K2 -0.00141 -0.00007 -0.00106
K3 0.00218 0.00104 0.00113
K4 0.00105 -0.00223 -0.00014
K5 -0.00155 -0.00095 -0.00145
K6 0.00032 0.00043 0.00072
K7 -0.00056 -0.00134 0.00183
K8 0.00065 0.00072 0.00047
K9 0.00231 0.00246 -0.00197
K10 0.00006 0.00154 -0.00008
K11 0.00007 0.00061 0.00059
K12 -0.00020 -0.00109 0.00131
Zn1 -0.00198 -0.00068 0.00223
Zn2 -0.00106 0.00255 0.00187
Zn3 0.00107 -0.00134 0.00018
Sn1 0.00004 0.00191 0.00486
Sn2 0.00372 -0.00044 -0.00536
Sn3 -0.00335 0.00256 0.00647
Sn4 -0.00098 0.00442 -0.00343
Sn5 0.03366 -0.02085 -0.00023

F29 moved by -0.01500 0.00000 -0.00002
F1 0.00008 -0.00006 0.00078
F2 0.00001 -0.00023 0.00003
F3 0.00047 0.00019 0.00074
F4 -0.01539 0.01173 -0.00040
F5 -0.00066 0.00067 -0.00041
F6 -0.00026 0.00069 -0.00011
F7 -0.00099 0.00108 -0.00029
F8 -0.00058 -0.00006 -0.00221
F9 -0.01027 -0.00772 0.01312
F10 0.00083 0.00084 -0.00052
F11 -0.00100 0.00260 -0.00076
F12 0.00169 0.00473 -0.00162
F13 0.00240 -0.00182 0.00465
F14 0.00090 0.00085 0.00152
F15 -0.00175 0.00110 0.00009
F16 -0.00126 0.00150 -0.00217
F17 0.00110 0.00116 -0.00164
F18 0.00020 -0.00275 0.00032
F19 0.00068 0.00008 0.00158
F20 -0.00128 0.00218 0.00047
F21 0.00416 0.00233 0.00161
F22 0.00014 -0.00134 0.00026
F23 -0.00109 -0.00198 -0.00012
F24 0.00875 -0.00209 0.00005
F25 -0.00020 0.00021 0.00041
F26 0.00068 -0.00126 0.00113
F27 0.00397 -0.00168 0.00102
F28 0.00012 0.00029 -0.00121
F29 0.07778 -0.03789 -0.04828
F30 -0.00126 -0.00044 0.00451
F31 0.00069 -0.00037 0.00058
F32 -0.00517 0.00066 0.01481
F33 0.00082 0.00105 -0.00019
F34 -0.00018 0.00023 0.00027
F35 0.00049 0.00138 -0.00099
F36 -0.00538 -0.00288 0.00092
Mg1 0.00000 -0.00119 -0.00128
Mg2 0.00457 -0.00164 0.00398
Mg3 -0.02444 0.01090 0.01276
Mg4 -0.00074 -0.00191 0.00131
K1 0.00020 0.00001 -0.00022
K2 0.00006 0.00130 0.00023
K3 0.00210 0.00012 0.00073
K4 -0.00122 0.00093 0.00179
K5 0.00094 0.00018 0.00014
K6 -0.00012 -0.00007 -0.00103
K7 -0.00180 -0.00159 -0.00037
K8 0.00069 0.00097 -0.00024
K9 -0.00319 -0.00287 0.00264
K10 0.00056 -0.00201 -0.00070
K11 -0.00005 0.00054 0.00020
K12 0.00067 0.00052 0.00006
Zn1 -0.00148 -0.00196 0.00132
Zn2 0.00015 0.00190 -0.00185
Zn3 -0.00120 0.00011 0.00121
Sn1 -0.00192 0.00477 -0.00817
Sn2 -0.00227 0.00076 0.00051
Sn3 0.00234 -0.00147 -0.00214
Sn4 0.00158 -0.00485 -0.00045
Sn5 -0.03467 0.02353 0.00105

F29 moved by 0.00444 0.01433 -0.00001
F1 -0.00115 0.00140 -0.00078
F2 -0.00003 -0.00018 -0.00002
F3 0.00108 0.00063 -0.00010
F4 -0.00778 0.00086 -0.00027
F5 0.00167 0.00221 -0.00032
F6 -0.00047 0.00208 0.00059
F7 -0.00082 0.00118 -0.00090
F8 -0.00074 -0.00133 -0.00160
F9 0.00427 -0.00307 -0.00364
F10 0.00097 0.00138 -0.00088
F11 -0.00080 0.00304 -0.00109
F12 0.00117 0.00445 -0.00132
F13 -0.00059 -0.00409 0.00313
F14 0.00120 0.00089 0.00059
F15 0.00027 0.00323 0.00087
F16 -0.00151 0.00332 -0.00206
F17 -0.00149 0.00270 0.00078
F18 0.00030 -0.00275 -0.00038
F19 -0.00050 -0.00057 0.00007
F20 -0.00093 0.00319 -0.00052
F21 0.00059 0.01406 0.01101
F22 0.00042 -0.00181 0.00091
F23 -0.00126 -0.00216 0.00086
F24 -0.00099 -0.00078 0.00041
F25 0.00068 0.00076 0.00145
F26 0.00085 -0.00179 0.00052
F27 0.00022 -0.00454 -0.00132
F28 -0.00048 -0.00143 -0.00103
F29 0.01248 -0.05501 -0.01768
F30 -0.00054 -0.00220 0.00358
F31 0.00065 -0.00047 0.00045
F32 -0.00264 0.00094 0.00986
F33 0.00207 0.00380 -0.00006
F34 -0.00016 0.00035 0.00021
F35 0.00032 0.00130 -0.00175
F36 0.00134 -0.00824 -0.00234
Mg1 0.00037 -0.00205 -0.00087
Mg2 0.00019 -0.00089 0.00280
Mg3 0.00014 0.01620 0.00141
Mg4 -0.00264 -0.00656 -0.00015
K1 0.00010 -0.00124 -0.00046
K2 -0.00075 -0.00036 0.00043
K3 0.00221 -0.00009 0.00128
K4 0.00410 0.00412 0.00269
K5 -0.00298 0.00243 -0.00262
K6 0.00022 0.00033 -0.00191
K7 -0.00144 -0.00142 -0.00039
K8 0.00072 0.00104 0.00012
K9 0.00019 0.00436 -0.00006
K10 0.00105 -0.00232 -0.00085
K11 -0.00017 -0.00003 0.00052
K12 0.00023 0.00073 0.00061
Zn1 -0.00197 -0.00259 0.00279
Zn2 -0.00079 0.00250 -0.00210
Zn3 0.00001 0.00094 0.00118
Sn1 -0.00019 0.00564 -0.00167
Sn2 0.00223 -0.00096 0.00030
Sn3 0.00099 -0.00078 -0.00074
Sn4 0.00112 -0.00638 -0.00167
Sn5 -0.01063 0.02602 0.00154

F29 moved by -0.00444 -0.01433 0.00001
F1 0.00139 -0.00189 0.00257
F2 0.00005 -0.00023 -0.00024
F3 0.00042 -0.00041 0.00209
F4 0.00790 -0.00156 0.00069
F5 -0.00107 -0.00156 0.00036
F6 -0.00007 -0.00157 -0.00116
F7 -0.00096 0.00081 -0.00031
F8 0.00014 0.00057 0.00123
F9 -0.00489 -0.00043 0.00701
F10 0.00107 0.00076 -0.00049
F11 -0.00097 0.00159 -0.00110
F12 0.00012 -0.00165 0.00042
F13 0.00252 0.00220 -0.00050
F14 0.00046 -0.00014 -0.00041
F15 -0.00009 -0.00124 0.00037
F16 0.00067 -0.00329 0.00092
F17 0.00131 -0.00176 -0.00034
F18 -0.00150 -0.00087 0.00308
F19 0.00030 -0.00056 -0.00224
F20 0.00112 -0.00202 -0.00046
F21 -0.00004 -0.01442 -0.00983
F22 0.00018 -0.00081 -0.00119
F23 -0.00044 -0.00035 -0.00045
F24 0.00193 -0.00226 -0.00057
F25 -0.00119 -0.00056 -0.00118
F26 0.00043 -0.00042 -0.00267
F27 -0.00043 0.00457 0.00002
F28 0.00077 0.00154 0.00068
F29 -0.01164 0.05353 0.01709
F30 0.00125 -0.00059 -0.00044
F31 0.00067 -0.00013 -0.00064
F32 0.00204 -0.00214 -0.00899
F33 -0.00043 -0.00257 -0.00002
F34 -0.00017 -0.00042 -0.00064
F35 0.00013 0.00103 -0.00033
F36 -0.00336 0.00636 0.00278
Mg1 -0.00071 0.00014 -0.00092
Mg2 -0.00022 0.00040 -0.00284
Mg3 -0.00119 -0.01303 -0.00612
Mg4 0.00240 0.00559 0.00186
K1 0.00050 0.00256 -0.00074
K2 -0.00060 0.00162 -0.00126
K3 0.00206 0.00125 0.00058
K4 -0.00447 -0.00554 -0.00112
K5 0.00252 -0.00321 0.00137
K6 -0.00002 0.00002 0.00163
K7 -0.00091 -0.00151 0.00186
K8 0.00062 0.00065 0.00011
K9 -0.00114 -0.00535 0.00109
K10 -0.00045 0.00184 0.00006
K11 0.00018 0.00119 0.00027
K12 0.00025 -0.00131 0.00076
Zn1 -0.00148 -0.00004 0.00074
Zn2 -0.00011 0.00192 0.00213
Zn3 -0.00016 -0.00218 0.00021
Sn1 -0.00174 0.00105 -0.00169
Sn2 -0.00071 0.00132 -0.00520
Sn3 -0.00202 0.00189 0.00511
Sn4 -0.00055 0.00604 -0.00223
Sn5 0.01033 -0.02443 -0.00137

F29 moved by 0.00258 0.00396 0.01423
F1 0.00004 -0.00021 0.00093
F2 0.00036 -0.00046 0.00134
F3 0.00071 -0.00027 0.00071
F4 -0.00401 0.00073 -0.00509
F5 0.00116 0.00130 -0.00199
F6 -0.00049 0.00179 0.00067
F7 -0.00117 0.00097 0.00035
F8 0.00052 -0.00180 -0.00042
F9 -0.00627 -0.00620 0.00350
F10 0.00080 0.00051 -0.00006
F11 -0.00097 0.00255 -0.00042
F12 0.00151 0.00320 -0.00175
F13 -0.00391 -0.00428 0.01556
F14 0.00132 0.00110 0.00212
F15 -0.00044 0.00301 -0.00005
F16 -0.00147 0.00217 -0.00330
F17 0.00159 0.00061 -0.00219
F18 0.00024 -0.00342 0.00028
F19 0.00014 0.00008 0.00332
F20 -0.00075 0.00137 0.00002
F21 0.00131 0.01626 0.00714
F22 0.00055 -0.00094 0.00187
F23 -0.00017 -0.00071 0.00181
F24 -0.00007 0.00017 0.00028
F25 0.00062 0.00106 0.00145
F26 0.00101 -0.00132 0.00174
F27 -0.00356 -0.00086 0.01941
F28 -0.00018 -0.00203 -0.00181
F29 0.04214 -0.04400 -0.08986
F30 -0.00175 -0.00033 0.00454
F31 0.00003 0.00026 0.00278
F32 -0.00289 0.00107 0.00873
F33 0.00078 0.00113 -0.00033
F34 -0.00019 0.00049 0.00088
F35 -0.00004 0.00015 -0.00026
F36 -0.00135 -0.00455 -0.00167
Mg1 0.00006 -0.00122 -0.00253
Mg2 0.00019 0.00077 0.00398
Mg3 -0.01515 0.01806 0.03113
Mg4 -0.00238 -0.00564 0.00196
K1 0.00024 -0.00050 0.00027
K2 -0.00035 0.00084 0.00089
K3 0.00203 0.00074 0.00024
K4 0.00459 0.00246 0.00631
K5 -0.00428 0.00011 -0.00068
K6 0.00001 -0.00087 -0.00305
K7 -0.00138 -0.00236 -0.00158
K8 0.00053 0.00151 -0.00124
K9 -0.00056 -0.00192 0.00626
K10 0.00095 -0.00197 0.00008
K11 -0.00006 0.00054 -0.00054
K12 0.00084 0.00051 -0.00087
Zn1 -0.00116 -0.00118 0.00086
Zn2 -0.00015 0.00093 -0.00403
Zn3 -0.00250 0.00162 -0.00427
Sn1 0.00225 0.00719 -0.00886
Sn2 -0.00104 0.00342 0.00126
Sn3 0.00095 -0.00229 -0.00359
Sn4 0.00069 -0.00449 0.00038
Sn5 -0.00950 0.01513 0.00684

F29 moved by -0.00258 -0.00396 -0.01423
F1 0.00022 -0.00030 0.00089
F2 -0.00034 0.00004 -0.00161
F3 0.00080 0.00050 0.00126
F4 0.00400 -0.00140 0.00555
F5 -0.00054 -0.00063 0.00205
F6 -0.00006 -0.00127 -0.00122
F7 -0.00061 0.00102 -0.00156
F8 -0.00111 0.00101 0.00002
F9 0.00561 0.00274 0.00000
F10 0.00124 0.00164 -0.00131
F11 -0.00079 0.00208 -0.00178
F12 -0.00022 -0.00038 0.00085
F13 0.00597 0.00244 -0.01337
F14 0.00034 -0.00035 -0.00195
F15 0.00062 -0.00102 0.00129
F16 0.00063 -0.00212 0.00216
F17 -0.00174 0.00033 0.00262
F18 -0.00145 -0.00016 0.00245
F19 -0.00034 -0.00121 -0.00553
F20 0.00094 -0.00017 -0.00102
F21 -0.00078 -0.01666 -0.00576
F22 0.00003 -0.00169 -0.00216
F23 -0.00151 -0.00180 -0.00141
F24 0.00101 -0.00319 -0.00045
F25 -0.00112 -0.00087 -0.00116
F26 0.00026 -0.00089 -0.00390
F27 0.00321 0.00080 -0.01977
F28 0.00048 0.00220 0.00145
F29 -0.04304 0.04276 0.09108
F30 0.00248 -0.00249 -0.00142
F31 0.00128 -0.00087 -0.00293
F32 0.00231 -0.00229 -0.00796
F33 0.00085 0.00009 0.00026
F34 -0.00015 -0.00057 -0.00131
F35 0.00048 0.00216 -0.00183
F36 -0.00059 0.00269 0.00205
Mg1 -0.00041 -0.00069 0.00074
Mg2 -0.00024 -0.00127 -0.00400
Mg3 0.01643 -0.01640 -0.03827
Mg4 0.00213 0.00467 -0.00029
K1 0.00036 0.00181 -0.00146
K2 -0.00100 0.00041 -0.00174
K3 0.00225 0.00042 0.00163
K4 -0.00484 -0.00379 -0.00471
K5 0.00380 -0.00087 -0.00064
K6 0.00018 0.00125 0.00277
K7 -0.00097 -0.00058 0.00306
K8 0.00082 0.00016 0.00149
K9 -0.00036 0.00147 -0.00559
K10 -0.00034 0.00149 -0.00089
K11 0.00008 0.00063 0.00133
K12 -0.00036 -0.00108 0.00225
Zn1 -0.00230 -0.00146 0.00270
Zn2 -0.00074 0.00351 0.00406
Zn3 0.00228 -0.00280 0.00562
Sn1 -0.00426 -0.00058 0.00555
Sn2 0.00249 -0.00317 -0.00616
Sn3 -0.00200 0.00340 0.00799
Sn4 -0.00010 0.00411 -0.00427
Sn5 0.00871 -0.01283 -0.00635

F30 moved by 0.01500 0.00000 0.00002
F1 0.00025 -0.00084 0.00143
F2 -0.00006 -0.00011 0.00000
F3 0.00072 0.00011 0.00082
F4 -0.00337 -0.00004 -0.00112
F5 0.00116 0.00021 0.00076
F6 0.00047 0.00101 0.00025
F7 -0.00091 0.00061 -0.00081
F8 -0.00031 -0.00045 -0.00058
F9 -0.00362 -0.00330 0.00130
F10 0.00074 0.00054 -0.00045
F11 -0.00081 0.00242 -0.00118
F12 0.00051 0.00162 -0.00060
F13 0.01443 -0.01845 0.00308
F14 0.00058 0.00076 0.00050
F15 0.00007 0.00095 0.00046
F16 -0.00045 0.00071 -0.00109
F17 0.00015 0.00021 0.00001
F18 -0.00052 -0.00253 0.00148
F19 -0.00043 -0.00063 -0.00011
F20 0.00022 0.00060 -0.00076
F21 0.01228 0.00547 -0.00616
F22 0.01253 0.00714 -0.00714
F23 -0.00065 -0.00114 0.00026
F24 0.00055 -0.00162 -0.00044
F25 0.01196 -0.00816 0.00380
F26 -0.00389 0.00120 -0.00343
F27 -0.00017 0.00005 -0.00130
F28 0.00062 0.00030 -0.00029
F29 0.00195 -0.00243 -0.00212
F30 -0.07504 0.02215 0.04273
F31 0.00213 -0.00131 -0.00181
F32 -0.00037 -0.00055 -0.00011
F33 0.00075 -0.00049 0.00054
F34 -0.00617 -0.00581 -0.00091
F35 0.00022 0.00082 -0.00132
F36 -0.00103 -0.00087 0.00026
Mg1 0.00107 -0.00015 -0.00148
Mg2 0.00067 -0.00042 0.00013
Mg3 0.01673 -0.00198 -0.00879
Mg4 -0.00513 -0.00180 -0.00180
K1 0.00027 0.00069 -0.00051
K2 -0.00060 0.00088 -0.00040
K3 0.00220 0.00064 0.00099
K4 -0.00011 -0.00058 0.00116
K5 0.00001 -0.00112 -0.00131
K6 -0.00225 -0.00105 -0.00250
K7 -0.00152 -0.00178 0.00192
K8 0.00018 0.00012 -0.00025
K9 -0.00074 -0.00031 0.00135
K10 0.00333 -0.00119 -0.00089
K11 -0.00046 0.00185 0.00058
K12 0.00056 -0.00010 0.00134
Zn1 -0.00183 -0.00112 0.00210
Zn2 0.01753 -0.00402 -0.01141
Zn3 -0.00090 -0.00026 0.00161
Sn1 0.00659 0.01142 -0.00824
Sn2 0.00011 0.00182 -0.00222
Sn3 0.00014 -0.00051 0.00236
Sn4 0.00042 -0.00043 -0.00138
Sn5 -0.00077 0.00124 0.00110

F30 moved by -0.01500 0.00000 -0.00002
F1 0.00001 0.00034 0.00037
F2 0.00009 -0.00032 -0.00026
F3 0.00078 0.00012 0.00117
F4 0.00351 -0.00074 0.00141
F5 -0.00055 0.00044 -0.00070
F6 -0.00100 -0.00051 -0.00082
F7 -0.00087 0.00139 -0.00039
F8 -0.00029 -0.00032 0.00019
F9 0.00300 -0.00029 0.00205
F10 0.00128 0.00158 -0.00091
F11 -0.00095 0.00221 -0.00101
F12 0.00078 0.00120 -0.00031
F13 -0.01286 0.01708 -0.00054
F14 0.00108 0.00001 -0.00029
F15 0.00010 0.00103 0.00078
F16 -0.00039 -0.00067 -0.00005
F17 -0.00030 0.00074 0.00040
F18 -0.00060 -0.00111 0.00120
F19 0.00026 -0.00048 -0.00207
F20 -0.00003 0.00060 -0.00022
F21 -0.01197 -0.00565 0.00784
F22 -0.01173 -0.00962 0.00667
F23 -0.00104 -0.00137 0.00013
F24 0.00050 -0.00148 0.00023
F25 -0.01224 0.00815 -0.00348
F26 0.00517 -0.00342 0.00136
F27 -0.00007 -0.00003 0.00011
F28 -0.00032 -0.00014 -0.00007
F29 -0.00126 0.00044 0.00212
F30 0.07596 -0.02527 -0.03953
F31 -0.00084 0.00070 0.00164
F32 -0.00026 -0.00066 0.00103
F33 0.00087 0.00169 -0.00062
F34 0.00581 0.00579 0.00052
F35 0.00023 0.00150 -0.00077
F36 -0.00093 -0.00100 0.00015
Mg1 -0.00144 -0.00176 -0.00032
Mg2 -0.00070 -0.00006 -0.00017
Mg3 -0.01859 0.00570 0.00528
Mg4 0.00486 0.00086 0.00345
K1 0.00033 0.00063 -0.00068
K2 -0.00075 0.00038 -0.00042
K3 0.00208 0.00052 0.00087
K4 -0.00048 -0.00091 0.00025
K5 -0.00010 0.00048 0.00021
K6 0.00223 0.00137 0.00212
K7 -0.00083 -0.00115 -0.00043
K8 0.00117 0.00154 0.00049
K9 -0.00018 -0.00009 -0.00070
K10 -0.00272 0.00073 0.00009
K11 0.00049 -0.00067 0.00022
K12 -0.00008 -0.00048 0.00003
Zn1 -0.00162 -0.00152 0.00144
Zn2 -0.01765 0.00777 0.01010
Zn3 0.00073 -0.00095 -0.00022
Sn1 -0.00875 -0.00475 0.00491
Sn2 0.00135 -0.00155 -0.00263
Sn3 -0.00118 0.00160 0.00198
Sn4 0.00016 0.00005 -0.00251
Sn5 0.00075 0.00029 -0.00131

F30 moved by 0.00444 0.01433 -0.00001
F1 -0.00094 0.00318 0.00011
F2 0.00080 0.00082 0.00094
F3 0.00067 0.00035 0.00065
F4 -0.00074 -0.00403 -0.00084
F5 0.00027 -0.00007 -0.00135
F6 0.00091 0.00301 -0.00015
F7 -0.00099 0.00286 -0.00009
F8 -0.00030 -0.00050 -0.00013
F9 -0.00190 0.00941 0.00883
F10 0.00270 0.00552 -0.00112
F11 -0.00068 0.00290 -0.00168
F12 0.00101 0.00219 -0.00168
F13 -0.00654 -0.00021 0.00174
F14 0.00080 -0.00092 -0.00374
F15 0.00043 0.00182 0.00098
F16 -0.00068 0.00145 -0.00208
F17 -0.00091 0.00314 0.00019
F18 -0.00881 0.00587 0.00549
F19 -0.00328 -0.00413 -0.00512
F20 0.00004 0.00092 -0.00083
F21 0.00751 -0.00084 -0.00434
F22 0.00278 -0.00466 -0.00268
F23 -0.00117 -0.00233 0.00101
F24 0.00056 -0.00146 0.00012
F25 -0.00540 0.00120 -0.00077
F26 0.00167 -0.00535 0.00186
F27 0.00020 -0.00063 0.00020
F28 0.00133 0.00125 0.00061
F29 -0.00010 -0.00196 0.00075
F30 0.00065 -0.05528 -0.01208
F31 -0.00018 -0.00048 0.00150
F32 -0.00010 -0.00117 0.00096
F33 0.00092 0.00350 -0.00043
F34 0.00057 0.01317 0.00831
F35 0.00031 0.00186 -0.00095
F36 -0.00123 -0.00187 0.00048
Mg1 -0.00259 -0.00777 -0.00198
Mg2 0.00016 0.00071 0.00115
Mg3 -0.00196 0.01932 0.00358
Mg4 -0.00101 -0.00322 0.00318
K1 0.00037 -0.00011 -0.00015
K2 -0.00120 -0.00216 -0.00122
K3 0.00196 -0.00043 0.00170
K4 -0.00023 -0.00031 -0.00044
K5 0.00032 0.00387 -0.00038
K6 -0.00171 0.00318 -0.00195
K7 -0.00124 -0.00049 0.00087
K8 0.00011 0.00027 0.00097
K9 -0.00054 0.00022 0.00115
K10 0.00087 0.00244 -0.00041
K11 0.00076 -0.00219 0.00007
K12 0.00024 -0.00022 -0.00081
Zn1 -0.00166 -0.00265 0.00217
Zn2 0.00267 0.01151 -0.00193
Zn3 -0.00006 -0.00061 -0.00085
Sn1 0.01232 0.00185 0.00340
Sn2 0.00276 -0.00533 -0.00509
Sn3 -0.00057 0.00442 0.00369
Sn4 0.00000 -0.00238 -0.00068
Sn5 0.00005 0.00151 -0.00130

F30 moved by -0.00444 -0.01433 0.00001
F1 0.00120 -0.00368 0.00170
F2 -0.00078 -0.00123 -0.00121
F3 0.00084 -0.00012 0.00133
F4 0.00087 0.00325 0.00113
F5 0.00036 0.00074 0.00139
F6 -0.00148 -0.00247 -0.00040
F7 -0.00078 -0.00086 -0.00112
F8 -0.00030 -0.00026 -0.00026
F9 0.00120 -0.01257 -0.00520
F10 -0.00064 -0.00333 -0.00026
F11 -0.00107 0.00173 -0.00052
F12 0.00028 0.00064 0.00078
F13 0.00846 -0.00180 0.00081
F14 0.00086 0.00165 0.00388
F15 -0.00026 0.00017 0.00027
F16 -0.00017 -0.00139 0.00092
F17 0.00074 -0.00220 0.00025
F18 0.00748 -0.00938 -0.00271
F19 0.00303 0.00293 0.00291
F20 0.00014 0.00028 -0.00015
F21 -0.00703 0.00083 0.00584
F22 -0.00222 0.00192 0.00239
F23 -0.00053 -0.00019 -0.00060
F24 0.00048 -0.00165 -0.00033
F25 0.00486 -0.00092 0.00103
F26 -0.00036 0.00309 -0.00387
F27 -0.00044 0.00066 -0.00139
F28 -0.00102 -0.00113 -0.00096
F29 0.00080 -0.00007 -0.00078
F30 0.00012 0.05253 0.01490
F31 0.00150 -0.00011 -0.00166
F32 -0.00053 -0.00004 -0.00003
F33 0.00072 -0.00226 0.00035
F34 -0.00083 -0.01343 -0.00896
F35 0.00013 0.00048 -0.00115
F36 -0.00073 -0.00001 -0.00008
Mg1 0.00225 0.00585 0.00020
Mg2 -0.00020 -0.00121 -0.00116
Mg3 0.00078 -0.01627 -0.00823
Mg4 0.00076 0.00217 -0.00147
K1 0.00023 0.00142 -0.00104
K2 -0.00015 0.00339 0.00037
K3 0.00231 0.00158 0.00017
K4 -0.00035 -0.00116 0.00183
K5 -0.00058 -0.00454 -0.00076
K6 0.00183 -0.00286 0.00160
K7 -0.00111 -0.00243 0.00058
K8 0.00123 0.00144 -0.00073
K9 -0.00037 -0.00063 -0.00047
K10 -0.00022 -0.00345 -0.00009
K11 -0.00074 0.00333 0.00072
K12 0.00023 -0.00037 0.00219
Zn1 -0.00179 0.00000 0.00140
Zn2 -0.00358 -0.00702 0.00197
Zn3 -0.00009 -0.00063 0.00223
Sn1 -0.01408 0.00518 -0.00685
Sn2 -0.00127 0.00562 0.00019
Sn3 -0.00046 -0.00326 0.00065
Sn4 0.00059 0.00200 -0.00323
Sn5 -0.00007 0.00006 0.00110

F30 moved by 0.00258 0.00396 0.01423
F1 -0.00047 0.00108 -0.00110
F2 0.00076 0.00053 0.00100
F3 0.00113 -0.00020 0.00250
F4 0.00059 -0.00193 0.01925
F5 0.00127 -0.00122 0.00034
F6 0.00025 0.00048 -0.00242
F7 -0.00120 0.00221 0.00040
F8 -0.00077 0.00000 0.00260
F9 -0.00146 0.01509 0.00236
F10 0.00092 0.00105 -0.00101
F11 -0.00088 0.00202 -0.00054
F12 0.00019 -0.00070 0.00077
F13 -0.00082 0.00055 -0.00476
F14 0.00084 -0.00049 0.00024
F15 0.00022 0.00137 0.00117
F16 -0.00017 -0.00097 -0.00006
F17 -0.00038 0.00028 0.00085
F18 0.00165 -0.00320 -0.00016
F19 -0.00140 -0.00164 -0.00215
F20 -0.00023 0.00047 0.00050
F21 -0.00583 -0.00398 0.00006
F22 -0.00743 -0.00835 0.00000
F23 -0.00060 -0.00115 0.00178
F24 0.00099 -0.00096 0.00096
F25 -0.00411 0.00152 -0.00693
F26 0.00535 -0.00771 0.01548
F27 0.00019 -0.00010 0.00136
F28 0.00056 0.00107 -0.00096
F29 -0.00245 0.00148 0.00270
F30 0.03277 -0.03987 -0.08766
F31 -0.00075 0.00076 0.00197
F32 -0.00128 -0.00011 0.00364
F33 0.00119 0.00080 -0.00094
F34 0.00326 0.01672 0.00408
F35 0.00025 0.00165 -0.00017
F36 0.00024 0.00019 0.00186
Mg1 -0.00223 -0.00482 0.00033
Mg2 -0.00262 0.00206 -0.00566
Mg3 -0.00493 0.00864 0.02019
Mg4 0.00061 0.00182 0.00418
K1 0.00021 0.00107 -0.00122
K2 -0.00082 -0.00035 0.00063
K3 0.00210 0.00063 0.00003
K4 -0.00022 -0.00224 -0.00163
K5 -0.00181 -0.00030 0.00288
K6 -0.00071 0.00082 0.00257
K7 -0.00076 -0.00087 -0.00096
K8 0.00089 0.00128 0.00077
K9 0.00029 0.00040 -0.00151
K10 0.00024 0.00191 0.00358
K11 0.00061 -0.00061 0.00095
K12 0.00012 -0.00121 -0.00189
Zn1 -0.00157 -0.00142 0.00002
Zn2 -0.00935 0.01132 0.02207
Zn3 0.00037 -0.00181 -0.00293
Sn1 -0.00257 0.00439 0.01150
Sn2 0.00075 -0.00131 -0.00023
Sn3 -0.00224 0.00468 -0.00324
Sn4 0.00065 0.00084 -0.00378
Sn5 0.00061 -0.00165 -0.00421

F30 moved by -0.00258 -0.00396 -0.01423
F1 0.00073 -0.00159 0.00291
F2 -0.00074 -0.00096 -0.00125
F3 0.00038 0.00042 -0.00051
F4 -0.00048 0.00110 -0.01830
F5 -0.00063 0.00186 -0.00031
F6 -0.00080 0.00006 0.00187
F7 -0.00057 -0.00023 -0.00160
F8 0.00016 -0.00077 -0.00295
F9 0.00079 -0.01824 0.00108
F10 0.00110 0.00107 -0.00035
F11 -0.00088 0.00261 -0.00164
F12 0.00110 0.00350 -0.00167
F13 0.00291 -0.00259 0.00728
F14 0.00083 0.00127 -0.00002
F15 -0.00005 0.00063 0.00006
F16 -0.00068 0.00103 -0.00111
F17 0.00023 0.00066 -0.00044
F18 -0.00279 -0.00046 0.00284
F19 0.00122 0.00054 0.00003
F20 0.00042 0.00073 -0.00148
F21 0.00638 0.00392 0.00132
F22 0.00806 0.00576 -0.00023
F23 -0.00110 -0.00136 -0.00137
F24 0.00006 -0.00213 -0.00116
F25 0.00356 -0.00129 0.00723
F26 -0.00416 0.00561 -0.01810
F27 -0.00043 0.00012 -0.00255
F28 -0.00025 -0.00093 0.00059
F29 0.00311 -0.00347 -0.00272
F30 -0.03209 0.03689 0.09042
F31 0.00206 -0.00135 -0.00211
F32 0.00065 -0.00109 -0.00274
F33 0.00044 0.00043 0.00086
F34 -0.00363 -0.01713 -0.00457
F35 0.00020 0.00067 -0.00191
F36 -0.00218 -0.00205 -0.00146
Mg1 0.00191 0.00294 -0.00215
Mg2 0.00252 -0.00250 0.00558
Mg3 0.00229 -0.00459 -0.02310
Mg4 -0.00088 -0.00284 -0.00246
K1 0.00040 0.00025 0.00004
K2 -0.00053 0.00160 -0.00145
K3 0.00218 0.00054 0.00182
K4 -0.00037 0.00074 0.00302
K5 0.00153 -0.00036 -0.00400
K6 0.00076 -0.00051 -0.00298
K7 -0.00160 -0.00207 0.00242
K8 0.00046 0.00041 -0.00054
K9 -0.00119 -0.00079 0.00218
K10 0.00037 -0.00240 -0.00435
K11 -0.00060 0.00177 -0.00017
K12 0.00035 0.00065 0.00327
Zn1 -0.00188 -0.00121 0.00352
Zn2 0.01005 -0.00771 -0.02357
Zn3 -0.00052 0.00059 0.00430
Sn1 0.00056 0.00234 -0.01486
Sn2 0.00071 0.00161 -0.00460
Sn3 0.00125 -0.00367 0.00762
Sn4 -0.00006 -0.00122 -0.00009
Sn5 -0.00063 0.00318 0.00401

F31 moved by 0.01500 0.00000 0.00002
F1 -0.00003 0.00074 0.00031
F2 0.01415 -0.00885 0.00501
F3 0.00061 0.00054 0.00098
F4 0.00015 -0.00048 -0.00059
F5 0.00027 0.00031 -0.00061
F6 0.00062 0.00036 0.00035
F7 -0.00058 0.00217 0.00037
F8 0.00095 -0.00097 -0.00139
F9 -0.00026 -0.00192 0.00116
F10 0.00117 0.00006 0.00016
F11 -0.00089 0.00231 -0.00090
F12 0.00078 0.00130 -0.00089
F13 0.00116 -0.00076 0.00130
F14 0.00166 0.00013 0.00123
F15 0.00001 0.00106 0.00046
F16 -0.00055 0.00014 -0.00099
F17 0.00019 0.00046 -0.00041
F18 -0.00019 -0.00235 0.00119
F19 0.00054 -0.00074 -0.00051
F20 0.00029 0.00000 -0.00122
F21 0.00019 -0.00009 0.00062
F22 -0.00579 -0.00757 -0.00118
F23 0.01479 0.00998 -0.00670
F24 0.00020 -0.00124 -0.00045
F25 -0.00469 0.00166 -0.00328
F26 0.01061 -0.00903 0.00332
F27 -0.00493 0.00241 -0.00579
F28 0.00007 -0.00008 -0.00041
F29 0.00031 -0.00100 -0.00066
F30 0.00186 -0.00275 0.00018
F31 -0.06818 0.01853 0.03800
F32 0.00018 -0.00158 0.00231
F33 0.00070 0.00104 -0.00028
F34 0.01430 0.00970 -0.00717
F35 -0.00571 -0.00541 -0.00133
F36 -0.00105 -0.00103 0.00035
Mg1 -0.00571 -0.00295 -0.00398
Mg2 -0.00080 -0.00002 0.00090
Mg3 -0.00121 0.00190 -0.00133
Mg4 0.00084 -0.00102 0.00160
K1 0.00033 0.00060 -0.00034
K2 -0.00068 0.00068 -0.00031
K3 0.00159 0.00174 0.00110
K4 -0.00069 -0.00099 0.00181
K5 0.00010 0.00002 0.00026
K6 -0.00068 -0.00102 -0.00225
K7 0.00179 -0.00179 -0.00026
K8 0.00073 0.00131 -0.00025
K9 -0.00011 0.00013 0.00115
K10 -0.00004 -0.00057 0.00102
K11 0.00328 -0.00011 -0.00053
K12 0.00160 -0.00042 0.00033
Zn1 0.00018 -0.00091 0.00153
Zn2 0.01156 -0.00002 -0.00463
Zn3 0.02034 -0.00857 -0.01308
Sn1 -0.00220 0.00496 -0.00147
Sn2 0.00083 -0.00013 -0.00163
Sn3 -0.00587 0.00059 -0.00220
Sn4 0.00015 -0.00006 -0.00105
Sn5 0.00175 -0.00040 0.00043

F31 moved by -0.01500 0.00000 -0.00002
F1 0.00031 -0.00126 0.00151
F2 -0.01390 0.00823 -0.00521
F3 0.00090 -0.00032 0.00100
F4 -0.00002 -0.00031 0.00101
F5 0.00036 0.00035 0.00064
F6 -0.00119 0.00016 -0.00089
F7 -0.00117 -0.00020 -0.00158
F8 -0.00161 0.00021 0.00103
F9 -0.00038 -0.00154 0.00224
F10 0.00086 0.00208 -0.00152
F11 -0.00087 0.00232 -0.00129
F12 0.00051 0.00152 -0.00002
F13 0.00079 -0.00112 0.00124
F14 0.00002 0.00063 -0.00104
F15 0.00015 0.00093 0.00078
F16 -0.00030 -0.00008 -0.00016
F17 -0.00034 0.00048 0.00083
F18 -0.00102 -0.00124 0.00153
F19 -0.00075 -0.00038 -0.00166
F20 -0.00011 0.00122 0.00024
F21 0.00031 0.00003 0.00085
F22 0.00641 0.00484 0.00084
F23 -0.01625 -0.01230 0.00693
F24 0.00085 -0.00187 0.00025
F25 0.00420 -0.00146 0.00349
F26 -0.00948 0.00698 -0.00549
F27 0.00469 -0.00239 0.00468
F28 0.00023 0.00021 0.00005
F29 0.00037 -0.00100 0.00064
F30 -0.00111 -0.00007 0.00294
F31 0.06909 -0.01868 -0.03746
F32 -0.00079 0.00039 -0.00141
F33 0.00093 0.00019 0.00019
F34 -0.01486 -0.00993 0.00694
F35 0.00613 0.00783 -0.00071
F36 -0.00089 -0.00084 0.00004
Mg1 0.00536 0.00109 0.00215
Mg2 0.00074 -0.00045 -0.00094
Mg3 0.00016 0.00117 -0.00342
Mg4 -0.00108 0.00001 0.00010
K1 0.00027 0.00072 -0.00085
K2 -0.00067 0.00056 -0.00053
K3 0.00269 -0.00057 0.00076
K4 0.00011 -0.00050 -0.00040
K5 -0.00054 -0.00076 -0.00148
K6 0.00111 0.00144 0.00207
K7 -0.00414 -0.00113 0.00172
K8 0.00061 0.00038 0.00048
K9 -0.00080 -0.00053 -0.00049
K10 0.00065 0.00009 -0.00182
K11 -0.00326 0.00126 0.00132
K12 -0.00157 -0.00029 0.00081
Zn1 -0.00367 -0.00174 0.00202
Zn2 -0.01308 0.00506 0.00571
Zn3 -0.01933 0.00639 0.01277
Sn1 0.00024 0.00169 -0.00187
Sn2 0.00064 0.00042 -0.00324
Sn3 0.00483 0.00043 0.00658
Sn4 0.00045 -0.00033 -0.00283
Sn5 -0.00180 0.00196 -0.00065

F31 moved by 0.00444 0.01433 -0.00001
F1 0.00009 0.00079 -0.00035
F2 -0.00449 -0.00004 -0.00157
F3 0.00140 0.00060 0.00216
F4 0.00012 -0.00067 0.00088
F5 0.00027 0.00018 0.00054
F6 -0.00023 -0.00048 -0.00124
F7 0.00036 0.00272 -0.00092
F8 -0.00053 -0.00101 0.00081
F9 -0.00033 -0.00156 0.00239
F10 0.00062 0.00276 -0.00131
F11 -0.00013 0.00487 -0.00123
F12 0.00093 0.00215 -0.00016
F13 0.00138 -0.00048 0.00182
F14 0.00035 0.00186 0.00000
F15 0.00021 0.00123 0.00038
F16 -0.00063 0.00026 -0.00069
F17 -0.00006 0.00056 -0.00011
F18 -0.00135 0.00061 0.00114
F19 0.00066 0.00028 -0.00121
F20 -0.00059 0.00268 0.00106
F21 0.00026 -0.00056 0.00137
F22 0.00034 0.01113 0.00885
F23 0.00484 -0.00304 -0.00398
F24 0.00014 -0.00201 -0.00152
F25 0.00006 -0.00318 0.00156
F26 -0.00313 0.00008 -0.00242
F27 0.00046 -0.00338 0.00157
F28 0.00053 0.00090 0.00016
F29 0.00039 -0.00119 0.00041
F30 -0.00016 -0.00170 0.00235
F31 -0.00187 -0.05018 -0.01385
F32 -0.00076 -0.00162 -0.00119
F33 0.00097 0.00070 -0.00083
F34 0.00390 -0.00278 -0.00441
F35 0.00099 0.01458 0.00521
F36 -0.00115 -0.00170 0.00100
Mg1 -0.00073 -0.00197 0.00141
Mg2 -0.00015 -0.00013 -0.00162
Mg3 -0.00052 0.00173 -0.00364
Mg4 -0.00026 0.00073 0.00083
K1 0.00022 0.00003 -0.00046
K2 -0.00057 0.00000 -0.00001
K3 0.00276 -0.00122 0.00061
K4 -0.00035 -0.00020 0.00088
K5 -0.00018 -0.00037 -0.00214
K6 -0.00118 0.00330 -0.00095
K7 -0.00038 0.00046 0.00205
K8 0.00044 -0.00176 0.00014
K9 -0.00040 -0.00013 -0.00102
K10 0.00032 0.00035 -0.00014
K11 0.00048 0.00330 0.00114
K12 0.00135 0.00366 0.00090
Zn1 -0.00468 -0.00659 -0.00007
Zn2 0.00002 0.01479 0.00316
Zn3 -0.00020 0.01191 0.00326
Sn1 -0.00012 0.00051 -0.00280
Sn2 0.00052 -0.00160 -0.00165
Sn3 -0.00072 -0.00138 0.00429
Sn4 0.00055 -0.00161 -0.00196
Sn5 -0.00004 0.00283 0.00049

F31 moved by -0.00444 -0.01433 0.00001
F1 0.00016 -0.00129 0.00216
F2 0.00448 -0.00031 0.00129
F3 0.00010 -0.00037 -0.00019
F4 0.00002 -0.00011 -0.00045
F5 0.00035 0.00048 -0.00051
F6 -0.00031 0.00102 0.00068
F7 -0.00216 -0.00072 -0.00028
F8 -0.00007 0.00025 -0.00118
F9 -0.00031 -0.00190 0.00101
F10 0.00143 -0.00061 -0.00006
F11 -0.00162 -0.00023 -0.00097
F12 0.00036 0.00067 -0.00074
F13 0.00057 -0.00141 0.00072
F14 0.00129 -0.00110 0.00018
F15 -0.00004 0.00076 0.00085
F16 -0.00022 -0.00020 -0.00047
F17 -0.00010 0.00039 0.00053
F18 0.00014 -0.00422 0.00159
F19 -0.00085 -0.00142 -0.00097
F20 0.00078 -0.00148 -0.00206
F21 0.00024 0.00049 0.00009
F22 0.00019 -0.01356 -0.00890
F23 -0.00653 0.00042 0.00434
F24 0.00090 -0.00111 0.00130
F25 -0.00058 0.00339 -0.00136
F26 0.00441 -0.00234 0.00030
F27 -0.00067 0.00338 -0.00266
F28 -0.00022 -0.00077 -0.00051
F29 0.00029 -0.00082 -0.00042
F30 0.00088 -0.00113 0.00077
F31 0.00327 0.04946 0.01352
F32 0.00014 0.00040 0.00211
F33 0.00067 0.00053 0.00075
F34 -0.00424 0.00280 0.00402
F35 -0.00047 -0.01251 -0.00750
F36 -0.00080 -0.00017 -0.00060
Mg1 0.00040 0.00002 -0.00320
Mg2 0.00010 -0.00035 0.00157
Mg3 -0.00054 0.00135 -0.00111
Mg4 0.00001 -0.00175 0.00088
K1 0.00038 0.00129 -0.00072
K2 -0.00079 0.00125 -0.00083
K3 0.00151 0.00237 0.00125
K4 -0.00024 -0.00129 0.00051
K5 -0.00025 -0.00036 0.00090
K6 0.00146 -0.00289 0.00072
K7 -0.00192 -0.00296 -0.00076
K8 0.00090 0.00343 0.00009
K9 -0.00051 -0.00028 0.00170
K10 0.00029 -0.00083 -0.00065
K11 -0.00043 -0.00250 -0.00012
K12 -0.00101 -0.00427 0.00038
Zn1 0.00124 0.00397 0.00363
Zn2 -0.00097 -0.01043 -0.00312
Zn3 -0.00001 -0.01298 -0.00179
Sn1 -0.00182 0.00618 -0.00053
Sn2 0.00095 0.00189 -0.00323
Sn3 -0.00029 0.00252 0.00007
Sn4 0.00004 0.00123 -0.00192
Sn5 0.00001 -0.00125 -0.00071

F31 moved by 0.00258 0.00396 0.01423
F1 0.00042 -0.00147 0.00156
F2 -0.00431 0.00115 -0.00810
F3 0.00129 0.00106 0.00208
F4 0.00009 -0.00009 0.00234
F5 0.00009 0.00063 0.00282
F6 0.00029 -0.00131 0.00010
F7 0.00031 0.00100 -0.00342
F8 -0.00118 0.00047 0.00118
F9 -0.00037 -0.00127 0.00304
F10 0.00128 0.00147 -0.00190
F11 -0.00058 0.00293 -0.00169
F12 0.00051 0.00173 0.00067
F13 0.00149 0.00014 0.00187
F14 0.00003 0.00041 -0.00167
F15 0.00030 0.00075 0.00119
F16 0.00010 -0.00047 0.00116
F17 -0.00067 0.00043 0.00176
F18 -0.00160 -0.00094 0.00221
F19 0.00019 -0.00028 -0.00366
F20 -0.00059 0.00235 0.00127
F21 0.00102 0.00047 0.00287
F22 0.00333 0.01756 0.00497
F23 -0.00977 -0.01011 -0.00067
F24 0.00042 -0.00288 0.00045
F25 0.00299 -0.00265 0.01530
F26 -0.00426 0.00223 -0.00799
F27 0.00422 -0.00507 0.01706
F28 0.00045 0.00063 0.00069
F29 -0.00029 -0.00031 0.00280
F30 -0.00129 0.00047 0.00340
F31 0.02969 -0.03726 -0.07944
F32 0.00142 -0.00308 0.00094
F33 0.00048 -0.00130 0.00118
F34 -0.01022 -0.00913 -0.00037
F35 0.00356 0.01795 0.00072
F36 -0.00058 -0.00095 0.00202
Mg1 0.00112 0.00198 0.00302
Mg2 0.00032 -0.00152 -0.00367
Mg3 -0.00002 0.00005 -0.00610
Mg4 -0.00252 0.00185 -0.00464
K1 0.00028 0.00073 -0.00153
K2 -0.00080 0.00093 -0.00120
K3 0.00282 -0.00092 0.00164
K4 0.00027 -0.00005 -0.00104
K5 -0.00034 -0.00196 -0.00370
K6 -0.00188 0.00052 0.00258
K7 -0.00137 -0.00018 0.00523
K8 0.00041 -0.00096 0.00128
K9 -0.00057 -0.00155 -0.00238
K10 0.00109 0.00064 -0.00270
K11 -0.00009 0.00218 0.00485
K12 0.00149 0.00111 0.00526
Zn1 -0.00517 -0.00534 0.00204
Zn2 -0.00555 0.01004 0.01991
Zn3 -0.00776 0.00840 0.02235
Sn1 0.00023 0.00044 -0.00088
Sn2 0.00107 0.00082 -0.00487
Sn3 0.00078 0.00256 0.00832
Sn4 0.00053 -0.00026 -0.00449
Sn5 -0.00260 0.00523 -0.00665

F31 moved by -0.00258 -0.00396 -0.01423
F1 -0.00016 0.00098 0.00023
F2 0.00426 -0.00151 0.00784
F3 0.00022 -0.00083 -0.00009
F4 0.00005 -0.00069 -0.00191
F5 0.00053 0.00002 -0.00277
F6 -0.00083 0.00183 -0.00067
F7 -0.00209 0.00101 0.00223
F8 0.00056 -0.00122 -0.00151
F9 -0.00027 -0.00218 0.00035
F10 0.00075 0.00069 0.00052
F11 -0.00119 0.00169 -0.00050
F12 0.00079 0.00108 -0.00157
F13 0.00047 -0.00202 0.00066
F14 0.00163 0.00034 0.00184
F15 -0.00013 0.00124 0.00005
F16 -0.00094 0.00052 -0.00232
F17 0.00051 0.00052 -0.00133
F18 0.00040 -0.00265 0.00050
F19 -0.00040 -0.00086 0.00147
F20 0.00077 -0.00115 -0.00226
F21 -0.00049 -0.00053 -0.00140
F22 -0.00270 -0.01986 -0.00520
F23 0.00805 0.00761 0.00116
F24 0.00063 -0.00021 -0.00065
F25 -0.00344 0.00280 -0.01465
F26 0.00557 -0.00448 0.00583
F27 -0.00451 0.00518 -0.01865
F28 -0.00014 -0.00049 -0.00105
F29 0.00097 -0.00169 -0.00284
F30 0.00202 -0.00330 -0.00031
F31 -0.02835 0.03651 0.07902
F32 -0.00207 0.00190 0.00000
F33 0.00115 0.00251 -0.00126
F34 0.00986 0.00899 -0.00013
F35 -0.00314 -0.01587 -0.00280
F36 -0.00138 -0.00092 -0.00162
Mg1 -0.00146 -0.00391 -0.00479
Mg2 -0.00037 0.00105 0.00361
Mg3 -0.00104 0.00302 0.00136
Mg4 0.00222 -0.00282 0.00631
K1 0.00032 0.00059 0.00033
K2 -0.00056 0.00031 0.00037
K3 0.00145 0.00208 0.00021
K4 -0.00086 -0.00144 0.00244
K5 -0.00009 0.00121 0.00246
K6 0.00223 -0.00009 -0.00273
K7 -0.00099 -0.00273 -0.00378
K8 0.00093 0.00264 -0.00104
K9 -0.00034 0.00116 0.00305
K10 -0.00047 -0.00111 0.00191
K11 0.00011 -0.00108 -0.00402
K12 -0.00130 -0.00178 -0.00405
Zn1 0.00174 0.00271 0.00149
Zn2 0.00314 -0.00462 -0.01826
Zn3 0.00926 -0.01052 -0.02238
Sn1 -0.00218 0.00622 -0.00242
Sn2 0.00040 -0.00053 0.00002
Sn3 -0.00179 -0.00144 -0.00398
Sn4 0.00006 -0.00011 0.00060
Sn5 0.00261 -0.00374 0.00646

F32 moved by 0.01500 0.00000 0.00002
F1 -0.00068 0.00053 -0.00028
F2 0.00029 -0.00009 -0.00013
F3 0.00094 -0.00079 0.00184
F4 0.00032 -0.00087 -0.00005
F5 0.00025 -0.00005 0.00005
F6 -0.00018 0.00030 -0.00062
F7 -0.00086 0.00057 -0.00100
F8 0.00068 -0.00082 0.00041
F9 -0.00032 -0.00159 -0.00072
F10 0.00093 0.00054 -0.00112
F11 0.00159 0.00052 -0.00103
F12 0.00053 0.00057 -0.00021
F13 0.00154 -0.00059 -0.00102
F14 -0.00705 0.00092 -0.00062
F15 -0.00011 0.00184 0.00221
F16 -0.00022 -0.00026 -0.00022
F17 -0.00083 0.00172 0.00211
F18 0.00044 -0.00334 -0.00107
F19 0.00155 -0.00324 -0.01864
F20 -0.00103 -0.00155 0.00196
F21 0.00032 -0.00047 0.00011
F22 0.00004 -0.00102 0.00025
F23 0.00398 0.00185 0.00001
F24 0.00687 0.00080 -0.00567
F25 -0.00034 0.00019 -0.00018
F26 -0.00204 0.00013 -0.00846
F27 0.01387 -0.01460 -0.00485
F28 -0.00005 0.00037 -0.00219
F29 0.00509 -0.00486 -0.00248
F30 0.00030 -0.00117 0.00050
F31 0.00113 -0.00093 0.00185
F32 -0.06598 0.02517 0.03036
F33 0.00139 0.00174 -0.00006
F34 -0.00034 0.00041 -0.00052
F35 -0.00023 -0.00052 -0.00058
F36 -0.00293 -0.00221 0.00236
Mg1 -0.00008 -0.00090 -0.00011
Mg2 0.00025 0.00106 -0.00062
Mg3 -0.00157 0.00206 0.00021
Mg4 -0.00038 -0.00039 0.00111
K1 -0.00055 0.00016 -0.00178
K2 -0.00050 0.00037 0.00015
K3 0.00228 0.00153 0.00064
K4 -0.00300 -0.00156 -0.00150
K5 0.00024 0.00045 0.00083
K6 -0.00068 -0.00069 0.00067
K7 0.00591 0.00077 0.00404
K8 0.00006 0.00113 0.00112
K9 -0.00053 0.00169 0.00029
K10 0.00040 -0.00029 -0.00021
K11 -0.00003 0.00085 0.00064
K12 0.00272 0.00303 -0.00159
Zn1 -0.00190 0.00209 0.00155
Zn2 0.00171 0.00106 0.00025
Zn3 -0.00476 0.00033 -0.00305
Sn1 0.00135 0.00482 0.00497
Sn2 0.00037 -0.00196 0.00111
Sn3 0.03493 -0.02140 0.00546
Sn4 0.00265 -0.00054 -0.00689
Sn5 0.00228 0.00709 -0.00025

F32 moved by -0.01500 0.00000 -0.00002
F1 0.00096 -0.00105 0.00211
F2 -0.00026 -0.00033 -0.00013
F3 0.00056 0.00103 0.00013
F4 -0.00019 0.00009 0.00047
F5 0.00038 0.00071 -0.00001
F6 -0.00037 0.00023 0.00007
F7 -0.00091 0.00144 -0.00019
F8 -0.00126 0.00003 -0.00080
F9 -0.00032 -0.00187 0.00414
F10 0.00110 0.00161 -0.00024
F11 -0.00336 0.00415 -0.00117
F12 0.00077 0.00225 -0.00069
F13 0.00040 -0.00130 0.00358
F14 0.00881 -0.00019 0.00081
F15 0.00028 0.00016 -0.00099
F16 -0.00063 0.00032 -0.00094
F17 0.00069 -0.00079 -0.00172
F18 -0.00166 -0.00024 0.00383
F19 -0.00177 0.00210 0.01660
F20 0.00123 0.00277 -0.00298
F21 0.00019 0.00041 0.00136
F22 0.00055 -0.00163 -0.00051
F23 -0.00577 -0.00436 0.00045
F24 -0.00562 -0.00384 0.00517
F25 -0.00016 0.00001 0.00048
F26 0.00343 -0.00237 0.00630
F27 -0.01376 0.01412 0.00350
F28 0.00036 -0.00023 0.00186
F29 -0.00456 0.00301 0.00254
F30 0.00041 -0.00165 0.00264
F31 0.00017 0.00031 -0.00200
F32 0.06529 -0.02778 -0.03026
F33 0.00023 -0.00054 -0.00002
F34 0.00000 -0.00050 0.00009
F35 0.00067 0.00284 -0.00151
F36 0.00100 0.00035 -0.00196
Mg1 -0.00028 -0.00102 -0.00170
Mg2 -0.00032 -0.00155 0.00059
Mg3 0.00053 0.00100 -0.00499
Mg4 0.00012 -0.00061 0.00058
K1 0.00116 0.00114 0.00061
K2 -0.00085 0.00088 -0.00098
K3 0.00199 -0.00038 0.00122
K4 0.00238 0.00008 0.00292
K5 -0.00068 -0.00120 -0.00208
K6 0.00087 0.00106 -0.00098
K7 -0.00761 -0.00336 -0.00216
K8 0.00128 0.00054 -0.00091
K9 -0.00037 -0.00210 0.00039
K10 0.00022 -0.00019 -0.00058
K11 0.00005 0.00031 0.00014
K12 -0.00221 -0.00359 0.00296
Zn1 -0.00154 -0.00477 0.00200
Zn2 -0.00259 0.00338 -0.00024
Zn3 0.00458 -0.00150 0.00440
Sn1 -0.00330 0.00184 -0.00835
Sn2 0.00109 0.00229 -0.00602
Sn3 -0.03738 0.02401 -0.00020
Sn4 -0.00209 0.00016 0.00307
Sn5 -0.00194 -0.00569 -0.00027

F32 moved by 0.00444 0.01433 -0.00001
F1 0.00046 -0.00027 0.00099
F2 0.00073 0.00018 -0.00088
F3 0.00046 0.00221 0.00096
F4 0.00039 0.00001 0.00088
F5 0.00024 0.00117 0.00035
F6 -0.00021 0.00035 -0.00058
F7 -0.00108 0.00295 -0.00094
F8 0.00021 0.00077 -0.00002
F9 -0.00031 -0.00198 0.00323
F10 0.00114 0.00191 -0.00064
F11 -0.00129 0.00489 -0.00099
F12 0.00170 0.00390 -0.00072
F13 0.00063 -0.00134 0.00250
F14 -0.00169 0.00324 0.00195
F15 -0.00032 -0.00066 -0.00055
F16 -0.00132 0.00112 -0.00189
F17 0.00089 -0.00058 -0.00191
F18 -0.00110 -0.00079 0.00247
F19 0.00045 0.00154 0.00789
F20 -0.00078 0.00296 -0.00015
F21 0.00023 0.00015 0.00099
F22 -0.00008 -0.00231 0.00079
F23 0.00124 -0.00712 -0.00158
F24 0.00086 -0.00446 -0.00653
F25 -0.00029 -0.00008 0.00010
F26 0.00118 -0.00610 -0.00183
F27 -0.00990 0.00426 0.00267
F28 0.00035 0.00009 0.00055
F29 0.00049 -0.00020 0.00065
F30 0.00039 -0.00191 0.00189
F31 -0.00014 -0.00120 -0.00165
F32 0.00562 -0.04968 -0.00144
F33 0.00049 0.00020 -0.00029
F34 -0.00023 -0.00039 -0.00122
F35 0.00023 0.00298 -0.00126
F36 -0.00243 -0.00005 0.00587
Mg1 -0.00056 -0.00198 0.00014
Mg2 -0.00123 -0.00344 -0.00105
Mg3 -0.00041 0.00175 -0.00374
Mg4 0.00025 -0.00094 0.00118
K1 0.00043 -0.00006 0.00037
K2 -0.00069 0.00065 -0.00040
K3 0.00189 -0.00139 0.00097
K4 -0.00234 0.00092 -0.00092
K5 -0.00025 -0.00032 -0.00154
K6 -0.00001 0.00128 -0.00014
K7 0.00691 0.00444 0.00468
K8 0.00082 -0.00005 -0.00088
K9 -0.00009 -0.00175 -0.00017
K10 0.00019 -0.00044 -0.00015
K11 0.00018 0.00010 0.00079
K12 0.00255 0.01145 -0.00303
Zn1 -0.00131 -0.00559 0.00143
Zn2 -0.00031 0.00432 0.00076
Zn3 0.00088 -0.00114 0.00280
Sn1 -0.00203 0.00302 -0.00570
Sn2 0.00049 0.00087 -0.00340
Sn3 -0.01213 0.02234 0.00283
Sn4 0.00016 0.00058 0.00103
Sn5 0.00942 0.00962 -0.00609

F32 moved by -0.00444 -0.01433 0.00001
F1 -0.00018 -0.00026 0.00084
F2 -0.00073 -0.00060 0.00064
F3 0.00106 -0.00201 0.00102
F4 -0.00027 -0.00079 -0.00046
F5 0.00039 -0.00052 -0.00032
F6 -0.00034 0.00017 0.00003
F7 -0.00069 -0.00099 -0.00024
F8 -0.00083 -0.00155 -0.00037
F9 -0.00033 -0.00148 0.00018
F10 0.00090 0.00023 -0.00071
F11 -0.00045 -0.00028 -0.00120
F12 -0.00039 -0.00107 -0.00020
F13 0.00131 -0.00054 0.00004
F14 0.00324 -0.00234 -0.00166
F15 0.00047 0.00262 0.00178
F16 0.00045 -0.00105 0.00070
F17 -0.00102 0.00149 0.00230
F18 -0.00012 -0.00280 0.00027
F19 -0.00064 -0.00267 -0.01013
F20 0.00094 -0.00177 -0.00081
F21 0.00028 -0.00020 0.00048
F22 0.00067 -0.00032 -0.00107
F23 -0.00301 0.00460 0.00202
F24 0.00026 0.00133 0.00624
F25 -0.00020 0.00028 0.00019
F26 0.00014 0.00390 -0.00043
F27 0.00980 -0.00420 -0.00390
F28 -0.00005 0.00004 -0.00087
F29 0.00005 -0.00167 -0.00061
F30 0.00032 -0.00090 0.00124
F31 0.00146 0.00061 0.00148
F32 -0.00601 0.04949 0.00120
F33 0.00113 0.00099 0.00021
F34 -0.00010 0.00032 0.00082
F35 0.00022 -0.00066 -0.00083
F36 0.00049 -0.00194 -0.00567
Mg1 0.00021 0.00009 -0.00198
Mg2 0.00119 0.00299 0.00103
Mg3 -0.00062 0.00130 -0.00102
Mg4 -0.00052 -0.00006 0.00052
K1 0.00017 0.00140 -0.00155
K2 -0.00066 0.00061 -0.00044
K3 0.00239 0.00256 0.00088
K4 0.00177 -0.00243 0.00235
K5 -0.00019 -0.00045 0.00030
K6 0.00020 -0.00093 -0.00016
K7 -0.00894 -0.00731 -0.00300
K8 0.00051 0.00174 0.00111
K9 -0.00082 0.00134 0.00086
K10 0.00042 -0.00004 -0.00064
K11 -0.00016 0.00107 -0.00002
K12 -0.00227 -0.01305 0.00490
Zn1 -0.00216 0.00300 0.00211
Zn2 -0.00058 0.00009 -0.00075
Zn3 -0.00101 -0.00009 -0.00142
Sn1 0.00011 0.00365 0.00236
Sn2 0.00098 -0.00053 -0.00151
Sn3 0.01083 -0.02127 0.00180
Sn4 0.00046 -0.00087 -0.00492
Sn5 -0.00954 -0.00827 0.00637

F32 moved by 0.00258 0.00396 0.01423
F1 0.00229 -0.00265 0.00409
F2 -0.00001 -0.00098 0.00015
F3 0.00048 0.00124 -0.00080
F4 -0.00049 0.00095 0.00068
F5 0.00033 0.00119 0.00015
F6 -0.00046 -0.00016 0.00086
F7 -0.00090 0.00117 0.00013
F8 -0.00023 -0.00006 -0.00216
F9 -0.00048 -0.00168 0.00601
F10 0.00115 0.00156 0.00049
F11 -0.00140 0.00556 -0.00154
F12 0.00094 0.00258 -0.00105
F13 -0.00021 -0.00093 0.00457
F14 -0.00065 0.00545 0.00279
F15 -0.00026 -0.00065 -0.00213
F16 -0.00097 0.00044 -0.00142
F17 0.00169 -0.00246 -0.00262
F18 -0.00330 0.00111 0.00657
F19 0.00113 0.00186 0.00816
F20 0.00151 0.00148 -0.00311
F21 0.00026 0.00126 0.00223
F22 0.00077 -0.00093 0.00278
F23 -0.00189 -0.00528 -0.00164
F24 -0.00399 -0.00674 -0.00856
F25 0.00032 -0.00054 0.00217
F26 -0.00801 -0.00011 0.02381
F27 -0.00679 0.00470 -0.00660
F28 0.00078 -0.00038 0.00404
F29 -0.01270 0.01234 0.00694
F30 -0.00018 -0.00087 0.00467
F31 0.00226 -0.00280 0.00040
F32 0.02354 -0.02228 -0.08195
F33 -0.00077 -0.00281 0.00022
F34 -0.00055 -0.00196 0.00113
F35 0.00036 0.00154 -0.00176
F36 0.00038 0.00242 -0.00051
Mg1 -0.00041 0.00029 -0.00319
Mg2 -0.00114 -0.00340 0.00178
Mg3 0.00204 -0.00066 -0.00802
Mg4 0.00024 -0.00021 -0.00043
K1 0.00078 0.00092 0.00152
K2 -0.00093 0.00141 -0.00164
K3 0.00211 -0.00082 0.00161
K4 -0.00115 0.00000 0.00253
K5 -0.00123 -0.00247 -0.00403
K6 0.00080 0.00112 -0.00240
K7 0.00586 0.00268 0.00666
K8 0.00060 -0.00060 -0.00253
K9 -0.00017 -0.00240 0.00155
K10 0.00019 0.00017 -0.00122
K11 0.00011 0.00135 -0.00088
K12 0.00019 0.00106 0.00353
Zn1 -0.00198 -0.00412 0.00283
Zn2 -0.00304 0.00513 -0.00674
Zn3 0.00079 0.00152 0.00541
Sn1 -0.00036 -0.00059 -0.01146
Sn2 0.00069 0.00536 -0.01012
Sn3 0.00201 0.00087 -0.00025
Sn4 -0.00158 0.00117 0.00495
Sn5 0.00165 -0.00036 0.05275

F32 moved by -0.00258 -0.00396 -0.01423
F1 -0.00206 0.00218 -0.00232
F2 0.00004 0.00057 -0.00043
F3 0.00103 -0.00102 0.00280
F4 0.00064 -0.00175 -0.00024
F5 0.00030 -0.00054 -0.00009
F6 -0.00009 0.00068 -0.00143
F7 -0.00087 0.00083 -0.00136
F8 -0.00037 -0.00071 0.00181
F9 -0.00015 -0.00178 -0.00264
F10 0.00089 0.00059 -0.00187
F11 -0.00033 -0.00095 -0.00065
F12 0.00035 0.00022 0.00015
F13 0.00216 -0.00095 -0.00206
F14 0.00220 -0.00454 -0.00257
F15 0.00044 0.00266 0.00338
F16 0.00013 -0.00039 0.00029
F17 -0.00187 0.00346 0.00308
F18 0.00211 -0.00473 -0.00391
F19 -0.00131 -0.00305 -0.01064
F20 -0.00134 -0.00030 0.00215
F21 0.00025 -0.00134 -0.00077
F22 -0.00016 -0.00170 -0.00307
F23 0.00024 0.00280 0.00203
F24 0.00503 0.00368 0.00850
F25 -0.00082 0.00074 -0.00190
F26 0.00894 -0.00215 -0.02501
F27 0.00653 -0.00463 0.00556
F28 -0.00049 0.00053 -0.00445
F29 0.01352 -0.01454 -0.00702
F30 0.00090 -0.00195 -0.00153
F31 -0.00092 0.00218 -0.00059
F32 -0.02562 0.02101 0.08484
F33 0.00242 0.00407 -0.00029
F34 0.00021 0.00187 -0.00157
F35 0.00008 0.00079 -0.00033
F36 -0.00233 -0.00435 0.00084
Mg1 0.00007 -0.00220 0.00143
Mg2 0.00109 0.00295 -0.00186
Mg3 -0.00312 0.00374 0.00330
Mg4 -0.00051 -0.00079 0.00211
K1 -0.00018 0.00040 -0.00274
K2 -0.00042 -0.00017 0.00081
K3 0.00217 0.00198 0.00025
K4 0.00053 -0.00150 -0.00119
K5 0.00081 0.00175 0.00281
K6 -0.00059 -0.00076 0.00213
K7 -0.00773 -0.00540 -0.00496
K8 0.00073 0.00229 0.00279
K9 -0.00074 0.00201 -0.00091
K10 0.00043 -0.00065 0.00042
K11 -0.00009 -0.00019 0.00169
K12 0.00029 -0.00160 -0.00217
Zn1 -0.00148 0.00150 0.00073
Zn2 0.00209 -0.00066 0.00675
Zn3 -0.00096 -0.00277 -0.00402
Sn1 -0.00153 0.00725 0.00821
Sn2 0.00077 -0.00517 0.00537
Sn3 -0.00338 0.00066 0.00517
Sn4 0.00219 -0.00156 -0.00892
Sn5 -0.00008 0.00140 -0.05651

F33 moved by 0.01500 0.00000 0.00002
F1 0.00783 0.00263 0.00586
F2 0.00001 -0.00009 -0.00127
F3 0.00066 0.00026 0.00113
F4 0.00013 -0.00029 0.00000
F5 -0.00333 0.00124 0.00089
F6 0.01354 0.00421 -0.01004
F7 -0.00079 0.00082 -0.00016
F8 -0.00021 -0.00021 -0.00039
F9 -0.00148 -0.00156 0.00201
F10 0.00199 -0.00011 -0.00188
F11 -0.00092 0.00216 -0.00090
F12 0.00150 0.00144 -0.00083
F13 0.00053 0.00025 0.00192
F14 0.00081 0.00027 0.00029
F15 0.00121 -0.00034 0.00280
F16 0.01090 0.00134 0.01047
F17 0.00529 0.00171 -0.00232
F18 -0.00250 -0.00241 0.00362
F19 -0.00009 -0.00032 -0.00079
F20 0.00035 0.00021 0.00013
F21 0.00207 0.00303 0.00095
F22 0.00029 -0.00069 -0.00015
F23 -0.00084 -0.00111 -0.00006
F24 0.00014 -0.00193 -0.00092
F25 -0.00457 0.00145 -0.00099
F26 0.00071 -0.00094 -0.00118
F27 -0.00071 0.00074 -0.00140
F28 0.00936 0.00186 0.00287
F29 0.00033 0.00031 -0.00041
F30 0.00030 -0.00128 0.00193
F31 0.00055 -0.00012 -0.00047
F32 0.00027 -0.00112 -0.00118
F33 -0.06487 -0.03485 -0.00201
F34 0.00077 -0.00022 -0.00001
F35 0.00013 0.00122 -0.00117
F36 -0.00043 0.00060 0.00008
Mg1 -0.00511 0.00159 0.00048
Mg2 0.00036 -0.00080 0.00000
Mg3 -0.00084 -0.00034 -0.00255
Mg4 0.03008 0.02400 0.00108
K1 0.00297 0.00113 -0.00165
K2 0.00278 0.00041 -0.00080
K3 0.00204 0.00071 0.00101
K4 -0.00005 -0.00065 0.00099
K5 -0.00020 -0.00154 -0.00070
K6 -0.00012 -0.00108 0.00054
K7 -0.00113 -0.00148 0.00091
K8 0.00030 0.00071 -0.00069
K9 -0.00062 -0.00142 -0.00028
K10 0.00034 0.00019 -0.00061
K11 0.00320 0.00121 0.00162
K12 0.00014 -0.00048 0.00096
Zn1 -0.00140 -0.00124 0.00137
Zn2 0.00034 0.00163 0.00028
Zn3 0.00022 -0.00107 0.00153
Sn1 0.00025 0.00299 -0.00277
Sn2 -0.00598 -0.00633 -0.00839
Sn3 -0.00077 0.00083 0.00220
Sn4 -0.00568 0.00332 -0.00405
Sn5 -0.00003 -0.00043 0.00247

F33 moved by -0.01500 0.00000 -0.00002
F1 -0.00777 -0.00325 -0.00425
F2 0.00000 -0.00032 0.00100
F3 0.00085 -0.00004 0.00084
F4 0.00002 -0.00049 0.00044
F5 0.00398 -0.00072 -0.00094
F6 -0.01386 -0.00355 0.00927
F7 -0.00098 0.00118 -0.00105
F8 -0.00039 -0.00056 0.00001
F9 0.00084 -0.00191 0.00138
F10 0.00003 0.00225 0.00049
F11 -0.00084 0.00247 -0.00130
F12 -0.00018 0.00139 -0.00007
F13 0.00142 -0.00214 0.00061
F14 0.00085 0.00049 -0.00010
F15 -0.00106 0.00233 -0.00155
F16 -0.01160 -0.00120 -0.01143
F17 -0.00557 -0.00088 0.00282
F18 0.00130 -0.00117 -0.00091
F19 -0.00011 -0.00081 -0.00139
F20 -0.00018 0.00100 -0.00110
F21 -0.00158 -0.00308 0.00052
F22 0.00030 -0.00196 -0.00013
F23 -0.00086 -0.00141 0.00046
F24 0.00090 -0.00117 0.00071
F25 0.00409 -0.00142 0.00139
F26 0.00056 -0.00127 -0.00096
F27 0.00047 -0.00072 0.00021
F28 -0.00899 -0.00170 -0.00320
F29 0.00035 -0.00232 0.00040
F30 0.00042 -0.00153 0.00120
F31 0.00078 -0.00050 0.00030
F32 -0.00090 -0.00009 0.00210
F33 0.06535 0.03422 0.00202
F34 -0.00108 0.00015 -0.00044
F35 0.00031 0.00111 -0.00092
F36 -0.00152 -0.00248 0.00031
Mg1 0.00477 -0.00351 -0.00221
Mg2 -0.00046 0.00033 -0.00003
Mg3 -0.00021 0.00341 -0.00220
Mg4 -0.02919 -0.02271 0.00070
K1 -0.00237 0.00017 0.00049
K2 -0.00371 0.00046 -0.00009
K3 0.00223 0.00045 0.00085
K4 -0.00053 -0.00083 0.00041
K5 -0.00023 0.00082 -0.00054
K6 0.00033 0.00144 -0.00082
K7 -0.00123 -0.00145 0.00056
K8 0.00104 0.00098 0.00093
K9 -0.00027 0.00101 0.00095
K10 -0.00009 -0.00048 -0.00019
K11 -0.00318 -0.00006 -0.00085
K12 0.00033 -0.00009 0.00042
Zn1 -0.00205 -0.00140 0.00218
Zn2 -0.00128 0.00282 -0.00029
Zn3 -0.00037 -0.00016 -0.00016
Sn1 -0.00218 0.00368 -0.00054
Sn2 0.00728 0.00664 0.00353
Sn3 -0.00024 0.00027 0.00215
Sn4 0.00628 -0.00369 0.00008
Sn5 0.00002 0.00198 -0.00268

F33 moved by 0.00444 0.01433 -0.00001
F1 0.00526 -0.00367 0.00555
F2 -0.00001 -0.00055 -0.00135
F3 0.00088 0.00018 0.00264
F4 -0.00075 0.00198 0.00061
F5 -0.00256 0.01455 0.01191
F6 0.01034 -0.00146 -0.00798
F7 -0.00095 0.00024 -0.00005
F8 -0.00042 0.00033 0.00007
F9 -0.00160 0.00107 0.00247
F10 0.00141 -0.00083 -0.00007
F11 -0.00098 0.00176 -0.00048
F12 -0.00054 -0.00039 0.00121
F13 0.00048 0.00249 0.00218
F14 0.00072 0.00031 0.00054
F15 -0.00097 -0.00131 -0.00055
F16 0.00969 -0.00344 0.00909
F17 0.00423 -0.00524 -0.00338
F18 -0.00339 -0.00165 0.00526
F19 0.00041 0.00021 -0.00023
F20 0.00083 -0.00047 0.00006
F21 0.00345 0.00534 0.00102
F22 0.00053 0.00192 -0.00104
F23 -0.00064 -0.00059 -0.00049
F24 -0.00012 -0.00228 -0.00197
F25 -0.00378 0.01729 -0.01395
F26 0.00023 0.00022 -0.00212
F27 -0.00158 0.00208 -0.00272
F28 0.01672 0.00723 0.00794
F29 -0.00008 0.00268 -0.00044
F30 -0.00070 0.00182 0.00116
F31 0.00104 -0.00030 -0.00218
F32 0.00094 -0.00148 -0.00345
F33 -0.05357 -0.10870 0.00086
F34 -0.00060 -0.00085 -0.00163
F35 0.00015 0.00101 -0.00116
F36 0.00075 0.00449 0.00057
Mg1 -0.00303 0.00411 0.00035
Mg2 0.00262 -0.00382 -0.00437
Mg3 -0.00030 -0.00541 -0.00252
Mg4 0.03242 0.05399 0.00210
K1 0.00137 0.00491 -0.00315
K2 -0.00512 0.00867 -0.00025
K3 0.00214 0.00113 0.00044
K4 0.00005 -0.00192 0.00172
K5 -0.00046 -0.00580 -0.00063
K6 -0.00092 -0.00190 0.00165
K7 -0.00110 -0.00178 0.00146
K8 0.00035 0.00042 -0.00198
K9 -0.00132 -0.00217 -0.00140
K10 0.00295 0.00197 -0.00049
K11 0.00133 0.00489 0.00293
K12 0.00017 -0.00081 0.00144
Zn1 -0.00167 -0.00041 0.00061
Zn2 0.00312 -0.00202 0.00529
Zn3 0.00014 -0.00142 0.00240
Sn1 0.00093 -0.00091 -0.00466
Sn2 -0.01458 0.00972 -0.01478
Sn3 -0.00093 0.00031 0.00290
Sn4 -0.00298 0.00783 -0.00305
Sn5 0.00000 -0.00360 0.00551

F33 moved by -0.00444 -0.01433 0.00001
F1 -0.00505 0.00325 -0.00380
F2 0.00003 0.00012 0.00110
F3 0.00063 0.00003 -0.00065
F4 0.00088 -0.00279 -0.00018
F5 0.00314 -0.01373 -0.01168
F6 -0.01090 0.00192 0.00742
F7 -0.00081 0.00176 -0.00115
F8 -0.00018 -0.00112 -0.00044
F9 0.00098 -0.00454 0.00092
F10 0.00061 0.00301 -0.00128
F11 -0.00078 0.00288 -0.00173
F12 0.00185 0.00319 -0.00214
F13 0.00149 -0.00441 0.00032
F14 0.00094 0.00046 -0.00037
F15 0.00111 0.00334 0.00176
F16 -0.01058 0.00345 -0.01028
F17 -0.00441 0.00628 0.00380
F18 0.00220 -0.00191 -0.00255
F19 -0.00062 -0.00135 -0.00196
F20 -0.00066 0.00168 -0.00105
F21 -0.00290 -0.00541 0.00045
F22 0.00007 -0.00456 0.00075
F23 -0.00105 -0.00192 0.00090
F24 0.00118 -0.00079 0.00179
F25 0.00323 -0.01684 0.01399
F26 0.00104 -0.00243 -0.00002
F27 0.00137 -0.00208 0.00157
F28 -0.01676 -0.00720 -0.00848
F29 0.00076 -0.00473 0.00045
F30 0.00142 -0.00466 0.00197
F31 0.00028 -0.00033 0.00201
F32 -0.00159 0.00030 0.00444
F33 0.05109 0.10441 -0.00118
F34 0.00026 0.00075 0.00122
F35 0.00030 0.00131 -0.00091
F36 -0.00272 -0.00641 -0.00016
Mg1 0.00270 -0.00604 -0.00218
Mg2 -0.00266 0.00339 0.00431
Mg3 -0.00078 0.00854 -0.00222
Mg4 -0.02804 -0.04882 -0.00013
K1 -0.00078 -0.00360 0.00205
K2 0.00399 -0.00757 -0.00060
K3 0.00214 0.00003 0.00142
K4 -0.00065 0.00042 -0.00033
K5 0.00005 0.00509 -0.00060
K6 0.00111 0.00229 -0.00193
K7 -0.00126 -0.00115 0.00000
K8 0.00100 0.00125 0.00225
K9 0.00041 0.00179 0.00206
K10 -0.00241 -0.00237 -0.00030
K11 -0.00132 -0.00373 -0.00222
K12 0.00031 0.00025 -0.00008
Zn1 -0.00179 -0.00223 0.00294
Zn2 -0.00400 0.00650 -0.00525
Zn3 -0.00031 0.00022 -0.00105
Sn1 -0.00290 0.00756 0.00139
Sn2 0.01584 -0.01044 0.01019
Sn3 -0.00008 0.00077 0.00146
Sn4 0.00361 -0.00826 -0.00079
Sn5 -0.00001 0.00518 -0.00585

F33 moved by 0.00258 0.00396 0.01423
F1 0.00639 0.00346 0.00230
F2 -0.00021 -0.00063 0.00102
F3 0.00099 0.00072 0.00306
F4 -0.00067 0.00082 -0.00034
F5 -0.00139 0.01386 0.00563
F6 -0.00353 -0.00235 -0.00240
F7 -0.00083 0.00156 0.00129
F8 -0.00063 0.00024 0.00085
F9 -0.00068 -0.00099 0.00125
F10 0.00056 0.00182 0.00017
F11 -0.00087 0.00250 0.00073
F12 -0.00044 0.00143 0.00066
F13 0.00098 -0.00003 0.00106
F14 0.00094 0.00044 0.00096
F15 0.00165 -0.00146 0.00119
F16 0.01128 0.00062 0.00636
F17 0.00129 -0.00338 -0.00250
F18 -0.00037 0.00044 -0.00028
F19 -0.00003 -0.00010 0.00028
F20 0.00044 0.00091 0.00136
F21 0.00144 0.00175 -0.00079
F22 0.00027 -0.00136 -0.00001
F23 -0.00115 -0.00184 0.00060
F24 -0.00022 -0.00302 -0.00068
F25 -0.00096 -0.00550 -0.00160
F26 0.00112 -0.00160 -0.00018
F27 -0.00038 0.00039 -0.00046
F28 0.00351 0.00186 0.00167
F29 0.00036 0.00007 -0.00048
F30 0.00061 -0.00106 0.00064
F31 0.00053 -0.00099 0.00077
F32 0.00007 -0.00114 -0.00046
F33 -0.02152 -0.03071 -0.03113
F34 0.00022 -0.00124 0.00008
F35 0.00044 0.00170 0.00075
F36 -0.00042 0.00151 0.00073
Mg1 -0.00097 0.00022 -0.00272
Mg2 0.00218 -0.00355 -0.00297
Mg3 -0.00060 -0.00050 -0.00103
Mg4 0.01142 0.01771 0.01623
K1 0.00132 0.00289 -0.00336
K2 -0.00213 0.00275 0.00322
K3 0.00232 0.00017 -0.00061
K4 -0.00016 -0.00064 0.00088
K5 -0.00026 -0.00184 0.00054
K6 0.00027 0.00064 -0.00001
K7 -0.00108 -0.00106 0.00005
K8 0.00060 0.00015 -0.00088
K9 -0.00121 -0.00197 -0.00086
K10 0.00133 0.00044 0.00380
K11 0.00049 0.00134 0.00082
K12 0.00010 -0.00034 -0.00022
Zn1 -0.00193 -0.00271 -0.00164
Zn2 -0.00088 0.00361 -0.00016
Zn3 0.00036 -0.00044 -0.00125
Sn1 -0.00030 0.00107 -0.00243
Sn2 -0.00620 -0.00227 0.00333
Sn3 -0.00079 0.00136 0.00029
Sn4 -0.00297 0.00411 -0.00488
Sn5 0.00028 0.00014 0.00140

F33 moved by -0.00258 -0.00396 -0.01423
F1 -0.00636 -0.00403 -0.00056
F2 0.00024 0.00022 -0.00128
F3 0.00051 -0.00049 -0.00107
F4 0.00080 -0.00161 0.00076
F5 0.00200 -0.01295 -0.00555
F6 0.00290 0.00288 0.00194
F7 -0.00095 0.00044 -0.00249
F8 0.00002 -0.00101 -0.00122
F9 0.00003 -0.00246 0.00216
F10 0.00148 0.00032 -0.00153
F11 -0.00089 0.00213 -0.00290
F12 0.00172 0.00139 -0.00157
F13 0.00096 -0.00185 0.00148
F14 0.00072 0.00032 -0.00077
F15 -0.00146 0.00343 0.00004
F16 -0.01192 -0.00052 -0.00745
F17 -0.00143 0.00432 0.00288
F18 -0.00086 -0.00412 0.00302
F19 -0.00017 -0.00104 -0.00245
F20 -0.00024 0.00030 -0.00234
F21 -0.00093 -0.00183 0.00224
F22 0.00032 -0.00128 -0.00027
F23 -0.00055 -0.00067 -0.00019
F24 0.00125 -0.00010 0.00047
F25 0.00049 0.00561 0.00200
F26 0.00016 -0.00062 -0.00195
F27 0.00014 -0.00036 -0.00074
F28 -0.00313 -0.00169 -0.00200
F29 0.00032 -0.00208 0.00044
F30 0.00010 -0.00176 0.00249
F31 0.00079 0.00040 -0.00093
F32 -0.00070 -0.00007 0.00137
F33 0.02287 0.03124 0.03147
F34 -0.00056 0.00118 -0.00050
F35 0.00001 0.00064 -0.00285
F36 -0.00152 -0.00336 -0.00033
Mg1 0.00065 -0.00217 0.00090
Mg2 -0.00223 0.00305 0.00292
Mg3 -0.00046 0.00357 -0.00371
Mg4 -0.01132 -0.01820 -0.01477
K1 -0.00073 -0.00157 0.00245
K2 0.00076 -0.00150 -0.00404
K3 0.00196 0.00099 0.00247
K4 -0.00043 -0.00084 0.00053
K5 -0.00018 0.00110 -0.00176
K6 -0.00007 -0.00027 -0.00029
K7 -0.00127 -0.00186 0.00141
K8 0.00074 0.00154 0.00110
K9 0.00030 0.00156 0.00153
K10 -0.00072 -0.00092 -0.00458
K11 -0.00048 -0.00020 -0.00036
K12 0.00038 -0.00024 0.00159
Zn1 -0.00153 0.00007 0.00518
Zn2 -0.00005 0.00083 0.00014
Zn3 -0.00052 -0.00080 0.00264
Sn1 -0.00166 0.00562 -0.00093
Sn2 0.00766 0.00264 -0.00832
Sn3 -0.00023 -0.00026 0.00405
Sn4 0.00353 -0.00446 0.00101
Sn5 -0.00030 0.00141 -0.00158

F34 moved by 0.01500 0.00000 0.00002
F1 -0.00354 0.00119 -0.00057
F2 0.01405 0.00271 0.01091
F3 0.00064 0.00011 0.00134
F4 -0.00005 -0.00050 0.00060
F5 0.00029 0.00018 0.00091
F6 0.01208 0.00346 -0.00964
F7 -0.00452 0.00224 0.00076
F8 -0.00031 -0.00045 0.00076
F9 -0.00038 -0.00131 0.00183
F10 0.00287 0.00382 -0.00061
F11 -0.00085 0.00285 -0.00098
F12 0.00062 0.00148 -0.00037
F13 0.00074 -0.00103 0.00107
F14 0.00085 0.00077 0.00000
F15 0.00012 0.00109 0.00040
F16 -0.00041 0.00007 -0.00134
F17 -0.00026 0.00062 -0.00021
F18 -0.00103 -0.00170 0.00164
F19 -0.00032 -0.00061 -0.00096
F20 0.00011 0.00066 -0.00053
F21 0.00118 -0.00078 0.00036
F22 0.00046 -0.00071 -0.00019
F23 0.00030 -0.00183 0.00064
F24 0.00054 -0.00148 -0.00029
F25 0.01338 0.00048 0.01140
F26 -0.00475 0.00093 -0.00430
F27 -0.00031 0.00011 -0.00155
F28 0.00012 0.00051 -0.00027
F29 0.00036 -0.00100 -0.00004
F30 -0.00564 0.00116 0.00554
F31 0.01536 -0.00055 -0.01336
F32 -0.00049 -0.00062 0.00010
F33 0.00173 -0.00014 0.00042
F34 -0.08534 -0.06597 -0.00116
F35 0.00084 0.00036 -0.00138
F36 -0.00105 -0.00096 0.00039
Mg1 0.02284 0.01432 -0.00099
Mg2 0.00026 -0.00018 -0.00071
Mg3 0.00029 0.00162 -0.00280
Mg4 -0.00532 0.00264 0.00063
K1 0.00029 0.00063 -0.00061
K2 -0.00105 -0.00033 0.00018
K3 0.00189 -0.00028 0.00029
K4 -0.00033 -0.00073 0.00066
K5 -0.00054 -0.00131 -0.00132
K6 -0.00335 0.00364 0.00006
K7 -0.00156 -0.00233 0.00136
K8 0.00080 -0.00001 0.00014
K9 -0.00056 -0.00004 0.00030
K10 0.00363 0.00075 0.00046
K11 -0.00096 0.00232 0.00042
K12 0.00348 0.00071 -0.00022
Zn1 -0.00098 -0.00143 0.00127
Zn2 0.02829 0.03009 0.00010
Zn3 -0.00631 0.00305 0.00054
Sn1 -0.00037 0.00221 -0.00152
Sn2 0.00162 -0.00056 -0.00195
Sn3 0.00009 -0.00003 0.00281
Sn4 0.00037 -0.00049 -0.00137
Sn5 0.00013 0.00058 0.00035

F34 moved by -0.01500 0.00000 -0.00002
F1 0.00379 -0.00156 0.00228
F2 -0.01426 -0.00325 -0.01142
F3 0.00087 0.00011 0.00065
F4 0.00019 -0.00029 -0.00018
F5 0.00032 0.00047 -0.00086
F6 -0.01283 -0.00305 0.00929
F7 0.00273 -0.00013 -0.00188
F8 -0.00028 -0.00033 -0.00115
F9 -0.00026 -0.00215 0.00156
F10 -0.00081 -0.00170 -0.00076
F11 -0.00090 0.00179 -0.00121
F12 0.00068 0.00134 -0.00054
F13 0.00122 -0.00084 0.00147
F14 0.00081 -0.00002 0.00019
F15 0.00005 0.00090 0.00084
F16 -0.00043 -0.00002 0.00020
F17 0.00011 0.00033 0.00062
F18 -0.00018 -0.00190 0.00107
F19 0.00013 -0.00052 -0.00122
F20 0.00007 0.00054 -0.00045
F21 -0.00065 0.00073 0.00112
F22 0.00007 -0.00193 -0.00009
F23 -0.00197 -0.00066 -0.00025
F24 0.00050 -0.00162 0.00008
F25 -0.01367 -0.00022 -0.01089
F26 0.00605 -0.00323 0.00222
F27 0.00006 -0.00008 0.00035
F28 0.00019 -0.00037 -0.00009
F29 0.00033 -0.00100 0.00002
F30 0.00636 -0.00407 -0.00247
F31 -0.01382 0.00000 0.01294
F32 -0.00015 -0.00059 0.00082
F33 -0.00012 0.00134 -0.00048
F34 0.08498 0.06570 0.00078
F35 -0.00043 0.00194 -0.00073
F36 -0.00090 -0.00091 0.00002
Mg1 -0.02428 -0.01820 -0.00082
Mg2 -0.00032 -0.00029 0.00067
Mg3 -0.00137 0.00145 -0.00193
Mg4 0.00506 -0.00365 0.00100
K1 0.00031 0.00069 -0.00058
K2 -0.00030 0.00159 -0.00102
K3 0.00238 0.00145 0.00157
K4 -0.00026 -0.00076 0.00074
K5 0.00012 0.00056 0.00008
K6 0.00335 -0.00321 -0.00035
K7 -0.00079 -0.00062 0.00011
K8 0.00054 0.00168 0.00009
K9 -0.00034 -0.00036 0.00036
K10 -0.00302 -0.00122 -0.00124
K11 0.00127 -0.00129 0.00037
K12 -0.00301 -0.00128 0.00158
Zn1 -0.00245 -0.00121 0.00226
Zn2 -0.02811 -0.02337 -0.00006
Zn3 0.00615 -0.00427 0.00091
Sn1 -0.00159 0.00448 -0.00181
Sn2 -0.00011 0.00082 -0.00289
Sn3 -0.00112 0.00114 0.00152
Sn4 0.00022 0.00012 -0.00252
Sn5 -0.00014 0.00096 -0.00054

F34 moved by 0.00444 0.01433 -0.00001
F1 -0.00490 0.01612 -0.01201
F2 0.01130 -0.00230 0.00868
F3 0.00101 -0.00027 0.00269
F4 0.00019 -0.00084 0.00189
F5 0.00022 -0.00031 0.00115
F6 0.00984 -0.00133 -0.00795
F7 -0.00442 0.01452 0.01124
F8 -0.00031 -0.00092 0.00094
F9 -0.00041 0.00021 0.00269
F10 0.00400 0.00583 -0.00068
F11 -0.00056 0.00502 -0.00025
F12 0.00085 0.00161 -0.00023
F13 0.00044 0.00081 0.00121
F14 0.00153 0.00232 -0.00042
F15 0.00007 0.00126 -0.00007
F16 -0.00055 -0.00016 -0.00137
F17 0.00029 0.00029 -0.00199
F18 -0.00318 0.00173 0.00165
F19 -0.00068 0.00073 -0.00111
F20 -0.00026 0.00132 -0.00002
F21 0.00018 -0.00141 0.00164
F22 0.00026 -0.00070 -0.00028
F23 -0.00046 -0.00229 -0.00055
F24 0.00047 -0.00134 -0.00072
F25 0.01235 -0.00481 0.01130
F26 -0.00838 0.01529 -0.01627
F27 -0.00042 -0.00018 -0.00154
F28 0.00085 0.00235 -0.00062
F29 0.00008 -0.00054 0.00043
F30 -0.00707 0.01453 0.01679
F31 0.01444 -0.00616 -0.01329
F32 0.00007 -0.00111 -0.00152
F33 0.00092 -0.00034 -0.00089
F34 -0.08864 -0.14920 -0.00229
F35 -0.00077 -0.00076 0.00007
F36 -0.00087 -0.00094 0.00062
Mg1 0.02145 0.03552 -0.00075
Mg2 -0.00026 0.00049 -0.00175
Mg3 0.00217 -0.00030 -0.00638
Mg4 -0.00358 0.00460 0.00050
K1 0.00036 0.00046 -0.00045
K2 -0.00142 -0.00093 0.00089
K3 0.00129 -0.00079 -0.00047
K4 -0.00027 -0.00082 0.00080
K5 -0.00113 -0.00188 -0.00216
K6 -0.00009 0.00392 -0.00006
K7 -0.00185 -0.00285 0.00219
K8 0.00056 -0.00259 0.00019
K9 -0.00039 0.00023 -0.00034
K10 0.00201 0.00451 0.00092
K11 0.00200 0.00349 0.00049
K12 0.00189 0.00439 -0.00070
Zn1 0.00100 -0.00394 -0.00328
Zn2 0.03661 0.05807 0.00036
Zn3 -0.00443 0.00527 0.00065
Sn1 0.00111 -0.00465 -0.00161
Sn2 0.00379 -0.00556 0.00282
Sn3 0.00171 -0.00419 0.00790
Sn4 0.00010 -0.00088 -0.00040
Sn5 -0.00007 0.00041 0.00113

F34 moved by -0.00444 -0.01433 0.00001
F1 0.00525 -0.01691 0.01406
F2 -0.01130 0.00195 -0.00896
F3 0.00050 0.00051 -0.00071
F4 -0.00005 0.00005 -0.00145
F5 0.00041 0.00096 -0.00111
F6 -0.01041 0.00192 0.00742
F7 0.00272 -0.01276 -0.01267
F8 -0.00029 0.00015 -0.00131
F9 -0.00023 -0.00366 0.00072
F10 -0.00200 -0.00371 -0.00069
F11 -0.00120 -0.00040 -0.00195
F12 0.00044 0.00121 -0.00069
F13 0.00150 -0.00269 0.00132
F14 0.00013 -0.00156 0.00060
F15 0.00010 0.00073 0.00130
F16 -0.00029 0.00022 0.00020
F17 -0.00044 0.00067 0.00242
F18 0.00198 -0.00533 0.00106
F19 0.00047 -0.00187 -0.00106
F20 0.00044 -0.00011 -0.00096
F21 0.00034 0.00133 -0.00018
F22 0.00026 -0.00209 0.00000
F23 -0.00123 -0.00024 0.00097
F24 0.00058 -0.00177 0.00051
F25 -0.01272 0.00490 -0.01089
F26 0.00946 -0.01720 0.01383
F27 0.00018 0.00020 0.00035
F28 -0.00054 -0.00222 0.00027
F29 0.00060 -0.00147 -0.00045
F30 0.00761 -0.01706 -0.01330
F31 -0.01299 0.00542 0.01297
F32 -0.00070 -0.00011 0.00243
F33 0.00072 0.00158 0.00080
F34 0.08776 0.14849 0.00181
F35 0.00122 0.00310 -0.00216
F36 -0.00108 -0.00094 -0.00021
Mg1 -0.02565 -0.04242 -0.00109
Mg2 0.00020 -0.00096 0.00170
Mg3 -0.00321 0.00339 0.00161
Mg4 0.00331 -0.00561 0.00121
K1 0.00024 0.00086 -0.00073
K2 0.00007 0.00217 -0.00173
K3 0.00299 0.00194 0.00234
K4 -0.00032 -0.00067 0.00060
K5 0.00069 0.00115 0.00093
K6 0.00023 -0.00350 -0.00023
K7 -0.00051 -0.00008 -0.00072
K8 0.00078 0.00429 0.00004
K9 -0.00051 -0.00064 0.00101
K10 -0.00140 -0.00500 -0.00168
K11 -0.00194 -0.00239 0.00030
K12 -0.00141 -0.00496 0.00203
Zn1 -0.00448 0.00129 0.00686
Zn2 -0.03292 -0.04778 -0.00031
Zn3 0.00425 -0.00649 0.00071
Sn1 -0.00304 0.01130 -0.00171
Sn2 -0.00234 0.00585 -0.00772
Sn3 -0.00271 0.00528 -0.00350
Sn4 0.00049 0.00049 -0.00347
Sn5 0.00005 0.00115 -0.00135

F34 moved by 0.00258 0.00396 0.01423
F1 -0.00028 -0.00446 -0.00032
F2 0.01193 0.00198 0.00497
F3 0.00100 0.00071 0.00309
F4 0.00023 0.00032 0.00230
F5 0.00060 0.00063 0.00207
F6 -0.00328 -0.00258 -0.00192
F7 -0.00292 0.01333 0.00509
F8 -0.00013 -0.00003 0.00187
F9 -0.00035 -0.00057 0.00181
F10 0.00217 0.00284 -0.00239
F11 -0.00060 0.00393 -0.00045
F12 0.00055 0.00129 0.00138
F13 0.00071 0.00020 0.00060
F14 0.00083 0.00042 -0.00048
F15 0.00019 0.00086 0.00106
F16 -0.00020 -0.00070 0.00090
F17 -0.00041 -0.00040 0.00145
F18 -0.00112 -0.00100 0.00089
F19 -0.00046 -0.00074 -0.00217
F20 -0.00062 0.00144 0.00087
F21 -0.00014 0.00057 0.00180
F22 0.00040 -0.00106 -0.00190
F23 -0.00061 -0.00325 0.00067
F24 0.00059 -0.00171 0.00031
F25 0.01028 0.00071 0.00518
F26 -0.00087 -0.00400 -0.00354
F27 0.00007 -0.00080 0.00086
F28 0.00001 0.00009 -0.00032
F29 -0.00019 -0.00031 0.00113
F30 -0.00291 0.01211 0.00811
F31 -0.00095 -0.00402 -0.00317
F32 -0.00052 -0.00165 0.00154
F33 0.00114 -0.00120 0.00043
F34 -0.03304 -0.04889 -0.04353
F35 -0.00023 0.00165 -0.00022
F36 -0.00109 -0.00111 0.00195
Mg1 0.00839 0.01142 0.01285
Mg2 -0.00044 -0.00109 -0.00390
Mg3 0.00130 -0.00114 -0.00518
Mg4 -0.00147 0.00122 -0.00188
K1 0.00022 0.00075 -0.00171
K2 -0.00070 0.00097 -0.00020
K3 0.00152 -0.00088 0.00005
K4 -0.00037 -0.00058 -0.00036
K5 -0.00083 -0.00180 -0.00146
K6 -0.00030 0.00156 0.00377
K7 -0.00125 -0.00116 0.00113
K8 0.00060 -0.00038 0.00130
K9 -0.00029 -0.00052 -0.00136
K10 0.00089 0.00121 0.00090
K11 0.00045 0.00155 0.00452
K12 0.00110 0.00157 0.00033
Zn1 0.00005 -0.00422 -0.00191
Zn2 0.01205 0.02000 0.01090
Zn3 -0.00195 0.00145 -0.00227
Sn1 -0.00004 0.00016 0.00134
Sn2 0.00070 0.00158 -0.00257
Sn3 -0.00052 0.00207 0.00261
Sn4 0.00077 0.00025 -0.00466
Sn5 0.00038 0.00138 -0.00267

F34 moved by -0.00258 -0.00396 -0.01423
F1 0.00052 0.00404 0.00204
F2 -0.01214 -0.00244 -0.00528
F3 0.00052 -0.00049 -0.00111
F4 -0.00009 -0.00109 -0.00187
F5 0.00004 0.00003 -0.00203
F6 0.00279 0.00310 0.00128
F7 0.00117 -0.01158 -0.00636
F8 -0.00048 -0.00074 -0.00225
F9 -0.00029 -0.00289 0.00158
F10 -0.00013 -0.00068 0.00103
F11 -0.00117 0.00069 -0.00174
F12 0.00074 0.00151 -0.00227
F13 0.00124 -0.00208 0.00192
F14 0.00083 0.00033 0.00067
F15 -0.00002 0.00113 0.00017
F16 -0.00065 0.00075 -0.00206
F17 0.00026 0.00133 -0.00103
F18 -0.00009 -0.00260 0.00183
F19 0.00026 -0.00040 -0.00001
F20 0.00080 -0.00024 -0.00186
F21 0.00065 -0.00063 -0.00035
F22 0.00020 -0.00158 0.00160
F23 -0.00110 0.00074 -0.00025
F24 0.00046 -0.00139 -0.00052
F25 -0.01061 -0.00047 -0.00487
F26 0.00219 0.00172 0.00150
F27 -0.00030 0.00083 -0.00205
F28 0.00029 0.00006 -0.00004
F29 0.00087 -0.00170 -0.00115
F30 0.00360 -0.01468 -0.00493
F31 0.00222 0.00345 0.00310
F32 -0.00011 0.00046 -0.00062
F33 0.00051 0.00242 -0.00052
F34 0.03277 0.04881 0.04320
F35 0.00068 0.00069 -0.00186
F36 -0.00085 -0.00075 -0.00157
Mg1 -0.00898 -0.01368 -0.01447
Mg2 0.00038 0.00061 0.00385
Mg3 -0.00235 0.00420 0.00044
Mg4 0.00118 -0.00220 0.00360
K1 0.00038 0.00057 0.00052
K2 -0.00065 0.00026 -0.00063
K3 0.00276 0.00205 0.00180
K4 -0.00022 -0.00091 0.00176
K5 0.00039 0.00105 0.00023
K6 0.00048 -0.00118 -0.00406
K7 -0.00110 -0.00177 0.00032
K8 0.00074 0.00206 -0.00107
K9 -0.00061 0.00012 0.00203
K10 -0.00027 -0.00168 -0.00135
K11 -0.00042 -0.00040 -0.00374
K12 -0.00064 -0.00215 0.00079
Zn1 -0.00352 0.00160 0.00547
Zn2 -0.01274 -0.01527 -0.01119
Zn3 0.00182 -0.00270 0.00363
Sn1 -0.00190 0.00649 -0.00464
Sn2 0.00079 -0.00131 -0.00226
Sn3 -0.00050 -0.00096 0.00171
Sn4 -0.00018 -0.00061 0.00078
Sn5 -0.00041 0.00014 0.00247

F35 moved by 0.01500 0.00000 0.00002
F1 0.00002 -0.00018 -0.00026
F2 0.01428 0.00191 0.01096
F3 0.01298 -0.00096 0.01190
F4 0.00025 -0.00057 -0.00055
F5 0.00029 0.00011 0.00096
F6 -0.00021 0.00007 0.00070
F7 0.01904 -0.00015 -0.01632
F8 0.01152 0.00043 -0.01092
F9 -0.00032 -0.00156 0.00153
F10 0.00289 0.00031 0.00025
F11 0.00018 0.00263 -0.00039
F12 0.00154 0.00057 -0.00078
F13 0.00098 -0.00069 0.00121
F14 0.00079 -0.00011 0.00014
F15 0.00018 0.00142 0.00071
F16 -0.00057 -0.00009 0.00006
F17 -0.00025 0.00057 0.00082
F18 -0.00114 -0.00145 0.00090
F19 -0.00038 -0.00010 -0.00121
F20 -0.00906 0.00698 0.00839
F21 0.00016 -0.00013 0.00091
F22 0.00038 -0.00054 0.00006
F23 0.00019 0.00092 0.00005
F24 0.00047 -0.00084 -0.00024
F25 -0.00032 -0.00001 0.00069
F26 0.00042 -0.00079 -0.00142
F27 -0.00441 0.00267 -0.00453
F28 0.00028 0.00023 -0.00036
F29 0.00007 -0.00083 -0.00028
F30 0.00035 -0.00131 0.00157
F31 -0.00526 0.00226 0.00376
F32 -0.00077 -0.00045 0.00065
F33 0.00073 0.00056 0.00022
F34 0.00048 -0.00127 -0.00046
F35 -0.08511 -0.05138 -0.00463
F36 -0.00016 -0.00160 0.00044
Mg1 -0.00661 0.00307 -0.00038
Mg2 -0.00512 0.00302 -0.00025
Mg3 -0.00042 0.00139 -0.00210
Mg4 0.00010 -0.00028 -0.00008
K1 -0.00002 -0.00022 -0.00145
K2 -0.00073 0.00061 -0.00061
K3 0.00451 0.00035 0.00064
K4 -0.00055 -0.00170 0.00140
K5 -0.00024 -0.00044 -0.00068
K6 -0.00015 -0.00080 -0.00096
K7 -0.00110 -0.00257 0.00089
K8 -0.00013 -0.00032 0.00091
K9 0.00250 0.00099 0.00065
K10 0.00022 0.00004 -0.00053
K11 0.00335 0.00165 0.00002
K12 -0.00268 0.00310 0.00063
Zn1 0.03003 0.02780 0.00171
Zn2 0.00063 0.00196 -0.00093
Zn3 0.01294 0.00614 0.00017
Sn1 -0.00041 0.00278 -0.00151
Sn2 0.00099 -0.00040 -0.00197
Sn3 -0.00057 -0.00110 0.00245
Sn4 0.00183 -0.00119 -0.00407
Sn5 0.00114 -0.00053 0.00089

F35 moved by -0.01500 0.00000 -0.00002
F1 0.00026 -0.00032 0.00208
F2 -0.01402 -0.00221 -0.01099
F3 -0.01166 0.00117 -0.01014
F4 -0.00011 -0.00021 0.00096
F5 0.00034 0.00055 -0.00093
F6 -0.00035 0.00046 -0.00125
F7 -0.02116 0.00209 0.01544
F8 -0.01197 -0.00114 0.01036
F9 -0.00032 -0.00190 0.00187
F10 -0.00088 0.00182 -0.00160
F11 -0.00185 0.00206 -0.00183
F12 -0.00027 0.00222 -0.00014
F13 0.00097 -0.00119 0.00133
F14 0.00086 0.00085 0.00004
F15 -0.00001 0.00058 0.00052
F16 -0.00028 0.00014 -0.00121
F17 0.00010 0.00038 -0.00039
F18 -0.00007 -0.00215 0.00181
F19 0.00018 -0.00104 -0.00097
F20 0.00928 -0.00566 -0.00931
F21 0.00035 0.00007 0.00056
F22 0.00022 -0.00210 -0.00034
F23 -0.00192 -0.00344 0.00035
F24 0.00057 -0.00226 0.00003
F25 -0.00018 0.00020 -0.00042
F26 0.00086 -0.00142 -0.00072
F27 0.00418 -0.00271 0.00339
F28 0.00003 -0.00009 0.00000
F29 0.00061 -0.00118 0.00026
F30 0.00036 -0.00150 0.00156
F31 0.00660 -0.00297 -0.00400
F32 0.00014 -0.00075 0.00027
F33 0.00091 0.00066 -0.00030
F34 -0.00079 0.00121 0.00004
F35 0.08686 0.05572 0.00295
F36 -0.00177 -0.00025 -0.00005
Mg1 0.00626 -0.00499 -0.00149
Mg2 0.00506 -0.00350 0.00025
Mg3 -0.00063 0.00168 -0.00265
Mg4 -0.00037 -0.00072 0.00178
K1 0.00061 0.00154 0.00026
K2 -0.00062 0.00063 -0.00023
K3 0.00026 0.00052 0.00119
K4 -0.00003 0.00021 0.00001
K5 -0.00019 -0.00030 -0.00055
K6 0.00035 0.00116 0.00067
K7 -0.00126 -0.00036 0.00058
K8 0.00147 0.00202 -0.00068
K9 -0.00340 -0.00139 -0.00001
K10 0.00039 -0.00052 -0.00026
K11 -0.00333 -0.00050 0.00076
K12 0.00303 -0.00364 0.00075
Zn1 -0.03570 -0.03351 0.00142
Zn2 -0.00156 0.00248 0.00097
Zn3 -0.01249 -0.00616 0.00112
Sn1 -0.00153 0.00389 -0.00182
Sn2 0.00048 0.00068 -0.00290
Sn3 -0.00044 0.00219 0.00192
Sn4 -0.00121 0.00080 0.00016
Sn5 -0.00118 0.00208 -0.00111

F35 moved by 0.00444 0.01433 -0.00001
F1 -0.00020 -0.00052 -0.00015
F2 0.01473 -0.00347 0.01195
F3 0.01063 -0.00524 0.01061
F4 0.00020 -0.00093 -0.00059
F5 0.00031 -0.00047 0.00117
F6 -0.00023 -0.00054 0.00101
F7 0.01701 -0.00648 -0.01582
F8 0.01245 -0.00436 -0.01198
F9 -0.00032 -0.00126 0.00099
F10 0.00175 -0.00012 -0.00176
F11 0.00068 0.00365 -0.00048
F12 0.00101 0.00001 0.00017
F13 0.00137 -0.00018 0.00086
F14 0.00168 0.00265 0.00007
F15 0.00088 0.00250 0.00118
F16 -0.00044 -0.00055 0.00145
F17 -0.00092 0.00100 0.00251
F18 -0.00119 -0.00107 0.00002
F19 -0.00047 0.00062 -0.00140
F20 -0.01030 0.02229 0.02502
F21 0.00021 -0.00039 0.00112
F22 0.00060 0.00152 0.00075
F23 0.00144 0.00287 -0.00024
F24 0.00082 0.00089 -0.00050
F25 0.00008 -0.00044 0.00207
F26 -0.00079 0.00138 -0.00219
F27 -0.00693 0.01175 -0.01442
F28 0.00030 0.00052 -0.00066
F29 0.00006 -0.00076 -0.00113
F30 0.00003 -0.00059 0.00190
F31 -0.00754 0.01616 0.01510
F32 -0.00206 0.00175 0.00054
F33 0.00084 0.00043 0.00060
F34 -0.00074 -0.00211 0.00081
F35 -0.07543 -0.10853 -0.01666
F36 -0.00054 -0.00132 -0.00071
Mg1 -0.00502 0.00570 -0.00042
Mg2 -0.00401 0.00503 0.00011
Mg3 -0.00054 0.00121 -0.00182
Mg4 -0.00040 0.00062 -0.00123
K1 -0.00049 -0.00064 -0.00237
K2 -0.00076 0.00048 -0.00051
K3 0.00094 0.00517 0.00098
K4 -0.00093 -0.00240 0.00209
K5 -0.00021 -0.00065 -0.00067
K6 -0.00082 -0.00131 -0.00178
K7 -0.00116 -0.00519 0.00124
K8 -0.00003 -0.00114 0.00184
K9 0.00120 0.00456 0.00087
K10 0.00038 0.00048 -0.00122
K11 0.00182 0.00522 0.00041
K12 0.00155 0.00227 0.00084
Zn1 0.02682 0.04353 -0.00021
Zn2 0.00321 -0.00069 -0.00500
Zn3 0.01204 0.02390 -0.00095
Sn1 -0.00033 0.00074 -0.00014
Sn2 0.00107 -0.00094 -0.00173
Sn3 -0.00075 -0.00665 0.00274
Sn4 0.00435 -0.00499 -0.00969
Sn5 0.00312 -0.00492 0.00481

F35 moved by -0.00444 -0.01433 0.00001
F1 0.00046 0.00003 0.00195
F2 -0.01450 0.00296 -0.01202
F3 -0.00916 0.00554 -0.00868
F4 -0.00006 0.00014 0.00102
F5 0.00033 0.00113 -0.00112
F6 -0.00032 0.00107 -0.00157
F7 -0.01892 0.00863 0.01476
F8 -0.01290 0.00348 0.01144
F9 -0.00032 -0.00220 0.00241
F10 0.00027 0.00227 0.00037
F11 -0.00246 0.00110 -0.00175
F12 0.00028 0.00281 -0.00107
F13 0.00058 -0.00170 0.00167
F14 -0.00001 -0.00188 0.00012
F15 -0.00071 -0.00051 0.00006
F16 -0.00041 0.00061 -0.00262
F17 0.00077 -0.00005 -0.00210
F18 -0.00002 -0.00251 0.00269
F19 0.00027 -0.00176 -0.00077
F20 0.01067 -0.02145 -0.02652
F21 0.00030 0.00033 0.00035
F22 0.00000 -0.00413 -0.00102
F23 -0.00318 -0.00548 0.00064
F24 0.00023 -0.00399 0.00029
F25 -0.00057 0.00063 -0.00177
F26 0.00205 -0.00358 0.00005
F27 0.00656 -0.01155 0.01298
F28 0.00001 -0.00038 0.00030
F29 0.00062 -0.00126 0.00110
F30 0.00068 -0.00222 0.00124
F31 0.00866 -0.01642 -0.01491
F32 0.00142 -0.00296 0.00038
F33 0.00080 0.00080 -0.00069
F34 0.00040 0.00201 -0.00123
F35 0.07789 0.11119 0.01593
F36 -0.00141 -0.00057 0.00112
Mg1 0.00468 -0.00758 -0.00137
Mg2 0.00394 -0.00548 -0.00018
Mg3 -0.00052 0.00187 -0.00293
Mg4 0.00013 -0.00163 0.00292
K1 0.00110 0.00195 0.00118
K2 -0.00059 0.00076 -0.00031
K3 0.00341 -0.00404 0.00088
K4 0.00033 0.00092 -0.00069
K5 -0.00022 -0.00008 -0.00057
K6 0.00101 0.00167 0.00148
K7 -0.00120 0.00225 0.00023
K8 0.00138 0.00281 -0.00161
K9 -0.00210 -0.00495 -0.00026
K10 0.00024 -0.00095 0.00043
K11 -0.00180 -0.00405 0.00040
K12 -0.00112 -0.00277 0.00053
Zn1 -0.03494 -0.05072 0.00312
Zn2 -0.00408 0.00512 0.00498
Zn3 -0.00953 -0.02118 0.00199
Sn1 -0.00162 0.00592 -0.00319
Sn2 0.00040 0.00121 -0.00312
Sn3 -0.00027 0.00775 0.00162
Sn4 -0.00379 0.00461 0.00584
Sn5 -0.00311 0.00646 -0.00498

F35 moved by 0.00258 0.00396 0.01423
F1 0.00017 -0.00124 0.00239
F2 0.01048 0.00203 0.00409
F3 0.00998 -0.00029 0.00619
F4 -0.00001 -0.00079 0.00120
F5 0.00054 0.00055 0.00196
F6 0.00014 0.00057 0.00170
F7 -0.00129 -0.00313 -0.00586
F8 -0.00126 -0.00331 -0.00288
F9 -0.00032 -0.00185 0.00246
F10 0.00235 -0.00060 0.00005
F11 -0.00052 0.00195 -0.00259
F12 0.00081 0.00211 0.00034
F13 0.00084 -0.00096 0.00177
F14 0.00080 0.00064 -0.00064
F15 0.00066 0.00175 0.00129
F16 -0.00040 0.00047 0.00133
F17 -0.00107 0.00110 0.00263
F18 -0.00092 -0.00295 0.00256
F19 -0.00011 -0.00058 -0.00219
F20 -0.00476 0.01903 0.01291
F21 0.00030 0.00011 0.00233
F22 0.00045 0.00004 0.00029
F23 0.00007 0.00032 -0.00124
F24 0.00037 -0.00133 -0.00029
F25 -0.00004 0.00092 0.00209
F26 -0.00039 0.00028 -0.00251
F27 -0.00108 -0.00228 -0.00208
F28 0.00025 -0.00006 0.00026
F29 0.00018 -0.00160 0.00065
F30 0.00000 -0.00099 0.00253
F31 -0.00242 0.01092 0.00444
F32 -0.00040 -0.00029 -0.00020
F33 0.00069 0.00046 0.00202
F34 -0.00058 0.00048 0.00058
F35 -0.03191 -0.04874 -0.04596
F36 -0.00081 -0.00239 0.00057
Mg1 -0.00228 0.00085 -0.00290
Mg2 -0.00151 0.00145 -0.00243
Mg3 -0.00023 0.00182 -0.00426
Mg4 -0.00064 -0.00126 -0.00296
K1 -0.00023 -0.00050 -0.00164
K2 -0.00088 0.00091 -0.00177
K3 0.00168 0.00207 0.00471
K4 -0.00030 -0.00055 0.00083
K5 -0.00030 -0.00039 -0.00165
K6 -0.00047 -0.00123 -0.00092
K7 -0.00121 -0.00267 0.00189
K8 0.00044 0.00107 0.00069
K9 0.00024 0.00135 -0.00229
K10 0.00052 -0.00043 -0.00208
K11 0.00083 0.00212 0.00540
K12 0.00029 0.00066 0.00422
Zn1 0.01556 0.02029 0.01327
Zn2 0.00154 -0.00071 -0.00236
Zn3 0.00319 0.00427 0.01128
Sn1 -0.00079 0.00405 -0.00188
Sn2 0.00145 0.00068 -0.00530
Sn3 -0.00050 -0.00164 0.00463
Sn4 0.00283 -0.00421 -0.00720
Sn5 -0.00001 0.00165 0.00002

F35 moved by -0.00258 -0.00396 -0.01423
F1 0.00008 0.00073 -0.00059
F2 -0.01028 -0.00239 -0.00434
F3 -0.00862 0.00050 -0.00424
F4 0.00016 0.00001 -0.00077
F5 0.00008 0.00010 -0.00191
F6 -0.00067 -0.00004 -0.00225
F7 -0.00040 0.00509 0.00454
F8 0.00060 0.00256 0.00259
F9 -0.00032 -0.00161 0.00094
F10 -0.00029 0.00274 -0.00143
F11 -0.00123 0.00272 0.00042
F12 0.00048 0.00070 -0.00124
F13 0.00111 -0.00092 0.00076
F14 0.00086 0.00012 0.00082
F15 -0.00050 0.00024 -0.00005
F16 -0.00044 -0.00042 -0.00248
F17 0.00091 -0.00016 -0.00220
F18 -0.00029 -0.00066 0.00016
F19 -0.00010 -0.00055 0.00001
F20 0.00496 -0.01822 -0.01406
F21 0.00021 -0.00017 -0.00087
F22 0.00015 -0.00267 -0.00058
F23 -0.00177 -0.00285 0.00163
F24 0.00068 -0.00178 0.00008
F25 -0.00047 -0.00070 -0.00181
F26 0.00166 -0.00249 0.00036
F27 0.00089 0.00226 0.00097
F28 0.00005 0.00020 -0.00062
F29 0.00050 -0.00039 -0.00066
F30 0.00071 -0.00182 0.00060
F31 0.00372 -0.01137 -0.00462
F32 -0.00023 -0.00092 0.00112
F33 0.00094 0.00075 -0.00208
F34 0.00024 -0.00056 -0.00102
F35 0.03303 0.05184 0.04320
F36 -0.00115 0.00053 -0.00016
Mg1 0.00191 -0.00273 0.00114
Mg2 0.00148 -0.00194 0.00235
Mg3 -0.00083 0.00125 -0.00048
Mg4 0.00037 0.00025 0.00464
K1 0.00084 0.00182 0.00044
K2 -0.00048 0.00034 0.00093
K3 0.00258 -0.00090 -0.00285
K4 -0.00029 -0.00093 0.00056
K5 -0.00013 -0.00035 0.00042
K6 0.00066 0.00158 0.00064
K7 -0.00115 -0.00027 -0.00042
K8 0.00090 0.00060 -0.00043
K9 -0.00115 -0.00176 0.00262
K10 0.00010 -0.00005 0.00129
K11 -0.00082 -0.00091 -0.00379
K12 0.00017 -0.00122 -0.00284
Zn1 -0.01974 -0.02362 -0.00944
Zn2 -0.00243 0.00513 0.00240
Zn3 -0.00332 -0.00544 -0.00998
Sn1 -0.00116 0.00262 -0.00143
Sn2 0.00003 -0.00037 0.00043
Sn3 -0.00052 0.00274 -0.00027
Sn4 -0.00226 0.00385 0.00331
Sn5 -0.00002 -0.00010 -0.00025

F36 moved by 0.01500 0.00000 0.00002
F1 -0.00070 0.00076 -0.00022
F2 -0.00002 -0.00011 -0.00125
F3 -0.00350 0.00207 -0.00059
F4 0.01295 0.00489 0.01123
F5 -0.00305 0.00119 0.00075
F6 -0.00020 0.00057 -0.00049
F7 -0.00098 0.00127 -0.00112
F8 0.01300 0.00320 -0.00999
F9 0.00043 -0.00313 0.00333
F10 0.00100 0.00126 -0.00109
F11 -0.00092 0.00292 -0.00110
F12 0.00285 0.00587 -0.00072
F13 0.00128 -0.00138 0.00124
F14 0.00069 0.00052 0.00029
F15 -0.00065 0.00076 0.00084
F16 -0.00082 0.00063 -0.00128
F17 -0.00018 0.00174 0.00019
F18 0.00024 -0.00255 -0.00036
F19 0.00000 -0.00057 -0.00084
F20 -0.00105 0.00157 0.00063
F21 0.00130 0.00000 0.00075
F22 0.00022 -0.00155 0.00009
F23 0.00001 -0.00262 -0.00059
F24 0.00933 0.00059 0.00401
F25 -0.00037 0.00032 0.00035
F26 0.00065 -0.00148 -0.00064
F27 0.01257 0.00333 0.00707
F28 -0.00034 -0.00026 -0.00138
F29 0.00475 0.00016 -0.00155
F30 0.00031 -0.00165 0.00292
F31 0.00058 -0.00046 0.00041
F32 -0.00228 -0.00153 0.00250
F33 0.00136 0.00226 -0.00001
F34 -0.00025 0.00009 -0.00036
F35 0.00101 0.00136 -0.00106
F36 -0.06443 -0.04348 -0.00492
Mg1 0.00012 -0.00156 0.00004
Mg2 0.02346 0.01579 0.00155
Mg3 -0.00516 0.00419 -0.00466
Mg4 0.00022 -0.00148 0.00081
K1 0.00032 -0.00054 -0.00071
K2 -0.00046 0.00058 -0.00007
K3 0.00187 -0.00065 0.00153
K4 0.00052 0.00152 0.00090
K5 0.00218 0.00046 -0.00173
K6 0.00000 0.00036 -0.00012
K7 -0.00138 -0.00162 -0.00015
K8 0.00077 0.00084 0.00041
K9 -0.00239 0.00125 0.00040
K10 0.00019 -0.00177 -0.00105
K11 -0.00009 0.00029 0.00076
K12 0.00306 0.00039 0.00250
Zn1 -0.00072 -0.00232 0.00216
Zn2 -0.00013 0.00235 -0.00054
Zn3 -0.00542 0.00251 0.00166
Sn1 -0.00176 0.00439 -0.00232
Sn2 0.00048 -0.00157 0.00088
Sn3 0.00039 0.00119 0.00137
Sn4 0.00074 -0.00368 -0.00240
Sn5 -0.00162 0.00247 -0.00884

F36 moved by -0.01500 0.00000 -0.00002
F1 0.00096 -0.00127 0.00203
F2 0.00005 -0.00031 0.00101
F3 0.00500 -0.00167 0.00246
F4 -0.01302 -0.00584 -0.01105
F5 0.00365 -0.00042 -0.00062
F6 -0.00035 -0.00004 -0.00006
F7 -0.00079 0.00072 -0.00009
F8 -0.01381 -0.00410 0.00982
F9 -0.00106 -0.00033 0.00005
F10 0.00104 0.00089 -0.00028
F11 -0.00084 0.00172 -0.00110
F12 -0.00154 -0.00307 -0.00019
F13 0.00066 -0.00050 0.00128
F14 0.00097 0.00023 -0.00010
F15 0.00081 0.00125 0.00040
F16 -0.00004 -0.00058 0.00012
F17 0.00002 -0.00079 0.00023
F18 -0.00145 -0.00104 0.00308
F19 -0.00020 -0.00057 -0.00134
F20 0.00122 -0.00036 -0.00161
F21 -0.00081 -0.00008 0.00070
F22 0.00037 -0.00108 -0.00037
F23 -0.00168 0.00012 0.00102
F24 -0.00838 -0.00374 -0.00427
F25 -0.00013 -0.00012 -0.00005
F26 0.00062 -0.00073 -0.00150
F27 -0.01243 -0.00317 -0.00796
F28 0.00065 0.00040 0.00102
F29 -0.00397 -0.00204 0.00145
F30 0.00041 -0.00116 0.00020
F31 0.00073 -0.00015 -0.00056
F32 0.00164 0.00030 -0.00158
F33 0.00027 -0.00104 -0.00006
F34 -0.00009 -0.00018 -0.00007
F35 -0.00060 0.00094 -0.00102
F36 0.06320 0.04266 0.00543
Mg1 -0.00047 -0.00035 -0.00184
Mg2 -0.02438 -0.01812 -0.00173
Mg3 0.00411 -0.00111 -0.00003
Mg4 -0.00045 0.00047 0.00086
K1 0.00029 0.00185 -0.00048
K2 -0.00089 0.00066 -0.00076
K3 0.00239 0.00182 0.00033
K4 -0.00149 -0.00274 0.00048
K5 -0.00261 -0.00119 0.00046
K6 0.00020 0.00001 -0.00017
K7 -0.00098 -0.00133 0.00161
K8 0.00057 0.00084 -0.00018
K9 0.00169 -0.00173 0.00028
K10 0.00041 0.00130 0.00026
K11 0.00011 0.00087 0.00003
K12 -0.00259 -0.00095 -0.00110
Zn1 -0.00270 -0.00033 0.00142
Zn2 -0.00077 0.00208 0.00056
Zn3 0.00525 -0.00372 -0.00036
Sn1 -0.00019 0.00226 -0.00100
Sn2 0.00099 0.00185 -0.00574
Sn3 -0.00143 -0.00010 0.00298
Sn4 -0.00015 0.00330 -0.00149
Sn5 0.00197 -0.00050 0.00860

F36 moved by 0.00444 0.01433 -0.00001
F1 -0.00195 0.00242 -0.00197
F2 0.00004 -0.00041 -0.00149
F3 -0.00256 0.01911 -0.01407
F4 0.01241 -0.00033 0.01008
F5 -0.00320 0.01401 0.01083
F6 -0.00038 0.00122 -0.00024
F7 -0.00057 0.00126 -0.00296
F8 0.01140 -0.00133 -0.00905
F9 0.00009 -0.00400 0.00191
F10 0.00108 0.00168 -0.00171
F11 -0.00064 0.00537 -0.00186
F12 0.00557 0.01017 -0.00091
F13 0.00099 -0.00222 0.00142
F14 0.00128 0.00138 0.00061
F15 0.00022 0.00327 0.00114
F16 -0.00244 0.00353 -0.00206
F17 -0.00074 0.00376 0.00061
F18 0.00112 -0.00319 -0.00272
F19 -0.00036 -0.00045 -0.00024
F20 -0.00346 0.00483 0.00154
F21 -0.00003 -0.00059 0.00224
F22 0.00023 -0.00204 0.00058
F23 -0.00074 -0.00363 0.00049
F24 0.01766 0.00713 0.01145
F25 -0.00010 0.00032 0.00179
F26 0.00090 -0.00215 0.00015
F27 0.00709 -0.00442 0.00534
F28 -0.00086 -0.00072 -0.00275
F29 0.00350 -0.00861 -0.00223
F30 0.00040 -0.00243 0.00335
F31 0.00054 -0.00109 0.00026
F32 -0.00212 0.00046 0.00433
F33 0.00246 0.00611 0.00076
F34 -0.00021 0.00001 -0.00045
F35 -0.00018 0.00106 -0.00236
F36 -0.05975 -0.11342 0.00133
Mg1 0.00017 -0.00209 0.00116
Mg2 0.02082 0.03849 0.00231
Mg3 -0.00382 0.00693 -0.00501
Mg4 0.00243 -0.00490 -0.00310
K1 0.00015 -0.00455 -0.00076
K2 -0.00038 -0.00039 0.00061
K3 0.00117 -0.00161 0.00249
K4 -0.00507 0.00720 0.00047
K5 0.00110 0.00379 -0.00385
K6 0.00014 0.00078 -0.00065
K7 -0.00143 -0.00165 -0.00142
K8 0.00081 0.00058 0.00103
K9 0.00318 0.00010 0.00039
K10 -0.00050 -0.00280 -0.00201
K11 -0.00011 -0.00015 0.00136
K12 0.00148 0.00395 0.00402
Zn1 0.00202 -0.00635 0.00700
Zn2 -0.00062 0.00333 -0.00136
Zn3 -0.00349 0.00475 0.00242
Sn1 -0.00195 0.00543 -0.00170
Sn2 0.00067 -0.00479 0.00489
Sn3 0.00111 -0.00054 -0.00111
Sn4 0.00151 -0.01118 -0.00320
Sn5 -0.00606 0.02951 -0.01769

F36 moved by -0.00444 -0.01433 0.00001
F1 0.00218 -0.00289 0.00374
F2 -0.00001 0.00001 0.00122
F3 0.00412 -0.01921 0.01634
F4 -0.01228 -0.00037 -0.00966
F5 0.00389 -0.01349 -0.01095
F6 -0.00017 -0.00068 -0.00032
F7 -0.00121 0.00076 0.00176
F8 -0.01202 0.00063 0.00869
F9 -0.00072 0.00051 0.00152
F10 0.00095 0.00047 0.00033
F11 -0.00112 -0.00075 -0.00032
F12 -0.00430 -0.00736 0.00000
F13 0.00096 0.00032 0.00113
F14 0.00037 -0.00063 -0.00042
F15 -0.00007 -0.00129 0.00010
F16 0.00158 -0.00345 0.00089
F17 0.00058 -0.00277 -0.00020
F18 -0.00229 -0.00044 0.00538
F19 0.00015 -0.00069 -0.00193
F20 0.00362 -0.00359 -0.00251
F21 0.00054 0.00055 -0.00076
F22 0.00036 -0.00060 -0.00085
F23 -0.00095 0.00108 -0.00010
F24 -0.01635 -0.01015 -0.01145
F25 -0.00040 -0.00010 -0.00151
F26 0.00038 -0.00009 -0.00228
F27 -0.00728 0.00435 -0.00648
F28 0.00114 0.00083 0.00235
F29 -0.00284 0.00651 0.00224
F30 0.00031 -0.00039 -0.00020
F31 0.00078 0.00047 -0.00044
F32 0.00150 -0.00164 -0.00340
F33 -0.00080 -0.00485 -0.00085
F34 -0.00012 -0.00008 0.00000
F35 0.00063 0.00129 0.00026
F36 0.06045 0.11563 -0.00044
Mg1 -0.00051 0.00015 -0.00293
Mg2 -0.02496 -0.04496 -0.00276
Mg3 0.00275 -0.00385 0.00021
Mg4 -0.00271 0.00385 0.00480
K1 0.00044 0.00585 -0.00043
K2 -0.00097 0.00164 -0.00143
K3 0.00311 0.00275 -0.00064
K4 0.00430 -0.00857 0.00092
K5 -0.00152 -0.00453 0.00252
K6 0.00005 -0.00042 0.00036
K7 -0.00093 -0.00127 0.00287
K8 0.00054 0.00111 -0.00078
K9 -0.00402 -0.00061 0.00028
K10 0.00112 0.00229 0.00123
K11 0.00013 0.00129 -0.00056
K12 -0.00100 -0.00454 -0.00256
Zn1 -0.00550 0.00368 -0.00347
Zn2 -0.00028 0.00111 0.00138
Zn3 0.00331 -0.00597 -0.00100
Sn1 -0.00001 0.00127 -0.00163
Sn2 0.00080 0.00503 -0.00960
Sn3 -0.00211 0.00168 0.00545
Sn4 -0.00085 0.01071 -0.00071
Sn5 0.00728 -0.02560 0.01701

F36 moved by 0.00258 0.00396 0.01423
F1 -0.00014 0.00009 0.00097
F2 -0.00034 -0.00055 0.00081
F3 0.00002 -0.00547 -0.00074
F4 0.01331 0.00353 0.00636
F5 -0.00184 0.01191 0.00473
F6 -0.00050 0.00083 0.00061
F7 -0.00094 0.00033 -0.00002
F8 -0.00270 -0.00294 -0.00248
F9 0.00048 -0.00345 0.00334
F10 0.00089 0.00081 -0.00024
F11 -0.00095 0.00222 -0.00111
F12 0.00211 0.00408 -0.00200
F13 0.00054 -0.00170 0.00227
F14 0.00104 0.00081 0.00075
F15 0.00001 0.00140 0.00042
F16 -0.00146 0.00146 -0.00165
F17 0.00000 0.00113 -0.00025
F18 -0.00012 -0.00242 0.00078
F19 0.00018 -0.00025 0.00027
F20 0.00022 0.00067 -0.00122
F21 0.00000 0.00048 0.00180
F22 0.00036 -0.00117 0.00147
F23 -0.00096 -0.00020 0.00082
F24 0.00159 -0.00077 0.00101
F25 0.00003 0.00066 0.00213
F26 0.00071 -0.00054 0.00007
F27 0.00962 0.00350 0.00146
F28 -0.00039 -0.00090 -0.00077
F29 0.00097 -0.00532 -0.00184
F30 0.00041 -0.00145 0.00375
F31 0.00078 0.00021 0.00164
F32 0.00108 0.00480 -0.00072
F33 0.00120 0.00266 0.00062
F34 -0.00001 0.00034 0.00135
F35 0.00041 0.00016 -0.00082
F36 -0.02804 -0.03372 -0.03069
Mg1 0.00014 -0.00082 -0.00256
Mg2 0.01033 0.01589 0.01532
Mg3 -0.00279 0.00400 -0.00532
Mg4 0.00175 -0.00354 -0.00182
K1 0.00030 -0.00054 0.00037
K2 -0.00057 0.00064 -0.00042
K3 0.00225 0.00101 0.00111
K4 -0.00097 0.00098 0.00390
K5 0.00092 0.00162 -0.00525
K6 0.00029 -0.00015 -0.00158
K7 -0.00138 -0.00218 0.00001
K8 0.00075 0.00117 -0.00045
K9 0.00035 0.00033 0.00416
K10 -0.00031 -0.00198 -0.00160
K11 -0.00011 0.00053 -0.00049
K12 0.00072 0.00041 0.00076
Zn1 -0.00198 -0.00003 0.00201
Zn2 -0.00084 0.00122 -0.00328
Zn3 -0.00106 0.00062 -0.00112
Sn1 -0.00152 0.00443 -0.00432
Sn2 0.00079 -0.00042 -0.00131
Sn3 0.00051 -0.00213 0.00017
Sn4 0.00023 -0.00259 -0.00050
Sn5 -0.00536 0.00028 0.00894

F36 moved by -0.00258 -0.00396 -0.01423
F1 0.00042 -0.00061 0.00085
F2 0.00035 0.00012 -0.00107
F3 0.00147 0.00577 0.00261
F4 -0.01346 -0.00441 -0.00600
F5 0.00250 -0.01147 -0.00472
F6 -0.00005 -0.00031 -0.00116
F7 -0.00083 0.00165 -0.00120
F8 0.00217 0.00216 0.00202
F9 -0.00114 0.00001 0.00006
F10 0.00115 0.00133 -0.00112
F11 -0.00081 0.00242 -0.00109
F12 -0.00082 -0.00127 0.00111
F13 0.00142 -0.00018 0.00026
F14 0.00062 -0.00004 -0.00057
F15 0.00016 0.00058 0.00082
F16 0.00062 -0.00142 0.00051
F17 -0.00015 -0.00019 0.00067
F18 -0.00110 -0.00117 0.00196
F19 -0.00038 -0.00088 -0.00245
F20 -0.00003 0.00053 0.00023
F21 0.00052 -0.00055 -0.00034
F22 0.00023 -0.00146 -0.00176
F23 -0.00074 -0.00230 -0.00043
F24 -0.00068 -0.00239 -0.00131
F25 -0.00053 -0.00048 -0.00185
F26 0.00055 -0.00165 -0.00222
F27 -0.00957 -0.00343 -0.00259
F28 0.00071 0.00106 0.00042
F29 -0.00029 0.00335 0.00185
F30 0.00029 -0.00136 -0.00063
F31 0.00056 -0.00082 -0.00181
F32 -0.00168 -0.00580 0.00170
F33 0.00042 -0.00147 -0.00070
F34 -0.00033 -0.00043 -0.00176
F35 0.00003 0.00215 -0.00128
F36 0.02641 0.03258 0.03082
Mg1 -0.00049 -0.00107 0.00075
Mg2 -0.01076 -0.01691 -0.01516
Mg3 0.00175 -0.00096 0.00057
Mg4 -0.00203 0.00257 0.00350
K1 0.00031 0.00187 -0.00157
K2 -0.00078 0.00061 -0.00042
K3 0.00202 0.00015 0.00076
K4 0.00042 -0.00249 -0.00250
K5 -0.00136 -0.00238 0.00389
K6 -0.00010 0.00052 0.00130
K7 -0.00098 -0.00077 0.00147
K8 0.00059 0.00050 0.00069
K9 -0.00124 -0.00073 -0.00350
K10 0.00093 0.00152 0.00080
K11 0.00013 0.00064 0.00127
K12 -0.00024 -0.00097 0.00121
Zn1 -0.00146 -0.00260 0.00158
Zn2 -0.00006 0.00321 0.00331
Zn3 0.00087 -0.00181 0.00252
Sn1 -0.00041 0.00221 0.00100
Sn2 0.00067 0.00072 -0.00360
Sn3 -0.00150 0.00318 0.00419
Sn4 0.00035 0.00224 -0.00339
Sn5 0.00535 0.00113 -0.00895

Mg1 moved by 0.01500 0.00000 0.00002
F1 0.01876 -0.00310 0.00895
F2 0.02023 -0.00672 0.00963
F3 0.00171 -0.00038 0.00366
F4 0.00031 -0.00054 -0.00012
F5 -0.00038 0.00046 0.00051
F6 0.01690 -0.00215 -0.00464
F7 0.01502 -0.00113 -0.00465
F8 0.00062 -0.00074 -0.00298
F9 -0.00063 -0.00194 0.00222
F10 0.03935 0.03288 0.00090
F11 0.00051 0.00565 0.00040
F12 0.00098 0.00120 -0.00087
F13 0.00020 -0.00058 0.00201
F14 0.00067 -0.00075 -0.00032
F15 0.00006 0.00094 0.00138
F16 0.00021 -0.00055 0.00205
F17 0.00187 -0.00003 -0.00299
F18 -0.00468 -0.00004 0.00185
F19 -0.00071 -0.00028 -0.00188
F20 -0.00056 0.00056 -0.00006
F21 0.00069 0.00253 0.00216
F22 -0.00026 -0.00130 -0.00017
F23 0.00004 0.00204 -0.00115
F24 0.00042 -0.00137 -0.00045
F25 -0.00559 0.00121 -0.00142
F26 0.00209 -0.00369 0.00053
F27 -0.00094 0.00042 -0.00111
F28 0.00227 0.00219 -0.00071
F29 0.00017 -0.00038 0.00009
F30 0.00161 -0.00433 -0.00002
F31 -0.00488 0.00081 0.00198
F32 -0.00021 -0.00103 0.00030
F33 -0.00412 -0.00086 0.00039
F34 0.02392 0.01819 -0.00012
F35 -0.00621 -0.00192 -0.00121
F36 -0.00068 -0.00067 0.00040
Mg1 -0.16912 -0.03449 -0.01459
Mg2 -0.00119 0.00022 -0.00001
Mg3 -0.00151 0.00098 -0.00235
Mg4 0.00723 -0.00426 -0.00605
K1 0.00058 0.00072 -0.00092
K2 -0.00096 0.00511 -0.00699
K3 -0.00004 0.00359 0.00620
K4 -0.00030 -0.00097 0.00101
K5 0.00007 -0.00065 -0.00061
K6 -0.00111 -0.00604 -0.00011
K7 -0.00093 -0.00186 0.00083
K8 -0.00278 -0.00239 0.00024
K9 -0.00002 -0.00022 0.00006
K10 -0.00182 0.00243 0.00447
K11 0.02650 0.00065 0.00047
K12 -0.00201 0.00256 -0.00398
Zn1 0.00508 -0.00478 -0.00753
Zn2 0.00737 0.01144 0.00018
Zn3 0.00839 -0.00481 0.00881
Sn1 0.00232 0.00571 -0.00297
Sn2 0.00756 -0.00916 0.00822
Sn3 -0.00122 0.00088 0.00199
Sn4 -0.00115 0.00067 -0.00207
Sn5 0.00031 0.00006 0.00057

Mg1 moved by -0.01500 0.00000 -0.00002
F1 -0.01736 0.00172 -0.00571
F2 -0.02110 0.00710 -0.01128
F3 -0.00020 0.00061 -0.00168
F4 -0.00017 -0.00025 0.00055
F5 0.00101 0.00019 -0.00047
F6 -0.01824 0.00326 0.00518
F7 -0.01586 0.00249 0.00231
F8 -0.00122 -0.00004 0.00259
F9 -0.00001 -0.00152 0.00118
F10 -0.03866 -0.03334 -0.00240
F11 -0.00228 -0.00103 -0.00260
F12 0.00032 0.00161 -0.00004
F13 0.00174 -0.00130 0.00053
F14 0.00099 0.00150 0.00050
F15 0.00011 0.00105 -0.00014
F16 -0.00106 0.00061 -0.00320
F17 -0.00202 0.00097 0.00341
F18 0.00346 -0.00351 0.00085
F19 0.00051 -0.00086 -0.00030
F20 0.00074 0.00065 -0.00092
F21 -0.00019 -0.00259 -0.00069
F22 0.00085 -0.00134 -0.00011
F23 -0.00174 -0.00454 0.00155
F24 0.00062 -0.00173 0.00024
F25 0.00510 -0.00105 0.00169
F26 -0.00082 0.00149 -0.00268
F27 0.00070 -0.00040 -0.00007
F28 -0.00196 -0.00205 0.00036
F29 0.00051 -0.00162 -0.00011
F30 -0.00090 0.00152 0.00316
F31 0.00621 -0.00146 -0.00213
F32 -0.00042 -0.00017 0.00062
F33 0.00576 0.00208 -0.00051
F34 -0.02320 -0.01642 -0.00029
F35 0.00666 0.00425 -0.00084
F36 -0.00127 -0.00120 0.00000
Mg1 0.16870 0.03343 0.01288
Mg2 0.00113 -0.00069 -0.00004
Mg3 0.00045 0.00209 -0.00240
Mg4 -0.00746 0.00327 0.00777
K1 0.00002 0.00060 -0.00027
K2 -0.00035 -0.00388 0.00617
K3 0.00436 -0.00243 -0.00433
K4 -0.00029 -0.00051 0.00039
K5 -0.00050 -0.00009 -0.00062
K6 0.00135 0.00641 -0.00018
K7 -0.00142 -0.00107 0.00064
K8 0.00408 0.00411 0.00000
K9 -0.00089 -0.00018 0.00061
K10 0.00239 -0.00291 -0.00526
K11 -0.02652 0.00051 0.00031
K12 0.00244 -0.00313 0.00536
Zn1 -0.00855 0.00212 0.01106
Zn2 -0.00832 -0.00698 -0.00016
Zn3 -0.00850 0.00360 -0.00744
Sn1 -0.00423 0.00094 -0.00036
Sn2 -0.00611 0.00943 -0.01305
Sn3 0.00020 0.00021 0.00237
Sn4 0.00175 -0.00105 -0.00181
Sn5 -0.00033 0.00149 -0.00078

Mg1 moved by 0.00444 0.01433 -0.00001
F1 0.00156 0.01275 -0.00102
F2 -0.00034 0.01713 -0.00488
F3 0.00053 0.00162 -0.00058
F4 -0.00003 -0.00118 -0.00060
F5 0.00025 0.00052 -0.00140
F6 0.00218 0.01785 0.00195
F7 0.00252 0.01501 -0.00050
F8 -0.00037 0.00091 0.00093
F9 -0.00051 -0.00369 0.00279
F10 0.04232 0.06682 0.00206
F11 0.00004 0.00121 -0.00301
F12 0.00080 0.00219 -0.00179
F13 -0.00075 -0.00423 0.00272
F14 -0.00108 -0.00297 -0.00144
F15 0.00024 0.00128 0.00191
F16 -0.00072 0.00148 -0.00217
F17 -0.00066 0.00247 0.00215
F18 -0.00016 -0.00431 0.00308
F19 -0.00038 -0.00305 -0.00315
F20 0.00015 0.00054 -0.00135
F21 0.00053 -0.00141 -0.00106
F22 -0.00004 -0.00616 -0.00002
F23 -0.00127 -0.00389 0.00215
F24 0.00049 -0.00205 0.00041
F25 -0.00325 -0.00011 -0.00332
F26 0.00259 -0.00853 0.00305
F27 0.00043 -0.00078 0.00114
F28 0.00216 -0.00162 0.00278
F29 0.00051 -0.00198 0.00004
F30 0.00150 -0.00933 -0.00099
F31 -0.00293 -0.00036 0.00395
F32 -0.00023 -0.00178 0.00196
F33 0.00178 0.00450 -0.00034
F34 0.02429 0.04173 0.00014
F35 0.00217 0.00570 -0.00152
F36 -0.00147 -0.00180 0.00075
Mg1 -0.08196 -0.19445 0.00126
Mg2 0.00029 -0.00106 0.00118
Mg3 -0.00101 0.00585 -0.00134
Mg4 -0.00155 -0.00260 0.00577
K1 0.00026 0.00022 -0.00015
K2 0.00278 0.00131 -0.00992
K3 0.00410 0.00033 0.00990
K4 -0.00030 0.00007 -0.00018
K5 -0.00005 0.00223 -0.00028
K6 -0.00556 0.01030 0.00000
K7 -0.00113 0.00107 0.00023
K8 -0.00419 0.01301 0.00148
K9 -0.00053 -0.00062 0.00099
K10 0.00244 -0.00096 0.00859
K11 0.00807 -0.00928 0.00038
K12 0.00224 -0.00015 -0.00836
Zn1 -0.00435 -0.00226 0.00635
Zn2 0.01038 0.02070 0.00003
Zn3 -0.00200 -0.00222 -0.00500
Sn1 0.00209 0.01492 -0.00372
Sn2 -0.00282 0.00059 -0.00962
Sn3 -0.00050 0.00738 0.00108
Sn4 0.00041 -0.00164 -0.00181
Sn5 0.00004 0.00276 -0.00229

Mg1 moved by -0.00444 -0.01433 0.00001
F1 -0.00133 -0.01320 0.00278
F2 0.00035 -0.01768 0.00465
F3 0.00098 -0.00139 0.00254
F4 0.00017 0.00039 0.00102
F5 0.00037 0.00014 0.00144
F6 -0.00272 -0.01738 -0.00254
F7 -0.00434 -0.01297 -0.00065
F8 -0.00023 -0.00169 -0.00132
F9 -0.00012 0.00023 0.00060
F10 -0.04563 -0.07142 -0.00381
F11 -0.00182 0.00339 0.00083
F12 0.00050 0.00062 0.00088
F13 0.00270 0.00234 -0.00019
F14 0.00275 0.00373 0.00163
F15 -0.00007 0.00071 -0.00068
F16 -0.00012 -0.00142 0.00103
F17 0.00051 -0.00153 -0.00170
F18 -0.00103 0.00067 -0.00037
F19 0.00016 0.00191 0.00098
F20 0.00004 0.00066 0.00036
F21 -0.00001 0.00136 0.00251
F22 0.00064 0.00353 -0.00027
F23 -0.00041 0.00141 -0.00174
F24 0.00055 -0.00106 -0.00061
F25 0.00273 0.00032 0.00360
F26 -0.00132 0.00629 -0.00517
F27 -0.00067 0.00081 -0.00234
F28 -0.00189 0.00175 -0.00317
F29 0.00017 -0.00002 -0.00006
F30 -0.00080 0.00649 0.00412
F31 0.00422 -0.00024 -0.00411
F32 -0.00040 0.00058 -0.00103
F33 -0.00015 -0.00328 0.00027
F34 -0.02081 -0.03683 -0.00054
F35 -0.00172 -0.00337 -0.00059
F36 -0.00048 -0.00007 -0.00035
Mg1 0.08324 0.19439 -0.00270
Mg2 -0.00035 0.00058 -0.00122
Mg3 -0.00006 -0.00278 -0.00339
Mg4 0.00132 0.00155 -0.00411
K1 0.00034 0.00110 -0.00104
K2 -0.00415 -0.00003 0.00916
K3 0.00017 0.00086 -0.00810
K4 -0.00029 -0.00156 0.00158
K5 -0.00039 -0.00297 -0.00094
K6 0.00565 -0.00985 -0.00028
K7 -0.00123 -0.00400 0.00122
K8 0.00561 -0.01147 -0.00127
K9 -0.00037 0.00021 -0.00031
K10 -0.00183 0.00044 -0.00932
K11 -0.00804 0.01043 0.00040
K12 -0.00176 -0.00046 0.00967
Zn1 0.00087 -0.00033 -0.00274
Zn2 -0.01120 -0.01621 -0.00001
Zn3 0.00188 0.00094 0.00643
Sn1 -0.00403 -0.00823 0.00040
Sn2 0.00428 -0.00019 0.00471
Sn3 -0.00053 -0.00628 0.00324
Sn4 0.00019 0.00127 -0.00209
Sn5 -0.00006 -0.00121 0.00208

Mg1 moved by 0.00258 0.00396 0.01423
F1 0.00975 0.00056 0.01921
F2 0.01195 -0.00397 0.02683
F3 0.00050 0.00027 -0.00456
F4 -0.00027 -0.00132 -0.00226
F5 0.00060 -0.00090 -0.00328
F6 -0.00394 0.00929 0.02345
F7 -0.00098 0.00547 0.01485
F8 -0.00001 0.00009 -0.00538
F9 -0.00034 -0.00115 0.00287
F10 0.01789 0.02507 0.01744
F11 -0.00098 -0.00254 -0.00348
F12 0.00024 0.00044 -0.00381
F13 -0.00011 -0.00182 0.00293
F14 -0.00024 -0.00174 0.00042
F15 -0.00067 0.00096 -0.00154
F16 -0.00128 0.00091 -0.00629
F17 0.00061 0.00142 -0.00697
F18 -0.00323 -0.00005 0.00509
F19 0.00073 -0.00115 -0.00010
F20 0.00224 -0.00225 -0.00492
F21 0.00047 -0.00395 -0.00150
F22 0.00002 -0.00260 0.00148
F23 -0.00022 0.00358 -0.00076
F24 0.00025 -0.00139 -0.00151
F25 0.00111 -0.00258 0.00204
F26 0.00152 -0.00234 0.00158
F27 -0.00150 0.00214 -0.00359
F28 0.00156 0.00370 0.00046
F29 0.00073 -0.00131 -0.00166
F30 0.00023 -0.00477 0.00233
F31 -0.00374 0.00298 0.00475
F32 0.00048 -0.00015 -0.00182
F33 0.00192 0.00242 -0.00236
F34 0.00817 0.01269 0.01343
F35 0.00071 0.00244 -0.00340
F36 -0.00019 0.00060 -0.00193
Mg1 -0.05076 -0.05198 -0.14390
Mg2 -0.00011 0.00039 0.00707
Mg3 -0.00019 0.00406 -0.00119
Mg4 -0.00669 0.00500 0.01010
K1 0.00023 0.00133 0.00271
K2 -0.00460 -0.00635 0.00267
K3 0.00676 0.00841 0.01135
K4 -0.00025 -0.00165 0.00264
K5 -0.00033 0.00039 -0.00031
K6 -0.00160 0.00242 -0.00619
K7 -0.00087 -0.00108 0.00058
K8 -0.00106 0.00581 -0.00503
K9 -0.00042 0.00023 0.00387
K10 0.00572 0.00692 0.01034
K11 0.00450 -0.00214 -0.00998
K12 -0.00400 -0.00781 0.00522
Zn1 -0.00797 0.00542 0.01407
Zn2 0.00352 0.00782 -0.00598
Zn3 0.00775 -0.00931 0.00946
Sn1 0.00072 0.00569 -0.00709
Sn2 0.00765 -0.01347 0.00651
Sn3 -0.00126 0.00101 0.00178
Sn4 -0.00054 0.00110 0.00779
Sn5 -0.00015 -0.00127 0.00487

Mg1 moved by -0.00258 -0.00396 -0.01423
F1 -0.00814 -0.00204 -0.01613
F2 -0.01352 0.00482 -0.02887
F3 0.00099 -0.00004 0.00654
F4 0.00041 0.00052 0.00269
F5 0.00002 0.00156 0.00332
F6 0.00192 -0.00778 -0.02224
F7 0.00044 -0.00426 -0.01740
F8 -0.00058 -0.00089 0.00500
F9 -0.00029 -0.00231 0.00054
F10 -0.01618 -0.02336 -0.01851
F11 -0.00080 0.00718 0.00128
F12 0.00106 0.00239 0.00290
F13 0.00205 -0.00007 -0.00038
F14 0.00190 0.00252 -0.00025
F15 0.00084 0.00104 0.00278
F16 0.00045 -0.00085 0.00512
F17 -0.00079 -0.00043 0.00737
F18 0.00201 -0.00355 -0.00235
F19 -0.00093 0.00001 -0.00209
F20 -0.00205 0.00345 0.00393
F21 0.00006 0.00387 0.00298
F22 0.00058 -0.00004 -0.00176
F23 -0.00146 -0.00608 0.00116
F24 0.00080 -0.00171 0.00130
F25 -0.00160 0.00277 -0.00172
F26 -0.00026 0.00016 -0.00375
F27 0.00127 -0.00212 0.00240
F28 -0.00126 -0.00356 -0.00081
F29 -0.00005 -0.00070 0.00165
F30 0.00047 0.00195 0.00084
F31 0.00507 -0.00359 -0.00494
F32 -0.00111 -0.00106 0.00274
F33 -0.00029 -0.00118 0.00229
F34 -0.00832 -0.01252 -0.01402
F35 -0.00026 -0.00012 0.00130
F36 -0.00176 -0.00248 0.00234
Mg1 0.05100 0.04978 0.14208
Mg2 0.00006 -0.00085 -0.00712
Mg3 -0.00087 -0.00097 -0.00357
Mg4 0.00640 -0.00599 -0.00843
K1 0.00037 -0.00002 -0.00390
K2 0.00321 0.00755 -0.00353
K3 -0.00258 -0.00738 -0.00965
K4 -0.00034 0.00017 -0.00124
K5 -0.00010 -0.00112 -0.00094
K6 0.00181 -0.00211 0.00588
K7 -0.00148 -0.00186 0.00089
K8 0.00240 -0.00409 0.00530
K9 -0.00049 -0.00063 -0.00320
K10 -0.00501 -0.00727 -0.01097
K11 -0.00446 0.00330 0.01077
K12 0.00451 0.00730 -0.00385
Zn1 0.00455 -0.00806 -0.01050
Zn2 -0.00446 -0.00345 0.00598
Zn3 -0.00793 0.00812 -0.00804
Sn1 -0.00265 0.00100 0.00376
Sn2 -0.00614 0.01372 -0.01142
Sn3 0.00024 0.00007 0.00261
Sn4 0.00111 -0.00150 -0.01165
Sn5 0.00014 0.00282 -0.00508

Mg2 moved by 0.01500 0.00000 0.00002
F1 0.00047 -0.00057 0.00076
F2 0.00101 -0.00063 0.00276
F3 0.03019 -0.01287 0.02736
F4 0.03366 -0.01614 0.02897
F5 0.01975 -0.00343 -0.00578
F6 -0.00100 0.00034 0.00019
F7 -0.00006 0.00060 -0.00321
F8 0.01146 -0.00020 0.00135
F9 -0.00012 0.00059 -0.00023
F10 0.00127 0.00105 -0.00033
F11 -0.00015 0.00504 -0.00245
F12 0.02412 0.01618 0.00125
F13 0.00039 -0.00069 0.00096
F14 0.00109 0.00019 0.00031
F15 -0.00210 0.00046 -0.00070
F16 -0.00514 0.00109 -0.00189
F17 0.00023 -0.00093 -0.00057
F18 -0.00106 -0.00128 0.00170
F19 -0.00046 -0.00028 -0.00089
F20 -0.00418 0.00220 0.00035
F21 -0.00512 -0.00154 0.00069
F22 0.00049 -0.00131 0.00023
F23 -0.00013 0.00165 0.00146
F24 -0.00175 -0.00205 -0.00145
F25 0.00041 -0.00017 0.00313
F26 0.00099 -0.00138 -0.00115
F27 -0.00515 0.00113 -0.00260
F28 0.00039 -0.00017 0.00010
F29 -0.00427 0.00062 0.00061
F30 0.00105 -0.00143 -0.00128
F31 -0.00011 -0.00020 0.00038
F32 -0.00003 -0.00196 -0.00039
F33 0.00123 0.00324 0.00147
F34 0.00012 -0.00037 -0.00061
F35 -0.00486 -0.00142 -0.00099
F36 0.02335 0.01645 0.00247
Mg1 -0.00133 -0.00026 -0.00097
Mg2 -0.17603 -0.00666 -0.05450
Mg3 0.00696 -0.00273 0.00530
Mg4 0.00764 -0.00447 -0.00636
K1 -0.00098 -0.00498 -0.00037
K2 -0.00050 0.00032 -0.00031
K3 0.00039 0.00330 -0.00308
K4 -0.00159 -0.00665 0.00067
K5 -0.00177 0.00223 -0.00439
K6 0.00048 0.00015 -0.00055
K7 -0.00099 -0.00185 0.00090
K8 0.00045 0.00063 0.00033
K9 0.02557 0.00056 0.00100
K10 -0.00239 0.00258 0.00391
K11 0.00042 0.00063 0.00005
K12 -0.00209 0.00220 0.00459
Zn1 0.00586 -0.00625 0.01037
Zn2 -0.00166 0.00286 -0.00018
Zn3 0.00840 -0.00497 -0.00740
Sn1 -0.00040 0.00248 -0.00068
Sn2 -0.00015 0.00022 -0.00283
Sn3 -0.00148 0.00049 0.00184
Sn4 0.00961 0.00869 -0.00102
Sn5 0.00966 0.00967 0.00108

Mg2 moved by -0.01500 0.00000 -0.00002
F1 -0.00021 0.00006 0.00104
F2 -0.00099 0.00021 -0.00302
F3 -0.02775 0.01217 -0.02346
F4 -0.03456 0.01646 -0.03061
F5 -0.01798 0.00334 0.00453
F6 0.00045 0.00019 -0.00074
F7 -0.00171 0.00140 0.00202
F8 -0.01301 -0.00003 -0.00068
F9 -0.00053 -0.00404 0.00362
F10 0.00077 0.00110 -0.00104
F11 -0.00161 -0.00042 0.00026
F12 -0.02368 -0.01512 -0.00221
F13 0.00156 -0.00120 0.00158
F14 0.00056 0.00057 -0.00013
F15 0.00226 0.00153 0.00193
F16 0.00428 -0.00099 0.00074
F17 -0.00039 0.00188 0.00099
F18 -0.00014 -0.00232 0.00101
F19 0.00025 -0.00085 -0.00129
F20 0.00437 -0.00096 -0.00135
F21 0.00563 0.00147 0.00081
F22 0.00010 -0.00133 -0.00051
F23 -0.00157 -0.00417 -0.00106
F24 0.00281 -0.00106 0.00125
F25 -0.00091 0.00037 -0.00284
F26 0.00028 -0.00083 -0.00099
F27 0.00492 -0.00114 0.00140
F28 -0.00009 0.00031 -0.00046
F29 0.00496 -0.00268 -0.00061
F30 -0.00034 -0.00139 0.00440
F31 0.00144 -0.00042 -0.00056
F32 -0.00060 0.00075 0.00131
F33 0.00041 -0.00202 -0.00155
F34 -0.00046 0.00029 0.00018
F35 0.00532 0.00375 -0.00112
F36 -0.02448 -0.01656 -0.00195
Mg1 0.00099 -0.00166 -0.00083
Mg2 0.17593 0.00620 0.05479
Mg3 -0.00798 0.00583 -0.01009
Mg4 -0.00792 0.00344 0.00801
K1 0.00155 0.00630 -0.00082
K2 -0.00085 0.00092 -0.00053
K3 0.00392 -0.00214 0.00494
K4 0.00104 0.00515 0.00072
K5 0.00131 -0.00296 0.00315
K6 -0.00028 0.00021 0.00026
K7 -0.00136 -0.00108 0.00056
K8 0.00089 0.00106 -0.00009
K9 -0.02647 -0.00097 -0.00032
K10 0.00305 -0.00305 -0.00468
K11 -0.00041 0.00053 0.00074
K12 0.00254 -0.00278 -0.00323
Zn1 -0.00937 0.00361 -0.00681
Zn2 0.00076 0.00158 0.00021
Zn3 -0.00855 0.00376 0.00881
Sn1 -0.00154 0.00419 -0.00264
Sn2 0.00162 0.00007 -0.00203
Sn3 0.00046 0.00060 0.00251
Sn4 -0.00894 -0.00910 -0.00285
Sn5 -0.00976 -0.00809 -0.00129

Mg2 moved by 0.00444 0.01433 -0.00001
F1 0.00087 -0.00149 0.00116
F2 -0.00008 0.00093 -0.00140
F3 -0.00264 0.01553 -0.00721
F4 -0.00507 0.01795 -0.01032
F5 0.00265 0.01669 0.00118
F6 -0.00039 0.00036 -0.00145
F7 -0.00099 0.00212 0.00057
F8 0.00340 0.01378 -0.00091
F9 0.00037 -0.00320 0.00473
F10 0.00090 0.00090 -0.00013
F11 -0.00029 0.00100 0.00093
F12 0.02110 0.03825 0.00233
F13 0.00066 -0.00121 0.00234
F14 -0.00006 -0.00108 0.00087
F15 -0.00355 -0.00450 -0.00187
F16 -0.00236 -0.00121 -0.00211
F17 0.00116 -0.00370 -0.00225
F18 -0.00045 -0.00216 0.00187
F19 0.00031 -0.00042 0.00004
F20 -0.00021 0.00003 0.00107
F21 0.00138 0.00308 0.00059
F22 0.00033 -0.00128 0.00034
F23 -0.00139 -0.00388 -0.00137
F24 -0.00315 -0.00697 -0.00277
F25 -0.00030 0.00132 -0.00131
F26 0.00132 -0.00217 -0.00072
F27 -0.00278 -0.00060 -0.00292
F28 -0.00062 -0.00142 0.00039
F29 0.00032 -0.00157 0.00125
F30 0.00039 -0.00039 0.00276
F31 0.00064 -0.00023 -0.00129
F32 0.00102 -0.00462 -0.00222
F33 0.00040 -0.00205 -0.00185
F34 -0.00003 0.00057 -0.00139
F35 0.00183 0.00468 -0.00107
F36 0.02435 0.04357 0.00442
Mg1 -0.00008 -0.00170 -0.00012
Mg2 -0.05844 -0.18412 0.01406
Mg3 -0.00281 0.00022 -0.00717
Mg4 -0.00140 -0.00179 0.00530
K1 -0.00478 0.01092 -0.00089
K2 -0.00065 0.00234 0.00002
K3 0.00399 0.00050 -0.00602
K4 -0.00585 0.01013 0.00081
K5 0.00160 -0.00041 -0.00716
K6 0.00013 -0.00016 0.00028
K7 -0.00109 0.00022 0.00114
K8 0.00065 0.00153 -0.00081
K9 0.00670 -0.00936 0.00032
K10 0.00191 -0.00046 0.00817
K11 0.00000 0.00031 0.00082
K12 0.00151 -0.00071 0.00837
Zn1 -0.00402 -0.00239 -0.00305
Zn2 -0.00047 0.00133 0.00088
Zn3 -0.00116 -0.00217 0.00541
Sn1 -0.00139 0.00437 -0.00432
Sn2 0.00020 0.00584 -0.00240
Sn3 -0.00120 0.00590 0.00184
Sn4 0.01360 0.02115 -0.00055
Sn5 0.01403 0.02191 0.00219

Mg2 moved by -0.00444 -0.01433 0.00001
F1 -0.00061 0.00099 0.00065
F2 0.00011 -0.00134 0.00116
F3 0.00398 -0.01501 0.00890
F4 0.00533 -0.01906 0.01098
F5 -0.00208 -0.01597 -0.00106
F6 -0.00016 0.00017 0.00090
F7 -0.00079 -0.00013 -0.00175
F8 -0.00395 -0.01459 0.00048
F9 -0.00100 -0.00024 -0.00132
F10 0.00114 0.00124 -0.00124
F11 -0.00149 0.00360 -0.00313
F12 -0.02375 -0.04109 -0.00340
F13 0.00129 -0.00067 0.00020
F14 0.00172 0.00184 -0.00069
F15 0.00370 0.00649 0.00311
F16 0.00153 0.00125 0.00097
F17 -0.00131 0.00467 0.00268
F18 -0.00076 -0.00144 0.00085
F19 -0.00051 -0.00072 -0.00223
F20 0.00043 0.00115 -0.00207
F21 -0.00087 -0.00315 0.00086
F22 0.00027 -0.00135 -0.00063
F23 -0.00029 0.00139 0.00177
F24 0.00421 0.00387 0.00256
F25 -0.00020 -0.00112 0.00158
F26 -0.00005 -0.00003 -0.00142
F27 0.00251 0.00064 0.00171
F28 0.00093 0.00156 -0.00075
F29 0.00033 -0.00041 -0.00125
F30 0.00033 -0.00242 0.00034
F31 0.00068 -0.00038 0.00111
F32 -0.00165 0.00339 0.00313
F33 0.00123 0.00325 0.00178
F34 -0.00031 -0.00065 0.00096
F35 -0.00138 -0.00236 -0.00101
F36 -0.02229 -0.03961 -0.00362
Mg1 -0.00026 -0.00021 -0.00169
Mg2 0.05837 0.18344 -0.01428
Mg3 0.00179 0.00280 0.00245
Mg4 0.00110 0.00083 -0.00358
K1 0.00548 -0.00971 -0.00030
K2 -0.00070 -0.00109 -0.00087
K3 0.00028 0.00069 0.00793
K4 0.00516 -0.01150 0.00059
K5 -0.00203 -0.00036 0.00588
K6 0.00006 0.00052 -0.00057
K7 -0.00126 -0.00316 0.00034
K8 0.00069 0.00016 0.00105
K9 -0.00761 0.00895 0.00035
K10 -0.00130 0.00003 -0.00902
K11 0.00002 0.00085 -0.00004
K12 -0.00104 0.00011 -0.00695
Zn1 0.00053 -0.00018 0.00656
Zn2 -0.00043 0.00310 -0.00084
Zn3 0.00104 0.00088 -0.00408
Sn1 -0.00056 0.00229 0.00100
Sn2 0.00128 -0.00556 -0.00248
Sn3 0.00018 -0.00480 0.00252
Sn4 -0.01304 -0.02160 -0.00330
Sn5 -0.01401 -0.02028 -0.00241

Mg2 moved by 0.00258 0.00396 0.01423
F1 -0.00003 -0.00106 -0.00094
F2 -0.00016 -0.00052 -0.00539
F3 0.02867 -0.01375 0.04736
F4 0.02833 -0.01495 0.04736
F5 -0.00148 0.00660 0.02041
F6 -0.00006 -0.00127 -0.00344
F7 -0.00039 0.00127 -0.00586
F8 0.00123 0.00345 0.01465
F9 -0.00071 0.00201 -0.00100
F10 0.00146 0.00175 -0.00319
F11 -0.00067 0.00669 -0.00222
F12 0.00898 0.01319 0.01520
F13 0.00143 0.00063 -0.00068
F14 0.00107 0.00110 -0.00088
F15 -0.00076 -0.00059 0.00090
F16 0.00161 -0.00364 0.00267
F17 -0.00051 -0.00163 0.00189
F18 -0.00104 -0.00101 0.00062
F19 -0.00097 -0.00062 -0.00285
F20 -0.00436 0.00464 0.00419
F21 -0.00024 0.00061 -0.00178
F22 0.00056 -0.00095 -0.00239
F23 -0.00145 -0.00642 -0.00163
F24 -0.00042 -0.00312 0.00013
F25 -0.00039 -0.00012 -0.00547
F26 0.00037 -0.00184 -0.00308
F27 0.00189 -0.00378 0.00287
F28 0.00016 0.00069 -0.00049
F29 -0.00389 0.00298 0.00396
F30 0.00059 -0.00004 -0.00430
F31 0.00146 -0.00214 -0.00366
F32 -0.00050 -0.00269 0.00182
F33 0.00075 -0.00419 -0.00216
F34 -0.00075 -0.00141 -0.00391
F35 -0.00003 0.00213 -0.00345
F36 0.00931 0.01431 0.01581
Mg1 -0.00025 0.00009 0.00608
Mg2 -0.08381 -0.02159 -0.17976
Mg3 0.00739 -0.00729 0.00543
Mg4 -0.00626 0.00596 0.00893
K1 -0.00104 0.00298 -0.00626
K2 -0.00089 0.00121 0.00018
K3 -0.00136 -0.00572 0.00506
K4 -0.00176 0.00146 -0.00492
K5 -0.00356 -0.00642 0.00349
K6 0.00003 0.00083 0.00320
K7 -0.00141 -0.00098 0.00146
K8 0.00060 -0.00029 0.00223
K9 0.00395 -0.00289 -0.01016
K10 0.00475 0.00803 0.01077
K11 -0.00002 0.00119 0.00392
K12 0.00409 0.00713 0.01053
Zn1 0.00620 -0.01071 0.01032
Zn2 -0.00057 0.00331 0.00731
Zn3 -0.00676 0.00655 0.01007
Sn1 -0.00036 0.00084 0.00370
Sn2 0.00124 0.00253 -0.00175
Sn3 -0.00006 0.00290 0.00340
Sn4 0.00551 0.00685 -0.00861
Sn5 0.00532 0.00775 -0.00625

Mg2 moved by -0.00258 -0.00396 -0.01423
F1 0.00028 0.00058 0.00273
F2 0.00020 0.00010 0.00513
F3 -0.02471 0.01214 -0.04257
F4 -0.03064 0.01613 -0.04956
F5 0.00339 -0.00671 -0.02168
F6 -0.00048 0.00181 0.00288
F7 -0.00140 0.00075 0.00467
F8 -0.00289 -0.00360 -0.01381
F9 0.00008 -0.00547 0.00438
F10 0.00058 0.00040 0.00181
F11 -0.00109 -0.00206 0.00004
F12 -0.00791 -0.01071 -0.01592
F13 0.00052 -0.00251 0.00321
F14 0.00059 -0.00034 0.00107
F15 0.00091 0.00258 0.00032
F16 -0.00246 0.00370 -0.00386
F17 0.00036 0.00259 -0.00149
F18 -0.00016 -0.00259 0.00209
F19 0.00077 -0.00052 0.00068
F20 0.00454 -0.00343 -0.00516
F21 0.00076 -0.00069 0.00323
F22 0.00003 -0.00169 0.00211
F23 -0.00023 0.00389 0.00204
F24 0.00148 0.00002 -0.00032
F25 -0.00012 0.00032 0.00576
F26 0.00091 -0.00040 0.00095
F27 -0.00212 0.00380 -0.00403
F28 0.00014 -0.00056 0.00013
F29 0.00458 -0.00498 -0.00399
F30 0.00014 -0.00280 0.00745
F31 -0.00015 0.00152 0.00349
F32 -0.00014 0.00148 -0.00088
F33 0.00087 0.00544 0.00207
F34 0.00042 0.00133 0.00349
F35 0.00047 0.00021 0.00138
F36 -0.01094 -0.01571 -0.01560
Mg1 -0.00010 -0.00202 -0.00787
Mg2 0.08345 0.02103 0.17968
Mg3 -0.00848 0.01041 -0.01016
Mg4 0.00602 -0.00697 -0.00721
K1 0.00163 -0.00162 0.00508
K2 -0.00046 0.00003 -0.00100
K3 0.00560 0.00682 -0.00319
K4 0.00118 -0.00299 0.00630
K5 0.00316 0.00573 -0.00472
K6 0.00016 -0.00046 -0.00349
K7 -0.00094 -0.00195 0.00000
K8 0.00074 0.00197 -0.00199
K9 -0.00485 0.00248 0.01082
K10 -0.00422 -0.00864 -0.01173
K11 0.00005 -0.00003 -0.00313
K12 -0.00354 -0.00759 -0.00901
Zn1 -0.00963 0.00804 -0.00680
Zn2 -0.00033 0.00115 -0.00731
Zn3 0.00657 -0.00777 -0.00872
Sn1 -0.00159 0.00583 -0.00702
Sn2 0.00023 -0.00227 -0.00308
Sn3 -0.00096 -0.00179 0.00093
Sn4 -0.00486 -0.00717 0.00477
Sn5 -0.00539 -0.00626 0.00601

Mg3 moved by 0.01500 0.00000 0.00002
F1 -0.00021 0.00042 0.00036
F2 0.00018 -0.00041 -0.00052
F3 -0.00006 0.00033 0.00071
F4 0.04155 -0.02100 0.03483
F5 -0.00547 0.00115 0.00127
F6 0.00061 -0.00237 -0.00207
F7 -0.00098 0.00121 -0.00049
F8 0.00091 -0.00064 -0.00292
F9 0.02768 0.01734 0.00809
F10 0.00072 0.00049 -0.00070
F11 -0.00097 0.00239 -0.00106
F12 0.00159 0.00479 -0.00194
F13 0.03466 -0.00897 0.01854
F14 0.00067 0.00050 0.00134
F15 -0.00026 0.00027 0.00033
F16 0.00037 -0.00246 0.00127
F17 -0.00032 0.00113 0.00009
F18 0.00227 -0.00238 -0.00024
F19 0.00300 0.00066 -0.00169
F20 -0.00011 0.00046 0.00009
F21 0.02951 0.02133 0.00218
F22 -0.00304 -0.00244 0.00018
F23 -0.00056 -0.00134 -0.00011
F24 0.00141 -0.00085 0.00037
F25 -0.00534 0.00075 -0.00167
F26 0.00168 -0.00162 0.00178
F27 0.00016 -0.00036 0.00247
F28 -0.00176 0.00108 -0.00008
F29 0.02429 -0.00743 -0.01822
F30 0.01841 -0.00862 -0.00406
F31 -0.00002 -0.00008 0.00051
F32 -0.00137 -0.00017 0.00324
F33 0.00050 0.00096 -0.00015
F34 0.00066 0.00251 0.00084
F35 0.00033 0.00112 -0.00074
F36 -0.00561 -0.00294 -0.00081
Mg1 -0.00116 -0.00115 -0.00030
Mg2 0.00742 -0.00498 0.00833
Mg3 -0.18972 0.00392 -0.02265
Mg4 0.00750 0.00823 0.00114
K1 0.00057 0.00044 -0.00069
K2 -0.00013 0.00292 -0.00058
K3 0.00207 0.00051 0.00097
K4 -0.00255 0.00279 0.00568
K5 0.02435 -0.00056 -0.00069
K6 -0.00126 0.00219 0.00476
K7 -0.00103 -0.00160 0.00028
K8 0.00159 0.00034 0.00076
K9 -0.00201 0.00288 -0.00533
K10 -0.00151 -0.00706 -0.00080
K11 0.00035 0.00061 0.00055
K12 0.00056 -0.00021 0.00038
Zn1 -0.00132 -0.00142 0.00147
Zn2 0.00660 -0.00146 -0.00684
Zn3 -0.00128 -0.00003 0.00041
Sn1 -0.02191 0.00848 -0.01425
Sn2 0.00073 -0.00368 -0.00147
Sn3 -0.00097 0.00055 0.00059
Sn4 -0.00081 -0.00048 -0.00262
Sn5 0.00881 -0.00605 -0.01071

Mg3 moved by -0.01500 0.00000 -0.00002
F1 0.00047 -0.00093 0.00145
F2 -0.00016 -0.00001 0.00026
F3 0.00157 -0.00010 0.00127
F4 -0.03989 0.01873 -0.03191
F5 0.00610 -0.00046 -0.00124
F6 -0.00116 0.00290 0.00151
F7 -0.00079 0.00078 -0.00071
F8 -0.00151 -0.00013 0.00255
F9 -0.02742 -0.01910 -0.00482
F10 0.00132 0.00166 -0.00066
F11 -0.00079 0.00225 -0.00114
F12 -0.00029 -0.00198 0.00104
F13 -0.03315 0.00780 -0.01726
F14 0.00099 0.00025 -0.00116
F15 0.00042 0.00172 0.00091
F16 -0.00122 0.00252 -0.00243
F17 0.00017 -0.00018 0.00033
F18 -0.00348 -0.00121 0.00295
F19 -0.00320 -0.00179 -0.00051
F20 0.00029 0.00074 -0.00108
F21 -0.03033 -0.02358 -0.00083
F22 0.00366 -0.00018 -0.00042
F23 -0.00114 -0.00118 0.00052
F24 -0.00038 -0.00225 -0.00058
F25 0.00485 -0.00053 0.00198
F26 -0.00041 -0.00059 -0.00393
F27 -0.00040 0.00038 -0.00365
F28 0.00205 -0.00100 -0.00028
F29 -0.02459 0.00638 0.01996
F30 -0.01691 0.00521 0.00603
F31 0.00134 -0.00053 -0.00068
F32 0.00074 -0.00104 -0.00232
F33 0.00113 0.00027 0.00007
F34 -0.00100 -0.00260 -0.00127
F35 0.00011 0.00121 -0.00135
F36 0.00366 0.00106 0.00118
Mg1 0.00081 -0.00076 -0.00149
Mg2 -0.00751 0.00448 -0.00834
Mg3 0.18831 0.00015 0.01622
Mg4 -0.00774 -0.00929 0.00055
K1 0.00003 0.00088 -0.00050
K2 -0.00123 -0.00167 -0.00026
K3 0.00220 0.00065 0.00088
K4 0.00192 -0.00428 -0.00429
K5 -0.02478 -0.00016 -0.00059
K6 0.00149 -0.00182 -0.00505
K7 -0.00132 -0.00133 0.00119
K8 -0.00024 0.00135 -0.00053
K9 0.00115 -0.00328 0.00601
K10 0.00207 0.00659 0.00001
K11 -0.00033 0.00055 0.00024
K12 -0.00009 -0.00036 0.00100
Zn1 -0.00213 -0.00122 0.00208
Zn2 -0.00755 0.00589 0.00685
Zn3 0.00112 -0.00120 0.00096
Sn1 0.01982 -0.00189 0.01105
Sn2 0.00078 0.00398 -0.00339
Sn3 -0.00005 0.00054 0.00377
Sn4 0.00140 0.00010 -0.00127
Sn5 -0.00879 0.00760 0.01051

Mg3 moved by 0.00444 0.01433 -0.00001
F1 0.00200 -0.00427 0.00295
F2 -0.00013 -0.00083 -0.00098
F3 0.00085 -0.00019 0.00255
F4 -0.00649 0.01934 -0.01068
F5 -0.00260 -0.00094 0.00312
F6 -0.00019 -0.00591 -0.00351
F7 -0.00092 0.00009 -0.00028
F8 -0.00029 0.00092 0.00129
F9 0.02986 0.04629 0.00982
F10 0.00049 -0.00163 -0.00026
F11 -0.00105 0.00143 -0.00035
F12 0.00017 -0.00203 0.00198
F13 -0.00384 0.01738 -0.00956
F14 0.00047 0.00064 0.00295
F15 -0.00139 -0.00229 -0.00068
F16 0.00102 -0.00656 0.00403
F17 0.00284 -0.00404 -0.00163
F18 0.00035 -0.00375 0.00148
F19 0.00353 0.00152 0.00361
F20 0.00048 -0.00080 0.00029
F21 0.02801 0.04524 0.00204
F22 0.00054 0.00233 -0.00100
F23 -0.00049 -0.00017 -0.00098
F24 0.00082 -0.00242 -0.00108
F25 -0.00354 -0.00055 -0.00358
F26 0.00014 0.00167 -0.00231
F27 -0.00065 0.00206 -0.00250
F28 -0.00131 -0.00085 0.00000
F29 -0.00182 0.01440 0.00841
F30 0.00191 0.01552 0.00212
F31 0.00081 -0.00016 -0.00149
F32 -0.00013 -0.00040 -0.00103
F33 -0.00107 -0.00571 -0.00001
F34 0.00016 -0.00117 -0.00208
F35 0.00011 0.00086 -0.00056
F36 0.00019 0.00309 0.00067
Mg1 -0.00099 0.00346 0.00064
Mg2 -0.00192 -0.00163 -0.00575
Mg3 -0.05456 -0.17962 0.02301
Mg4 0.01033 0.01604 0.00113
K1 0.00042 0.00303 -0.00115
K2 0.00042 0.00658 -0.00096
K3 0.00217 0.00160 -0.00009
K4 0.00162 -0.00031 0.00958
K5 0.00737 -0.00992 -0.00024
K6 0.00147 -0.00133 0.00786
K7 -0.00112 -0.00210 0.00110
K8 0.00060 0.00137 -0.00118
K9 0.00195 -0.00032 -0.00920
K10 -0.00638 0.01141 0.00036
K11 0.00026 0.00288 0.00078
K12 0.00019 -0.00091 0.00124
Zn1 -0.00152 0.00018 0.00020
Zn2 -0.00142 -0.00034 0.00576
Zn3 0.00020 -0.00194 0.00164
Sn1 -0.00096 0.00685 -0.03742
Sn2 -0.00340 0.01116 -0.00261
Sn3 -0.00045 -0.00166 0.00066
Sn4 -0.00010 0.00725 -0.00366
Sn5 -0.00302 0.00014 0.00494

Mg3 moved by -0.00444 -0.01433 0.00001
F1 -0.00173 0.00377 -0.00113
F2 0.00015 0.00041 0.00073
F3 0.00067 0.00041 -0.00056
F4 0.00652 -0.01978 0.01091
F5 0.00327 0.00157 -0.00309
F6 -0.00035 0.00646 0.00298
F7 -0.00086 0.00190 -0.00092
F8 -0.00032 -0.00170 -0.00164
F9 -0.02676 -0.04453 -0.00682
F10 0.00155 0.00378 -0.00110
F11 -0.00071 0.00321 -0.00184
F12 0.00112 0.00482 -0.00289
F13 0.00580 -0.01942 0.01207
F14 0.00118 0.00012 -0.00276
F15 0.00155 0.00428 0.00190
F16 -0.00187 0.00665 -0.00522
F17 -0.00298 0.00499 0.00203
F18 -0.00156 0.00018 0.00124
F19 -0.00370 -0.00265 -0.00580
F20 -0.00029 0.00200 -0.00128
F21 -0.03179 -0.05052 -0.00086
F22 0.00006 -0.00496 0.00071
F23 -0.00121 -0.00234 0.00139
F24 0.00024 -0.00067 0.00087
F25 0.00307 0.00073 0.00389
F26 0.00112 -0.00387 0.00015
F27 0.00041 -0.00204 0.00134
F28 0.00162 0.00101 -0.00035
F29 0.00252 -0.01659 -0.00854
F30 -0.00124 -0.01824 0.00106
F31 0.00052 -0.00046 0.00131
F32 -0.00051 -0.00080 0.00196
F33 0.00270 0.00692 -0.00007
F34 -0.00051 0.00106 0.00165
F35 0.00033 0.00146 -0.00153
F36 -0.00213 -0.00494 -0.00026
Mg1 0.00065 -0.00538 -0.00247
Mg2 0.00182 0.00122 0.00565
Mg3 0.05415 0.18279 -0.02652
Mg4 -0.01069 -0.01711 0.00056
K1 0.00018 -0.00171 -0.00004
K2 -0.00176 -0.00533 0.00011
K3 0.00211 -0.00044 0.00195
K4 -0.00220 -0.00121 -0.00810
K5 -0.00780 0.00917 -0.00099
K6 -0.00127 0.00173 -0.00818
K7 -0.00124 -0.00084 0.00037
K8 0.00074 0.00030 0.00142
K9 -0.00285 -0.00004 0.00992
K10 0.00711 -0.01199 -0.00116
K11 -0.00024 -0.00172 0.00000
K12 0.00029 0.00034 0.00013
Zn1 -0.00194 -0.00281 0.00334
Zn2 0.00047 0.00483 -0.00569
Zn3 -0.00037 0.00072 -0.00028
Sn1 -0.00105 -0.00030 0.03380
Sn2 0.00482 -0.01088 -0.00228
Sn3 -0.00056 0.00274 0.00371
Sn4 0.00070 -0.00765 -0.00019
Sn5 0.00304 0.00131 -0.00521

Mg3 moved by 0.00258 0.00396 0.01423
F1 0.00129 -0.00175 0.00311
F2 -0.00058 -0.00071 -0.00301
F3 0.00012 0.00148 -0.00106
F4 0.03472 -0.01890 0.04897
F5 -0.00344 0.00275 0.00387
F6 -0.00046 -0.00250 0.00004
F7 -0.00037 0.00068 -0.00239
F8 0.00008 0.00015 -0.00568
F9 0.00958 0.00961 0.02206
F10 0.00174 0.00257 -0.00124
F11 -0.00071 0.00287 -0.00261
F12 0.00084 0.00559 -0.00119
F13 0.03022 -0.00947 0.03690
F14 0.00024 0.00002 -0.00288
F15 -0.00022 -0.00111 0.00077
F16 0.00019 -0.00107 0.00240
F17 -0.00048 -0.00007 0.00149
F18 -0.00388 0.00377 0.00488
F19 0.00122 -0.00063 -0.00737
F20 0.00066 0.00106 -0.00173
F21 0.01289 0.01651 0.01631
F22 0.00097 -0.00033 -0.00258
F23 -0.00119 -0.00228 -0.00305
F24 -0.00003 -0.00421 -0.00198
F25 0.00049 -0.00247 0.00169
F26 -0.00058 0.00066 -0.00714
F27 0.00013 0.00001 -0.00564
F28 0.00012 0.00170 0.00265
F29 -0.01449 0.01188 0.03690
F30 -0.00357 0.01012 0.02100
F31 0.00164 -0.00181 -0.00390
F32 0.00212 -0.00263 -0.00522
F33 0.00010 -0.00120 0.00136
F34 -0.00042 -0.00396 -0.00231
F35 0.00047 0.00155 -0.00295
F36 -0.00327 -0.00192 -0.00177
Mg1 -0.00047 0.00125 0.00050
Mg2 0.00743 -0.00812 0.00757
Mg3 -0.05055 -0.01830 -0.20930
Mg4 0.00384 0.00505 -0.00498
K1 0.00046 0.00081 -0.00081
K2 -0.00048 0.00178 -0.00296
K3 0.00220 -0.00026 0.00305
K4 0.00400 0.00811 0.01094
K5 0.00451 -0.00270 -0.00978
K6 0.00415 0.00562 0.00958
K7 -0.00121 -0.00110 0.00413
K8 0.00116 -0.00109 0.00159
K9 -0.00508 -0.00735 0.00441
K10 -0.00205 0.00287 -0.00664
K11 0.00010 0.00130 0.00114
K12 0.00026 0.00009 0.00411
Zn1 -0.00220 -0.00230 0.00505
Zn2 -0.00678 0.00755 0.01051
Zn3 -0.00029 0.00017 0.00839
Sn1 -0.01546 -0.02393 0.01300
Sn2 0.00066 -0.00017 -0.01045
Sn3 -0.00119 0.00203 0.01131
Sn4 -0.00049 0.00029 -0.00291
Sn5 -0.00868 0.01243 0.01324

Mg3 moved by -0.00258 -0.00396 -0.01423
F1 -0.00104 0.00126 -0.00131
F2 0.00060 0.00031 0.00275
F3 0.00139 -0.00125 0.00305
F4 -0.03216 0.01622 -0.04637
F5 0.00406 -0.00210 -0.00381
F6 -0.00008 0.00303 -0.00062
F7 -0.00140 0.00132 0.00118
F8 -0.00069 -0.00090 0.00529
F9 -0.01024 -0.01307 -0.01882
F10 0.00029 -0.00042 -0.00013
F11 -0.00105 0.00176 0.00042
F12 0.00044 -0.00278 0.00030
F13 -0.03001 0.00934 -0.03671
F14 0.00141 0.00073 0.00306
F15 0.00038 0.00308 0.00047
F16 -0.00103 0.00111 -0.00354
F17 0.00032 0.00102 -0.00105
F18 0.00269 -0.00738 -0.00218
F19 -0.00144 -0.00052 0.00518
F20 -0.00048 0.00015 0.00075
F21 -0.01268 -0.01694 -0.01465
F22 -0.00036 -0.00231 0.00229
F23 -0.00051 -0.00025 0.00345
F24 0.00110 0.00110 0.00177
F25 -0.00099 0.00267 -0.00143
F26 0.00184 -0.00288 0.00500
F27 -0.00034 0.00001 0.00446
F28 0.00020 -0.00155 -0.00302
F29 0.01287 -0.01246 -0.03454
F30 0.00580 -0.01390 -0.01968
F31 -0.00031 0.00120 0.00372
F32 -0.00275 0.00143 0.00615
F33 0.00153 0.00242 -0.00144
F34 0.00007 0.00388 0.00187
F35 -0.00002 0.00079 0.00086
F36 0.00131 0.00006 0.00218
Mg1 0.00012 -0.00318 -0.00228
Mg2 -0.00746 0.00760 -0.00765
Mg3 0.04984 0.02120 0.20405
Mg4 -0.00409 -0.00601 0.00670
K1 0.00014 0.00052 -0.00040
K2 -0.00087 -0.00055 0.00212
K3 0.00208 0.00141 -0.00120
K4 -0.00450 -0.00945 -0.00938
K5 -0.00495 0.00196 0.00857
K6 -0.00404 -0.00535 -0.01000
K7 -0.00115 -0.00183 -0.00266
K8 0.00018 0.00277 -0.00134
K9 0.00413 0.00688 -0.00375
K10 0.00265 -0.00330 0.00589
K11 -0.00009 -0.00015 -0.00034
K12 0.00022 -0.00067 -0.00273
Zn1 -0.00126 -0.00034 -0.00150
Zn2 0.00589 -0.00311 -0.01047
Zn3 0.00012 -0.00141 -0.00700
Sn1 0.01361 0.03084 -0.01628
Sn2 0.00081 0.00042 0.00559
Sn3 0.00018 -0.00092 -0.00696
Sn4 0.00109 -0.00066 -0.00100
Sn5 0.00863 -0.01088 -0.01350

Mg4 moved by 0.01500 0.00000 0.00002
F1 -0.00398 0.00053 -0.00025
F2 0.00064 -0.00046 0.00250
F3 0.00117 -0.00012 0.00385
F4 -0.00520 0.00021 -0.00094
F5 0.02010 -0.00369 -0.00700
F6 0.01804 -0.00246 -0.00504
F7 -0.00157 0.00109 -0.00026
F8 -0.00100 -0.00031 0.00021
F9 -0.00076 -0.00190 0.00166
F10 0.00134 0.00356 0.00085
F11 -0.00072 0.00229 -0.00083
F12 -0.00428 -0.00014 -0.00006
F13 0.00037 -0.00356 0.00265
F14 0.00076 0.00059 -0.00028
F15 0.00137 0.00335 -0.00005
F16 0.01105 0.00126 -0.00041
F17 -0.00444 0.00250 0.00120
F18 -0.00028 -0.00264 0.00091
F19 -0.00011 -0.00089 -0.00129
F20 0.00110 0.00033 -0.00282
F21 0.03005 0.02390 0.00100
F22 0.00101 0.00149 -0.00170
F23 -0.00055 -0.00102 0.00043
F24 0.00056 -0.00168 0.00021
F25 0.02059 -0.00588 0.01027
F26 -0.00026 -0.00069 -0.00158
F27 0.00014 -0.00025 -0.00092
F28 -0.00230 -0.00031 -0.00129
F29 0.00093 -0.00382 -0.00170
F30 -0.00465 -0.00080 0.00310
F31 0.00162 -0.00075 -0.00265
F32 -0.00057 -0.00012 0.00076
F33 0.02990 0.02194 0.00031
F34 -0.00537 -0.00204 -0.00010
F35 0.00046 0.00081 -0.00153
F36 -0.00064 0.00164 0.00141
Mg1 0.00716 -0.00475 -0.00808
Mg2 0.00776 -0.00395 -0.00684
Mg3 0.00707 0.01020 -0.00199
Mg4 -0.16134 -0.03484 -0.00364
K1 -0.00092 0.00384 -0.00528
K2 -0.00305 -0.00453 -0.00037
K3 0.00247 0.00069 0.00075
K4 -0.00007 -0.00097 0.00070
K5 -0.00209 -0.00577 -0.00036
K6 -0.00226 0.00304 -0.00479
K7 -0.00127 -0.00169 0.00109
K8 0.00085 0.00048 0.00035
K9 -0.00308 0.00251 0.00508
K10 0.02676 0.00004 0.00009
K11 -0.00242 0.00324 0.00494
K12 0.00063 -0.00034 0.00046
Zn1 -0.00295 -0.00054 0.00157
Zn2 0.00752 -0.00197 0.00746
Zn3 -0.00132 -0.00007 0.00073
Sn1 -0.00028 0.00406 -0.00181
Sn2 0.00948 0.00701 -0.00121
Sn3 -0.00032 -0.00018 0.00292
Sn4 0.00838 -0.00803 0.00711
Sn5 -0.00123 0.00051 -0.00014

Mg4 moved by -0.01500 0.00000 -0.00002
F1 0.00424 -0.00100 0.00206
F2 -0.00061 0.00004 -0.00277
F3 0.00034 0.00035 -0.00186
F4 0.00534 -0.00103 0.00135
F5 -0.02046 0.00507 0.00834
F6 -0.01757 0.00232 0.00327
F7 -0.00020 0.00091 -0.00094
F8 0.00040 -0.00047 -0.00059
F9 0.00012 -0.00157 0.00174
F10 0.00071 -0.00141 -0.00222
F11 -0.00104 0.00234 -0.00136
F12 0.00558 0.00297 -0.00088
F13 0.00158 0.00168 -0.00013
F14 0.00090 0.00017 0.00046
F15 -0.00120 -0.00136 0.00130
F16 -0.01127 -0.00169 0.00016
F17 0.00428 -0.00150 -0.00081
F18 -0.00092 -0.00096 0.00180
F19 -0.00010 -0.00024 -0.00088
F20 -0.00091 0.00087 0.00184
F21 -0.02840 -0.02189 0.00051
F22 -0.00042 -0.00411 0.00141
F23 -0.00114 -0.00150 -0.00002
F24 0.00049 -0.00143 -0.00041
F25 -0.02200 0.00683 -0.01139
F26 0.00153 -0.00152 -0.00056
F27 -0.00038 0.00028 -0.00027
F28 0.00259 0.00044 0.00092
F29 -0.00025 0.00182 0.00169
F30 0.00535 -0.00205 0.00006
F31 -0.00030 0.00013 0.00247
F32 -0.00007 -0.00108 0.00016
F33 -0.02938 -0.02288 -0.00048
F34 0.00502 0.00195 -0.00029
F35 -0.00001 0.00152 -0.00056
F36 -0.00131 -0.00351 -0.00101
Mg1 -0.00753 0.00282 0.00625
Mg2 -0.00779 0.00349 0.00683
Mg3 -0.00817 -0.00708 -0.00275
Mg4 0.16133 0.03352 0.00580
K1 0.00156 -0.00252 0.00409
K2 0.00165 0.00579 -0.00047
K3 0.00181 0.00047 0.00111
K4 -0.00051 -0.00051 0.00070
K5 0.00170 0.00503 -0.00087
K6 0.00242 -0.00268 0.00451
K7 -0.00109 -0.00125 0.00037
K8 0.00049 0.00120 -0.00011
K9 0.00213 -0.00291 -0.00442
K10 -0.02620 -0.00052 -0.00090
K11 0.00248 -0.00207 -0.00414
K12 -0.00015 -0.00023 0.00091
Zn1 -0.00050 -0.00210 0.00197
Zn2 -0.00837 0.00642 -0.00745
Zn3 0.00115 -0.00115 0.00065
Sn1 -0.00168 0.00261 -0.00151
Sn2 -0.00794 -0.00675 -0.00364
Sn3 -0.00069 0.00127 0.00144
Sn4 -0.00783 0.00764 -0.01096
Sn5 0.00122 0.00103 -0.00007

Mg4 moved by 0.00444 0.01433 -0.00001
F1 -0.00160 -0.00112 -0.00088
F2 -0.00004 0.00119 -0.00141
F3 0.00069 0.00132 -0.00078
F4 -0.00284 -0.00150 -0.00274
F5 0.00266 0.01769 0.00199
F6 0.00268 0.01712 0.00084
F7 -0.00085 0.00120 -0.00184
F8 -0.00036 -0.00040 -0.00165
F9 -0.00052 -0.00592 0.00205
F10 0.00135 -0.00025 -0.00276
F11 -0.00086 0.00230 -0.00059
F12 0.00186 0.00516 -0.00099
F13 -0.00158 -0.00734 0.00458
F14 0.00072 -0.00003 0.00074
F15 0.00212 -0.00024 0.00364
F16 0.00250 0.01239 -0.00092
F17 -0.00077 0.00024 0.00270
F18 0.00117 -0.00564 -0.00073
F19 -0.00047 -0.00114 0.00010
F20 -0.00037 0.00216 0.00078
F21 0.03230 0.05246 0.00150
F22 0.00092 -0.00297 0.00194
F23 -0.00123 -0.00193 0.00075
F24 -0.00034 -0.00326 0.00031
F25 0.00077 0.01663 -0.00315
F26 0.00112 -0.00225 0.00064
F27 0.00041 -0.00129 -0.00068
F28 -0.00370 -0.00497 -0.00225
F29 0.00185 -0.00835 -0.00415
F30 -0.00242 -0.00351 0.00524
F31 0.00046 0.00096 0.00120
F32 -0.00028 -0.00094 0.00095
F33 0.02966 0.04872 0.00159
F34 0.00130 0.00354 -0.00018
F35 0.00050 0.00212 -0.00228
F36 -0.00180 -0.00425 -0.00121
Mg1 -0.00161 -0.00301 0.00344
Mg2 -0.00149 -0.00150 0.00516
Mg3 0.01014 0.01812 -0.00210
Mg4 -0.08055 -0.19163 -0.00142
K1 0.00241 0.00066 -0.00797
K2 -0.00612 0.01197 0.00095
K3 0.00213 0.00012 0.00146
K4 -0.00017 0.00155 0.00088
K5 -0.00584 0.01085 -0.00159
K6 0.00212 0.00029 -0.00894
K7 -0.00120 -0.00073 -0.00026
K8 0.00062 0.00270 0.00049
K9 0.00134 -0.00045 0.00987
K10 0.00821 -0.01008 -0.00048
K11 0.00173 -0.00023 0.00855
K12 0.00022 -0.00061 0.00106
Zn1 -0.00157 -0.00245 0.00278
Zn2 -0.00278 0.00144 -0.00538
Zn3 0.00009 -0.00148 0.00164
Sn1 -0.00043 0.01075 -0.00371
Sn2 0.01196 0.01703 0.00066
Sn3 -0.00049 0.00225 -0.00003
Sn4 -0.00295 -0.00066 -0.00908
Sn5 -0.00077 0.00722 0.00100

Mg4 moved by -0.00444 -0.01433 0.00001
F1 0.00188 0.00060 0.00270
F2 0.00006 -0.00160 0.00113
F3 0.00082 -0.00109 0.00279
F4 0.00295 0.00073 0.00315
F5 -0.00200 -0.01711 -0.00200
F6 -0.00328 -0.01654 -0.00133
F7 -0.00092 0.00079 0.00064
F8 -0.00025 -0.00037 0.00127
F9 -0.00011 0.00246 0.00135
F10 0.00067 0.00238 0.00140
F11 -0.00090 0.00232 -0.00160
F12 -0.00057 -0.00236 0.00009
F13 0.00351 0.00544 -0.00203
F14 0.00094 0.00078 -0.00055
F15 -0.00199 0.00222 -0.00244
F16 -0.00335 -0.01234 -0.00024
F17 0.00064 0.00068 -0.00230
F18 -0.00237 0.00205 0.00345
F19 0.00027 0.00001 -0.00226
F20 0.00055 -0.00096 -0.00175
F21 -0.02753 -0.04702 0.00008
F22 -0.00031 0.00037 -0.00222
F23 -0.00046 -0.00059 -0.00034
F24 0.00138 0.00016 -0.00052
F25 -0.00124 -0.01656 0.00351
F26 0.00015 0.00005 -0.00278
F27 -0.00064 0.00132 -0.00052
F28 0.00398 0.00510 0.00189
F29 -0.00117 0.00631 0.00411
F30 0.00309 0.00072 -0.00209
F31 0.00087 -0.00157 -0.00140
F32 -0.00035 -0.00027 -0.00004
F33 -0.03260 -0.05353 -0.00196
F34 -0.00164 -0.00363 -0.00026
F35 -0.00006 0.00021 0.00019
F36 -0.00015 0.00239 0.00161
Mg1 0.00123 0.00115 -0.00520
Mg2 0.00147 0.00098 -0.00524
Mg3 -0.01110 -0.01496 -0.00264
Mg4 0.08057 0.19131 0.00324
K1 -0.00182 0.00069 0.00684
K2 0.00487 -0.01086 -0.00181
K3 0.00215 0.00104 0.00039
K4 -0.00041 -0.00304 0.00053
K5 0.00532 -0.01149 0.00034
K6 -0.00192 0.00004 0.00860
K7 -0.00116 -0.00220 0.00173
K8 0.00072 -0.00101 -0.00027
K9 -0.00225 0.00001 -0.00915
K10 -0.00760 0.00961 -0.00032
K11 -0.00171 0.00143 -0.00781
K12 0.00026 0.00004 0.00032
Zn1 -0.00188 -0.00018 0.00076
Zn2 0.00192 0.00293 0.00545
Zn3 -0.00025 0.00025 -0.00025
Sn1 -0.00150 -0.00409 0.00036
Sn2 -0.01051 -0.01675 -0.00550
Sn3 -0.00052 -0.00116 0.00437
Sn4 0.00352 0.00039 0.00515
Sn5 0.00074 -0.00566 -0.00118

Mg4 moved by 0.00258 0.00396 0.01423
F1 0.00209 -0.00405 0.00354
F2 -0.00022 -0.00027 -0.00586
F3 0.00072 -0.00005 -0.00445
F4 0.00111 -0.00311 0.00196
F5 -0.00573 0.01050 0.02528
F6 -0.00143 0.00652 0.01859
F7 -0.00011 -0.00070 -0.00420
F8 0.00013 -0.00191 -0.00365
F9 -0.00042 -0.00297 0.00380
F10 0.00164 -0.00287 -0.00324
F11 -0.00053 0.00268 -0.00332
F12 0.00139 0.00352 -0.00267
F13 0.00038 -0.00201 0.00350
F14 0.00058 0.00058 -0.00162
F15 0.00113 0.00533 0.00146
F16 0.00194 0.00514 0.01244
F17 -0.00412 0.00351 0.00529
F18 -0.00097 -0.00352 0.00272
F19 0.00020 -0.00068 -0.00356
F20 0.00003 0.00128 -0.00516
F21 0.01168 0.01693 0.01567
F22 0.00040 0.00298 -0.00160
F23 -0.00005 0.00012 -0.00186
F24 0.00040 -0.00079 -0.00046
F25 0.01116 -0.00249 0.02702
F26 -0.00078 0.00130 -0.00441
F27 -0.00047 -0.00085 -0.00287
F28 -0.00062 -0.00137 0.00031
F29 0.00037 -0.00415 0.00016
F30 -0.00335 0.00116 0.00562
F31 0.00142 -0.00026 -0.00550
F32 -0.00008 -0.00040 -0.00076
F33 0.01210 0.01761 0.01578
F34 -0.00040 0.00046 -0.00283
F35 -0.00056 -0.00040 -0.00457
F36 -0.00119 -0.00555 -0.00164
Mg1 -0.00646 0.00507 0.00818
Mg2 -0.00658 0.00562 0.00827
Mg3 0.00337 0.00706 -0.00822
Mg4 -0.04084 -0.05776 -0.13913
K1 -0.00302 -0.00565 0.00279
K2 -0.00254 0.00541 -0.00598
K3 0.00214 0.00128 0.00430
K4 -0.00039 -0.00007 0.00098
K5 -0.00175 0.00132 -0.00677
K6 -0.00389 -0.00686 0.00462
K7 -0.00119 -0.00247 0.00302
K8 0.00034 0.00130 0.00110
K9 0.00454 0.00782 0.01177
K10 0.00449 -0.00311 -0.01079
K11 0.00466 0.00788 0.01111
K12 0.00024 0.00017 0.00410
Zn1 -0.00222 0.00006 0.00883
Zn2 0.00740 -0.00617 0.00878
Zn3 -0.00026 0.00023 0.00830
Sn1 -0.00017 0.00427 -0.00225
Sn2 0.00527 0.00612 -0.00816
Sn3 -0.00056 -0.00172 0.00764
Sn4 0.00929 -0.01445 0.00700
Sn5 0.00027 0.00342 0.00100

Mg4 moved by -0.00258 -0.00396 -0.01423
F1 -0.00183 0.00356 -0.00175
F2 0.00023 -0.00015 0.00561
F3 0.00081 0.00027 0.00643
F4 -0.00097 0.00233 -0.00151
F5 0.00485 -0.00887 -0.02363
F6 0.00215 -0.00678 -0.02053
F7 -0.00165 0.00270 0.00299
F8 -0.00074 0.00113 0.00328
F9 -0.00022 -0.00049 -0.00040
F10 0.00038 0.00503 0.00186
F11 -0.00123 0.00196 0.00112
F12 -0.00011 -0.00070 0.00178
F13 0.00158 0.00014 -0.00098
F14 0.00108 0.00017 0.00180
F15 -0.00097 -0.00333 -0.00022
F16 -0.00164 -0.00594 -0.01207
F17 0.00395 -0.00256 -0.00485
F18 -0.00024 -0.00006 -0.00002
F19 -0.00041 -0.00046 0.00138
F20 0.00014 -0.00005 0.00417
F21 -0.01096 -0.01671 -0.01441
F22 0.00020 -0.00561 0.00130
F23 -0.00165 -0.00265 0.00226
F24 0.00065 -0.00231 0.00026
F25 -0.01332 0.00392 -0.02864
F26 0.00205 -0.00352 0.00227
F27 0.00024 0.00085 0.00169
F28 0.00090 0.00151 -0.00068
F29 0.00030 0.00214 -0.00014
F30 0.00407 -0.00396 -0.00251
F31 -0.00008 -0.00037 0.00532
F32 -0.00056 -0.00080 0.00169
F33 -0.01075 -0.01679 -0.01563
F34 0.00006 -0.00056 0.00238
F35 0.00100 0.00272 0.00248
F36 -0.00075 0.00366 0.00205
Mg1 0.00614 -0.00699 -0.00996
Mg2 0.00650 -0.00609 -0.00835
Mg3 -0.00445 -0.00403 0.00344
Mg4 0.04134 0.05627 0.14089
K1 0.00359 0.00692 -0.00398
K2 0.00118 -0.00413 0.00518
K3 0.00214 -0.00013 -0.00244
K4 -0.00019 -0.00142 0.00041
K5 0.00133 -0.00211 0.00553
K6 0.00413 0.00728 -0.00491
K7 -0.00117 -0.00046 -0.00155
K8 0.00100 0.00038 -0.00085
K9 -0.00535 -0.00809 -0.01093
K10 -0.00387 0.00264 0.01000
K11 -0.00473 -0.00684 -0.01048
K12 0.00023 -0.00074 -0.00273
Zn1 -0.00125 -0.00272 -0.00527
Zn2 -0.00831 0.01063 -0.00872
Zn3 0.00010 -0.00144 -0.00693
Sn1 -0.00178 0.00238 -0.00104
Sn2 -0.00375 -0.00578 0.00334
Sn3 -0.00045 0.00282 -0.00328
Sn4 -0.00866 0.01402 -0.01089
Sn5 -0.00030 -0.00185 -0.00123

K1 moved by 0.01500 0.00000 0.00002
F1 0.00002 -0.00012 0.00054
F2 -0.00006 -0.00012 -0.00003
F3 0.00336 0.00049 0.00177
F4 -0.00014 0.00026 -0.00014
F5 0.00332 0.00018 -0.00053
F6 -0.00057 0.00024 0.00032
F7 -0.00070 0.00104 -0.00060
F8 -0.00069 0.00026 0.00021
F9 -0.00017 -0.00154 0.00184
F10 0.00094 0.00113 -0.00041
F11 0.00190 0.00283 -0.00071
F12 0.00023 -0.00224 0.00001
F13 0.00100 -0.00106 0.00123
F14 -0.00026 -0.00015 0.00006
F15 0.00413 -0.00849 -0.00476
F16 -0.00307 0.00071 -0.00172
F17 -0.00287 -0.00077 0.00024
F18 -0.00026 -0.00195 0.00067
F19 0.00005 -0.00072 -0.00149
F20 0.00074 0.00328 0.00126
F21 0.00005 -0.00063 0.00104
F22 0.00027 -0.00139 -0.00008
F23 -0.00056 -0.00092 0.00020
F24 0.00191 -0.00067 -0.00098
F25 -0.00001 0.00000 0.00022
F26 0.00032 -0.00080 -0.00152
F27 -0.00006 -0.00033 -0.00047
F28 -0.00038 -0.00008 -0.00025
F29 0.00044 -0.00124 -0.00002
F30 0.00032 -0.00132 0.00145
F31 0.00069 -0.00040 -0.00009
F32 -0.00117 -0.00020 0.00101
F33 0.00349 0.00090 0.00046
F34 -0.00018 0.00003 -0.00032
F35 -0.00009 0.00043 -0.00135
F36 -0.00096 -0.00109 0.00024
Mg1 0.00011 -0.00108 -0.00099
Mg2 -0.00126 -0.00522 0.00018
Mg3 -0.00026 0.00158 -0.00226
Mg4 -0.00141 0.00209 -0.00313
K1 -0.04642 0.00610 0.00118
K2 0.00023 -0.00020 -0.00222
K3 0.00349 -0.00016 -0.00061
K4 -0.00051 -0.00192 0.00083
K5 -0.00027 -0.00032 -0.00058
K6 0.00009 0.00022 -0.00018
K7 -0.00146 -0.00084 -0.00007
K8 0.00066 0.00087 0.00006
K9 0.00076 0.00197 0.00041
K10 0.00138 -0.00113 0.00140
K11 -0.00009 0.00055 0.00039
K12 0.00018 -0.00037 0.00060
Zn1 -0.00474 0.00099 0.00527
Zn2 -0.00043 0.00221 0.00012
Zn3 0.00016 -0.00054 0.00049
Sn1 -0.00106 0.00350 -0.00155
Sn2 0.00003 0.00214 0.00089
Sn3 0.00090 -0.00018 0.00326
Sn4 0.03787 0.00149 -0.00131
Sn5 0.00112 0.00273 -0.00005

K1 moved by -0.01500 0.00000 -0.00002
F1 0.00023 -0.00038 0.00127
F2 0.00008 -0.00029 -0.00023
F3 -0.00185 -0.00025 0.00023
F4 0.00027 -0.00105 0.00058
F5 -0.00269 0.00049 0.00056
F6 0.00003 0.00029 -0.00087
F7 -0.00107 0.00096 -0.00059
F8 0.00009 -0.00104 -0.00059
F9 -0.00047 -0.00192 0.00156
F10 0.00109 0.00102 -0.00096
F11 -0.00364 0.00182 -0.00146
F12 0.00074 0.00529 -0.00093
F13 0.00095 -0.00082 0.00131
F14 0.00192 0.00091 0.00011
F15 -0.00337 0.00995 0.00579
F16 0.00246 -0.00060 0.00047
F17 0.00268 0.00175 0.00022
F18 -0.00094 -0.00165 0.00205
F19 -0.00025 -0.00042 -0.00070
F20 -0.00020 -0.00194 -0.00205
F21 0.00047 0.00056 0.00043
F22 0.00032 -0.00124 -0.00020
F23 -0.00113 -0.00158 0.00021
F24 -0.00088 -0.00247 0.00077
F25 -0.00049 0.00020 0.00006
F26 0.00095 -0.00141 -0.00062
F27 -0.00017 0.00035 -0.00072
F28 0.00067 0.00021 -0.00011
F29 0.00024 -0.00076 0.00000
F30 0.00039 -0.00149 0.00168
F31 0.00063 -0.00021 -0.00008
F32 0.00054 -0.00100 -0.00009
F33 -0.00185 0.00031 -0.00056
F34 -0.00016 -0.00010 -0.00011
F35 0.00054 0.00190 -0.00074
F36 -0.00099 -0.00077 0.00016
Mg1 -0.00045 -0.00083 -0.00082
Mg2 0.00127 0.00474 -0.00022
Mg3 -0.00080 0.00150 -0.00248
Mg4 0.00108 -0.00309 0.00482
K1 0.04622 -0.00463 -0.00224
K2 -0.00159 0.00144 0.00137
K3 0.00079 0.00133 0.00249
K4 -0.00009 0.00044 0.00057
K5 -0.00016 -0.00042 -0.00065
K6 0.00011 0.00015 -0.00011
K7 -0.00088 -0.00208 0.00152
K8 0.00069 0.00082 0.00017
K9 -0.00168 -0.00235 0.00026
K10 -0.00074 0.00067 -0.00221
K11 0.00011 0.00061 0.00040
K12 0.00030 -0.00020 0.00077
Zn1 0.00121 -0.00365 -0.00175
Zn2 -0.00046 0.00223 -0.00010
Zn3 -0.00032 -0.00068 0.00089
Sn1 -0.00089 0.00317 -0.00177
Sn2 0.00150 -0.00186 -0.00576
Sn3 -0.00192 0.00126 0.00113
Sn4 -0.03731 -0.00197 -0.00257
Sn5 -0.00110 -0.00118 -0.00014

K1 moved by 0.00444 0.01433 -0.00001
F1 -0.00076 0.00134 -0.00057
F2 0.00006 -0.00056 -0.00035
F3 0.00074 -0.00094 -0.00252
F4 0.00091 -0.00219 0.00081
F5 0.00073 -0.00067 0.00258
F6 -0.00051 0.00085 0.00036
F7 -0.00052 0.00097 -0.00206
F8 0.00050 -0.00214 -0.00090
F9 -0.00020 -0.00267 0.00136
F10 0.00108 0.00153 -0.00126
F11 0.00040 0.00637 -0.00163
F12 0.00346 0.00660 -0.00104
F13 0.00090 -0.00168 0.00137
F14 0.00124 0.00151 0.00068
F15 -0.00088 0.00710 0.00213
F16 -0.00328 0.00466 -0.00200
F17 -0.00162 0.00192 0.00052
F18 0.00025 -0.00211 -0.00071
F19 -0.00035 -0.00031 -0.00033
F20 -0.00130 0.00580 0.00120
F21 -0.00058 -0.00125 0.00177
F22 0.00024 -0.00181 0.00042
F23 -0.00081 -0.00246 0.00062
F24 -0.00175 0.00316 -0.00333
F25 0.00001 -0.00017 0.00164
F26 0.00097 -0.00188 -0.00018
F27 0.00024 -0.00272 0.00054
F28 -0.00132 -0.00084 -0.00094
F29 0.00099 -0.00317 -0.00070
F30 0.00038 -0.00215 0.00215
F31 0.00061 -0.00094 0.00016
F32 -0.00103 -0.00107 0.00112
F33 0.00206 0.00481 0.00112
F34 -0.00020 -0.00021 -0.00010
F35 -0.00071 -0.00009 -0.00187
F36 -0.00211 -0.00583 0.00055
Mg1 -0.00004 -0.00145 -0.00013
Mg2 -0.00584 0.01032 0.00000
Mg3 -0.00066 0.00398 -0.00284
Mg4 0.00256 -0.00072 -0.00697
K1 -0.00831 -0.03324 -0.00259
K2 -0.00105 -0.00035 0.00068
K3 0.00151 -0.00031 0.00237
K4 -0.00150 0.00254 0.00073
K5 -0.00017 0.00139 -0.00114
K6 0.00016 0.00067 -0.00067
K7 -0.00069 -0.00046 -0.00235
K8 0.00069 0.00045 0.00057
K9 0.00219 0.00385 0.00050
K10 -0.00062 -0.00101 -0.00211
K11 -0.00003 0.00025 0.00073
K12 0.00027 0.00134 0.00103
Zn1 0.00020 -0.00139 0.01096
Zn2 -0.00071 0.00325 -0.00105
Zn3 -0.00025 0.00196 0.00069
Sn1 -0.00130 0.00411 -0.00158
Sn2 0.00271 -0.00018 0.00353
Sn3 -0.00083 0.00011 0.00037
Sn4 0.00812 -0.01422 -0.00286
Sn5 0.00578 0.01037 0.00092

K1 moved by -0.00444 -0.01433 0.00001
F1 0.00102 -0.00185 0.00238
F2 -0.00003 0.00014 0.00008
F3 0.00077 0.00136 0.00456
F4 -0.00076 0.00141 -0.00037
F5 -0.00009 0.00159 -0.00264
F6 -0.00004 -0.00032 -0.00093
F7 -0.00125 0.00103 0.00085
F8 -0.00110 0.00137 0.00052
F9 -0.00044 -0.00080 0.00205
F10 0.00096 0.00062 -0.00010
F11 -0.00215 -0.00172 -0.00055
F12 -0.00222 -0.00374 0.00014
F13 0.00105 -0.00020 0.00117
F14 0.00041 -0.00076 -0.00049
F15 0.00115 -0.00516 -0.00091
F16 0.00253 -0.00454 0.00078
F17 0.00147 -0.00100 -0.00011
F18 -0.00146 -0.00149 0.00344
F19 0.00015 -0.00082 -0.00184
F20 0.00165 -0.00451 -0.00207
F21 0.00109 0.00119 -0.00029
F22 0.00036 -0.00082 -0.00071
F23 -0.00090 -0.00007 -0.00022
F24 0.00263 -0.00721 0.00336
F25 -0.00051 0.00038 -0.00135
F26 0.00030 -0.00034 -0.00196
F27 -0.00048 0.00275 -0.00174
F28 0.00163 0.00097 0.00058
F29 -0.00031 0.00116 0.00069
F30 0.00033 -0.00066 0.00098
F31 0.00071 0.00033 -0.00034
F32 0.00041 -0.00014 -0.00022
F33 -0.00044 -0.00360 -0.00123
F34 -0.00013 0.00013 -0.00034
F35 0.00115 0.00242 -0.00023
F36 0.00017 0.00396 -0.00015
Mg1 -0.00031 -0.00047 -0.00166
Mg2 0.00568 -0.01071 -0.00005
Mg3 -0.00040 -0.00091 -0.00192
Mg4 -0.00281 -0.00033 0.00861
K1 0.00890 0.03497 0.00122
K2 -0.00031 0.00161 -0.00150
K3 0.00277 0.00145 -0.00052
K4 0.00093 -0.00404 0.00067
K5 -0.00026 -0.00212 -0.00010
K6 0.00004 -0.00031 0.00038
K7 -0.00166 -0.00246 0.00385
K8 0.00065 0.00124 -0.00034
K9 -0.00305 -0.00422 0.00017
K10 0.00123 0.00051 0.00133
K11 0.00005 0.00091 0.00007
K12 0.00020 -0.00191 0.00035
Zn1 -0.00365 -0.00131 -0.00735
Zn2 -0.00019 0.00118 0.00108
Zn3 0.00009 -0.00319 0.00071
Sn1 -0.00065 0.00256 -0.00175
Sn2 -0.00125 0.00051 -0.00845
Sn3 -0.00019 0.00101 0.00399
Sn4 -0.00760 0.01386 -0.00102
Sn5 -0.00587 -0.00890 -0.00113

K1 moved by 0.00258 0.00396 0.01423
F1 -0.00102 0.00037 -0.00135
F2 -0.00003 -0.00046 -0.00124
F3 0.00136 -0.00247 0.00258
F4 -0.00003 -0.00028 0.00103
F5 0.00031 0.00254 0.00330
F6 0.00041 0.00061 -0.00174
F7 -0.00001 -0.00072 -0.00362
F8 0.00010 -0.00118 0.00039
F9 -0.00017 -0.00245 0.00085
F10 0.00131 0.00082 -0.00243
F11 -0.00147 0.00215 -0.00021
F12 0.00146 0.00222 0.00283
F13 0.00130 -0.00119 0.00047
F14 0.00149 0.00080 -0.00081
F15 -0.00013 0.00429 0.00459
F16 0.00158 0.00046 0.00333
F17 -0.00315 -0.00020 0.00308
F18 0.00055 -0.00289 -0.00166
F19 -0.00100 -0.00055 -0.00271
F20 -0.00175 0.00394 0.00475
F21 0.00052 0.00063 0.00081
F22 0.00044 -0.00102 -0.00105
F23 -0.00050 -0.00063 0.00015
F24 0.00075 -0.00014 0.00225
F25 -0.00052 0.00131 -0.00133
F26 0.00010 -0.00044 -0.00246
F27 0.00038 -0.00089 0.00059
F28 -0.00252 -0.00176 -0.00165
F29 0.00017 -0.00137 0.00065
F30 0.00044 -0.00119 0.00095
F31 0.00090 -0.00044 -0.00101
F32 -0.00173 0.00062 0.00267
F33 0.00041 -0.00046 -0.00191
F34 -0.00019 0.00006 -0.00134
F35 -0.00088 -0.00077 -0.00177
F36 -0.00140 -0.00243 0.00133
Mg1 -0.00043 -0.00056 0.00252
Mg2 -0.00151 0.00182 -0.00563
Mg3 -0.00063 0.00169 -0.00252
Mg4 -0.00394 -0.00627 0.00421
K1 -0.00479 -0.01089 -0.02586
K2 -0.00226 0.00197 0.00149
K3 0.00023 0.00190 0.00263
K4 -0.00052 0.00010 -0.00049
K5 -0.00016 -0.00034 -0.00052
K6 0.00005 -0.00008 0.00079
K7 -0.00188 -0.00394 0.00195
K8 0.00050 0.00078 0.00280
K9 0.00033 0.00103 -0.00176
K10 0.00204 -0.00237 0.00103
K11 0.00007 0.00065 0.00269
K12 0.00023 0.00070 0.00107
Zn1 0.00293 0.00764 0.01143
Zn2 -0.00024 0.00162 0.00198
Zn3 -0.00007 0.00053 0.00093
Sn1 -0.00126 0.00436 0.00164
Sn2 0.00603 0.00724 0.00583
Sn3 0.00096 -0.00210 0.00325
Sn4 0.00602 -0.00478 -0.01509
Sn5 0.00084 0.00242 -0.00324

K1 moved by -0.00258 -0.00396 -0.01423
F1 0.00128 -0.00088 0.00315
F2 0.00005 0.00004 0.00098
F3 0.00017 0.00280 -0.00049
F4 0.00016 -0.00049 -0.00061
F5 0.00033 -0.00186 -0.00329
F6 -0.00096 -0.00009 0.00118
F7 -0.00175 0.00270 0.00241
F8 -0.00071 0.00041 -0.00075
F9 -0.00047 -0.00101 0.00253
F10 0.00073 0.00133 0.00106
F11 -0.00030 0.00253 -0.00133
F12 -0.00017 0.00059 -0.00372
F13 0.00065 -0.00068 0.00206
F14 0.00018 -0.00003 0.00100
F15 0.00033 -0.00231 -0.00334
F16 -0.00241 -0.00039 -0.00452
F17 0.00301 0.00113 -0.00271
F18 -0.00177 -0.00070 0.00439
F19 0.00079 -0.00058 0.00055
F20 0.00216 -0.00260 -0.00552
F21 0.00000 -0.00069 0.00065
F22 0.00016 -0.00161 0.00077
F23 -0.00119 -0.00188 0.00027
F24 0.00027 -0.00297 -0.00247
F25 0.00002 -0.00112 0.00161
F26 0.00117 -0.00177 0.00033
F27 -0.00061 0.00091 -0.00177
F28 0.00285 0.00191 0.00129
F29 0.00051 -0.00064 -0.00068
F30 0.00027 -0.00162 0.00217
F31 0.00043 -0.00018 0.00084
F32 0.00109 -0.00182 -0.00174
F33 0.00126 0.00171 0.00151
F34 -0.00015 -0.00014 0.00091
F35 0.00131 0.00308 -0.00032
F36 -0.00055 0.00056 -0.00092
Mg1 0.00007 -0.00134 -0.00432
Mg2 0.00146 -0.00235 0.00554
Mg3 -0.00042 0.00138 -0.00221
Mg4 0.00371 0.00532 -0.00248
K1 0.00504 0.01183 0.02431
K2 0.00093 -0.00074 -0.00232
K3 0.00403 -0.00073 -0.00078
K4 -0.00007 -0.00157 0.00190
K5 -0.00027 -0.00040 -0.00070
K6 0.00015 0.00044 -0.00107
K7 -0.00049 0.00099 -0.00050
K8 0.00084 0.00090 -0.00255
K9 -0.00124 -0.00144 0.00241
K10 -0.00144 0.00191 -0.00181
K11 -0.00005 0.00051 -0.00191
K12 0.00024 -0.00126 0.00030
Zn1 -0.00630 -0.01011 -0.00772
Zn2 -0.00066 0.00281 -0.00196
Zn3 -0.00009 -0.00175 0.00043
Sn1 -0.00069 0.00229 -0.00496
Sn2 -0.00465 -0.00708 -0.01082
Sn3 -0.00196 0.00317 0.00109
Sn4 -0.00545 0.00441 0.01120
Sn5 -0.00083 -0.00083 0.00305

K2 moved by 0.01500 0.00000 0.00002
F1 -0.00514 -0.00028 0.00078
F2 0.00029 -0.00041 0.00003
F3 0.00076 0.00013 0.00117
F4 0.00009 -0.00068 0.00034
F5 0.00012 0.00106 0.00044
F6 0.00303 0.00054 -0.00119
F7 -0.00132 0.00096 0.00002
F8 -0.00031 -0.00045 -0.00011
F9 0.00148 -0.00134 0.00083
F10 0.00390 0.00113 -0.00093
F11 -0.00093 0.00239 -0.00079
F12 0.00047 0.00124 -0.00059
F13 0.00032 -0.00118 0.00126
F14 0.00100 0.00048 -0.00025
F15 0.00250 0.00154 -0.00023
F16 0.00173 -0.00006 -0.00021
F17 0.00415 0.00478 0.00268
F18 -0.00265 -0.00342 0.00115
F19 -0.00062 -0.00080 -0.00167
F20 0.00067 0.00018 -0.00075
F21 0.00040 -0.00005 0.00072
F22 0.00057 -0.00100 -0.00009
F23 -0.00082 -0.00121 0.00023
F24 -0.00035 -0.00209 -0.00004
F25 -0.00044 0.00093 -0.00030
F26 0.00061 -0.00126 -0.00131
F27 -0.00036 0.00021 -0.00085
F28 0.00795 -0.01320 -0.00526
F29 -0.00040 -0.00085 0.00043
F30 0.00043 -0.00198 0.00156
F31 0.00065 -0.00019 -0.00025
F32 -0.00014 -0.00068 0.00017
F33 0.00384 -0.00498 -0.00051
F34 -0.00054 -0.00070 0.00001
F35 0.00017 0.00109 -0.00123
F36 -0.00076 -0.00069 0.00020
Mg1 -0.00052 0.00276 -0.00599
Mg2 0.00015 -0.00026 -0.00027
Mg3 0.00003 0.00251 -0.00254
Mg4 -0.00245 -0.00554 0.00069
K1 0.00122 0.00000 -0.00224
K2 -0.05637 0.01108 0.00040
K3 0.00205 0.00062 0.00081
K4 -0.00061 -0.00015 -0.00003
K5 -0.00039 -0.00162 -0.00052
K6 0.00005 0.00027 -0.00010
K7 -0.00116 -0.00154 0.00069
K8 0.00180 -0.00037 -0.00202
K9 -0.00052 -0.00021 0.00025
K10 0.00178 0.00141 -0.00027
K11 0.00137 -0.00092 0.00301
K12 0.00026 -0.00023 0.00066
Zn1 -0.00156 -0.00131 0.00165
Zn2 -0.00026 0.00229 0.00027
Zn3 -0.00016 -0.00059 0.00076
Sn1 -0.00137 0.00859 0.00269
Sn2 0.03881 0.00133 -0.00092
Sn3 -0.00063 0.00054 0.00268
Sn4 -0.00281 0.00159 0.00387
Sn5 0.00095 0.00056 0.00039

K2 moved by -0.01500 0.00000 -0.00002
F1 0.00548 -0.00022 0.00102
F2 -0.00027 0.00000 -0.00030
F3 0.00075 0.00010 0.00081
F4 0.00005 -0.00011 0.00009
F5 0.00050 -0.00041 -0.00040
F6 -0.00358 -0.00001 0.00063
F7 -0.00045 0.00103 -0.00122
F8 -0.00029 -0.00032 -0.00026
F9 -0.00214 -0.00216 0.00256
F10 -0.00185 0.00101 -0.00042
F11 -0.00083 0.00224 -0.00140
F12 0.00083 0.00158 -0.00032
F13 0.00161 -0.00070 0.00128
F14 0.00066 0.00027 0.00043
F15 -0.00229 0.00046 0.00139
F16 -0.00256 0.00014 -0.00092
F17 -0.00373 -0.00360 -0.00195
F18 0.00137 -0.00016 0.00159
F19 0.00040 -0.00033 -0.00051
F20 -0.00048 0.00102 -0.00023
F21 0.00012 -0.00001 0.00074
F22 0.00003 -0.00163 -0.00019
F23 -0.00088 -0.00131 0.00017
F24 0.00139 -0.00101 -0.00018
F25 -0.00007 -0.00074 0.00058
F26 0.00066 -0.00095 -0.00083
F27 0.00012 -0.00018 -0.00034
F28 -0.00684 0.01261 0.00472
F29 0.00108 -0.00115 -0.00045
F30 0.00028 -0.00084 0.00157
F31 0.00067 -0.00042 0.00007
F32 -0.00049 -0.00053 0.00074
F33 -0.00266 0.00658 0.00049
F34 0.00021 0.00062 -0.00044
F35 0.00027 0.00124 -0.00086
F36 -0.00119 -0.00117 0.00020
Mg1 0.00009 -0.00466 0.00418
Mg2 -0.00021 -0.00021 0.00022
Mg3 -0.00107 0.00057 -0.00221
Mg4 0.00225 0.00451 0.00099
K1 -0.00061 0.00133 0.00107
K2 0.05423 -0.00959 -0.00140
K3 0.00223 0.00054 0.00105
K4 0.00003 -0.00133 0.00142
K5 -0.00005 0.00088 -0.00072
K6 0.00015 0.00009 -0.00018
K7 -0.00119 -0.00140 0.00077
K8 -0.00047 0.00204 0.00223
K9 -0.00039 -0.00020 0.00042
K10 -0.00117 -0.00186 -0.00052
K11 -0.00132 0.00209 -0.00225
K12 0.00021 -0.00034 0.00072
Zn1 -0.00190 -0.00133 0.00189
Zn2 -0.00064 0.00215 -0.00025
Zn3 0.00000 -0.00064 0.00062
Sn1 -0.00049 -0.00194 -0.00601
Sn2 -0.03750 -0.00117 -0.00390
Sn3 -0.00039 0.00056 0.00168
Sn4 0.00331 -0.00198 -0.00776
Sn5 -0.00098 0.00097 -0.00057

K2 moved by 0.00444 0.01433 -0.00001
F1 -0.00390 0.00382 -0.00009
F2 0.00024 -0.00056 0.00151
F3 0.00080 -0.00013 0.00086
F4 0.00009 -0.00239 0.00081
F5 0.00098 -0.00115 -0.00065
F6 0.00041 0.00403 -0.00026
F7 -0.00116 0.00159 0.00006
F8 -0.00038 -0.00088 0.00015
F9 -0.00080 0.00021 -0.00173
F10 0.00190 0.00517 -0.00035
F11 -0.00076 0.00290 -0.00159
F12 0.00049 0.00136 -0.00120
F13 -0.00061 -0.00228 0.00123
F14 0.00104 0.00052 -0.00150
F15 0.00131 0.00408 0.00032
F16 -0.00175 -0.00037 -0.00606
F17 0.00180 0.00651 0.00245
F18 -0.00233 -0.00017 0.00142
F19 -0.00220 -0.00160 -0.00394
F20 0.00036 0.00058 -0.00149
F21 -0.00019 -0.00311 0.00053
F22 0.00057 -0.00269 -0.00045
F23 -0.00093 -0.00166 0.00060
F24 0.00078 -0.00069 0.00050
F25 0.00093 -0.00194 0.00097
F26 0.00059 -0.00218 -0.00155
F27 0.00022 -0.00074 0.00023
F28 -0.00318 0.00707 0.00125
F29 -0.00053 -0.00175 0.00067
F30 0.00062 -0.00442 0.00133
F31 0.00072 -0.00091 0.00035
F32 -0.00051 -0.00053 0.00119
F33 0.00171 0.00706 -0.00031
F34 -0.00121 -0.00150 0.00073
F35 0.00020 0.00101 -0.00078
F36 -0.00096 -0.00187 0.00050
Mg1 0.00406 -0.00055 -0.01004
Mg2 -0.00027 0.00155 0.00005
Mg3 0.00182 0.00708 -0.00311
Mg4 -0.00582 0.01102 0.00291
K1 -0.00021 -0.00028 0.00062
K2 -0.00720 -0.03854 -0.00278
K3 0.00215 0.00016 0.00104
K4 0.00017 0.00036 -0.00210
K5 -0.00145 0.00264 -0.00076
K6 0.00021 0.00228 -0.00077
K7 -0.00122 -0.00132 0.00088
K8 0.00019 -0.00007 0.00158
K9 -0.00039 0.00112 0.00071
K10 0.00241 0.00275 0.00001
K11 -0.00157 -0.00014 -0.00169
K12 0.00030 0.00021 0.00017
Zn1 -0.00191 -0.00187 0.00205
Zn2 -0.00089 0.00528 -0.00039
Zn3 -0.00034 0.00035 -0.00052
Sn1 0.00524 0.01042 0.01015
Sn2 0.00918 -0.01329 -0.00358
Sn3 -0.00049 0.00092 0.00390
Sn4 0.00167 -0.00347 0.00713
Sn5 -0.00001 0.00096 -0.00180

K2 moved by -0.00444 -0.01433 0.00001
F1 0.00419 -0.00427 0.00188
F2 -0.00022 0.00015 -0.00177
F3 0.00071 0.00036 0.00112
F4 0.00004 0.00161 -0.00039
F5 -0.00035 0.00181 0.00069
F6 -0.00089 -0.00288 -0.00056
F7 -0.00061 0.00041 -0.00127
F8 -0.00022 0.00011 -0.00053
F9 -0.00002 -0.00432 0.00524
F10 0.00014 -0.00301 -0.00099
F11 -0.00099 0.00173 -0.00060
F12 0.00081 0.00147 0.00029
F13 0.00257 0.00039 0.00131
F14 0.00061 0.00023 0.00169
F15 -0.00110 -0.00206 0.00083
F16 0.00090 0.00052 0.00490
F17 -0.00169 -0.00548 -0.00186
F18 0.00112 -0.00348 0.00128
F19 0.00202 0.00047 0.00178
F20 -0.00018 0.00063 0.00050
F21 0.00070 0.00303 0.00093
F22 0.00003 0.00005 0.00017
F23 -0.00076 -0.00086 -0.00019
F24 0.00026 -0.00241 -0.00071
F25 -0.00142 0.00214 -0.00068
F26 0.00068 -0.00003 -0.00058
F27 -0.00045 0.00076 -0.00141
F28 0.00362 -0.00696 -0.00163
F29 0.00123 -0.00026 -0.00070
F30 0.00009 0.00161 0.00181
F31 0.00061 0.00030 -0.00052
F32 -0.00012 -0.00068 -0.00027
F33 -0.00017 -0.00577 0.00023
F34 0.00086 0.00142 -0.00115
F35 0.00025 0.00132 -0.00132
F36 -0.00100 -0.00001 -0.00010
Mg1 -0.00438 -0.00142 0.00816
Mg2 0.00021 -0.00203 -0.00009
Mg3 -0.00289 -0.00404 -0.00163
Mg4 0.00544 -0.01190 -0.00119
K1 0.00082 0.00159 -0.00182
K2 0.00583 0.03963 0.00224
K3 0.00213 0.00099 0.00082
K4 -0.00076 -0.00184 0.00353
K5 0.00103 -0.00339 -0.00047
K6 -0.00002 -0.00191 0.00048
K7 -0.00114 -0.00161 0.00058
K8 0.00114 0.00177 -0.00133
K9 -0.00052 -0.00153 -0.00003
K10 -0.00176 -0.00320 -0.00080
K11 0.00159 0.00127 0.00249
K12 0.00018 -0.00078 0.00120
Zn1 -0.00155 -0.00076 0.00150
Zn2 -0.00001 -0.00085 0.00040
Zn3 0.00017 -0.00158 0.00189
Sn1 -0.00729 -0.00385 -0.01370
Sn2 -0.00779 0.01361 -0.00127
Sn3 -0.00053 0.00017 0.00044
Sn4 -0.00110 0.00300 -0.01101
Sn5 -0.00001 0.00061 0.00159

K2 moved by 0.00258 0.00396 0.01423
F1 0.00267 -0.00002 0.00453
F2 -0.00026 0.00129 -0.00184
F3 0.00066 -0.00008 -0.00014
F4 0.00013 -0.00090 0.00105
F5 0.00069 -0.00053 0.00055
F6 -0.00042 0.00206 0.00393
F7 0.00020 0.00109 -0.00241
F8 -0.00017 -0.00042 -0.00114
F9 0.00004 -0.00062 0.00470
F10 0.00073 0.00105 0.00515
F11 -0.00061 0.00210 -0.00274
F12 -0.00024 -0.00048 -0.00070
F13 -0.00067 -0.00197 0.00307
F14 0.00021 -0.00041 -0.00237
F15 -0.00463 -0.00068 0.01608
F16 -0.00109 -0.00327 -0.00187
F17 0.00187 0.00482 0.00502
F18 -0.00349 -0.00315 0.00418
F19 -0.00148 -0.00197 -0.00531
F20 0.00132 -0.00083 -0.00304
F21 0.00011 -0.00085 0.00201
F22 0.00053 -0.00228 -0.00039
F23 -0.00059 -0.00053 -0.00055
F24 0.00095 -0.00109 -0.00073
F25 -0.00017 -0.00001 0.00127
F26 0.00002 -0.00116 -0.00305
F27 -0.00057 0.00074 -0.00184
F28 -0.00029 0.00321 0.00302
F29 -0.00059 -0.00016 0.00137
F30 0.00044 -0.00308 0.00276
F31 0.00078 -0.00009 -0.00089
F32 0.00018 -0.00073 -0.00064
F33 0.00103 0.00213 0.00346
F34 0.00008 0.00063 -0.00014
F35 0.00003 0.00107 -0.00229
F36 -0.00062 -0.00026 -0.00003
Mg1 -0.00527 -0.00801 0.00248
Mg2 0.00003 0.00067 0.00042
Mg3 0.00003 0.00269 -0.00497
Mg4 -0.00185 0.00353 -0.00460
K1 -0.00148 0.00196 0.00136
K2 -0.00672 -0.01215 -0.05247
K3 0.00222 0.00091 0.00358
K4 -0.00088 -0.00315 0.00178
K5 -0.00047 0.00026 -0.00199
K6 0.00019 0.00022 -0.00005
K7 -0.00123 -0.00137 0.00212
K8 -0.00143 0.00276 0.00236
K9 -0.00047 0.00071 0.00080
K10 0.00097 0.00100 -0.00235
K11 0.00263 -0.00246 0.00205
K12 0.00017 -0.00060 0.00168
Zn1 -0.00249 -0.00036 0.00495
Zn2 -0.00068 0.00275 0.00022
Zn3 0.00015 -0.00140 0.00298
Sn1 0.00513 0.01475 0.00308
Sn2 0.00642 -0.00480 -0.01467
Sn3 -0.00035 0.00096 0.00713
Sn4 0.00824 0.00764 0.01275
Sn5 0.00034 -0.00114 0.00072

K2 moved by -0.00258 -0.00396 -0.01423
F1 -0.00239 -0.00048 -0.00276
F2 0.00028 -0.00171 0.00157
F3 0.00085 0.00030 0.00212
F4 0.00000 0.00011 -0.00061
F5 -0.00006 0.00119 -0.00050
F6 -0.00012 -0.00153 -0.00450
F7 -0.00197 0.00089 0.00120
F8 -0.00044 -0.00035 0.00077
F9 -0.00071 -0.00288 -0.00132
F10 0.00143 0.00117 -0.00739
F11 -0.00115 0.00254 0.00054
F12 0.00153 0.00328 -0.00019
F13 0.00263 0.00009 -0.00056
F14 0.00145 0.00117 0.00255
F15 0.00460 0.00263 -0.01338
F16 0.00025 0.00334 0.00079
F17 -0.00167 -0.00370 -0.00437
F18 0.00227 -0.00047 -0.00152
F19 0.00128 0.00083 0.00313
F20 -0.00113 0.00203 0.00205
F21 0.00040 0.00078 -0.00054
F22 0.00007 -0.00035 0.00010
F23 -0.00110 -0.00198 0.00095
F24 0.00010 -0.00201 0.00052
F25 -0.00033 0.00022 -0.00099
F26 0.00125 -0.00104 0.00091
F27 0.00034 -0.00072 0.00065
F28 0.00056 -0.00302 -0.00335
F29 0.00126 -0.00184 -0.00137
F30 0.00027 0.00028 0.00036
F31 0.00054 -0.00052 0.00072
F32 -0.00082 -0.00047 0.00157
F33 0.00061 -0.00093 -0.00353
F34 -0.00041 -0.00070 -0.00030
F35 0.00041 0.00125 0.00020
F36 -0.00133 -0.00161 0.00043
Mg1 0.00497 0.00616 -0.00423
Mg2 -0.00008 -0.00114 -0.00048
Mg3 -0.00108 0.00041 0.00023
Mg4 0.00158 -0.00459 0.00623
K1 0.00205 -0.00063 -0.00255
K2 0.00502 0.01322 0.05072
K3 0.00206 0.00026 -0.00173
K4 0.00029 0.00165 -0.00040
K5 0.00004 -0.00098 0.00076
K6 0.00001 0.00014 -0.00023
K7 -0.00112 -0.00157 -0.00065
K8 0.00279 -0.00109 -0.00212
K9 -0.00044 -0.00110 -0.00014
K10 -0.00036 -0.00149 0.00154
K11 -0.00263 0.00366 -0.00125
K12 0.00031 0.00003 -0.00031
Zn1 -0.00097 -0.00227 -0.00140
Zn2 -0.00022 0.00167 -0.00019
Zn3 -0.00032 0.00018 -0.00160
Sn1 -0.00716 -0.00828 -0.00641
Sn2 -0.00494 0.00509 0.00980
Sn3 -0.00066 0.00012 -0.00277
Sn4 -0.00750 -0.00790 -0.01641
Sn5 -0.00035 0.00267 -0.00094

K3 moved by 0.01500 0.00000 0.00002
F1 -0.00016 -0.00014 -0.00008
F2 0.00320 -0.00052 0.00045
F3 -0.00073 -0.00050 0.00185
F4 0.00033 -0.00051 0.00028
F5 -0.00002 0.00032 0.00075
F6 -0.00005 0.00023 -0.00037
F7 -0.00194 0.00037 -0.00078
F8 0.00286 -0.00070 -0.00075
F9 -0.00030 -0.00176 0.00192
F10 0.00440 0.00118 -0.00089
F11 0.00025 0.00068 -0.00096
F12 0.00322 0.00189 -0.00002
F13 0.00070 -0.00098 0.00130
F14 0.00270 0.00175 -0.00058
F15 -0.00047 0.00082 0.00048
F16 -0.00056 0.00008 -0.00117
F17 0.00037 0.00035 -0.00085
F18 -0.00116 -0.00196 0.00165
F19 -0.00085 -0.00039 -0.00088
F20 -0.00152 -0.00118 -0.00201
F21 0.00021 -0.00003 0.00062
F22 0.00056 -0.00083 -0.00023
F23 -0.00078 -0.00140 0.00026
F24 0.00066 -0.00114 0.00009
F25 -0.00032 0.00021 0.00025
F26 0.00076 -0.00147 -0.00085
F27 -0.00054 0.00069 -0.00114
F28 0.00010 0.00000 -0.00069
F29 0.00038 -0.00094 -0.00015
F30 0.00042 -0.00161 0.00157
F31 0.00011 0.00052 0.00051
F32 -0.00018 -0.00091 0.00049
F33 0.00072 0.00064 0.00015
F34 -0.00041 -0.00086 -0.00060
F35 0.00208 -0.00065 -0.00135
F36 -0.00124 -0.00187 0.00063
Mg1 -0.00241 0.00179 0.00367
Mg2 -0.00183 0.00224 -0.00405
Mg3 -0.00059 0.00159 -0.00231
Mg4 0.00020 -0.00062 0.00081
K1 0.00165 -0.00043 -0.00255
K2 -0.00076 0.00066 -0.00033
K3 -0.03491 0.00306 -0.00147
K4 -0.00037 -0.00072 0.00074
K5 -0.00022 -0.00037 -0.00060
K6 0.00004 0.00013 -0.00020
K7 -0.00141 -0.00288 0.00080
K8 0.00138 -0.00154 0.00372
K9 0.00095 -0.00120 0.00222
K10 0.00020 -0.00024 -0.00036
K11 0.00161 -0.00031 -0.00147
K12 0.00147 0.00227 0.00068
Zn1 0.02409 0.00057 -0.00003
Zn2 -0.00023 0.00228 -0.00018
Zn3 -0.00189 -0.00644 0.00077
Sn1 -0.00058 0.00415 -0.00278
Sn2 0.00108 0.00011 -0.00188
Sn3 0.00079 0.00295 0.00203
Sn4 -0.00129 0.00283 0.00326
Sn5 0.00023 0.00075 0.00001

K3 moved by -0.01500 0.00000 -0.00002
F1 0.00043 -0.00036 0.00188
F2 -0.00318 0.00012 -0.00071
F3 0.00248 0.00077 0.00006
F4 -0.00020 -0.00027 0.00014
F5 0.00065 0.00034 -0.00069
F6 -0.00050 0.00031 -0.00018
F7 0.00047 0.00168 -0.00031
F8 -0.00347 -0.00007 0.00038
F9 -0.00034 -0.00170 0.00148
F10 -0.00234 0.00097 -0.00046
F11 -0.00155 0.00371 -0.00124
F12 -0.00192 0.00092 -0.00090
F13 0.00125 -0.00091 0.00124
F14 -0.00104 -0.00103 0.00075
F15 0.00062 0.00116 0.00075
F16 -0.00029 -0.00002 0.00002
F17 -0.00052 0.00060 0.00127
F18 -0.00005 -0.00163 0.00105
F19 0.00064 -0.00074 -0.00130
F20 0.00147 0.00237 0.00097
F21 0.00030 -0.00004 0.00085
F22 0.00004 -0.00180 -0.00005
F23 -0.00092 -0.00111 0.00014
F24 0.00038 -0.00195 -0.00030
F25 -0.00018 -0.00001 0.00003
F26 0.00051 -0.00074 -0.00129
F27 0.00030 -0.00067 -0.00004
F28 0.00021 0.00014 0.00033
F29 0.00030 -0.00107 0.00014
F30 0.00030 -0.00121 0.00156
F31 0.00121 -0.00113 -0.00068
F32 -0.00046 -0.00030 0.00043
F33 0.00091 0.00058 -0.00023
F34 0.00008 0.00077 0.00017
F35 -0.00217 0.00326 -0.00073
F36 -0.00071 -0.00001 -0.00022
Mg1 0.00198 -0.00371 -0.00547
Mg2 0.00170 -0.00271 0.00400
Mg3 -0.00046 0.00148 -0.00244
Mg4 -0.00046 -0.00039 0.00087
K1 -0.00105 0.00173 0.00133
K2 -0.00059 0.00058 -0.00051
K3 0.03879 -0.00205 0.00342
K4 -0.00022 -0.00078 0.00066
K5 -0.00022 -0.00037 -0.00064
K6 0.00016 0.00023 -0.00009
K7 -0.00096 -0.00005 0.00067
K8 -0.00007 0.00321 -0.00345
K9 -0.00184 0.00081 -0.00158
K10 0.00041 -0.00024 -0.00043
K11 -0.00157 0.00148 0.00228
K12 -0.00102 -0.00281 0.00069
Zn1 -0.02740 -0.00318 0.00354
Zn2 -0.00068 0.00216 0.00020
Zn3 0.00181 0.00522 0.00061
Sn1 -0.00134 0.00252 -0.00055
Sn2 0.00039 0.00018 -0.00298
Sn3 -0.00177 -0.00185 0.00234
Sn4 0.00195 -0.00321 -0.00716
Sn5 -0.00025 0.00080 -0.00021

K3 moved by 0.00444 0.01433 -0.00001
F1 -0.00026 0.00071 -0.00050
F2 0.00129 -0.00013 -0.00126
F3 -0.00118 0.00333 0.00161
F4 0.00023 -0.00063 0.00161
F5 0.00008 0.00088 0.00076
F6 -0.00011 0.00040 -0.00174
F7 -0.00211 0.00466 -0.00074
F8 0.00085 0.00089 0.00028
F9 -0.00030 -0.00218 0.00322
F10 0.00223 0.00545 -0.00137
F11 0.00026 0.00706 -0.00090
F12 0.00208 0.00550 0.00035
F13 0.00018 -0.00169 0.00206
F14 -0.00105 0.00731 -0.00311
F15 -0.00151 -0.00026 -0.00043
F16 -0.00131 0.00155 -0.00212
F17 0.00097 0.00019 -0.00228
F18 -0.00106 -0.00074 0.00163
F19 -0.00024 -0.00102 -0.00013
F20 -0.00081 0.00309 -0.00097
F21 0.00021 -0.00020 0.00084
F22 0.00038 -0.00265 0.00030
F23 -0.00231 -0.00670 0.00040
F24 0.00015 -0.00280 -0.00072
F25 -0.00020 -0.00029 -0.00017
F26 0.00106 -0.00378 0.00022
F27 0.00128 -0.00219 0.00107
F28 0.00025 0.00023 0.00012
F29 0.00079 -0.00179 0.00026
F30 0.00043 -0.00249 0.00188
F31 0.00160 -0.00219 -0.00103
F32 0.00064 -0.00295 -0.00048
F33 0.00092 0.00113 -0.00056
F34 -0.00107 -0.00139 -0.00135
F35 0.00076 0.00524 -0.00093
F36 -0.00223 -0.00302 0.00149
Mg1 0.00204 -0.00133 0.00821
Mg2 0.00206 -0.00043 -0.00777
Mg3 -0.00061 0.00259 -0.00347
Mg4 0.00007 -0.00103 0.00166
K1 -0.00001 -0.00031 0.00047
K2 -0.00067 0.00021 0.00004
K3 -0.00626 -0.03931 0.00109
K4 -0.00025 0.00107 0.00008
K5 -0.00022 0.00016 -0.00109
K6 0.00013 0.00196 0.00039
K7 -0.00230 0.00157 0.00064
K8 -0.00117 0.00010 -0.00230
K9 -0.00124 -0.00115 -0.00128
K10 0.00025 -0.00054 -0.00005
K11 -0.00065 -0.00027 0.00216
K12 0.00305 0.00425 0.00062
Zn1 0.00479 -0.01152 0.00041
Zn2 -0.00074 0.00502 0.00036
Zn3 -0.00686 0.01075 0.00038
Sn1 0.00046 0.00433 -0.00614
Sn2 0.00063 -0.00055 -0.00172
Sn3 0.00501 0.01088 0.00341
Sn4 0.00176 0.00059 0.00639
Sn5 -0.00019 0.00445 -0.00044

K3 moved by -0.00444 -0.01433 0.00001
F1 0.00053 -0.00121 0.00232
F2 -0.00126 0.00002 0.00116
F3 0.00278 -0.00303 0.00031
F4 -0.00009 -0.00014 -0.00118
F5 0.00055 -0.00022 -0.00072
F6 -0.00044 0.00014 0.00118
F7 0.00044 -0.00260 -0.00039
F8 -0.00146 -0.00130 -0.00087
F9 -0.00034 -0.00128 0.00017
F10 -0.00019 -0.00330 0.00002
F11 -0.00198 -0.00247 -0.00129
F12 -0.00080 -0.00270 -0.00128
F13 0.00177 -0.00019 0.00047
F14 0.00252 -0.00763 0.00357
F15 0.00168 0.00225 0.00167
F16 0.00047 -0.00150 0.00097
F17 -0.00113 0.00076 0.00271
F18 -0.00014 -0.00287 0.00110
F19 0.00004 -0.00012 -0.00206
F20 0.00094 -0.00194 -0.00007
F21 0.00030 0.00014 0.00062
F22 0.00021 0.00002 -0.00059
F23 0.00062 0.00419 0.00001
F24 0.00089 -0.00030 0.00052
F25 -0.00030 0.00049 0.00045
F26 0.00021 0.00157 -0.00237
F27 -0.00151 0.00221 -0.00225
F28 0.00005 -0.00009 -0.00048
F29 -0.00011 -0.00021 -0.00028
F30 0.00028 -0.00033 0.00124
F31 -0.00028 0.00159 0.00085
F32 -0.00128 0.00175 0.00141
F33 0.00072 0.00009 0.00048
F34 0.00072 0.00131 0.00091
F35 -0.00035 -0.00286 -0.00117
F36 0.00028 0.00116 -0.00108
Mg1 -0.00238 -0.00064 -0.00996
Mg2 -0.00211 -0.00009 0.00769
Mg3 -0.00044 0.00048 -0.00127
Mg4 -0.00034 0.00002 0.00003
K1 0.00061 0.00165 -0.00165
K2 -0.00069 0.00104 -0.00089
K3 0.01070 0.04081 0.00061
K4 -0.00034 -0.00256 0.00132
K5 -0.00021 -0.00090 -0.00014
K6 0.00007 -0.00160 -0.00067
K7 -0.00004 -0.00451 0.00082
K8 0.00251 0.00163 0.00252
K9 0.00034 0.00073 0.00197
K10 0.00036 0.00006 -0.00074
K11 0.00068 0.00141 -0.00138
K12 -0.00252 -0.00479 0.00075
Zn1 -0.00827 0.00887 0.00314
Zn2 -0.00016 -0.00059 -0.00032
Zn3 0.00658 -0.01190 0.00100
Sn1 -0.00241 0.00235 0.00285
Sn2 0.00084 0.00085 -0.00315
Sn3 -0.00609 -0.00988 0.00094
Sn4 -0.00119 -0.00093 -0.01036
Sn5 0.00017 -0.00291 0.00022

K3 moved by 0.00258 0.00396 0.01423
F1 -0.00137 0.00030 -0.00206
F2 0.00174 -0.00245 0.00358
F3 0.00258 0.00116 0.00446
F4 -0.00005 0.00069 -0.00118
F5 0.00089 0.00062 -0.00152
F6 0.00001 -0.00110 -0.00289
F7 -0.00385 0.00225 0.00348
F8 -0.00079 0.00142 0.00398
F9 -0.00032 -0.00149 0.00030
F10 0.00164 0.00265 0.00097
F11 -0.00077 0.00340 0.00297
F12 0.00006 -0.00049 -0.00286
F13 0.00164 -0.00048 0.00030
F14 0.00141 0.00166 0.00246
F15 -0.00251 -0.00118 -0.00127
F16 -0.00149 0.00046 -0.00296
F17 0.00168 -0.00099 -0.00371
F18 -0.00015 -0.00104 -0.00067
F19 -0.00023 0.00029 0.00128
F20 -0.00105 0.00006 0.00110
F21 0.00023 0.00008 -0.00050
F22 0.00040 -0.00086 -0.00010
F23 -0.00138 -0.00295 0.00138
F24 0.00047 -0.00232 -0.00011
F25 -0.00030 -0.00020 -0.00099
F26 0.00132 -0.00199 0.00054
F27 -0.00008 0.00000 0.00037
F28 -0.00051 0.00008 -0.00158
F29 0.00066 -0.00093 -0.00076
F30 0.00044 -0.00099 0.00054
F31 0.00103 -0.00112 0.00050
F32 -0.00031 -0.00116 0.00089
F33 0.00091 0.00024 -0.00158
F34 -0.00105 -0.00170 -0.00099
F35 0.00031 0.00224 0.00275
F36 -0.00077 -0.00022 0.00028
Mg1 0.00528 0.00666 0.00965
Mg2 -0.00341 -0.00578 0.00390
Mg3 -0.00052 0.00081 -0.00027
Mg4 -0.00022 -0.00007 0.00431
K1 -0.00113 0.00218 0.00097
K2 -0.00080 0.00065 0.00236
K3 -0.00587 -0.00951 -0.02962
K4 -0.00025 -0.00076 0.00078
K5 -0.00021 -0.00071 0.00040
K6 0.00006 0.00113 0.00021
K7 -0.00134 -0.00096 -0.00060
K8 0.00360 -0.00323 0.00206
K9 0.00125 -0.00237 0.00179
K10 0.00032 -0.00007 0.00184
K11 -0.00213 0.00227 0.00239
K12 0.00110 0.00116 -0.00162
Zn1 0.00281 -0.00479 -0.00834
Zn2 -0.00042 0.00320 0.00023
Zn3 -0.00183 0.00171 -0.00625
Sn1 -0.00248 0.00039 -0.00041
Sn2 0.00049 0.00077 0.00213
Sn3 -0.00001 0.00255 -0.00159
Sn4 0.00548 0.00936 0.00892
Sn5 -0.00021 0.00140 -0.00016

K3 moved by -0.00258 -0.00396 -0.01423
F1 0.00162 -0.00080 0.00385
F2 -0.00169 0.00221 -0.00367
F3 -0.00104 -0.00092 -0.00252
F4 0.00019 -0.00149 0.00161
F5 -0.00027 0.00002 0.00156
F6 -0.00055 0.00162 0.00233
F7 0.00221 -0.00017 -0.00452
F8 0.00018 -0.00215 -0.00439
F9 -0.00032 -0.00197 0.00311
F10 0.00042 -0.00044 -0.00160
F11 -0.00098 0.00124 -0.00515
F12 0.00124 0.00333 0.00176
F13 0.00031 -0.00140 0.00224
F14 0.00023 -0.00089 -0.00229
F15 0.00269 0.00319 0.00251
F16 0.00065 -0.00040 0.00181
F17 -0.00184 0.00194 0.00413
F18 -0.00106 -0.00255 0.00338
F19 0.00003 -0.00143 -0.00344
F20 0.00114 0.00109 -0.00220
F21 0.00028 -0.00015 0.00196
F22 0.00020 -0.00178 -0.00018
F23 -0.00032 0.00044 -0.00097
F24 0.00057 -0.00078 -0.00010
F25 -0.00019 0.00039 0.00128
F26 -0.00005 -0.00023 -0.00266
F27 -0.00016 0.00003 -0.00157
F28 0.00082 0.00006 0.00122
F29 0.00002 -0.00108 0.00074
F30 0.00027 -0.00183 0.00259
F31 0.00029 0.00051 -0.00066
F32 -0.00032 -0.00005 0.00002
F33 0.00072 0.00098 0.00150
F34 0.00071 0.00161 0.00056
F35 0.00015 0.00008 -0.00484
F36 -0.00117 -0.00164 0.00011
Mg1 -0.00552 -0.00843 -0.01128
Mg2 0.00339 0.00536 -0.00393
Mg3 -0.00054 0.00227 -0.00448
Mg4 -0.00005 -0.00093 -0.00262
K1 0.00175 -0.00087 -0.00215
K2 -0.00055 0.00059 -0.00318
K3 0.01003 0.01033 0.03106
K4 -0.00034 -0.00073 0.00062
K5 -0.00022 -0.00003 -0.00164
K6 0.00014 -0.00076 -0.00050
K7 -0.00102 -0.00196 0.00207
K8 -0.00223 0.00487 -0.00183
K9 -0.00218 0.00199 -0.00112
K10 0.00029 -0.00040 -0.00264
K11 0.00212 -0.00110 -0.00161
K12 -0.00063 -0.00175 0.00298
Zn1 -0.00630 0.00214 0.01188
Zn2 -0.00048 0.00124 -0.00022
Zn3 0.00167 -0.00300 0.00759
Sn1 0.00053 0.00626 -0.00294
Sn2 0.00098 -0.00049 -0.00699
Sn3 -0.00098 -0.00141 0.00597
Sn4 -0.00501 -0.00992 -0.01297
Sn5 0.00019 0.00013 -0.00002

K4 moved by 0.01500 0.00000 0.00002
F1 -0.00019 0.00002 0.00057
F2 0.00028 -0.00032 -0.00001
F3 0.00051 0.00082 0.00053
F4 0.00300 -0.00010 0.00088
F5 -0.00004 0.00099 0.00036
F6 -0.00027 0.00018 -0.00025
F7 -0.00095 0.00110 -0.00068
F8 0.00259 -0.00041 -0.00084
F9 0.00212 -0.00149 0.00195
F10 0.00101 0.00101 -0.00062
F11 -0.00071 0.00255 -0.00100
F12 0.00070 0.00126 -0.00044
F13 0.00124 -0.00082 0.00063
F14 0.00033 0.00022 -0.00004
F15 0.00151 0.00211 -0.00030
F16 -0.00037 -0.00031 -0.00048
F17 -0.00077 0.00073 0.00072
F18 -0.00036 -0.00197 0.00100
F19 0.00013 -0.00074 -0.00196
F20 0.00020 0.00032 -0.00051
F21 0.00013 -0.00064 0.00040
F22 0.00023 -0.00126 0.00014
F23 0.00163 -0.00097 0.00051
F24 0.00533 -0.01179 -0.00557
F25 -0.00030 0.00018 0.00028
F26 0.00055 -0.00097 -0.00145
F27 -0.00337 -0.00029 -0.00025
F28 -0.00091 -0.00048 -0.00004
F29 0.00123 0.00304 0.00348
F30 0.00054 -0.00140 0.00160
F31 0.00026 -0.00024 0.00055
F32 -0.00299 -0.00194 0.00041
F33 0.00105 0.00090 -0.00002
F34 -0.00020 0.00000 -0.00030
F35 -0.00004 0.00059 -0.00085
F36 0.00023 -0.00630 0.00075
Mg1 -0.00018 -0.00096 -0.00085
Mg2 -0.00138 -0.00559 0.00014
Mg3 -0.00273 0.00425 0.00178
Mg4 0.00009 -0.00045 0.00068
K1 0.00010 -0.00055 -0.00046
K2 -0.00100 0.00120 -0.00113
K3 0.00206 0.00065 0.00097
K4 -0.05017 0.00656 -0.00017
K5 0.00108 -0.00099 -0.00206
K6 0.00001 0.00015 -0.00018
K7 -0.00031 -0.00226 -0.00097
K8 0.00070 0.00083 0.00008
K9 0.00076 0.00191 0.00036
K10 0.00024 -0.00033 -0.00049
K11 0.00002 0.00061 0.00034
K12 0.00130 -0.00117 0.00257
Zn1 -0.00142 -0.00133 0.00199
Zn2 -0.00015 0.00207 -0.00013
Zn3 -0.00148 0.00180 -0.00311
Sn1 -0.00134 0.00340 -0.00146
Sn2 0.00219 -0.00033 -0.00175
Sn3 -0.00131 0.00272 0.00572
Sn4 0.00141 0.00180 -0.00187
Sn5 0.03820 0.00240 0.00023

K4 moved by -0.01500 0.00000 -0.00002
F1 0.00046 -0.00053 0.00125
F2 -0.00026 -0.00010 -0.00024
F3 0.00101 -0.00059 0.00145
F4 -0.00286 -0.00070 -0.00046
F5 0.00067 -0.00033 -0.00032
F6 -0.00028 0.00035 -0.00031
F7 -0.00082 0.00090 -0.00052
F8 -0.00320 -0.00037 0.00048
F9 -0.00277 -0.00197 0.00141
F10 0.00103 0.00114 -0.00074
F11 -0.00105 0.00208 -0.00120
F12 0.00060 0.00154 -0.00047
F13 0.00070 -0.00106 0.00190
F14 0.00134 0.00054 0.00022
F15 -0.00133 -0.00008 0.00155
F16 -0.00047 0.00037 -0.00068
F17 0.00062 0.00022 -0.00030
F18 -0.00085 -0.00162 0.00173
F19 -0.00034 -0.00039 -0.00021
F20 -0.00001 0.00088 -0.00048
F21 0.00038 0.00057 0.00107
F22 0.00037 -0.00137 -0.00042
F23 -0.00334 -0.00154 -0.00009
F24 -0.00496 0.00929 0.00559
F25 -0.00020 0.00002 0.00001
F26 0.00073 -0.00125 -0.00069
F27 0.00297 0.00030 -0.00091
F28 0.00122 0.00061 -0.00031
F29 -0.00102 -0.00525 -0.00377
F30 0.00018 -0.00141 0.00152
F31 0.00106 -0.00037 -0.00073
F32 0.00239 0.00070 0.00046
F33 0.00057 0.00031 -0.00006
F34 -0.00014 -0.00008 -0.00013
F35 0.00048 0.00174 -0.00125
F36 -0.00177 0.00413 -0.00033
Mg1 -0.00017 -0.00095 -0.00095
Mg2 0.00125 0.00512 -0.00020
Mg3 0.00174 -0.00117 -0.00651
Mg4 -0.00035 -0.00056 0.00101
K1 0.00051 0.00187 -0.00073
K2 -0.00036 0.00004 0.00031
K3 0.00221 0.00051 0.00088
K4 0.05043 -0.00818 0.00156
K5 -0.00152 0.00024 0.00081
K6 0.00019 0.00021 -0.00011
K7 -0.00204 -0.00067 0.00246
K8 0.00064 0.00085 0.00015
K9 -0.00165 -0.00234 0.00030
K10 0.00038 -0.00014 -0.00030
K11 0.00001 0.00055 0.00045
K12 -0.00085 0.00059 -0.00117
Zn1 -0.00204 -0.00131 0.00156
Zn2 -0.00076 0.00236 0.00016
Zn3 0.00139 -0.00303 0.00449
Sn1 -0.00060 0.00326 -0.00184
Sn2 -0.00071 0.00064 -0.00314
Sn3 0.00023 -0.00162 -0.00135
Sn4 -0.00085 -0.00219 -0.00202
Sn5 -0.03819 -0.00077 -0.00044

K4 moved by 0.00444 0.01433 -0.00001
F1 0.00046 -0.00102 0.00177
F2 0.00031 -0.00044 0.00127
F3 0.00168 -0.00168 0.00182
F4 0.00072 -0.00148 -0.00236
F5 0.00106 -0.00146 -0.00053
F6 -0.00034 -0.00043 0.00005
F7 -0.00092 0.00048 -0.00014
F8 -0.00080 -0.00075 0.00319
F9 0.00063 0.00200 0.00043
F10 0.00101 0.00066 -0.00006
F11 -0.00083 0.00117 -0.00142
F12 -0.00047 -0.00349 -0.00003
F13 0.00128 -0.00007 0.00013
F14 -0.00070 -0.00079 -0.00103
F15 -0.00194 0.00712 -0.00322
F16 -0.00014 -0.00265 0.00040
F17 -0.00084 0.00013 0.00088
F18 -0.00105 -0.00152 0.00220
F19 0.00023 -0.00110 -0.00367
F20 0.00082 -0.00152 -0.00136
F21 -0.00052 -0.00111 -0.00029
F22 0.00033 -0.00083 -0.00062
F23 0.00045 0.00300 0.00095
F24 -0.00131 0.00502 0.00156
F25 -0.00025 -0.00021 -0.00011
F26 -0.00023 0.00048 -0.00270
F27 -0.00304 0.00378 -0.00104
F28 0.00047 0.00096 0.00040
F29 -0.00095 0.00547 0.00293
F30 0.00057 -0.00103 -0.00005
F31 0.00031 0.00033 0.00068
F32 -0.00189 0.00094 0.00082
F33 0.00098 -0.00049 0.00039
F34 -0.00016 -0.00011 -0.00005
F35 -0.00077 -0.00039 -0.00025
F36 0.00139 0.00475 -0.00028
Mg1 -0.00039 -0.00007 -0.00201
Mg2 -0.00600 0.01069 -0.00020
Mg3 0.00216 0.00177 0.00720
Mg4 -0.00029 0.00188 0.00085
K1 -0.00090 0.00395 -0.00052
K2 -0.00020 0.00172 -0.00342
K3 0.00215 0.00241 0.00043
K4 -0.00814 -0.03835 -0.00386
K5 -0.00075 -0.00139 0.00081
K6 0.00003 -0.00020 0.00009
K7 -0.00154 -0.00235 0.00187
K8 0.00062 0.00093 0.00014
K9 0.00203 0.00373 0.00038
K10 0.00033 0.00143 0.00003
K11 0.00007 0.00104 -0.00021
K12 -0.00063 -0.00109 -0.00092
Zn1 -0.00179 0.00125 0.00152
Zn2 -0.00019 0.00153 0.00067
Zn3 0.00252 -0.00129 -0.00709
Sn1 -0.00065 0.00223 0.00005
Sn2 0.00045 -0.00005 -0.00414
Sn3 0.00160 0.00085 0.00923
Sn4 0.00618 0.00940 -0.00076
Sn5 0.00781 -0.01375 -0.00137

K4 moved by -0.00444 -0.01433 0.00001
F1 -0.00020 0.00053 0.00003
F2 -0.00028 0.00002 -0.00154
F3 -0.00018 0.00190 0.00016
F4 -0.00058 0.00044 0.00269
F5 -0.00044 0.00211 0.00058
F6 -0.00021 0.00096 -0.00060
F7 -0.00085 0.00151 -0.00107
F8 0.00019 -0.00031 -0.00345
F9 -0.00128 -0.00547 0.00293
F10 0.00103 0.00149 -0.00131
F11 -0.00093 0.00346 -0.00078
F12 0.00176 0.00631 -0.00087
F13 0.00067 -0.00182 0.00240
F14 0.00236 0.00155 0.00121
F15 0.00230 -0.00416 0.00421
F16 -0.00071 0.00271 -0.00155
F17 0.00067 0.00083 -0.00045
F18 -0.00016 -0.00207 0.00051
F19 -0.00044 -0.00004 0.00148
F20 -0.00064 0.00272 0.00037
F21 0.00103 0.00104 0.00176
F22 0.00027 -0.00181 0.00034
F23 -0.00215 -0.00551 -0.00052
F24 0.00224 -0.00807 -0.00174
F25 -0.00025 0.00041 0.00040
F26 0.00150 -0.00268 0.00055
F27 0.00274 -0.00382 -0.00011
F28 -0.00017 -0.00082 -0.00075
F29 0.00141 -0.00758 -0.00310
F30 0.00014 -0.00179 0.00318
F31 0.00101 -0.00095 -0.00085
F32 0.00126 -0.00212 0.00011
F33 0.00066 0.00172 -0.00046
F34 -0.00018 0.00003 -0.00037
F35 0.00122 0.00271 -0.00185
F36 -0.00329 -0.00666 0.00068
Mg1 0.00005 -0.00184 0.00021
Mg2 0.00605 -0.01126 0.00015
Mg3 -0.00323 0.00136 -0.01202
Mg4 0.00002 -0.00288 0.00082
K1 0.00148 -0.00261 -0.00067
K2 -0.00115 -0.00048 0.00256
K3 0.00213 -0.00125 0.00144
K4 0.00758 0.03652 0.00558
K5 0.00032 0.00067 -0.00204
K6 0.00017 0.00056 -0.00039
K7 -0.00081 -0.00060 -0.00041
K8 0.00072 0.00075 0.00010
K9 -0.00298 -0.00417 0.00029
K10 0.00029 -0.00191 -0.00084
K11 -0.00005 0.00012 0.00100
K12 0.00110 0.00054 0.00228
Zn1 -0.00167 -0.00389 0.00204
Zn2 -0.00071 0.00290 -0.00065
Zn3 -0.00269 0.00012 0.00852
Sn1 -0.00128 0.00443 -0.00334
Sn2 0.00103 0.00031 -0.00073
Sn3 -0.00260 0.00021 -0.00480
Sn4 -0.00552 -0.00970 -0.00311
Sn5 -0.00777 0.01528 0.00117

K4 moved by 0.00258 0.00396 0.01423
F1 -0.00039 0.00056 -0.00019
F2 -0.00032 0.00093 -0.00162
F3 0.00070 0.00015 0.00187
F4 0.00101 -0.00302 0.00212
F5 0.00077 -0.00049 0.00055
F6 -0.00021 0.00031 -0.00103
F7 -0.00082 0.00120 -0.00129
F8 -0.00027 0.00138 0.00310
F9 -0.00048 -0.00038 -0.00305
F10 0.00116 0.00152 -0.00155
F11 -0.00077 0.00155 -0.00129
F12 0.00023 -0.00013 0.00068
F13 0.00054 -0.00096 -0.00105
F14 -0.00153 -0.00158 -0.00238
F15 0.00036 0.00233 0.00289
F16 0.00005 -0.00076 0.00050
F17 -0.00143 0.00160 0.00248
F18 -0.00064 -0.00164 0.00068
F19 -0.00095 -0.00193 -0.00563
F20 -0.00014 0.00016 0.00030
F21 -0.00051 -0.00143 0.00001
F22 0.00047 -0.00174 -0.00163
F23 -0.00074 -0.00166 -0.00013
F24 -0.00031 0.00210 0.00372
F25 -0.00034 -0.00010 -0.00089
F26 -0.00048 -0.00091 -0.00361
F27 0.00171 0.00047 0.00292
F28 0.00063 0.00043 -0.00065
F29 -0.00096 0.00327 0.00611
F30 0.00086 -0.00256 -0.00093
F31 0.00158 -0.00027 -0.00171
F32 -0.00310 -0.00126 0.00309
F33 0.00116 0.00126 -0.00006
F34 -0.00021 0.00006 -0.00126
F35 0.00058 0.00186 -0.00111
F36 -0.00005 -0.00010 0.00335
Mg1 0.00006 -0.00168 0.00096
Mg2 -0.00183 0.00246 -0.00568
Mg3 0.00468 0.00908 0.00785
Mg4 -0.00015 0.00033 0.00108
K1 0.00008 0.00144 -0.00178
K2 -0.00126 -0.00159 0.00063
K3 0.00217 0.00047 0.00103
K4 -0.00757 -0.01467 -0.02453
K5 -0.00189 0.00073 0.00117
K6 0.00012 0.00049 0.00189
K7 -0.00265 -0.00014 0.00258
K8 0.00061 0.00096 0.00139
K9 0.00030 0.00104 -0.00166
K10 0.00030 0.00066 0.00003
K11 -0.00007 0.00017 0.00134
K12 0.00198 -0.00225 0.00218
Zn1 -0.00190 -0.00102 0.00169
Zn2 -0.00069 0.00281 0.00319
Zn3 -0.00396 -0.00644 0.00381
Sn1 0.00072 0.00342 0.00703
Sn2 0.00201 -0.00225 -0.00194
Sn3 0.00467 0.00864 0.01186
Sn4 0.00116 0.00132 -0.00516
Sn5 0.00594 -0.00421 -0.01266

K4 moved by -0.00258 -0.00396 -0.01423
F1 0.00065 -0.00106 0.00199
F2 0.00034 -0.00134 0.00136
F3 0.00081 0.00007 0.00012
F4 -0.00088 0.00209 -0.00183
F5 -0.00014 0.00114 -0.00051
F6 -0.00034 0.00022 0.00047
F7 -0.00096 0.00079 0.00010
F8 -0.00035 -0.00217 -0.00344
F9 -0.00017 -0.00313 0.00623
F10 0.00088 0.00062 0.00019
F11 -0.00099 0.00308 -0.00089
F12 0.00107 0.00295 -0.00159
F13 0.00142 -0.00093 0.00359
F14 0.00317 0.00232 0.00256
F15 -0.00017 -0.00034 -0.00164
F16 -0.00089 0.00082 -0.00166
F17 0.00129 -0.00065 -0.00207
F18 -0.00056 -0.00197 0.00203
F19 0.00076 0.00079 0.00346
F20 0.00032 0.00105 -0.00127
F21 0.00103 0.00137 0.00145
F22 0.00012 -0.00089 0.00134
F23 -0.00099 -0.00087 0.00095
F24 0.00133 -0.00521 -0.00395
F25 -0.00016 0.00030 0.00118
F26 0.00175 -0.00130 0.00147
F27 -0.00196 -0.00046 -0.00407
F28 -0.00034 -0.00030 0.00028
F29 0.00135 -0.00546 -0.00636
F30 -0.00016 -0.00024 0.00407
F31 -0.00026 -0.00034 0.00154
F32 0.00245 0.00007 -0.00213
F33 0.00047 -0.00004 -0.00003
F34 -0.00013 -0.00013 0.00083
F35 -0.00014 0.00047 -0.00097
F36 -0.00191 -0.00175 -0.00296
Mg1 -0.00041 -0.00024 -0.00275
Mg2 0.00177 -0.00287 0.00567
Mg3 -0.00585 -0.00617 -0.01275
Mg4 -0.00011 -0.00134 0.00063
K1 0.00053 -0.00014 0.00059
K2 -0.00009 0.00286 -0.00145
K3 0.00210 0.00070 0.00081
K4 0.00745 0.01363 0.02655
K5 0.00149 -0.00148 -0.00240
K6 0.00007 -0.00013 -0.00218
K7 0.00028 -0.00278 -0.00112
K8 0.00073 0.00073 -0.00115
K9 -0.00121 -0.00143 0.00234
K10 0.00031 -0.00115 -0.00081
K11 0.00009 0.00099 -0.00055
K12 -0.00149 0.00166 -0.00081
Zn1 -0.00156 -0.00161 0.00184
Zn2 -0.00021 0.00161 -0.00317
Zn3 0.00376 0.00516 -0.00247
Sn1 -0.00268 0.00326 -0.01041
Sn2 -0.00055 0.00256 -0.00290
Sn3 -0.00559 -0.00739 -0.00737
Sn4 -0.00060 -0.00174 0.00125
Sn5 -0.00595 0.00575 0.01246

K5 moved by 0.01500 0.00000 0.00002
F1 0.00025 -0.00061 0.00117
F2 -0.00005 -0.00009 0.00002
F3 0.00100 0.00001 0.00109
F4 -0.00258 -0.00195 0.00274
F5 0.00336 0.00004 -0.00041
F6 -0.00059 0.00106 0.00017
F7 -0.00086 0.00090 -0.00061
F8 -0.00067 -0.00035 0.00051
F9 -0.00135 -0.00079 -0.00115
F10 0.00124 0.00135 -0.00070
F11 -0.00087 0.00229 -0.00106
F12 0.00036 0.00056 -0.00006
F13 -0.00468 -0.00310 0.00379
F14 0.00093 0.00031 -0.00050
F15 0.00023 0.00135 0.00078
F16 -0.00066 0.00073 -0.00109
F17 0.00010 0.00015 0.00014
F18 -0.00217 -0.00105 0.00217
F19 -0.00177 -0.00121 -0.00131
F20 0.00017 0.00064 -0.00068
F21 -0.00115 0.00168 0.00043
F22 0.00313 -0.00077 -0.00013
F23 -0.00095 -0.00125 0.00038
F24 0.00003 -0.00175 -0.00025
F25 0.00297 -0.00005 0.00079
F26 0.00026 -0.00103 -0.00202
F27 -0.00024 0.00015 -0.00136
F28 0.00162 0.00099 -0.00085
F29 -0.00082 -0.00351 -0.00333
F30 0.00024 -0.00100 -0.00038
F31 0.00098 -0.00038 -0.00027
F32 0.00014 -0.00078 -0.00065
F33 0.00083 0.00033 0.00000
F34 -0.00050 -0.00089 -0.00056
F35 0.00020 0.00118 -0.00114
F36 0.00142 -0.00030 0.00080
Mg1 0.00011 -0.00087 -0.00110
Mg2 -0.00154 0.00213 -0.00394
Mg3 0.02403 0.00184 -0.00193
Mg4 -0.00206 -0.00575 0.00102
K1 0.00024 0.00073 -0.00055
K2 -0.00084 -0.00062 -0.00031
K3 0.00214 0.00058 0.00094
K4 0.00101 -0.00170 -0.00103
K5 -0.02988 -0.00132 -0.00400
K6 0.00173 -0.00118 -0.00256
K7 -0.00126 -0.00142 0.00082
K8 -0.00002 0.00141 -0.00067
K9 0.00055 -0.00108 0.00202
K10 0.00162 0.00212 -0.00046
K11 -0.00010 0.00054 0.00033
K12 0.00016 -0.00029 0.00076
Zn1 -0.00183 -0.00128 0.00185
Zn2 -0.00273 0.00512 0.00502
Zn3 0.00022 -0.00076 0.00071
Sn1 0.00896 0.00174 0.00235
Sn2 0.00183 0.00301 -0.00260
Sn3 -0.00033 0.00065 0.00281
Sn4 0.00048 -0.00016 -0.00173
Sn5 -0.00202 0.00371 0.00517

K5 moved by -0.01500 0.00000 -0.00002
F1 0.00002 0.00011 0.00063
F2 0.00007 -0.00033 -0.00028
F3 0.00051 0.00021 0.00090
F4 0.00256 0.00115 -0.00228
F5 -0.00274 0.00059 0.00047
F6 0.00005 -0.00052 -0.00072
F7 -0.00091 0.00109 -0.00059
F8 0.00007 -0.00042 -0.00089
F9 0.00035 -0.00252 0.00459
F10 0.00079 0.00079 -0.00067
F11 -0.00089 0.00234 -0.00113
F12 0.00092 0.00227 -0.00085
F13 0.00683 0.00125 -0.00131
F14 0.00072 0.00044 0.00069
F15 -0.00006 0.00064 0.00046
F16 -0.00018 -0.00067 -0.00007
F17 -0.00025 0.00080 0.00028
F18 0.00098 -0.00257 0.00054
F19 0.00158 0.00007 -0.00084
F20 0.00002 0.00057 -0.00030
F21 0.00192 -0.00186 0.00105
F22 -0.00255 -0.00187 -0.00015
F23 -0.00074 -0.00126 0.00002
F24 0.00104 -0.00134 0.00005
F25 -0.00347 0.00024 -0.00051
F26 0.00101 -0.00118 -0.00011
F27 0.00001 -0.00013 0.00016
F28 -0.00131 -0.00086 0.00051
F29 0.00166 0.00149 0.00333
F30 0.00012 -0.00191 0.00340
F31 0.00034 -0.00024 0.00009
F32 -0.00078 -0.00042 0.00158
F33 0.00080 0.00088 -0.00007
F34 0.00016 0.00082 0.00013
F35 0.00025 0.00115 -0.00096
F36 -0.00337 -0.00155 -0.00037
Mg1 -0.00046 -0.00105 -0.00070
Mg2 0.00154 -0.00260 0.00389
Mg3 -0.02510 0.00120 -0.00277
Mg4 0.00172 0.00476 0.00067
K1 0.00036 0.00060 -0.00064
K2 -0.00050 0.00187 -0.00052
K3 0.00214 0.00058 0.00092
K4 -0.00159 0.00022 0.00246
K5 0.02975 0.00066 0.00280
K6 -0.00155 0.00153 0.00225
K7 -0.00110 -0.00151 0.00065
K8 0.00135 0.00025 0.00093
K9 -0.00147 0.00067 -0.00134
K10 -0.00099 -0.00263 -0.00033
K11 0.00012 0.00063 0.00046
K12 0.00032 -0.00028 0.00062
Zn1 -0.00163 -0.00135 0.00169
Zn2 0.00192 -0.00068 -0.00500
Zn3 -0.00039 -0.00046 0.00067
Sn1 -0.01091 0.00500 -0.00580
Sn2 -0.00041 -0.00272 -0.00227
Sn3 -0.00068 0.00044 0.00154
Sn4 0.00011 -0.00022 -0.00216
Sn5 0.00193 -0.00217 -0.00537

K5 moved by 0.00444 0.01433 -0.00001
F1 0.00055 -0.00315 0.00222
F2 0.00002 -0.00062 -0.00045
F3 0.00098 -0.00014 0.00242
F4 -0.00224 0.00205 0.00218
F5 0.00082 -0.00140 0.00334
F6 0.00045 -0.00177 -0.00083
F7 -0.00099 0.00032 -0.00028
F8 -0.00060 0.00013 0.00063
F9 0.00027 0.00174 0.00239
F10 0.00133 -0.00015 -0.00012
F11 -0.00101 0.00183 -0.00050
F12 -0.00061 -0.00070 0.00081
F13 -0.00125 0.00173 0.00215
F14 0.00083 0.00049 0.00062
F15 -0.00028 -0.00023 -0.00010
F16 0.00080 -0.00210 0.00077
F17 0.00095 -0.00194 -0.00103
F18 -0.00156 -0.00208 0.00222
F19 0.00035 0.00016 0.00035
F20 0.00056 -0.00018 -0.00043
F21 0.00236 0.00259 0.00093
F22 0.00162 0.00323 -0.00074
F23 -0.00067 -0.00066 -0.00028
F24 -0.00101 -0.00267 -0.00111
F25 -0.00033 0.00144 -0.00216
F26 0.00003 0.00032 -0.00242
F27 -0.00102 0.00164 -0.00226
F28 -0.00203 0.00908 -0.00407
F29 -0.00055 0.00127 -0.00122
F30 -0.00046 0.00313 -0.00010
F31 0.00113 -0.00045 -0.00177
F32 0.00061 -0.00084 -0.00209
F33 -0.00031 -0.00456 0.00011
F34 -0.00116 -0.00153 -0.00124
F35 0.00015 0.00090 -0.00101
F36 0.00052 0.00318 0.00117
Mg1 -0.00036 0.00176 -0.00090
Mg2 0.00200 -0.00031 -0.00751
Mg3 0.00655 -0.00785 -0.00191
Mg4 -0.00580 0.01067 0.00002
K1 0.00033 0.00242 -0.00104
K2 -0.00193 0.00365 -0.00049
K3 0.00214 0.00111 0.00044
K4 -0.00050 -0.00189 0.00163
K5 -0.01006 -0.03971 -0.00369
K6 -0.00096 -0.00101 0.00169
K7 -0.00118 -0.00191 0.00121
K8 0.00089 0.00203 -0.00356
K9 -0.00117 -0.00094 -0.00132
K10 0.00287 0.00426 -0.00054
K11 0.00004 0.00247 0.00079
K12 0.00021 -0.00059 0.00110
Zn1 -0.00175 -0.00036 0.00091
Zn2 0.00249 0.00175 0.01014
Zn3 0.00006 -0.00109 0.00161
Sn1 0.00012 0.00060 -0.00463
Sn2 0.00692 0.01108 -0.00130
Sn3 -0.00058 -0.00033 0.00255
Sn4 0.00010 0.00345 -0.00190
Sn5 0.00131 0.00066 0.00802

K5 moved by -0.00444 -0.01433 0.00001
F1 -0.00029 0.00265 -0.00041
F2 0.00001 0.00020 0.00019
F3 0.00053 0.00036 -0.00044
F4 0.00232 -0.00290 -0.00171
F5 -0.00020 0.00185 -0.00322
F6 -0.00100 0.00230 0.00027
F7 -0.00078 0.00167 -0.00092
F8 -0.00001 -0.00090 -0.00100
F9 -0.00095 -0.00516 0.00099
F10 0.00071 0.00230 -0.00124
F11 -0.00075 0.00280 -0.00169
F12 0.00190 0.00351 -0.00172
F13 0.00327 -0.00357 0.00034
F14 0.00083 0.00027 -0.00045
F15 0.00044 0.00222 0.00133
F16 -0.00165 0.00216 -0.00193
F17 -0.00109 0.00288 0.00144
F18 0.00033 -0.00150 0.00051
F19 -0.00056 -0.00130 -0.00254
F20 -0.00037 0.00138 -0.00056
F21 -0.00182 -0.00272 0.00054
F22 -0.00104 -0.00588 0.00046
F23 -0.00103 -0.00186 0.00069
F24 0.00205 -0.00042 0.00090
F25 -0.00016 -0.00166 0.00227
F26 0.00124 -0.00253 0.00027
F27 0.00078 -0.00161 0.00107
F28 0.00246 -0.00780 0.00345
F29 0.00126 -0.00323 0.00124
F30 0.00103 -0.00602 0.00315
F31 0.00019 -0.00017 0.00160
F32 -0.00124 -0.00037 0.00300
F33 0.00193 0.00578 -0.00019
F34 0.00082 0.00145 0.00082
F35 0.00029 0.00142 -0.00108
F36 -0.00246 -0.00503 -0.00074
Mg1 0.00001 -0.00366 -0.00091
Mg2 -0.00207 -0.00012 0.00750
Mg3 -0.00762 0.01093 -0.00284
Mg4 0.00564 -0.01176 0.00169
K1 0.00027 -0.00110 -0.00014
K2 0.00056 -0.00239 -0.00035
K3 0.00214 0.00005 0.00142
K4 -0.00009 0.00038 -0.00024
K5 0.00949 0.03847 0.00281
K6 0.00115 0.00140 -0.00197
K7 -0.00118 -0.00103 0.00027
K8 0.00045 -0.00036 0.00376
K9 0.00026 0.00055 0.00198
K10 -0.00231 -0.00478 -0.00025
K11 -0.00002 -0.00131 -0.00001
K12 0.00027 0.00002 0.00027
Zn1 -0.00170 -0.00228 0.00263
Zn2 -0.00339 0.00275 -0.01019
Zn3 -0.00022 -0.00013 -0.00024
Sn1 -0.00203 0.00602 0.00134
Sn2 -0.00537 -0.01069 -0.00356
Sn3 -0.00044 0.00142 0.00182
Sn4 0.00049 -0.00383 -0.00196
Sn5 -0.00131 0.00084 -0.00816

K5 moved by 0.00258 0.00396 0.01423
F1 0.00073 -0.00125 0.00224
F2 -0.00006 -0.00055 -0.00129
F3 0.00053 0.00120 -0.00053
F4 0.00182 0.00107 0.00291
F5 0.00027 0.00285 0.00295
F6 0.00012 -0.00056 0.00047
F7 -0.00066 0.00090 -0.00150
F8 0.00033 -0.00019 -0.00183
F9 0.00040 -0.00116 0.00656
F10 0.00119 0.00165 -0.00072
F11 -0.00066 0.00278 -0.00208
F12 0.00086 0.00215 -0.00044
F13 0.00127 0.00015 0.00414
F14 0.00028 0.00037 -0.00141
F15 0.00006 0.00020 0.00054
F16 -0.00048 0.00012 0.00022
F17 -0.00025 0.00005 0.00069
F18 -0.00262 0.00051 0.00360
F19 0.00017 -0.00080 -0.00364
F20 0.00047 0.00060 -0.00135
F21 0.00041 0.00114 0.00478
F22 -0.00057 -0.00107 0.00376
F23 -0.00073 -0.00160 -0.00132
F24 -0.00211 -0.00371 -0.00206
F25 0.00050 -0.00048 0.00342
F26 -0.00101 -0.00009 -0.00427
F27 -0.00140 0.00075 -0.00344
F28 0.00040 0.00136 0.00206
F29 -0.00074 -0.00234 0.00001
F30 -0.00065 0.00027 0.00433
F31 0.00165 -0.00211 -0.00330
F32 0.00137 -0.00204 -0.00365
F33 0.00043 -0.00083 0.00117
F34 -0.00113 -0.00185 -0.00089
F35 0.00014 0.00106 -0.00206
F36 -0.00138 -0.00260 -0.00301
Mg1 -0.00019 0.00012 -0.00068
Mg2 -0.00321 -0.00544 0.00378
Mg3 0.00362 -0.00065 -0.01149
Mg4 -0.00164 0.00111 -0.00526
K1 0.00034 0.00063 -0.00049
K2 -0.00094 0.00116 -0.00177
K3 0.00216 0.00025 0.00194
K4 -0.00160 0.00070 0.00231
K5 -0.00873 -0.01333 -0.03173
K6 -0.00246 0.00205 0.00199
K7 -0.00126 -0.00145 0.00365
K8 0.00006 -0.00220 0.00164
K9 0.00095 -0.00222 0.00181
K10 0.00107 0.00098 -0.00276
K11 0.00000 0.00162 0.00078
K12 0.00028 -0.00004 0.00294
Zn1 -0.00185 -0.00184 0.00369
Zn2 0.00582 0.01035 0.01031
Zn3 -0.00030 -0.00002 0.00457
Sn1 0.00310 -0.00156 -0.00169
Sn2 0.00183 0.00214 -0.00628
Sn3 -0.00095 0.00118 0.00707
Sn4 0.00011 0.00047 -0.00180
Sn5 0.00489 0.01002 0.01184

K5 moved by -0.00258 -0.00396 -0.01423
F1 -0.00046 0.00076 -0.00045
F2 0.00008 0.00014 0.00102
F3 0.00098 -0.00097 0.00252
F4 -0.00170 -0.00186 -0.00243
F5 0.00036 -0.00223 -0.00286
F6 -0.00066 0.00109 -0.00104
F7 -0.00111 0.00109 0.00029
F8 -0.00093 -0.00058 0.00146
F9 -0.00106 -0.00229 -0.00319
F10 0.00084 0.00050 -0.00066
F11 -0.00110 0.00185 -0.00011
F12 0.00043 0.00066 -0.00046
F13 0.00072 -0.00202 -0.00165
F14 0.00138 0.00038 0.00159
F15 0.00011 0.00179 0.00070
F16 -0.00036 -0.00008 -0.00136
F17 0.00009 0.00090 -0.00025
F18 0.00143 -0.00411 -0.00089
F19 -0.00038 -0.00034 0.00145
F20 -0.00029 0.00060 0.00037
F21 0.00012 -0.00122 -0.00332
F22 0.00117 -0.00163 -0.00475
F23 -0.00097 -0.00092 0.00173
F24 0.00313 0.00059 0.00185
F25 -0.00101 0.00045 -0.00330
F26 0.00230 -0.00213 0.00214
F27 0.00115 -0.00072 0.00224
F28 -0.00007 -0.00123 -0.00241
F29 0.00149 0.00037 0.00007
F30 0.00121 -0.00318 -0.00134
F31 -0.00033 0.00151 0.00314
F32 -0.00200 0.00082 0.00456
F33 0.00120 0.00206 -0.00125
F34 0.00080 0.00179 0.00045
F35 0.00030 0.00127 -0.00003
F36 -0.00057 0.00072 0.00354
Mg1 -0.00016 -0.00205 -0.00110
Mg2 0.00312 0.00492 -0.00386
Mg3 -0.00467 0.00372 0.00673
Mg4 0.00136 -0.00205 0.00698
K1 0.00026 0.00069 -0.00071
K2 -0.00041 0.00007 0.00093
K3 0.00212 0.00091 -0.00009
K4 0.00100 -0.00218 -0.00092
K5 0.00843 0.01298 0.03136
K6 0.00269 -0.00170 -0.00228
K7 -0.00109 -0.00148 -0.00220
K8 0.00129 0.00391 -0.00139
K9 -0.00184 0.00180 -0.00115
K10 -0.00045 -0.00144 0.00198
K11 0.00002 -0.00047 0.00002
K12 0.00019 -0.00053 -0.00156
Zn1 -0.00161 -0.00080 -0.00015
Zn2 -0.00684 -0.00606 -0.01043
Zn3 0.00014 -0.00122 -0.00320
Sn1 -0.00509 0.00824 -0.00156
Sn2 -0.00040 -0.00190 0.00140
Sn3 -0.00007 -0.00007 -0.00271
Sn4 0.00048 -0.00083 -0.00211
Sn5 -0.00480 -0.00830 -0.01186

K6 moved by 0.01500 0.00000 0.00002
F1 -0.00020 0.00039 0.00051
F2 0.00313 -0.00037 0.00055
F3 0.00069 0.00018 0.00112
F4 -0.00017 -0.00036 -0.00045
F5 0.00005 0.00028 0.00090
F6 0.00302 -0.00005 -0.00081
F7 -0.00128 0.00167 -0.00017
F8 -0.00005 -0.00043 -0.00027
F9 -0.00047 -0.00213 0.00107
F10 0.00108 0.00095 -0.00061
F11 -0.00065 0.00258 -0.00117
F12 0.00054 0.00128 -0.00052
F13 0.00307 -0.00112 0.00142
F14 0.00009 -0.00007 0.00034
F15 0.00011 0.00096 0.00072
F16 -0.00014 -0.00013 -0.00044
F17 -0.00009 0.00059 0.00023
F18 0.00014 -0.00257 0.00117
F19 0.00147 -0.00112 -0.00101
F20 0.00019 0.00037 -0.00055
F21 0.00341 0.00043 0.00086
F22 0.00114 -0.00285 -0.00023
F23 0.00204 -0.00085 0.00029
F24 0.00056 -0.00154 -0.00045
F25 0.00004 0.00020 -0.00034
F26 0.00397 -0.00144 -0.00206
F27 -0.00041 0.00022 -0.00139
F28 0.00024 0.00053 -0.00004
F29 0.00056 -0.00094 -0.00015
F30 -0.00176 -0.00255 0.00157
F31 -0.00036 -0.00143 -0.00182
F32 -0.00109 -0.00048 0.00130
F33 0.00059 -0.00037 0.00046
F34 -0.00341 0.00080 -0.00025
F35 -0.00003 0.00029 -0.00135
F36 -0.00107 -0.00086 0.00040
Mg1 -0.00144 -0.00644 -0.00096
Mg2 0.00035 -0.00032 -0.00013
Mg3 -0.00193 0.00340 0.00169
Mg4 -0.00244 0.00233 -0.00374
K1 0.00029 0.00072 -0.00067
K2 -0.00073 0.00076 -0.00035
K3 0.00208 0.00063 0.00088
K4 -0.00039 -0.00079 0.00076
K5 0.00143 -0.00198 -0.00316
K6 -0.03900 -0.00361 0.00275
K7 0.00006 -0.00332 0.00388
K8 0.00064 -0.00067 0.00025
K9 -0.00058 -0.00014 0.00037
K10 0.00195 -0.00119 0.00128
K11 0.00137 0.00342 0.00043
K12 0.00181 -0.00126 -0.00116
Zn1 -0.00142 -0.00116 0.00170
Zn2 0.02578 0.00324 0.00018
Zn3 -0.00289 0.00174 0.00461
Sn1 0.00015 0.00979 -0.00066
Sn2 0.00078 0.00012 -0.00217
Sn3 -0.00144 0.00418 -0.00302
Sn4 0.00020 0.00002 -0.00211
Sn5 0.00045 0.00046 -0.00005

K6 moved by -0.01500 0.00000 -0.00002
F1 0.00047 -0.00089 0.00130
F2 -0.00311 -0.00005 -0.00082
F3 0.00083 0.00004 0.00086
F4 0.00031 -0.00043 0.00087
F5 0.00057 0.00038 -0.00087
F6 -0.00356 0.00055 0.00026
F7 -0.00048 0.00033 -0.00103
F8 -0.00055 -0.00035 -0.00011
F9 -0.00016 -0.00134 0.00233
F10 0.00095 0.00119 -0.00075
F11 -0.00111 0.00205 -0.00102
F12 0.00076 0.00153 -0.00038
F13 -0.00109 -0.00076 0.00110
F14 0.00158 0.00082 -0.00015
F15 0.00005 0.00103 0.00052
F16 -0.00071 0.00018 -0.00071
F17 -0.00007 0.00035 0.00019
F18 -0.00133 -0.00103 0.00154
F19 -0.00164 0.00000 -0.00118
F20 0.00000 0.00084 -0.00043
F21 -0.00290 -0.00049 0.00063
F22 -0.00104 0.00050 -0.00005
F23 -0.00374 -0.00166 0.00010
F24 0.00048 -0.00156 0.00025
F25 -0.00092 -0.00011 0.00082
F26 -0.00224 -0.00064 -0.00031
F27 0.00017 -0.00019 0.00021
F28 0.00007 -0.00040 -0.00032
F29 0.00012 -0.00106 0.00014
F30 0.00272 -0.00023 0.00165
F31 0.00143 0.00078 0.00157
F32 0.00046 -0.00073 -0.00037
F33 0.00104 0.00160 -0.00054
F34 0.00329 -0.00094 -0.00018
F35 0.00047 0.00205 -0.00074
F36 -0.00088 -0.00101 0.00000
Mg1 0.00101 0.00453 -0.00084
Mg2 -0.00041 -0.00016 0.00009
Mg3 0.00081 -0.00034 -0.00643
Mg4 0.00225 -0.00333 0.00542
K1 0.00031 0.00060 -0.00053
K2 -0.00062 0.00049 -0.00048
K3 0.00219 0.00053 0.00098
K4 -0.00020 -0.00070 0.00064
K5 -0.00185 0.00125 0.00196
K6 0.03950 0.00370 -0.00299
K7 -0.00240 0.00040 -0.00244
K8 0.00071 0.00236 -0.00001
K9 -0.00033 -0.00026 0.00029
K10 -0.00135 0.00069 -0.00204
K11 -0.00133 -0.00228 0.00036
K12 -0.00135 0.00067 0.00251
Zn1 -0.00203 -0.00148 0.00184
Zn2 -0.02675 0.00119 -0.00016
Zn3 0.00281 -0.00296 -0.00321
Sn1 -0.00218 -0.00307 -0.00265
Sn2 0.00069 0.00016 -0.00270
Sn3 0.00035 -0.00306 0.00736
Sn4 0.00039 -0.00039 -0.00178
Sn5 -0.00046 0.00108 -0.00015

K6 moved by 0.00444 0.01433 -0.00001
F1 0.00131 -0.00247 0.00222
F2 0.00000 0.00162 -0.00245
F3 0.00077 -0.00022 0.00071
F4 -0.00011 0.00039 -0.00067
F5 0.00012 0.00082 0.00078
F6 0.00056 0.00017 0.00199
F7 -0.00024 -0.00071 -0.00125
F8 0.00004 -0.00042 -0.00169
F9 -0.00109 -0.00227 -0.00045
F10 0.00085 -0.00287 -0.00050
F11 -0.00084 0.00096 -0.00057
F12 0.00034 0.00070 -0.00033
F13 -0.00085 0.00121 0.00259
F14 0.00036 -0.00035 0.00117
F15 0.00004 0.00062 0.00104
F16 0.00015 -0.00059 0.00097
F17 0.00037 -0.00026 0.00078
F18 0.00078 -0.00524 0.00051
F19 -0.00294 -0.00103 0.00153
F20 0.00026 -0.00020 -0.00062
F21 0.00181 0.00428 0.00093
F22 0.00054 0.00365 -0.00008
F23 0.00072 0.00298 -0.00032
F24 0.00059 -0.00140 0.00012
F25 -0.00094 0.00420 -0.00030
F26 0.00249 0.00193 -0.00179
F27 -0.00071 0.00103 -0.00197
F28 -0.00026 -0.00136 -0.00092
F29 0.00064 -0.00090 -0.00119
F30 -0.00143 0.00166 0.00151
F31 -0.00082 0.00280 -0.00107
F32 -0.00138 0.00081 0.00142
F33 -0.00045 -0.00141 0.00126
F34 0.00212 0.00288 -0.00019
F35 -0.00079 -0.00030 -0.00204
F36 -0.00084 -0.00036 -0.00026
Mg1 -0.00643 0.00930 -0.00087
Mg2 0.00005 -0.00059 0.00068
Mg3 0.00097 -0.00006 0.00460
Mg4 0.00192 -0.00036 -0.00791
K1 0.00033 0.00116 -0.00102
K2 -0.00060 0.00273 -0.00094
K3 0.00207 0.00239 0.00138
K4 -0.00035 -0.00113 0.00114
K5 -0.00102 -0.00167 0.00096
K6 -0.01514 -0.03819 -0.00005
K7 -0.00219 -0.00247 -0.00110
K8 -0.00047 0.00377 -0.00026
K9 -0.00046 -0.00039 0.00070
K10 -0.00030 -0.00103 -0.00188
K11 0.00309 0.00527 0.00025
K12 -0.00040 -0.00146 0.00221
Zn1 -0.00138 0.00118 0.00242
Zn2 0.00703 -0.00827 0.00008
Zn3 0.00179 -0.00143 0.00943
Sn1 0.00724 0.01474 0.00072
Sn2 0.00036 0.00436 -0.00203
Sn3 0.00249 0.00066 -0.00719
Sn4 0.00008 0.00131 -0.00325
Sn5 0.00019 -0.00017 0.00046

K6 moved by -0.00444 -0.01433 0.00001
F1 -0.00105 0.00197 -0.00042
F2 0.00005 -0.00239 0.00201
F3 0.00074 0.00044 0.00128
F4 0.00025 -0.00117 0.00111
F5 0.00051 -0.00017 -0.00073
F6 -0.00110 0.00006 -0.00240
F7 -0.00154 0.00270 0.00005
F8 -0.00065 -0.00036 0.00132
F9 0.00044 -0.00119 0.00383
F10 0.00118 0.00502 -0.00086
F11 -0.00092 0.00367 -0.00162
F12 0.00095 0.00211 -0.00058
F13 0.00284 -0.00271 0.00020
F14 0.00129 0.00112 -0.00098
F15 0.00013 0.00137 0.00019
F16 -0.00100 0.00064 -0.00213
F17 -0.00052 0.00120 -0.00037
F18 -0.00198 0.00164 0.00220
F19 0.00276 0.00014 -0.00376
F20 -0.00008 0.00141 -0.00036
F21 -0.00130 -0.00435 0.00056
F22 -0.00001 -0.00624 -0.00020
F23 -0.00241 -0.00550 0.00070
F24 0.00046 -0.00170 -0.00034
F25 0.00029 -0.00407 0.00070
F26 -0.00106 -0.00407 -0.00047
F27 0.00047 -0.00100 0.00077
F28 0.00057 0.00150 0.00056
F29 0.00004 -0.00110 0.00117
F30 0.00221 -0.00442 0.00167
F31 0.00205 -0.00347 0.00083
F32 0.00074 -0.00200 -0.00051
F33 0.00209 0.00262 -0.00135
F34 -0.00244 -0.00302 -0.00024
F35 0.00123 0.00262 -0.00004
F36 -0.00111 -0.00150 0.00066
Mg1 0.00619 -0.01129 -0.00093
Mg2 -0.00011 0.00012 -0.00074
Mg3 -0.00202 0.00308 -0.00932
Mg4 -0.00219 -0.00059 0.00965
K1 0.00027 0.00016 -0.00018
K2 -0.00075 -0.00149 0.00012
K3 0.00220 -0.00123 0.00047
K4 -0.00023 -0.00036 0.00027
K5 0.00060 0.00090 -0.00220
K6 0.01509 0.03857 -0.00037
K7 -0.00016 -0.00049 0.00259
K8 0.00180 -0.00208 0.00050
K9 -0.00044 -0.00001 -0.00004
K10 0.00091 0.00057 0.00108
K11 -0.00313 -0.00415 0.00054
K12 0.00087 0.00091 -0.00082
Zn1 -0.00207 -0.00381 0.00112
Zn2 -0.00792 0.01272 -0.00006
Zn3 -0.00196 0.00026 -0.00810
Sn1 -0.00904 -0.00793 -0.00399
Sn2 0.00111 -0.00407 -0.00282
Sn3 -0.00347 0.00038 0.01148
Sn4 0.00052 -0.00169 -0.00063
Sn5 -0.00021 0.00171 -0.00065

K6 moved by 0.00258 0.00396 0.01423
F1 0.00014 -0.00036 0.00170
F2 0.00058 -0.00063 0.00238
F3 0.00075 -0.00017 -0.00014
F4 -0.00085 -0.00061 -0.00219
F5 0.00118 0.00071 -0.00177
F6 -0.00047 0.00237 0.00353
F7 -0.00057 0.00018 0.00001
F8 0.00029 -0.00168 -0.00285
F9 -0.00103 -0.00319 0.00139
F10 0.00083 -0.00027 0.00078
F11 -0.00085 0.00258 -0.00109
F12 0.00087 0.00197 -0.00160
F13 -0.00146 -0.00172 0.00589
F14 0.00159 0.00152 0.00176
F15 -0.00004 0.00116 -0.00013
F16 -0.00113 0.00163 -0.00262
F17 0.00050 0.00043 -0.00122
F18 -0.00006 -0.00327 0.00149
F19 0.00089 0.00067 0.00257
F20 0.00043 0.00041 -0.00160
F21 0.00073 0.00121 -0.00150
F22 0.00059 -0.00026 0.00411
F23 0.00037 0.00106 -0.00129
F24 -0.00004 -0.00153 -0.00136
F25 0.00099 0.00095 0.00447
F26 0.00033 0.00004 0.00207
F27 -0.00149 0.00062 -0.00349
F28 0.00004 -0.00088 -0.00039
F29 0.00128 -0.00300 -0.00285
F30 -0.00250 -0.00172 0.00509
F31 -0.00193 0.00023 0.00250
F32 0.00011 -0.00044 -0.00154
F33 0.00109 0.00154 -0.00005
F34 0.00036 0.00088 0.00366
F35 -0.00085 -0.00069 -0.00161
F36 -0.00092 -0.00128 -0.00121
Mg1 -0.00199 0.00155 -0.00696
Mg2 -0.00036 0.00020 0.00343
Mg3 0.00445 0.00786 0.00711
Mg4 -0.00423 -0.00759 0.00560
K1 0.00028 0.00029 0.00036
K2 -0.00062 0.00059 -0.00031
K3 0.00206 0.00162 0.00127
K4 -0.00035 -0.00060 0.00279
K5 -0.00259 0.00166 0.00143
K6 -0.00489 -0.01149 -0.03460
K7 0.00113 -0.00460 0.00252
K8 0.00046 0.00138 -0.00141
K9 -0.00034 0.00006 0.00281
K10 0.00198 -0.00248 0.00085
K11 0.00100 0.00214 -0.00211
K12 -0.00157 0.00095 0.00255
Zn1 -0.00138 -0.00038 0.00247
Zn2 0.00363 -0.00058 -0.01059
Zn3 0.00431 0.00595 0.01060
Sn1 0.00306 0.00996 -0.00842
Sn2 0.00036 0.00131 -0.00179
Sn3 -0.00437 -0.00648 0.00368
Sn4 0.00039 -0.00118 0.00095
Sn5 -0.00014 0.00139 0.00432

K6 moved by -0.00258 -0.00396 -0.01423
F1 0.00013 -0.00015 0.00011
F2 -0.00055 -0.00003 -0.00283
F3 0.00076 0.00040 0.00212
F4 0.00098 -0.00018 0.00262
F5 -0.00054 -0.00005 0.00182
F6 -0.00008 -0.00188 -0.00404
F7 -0.00120 0.00181 -0.00123
F8 -0.00090 0.00092 0.00248
F9 0.00038 -0.00029 0.00202
F10 0.00121 0.00241 -0.00216
F11 -0.00091 0.00205 -0.00111
F12 0.00042 0.00085 0.00069
F13 0.00344 0.00013 -0.00313
F14 0.00006 -0.00077 -0.00159
F15 0.00021 0.00083 0.00137
F16 0.00028 -0.00157 0.00146
F17 -0.00065 0.00052 0.00164
F18 -0.00115 -0.00032 0.00123
F19 -0.00107 -0.00179 -0.00476
F20 -0.00025 0.00079 0.00062
F21 -0.00020 -0.00125 0.00327
F22 -0.00001 -0.00238 -0.00439
F23 -0.00207 -0.00362 0.00138
F24 0.00109 -0.00157 0.00116
F25 -0.00152 -0.00077 -0.00414
F26 0.00095 -0.00223 -0.00424
F27 0.00127 -0.00060 0.00232
F28 0.00026 0.00102 0.00004
F29 -0.00059 0.00098 0.00282
F30 0.00332 -0.00104 -0.00181
F31 0.00313 -0.00092 -0.00283
F32 -0.00074 -0.00077 0.00245
F33 0.00054 -0.00032 -0.00002
F34 -0.00068 -0.00097 -0.00410
F35 0.00130 0.00303 -0.00048
F36 -0.00103 -0.00059 0.00161
Mg1 0.00163 -0.00340 0.00520
Mg2 0.00031 -0.00068 -0.00348
Mg3 -0.00541 -0.00468 -0.01173
Mg4 0.00391 0.00651 -0.00393
K1 0.00033 0.00102 -0.00155
K2 -0.00073 0.00066 -0.00053
K3 0.00221 -0.00047 0.00060
K4 -0.00023 -0.00088 -0.00140
K5 0.00213 -0.00239 -0.00267
K6 0.00502 0.01183 0.03431
K7 -0.00351 0.00170 -0.00104
K8 0.00088 0.00029 0.00165
K9 -0.00056 -0.00047 -0.00213
K10 -0.00134 0.00198 -0.00165
K11 -0.00098 -0.00097 0.00292
K12 0.00207 -0.00153 -0.00117
Zn1 -0.00208 -0.00226 0.00109
Zn2 -0.00451 0.00502 0.01063
Zn3 -0.00455 -0.00730 -0.00936
Sn1 -0.00500 -0.00330 0.00502
Sn2 0.00112 -0.00102 -0.00309
Sn3 0.00339 0.00763 0.00074
Sn4 0.00020 0.00080 -0.00484
Sn5 0.00011 0.00017 -0.00452

K7 moved by 0.01500 0.00000 0.00002
F1 0.00007 -0.00025 0.00082
F2 -0.00026 0.00053 -0.00063
F3 0.00081 -0.00023 0.00117
F4 0.00007 -0.00038 0.00039
F5 0.00031 0.00026 0.00012
F6 -0.00030 0.00039 -0.00041
F7 -0.00073 0.00055 -0.00090
F8 -0.00056 0.00030 0.00032
F9 -0.00031 -0.00173 0.00206
F10 0.00118 0.00133 -0.00060
F11 0.00087 0.00271 -0.00126
F12 0.00083 0.00157 -0.00042
F13 0.00042 -0.00119 0.00098
F14 0.00288 -0.00723 -0.00315
F15 -0.00070 0.00051 0.00070
F16 -0.00065 0.00020 -0.00079
F17 0.00001 0.00050 0.00016
F18 -0.00109 -0.00156 0.00110
F19 -0.00431 -0.00127 -0.00130
F20 -0.00074 0.00078 0.00004
F21 0.00024 -0.00006 0.00061
F22 0.00242 -0.00111 -0.00117
F23 0.00323 -0.00612 -0.00009
F24 0.00299 -0.00103 -0.00118
F25 0.00012 -0.00009 0.00035
F26 -0.00422 -0.00106 -0.00045
F27 0.00183 -0.00037 -0.00035
F28 0.00020 0.00012 -0.00036
F29 0.00096 -0.00147 -0.00021
F30 0.00001 -0.00136 0.00205
F31 0.00363 -0.00043 -0.00079
F32 0.00609 0.00544 0.00447
F33 0.00087 0.00068 0.00003
F34 -0.00056 -0.00062 -0.00006
F35 0.00030 0.00115 -0.00109
F36 -0.00118 -0.00114 0.00008
Mg1 0.00007 -0.00098 -0.00062
Mg2 0.00016 -0.00020 -0.00031
Mg3 -0.00038 0.00155 -0.00242
Mg4 -0.00022 -0.00049 0.00085
K1 0.00001 0.00125 -0.00143
K2 -0.00066 0.00058 -0.00046
K3 0.00192 -0.00053 0.00111
K4 0.00056 -0.00139 -0.00082
K5 -0.00029 -0.00035 -0.00070
K6 0.00131 -0.00127 0.00249
K7 -0.05028 0.00353 -0.00079
K8 -0.00158 0.00155 0.00105
K9 -0.00052 -0.00017 0.00023
K10 0.00035 -0.00019 -0.00048
K11 -0.00009 0.00063 0.00047
K12 0.00170 0.00140 0.00078
Zn1 -0.00103 0.00011 0.00160
Zn2 -0.00083 0.00527 -0.00440
Zn3 -0.00266 -0.00519 0.00069
Sn1 0.00257 0.00305 -0.00189
Sn2 0.00067 0.00001 -0.00225
Sn3 0.03631 0.00121 0.00264
Sn4 0.00115 -0.00037 -0.00167
Sn5 -0.00299 0.00267 0.00552

K7 moved by -0.01500 0.00000 -0.00002
F1 0.00019 -0.00025 0.00099
F2 0.00028 -0.00094 0.00037
F3 0.00070 0.00046 0.00081
F4 0.00007 -0.00040 0.00003
F5 0.00032 0.00040 -0.00008
F6 -0.00025 0.00013 -0.00015
F7 -0.00105 0.00145 -0.00030
F8 -0.00004 -0.00107 -0.00069
F9 -0.00033 -0.00173 0.00133
F10 0.00085 0.00082 -0.00077
F11 -0.00260 0.00197 -0.00094
F12 0.00045 0.00124 -0.00048
F13 0.00153 -0.00069 0.00154
F14 -0.00179 0.00846 0.00343
F15 0.00087 0.00148 0.00055
F16 -0.00019 -0.00015 -0.00036
F17 -0.00017 0.00045 0.00028
F18 -0.00011 -0.00204 0.00162
F19 0.00416 0.00013 -0.00087
F20 0.00094 0.00042 -0.00103
F21 0.00027 0.00000 0.00085
F22 -0.00183 -0.00153 0.00085
F23 -0.00449 0.00325 0.00044
F24 -0.00199 -0.00209 0.00104
F25 -0.00062 0.00028 -0.00006
F26 0.00545 -0.00114 -0.00171
F27 -0.00208 0.00037 -0.00085
F28 0.00010 0.00001 0.00001
F29 -0.00028 -0.00053 0.00019
F30 0.00069 -0.00145 0.00107
F31 -0.00230 -0.00020 0.00061
F32 -0.00743 -0.00699 -0.00397
F33 0.00077 0.00054 -0.00011
F34 0.00021 0.00054 -0.00037
F35 0.00014 0.00116 -0.00101
F36 -0.00078 -0.00073 0.00032
Mg1 -0.00042 -0.00093 -0.00118
Mg2 -0.00021 -0.00027 0.00027
Mg3 -0.00068 0.00152 -0.00232
Mg4 -0.00005 -0.00051 0.00084
K1 0.00058 0.00006 0.00025
K2 -0.00069 0.00067 -0.00037
K3 0.00237 0.00169 0.00074
K4 -0.00116 -0.00010 0.00221
K5 -0.00014 -0.00039 -0.00054
K6 -0.00114 0.00162 -0.00276
K7 0.04856 -0.00630 0.00271
K8 0.00290 0.00009 -0.00085
K9 -0.00039 -0.00023 0.00044
K10 0.00027 -0.00028 -0.00031
K11 0.00011 0.00053 0.00032
K12 -0.00122 -0.00199 0.00059
Zn1 -0.00244 -0.00276 0.00195
Zn2 0.00002 -0.00084 0.00444
Zn3 0.00243 0.00399 0.00070
Sn1 -0.00451 0.00364 -0.00139
Sn2 0.00080 0.00027 -0.00262
Sn3 -0.03717 0.00001 0.00165
Sn4 -0.00056 0.00000 -0.00224
Sn5 0.00305 -0.00112 -0.00572

K7 moved by 0.00444 0.01433 -0.00001
F1 -0.00003 -0.00083 0.00079
F2 0.00100 -0.00201 0.00062
F3 0.00103 -0.00209 0.00195
F4 0.00012 -0.00063 0.00008
F5 0.00026 -0.00019 0.00044
F6 -0.00023 -0.00034 0.00020
F7 -0.00059 -0.00176 -0.00166
F8 0.00046 -0.00190 -0.00098
F9 -0.00030 -0.00133 0.00059
F10 0.00158 -0.00025 -0.00111
F11 -0.00159 0.00464 -0.00161
F12 0.00071 0.00052 -0.00009
F13 0.00138 -0.00010 0.00041
F14 0.00033 0.00554 0.00086
F15 0.00040 0.00192 0.00124
F16 -0.00016 -0.00063 0.00025
F17 -0.00044 0.00070 0.00112
F18 -0.00096 -0.00221 0.00057
F19 -0.00337 0.00095 -0.00143
F20 -0.00126 0.00016 0.00057
F21 0.00030 -0.00012 0.00097
F22 0.00122 0.00251 -0.00093
F23 -0.00058 0.00447 -0.00010
F24 0.00161 0.00143 0.00022
F25 0.00005 -0.00021 0.00158
F26 -0.00280 0.00252 -0.00156
F27 -0.00098 -0.00121 -0.00497
F28 0.00001 0.00009 -0.00131
F29 0.00065 -0.00114 -0.00099
F30 -0.00005 -0.00033 0.00208
F31 0.00120 0.00123 0.00063
F32 0.00347 0.00645 0.00383
F33 0.00082 0.00032 0.00047
F34 -0.00110 -0.00134 0.00060
F35 -0.00081 -0.00223 -0.00113
F36 -0.00117 -0.00115 -0.00048
Mg1 -0.00048 0.00169 -0.00108
Mg2 -0.00034 0.00158 -0.00007
Mg3 -0.00062 0.00095 -0.00184
Mg4 -0.00037 0.00030 -0.00035
K1 0.00081 0.00165 -0.00368
K2 -0.00074 0.00077 -0.00036
K3 0.00071 0.00372 0.00077
K4 -0.00080 -0.00156 0.00190
K5 -0.00020 -0.00082 -0.00051
K6 -0.00132 -0.00067 -0.00210
K7 -0.01106 -0.03508 -0.00332
K8 0.00063 0.00483 0.00752
K9 -0.00035 0.00118 0.00060
K10 0.00038 0.00019 -0.00100
K11 0.00009 0.00234 -0.00019
K12 0.00223 0.00270 0.00104
Zn1 0.00165 0.00597 0.00127
Zn2 0.00324 0.00194 -0.00818
Zn3 -0.00508 0.00954 0.00239
Sn1 -0.00007 0.00177 0.00139
Sn2 0.00101 0.00020 -0.00163
Sn3 0.00890 -0.01273 0.00028
Sn4 0.00040 -0.00037 -0.00388
Sn5 0.00120 -0.00156 0.00874

K7 moved by -0.00444 -0.01433 0.00001
F1 0.00029 0.00033 0.00101
F2 -0.00098 0.00159 -0.00089
F3 0.00048 0.00231 0.00005
F4 0.00002 -0.00016 0.00036
F5 0.00037 0.00084 -0.00039
F6 -0.00032 0.00086 -0.00076
F7 -0.00118 0.00374 0.00045
F8 -0.00107 0.00113 0.00062
F9 -0.00034 -0.00214 0.00281
F10 0.00046 0.00239 -0.00026
F11 0.00003 0.00072 -0.00067
F12 0.00059 0.00231 -0.00081
F13 0.00057 -0.00178 0.00212
F14 0.00123 -0.00474 -0.00065
F15 -0.00023 0.00008 -0.00001
F16 -0.00069 0.00069 -0.00140
F17 0.00029 0.00025 -0.00071
F18 -0.00026 -0.00138 0.00214
F19 0.00319 -0.00205 -0.00072
F20 0.00143 0.00106 -0.00154
F21 0.00021 0.00005 0.00050
F22 -0.00063 -0.00515 0.00060
F23 -0.00102 -0.00706 0.00049
F24 -0.00060 -0.00455 -0.00035
F25 -0.00054 0.00039 -0.00130
F26 0.00405 -0.00477 -0.00057
F27 0.00074 0.00118 0.00380
F28 0.00029 0.00005 0.00094
F29 0.00004 -0.00088 0.00097
F30 0.00076 -0.00248 0.00106
F31 0.00008 -0.00232 -0.00062
F32 -0.00447 -0.00776 -0.00315
F33 0.00082 0.00090 -0.00055
F34 0.00077 0.00126 -0.00103
F35 0.00125 0.00456 -0.00096
F36 -0.00078 -0.00074 0.00089
Mg1 0.00013 -0.00360 -0.00070
Mg2 0.00028 -0.00204 0.00000
Mg3 -0.00044 0.00212 -0.00291
Mg4 0.00010 -0.00130 0.00204
K1 -0.00021 -0.00034 0.00246
K2 -0.00061 0.00047 -0.00047
K3 0.00355 -0.00254 0.00108
K4 0.00021 0.00009 -0.00049
K5 -0.00024 0.00008 -0.00073
K6 0.00151 0.00106 0.00180
K7 0.00883 0.03202 0.00475
K8 0.00070 -0.00312 -0.00716
K9 -0.00056 -0.00158 0.00006
K10 0.00024 -0.00066 0.00021
K11 -0.00007 -0.00118 0.00099
K12 -0.00179 -0.00329 0.00032
Zn1 -0.00508 -0.00855 0.00227
Zn2 -0.00416 0.00256 0.00827
Zn3 0.00502 -0.01085 -0.00103
Sn1 -0.00186 0.00488 -0.00472
Sn2 0.00046 0.00008 -0.00323
Sn3 -0.00984 0.01378 0.00407
Sn4 0.00020 -0.00003 -0.00001
Sn5 -0.00121 0.00320 -0.00896

K7 moved by 0.00258 0.00396 0.01423
F1 -0.00048 0.00006 -0.00039
F2 0.00013 -0.00029 0.00108
F3 0.00090 -0.00048 0.00180
F4 0.00003 -0.00061 -0.00099
F5 0.00039 0.00036 -0.00096
F6 -0.00030 0.00063 -0.00093
F7 -0.00115 0.00035 0.00019
F8 0.00002 -0.00114 0.00023
F9 -0.00035 -0.00188 -0.00105
F10 0.00137 -0.00009 -0.00079
F11 -0.00092 0.00303 0.00209
F12 0.00103 0.00213 -0.00073
F13 0.00082 -0.00102 -0.00056
F14 0.00169 0.00277 0.00362
F15 0.00045 0.00134 0.00001
F16 -0.00087 0.00077 -0.00185
F17 0.00055 0.00024 -0.00103
F18 0.00051 -0.00368 -0.00097
F19 -0.00491 -0.00061 0.00224
F20 -0.00094 0.00149 0.00099
F21 0.00019 0.00009 -0.00058
F22 0.00116 0.00020 0.01118
F23 -0.00098 0.00004 0.00351
F24 -0.00407 -0.00276 0.01295
F25 -0.00068 0.00171 -0.00165
F26 0.00272 -0.00111 0.00268
F27 -0.00013 -0.00387 -0.00095
F28 -0.00072 -0.00082 -0.00244
F29 0.00153 -0.00252 -0.00241
F30 0.00133 -0.00131 -0.00009
F31 0.00014 0.00187 0.00424
F32 0.00408 0.00471 0.00614
F33 0.00098 0.00121 -0.00079
F34 0.00013 0.00081 -0.00002
F35 0.00009 0.00068 -0.00007
F36 -0.00188 -0.00287 -0.00006
Mg1 -0.00015 -0.00074 -0.00096
Mg2 0.00006 0.00061 0.00055
Mg3 -0.00098 0.00187 0.00110
Mg4 0.00013 -0.00137 0.00304
K1 -0.00034 -0.00185 0.00064
K2 -0.00073 0.00082 0.00094
K3 0.00179 0.00123 -0.00041
K4 -0.00198 0.00060 0.00258
K5 -0.00014 -0.00005 0.00220
K6 0.00283 -0.00297 0.00155
K7 -0.00970 -0.01369 -0.05472
K8 0.00130 0.00927 0.00554
K9 -0.00048 0.00062 0.00078
K10 0.00022 -0.00069 0.00066
K11 0.00001 0.00037 0.00031
K12 0.00092 0.00088 -0.00125
Zn1 -0.00068 -0.00012 -0.00030
Zn2 -0.00575 -0.00521 0.00265
Zn3 -0.00150 0.00263 -0.00482
Sn1 -0.00158 0.00531 0.00211
Sn2 0.00097 0.00072 0.00184
Sn3 0.00593 -0.00489 -0.01088
Sn4 0.00069 -0.00207 -0.00106
Sn5 0.00729 0.00924 0.01366

K7 moved by -0.00258 -0.00396 -0.01423
F1 0.00074 -0.00057 0.00220
F2 -0.00010 -0.00014 -0.00132
F3 0.00061 0.00071 0.00017
F4 0.00010 -0.00017 0.00142
F5 0.00023 0.00029 0.00100
F6 -0.00025 -0.00011 0.00038
F7 -0.00063 0.00165 -0.00138
F8 -0.00062 0.00037 -0.00062
F9 -0.00029 -0.00159 0.00445
F10 0.00068 0.00223 -0.00057
F11 -0.00082 0.00166 -0.00428
F12 0.00027 0.00069 -0.00018
F13 0.00112 -0.00087 0.00309
F14 -0.00003 -0.00204 -0.00344
F15 -0.00029 0.00064 0.00122
F16 0.00003 -0.00072 0.00069
F17 -0.00070 0.00070 0.00144
F18 -0.00172 0.00007 0.00369
F19 0.00473 -0.00050 -0.00434
F20 0.00114 -0.00029 -0.00200
F21 0.00032 -0.00015 0.00204
F22 -0.00070 -0.00293 -0.01036
F23 -0.00073 -0.00255 -0.00311
F24 0.00532 -0.00035 -0.01458
F25 0.00018 -0.00150 0.00194
F26 -0.00146 -0.00111 -0.00478
F27 -0.00012 0.00391 -0.00029
F28 0.00102 0.00095 0.00208
F29 -0.00085 0.00052 0.00239
F30 -0.00062 -0.00150 0.00322
F31 0.00118 -0.00248 -0.00439
F32 -0.00519 -0.00615 -0.00549
F33 0.00065 0.00001 0.00071
F34 -0.00047 -0.00089 -0.00039
F35 0.00036 0.00165 -0.00202
F36 -0.00006 0.00102 0.00045
Mg1 -0.00020 -0.00116 -0.00085
Mg2 -0.00012 -0.00109 -0.00058
Mg3 -0.00008 0.00120 -0.00585
Mg4 -0.00040 0.00036 -0.00135
K1 0.00095 0.00318 -0.00182
K2 -0.00062 0.00043 -0.00177
K3 0.00249 -0.00008 0.00227
K4 0.00141 -0.00210 -0.00118
K5 -0.00029 -0.00069 -0.00342
K6 -0.00261 0.00329 -0.00185
K7 0.00789 0.01107 0.05679
K8 0.00005 -0.00741 -0.00523
K9 -0.00042 -0.00103 -0.00011
K10 0.00039 0.00021 -0.00145
K11 0.00001 0.00080 0.00047
K12 -0.00045 -0.00145 0.00264
Zn1 -0.00279 -0.00255 0.00385
Zn2 0.00480 0.00958 -0.00267
Zn3 0.00135 -0.00381 0.00625
Sn1 -0.00036 0.00136 -0.00546
Sn2 0.00051 -0.00042 -0.00671
Sn3 -0.00697 0.00598 0.01524
Sn4 -0.00011 0.00170 -0.00279
Sn5 -0.00745 -0.00782 -0.01408

K8 moved by 0.01500 0.00000 0.00002
F1 0.00216 -0.00084 0.00076
F2 -0.00007 0.00078 -0.00068
F3 0.00120 -0.00022 0.00140
F4 0.00001 -0.00041 0.00028
F5 0.00033 0.00027 0.00013
F6 -0.00036 0.00110 0.00028
F7 0.00208 0.00051 -0.00111
F8 -0.00029 -0.00020 -0.00037
F9 -0.00092 -0.00188 0.00230
F10 0.00682 -0.00328 -0.00109
F11 0.00157 0.00241 -0.00229
F12 0.00066 0.00126 -0.00058
F13 -0.00349 -0.00043 0.00097
F14 -0.00334 -0.00220 -0.00257
F15 -0.00003 0.00098 0.00089
F16 -0.00040 0.00003 -0.00042
F17 0.00074 0.00002 -0.00005
F18 0.00029 0.00170 0.00049
F19 0.00466 -0.00610 -0.00481
F20 -0.00052 0.00066 -0.00010
F21 0.00031 0.00027 0.00069
F22 0.00236 0.00056 -0.00050
F23 -0.00082 -0.00120 0.00027
F24 0.00056 -0.00146 -0.00027
F25 -0.00015 -0.00015 0.00032
F26 -0.00050 -0.00107 -0.00142
F27 -0.00022 0.00007 -0.00071
F28 0.00228 0.00037 -0.00095
F29 0.00033 -0.00095 -0.00018
F30 -0.00014 -0.00183 0.00200
F31 0.00073 -0.00057 -0.00030
F32 -0.00093 -0.00025 0.00040
F33 0.00045 0.00038 0.00002
F34 -0.00004 -0.00019 -0.00027
F35 -0.00057 0.00068 -0.00100
F36 -0.00088 -0.00082 0.00024
Mg1 -0.00358 -0.00504 -0.00098
Mg2 -0.00025 -0.00019 -0.00007
Mg3 0.00039 0.00117 -0.00191
Mg4 0.00004 -0.00060 0.00050
K1 0.00028 0.00069 -0.00078
K2 0.00047 -0.00022 -0.00260
K3 0.00288 -0.00157 0.00446
K4 -0.00026 -0.00081 0.00065
K5 -0.00089 0.00007 -0.00127
K6 0.00005 -0.00100 -0.00004
K7 -0.00341 -0.00077 0.00164
K8 -0.03973 0.00878 0.00838
K9 -0.00036 -0.00018 0.00031
K10 0.00024 -0.00012 -0.00048
K11 0.00155 0.00159 0.00041
K12 0.00012 -0.00017 0.00075
Zn1 -0.00101 0.00164 -0.00197
Zn2 0.00009 0.00351 0.00002
Zn3 0.00028 -0.00077 0.00106
Sn1 0.02507 0.00279 -0.00209
Sn2 -0.00160 0.00253 0.00391
Sn3 0.00549 0.00017 -0.00035
Sn4 0.00036 -0.00009 -0.00200
Sn5 -0.00004 0.00061 0.00009

K8 moved by -0.01500 0.00000 -0.00002
F1 -0.00188 0.00035 0.00107
F2 0.00009 -0.00119 0.00042
F3 0.00031 0.00045 0.00058
F4 0.00013 -0.00037 0.00015
F5 0.00030 0.00038 -0.00009
F6 -0.00019 -0.00057 -0.00083
F7 -0.00385 0.00150 -0.00011
F8 -0.00031 -0.00057 0.00000
F9 0.00028 -0.00157 0.00107
F10 -0.00521 0.00589 -0.00021
F11 -0.00333 0.00222 0.00013
F12 0.00063 0.00155 -0.00033
F13 0.00549 -0.00144 0.00155
F14 0.00494 0.00296 0.00276
F15 0.00020 0.00101 0.00035
F16 -0.00045 0.00002 -0.00073
F17 -0.00089 0.00093 0.00047
F18 -0.00103 -0.00514 0.00239
F19 -0.00420 0.00448 0.00240
F20 0.00071 0.00054 -0.00088
F21 0.00021 -0.00033 0.00077
F22 -0.00178 -0.00322 0.00023
F23 -0.00087 -0.00130 0.00014
F24 0.00049 -0.00164 0.00006
F25 -0.00034 0.00034 -0.00003
F26 0.00176 -0.00112 -0.00071
F27 -0.00002 -0.00005 -0.00048
F28 -0.00193 -0.00023 0.00050
F29 0.00036 -0.00106 0.00016
F30 0.00084 -0.00096 0.00113
F31 0.00060 -0.00005 0.00012
F32 0.00029 -0.00094 0.00053
F33 0.00119 0.00084 -0.00010
F34 -0.00030 0.00012 -0.00016
F35 0.00102 0.00165 -0.00109
F36 -0.00107 -0.00105 0.00017
Mg1 0.00328 0.00309 -0.00083
Mg2 0.00020 -0.00029 0.00002
Mg3 -0.00145 0.00189 -0.00282
Mg4 -0.00031 -0.00040 0.00119
K1 0.00032 0.00063 -0.00041
K2 -0.00181 0.00148 0.00178
K3 0.00143 0.00274 -0.00263
K4 -0.00033 -0.00068 0.00075
K5 0.00047 -0.00080 0.00002
K6 0.00013 0.00135 -0.00025
K7 0.00107 -0.00212 -0.00013
K8 0.04051 -0.00713 -0.00820
K9 -0.00055 -0.00022 0.00036
K10 0.00037 -0.00037 -0.00032
K11 -0.00154 -0.00041 0.00038
K12 0.00036 -0.00041 0.00062
Zn1 -0.00250 -0.00428 0.00552
Zn2 -0.00096 0.00093 0.00000
Zn3 -0.00045 -0.00045 0.00032
Sn1 -0.02715 0.00369 -0.00106
Sn2 0.00296 -0.00224 -0.00877
Sn3 -0.00650 0.00087 0.00466
Sn4 0.00024 -0.00028 -0.00189
Sn5 0.00002 0.00094 -0.00029

K8 moved by 0.00444 0.01433 -0.00001
F1 -0.00195 -0.00100 -0.00427
F2 0.00105 -0.00240 0.00061
F3 0.00114 -0.00040 0.00271
F4 0.00010 -0.00083 0.00088
F5 0.00024 -0.00018 0.00054
F6 0.00042 -0.00147 -0.00107
F7 -0.00154 0.00151 0.00185
F8 -0.00024 -0.00102 0.00030
F9 -0.00034 -0.00107 0.00326
F10 -0.00020 0.00727 -0.00069
F11 0.00028 0.00629 -0.00200
F12 0.00094 0.00175 -0.00016
F13 0.00251 -0.00052 0.00288
F14 -0.00128 0.00162 -0.00181
F15 0.00008 0.00125 0.00010
F16 -0.00057 -0.00004 -0.00082
F17 0.00046 0.00019 -0.00137
F18 -0.00157 0.00494 0.00114
F19 -0.00178 0.00233 -0.00157
F20 -0.00057 0.00148 0.00040
F21 0.00031 -0.00102 0.00130
F22 0.00051 0.00622 -0.00109
F23 -0.00061 -0.00264 -0.00022
F24 0.00042 -0.00150 -0.00122
F25 0.00011 -0.00230 0.00120
F26 -0.00055 -0.00157 -0.00207
F27 -0.00015 -0.00058 -0.00066
F28 0.00108 0.00282 0.00050
F29 0.00022 -0.00075 0.00058
F30 -0.00046 -0.00192 0.00236
F31 0.00112 -0.00311 -0.00128
F32 -0.00021 -0.00148 -0.00079
F33 0.00058 0.00017 -0.00060
F34 -0.00094 -0.00328 -0.00042
F35 -0.00114 -0.00061 -0.00014
F36 -0.00095 -0.00117 0.00062
Mg1 -0.00435 0.01111 0.00097
Mg2 -0.00030 0.00052 -0.00135
Mg3 -0.00074 0.00212 -0.00429
Mg4 -0.00043 0.00143 0.00073
K1 0.00032 0.00027 -0.00061
K2 -0.00149 -0.00020 0.00123
K3 0.00009 -0.00014 -0.00166
K4 -0.00030 -0.00067 0.00077
K5 0.00014 0.00079 -0.00425
K6 -0.00135 0.00320 -0.00023
K7 -0.00115 0.00248 0.00815
K8 -0.00347 -0.03882 -0.00101
K9 -0.00037 0.00021 -0.00031
K10 0.00041 0.00116 -0.00015
K11 0.00139 0.00323 0.00088
K12 0.00035 0.00174 0.00024
Zn1 0.00205 -0.00158 -0.00638
Zn2 0.00325 0.00962 -0.00027
Zn3 -0.00041 0.00254 0.00049
Sn1 0.00664 -0.00414 -0.00462
Sn2 0.00294 -0.00304 0.00671
Sn3 -0.00012 0.00136 0.00571
Sn4 0.00022 -0.00108 -0.00111
Sn5 0.00014 0.00092 0.00080

K8 moved by -0.00444 -0.01433 0.00001
F1 0.00221 0.00060 0.00607
F2 -0.00102 0.00199 -0.00087
F3 0.00038 0.00063 -0.00073
F4 0.00004 0.00004 -0.00045
F5 0.00039 0.00084 -0.00050
F6 -0.00096 0.00200 0.00051
F7 -0.00017 0.00087 -0.00317
F8 -0.00036 0.00025 -0.00067
F9 -0.00030 -0.00240 0.00014
F10 0.00206 -0.00497 -0.00065
F11 -0.00204 -0.00166 -0.00016
F12 0.00035 0.00107 -0.00074
F13 -0.00056 -0.00140 -0.00033
F14 0.00291 -0.00090 0.00198
F15 0.00009 0.00074 0.00114
F16 -0.00028 0.00010 -0.00034
F17 -0.00061 0.00077 0.00179
F18 0.00056 -0.00849 0.00166
F19 0.00162 -0.00346 -0.00062
F20 0.00076 -0.00027 -0.00139
F21 0.00019 0.00096 0.00016
F22 -0.00016 -0.01000 0.00097
F23 -0.00110 0.00012 0.00063
F24 0.00063 -0.00160 0.00102
F25 -0.00061 0.00250 -0.00092
F26 0.00185 -0.00066 -0.00006
F27 -0.00009 0.00060 -0.00052
F28 -0.00074 -0.00268 -0.00097
F29 0.00047 -0.00126 -0.00060
F30 0.00119 -0.00091 0.00077
F31 0.00020 0.00251 0.00111
F32 -0.00041 0.00027 0.00171
F33 0.00105 0.00106 0.00051
F34 0.00060 0.00320 -0.00001
F35 0.00157 0.00294 -0.00195
F36 -0.00101 -0.00070 -0.00022
Mg1 0.00391 -0.01289 -0.00274
Mg2 0.00024 -0.00100 0.00130
Mg3 -0.00032 0.00097 -0.00046
Mg4 0.00016 -0.00244 0.00098
K1 0.00028 0.00105 -0.00058
K2 0.00014 0.00143 -0.00207
K3 0.00420 0.00126 0.00353
K4 -0.00029 -0.00081 0.00062
K5 -0.00057 -0.00152 0.00305
K6 0.00157 -0.00285 -0.00005
K7 -0.00119 -0.00544 -0.00681
K8 0.00513 0.04108 0.00126
K9 -0.00053 -0.00061 0.00098
K10 0.00020 -0.00164 -0.00063
K11 -0.00134 -0.00206 -0.00008
K12 0.00012 -0.00231 0.00113
Zn1 -0.00550 -0.00111 0.00986
Zn2 -0.00419 -0.00524 0.00030
Zn3 0.00025 -0.00377 0.00087
Sn1 -0.00871 0.01086 0.00129
Sn2 -0.00149 0.00323 -0.01155
Sn3 -0.00093 -0.00022 -0.00133
Sn4 0.00037 0.00069 -0.00277
Sn5 -0.00016 0.00063 -0.00101

K8 moved by 0.00258 0.00396 0.01423
F1 -0.00094 -0.00353 0.00015
F2 0.00013 -0.00042 0.00114
F3 0.00047 0.00157 -0.00061
F4 0.00002 -0.00007 -0.00058
F5 0.00041 0.00036 -0.00093
F6 0.00005 -0.00068 0.00005
F7 -0.00127 0.00313 0.00351
F8 -0.00031 -0.00003 -0.00081
F9 -0.00005 -0.00115 0.00271
F10 0.00048 0.00246 0.00334
F11 -0.00080 0.00395 0.00860
F12 0.00059 0.00158 -0.00144
F13 -0.00195 0.00076 0.00199
F14 -0.00426 -0.00144 -0.00023
F15 -0.00057 0.00030 -0.00114
F16 -0.00079 0.00016 -0.00206
F17 0.00189 -0.00150 -0.00387
F18 -0.00046 0.00107 0.00336
F19 0.00024 0.00167 0.00333
F20 0.00191 0.00005 -0.00280
F21 0.00025 0.00036 0.00040
F22 0.00040 0.00065 0.00292
F23 -0.00087 -0.00264 0.00017
F24 -0.00028 -0.00247 -0.00232
F25 -0.00005 -0.00041 0.00095
F26 0.00079 -0.00196 0.00053
F27 -0.00068 0.00035 -0.00188
F28 -0.00471 -0.00057 0.01887
F29 0.00064 -0.00102 -0.00126
F30 -0.00027 -0.00063 0.00228
F31 0.00045 -0.00097 0.00074
F32 0.00063 -0.00210 -0.00237
F33 -0.00005 -0.00141 -0.00052
F34 -0.00035 -0.00088 0.00088
F35 0.00053 0.00211 -0.00078
F36 -0.00068 -0.00017 -0.00053
Mg1 -0.00150 0.00330 -0.00598
Mg2 0.00007 -0.00100 0.00195
Mg3 0.00011 0.00018 -0.00110
Mg4 0.00002 0.00034 0.00162
K1 0.00025 0.00102 0.00194
K2 -0.00283 0.00240 0.00187
K3 0.00502 -0.00324 0.00283
K4 -0.00033 -0.00070 0.00198
K5 -0.00095 -0.00342 0.00091
K6 -0.00019 0.00050 -0.00159
K7 -0.00048 0.00662 0.00612
K8 0.00362 -0.01323 -0.05828
K9 -0.00048 -0.00060 0.00129
K10 0.00027 0.00061 0.00015
K11 0.00048 0.00175 -0.00134
K12 0.00023 -0.00041 0.00059
Zn1 -0.00594 -0.00835 0.00425
Zn2 0.00028 0.00350 -0.00238
Zn3 -0.00002 -0.00035 0.00063
Sn1 0.00275 -0.00098 -0.01053
Sn2 0.00961 0.00852 0.01197
Sn3 -0.00026 0.00477 0.00349
Sn4 -0.00043 0.00111 0.00309
Sn5 0.00019 0.00118 0.00416

K8 moved by -0.00258 -0.00396 -0.01423
F1 0.00121 0.00305 0.00172
F2 -0.00011 0.00001 -0.00141
F3 0.00104 -0.00135 0.00259
F4 0.00012 -0.00072 0.00101
F5 0.00022 0.00029 0.00098
F6 -0.00060 0.00120 -0.00059
F7 -0.00048 -0.00114 -0.00474
F8 -0.00029 -0.00075 0.00043
F9 -0.00059 -0.00230 0.00071
F10 0.00157 -0.00032 -0.00471
F11 -0.00076 0.00079 -0.01178
F12 0.00070 0.00123 0.00054
F13 0.00388 -0.00265 0.00059
F14 0.00591 0.00218 0.00035
F15 0.00074 0.00169 0.00237
F16 -0.00005 -0.00011 0.00091
F17 -0.00203 0.00244 0.00428
F18 -0.00057 -0.00458 -0.00053
F19 -0.00042 -0.00281 -0.00551
F20 -0.00173 0.00115 0.00182
F21 0.00026 -0.00043 0.00107
F22 0.00018 -0.00331 -0.00319
F23 -0.00083 0.00013 0.00023
F24 0.00133 -0.00062 0.00212
F25 -0.00044 0.00060 -0.00065
F26 0.00048 -0.00025 -0.00270
F27 0.00045 -0.00031 0.00069
F28 0.00483 0.00075 -0.01752
F29 0.00004 -0.00097 0.00125
F30 0.00098 -0.00219 0.00086
F31 0.00088 0.00036 -0.00093
F32 -0.00125 0.00090 0.00329
F33 0.00168 0.00261 0.00045
F34 0.00001 0.00080 -0.00131
F35 -0.00008 0.00022 -0.00131
F36 -0.00127 -0.00169 0.00093
Mg1 0.00114 -0.00525 0.00412
Mg2 -0.00013 0.00053 -0.00200
Mg3 -0.00117 0.00289 -0.00366
Mg4 -0.00029 -0.00133 0.00006
K1 0.00035 0.00030 -0.00314
K2 0.00145 -0.00114 -0.00271
K3 -0.00077 0.00444 -0.00095
K4 -0.00026 -0.00080 -0.00058
K5 0.00051 0.00266 -0.00216
K6 0.00038 -0.00012 0.00130
K7 -0.00188 -0.00972 -0.00472
K8 -0.00266 0.01466 0.05764
K9 -0.00042 0.00020 -0.00062
K10 0.00035 -0.00107 -0.00095
K11 -0.00046 -0.00060 0.00212
K12 0.00025 -0.00017 0.00079
Zn1 0.00250 0.00577 -0.00067
Zn2 -0.00116 0.00097 0.00241
Zn3 -0.00014 -0.00089 0.00077
Sn1 -0.00465 0.00766 0.00713
Sn2 -0.00796 -0.00811 -0.01661
Sn3 -0.00078 -0.00368 0.00092
Sn4 0.00101 -0.00148 -0.00697
Sn5 -0.00021 0.00035 -0.00436

K9 moved by 0.01500 0.00000 0.00002
F1 0.00002 -0.00014 0.00096
F2 -0.00035 -0.00010 -0.00107
F3 -0.00027 -0.00083 0.00320
F4 -0.00289 -0.00143 0.00250
F5 0.00097 0.00014 -0.00050
F6 0.00000 0.00025 -0.00042
F7 -0.00124 0.00113 0.00022
F8 0.00261 -0.00041 -0.00056
F9 -0.00046 -0.00240 0.00231
F10 0.00094 0.00109 -0.00086
F11 -0.00124 0.00148 -0.00064
F12 -0.00092 0.00536 -0.00045
F13 0.00119 -0.00103 0.00141
F14 0.00077 0.00050 0.00001
F15 0.00086 0.00110 0.00103
F16 0.00227 -0.00057 -0.00026
F17 -0.00017 0.00089 0.00044
F18 -0.00046 -0.00196 0.00126
F19 0.00002 -0.00067 -0.00116
F20 0.00263 0.00045 -0.00089
F21 0.00365 0.00057 0.00067
F22 0.00024 -0.00133 -0.00030
F23 -0.00112 -0.00222 -0.00023
F24 0.00128 -0.00148 0.00029
F25 -0.00048 0.00015 -0.00082
F26 0.00051 -0.00100 -0.00104
F27 0.00247 -0.00076 -0.00028
F28 0.00009 0.00019 -0.00027
F29 0.00308 -0.00117 -0.00055
F30 0.00008 -0.00141 0.00240
F31 0.00101 -0.00036 -0.00026
F32 -0.00040 -0.00020 0.00067
F33 0.00064 -0.00024 -0.00057
F34 -0.00028 0.00006 -0.00006
F35 0.00317 0.00197 -0.00107
F36 -0.00312 0.00347 0.00019
Mg1 0.00026 -0.00118 -0.00087
Mg2 0.02598 -0.00082 0.00003
Mg3 -0.00215 0.00452 -0.00777
Mg4 -0.00270 0.00221 0.00580
K1 0.00153 0.00301 -0.00065
K2 -0.00074 0.00071 -0.00045
K3 0.00352 -0.00069 0.00285
K4 0.00090 0.00152 0.00065
K5 0.00081 -0.00143 0.00096
K6 -0.00003 0.00021 -0.00001
K7 -0.00124 -0.00134 0.00068
K8 0.00076 0.00090 0.00006
K9 -0.03301 -0.00550 -0.00259
K10 0.00181 -0.00116 -0.00190
K11 -0.00015 0.00057 0.00050
K12 0.00167 -0.00127 -0.00085
Zn1 -0.00327 0.00167 -0.00371
Zn2 -0.00005 0.00203 0.00009
Zn3 -0.00294 0.00218 0.00566
Sn1 -0.00114 0.00359 -0.00197
Sn2 0.00103 0.00013 -0.00233
Sn3 -0.00020 0.00060 0.00229
Sn4 -0.00273 -0.00535 -0.00217
Sn5 -0.00301 -0.00424 -0.00022

K9 moved by -0.01500 0.00000 -0.00002
F1 0.00025 -0.00036 0.00085
F2 0.00038 -0.00031 0.00081
F3 0.00148 0.00101 -0.00113
F4 0.00322 0.00067 -0.00211
F5 -0.00074 0.00042 0.00034
F6 -0.00054 0.00028 -0.00015
F7 -0.00054 0.00086 -0.00143
F8 -0.00276 -0.00024 0.00040
F9 -0.00017 -0.00107 0.00109
F10 0.00110 0.00106 -0.00051
F11 -0.00053 0.00316 -0.00155
F12 0.00245 -0.00259 -0.00046
F13 0.00077 -0.00084 0.00112
F14 0.00089 0.00026 0.00018
F15 -0.00069 0.00089 0.00022
F16 -0.00311 0.00065 -0.00086
F17 0.00002 0.00006 -0.00002
F18 -0.00075 -0.00164 0.00146
F19 -0.00022 -0.00047 -0.00102
F20 -0.00245 0.00078 -0.00011
F21 -0.00314 -0.00064 0.00077
F22 0.00036 -0.00131 0.00002
F23 -0.00057 -0.00030 0.00063
F24 -0.00023 -0.00162 -0.00051
F25 -0.00003 0.00004 0.00111
F26 0.00076 -0.00121 -0.00109
F27 -0.00271 0.00075 -0.00093
F28 0.00021 -0.00005 -0.00009
F29 -0.00241 -0.00085 0.00055
F30 0.00064 -0.00140 0.00074
F31 0.00031 -0.00025 0.00009
F32 -0.00024 -0.00101 0.00025
F33 0.00099 0.00147 0.00049
F34 -0.00006 -0.00014 -0.00037
F35 -0.00273 0.00035 -0.00100
F36 0.00097 -0.00533 0.00021
Mg1 -0.00061 -0.00074 -0.00092
Mg2 -0.02605 0.00035 -0.00009
Mg3 0.00101 -0.00145 0.00302
Mg4 0.00251 -0.00320 -0.00410
K1 -0.00091 -0.00172 -0.00054
K2 -0.00061 0.00053 -0.00039
K3 0.00074 0.00183 -0.00097
K4 -0.00150 -0.00298 0.00075
K5 -0.00122 0.00070 -0.00221
K6 0.00022 0.00015 -0.00028
K7 -0.00111 -0.00160 0.00079
K8 0.00058 0.00079 0.00018
K9 0.03211 0.00513 0.00317
K10 -0.00121 0.00067 0.00109
K11 0.00017 0.00059 0.00028
K12 -0.00118 0.00071 0.00224
Zn1 -0.00010 -0.00432 0.00728
Zn2 -0.00084 0.00240 -0.00007
Zn3 0.00270 -0.00341 -0.00428
Sn1 -0.00081 0.00308 -0.00136
Sn2 0.00044 0.00015 -0.00254
Sn3 -0.00081 0.00050 0.00207
Sn4 0.00324 0.00499 -0.00173
Sn5 0.00308 0.00576 0.00002

K9 moved by 0.00444 0.01433 -0.00001
F1 0.00054 -0.00083 0.00109
F2 -0.00032 0.00052 -0.00124
F3 -0.00042 0.00326 0.00226
F4 -0.00241 0.00272 0.00183
F5 -0.00023 0.00422 -0.00048
F6 -0.00005 0.00036 -0.00159
F7 -0.00122 0.00169 0.00024
F8 0.00058 0.00345 -0.00049
F9 -0.00082 -0.00279 0.00346
F10 0.00093 0.00096 -0.00061
F11 -0.00181 0.00096 0.00008
F12 0.00126 0.00279 -0.00014
F13 0.00067 -0.00122 0.00248
F14 0.00044 -0.00045 0.00052
F15 -0.00071 -0.00210 0.00038
F16 0.00193 0.00316 0.00270
F17 0.00161 -0.00141 -0.00157
F18 -0.00047 -0.00210 0.00160
F19 0.00013 -0.00060 -0.00049
F20 0.00215 0.00454 -0.00232
F21 0.00198 0.00459 0.00062
F22 0.00030 -0.00140 -0.00011
F23 -0.00224 -0.00351 -0.00086
F24 -0.00030 -0.00462 -0.00045
F25 -0.00052 0.00078 -0.00099
F26 0.00102 -0.00169 -0.00082
F27 0.00108 0.00613 0.00281
F28 -0.00016 -0.00068 0.00010
F29 0.00373 0.00332 -0.00367
F30 0.00016 -0.00094 0.00230
F31 0.00108 -0.00034 -0.00155
F32 0.00148 -0.00259 -0.00145
F33 -0.00039 -0.00126 -0.00131
F34 -0.00005 0.00038 -0.00063
F35 0.00223 0.00580 -0.00091
F36 -0.00017 0.00032 0.00050
Mg1 -0.00006 -0.00143 -0.00035
Mg2 0.00841 -0.00979 -0.00022
Mg3 0.00196 0.00133 -0.01141
Mg4 0.00166 -0.00070 0.01010
K1 0.00270 0.00474 -0.00069
K2 -0.00070 0.00198 0.00011
K3 0.00159 -0.00043 -0.00035
K4 0.00212 0.00326 0.00063
K5 -0.00075 -0.00118 -0.00188
K6 0.00012 -0.00002 0.00021
K7 -0.00117 -0.00006 0.00117
K8 0.00072 0.00126 -0.00042
K9 -0.01517 -0.05779 -0.00180
K10 -0.00007 -0.00124 0.00093
K11 -0.00003 0.00032 0.00069
K12 -0.00021 -0.00130 0.00203
Zn1 0.00103 -0.00205 -0.00649
Zn2 -0.00050 0.00185 0.00071
Zn3 0.00174 -0.00120 0.01012
Sn1 -0.00099 0.00416 -0.00331
Sn2 0.00045 0.00341 -0.00240
Sn3 -0.00083 0.00398 0.00195
Sn4 -0.00626 0.01416 -0.00182
Sn5 -0.00680 0.01535 0.00061

K9 moved by -0.00444 -0.01433 0.00001
F1 -0.00027 0.00032 0.00072
F2 0.00035 -0.00093 0.00098
F3 0.00185 -0.00308 -0.00022
F4 0.00261 -0.00344 -0.00143
F5 0.00073 -0.00364 0.00043
F6 -0.00049 0.00016 0.00104
F7 -0.00055 0.00030 -0.00144
F8 -0.00103 -0.00415 0.00023
F9 0.00018 -0.00067 -0.00005
F10 0.00110 0.00119 -0.00076
F11 0.00005 0.00367 -0.00228
F12 0.00006 -0.00005 -0.00077
F13 0.00128 -0.00066 0.00005
F14 0.00122 0.00120 -0.00034
F15 0.00087 0.00409 0.00086
F16 -0.00276 -0.00365 -0.00417
F17 -0.00177 0.00236 0.00200
F18 -0.00074 -0.00150 0.00113
F19 -0.00033 -0.00054 -0.00169
F20 -0.00200 -0.00389 0.00168
F21 -0.00147 -0.00466 0.00082
F22 0.00029 -0.00123 -0.00018
F23 0.00054 0.00100 0.00125
F24 0.00135 0.00151 0.00024
F25 0.00002 -0.00058 0.00127
F26 0.00025 -0.00051 -0.00133
F27 -0.00135 -0.00548 -0.00365
F28 0.00046 0.00082 -0.00045
F29 -0.00300 -0.00470 0.00327
F30 0.00055 -0.00186 0.00082
F31 0.00024 -0.00026 0.00137
F32 -0.00210 0.00139 0.00236
F33 0.00203 0.00248 0.00124
F34 -0.00029 -0.00046 0.00020
F35 -0.00179 -0.00348 -0.00116
F36 -0.00180 -0.00211 -0.00009
Mg1 -0.00028 -0.00048 -0.00146
Mg2 -0.00847 0.00931 0.00017
Mg3 -0.00301 0.00167 0.00661
Mg4 -0.00193 -0.00024 -0.00846
K1 -0.00215 -0.00345 -0.00050
K2 -0.00065 -0.00073 -0.00095
K3 0.00268 0.00161 0.00220
K4 -0.00266 -0.00471 0.00077
K5 0.00032 0.00042 0.00066
K6 0.00008 0.00038 -0.00049
K7 -0.00119 -0.00288 0.00031
K8 0.00062 0.00043 0.00066
K9 0.01426 0.05724 0.00244
K10 0.00068 0.00079 -0.00171
K11 0.00004 0.00084 0.00009
K12 0.00069 0.00071 -0.00067
Zn1 -0.00450 -0.00052 0.01009
Zn2 -0.00040 0.00258 -0.00068
Zn3 -0.00189 -0.00008 -0.00868
Sn1 -0.00096 0.00250 -0.00001
Sn2 0.00102 -0.00312 -0.00248
Sn3 -0.00018 -0.00289 0.00242
Sn4 0.00696 -0.01465 -0.00207
Sn5 0.00666 -0.01368 -0.00080

K9 moved by 0.00258 0.00396 0.01423
F1 0.00011 -0.00048 0.00001
F2 -0.00103 -0.00031 -0.00280
F3 0.00137 0.00134 0.00467
F4 0.00157 0.00123 0.00349
F5 -0.00077 0.00115 0.00376
F6 0.00012 -0.00123 -0.00288
F7 0.00015 0.00106 -0.00245
F8 0.00067 0.00066 0.00366
F9 -0.00018 -0.00089 0.00118
F10 0.00107 0.00135 -0.00207
F11 -0.00057 0.00339 -0.00099
F12 0.00066 0.00199 0.00356
F13 0.00174 0.00053 -0.00021
F14 0.00086 0.00072 -0.00036
F15 0.00024 -0.00020 0.00144
F16 0.00224 0.00056 0.00654
F17 0.00029 -0.00050 0.00115
F18 -0.00069 -0.00139 0.00078
F19 -0.00040 -0.00058 -0.00206
F20 -0.00092 0.00140 0.00480
F21 0.00122 0.00138 -0.00031
F22 0.00025 -0.00129 -0.00135
F23 -0.00197 -0.00371 -0.00064
F24 0.00066 -0.00264 0.00071
F25 -0.00148 -0.00004 -0.00273
F26 0.00059 -0.00138 -0.00198
F27 0.00175 0.00303 0.00669
F28 0.00009 0.00033 -0.00034
F29 -0.00068 0.00022 0.00527
F30 0.00125 -0.00079 -0.00032
F31 0.00160 -0.00193 -0.00292
F32 0.00012 -0.00161 0.00133
F33 -0.00011 -0.00152 -0.00110
F34 -0.00017 -0.00058 -0.00182
F35 0.00137 0.00299 -0.00360
F36 -0.00089 -0.00015 0.00409
Mg1 -0.00037 -0.00038 0.00264
Mg2 0.00530 -0.00315 -0.01062
Mg3 -0.00535 -0.00603 0.00189
Mg4 0.00458 0.00767 0.01206
K1 0.00116 0.00215 -0.00276
K2 -0.00077 0.00140 0.00011
K3 0.00392 -0.00200 0.00248
K4 0.00051 0.00059 -0.00134
K5 0.00131 -0.00281 0.00096
K6 0.00013 0.00049 0.00233
K7 -0.00128 -0.00076 0.00122
K8 0.00067 0.00033 0.00110
K9 -0.01015 -0.01791 -0.04378
K10 -0.00112 0.00132 0.00143
K11 0.00004 0.00086 0.00284
K12 -0.00104 0.00127 0.00238
Zn1 -0.00679 -0.00771 0.00459
Zn2 -0.00063 0.00287 0.00365
Zn3 0.00418 0.00714 0.01138
Sn1 -0.00125 0.00209 0.00083
Sn2 0.00101 0.00105 -0.00187
Sn3 -0.00021 0.00155 0.00288
Sn4 -0.00194 0.00368 -0.00982
Sn5 -0.00199 0.00416 -0.00773

K9 moved by -0.00258 -0.00396 -0.01423
F1 0.00015 -0.00002 0.00179
F2 0.00104 -0.00010 0.00254
F3 0.00012 -0.00113 -0.00264
F4 -0.00140 -0.00201 -0.00311
F5 0.00116 -0.00060 -0.00394
F6 -0.00067 0.00177 0.00233
F7 -0.00192 0.00094 0.00125
F8 -0.00100 -0.00131 -0.00383
F9 -0.00046 -0.00257 0.00221
F10 0.00097 0.00081 0.00070
F11 -0.00119 0.00124 -0.00118
F12 0.00065 0.00079 -0.00447
F13 0.00021 -0.00242 0.00274
F14 0.00080 0.00004 0.00055
F15 -0.00008 0.00219 -0.00021
F16 -0.00309 -0.00087 -0.00793
F17 -0.00044 0.00145 -0.00074
F18 -0.00051 -0.00221 0.00192
F19 0.00020 -0.00055 -0.00011
F20 0.00110 -0.00024 -0.00576
F21 -0.00071 -0.00148 0.00109
F22 0.00034 -0.00135 0.00107
F23 0.00027 0.00117 0.00105
F24 0.00039 -0.00046 -0.00091
F25 0.00100 0.00024 0.00302
F26 0.00069 -0.00084 -0.00015
F27 -0.00199 -0.00256 -0.00764
F28 0.00021 -0.00020 -0.00002
F29 0.00136 -0.00220 -0.00529
F30 -0.00054 -0.00204 0.00345
F31 -0.00027 0.00130 0.00274
F32 -0.00076 0.00041 -0.00040
F33 0.00175 0.00276 0.00102
F34 -0.00017 0.00050 0.00139
F35 -0.00090 -0.00064 0.00162
F36 -0.00107 -0.00169 -0.00369
Mg1 0.00003 -0.00154 -0.00443
Mg2 -0.00536 0.00268 0.01057
Mg3 0.00435 0.00917 -0.00661
Mg4 -0.00494 -0.00882 -0.01055
K1 -0.00056 -0.00082 0.00158
K2 -0.00058 -0.00016 -0.00093
K3 0.00037 0.00313 -0.00063
K4 -0.00110 -0.00209 0.00273
K5 -0.00176 0.00210 -0.00219
K6 0.00007 -0.00012 -0.00262
K7 -0.00107 -0.00217 0.00024
K8 0.00067 0.00135 -0.00087
K9 0.00921 0.01746 0.04436
K10 0.00175 -0.00180 -0.00221
K11 -0.00002 0.00029 -0.00204
K12 0.00150 -0.00184 -0.00101
Zn1 0.00328 0.00501 -0.00109
Zn2 -0.00028 0.00158 -0.00363
Zn3 -0.00424 -0.00822 -0.00986
Sn1 -0.00069 0.00457 -0.00415
Sn2 0.00046 -0.00078 -0.00298
Sn3 -0.00080 -0.00044 0.00146
Sn4 0.00254 -0.00400 0.00598
Sn5 0.00197 -0.00268 0.00748

K10 moved by 0.01500 0.00000 0.00002
F1 0.00291 -0.00071 0.00120
F2 -0.00028 -0.00016 -0.00101
F3 0.00063 0.00016 0.00010
F4 0.00337 -0.00065 0.00071
F5 -0.00018 -0.00048 -0.00142
F6 -0.00069 -0.00017 -0.00108
F7 -0.00060 0.00094 -0.00072
F8 -0.00006 -0.00039 -0.00027
F9 -0.00013 -0.00165 0.00171
F10 0.00083 0.00028 -0.00122
F11 -0.00093 0.00232 -0.00123
F12 0.00361 0.00179 -0.00064
F13 0.00109 -0.00011 0.00086
F14 0.00086 0.00031 0.00021
F15 -0.00043 0.00041 0.00083
F16 -0.00249 -0.00207 0.00309
F17 0.00232 0.00189 -0.00069
F18 -0.00070 -0.00149 0.00144
F19 -0.00011 -0.00044 -0.00103
F20 -0.00032 0.00073 0.00016
F21 -0.00235 0.00206 0.00096
F22 0.00003 -0.00220 0.00040
F23 -0.00096 -0.00134 0.00011
F24 0.00053 -0.00144 -0.00021
F25 0.00035 -0.00061 0.00167
F26 0.00100 -0.00123 -0.00092
F27 -0.00020 0.00011 -0.00048
F28 0.00104 0.00008 0.00018
F29 0.00009 -0.00015 0.00048
F30 0.00339 -0.00178 0.00106
F31 0.00032 -0.00018 0.00077
F32 -0.00022 -0.00075 0.00035
F33 0.00121 0.00328 0.00025
F34 0.00316 0.00072 -0.00042
F35 0.00013 0.00126 -0.00084
F36 -0.00108 -0.00175 -0.00020
Mg1 -0.00225 0.00195 0.00435
Mg2 -0.00279 0.00230 0.00450
Mg3 -0.00228 -0.00497 -0.00272
Mg4 0.02637 -0.00044 0.00042
K1 0.00135 -0.00064 0.00142
K2 0.00081 0.00233 -0.00047
K3 0.00203 0.00055 0.00097
K4 -0.00036 -0.00070 0.00069
K5 0.00108 0.00195 -0.00070
K6 0.00176 -0.00096 0.00161
K7 -0.00114 -0.00140 0.00062
K8 0.00061 0.00097 0.00005
K9 0.00106 -0.00105 -0.00120
K10 -0.03371 -0.00229 -0.00193
K11 0.00165 -0.00060 -0.00165
K12 0.00008 -0.00026 0.00078
Zn1 -0.00135 -0.00154 0.00185
Zn2 -0.00325 0.00495 -0.00476
Zn3 0.00039 -0.00078 0.00064
Sn1 -0.00118 0.00299 -0.00158
Sn2 -0.00285 -0.00372 -0.00255
Sn3 -0.00059 0.00075 0.00197
Sn4 -0.00098 0.00318 -0.00698
Sn5 0.00036 0.00084 -0.00009

K10 moved by -0.01500 0.00000 -0.00002
F1 -0.00264 0.00020 0.00062
F2 0.00030 -0.00025 0.00076
F3 0.00089 0.00007 0.00188
F4 -0.00323 -0.00014 -0.00028
F5 0.00112 0.00120 0.00158
F6 -0.00024 0.00061 0.00036
F7 -0.00118 0.00105 -0.00049
F8 -0.00054 -0.00037 -0.00009
F9 -0.00051 -0.00180 0.00168
F10 0.00120 0.00188 -0.00014
F11 -0.00083 0.00231 -0.00097
F12 -0.00232 0.00101 -0.00026
F13 0.00085 -0.00178 0.00167
F14 0.00079 0.00044 -0.00002
F15 0.00058 0.00159 0.00040
F16 0.00150 0.00214 -0.00426
F17 -0.00245 -0.00092 0.00111
F18 -0.00051 -0.00210 0.00128
F19 -0.00010 -0.00070 -0.00115
F20 0.00050 0.00048 -0.00114
F21 0.00260 -0.00204 0.00050
F22 0.00057 -0.00044 -0.00068
F23 -0.00074 -0.00118 0.00030
F24 0.00051 -0.00166 0.00000
F25 -0.00048 0.00089 -0.00152
F26 0.00027 -0.00098 -0.00122
F27 -0.00003 -0.00009 -0.00071
F28 -0.00073 0.00005 -0.00053
F29 0.00059 -0.00187 -0.00050
F30 -0.00267 -0.00105 0.00207
F31 0.00101 -0.00043 -0.00093
F32 -0.00041 -0.00045 0.00056
F33 0.00078 -0.00220 -0.00032
F34 -0.00349 -0.00079 -0.00001
F35 0.00031 0.00106 -0.00125
F36 -0.00086 -0.00012 0.00060
Mg1 0.00197 -0.00387 -0.00615
Mg2 0.00265 -0.00278 -0.00457
Mg3 0.00131 0.00804 -0.00202
Mg4 -0.02659 -0.00056 0.00129
K1 -0.00077 0.00195 -0.00259
K2 -0.00215 -0.00112 -0.00037
K3 0.00224 0.00060 0.00088
K4 -0.00022 -0.00079 0.00070
K5 -0.00153 -0.00266 -0.00053
K6 -0.00155 0.00133 -0.00193
K7 -0.00122 -0.00153 0.00084
K8 0.00073 0.00071 0.00019
K9 -0.00196 0.00066 0.00189
K10 0.03398 0.00182 0.00131
K11 -0.00165 0.00174 0.00241
K12 0.00039 -0.00031 0.00060
Zn1 -0.00211 -0.00109 0.00170
Zn2 0.00226 -0.00052 0.00478
Zn3 -0.00055 -0.00045 0.00073
Sn1 -0.00076 0.00366 -0.00174
Sn2 0.00424 0.00403 -0.00233
Sn3 -0.00042 0.00034 0.00239
Sn4 0.00167 -0.00357 0.00310
Sn5 -0.00038 0.00070 -0.00011

K10 moved by 0.00444 0.01433 -0.00001
F1 0.00213 -0.00083 0.00144
F2 -0.00022 0.00052 -0.00106
F3 0.00045 0.00081 -0.00022
F4 0.00078 0.00147 -0.00109
F5 -0.00084 0.00390 -0.00116
F6 -0.00104 0.00420 -0.00080
F7 -0.00065 0.00112 -0.00189
F8 0.00004 -0.00035 -0.00168
F9 -0.00004 -0.00498 0.00218
F10 0.00020 -0.00008 -0.00189
F11 -0.00093 0.00219 -0.00101
F12 0.00214 0.00566 -0.00099
F13 0.00126 -0.00318 0.00206
F14 0.00073 0.00009 0.00076
F15 -0.00019 0.00014 0.00153
F16 -0.00211 0.00199 0.00160
F17 0.00284 0.01028 -0.00144
F18 0.00159 -0.00426 -0.00044
F19 0.00001 -0.00067 -0.00021
F20 -0.00086 0.00181 0.00056
F21 0.00218 0.00288 0.00074
F22 -0.00049 -0.00280 0.00116
F23 -0.00110 -0.00179 0.00034
F24 0.00028 -0.00231 0.00012
F25 -0.00066 0.00357 0.00117
F26 0.00143 -0.00203 0.00077
F27 0.00022 -0.00059 -0.00040
F28 -0.00112 -0.00279 -0.00055
F29 0.00197 -0.00336 -0.00119
F30 0.00031 0.00199 0.00271
F31 0.00024 0.00042 0.00091
F32 -0.00033 -0.00083 0.00090
F33 0.00122 0.00346 0.00009
F34 0.00176 0.00465 -0.00024
F35 0.00047 0.00183 -0.00140
F36 -0.00247 -0.00326 -0.00084
Mg1 0.00173 -0.00156 0.00772
Mg2 0.00184 -0.00059 0.00954
Mg3 -0.00764 0.01338 -0.00199
Mg4 0.00798 -0.01041 0.00054
K1 -0.00025 -0.00020 -0.00187
K2 0.00130 0.00361 -0.00016
K3 0.00211 0.00027 0.00119
K4 -0.00041 0.00097 0.00116
K5 0.00246 0.00415 -0.00090
K6 -0.00031 -0.00069 -0.00155
K7 -0.00112 -0.00104 0.00012
K8 0.00077 0.00225 0.00054
K9 -0.00088 -0.00121 0.00180
K10 -0.01160 -0.05458 0.00305
K11 -0.00055 -0.00072 0.00174
K12 0.00021 -0.00053 0.00088
Zn1 -0.00154 -0.00190 0.00237
Zn2 0.00142 0.00212 -0.00947
Zn3 0.00000 -0.00104 0.00120
Sn1 -0.00253 0.00907 -0.00365
Sn2 -0.00493 0.01389 -0.00152
Sn3 -0.00068 0.00179 0.00042
Sn4 0.00344 0.00006 -0.01225
Sn5 -0.00001 0.00399 -0.00007

K10 moved by -0.00444 -0.01433 0.00001
F1 -0.00187 0.00002 0.00020
F2 0.00023 -0.00094 0.00080
F3 0.00107 -0.00059 0.00221
F4 -0.00065 -0.00188 0.00171
F5 0.00158 -0.00318 0.00128
F6 0.00037 -0.00375 0.00017
F7 -0.00113 0.00087 0.00069
F8 -0.00064 -0.00041 0.00130
F9 -0.00060 0.00151 0.00123
F10 0.00184 0.00222 0.00054
F11 -0.00083 0.00243 -0.00118
F12 -0.00086 -0.00286 0.00010
F13 0.00070 0.00130 0.00048
F14 0.00093 0.00066 -0.00057
F15 0.00036 0.00184 -0.00030
F16 0.00124 -0.00198 -0.00273
F17 -0.00316 -0.01033 0.00230
F18 -0.00281 0.00067 0.00317
F19 -0.00021 -0.00047 -0.00196
F20 0.00105 -0.00061 -0.00154
F21 -0.00169 -0.00289 0.00072
F22 0.00108 0.00018 -0.00144
F23 -0.00059 -0.00072 0.00007
F24 0.00077 -0.00079 -0.00034
F25 0.00029 -0.00331 -0.00096
F26 -0.00016 -0.00017 -0.00291
F27 -0.00046 0.00062 -0.00079
F28 0.00142 0.00293 0.00020
F29 -0.00128 0.00135 0.00116
F30 0.00036 -0.00426 0.00015
F31 0.00108 -0.00103 -0.00109
F32 -0.00029 -0.00037 0.00001
F33 0.00045 -0.00231 -0.00017
F34 -0.00209 -0.00472 -0.00020
F35 -0.00002 0.00050 -0.00069
F36 0.00052 0.00140 0.00123
Mg1 -0.00208 -0.00029 -0.00956
Mg2 -0.00189 0.00006 -0.00954
Mg3 0.00646 -0.01021 -0.00274
Mg4 -0.00825 0.00941 0.00114
K1 0.00084 0.00155 0.00066
K2 -0.00269 -0.00239 -0.00068
K3 0.00217 0.00089 0.00066
K4 -0.00018 -0.00246 0.00025
K5 -0.00285 -0.00485 -0.00034
K6 0.00051 0.00103 0.00127
K7 -0.00123 -0.00190 0.00135
K8 0.00057 -0.00056 -0.00031
K9 -0.00002 0.00079 -0.00114
K10 0.01239 0.05446 -0.00405
K11 0.00056 0.00190 -0.00094
K12 0.00026 -0.00004 0.00050
Zn1 -0.00192 -0.00073 0.00117
Zn2 -0.00231 0.00225 0.00944
Zn3 -0.00017 -0.00019 0.00019
Sn1 0.00058 -0.00241 0.00031
Sn2 0.00651 -0.01374 -0.00336
Sn3 -0.00033 -0.00070 0.00394
Sn4 -0.00287 -0.00038 0.00845
Sn5 -0.00001 -0.00245 -0.00012

K10 moved by 0.00258 0.00396 0.01423
F1 0.00262 -0.00342 0.00561
F2 -0.00113 -0.00028 -0.00289
F3 -0.00032 -0.00002 -0.00180
F4 0.00120 -0.00098 0.00366
F5 -0.00179 0.00085 0.00298
F6 -0.00180 0.00095 0.00326
F7 -0.00027 -0.00053 -0.00336
F8 0.00033 -0.00174 -0.00298
F9 -0.00020 -0.00265 0.00343
F10 0.00043 -0.00052 -0.00172
F11 -0.00090 0.00234 -0.00232
F12 0.00314 0.00564 -0.00078
F13 0.00071 -0.00083 0.00209
F14 0.00073 0.00054 -0.00075
F15 0.00111 0.00223 0.00171
F16 0.00045 0.00185 0.00112
F17 -0.00099 0.00081 0.00375
F18 -0.00038 -0.00265 0.00222
F19 0.00004 -0.00066 -0.00234
F20 0.00049 0.00068 -0.00190
F21 0.00067 0.00102 0.00504
F22 0.00054 -0.00030 -0.00020
F23 -0.00058 -0.00066 -0.00090
F24 0.00047 -0.00126 -0.00033
F25 0.00048 0.00131 0.00420
F26 -0.00040 0.00093 -0.00339
F27 -0.00019 -0.00023 -0.00165
F28 0.00015 -0.00090 0.00070
F29 0.00106 -0.00212 0.00030
F30 0.00016 -0.00057 0.00592
F31 0.00187 -0.00026 -0.00224
F32 -0.00014 -0.00049 -0.00033
F33 0.00074 0.00162 0.00426
F34 0.00145 0.00235 0.00008
F35 0.00016 0.00058 -0.00257
F36 -0.00203 -0.00308 -0.00081
Mg1 0.00472 0.00654 0.00962
Mg2 0.00435 0.00726 0.01160
Mg3 -0.00302 0.00504 -0.00876
Mg4 0.00499 -0.00347 -0.00971
K1 0.00196 -0.00195 0.00097
K2 0.00013 0.00197 -0.00241
K3 0.00215 0.00083 0.00315
K4 -0.00042 0.00020 0.00113
K5 0.00058 0.00095 -0.00303
K6 0.00170 -0.00211 0.00114
K7 -0.00125 -0.00191 0.00179
K8 0.00061 0.00150 0.00072
K9 -0.00186 0.00120 0.00219
K10 -0.00753 -0.01163 -0.04136
K11 -0.00188 0.00223 0.00243
K12 0.00032 -0.00010 0.00318
Zn1 -0.00194 -0.00059 0.00535
Zn2 -0.00485 -0.00552 0.00450
Zn3 -0.00045 -0.00010 0.00455
Sn1 -0.00070 0.00310 -0.00207
Sn2 -0.00112 0.00424 -0.00946
Sn3 -0.00030 -0.00073 0.00519
Sn4 -0.00429 -0.00845 0.00064
Sn5 0.00025 0.00191 0.00057

K10 moved by -0.00258 -0.00396 -0.01423
F1 -0.00237 0.00268 -0.00400
F2 0.00116 -0.00014 0.00264
F3 0.00182 0.00025 0.00377
F4 -0.00106 0.00046 -0.00302
F5 0.00259 -0.00011 -0.00275
F6 0.00105 -0.00051 -0.00399
F7 -0.00150 0.00253 0.00216
F8 -0.00092 0.00096 0.00260
F9 -0.00044 -0.00081 -0.00003
F10 0.00162 0.00268 0.00035
F11 -0.00086 0.00230 0.00013
F12 -0.00183 -0.00277 0.00019
F13 0.00124 -0.00104 0.00043
F14 0.00093 0.00021 0.00092
F15 -0.00093 -0.00023 -0.00045
F16 -0.00131 -0.00181 -0.00222
F17 0.00085 0.00018 -0.00335
F18 -0.00082 -0.00094 0.00049
F19 -0.00025 -0.00048 0.00015
F20 -0.00031 0.00054 0.00092
F21 -0.00017 -0.00107 -0.00356
F22 0.00005 -0.00233 -0.00009
F23 -0.00111 -0.00186 0.00130
F24 0.00057 -0.00184 0.00012
F25 -0.00095 -0.00110 -0.00396
F26 0.00167 -0.00315 0.00125
F27 -0.00004 0.00024 0.00047
F28 0.00015 0.00104 -0.00107
F29 -0.00038 0.00012 -0.00031
F30 0.00056 -0.00221 -0.00281
F31 -0.00055 -0.00035 0.00207
F32 -0.00050 -0.00071 0.00125
F33 0.00090 -0.00042 -0.00434
F34 -0.00182 -0.00246 -0.00125
F35 0.00029 0.00175 0.00048
F36 0.00007 0.00119 0.00122
Mg1 -0.00517 -0.00858 -0.01158
Mg2 -0.00432 -0.00758 -0.01147
Mg3 0.00196 -0.00203 0.00397
Mg4 -0.00526 0.00247 0.01138
K1 -0.00134 0.00324 -0.00216
K2 -0.00149 -0.00072 0.00159
K3 0.00213 0.00033 -0.00128
K4 -0.00017 -0.00168 0.00026
K5 -0.00101 -0.00170 0.00178
K6 -0.00152 0.00249 -0.00142
K7 -0.00111 -0.00102 -0.00032
K8 0.00073 0.00018 -0.00048
K9 0.00094 -0.00160 -0.00152
K10 0.00817 0.01098 0.04018
K11 0.00193 -0.00107 -0.00163
K12 0.00015 -0.00046 -0.00181
Zn1 -0.00151 -0.00206 -0.00180
Zn2 0.00400 0.01002 -0.00445
Zn3 0.00029 -0.00112 -0.00317
Sn1 -0.00124 0.00355 -0.00123
Sn2 0.00260 -0.00389 0.00465
Sn3 -0.00071 0.00183 -0.00082
Sn4 0.00483 0.00800 -0.00458
Sn5 -0.00027 -0.00036 -0.00079

K11 moved by 0.01500 0.00000 0.00002
F1 0.00180 -0.00181 0.00254
F2 -0.00018 -0.00135 0.00213
F3 0.00041 0.00025 0.00018
F4 -0.00002 -0.00031 0.00035
F5 0.00058 0.00030 -0.00010
F6 -0.00152 -0.00070 -0.00220
F7 -0.00155 -0.00004 -0.00266
F8 -0.00066 -0.00031 0.00073
F9 -0.00018 -0.00160 0.00153
F10 0.00027 0.00271 -0.00071
F11 -0.00141 0.00133 -0.00159
F12 0.00052 0.00146 -0.00024
F13 0.00126 -0.00116 0.00101
F14 0.00089 0.00089 0.00023
F15 0.00009 0.00099 0.00027
F16 -0.00064 0.00018 -0.00141
F17 -0.00083 0.00063 0.00119
F18 0.00189 -0.00125 0.00117
F19 0.00015 -0.00078 -0.00086
F20 0.00039 0.00061 -0.00064
F21 0.00008 -0.00084 0.00024
F22 0.00061 -0.00125 -0.00013
F23 -0.00115 -0.00227 0.00066
F24 0.00057 -0.00160 0.00002
F25 0.00312 -0.00036 0.00064
F26 0.00008 -0.00029 -0.00157
F27 0.00022 -0.00015 -0.00041
F28 -0.00070 -0.00053 -0.00004
F29 0.00040 -0.00121 -0.00004
F30 -0.00013 -0.00048 0.00203
F31 0.00393 -0.00084 -0.00063
F32 -0.00036 -0.00041 0.00052
F33 0.00401 0.00101 -0.00021
F34 -0.00143 0.00241 -0.00022
F35 0.00356 0.00202 -0.00101
F36 -0.00108 -0.00103 0.00012
Mg1 0.02637 -0.00075 -0.00107
Mg2 0.00039 -0.00038 -0.00009
Mg3 -0.00019 0.00169 -0.00238
Mg4 -0.00263 0.00207 0.00553
K1 0.00020 0.00065 -0.00051
K2 0.00066 -0.00146 0.00270
K3 0.00372 -0.00061 -0.00128
K4 -0.00029 -0.00068 0.00060
K5 -0.00032 -0.00031 -0.00063
K6 0.00144 0.00303 -0.00014
K7 -0.00127 -0.00135 0.00072
K8 0.00222 0.00178 0.00007
K9 -0.00061 -0.00019 0.00040
K10 0.00196 -0.00132 -0.00239
K11 -0.03523 -0.00200 0.00140
K12 0.00185 -0.00136 0.00251
Zn1 -0.00356 0.00064 0.00652
Zn2 -0.00240 -0.00385 -0.00007
Zn3 -0.00277 0.00211 -0.00419
Sn1 -0.00253 0.00255 -0.00109
Sn2 -0.00034 0.00459 -0.00813
Sn3 -0.00031 0.00037 0.00225
Sn4 0.00082 -0.00043 -0.00191
Sn5 -0.00015 0.00100 -0.00032

K11 moved by -0.01500 0.00000 -0.00002
F1 -0.00193 0.00122 -0.00059
F2 0.00052 0.00099 -0.00249
F3 0.00109 -0.00002 0.00181
F4 0.00016 -0.00047 0.00008
F5 0.00004 0.00036 0.00015
F6 0.00125 0.00128 0.00174
F7 -0.00052 0.00198 0.00135
F8 0.00006 -0.00046 -0.00109
F9 -0.00046 -0.00186 0.00187
F10 0.00213 -0.00073 -0.00066
F11 -0.00035 0.00331 -0.00059
F12 0.00077 0.00135 -0.00066
F13 0.00070 -0.00073 0.00152
F14 0.00077 -0.00013 -0.00005
F15 0.00008 0.00100 0.00097
F16 -0.00020 -0.00012 0.00025
F17 0.00067 0.00032 -0.00078
F18 -0.00308 -0.00233 0.00155
F19 -0.00035 -0.00036 -0.00132
F20 -0.00020 0.00059 -0.00035
F21 0.00044 0.00077 0.00122
F22 -0.00001 -0.00136 -0.00015
F23 -0.00053 -0.00025 -0.00025
F24 0.00048 -0.00150 -0.00022
F25 -0.00362 0.00057 -0.00036
F26 0.00119 -0.00193 -0.00057
F27 -0.00046 0.00018 -0.00079
F28 0.00099 0.00067 -0.00033
F29 0.00028 -0.00080 0.00002
F30 0.00083 -0.00235 0.00110
F31 -0.00261 0.00023 0.00046
F32 -0.00027 -0.00079 0.00040
F33 -0.00238 0.00020 0.00015
F34 0.00080 -0.00240 -0.00021
F35 -0.00312 0.00030 -0.00107
F36 -0.00087 -0.00084 0.00028
Mg1 -0.02666 -0.00117 -0.00073
Mg2 -0.00044 -0.00010 0.00004
Mg3 -0.00087 0.00138 -0.00237
Mg4 0.00228 -0.00308 -0.00386
K1 0.00040 0.00067 -0.00069
K2 -0.00203 0.00269 -0.00351
K3 0.00054 0.00176 0.00311
K4 -0.00030 -0.00080 0.00080
K5 -0.00011 -0.00044 -0.00061
K6 -0.00126 -0.00264 -0.00015
K7 -0.00108 -0.00159 0.00075
K8 -0.00087 -0.00012 0.00017
K9 -0.00029 -0.00022 0.00027
K10 -0.00133 0.00086 0.00162
K11 0.03519 0.00327 -0.00068
K12 -0.00136 0.00081 -0.00116
Zn1 0.00017 -0.00327 -0.00299
Zn2 0.00159 0.00828 0.00010
Zn3 0.00252 -0.00334 0.00557
Sn1 0.00056 0.00414 -0.00223
Sn2 0.00190 -0.00432 0.00328
Sn3 -0.00071 0.00073 0.00211
Sn4 -0.00023 0.00005 -0.00197
Sn5 0.00013 0.00055 0.00012

K11 moved by 0.00444 0.01433 -0.00001
F1 0.00084 0.00219 0.00190
F2 -0.00065 0.00306 0.00116
F3 0.00035 0.00089 -0.00010
F4 0.00007 -0.00077 -0.00003
F5 0.00054 0.00046 -0.00143
F6 -0.00169 0.00388 -0.00146
F7 -0.00153 0.00393 -0.00206
F8 -0.00055 0.00024 0.00058
F9 -0.00016 -0.00273 0.00247
F10 0.00171 0.00446 -0.00064
F11 -0.00130 0.00124 -0.00199
F12 0.00074 0.00189 -0.00085
F13 0.00013 -0.00321 0.00198
F14 0.00046 -0.00083 -0.00067
F15 0.00019 0.00114 0.00101
F16 -0.00080 0.00088 -0.00161
F17 -0.00137 0.00201 0.00165
F18 0.00247 0.00296 0.00237
F19 -0.00033 -0.00239 -0.00229
F20 0.00034 0.00055 -0.00117
F21 -0.00059 -0.00117 -0.00044
F22 0.00033 -0.00505 -0.00013
F23 -0.00215 -0.00320 0.00142
F24 0.00053 -0.00187 0.00044
F25 0.00105 0.00278 0.00037
F26 0.00170 -0.00353 0.00002
F27 0.00059 -0.00063 0.00113
F28 -0.00040 -0.00100 0.00035
F29 0.00039 -0.00168 0.00010
F30 0.00142 -0.00426 0.00116
F31 0.00096 0.00284 0.00053
F32 -0.00007 -0.00111 0.00136
F33 0.00236 0.00485 -0.00057
F34 0.00122 0.00311 -0.00022
F35 0.00224 0.00574 -0.00090
F36 -0.00128 -0.00159 0.00034
Mg1 0.00774 -0.01077 -0.00095
Mg2 0.00014 -0.00057 0.00064
Mg3 -0.00040 0.00387 -0.00228
Mg4 0.00166 -0.00138 0.00965
K1 0.00024 0.00034 -0.00041
K2 -0.00172 -0.00023 -0.00225
K3 0.00175 -0.00034 0.00229
K4 -0.00026 -0.00028 0.00013
K5 -0.00029 0.00156 -0.00008
K6 0.00325 0.00491 -0.00015
K7 -0.00116 0.00032 0.00001
K8 0.00207 0.00347 0.00046
K9 -0.00051 -0.00045 0.00071
K10 -0.00032 -0.00153 0.00114
K11 -0.01282 -0.04191 0.00390
K12 -0.00031 -0.00126 -0.00078
Zn1 -0.00144 -0.00114 0.00789
Zn2 -0.00750 0.01305 -0.00004
Zn3 0.00176 -0.00161 -0.00807
Sn1 -0.00389 0.01316 -0.00216
Sn2 0.00441 0.00175 -0.01260
Sn3 -0.00048 0.00385 0.00231
Sn4 0.00058 -0.00101 -0.00198
Sn5 -0.00025 0.00218 -0.00173

K11 moved by -0.00444 -0.01433 0.00001
F1 -0.00069 -0.00276 -0.00001
F2 0.00078 -0.00341 -0.00149
F3 0.00115 -0.00067 0.00207
F4 0.00006 -0.00001 0.00046
F5 0.00009 0.00020 0.00147
F6 0.00123 -0.00329 0.00097
F7 -0.00035 -0.00200 0.00079
F8 -0.00005 -0.00101 -0.00096
F9 -0.00048 -0.00073 0.00092
F10 0.00038 -0.00237 -0.00072
F11 -0.00046 0.00338 -0.00019
F12 0.00056 0.00092 -0.00005
F13 0.00182 0.00132 0.00055
F14 0.00120 0.00158 0.00086
F15 -0.00002 0.00084 0.00024
F16 -0.00004 -0.00082 0.00046
F17 0.00123 -0.00108 -0.00123
F18 -0.00381 -0.00742 0.00058
F19 0.00012 0.00126 0.00013
F20 -0.00016 0.00065 0.00018
F21 0.00110 0.00111 0.00190
F22 0.00026 0.00241 -0.00016
F23 0.00045 0.00069 -0.00101
F24 0.00051 -0.00123 -0.00065
F25 -0.00155 -0.00214 0.00019
F26 -0.00042 0.00132 -0.00215
F27 -0.00083 0.00066 -0.00232
F28 0.00071 0.00113 -0.00071
F29 0.00029 -0.00033 -0.00012
F30 -0.00071 0.00145 0.00197
F31 0.00033 -0.00305 -0.00093
F32 -0.00056 -0.00009 -0.00044
F33 -0.00074 -0.00363 0.00050
F34 -0.00157 -0.00313 -0.00020
F35 -0.00180 -0.00340 -0.00119
F36 -0.00067 -0.00027 0.00006
Mg1 -0.00810 0.00885 -0.00086
Mg2 -0.00020 0.00009 -0.00068
Mg3 -0.00066 -0.00080 -0.00245
Mg4 -0.00193 0.00032 -0.00791
K1 0.00036 0.00098 -0.00079
K2 0.00036 0.00151 0.00140
K3 0.00252 0.00152 -0.00042
K4 -0.00032 -0.00121 0.00127
K5 -0.00014 -0.00229 -0.00114
K6 -0.00300 -0.00450 -0.00014
K7 -0.00120 -0.00325 0.00144
K8 -0.00076 -0.00179 -0.00023
K9 -0.00039 0.00005 -0.00004
K10 0.00094 0.00104 -0.00194
K11 0.01309 0.04311 -0.00346
K12 0.00080 0.00067 0.00216
Zn1 -0.00200 -0.00144 -0.00436
Zn2 0.00648 -0.00855 0.00006
Zn3 -0.00192 0.00032 0.00941
Sn1 0.00198 -0.00656 -0.00115
Sn2 -0.00298 -0.00142 0.00784
Sn3 -0.00053 -0.00276 0.00203
Sn4 0.00001 0.00065 -0.00191
Sn5 0.00023 -0.00065 0.00153

K11 moved by 0.00258 0.00396 0.01423
F1 0.00008 0.00103 0.00380
F2 0.00109 0.00115 0.00352
F3 -0.00037 0.00029 -0.00183
F4 0.00006 -0.00076 -0.00093
F5 0.00065 -0.00093 -0.00261
F6 -0.00275 0.00079 0.00242
F7 -0.00262 0.00112 0.00175
F8 0.00059 -0.00014 -0.00214
F9 -0.00028 -0.00143 0.00224
F10 0.00109 0.00191 0.00405
F11 -0.00151 0.00033 -0.00187
F12 0.00066 0.00098 -0.00195
F13 0.00051 -0.00139 0.00195
F14 0.00059 -0.00051 0.00034
F15 -0.00055 0.00099 -0.00069
F16 -0.00166 0.00040 -0.00344
F17 0.00060 0.00060 -0.00201
F18 -0.00049 -0.00103 0.00397
F19 0.00037 -0.00095 -0.00029
F20 0.00150 -0.00177 -0.00376
F21 -0.00053 -0.00160 -0.00031
F22 0.00027 -0.00219 0.00124
F23 -0.00036 0.00010 0.00022
F24 0.00044 -0.00136 -0.00080
F25 0.00157 -0.00005 0.00492
F26 0.00066 -0.00107 -0.00015
F27 -0.00102 0.00174 -0.00284
F28 0.00120 0.00113 0.00076
F29 0.00055 -0.00114 -0.00097
F30 0.00078 -0.00249 0.00213
F31 0.00016 0.00139 0.00439
F32 -0.00001 -0.00040 -0.00071
F33 0.00272 0.00404 -0.00013
F34 0.00013 0.00114 0.00389
F35 0.00072 0.00261 0.00325
F36 -0.00072 -0.00028 -0.00095
Mg1 0.00450 -0.00370 -0.01131
Mg2 -0.00028 0.00019 0.00359
Mg3 -0.00031 0.00254 -0.00174
Mg4 0.00449 0.00636 0.01190
K1 0.00026 0.00090 0.00168
K2 0.00166 -0.00267 0.00134
K3 0.00041 0.00252 0.00279
K4 -0.00034 -0.00119 0.00165
K5 -0.00031 0.00059 -0.00020
K6 0.00112 0.00158 -0.00263
K7 -0.00111 -0.00158 0.00062
K8 0.00122 0.00213 -0.00165
K9 -0.00038 0.00000 0.00279
K10 -0.00166 0.00125 0.00169
K11 -0.00573 -0.00830 -0.04044
K12 0.00188 -0.00278 0.00210
Zn1 0.00254 0.00544 0.01053
Zn2 -0.00255 0.00431 -0.00685
Zn3 -0.00436 -0.00805 0.00563
Sn1 -0.00113 0.00445 -0.00463
Sn2 -0.00357 -0.00733 -0.00092
Sn3 -0.00070 0.00091 0.00204
Sn4 0.00006 0.00063 0.00281
Sn5 0.00018 -0.00043 0.00265

K11 moved by -0.00258 -0.00396 -0.01423
F1 0.00017 -0.00155 -0.00195
F2 -0.00105 -0.00155 -0.00383
F3 0.00189 -0.00007 0.00382
F4 0.00007 -0.00003 0.00137
F5 -0.00002 0.00157 0.00265
F6 0.00234 -0.00019 -0.00282
F7 0.00069 0.00080 -0.00312
F8 -0.00120 -0.00064 0.00176
F9 -0.00036 -0.00203 0.00117
F10 0.00097 0.00023 -0.00542
F11 -0.00024 0.00432 -0.00033
F12 0.00063 0.00184 0.00105
F13 0.00144 -0.00051 0.00060
F14 0.00107 0.00127 -0.00017
F15 0.00071 0.00101 0.00192
F16 0.00081 -0.00034 0.00228
F17 -0.00076 0.00036 0.00245
F18 -0.00071 -0.00256 -0.00123
F19 -0.00057 -0.00019 -0.00190
F20 -0.00133 0.00299 0.00280
F21 0.00103 0.00153 0.00178
F22 0.00033 -0.00044 -0.00152
F23 -0.00133 -0.00262 0.00018
F24 0.00061 -0.00174 0.00059
F25 -0.00205 0.00057 -0.00439
F26 0.00060 -0.00114 -0.00200
F27 0.00079 -0.00173 0.00165
F28 -0.00089 -0.00099 -0.00110
F29 0.00013 -0.00086 0.00096
F30 -0.00007 -0.00033 0.00101
F31 0.00117 -0.00196 -0.00461
F32 -0.00062 -0.00081 0.00163
F33 -0.00106 -0.00276 0.00068
F34 -0.00047 -0.00120 -0.00432
F35 -0.00028 -0.00032 -0.00607
F36 -0.00123 -0.00159 0.00135
Mg1 -0.00486 0.00177 0.00951
Mg2 0.00022 -0.00066 -0.00364
Mg3 -0.00074 0.00054 -0.00302
Mg4 -0.00466 -0.00724 -0.01004
K1 0.00034 0.00041 -0.00287
K2 -0.00299 0.00388 -0.00219
K3 0.00389 -0.00137 -0.00092
K4 -0.00025 -0.00029 -0.00025
K5 -0.00012 -0.00132 -0.00104
K6 -0.00092 -0.00123 0.00233
K7 -0.00125 -0.00136 0.00086
K8 0.00012 -0.00044 0.00190
K9 -0.00052 -0.00040 -0.00213
K10 0.00225 -0.00172 -0.00248
K11 0.00570 0.00908 0.04164
K12 -0.00143 0.00223 -0.00072
Zn1 -0.00609 -0.00816 -0.00709
Zn2 0.00165 0.00007 0.00684
Zn3 0.00426 0.00691 -0.00424
Sn1 -0.00083 0.00227 0.00131
Sn2 0.00500 0.00757 -0.00403
Sn3 -0.00031 0.00017 0.00233
Sn4 0.00054 -0.00103 -0.00670
Sn5 -0.00020 0.00198 -0.00286

K12 moved by 0.01500 0.00000 0.00002
F1 0.00045 -0.00034 0.00101
F2 0.00045 0.00029 -0.00086
F3 0.00359 -0.00033 0.00131
F4 -0.00002 -0.00037 -0.00054
F5 0.00054 0.00031 -0.00009
F6 -0.00051 0.00027 0.00051
F7 0.00222 0.00031 -0.00091
F8 -0.00209 -0.00093 -0.00120
F9 -0.00035 -0.00171 0.00162
F10 0.00083 0.00025 -0.00010
F11 -0.00060 0.00233 -0.00107
F12 0.00054 0.00068 -0.00085
F13 0.00092 -0.00086 0.00140
F14 0.00155 0.00042 0.00047
F15 0.00010 0.00109 0.00051
F16 -0.00052 0.00013 -0.00050
F17 0.00002 0.00032 0.00008
F18 -0.00069 -0.00159 0.00139
F19 -0.00009 -0.00041 -0.00098
F20 -0.00026 0.00135 0.00006
F21 0.00014 0.00005 0.00091
F22 -0.00001 -0.00219 -0.00059
F23 -0.00144 0.00041 0.00028
F24 0.00000 -0.00209 0.00011
F25 -0.00061 0.00017 -0.00061
F26 0.00311 -0.00127 -0.00082
F27 -0.00144 -0.00119 0.00141
F28 0.00020 0.00001 -0.00005
F29 -0.00009 -0.00088 0.00067
F30 0.00068 -0.00150 0.00141
F31 0.00248 0.00050 0.00101
F32 0.00213 0.00114 -0.00053
F33 0.00073 0.00057 -0.00016
F34 0.00308 0.00068 -0.00008
F35 -0.00256 0.00344 -0.00109
F36 0.00186 -0.00050 0.00006
Mg1 -0.00236 0.00181 -0.00574
Mg2 -0.00231 0.00184 0.00386
Mg3 -0.00020 0.00138 -0.00236
Mg4 0.00026 -0.00064 0.00083
K1 0.00024 0.00072 -0.00061
K2 -0.00065 0.00068 -0.00051
K3 0.00339 0.00310 0.00091
K4 0.00079 -0.00198 0.00267
K5 -0.00030 -0.00038 -0.00055
K6 0.00168 -0.00097 -0.00201
K7 0.00028 0.00020 0.00073
K8 0.00055 0.00100 0.00008
K9 0.00096 -0.00112 -0.00102
K10 0.00015 -0.00022 -0.00028
K11 0.00161 -0.00051 0.00216
K12 -0.03243 -0.00551 0.00084
Zn1 -0.00415 -0.00625 0.00118
Zn2 -0.00278 0.00492 0.00484
Zn3 0.02549 -0.00093 0.00046
Sn1 -0.00096 0.00323 -0.00192
Sn2 0.00065 0.00032 -0.00259
Sn3 -0.00364 -0.00316 0.00242
Sn4 0.00061 -0.00008 -0.00189
Sn5 -0.00122 0.00398 -0.00529

K12 moved by -0.01500 0.00000 -0.00002
F1 -0.00018 -0.00016 0.00080
F2 -0.00083 -0.00082 0.00080
F3 -0.00208 0.00055 0.00068
F4 0.00015 -0.00042 0.00098
F5 0.00009 0.00034 0.00012
F6 -0.00004 0.00026 -0.00108
F7 -0.00399 0.00168 -0.00030
F8 0.00125 0.00010 0.00074
F9 -0.00029 -0.00175 0.00178
F10 0.00120 0.00190 -0.00127
F11 -0.00116 0.00228 -0.00112
F12 0.00075 0.00214 -0.00005
F13 0.00103 -0.00103 0.00113
F14 0.00011 0.00034 -0.00029
F15 0.00007 0.00090 0.00073
F16 -0.00032 -0.00007 -0.00066
F17 -0.00017 0.00063 0.00034
F18 -0.00051 -0.00201 0.00132
F19 -0.00012 -0.00072 -0.00119
F20 0.00045 -0.00014 -0.00103
F21 0.00037 -0.00011 0.00056
F22 0.00061 -0.00046 0.00030
F23 -0.00059 -0.00279 0.00012
F24 0.00106 -0.00101 -0.00031
F25 0.00012 0.00003 0.00089
F26 -0.00185 -0.00093 -0.00132
F27 0.00141 0.00124 -0.00264
F28 0.00010 0.00012 -0.00031
F29 0.00078 -0.00113 -0.00068
F30 0.00003 -0.00131 0.00172
F31 -0.00069 -0.00099 -0.00096
F32 -0.00279 -0.00236 0.00145
F33 0.00091 0.00065 0.00008
F34 -0.00341 -0.00075 -0.00034
F35 0.00315 -0.00112 -0.00099
F36 -0.00380 -0.00135 0.00032
Mg1 0.00209 -0.00373 0.00394
Mg2 0.00232 -0.00230 -0.00390
Mg3 -0.00085 0.00169 -0.00239
Mg4 -0.00053 -0.00036 0.00087
K1 0.00036 0.00060 -0.00058
K2 -0.00070 0.00057 -0.00033
K3 0.00090 -0.00196 0.00095
K4 -0.00136 0.00050 -0.00129
K5 -0.00014 -0.00036 -0.00068
K6 -0.00148 0.00134 0.00175
K7 -0.00264 -0.00310 0.00074
K8 0.00079 0.00069 0.00015
K9 -0.00188 0.00071 0.00167
K10 0.00046 -0.00026 -0.00051
K11 -0.00160 0.00165 -0.00135
K12 0.03317 0.00483 0.00024
Zn1 0.00060 0.00363 0.00237
Zn2 0.00180 -0.00049 -0.00481
Zn3 -0.02571 -0.00030 0.00090
Sn1 -0.00098 0.00343 -0.00141
Sn2 0.00082 -0.00003 -0.00227
Sn3 0.00269 0.00423 0.00194
Sn4 -0.00001 -0.00030 -0.00200
Sn5 0.00111 -0.00242 0.00508

K12 moved by 0.00444 0.01433 -0.00001
F1 0.00083 -0.00098 0.00276
F2 -0.00090 0.00382 -0.00041
F3 0.00183 0.00204 0.00073
F4 -0.00017 0.00030 -0.00085
F5 0.00054 0.00038 -0.00140
F6 -0.00047 0.00079 0.00057
F7 0.00042 0.00207 -0.00037
F8 -0.00247 0.00281 -0.00114
F9 -0.00033 -0.00168 0.00141
F10 0.00009 -0.00042 0.00088
F11 -0.00118 -0.00162 -0.00117
F12 -0.00074 -0.00081 -0.00146
F13 0.00094 -0.00106 0.00109
F14 -0.00034 -0.00235 -0.00032
F15 -0.00021 0.00023 0.00083
F16 -0.00003 -0.00059 -0.00044
F17 -0.00007 0.00019 0.00053
F18 0.00007 -0.00299 0.00203
F19 0.00037 -0.00190 -0.00267
F20 0.00187 -0.00198 -0.00209
F21 0.00034 0.00045 0.00033
F22 -0.00035 -0.00227 -0.00115
F23 -0.00025 0.00192 0.00034
F24 0.00019 -0.00234 0.00072
F25 -0.00057 0.00091 -0.00076
F26 0.00197 -0.00159 -0.00156
F27 -0.00161 0.00266 0.00038
F28 0.00008 -0.00035 0.00027
F29 -0.00056 0.00030 0.00078
F30 0.00063 -0.00141 0.00054
F31 0.00114 0.00393 0.00060
F32 0.00369 0.01174 -0.00246
F33 0.00060 0.00012 0.00005
F34 0.00175 0.00456 0.00031
F35 0.00260 0.00333 -0.00113
F36 0.00051 0.00324 -0.00039
Mg1 0.00190 -0.00080 -0.01022
Mg2 0.00164 -0.00075 0.00839
Mg3 -0.00036 0.00084 -0.00182
Mg4 -0.00007 -0.00085 0.00138
K1 0.00020 0.00232 -0.00006
K2 -0.00061 0.00112 -0.00091
K3 0.00491 0.00508 0.00090
K4 -0.00081 -0.00168 -0.00036
K5 -0.00025 -0.00067 -0.00027
K6 -0.00035 -0.00107 0.00095
K7 0.00089 0.00152 0.00092
K8 0.00075 0.00288 -0.00058
K9 -0.00098 -0.00117 0.00187
K10 0.00028 -0.00049 -0.00012
K11 -0.00055 -0.00037 -0.00125
K12 -0.01453 -0.05270 0.00628
Zn1 -0.00810 0.01047 0.00327
Zn2 0.00123 0.00124 0.00800
Zn3 0.00819 -0.01105 0.00070
Sn1 -0.00129 0.00588 -0.00021
Sn2 0.00048 0.00169 -0.00388
Sn3 -0.00617 0.01356 0.00269
Sn4 0.00026 0.00309 -0.00172
Sn5 0.00313 0.00044 -0.00998

K12 moved by -0.00444 -0.01433 0.00001
F1 -0.00057 0.00047 -0.00095
F2 0.00078 -0.00430 0.00024
F3 -0.00031 -0.00217 0.00104
F4 0.00031 -0.00109 0.00128
F5 0.00009 0.00027 0.00145
F6 -0.00008 -0.00027 -0.00112
F7 -0.00219 -0.00047 -0.00062
F8 0.00178 -0.00365 0.00070
F9 -0.00031 -0.00178 0.00198
F10 0.00195 0.00256 -0.00225
F11 -0.00058 0.00626 -0.00102
F12 0.00204 0.00361 0.00056
F13 0.00102 -0.00082 0.00144
F14 0.00200 0.00310 0.00050
F15 0.00038 0.00177 0.00041
F16 -0.00081 0.00064 -0.00071
F17 -0.00009 0.00076 -0.00010
F18 -0.00127 -0.00061 0.00068
F19 -0.00057 0.00076 0.00047
F20 -0.00169 0.00318 0.00111
F21 0.00017 -0.00051 0.00113
F22 0.00094 -0.00035 0.00086
F23 -0.00148 -0.00437 0.00006
F24 0.00085 -0.00075 -0.00092
F25 0.00008 -0.00071 0.00105
F26 -0.00071 -0.00037 -0.00047
F27 0.00141 -0.00259 -0.00161
F28 0.00023 0.00049 -0.00063
F29 0.00124 -0.00230 -0.00080
F30 0.00008 -0.00139 0.00258
F31 0.00033 -0.00448 -0.00068
F32 -0.00411 -0.01185 0.00288
F33 0.00103 0.00109 -0.00012
F34 -0.00208 -0.00463 -0.00072
F35 -0.00215 -0.00107 -0.00096
F36 -0.00245 -0.00510 0.00078
Mg1 -0.00225 -0.00106 0.00847
Mg2 -0.00171 0.00032 -0.00848
Mg3 -0.00069 0.00222 -0.00292
Mg4 -0.00020 -0.00015 0.00030
K1 0.00040 -0.00101 -0.00114
K2 -0.00074 0.00013 0.00007
K3 -0.00068 -0.00396 0.00096
K4 0.00023 0.00017 0.00178
K5 -0.00018 -0.00007 -0.00096
K6 0.00056 0.00141 -0.00125
K7 -0.00321 -0.00444 0.00055
K8 0.00059 -0.00120 0.00083
K9 0.00007 0.00079 -0.00120
K10 0.00033 0.00001 -0.00068
K11 0.00057 0.00155 0.00202
K12 0.01480 0.05157 -0.00456
Zn1 0.00476 -0.01320 0.00026
Zn2 -0.00212 0.00312 -0.00793
Zn3 -0.00835 0.00984 0.00069
Sn1 -0.00066 0.00079 -0.00309
Sn2 0.00099 -0.00140 -0.00099
Sn3 0.00505 -0.01234 0.00168
Sn4 0.00033 -0.00347 -0.00218
Sn5 -0.00313 0.00104 0.00969

K12 moved by 0.00258 0.00396 0.01423
F1 -0.00062 0.00162 -0.00104
F2 0.00099 0.00066 0.00438
F3 0.00233 -0.00047 0.00531
F4 -0.00084 -0.00067 -0.00231
F5 0.00068 -0.00088 -0.00250
F6 0.00050 0.00071 -0.00198
F7 -0.00151 0.00283 0.00391
F8 -0.00362 0.00007 0.00287
F9 -0.00042 -0.00161 -0.00010
F10 0.00115 0.00192 -0.00058
F11 -0.00093 0.00138 0.00019
F12 -0.00027 -0.00051 -0.00140
F13 0.00115 -0.00128 0.00042
F14 0.00088 -0.00048 0.00095
F15 0.00001 0.00129 0.00039
F16 -0.00041 -0.00024 -0.00154
F17 0.00023 0.00052 -0.00069
F18 0.00006 -0.00205 0.00023
F19 -0.00006 -0.00120 -0.00011
F20 0.00071 -0.00036 -0.00018
F21 0.00029 -0.00046 -0.00095
F22 -0.00039 -0.00312 -0.00083
F23 -0.00099 -0.00046 0.00419
F24 0.00151 -0.00034 0.00093
F25 -0.00146 0.00019 -0.00252
F26 0.00259 -0.00420 0.00298
F27 0.00097 0.00149 0.00154
F28 0.00002 0.00020 -0.00095
F29 0.00065 -0.00090 -0.00133
F30 0.00109 -0.00311 -0.00096
F31 0.00081 0.00131 0.00488
F32 -0.00119 -0.00047 0.00379
F33 0.00101 0.00115 -0.00117
F34 -0.00019 0.00021 0.00055
F35 0.00057 0.00215 0.00242
F36 0.00138 0.00296 -0.00136
Mg1 -0.00427 -0.00827 0.00352
Mg2 0.00388 0.00620 0.00988
Mg3 -0.00076 0.00198 0.00107
Mg4 -0.00029 -0.00018 0.00433
K1 0.00019 0.00149 -0.00015
K2 -0.00069 0.00026 0.00058
K3 0.00302 0.00200 -0.00135
K4 0.00142 -0.00324 0.00236
K5 -0.00017 -0.00006 0.00161
K6 -0.00164 0.00179 0.00159
K7 -0.00039 -0.00017 -0.00128
K8 0.00074 0.00096 -0.00006
K9 -0.00193 0.00124 0.00210
K10 0.00036 -0.00014 0.00213
K11 0.00175 -0.00179 0.00175
K12 -0.00651 -0.00981 -0.03699
Zn1 -0.00399 0.00192 -0.00491
Zn2 0.00464 0.01003 0.00978
Zn3 0.00487 -0.00352 -0.01066
Sn1 -0.00158 0.00506 -0.00007
Sn2 0.00080 -0.00102 0.00043
Sn3 -0.00198 0.00393 -0.00481
Sn4 0.00052 0.00078 -0.00126
Sn5 -0.00470 -0.00729 0.00279

K12 moved by -0.00258 -0.00396 -0.01423
F1 0.00089 -0.00211 0.00285
F2 -0.00101 -0.00109 -0.00461
F3 -0.00084 0.00043 -0.00355
F4 0.00099 -0.00012 0.00275
F5 -0.00006 0.00155 0.00256
F6 -0.00105 -0.00018 0.00142
F7 -0.00026 -0.00087 -0.00509
F8 0.00290 -0.00092 -0.00341
F9 -0.00022 -0.00185 0.00351
F10 0.00088 0.00022 -0.00078
F11 -0.00083 0.00325 -0.00238
F12 0.00157 0.00334 0.00050
F13 0.00080 -0.00061 0.00212
F14 0.00078 0.00124 -0.00076
F15 0.00016 0.00070 0.00084
F16 -0.00044 0.00030 0.00038
F17 -0.00038 0.00043 0.00110
F18 -0.00126 -0.00155 0.00249
F19 -0.00015 0.00006 -0.00205
F20 -0.00052 0.00157 -0.00081
F21 0.00022 0.00040 0.00241
F22 0.00098 0.00048 0.00055
F23 -0.00072 -0.00203 -0.00379
F24 -0.00048 -0.00276 -0.00115
F25 0.00096 0.00001 0.00280
F26 -0.00132 0.00217 -0.00496
F27 -0.00118 -0.00146 -0.00278
F28 0.00029 -0.00007 0.00059
F29 0.00003 -0.00112 0.00130
F30 -0.00037 0.00028 0.00409
F31 0.00078 -0.00182 -0.00486
F32 0.00054 -0.00078 -0.00285
F33 0.00063 0.00008 0.00109
F34 -0.00013 -0.00028 -0.00023
F35 -0.00011 0.00016 -0.00451
F36 -0.00336 -0.00489 0.00158
Mg1 0.00388 0.00629 -0.00534
Mg2 -0.00403 -0.00681 -0.01008
Mg3 -0.00031 0.00110 -0.00582
Mg4 0.00003 -0.00084 -0.00264
K1 0.00041 -0.00017 -0.00104
K2 -0.00067 0.00099 -0.00141
K3 0.00126 -0.00083 0.00323
K4 -0.00203 0.00178 -0.00095
K5 -0.00026 -0.00067 -0.00285
K6 0.00181 -0.00142 -0.00189
K7 -0.00197 -0.00277 0.00273
K8 0.00060 0.00073 0.00029
K9 0.00104 -0.00165 -0.00143
K10 0.00025 -0.00034 -0.00291
K11 -0.00171 0.00293 -0.00097
K12 0.00684 0.00945 0.03873
Zn1 0.00054 -0.00450 0.00851
Zn2 -0.00545 -0.00548 -0.00961
Zn3 -0.00502 0.00231 0.01206
Sn1 -0.00037 0.00162 -0.00328
Sn2 0.00067 0.00130 -0.00530
Sn3 0.00097 -0.00290 0.00911
Sn4 0.00007 -0.00117 -0.00261
Sn5 0.00473 0.00892 -0.00293

Zn1 moved by 0.01500 0.00000 0.00002
F1 0.00106 -0.00070 0.00426
F2 -0.00606 0.00118 -0.00256
F3 0.03297 -0.02304 0.03615
F4 -0.00078 -0.00016 0.00006
F5 0.00146 0.00005 -0.00260
F6 -0.00087 0.00058 0.00026
F7 0.02159 -0.00996 -0.02274
F8 -0.00703 0.00104 0.00216
F9 -0.00037 -0.00169 0.00191
F10 -0.00300 0.00118 0.00017
F11 0.04516 0.05841 -0.00243
F12 -0.00407 -0.00058 -0.00154
F13 0.00108 -0.00109 0.00154
F14 -0.00202 0.00117 -0.00045
F15 0.00108 0.00161 0.00103
F16 -0.00033 0.00002 0.00243
F17 -0.00148 0.00101 0.00374
F18 0.00016 -0.00142 0.00110
F19 0.00150 -0.00113 -0.00176
F20 0.02578 -0.00740 -0.01900
F21 0.00036 -0.00018 0.00124
F22 -0.00017 -0.00270 -0.00001
F23 -0.00119 -0.00122 0.00005
F24 0.00013 -0.00241 -0.00055
F25 -0.00005 -0.00016 -0.00023
F26 0.00025 -0.00066 -0.00173
F27 0.00134 -0.00291 0.00194
F28 0.00038 0.00022 0.00107
F29 0.00009 -0.00118 0.00069
F30 0.00025 -0.00130 0.00172
F31 0.00259 -0.00401 -0.00305
F32 -0.00050 -0.00010 0.00009
F33 0.00114 0.00057 -0.00031
F34 0.00056 0.00260 0.00079
F35 0.03420 0.02477 0.00574
F36 0.00002 0.00271 -0.00127
Mg1 0.00666 -0.00579 -0.00737
Mg2 0.00761 -0.00498 0.00826
Mg3 -0.00012 0.00163 -0.00296
Mg4 -0.00136 0.00004 0.00042
K1 -0.00266 0.00362 0.00402
K2 -0.00051 0.00038 -0.00117
K3 0.02783 -0.00057 0.00137
K4 0.00002 -0.00090 0.00051
K5 -0.00031 -0.00037 -0.00072
K6 0.00040 0.00045 0.00010
K7 -0.00047 0.00184 0.00079
K8 0.00144 0.00455 -0.00550
K9 -0.00206 0.00318 -0.00563
K10 0.00069 -0.00016 -0.00071
K11 -0.00188 0.00147 0.00505
K12 -0.00212 -0.00630 0.00039
Zn1 -0.19474 -0.03955 0.01063
Zn2 -0.00162 0.00249 0.00103
Zn3 0.01036 0.01225 0.00012
Sn1 -0.00076 0.00287 -0.00126
Sn2 0.00018 0.00011 -0.00472
Sn3 -0.00076 -0.00187 0.00441
Sn4 0.01022 -0.00827 -0.01473
Sn5 -0.00126 0.00074 -0.00084

Zn1 moved by -0.01500 0.00000 -0.00002
F1 -0.00080 0.00020 -0.00244
F2 0.00609 -0.00163 0.00229
F3 -0.03211 0.02467 -0.03635
F4 0.00092 -0.00063 0.00037
F5 -0.00083 0.00060 0.00263
F6 0.00032 -0.00006 -0.00082
F7 -0.02381 0.01278 0.02308
F8 0.00643 -0.00185 -0.00253
F9 -0.00027 -0.00178 0.00149
F10 0.00502 0.00096 -0.00158
F11 -0.04788 -0.05713 0.00032
F12 0.00536 0.00340 0.00067
F13 0.00088 -0.00079 0.00099
F14 0.00368 -0.00035 0.00064
F15 -0.00091 0.00039 0.00021
F16 -0.00052 0.00004 -0.00359
F17 0.00133 -0.00006 -0.00332
F18 -0.00136 -0.00218 0.00162
F19 -0.00169 -0.00002 -0.00041
F20 -0.02418 0.00729 0.01585
F21 0.00016 0.00012 0.00023
F22 0.00076 0.00007 -0.00027
F23 -0.00050 -0.00129 0.00035
F24 0.00092 -0.00069 0.00034
F25 -0.00045 0.00035 0.00051
F26 0.00103 -0.00155 -0.00041
F27 -0.00157 0.00293 -0.00313
F28 -0.00008 -0.00008 -0.00143
F29 0.00059 -0.00083 -0.00071
F30 0.00046 -0.00151 0.00141
F31 -0.00127 0.00340 0.00288
F32 -0.00014 -0.00110 0.00083
F33 0.00050 0.00065 0.00023
F34 -0.00090 -0.00266 -0.00122
F35 -0.03150 -0.01944 -0.00730
F36 -0.00197 -0.00457 0.00166
Mg1 -0.00695 0.00389 0.00557
Mg2 -0.00762 0.00451 -0.00832
Mg3 -0.00093 0.00145 -0.00179
Mg4 0.00109 -0.00105 0.00128
K1 0.00329 -0.00229 -0.00518
K2 -0.00085 0.00086 0.00034
K3 -0.02365 0.00173 0.00051
K4 -0.00060 -0.00058 0.00089
K5 -0.00012 -0.00037 -0.00051
K6 -0.00020 -0.00009 -0.00039
K7 -0.00188 -0.00477 0.00067
K8 -0.00006 -0.00287 0.00573
K9 0.00111 -0.00357 0.00627
K10 -0.00008 -0.00032 -0.00009
K11 0.00186 -0.00030 -0.00425
K12 0.00263 0.00570 0.00098
Zn1 0.18968 0.03632 -0.00491
Zn2 0.00072 0.00194 -0.00100
Zn3 -0.01054 -0.01343 0.00127
Sn1 -0.00121 0.00379 -0.00205
Sn2 0.00129 0.00018 -0.00015
Sn3 -0.00029 0.00295 -0.00006
Sn4 -0.00964 0.00786 0.01084
Sn5 0.00124 0.00081 0.00064

Zn1 moved by 0.00444 0.01433 -0.00001
F1 -0.00025 0.00153 -0.00149
F2 -0.00284 -0.00114 -0.00336
F3 -0.01177 0.01887 -0.01686
F4 0.00017 -0.00067 0.00153
F5 0.00033 0.00175 0.00137
F6 -0.00032 0.00040 -0.00191
F7 -0.00492 0.01661 0.00952
F8 -0.00265 -0.00117 0.00321
F9 -0.00034 -0.00239 0.00322
F10 0.00054 0.00458 -0.00169
F11 0.05810 0.10002 -0.00477
F12 0.00192 0.00577 -0.00024
F13 0.00068 -0.00185 0.00254
F14 -0.00169 -0.00049 0.00100
F15 0.00021 -0.00016 -0.00077
F16 -0.00092 0.00205 -0.00285
F17 0.00072 0.00020 -0.00229
F18 -0.00027 0.00021 0.00197
F19 0.00350 -0.00334 0.00166
F20 -0.00230 0.01120 0.00471
F21 0.00013 -0.00025 0.00121
F22 -0.00038 -0.00426 0.00071
F23 -0.00296 -0.00819 0.00053
F24 -0.00119 -0.00536 -0.00193
F25 -0.00032 -0.00077 -0.00071
F26 0.00260 -0.00534 0.00158
F27 0.00153 -0.00647 0.00417
F28 0.00030 0.00044 0.00100
F29 0.00088 -0.00252 0.00064
F30 0.00052 -0.00276 0.00186
F31 0.00163 -0.00682 -0.00359
F32 0.00290 -0.00576 -0.00158
F33 0.00099 0.00148 -0.00177
F34 -0.00004 -0.00182 -0.00211
F35 0.04162 0.04784 0.00750
F36 -0.00163 -0.00456 0.00255
Mg1 -0.00142 -0.00237 0.00450
Mg2 -0.00245 -0.00132 -0.00623
Mg3 -0.00050 0.00308 -0.00394
Mg4 0.00025 -0.00171 0.00237
K1 0.00162 0.00083 0.00945
K2 -0.00062 0.00000 0.00047
K3 0.01158 -0.01050 0.00024
K4 -0.00021 0.00178 0.00022
K5 -0.00021 0.00058 -0.00144
K6 0.00034 0.00270 0.00017
K7 0.00039 0.00633 -0.00018
K8 0.00372 0.00085 -0.00883
K9 0.00195 -0.00088 -0.00792
K10 0.00020 -0.00074 0.00044
K11 0.00130 0.00040 0.00841
K12 -0.00524 0.01128 0.00100
Zn1 -0.09381 -0.20640 -0.00202
Zn2 -0.00142 0.00756 0.00150
Zn3 0.01065 0.01851 -0.00072
Sn1 -0.00259 0.00334 -0.00661
Sn2 0.00055 -0.00134 -0.00127
Sn3 -0.00539 0.01272 0.00183
Sn4 -0.00300 -0.00026 0.00457
Sn5 -0.00016 0.00868 -0.00116

Zn1 moved by -0.00444 -0.01433 0.00001
F1 0.00053 -0.00204 0.00333
F2 0.00283 0.00075 0.00309
F3 0.01307 -0.01906 0.01875
F4 -0.00004 -0.00010 -0.00110
F5 0.00030 -0.00109 -0.00136
F6 -0.00024 0.00014 0.00135
F7 0.00296 -0.01477 -0.01061
F8 0.00201 0.00042 -0.00357
F9 -0.00030 -0.00107 0.00017
F10 0.00147 -0.00245 0.00034
F11 -0.06672 -0.10478 0.00298
F12 -0.00064 -0.00297 -0.00067
F13 0.00127 -0.00004 -0.00001
F14 0.00334 0.00121 -0.00082
F15 -0.00006 0.00214 0.00201
F16 0.00008 -0.00200 0.00167
F17 -0.00087 0.00075 0.00268
F18 -0.00092 -0.00383 0.00075
F19 -0.00374 0.00221 -0.00386
F20 0.00259 -0.00979 -0.00573
F21 0.00039 0.00019 0.00025
F22 0.00098 0.00163 -0.00100
F23 0.00127 0.00568 -0.00013
F24 0.00224 0.00226 0.00174
F25 -0.00018 0.00097 0.00098
F26 -0.00134 0.00314 -0.00374
F27 -0.00177 0.00646 -0.00532
F28 0.00000 -0.00032 -0.00137
F29 -0.00019 0.00052 -0.00065
F30 0.00020 -0.00005 0.00127
F31 -0.00031 0.00618 0.00340
F32 -0.00355 0.00456 0.00253
F33 0.00064 -0.00027 0.00169
F34 -0.00028 0.00178 0.00167
F35 -0.03644 -0.04135 -0.00879
F36 -0.00031 0.00272 -0.00214
Mg1 0.00114 0.00039 -0.00637
Mg2 0.00244 0.00078 0.00624
Mg3 -0.00056 -0.00002 -0.00080
Mg4 -0.00051 0.00070 -0.00065
K1 -0.00102 0.00053 -0.01072
K2 -0.00073 0.00125 -0.00130
K3 -0.00727 0.01168 0.00161
K4 -0.00038 -0.00327 0.00117
K5 -0.00022 -0.00132 0.00021
K6 -0.00014 -0.00235 -0.00045
K7 -0.00277 -0.00929 0.00165
K8 -0.00240 0.00087 0.00913
K9 -0.00286 0.00043 0.00853
K10 0.00041 0.00025 -0.00122
K11 -0.00130 0.00073 -0.00758
K12 0.00561 -0.01176 0.00038
Zn1 0.09283 0.20917 0.00434
Zn2 0.00051 -0.00313 -0.00145
Zn3 -0.01070 -0.01966 0.00210
Sn1 0.00066 0.00335 0.00331
Sn2 0.00091 0.00165 -0.00360
Sn3 0.00442 -0.01162 0.00252
Sn4 0.00353 0.00000 -0.00835
Sn5 0.00013 -0.00712 0.00091

Zn1 moved by 0.00258 0.00396 0.01423
F1 -0.00127 0.00160 -0.00653
F2 0.00142 -0.00343 0.00096
F3 0.03467 -0.02613 0.05304
F4 -0.00053 0.00082 -0.00156
F5 0.00042 0.00096 -0.00536
F6 0.00023 -0.00093 -0.00382
F7 -0.01692 0.01849 0.04025
F8 -0.00547 0.00246 0.00519
F9 -0.00040 -0.00142 -0.00020
F10 0.00335 0.00340 -0.00349
F11 0.02364 0.03819 0.00987
F12 -0.00202 0.00053 -0.00243
F13 0.00149 -0.00026 0.00000
F14 0.00087 0.00118 0.00254
F15 -0.00059 -0.00142 -0.00121
F16 0.00021 -0.00034 -0.00479
F17 0.00260 -0.00158 -0.00586
F18 -0.00165 0.00126 -0.00460
F19 -0.00055 0.00163 0.00228
F20 -0.01867 0.01287 0.03101
F21 0.00054 0.00029 -0.00148
F22 0.00031 -0.00135 -0.00019
F23 -0.00216 -0.00456 0.00170
F24 0.00013 -0.00376 -0.00010
F25 -0.00081 -0.00074 -0.00269
F26 0.00218 -0.00333 0.00198
F27 0.00126 -0.00185 0.00336
F28 -0.00034 0.00032 -0.00200
F29 0.00090 -0.00055 -0.00102
F30 0.00071 -0.00149 -0.00022
F31 0.00086 -0.00420 -0.00050
F32 0.00034 -0.00226 0.00101
F33 0.00051 -0.00019 -0.00360
F34 -0.00053 -0.00521 -0.00289
F35 0.01451 0.01416 0.01347
F36 -0.00072 0.00348 -0.00056
Mg1 -0.00878 0.00550 0.01189
Mg2 0.00811 -0.00823 0.00813
Mg3 -0.00078 0.00051 0.00088
Mg4 -0.00034 0.00029 0.00801
K1 0.00368 0.00897 0.00927
K2 -0.00076 0.00074 0.00287
K3 0.00541 -0.00343 -0.00880
K4 -0.00004 -0.00039 0.00053
K5 -0.00015 -0.00098 0.00129
K6 0.00013 0.00157 0.00048
K7 -0.00084 0.00056 -0.00143
K8 -0.00199 -0.00581 0.00216
K9 -0.00514 -0.00667 0.00316
K10 0.00038 0.00021 0.00321
K11 0.00474 0.00535 0.00976
K12 -0.00203 0.00400 -0.00635
Zn1 -0.03627 -0.06946 -0.16361
Zn2 -0.00046 0.00602 0.00143
Zn3 0.00605 0.00933 -0.00654
Sn1 -0.00001 -0.00089 -0.00022
Sn2 0.00020 0.00025 0.00668
Sn3 -0.00155 0.00407 -0.00469
Sn4 -0.00692 0.01014 0.01082
Sn5 -0.00116 0.00169 -0.00112

Zn1 moved by -0.00258 -0.00396 -0.01423
F1 0.00154 -0.00210 0.00831
F2 -0.00137 0.00301 -0.00117
F3 -0.03557 0.02889 -0.05340
F4 0.00066 -0.00161 0.00198
F5 0.00022 -0.00032 0.00541
F6 -0.00078 0.00145 0.00326
F7 0.01268 -0.01494 -0.03854
F8 0.00488 -0.00323 -0.00559
F9 -0.00024 -0.00204 0.00359
F10 -0.00132 -0.00124 0.00213
F11 -0.02555 -0.03382 -0.01135
F12 0.00333 0.00227 0.00151
F13 0.00046 -0.00162 0.00254
F14 0.00077 -0.00044 -0.00234
F15 0.00073 0.00342 0.00244
F16 -0.00108 0.00041 0.00362
F17 -0.00274 0.00253 0.00625
F18 0.00042 -0.00481 0.00726
F19 0.00036 -0.00277 -0.00443
F20 0.02114 -0.01279 -0.03360
F21 -0.00003 -0.00036 0.00295
F22 0.00028 -0.00129 -0.00009
F23 0.00046 0.00205 -0.00129
F24 0.00092 0.00067 -0.00012
F25 0.00031 0.00092 0.00298
F26 -0.00090 0.00111 -0.00410
F27 -0.00150 0.00190 -0.00457
F28 0.00065 -0.00017 0.00164
F29 -0.00021 -0.00146 0.00099
F30 0.00000 -0.00133 0.00336
F31 0.00044 0.00359 0.00036
F32 -0.00097 0.00104 -0.00011
F33 0.00112 0.00142 0.00352
F34 0.00020 0.00511 0.00246
F35 -0.01321 -0.01106 -0.01581
F36 -0.00123 -0.00534 0.00094
Mg1 0.00838 -0.00739 -0.01368
Mg2 -0.00819 0.00780 -0.00815
Mg3 -0.00027 0.00257 -0.00562
Mg4 0.00008 -0.00128 -0.00632
K1 -0.00315 -0.00778 -0.01059
K2 -0.00059 0.00050 -0.00370
K3 -0.00109 0.00459 0.01065
K4 -0.00055 -0.00111 0.00088
K5 -0.00028 0.00025 -0.00253
K6 0.00007 -0.00120 -0.00078
K7 -0.00151 -0.00347 0.00290
K8 0.00331 0.00745 -0.00196
K9 0.00426 0.00631 -0.00247
K10 0.00023 -0.00068 -0.00400
K11 -0.00465 -0.00410 -0.00888
K12 0.00251 -0.00461 0.00768
Zn1 0.03470 0.06338 0.16779
Zn2 -0.00043 -0.00157 -0.00143
Zn3 -0.00625 -0.01064 0.00790
Sn1 -0.00192 0.00751 -0.00313
Sn2 0.00125 0.00002 -0.01151
Sn3 0.00051 -0.00293 0.00904
Sn4 0.00753 -0.01052 -0.01464
Sn5 0.00114 -0.00016 0.00095

Zn2 moved by 0.01500 0.00000 0.00002
F1 0.00113 -0.00294 0.00271
F2 -0.00572 0.00073 -0.00218
F3 0.00095 0.00000 0.00060
F4 0.00070 -0.00064 0.00295
F5 0.00118 0.00028 -0.00296
F6 -0.00591 0.00125 0.00113
F7 0.00022 -0.00161 -0.00255
F8 -0.00103 -0.00017 0.00035
F9 -0.00009 0.00027 0.00334
F10 0.00082 0.00146 -0.00092
F11 -0.00147 0.00171 -0.00083
F12 0.00099 0.00183 -0.00021
F13 -0.00304 0.00017 0.00088
F14 0.00284 0.00209 -0.00065
F15 0.00001 0.00115 0.00024
F16 -0.00133 0.00059 -0.00120
F17 -0.00005 0.00013 0.00017
F18 -0.00271 0.00016 0.00188
F19 -0.00336 0.00063 -0.00034
F20 -0.00021 0.00146 -0.00027
F21 -0.00516 -0.00157 0.00034
F22 0.04810 0.05042 -0.00050
F23 -0.00627 -0.00357 0.00058
F24 0.00042 -0.00169 0.00073
F25 0.01733 -0.00630 0.01046
F26 0.01149 0.00144 0.00041
F27 0.00100 -0.00091 0.00255
F28 -0.00005 -0.00120 -0.00062
F29 -0.00026 -0.00118 0.00045
F30 0.01755 -0.00325 -0.01050
F31 0.01326 -0.00394 -0.00649
F32 0.00183 -0.00113 -0.00249
F33 0.00163 0.00409 -0.00159
F34 0.02750 0.02635 0.00006
F35 0.00132 0.00463 -0.00012
F36 -0.00066 -0.00122 -0.00019
Mg1 0.00770 0.00790 -0.00059
Mg2 -0.00124 0.00012 -0.00002
Mg3 0.00656 -0.00163 -0.00942
Mg4 0.00780 -0.00544 0.00908
K1 0.00032 0.00038 -0.00030
K2 -0.00049 0.00010 -0.00054
K3 0.00236 0.00020 0.00102
K4 0.00001 -0.00057 0.00035
K5 -0.00257 0.00345 0.00542
K6 0.02639 -0.00013 -0.00055
K7 -0.00162 0.00253 -0.00585
K8 0.00119 0.00457 -0.00026
K9 -0.00006 -0.00037 0.00014
K10 -0.00243 0.00255 -0.00533
K11 -0.00201 -0.00612 0.00039
K12 -0.00203 0.00219 0.00575
Zn1 -0.00290 -0.00196 0.00216
Zn2 -0.16708 -0.05581 0.00325
Zn3 0.00919 -0.00536 -0.00739
Sn1 0.00259 -0.00892 -0.00204
Sn2 0.00027 0.00046 -0.00342
Sn3 0.00602 -0.00871 0.01401
Sn4 0.00060 -0.00100 -0.00127
Sn5 -0.00152 0.00206 -0.00038

Zn2 moved by -0.01500 0.00000 -0.00002
F1 -0.00087 0.00243 -0.00089
F2 0.00574 -0.00111 0.00194
F3 0.00055 0.00022 0.00138
F4 -0.00057 -0.00015 -0.00252
F5 -0.00054 0.00038 0.00300
F6 0.00536 -0.00069 -0.00170
F7 -0.00200 0.00359 0.00134
F8 0.00042 -0.00060 -0.00072
F9 -0.00055 -0.00373 0.00006
F10 0.00121 0.00069 -0.00044
F11 -0.00029 0.00292 -0.00137
F12 0.00030 0.00099 -0.00069
F13 0.00497 -0.00208 0.00165
F14 -0.00119 -0.00134 0.00083
F15 0.00015 0.00084 0.00099
F16 0.00048 -0.00053 0.00004
F17 -0.00010 0.00082 0.00025
F18 0.00151 -0.00376 0.00084
F19 0.00315 -0.00179 -0.00183
F20 0.00039 -0.00025 -0.00071
F21 0.00567 0.00150 0.00110
F22 -0.04589 -0.04940 0.00019
F23 0.00459 0.00106 -0.00014
F24 0.00063 -0.00141 -0.00093
F25 -0.01702 0.00569 -0.00883
F26 -0.01114 -0.00289 -0.00373
F27 -0.00124 0.00094 -0.00375
F28 0.00036 0.00134 0.00027
F29 0.00094 -0.00083 -0.00047
F30 -0.01763 0.00116 0.01502
F31 -0.01138 0.00267 0.00522
F32 -0.00247 -0.00007 0.00342
F33 0.00001 -0.00287 0.00151
F34 -0.02891 -0.02884 -0.00051
F35 -0.00087 -0.00231 -0.00197
F36 -0.00129 -0.00065 0.00060
Mg1 -0.00800 -0.00983 -0.00121
Mg2 0.00118 -0.00059 -0.00003
Mg3 -0.00759 0.00472 0.00469
Mg4 -0.00809 0.00442 -0.00736
K1 0.00028 0.00094 -0.00089
K2 -0.00086 0.00114 -0.00029
K3 0.00192 0.00095 0.00084
K4 -0.00060 -0.00092 0.00105
K5 0.00209 -0.00419 -0.00668
K6 -0.02614 0.00050 0.00026
K7 -0.00077 -0.00545 0.00732
K8 0.00014 -0.00289 0.00050
K9 -0.00085 -0.00003 0.00054
K10 0.00308 -0.00303 0.00452
K11 0.00198 0.00728 0.00039
K12 0.00255 -0.00277 -0.00437
Zn1 -0.00056 -0.00067 0.00140
Zn2 0.16596 0.05893 -0.00361
Zn3 -0.00939 0.00412 0.00876
Sn1 -0.00447 0.01563 -0.00127
Sn2 0.00120 -0.00017 -0.00146
Sn3 -0.00704 0.00984 -0.00970
Sn4 -0.00001 0.00062 -0.00262
Sn5 0.00150 -0.00052 0.00017

Zn2 moved by 0.00444 0.01433 -0.00001
F1 0.00195 -0.00807 0.00565
F2 -0.00362 -0.00097 -0.00384
F3 0.00064 -0.00066 0.00008
F4 0.00007 0.00124 -0.00119
F5 0.00043 0.00151 0.00116
F6 -0.00353 -0.00100 0.00324
F7 -0.00038 -0.00557 -0.00410
F8 -0.00028 -0.00028 -0.00171
F9 0.00000 -0.00209 -0.00169
F10 0.00027 -0.00464 -0.00038
F11 -0.00174 -0.00089 -0.00026
F12 0.00008 0.00036 0.00018
F13 0.00054 -0.00057 -0.00090
F14 0.00277 -0.00104 0.00304
F15 -0.00002 0.00039 0.00107
F16 0.00017 -0.00084 0.00113
F17 0.00023 -0.00105 0.00150
F18 0.00412 -0.00924 -0.00043
F19 -0.00093 -0.00038 0.00238
F20 0.00043 -0.00070 -0.00078
F21 0.00127 0.00353 0.00082
F22 0.06766 0.09078 -0.00095
F23 0.00059 0.00350 -0.00008
F24 0.00065 -0.00119 0.00114
F25 -0.00016 0.01335 -0.00273
F26 0.00124 0.00684 -0.00234
F27 -0.00076 0.00186 -0.00297
F28 -0.00180 -0.00357 -0.00194
F29 0.00047 -0.00086 -0.00128
F30 -0.00008 0.00889 0.00527
F31 0.00196 0.01210 0.00219
F32 -0.00079 0.00170 0.00200
F33 0.00048 -0.00246 0.00213
F34 0.03151 0.05030 0.00045
F35 0.00029 -0.00065 -0.00287
F36 -0.00075 0.00005 -0.00123
Mg1 0.01088 0.01734 -0.00110
Mg2 0.00022 -0.00121 0.00124
Mg3 -0.00192 -0.00093 0.00192
Mg4 -0.00181 -0.00143 -0.00462
K1 0.00030 0.00162 -0.00140
K2 -0.00056 0.00351 -0.00076
K3 0.00226 0.00325 0.00115
K4 -0.00034 -0.00134 0.00140
K5 0.00185 -0.00062 0.00933
K6 0.00885 -0.01071 -0.00024
K7 0.00164 -0.00152 -0.00889
K8 0.00207 0.00901 -0.00090
K9 -0.00051 -0.00056 0.00104
K10 0.00213 -0.00026 -0.00988
K11 -0.00632 0.01115 0.00009
K12 0.00213 -0.00127 0.00997
Zn1 -0.00180 0.00375 0.00417
Zn2 -0.10589 -0.20051 -0.00188
Zn3 -0.00231 -0.00244 0.00708
Sn1 -0.01155 0.01426 0.00178
Sn2 0.00008 0.00845 -0.00305
Sn3 -0.00288 -0.00025 -0.00551
Sn4 0.00039 0.00216 -0.00399
Sn5 0.00012 -0.00114 0.00071

Zn2 moved by -0.00444 -0.01433 0.00001
F1 -0.00169 0.00762 -0.00388
F2 0.00370 0.00054 0.00362
F3 0.00087 0.00088 0.00191
F4 0.00007 -0.00202 0.00165
F5 0.00019 -0.00086 -0.00109
F6 0.00304 0.00151 -0.00382
F7 -0.00139 0.00761 0.00294
F8 -0.00032 -0.00049 0.00134
F9 -0.00064 -0.00134 0.00506
F10 0.00177 0.00678 -0.00099
F11 -0.00003 0.00553 -0.00192
F12 0.00122 0.00246 -0.00109
F13 0.00141 -0.00127 0.00341
F14 -0.00107 0.00181 -0.00283
F15 0.00019 0.00160 0.00016
F16 -0.00101 0.00089 -0.00228
F17 -0.00037 0.00199 -0.00110
F18 -0.00530 0.00562 0.00313
F19 0.00073 -0.00072 -0.00452
F20 -0.00025 0.00190 -0.00020
F21 -0.00076 -0.00360 0.00066
F22 -0.06033 -0.08555 0.00056
F23 -0.00227 -0.00600 0.00047
F24 0.00039 -0.00191 -0.00134
F25 -0.00026 -0.01305 0.00306
F26 -0.00007 -0.00910 0.00011
F27 0.00051 -0.00183 0.00175
F28 0.00210 0.00371 0.00156
F29 0.00021 -0.00114 0.00126
F30 0.00075 -0.01184 -0.00218
F31 -0.00050 -0.01266 -0.00248
F32 0.00016 -0.00290 -0.00112
F33 0.00114 0.00365 -0.00222
F34 -0.03636 -0.05606 -0.00093
F35 0.00013 0.00294 0.00080
F36 -0.00120 -0.00192 0.00164
Mg1 -0.01136 -0.01937 -0.00070
Mg2 -0.00028 0.00074 -0.00131
Mg3 0.00091 0.00394 -0.00672
Mg4 0.00149 0.00050 0.00626
K1 0.00031 -0.00030 0.00020
K2 -0.00080 -0.00227 -0.00006
K3 0.00201 -0.00209 0.00069
K4 -0.00025 -0.00016 0.00000
K5 -0.00228 -0.00016 -0.01050
K6 -0.00867 0.01108 -0.00004
K7 -0.00398 -0.00145 0.01030
K8 -0.00071 -0.00729 0.00113
K9 -0.00039 0.00016 -0.00037
K10 -0.00150 -0.00017 0.00915
K11 0.00645 -0.01007 0.00070
K12 -0.00165 0.00074 -0.00866
Zn1 -0.00163 -0.00640 -0.00066
Zn2 0.10265 0.20298 0.00218
Zn3 0.00207 0.00129 -0.00564
Sn1 0.00951 -0.00768 -0.00507
Sn2 0.00141 -0.00818 -0.00176
Sn3 0.00189 0.00122 0.00994
Sn4 0.00019 -0.00254 0.00011
Sn5 -0.00014 0.00267 -0.00089

Zn2 moved by 0.00258 0.00396 0.01423
F1 0.00081 -0.00178 0.00339
F2 0.00123 -0.00301 0.00220
F3 0.00036 -0.00067 -0.00164
F4 0.00021 -0.00075 -0.00557
F5 0.00039 0.00103 -0.00551
F6 -0.00411 0.00296 0.00352
F7 -0.00115 -0.00181 0.00002
F8 0.00026 -0.00172 -0.00363
F9 0.00025 -0.00581 0.00151
F10 0.00040 -0.00102 0.00119
F11 -0.00112 0.00256 -0.00094
F12 0.00147 0.00291 -0.00276
F13 0.00169 -0.00487 0.00308
F14 0.00190 0.00385 0.00234
F15 -0.00023 0.00117 -0.00091
F16 -0.00181 0.00206 -0.00361
F17 0.00109 0.00069 -0.00251
F18 0.00161 -0.00482 0.00083
F19 -0.00035 0.00296 0.00454
F20 0.00076 0.00018 -0.00258
F21 -0.00014 0.00057 -0.00234
F22 0.02210 0.02725 0.01088
F23 0.00078 0.00154 -0.00213
F24 -0.00015 -0.00149 -0.00209
F25 0.01132 -0.00413 0.02317
F26 0.00483 0.00413 0.00856
F27 -0.00152 0.00143 -0.00693
F28 -0.00062 -0.00212 -0.00059
F29 0.00209 -0.00363 -0.00394
F30 -0.00922 0.00292 0.02651
F31 -0.00209 0.00701 0.01794
F32 0.00000 0.00064 -0.00633
F33 0.00107 0.00523 -0.00120
F34 0.01163 0.01723 0.01112
F35 -0.00056 -0.00369 -0.00239
F36 -0.00140 -0.00189 -0.00310
Mg1 0.00381 0.00492 -0.00691
Mg2 -0.00027 0.00044 0.00742
Mg3 -0.00681 0.00830 0.00770
Mg4 0.00721 -0.00880 0.00965
K1 0.00040 -0.00019 0.00147
K2 -0.00038 0.00091 -0.00024
K3 0.00201 0.00168 0.00115
K4 -0.00042 -0.00019 0.00387
K5 0.00493 0.00862 0.00984
K6 0.00506 -0.00285 -0.01085
K7 -0.00462 -0.00796 0.00284
K8 0.00111 0.00312 -0.00252
K9 -0.00036 0.00035 0.00395
K10 -0.00400 -0.00801 0.00404
K11 -0.00202 0.00290 -0.00650
K12 0.00507 0.00610 0.01071
Zn1 -0.00090 0.00119 0.00342
Zn2 -0.04095 -0.06154 -0.11861
Zn3 -0.00860 0.00609 0.01197
Sn1 -0.00653 0.01258 -0.01482
Sn2 -0.00035 0.00115 -0.00175
Sn3 0.00542 -0.01357 0.01079
Sn4 -0.00007 -0.00204 0.00352
Sn5 -0.00051 0.00167 0.00918

Zn2 moved by -0.00258 -0.00396 -0.01423
F1 -0.00053 0.00125 -0.00156
F2 -0.00122 0.00259 -0.00250
F3 0.00114 0.00091 0.00361
F4 -0.00006 -0.00004 0.00599
F5 0.00023 -0.00036 0.00554
F6 0.00354 -0.00243 -0.00405
F7 -0.00061 0.00380 -0.00125
F8 -0.00086 0.00095 0.00325
F9 -0.00087 0.00233 0.00191
F10 0.00164 0.00316 -0.00257
F11 -0.00064 0.00207 -0.00127
F12 -0.00017 -0.00009 0.00185
F13 0.00025 0.00298 -0.00052
F14 -0.00025 -0.00311 -0.00217
F15 0.00040 0.00082 0.00215
F16 0.00096 -0.00200 0.00246
F17 -0.00125 0.00026 0.00294
F18 -0.00282 0.00123 0.00190
F19 0.00017 -0.00410 -0.00674
F20 -0.00057 0.00103 0.00160
F21 0.00065 -0.00063 0.00381
F22 -0.02121 -0.02953 -0.01175
F23 -0.00247 -0.00406 0.00252
F24 0.00119 -0.00162 0.00188
F25 -0.01045 0.00321 -0.02154
F26 -0.00454 -0.00559 -0.01150
F27 0.00128 -0.00140 0.00575
F28 0.00092 0.00224 0.00025
F29 -0.00142 0.00162 0.00393
F30 0.00833 -0.00494 -0.02190
F31 0.00489 -0.00857 -0.01966
F32 -0.00061 -0.00188 0.00729
F33 0.00056 -0.00401 0.00114
F34 -0.01231 -0.01776 -0.01120
F35 0.00100 0.00603 0.00029
F36 -0.00055 0.00002 0.00350
Mg1 -0.00410 -0.00675 0.00514
Mg2 0.00021 -0.00093 -0.00746
Mg3 0.00572 -0.00521 -0.01245
Mg4 -0.00744 0.00776 -0.00797
K1 0.00020 0.00150 -0.00266
K2 -0.00097 0.00034 -0.00060
K3 0.00226 -0.00052 0.00072
K4 -0.00017 -0.00129 -0.00247
K5 -0.00527 -0.00922 -0.01095
K6 -0.00488 0.00321 0.01056
K7 0.00230 0.00508 -0.00133
K8 0.00022 -0.00147 0.00276
K9 -0.00055 -0.00076 -0.00328
K10 0.00457 0.00747 -0.00485
K11 0.00201 -0.00169 0.00732
K12 -0.00469 -0.00679 -0.00947
Zn1 -0.00256 -0.00384 0.00015
Zn2 0.03982 0.06656 0.11840
Zn3 0.00847 -0.00734 -0.01059
Sn1 0.00462 -0.00595 0.01144
Sn2 0.00182 -0.00084 -0.00315
Sn3 -0.00647 0.01473 -0.00641
Sn4 0.00066 0.00166 -0.00740
Sn5 0.00050 -0.00011 -0.00941

Zn3 moved by 0.01500 0.00000 0.00002
F1 -0.00082 0.00011 0.00051
F2 0.02110 -0.00877 0.01553
F3 -0.00483 0.00143 -0.00070
F4 0.00037 -0.00066 0.00320
F5 -0.00042 0.00044 0.00055
F6 0.00043 0.00010 -0.00304
F7 -0.00712 0.00252 0.00138
F8 0.01990 -0.00885 -0.01407
F9 -0.00020 -0.00181 0.00187
F10 0.00153 0.00412 -0.00246
F11 -0.00163 0.00213 -0.00124
F12 0.00098 0.00431 0.00095
F13 0.00121 -0.00112 0.00084
F14 -0.00152 -0.00025 -0.00144
F15 0.00011 0.00092 0.00104
F16 -0.00006 -0.00024 -0.00084
F17 -0.00040 0.00107 0.00066
F18 -0.00038 -0.00235 0.00131
F19 -0.00013 -0.00110 -0.00180
F20 0.00142 -0.00269 -0.00329
F21 0.00063 -0.00034 0.00034
F22 0.00121 0.00214 0.00136
F23 0.02804 0.02832 0.00039
F24 0.00199 0.00075 -0.00070
F25 0.00084 -0.00028 0.00300
F26 -0.00381 -0.00043 -0.00292
F27 0.01073 0.00121 0.00258
F28 0.00003 0.00029 -0.00058
F29 0.00148 -0.00127 -0.00267
F30 -0.00046 -0.00114 0.00210
F31 0.01993 -0.00609 -0.01003
F32 -0.00499 0.00182 0.00157
F33 0.00111 0.00076 0.00032
F34 -0.00640 -0.00266 -0.00036
F35 0.01265 0.00783 -0.00189
F36 -0.00631 -0.00284 0.00069
Mg1 0.00826 -0.00562 0.00715
Mg2 0.00843 -0.00402 -0.00753
Mg3 -0.00173 0.00221 -0.00255
Mg4 -0.00136 0.00006 0.00073
K1 0.00054 0.00041 -0.00055
K2 -0.00076 0.00038 -0.00008
K3 0.00027 -0.00588 0.00121
K4 -0.00175 0.00242 -0.00398
K5 0.00009 -0.00031 -0.00091
K6 -0.00277 0.00304 0.00425
K7 -0.00371 -0.00597 0.00094
K8 0.00104 0.00038 0.00024
K9 -0.00325 0.00260 0.00453
K10 0.00078 -0.00030 -0.00085
K11 -0.00261 0.00331 -0.00442
K12 0.02585 0.00044 0.00104
Zn1 0.00874 0.00660 0.00414
Zn2 0.00885 -0.00295 -0.00920
Zn3 -0.14741 -0.01644 0.00420
Sn1 -0.00097 0.00346 -0.00079
Sn2 0.00098 -0.00057 -0.00188
Sn3 0.00857 0.00831 0.00347
Sn4 -0.00102 -0.00057 -0.00204
Sn5 0.00873 -0.00837 0.01014

Zn3 moved by -0.01500 0.00000 -0.00002
F1 0.00108 -0.00061 0.00129
F2 -0.02021 0.00752 -0.01415
F3 0.00634 -0.00117 0.00270
F4 -0.00023 -0.00013 -0.00277
F5 0.00105 0.00022 -0.00050
F6 -0.00097 0.00043 0.00249
F7 0.00533 -0.00049 -0.00259
F8 -0.01973 0.00722 0.01220
F9 -0.00044 -0.00165 0.00153
F10 0.00052 -0.00197 0.00109
F11 -0.00013 0.00251 -0.00095
F12 0.00032 -0.00150 -0.00186
F13 0.00074 -0.00076 0.00170
F14 0.00319 0.00101 0.00164
F15 0.00006 0.00107 0.00020
F16 -0.00079 0.00030 -0.00032
F17 0.00025 -0.00012 -0.00025
F18 -0.00083 -0.00125 0.00140
F19 -0.00008 -0.00004 -0.00037
F20 -0.00124 0.00390 0.00229
F21 -0.00012 0.00027 0.00112
F22 -0.00061 -0.00476 -0.00164
F23 -0.02883 -0.02836 0.00005
F24 -0.00095 -0.00385 0.00048
F25 -0.00134 0.00048 -0.00271
F26 0.00509 -0.00181 0.00078
F27 -0.01161 -0.00061 -0.00497
F28 0.00027 -0.00015 0.00022
F29 -0.00080 -0.00073 0.00265
F30 0.00117 -0.00167 0.00103
F31 -0.01974 0.00643 0.01155
F32 0.00437 -0.00308 -0.00062
F33 0.00052 0.00046 -0.00040
F34 0.00606 0.00257 -0.00009
F35 -0.01277 -0.00678 -0.00010
F36 0.00436 0.00096 -0.00026
Mg1 -0.00863 0.00370 -0.00892
Mg2 -0.00852 0.00353 0.00746
Mg3 0.00067 0.00086 -0.00220
Mg4 0.00110 -0.00106 0.00096
K1 0.00006 0.00091 -0.00064
K2 -0.00059 0.00087 -0.00075
K3 0.00396 0.00704 0.00065
K4 0.00113 -0.00391 0.00538
K5 -0.00052 -0.00042 -0.00032
K6 0.00293 -0.00269 -0.00455
K7 0.00139 0.00302 0.00053
K8 0.00030 0.00130 0.00000
K9 0.00239 -0.00300 -0.00385
K10 -0.00017 -0.00018 0.00006
K11 0.00267 -0.00215 0.00521
K12 -0.02535 -0.00100 0.00035
Zn1 -0.01215 -0.00928 -0.00058
Zn2 -0.00973 0.00740 0.00924
Zn3 0.14700 0.01423 -0.00362
Sn1 -0.00098 0.00321 -0.00253
Sn2 0.00049 0.00086 -0.00298
Sn3 -0.00966 -0.00721 0.00087
Sn4 0.00161 0.00019 -0.00184
Sn5 -0.00873 0.00993 -0.01039

Zn3 moved by 0.00444 0.01433 -0.00001
F1 0.00074 -0.00122 0.00300
F2 -0.00091 0.01265 -0.00384
F3 -0.00202 0.00011 -0.00284
F4 0.00004 0.00091 -0.00155
F5 0.00023 0.00042 -0.00149
F6 -0.00018 0.00146 0.00090
F7 -0.00560 0.00117 0.00399
F8 -0.00086 0.01375 0.00370
F9 -0.00031 -0.00166 0.00178
F10 0.00146 -0.00106 0.00209
F11 -0.00160 -0.00301 -0.00118
F12 -0.00037 -0.00226 -0.00201
F13 0.00066 -0.00147 0.00083
F14 -0.00348 -0.00543 -0.00259
F15 -0.00089 -0.00081 0.00114
F16 0.00032 -0.00135 -0.00064
F17 -0.00010 0.00018 0.00075
F18 0.00007 -0.00408 0.00261
F19 -0.00071 -0.00273 -0.00342
F20 0.00301 -0.00830 -0.00705
F21 0.00034 0.00075 -0.00059
F22 0.00100 -0.00229 -0.00222
F23 0.03829 0.06110 0.00142
F24 0.00268 -0.00292 0.00302
F25 -0.00042 0.00175 -0.00128
F26 -0.00174 -0.00256 -0.00339
F27 0.00003 0.00943 -0.00279
F28 0.00002 -0.00059 0.00023
F29 -0.00001 0.00070 0.00105
F30 0.00044 -0.00142 0.00049
F31 -0.00063 0.01243 0.00344
F32 -0.00085 -0.00065 0.00301
F33 0.00047 -0.00004 0.00053
F34 0.00148 0.00397 -0.00012
F35 0.00860 0.02216 -0.00308
F36 0.00042 0.00294 -0.00022
Mg1 -0.00171 -0.00263 -0.00650
Mg2 -0.00173 -0.00155 0.00580
Mg3 -0.00032 0.00023 -0.00131
Mg4 0.00001 -0.00136 0.00183
K1 0.00043 0.00314 -0.00017
K2 -0.00067 0.00150 -0.00139
K3 -0.00392 0.01167 0.00077
K4 0.00160 -0.00125 -0.00658
K5 -0.00027 -0.00079 0.00004
K6 0.00148 -0.00054 0.00787
K7 -0.00636 0.00880 0.00163
K8 0.00062 0.00391 -0.00043
K9 0.00137 -0.00073 0.00916
K10 0.00029 -0.00063 0.00011
K11 0.00185 -0.00035 -0.00851
K12 0.00752 -0.01042 0.00080
Zn1 0.01354 0.01624 0.00604
Zn2 -0.00220 0.00018 0.00494
Zn3 -0.05967 -0.16349 -0.00164
Sn1 -0.00073 0.00721 0.00013
Sn2 0.00070 0.00237 -0.00452
Sn3 0.01209 0.01978 0.00495
Sn4 -0.00059 0.00689 -0.00055
Sn5 -0.00292 -0.00023 -0.00675

Zn3 moved by -0.00444 -0.01433 0.00001
F1 -0.00048 0.00071 -0.00119
F2 0.00094 -0.01292 0.00354
F3 0.00360 0.00009 0.00486
F4 0.00010 -0.00170 0.00195
F5 0.00041 0.00022 0.00154
F6 -0.00037 -0.00094 -0.00143
F7 0.00390 0.00080 -0.00523
F8 0.00036 -0.01441 -0.00414
F9 -0.00033 -0.00179 0.00161
F10 0.00057 0.00317 -0.00347
F11 -0.00016 0.00764 -0.00101
F12 0.00166 0.00504 0.00111
F13 0.00130 -0.00041 0.00170
F14 0.00515 0.00619 0.00277
F15 0.00106 0.00281 0.00010
F16 -0.00116 0.00141 -0.00050
F17 -0.00006 0.00077 -0.00031
F18 -0.00128 0.00048 0.00009
F19 0.00049 0.00159 0.00123
F20 -0.00284 0.00957 0.00611
F21 0.00017 -0.00081 0.00205
F22 -0.00039 -0.00030 0.00193
F23 -0.03496 -0.05680 -0.00090
F24 -0.00160 -0.00016 -0.00319
F25 -0.00007 -0.00155 0.00160
F26 0.00298 0.00037 0.00123
F27 -0.00032 -0.00946 0.00157
F28 0.00028 0.00073 -0.00060
F29 0.00069 -0.00270 -0.00109
F30 0.00026 -0.00139 0.00264
F31 0.00189 -0.01318 -0.00359
F32 0.00018 -0.00051 -0.00207
F33 0.00117 0.00125 -0.00060
F34 -0.00182 -0.00406 -0.00029
F35 -0.01075 -0.02360 0.00134
F36 -0.00237 -0.00480 0.00060
Mg1 0.00130 0.00080 0.00465
Mg2 0.00160 0.00115 -0.00580
Mg3 -0.00073 0.00284 -0.00342
Mg4 -0.00028 0.00036 -0.00016
K1 0.00016 -0.00182 -0.00104
K2 -0.00068 -0.00026 0.00056
K3 0.00831 -0.01060 0.00109
K4 -0.00219 -0.00028 0.00793
K5 -0.00016 0.00004 -0.00127
K6 -0.00129 0.00085 -0.00810
K7 0.00392 -0.01165 -0.00014
K8 0.00072 -0.00223 0.00068
K9 -0.00227 0.00039 -0.00856
K10 0.00032 0.00016 -0.00091
K11 -0.00182 0.00157 0.00937
K12 -0.00705 0.00985 0.00057
Zn1 -0.01718 -0.01904 -0.00251
Zn2 0.00136 0.00417 -0.00499
Zn3 0.05708 0.15929 0.00262
Sn1 -0.00120 -0.00055 -0.00342
Sn2 0.00077 -0.00208 -0.00033
Sn3 -0.01305 -0.01865 -0.00061
Sn4 0.00120 -0.00729 -0.00337
Sn5 0.00295 0.00162 0.00662

Zn3 moved by 0.00258 0.00396 0.01423
F1 -0.00134 0.00224 -0.00217
F2 0.01706 -0.00727 0.03035
F3 0.00276 -0.00292 0.00336
F4 0.00025 -0.00073 -0.00552
F5 0.00057 -0.00114 -0.00349
F6 -0.00019 0.00100 -0.00581
F7 -0.00541 0.00453 0.00400
F8 -0.01002 0.01133 0.02648
F9 -0.00030 -0.00130 -0.00185
F10 0.00077 0.00566 -0.00201
F11 -0.00128 0.00089 0.00056
F12 0.00036 -0.00383 -0.00254
F13 0.00102 -0.00180 -0.00090
F14 0.00004 -0.00124 0.00052
F15 -0.00013 0.00178 0.00024
F16 -0.00055 -0.00098 -0.00275
F17 0.00039 0.00058 -0.00124
F18 0.00058 -0.00188 -0.00088
F19 -0.00099 -0.00157 0.00038
F20 0.00017 -0.00240 -0.00030
F21 -0.00024 -0.00123 -0.00339
F22 0.00060 -0.00596 -0.00239
F23 0.01205 0.01836 0.01124
F24 0.00163 0.00278 0.00077
F25 -0.00052 0.00007 -0.00563
F26 0.00252 -0.00555 0.00227
F27 0.00512 0.00427 0.01256
F28 -0.00020 0.00024 -0.00188
F29 -0.00012 0.00006 -0.00498
F30 0.00118 -0.00320 -0.00195
F31 -0.01106 0.00945 0.02341
F32 -0.00441 0.00279 0.00571
F33 0.00156 0.00191 -0.00235
F34 -0.00046 0.00086 -0.00312
F35 0.00351 0.00675 0.00942
F36 -0.00011 0.00135 -0.00226
Mg1 0.00789 -0.00993 0.00788
Mg2 -0.00742 0.00615 0.00972
Mg3 -0.00085 0.00229 0.00534
Mg4 -0.00018 0.00024 0.00847
K1 0.00017 0.00137 -0.00019
K2 -0.00062 -0.00037 0.00196
K3 0.00035 0.00276 -0.00592
K4 -0.00350 -0.00720 0.00392
K5 -0.00019 0.00044 0.00316
K6 0.00396 0.00787 0.00972
K7 -0.00282 0.00263 -0.00502
K8 0.00104 0.00135 -0.00008
K9 0.00446 0.00771 0.01067
K10 0.00030 0.00016 0.00343
K11 -0.00438 -0.00671 0.00528
K12 0.00437 -0.00297 -0.01059
Zn1 0.00297 0.00307 -0.00358
Zn2 -0.00779 0.00991 0.01078
Zn3 -0.02595 -0.04981 -0.13866
Sn1 -0.00148 0.00502 0.00122
Sn2 0.00050 -0.00207 0.00310
Sn3 0.00416 0.00688 -0.00423
Sn4 0.00076 0.00257 -0.00089
Sn5 0.00947 -0.01527 0.01007

Zn3 moved by -0.00258 -0.00396 -0.01423
F1 0.00160 -0.00274 0.00399
F2 -0.01522 0.00550 -0.02878
F3 -0.00126 0.00316 -0.00142
F4 -0.00013 -0.00005 0.00596
F5 0.00007 0.00180 0.00354
F6 -0.00037 -0.00045 0.00524
F7 0.00360 -0.00253 -0.00516
F8 0.01132 -0.01325 -0.02864
F9 -0.00034 -0.00217 0.00526
F10 0.00126 -0.00350 0.00065
F11 -0.00048 0.00374 -0.00275
F12 0.00093 0.00667 0.00163
F13 0.00092 -0.00010 0.00344
F14 0.00164 0.00201 -0.00031
F15 0.00029 0.00021 0.00099
F16 -0.00030 0.00106 0.00159
F17 -0.00053 0.00037 0.00164
F18 -0.00178 -0.00172 0.00361
F19 0.00078 0.00043 -0.00253
F20 0.00003 0.00359 -0.00074
F21 0.00075 0.00116 0.00486
F22 0.00001 0.00332 0.00212
F23 -0.01343 -0.02040 -0.01125
F24 -0.00059 -0.00589 -0.00098
F25 0.00004 0.00012 0.00591
F26 -0.00125 0.00333 -0.00438
F27 -0.00675 -0.00324 -0.01525
F28 0.00051 -0.00010 0.00153
F29 0.00082 -0.00209 0.00497
F30 -0.00047 0.00037 0.00509
F31 0.01066 -0.00918 -0.02225
F32 0.00380 -0.00401 -0.00482
F33 0.00008 -0.00068 0.00227
F34 0.00010 -0.00094 0.00271
F35 -0.00318 -0.00457 -0.01136
F36 -0.00184 -0.00324 0.00265
Mg1 -0.00820 0.00798 -0.00969
Mg2 0.00738 -0.00664 -0.00976
Mg3 -0.00020 0.00080 -0.01011
Mg4 -0.00009 -0.00126 -0.00677
K1 0.00043 -0.00006 -0.00099
K2 -0.00073 0.00161 -0.00279
K3 0.00390 -0.00155 0.00780
K4 0.00294 0.00576 -0.00251
K5 -0.00025 -0.00117 -0.00440
K6 -0.00369 -0.00740 -0.00989
K7 0.00048 -0.00559 0.00646
K8 0.00030 0.00034 0.00031
K9 -0.00545 -0.00825 -0.01014
K10 0.00032 -0.00064 -0.00422
K11 0.00436 0.00781 -0.00450
K12 -0.00391 0.00239 0.01196
Zn1 -0.00634 -0.00564 0.00718
Zn2 0.00687 -0.00547 -0.01079
Zn3 0.02504 0.04891 0.14050
Sn1 -0.00046 0.00166 -0.00458
Sn2 0.00097 0.00235 -0.00796
Sn3 -0.00525 -0.00586 0.00854
Sn4 -0.00017 -0.00297 -0.00295
Sn5 -0.00955 0.01690 -0.01029

Sn1 moved by 0.01500 0.00000 0.00002
F1 -0.00320 0.00160 0.00009
F2 0.00035 -0.00158 0.00036
F3 0.00043 0.00042 0.00084
F4 0.00087 0.00098 -0.00142
F5 -0.00021 0.00076 -0.00017
F6 0.00007 -0.00109 -0.00093
F7 -0.00280 0.00190 -0.00053
F8 -0.00017 -0.00050 -0.00023
F9 0.01237 0.00199 -0.01530
F10 -0.00205 -0.00744 0.00040
F11 -0.00285 0.00283 -0.00216
F12 0.00090 0.00225 -0.00050
F13 0.06760 0.01650 -0.02062
F14 0.00547 0.00369 0.01167
F15 0.00010 0.00057 -0.00045
F16 -0.00060 -0.00005 -0.00068
F17 -0.00339 0.00272 0.00148
F18 0.04381 -0.03633 0.00409
F19 0.05110 0.00257 0.01029
F20 0.00032 0.00091 -0.00045
F21 0.00048 -0.00384 0.00252
F22 -0.00913 0.00201 0.00101
F23 -0.00077 -0.00164 -0.00014
F24 0.00055 -0.00185 0.00043
F25 -0.00234 0.00171 -0.00098
F26 0.00699 0.00144 0.00549
F27 0.00026 -0.00036 0.00006
F28 -0.00861 -0.00117 -0.00134
F29 0.00131 -0.00049 0.00310
F30 0.00812 0.01000 -0.00464
F31 -0.00056 0.00098 0.00107
F32 0.00202 -0.00245 0.00115
F33 0.00203 0.00223 0.00000
F34 0.00044 0.00193 0.00010
F35 0.00078 0.00167 -0.00109
F36 -0.00176 -0.00171 -0.00003
Mg1 0.00311 0.00125 -0.00033
Mg2 0.00053 -0.00085 0.00069
Mg3 -0.02127 0.00806 -0.01573
Mg4 0.00057 -0.00017 0.00148
K1 0.00022 0.00034 -0.00079
K2 -0.00116 0.00732 0.00428
K3 0.00251 0.00196 -0.00111
K4 -0.00066 -0.00030 0.00243
K5 0.00972 -0.00236 0.00250
K6 0.00130 0.00832 0.00161
K7 0.00237 -0.00164 -0.00053
K8 0.02686 0.00087 -0.00080
K9 -0.00062 -0.00017 0.00006
K10 0.00010 -0.00179 0.00036
K11 -0.00153 -0.00203 0.00123
K12 0.00024 -0.00061 0.00014
Zn1 -0.00149 -0.00309 0.00323
Zn2 0.00298 -0.00997 -0.00314
Zn3 -0.00007 -0.00037 0.00008
Sn1 -0.18497 -0.00167 0.02061
Sn2 0.01399 -0.01059 -0.01729
Sn3 -0.02215 0.00571 0.01165
Sn4 0.00093 -0.00081 -0.00221
Sn5 0.00058 0.00139 -0.00149

Sn1 moved by -0.01500 0.00000 -0.00002
F1 0.00342 -0.00209 0.00171
F2 -0.00032 0.00116 -0.00061
F3 0.00109 -0.00020 0.00116
F4 -0.00072 -0.00180 0.00187
F5 0.00085 -0.00011 0.00021
F6 -0.00062 0.00162 0.00036
F7 0.00101 0.00008 -0.00066
F8 -0.00043 -0.00027 -0.00014
F9 -0.01278 -0.00549 0.01887
F10 0.00415 0.00949 -0.00176
F11 0.00107 0.00179 0.00001
F12 0.00039 0.00056 -0.00040
F13 -0.07002 -0.02074 0.02600
F14 -0.00369 -0.00294 -0.01141
F15 0.00007 0.00143 0.00169
F16 -0.00025 0.00011 -0.00047
F17 0.00323 -0.00176 -0.00106
F18 -0.04641 0.03514 -0.00106
F19 -0.05348 -0.00438 -0.01464
F20 -0.00014 0.00030 -0.00053
F21 0.00001 0.00377 -0.00106
F22 0.00971 -0.00443 -0.00126
F23 -0.00094 -0.00088 0.00056
F24 0.00049 -0.00124 -0.00062
F25 0.00184 -0.00149 0.00123
F26 -0.00564 -0.00369 -0.00767
F27 -0.00049 0.00038 -0.00123
F28 0.00882 0.00120 0.00086
F29 -0.00066 -0.00151 -0.00311
F30 -0.00722 -0.01290 0.00776
F31 0.00188 -0.00156 -0.00121
F32 -0.00265 0.00125 -0.00023
F33 -0.00040 -0.00102 -0.00008
F34 -0.00078 -0.00203 -0.00054
F35 -0.00034 0.00066 -0.00100
F36 -0.00019 -0.00017 0.00043
Mg1 -0.00344 -0.00312 -0.00146
Mg2 -0.00061 0.00039 -0.00076
Mg3 0.02045 -0.00485 0.01087
Mg4 -0.00083 -0.00085 0.00023
K1 0.00039 0.00097 -0.00041
K2 -0.00028 -0.00610 -0.00510
K3 0.00175 -0.00079 0.00296
K4 0.00008 -0.00120 -0.00106
K5 -0.01015 0.00156 -0.00361
K6 -0.00103 -0.00801 -0.00190
K7 -0.00472 -0.00132 0.00193
K8 -0.02535 0.00101 0.00087
K9 -0.00028 -0.00023 0.00060
K10 0.00051 0.00133 -0.00115
K11 0.00155 0.00316 -0.00044
K12 0.00023 0.00004 0.00123
Zn1 -0.00194 0.00046 0.00030
Zn2 -0.00408 0.01426 0.00319
Zn3 -0.00009 -0.00086 0.00128
Sn1 0.19008 0.00894 -0.02500
Sn2 -0.01236 0.01098 0.01247
Sn3 0.02120 -0.00462 -0.00721
Sn4 -0.00034 0.00043 -0.00168
Sn5 -0.00060 0.00016 0.00127

Sn1 moved by 0.00444 0.01433 -0.00001
F1 0.00163 -0.00414 -0.00092
F2 0.00006 -0.00454 0.00093
F3 0.00102 -0.00062 0.00222
F4 0.00108 -0.00021 0.00386
F5 0.00019 -0.00111 0.00122
F6 -0.00043 -0.00534 -0.00109
F7 -0.00139 -0.00083 0.00193
F8 -0.00040 -0.00115 0.00054
F9 0.00518 0.01284 -0.00389
F10 -0.00614 -0.00487 0.00125
F11 -0.00160 0.00430 -0.00059
F12 0.00068 0.00075 0.00029
F13 0.04286 0.03037 -0.01653
F14 0.00355 0.00660 0.00485
F15 -0.00042 0.00078 -0.00182
F16 -0.00041 -0.00172 -0.00055
F17 0.00330 -0.00374 -0.00407
F18 -0.01750 0.03602 -0.00774
F19 0.02727 0.01435 0.00706
F20 0.00018 0.00096 0.00013
F21 -0.00209 -0.00507 0.00435
F22 -0.00160 0.00298 -0.00164
F23 -0.00134 -0.00185 -0.00161
F24 0.00058 -0.00097 -0.00148
F25 0.00131 -0.00411 0.00124
F26 0.00268 0.00110 -0.00820
F27 -0.00063 0.00027 -0.00127
F28 -0.00083 0.00497 -0.00069
F29 -0.00075 0.00186 0.00433
F30 0.01030 -0.00237 0.00060
F31 0.00187 -0.00326 -0.00201
F32 0.00181 -0.00192 -0.00331
F33 0.00086 -0.00303 -0.00112
F34 -0.00108 -0.00709 -0.00098
F35 -0.00014 -0.00111 0.00044
F36 -0.00019 0.00059 0.00059
Mg1 0.00312 0.01060 -0.00180
Mg2 -0.00067 0.00088 -0.00254
Mg3 -0.00171 0.00558 -0.03521
Mg4 0.00076 0.00681 -0.00013
K1 0.00043 0.00129 0.00016
K2 0.00424 0.00822 0.01021
K3 0.00304 0.00172 -0.00301
K4 -0.00034 -0.00173 0.00157
K5 0.00116 -0.00315 -0.00374
K6 0.00651 0.01197 0.00330
K7 -0.00041 -0.00297 0.00282
K8 0.00805 -0.00659 -0.00235
K9 -0.00026 0.00056 -0.00125
K10 -0.00007 0.00513 -0.00195
K11 -0.00123 0.00993 -0.00093
K12 0.00015 0.00219 0.00154
Zn1 -0.00209 -0.00173 -0.00199
Zn2 -0.01106 0.01324 0.00644
Zn3 0.00004 0.00332 0.00108
Sn1 -0.05902 -0.12105 0.01010
Sn2 -0.01318 0.00294 0.01703
Sn3 -0.00722 -0.00541 0.02086
Sn4 -0.00009 0.00096 0.00118
Sn5 0.00040 -0.00243 0.00170

Sn1 moved by -0.00444 -0.01433 0.00001
F1 -0.00144 0.00369 0.00268
F2 -0.00003 0.00410 -0.00115
F3 0.00049 0.00085 -0.00023
F4 -0.00095 -0.00061 -0.00344
F5 0.00044 0.00176 -0.00119
F6 -0.00011 0.00585 0.00050
F7 -0.00042 0.00283 -0.00310
F8 -0.00021 0.00037 -0.00090
F9 -0.00578 -0.01626 0.00730
F10 0.00808 0.00703 -0.00261
F11 -0.00017 0.00036 -0.00161
F12 0.00062 0.00208 -0.00119
F13 -0.04358 -0.03316 0.02077
F14 -0.00188 -0.00581 -0.00469
F15 0.00059 0.00122 0.00304
F16 -0.00044 0.00179 -0.00063
F17 -0.00347 0.00471 0.00448
F18 0.01444 -0.03762 0.01075
F19 -0.02810 -0.01545 -0.00997
F20 0.00000 0.00026 -0.00111
F21 0.00262 0.00498 -0.00292
F22 0.00224 -0.00570 0.00136
F23 -0.00036 -0.00070 0.00204
F24 0.00046 -0.00213 0.00127
F25 -0.00181 0.00430 -0.00097
F26 -0.00145 -0.00354 0.00602
F27 0.00040 -0.00026 0.00010
F28 0.00112 -0.00480 0.00033
F29 0.00141 -0.00388 -0.00433
F30 -0.00970 -0.00103 0.00279
F31 -0.00055 0.00263 0.00185
F32 -0.00242 0.00069 0.00424
F33 0.00079 0.00427 0.00102
F34 0.00073 0.00702 0.00056
F35 0.00059 0.00344 -0.00251
F36 -0.00176 -0.00248 -0.00018
Mg1 -0.00338 -0.01244 0.00001
Mg2 0.00061 -0.00134 0.00249
Mg3 0.00063 -0.00233 0.03078
Mg4 -0.00104 -0.00781 0.00186
K1 0.00017 0.00002 -0.00135
K2 -0.00552 -0.00690 -0.01082
K3 0.00125 -0.00058 0.00481
K4 -0.00025 0.00025 -0.00020
K5 -0.00162 0.00247 0.00250
K6 -0.00645 -0.01173 -0.00363
K7 -0.00194 0.00006 -0.00134
K8 -0.00657 0.00818 0.00257
K9 -0.00065 -0.00096 0.00192
K10 0.00069 -0.00563 0.00119
K11 0.00120 -0.00872 0.00172
K12 0.00033 -0.00276 -0.00020
Zn1 -0.00136 -0.00095 0.00552
Zn2 0.01032 -0.00880 -0.00649
Zn3 -0.00021 -0.00451 0.00025
Sn1 0.06225 0.12709 -0.01528
Sn2 0.01468 -0.00278 -0.02189
Sn3 0.00617 0.00671 -0.01642
Sn4 0.00069 -0.00136 -0.00504
Sn5 -0.00041 0.00399 -0.00193

Sn1 moved by 0.00258 0.00396 0.01423
F1 0.00228 -0.00341 0.00453
F2 0.00018 -0.00136 0.00121
F3 0.00029 0.00139 -0.00132
F4 -0.00069 0.00505 -0.00440
F5 0.00016 0.00123 -0.00137
F6 -0.00060 -0.00105 0.00185
F7 -0.00128 0.00216 0.00158
F8 0.00012 -0.00042 -0.00298
F9 -0.00414 0.00262 0.01153
F10 0.00037 0.00277 0.00456
F11 -0.00152 0.00597 -0.00361
F12 0.00159 0.00409 -0.00237
F13 -0.00369 -0.00034 0.02450
F14 0.00204 -0.00073 -0.00262
F15 -0.00207 -0.00169 -0.00494
F16 -0.00185 0.00102 -0.00377
F17 0.00500 -0.00434 -0.00809
F18 -0.00875 0.01283 0.01497
F19 0.03212 0.00141 0.01168
F20 0.00126 0.00106 -0.00385
F21 0.00148 0.00324 0.00081
F22 -0.00053 -0.00233 0.00608
F23 -0.00322 -0.00624 -0.00174
F24 -0.00086 -0.00350 -0.00440
F25 -0.00011 -0.00031 0.00316
F26 0.00573 -0.00864 -0.00163
F27 -0.00095 0.00044 -0.00458
F28 -0.00234 -0.00091 0.00168
F29 0.00634 -0.00206 -0.00632
F30 -0.00242 0.00645 0.01309
F31 0.00107 -0.00218 0.00054
F32 0.00680 -0.00709 -0.00982
F33 -0.00012 -0.00294 -0.00013
F34 -0.00023 -0.00179 0.00255
F35 0.00032 0.00205 -0.00131
F36 -0.00146 -0.00042 -0.00230
Mg1 -0.00022 0.00072 -0.00583
Mg2 0.00077 -0.00292 0.00535
Mg3 -0.01492 -0.02860 0.01287
Mg4 0.00004 -0.00042 0.00058
K1 0.00043 0.00087 0.00285
K2 0.00480 0.01399 0.00397
K3 0.00136 -0.00310 0.00229
K4 -0.00017 0.00065 0.00936
K5 0.00497 -0.00551 -0.00084
K6 0.00295 0.00623 -0.00644
K7 -0.00088 0.00121 0.00417
K8 0.00455 -0.00399 -0.00855
K9 -0.00071 -0.00154 0.00284
K10 0.00026 -0.00088 -0.00065
K11 0.00008 0.00222 -0.00277
K12 -0.00003 0.00186 0.00211
Zn1 -0.00144 -0.00661 0.00368
Zn2 -0.00342 0.00769 -0.01246
Zn3 0.00077 0.00198 0.00310
Sn1 -0.01130 -0.02505 -0.12252
Sn2 -0.00919 0.01286 0.00224
Sn3 -0.00620 0.02138 0.04882
Sn4 -0.00001 0.00023 0.00954
Sn5 -0.00280 0.00469 0.01293

Sn1 moved by -0.00258 -0.00396 -0.01423
F1 -0.00203 0.00292 -0.00266
F2 -0.00016 0.00098 -0.00151
F3 0.00122 -0.00116 0.00329
F4 0.00083 -0.00579 0.00483
F5 0.00046 -0.00058 0.00143
F6 0.00005 0.00159 -0.00239
F7 -0.00048 -0.00016 -0.00282
F8 -0.00072 -0.00034 0.00260
F9 0.00369 -0.00613 -0.00590
F10 0.00175 -0.00049 -0.00597
F11 -0.00024 -0.00137 0.00140
F12 -0.00031 -0.00130 0.00147
F13 0.00568 -0.00164 -0.02203
F14 -0.00034 0.00150 0.00259
F15 0.00223 0.00367 0.00618
F16 0.00102 -0.00098 0.00264
F17 -0.00518 0.00530 0.00855
F18 0.00731 -0.01632 -0.01229
F19 -0.03545 -0.00339 -0.01651
F20 -0.00107 0.00013 0.00286
F21 -0.00097 -0.00334 0.00070
F22 0.00114 -0.00035 -0.00642
F23 0.00155 0.00378 0.00214
F24 0.00191 0.00040 0.00421
F25 -0.00038 0.00050 -0.00287
F26 -0.00453 0.00644 -0.00060
F27 0.00072 -0.00041 0.00338
F28 0.00264 0.00108 -0.00196
F29 -0.00563 0.00008 0.00632
F30 0.00319 -0.00933 -0.00990
F31 0.00025 0.00158 -0.00074
F32 -0.00747 0.00592 0.01079
F33 0.00176 0.00414 0.00008
F34 -0.00011 0.00173 -0.00301
F35 0.00012 0.00028 -0.00080
F36 -0.00050 -0.00144 0.00270
Mg1 -0.00015 -0.00270 0.00405
Mg2 -0.00082 0.00243 -0.00541
Mg3 0.01359 0.03131 -0.01773
Mg4 -0.00030 -0.00057 0.00107
K1 0.00017 0.00046 -0.00406
K2 -0.00607 -0.01254 -0.00481
K3 0.00292 0.00429 -0.00039
K4 -0.00042 -0.00215 -0.00792
K5 -0.00533 0.00473 -0.00045
K6 -0.00276 -0.00587 0.00624
K7 -0.00146 -0.00415 -0.00269
K8 -0.00326 0.00569 0.00890
K9 -0.00020 0.00113 -0.00218
K10 0.00035 0.00041 -0.00016
K11 -0.00006 -0.00113 0.00358
K12 0.00051 -0.00247 -0.00073
Zn1 -0.00203 0.00401 -0.00008
Zn2 0.00254 -0.00322 0.01263
Zn3 -0.00094 -0.00325 -0.00168
Sn1 0.01259 0.03298 0.12064
Sn2 0.01070 -0.01261 -0.00743
Sn3 0.00508 -0.02055 -0.04517
Sn4 0.00061 -0.00058 -0.01346
Sn5 0.00279 -0.00317 -0.01317

Sn2 moved by 0.01500 0.00000 0.00002
F1 0.03117 -0.01576 0.02142
F2 -0.00070 0.00017 -0.00031
F3 0.00074 0.00020 0.00047
F4 -0.00023 0.00043 -0.00016
F5 0.00098 -0.00252 -0.00176
F6 -0.00582 0.00170 0.00087
F7 0.00042 0.00080 -0.00313
F8 -0.00032 -0.00010 -0.00029
F9 -0.00543 0.00042 0.00135
F10 -0.00485 0.00087 -0.00243
F11 -0.00062 0.00206 -0.00190
F12 0.00150 0.00273 0.00010
F13 0.00370 0.00231 0.00167
F14 0.00036 0.00016 0.00169
F15 -0.00519 -0.00023 -0.00029
F16 -0.00548 0.00170 -0.00230
F17 0.03527 -0.02170 -0.00015
F18 -0.00341 0.00909 0.00820
F19 0.00087 0.00136 0.00187
F20 -0.00254 0.00280 0.00117
F21 -0.00004 0.00004 0.00051
F22 -0.00092 -0.00250 -0.00062
F23 -0.00109 -0.00162 0.00021
F24 0.00371 0.00080 -0.00157
F25 0.00058 -0.00306 0.00196
F26 0.00079 -0.00051 0.00007
F27 0.00045 -0.00046 0.00002
F28 0.09034 0.04381 0.03085
F29 0.00335 -0.00039 -0.00258
F30 -0.00026 0.00090 0.00107
F31 0.00076 -0.00056 0.00032
F32 -0.00069 -0.00073 0.00056
F33 -0.00570 -0.01330 -0.00227
F34 0.00070 0.00293 -0.00124
F35 0.00048 0.00144 -0.00042
F36 -0.00125 -0.00096 0.00030
Mg1 0.00672 -0.00680 0.00676
Mg2 -0.00092 -0.00051 0.00076
Mg3 -0.00058 -0.00278 -0.00126
Mg4 0.00859 0.00862 0.00149
K1 -0.00046 0.00297 0.00454
K2 0.03758 -0.00227 -0.00059
K3 0.00248 0.00036 0.00067
K4 0.00115 -0.00151 0.00202
K5 0.00091 0.00571 -0.00134
K6 0.00015 -0.00022 -0.00044
K7 -0.00124 -0.00116 0.00090
K8 -0.00159 0.00389 0.00896
K9 -0.00016 -0.00058 0.00068
K10 -0.00323 -0.00514 -0.00037
K11 -0.00114 0.00478 -0.00509
K12 0.00016 -0.00053 0.00084
Zn1 -0.00228 -0.00133 0.00135
Zn2 -0.00092 0.00166 -0.00091
Zn3 0.00016 -0.00073 0.00043
Sn1 0.01216 -0.01535 -0.00942
Sn2 -0.19652 0.00286 -0.04372
Sn3 -0.00002 0.00069 -0.00085
Sn4 0.01318 -0.00583 -0.01841
Sn5 -0.00580 0.00089 -0.00085

Sn2 moved by -0.01500 0.00000 -0.00002
F1 -0.03136 0.01619 -0.02070
F2 0.00072 -0.00059 0.00006
F3 0.00077 0.00001 0.00151
F4 0.00037 -0.00120 0.00058
F5 -0.00035 0.00315 0.00178
F6 0.00524 -0.00121 -0.00139
F7 -0.00219 0.00119 0.00190
F8 -0.00028 -0.00067 -0.00008
F9 0.00479 -0.00378 0.00209
F10 0.00686 0.00126 0.00113
F11 -0.00114 0.00257 -0.00029
F12 -0.00021 0.00008 -0.00100
F13 -0.00169 -0.00421 0.00085
F14 0.00130 0.00060 -0.00149
F15 0.00529 0.00218 0.00142
F16 0.00459 -0.00165 0.00111
F17 -0.03699 0.02432 0.00186
F18 0.00252 -0.01274 -0.00569
F19 -0.00105 -0.00249 -0.00402
F20 0.00272 -0.00160 -0.00216
F21 0.00055 -0.00012 0.00096
F22 0.00151 -0.00014 0.00034
F23 -0.00060 -0.00089 0.00020
F24 -0.00264 -0.00389 0.00134
F25 -0.00107 0.00324 -0.00165
F26 0.00048 -0.00169 -0.00219
F27 -0.00064 0.00045 -0.00117
F28 -0.09557 -0.04816 -0.03349
F29 -0.00263 -0.00162 0.00256
F30 0.00097 -0.00370 0.00207
F31 0.00056 -0.00005 -0.00049
F32 0.00002 -0.00044 0.00046
F33 0.00757 0.01448 0.00217
F34 -0.00104 -0.00297 0.00081
F35 -0.00003 0.00089 -0.00167
F36 -0.00075 -0.00100 0.00010
Mg1 -0.00696 0.00489 -0.00856
Mg2 0.00087 0.00006 -0.00079
Mg3 -0.00054 0.00582 -0.00348
Mg4 -0.00882 -0.00952 0.00021
K1 0.00102 -0.00165 -0.00572
K2 -0.03873 0.00364 -0.00031
K3 0.00179 0.00080 0.00118
K4 -0.00174 0.00000 -0.00058
K5 -0.00132 -0.00646 0.00011
K6 0.00005 0.00059 0.00015
K7 -0.00111 -0.00178 0.00055
K8 0.00298 -0.00220 -0.00873
K9 -0.00075 0.00020 -0.00001
K10 0.00386 0.00463 -0.00044
K11 0.00110 -0.00362 0.00586
K12 0.00032 -0.00004 0.00053
Zn1 -0.00118 -0.00130 0.00221
Zn2 0.00001 0.00276 0.00091
Zn3 -0.00033 -0.00049 0.00093
Sn1 -0.01417 0.02194 0.00593
Sn2 0.20477 -0.00073 0.04132
Sn3 -0.00098 0.00038 0.00517
Sn4 -0.01251 0.00549 0.01460
Sn5 0.00575 0.00075 0.00049

Sn2 moved by 0.00444 0.01433 -0.00001
F1 -0.00540 0.03325 -0.01626
F2 0.00039 -0.00097 0.00191
F3 0.00077 -0.00094 0.00063
F4 0.00063 -0.00426 0.00084
F5 0.00042 -0.00609 -0.00273
F6 -0.00120 -0.00191 0.00255
F7 -0.00102 0.00283 0.00293
F8 -0.00025 -0.00166 0.00026
F9 -0.00131 -0.00242 0.00132
F10 0.00215 0.00697 0.00018
F11 -0.00037 0.00394 -0.00338
F12 0.00170 0.00071 -0.00276
F13 0.00784 -0.00655 -0.00244
F14 0.00078 0.00069 -0.00246
F15 0.00034 0.00534 0.00000
F16 -0.00298 -0.00054 -0.00539
F17 -0.01069 0.02441 -0.00048
F18 0.00393 0.00833 -0.00261
F19 -0.00051 -0.00219 -0.00608
F20 0.00106 -0.00033 -0.00257
F21 -0.00039 -0.00611 0.00102
F22 -0.00088 -0.00581 -0.00168
F23 -0.00068 -0.00161 0.00078
F24 0.00421 0.00270 0.00136
F25 0.00023 -0.00724 0.00345
F26 0.00042 -0.00263 -0.00140
F27 0.00190 -0.00270 0.00302
F28 0.06328 0.05155 0.02491
F29 0.00066 -0.00182 0.00290
F30 0.00177 -0.00672 0.00133
F31 0.00042 -0.00205 0.00123
F32 -0.00246 0.00069 0.00578
F33 -0.00710 0.00906 -0.00543
F34 -0.00057 -0.00466 0.00259
F35 -0.00022 0.00033 0.00002
F36 -0.00269 -0.00535 0.00118
Mg1 -0.00698 0.00041 -0.01157
Mg2 -0.00023 0.00536 0.00105
Mg3 -0.00415 0.01242 -0.00505
Mg4 0.00911 0.01714 0.00171
K1 0.00199 0.00040 0.00809
K2 0.01188 -0.01413 -0.00181
K3 0.00220 -0.00018 0.00169
K4 -0.00032 -0.00100 -0.00124
K5 0.00282 0.01145 -0.00209
K6 0.00009 0.00429 -0.00024
K7 -0.00132 -0.00127 0.00135
K8 0.00226 -0.00206 0.01175
K9 -0.00037 0.00295 0.00046
K10 -0.00451 0.01334 0.00022
K11 0.00395 0.00206 -0.00964
K12 0.00038 0.00113 -0.00088
Zn1 -0.00192 -0.00281 0.00219
Zn2 -0.00030 0.01029 -0.00162
Zn3 -0.00069 0.00179 -0.00217
Sn1 -0.00738 0.00400 0.00904
Sn2 -0.05369 -0.14149 -0.01091
Sn3 0.00007 0.00006 0.00519
Sn4 -0.00583 -0.00246 0.01306
Sn5 -0.00123 0.00203 -0.01372

Sn2 moved by -0.00444 -0.01433 0.00001
F1 0.00485 -0.03305 0.01698
F2 -0.00037 0.00057 -0.00216
F3 0.00074 0.00117 0.00133
F4 -0.00049 0.00345 -0.00042
F5 0.00021 0.00669 0.00273
F6 0.00058 0.00247 -0.00305
F7 -0.00075 -0.00082 -0.00417
F8 -0.00036 0.00088 -0.00065
F9 0.00067 -0.00111 0.00210
F10 -0.00013 -0.00481 -0.00156
F11 -0.00140 0.00069 0.00118
F12 -0.00038 0.00213 0.00183
F13 -0.00603 0.00464 0.00504
F14 0.00088 0.00006 0.00264
F15 -0.00018 -0.00334 0.00124
F16 0.00205 0.00064 0.00418
F17 0.01001 -0.02325 0.00133
F18 -0.00504 -0.01210 0.00533
F19 0.00029 0.00102 0.00389
F20 -0.00089 0.00155 0.00158
F21 0.00089 0.00603 0.00044
F22 0.00149 0.00315 0.00142
F23 -0.00102 -0.00092 -0.00038
F24 -0.00320 -0.00583 -0.00159
F25 -0.00073 0.00737 -0.00310
F26 0.00085 0.00040 -0.00074
F27 -0.00212 0.00272 -0.00421
F28 -0.06873 -0.05467 -0.02737
F29 0.00003 -0.00027 -0.00294
F30 -0.00107 0.00386 0.00183
F31 0.00090 0.00143 -0.00139
F32 0.00183 -0.00190 -0.00486
F33 0.00918 -0.00672 0.00526
F34 0.00025 0.00461 -0.00301
F35 0.00067 0.00201 -0.00211
F36 0.00073 0.00345 -0.00079
Mg1 0.00670 -0.00241 0.00980
Mg2 0.00016 -0.00582 -0.00105
Mg3 0.00317 -0.00934 0.00032
Mg4 -0.00919 -0.01793 -0.00001
K1 -0.00138 0.00089 -0.00917
K2 -0.01311 0.01527 0.00095
K3 0.00207 0.00133 0.00018
K4 -0.00027 -0.00047 0.00264
K5 -0.00332 -0.01223 0.00085
K6 0.00011 -0.00392 -0.00007
K7 -0.00103 -0.00165 0.00012
K8 -0.00091 0.00381 -0.01152
K9 -0.00053 -0.00335 0.00023
K10 0.00500 -0.01369 -0.00102
K11 -0.00393 -0.00095 0.01030
K12 0.00009 -0.00170 0.00226
Zn1 -0.00153 0.00016 0.00139
Zn2 -0.00063 -0.00582 0.00160
Zn3 0.00053 -0.00302 0.00355
Sn1 0.00543 0.00296 -0.01241
Sn2 0.06173 0.14302 0.00892
Sn3 -0.00109 0.00107 -0.00083
Sn4 0.00651 0.00197 -0.01702
Sn5 0.00120 -0.00040 0.01359

Sn2 moved by 0.00258 0.00396 0.01423
F1 0.02047 -0.01500 0.04236
F2 -0.00086 0.00148 -0.00272
F3 0.00024 0.00011 -0.00221
F4 0.00032 -0.00143 0.00236
F5 0.00033 -0.00287 0.00052
F6 -0.00441 0.00246 0.00494
F7 -0.00024 0.00195 -0.00747
F8 0.00004 -0.00047 -0.00215
F9 -0.00286 -0.00010 0.00833
F10 -0.00114 0.00319 -0.00296
F11 -0.00046 0.00177 -0.00615
F12 0.00034 -0.00176 -0.00194
F13 0.00344 -0.00616 0.00474
F14 -0.00056 -0.00095 -0.00504
F15 -0.00041 0.00236 -0.00042
F16 0.00123 -0.00351 -0.00052
F17 -0.00285 0.01047 0.00054
F18 0.00807 -0.00850 0.03609
F19 0.00069 -0.00497 -0.01052
F20 0.00400 -0.00351 -0.00613
F21 -0.00019 -0.00226 0.00346
F22 -0.00003 -0.00535 -0.00137
F23 -0.00052 -0.00010 -0.00158
F24 0.00116 0.00060 -0.00158
F25 0.00071 -0.00247 0.00403
F26 -0.00068 -0.00106 -0.00585
F27 -0.00231 0.00286 -0.00474
F28 0.05902 0.03766 0.03842
F29 -0.00211 0.00245 0.00382
F30 0.00089 -0.00534 0.00434
F31 0.00137 -0.00026 -0.00243
F32 0.00246 -0.00226 -0.00588
F33 -0.00769 -0.00908 0.00817
F34 0.00025 0.00406 -0.00120
F35 0.00057 0.00150 -0.00380
F36 0.00168 0.00409 -0.00067
Mg1 0.00864 -0.01132 0.00687
Mg2 -0.00055 0.00144 0.00101
Mg3 -0.00062 0.00372 -0.01107
Mg4 0.00435 0.00784 -0.00558
K1 0.00388 0.00584 0.00868
K2 0.00767 -0.00531 -0.01286
K3 0.00270 0.00091 0.00543
K4 0.00049 -0.00279 0.00116
K5 0.00059 0.00463 -0.00522
K6 0.00035 0.00159 0.00033
K7 -0.00106 -0.00064 0.00496
K8 0.00683 0.00747 0.01523
K9 -0.00030 0.00064 0.00093
K10 -0.00142 0.00396 -0.00753
K11 -0.00442 -0.00707 0.00206
K12 0.00011 -0.00131 0.00355
Zn1 -0.00401 0.00011 0.01082
Zn2 -0.00138 0.00403 0.00047
Zn3 0.00029 -0.00220 0.00594
Sn1 -0.01558 0.02543 0.00145
Sn2 -0.07156 -0.03674 -0.15450
Sn3 -0.00195 0.00280 0.01447
Sn4 -0.01178 0.00761 0.01964
Sn5 -0.00119 -0.01026 0.00840

Sn2 moved by -0.00258 -0.00396 -0.01423
F1 -0.02148 0.01634 -0.04217
F2 0.00088 -0.00189 0.00245
F3 0.00127 0.00011 0.00420
F4 -0.00018 0.00064 -0.00191
F5 0.00030 0.00353 -0.00045
F6 0.00385 -0.00191 -0.00551
F7 -0.00152 0.00001 0.00626
F8 -0.00064 -0.00030 0.00178
F9 0.00224 -0.00340 -0.00494
F10 0.00319 -0.00108 0.00156
F11 -0.00130 0.00285 0.00397
F12 0.00096 0.00456 0.00105
F13 -0.00150 0.00424 -0.00229
F14 0.00222 0.00170 0.00523
F15 0.00055 -0.00037 0.00169
F16 -0.00209 0.00357 -0.00060
F17 0.00177 -0.00867 0.00053
F18 -0.00840 0.00459 -0.03564
F19 -0.00093 0.00385 0.00834
F20 -0.00383 0.00471 0.00515
F21 0.00070 0.00221 -0.00199
F22 0.00064 0.00274 0.00107
F23 -0.00118 -0.00241 0.00198
F24 -0.00007 -0.00367 0.00141
F25 -0.00120 0.00269 -0.00377
F26 0.00195 -0.00115 0.00370
F27 0.00207 -0.00282 0.00354
F28 -0.06132 -0.03924 -0.03896
F29 0.00276 -0.00443 -0.00377
F30 -0.00018 0.00254 -0.00122
F31 -0.00005 -0.00035 0.00224
F32 -0.00308 0.00105 0.00678
F33 0.00936 0.01035 -0.00809
F34 -0.00058 -0.00411 0.00074
F35 -0.00013 0.00082 0.00170
F36 -0.00361 -0.00592 0.00108
Mg1 -0.00897 0.00944 -0.00858
Mg2 0.00048 -0.00192 -0.00109
Mg3 -0.00044 -0.00061 0.00633
Mg4 -0.00462 -0.00889 0.00726
K1 -0.00321 -0.00440 -0.00975
K2 -0.00901 0.00654 0.01203
K3 0.00157 0.00026 -0.00357
K4 -0.00107 0.00128 0.00023
K5 -0.00102 -0.00534 0.00399
K6 -0.00015 -0.00124 -0.00060
K7 -0.00130 -0.00230 -0.00348
K8 -0.00564 -0.00589 -0.01519
K9 -0.00060 -0.00105 -0.00027
K10 0.00204 -0.00450 0.00671
K11 0.00445 0.00828 -0.00122
K12 0.00036 0.00073 -0.00217
Zn1 0.00056 -0.00273 -0.00728
Zn2 0.00047 0.00038 -0.00041
Zn3 -0.00045 0.00097 -0.00455
Sn1 0.01382 -0.01893 -0.00469
Sn2 0.07683 0.03650 0.15295
Sn3 0.00095 -0.00171 -0.01012
Sn4 0.01238 -0.00798 -0.02363
Sn5 0.00114 0.01168 -0.00863

Sn3 moved by 0.01500 0.00000 0.00002
F1 0.00032 -0.00030 0.00122
F2 0.00139 -0.00320 0.00209
F3 0.00040 0.00102 0.00059
F4 0.00009 -0.00032 -0.00022
F5 0.00031 0.00062 -0.00012
F6 -0.00014 -0.00002 -0.00001
F7 -0.00157 0.00203 -0.00008
F8 0.00078 -0.00324 -0.00229
F9 -0.00043 -0.00180 0.00113
F10 0.00055 0.00017 -0.00169
F11 -0.00665 0.00568 -0.00207
F12 0.00057 0.00188 -0.00036
F13 0.00341 -0.00057 0.00444
F14 0.08091 0.04214 0.03048
F15 0.00307 0.00329 -0.00076
F16 -0.00002 -0.00034 -0.00005
F17 -0.00013 -0.00007 -0.00060
F18 0.00109 -0.00147 0.00380
F19 0.01955 0.00160 0.00146
F20 0.00320 0.00164 -0.00293
F21 0.00031 0.00003 0.00112
F22 -0.00376 -0.00195 -0.00131
F23 -0.00703 -0.01462 -0.00213
F24 -0.00463 -0.00281 -0.00105
F25 -0.00092 0.00033 0.00000
F26 0.02572 -0.01354 0.01330
F27 -0.00565 0.00247 -0.00290
F28 0.00014 0.00001 0.00077
F29 -0.00250 0.00145 0.00138
F30 0.00102 -0.00166 -0.00032
F31 -0.00468 0.00115 0.00182
F32 0.03668 -0.02472 0.00265
F33 0.00055 0.00025 -0.00019
F34 0.00044 0.00207 -0.00093
F35 0.00016 0.00094 -0.00095
F36 -0.00007 0.00047 0.00070
Mg1 -0.00088 -0.00072 -0.00161
Mg2 -0.00101 -0.00067 0.00074
Mg3 -0.00098 0.00173 -0.00306
Mg4 0.00006 -0.00055 0.00078
K1 0.00170 -0.00010 0.00088
K2 -0.00080 0.00069 -0.00024
K3 0.00341 0.00600 -0.00031
K4 -0.00105 0.00171 0.00557
K5 -0.00004 -0.00049 -0.00107
K6 -0.00077 0.00356 -0.00499
K7 0.03546 -0.00311 0.00133
K8 0.00666 -0.00057 -0.00026
K9 -0.00015 -0.00065 0.00070
K10 0.00022 -0.00040 -0.00011
K11 0.00021 0.00055 0.00017
K12 -0.00294 -0.00516 0.00106
Zn1 -0.00193 -0.00636 0.00212
Zn2 0.00602 -0.00232 0.00636
Zn3 0.00902 0.00967 0.00111
Sn1 -0.02265 0.00304 -0.00361
Sn2 0.00121 0.00061 -0.00415
Sn3 -0.18090 0.00088 -0.02893
Sn4 -0.00523 -0.00013 -0.00251
Sn5 0.01286 -0.00580 -0.01653

Sn3 moved by -0.01500 0.00000 -0.00002
F1 -0.00006 -0.00020 0.00058
F2 -0.00138 0.00280 -0.00238
F3 0.00112 -0.00080 0.00141
F4 0.00005 -0.00046 0.00066
F5 0.00032 0.00004 0.00016
F6 -0.00041 0.00055 -0.00056
F7 -0.00019 -0.00005 -0.00114
F8 -0.00139 0.00249 0.00194
F9 -0.00021 -0.00166 0.00229
F10 0.00150 0.00198 0.00031
F11 0.00488 -0.00119 -0.00012
F12 0.00077 0.00103 -0.00054
F13 -0.00147 -0.00132 -0.00188
F14 -0.07500 -0.03755 -0.02808
F15 -0.00293 -0.00130 0.00203
F16 -0.00088 0.00043 -0.00114
F17 0.00001 0.00098 0.00092
F18 -0.00231 -0.00211 -0.00108
F19 -0.02013 -0.00253 -0.00302
F20 -0.00306 -0.00044 0.00196
F21 0.00020 -0.00009 0.00035
F22 0.00440 -0.00065 0.00096
F23 0.00514 0.01212 0.00255
F24 0.00573 -0.00026 0.00095
F25 0.00043 -0.00012 0.00027
F26 -0.02417 0.01071 -0.01463
F27 0.00545 -0.00244 0.00175
F28 0.00016 0.00012 -0.00113
F29 0.00318 -0.00345 -0.00138
F30 -0.00031 -0.00115 0.00348
F31 0.00604 -0.00173 -0.00204
F32 -0.03563 0.02178 -0.00282
F33 0.00108 0.00097 0.00011
F34 -0.00078 -0.00219 0.00050
F35 0.00029 0.00140 -0.00114
F36 -0.00188 -0.00233 -0.00030
Mg1 0.00054 -0.00119 -0.00016
Mg2 0.00093 0.00017 -0.00081
Mg3 -0.00007 0.00133 -0.00170
Mg4 -0.00031 -0.00046 0.00092
K1 -0.00111 0.00145 -0.00212
K2 -0.00055 0.00056 -0.00059
K3 0.00084 -0.00483 0.00216
K4 0.00050 -0.00320 -0.00419
K5 -0.00039 -0.00024 -0.00016
K6 0.00102 -0.00320 0.00473
K7 -0.03802 0.00006 0.00024
K8 -0.00532 0.00228 0.00056
K9 -0.00076 0.00023 -0.00005
K10 0.00039 -0.00008 -0.00068
K11 -0.00019 0.00061 0.00063
K12 0.00339 0.00461 0.00033
Zn1 -0.00146 0.00378 0.00141
Zn2 -0.00706 0.00676 -0.00635
Zn3 -0.00922 -0.01100 0.00027
Sn1 0.02066 0.00356 0.00013
Sn2 0.00026 -0.00031 -0.00070
Sn3 0.17446 -0.00126 0.03075
Sn4 0.00586 -0.00033 -0.00122
Sn5 -0.01293 0.00728 0.01620

Sn3 moved by 0.00444 0.01433 -0.00001
F1 -0.00015 -0.00143 0.00113
F2 0.00068 -0.00677 0.00310
F3 0.00173 -0.00389 0.00213
F4 0.00001 -0.00117 -0.00051
F5 0.00039 -0.00087 0.00055
F6 -0.00047 -0.00138 0.00116
F7 -0.00042 -0.00325 -0.00156
F8 0.00049 -0.00677 -0.00337
F9 -0.00041 -0.00048 -0.00429
F10 0.00050 -0.00274 -0.00238
F11 -0.00192 0.00039 0.00001
F12 -0.00073 -0.00215 0.00053
F13 0.00422 0.00233 -0.00218
F14 0.06084 0.05230 0.02588
F15 0.00360 0.00513 0.00202
F16 0.00121 -0.00216 0.00268
F17 -0.00207 0.00154 0.00464
F18 0.00016 -0.00356 -0.00095
F19 0.00018 0.00995 -0.00243
F20 0.00069 0.00048 0.00253
F21 0.00024 -0.00030 0.00147
F22 0.00181 0.00484 0.00078
F23 -0.00896 0.00274 -0.00564
F24 0.00088 0.00253 -0.00094
F25 0.00005 -0.00050 0.00216
F26 -0.00024 0.02685 -0.01142
F27 -0.00245 -0.00065 -0.00542
F28 -0.00028 0.00021 -0.00188
F29 0.00143 -0.00221 -0.00227
F30 -0.00046 0.00267 0.00425
F31 -0.00081 -0.00187 0.00300
F32 -0.01106 0.02096 -0.00278
F33 0.00100 0.00020 0.00077
F34 -0.00056 -0.00399 0.00246
F35 -0.00137 -0.00561 -0.00107
F36 -0.00010 -0.00183 -0.00206
Mg1 -0.00005 0.00583 -0.00254
Mg2 -0.00036 0.00499 0.00105
Mg3 -0.00066 -0.00059 -0.00051
Mg4 -0.00077 0.00140 -0.00187
K1 0.00003 0.00018 -0.00261
K2 -0.00072 0.00101 -0.00005
K3 0.00483 0.01186 -0.00054
K4 0.00153 -0.00033 0.00985
K5 -0.00007 -0.00131 0.00009
K6 0.00330 0.00027 -0.00900
K7 0.01023 -0.01532 -0.00092
K8 0.00212 0.00129 0.00406
K9 -0.00032 0.00309 0.00047
K10 0.00048 0.00089 -0.00197
K11 -0.00011 0.00392 -0.00019
K12 -0.00418 0.01224 0.00098
Zn1 -0.00413 0.01005 0.00226
Zn2 -0.00740 0.00293 -0.01132
Zn3 0.00992 0.01924 0.00118
Sn1 -0.00256 -0.00439 0.01995
Sn2 0.00102 -0.00029 -0.00056
Sn3 -0.05500 -0.13633 -0.01592
Sn4 0.00097 0.00013 -0.01737
Sn5 -0.00574 -0.00030 0.01478

Sn3 moved by -0.00444 -0.01433 0.00001
F1 0.00041 0.00094 0.00067
F2 -0.00067 0.00641 -0.00342
F3 -0.00022 0.00414 -0.00014
F4 0.00013 0.00039 0.00096
F5 0.00024 0.00153 -0.00049
F6 -0.00007 0.00191 -0.00173
F7 -0.00136 0.00527 0.00034
F8 -0.00110 0.00605 0.00305
F9 -0.00023 -0.00298 0.00773
F10 0.00154 0.00492 0.00099
F11 0.00015 0.00431 -0.00222
F12 0.00204 0.00502 -0.00143
F13 -0.00227 -0.00423 0.00476
F14 -0.05396 -0.04815 -0.02332
F15 -0.00340 -0.00311 -0.00075
F16 -0.00207 0.00224 -0.00384
F17 0.00192 -0.00059 -0.00424
F18 -0.00138 0.00001 0.00369
F19 -0.00026 -0.01111 0.00021
F20 -0.00051 0.00085 -0.00350
F21 0.00026 0.00022 0.00000
F22 -0.00120 -0.00749 -0.00105
F23 0.00685 -0.00629 0.00620
F24 0.00017 -0.00566 0.00073
F25 -0.00054 0.00069 -0.00188
F26 0.00214 -0.02968 0.01027
F27 0.00230 0.00063 0.00429
F28 0.00059 -0.00006 0.00153
F29 -0.00074 0.00019 0.00226
F30 0.00117 -0.00549 -0.00109
F31 0.00221 0.00123 -0.00324
F32 0.01085 -0.02232 0.00339
F33 0.00064 0.00104 -0.00085
F34 0.00020 0.00387 -0.00290
F35 0.00182 0.00795 -0.00102
F36 -0.00188 -0.00006 0.00249
Mg1 -0.00027 -0.00777 0.00080
Mg2 0.00032 -0.00549 -0.00115
Mg3 -0.00040 0.00368 -0.00428
Mg4 0.00050 -0.00241 0.00357
K1 0.00056 0.00112 0.00142
K2 -0.00063 0.00022 -0.00079
K3 -0.00051 -0.01067 0.00240
K4 -0.00213 -0.00114 -0.00859
K5 -0.00036 0.00058 -0.00134
K6 -0.00311 0.00014 0.00883
K7 -0.01269 0.01249 0.00241
K8 -0.00075 0.00036 -0.00382
K9 -0.00059 -0.00349 0.00017
K10 0.00013 -0.00137 0.00117
K11 0.00012 -0.00277 0.00101
K12 0.00477 -0.01294 0.00041
Zn1 0.00062 -0.01272 0.00132
Zn2 0.00642 0.00160 0.01132
Zn3 -0.01030 -0.02072 0.00020
Sn1 0.00049 0.01092 -0.02348
Sn2 0.00045 0.00054 -0.00431
Sn3 0.04822 0.13588 0.01731
Sn4 -0.00031 -0.00058 0.01335
Sn5 0.00565 0.00195 -0.01495

Sn3 moved by 0.00258 0.00396 0.01423
F1 -0.00076 0.00015 -0.00222
F2 0.00140 -0.00261 0.00438
F3 0.00111 -0.00094 0.00294
F4 -0.00029 -0.00009 -0.00351
F5 0.00056 0.00051 -0.00221
F6 -0.00003 0.00067 -0.00202
F7 -0.00147 -0.00017 0.00158
F8 0.00003 -0.00345 -0.00019
F9 -0.00049 -0.00121 -0.01113
F10 -0.00010 -0.00347 -0.00105
F11 -0.00367 0.00239 0.00467
F12 0.00351 0.00706 -0.00162
F13 0.00412 0.00093 -0.00650
F14 0.05801 0.04113 0.04099
F15 0.00075 0.00274 -0.00086
F16 -0.00290 0.00310 -0.00516
F17 0.00399 -0.00210 -0.00783
F18 0.00527 -0.00982 -0.00654
F19 -0.02204 0.01157 0.04982
F20 -0.00229 0.00495 0.00360
F21 0.00069 0.00113 -0.00239
F22 -0.00135 0.00122 -0.00139
F23 -0.01033 -0.01337 0.00872
F24 -0.00042 -0.00074 -0.00149
F25 -0.00107 0.00199 -0.00229
F26 0.01541 -0.01419 0.03782
F27 0.00178 -0.00388 -0.00045
F28 -0.00188 -0.00178 -0.00462
F29 0.00448 -0.00529 -0.00589
F30 0.00037 0.00117 -0.00372
F31 -0.00441 0.00278 0.00692
F32 0.00291 0.00267 -0.00351
F33 0.00087 0.00116 -0.00190
F34 0.00039 0.00452 -0.00070
F35 0.00002 -0.00025 0.00123
F36 -0.00141 -0.00407 -0.00142
Mg1 -0.00038 -0.00006 -0.00154
Mg2 -0.00053 0.00094 0.00173
Mg3 -0.00214 -0.00010 0.00779
Mg4 0.00040 -0.00237 0.00608
K1 0.00136 -0.00163 0.00048
K2 -0.00023 0.00232 0.00412
K3 0.00284 0.00544 -0.00370
K4 0.00344 0.00545 0.01098
K5 0.00044 -0.00047 0.00427
K6 -0.00403 -0.00726 0.00145
K7 0.00580 -0.00749 -0.01226
K8 -0.00078 0.00508 0.00169
K9 -0.00029 0.00041 0.00119
K10 0.00015 -0.00162 0.00270
K11 0.00006 0.00163 0.00001
K12 -0.00105 0.00321 -0.00631
Zn1 -0.00026 0.00033 -0.00503
Zn2 0.00945 -0.00917 0.00706
Zn3 0.00480 0.00825 -0.00640
Sn1 0.00556 0.01706 0.04544
Sn2 -0.00202 0.00396 0.00967
Sn3 -0.06017 -0.04526 -0.18213
Sn4 -0.00220 -0.01290 0.00969
Sn5 -0.01099 0.00982 0.02036

Sn3 moved by -0.00258 -0.00396 -0.01423
F1 0.00103 -0.00066 0.00405
F2 -0.00138 0.00217 -0.00461
F3 0.00039 0.00117 -0.00098
F4 0.00042 -0.00068 0.00393
F5 0.00007 0.00014 0.00225
F6 -0.00052 -0.00015 0.00148
F7 -0.00031 0.00216 -0.00276
F8 -0.00062 0.00266 -0.00022
F9 -0.00014 -0.00223 0.01446
F10 0.00213 0.00558 -0.00029
F11 0.00188 0.00229 -0.00688
F12 -0.00224 -0.00430 0.00071
F13 -0.00214 -0.00280 0.00902
F14 -0.05355 -0.03828 -0.04028
F15 -0.00065 -0.00080 0.00204
F16 0.00207 -0.00307 0.00401
F17 -0.00415 0.00305 0.00827
F18 -0.00642 0.00617 0.00925
F19 0.01991 -0.01160 -0.04866
F20 0.00252 -0.00376 -0.00469
F21 -0.00017 -0.00119 0.00386
F22 0.00196 -0.00380 0.00114
F23 0.00859 0.01077 -0.00849
F24 0.00150 -0.00236 0.00125
F25 0.00058 -0.00179 0.00259
F26 -0.01294 0.01014 -0.03801
F27 -0.00202 0.00390 -0.00079
F28 0.00218 0.00192 0.00426
F29 -0.00379 0.00329 0.00586
F30 0.00032 -0.00393 0.00688
F31 0.00574 -0.00341 -0.00708
F32 -0.00296 -0.00445 0.00392
F33 0.00076 0.00005 0.00184
F34 -0.00074 -0.00464 0.00031
F35 0.00042 0.00258 -0.00332
F36 -0.00054 0.00222 0.00180
Mg1 0.00005 -0.00182 -0.00030
Mg2 0.00048 -0.00141 -0.00174
Mg3 0.00107 0.00313 -0.01252
Mg4 -0.00067 0.00138 -0.00440
K1 -0.00077 0.00298 -0.00165
K2 -0.00112 -0.00106 -0.00497
K3 0.00142 -0.00430 0.00556
K4 -0.00412 -0.00710 -0.00970
K5 -0.00087 -0.00029 -0.00551
K6 0.00422 0.00758 -0.00178
K7 -0.00815 0.00457 0.01372
K8 0.00210 -0.00339 -0.00149
K9 -0.00062 -0.00081 -0.00050
K10 0.00047 0.00115 -0.00350
K11 -0.00004 -0.00045 0.00076
K12 0.00152 -0.00372 0.00771
Zn1 -0.00318 -0.00304 0.00859
Zn2 -0.01039 0.01359 -0.00715
Zn3 -0.00494 -0.00941 0.00780
Sn1 -0.00746 -0.01023 -0.04821
Sn2 0.00348 -0.00366 -0.01453
Sn3 0.05655 0.04555 0.18110
Sn4 0.00285 0.01271 -0.01355
Sn5 0.01095 -0.00830 -0.02042

Sn4 moved by 0.01500 0.00000 0.00002
F1 -0.00014 -0.00048 0.00482
F2 0.00025 -0.00029 -0.00044
F3 -0.00495 0.00121 -0.00166
F4 0.00082 -0.00387 0.00217
F5 -0.00628 0.00180 0.00141
F6 0.00111 0.00010 -0.00293
F7 -0.00170 0.00145 0.00033
F8 0.00105 -0.00348 -0.00249
F9 -0.00118 -0.00261 0.00073
F10 0.00136 0.00091 -0.00137
F11 -0.00522 0.00117 -0.00019
F12 -0.00184 -0.00719 -0.00349
F13 0.00081 -0.00037 0.00141
F14 0.00362 0.00201 -0.00059
F15 0.07197 0.03896 0.03113
F16 0.03167 -0.01400 0.01710
F17 0.00317 0.00930 -0.00503
F18 -0.00193 -0.00118 0.00435
F19 -0.00023 -0.00097 -0.00073
F20 0.02397 -0.01343 -0.00447
F21 0.00115 0.00307 -0.00071
F22 0.00025 -0.00115 -0.00005
F23 -0.00097 -0.00130 0.00047
F24 -0.00295 -0.00183 -0.00003
F25 -0.00118 0.00038 -0.00012
F26 0.00088 -0.00156 -0.00040
F27 -0.00093 0.00094 -0.00149
F28 0.00143 0.00119 0.00048
F29 -0.00094 0.00027 0.00029
F30 0.00049 -0.00175 0.00202
F31 0.00051 0.00001 0.00009
F32 0.00206 -0.00148 -0.00172
F33 -0.00517 -0.00099 -0.00191
F34 -0.00009 -0.00027 0.00033
F35 0.00175 0.00495 0.00030
F36 -0.00053 0.00016 -0.00025
Mg1 -0.00162 -0.00039 -0.00164
Mg2 0.00925 0.01087 0.00067
Mg3 -0.00164 0.00145 -0.00299
Mg4 0.00801 -0.00641 0.01049
K1 0.03793 -0.00273 -0.00046
K2 -0.00372 0.00304 0.00778
K3 0.00049 0.00265 0.00620
K4 0.00084 0.00502 -0.00019
K5 -0.00003 -0.00063 -0.00078
K6 0.00001 -0.00002 0.00003
K7 -0.00032 -0.00164 0.00107
K8 0.00073 0.00075 -0.00061
K9 -0.00342 -0.00621 0.00017
K10 -0.00104 0.00346 -0.00599
K11 0.00054 0.00071 0.00002
K12 0.00055 -0.00042 0.00091
Zn1 0.00822 -0.00779 -0.00580
Zn2 -0.00015 0.00223 -0.00043
Zn3 -0.00140 -0.00113 0.00157
Sn1 -0.00035 0.00273 -0.00193
Sn2 0.01355 -0.01028 -0.01457
Sn3 -0.00607 0.00294 -0.00018
Sn4 -0.17427 -0.00408 -0.03307
Sn5 0.00184 -0.00382 0.00175

Sn4 moved by -0.01500 0.00000 -0.00002
F1 0.00041 -0.00003 -0.00303
F2 -0.00022 -0.00013 0.00018
F3 0.00644 -0.00100 0.00361
F4 -0.00067 0.00308 -0.00172
F5 0.00688 -0.00117 -0.00133
F6 -0.00166 0.00043 0.00236
F7 -0.00007 0.00054 -0.00155
F8 -0.00164 0.00269 0.00210
F9 0.00054 -0.00086 0.00268
F10 0.00068 0.00123 0.00000
F11 0.00342 0.00344 -0.00206
F12 0.00352 0.01031 0.00255
F13 0.00114 -0.00152 0.00114
F14 -0.00194 -0.00125 0.00074
F15 -0.07550 -0.04065 -0.03185
F16 -0.03344 0.01532 -0.01978
F17 -0.00303 -0.00850 0.00487
F18 0.00072 -0.00241 -0.00162
F19 0.00002 -0.00012 -0.00137
F20 -0.02461 0.01554 0.00440
F21 -0.00064 -0.00312 0.00217
F22 0.00035 -0.00148 -0.00023
F23 -0.00076 -0.00128 -0.00008
F24 0.00404 -0.00118 -0.00017
F25 0.00068 -0.00019 0.00042
F26 0.00044 -0.00069 -0.00169
F27 0.00069 -0.00090 0.00028
F28 -0.00111 -0.00106 -0.00083
F29 0.00162 -0.00227 -0.00031
F30 0.00023 -0.00106 0.00112
F31 0.00081 -0.00062 -0.00027
F32 -0.00267 0.00029 0.00260
F33 0.00679 0.00221 0.00188
F34 -0.00024 0.00018 -0.00076
F35 -0.00129 -0.00260 -0.00239
F36 -0.00142 -0.00202 0.00065
Mg1 0.00127 -0.00152 -0.00015
Mg2 -0.00930 -0.01127 -0.00071
Mg3 0.00057 0.00161 -0.00177
Mg4 -0.00820 0.00541 -0.00880
K1 -0.03725 0.00414 -0.00076
K2 0.00241 -0.00179 -0.00862
K3 0.00373 -0.00148 -0.00433
K4 -0.00142 -0.00653 0.00159
K5 -0.00040 -0.00010 -0.00047
K6 0.00019 0.00039 -0.00032
K7 -0.00203 -0.00131 0.00044
K8 0.00061 0.00093 0.00086
K9 0.00255 0.00578 0.00049
K10 0.00161 -0.00394 0.00518
K11 -0.00052 0.00045 0.00077
K12 -0.00007 -0.00014 0.00047
Zn1 -0.01162 0.00519 0.00939
Zn2 -0.00076 0.00222 0.00044
Zn3 0.00124 -0.00008 -0.00018
Sn1 -0.00161 0.00393 -0.00142
Sn2 -0.01213 0.01058 0.00968
Sn3 0.00501 -0.00179 0.00440
Sn4 0.17958 0.00488 0.03247
Sn5 -0.00193 0.00530 -0.00196

Sn4 moved by 0.00444 0.01433 -0.00001
F1 -0.00099 0.00269 -0.00188
F2 -0.00008 -0.00128 -0.00087
F3 -0.00228 -0.00218 -0.00303
F4 0.00037 -0.00826 0.00358
F5 -0.00168 -0.00217 0.00359
F6 -0.00026 0.00225 0.00227
F7 -0.00046 0.00082 -0.00285
F8 0.00049 -0.00813 -0.00409
F9 -0.00103 -0.00506 0.00002
F10 0.00124 0.00231 -0.00325
F11 0.00036 0.00724 -0.00278
F12 -0.00044 0.02233 -0.00975
F13 0.00063 -0.00259 0.00178
F14 0.00436 0.00457 0.00154
F15 0.05052 0.04554 0.02536
F16 -0.00469 0.03104 -0.01259
F17 0.00565 0.01068 -0.00250
F18 0.00001 -0.00180 -0.00100
F19 -0.00137 0.00082 0.00365
F20 -0.00589 0.01948 0.00163
F21 0.00032 -0.00394 0.00368
F22 0.00031 -0.00233 0.00057
F23 -0.00244 -0.00579 0.00107
F24 -0.00214 -0.00125 0.00161
F25 0.00012 -0.00059 0.00233
F26 0.00240 -0.00383 0.00237
F27 0.00247 -0.00597 0.00298
F28 0.00061 -0.00082 -0.00196
F29 0.00439 -0.00821 -0.00293
F30 0.00016 -0.00363 0.00338
F31 0.00075 -0.00167 0.00027
F32 0.00006 -0.00008 0.00102
F33 0.00238 0.00715 0.00115
F34 -0.00044 -0.00070 0.00060
F35 -0.00026 -0.00219 -0.00328
F36 -0.00418 -0.01052 0.00100
Mg1 0.00022 -0.00250 0.00053
Mg2 0.01131 0.02190 0.00048
Mg3 -0.00113 0.00906 -0.00415
Mg4 -0.00517 -0.00051 -0.00975
K1 0.01315 -0.01495 -0.00142
K2 0.00012 -0.00240 0.01056
K3 0.00453 0.00104 0.01176
K4 0.00193 0.00992 -0.00086
K5 -0.00013 0.00319 -0.00103
K6 0.00027 0.00156 -0.00152
K7 -0.00110 -0.00162 -0.00100
K8 0.00078 -0.00009 0.00144
K9 -0.00634 0.01401 0.00062
K10 0.00315 0.00005 -0.01075
K11 -0.00007 -0.00014 0.00137
K12 0.00044 0.00292 0.00082
Zn1 -0.00646 -0.00102 0.01067
Zn2 -0.00113 0.00481 -0.00256
Zn3 -0.00085 0.00644 0.00183
Sn1 -0.00138 0.00451 -0.00161
Sn2 -0.00093 -0.00341 0.00300
Sn3 -0.00204 0.00161 -0.01146
Sn4 -0.05399 -0.14290 -0.00716
Sn5 -0.00416 0.01459 -0.00307

Sn4 moved by -0.00444 -0.01433 0.00001
F1 0.00126 -0.00319 0.00364
F2 0.00010 0.00087 0.00058
F3 0.00371 0.00243 0.00495
F4 -0.00024 0.00742 -0.00310
F5 0.00223 0.00286 -0.00350
F6 -0.00028 -0.00171 -0.00286
F7 -0.00132 0.00118 0.00164
F8 -0.00109 0.00730 0.00365
F9 0.00040 0.00157 0.00341
F10 0.00079 -0.00016 0.00187
F11 -0.00214 -0.00262 0.00060
F12 0.00296 -0.01725 0.00848
F13 0.00132 0.00069 0.00077
F14 -0.00275 -0.00386 -0.00138
F15 -0.05540 -0.04709 -0.02639
F16 0.00319 -0.03054 0.01069
F17 -0.00581 -0.00982 0.00314
F18 -0.00120 -0.00182 0.00369
F19 0.00117 -0.00195 -0.00584
F20 0.00572 -0.01811 -0.00227
F21 0.00021 0.00391 -0.00219
F22 0.00029 -0.00031 -0.00085
F23 0.00074 0.00324 -0.00068
F24 0.00315 -0.00192 -0.00184
F25 -0.00062 0.00080 -0.00204
F26 -0.00112 0.00160 -0.00451
F27 -0.00271 0.00598 -0.00419
F28 -0.00033 0.00092 0.00160
F29 -0.00372 0.00621 0.00294
F30 0.00055 0.00081 -0.00023
F31 0.00058 0.00106 -0.00046
F32 -0.00068 -0.00120 -0.00009
F33 -0.00077 -0.00592 -0.00124
F34 0.00011 0.00063 -0.00103
F35 0.00073 0.00457 0.00118
F36 0.00222 0.00864 -0.00060
Mg1 -0.00056 0.00057 -0.00229
Mg2 -0.01117 -0.02215 -0.00053
Mg3 0.00006 -0.00596 -0.00066
Mg4 0.00497 -0.00059 0.01149
K1 -0.01243 0.01620 0.00021
K2 -0.00145 0.00370 -0.01139
K3 -0.00024 0.00009 -0.00976
K4 -0.00256 -0.01143 0.00226
K5 -0.00029 -0.00392 -0.00022
K6 -0.00007 -0.00120 0.00124
K7 -0.00126 -0.00129 0.00247
K8 0.00057 0.00178 -0.00120
K9 0.00531 -0.01431 0.00004
K10 -0.00254 -0.00058 0.00986
K11 0.00009 0.00129 -0.00057
K12 0.00004 -0.00349 0.00058
Zn1 0.00308 -0.00170 -0.00714
Zn2 0.00023 -0.00037 0.00259
Zn3 0.00066 -0.00766 -0.00039
Sn1 -0.00057 0.00218 -0.00172
Sn2 0.00227 0.00388 -0.00773
Sn3 0.00101 -0.00045 0.01591
Sn4 0.05944 0.14313 0.00592
Sn5 0.00419 -0.01300 0.00290

Sn4 moved by 0.00258 0.00396 0.01423
F1 0.00053 0.00036 -0.00606
F2 -0.00085 -0.00047 -0.00395
F3 0.00286 -0.00398 0.00348
F4 0.00058 -0.00237 0.00375
F5 -0.00432 0.00320 0.00487
F6 -0.00040 0.00206 -0.00640
F7 0.00045 -0.00081 -0.00585
F8 -0.00035 -0.00394 0.00049
F9 -0.00048 -0.00481 -0.00144
F10 0.00102 0.00034 -0.00658
F11 0.00244 0.00531 -0.00419
F12 -0.00705 -0.00676 0.01175
F13 0.00186 -0.00145 -0.00101
F14 0.00208 0.00354 -0.00229
F15 0.05257 0.03851 0.04395
F16 0.01831 -0.00996 0.03821
F17 0.00019 -0.00230 0.05334
F18 0.00229 -0.00462 -0.00597
F19 -0.00122 -0.00253 -0.00887
F20 0.00504 0.00273 -0.00072
F21 0.00049 0.00395 0.00003
F22 0.00029 -0.00123 -0.00226
F23 0.00170 0.00330 -0.00013
F24 -0.00087 0.00067 0.00417
F25 -0.00111 0.00195 -0.00245
F26 -0.00200 0.00182 -0.00650
F27 0.00172 -0.00266 0.00326
F28 -0.00090 -0.00433 -0.00318
F29 -0.00005 -0.00218 0.00157
F30 0.00085 -0.00095 -0.00015
F31 0.00152 -0.00094 -0.00258
F32 -0.00476 0.00392 0.00700
F33 -0.00124 0.00174 -0.00234
F34 0.00031 0.00111 -0.00314
F35 -0.00177 -0.00653 -0.00445
F36 -0.00227 -0.00460 0.00221
Mg1 -0.00033 -0.00113 0.00911
Mg2 0.00478 0.00790 -0.00699
Mg3 -0.00144 0.00207 -0.00329
Mg4 0.00776 -0.01072 0.00893
K1 0.00786 -0.00507 -0.01376
K2 0.00471 0.00726 0.01479
K3 0.00763 0.00779 0.01262
K4 0.00051 0.00387 -0.00335
K5 0.00003 0.00055 -0.00060
K6 -0.00003 -0.00071 0.00277
K7 -0.00080 -0.00355 0.00165
K8 0.00065 0.00141 0.00522
K9 -0.00252 0.00332 -0.00754
K10 -0.00381 -0.00858 0.00220
K11 0.00005 0.00036 0.00539
K12 0.00038 0.00080 0.00134
Zn1 -0.01432 0.00840 0.01565
Zn2 0.00003 0.00070 0.00524
Zn3 -0.00051 0.00272 0.00171
Sn1 -0.00130 0.00677 0.00902
Sn2 -0.01417 0.01797 0.01691
Sn3 -0.00210 -0.01411 0.01411
Sn4 -0.06091 -0.03696 -0.17828
Sn5 0.00037 0.00182 -0.01102

Sn4 moved by -0.00258 -0.00396 -0.01423
F1 -0.00030 -0.00085 0.00783
F2 0.00087 0.00005 0.00370
F3 -0.00133 0.00420 -0.00144
F4 -0.00045 0.00161 -0.00334
F5 0.00494 -0.00253 -0.00485
F6 -0.00013 -0.00157 0.00584
F7 -0.00223 0.00280 0.00465
F8 -0.00026 0.00318 -0.00082
F9 -0.00015 0.00138 0.00480
F10 0.00102 0.00180 0.00521
F11 -0.00423 -0.00070 0.00202
F12 0.00842 0.00968 -0.01247
F13 0.00011 -0.00042 0.00352
F14 -0.00037 -0.00273 0.00251
F15 -0.05496 -0.03854 -0.04321
F16 -0.02049 0.01155 -0.04082
F17 0.00156 0.00260 -0.05687
F18 -0.00349 0.00102 0.00867
F19 0.00101 0.00139 0.00667
F20 -0.00550 -0.00084 0.00050
F21 0.00002 -0.00400 0.00140
F22 0.00030 -0.00139 0.00197
F23 -0.00337 -0.00576 0.00054
F24 0.00192 -0.00378 -0.00435
F25 0.00061 -0.00176 0.00271
F26 0.00326 -0.00400 0.00434
F27 -0.00193 0.00266 -0.00440
F28 0.00117 0.00448 0.00281
F29 0.00077 0.00015 -0.00163
F30 -0.00014 -0.00186 0.00326
F31 -0.00019 0.00033 0.00242
F32 0.00408 -0.00508 -0.00604
F33 0.00288 -0.00055 0.00223
F34 -0.00066 -0.00119 0.00271
F35 0.00224 0.00885 0.00237
F36 0.00029 0.00270 -0.00179
Mg1 -0.00001 -0.00076 -0.01092
Mg2 -0.00487 -0.00845 0.00691
Mg3 0.00037 0.00098 -0.00140
Mg4 -0.00802 0.00976 -0.00714
K1 -0.00724 0.00639 0.01255
K2 -0.00618 -0.00612 -0.01584
K3 -0.00325 -0.00644 -0.01060
K4 -0.00110 -0.00535 0.00475
K5 -0.00046 -0.00130 -0.00061
K6 0.00022 0.00107 -0.00304
K7 -0.00154 0.00059 -0.00020
K8 0.00070 0.00027 -0.00498
K9 0.00163 -0.00378 0.00816
K10 0.00444 0.00816 -0.00295
K11 -0.00004 0.00081 -0.00460
K12 0.00010 -0.00137 0.00001
Zn1 0.01083 -0.01100 -0.01210
Zn2 -0.00092 0.00373 -0.00520
Zn3 0.00034 -0.00395 -0.00037
Sn1 -0.00066 -0.00013 -0.01229
Sn2 0.01578 -0.01778 -0.02180
Sn3 0.00101 0.01501 -0.00975
Sn4 0.06402 0.03693 0.17937
Sn5 -0.00043 -0.00016 0.01075

Sn5 moved by 0.01500 0.00000 0.00002
F1 0.00026 -0.00046 0.00123
F2 -0.00090 0.00008 -0.00043
F3 0.00170 -0.00359 0.00343
F4 -0.00638 0.00075 -0.00188
F5 0.00153 -0.00280 -0.00195
F6 -0.00036 0.00056 -0.00022
F7 -0.00061 0.00059 -0.00036
F8 -0.00686 0.00110 0.00173
F9 -0.00384 -0.00246 0.00387
F10 0.00094 0.00121 -0.00070
F11 -0.00182 0.00108 -0.00180
F12 0.00089 0.00233 -0.00078
F13 0.00018 -0.00155 0.00441
F14 0.00171 0.00130 0.00087
F15 -0.00334 0.00057 0.00069
F16 -0.00131 0.00093 -0.00140
F17 0.00174 0.00049 -0.00168
F18 -0.00068 -0.00208 0.00116
F19 -0.00047 0.00017 0.00249
F20 -0.00112 0.00205 -0.00004
F21 0.00096 0.00304 0.00224
F22 0.00066 -0.00142 -0.00095
F23 -0.00642 -0.00314 -0.00149
F24 0.07611 0.03788 0.03154
F25 -0.00003 0.00000 -0.00026
F26 0.00012 -0.00121 0.00277
F27 0.02694 -0.01100 0.01243
F28 0.00253 0.00173 -0.00156
F29 0.03508 -0.02326 -0.01039
F30 -0.00041 -0.00111 0.00228
F31 0.00244 -0.00088 -0.00299
F32 0.00167 0.00872 -0.00127
F33 0.00081 0.00066 0.00027
F34 -0.00004 -0.00014 0.00020
F35 0.00138 0.00405 -0.00206
F36 -0.00300 -0.00762 -0.00328
Mg1 0.00015 -0.00101 -0.00108
Mg2 0.00967 0.01139 0.00060
Mg3 0.00825 -0.00438 -0.01146
Mg4 -0.00136 -0.00092 0.00148
K1 0.00141 0.00642 -0.00153
K2 0.00029 0.00033 -0.00016
K3 0.00238 0.00031 0.00075
K4 0.03786 -0.00449 0.00105
K5 -0.00217 0.00163 0.00430
K6 0.00056 0.00025 -0.00037
K7 -0.00423 0.00075 0.00846
K8 0.00064 0.00101 0.00030
K9 -0.00351 -0.00629 0.00049
K10 0.00068 -0.00036 -0.00016
K11 -0.00013 0.00037 0.00068
K12 -0.00090 0.00334 -0.00506
Zn1 -0.00298 -0.00108 0.00073
Zn2 -0.00196 0.00282 -0.00041
Zn3 0.00860 -0.00640 0.01074
Sn1 -0.00040 0.00359 -0.00478
Sn2 -0.00502 0.00060 -0.00267
Sn3 0.01242 -0.00941 -0.00891
Sn4 0.00222 -0.00512 -0.00050
Sn5 -0.18256 0.00002 -0.02919

Sn5 moved by -0.01500 0.00000 -0.00002
F1 -0.00005 -0.00001 0.00054
F2 0.00093 -0.00049 0.00016
F3 -0.00020 0.00383 -0.00146
F4 0.00653 -0.00150 0.00234
F5 -0.00091 0.00347 0.00201
F6 -0.00019 -0.00003 -0.00034
F7 -0.00116 0.00141 -0.00085
F8 0.00630 -0.00185 -0.00216
F9 0.00322 -0.00100 -0.00039
F10 0.00109 0.00094 -0.00067
F11 0.00006 0.00355 -0.00040
F12 0.00041 0.00048 -0.00012
F13 0.00178 -0.00034 -0.00187
F14 -0.00007 -0.00054 -0.00069
F15 0.00346 0.00132 0.00053
F16 0.00046 -0.00089 0.00025
F17 -0.00192 0.00046 0.00212
F18 -0.00049 -0.00156 0.00148
F19 0.00027 -0.00131 -0.00467
F20 0.00131 -0.00085 -0.00095
F21 -0.00045 -0.00311 -0.00077
F22 -0.00007 -0.00121 0.00067
F23 0.00475 0.00064 0.00185
F24 -0.07130 -0.03738 -0.02980
F25 -0.00047 0.00021 0.00055
F26 0.00114 -0.00100 -0.00489
F27 -0.02646 0.00998 -0.01238
F28 -0.00225 -0.00161 0.00124
F29 -0.03328 0.01993 0.00919
F30 0.00112 -0.00170 0.00087
F31 -0.00112 0.00028 0.00285
F32 -0.00256 -0.00980 0.00262
F33 0.00085 0.00062 -0.00034
F34 -0.00030 0.00007 -0.00063
F35 -0.00094 -0.00176 -0.00003
F36 0.00060 0.00532 0.00372
Mg1 -0.00049 -0.00091 -0.00071
Mg2 -0.00975 -0.01195 -0.00064
Mg3 -0.00934 0.00742 0.00666
Mg4 0.00109 -0.00010 0.00020
K1 -0.00082 -0.00508 0.00033
K2 -0.00164 0.00093 -0.00071
K3 0.00189 0.00085 0.00112
K4 -0.03852 0.00290 0.00038
K5 0.00178 -0.00237 -0.00555
K6 -0.00036 0.00011 0.00009
K7 0.00182 -0.00369 -0.00699
K8 0.00070 0.00068 -0.00005
K9 0.00258 0.00590 0.00019
K10 -0.00006 -0.00013 -0.00064
K11 0.00015 0.00078 0.00011
K12 0.00142 -0.00390 0.00646
Zn1 -0.00047 -0.00155 0.00284
Zn2 0.00107 0.00160 0.00042
Zn3 -0.00886 0.00517 -0.00938
Sn1 -0.00158 0.00310 0.00143
Sn2 0.00653 -0.00039 -0.00206
Sn3 -0.01336 0.01048 0.01329
Sn4 -0.00155 0.00480 -0.00338
Sn5 0.17771 0.00078 0.02642

Sn5 moved by 0.00444 0.01433 -0.00001
F1 0.00185 -0.00284 0.00401
F2 0.00018 -0.00074 0.00180
F3 0.00150 -0.00785 0.00529
F4 -0.00267 -0.00282 -0.00378
F5 0.00057 -0.00719 -0.00312
F6 -0.00021 -0.00119 0.00021
F7 -0.00112 -0.00065 0.00080
F8 -0.00212 -0.00275 0.00341
F9 0.00017 0.00230 -0.00117
F10 0.00111 0.00022 0.00021
F11 -0.00183 -0.00183 -0.00250
F12 -0.00239 -0.00796 0.00036
F13 0.00216 0.00138 -0.00183
F14 0.00112 -0.00100 -0.00202
F15 -0.00287 0.00092 0.00197
F16 0.00203 -0.00569 0.00271
F17 -0.00009 0.00155 0.00062
F18 -0.00274 -0.00040 0.00561
F19 -0.00030 -0.00109 -0.00442
F20 0.00394 -0.00605 -0.00393
F21 0.00046 -0.00291 -0.00192
F22 0.00050 0.00007 -0.00254
F23 0.00137 0.00642 0.00096
F24 0.05358 0.04295 0.02500
F25 -0.00048 -0.00087 -0.00073
F26 -0.00036 0.00170 -0.00425
F27 -0.00093 0.02822 -0.00875
F28 0.00323 0.00330 0.00113
F29 -0.01049 0.02430 0.00595
F30 0.00058 -0.00074 -0.00089
F31 0.00005 0.00191 0.00313
F32 0.00642 0.00925 -0.00424
F33 -0.00034 -0.00341 0.00075
F34 -0.00031 -0.00039 0.00066
F35 -0.00070 -0.00330 0.00124
F36 -0.00079 0.02300 -0.00889
Mg1 -0.00076 0.00123 -0.00350
Mg2 0.01123 0.02157 0.00054
Mg3 -0.00448 0.00127 0.00746
Mg4 -0.00074 0.00589 0.00190
K1 0.00252 0.01143 -0.00208
K2 -0.00058 0.00076 -0.00229
K3 0.00218 0.00419 0.00050
K4 0.01248 -0.01679 -0.00030
K5 0.00199 -0.00072 0.00975
K6 -0.00006 -0.00064 0.00068
K7 -0.00030 -0.00378 0.01209
K8 0.00050 0.00108 0.00056
K9 -0.00607 0.01393 0.00025
K10 0.00048 0.00292 -0.00010
K11 0.00019 0.00187 -0.00115
K12 0.00297 -0.00043 -0.00934
Zn1 -0.00212 0.00665 0.00023
Zn2 0.00033 0.00012 0.00117
Zn3 -0.00626 -0.00050 -0.01147
Sn1 -0.00022 0.00001 0.00220
Sn2 -0.00089 0.00145 -0.01395
Sn3 -0.00287 -0.00168 0.00883
Sn4 -0.00353 0.01346 -0.00393
Sn5 -0.05603 -0.14909 -0.00947

Sn5 moved by -0.00444 -0.01433 0.00001
F1 -0.00160 0.00235 -0.00220
F2 -0.00015 0.00032 -0.00206
F3 0.00001 0.00813 -0.00337
F4 0.00289 0.00201 0.00425
F5 0.00005 0.00791 0.00322
F6 -0.00034 0.00172 -0.00075
F7 -0.00065 0.00265 -0.00201
F8 0.00160 0.00194 -0.00385
F9 -0.00080 -0.00576 0.00455
F10 0.00093 0.00193 -0.00158
F11 0.00007 0.00649 0.00029
F12 0.00369 0.01079 -0.00127
F13 -0.00021 -0.00326 0.00435
F14 0.00057 0.00179 0.00220
F15 0.00307 0.00113 -0.00072
F16 -0.00288 0.00575 -0.00386
F17 -0.00008 -0.00052 -0.00021
F18 0.00152 -0.00319 -0.00289
F19 0.00010 -0.00004 0.00228
F20 -0.00374 0.00726 0.00291
F21 0.00003 0.00282 0.00340
F22 0.00010 -0.00270 0.00226
F23 -0.00304 -0.00893 -0.00055
F24 -0.04765 -0.04269 -0.02304
F25 -0.00002 0.00106 0.00103
F26 0.00162 -0.00392 0.00216
F27 0.00136 -0.02876 0.00840
F28 -0.00287 -0.00312 -0.00148
F29 0.01165 -0.02652 -0.00637
F30 0.00013 -0.00208 0.00403
F31 0.00126 -0.00253 -0.00326
F32 -0.00705 -0.01035 0.00494
F33 0.00198 0.00465 -0.00081
F34 -0.00003 0.00030 -0.00108
F35 0.00112 0.00559 -0.00334
F36 -0.00264 -0.02741 0.00967
Mg1 0.00041 -0.00314 0.00170
Mg2 -0.01149 -0.02227 -0.00059
Mg3 0.00336 0.00188 -0.01218
Mg4 0.00049 -0.00690 -0.00026
K1 -0.00188 -0.01009 0.00090
K2 -0.00077 0.00047 0.00145
K3 0.00209 -0.00303 0.00138
K4 -0.01318 0.01537 0.00171
K5 -0.00242 0.00001 -0.01110
K6 0.00026 0.00101 -0.00098
K7 -0.00208 0.00079 -0.01061
K8 0.00084 0.00059 -0.00032
K9 0.00529 -0.01444 0.00043
K10 0.00013 -0.00341 -0.00071
K11 -0.00017 -0.00071 0.00194
K12 -0.00249 -0.00008 0.01081
Zn1 -0.00132 -0.00931 0.00338
Zn2 -0.00123 0.00433 -0.00118
Zn3 0.00601 -0.00063 0.01279
Sn1 -0.00173 0.00664 -0.00553
Sn2 0.00236 -0.00124 0.00903
Sn3 0.00198 0.00260 -0.00460
Sn4 0.00406 -0.01389 0.00004
Sn5 0.05146 0.15062 0.00663

Sn5 moved by 0.00258 0.00396 0.01423
F1 -0.00225 0.00294 -0.00322
F2 -0.00060 0.00141 -0.00252
F3 0.00147 -0.00228 0.00510
F4 0.00207 -0.00437 0.00108
F5 0.00022 -0.00346 0.00044
F6 -0.00001 0.00010 -0.00225
F7 -0.00043 0.00134 -0.00252
F8 -0.00532 0.00234 0.00557
F9 0.00128 0.00030 -0.00507
F10 0.00104 0.00152 -0.00276
F11 -0.00132 -0.00137 -0.00177
F12 -0.00041 -0.00194 0.00147
F13 0.00371 -0.00009 -0.00579
F14 0.00037 -0.00367 -0.00392
F15 -0.00171 0.00358 0.00456
F16 0.00105 -0.00224 0.00256
F17 -0.00386 0.00473 0.00623
F18 0.00151 -0.00340 -0.00347
F19 -0.00145 -0.00322 -0.01083
F20 -0.00088 -0.00044 0.00179
F21 0.00009 -0.00551 -0.00239
F22 0.00029 -0.00228 -0.00546
F23 -0.00290 -0.00039 -0.00162
F24 0.05518 0.03633 0.04231
F25 -0.00116 -0.00017 -0.00343
F26 0.00104 -0.00129 -0.00833
F27 0.01542 -0.00883 0.03386
F28 0.00101 0.00262 -0.00117
F29 0.00021 0.00527 0.00664
F30 0.00150 -0.00274 -0.00294
F31 0.00117 0.00071 -0.00623
F32 0.00079 -0.00285 0.05733
F33 0.00293 0.00436 -0.00012
F34 0.00023 0.00095 -0.00289
F35 0.00102 0.00476 -0.00180
F36 -0.00921 -0.00925 0.01176
Mg1 0.00032 -0.00272 0.00387
Mg2 0.00514 0.00884 -0.00668
Mg3 -0.01089 0.00907 0.01247
Mg4 -0.00044 0.00232 0.00204
K1 0.00106 0.00515 -0.00452
K2 -0.00012 -0.00118 0.00035
K3 0.00228 0.00120 0.00079
K4 0.00703 -0.00690 -0.01178
K5 0.00516 0.00611 0.01176
K6 0.00014 0.00049 0.00433
K7 0.00417 0.00531 0.01559
K8 0.00080 0.00178 0.00424
K9 -0.00241 0.00393 -0.00745
K10 0.00040 0.00065 0.00039
K11 -0.00016 -0.00063 0.00321
K12 -0.00406 -0.00828 0.00342
Zn1 -0.00264 0.00010 0.00054
Zn2 -0.00065 0.00256 0.00940
Zn3 0.00873 -0.01079 0.00929
Sn1 -0.00203 0.00466 0.01179
Sn2 -0.00086 -0.01272 0.00672
Sn3 -0.01565 0.01872 0.02080
Sn4 0.00122 -0.00044 -0.01256
Sn5 -0.05858 -0.04072 -0.17882

Sn5 moved by -0.00258 -0.00396 -0.01423
F1 0.00253 -0.00346 0.00504
F2 0.00063 -0.00182 0.00228
F3 0.00004 0.00248 -0.00309
F4 -0.00195 0.00358 -0.00070
F5 0.00042 0.00410 -0.00044
F6 -0.00054 0.00042 0.00169
F7 -0.00135 0.00066 0.00134
F8 0.00472 -0.00313 -0.00593
F9 -0.00191 -0.00375 0.00844
F10 0.00100 0.00062 0.00140
F11 -0.00045 0.00596 -0.00040
F12 0.00172 0.00477 -0.00239
F13 -0.00178 -0.00178 0.00833
F14 0.00132 0.00440 0.00412
F15 0.00188 -0.00158 -0.00335
F16 -0.00192 0.00231 -0.00377
F17 0.00375 -0.00382 -0.00586
F18 -0.00273 -0.00019 0.00620
F19 0.00124 0.00209 0.00866
F20 0.00103 0.00167 -0.00273
F21 0.00041 0.00545 0.00383
F22 0.00032 -0.00034 0.00517
F23 0.00120 -0.00208 0.00206
F24 -0.05169 -0.03754 -0.04207
F25 0.00066 0.00038 0.00371
F26 0.00026 -0.00093 0.00622
F27 -0.01448 0.00739 -0.03362
F28 -0.00075 -0.00253 0.00076
F29 0.00139 -0.00817 -0.00750
F30 -0.00078 -0.00007 0.00606
F31 0.00013 -0.00128 0.00607
F32 -0.00312 0.00231 -0.05249
F33 -0.00132 -0.00318 0.00003
F34 -0.00057 -0.00103 0.00246
F35 -0.00059 -0.00245 -0.00026
F36 0.00720 0.00731 -0.01153
Mg1 -0.00068 0.00082 -0.00569
Mg2 -0.00517 -0.00925 0.00665
Mg3 0.00986 -0.00605 -0.01717
Mg4 0.00019 -0.00332 -0.00030
K1 -0.00045 -0.00383 0.00333
K2 -0.00125 0.00244 -0.00117
K3 0.00199 -0.00002 0.00104
K4 -0.00764 0.00541 0.01319
K5 -0.00568 -0.00703 -0.01317
K6 0.00006 -0.00015 -0.00461
K7 -0.00641 -0.00813 -0.01390
K8 0.00055 -0.00008 -0.00402
K9 0.00149 -0.00427 0.00815
K10 0.00021 -0.00113 -0.00116
K11 0.00018 0.00179 -0.00244
K12 0.00450 0.00764 -0.00207
Zn1 -0.00079 -0.00272 0.00296
Zn2 -0.00026 0.00184 -0.00937
Zn3 -0.00891 0.00952 -0.00803
Sn1 0.00010 0.00200 -0.01512
Sn2 0.00239 0.01316 -0.01158
Sn3 0.01448 -0.01751 -0.01642
Sn4 -0.00058 -0.00005 0.00874
Sn5 0.05588 0.04212 0.17380
```

### The modes' shifts

Each relaxed mode's eigenvector was applied to the two cells' dynamical matrices, which gives its frequency in each to first order and keeps the modes paired. The bulk modulus from the two cells is 1.0740/0.02400 = 44.7 GPa. For the highest mode the slope is (593.88 − 577.58)/1.0740 = 15.17 cm⁻¹ per GPa, and its Grüneisen parameter, the modulus times the slope over the frequency, is 44.7 × 15.17/585.7 = 1.16. An error bar is half the difference between the slopes from squeezing and from stretching, so it holds both the noise and the curvature.

| cm⁻¹ | Symmetry | Squeezed | Stretched | Slope (cm⁻¹ per GPa) | Grüneisen parameter | Kinetic energy and motion |
| --- | --- | --- | --- | --- | --- | --- |
| 39.42 | A | 39.61 | 39.42 | 0.18 ± 0.19 | 0.20 | F 46%, Sn 35%, K 19% |
| 49.30 | A | 50.44 | 48.22 | 2.07 ± 0.01 | 1.88 | Sn 47%, F 32%, K 19% |
| 54.54 | A | 55.45 | 53.79 | 1.55 ± 0.11 | 1.27 | Sn 49%, F 31%, K 17% |
| 58.62 | A | 59.24 | 58.10 | 1.06 ± 0.07 | 0.81 | Sn 49%, F 27%, K 22% |
| 62.07 | A | 63.79 | 60.51 | 3.05 ± 0.06 | 2.20 | F 42%, Sn 35%, K 21% |
| 64.06 | A | 65.16 | 63.02 | 1.99 ± 0.01 | 1.39 | Sn 48%, F 29%, K 18% |
| 68.06 | A | 69.21 | 67.00 | 2.06 ± 0.01 | 1.35 | Sn 44%, F 31%, K 18% |
| 69.34 | A | 70.90 | 67.88 | 2.81 ± 0.01 | 1.81 | Sn 36%, F 34%, K 24% |
| 69.71 | A | 70.95 | 68.54 | 2.24 ± 0.01 | 1.44 | Sn 43%, F 34%, K 18% |
| 73.00 | A | 74.20 | 71.88 | 2.16 ± 0.01 | 1.32 | Sn 49%, F 26%, K 18% |
| 76.76 | A | 78.49 | 75.11 | 3.16 ± 0.03 | 1.84 | F 54%, Sn 24%, K 17% |
| 79.06 | A | 80.27 | 77.93 | 2.18 ± 0.02 | 1.24 | Sn 32%, F 31%, K 30% |
| 81.72 | A | 83.09 | 80.44 | 2.47 ± 0.01 | 1.35 | F 34%, K 33%, Sn 26% |
| 84.07 | A | 86.22 | 82.09 | 3.84 ± 0.03 | 2.04 | K 34%, F 33%, Sn 23% |
| 86.87 | A | 89.06 | 84.81 | 3.96 ± 0.02 | 2.04 | F 40%, K 38% |
| 89.15 | A | 91.43 | 86.99 | 4.13 ± 0.02 | 2.08 | K 58%, F 24% |
| 89.77 | A | 91.82 | 87.84 | 3.70 ± 0.02 | 1.85 | K 44%, F 40% |
| 90.46 | A | 92.36 | 88.67 | 3.44 ± 0.02 | 1.70 | K 44%, F 38% |
| 92.97 | A | 95.15 | 90.89 | 3.97 ± 0.04 | 1.91 | F 41%, K 36%, Sn 18% |
| 95.75 | A | 98.05 | 93.59 | 4.15 ± 0.02 | 1.94 | F 47%, K 40% |
| 96.53 | A | 98.88 | 94.33 | 4.24 ± 0.02 | 1.96 | F 45%, K 34% |
| 98.99 | A | 100.87 | 97.26 | 3.36 ± 0.03 | 1.52 | K 42%, F 36%, Sn 15% |
| 100.60 | A | 102.73 | 98.61 | 3.84 ± 0.01 | 1.71 | F 40%, K 39%, Sn 16% |
| 101.46 | A | 103.60 | 99.40 | 3.91 ± 0.05 | 1.72 | K 52%, F 29% |
| 102.91 | A | 105.14 | 100.77 | 4.07 ± 0.04 | 1.77 | K 56%, F 30% |
| 105.37 | A | 107.75 | 103.10 | 4.32 ± 0.04 | 1.84 | F 40%, K 38% |
| 107.14 | A | 109.46 | 104.93 | 4.22 ± 0.04 | 1.76 | K 41%, F 32%, Sn 15% |
| 108.29 | A | 111.05 | 105.69 | 4.99 ± 0.02 | 2.06 | K 45%, F 35% |
| 109.22 | A | 111.71 | 106.80 | 4.57 ± 0.08 | 1.87 | K 58%, F 27% |
| 111.65 | A | 114.23 | 109.19 | 4.69 ± 0.04 | 1.88 | K 50%, F 35% |
| 112.95 | A | 115.71 | 110.30 | 5.04 ± 0.07 | 2.00 | K 52%, F 33% |
| 113.61 | A | 116.09 | 111.26 | 4.50 ± 0.04 | 1.77 | K 50%, F 28% |
| 114.03 | A | 116.79 | 111.37 | 5.05 ± 0.07 | 1.98 | K 49%, F 30% |
| 116.81 | A | 118.87 | 114.86 | 3.73 ± 0.03 | 1.43 | F 48%, K 31%, Sn 15% |
| 118.06 | A | 120.73 | 115.48 | 4.89 ± 0.08 | 1.85 | K 52%, F 28% |
| 118.65 | A | 120.90 | 116.52 | 4.08 ± 0.02 | 1.54 | K 54%, F 31% |
| 120.08 | A | 122.89 | 117.39 | 5.12 ± 0.07 | 1.91 | K 61%, F 25% |
| 121.30 | A | 124.00 | 118.71 | 4.93 ± 0.07 | 1.82 | K 51%, F 31% |
| 122.05 | A | 124.42 | 119.78 | 4.32 ± 0.05 | 1.59 | F 42%, K 42% |
| 123.11 | A | 125.64 | 120.69 | 4.60 ± 0.05 | 1.67 | K 48%, F 39% |
| 124.05 | A | 127.05 | 121.16 | 5.48 ± 0.08 | 1.98 | K 67%, F 22% |
| 126.10 | A | 129.16 | 123.17 | 5.57 ± 0.07 | 1.98 | K 45%, F 36% |
| 127.32 | A | 129.45 | 125.27 | 3.89 ± 0.05 | 1.37 | F 42%, K 42% |
| 129.19 | A | 132.03 | 126.45 | 5.20 ± 0.07 | 1.80 | K 55%, F 36% |
| 129.70 | A | 132.02 | 127.45 | 4.25 ± 0.08 | 1.47 | F 41%, K 40% |
| 130.74 | A | 133.49 | 128.07 | 5.04 ± 0.09 | 1.73 | K 50%, F 29% |
| 132.16 | A | 135.09 | 129.35 | 5.34 ± 0.07 | 1.81 | K 45%, F 41% |
| 133.01 | A | 136.12 | 130.01 | 5.69 ± 0.08 | 1.91 | K 52%, F 33% |
| 134.56 | A | 137.60 | 131.62 | 5.57 ± 0.08 | 1.85 | K 46%, F 42% |
| 135.30 | A | 137.99 | 132.69 | 4.94 ± 0.09 | 1.63 | F 54%, K 34% |
| 136.11 | A | 139.34 | 132.98 | 5.92 ± 0.10 | 1.95 | K 47%, F 39% |
| 137.24 | A | 140.03 | 134.51 | 5.14 ± 0.12 | 1.68 | K 47%, F 42% |
| 138.74 | A | 142.11 | 135.48 | 6.18 ± 0.10 | 1.99 | F 46%, K 44% |
| 139.47 | A | 142.60 | 136.48 | 5.69 ± 0.07 | 1.83 | K 42%, F 41% |
| 140.31 | A | 143.11 | 137.58 | 5.15 ± 0.09 | 1.64 | K 63%, F 28% |
| 143.10 | A | 145.98 | 140.30 | 5.29 ± 0.09 | 1.65 | F 42%, K 41% |
| 143.90 | A | 146.95 | 140.97 | 5.56 ± 0.06 | 1.73 | F 51%, K 34% |
| 146.50 | A | 148.76 | 144.32 | 4.13 ± 0.07 | 1.26 | F 62%, K 26% |
| 146.82 | A | 150.26 | 143.47 | 6.32 ± 0.12 | 1.93 | K 49%, F 38% |
| 149.29 | A | 152.69 | 146.00 | 6.23 ± 0.09 | 1.87 | F 55%, K 37% |
| 150.12 | A | 153.22 | 147.12 | 5.68 ± 0.09 | 1.69 | F 59%, K 31% |
| 150.66 | A | 153.58 | 147.84 | 5.34 ± 0.08 | 1.59 | F 55%, K 32% |
| 151.51 | A | 154.74 | 148.41 | 5.90 ± 0.08 | 1.74 | F 51%, K 32% |
| 152.09 | A | 154.89 | 149.42 | 5.09 ± 0.06 | 1.50 | F 58%, K 31% |
| 153.10 | A | 155.91 | 150.40 | 5.13 ± 0.07 | 1.50 | F 56%, K 31% |
| 154.53 | A | 157.48 | 151.67 | 5.41 ± 0.10 | 1.57 | F 56%, K 34% |
| 156.26 | A | 159.01 | 153.63 | 5.01 ± 0.05 | 1.43 | F 47%, K 45% |
| 158.65 | A | 161.47 | 155.93 | 5.16 ± 0.08 | 1.46 | F 54%, K 39% |
| 159.06 | A | 161.84 | 156.39 | 5.07 ± 0.08 | 1.43 | F 63%, K 31% |
| 160.66 | A | 163.28 | 158.13 | 4.79 ± 0.08 | 1.34 | F 68%, K 22% |
| 162.31 | A | 164.98 | 159.75 | 4.87 ± 0.05 | 1.34 | F 49%, K 35% |
| 162.76 | A | 165.61 | 159.99 | 5.23 ± 0.10 | 1.44 | F 63%, K 29% |
| 164.24 | A | 167.05 | 161.53 | 5.14 ± 0.08 | 1.40 | F 60%, K 22% |
| 166.89 | A | 169.50 | 164.35 | 4.80 ± 0.09 | 1.29 | F 53%, K 30% |
| 168.47 | A | 170.93 | 166.11 | 4.49 ± 0.06 | 1.19 | F 64%, K 17% |
| 170.56 | A | 173.16 | 168.02 | 4.79 ± 0.10 | 1.26 | F 64%, K 18% |
| 171.11 | A | 173.72 | 168.60 | 4.77 ± 0.08 | 1.25 | F 55%, K 31% |
| 174.25 | A | 176.54 | 172.00 | 4.23 ± 0.10 | 1.09 | F 64%, K 24% |
| 175.66 | A | 178.59 | 172.81 | 5.38 ± 0.10 | 1.37 | F 67%, K 18% |
| 176.01 | A | 178.75 | 173.38 | 4.99 ± 0.06 | 1.27 | F 65%, K 16% |
| 178.37 | A | 180.76 | 176.04 | 4.39 ± 0.09 | 1.10 | F 65%, K 18% |
| 180.93 | A | 183.91 | 178.04 | 5.46 ± 0.10 | 1.35 | F 53%, K 25% |
| 182.01 | A | 184.49 | 179.61 | 4.54 ± 0.07 | 1.12 | F 60%, K 28% |
| 182.65 | A | 185.64 | 179.77 | 5.46 ± 0.09 | 1.34 | F 64%, K 21% |
| 183.86 | A | 186.61 | 181.18 | 5.05 ± 0.09 | 1.23 | F 62%, K 25% |
| 185.94 | A | 189.17 | 182.82 | 5.92 ± 0.09 | 1.42 | F 61%, K 27% |
| 187.75 | A | 190.36 | 185.19 | 4.81 ± 0.10 | 1.15 | F 64%, K 26% |
| 188.96 | A | 191.60 | 186.41 | 4.83 ± 0.08 | 1.14 | F 62%, K 19% |
| 192.38 | A | 194.84 | 190.00 | 4.51 ± 0.08 | 1.05 | F 69%, K 20% |
| 194.03 | A | 196.87 | 191.24 | 5.24 ± 0.12 | 1.21 | F 47%, K 32% |
| 195.15 | A | 197.88 | 192.51 | 5.00 ± 0.09 | 1.15 | F 64%, K 19% |
| 196.50 | A | 199.48 | 193.63 | 5.44 ± 0.07 | 1.24 | F 68%, Zn 16% |
| 197.18 | A | 199.80 | 194.62 | 4.83 ± 0.10 | 1.10 | F 72% |
| 197.55 | A | 200.49 | 194.70 | 5.39 ± 0.09 | 1.22 | F 82% |
| 200.69 | A | 203.22 | 198.24 | 4.64 ± 0.07 | 1.04 | F 71%, Zn 18% |
| 201.48 | A | 204.30 | 198.75 | 5.17 ± 0.07 | 1.15 | F 71% |
| 205.79 | A | 208.01 | 203.65 | 4.06 ± 0.06 | 0.88 | F 83% |
| 206.35 | A | 209.02 | 203.75 | 4.91 ± 0.11 | 1.06 | F 75% |
| 208.60 | A | 211.46 | 205.84 | 5.23 ± 0.08 | 1.12 | F 80% |
| 210.20 | A | 212.89 | 207.62 | 4.91 ± 0.05 | 1.04 | F 71% |
| 211.56 | A | 214.70 | 208.50 | 5.77 ± 0.11 | 1.22 | F 75%, K 16% |
| 213.07 | A | 215.71 | 210.49 | 4.87 ± 0.10 | 1.02 | F 75% |
| 215.01 | A | 217.27 | 212.81 | 4.15 ± 0.08 | 0.86 | F 79% |
| 218.67 | A | 221.74 | 215.70 | 5.62 ± 0.09 | 1.15 | F 70% |
| 219.20 | A | 221.33 | 217.13 | 3.91 ± 0.07 | 0.80 | F 78% |
| 220.69 | A | 223.26 | 218.19 | 4.72 ± 0.09 | 0.96 | F 79% |
| 222.38 | A | 224.97 | 219.87 | 4.75 ± 0.09 | 0.96 | F 77% |
| 225.73 | A | 228.47 | 223.06 | 5.03 ± 0.10 | 1.00 | F 76% |
| 227.25 | A | 229.31 | 225.27 | 3.75 ± 0.04 | 0.74 | F 81% |
| 229.61 | A | 232.66 | 226.65 | 5.59 ± 0.10 | 1.09 | F 80% |
| 232.05 | A | 234.53 | 229.63 | 4.57 ± 0.09 | 0.88 | F 78% |
| 235.82 | A | 238.08 | 233.63 | 4.15 ± 0.07 | 0.79 | F 86% |
| 237.97 | A | 240.59 | 235.43 | 4.81 ± 0.08 | 0.90 | F 76% |
| 238.74 | A | 241.74 | 235.84 | 5.50 ± 0.08 | 1.03 | F 72% |
| 244.02 | A | 247.05 | 241.09 | 5.56 ± 0.09 | 1.02 | F 86% |
| 244.38 | A | 247.10 | 241.73 | 5.00 ± 0.09 | 0.92 | F 80% |
| 247.94 | A | 250.95 | 245.00 | 5.53 ± 0.12 | 1.00 | F 82% |
| 251.33 | A | 254.42 | 248.34 | 5.66 ± 0.09 | 1.01 | F 79% |
| 254.38 | A | 257.07 | 251.76 | 4.95 ± 0.09 | 0.87 | F 90% |
| 256.56 | A | 259.15 | 254.07 | 4.73 ± 0.07 | 0.83 | F 83% |
| 260.30 | A | 262.77 | 257.90 | 4.53 ± 0.09 | 0.78 | F 80% |
| 263.23 | A | 266.05 | 260.49 | 5.18 ± 0.10 | 0.88 | F 88% |
| 268.47 | A | 272.06 | 264.97 | 6.59 ± 0.13 | 1.10 | F 87% |
| 270.21 | A | 272.87 | 267.64 | 4.87 ± 0.08 | 0.81 | F 87% |
| 277.07 | A | 280.04 | 274.16 | 5.48 ± 0.13 | 0.88 | F 85% |
| 278.17 | A | 280.71 | 275.71 | 4.66 ± 0.08 | 0.75 | F 76%, Mg 17% |
| 281.11 | A | 283.91 | 278.37 | 5.16 ± 0.12 | 0.82 | F 82% |
| 285.68 | A | 288.91 | 282.53 | 5.93 ± 0.12 | 0.93 | F 85% |
| 287.97 | A | 290.93 | 285.08 | 5.45 ± 0.11 | 0.85 | F 81% |
| 290.94 | A | 293.69 | 288.26 | 5.06 ± 0.10 | 0.78 | F 80% |
| 296.14 | A | 299.23 | 293.16 | 5.65 ± 0.09 | 0.85 | F 89% |
| 297.87 | A | 301.03 | 294.80 | 5.80 ± 0.10 | 0.87 | F 88% |
| 303.33 | A | 306.03 | 300.70 | 4.96 ± 0.10 | 0.73 | F 83% |
| 304.89 | A | 307.86 | 301.99 | 5.47 ± 0.12 | 0.80 | F 75% |
| 310.31 | A | 313.11 | 307.58 | 5.15 ± 0.10 | 0.74 | F 84% |
| 313.88 | A | 317.28 | 310.53 | 6.29 ± 0.15 | 0.90 | F 78%, Mg 19% |
| 317.69 | A | 321.48 | 313.96 | 7.01 ± 0.17 | 0.99 | F 78%, Mg 15% |
| 320.42 | A | 323.77 | 317.17 | 6.15 ± 0.10 | 0.86 | F 86% |
| 324.47 | A | 327.86 | 321.16 | 6.23 ± 0.13 | 0.86 | F 85% |
| 327.80 | A | 331.87 | 323.82 | 7.49 ± 0.16 | 1.02 | F 80% |
| 329.66 | A | 333.02 | 326.41 | 6.16 ± 0.10 | 0.84 | F 82% |
| 333.22 | A | 337.16 | 329.38 | 7.25 ± 0.14 | 0.97 | F 64%, Mg 27% |
| 336.48 | A | 339.00 | 334.01 | 4.64 ± 0.11 | 0.62 | F 78%, Mg 16% |
| 339.21 | A | 343.54 | 334.98 | 7.97 ± 0.17 | 1.05 | F 83% |
| 345.87 | A | 348.71 | 343.07 | 5.25 ± 0.13 | 0.68 | F 74%, Mg 20% |
| 351.29 | A | 354.22 | 348.41 | 5.41 ± 0.14 | 0.69 | F 83% |
| 353.35 | A | 356.27 | 350.50 | 5.38 ± 0.10 | 0.68 | F 82% |
| 356.85 | A | 359.80 | 353.94 | 5.46 ± 0.13 | 0.68 | F 57%, Mg 35% |
| 357.22 | A | 359.97 | 354.53 | 5.06 ± 0.12 | 0.63 | F 73%, Mg 20% |
| 363.64 | A | 365.97 | 361.41 | 4.25 ± 0.05 | 0.52 | F 83% |
| 366.72 | A | 370.63 | 362.85 | 7.24 ± 0.19 | 0.88 | F 53%, Mg 42% |
| 369.17 | A | 372.74 | 365.63 | 6.62 ± 0.18 | 0.80 | F 76%, Mg 17% |
| 371.69 | A | 376.36 | 367.07 | 8.65 ± 0.23 | 1.04 | F 84%; stretches Zn–F |
| 378.67 | A | 383.67 | 373.74 | 9.25 ± 0.23 | 1.09 | F 75%, Mg 20%; stretches Mg–F |
| 387.42 | A | 391.69 | 383.15 | 7.95 ± 0.25 | 0.92 | F 82%; stretches Zn–F |
| 388.18 | A | 390.54 | 385.89 | 4.33 ± 0.08 | 0.50 | F 81% |
| 394.29 | A | 398.49 | 390.13 | 7.78 ± 0.21 | 0.88 | F 78%; stretches Mg–F |
| 396.94 | A | 400.44 | 393.48 | 6.48 ± 0.17 | 0.73 | F 80% |
| 403.29 | A | 408.97 | 397.67 | 10.52 ± 0.29 | 1.17 | F 76%, Mg 19%; stretches Mg–F |
| 405.34 | A | 411.66 | 399.12 | 11.68 ± 0.29 | 1.29 | F 75%, Mg 21%; stretches Mg–F and Zn–F |
| 416.14 | A | 420.07 | 412.26 | 7.27 ± 0.18 | 0.78 | F 76%, Mg 16%; stretches Mg–F and Zn–F |
| 421.86 | A | 426.07 | 417.68 | 7.82 ± 0.23 | 0.83 | F 69%, Mg 24%; stretches Mg–F |
| 430.73 | A | 434.79 | 426.66 | 7.57 ± 0.24 | 0.79 | F 70%, Mg 20%; stretches Zn–F and Mg–F |
| 432.74 | A | 436.34 | 429.14 | 6.70 ± 0.21 | 0.69 | F 59%, Mg 35%; stretches Mg–F |
| 439.68 | A | 443.59 | 435.79 | 7.26 ± 0.21 | 0.74 | F 69%, Mg 19% |
| 450.84 | A | 455.10 | 446.59 | 7.93 ± 0.24 | 0.79 | F 79%; stretches Mg–F and Zn–F |
| 457.57 | A | 461.35 | 453.79 | 7.04 ± 0.22 | 0.69 | F 75%, Mg 19%; stretches Mg–F and Zn–F |
| 463.81 | A | 467.80 | 459.85 | 7.41 ± 0.22 | 0.71 | F 64%, Mg 32%; stretches Mg–F |
| 470.33 | A | 474.14 | 466.52 | 7.10 ± 0.22 | 0.68 | F 73%, Mg 18%; stretches Mg–F and Zn–F |
| 473.03 | A | 476.96 | 469.13 | 7.28 ± 0.21 | 0.69 | F 70%, Mg 26%; stretches Mg–F |
| 485.00 | A | 490.07 | 479.95 | 9.43 ± 0.28 | 0.87 | F 74%, Mg 21%; stretches Mg–F |
| 488.03 | A | 494.15 | 481.98 | 11.33 ± 0.29 | 1.04 | F 85%; stretches Zn–F and Mg–F |
| 491.90 | A | 496.22 | 487.61 | 8.02 ± 0.23 | 0.73 | F 69%, Mg 27%; stretches Mg–F |
| 509.75 | A | 514.93 | 504.60 | 9.62 ± 0.28 | 0.84 | F 68%, Mg 31%; stretches Mg–F |
| 511.91 | A | 517.52 | 506.33 | 10.42 ± 0.32 | 0.91 | F 69%, Mg 30%; stretches Mg–F |
| 557.12 | A | 562.93 | 551.32 | 10.81 ± 0.35 | 0.87 | F 77%, Mg 20%; stretches Mg–F and Zn–F |
| 585.71 | A | 593.88 | 577.58 | 15.17 ± 0.46 | 1.16 | F 66%, Mg 34%; stretches Mg–F |

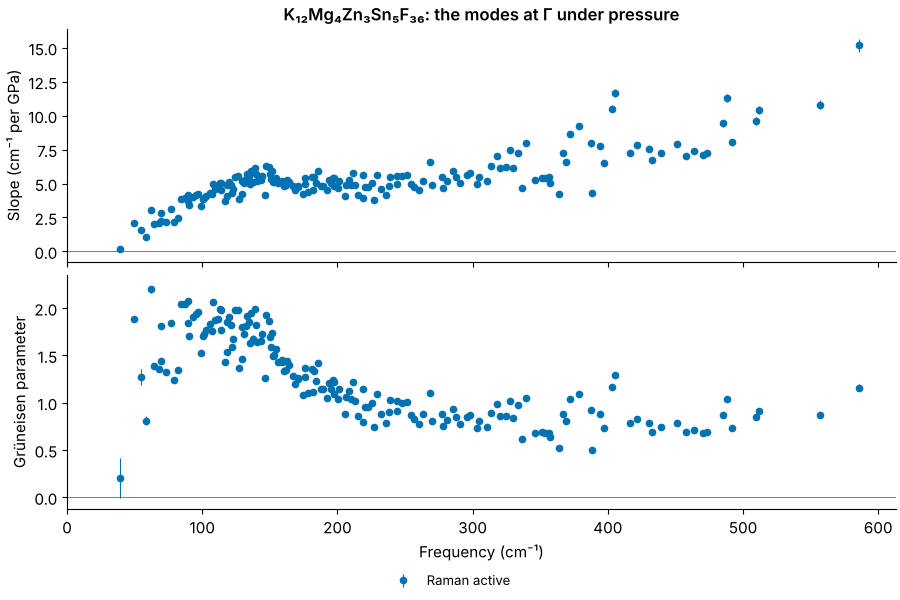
The slope with pressure (top) and the Grüneisen parameter (bottom) of each mode at Γ of polymorph S57 of K12Mg4Zn3Sn5F36. An error bar is half the difference between the slopes from squeezing and from stretching.

The error bars are numerical, and rounded up. They leave out the functional's own error, which is usually the larger, and all effects of temperature.


```
Our DFT code, r²SCAN+rVV10, the forces in the squeezed cell: 60 atoms (P1 at rest), 4×3×2 k-points, 500 eV, 5 s (median of 361 runs) on one NVIDIA GB200 GPU
Our DFT code, r²SCAN+rVV10, the forces in the stretched cell: 60 atoms (P1 at rest), 4×3×2 k-points, 500 eV, 5 s (median of 200 runs) on one NVIDIA GB200 GPU
Our DFT code, r²SCAN+rVV10, the forces in the stretched cell: 60 atoms (P1 at rest), 4×3×2 k-points, 500 eV, 7 s (median of 161 runs) on one NVIDIA H100 GPU
```

## Thermal expansion and heat capacity of polymorph S57

The phonons here are calculated in the learned interatomic potential that was used for the structure search.

A harmonic crystal doesn't expand. A real one does because its frequencies change with strain, so that straining it can lower the phonons' free energy at the cost of some elastic energy. Two routes are taken. The first expands to first order about the static structure, which gives every direction. The second finds the least of the free energy over several volumes, which also gives the bulk modulus against temperature, but it keeps the static shape of the cell at each volume. Neither includes the change of frequency that the phonons' own amplitudes bring.

### Polymorph S57

The structure (P1, 60 atoms) was taken from DFT and relaxed again in the learned potential, since phonons need a structure at rest in the forces that are used. Its volume went from 14.507 to 14.640 Å³ per atom, a change of 0.9%, and the furthest that an atom moved within the cell was 0.092 Å. The conventional cell is then a = 7.097, b = 11.271 and c = 12.148 Å, with α = 72.2°, β = 79.9° and γ = 72.5°.

The force constants come from moving each of the 60 atoms of the primitive cell by ±0.02 Å along three axes, in a supercell of 2760 atoms whose shortest repeat is 36.5 Å. On a mesh of 8×6×6 wave vectors, which avoids Γ, the frequencies reach 17.91 THz and average 6.63 THz. The lowest is 0.27 THz, so none is imaginary.

The mesh's modes are spread as follows, per atom of the crystal. Each mode is divided among the elements by their shares of its kinetic energy.

| Frequency (THz) | All | F | Mg | K | Zn | Sn |
| --- | --- | --- | --- | --- | --- | --- |
| 0.00 to 0.60 | 0.0015 | 0.0005 | 0.0001 | 0.0003 | 0.0001 | 0.0005 |
| 0.60 to 1.19 | 0.0277 | 0.0100 | 0.0007 | 0.0048 | 0.0014 | 0.0108 |
| 1.19 to 1.79 | 0.0784 | 0.0298 | 0.0016 | 0.0146 | 0.0031 | 0.0293 |
| 1.79 to 2.39 | 0.1439 | 0.0533 | 0.0020 | 0.0331 | 0.0059 | 0.0496 |
| 2.39 to 2.99 | 0.1913 | 0.0691 | 0.0029 | 0.0754 | 0.0106 | 0.0333 |
| 2.99 to 3.58 | 0.2561 | 0.0851 | 0.0040 | 0.1259 | 0.0145 | 0.0266 |
| 3.58 to 4.18 | 0.2640 | 0.1020 | 0.0049 | 0.1264 | 0.0131 | 0.0175 |
| 4.18 to 4.78 | 0.2354 | 0.1186 | 0.0040 | 0.0863 | 0.0124 | 0.0142 |
| 4.78 to 5.37 | 0.2052 | 0.1222 | 0.0035 | 0.0536 | 0.0116 | 0.0143 |
| 5.37 to 5.97 | 0.2037 | 0.1341 | 0.0033 | 0.0388 | 0.0160 | 0.0115 |
| 5.97 to 6.57 | 0.1653 | 0.1211 | 0.0034 | 0.0155 | 0.0172 | 0.0080 |
| 6.57 to 7.17 | 0.1419 | 0.1110 | 0.0051 | 0.0103 | 0.0108 | 0.0047 |
| 7.17 to 7.76 | 0.1199 | 0.0983 | 0.0073 | 0.0046 | 0.0063 | 0.0034 |
| 7.76 to 8.36 | 0.0991 | 0.0844 | 0.0075 | 0.0020 | 0.0029 | 0.0023 |
| 8.36 to 8.96 | 0.0859 | 0.0703 | 0.0092 | 0.0014 | 0.0025 | 0.0025 |
| 8.96 to 9.55 | 0.0981 | 0.0803 | 0.0111 | 0.0014 | 0.0019 | 0.0034 |
| 9.55 to 10.15 | 0.1007 | 0.0794 | 0.0151 | 0.0013 | 0.0028 | 0.0022 |
| 10.15 to 10.75 | 0.0728 | 0.0563 | 0.0115 | 0.0008 | 0.0020 | 0.0022 |
| 10.75 to 11.35 | 0.0951 | 0.0729 | 0.0163 | 0.0008 | 0.0022 | 0.0029 |
| 11.35 to 11.94 | 0.0763 | 0.0565 | 0.0151 | 0.0005 | 0.0020 | 0.0022 |
| 11.94 to 12.54 | 0.0580 | 0.0428 | 0.0108 | 0.0003 | 0.0023 | 0.0019 |
| 12.54 to 13.14 | 0.0495 | 0.0348 | 0.0104 | 0.0002 | 0.0025 | 0.0016 |
| 13.14 to 13.73 | 0.0387 | 0.0295 | 0.0056 | 0.0003 | 0.0015 | 0.0017 |
| 13.73 to 14.33 | 0.0549 | 0.0397 | 0.0118 | 0.0004 | 0.0017 | 0.0013 |
| 14.33 to 14.93 | 0.0539 | 0.0398 | 0.0108 | 0.0004 | 0.0016 | 0.0013 |
| 14.93 to 15.52 | 0.0324 | 0.0237 | 0.0076 | 0.0002 | 0.0004 | 0.0004 |
| 15.52 to 16.12 | 0.0166 | 0.0104 | 0.0057 | 0.0001 | 0.0001 | 0.0002 |
| 16.12 to 16.72 | 0.0005 | 0.0003 | 0.0002 | 0.0000 | 0.0000 | 0.0000 |
| 16.72 to 17.32 | 0.0167 | 0.0131 | 0.0031 | 0.0001 | 0.0004 | 0.0000 |
| 17.32 to 17.91 | 0.0167 | 0.0110 | 0.0055 | 0.0000 | 0.0001 | 0.0000 |

#### Heat capacity and entropy

With x = hν/kT, a mode adds k·x²eˣ/(eˣ − 1)² to the heat capacity, k[x/(eˣ − 1) − ln(1 − e⁻ˣ)] to the entropy, and hν/2 + kT ln(1 − e⁻ˣ) to the free energy. These are averaged over the mesh, and given per atom. The mean square frequency is 58.07 THz², which corresponds to a Debye temperature of (h/k)·√(5⟨ν²⟩/3) = 472 K.

| T (K) | Free energy (meV) | Energy (meV) | Entropy (k) | Cv (k) | Cv (J/(g K)) |
| --- | --- | --- | --- | --- | --- |
| 0 | 41.13 | 41.13 | 0.0000 | 0.0000 | 0.0000 |
| 30 | 41.06 | 41.31 | 0.0969 | 0.2571 | 0.0629 |
| 40 | 40.94 | 41.62 | 0.1987 | 0.4641 | 0.1135 |
| 50 | 40.71 | 42.11 | 0.3255 | 0.6807 | 0.1664 |
| 75 | 39.62 | 44.13 | 0.6977 | 1.1718 | 0.2865 |
| 100 | 37.69 | 47.09 | 1.0902 | 1.5585 | 0.3811 |
| 125 | 34.93 | 50.78 | 1.4712 | 1.8540 | 0.4534 |
| 150 | 31.37 | 55.02 | 1.8300 | 2.0787 | 0.5083 |
| 200 | 22.06 | 64.69 | 2.4733 | 2.3817 | 0.5824 |
| 250 | 10.19 | 75.38 | 3.0260 | 2.5643 | 0.6271 |
| 300 | −3.91 | 86.69 | 3.5045 | 2.6795 | 0.6552 |
| 350 | −19.93 | 98.41 | 3.9236 | 2.7557 | 0.6739 |
| 400 | −37.65 | 110.41 | 4.2953 | 2.8083 | 0.6867 |
| 450 | −56.89 | 122.59 | 4.6283 | 2.8459 | 0.6959 |
| 500 | −77.49 | 134.91 | 4.9297 | 2.8736 | 0.7027 |
| 600 | −122.31 | 159.85 | 5.4572 | 2.9107 | 0.7118 |
| 700 | −171.32 | 185.04 | 5.9077 | 2.9337 | 0.7174 |
| 800 | −223.96 | 210.39 | 6.3005 | 2.9489 | 0.7211 |
| 900 | −279.78 | 235.85 | 6.6485 | 2.9594 | 0.7237 |
| 1000 | −338.44 | 261.39 | 6.9607 | 2.9670 | 0.7256 |

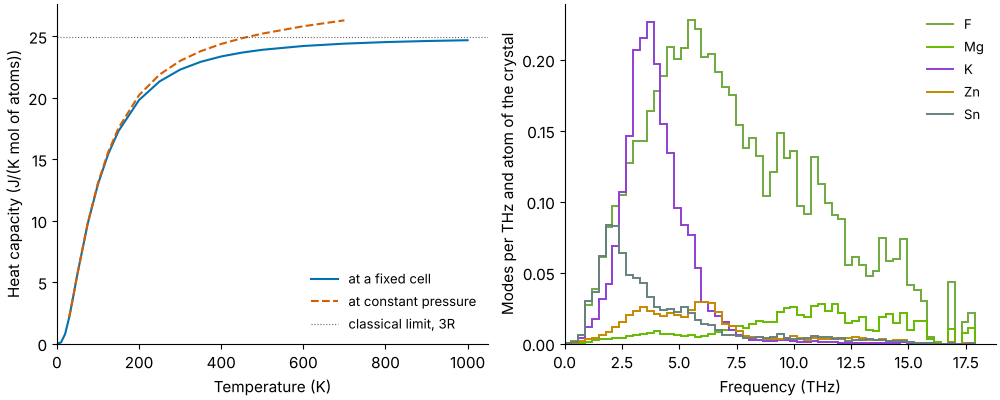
The lattice's heat capacity in S57 (left), and the density of the phonons from which it comes, divided among the elements by their shares of each mode's kinetic energy (right). The curve at constant pressure ends before the strain from warming passes 1.7% in the mean or 3% in one direction.

#### Stiffness

The cell was strained by ±0.6% in each of the six Voigt directions, with shears as engineering strains, and its atoms were relaxed each time. x, y and z are the Cartesian axes in which the conventional cell's unit vectors are a = (1.000, 0.000, 0.000), b = (0.301, 0.954, 0.000), c = (0.176, 0.266, 0.948). Stresses are in GPa, and positive in tension.

| Strain | xx | yy | zz | yz | xz | xy | Energy (meV/atom) | Largest shift (Å) |
| --- | --- | --- | --- | --- | --- | --- | --- | --- |
| +xx | 0.473 | 0.137 | 0.135 | 0.013 | −0.032 | −0.012 | 0.131 | 0.014 |
| −xx | −0.501 | −0.143 | −0.141 | −0.013 | 0.033 | 0.013 | 0.138 | 0.014 |
| +yy | 0.136 | 0.434 | 0.161 | 0.018 | −0.021 | 0.002 | 0.121 | 0.016 |
| −yy | −0.145 | −0.467 | −0.169 | −0.014 | 0.023 | −0.005 | 0.127 | 0.016 |
| +zz | 0.134 | 0.161 | 0.523 | 0.031 | −0.028 | 0.006 | 0.147 | 0.019 |
| −zz | −0.142 | −0.170 | −0.551 | −0.030 | 0.030 | −0.006 | 0.152 | 0.020 |
| +yz | 0.012 | 0.015 | 0.029 | 0.155 | −0.005 | −0.023 | 0.045 | 0.013 |
| −yz | −0.013 | −0.017 | −0.032 | −0.155 | 0.005 | 0.022 | 0.044 | 0.013 |
| +xz | −0.034 | −0.023 | −0.030 | −0.005 | 0.147 | 0.011 | 0.042 | 0.012 |
| −xz | 0.031 | 0.021 | 0.027 | 0.004 | −0.147 | −0.011 | 0.042 | 0.012 |
| +xy | −0.014 | 0.001 | 0.005 | −0.022 | 0.011 | 0.152 | 0.044 | 0.014 |
| −xy | 0.010 | −0.006 | −0.007 | 0.023 | −0.011 | −0.151 | 0.044 | 0.014 |

Each column of the stiffness is the difference between two such stresses over 0.012. So C₁₁ = (0.473 − (−0.501))/0.012 = 81.2 GPa. Making the matrix symmetric and giving it the relaxed structure's symmetry changes no entry by more than 0.1 GPa.

| C (GPa) | xx | yy | zz | yz | xz | xy |
| --- | --- | --- | --- | --- | --- | --- |
| xx | 81.2 | 23.4 | 23.0 | 2.1 | −5.4 | −2.1 |
| yy | 23.4 | 75.1 | 27.5 | 2.7 | −3.6 | 0.5 |
| zz | 23.0 | 27.5 | 89.5 | 5.1 | −4.8 | 1.0 |
| yz | 2.1 | 2.7 | 5.1 | 25.9 | −0.8 | −3.7 |
| xz | −5.4 | −3.6 | −4.8 | −0.8 | 24.5 | 1.8 |
| xy | −2.1 | 0.5 | 1.0 | −3.7 | 1.8 | 25.3 |

Its least eigenvalue is 21.1 GPa, so it resists every strain. Its inverse is the compliance S, and one over the sum of S's upper left nine entries is the static bulk modulus under even pressure, 42.3 GPa.

#### Grüneisen parameters

The force constants were calculated again in each of the twelve strained cells. A mode with eigenvector e and angular frequency ω then has γᵢ = −⟨e|∂D/∂εᵢ|e⟩/(2ω²) = −∂ln ω/∂εᵢ, where D is the dynamical matrix, and its volume parameter is the mean of γ along x, y and z. The optical modes at Γ are these. Modes within 0.005 THz share their mean. No separate long-range electric term is added to the phonons, so the splitting of longitudinal from transverse optical modes is missing at Γ and rough near it.

| Mode | THz | Mostly | γ xx | γ yy | γ zz | γ volume |
| --- | --- | --- | --- | --- | --- | --- |
| 4 | 1.10 | F 53% | 0.71 | 1.95 | −6.45 | −1.26 |
| 5 | 1.36 | Sn 46% | 2.93 | 2.63 | 1.17 | 2.24 |
| 6 | 1.60 | Sn 47% | 0.52 | 2.18 | 0.58 | 1.09 |
| 7 | 1.74 | F 38% | 1.06 | 1.58 | 2.86 | 1.83 |
| 8 | 1.79 | Sn 43% | 0.84 | 2.29 | 1.39 | 1.50 |
| 9 | 1.88 | Sn 41% | 1.62 | 1.37 | 1.62 | 1.54 |
| 10 | 1.98 | Sn 49% | 1.86 | 1.68 | 1.41 | 1.65 |
| 11 | 2.02 | F 38% | 2.04 | 1.89 | 2.53 | 2.15 |
| 12 | 2.05 | Sn 39% | 0.79 | 1.52 | 1.72 | 1.34 |
| 13 | 2.18 | Sn 49% | 0.67 | 0.98 | 2.09 | 1.25 |
| 14 | 2.24 | F 56% | 1.41 | 2.12 | 2.52 | 2.02 |
| 15 | 2.31 | F 32% | 1.58 | 1.33 | 1.09 | 1.34 |
| 16 | 2.37 | F 40% | 2.93 | 1.32 | 2.02 | 2.09 |
| 17 | 2.43 | K 33% | 2.21 | 2.24 | 1.60 | 2.02 |
| 18 | 2.46 | K 45% | 2.50 | 1.77 | 1.62 | 1.96 |
| 19 | 2.53 | K 53% | 2.65 | 2.71 | 3.39 | 2.92 |
| 20 | 2.61 | K 57% | 1.41 | 2.21 | 3.45 | 2.36 |
| 21 | 2.64 | K 44% | 1.18 | 1.27 | 2.34 | 1.59 |
| 22 | 2.70 | K 42% | 1.49 | 2.70 | 2.81 | 2.33 |
| 23 | 2.78 | F 44% | 1.87 | 1.47 | 2.09 | 1.81 |
| 24 | 2.80 | F 39% | 1.22 | 2.42 | 3.18 | 2.27 |
| 25 | 2.85 | K 45% | 2.06 | 1.76 | 2.21 | 2.01 |
| 26 | 2.92 | K 49% | 1.86 | 2.21 | 1.66 | 1.91 |
| 27 | 2.95 | K 47% | 1.88 | 1.72 | 1.53 | 1.71 |
| 28 | 3.00 | K 57% | 2.71 | 1.37 | 1.84 | 1.97 |
| 29 | 3.07 | F 39% | 1.71 | 1.69 | 2.34 | 1.91 |
| 30 | 3.11 | K 44% | 2.04 | 2.56 | 1.70 | 2.10 |
| 31 | 3.13 | K 63% | 2.57 | 1.44 | 2.44 | 2.15 |
| 32 | 3.16 | K 53% | 1.81 | 2.32 | 2.75 | 2.29 |
| 33 | 3.22 | K 53% | 1.79 | 2.80 | 1.86 | 2.15 |
| 34 | 3.26 | K 56% | 3.13 | 1.58 | 1.48 | 2.06 |
| 35 | 3.32 | K 55% | 2.24 | 1.92 | 1.89 | 2.02 |
| 36 | 3.34 | K 38% | 1.14 | 1.42 | 2.98 | 1.85 |
| 37 | 3.39 | F 45% | 2.18 | 2.01 | 2.34 | 2.18 |
| 38 | 3.44 | K 42% | 1.89 | 1.50 | 1.94 | 1.77 |
| 39 | 3.49 | K 48% | 1.82 | 1.73 | 1.14 | 1.56 |
| 40 | 3.50 | K 51% | 2.90 | 2.49 | 1.94 | 2.45 |
| 41 | 3.53 | K 52% | 1.54 | 2.44 | 2.04 | 2.01 |
| 42 | 3.59 | K 49% | 1.42 | 1.50 | 2.37 | 1.77 |
| 43 | 3.61 | K 52% | 1.72 | 1.61 | 2.34 | 1.89 |
| 44 | 3.64 | K 57% | 1.88 | 1.92 | 1.79 | 1.86 |
| 45 | 3.69 | K 45% | 1.74 | 2.05 | 2.09 | 1.96 |
| 46 | 3.76 | F 44% | 2.14 | 0.96 | 1.23 | 1.44 |
| 47 | 3.79 | K 55% | 1.58 | 3.06 | 1.84 | 2.16 |
| 48 | 3.83 | K 49% | 1.25 | 1.75 | 2.08 | 1.69 |
| 49 | 3.84 | K 53% | 1.92 | 2.08 | 2.18 | 2.06 |
| 50 | 3.87 | K 49% | 1.84 | 2.54 | 1.89 | 2.09 |
| 51 | 3.91 | F 39% | 1.07 | 1.84 | 1.77 | 1.56 |
| 52 | 3.95 | K 44% | 1.72 | 2.55 | 1.86 | 2.04 |
| 53 | 3.97 | F 49% | 1.45 | 1.66 | 1.96 | 1.69 |
| 54 | 4.00 | F 49% | 1.66 | 1.86 | 1.54 | 1.69 |
| 55 | 4.03 | K 52% | 1.03 | 2.58 | 1.71 | 1.77 |
| 56 | 4.04 | K 48% | 1.55 | 1.80 | 2.00 | 1.78 |
| 57 | 4.10 | K 44% | 1.58 | 1.87 | 1.59 | 1.68 |
| 58 | 4.15 | K 55% | 1.20 | 1.89 | 1.24 | 1.44 |
| 59 | 4.22 | K 44% | 1.49 | 1.49 | 2.00 | 1.66 |
| 60 | 4.25 | K 45% | 1.44 | 1.87 | 1.89 | 1.73 |
| 61 | 4.29 | F 48% | 1.73 | 2.09 | 1.85 | 1.89 |
| 62 | 4.34 | F 64% | 2.17 | 1.98 | 1.26 | 1.80 |
| 63 | 4.41 | F 52% | 1.84 | 1.71 | 1.31 | 1.62 |
| 64 | 4.42 | F 56% | 2.20 | 1.58 | 1.43 | 1.74 |
| 65 | 4.46 | F 49% | 1.30 | 2.15 | 1.40 | 1.62 |
| 66 | 4.49 | F 50% | 1.58 | 2.09 | 1.47 | 1.71 |
| 67 | 4.50 | F 55% | 1.57 | 1.76 | 1.27 | 1.53 |
| 68 | 4.55 | F 54% | 1.28 | 1.42 | 1.51 | 1.40 |
| 69 | 4.60 | F 66% | 1.21 | 1.51 | 1.06 | 1.26 |
| 70 | 4.64 | F 50% | 1.15 | 2.14 | 0.98 | 1.42 |
| 71 | 4.68 | F 55% | 1.34 | 1.74 | 1.00 | 1.36 |
| 72 | 4.72 | F 66% | 1.01 | 1.75 | 1.33 | 1.36 |
| 73 | 4.80 | F 55% | 1.20 | 1.57 | 1.50 | 1.42 |
| 74 | 4.84 | F 49% | 1.34 | 1.62 | 1.40 | 1.45 |
| 75 | 4.85 | F 62% | 1.58 | 1.32 | 1.21 | 1.37 |
| 76 | 4.91 | F 64% | 1.04 | 1.25 | 1.59 | 1.29 |
| 77 | 4.99 | F 56% | 0.90 | 2.09 | 1.32 | 1.44 |
| 78 | 5.04 | F 62% | 1.16 | 1.20 | 1.35 | 1.24 |
| 79 | 5.09 | F 70% | 1.37 | 1.19 | 1.07 | 1.21 |
| 80 | 5.10 | F 55% | 1.55 | 0.96 | 1.26 | 1.25 |
| 81 | 5.18 | F 59% | 1.30 | 1.55 | 1.52 | 1.45 |
| 82 | 5.25 | F 61% | 1.27 | 1.18 | 1.42 | 1.29 |
| 83 | 5.27 | F 69% | 1.20 | 1.29 | 1.33 | 1.27 |
| 84 | 5.34 | F 66% | 1.07 | 1.21 | 1.37 | 1.22 |
| 85 | 5.39 | F 43% | 0.94 | 1.94 | 1.36 | 1.41 |
| 86 | 5.42 | F 68% | 1.16 | 1.15 | 1.69 | 1.34 |
| 87 | 5.45 | F 58% | 1.08 | 1.25 | 1.22 | 1.18 |
| 88 | 5.49 | F 72% | 0.80 | 1.46 | 1.20 | 1.15 |
| 89 | 5.57 | F 61% | 1.06 | 1.52 | 1.43 | 1.34 |
| 90 | 5.62 | F 67% | 1.09 | 1.34 | 1.44 | 1.29 |
| 91 | 5.67 | F 64% | 1.17 | 1.04 | 1.25 | 1.15 |
| 92 | 5.76 | F 55% | 1.18 | 1.17 | 1.45 | 1.27 |
| 93 | 5.82 | F 64% | 0.99 | 1.05 | 1.39 | 1.14 |
| 94 | 5.85 | F 62% | 0.95 | 1.42 | 1.46 | 1.27 |
| 95 | 5.89 | F 74% | 1.33 | 1.38 | 1.07 | 1.26 |
| 96 | 5.91 | F 71% | 0.88 | 0.77 | 0.79 | 0.81 |
| 97 | 5.94 | F 74% | 1.22 | 1.09 | 1.32 | 1.21 |
| 98 | 6.03 | F 73% | 1.19 | 1.19 | 1.14 | 1.17 |
| 99 | 6.08 | F 71% | 1.31 | 1.09 | 0.95 | 1.12 |
| 100 | 6.17 | F 76% | 0.90 | 1.18 | 1.43 | 1.17 |
| 101 | 6.22 | F 74% | 0.71 | 0.75 | 1.18 | 0.88 |
| 102 | 6.24 | F 77% | 1.30 | 1.23 | 1.08 | 1.20 |
| 103 | 6.30 | F 78% | 0.90 | 1.02 | 0.97 | 0.97 |
| 104 | 6.33 | F 74% | 1.12 | 1.01 | 1.22 | 1.11 |
| 105 | 6.41 | F 75% | 0.96 | 0.83 | 1.07 | 0.95 |
| 106 | 6.50 | F 77% | 0.87 | 0.76 | 1.19 | 0.94 |
| 107 | 6.53 | F 73% | 1.20 | 1.13 | 1.26 | 1.19 |
| 108 | 6.63 | F 80% | 0.75 | 0.83 | 1.38 | 0.99 |
| 109 | 6.66 | F 73% | 0.67 | 0.57 | 1.54 | 0.93 |
| 110 | 6.70 | F 76% | 0.71 | 0.74 | 1.07 | 0.84 |
| 111 | 6.78 | F 74% | 0.99 | 1.02 | 1.28 | 1.10 |
| 112 | 6.89 | F 83% | 0.86 | 1.03 | 1.09 | 0.99 |
| 113 | 6.89 | F 79% | 0.65 | 0.77 | 1.08 | 0.84 |
| 114 | 7.01 | F 77% | 0.83 | 0.82 | 1.40 | 1.02 |
| 115 | 7.13 | F 81% | 0.97 | 0.88 | 1.25 | 1.04 |
| 116 | 7.15 | F 75% | 0.83 | 0.81 | 0.92 | 0.85 |
| 117 | 7.21 | F 78% | 1.05 | 0.80 | 1.04 | 0.96 |
| 118 | 7.36 | F 87% | 0.85 | 1.00 | 0.87 | 0.91 |
| 119 | 7.38 | F 85% | 0.93 | 0.95 | 1.14 | 1.01 |
| 120 | 7.48 | F 78% | 0.98 | 0.84 | 0.94 | 0.92 |
| 121 | 7.60 | F 78% | 0.87 | 1.17 | 0.49 | 0.84 |
| 122 | 7.72 | F 90% | 0.88 | 0.90 | 1.03 | 0.94 |
| 123 | 7.77 | F 87% | 0.88 | 0.81 | 0.82 | 0.84 |
| 124 | 7.90 | F 78% | 0.79 | 0.58 | 1.30 | 0.89 |
| 125 | 7.96 | F 88% | 0.84 | 1.08 | 0.77 | 0.90 |
| 126 | 8.08 | F 88% | 1.23 | 1.30 | 0.94 | 1.16 |
| 127 | 8.17 | F 88% | 0.95 | 0.74 | 0.77 | 0.82 |
| 128 | 8.42 | F 84% | 1.18 | 0.95 | 1.03 | 1.05 |
| 129 | 8.44 | F 79% | 0.87 | 0.89 | 0.83 | 0.86 |
| 130 | 8.53 | F 81% | 0.97 | 0.63 | 1.01 | 0.87 |
| 131 | 8.65 | F 85% | 1.02 | 0.88 | 0.98 | 0.96 |
| 132 | 8.70 | F 83% | 1.03 | 0.70 | 1.20 | 0.98 |
| 133 | 8.84 | F 78% | 0.77 | 0.67 | 0.85 | 0.77 |
| 134 | 8.99 | F 92% | 1.33 | 0.80 | 1.66 | 1.26 |
| 135 | 9.07 | F 82% | 0.61 | 0.53 | 1.01 | 0.71 |
| 136 | 9.19 | F 89% | 0.82 | 1.06 | 1.34 | 1.08 |
| 137 | 9.31 | F 71% | 0.58 | 0.64 | 1.25 | 0.82 |
| 138 | 9.38 | F 83% | 1.10 | 0.82 | 1.03 | 0.98 |
| 139 | 9.44 | F 86% | 1.07 | 0.68 | 1.27 | 1.01 |
| 140 | 9.56 | F 73% | 1.00 | 0.79 | 0.95 | 0.91 |
| 141 | 9.70 | F 86% | 1.33 | 1.05 | 1.53 | 1.30 |
| 142 | 9.76 | F 78% | 1.00 | 0.60 | 1.28 | 0.96 |
| 143 | 9.87 | F 87% | 0.82 | 0.66 | 0.99 | 0.82 |
| 144 | 9.95 | F 86% | 1.10 | 0.78 | 1.07 | 0.98 |
| 145 | 10.07 | F 57% | 0.93 | 0.58 | 1.04 | 0.85 |
| 146 | 10.20 | F 72% | 0.84 | 0.66 | 1.08 | 0.86 |
| 147 | 10.23 | F 85% | 0.97 | 0.92 | 1.36 | 1.08 |
| 148 | 10.52 | F 73% | 0.73 | 0.40 | 1.11 | 0.75 |
| 149 | 10.59 | F 88% | 1.04 | 0.63 | 1.48 | 1.05 |
| 150 | 10.71 | F 75% | 0.97 | 0.83 | 0.89 | 0.90 |
| 151 | 10.78 | F 64% | 0.73 | 0.57 | 0.87 | 0.72 |
| 152 | 10.86 | F 73% | 0.68 | 0.47 | 0.61 | 0.59 |
| 153 | 11.00 | F 73% | 1.22 | 0.56 | 1.61 | 1.13 |
| 154 | 11.03 | F 71% | 1.10 | 0.75 | 1.49 | 1.12 |
| 155 | 11.20 | F 66% | 1.04 | 0.53 | 1.88 | 1.15 |
| 156 | 11.23 | F 83% | 0.61 | 0.12 | 0.80 | 0.51 |
| 157 | 11.34 | F 81% | 0.72 | 0.20 | 1.13 | 0.68 |
| 158 | 11.69 | F 83% | 1.18 | 0.73 | 1.90 | 1.27 |
| 159 | 11.80 | F 71% | 1.00 | 0.48 | 1.36 | 0.95 |
| 160 | 11.82 | F 79% | 1.25 | 0.62 | 1.45 | 1.11 |
| 161 | 12.05 | F 80% | 1.04 | 0.44 | 0.85 | 0.78 |
| 162 | 12.15 | F 73% | 1.07 | 0.34 | 1.57 | 0.99 |
| 163 | 12.19 | F 83% | 0.84 | 0.51 | 0.90 | 0.75 |
| 164 | 12.47 | F 66% | 1.13 | 0.85 | 1.05 | 1.01 |
| 165 | 12.70 | F 73% | 0.87 | 0.91 | 0.62 | 0.80 |
| 166 | 12.93 | F 65% | 1.02 | 1.07 | 0.35 | 0.81 |
| 167 | 13.17 | F 63% | 0.45 | 0.86 | −0.04 | 0.42 |
| 168 | 13.32 | F 69% | 0.53 | 0.71 | 0.03 | 0.42 |
| 169 | 13.59 | F 82% | 0.90 | 0.63 | 0.91 | 0.82 |
| 170 | 13.85 | F 72% | 0.74 | 0.74 | 0.43 | 0.64 |
| 171 | 14.03 | F 63% | 0.73 | 0.77 | 0.48 | 0.66 |
| 172 | 14.32 | F 73% | 0.73 | 0.75 | 0.42 | 0.63 |
| 173 | 14.36 | F 77% | 0.64 | 0.65 | 0.65 | 0.65 |
| 174 | 14.66 | F 73% | 0.79 | 0.64 | 0.97 | 0.80 |
| 175 | 14.79 | F 81% | 0.98 | 0.59 | 0.90 | 0.82 |
| 176 | 14.90 | F 78% | 0.88 | 0.63 | 0.69 | 0.73 |
| 177 | 15.31 | F 67% | 0.89 | 1.10 | 0.31 | 0.77 |
| 178 | 15.43 | F 68% | 0.82 | 1.10 | 0.40 | 0.77 |
| 179 | 16.92 | F 78% | 0.87 | 0.12 | 1.25 | 0.75 |
| 180 | 17.59 | F 67% | 1.14 | 0.08 | 1.65 | 0.96 |

Over the whole mesh, with the branches numbered by frequency at each wave vector:

| Branch | Range (THz) | Mean γ | Its standard deviation | Heat capacity at 300 K (k) | Mostly |
| --- | --- | --- | --- | --- | --- |
| 1 | 0.27 to 1.24 | 1.27 | 0.55 | 0.998 | Sn 42% |
| 2 | 0.32 to 1.47 | 1.58 | 0.40 | 0.997 | F 39% |
| 3 | 0.50 to 1.67 | 1.41 | 0.63 | 0.996 | Sn 39% |
| 4 | 1.11 to 1.73 | 1.55 | 0.61 | 0.995 | Sn 38% |
| 5 | 1.33 to 1.81 | 1.74 | 0.29 | 0.995 | F 38% |
| 6 | 1.45 to 1.92 | 1.73 | 0.28 | 0.994 | F 38% |
| 7 | 1.62 to 2.01 | 1.90 | 0.24 | 0.993 | F 40% |
| 8 | 1.66 to 2.06 | 1.76 | 0.25 | 0.993 | Sn 40% |
| 9 | 1.71 to 2.13 | 1.68 | 0.21 | 0.992 | Sn 41% |
| 10 | 1.86 to 2.21 | 1.67 | 0.24 | 0.991 | Sn 39% |
| 11 | 1.94 to 2.23 | 1.79 | 0.23 | 0.991 | F 38% |
| 12 | 2.04 to 2.27 | 1.83 | 0.32 | 0.990 | F 39% |
| 13 | 2.11 to 2.34 | 1.83 | 0.23 | 0.989 | F 36% |
| 14 | 2.19 to 2.41 | 1.98 | 0.26 | 0.989 | F 37% |
| 15 | 2.24 to 2.48 | 1.96 | 0.22 | 0.988 | F 36% |
| 16 | 2.31 to 2.52 | 2.04 | 0.22 | 0.988 | F 36% |
| 17 | 2.37 to 2.58 | 2.06 | 0.25 | 0.987 | K 36% |
| 18 | 2.42 to 2.61 | 2.03 | 0.19 | 0.987 | F 36% |
| 19 | 2.46 to 2.69 | 2.03 | 0.25 | 0.986 | K 38% |
| 20 | 2.50 to 2.72 | 2.05 | 0.22 | 0.985 | K 39% |
| 21 | 2.64 to 2.76 | 2.06 | 0.24 | 0.985 | K 39% |
| 22 | 2.70 to 2.81 | 2.08 | 0.20 | 0.984 | K 40% |
| 23 | 2.74 to 2.87 | 2.02 | 0.23 | 0.983 | K 42% |
| 24 | 2.76 to 2.92 | 2.02 | 0.21 | 0.983 | K 41% |
| 25 | 2.84 to 2.95 | 1.99 | 0.16 | 0.982 | K 42% |
| 26 | 2.87 to 2.98 | 1.97 | 0.16 | 0.982 | K 45% |
| 27 | 2.93 to 3.03 | 2.00 | 0.18 | 0.981 | K 46% |
| 28 | 2.95 to 3.08 | 2.02 | 0.17 | 0.981 | K 49% |
| 29 | 3.00 to 3.11 | 1.99 | 0.16 | 0.980 | K 49% |
| 30 | 3.06 to 3.15 | 1.95 | 0.14 | 0.980 | K 47% |
| 31 | 3.10 to 3.19 | 1.96 | 0.15 | 0.979 | K 50% |
| 32 | 3.15 to 3.23 | 1.94 | 0.14 | 0.979 | K 48% |
| 33 | 3.17 to 3.26 | 1.94 | 0.14 | 0.978 | K 49% |
| 34 | 3.21 to 3.30 | 1.96 | 0.14 | 0.978 | K 49% |
| 35 | 3.26 to 3.34 | 1.96 | 0.14 | 0.977 | K 50% |
| 36 | 3.30 to 3.38 | 1.98 | 0.14 | 0.977 | K 49% |
| 37 | 3.32 to 3.42 | 1.95 | 0.13 | 0.976 | K 49% |
| 38 | 3.36 to 3.46 | 1.89 | 0.14 | 0.976 | K 50% |
| 39 | 3.41 to 3.49 | 1.94 | 0.14 | 0.975 | K 50% |
| 40 | 3.43 to 3.52 | 1.91 | 0.14 | 0.974 | K 49% |
| 41 | 3.50 to 3.56 | 1.92 | 0.14 | 0.974 | K 49% |
| 42 | 3.54 to 3.61 | 1.89 | 0.13 | 0.973 | K 50% |
| 43 | 3.56 to 3.64 | 1.92 | 0.16 | 0.973 | K 51% |
| 44 | 3.60 to 3.70 | 1.87 | 0.14 | 0.972 | K 50% |
| 45 | 3.64 to 3.72 | 1.87 | 0.15 | 0.972 | K 51% |
| 46 | 3.66 to 3.77 | 1.85 | 0.15 | 0.971 | K 50% |
| 47 | 3.70 to 3.80 | 1.85 | 0.13 | 0.971 | K 51% |
| 48 | 3.73 to 3.82 | 1.84 | 0.12 | 0.970 | K 50% |
| 49 | 3.77 to 3.86 | 1.82 | 0.14 | 0.970 | K 49% |
| 50 | 3.80 to 3.90 | 1.83 | 0.14 | 0.969 | K 47% |
| 51 | 3.85 to 3.94 | 1.77 | 0.13 | 0.968 | K 47% |
| 52 | 3.90 to 3.98 | 1.77 | 0.14 | 0.968 | K 46% |
| 53 | 3.94 to 4.00 | 1.75 | 0.13 | 0.967 | K 46% |
| 54 | 3.98 to 4.05 | 1.71 | 0.12 | 0.966 | K 47% |
| 55 | 4.03 to 4.10 | 1.69 | 0.11 | 0.966 | K 46% |
| 56 | 4.05 to 4.14 | 1.68 | 0.11 | 0.965 | K 46% |
| 57 | 4.09 to 4.16 | 1.66 | 0.11 | 0.964 | K 44% |
| 58 | 4.14 to 4.22 | 1.62 | 0.12 | 0.964 | F 43% |
| 59 | 4.17 to 4.25 | 1.60 | 0.10 | 0.963 | F 45% |
| 60 | 4.20 to 4.29 | 1.60 | 0.10 | 0.962 | F 45% |
| 61 | 4.23 to 4.38 | 1.58 | 0.14 | 0.962 | F 47% |
| 62 | 4.30 to 4.39 | 1.60 | 0.11 | 0.961 | F 49% |
| 63 | 4.34 to 4.44 | 1.59 | 0.10 | 0.960 | F 50% |
| 64 | 4.39 to 4.48 | 1.55 | 0.12 | 0.959 | F 51% |
| 65 | 4.42 to 4.51 | 1.52 | 0.12 | 0.959 | F 51% |
| 66 | 4.45 to 4.54 | 1.52 | 0.11 | 0.958 | F 51% |
| 67 | 4.51 to 4.59 | 1.49 | 0.10 | 0.957 | F 52% |
| 68 | 4.54 to 4.64 | 1.49 | 0.10 | 0.956 | F 53% |
| 69 | 4.59 to 4.67 | 1.48 | 0.10 | 0.956 | F 53% |
| 70 | 4.63 to 4.72 | 1.49 | 0.10 | 0.955 | F 54% |
| 71 | 4.68 to 4.75 | 1.44 | 0.09 | 0.954 | F 54% |
| 72 | 4.73 to 4.80 | 1.45 | 0.09 | 0.953 | F 53% |
| 73 | 4.77 to 4.85 | 1.45 | 0.08 | 0.952 | F 56% |
| 74 | 4.80 to 4.89 | 1.40 | 0.08 | 0.951 | F 54% |
| 75 | 4.84 to 4.95 | 1.41 | 0.09 | 0.950 | F 58% |
| 76 | 4.88 to 4.99 | 1.38 | 0.09 | 0.949 | F 59% |
| 77 | 4.95 to 5.05 | 1.34 | 0.08 | 0.948 | F 61% |
| 78 | 5.00 to 5.09 | 1.37 | 0.07 | 0.947 | F 62% |
| 79 | 5.05 to 5.15 | 1.33 | 0.08 | 0.946 | F 61% |
| 80 | 5.10 to 5.19 | 1.33 | 0.08 | 0.945 | F 60% |
| 81 | 5.16 to 5.24 | 1.33 | 0.07 | 0.944 | F 61% |
| 82 | 5.21 to 5.29 | 1.31 | 0.08 | 0.943 | F 62% |
| 83 | 5.26 to 5.33 | 1.29 | 0.08 | 0.942 | F 61% |
| 84 | 5.29 to 5.39 | 1.27 | 0.08 | 0.941 | F 59% |
| 85 | 5.34 to 5.43 | 1.28 | 0.09 | 0.940 | F 61% |
| 86 | 5.38 to 5.48 | 1.29 | 0.08 | 0.939 | F 61% |
| 87 | 5.43 to 5.51 | 1.25 | 0.07 | 0.939 | F 62% |
| 88 | 5.48 to 5.56 | 1.24 | 0.08 | 0.938 | F 64% |
| 89 | 5.51 to 5.60 | 1.23 | 0.08 | 0.937 | F 66% |
| 90 | 5.56 to 5.68 | 1.23 | 0.07 | 0.935 | F 67% |
| 91 | 5.61 to 5.74 | 1.22 | 0.07 | 0.934 | F 67% |
| 92 | 5.64 to 5.78 | 1.15 | 0.09 | 0.933 | F 68% |
| 93 | 5.73 to 5.83 | 1.13 | 0.06 | 0.932 | F 68% |
| 94 | 5.78 to 5.87 | 1.13 | 0.08 | 0.931 | F 69% |
| 95 | 5.84 to 5.92 | 1.14 | 0.07 | 0.929 | F 67% |
| 96 | 5.89 to 5.96 | 1.16 | 0.07 | 0.928 | F 68% |
| 97 | 5.93 to 6.03 | 1.11 | 0.08 | 0.927 | F 71% |
| 98 | 5.98 to 6.07 | 1.10 | 0.06 | 0.926 | F 72% |
| 99 | 6.02 to 6.13 | 1.06 | 0.08 | 0.925 | F 72% |
| 100 | 6.09 to 6.20 | 1.06 | 0.07 | 0.923 | F 73% |
| 101 | 6.14 to 6.26 | 1.03 | 0.09 | 0.922 | F 73% |
| 102 | 6.21 to 6.33 | 1.05 | 0.07 | 0.920 | F 74% |
| 103 | 6.30 to 6.39 | 1.03 | 0.07 | 0.918 | F 74% |
| 104 | 6.35 to 6.47 | 1.01 | 0.07 | 0.917 | F 74% |
| 105 | 6.39 to 6.51 | 1.05 | 0.10 | 0.916 | F 74% |
| 106 | 6.44 to 6.56 | 1.04 | 0.09 | 0.914 | F 74% |
| 107 | 6.50 to 6.65 | 1.03 | 0.09 | 0.913 | F 75% |
| 108 | 6.59 to 6.71 | 0.99 | 0.07 | 0.911 | F 75% |
| 109 | 6.66 to 6.79 | 0.96 | 0.08 | 0.909 | F 76% |
| 110 | 6.70 to 6.83 | 1.01 | 0.08 | 0.907 | F 77% |
| 111 | 6.78 to 6.89 | 1.00 | 0.07 | 0.906 | F 78% |
| 112 | 6.86 to 6.96 | 0.96 | 0.08 | 0.904 | F 79% |
| 113 | 6.90 to 7.02 | 0.98 | 0.08 | 0.903 | F 80% |
| 114 | 6.98 to 7.16 | 0.94 | 0.07 | 0.900 | F 81% |
| 115 | 7.06 to 7.22 | 0.92 | 0.06 | 0.898 | F 82% |
| 116 | 7.13 to 7.27 | 0.92 | 0.07 | 0.896 | F 81% |
| 117 | 7.18 to 7.34 | 0.94 | 0.07 | 0.894 | F 81% |
| 118 | 7.31 to 7.42 | 0.94 | 0.08 | 0.892 | F 82% |
| 119 | 7.40 to 7.53 | 0.93 | 0.09 | 0.890 | F 81% |
| 120 | 7.46 to 7.63 | 0.90 | 0.07 | 0.887 | F 82% |
| 121 | 7.53 to 7.69 | 0.93 | 0.08 | 0.885 | F 84% |
| 122 | 7.62 to 7.77 | 0.88 | 0.07 | 0.882 | F 84% |
| 123 | 7.71 to 7.94 | 0.97 | 0.09 | 0.879 | F 84% |
| 124 | 7.85 to 8.05 | 0.97 | 0.06 | 0.876 | F 86% |
| 125 | 7.93 to 8.17 | 0.94 | 0.08 | 0.873 | F 85% |
| 126 | 8.03 to 8.23 | 0.89 | 0.09 | 0.871 | F 87% |
| 127 | 8.12 to 8.33 | 0.88 | 0.09 | 0.868 | F 86% |
| 128 | 8.23 to 8.43 | 0.90 | 0.13 | 0.865 | F 83% |
| 129 | 8.31 to 8.54 | 0.96 | 0.11 | 0.862 | F 84% |
| 130 | 8.39 to 8.62 | 1.00 | 0.15 | 0.859 | F 82% |
| 131 | 8.47 to 8.72 | 0.95 | 0.12 | 0.856 | F 82% |
| 132 | 8.64 to 8.83 | 0.90 | 0.11 | 0.852 | F 81% |
| 133 | 8.76 to 8.97 | 0.88 | 0.09 | 0.848 | F 81% |
| 134 | 8.90 to 9.10 | 0.91 | 0.11 | 0.844 | F 81% |
| 135 | 9.01 to 9.22 | 0.93 | 0.11 | 0.840 | F 83% |
| 136 | 9.12 to 9.31 | 1.11 | 0.09 | 0.837 | F 84% |
| 137 | 9.27 to 9.39 | 1.02 | 0.11 | 0.833 | F 80% |
| 138 | 9.36 to 9.48 | 0.99 | 0.09 | 0.831 | F 81% |
| 139 | 9.42 to 9.57 | 0.99 | 0.10 | 0.828 | F 81% |
| 140 | 9.52 to 9.72 | 0.99 | 0.09 | 0.825 | F 77% |
| 141 | 9.61 to 9.79 | 1.02 | 0.13 | 0.822 | F 80% |
| 142 | 9.71 to 9.86 | 1.05 | 0.14 | 0.818 | F 80% |
| 143 | 9.83 to 9.96 | 0.97 | 0.13 | 0.815 | F 79% |
| 144 | 9.93 to 10.05 | 1.02 | 0.12 | 0.812 | F 79% |
| 145 | 10.01 to 10.18 | 0.96 | 0.17 | 0.808 | F 79% |
| 146 | 10.10 to 10.32 | 0.93 | 0.13 | 0.804 | F 78% |
| 147 | 10.23 to 10.42 | 0.84 | 0.16 | 0.801 | F 77% |
| 148 | 10.36 to 10.56 | 0.81 | 0.11 | 0.796 | F 76% |
| 149 | 10.52 to 10.72 | 0.78 | 0.17 | 0.791 | F 78% |
| 150 | 10.69 to 10.84 | 0.75 | 0.18 | 0.786 | F 80% |
| 151 | 10.78 to 10.98 | 0.95 | 0.24 | 0.782 | F 80% |
| 152 | 10.86 to 11.03 | 0.91 | 0.20 | 0.779 | F 75% |
| 153 | 10.97 to 11.14 | 1.09 | 0.21 | 0.776 | F 77% |
| 154 | 11.03 to 11.24 | 1.00 | 0.15 | 0.772 | F 74% |
| 155 | 11.16 to 11.35 | 0.83 | 0.15 | 0.768 | F 76% |
| 156 | 11.26 to 11.46 | 0.83 | 0.12 | 0.764 | F 75% |
| 157 | 11.36 to 11.62 | 0.86 | 0.14 | 0.760 | F 76% |
| 158 | 11.51 to 11.79 | 0.97 | 0.17 | 0.755 | F 78% |
| 159 | 11.72 to 11.89 | 1.16 | 0.15 | 0.749 | F 70% |
| 160 | 11.84 to 12.05 | 1.07 | 0.16 | 0.745 | F 71% |
| 161 | 12.00 to 12.19 | 0.83 | 0.16 | 0.739 | F 75% |
| 162 | 12.13 to 12.31 | 0.92 | 0.12 | 0.735 | F 75% |
| 163 | 12.21 to 12.47 | 0.87 | 0.11 | 0.729 | F 72% |
| 164 | 12.47 to 12.72 | 0.74 | 0.10 | 0.721 | F 74% |
| 165 | 12.66 to 12.94 | 0.73 | 0.10 | 0.713 | F 69% |
| 166 | 12.84 to 13.08 | 0.75 | 0.12 | 0.707 | F 69% |
| 167 | 12.96 to 13.41 | 0.62 | 0.11 | 0.697 | F 74% |
| 168 | 13.32 to 13.70 | 0.53 | 0.10 | 0.689 | F 77% |
| 169 | 13.59 to 13.88 | 0.68 | 0.11 | 0.679 | F 78% |
| 170 | 13.76 to 14.07 | 0.69 | 0.08 | 0.673 | F 74% |
| 171 | 13.94 to 14.20 | 0.63 | 0.06 | 0.666 | F 71% |
| 172 | 14.18 to 14.47 | 0.67 | 0.05 | 0.658 | F 69% |
| 173 | 14.35 to 14.61 | 0.73 | 0.06 | 0.650 | F 75% |
| 174 | 14.57 to 14.86 | 0.74 | 0.06 | 0.644 | F 74% |
| 175 | 14.78 to 14.96 | 0.70 | 0.09 | 0.637 | F 73% |
| 176 | 14.89 to 15.10 | 0.77 | 0.05 | 0.633 | F 77% |
| 177 | 15.33 to 15.68 | 0.78 | 0.03 | 0.616 | F 69% |
| 178 | 15.45 to 16.30 | 0.71 | 0.05 | 0.607 | F 62% |
| 179 | 16.89 to 16.95 | 0.74 | 0.01 | 0.562 | F 78% |
| 180 | 17.57 to 17.91 | 0.95 | 0.01 | 0.535 | F 66% |

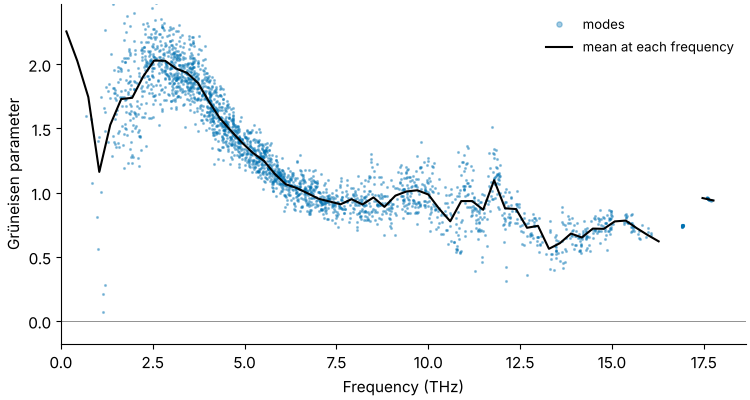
The volume Grüneisen parameters of 2,500 modes of S57 picked at random from the mesh, of which 12 lie outside the plot. A positive one softens as the crystal swells. Modes with a negative one hold 0.0% of the heat capacity at 300 K.

#### Expansion to first order

Warming at a fixed cell builds up a thermal pressure, positive in compression, whose slope with temperature is Σ c·γᵢ/V over the modes, where c is a mode's heat capacity. Letting the cell yield turns that into α = S·Σ c·γ/V. At 300 K, Cv = 2.6795 k per atom and V = 14.640 Å³ per atom, so Cv/V = 2.5269 MPa/K.

| Direction | γ, weighted by heat capacity | Thermal pressure's slope (MPa/K) | α (10⁻⁶/K) |
| --- | --- | --- | --- |
| xx | 1.334 | 3.370 | 27.11 |
| yy | 1.337 | 3.378 | 27.89 |
| zz | 1.389 | 3.510 | 23.65 |
| yz | 0.115 | 0.292 | 2.53 |
| xz | −0.105 | −0.265 | 3.61 |
| xy | 0.057 | 0.143 | 6.43 |

The first three add up to a volume coefficient of 78.7×10⁻⁶/K, and the shears are engineering strains. The tensor's principal values are 22.9, 24.4, 31.3×10⁻⁶/K. Zero-point motion alone swells the static cell by 1.12% in volume. The heat capacity at constant pressure adds T·V·α·C·α, which is 0.0857 k per atom at 300 K.

| T (K) | γ = αBV/Cv | α along a (10⁻⁶/K) | along b | along c | α volume | Volume over the static one (%) | Cp (J/(K mol of atoms)) |
| --- | --- | --- | --- | --- | --- | --- | --- |
| 30 | 1.797 | 4.28 | 5.47 | 2.83 | 10.31 | 1.129 | 2.139 |
| 40 | 1.770 | 7.07 | 8.87 | 5.30 | 18.32 | 1.143 | 3.865 |
| 50 | 1.721 | 9.68 | 12.05 | 7.75 | 26.12 | 1.166 | 5.673 |
| 75 | 1.601 | 14.75 | 18.07 | 12.79 | 41.84 | 1.252 | 9.793 |
| 100 | 1.514 | 18.21 | 21.81 | 16.37 | 52.61 | 1.371 | 13.064 |
| 125 | 1.453 | 20.66 | 24.21 | 18.94 | 60.09 | 1.512 | 15.587 |
| 150 | 1.411 | 22.46 | 25.84 | 20.82 | 65.44 | 1.669 | 17.528 |
| 200 | 1.360 | 24.83 | 27.85 | 23.26 | 72.27 | 2.015 | 20.203 |
| 250 | 1.333 | 26.23 | 28.98 | 24.70 | 76.22 | 2.387 | 21.877 |
| 300 | 1.316 | 27.11 | 29.67 | 25.60 | 78.66 | 2.775 | 22.991 |
| 350 | 1.306 | 27.70 | 30.11 | 26.19 | 80.26 | 3.172 | 23.778 |
| 400 | 1.299 | 28.10 | 30.42 | 26.60 | 81.35 | 3.577 | 24.366 |
| 450 | 1.294 | 28.39 | 30.63 | 26.89 | 82.12 | 3.985 | 24.828 |
| 500 | 1.290 | 28.60 | 30.79 | 27.10 | 82.70 | 4.398 | 25.206 |
| 600 | 1.285 | 28.88 | 31.00 | 27.39 | 83.46 | 5.229 | 25.808 |
| 700 | 1.283 | 29.06 | 31.13 | 27.57 | 83.93 | 6.066 | 26.288 |

Under 30 K the mesh is too coarse for the few modes that count. By 800 K the strain from warming has passed 1.7% in the mean or 3% in one direction, and a theory of first order gives no value.

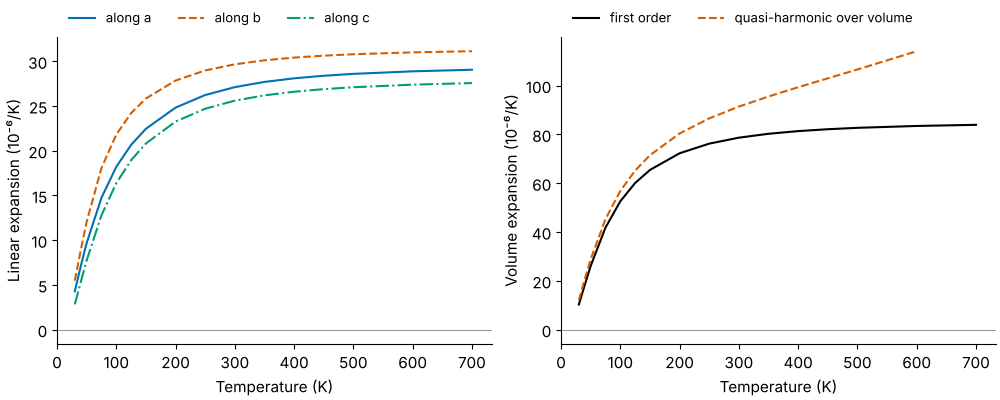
The coefficients of thermal expansion of S57, along the conventional cell's axes to first order (left) and of its volume (right). The first-order curves end before the strain from warming passes 1.7% in the mean or 3% in one direction. The quasi-harmonic curve ends where its least free energy leaves the volumes in the fit, or at 1,000 K.

#### The quasi-harmonic approximation over volume

At each of these volumes the cell's shape and the atoms were relaxed in the static potential, and the phonons were calculated again. Energies are in meV per atom, the static one being measured from the static minimum.

| Change (%) | Volume (Å³/atom) | Static energy | Static pressure (GPa) | Lowest mode (THz) | Mean (THz) | Phonons' free energy at 0 K | 300 K | 600 K | 900 K | In the fit |
| --- | --- | --- | --- | --- | --- | --- | --- | --- | --- | --- |
| −3.5 | 14.128 | 2.58 | 1.678 | 0.29 | 6.889 | 42.73 | −0.08 | −115.13 | −269.16 | yes |
| −2.0 | 14.348 | 0.81 | 0.909 | 0.28 | 6.774 | 42.02 | −1.73 | −118.21 | −273.72 | yes |
| −1.0 | 14.494 | 0.20 | 0.438 | 0.28 | 6.701 | 41.57 | −2.81 | −120.24 | −276.72 | yes |
| 0.0 | 14.640 | 0.00 | 0.000 | 0.27 | 6.629 | 41.13 | −3.91 | −122.31 | −279.78 | yes |
| 1.0 | 14.787 | 0.19 | −0.408 | 0.26 | 6.561 | 40.70 | −4.97 | −124.30 | −282.74 | yes |
| 2.0 | 14.933 | 0.74 | −0.786 | 0.26 | 6.495 | 40.29 | −6.02 | −126.29 | −285.69 | yes |
| 3.5 | 15.153 | 2.17 | −1.301 | 0.24 | 6.401 | 39.71 | −7.57 | −129.24 | −290.07 | yes |
| 5.0 | 15.372 | 4.27 | −1.750 | 0.23 | 6.314 | 39.17 | −9.10 | −132.16 | −294.41 | yes |
| 7.0 | 15.665 | 7.94 | −2.240 | 0.20 | 6.212 | 38.54 | −11.05 | −135.91 | −299.99 | yes |
| 9.5 | 16.031 | 13.54 | −2.596 | 0.06i | 6.129 | 38.02 | −13.11 | −139.90 | −305.92 | no |

Modes that are imaginary or under 0.1 THz are left out of the sums, and take their entropy with them. So the fit uses the longest run of volumes round the static one in which a real lowest mode keeps a third of its frequency, the share that is left out changes by under 0.05%, the cell relaxed, and the results lie on smooth curves.

The static energy is fitted by a third-order Birch–Murnaghan curve, which gives the calculated pressures within 0.03 GPa, and the phonons' free energy by a parabola, which misses it at 300 K by at most 0.016 meV per atom. Their sum F is least at the equilibrium volume. There B = V·∂²F/∂V², α = (∂s/∂V)/B with s the entropy, and Cp = Cv + T·V·B·α².

| T (K) | Volume (Å³/atom) | B (GPa) | α volume (10⁻⁶/K) | The same to first order | Cp (J/(K mol of atoms)) |
| --- | --- | --- | --- | --- | --- |
| 0 | 14.8021 | 41.1 | 0.0 | 0.0 | 0.000 |
| 50 | 14.8098 | 40.8 | 28.8 | 26.1 | 5.835 |
| 75 | 14.8240 | 40.4 | 45.3 | 41.8 | 9.977 |
| 100 | 14.8429 | 39.9 | 56.9 | 52.6 | 13.253 |
| 125 | 14.8655 | 39.5 | 65.2 | 60.1 | 15.777 |
| 150 | 14.8913 | 39.0 | 71.5 | 65.4 | 17.719 |
| 200 | 14.9482 | 37.9 | 80.4 | 72.3 | 20.395 |
| 250 | 15.0108 | 36.9 | 86.6 | 76.2 | 22.079 |
| 300 | 15.0777 | 35.8 | 91.4 | 78.7 | 23.213 |
| 350 | 15.1484 | 34.8 | 95.5 | 80.3 | 24.032 |
| 400 | 15.2222 | 33.7 | 99.3 | 81.3 | 24.665 |
| 450 | 15.2994 | 32.6 | 103.0 | 82.1 | 25.184 |
| 500 | 15.3797 | 31.6 | 106.6 | 82.7 | 25.632 |
| 600 | 15.5504 | 29.4 | 114.1 | 83.5 | 26.419 |

By 700 K the least free energy has left the volumes in the fit, and no value is given.

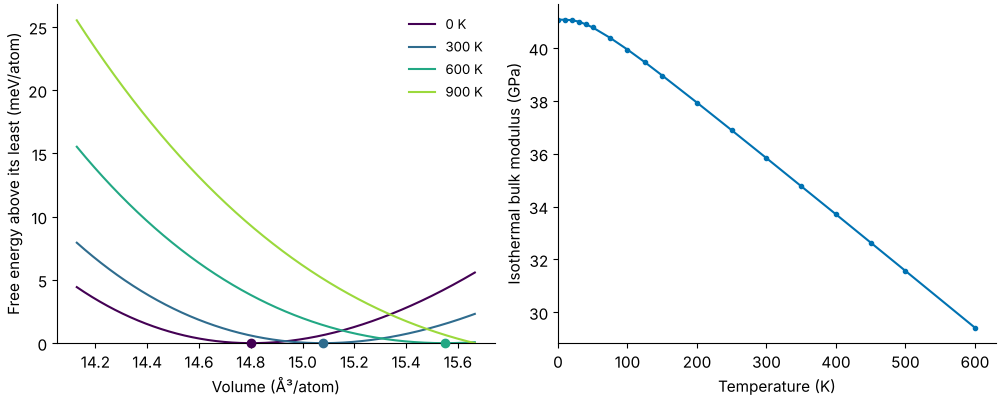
The fitted quasi-harmonic free energy of S57 against volume, each curve measured from its own lowest value, with a dot on each minimum that lies inside the range (left). The bulk modulus is the curvature at the minimum (right).

#### Error bars

The first-order calculation was repeated with a supercell of 1200 atoms, a mesh of 6×4×4 and strains of ±1.0%. Its lowest mode is 0.29 THz. At 300 K the two runs give the following.

| Run | α along a (10⁻⁶/K) | along b | along c | α volume | γ = αBV/Cv | Static B (GPa) | Cp (J/(K mol of atoms)) | Entropy (J/(K mol of atoms)) |
| --- | --- | --- | --- | --- | --- | --- | --- | --- |
| Main | 27.11 | 29.67 | 25.60 | 78.66 | 1.32 | 42.28 | 22.99 | 29.14 |
| Repeated | 27.24 | 29.21 | 25.67 | 78.59 | 1.32 | 42.33 | 22.99 | 29.14 |

The fit over volume was repeated without an outer volume.

| Fit | B (GPa) | α volume (10⁻⁶/K) |
| --- | --- | --- |
| All volumes | 35.83 | 91.40 |
| Without the smallest | 35.95 | 91.11 |
| Without the largest | 36.03 | 91.24 |

The potential was tested against r²SCAN+rVV10 in a cell of 60 atoms of S57, at rest and with every atom moved at random by about 0.06 Å along each axis, one way and then the opposite way. The part of the forces that changes sign is harmonic, and the part that keeps its sign is anharmonic.

| Part | DFT's rms force (eV/Å) | The potential's over DFT's, by least squares | Rms miss |
| --- | --- | --- | --- |
| Harmonic | 0.5876 | 0.99 | 4% |
| Anharmonic | 0.1665 | 0.99 | 2% |

Scaling each set of constants to match DFT gives a further row. The expansion goes as the cubic constants over the square of the harmonic ones, γ as their plain ratio, B as the harmonic ones, and the entropy as −1.5R times their logarithm.

| Value | Source | Arithmetic | Change |
| --- | --- | --- | --- |
| Volume expansion, first order (10⁻⁶/K) | supercell, mesh and strain | 78.59 − 78.66 | −0.07 |
| Volume expansion, first order (10⁻⁶/K) | the two theories | 91.40 − 78.66 | 12.74 |
| Volume expansion, first order (10⁻⁶/K) | the potential against DFT | 78.66 × (0.99²/0.99 − 1) | −0.79 |
| Volume expansion, quasi-harmonic over volume (10⁻⁶/K) | the two theories | 78.66 − 91.40 | −12.74 |
| Volume expansion, quasi-harmonic over volume (10⁻⁶/K) | the fit's range | 91.11 − 91.40 | −0.29 |
| Volume expansion, quasi-harmonic over volume (10⁻⁶/K) | the potential against DFT | 91.40 × (0.99²/0.99 − 1) | −0.91 |
| Grüneisen parameter, αBV/Cv | supercell, mesh and strain | 1.32 − 1.32 | 0.00 |
| Grüneisen parameter, αBV/Cv | the two theories | 12.74 × 0.0167, which is BV/Cv in 10⁶ K | 0.21 |
| Grüneisen parameter, αBV/Cv | the potential against DFT | 1.32 × (0.99/0.99 − 1) | 0.00 |
| Cp (J/(K mol of atoms)) | supercell, mesh and strain | 22.99 − 22.99 | 0.00 |
| Cp (J/(K mol of atoms)) | the expansion's bar | 2 × 12.76/78.66 × 0.71, which is Cp − Cv | 0.23 |
| Vibrational entropy (J/(K mol of atoms)) | supercell, mesh and strain | 29.14 − 29.14 | 0.00 |
| Vibrational entropy (J/(K mol of atoms)) | the potential against DFT | 1.5R × ln 0.99 | −0.13 |
| Static bulk modulus (GPa) | supercell, mesh and strain | 42.33 − 42.28 | 0.05 |
| Static bulk modulus (GPa) | the potential against DFT | 42.28 × (1/0.99 − 1) | 0.43 |
| Bulk modulus, quasi-harmonic over volume (GPa) | the fit's range | 36.03 − 35.83 | 0.20 |
| Bulk modulus, quasi-harmonic over volume (GPa) | the potential against DFT | 35.83 × (1/0.99 − 1) | 0.36 |

A value's bar is the root of the sum of the squares of its changes, and at least one in the last place that is printed.

### The polymorph's values

| At 300 K | Value | Error bar | The bar covers |
| --- | --- | --- | --- |
| Volume expansion, first order (10⁻⁶/K) | 78.7 | ±12.8 | supercell, mesh and strain; the two theories; the potential against DFT |
| Volume expansion, quasi-harmonic over volume (10⁻⁶/K) | 91.4 | ±12.8 | the two theories; the fit's range; the potential against DFT |
| Grüneisen parameter, αBV/Cv | 1.32 | ±0.21 | supercell, mesh and strain; the two theories; the potential against DFT |
| Cp (J/(K mol of atoms)) | 22.99 | ±0.23 | supercell, mesh and strain; the expansion's bar |
| Vibrational entropy (J/(K mol of atoms)) | 29.14 | ±0.13 | supercell, mesh and strain; the potential against DFT |
| Static bulk modulus (GPa) | 42.3 | ±0.4 | supercell, mesh and strain; the potential against DFT |
| Bulk modulus, quasi-harmonic over volume (GPa) | 35.8 | ±0.4 | the fit's range; the potential against DFT |
| Cp (J/(g K)) | 0.676 | ±0.007 | supercell, mesh and strain; the expansion's bar |
| Debye temperature of the hot limit, from the mean square frequency (K) | 472 | not calculated | nothing |

The linear expansion of S57 at 300 K, to first order and in 10⁻⁶/K, is:

| Run | Along a | Along b | Along c | Least principal value | Middle | Greatest |
| --- | --- | --- | --- | --- | --- | --- |
| Main | 27.1 | 29.7 | 25.6 | 22.9 | 24.4 | 31.3 |
| Repeated with other settings | 27.2 | 29.2 | 25.7 | 22.6 | 24.9 | 31.0 |

As a test, six supercells were drawn from the harmonic phonons' own distribution of displacements, with zero-point motion. This is the rms force that the harmonic constants miss in them, as a share of the whole, at the first of 100, 300 and 600 K where it passes 40%. The test's supercell is smaller than the phonons', and has harmonic constants of its own. A large share need not shift an element's mean frequency much.

| T (K) | All atoms of S57 | F | Mg | K | Zn | Sn |
| --- | --- | --- | --- | --- | --- | --- |
| 600 | 48% | 48% | 41% | 59% | 45% | 41% |

No bar covers anharmonicity beyond the quasi-harmonic level or the functional's error. The test against DFT enters only as overall ratios of the forces in a fixed cell, and strains nothing, so the potential's error can be far over these bars, most of all in the bulk modulus. In S57 48% of the rms force at 600 K isn't harmonic, so its values at that temperature and above are rough. No separate long-range electric term is added to the phonons, so the splitting of longitudinal from transverse optical modes is missing at Γ and rough near it. Values above room temperature assume that the phase survives.

## Optical properties of K12Mg4Zn3Sn5F36 in polymorph S57

It is one ordered structure, in space group P1.

#### Set-up

The cell has 60 atoms, and these vectors in Å, which fix the axes x, y and z and all fractional coordinates: a₁ = (7.0616, -0.0144, -0.0151); a₂ = (3.3474, 10.7115, -0.0099); a₃ = (2.1011, 3.2073, 11.4946). The ground state is that of r²SCAN+rVV10 in VASP, at 600 eV on a 3×2×2 mesh, with 474 valence electrons.

```
       N       E                     dE             d eps       ncg     rms          rms(c)
DAV:   1    -0.546406935974E+03   -0.54641E+03   -0.29321E+01  8888   0.807E+01    0.108E+01
DAV:   2    -0.543866263647E+03    0.25407E+01   -0.86484E+00  9008   0.455E+01    0.298E+00
DAV:   3    -0.544018922407E+03   -0.15266E+00   -0.46729E+00  9344   0.122E+01    0.252E+00
DAV:   4    -0.543984367220E+03    0.34555E-01   -0.52292E-01  9288   0.879E+00    0.105E+00
DAV:   5    -0.543990365971E+03   -0.59988E-02   -0.66379E-02  9200   0.269E+00    0.453E-01
DAV:   6    -0.543989189777E+03    0.11762E-02   -0.15310E-02  7568   0.223E+00    0.163E-01
DAV:   7    -0.543988726122E+03    0.46366E-03   -0.60418E-03  7376   0.150E+00    0.845E-02
DAV:   8    -0.543989377418E+03   -0.65130E-03   -0.83911E-03  8584   0.413E-01    0.166E-01
DAV:   9    -0.543989484230E+03   -0.10681E-03   -0.73629E-04  7744   0.244E-01    0.186E-01
DAV:  10    -0.543989008951E+03    0.47528E-03   -0.28342E-04  5608   0.416E-01    0.131E-01
DAV:  11    -0.543988791659E+03    0.21729E-03   -0.12053E-03  7576   0.212E-01    0.850E-02
DAV:  12    -0.543988773859E+03    0.17800E-04   -0.57143E-05  4192   0.106E-01
   1 F= -.54398877E+03 E0= -.54398877E+03  d E =-.162018E-27
```

Its density was then held while many empty bands were found on other meshes. ε₂ is the sum of the squared dipoles of all the vertical transitions at each energy, integrated by tetrahedra, and ε₁ follows from it by the Kramers–Kronig relation. This treats electrons and holes as independent, so it has no excitons, no local fields and no transitions that need a phonon. These are the optical run's main settings.

```
ENCUT = 600
NBANDS = 483
ISMEAR = -5
SIGMA = 0.03
METAGGA = R2SCAN
LUSE_VDW = True
BPARAM = 11.95
CPARAM = 0.0093
ICHARG = 11
LOPTICS = True
OMEGAMAX = 120
NEDOS = 12001
CSHIFT = 1e-06
```

#### Convergence

On the 2×2×2 mesh VASP's real part begins with the static tensor:

```
  frequency dependent      REAL DIELECTRIC FUNCTION (independent particle, no local field effects) density-density
     E(ev)        X           Y           Z          XY          YZ          ZX
    0.000000    2.448121    2.494396    2.507636    0.038442   -0.013991   -0.086986
```

On the 3×2×2 mesh VASP's real part begins with the static tensor:

```
  frequency dependent      REAL DIELECTRIC FUNCTION (independent particle, no local field effects) density-density
     E(ev)        X           Y           Z          XY          YZ          ZX
    0.000000    2.453801    2.500106    2.517241    0.039212   -0.016508   -0.089924
```

| Mesh | Distinct points | Bands | Complete to (eV) | Least direct gap (eV) | ε₁(0) along x | Along y | Along z | Mean |
| --- | --- | --- | --- | --- | --- | --- | --- | --- |
| 2×2×2 | 8 | 496 | 24.97 | 4.044 | 2.448 | 2.494 | 2.508 | 2.483 |
| 3×2×2 | 8 | 496 | 25.01 | 4.044 | 2.454 | 2.500 | 2.517 | 2.490 |

A run is complete up to its top band's lowest level, measured from the valence top. VASP rounds the number of bands up to suit its processors, so two meshes can have unlike numbers. The finer mesh is the one used from here on. As a check, the static limit was also summed directly from the dipoles at the mesh's points, as ε = 1 + (8π e²/V) Σ w r²/ΔE, where r² is the squared dipole as a mean over x, y and z, with e² = 14.400 eV Å, V = 870.42 Å³ and w each point's weight with its spins. That gives 2.485, against 2.490 from VASP. Up to 22 eV, where both runs are complete, this sum is 2.272 on the coarser mesh and 2.272 on the finer. The table shows how this sum and the oscillator strengths build up with the transitions' energy.

| Up to (eV) | ε₁(0) so far | Electrons' worth of strength |
| --- | --- | --- |
| 5 | 1.161 | 2.14 |
| 6 | 1.324 | 5.22 |
| 7 | 1.443 | 8.37 |
| 8 | 1.526 | 11.32 |
| 9 | 1.609 | 15.11 |
| 10 | 1.679 | 19.06 |
| 11 | 1.743 | 23.53 |
| 12 | 1.811 | 29.23 |
| 14 | 1.928 | 41.59 |
| 16 | 2.021 | 54.78 |
| 18 | 2.094 | 68.03 |
| 20 | 2.165 | 84.23 |
| 22 | 2.272 | 114.09 |
| 24 | 2.392 | 153.91 |
| 26 | 2.435 | 170.69 |
| 28 | 2.460 | 181.98 |
| 30 | 2.468 | 186.51 |
| all | 2.485 | 200.93 |

A complete set of bands would give about the cell's 474 electrons, so 273 are missing, all in transitions above 25.01 eV. One electron's strength at the energy ΔE adds (4π e² ħ²/mV)/ΔE² = 1.58 eV²/ΔE² to the static permittivity. So the permittivity here is too low, by at most 273 × 1.58/25.01² = 0.69, and by less as far as those transitions lie higher.

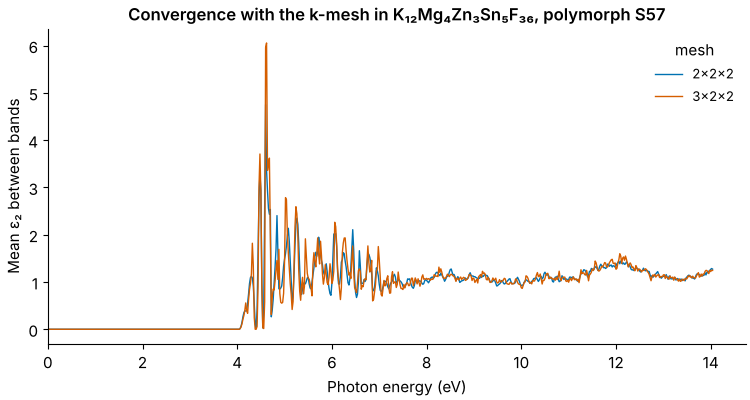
The mean ε₂ of transitions between bands on each k-mesh, as calculated, with no shift and no further smoothing.

#### The gap

The band edges were sought on the finer mesh and in a further run at the held density, at Γ and at the band edges' own points. These are VASP's levels in eV round the gap, where the edges and the least direct gap lie.

```
 k-point     2 :       0.2500    0.3333    0.0000
  band No.  band energies     occupation
    236       1.9053      2.00000
    237       2.0652      2.00000
    238       6.2391      0.00000
    239       6.5211      0.00000
 k-point     1 :       0.0000    0.5000    0.5000
  band No.  band energies     occupation
    236       1.8922      2.00000
    237       2.0362      2.00000
    238       6.0801      0.00000
    239       6.5710      0.00000
```

So r²SCAN+rVV10 has the valence top at (0.25, 0.333, 0) and the conduction bottom at (0, 0.5, 0.5), and its gap is 6.0801 − 2.0652 = 4.015 eV. The least direct gap is 4.044 eV, at (0, 0.5, 0.5).

A semilocal functional tends to make gaps too narrow, so the levels were calculated again in the hybrid HSE06. A gap needs fewer k-points than a spectrum does. It was run at 500 eV on a 2×2×1 mesh, with the band edges' own points added at no weight where the mesh lacks them. r²SCAN was run first with the same settings and no rVV10, to give the starting orbitals and a gap to compare with.

```
 k-point     5 :       0.2500    0.3333    0.0000
  band No.  band energies     occupation
    236       1.9195      2.00000
    237       2.0780      2.00000
    238       6.3107      0.00000
    239       6.5636      0.00000
 k-point     6 :       0.0000    0.3333    0.5000
  band No.  band energies     occupation
    236       1.9177      2.00000
    237       2.0497      2.00000
    238       6.1748      0.00000
    239       6.6197      0.00000
```

Its gap is 6.1748 − 2.0780 = 4.097 eV, and its least direct gap among these few points 4.125 eV. The hybrid then took these settings and cycles.

```
ENCUT = 500
NBANDS = 256
GGA = PE
LHFCALC = True
HFSCREEN = 0.20787
PRECFOCK = Fast
```

```
       N       E                     dE             d eps       ncg     rms          rms(c)
DAV:   1    -0.364082422663E+03   -0.36408E+03   -0.70277E+00  5992   0.348E+01    0.271E+00
DAV:   2    -0.364199864743E+03   -0.11744E+00   -0.86855E-01  6144   0.673E+00    0.297E+00
DAV:   3    -0.364211222738E+03   -0.11358E-01   -0.83193E-02  5400   0.240E+00    0.237E+00
DAV:   4    -0.364213681852E+03   -0.24591E-02   -0.16259E-02  4848   0.129E+00    0.185E+00
DAV:   5    -0.364214638603E+03   -0.95675E-03   -0.27133E-03  2128   0.556E-01    0.139E+00
DAV:   6    -0.364215161890E+03   -0.52329E-03   -0.17575E-03  2000   0.508E-01    0.105E+00
DAV:   7    -0.364215513848E+03   -0.35196E-03   -0.14585E-03  1960   0.447E-01
   1 F= -.36421551E+03 E0= -.36421551E+03  d E =-.112523E-18
```

These are its levels at every point that was run.

```
 k-point     1 :       0.0000    0.0000    0.0000
  band No.  band energies     occupation
    236       1.4973      2.00000
    237       1.6274      2.00000
    238       6.5427      0.00000
    239       6.7980      0.00000
 k-point     2 :       0.5000    0.0000    0.0000
  band No.  band energies     occupation
    236       1.4759      2.00000
    237       1.6250      2.00000
    238       6.5739      0.00000
    239       6.7961      0.00000
 k-point     3 :       0.0000    0.5000    0.0000
  band No.  band energies     occupation
    236       1.4353      2.00000
    237       1.6326      2.00000
    238       6.5990      0.00000
    239       6.8146      0.00000
 k-point     4 :       0.5000    0.5000    0.0000
  band No.  band energies     occupation
    236       1.4706      2.00000
    237       1.6212      2.00000
    238       6.6455      0.00000
    239       6.7096      0.00000
 k-point     5 :       0.2500    0.3333    0.0000
  band No.  band energies     occupation
    236       1.4650      2.00000
    237       1.6317      2.00000
    238       6.6295      0.00000
    239       6.7641      0.00000
 k-point     6 :       0.0000    0.3333    0.5000
  band No.  band energies     occupation
    236       1.4643      2.00000
    237       1.6051      2.00000
    238       6.4903      0.00000
    239       6.8233      0.00000
```

The valence top lies at (0, 0.5, 0) and the conduction bottom at (0, 0.333, 0.5), so the gap is 6.4903 − 1.6326 = 4.858 eV. Among these points the least direct gap is 4.885 eV, at (0, 0.333, 0.5). At the same settings the hybrid thus changes the gap by +0.761 eV. Those settings, with no rVV10, a lower cutoff and fewer points, take the gap from r²SCAN+rVV10's 4.015 to 4.097 eV, which no error bar here covers. Against the gap of the spectrum's own bands, HSE06's lies 4.8577 − 4.0149 = 0.8428 eV higher. Moving all their empty levels up by that puts their least direct gap at 4.044 + 0.843 = 4.89 eV.

For an error bar both were run again on a 2×1×1 mesh. First r²SCAN, then HSE06:

```
 k-point     3 :       0.2500    0.3333    0.0000
  band No.  band energies     occupation
    236       1.9205      2.00000
    237       2.0787      2.00000
    238       6.3107      0.00000
    239       6.5643      0.00000
 k-point     4 :       0.0000    0.3333    0.5000
  band No.  band energies     occupation
    236       1.9189      2.00000
    237       2.0503      2.00000
    238       6.1747      0.00000
    239       6.6203      0.00000
```

```
 k-point     3 :       0.2500    0.3333    0.0000
  band No.  band energies     occupation
    236       1.4666      2.00000
    237       1.6327      2.00000
    238       6.6298      0.00000
    239       6.7646      0.00000
 k-point     4 :       0.0000    0.3333    0.5000
  band No.  band energies     occupation
    236       1.4656      2.00000
    237       1.6059      2.00000
    238       6.4905      0.00000
    239       6.8240      0.00000
```

Here the gaps are 6.1747 − 2.0787 = 4.096 eV and 6.4905 − 1.6327 = 4.858 eV, so the hybrid's change is +0.762 eV. HSE06's gaps on the two meshes differ by |4.8577 − 4.8578| = 0.0001 eV.

Heavy atoms' orbitals make up part of the band edges, so r²SCAN was also run with spinors and spin–orbit coupling, self-consistently on a 2×1×1 mesh with the band edges' own points added. These are the edges without the coupling, and then with it, where each level holds one electron.

```
 k-point     3 :       0.2500    0.3333    0.0000
  band No.  band energies     occupation
    236       1.9205      2.00000
    237       2.0787      2.00000
    238       6.3106      0.00000
    239       6.5644      0.00000
 k-point     4 :       0.0000    0.3333    0.5000
  band No.  band energies     occupation
    236       1.9189      2.00000
    237       2.0504      2.00000
    238       6.1746      0.00000
    239       6.6204      0.00000
```

```
 k-point     3 :       0.2500    0.3333    0.0000
  band No.  band energies     occupation
    471       1.9210      1.00000
    472       1.9235      1.00000
    473       2.0791      1.00000
    474       2.0812      1.00000
    475       6.2891      0.00000
    476       6.3085      0.00000
    477       6.5272      0.00000
    478       6.5419      0.00000
 k-point     4 :       0.0000    0.3333    0.5000
  band No.  band energies     occupation
    471       1.9208      1.00000
    472       1.9215      1.00000
    473       2.0512      1.00000
    474       2.0515      1.00000
    475       6.1573      0.00000
    476       6.1668      0.00000
    477       6.5814      0.00000
    478       6.5925      0.00000
```

The gap goes from 6.1746 − 2.0787 = 4.096 eV to 6.1573 − 2.0812 = 4.076 eV, a change of -0.020 eV. Added to HSE06's gap, that gives 4.84 eV. The spectrum below leaves the coupling out.

#### Which transitions are allowed

A transition's oscillator strength along an axis is f = ΔE |r|² / (ħ²/2m), with r the dipole between its two states, read from VASP's file WAVEDER. It is added up over degenerate levels, for one spin. ħ²/2m is 3.810 eV Å². Here and below, physical constants are CODATA's. V1 is the highest filled band and C1 the lowest empty one. Here a transition counts as allowed if f reaches 0.05 along some axis, as forbidden if it stays under 0.001, and as weak in between. These are the lowest at the points of the further run, among those from at most the 11 highest filled bands to at most the 7 lowest empty ones, with r²SCAN+rVV10's own energies.

At (0, 0.5, 0.5):

| ΔE (eV) | From | To | r² along x, y, z (Å²) | f along x | f along y | f along z | Kind |
| --- | --- | --- | --- | --- | --- | --- | --- |
| 4.044 | V1 (F p 47%, Sn s 35% and Sn p 13%) | C1 (Sn p 26%, Zn s 24%, F p 18%, K s 12% and F s 10%) | 0.0170, 0.0103, 0.0652 | 0.0180 | 0.0110 | 0.0692 | allowed |
| 4.188 | V2 (F p 44% and Sn s 39%) | C1 (Sn p 26%, Zn s 24%, F p 18%, K s 12% and F s 10%) | 0.0624, 0.0074, 0.3685 | 0.0686 | 0.0081 | 0.4051 | allowed |
| 4.484 | V3 (F p 56%, Sn s 30% and Sn p 11%) | C1 (Sn p 26%, Zn s 24%, F p 18%, K s 12% and F s 10%) | 0.0004, 0.0056, 0.0208 | 0.0004 | 0.0066 | 0.0245 | weak |
| 4.535 | V1 (F p 47%, Sn s 35% and Sn p 13%) | C2 (Sn p 54% and F p 18%) | 0.4630, 0.1425, 0.7245 | 0.5511 | 0.1696 | 0.8624 | allowed |
| 4.679 | V2 (F p 44% and Sn s 39%) | C2 (Sn p 54% and F p 18%) | 0.0012, 0.0206, 0.0396 | 0.0015 | 0.0253 | 0.0486 | weak |
| 4.697 | V1 (F p 47%, Sn s 35% and Sn p 13%) | C3 (Sn p 46% and F p 23%) | 0.0384, 0.0001, 0.0295 | 0.0474 | 0.0001 | 0.0364 | weak |
| 4.841 | V2 (F p 44% and Sn s 39%) | C3 (Sn p 46% and F p 23%) | 0.0098, 0.3202, 0.1023 | 0.0124 | 0.4068 | 0.1299 | allowed |
| 4.975 | V3 (F p 56%, Sn s 30% and Sn p 11%) | C2 (Sn p 54% and F p 18%) | 0.0349, 0.0006, 0.0103 | 0.0456 | 0.0008 | 0.0135 | weak |
| 5.028 | V4 (F p 57% and Sn s 28%) | C1 (Sn p 26%, Zn s 24%, F p 18%, K s 12% and F s 10%) | 0.0044, 0.2698, 0.0179 | 0.0058 | 0.3560 | 0.0236 | allowed |
| 5.049 | V1 (F p 47%, Sn s 35% and Sn p 13%) | C4 (Sn p 42%, F p 21% and Zn s 11%) | 0.0173, 0.0457, 0.0002 | 0.0229 | 0.0605 | 0.0003 | allowed |
| 5.136 | V3 (F p 56%, Sn s 30% and Sn p 11%) | C3 (Sn p 46% and F p 23%) | 0.0089, 0.2242, 0.1715 | 0.0120 | 0.3022 | 0.2312 | allowed |
| 5.162 | V5 (F p 64% and Sn s 21%) | C1 (Sn p 26%, Zn s 24%, F p 18%, K s 12% and F s 10%) | 0.0097, 0.1153, 0.0106 | 0.0131 | 0.1562 | 0.0143 | allowed |

At (0.25, 0.333, 0):

| ΔE (eV) | From | To | r² along x, y, z (Å²) | f along x | f along y | f along z | Kind |
| --- | --- | --- | --- | --- | --- | --- | --- |
| 4.174 | V1 (F p 46%, Sn s 37% and Sn p 11%) | C1 (Zn s 24%, Sn p 23% and F p 21%) | 0.0777, 0.0313, 0.0546 | 0.0851 | 0.0342 | 0.0598 | allowed |
| 4.334 | V2 (F p 46%, Sn s 37% and Sn p 11%) | C1 (Zn s 24%, Sn p 23% and F p 21%) | 0.0182, 0.1627, 0.0117 | 0.0207 | 0.1851 | 0.0133 | allowed |
| 4.456 | V1 (F p 46%, Sn s 37% and Sn p 11%) | C2 (Sn p 54% and F p 20%) | 0.1203, 0.0366, 0.1729 | 0.1407 | 0.0428 | 0.2022 | allowed |
| 4.616 | V2 (F p 46%, Sn s 37% and Sn p 11%) | C2 (Sn p 54% and F p 20%) | 0.3019, 0.0379, 0.5913 | 0.3657 | 0.0459 | 0.7163 | allowed |
| 4.620 | V1 (F p 46%, Sn s 37% and Sn p 11%) | C3 (Sn p 47% and F p 19%) | 0.0727, 0.1693, 0.2560 | 0.0882 | 0.2053 | 0.3104 | allowed |
| 4.768 | V3 (F p 57% and Sn s 30%) | C1 (Zn s 24%, Sn p 23% and F p 21%) | 0.0191, 0.0222, 0.0686 | 0.0239 | 0.0278 | 0.0859 | allowed |
| 4.780 | V2 (F p 46%, Sn s 37% and Sn p 11%) | C3 (Sn p 47% and F p 19%) | 0.0241, 0.1086, 0.1035 | 0.0303 | 0.1362 | 0.1299 | allowed |
| 4.943 | V1 (F p 46%, Sn s 37% and Sn p 11%) | C4 (Sn p 43%, F p 21% and K s 11%) | 0.0541, 0.0932, 0.0706 | 0.0701 | 0.1209 | 0.0916 | allowed |
| 4.962 | V4 (F p 58%, Sn s 27% and Sn p 11%) | C1 (Zn s 24%, Sn p 23% and F p 21%) | 0.0199, 0.1410, 0.0353 | 0.0259 | 0.1836 | 0.0460 | allowed |
| 5.031 | V1 (F p 46%, Sn s 37% and Sn p 11%) | C5 (Sn p 44% and F p 22%) | 0.0808, 0.0118, 0.0790 | 0.1066 | 0.0156 | 0.1043 | allowed |
| 5.050 | V3 (F p 57% and Sn s 30%) | C2 (Sn p 54% and F p 20%) | 0.0302, 0.1166, 0.0124 | 0.0400 | 0.1545 | 0.0165 | allowed |
| 5.103 | V2 (F p 46%, Sn s 37% and Sn p 11%) | C4 (Sn p 43%, F p 21% and K s 11%) | 0.0019, 0.0317, 0.0035 | 0.0026 | 0.0425 | 0.0047 | weak |

At (0, 0.333, 0.5):

| ΔE (eV) | From | To | r² along x, y, z (Å²) | f along x | f along y | f along z | Kind |
| --- | --- | --- | --- | --- | --- | --- | --- |
| 4.067 | V1 (F p 47%, Sn s 35% and Sn p 13%) | C1 (Sn p 26%, Zn s 24%, F p 18%, K s 12% and F s 10%) | 0.0212, 0.0096, 0.0753 | 0.0226 | 0.0103 | 0.0803 | allowed |
| 4.199 | V2 (F p 45% and Sn s 39%) | C1 (Sn p 26%, Zn s 24%, F p 18%, K s 12% and F s 10%) | 0.0609, 0.0397, 0.2996 | 0.0671 | 0.0437 | 0.3302 | allowed |
| 4.504 | V3 (F p 56%, Sn s 30% and Sn p 11%) | C1 (Sn p 26%, Zn s 24%, F p 18%, K s 12% and F s 10%) | 0.0009, 0.0126, 0.0233 | 0.0010 | 0.0149 | 0.0275 | weak |
| 4.541 | V1 (F p 47%, Sn s 35% and Sn p 13%) | C2 (Sn p 53% and F p 18%) | 0.4265, 0.1539, 0.6576 | 0.5083 | 0.1835 | 0.7838 | allowed |
| 4.646 | V1 (F p 47%, Sn s 35% and Sn p 13%) | C3 (Sn p 46% and F p 22%) | 0.0638, 0.0069, 0.0696 | 0.0778 | 0.0084 | 0.0849 | allowed |
| 4.673 | V2 (F p 45% and Sn s 39%) | C2 (Sn p 53% and F p 18%) | 0.0100, 0.0251, 0.0704 | 0.0123 | 0.0307 | 0.0864 | allowed |
| 4.778 | V2 (F p 45% and Sn s 39%) | C3 (Sn p 46% and F p 22%) | 0.0239, 0.3495, 0.1361 | 0.0300 | 0.4384 | 0.1706 | allowed |
| 4.978 | V3 (F p 56%, Sn s 30% and Sn p 11%) | C2 (Sn p 53% and F p 18%) | 0.0352, 0.0010, 0.0102 | 0.0459 | 0.0013 | 0.0133 | weak |
| 5.057 | V4 (F p 57% and Sn s 28%) | C1 (Sn p 26%, Zn s 24%, F p 18%, K s 12% and F s 10%) | 0.0050, 0.2435, 0.0230 | 0.0066 | 0.3231 | 0.0306 | allowed |
| 5.062 | V1 (F p 47%, Sn s 35% and Sn p 13%) | C4 (Sn p 46% and F p 21%) | 0.0121, 0.0341, 0.0147 | 0.0160 | 0.0453 | 0.0196 | weak |
| 5.083 | V3 (F p 56%, Sn s 30% and Sn p 11%) | C3 (Sn p 46% and F p 22%) | 0.0138, 0.1758, 0.1335 | 0.0185 | 0.2346 | 0.1781 | allowed |
| 5.194 | V2 (F p 45% and Sn s 39%) | C4 (Sn p 46% and F p 21%) | 0.0772, 0.0552, 0.0717 | 0.1052 | 0.0752 | 0.0978 | allowed |

At Γ:

| ΔE (eV) | From | To | r² along x, y, z (Å²) | f along x | f along y | f along z | Kind |
| --- | --- | --- | --- | --- | --- | --- | --- |
| 4.101 | V1 (F p 46%, Sn s 36% and Sn p 13%) | C1 (Zn s 26%, Sn p 21%, F p 17%, K s 14% and F s 10%) | 0.0013, 0.0040, 0.0025 | 0.0014 | 0.0043 | 0.0027 | weak |
| 4.211 | V2 (F p 46% and Sn s 38%) | C1 (Zn s 26%, Sn p 21%, F p 17%, K s 14% and F s 10%) | 0.0000, 0.5103, 0.0399 | 0.0001 | 0.5640 | 0.0441 | allowed |
| 4.483 | V1 (F p 46%, Sn s 36% and Sn p 13%) | C2 (Sn p 51% and F p 20%) | 0.3008, 0.0884, 0.5419 | 0.3539 | 0.1040 | 0.6376 | allowed |
| 4.593 | V2 (F p 46% and Sn s 38%) | C2 (Sn p 51% and F p 20%) | 0.0011, 0.0521, 0.0387 | 0.0014 | 0.0628 | 0.0466 | allowed |
| 4.615 | V1 (F p 46%, Sn s 36% and Sn p 13%) | C3 (Sn p 52% and F p 20%) | 0.0736, 0.0051, 0.0935 | 0.0891 | 0.0062 | 0.1132 | allowed |
| 4.725 | V2 (F p 46% and Sn s 38%) | C3 (Sn p 52% and F p 20%) | 0.1845, 0.0411, 0.4896 | 0.2288 | 0.0510 | 0.6072 | allowed |
| 4.749 | V3 (F p 58% and Sn s 30%) | C1 (Zn s 26%, Sn p 21%, F p 17%, K s 14% and F s 10%) | 0.0040, 0.0075, 0.0291 | 0.0050 | 0.0094 | 0.0363 | weak |
| 4.792 | V4 (F p 57%, Sn s 26% and Sn p 12%) | C1 (Zn s 26%, Sn p 21%, F p 17%, K s 14% and F s 10%) | 0.0129, 0.0589, 0.0911 | 0.0162 | 0.0741 | 0.1145 | allowed |
| 5.000 | V1 (F p 46%, Sn s 36% and Sn p 13%) | C4 (Sn p 43% and F p 25%) | 0.0364, 0.0127, 0.0791 | 0.0477 | 0.0167 | 0.1038 | allowed |
| 5.110 | V2 (F p 46% and Sn s 38%) | C4 (Sn p 43% and F p 25%) | 0.0347, 0.3137, 0.0142 | 0.0465 | 0.4208 | 0.0190 | allowed |
| 5.131 | V3 (F p 58% and Sn s 30%) | C2 (Sn p 51% and F p 20%) | 0.0214, 0.1895, 0.0011 | 0.0288 | 0.2551 | 0.0015 | allowed |
| 5.160 | V1 (F p 46%, Sn s 36% and Sn p 13%) | C5 (Sn p 52% and F p 21%) | 0.1517, 0.1132, 0.0443 | 0.2055 | 0.1533 | 0.0600 | allowed |

The lowest transition, at (0, 0.5, 0.5), goes from F p 47%, Sn s 35% and Sn p 13% to Sn p 26%, Zn s 24%, F p 18%, K s 12% and F s 10%. It is allowed, with f = 0.069 along z.

#### The spectrum

These are rows of VASP's imaginary part, every 0.1 eV and then every 0.5, on the 3×2×2 mesh, from just under the gap, before any shift.

```
  frequency dependent IMAGINARY DIELECTRIC FUNCTION (independent particle, no local field effects) density-density
     E(ev)      X         Y         Z        XY        YZ        ZX
    3.800000    0.000000    0.000000    0.000000    0.000000    0.000000    0.000000
    3.900000    0.000000    0.000000    0.000000    0.000000    0.000000    0.000000
    4.000000    0.000000    0.000000    0.000000    0.000000    0.000000    0.000000
    4.100000    0.088172    0.092420    0.147906   -0.022814    0.014922   -0.092022
    4.200000    0.459764    0.494941    0.377051   -0.159104    0.068557   -0.309207
    4.300000    0.561716    0.993804    1.480583   -0.099585   -0.169257   -0.850890
    4.400000    0.000000    0.000000    0.000000    0.000000    0.000000    0.000000
    4.500000    3.216463    0.798745    5.104717    1.279454   -1.675581   -4.012618
    4.600000    5.403771    2.769020   12.378929    3.079218   -5.081835   -8.065560
    4.700000    1.285774    1.415250    2.764835    1.031975   -1.630860   -1.790209
    4.800000    0.588519    1.062470    1.426352    0.289005   -0.752003   -0.837494
    4.900000    0.297253    1.047870    0.760994   -0.020898   -0.251934   -0.260360
    5.000000    0.660281    2.412972    0.699829   -0.576060    0.264548   -0.375921
    5.100000    0.783186    2.407997    0.664325   -0.220226    0.559714   -0.501483
    5.200000    0.824973    2.295183    0.756496    0.135982    0.076360   -0.420905
    5.300000    0.611220    2.389008    0.502748    0.161359    0.018165   -0.002449
    5.400000    0.436723    1.180231    0.311185    0.157565   -0.234020   -0.187276
    5.500000    0.869118    1.687794    0.681291    0.506117    0.070720    0.273928
    5.600000    0.945954    2.291571    1.450356   -0.501517    0.557719    0.302360
    5.700000    1.751180    2.124757    2.026784   -0.218547    0.590365    0.924727
    5.800000    0.537014    2.365270    0.610095   -0.099744    0.430248    0.333125
    5.900000    0.664624    1.628208    0.667901   -0.134436    0.533442    0.180707
    6.000000    0.932242    0.528216    1.487759   -0.206962   -0.120556    0.636052
    6.100000    2.495751    1.352705    1.697494   -0.516263   -0.079752    1.207395
    6.200000    1.037024    0.406484    0.538908   -0.186740   -0.026818    0.501618
    6.300000    1.902194    1.503805    1.571701    0.027269    0.131238    0.688832
    6.400000    1.339813    1.067145    0.745326    0.325135    0.415839    0.452368
    6.500000    1.273658    0.522690    0.691669    0.267124    0.123109    0.301099
    6.600000    2.602740    0.563267    0.827437    0.302334    0.178566    0.976596
    6.700000    1.983312    0.481681    0.835201   -0.035161    0.025349    0.474720
    6.800000    1.820217    0.741494    0.988958    0.248075    0.203583    0.601787
    6.900000    1.041629    0.439521    0.828853    0.129223    0.127953    0.186049
    7.000000    1.873130    0.845046    1.303288    0.127075    0.473416    0.422363
    7.100000    1.197655    0.855736    1.104642    0.090292    0.234573    0.157871
    7.200000    0.918259    0.796261    0.913018    0.133966    0.455223    0.151415
    7.300000    0.997515    0.843564    1.110212   -0.025907    0.374760    0.049731
    7.400000    1.530619    0.779848    1.403409   -0.065017    0.357879   -0.484825
    7.500000    0.830765    0.807788    0.732243   -0.015168    0.227669   -0.017921
    7.600000    0.875704    0.953975    1.060874   -0.114493    0.161214   -0.039274
    7.700000    1.086568    1.109600    1.115614   -0.126075    0.202113   -0.126437
    7.800000    0.902339    0.962455    0.924218    0.056707    0.051310   -0.062610
    7.900000    0.945147    1.141433    1.248861   -0.068796    0.268005   -0.074968
    8.000000    0.867357    1.212237    1.081955    0.005419   -0.039066   -0.118807
    8.100000    1.063715    1.041251    1.084300   -0.005277    0.091173    0.010679
    8.200000    0.864621    1.042627    1.480448   -0.132534    0.056974    0.007976
    8.300000    1.020517    1.370647    1.375760   -0.216980    0.145109   -0.026936
    8.400000    0.872953    1.251342    1.164429    0.028390    0.171305   -0.088657
    8.500000    0.947005    1.345869    1.234687   -0.065772    0.167069   -0.036988
    8.600000    0.912713    1.276086    1.136744   -0.098182    0.139236   -0.049199
    8.700000    1.017355    1.148924    1.068708    0.023541   -0.046037   -0.067097
    8.800000    1.069700    1.127533    1.154696   -0.058559    0.018595   -0.116156
    8.900000    1.087037    1.251086    1.107970   -0.064152   -0.067030   -0.150074
    9.000000    0.980373    1.159592    1.107912    0.080559   -0.180998   -0.130525
    9.100000    1.020854    1.185091    1.238885    0.028260   -0.115678   -0.117148
    9.200000    1.107250    1.159427    1.326608    0.039520   -0.105312   -0.063290
    9.300000    1.033895    1.164952    1.119631    0.018197   -0.102626   -0.050050
    9.400000    1.090371    1.163364    1.138030   -0.112115   -0.112901    0.125050
    9.500000    0.960267    0.974140    0.980713   -0.027877   -0.122079    0.038571
    9.600000    0.994585    1.119385    1.026478    0.001178   -0.157863    0.131441
    9.700000    0.967600    0.905673    0.955229   -0.032549   -0.022977    0.042029
    9.800000    0.945980    0.946137    0.911378    0.027088   -0.114622    0.043793
    9.900000    1.007969    1.072275    0.986655    0.008802   -0.197026    0.107898
   10.000000    0.937834    0.840022    0.839011    0.012455   -0.113402    0.083960
   10.100000    1.271482    1.168500    1.067235   -0.056849   -0.103051    0.021818
   10.200000    1.072566    1.008784    0.960724    0.104162    0.011729    0.016419
   10.300000    1.154588    1.060458    1.057889    0.080779   -0.056819    0.004000
   10.400000    1.292620    1.055883    1.196139   -0.008021   -0.072393    0.114428
   10.500000    1.173317    0.975881    1.137906   -0.011426   -0.050360    0.001320
   10.600000    1.096140    1.089053    1.082210    0.036672   -0.064930    0.025949
   10.700000    1.098283    1.048439    1.030272    0.036911   -0.002796    0.084299
   10.800000    1.312399    1.075115    1.473357   -0.121169    0.019301    0.114365
   10.900000    1.214616    1.034634    1.091387   -0.030077    0.092473    0.002394
   11.000000    1.035468    0.930419    0.968393   -0.035485    0.070852    0.071408
   11.100000    1.330780    0.991607    1.113977   -0.020210    0.078120   -0.045343
   11.200000    1.187647    1.023236    1.025026    0.057738    0.159614   -0.049321
   11.300000    1.327596    1.096719    1.182618    0.088706    0.128718    0.003885
   11.400000    1.195935    1.139208    1.116839    0.060439    0.027669   -0.010684
   11.500000    1.306585    1.532987    1.237292   -0.073599    0.070614    0.030870
   11.600000    1.351457    1.246079    1.171454   -0.004088   -0.037786    0.149286
   11.700000    1.407386    1.361610    1.323911   -0.050797   -0.006219   -0.166621
   11.800000    1.278395    1.166983    1.382149    0.028789    0.159649   -0.034932
   11.900000    1.511725    1.305305    1.667262   -0.040080    0.146119   -0.093027
   12.000000    1.208428    1.126172    1.327936   -0.028565    0.020867    0.028809
   12.100000    1.773996    1.495035    1.710347    0.101397    0.141089   -0.181688
   12.200000    1.521395    1.419226    1.696706   -0.066087    0.117938   -0.064620
   12.300000    1.453454    1.416071    1.371556   -0.058455    0.076142    0.035449
   12.400000    1.124508    1.198550    1.282867    0.005950    0.061430    0.096464
   12.500000    1.244303    1.234123    1.314346   -0.010317    0.064653    0.085900
   12.600000    1.251638    1.269495    1.244651   -0.041711    0.075266    0.024939
   12.700000    1.101452    1.122954    1.250311   -0.029274   -0.036379    0.132015
   12.800000    1.015392    1.116556    1.134480   -0.024054    0.004958    0.043217
   12.900000    1.180864    1.192709    1.147670   -0.090379   -0.022878    0.086559
   13.000000    1.018840    1.170964    1.174784    0.011230   -0.062581    0.008555
   13.100000    1.064761    1.151781    1.072508   -0.014707   -0.057158   -0.002367
   13.200000    1.135377    1.120899    1.071938   -0.058676   -0.014806   -0.005353
   13.300000    1.056675    1.017531    1.032911   -0.098545    0.000717    0.014808
   13.400000    1.035542    1.103075    1.025912    0.023794   -0.013806    0.025755
   13.500000    1.044026    1.141496    0.981564   -0.066563    0.043019   -0.015269
   13.600000    1.041211    1.153816    0.998142   -0.029794    0.010167    0.004758
   13.700000    1.114200    1.105498    1.210854   -0.031970    0.034591    0.005016
   13.800000    1.210271    1.224547    1.148799   -0.050069    0.003272    0.005270
   13.900000    1.206294    1.201430    1.298782   -0.073325    0.018698   -0.084298
   14.000000    1.166229    1.212341    1.212654   -0.052968    0.050278   -0.012167
   14.500000    1.199311    1.166415    1.126482   -0.074139    0.029736   -0.031237
   15.000000    1.071459    1.031385    1.017441   -0.038911    0.024583   -0.024721
   15.500000    1.011592    0.948835    0.934567    0.039703    0.068064   -0.064195
   16.000000    1.032643    1.116626    0.987419    0.015235    0.037023   -0.049833
   16.500000    0.906035    0.988738    0.847776    0.025566    0.042263   -0.030174
   17.000000    0.983914    1.049151    0.896698    0.027830    0.022759    0.049476
   17.500000    0.991896    0.932711    0.886581    0.000227   -0.021756    0.002316
   18.000000    1.057216    1.179267    1.010171   -0.046879    0.002548    0.003342
   18.500000    1.175935    1.145986    1.082993    0.029090   -0.027341   -0.025885
   19.000000    1.067817    1.102276    1.086768    0.046782    0.036905   -0.014158
   19.500000    1.150901    1.099687    1.174594    0.033480   -0.004463   -0.007803
   20.000000    1.074255    1.103086    1.145435   -0.064654   -0.117597    0.097889
   20.500000    1.586630    1.688725    1.843385   -0.071351   -0.122138    0.212554
   21.000000    2.096798    2.340539    2.273444   -0.043051    0.006590    0.112224
   21.500000    1.693246    1.705483    1.749590   -0.078839    0.014463   -0.039594
   22.000000    2.064203    1.736760    1.780424    0.100981   -0.005812   -0.091169
   22.500000    2.877383    2.405058    2.583138   -0.099091    0.069479   -0.305988
   23.000000    2.968867    3.416141    2.456657   -0.037809   -0.213061    0.045801
   23.500000    1.504545    1.796441    1.530014   -0.140129   -0.023659    0.000573
   24.000000    1.181448    1.265309    1.223576   -0.103049    0.035613   -0.138906
```

Every transition under 30 eV was moved up by the 0.843 eV that brings the gap to HSE06's, with its dipole kept, and ε₁ was found again. That takes the mean static permittivity from 2.49 to 2.37, with principal values from 2.28 to 2.45.

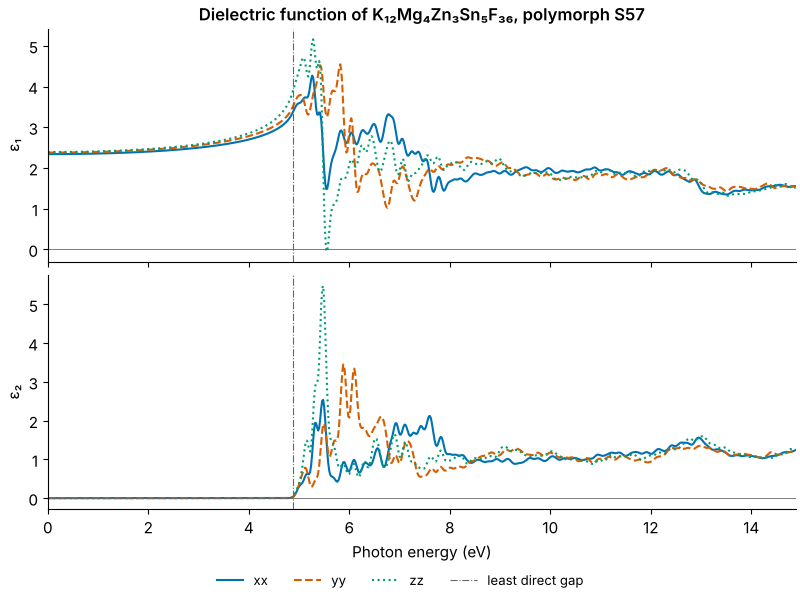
The real (top) and imaginary (bottom) diagonal parts of the dielectric tensor from independent transitions in r²SCAN+rVV10, moved up by 0.84 eV to HSE06's gap, smoothed by 0.05 eV.

The table gives the tensor that results, in the axes above, each value as a mean over 0.02 eV. The complex index is n + ik = √ε, the absorption coefficient is α = 4πk/λ, and the reflectance face on is |(√ε − 1)/(√ε + 1)|². In the table n, k and α are those of the mean of the tensor's diagonal, and R is the mean over its three principal polarisations.

| Energy (eV) | ε₁ xx | ε₁ yy | ε₁ zz | ε₁ xy | ε₁ xz | ε₁ yz | ε₂ xx | ε₂ yy | ε₂ zz | ε₂ xy | ε₂ xz | ε₂ yz | n | k | α (1/µm) | R (%) |
| --- | --- | --- | --- | --- | --- | --- | --- | --- | --- | --- | --- | --- | --- | --- | --- | --- |
| 0.0 | 2.34 | 2.38 | 2.39 | 0.03 | -0.07 | -0.01 | 0.00 | 0.00 | 0.00 | 0.00 | 0.00 | 0.00 | 1.539 | 0.000 | 0.00 | 4.5 |
| 0.5 | 2.34 | 2.38 | 2.39 | 0.03 | -0.07 | -0.01 | 0.00 | 0.00 | 0.00 | 0.00 | 0.00 | 0.00 | 1.540 | 0.000 | 0.00 | 4.5 |
| 1.0 | 2.35 | 2.39 | 2.41 | 0.03 | -0.08 | -0.01 | 0.00 | 0.00 | 0.00 | 0.00 | 0.00 | 0.00 | 1.544 | 0.000 | 0.00 | 4.6 |
| 1.5 | 2.37 | 2.41 | 2.43 | 0.04 | -0.08 | -0.01 | 0.00 | 0.00 | 0.00 | 0.00 | 0.00 | 0.00 | 1.551 | 0.000 | 0.00 | 4.7 |
| 2.0 | 2.40 | 2.45 | 2.46 | 0.04 | -0.09 | -0.02 | 0.00 | 0.00 | 0.00 | 0.00 | 0.00 | 0.00 | 1.561 | 0.000 | 0.00 | 4.8 |
| 2.5 | 2.44 | 2.49 | 2.51 | 0.04 | -0.10 | -0.02 | 0.00 | 0.00 | 0.00 | 0.00 | 0.00 | 0.00 | 1.575 | 0.000 | 0.00 | 5.0 |
| 3.0 | 2.50 | 2.55 | 2.58 | 0.05 | -0.12 | -0.03 | 0.00 | 0.00 | 0.00 | 0.00 | 0.00 | 0.00 | 1.595 | 0.000 | 0.00 | 5.3 |
| 3.5 | 2.58 | 2.64 | 2.69 | 0.06 | -0.15 | -0.04 | 0.00 | 0.00 | 0.00 | 0.00 | 0.00 | 0.00 | 1.623 | 0.000 | 0.00 | 5.6 |
| 3.9 | 2.67 | 2.75 | 2.81 | 0.07 | -0.20 | -0.06 | 0.00 | 0.00 | 0.00 | 0.00 | 0.00 | 0.00 | 1.656 | 0.000 | 0.00 | 6.1 |
| 4.0 | 2.70 | 2.78 | 2.85 | 0.07 | -0.21 | -0.07 | 0.00 | 0.00 | 0.00 | 0.00 | 0.00 | 0.00 | 1.666 | 0.000 | 0.00 | 6.2 |
| 4.1 | 2.73 | 2.82 | 2.90 | 0.08 | -0.23 | -0.07 | 0.00 | 0.00 | 0.00 | 0.00 | 0.00 | 0.00 | 1.678 | 0.000 | 0.00 | 6.4 |
| 4.2 | 2.77 | 2.86 | 2.95 | 0.08 | -0.26 | -0.08 | 0.00 | 0.00 | 0.00 | 0.00 | 0.00 | 0.00 | 1.691 | 0.000 | 0.00 | 6.6 |
| 4.3 | 2.81 | 2.91 | 3.01 | 0.09 | -0.28 | -0.09 | 0.00 | 0.00 | 0.00 | 0.00 | 0.00 | 0.00 | 1.705 | 0.000 | 0.00 | 6.8 |
| 4.4 | 2.86 | 2.96 | 3.08 | 0.10 | -0.32 | -0.11 | 0.00 | 0.00 | 0.00 | 0.00 | 0.00 | 0.00 | 1.722 | 0.000 | 0.00 | 7.0 |
| 4.5 | 2.91 | 3.02 | 3.17 | 0.10 | -0.36 | -0.12 | 0.00 | 0.00 | 0.00 | 0.00 | 0.00 | 0.00 | 1.742 | 0.000 | 0.00 | 7.3 |
| 4.6 | 2.98 | 3.10 | 3.27 | 0.11 | -0.41 | -0.14 | 0.00 | 0.00 | 0.00 | 0.00 | 0.00 | 0.00 | 1.766 | 0.000 | 0.00 | 7.6 |
| 4.7 | 3.07 | 3.19 | 3.41 | 0.13 | -0.49 | -0.17 | 0.00 | 0.00 | 0.00 | 0.00 | 0.00 | 0.00 | 1.796 | 0.000 | 0.00 | 8.1 |
| 4.8 | 3.19 | 3.32 | 3.61 | 0.14 | -0.60 | -0.21 | 0.00 | 0.00 | 0.00 | 0.00 | 0.00 | 0.00 | 1.837 | 0.000 | 0.00 | 8.6 |
| 4.9 | 3.42 | 3.56 | 3.97 | 0.14 | -0.81 | -0.25 | 0.01 | 0.01 | 0.01 | 0.00 | -0.01 | 0.00 | 1.910 | 0.002 | 0.12 | 9.7 |
| 5.0 | 3.69 | 3.87 | 4.35 | 0.12 | -1.06 | -0.32 | 0.37 | 0.38 | 0.38 | -0.12 | -0.28 | 0.05 | 1.995 | 0.095 | 4.81 | 10.9 |
| 5.1 | 3.83 | 3.83 | 4.97 | 0.32 | -1.42 | -0.53 | 0.38 | 0.93 | 1.12 | -0.10 | -0.61 | -0.14 | 2.061 | 0.197 | 10.18 | 12.0 |
| 5.2 | 3.15 | 2.96 | 2.91 | 0.63 | -0.21 | -0.58 | 0.35 | 0.18 | 0.68 | -0.07 | -0.46 | 0.02 | 1.737 | 0.116 | 6.10 | 7.5 |
| 5.3 | 5.46 | 4.21 | 7.19 | 1.23 | -3.20 | -1.64 | 3.22 | 0.65 | 4.25 | 0.87 | -3.59 | -1.21 | 2.435 | 0.556 | 29.85 | 17.0 |
| 5.4 | 3.70 | 4.56 | 5.46 | 0.81 | -1.31 | -1.36 | 0.01 | 0.02 | 0.03 | 0.00 | -0.01 | 0.01 | 2.139 | 0.004 | 0.22 | 12.5 |
| 5.5 | 1.53 | 3.78 | 0.05 | -0.51 | 2.19 | 0.88 | 2.58 | 2.53 | 5.34 | 1.84 | -3.51 | -3.09 | 1.688 | 1.032 | 57.54 | 20.9 |
| 5.6 | 2.02 | 3.68 | 0.87 | -0.66 | 1.62 | 0.96 | 0.41 | 0.75 | 1.32 | 0.01 | -0.65 | -0.11 | 1.505 | 0.275 | 15.61 | 15.9 |
| 5.7 | 2.29 | 4.11 | 1.08 | -0.76 | 1.66 | 1.25 | 0.45 | 1.61 | 1.27 | 0.28 | -0.52 | -0.84 | 1.616 | 0.344 | 19.85 | 16.1 |
| 5.8 | 2.91 | 4.71 | 1.61 | -0.77 | 0.99 | 1.42 | 0.25 | 0.92 | 0.52 | -0.12 | -0.21 | -0.03 | 1.762 | 0.161 | 9.44 | 10.4 |
| 5.9 | 2.43 | 1.79 | 1.55 | 0.28 | 1.18 | 0.66 | 1.04 | 4.27 | 0.99 | -0.73 | -0.65 | 0.85 | 1.545 | 0.680 | 40.64 | 13.6 |
| 6.0 | 2.68 | 2.82 | 2.10 | 0.11 | 1.15 | 0.26 | 0.33 | 0.77 | 0.29 | 0.04 | -0.18 | 0.22 | 1.599 | 0.145 | 8.81 | 6.0 |
| 6.1 | 2.69 | 1.78 | 1.81 | -0.31 | 1.44 | 0.36 | 1.38 | 4.77 | 1.24 | -0.30 | -0.10 | 0.28 | 1.632 | 0.755 | 46.65 | 15.1 |
| 6.2 | 2.87 | 1.92 | 2.45 | 0.20 | 1.03 | 0.25 | 0.54 | 1.78 | 0.35 | 0.38 | -0.20 | -0.45 | 1.578 | 0.281 | 17.66 | 7.6 |
| 6.3 | 2.78 | 1.81 | 2.04 | -0.10 | 1.00 | 0.43 | 1.16 | 2.14 | 1.47 | 0.44 | 0.53 | 0.49 | 1.571 | 0.506 | 32.29 | 8.5 |
| 6.4 | 2.73 | 1.87 | 2.69 | -0.66 | 0.89 | 0.70 | 0.76 | 1.41 | 0.48 | 0.27 | 0.14 | -0.01 | 1.583 | 0.278 | 18.06 | 7.5 |
| 6.5 | 3.23 | 2.09 | 2.48 | -0.22 | 1.01 | 0.43 | 0.88 | 1.67 | 1.46 | -0.17 | 0.40 | 0.59 | 1.662 | 0.402 | 26.49 | 8.4 |
| 6.6 | 2.54 | 2.31 | 1.74 | -0.14 | 0.54 | 0.29 | 1.80 | 2.18 | 1.40 | -0.17 | 1.02 | 0.33 | 1.586 | 0.566 | 37.86 | 9.3 |
| 6.7 | 3.04 | 1.32 | 2.31 | -0.01 | 0.67 | 0.26 | 0.78 | 2.29 | 0.91 | -0.31 | 0.18 | 0.62 | 1.550 | 0.428 | 29.06 | 8.7 |
| 6.8 | 3.44 | 0.93 | 2.87 | -0.09 | 1.02 | -0.30 | 2.13 | 0.81 | 1.10 | -0.11 | 1.11 | 0.08 | 1.610 | 0.418 | 28.81 | 8.3 |
| 6.9 | 3.85 | 2.16 | 2.39 | -0.12 | 0.82 | 0.17 | 2.44 | 1.74 | 2.18 | -0.51 | 1.20 | 0.18 | 1.777 | 0.596 | 41.70 | 11.4 |
| 7.0 | 2.31 | 1.66 | 1.70 | 0.29 | -0.03 | 0.27 | 1.31 | 0.52 | 0.78 | -0.08 | 0.66 | -0.01 | 1.409 | 0.309 | 21.95 | 4.7 |
| 7.1 | 2.51 | 1.89 | 2.42 | 0.44 | 0.16 | 0.24 | 2.19 | 1.46 | 2.09 | 0.09 | 0.63 | -0.03 | 1.620 | 0.591 | 42.52 | 10.1 |
| 7.2 | 2.24 | 1.48 | 1.67 | 0.40 | 0.03 | 0.44 | 1.30 | 1.51 | 0.67 | 0.20 | 0.55 | 0.48 | 1.404 | 0.414 | 30.22 | 5.8 |
| 7.3 | 1.88 | 0.90 | 1.59 | -0.15 | -0.28 | -0.29 | 1.91 | 0.99 | 0.98 | 0.42 | 0.56 | 0.42 | 1.304 | 0.495 | 36.60 | 6.7 |
| 7.4 | 2.85 | 1.60 | 2.02 | -0.07 | 0.25 | 0.00 | 2.17 | 0.52 | 0.92 | 0.17 | 0.66 | 0.17 | 1.521 | 0.396 | 29.72 | 6.5 |
| 7.5 | 2.33 | 1.73 | 2.27 | -0.15 | -0.05 | 0.11 | 1.42 | 0.62 | 0.67 | 0.07 | 0.35 | -0.02 | 1.484 | 0.304 | 23.12 | 5.5 |
| 7.6 | 1.92 | 2.05 | 2.29 | 0.12 | -0.08 | 0.31 | 2.90 | 0.88 | 1.37 | 0.29 | 1.09 | 0.38 | 1.547 | 0.554 | 42.69 | 9.4 |
| 7.7 | 1.09 | 1.54 | 1.82 | -0.23 | -0.67 | -0.17 | 1.12 | 0.42 | 0.62 | 0.17 | 0.38 | 0.19 | 1.252 | 0.288 | 22.46 | 5.4 |
| 7.8 | 2.29 | 2.02 | 2.47 | -0.12 | -0.03 | 0.21 | 1.54 | 0.90 | 1.35 | 0.18 | 0.30 | 0.51 | 1.557 | 0.406 | 32.12 | 7.2 |
| 7.9 | 1.43 | 2.02 | 2.01 | -0.16 | -0.51 | -0.05 | 0.87 | 0.53 | 0.72 | 0.14 | 0.25 | 0.18 | 1.374 | 0.257 | 20.57 | 4.6 |
| 8.0 | 1.75 | 2.12 | 2.18 | -0.18 | -0.32 | 0.16 | 1.29 | 0.85 | 1.02 | 0.10 | 0.03 | 0.35 | 1.465 | 0.360 | 29.18 | 5.9 |
| 8.1 | 1.98 | 2.19 | 2.40 | -0.26 | -0.25 | -0.03 | 1.34 | 0.71 | 1.14 | -0.04 | 0.23 | 0.25 | 1.521 | 0.349 | 28.67 | 6.4 |
| 8.2 | 1.79 | 2.05 | 2.05 | -0.21 | -0.52 | -0.21 | 0.92 | 0.81 | 0.97 | 0.03 | 0.10 | 0.39 | 1.437 | 0.313 | 26.04 | 5.4 |
| 8.3 | 1.60 | 2.22 | 1.85 | -0.13 | -0.08 | -0.21 | 1.06 | 0.70 | 0.86 | 0.01 | -0.18 | 0.18 | 1.409 | 0.310 | 26.05 | 4.8 |
| 8.4 | 1.74 | 2.26 | 2.25 | -0.14 | -0.18 | -0.12 | 0.88 | 0.95 | 0.94 | -0.07 | 0.04 | 0.18 | 1.477 | 0.314 | 26.70 | 5.4 |
| 8.5 | 1.93 | 2.32 | 2.15 | -0.07 | -0.18 | -0.14 | 0.97 | 0.95 | 1.03 | -0.13 | -0.11 | 0.25 | 1.498 | 0.329 | 28.31 | 5.7 |
| 8.6 | 1.79 | 2.27 | 2.14 | 0.03 | -0.16 | -0.18 | 1.02 | 1.10 | 1.11 | -0.02 | 0.01 | 0.18 | 1.483 | 0.362 | 31.59 | 5.9 |
| 8.7 | 1.84 | 2.12 | 2.21 | -0.14 | -0.08 | -0.08 | 0.84 | 1.04 | 0.89 | 0.06 | -0.09 | 0.13 | 1.468 | 0.314 | 27.66 | 5.2 |
| 8.8 | 1.85 | 2.16 | 2.10 | -0.01 | -0.08 | -0.30 | 0.94 | 1.17 | 1.08 | -0.08 | -0.10 | 0.18 | 1.472 | 0.361 | 32.20 | 5.8 |
| 8.9 | 1.97 | 1.96 | 2.14 | -0.08 | -0.03 | -0.12 | 1.03 | 1.13 | 1.02 | 0.05 | -0.02 | -0.01 | 1.469 | 0.361 | 32.56 | 5.7 |
| 9.0 | 1.81 | 2.12 | 2.34 | -0.17 | -0.04 | -0.10 | 1.00 | 1.15 | 1.28 | -0.17 | 0.04 | 0.01 | 1.495 | 0.382 | 34.86 | 6.1 |
| 9.1 | 1.99 | 2.16 | 2.04 | -0.06 | -0.09 | -0.05 | 1.09 | 1.39 | 1.38 | -0.07 | -0.11 | 0.04 | 1.499 | 0.429 | 39.58 | 6.7 |
| 9.2 | 1.77 | 2.02 | 1.85 | 0.06 | -0.10 | -0.04 | 1.01 | 1.11 | 1.12 | -0.01 | -0.09 | 0.13 | 1.424 | 0.379 | 35.36 | 5.4 |
| 9.3 | 1.92 | 1.93 | 1.90 | -0.05 | 0.01 | -0.20 | 0.87 | 1.28 | 1.30 | -0.03 | -0.10 | 0.22 | 1.440 | 0.399 | 37.60 | 6.0 |
| 9.4 | 1.94 | 1.86 | 1.76 | -0.04 | -0.08 | -0.23 | 0.89 | 1.27 | 1.23 | -0.04 | -0.01 | 0.28 | 1.419 | 0.399 | 37.97 | 5.8 |
| 9.5 | 2.00 | 1.83 | 1.81 | 0.04 | -0.06 | -0.29 | 0.93 | 1.11 | 1.17 | -0.03 | -0.10 | -0.01 | 1.423 | 0.376 | 36.21 | 5.4 |
| 9.6 | 1.95 | 1.84 | 1.92 | -0.02 | -0.05 | -0.24 | 1.07 | 1.13 | 1.02 | -0.05 | -0.05 | -0.02 | 1.430 | 0.375 | 36.52 | 5.4 |
| 9.7 | 1.98 | 1.95 | 1.87 | 0.02 | -0.03 | -0.24 | 0.97 | 1.11 | 1.10 | -0.03 | -0.11 | -0.05 | 1.438 | 0.369 | 36.27 | 5.4 |
| 9.8 | 1.85 | 1.76 | 1.86 | 0.06 | 0.02 | -0.23 | 1.00 | 1.09 | 1.05 | 0.04 | -0.08 | -0.11 | 1.401 | 0.373 | 37.01 | 5.1 |
| 9.9 | 1.95 | 1.83 | 1.88 | 0.00 | 0.07 | -0.11 | 0.93 | 1.05 | 1.17 | 0.04 | -0.15 | -0.11 | 1.423 | 0.369 | 37.05 | 5.3 |
| 10.0 | 2.03 | 1.76 | 1.93 | 0.00 | 0.05 | -0.10 | 1.05 | 1.17 | 1.12 | 0.08 | -0.09 | -0.13 | 1.433 | 0.388 | 39.30 | 5.6 |
| 10.1 | 1.82 | 1.71 | 1.64 | -0.05 | 0.15 | -0.09 | 1.02 | 1.07 | 1.12 | 0.02 | -0.07 | -0.10 | 1.371 | 0.390 | 39.96 | 5.1 |
| 10.2 | 1.94 | 1.80 | 1.70 | -0.09 | 0.16 | -0.05 | 0.93 | 0.96 | 1.08 | -0.02 | 0.01 | -0.16 | 1.393 | 0.356 | 36.85 | 4.8 |
| 10.3 | 1.87 | 1.70 | 1.77 | 0.01 | 0.10 | -0.06 | 1.11 | 1.13 | 0.99 | -0.10 | 0.02 | -0.09 | 1.389 | 0.387 | 40.44 | 5.1 |
| 10.4 | 1.88 | 1.79 | 1.75 | 0.04 | 0.11 | 0.00 | 0.99 | 1.06 | 0.99 | -0.03 | 0.06 | -0.18 | 1.392 | 0.364 | 38.34 | 4.9 |
| 10.5 | 1.89 | 1.64 | 1.76 | -0.01 | 0.00 | 0.04 | 1.12 | 1.00 | 1.08 | -0.07 | 0.10 | -0.07 | 1.383 | 0.386 | 41.11 | 5.1 |
| 10.6 | 1.93 | 1.81 | 1.77 | 0.07 | 0.06 | -0.04 | 0.99 | 0.96 | 0.99 | -0.04 | 0.03 | -0.03 | 1.400 | 0.350 | 37.60 | 4.8 |
| 10.7 | 2.01 | 1.83 | 1.84 | 0.00 | 0.06 | -0.05 | 0.98 | 1.05 | 0.94 | 0.02 | 0.10 | -0.12 | 1.419 | 0.349 | 37.85 | 5.0 |
| 10.8 | 1.93 | 1.69 | 1.81 | -0.01 | 0.02 | 0.03 | 1.02 | 0.95 | 0.89 | 0.05 | 0.05 | -0.07 | 1.388 | 0.342 | 37.49 | 4.6 |
| 10.9 | 2.07 | 1.93 | 1.95 | -0.02 | 0.00 | 0.02 | 1.14 | 0.90 | 0.91 | 0.00 | 0.01 | -0.06 | 1.448 | 0.339 | 37.46 | 5.2 |
| 11.0 | 1.89 | 1.76 | 1.82 | 0.09 | 0.03 | 0.11 | 1.05 | 0.99 | 1.03 | -0.02 | 0.08 | -0.15 | 1.398 | 0.367 | 40.88 | 5.0 |
| 11.1 | 1.94 | 1.87 | 1.99 | 0.00 | -0.01 | 0.02 | 1.10 | 1.02 | 0.95 | 0.08 | 0.07 | -0.04 | 1.435 | 0.357 | 40.12 | 5.3 |
| 11.2 | 1.96 | 1.70 | 1.89 | -0.07 | 0.12 | 0.01 | 1.16 | 1.08 | 1.14 | 0.08 | 0.04 | -0.11 | 1.417 | 0.397 | 45.08 | 5.6 |
| 11.3 | 1.92 | 1.86 | 1.88 | -0.04 | -0.04 | 0.06 | 1.13 | 0.96 | 0.98 | 0.06 | 0.09 | -0.03 | 1.419 | 0.361 | 41.35 | 5.1 |
| 11.4 | 1.79 | 1.79 | 1.84 | -0.03 | -0.03 | 0.13 | 1.26 | 1.17 | 1.12 | -0.08 | 0.07 | -0.15 | 1.407 | 0.420 | 48.53 | 5.8 |
| 11.5 | 1.88 | 1.69 | 1.88 | -0.05 | 0.01 | 0.15 | 1.03 | 1.06 | 1.11 | -0.03 | 0.04 | -0.04 | 1.400 | 0.381 | 44.41 | 5.2 |
| 11.6 | 1.95 | 1.71 | 1.94 | -0.12 | -0.01 | 0.14 | 1.15 | 0.95 | 1.07 | -0.03 | 0.13 | 0.02 | 1.415 | 0.374 | 43.94 | 5.3 |
| 11.7 | 1.90 | 1.81 | 1.81 | -0.04 | -0.06 | 0.09 | 1.21 | 0.94 | 1.08 | -0.02 | 0.03 | 0.13 | 1.409 | 0.382 | 45.26 | 5.3 |
| 11.8 | 1.80 | 1.77 | 1.86 | -0.04 | -0.01 | 0.04 | 1.12 | 0.98 | 0.94 | -0.09 | 0.07 | 0.02 | 1.394 | 0.363 | 43.40 | 4.9 |
| 11.9 | 1.88 | 1.77 | 1.94 | 0.00 | -0.13 | 0.07 | 1.20 | 0.88 | 1.03 | 0.02 | 0.05 | 0.02 | 1.414 | 0.367 | 44.21 | 5.2 |
| 12.0 | 1.86 | 1.91 | 1.85 | 0.00 | -0.13 | 0.08 | 1.08 | 0.95 | 1.16 | -0.02 | -0.01 | 0.04 | 1.419 | 0.375 | 45.57 | 5.3 |
| 12.1 | 1.99 | 2.00 | 1.98 | -0.02 | -0.04 | 0.05 | 1.35 | 1.15 | 1.21 | -0.06 | -0.09 | 0.06 | 1.472 | 0.420 | 51.55 | 6.4 |
| 12.2 | 1.84 | 1.99 | 1.90 | -0.03 | 0.01 | -0.06 | 1.23 | 1.02 | 1.19 | -0.01 | -0.04 | 0.08 | 1.438 | 0.399 | 49.33 | 5.8 |
| 12.3 | 1.88 | 2.06 | 2.01 | -0.11 | -0.01 | 0.01 | 1.22 | 1.10 | 1.18 | -0.02 | 0.04 | 0.05 | 1.464 | 0.399 | 49.73 | 6.0 |
| 12.4 | 1.96 | 1.95 | 1.96 | -0.05 | -0.04 | -0.01 | 1.52 | 1.42 | 1.32 | 0.01 | 0.02 | 0.15 | 1.479 | 0.480 | 60.33 | 7.2 |
| 12.5 | 1.91 | 1.83 | 1.88 | -0.09 | -0.15 | 0.08 | 1.22 | 1.27 | 1.25 | -0.01 | -0.01 | 0.12 | 1.435 | 0.434 | 54.98 | 6.2 |
| 12.6 | 1.77 | 1.73 | 2.03 | -0.06 | 0.01 | 0.06 | 1.52 | 1.35 | 1.33 | -0.08 | 0.00 | 0.06 | 1.442 | 0.487 | 62.14 | 7.0 |
| 12.7 | 1.73 | 1.80 | 1.98 | -0.10 | -0.07 | 0.02 | 1.42 | 1.35 | 1.42 | -0.09 | -0.12 | 0.12 | 1.440 | 0.485 | 62.48 | 6.9 |
| 12.8 | 1.61 | 1.70 | 1.72 | -0.01 | 0.08 | -0.10 | 1.32 | 1.26 | 1.59 | -0.12 | 0.03 | 0.05 | 1.388 | 0.501 | 64.99 | 6.8 |
| 12.9 | 1.80 | 1.81 | 1.81 | 0.01 | -0.05 | 0.00 | 1.59 | 1.31 | 1.48 | -0.11 | -0.07 | 0.08 | 1.437 | 0.508 | 66.45 | 7.3 |
| 13.0 | 1.46 | 1.63 | 1.64 | -0.03 | 0.06 | -0.03 | 1.59 | 1.37 | 1.62 | -0.09 | 0.02 | 0.06 | 1.373 | 0.556 | 73.24 | 7.6 |
| 13.1 | 1.42 | 1.59 | 1.29 | 0.05 | 0.13 | -0.03 | 1.30 | 1.20 | 1.49 | -0.10 | -0.07 | -0.02 | 1.303 | 0.510 | 67.76 | 6.5 |
| 13.2 | 1.33 | 1.51 | 1.40 | 0.06 | 0.14 | -0.09 | 1.28 | 1.29 | 1.37 | -0.03 | 0.07 | 0.05 | 1.293 | 0.508 | 68.02 | 6.3 |
| 13.3 | 1.41 | 1.45 | 1.38 | 0.05 | 0.10 | -0.05 | 1.25 | 1.10 | 1.37 | -0.02 | 0.05 | -0.07 | 1.284 | 0.484 | 65.19 | 5.8 |
| 13.4 | 1.35 | 1.57 | 1.41 | -0.05 | -0.02 | -0.04 | 1.21 | 1.27 | 1.25 | -0.02 | 0.05 | 0.08 | 1.294 | 0.480 | 65.21 | 5.8 |
| 13.5 | 1.35 | 1.41 | 1.29 | 0.02 | 0.04 | -0.08 | 1.20 | 1.18 | 1.31 | 0.05 | 0.12 | -0.03 | 1.260 | 0.488 | 66.79 | 5.7 |
| 13.6 | 1.45 | 1.57 | 1.38 | -0.01 | -0.08 | 0.02 | 1.09 | 1.03 | 1.17 | 0.05 | 0.11 | -0.01 | 1.285 | 0.428 | 58.97 | 5.0 |
| 13.7 | 1.49 | 1.54 | 1.34 | -0.09 | -0.05 | -0.05 | 1.11 | 1.11 | 1.17 | -0.01 | 0.01 | 0.04 | 1.285 | 0.439 | 60.97 | 5.1 |
| 13.8 | 1.42 | 1.56 | 1.38 | 0.04 | -0.09 | -0.04 | 1.05 | 1.16 | 1.14 | -0.06 | 0.04 | -0.04 | 1.281 | 0.435 | 60.91 | 5.0 |
| 13.9 | 1.46 | 1.50 | 1.37 | -0.02 | -0.04 | 0.01 | 1.18 | 1.11 | 1.07 | -0.06 | 0.03 | -0.01 | 1.279 | 0.438 | 61.73 | 5.0 |
| 14.0 | 1.44 | 1.46 | 1.44 | -0.01 | -0.02 | -0.01 | 1.11 | 1.12 | 1.07 | -0.02 | -0.05 | -0.01 | 1.278 | 0.429 | 60.93 | 4.9 |
| 14.1 | 1.51 | 1.47 | 1.37 | -0.02 | -0.01 | 0.03 | 1.11 | 1.07 | 1.06 | -0.07 | 0.00 | -0.03 | 1.276 | 0.423 | 60.45 | 4.8 |
| 14.2 | 1.48 | 1.53 | 1.44 | 0.04 | -0.04 | -0.02 | 1.00 | 1.02 | 1.05 | -0.03 | 0.02 | 0.01 | 1.282 | 0.398 | 57.26 | 4.5 |
| 14.3 | 1.57 | 1.62 | 1.49 | -0.01 | -0.06 | 0.03 | 1.09 | 1.04 | 1.07 | -0.05 | -0.03 | 0.00 | 1.312 | 0.407 | 59.01 | 4.8 |
| 14.4 | 1.55 | 1.55 | 1.51 | 0.05 | 0.00 | 0.02 | 1.10 | 1.24 | 1.05 | -0.02 | -0.04 | 0.03 | 1.313 | 0.431 | 62.93 | 5.1 |
| 14.5 | 1.55 | 1.49 | 1.61 | -0.02 | -0.04 | 0.00 | 1.08 | 1.09 | 1.09 | 0.04 | -0.01 | 0.02 | 1.311 | 0.414 | 60.88 | 4.9 |
| 14.6 | 1.59 | 1.51 | 1.47 | -0.02 | -0.02 | -0.01 | 1.15 | 1.09 | 1.11 | -0.04 | 0.05 | 0.00 | 1.306 | 0.427 | 63.25 | 5.0 |
| 14.7 | 1.53 | 1.55 | 1.69 | -0.02 | -0.10 | 0.00 | 1.19 | 1.14 | 1.17 | -0.06 | 0.00 | 0.00 | 1.335 | 0.437 | 65.10 | 5.4 |
| 14.8 | 1.54 | 1.56 | 1.49 | 0.01 | -0.02 | -0.01 | 1.15 | 1.16 | 1.23 | -0.04 | -0.02 | 0.08 | 1.317 | 0.449 | 67.34 | 5.4 |
| 15.0 | 1.41 | 1.42 | 1.38 | 0.03 | 0.01 | -0.01 | 1.23 | 1.29 | 1.33 | -0.01 | 0.00 | 0.02 | 1.286 | 0.499 | 75.81 | 6.0 |
| 15.5 | 1.26 | 1.36 | 1.29 | 0.04 | 0.01 | -0.01 | 1.13 | 1.16 | 1.15 | -0.10 | 0.02 | -0.01 | 1.233 | 0.465 | 73.10 | 5.2 |
| 16.0 | 1.34 | 1.35 | 1.27 | 0.07 | -0.04 | -0.02 | 1.07 | 1.05 | 1.08 | 0.02 | -0.03 | -0.02 | 1.228 | 0.434 | 70.45 | 4.7 |
| 16.5 | 1.26 | 1.38 | 1.23 | 0.04 | -0.02 | -0.04 | 1.04 | 0.97 | 1.01 | 0.00 | -0.05 | 0.02 | 1.209 | 0.416 | 69.58 | 4.3 |
| 17.0 | 1.36 | 1.30 | 1.26 | 0.02 | 0.00 | -0.03 | 0.94 | 1.01 | 0.83 | 0.02 | -0.06 | 0.00 | 1.206 | 0.384 | 66.19 | 3.8 |
| 17.5 | 1.35 | 1.36 | 1.32 | -0.04 | 0.04 | -0.01 | 0.96 | 1.06 | 0.86 | 0.08 | -0.02 | 0.03 | 1.223 | 0.393 | 69.63 | 4.0 |
| 18.0 | 1.45 | 1.37 | 1.41 | -0.02 | 0.05 | -0.06 | 1.00 | 0.95 | 0.94 | 0.04 | -0.02 | -0.03 | 1.249 | 0.386 | 70.48 | 4.1 |
| 18.5 | 1.40 | 1.46 | 1.53 | 0.01 | -0.03 | 0.01 | 1.03 | 1.05 | 0.92 | 0.04 | 0.02 | 0.01 | 1.271 | 0.393 | 73.65 | 4.3 |
| 19.0 | 1.44 | 1.44 | 1.49 | 0.03 | 0.02 | 0.00 | 1.09 | 1.17 | 1.04 | 0.07 | 0.01 | 0.03 | 1.280 | 0.430 | 82.78 | 4.9 |
| 19.5 | 1.46 | 1.40 | 1.50 | -0.03 | 0.01 | 0.03 | 1.08 | 1.05 | 1.07 | 0.04 | -0.03 | 0.01 | 1.276 | 0.419 | 82.81 | 4.7 |
| 20.0 | 1.42 | 1.40 | 1.52 | -0.04 | 0.09 | -0.05 | 0.98 | 1.03 | 1.01 | 0.04 | -0.01 | 0.02 | 1.267 | 0.397 | 80.42 | 4.4 |
| 20.5 | 1.61 | 1.54 | 1.64 | -0.08 | 0.06 | -0.07 | 1.12 | 0.96 | 1.07 | -0.03 | 0.01 | -0.02 | 1.324 | 0.397 | 82.39 | 4.7 |
| 21.0 | 1.83 | 1.85 | 1.94 | -0.04 | 0.05 | -0.06 | 1.24 | 1.07 | 1.29 | -0.07 | 0.12 | -0.03 | 1.432 | 0.419 | 89.16 | 5.9 |
| 21.5 | 1.79 | 1.75 | 1.77 | 0.10 | -0.03 | -0.05 | 1.70 | 1.68 | 2.01 | -0.04 | 0.08 | 0.00 | 1.465 | 0.613 | 133.55 | 9.2 |
| 22.0 | 1.50 | 1.40 | 1.26 | 0.20 | -0.26 | 0.13 | 1.93 | 1.90 | 1.96 | 0.04 | 0.05 | -0.08 | 1.373 | 0.704 | 156.87 | 10.6 |
| 22.5 | 0.99 | 1.18 | 1.02 | 0.03 | 0.00 | 0.12 | 1.87 | 1.79 | 1.91 | 0.18 | -0.01 | 0.05 | 1.266 | 0.733 | 167.25 | 10.7 |
| 23.0 | 1.18 | 1.50 | 1.31 | -0.14 | 0.01 | 0.17 | 2.28 | 2.02 | 2.01 | 0.12 | 0.00 | 0.19 | 1.382 | 0.762 | 177.65 | 11.7 |
| 23.5 | 0.75 | 1.13 | 0.68 | -0.01 | 0.00 | -0.12 | 2.91 | 2.73 | 3.08 | 0.04 | -0.16 | 0.12 | 1.394 | 1.043 | 248.34 | 18.3 |
| 24.0 | -0.88 | -0.86 | -0.68 | -0.26 | 0.02 | 0.14 | 2.15 | 2.23 | 2.11 | -0.09 | -0.01 | -0.06 | 0.866 | 1.249 | 303.77 | 31.4 |
| 24.5 | -0.51 | -0.68 | -0.42 | 0.06 | -0.17 | 0.04 | 1.46 | 1.61 | 1.44 | -0.09 | 0.00 | 0.02 | 0.727 | 1.032 | 256.33 | 28.1 |
| 25.0 | -0.45 | -0.55 | -0.48 | 0.00 | 0.05 | 0.01 | 1.17 | 1.20 | 1.26 | -0.08 | -0.20 | 0.06 | 0.637 | 0.948 | 240.31 | 29.0 |

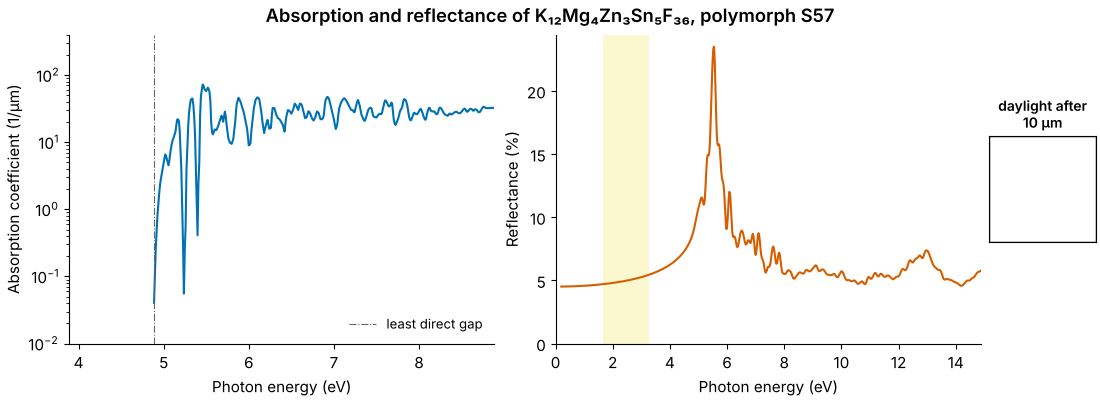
The absorption coefficient of the mean permittivity (left), and the reflectance face on as a mean over polarisations, smoothed by 0.05 eV (middle), moved up by 0.84 eV to HSE06's gap. Yellow marks the visible range. The square is the colour of daylight after 10 µm of the crystal, with no loss to reflection.

Daylight that has passed 10 µm of the crystal has the CIELAB coordinates L* 100, a* 0, b* 0, which is colourless. With no shift it has L* 100, a* 0, b* 0, which is colourless. Daylight and the eye are the CIE's standards, D65 and the observer of 1931.

These are the most prominent peaks of the mean ε₂ between bands below 15 eV, after smoothing by 0.1 eV. The shares are those of the transitions within 0.25 eV of each, by the shells on which they start and end.

| Energy (eV) | ε₂ | Largest shares |
| --- | --- | --- |
| 5.46 | 2.36 | F p → Sn p 23%, Sn s → Sn p 18% and F p → F p 9% |
| 6.04 | 1.42 | F p → Sn p 22%, Sn s → Sn p 14% and F p → F p 11% |
| 7.12 | 1.42 | F p → Sn p 22%, Sn s → Sn p 13% and F p → F p 11% |
| 12.98 | 1.45 | F p → K d 41%, F p → K s 12% and F p → F p 10% |

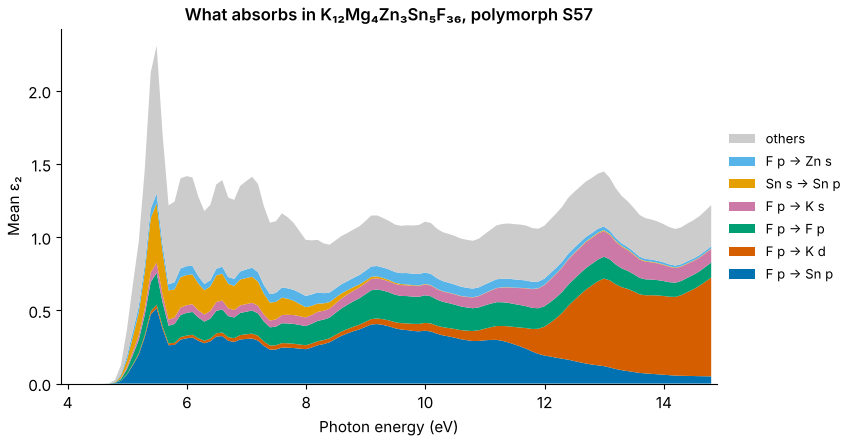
The mean ε₂, moved up by 0.84 eV to HSE06's gap, smoothed by 0.1 eV and split by the shells on which its transitions start and end. The shares are those at the coarser mesh's points, by the states' weights in the atoms' spheres.

#### Energy loss and films

A fast electron loses energy in proportion to −Im(1/ε), which peaks at a plasmon, where ε₁ passes through zero. A peak at which ε₁ stays far from zero comes from transitions between bands, and the main plasmon can lie above the range shown. Local fields, which are left out, move such peaks, and transitions above 30 eV count here only by their static part. The curve is highest near the end of its range, and isn't reliable there, since local fields can damp such a rise strongly and the calculated bands are running out.

A free-standing film of thickness d passes the share |(1 − r²) e^(iδ) / (1 − r² e^(2iδ))|² of the light, with r = (√ε − 1)/(√ε + 1) and δ = 2π √ε d/λ. The table gives it in %, for the mean permittivity.

| Wavelength (nm) | 50 nm | 200 nm | 1000 nm |
| --- | --- | --- | --- |
| 193 | 41.7 | 3.5 | 0.0 |
| 248 | 67.2 | 30.7 | 0.7 |
| 355 | 80.1 | 93.8 | 95.4 |
| 405 | 82.5 | 81.8 | 97.4 |
| 486 | 86.1 | 87.4 | 81.8 |
| 589 | 89.5 | 99.2 | 87.3 |
| 656 | 91.2 | 99.5 | 90.6 |
| 1064 | 96.2 | 84.1 | 98.3 |
| 1550 | 98.1 | 84.7 | 100.0 |
| 2500 | 99.3 | 91.2 | 91.9 |

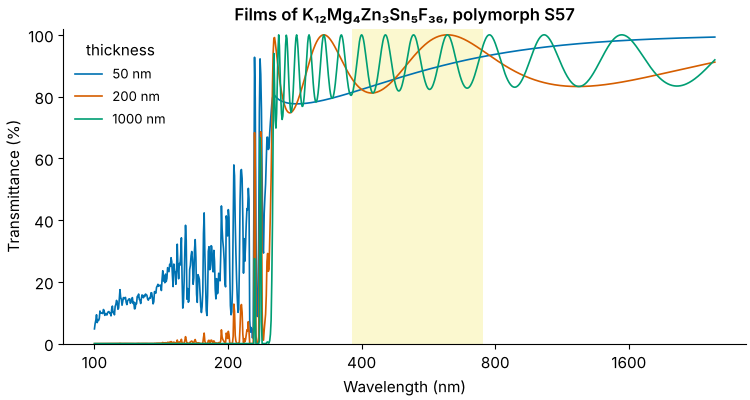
The transmittance of free-standing films of fine grains, with their interference fringes, moved up by 0.84 eV to HSE06's gap. Yellow marks the visible range.

#### Refractive index

Under the gap the principal indices are the roots of the tensor's eigenvalues, and the birefringence is the greatest less the least. The lattice's part, which lowers the index in the infrared, is left out.

| Wavelength (nm) | Least | Middle | Greatest | Mean | Birefringence |
| --- | --- | --- | --- | --- | --- |
| 355 | 1.570 | 1.619 | 1.679 | 1.622 | 0.109 |
| 405 | 1.554 | 1.596 | 1.644 | 1.598 | 0.090 |
| 486 | 1.539 | 1.576 | 1.615 | 1.577 | 0.076 |
| 589 | 1.529 | 1.563 | 1.598 | 1.563 | 0.068 |
| 656 | 1.526 | 1.558 | 1.591 | 1.558 | 0.065 |
| 1064 | 1.516 | 1.547 | 1.575 | 1.546 | 0.059 |
| 1550 | 1.513 | 1.543 | 1.570 | 1.542 | 0.057 |
| 2500 | 1.512 | 1.541 | 1.568 | 1.540 | 0.056 |
| 5000 | 1.511 | 1.540 | 1.567 | 1.539 | 0.056 |

The Abbe number is (n₅₈₉ − 1)/(n₄₈₆ − n₆₅₆) = 0.5634/0.01843 = 31. Infrared phonons and excitons, which are missing, would both lower it.

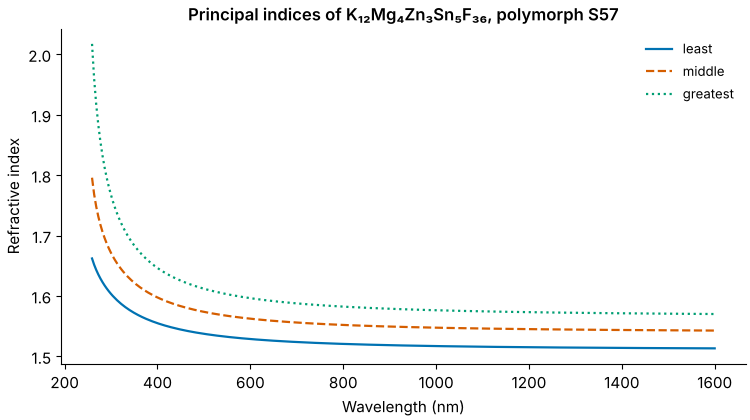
The three principal refractive indices where the crystal doesn't absorb by direct transitions, moved up by 0.84 eV to HSE06's gap. The lattice's part is left out.

Up to 3.67 eV the mean permittivity fits Sellmeier's form n² = 1.7492 + 0.6200 λ²/(λ² − 0.03772), with λ in µm, and misses by 2.6e-04 as a root mean square. From it come the group index, n − λ dn/dλ, and the dispersion of the group velocity, λ³/(2πc²) d²n/dλ². The lattice's part, which turns the dispersion negative in the infrared, is left out.

| Wavelength (nm) | Index | Group index | Dispersion (fs²/mm) |
| --- | --- | --- | --- |
| 355 | 1.623 | 1.856 | 668 |
| 405 | 1.598 | 1.749 | 442 |
| 486 | 1.577 | 1.666 | 283 |
| 589 | 1.564 | 1.618 | 195 |
| 656 | 1.558 | 1.600 | 163 |
| 1064 | 1.546 | 1.560 | 84 |
| 1550 | 1.542 | 1.549 | 55 |
| 2500 | 1.540 | 1.543 | 33 |

#### Excitons

The gap is indirect, so this is the exciton between the two band edges, and not the one that light makes directly. The band structure's run gave the edges' curvatures along x, y and z, as inverse masses in units of the free electron's: 0.058, 0.084, 0.042 for holes and 0.462, 0.378, 0.504 for electrons. Their means are 0.061 and 0.448, so the reduced mass is μ = 1/(0.061 + 0.448) = 1.963. With the electronic permittivity ε = 2.37, the hydrogen model binds an exciton by 13.606 eV × μ/ε² = 4760 meV, at a radius of 0.529 Å × ε/μ = 0.6 Å. That radius is under 8 Å, the least at which the model is trusted here, so the number only says that the exciton is tightly bound.

#### Error bars

Each value was found again from the coarser mesh's spectrum, and with the gap raised by its own error bar. Its error bar is the root of the sum of the two changes' squares. That covers the sampling of the Brillouin zone alone, and not along a₂ and a₃, where both meshes have the same count. The last column has each value with r²SCAN+rVV10's own gap, and so shows how much it hangs on the functional. Neither covers excitons, local fields or the lattice's motion.

|  | Finer mesh | Coarser mesh | Gap raised by its error bar | ± | With no shift |
| --- | --- | --- | --- | --- | --- |
| Mean electronic permittivity after the shift | 2.369 | 2.363 | 2.369 | 0.005 | 2.490 |
| Least principal permittivity | 2.283 | 2.280 | 2.283 | 0.003 | 2.385 |
| Greatest principal permittivity | 2.453 | 2.443 | 2.453 | 0.010 | 2.595 |
| Mean index at 589 nm | 1.5634 | 1.5615 | 1.5634 | 0.0019 | 1.6146 |
| Birefringence at 589 nm without local fields | 0.0682 | 0.0658 | 0.0682 | 0.0025 | 0.0900 |
| Abbe number | 30.6 | 30.7 | 30.6 | 0.1 | 20.7 |
| Energy at which absorption first reaches 1 per µm (eV) | 4.932 | 4.926 | 4.932 | 0.005 | 4.095 |
| Absorption 0.5 eV above the least direct gap (1/µm) | 1.61 | 3.16 | 1.65 | 1.54 | 0.33 |
| Absorption 1 eV above the least direct gap (1/µm) | 44.48 | 30.36 | 44.44 | 14.12 | 39.00 |
| Reflectance at 589 nm (%) | 4.83 | 4.81 | 4.83 | 0.03 | 5.53 |

The error bar of HSE06's gaps is the 0.0001 eV between its two meshes, and covers the mesh alone.

#### Limits

The shift rests on HSE06. Another hybrid can give another gap, which the error bars don't cover.

The exciton's radius is too small for the hydrogen model, so its binding is only a rough size.

Local fields differ between the axes, so they can change the birefringence by far more than its error bar here. A self-consistent response to a field includes them, and this spectrum doesn't.



Further known sources of error: the limited number of empty bands.

## Carrier masses, polarons and mobility of K12Mg4Zn3Sn5F36 (S57)

The bands are VASP's, in r²SCAN, with a Hubbard U where the polymorph has one.

The values are those of state S57, which stands for the polymorph.

### The bands

The cell, in Å, is the one relaxed in r²SCAN+rVV10, with 60 atoms. Tensors below are in its Cartesian frame, directions in square brackets are the nearest short multiples of its vectors, within 8°, and k-points are fractions of its reciprocal vectors.

```
    7.0616    -0.0144    -0.0151
    3.3474    10.7115    -0.0099
    2.1011     3.2073    11.4946
```

The density was found in r²SCAN without spin–orbit coupling, in VASP, with plane waves to 500 eV on a 4×3×3 mesh. rVV10, which serves the forces, is left out.

VASP printed these iterations, with the energy, its change and the residuals:

```
       N       E                     dE             d eps       ncg     rms          rms(c)
DAV:   1    -0.560193247063E+03   -0.56019E+03   -0.10611E+01 20085   0.221E+01    0.330E+00
DAV:   2    -0.560032718210E+03    0.16053E+00   -0.13080E+00 22230   0.114E+01    0.203E+00
DAV:   3    -0.560034708581E+03   -0.19904E-02   -0.25803E-01 22800   0.340E+00    0.151E+00
DAV:   4    -0.560041239641E+03   -0.65311E-02   -0.39671E-02 22800   0.183E+00    0.630E-01
DAV:   5    -0.560037489489E+03    0.37502E-02   -0.16701E-02 22740   0.147E+00    0.277E-01
DAV:   6    -0.560037997754E+03   -0.50827E-03   -0.66220E-03 22320   0.474E-01    0.173E-01
DAV:   7    -0.560037854105E+03    0.14365E-03   -0.40418E-04 11565   0.228E-01    0.961E-02
DAV:   8    -0.560037208898E+03    0.64521E-03   -0.91907E-04 15000   0.303E-01    0.379E-02
DAV:   9    -0.560037140778E+03    0.68120E-04   -0.10949E-04  9210   0.186E-01    0.201E-02
DAV:  10    -0.560037101189E+03    0.39589E-04   -0.74351E-05  9270   0.147E-01    0.798E-03
DAV:  11    -0.560037060530E+03    0.40658E-04   -0.79126E-05  9120   0.113E-01    0.105E-02
DAV:  12    -0.560037068859E+03   -0.83286E-05   -0.54073E-05  9120   0.102E-01
   1 F= -.56003707E+03 E0= -.56003707E+03  d E =-.115358E-10
```

Transport needs the bands' slopes within a few kT of each edge, which a uniform mesh smooths over where a valley is narrow. So the levels were found on a 6×4×4 mesh. No band bends sharply enough near an edge to need a finer spacing there. The mesh has 52 distinct k-points. 5 valence and 6 conduction bands come within 1.2 eV of the edges, and BoltzTraP2 fitted each by a Fourier series that reaches 85 Å in real space.

These are the levels in eV that VASP returned at those k-points, beginning with the nearest to either edge. V1 is the highest valence level and C1 the lowest conduction level.

| k | V3 | V2 | V1 | C1 | C2 | C3 |
| --- | --- | --- | --- | --- | --- | --- |
| (0, 0.5, 0.5) | 1.6101 | 1.9073 | 2.0510 | 6.1511 | 6.6138 | 6.7801 |
| (0.333, 0.25, −0.25) | 1.5477 | 1.9217 | 2.0806 | 6.3319 | 6.5216 | 6.7703 |
| (0.333, 0.25, 0) | 1.5080 | 1.9274 | 2.0805 | 6.3257 | 6.5533 | 6.7334 |
| (0.333, 0.25, 0.5) | 1.5121 | 1.9296 | 2.0804 | 6.3359 | 6.5374 | 6.7803 |
| (0.333, 0.25, 0.25) | 1.4505 | 1.9353 | 2.0802 | 6.3315 | 6.5609 | 6.7536 |
| (0.5, 0.5, 0.5) | 1.4492 | 1.9264 | 2.0790 | 6.3379 | 6.5572 | 6.8226 |
| (0.167, 0.25, 0) | 1.4637 | 1.9288 | 2.0785 | 6.2762 | 6.5961 | 6.6998 |
| (0.5, 0.25, 0.25) | 1.4947 | 1.9283 | 2.0776 | 6.3106 | 6.5810 | 6.7990 |
| (0.5, 0.25, 0.5) | 1.4474 | 1.9285 | 2.0772 | 6.3567 | 6.5469 | 6.8053 |
| (0.5, 0.5, 0.25) | 1.4903 | 1.9254 | 2.0763 | 6.3389 | 6.5430 | 6.8255 |
| (0.5, 0, 0) | 1.5275 | 1.9299 | 2.0761 | 6.2972 | 6.5713 | 6.8336 |
| (0.5, 0, 0.25) | 1.4925 | 1.9302 | 2.0759 | 6.3299 | 6.5677 | 6.8064 |
| (0.5, 0, 0.5) | 1.4445 | 1.9303 | 2.0757 | 6.3785 | 6.5318 | 6.8079 |
| (0.333, 0, 0) | 1.5085 | 1.9334 | 2.0753 | 6.2912 | 6.5827 | 6.7324 |
| (0.5, 0.25, 0) | 1.5237 | 1.9270 | 2.0750 | 6.3218 | 6.5412 | 6.8229 |
| (0.333, 0.5, −0.25) | 1.5442 | 1.9150 | 2.0749 | 6.2796 | 6.5514 | 6.7919 |
| (0.5, 0.25, −0.25) | 1.4881 | 1.9273 | 2.0746 | 6.3661 | 6.5247 | 6.8216 |
| (0, 0.5, 0) | 1.4148 | 1.8928 | 2.0741 | 6.2486 | 6.6074 | 6.7762 |
| (0.167, 0.25, −0.25) | 1.5760 | 1.9220 | 2.0739 | 6.2742 | 6.5690 | 6.7037 |
| (0.333, 0, −0.25) | 1.5485 | 1.9278 | 2.0737 | 6.2866 | 6.5900 | 6.7702 |
| (0.5, 0.5, 0) | 1.5205 | 1.9241 | 2.0737 | 6.3543 | 6.5005 | 6.8188 |
| (0.333, 0.5, 0) | 1.5018 | 1.9173 | 2.0735 | 6.3311 | 6.5273 | 6.7854 |
| (0.167, 0.5, 0) | 1.4557 | 1.9020 | 2.0734 | 6.2775 | 6.5809 | 6.7696 |
| (0.333, 0, 0.25) | 1.4503 | 1.9387 | 2.0733 | 6.3481 | 6.5475 | 6.7584 |
| (0.333, 0.5, 0.5) | 1.5089 | 1.9234 | 2.0728 | 6.2897 | 6.5778 | 6.8118 |
| (0.167, 0.25, 0.25) | 1.4971 | 1.9387 | 2.0724 | 6.2653 | 6.5552 | 6.7578 |
| (0, 0.25, 0) | 1.4187 | 1.9252 | 2.0718 | 6.2377 | 6.5959 | 6.7342 |
| (0.167, 0, 0) | 1.4611 | 1.9470 | 2.0716 | 6.2544 | 6.5927 | 6.6841 |
| (0.333, 0, 0.5) | 1.5113 | 1.9333 | 2.0716 | 6.3395 | 6.5616 | 6.7989 |
| (0.333, 0.5, 0.25) | 1.4436 | 1.9258 | 2.0711 | 6.3374 | 6.5584 | 6.8288 |
| (0.333, −0.25, 0) | 1.5019 | 1.9230 | 2.0686 | 6.2940 | 6.5566 | 6.7986 |
| (0, 0, 0) | 1.4198 | 1.9577 | 2.0682 | 6.2239 | 6.5820 | 6.7147 |
| (0.333, −0.25, −0.25) | 1.5454 | 1.9212 | 2.0679 | 6.2456 | 6.6001 | 6.8152 |
| (0.167, 0.25, 0.5) | 1.5882 | 1.9323 | 2.0676 | 6.2594 | 6.5550 | 6.7368 |
| (0.167, −0.25, 0) | 1.4534 | 1.9200 | 2.0673 | 6.2549 | 6.5824 | 6.7460 |
| (0.167, 0.5, −0.25) | 1.5680 | 1.9027 | 2.0669 | 6.2107 | 6.5888 | 6.7695 |
| (0.167, 0.5, 0.25) | 1.4918 | 1.9124 | 2.0659 | 6.2597 | 6.5907 | 6.8134 |
| (0.167, 0, 0.25) | 1.5042 | 1.9515 | 2.0658 | 6.2883 | 6.5586 | 6.7420 |
| (0.167, 0, −0.25) | 1.5766 | 1.9406 | 2.0651 | 6.2542 | 6.6081 | 6.6661 |
| (0.333, −0.25, 0.25) | 1.4427 | 1.9283 | 2.0647 | 6.3575 | 6.5426 | 6.8180 |
| (0.333, −0.25, 0.5) | 1.5084 | 1.9268 | 2.0639 | 6.2933 | 6.6012 | 6.8302 |
| (0, 0.25, −0.25) | 1.5567 | 1.9234 | 2.0634 | 6.2415 | 6.6278 | 6.6995 |
| (0, 0.5, 0.25) | 1.5478 | 1.8994 | 2.0634 | 6.1943 | 6.6194 | 6.7744 |
| (0.167, −0.25, 0.25) | 1.4985 | 1.9238 | 2.0605 | 6.2860 | 6.5912 | 6.7797 |
| (0, 0.25, 0.25) | 1.5506 | 1.9322 | 2.0604 | 6.1980 | 6.5866 | 6.7272 |
| (0.167, 0, 0.5) | 1.5917 | 1.9456 | 2.0589 | 6.2853 | 6.5711 | 6.7357 |
| (0, 0, 0.25) | 1.5595 | 1.9571 | 2.0588 | 6.2419 | 6.5881 | 6.6844 |
| (0.167, 0.5, 0.5) | 1.5815 | 1.9140 | 2.0587 | 6.1983 | 6.5994 | 6.7927 |
| (0.167, −0.25, −0.25) | 1.5689 | 1.9212 | 2.0586 | 6.1946 | 6.6091 | 6.7503 |
| (0.167, −0.25, 0.5) | 1.5850 | 1.9261 | 2.0508 | 6.2186 | 6.6311 | 6.7751 |
| (0, 0.25, 0.5) | 1.6162 | 1.9313 | 2.0504 | 6.2005 | 6.6279 | 6.6857 |
| (0, 0, 0.5) | 1.6226 | 1.9570 | 2.0480 | 6.2587 | 6.5966 | 6.6623 |

BoltzTraP2 returned 2.0812 eV for the valence band's top and 6.1512 eV for the conduction band's bottom. Their difference is a gap of 4.070 eV, against 4.039 eV in the run that relaxed the cell, which had rVV10 and other settings. A semilocal gap is too narrow, and a hybrid functional widens it by mixing in exact exchange. In separate runs in our DFT code, the dielectric-dependent hybrid of r²SCAN made this state's gap 2.774 eV wider than r²SCAN did, so for transport the two sides were moved that much further apart. That matters only for carriers that heat excites across it, and leaves the masses as they are.

A series can swing between its points, so 40 further k-points beside the edges were calculated and kept out of the fit:

| k | V1 calculated | V1 fitted | C1 calculated | C1 fitted |
| --- | --- | --- | --- | --- |
| (0.005, 0.232, 0.239) | 2.0611 | 2.0611 | 6.2028 | 6.2026 |
| (−0.026, 0.237, 0.278) | 2.0570 | 2.0572 | 6.1924 | 6.1925 |
| (−0.016, 0.298, 0.179) | 2.0651 | 2.0650 | 6.2019 | 6.2023 |
| (−0.068, 0.338, 0.307) | 2.0558 | 2.0557 | 6.1703 | 6.1705 |
| (0.005, 0.482, 0.239) | 2.0641 | 2.0640 | 6.1963 | 6.1963 |
| (−0.026, 0.487, 0.278) | 2.0612 | 2.0612 | 6.1814 | 6.1814 |
| (−0.016, −0.452, 0.179) | 2.0686 | 2.0686 | 6.2206 | 6.2211 |
| (−0.068, −0.412, 0.307) | 2.0622 | 2.0622 | 6.1951 | 6.1960 |
| (0.005, 0.482, 0.489) | 2.0510 | 2.0511 | 6.1515 | 6.1515 |
| (−0.026, 0.487, −0.472) | 2.0513 | 2.0513 | 6.1538 | 6.1539 |
| (−0.016, −0.452, 0.429) | 2.0528 | 2.0528 | 6.1592 | 6.1593 |
| (−0.068, −0.412, −0.443) | 2.0548 | 2.0549 | 6.1734 | 6.1738 |
| (0.171, 0.232, −0.011) | 2.0786 | 2.0786 | 6.2770 | 6.2770 |
| (0.14, 0.237, 0.028) | 2.0772 | 2.0771 | 6.2647 | 6.2649 |
| (0.15, 0.298, −0.071) | 2.0775 | 2.0778 | 6.2739 | 6.2739 |
| (0.099, 0.338, 0.057) | 2.0752 | 2.0753 | 6.2559 | 6.2550 |
| (0.171, 0.482, 0.489) | 2.0599 | 2.0600 | 6.2045 | 6.2046 |
| (0.14, 0.487, −0.472) | 2.0574 | 2.0574 | 6.1847 | 6.1845 |
| (0.15, −0.452, 0.429) | 2.0561 | 2.0561 | 6.2016 | 6.2023 |
| (0.099, −0.412, −0.443) | 2.0517 | 2.0517 | 6.1633 | 6.1627 |
| (0.171, −0.268, −0.261) | 2.0584 | 2.0583 | 6.1926 | 6.1924 |
| (0.14, −0.263, −0.222) | 2.0597 | 2.0597 | 6.1926 | 6.1931 |
| (0.15, −0.202, −0.321) | 2.0542 | 2.0547 | 6.1994 | 6.1993 |
| (0.099, −0.162, −0.193) | 2.0605 | 2.0611 | 6.2071 | 6.2073 |
| (0.338, 0.232, −0.011) | 2.0806 | 2.0805 | 6.3241 | 6.3240 |
| (0.307, 0.237, 0.028) | 2.0807 | 2.0807 | 6.3194 | 6.3197 |
| (0.317, 0.298, −0.071) | 2.0803 | 2.0804 | 6.3285 | 6.3275 |
| (0.265, 0.338, 0.057) | 2.0787 | 2.0788 | 6.3166 | 6.3170 |
| (0.338, 0.232, 0.239) | 2.0804 | 2.0803 | 6.3322 | 6.3322 |
| (0.307, 0.237, 0.278) | 2.0797 | 2.0796 | 6.3274 | 6.3271 |
| (0.317, 0.298, 0.179) | 2.0793 | 2.0794 | 6.3268 | 6.3274 |
| (0.265, 0.338, 0.307) | 2.0756 | 2.0758 | 6.3035 | 6.3027 |
| (0.338, 0.232, 0.489) | 2.0804 | 2.0804 | 6.3408 | 6.3404 |
| (0.307, 0.237, −0.472) | 2.0795 | 2.0794 | 6.3278 | 6.3278 |
| (0.317, 0.298, 0.429) | 2.0794 | 2.0794 | 6.3230 | 6.3226 |
| (0.265, 0.338, −0.443) | 2.0759 | 2.0761 | 6.2842 | 6.2850 |
| (0.338, 0.232, −0.261) | 2.0805 | 2.0805 | 6.3334 | 6.3337 |
| (0.307, 0.237, −0.222) | 2.0805 | 2.0804 | 6.3247 | 6.3235 |
| (0.317, 0.298, −0.321) | 2.0802 | 2.0802 | 6.3199 | 6.3207 |
| (0.265, 0.338, −0.193) | 2.0788 | 2.0791 | 6.3019 | 6.3014 |

Over all the bands, weighted by how near each level is to its edge, the root mean square miss is 0.4 meV. The series overshoots the calculated edges by 1 meV at most.

### Valleys and band edges

A valley is a minimum of a band's distance from the gap. Minima with a barrier of under 15 meV between them count as one valley, which is placed at a point of symmetry if it holds one, and its depth is that of its lowest point. These lie within 0.3 eV of their edge. Copies are those that symmetry makes, less any that are joined in that way, and more copies or bands hold more carriers at the same energy.

| Carriers | k | Depth (eV) | Copies | Bands |
| --- | --- | --- | --- | --- |
| holes | (0.5, 0.5, 0.5) | 0.000 | 1 | 1 |
| holes | (0, 0, 0) | 0.123 | 1 | 1 |
| electrons | (0, 0.5, 0.5) | 0.000 | 1 | 1 |

The highest valence band is 0.03 eV wide among the calculated points, and the lowest conduction band 0.23 eV.

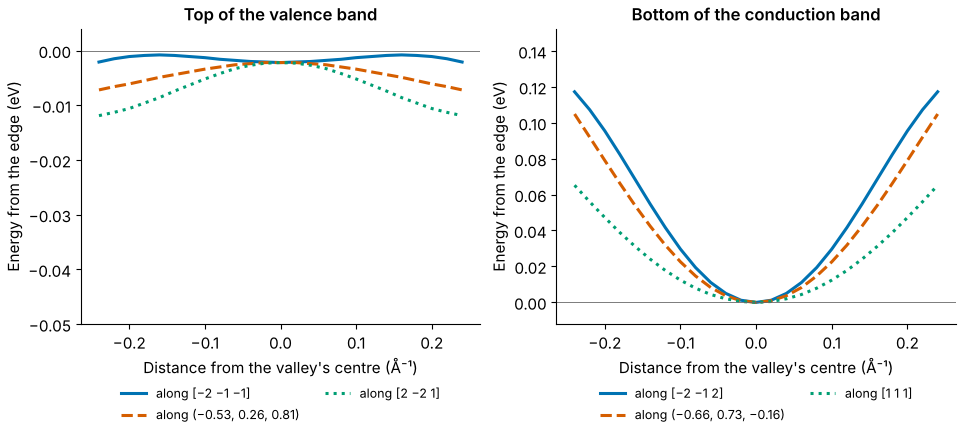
The interpolated bands of K12Mg4Zn3Sn5F36 (S57) near each edge, in r²SCAN, along the three principal axes of that side's conductivity. Thick lines are the band at the edge, and thin ones any of the next three that come into view. The two panels have their own scales.

The band at the holes' edge, in eV from that edge, through k = (0.5, 0.5, 0.5):

| Distance (Å⁻¹) | Along [−2 −1 −1] | Along (−0.53, 0.26, 0.81) | Along [2 −2 1] |
| --- | --- | --- | --- |
| −0.24 | −0.0021 | −0.0072 | −0.0119 |
| −0.22 | −0.0015 | −0.0066 | −0.0113 |
| −0.20 | −0.0011 | −0.0061 | −0.0106 |
| −0.18 | −0.0009 | −0.0055 | −0.0096 |
| −0.16 | −0.0008 | −0.0049 | −0.0086 |
| −0.14 | −0.0009 | −0.0044 | −0.0074 |
| −0.12 | −0.0011 | −0.0039 | −0.0063 |
| −0.10 | −0.0013 | −0.0034 | −0.0052 |
| −0.08 | −0.0016 | −0.0030 | −0.0042 |
| −0.06 | −0.0018 | −0.0026 | −0.0033 |
| −0.04 | −0.0020 | −0.0024 | −0.0027 |
| −0.02 | −0.0021 | −0.0022 | −0.0023 |
| 0.00 | −0.0022 | −0.0022 | −0.0022 |
| 0.02 | −0.0021 | −0.0022 | −0.0023 |
| 0.04 | −0.0020 | −0.0024 | −0.0027 |
| 0.06 | −0.0018 | −0.0026 | −0.0033 |
| 0.08 | −0.0016 | −0.0030 | −0.0042 |
| 0.10 | −0.0013 | −0.0034 | −0.0052 |
| 0.12 | −0.0011 | −0.0039 | −0.0063 |
| 0.14 | −0.0009 | −0.0044 | −0.0074 |
| 0.16 | −0.0008 | −0.0049 | −0.0086 |
| 0.18 | −0.0009 | −0.0055 | −0.0096 |
| 0.20 | −0.0011 | −0.0061 | −0.0106 |
| 0.22 | −0.0015 | −0.0066 | −0.0113 |
| 0.24 | −0.0021 | −0.0072 | −0.0119 |

Its rise is its mean move away from the gap at ±0.04 Å⁻¹, and a parabola has m/mₑ = 3.81 eV Å² × k² over that rise. These masses are the fitted series' at this one point, and the next section's average over all the warm carriers.

| Along | Rise (meV) | Mass (mₑ) |
| --- | --- | --- |
| [−2 −1 −1] | −0.20 | flat |
| (−0.53, 0.26, 0.81) | 0.20 | flat |
| [2 −2 1] | 0.50 | 12 |

The band at the electrons' edge, in eV from that edge, through k = (0, 0.5, 0.5):

| Distance (Å⁻¹) | Along [−2 −1 2] | Along (−0.66, 0.73, −0.16) | Along [1 1 1] |
| --- | --- | --- | --- |
| −0.24 | 0.1173 | 0.1049 | 0.0652 |
| −0.22 | 0.1073 | 0.0920 | 0.0560 |
| −0.20 | 0.0955 | 0.0790 | 0.0472 |
| −0.18 | 0.0823 | 0.0662 | 0.0388 |
| −0.16 | 0.0685 | 0.0539 | 0.0311 |
| −0.14 | 0.0547 | 0.0424 | 0.0240 |
| −0.12 | 0.0416 | 0.0318 | 0.0177 |
| −0.10 | 0.0296 | 0.0225 | 0.0123 |
| −0.08 | 0.0193 | 0.0146 | 0.0078 |
| −0.06 | 0.0110 | 0.0082 | 0.0043 |
| −0.04 | 0.0049 | 0.0036 | 0.0019 |
| −0.02 | 0.0011 | 0.0008 | 0.0004 |
| 0.00 | −0.0001 | −0.0001 | −0.0001 |
| 0.02 | 0.0011 | 0.0008 | 0.0004 |
| 0.04 | 0.0049 | 0.0036 | 0.0019 |
| 0.06 | 0.0110 | 0.0082 | 0.0043 |
| 0.08 | 0.0193 | 0.0146 | 0.0078 |
| 0.10 | 0.0296 | 0.0225 | 0.0123 |
| 0.12 | 0.0416 | 0.0318 | 0.0177 |
| 0.14 | 0.0547 | 0.0424 | 0.0240 |
| 0.16 | 0.0685 | 0.0539 | 0.0311 |
| 0.18 | 0.0823 | 0.0662 | 0.0388 |
| 0.20 | 0.0955 | 0.0790 | 0.0472 |
| 0.22 | 0.1073 | 0.0920 | 0.0560 |
| 0.24 | 0.1173 | 0.1049 | 0.0652 |

Its rises and masses are found in the same way.

| Along | Rise (meV) | Mass (mₑ) |
| --- | --- | --- |
| [−2 −1 2] | 5.00 | 1.2 |
| (−0.66, 0.73, −0.16) | 3.70 | 1.6 |
| [1 1 1] | 2.00 | 3.0 |

### Effective masses

The mass that counts for conduction averages over every valley and band that the carriers occupy. With one time τ between collisions, σ = ne²τ/m, so the calculated σ/τ and n give the tensor 1/m without any knowledge of τ.

For holes at 300 K, BoltzTraP2 returned these densities and conductivities, with σ/τ in 10¹⁶ S/(m s):

| Fermi level into the band (eV) | Holes per cm³ | xx | xy | xz | yy | yz | zz |
| --- | --- | --- | --- | --- | --- | --- | --- |
| −0.300 | 1.39×10¹⁶ | 0.0006 | 0.0002 | 0.0001 | 0.0004 | 0.0001 | 0.0004 |
| −0.280 | 3.01×10¹⁶ | 0.0012 | 0.0004 | 0.0002 | 0.0009 | 0.0002 | 0.0008 |
| −0.260 | 6.53×10¹⁶ | 0.0027 | 0.0008 | 0.0004 | 0.0019 | 0.0004 | 0.0018 |
| −0.240 | 1.42×10¹⁷ | 0.0058 | 0.0017 | 0.0009 | 0.0042 | 0.0009 | 0.0038 |
| −0.220 | 3.07×10¹⁷ | 0.0125 | 0.0037 | 0.0021 | 0.0092 | 0.0019 | 0.0082 |
| −0.200 | 6.65×10¹⁷ | 0.0270 | 0.0081 | 0.0045 | 0.0198 | 0.0042 | 0.0179 |
| −0.180 | 1.44×10¹⁸ | 0.0586 | 0.0176 | 0.0097 | 0.0430 | 0.0091 | 0.0387 |
| −0.160 | 3.12×10¹⁸ | 0.1268 | 0.0381 | 0.0209 | 0.0930 | 0.0197 | 0.0838 |
| −0.140 | 6.76×10¹⁸ | 0.2741 | 0.0822 | 0.0452 | 0.2010 | 0.0426 | 0.1813 |
| −0.120 | 1.46×10¹⁹ | 0.5903 | 0.1771 | 0.0974 | 0.4329 | 0.0918 | 0.3908 |
| −0.100 | 3.14×10¹⁹ | 1.2618 | 0.3786 | 0.2084 | 0.9248 | 0.1966 | 0.8370 |
| −0.080 | 6.69×10¹⁹ | 2.6546 | 0.7965 | 0.4394 | 1.9437 | 0.4158 | 1.7682 |

Between those rows, the 1.0×10¹⁷ holes per cm³ of a net doping of 10¹⁷ have this σ/τ, in the same unit:

```
    0.004067     0.001220     0.000670
    0.001220     0.002983     0.000631
    0.000670     0.000631     0.002688
```

Dividing by ne²/mₑ = 0.2818, also in that unit, gives 1/m in 1/mₑ:

```
    0.01443     0.00433     0.00238
    0.00433     0.01059     0.00224
    0.00238     0.00224     0.00954
```

Its principal masses are over 30 along [2 1 1], over 30 along (−0.53, 0.26, 0.81) and over 30 along [−2 2 −1]. The conductivity mass of grains side by side is their harmonic mean, 86.8 mₑ, which says only that the band is flat and its carriers are localised. The Fermi level lies 0.249 eV from the edge, inside the gap, where one parabolic band of free electrons would hold 1.65×10¹⁵ per cm³. The density-of-states mass is therefore (1.00×10¹⁷/1.65×10¹⁵)^(2/3) = 15.5 mₑ.

With four different tenths of the k-points left out of the fit, though never the two at the edges, the conductivity mass is 87.35, 90.56, 87.36 and 89.14. Its largest change, 3.7 mₑ, is taken as the error from the sampling.

For electrons at 300 K, BoltzTraP2 returned these densities and conductivities, with σ/τ in 10¹⁶ S/(m s):

| Fermi level into the band (eV) | Electrons per cm³ | xx | xy | xz | yy | yz | zz |
| --- | --- | --- | --- | --- | --- | --- | --- |
| −0.230 | 1.21×10¹⁶ | 0.0118 | −0.0013 | −0.0034 | 0.0107 | −0.0026 | 0.0144 |
| −0.210 | 2.63×10¹⁶ | 0.0256 | −0.0029 | −0.0073 | 0.0231 | −0.0057 | 0.0311 |
| −0.190 | 5.69×10¹⁶ | 0.0555 | −0.0062 | −0.0158 | 0.0501 | −0.0123 | 0.0675 |
| −0.170 | 1.23×10¹⁷ | 0.1202 | −0.0134 | −0.0342 | 0.1085 | −0.0266 | 0.1462 |
| −0.150 | 2.67×10¹⁷ | 0.2604 | −0.0291 | −0.0740 | 0.2351 | −0.0575 | 0.3167 |
| −0.130 | 5.79×10¹⁷ | 0.5639 | −0.0629 | −0.1601 | 0.5088 | −0.1246 | 0.6856 |
| −0.110 | 1.25×10¹⁸ | 1.2191 | −0.1357 | −0.3459 | 1.0991 | −0.2693 | 1.4814 |
| −0.090 | 2.70×10¹⁸ | 2.6277 | −0.2917 | −0.7441 | 2.3652 | −0.5807 | 3.1897 |
| −0.070 | 5.80×10¹⁸ | 5.6286 | −0.6211 | −1.5869 | 5.0483 | −1.2442 | 6.8160 |
| −0.050 | 1.23×10¹⁹ | 11.9018 | −1.2966 | −3.3253 | 10.5957 | −2.6328 | 14.3402 |
| −0.030 | 2.56×10¹⁹ | 24.5479 | −2.6053 | −6.7336 | 21.5252 | −5.4356 | 29.2728 |
| −0.010 | 5.12×10¹⁹ | 48.4834 | −4.8944 | −12.8386 | 41.2881 | −10.7411 | 56.6627 |
| +0.010 | 9.72×10¹⁹ | 89.7648 | −8.2974 | −22.3426 | 72.5706 | −19.8203 | 101.1680 |

Between those rows, the 1.0×10¹⁷ electrons per cm³ of a net doping of 10¹⁷ have this σ/τ, in the same unit:

```
    0.0974    -0.0109    -0.0277
   -0.0109     0.0880    -0.0215
   -0.0277    -0.0215     0.1185
```

Dividing by ne²/mₑ = 0.2818, also in that unit, gives 1/m in 1/mₑ:

```
    0.346    -0.039    -0.098
   -0.039     0.312    -0.076
   -0.098    -0.076     0.421
```

Its principal masses are 2.0 along [−2 −1 2], 2.7 along (−0.66, 0.73, −0.16) and 4.6 along [1 1 1]. The conductivity mass of grains side by side is their harmonic mean, 2.78 mₑ. The Fermi level lies 0.175 eV from the edge, inside the gap, where one parabolic band of free electrons would hold 2.83×10¹⁶ per cm³. The density-of-states mass is therefore (1.00×10¹⁷/2.83×10¹⁶)^(2/3) = 2.32 mₑ.

With four different tenths of the k-points left out of the fit, though never the two at the edges, the conductivity mass is 2.786, 2.765, 2.856 and 2.784. Its largest change, 0.074 mₑ, is taken as the error from the sampling. BoltzTraP2's four fits and sums, for both carriers, took 8 s on 4 CPUs (AMD EPYC).

Hotter carriers reach further from the edge, where a band is no longer a parabola and other valleys begin:

| Carriers | T (K) | Lightest | Middle | Heaviest | Conductivity mass | Density-of-states mass |
| --- | --- | --- | --- | --- | --- | --- |
| holes | 300 | over 30 | over 30 | over 30 | over 30 | 15.5 |
| holes | 600 | over 30 | over 30 | over 30 | over 30 | 9.16 |
| holes | 900 | over 30 | over 30 | over 30 | over 30 | 6.78 |
| electrons | 300 | 2.00 | 2.75 | 4.64 | 2.78 | 2.32 |
| electrons | 600 | 3.57 | 4.76 | 8.56 | 4.94 | 2.61 |
| electrons | 900 | 5.27 | 7.10 | 13.6 | 7.42 | 2.58 |

### Polarons

A carrier in a polar crystal polarises the ions round it, and drags that cloud along. The coupling comes from the gap between the electronic permittivity ε∞ and the static one ε₀, which were calculated with the infrared response:

```
    2.421     0.010    -0.091
    0.010     2.464     0.000
   -0.091     0.000     2.523
```

```
    8.693    -0.174    -1.310
   -0.174     8.937     0.905
   -1.310     0.905    10.897
```

For long waves along x, y and z the longitudinal modes are the zeros of ε(ω), and each contributes a part of 1/ε∞ − 1/ε₀, here divided by three for the mean over the directions. The strongest are:

| Wave along | Energy (meV) | Frequency (THz) | Part of 1/ε∞ − 1/ε₀ |
| --- | --- | --- | --- |
| y | 65.9 | 15.93 | 0.0244 |
| z | 57.1 | 13.81 | 0.0171 |
| x | 65.0 | 15.72 | 0.0156 |
| x | 59.2 | 14.32 | 0.0146 |
| y | 61.4 | 14.85 | 0.0092 |
| z | 59.0 | 14.27 | 0.0071 |
| z | 73.5 | 17.78 | 0.0058 |
| z | 61.1 | 14.77 | 0.0054 |
| y | 73.1 | 17.68 | 0.0042 |
| z | 38.2 | 9.24 | 0.0042 |
| z | 60.9 | 14.73 | 0.0042 |
| z | 39.3 | 9.51 | 0.0038 |
| z | 55.6 | 13.45 | 0.0037 |
| x | 55.1 | 13.31 | 0.0034 |
| x | 30.2 | 7.30 | 0.0033 |
| x | 73.0 | 17.66 | 0.0030 |
| y | 50.6 | 12.25 | 0.0029 |
| y | 37.2 | 8.99 | 0.0028 |
| x | 35.6 | 8.62 | 0.0027 |
| z | 43.4 | 10.48 | 0.0026 |
| x | 60.6 | 14.66 | 0.0026 |
| z | 51.8 | 12.54 | 0.0025 |
| x | 36.2 | 8.76 | 0.0024 |
| x | 60.3 | 14.59 | 0.0024 |
| y | 54.1 | 13.07 | 0.0023 |
| y | 38.0 | 9.19 | 0.0023 |
| z | 41.6 | 10.06 | 0.0021 |
| x | 33.9 | 8.19 | 0.0021 |
| x | 46.7 | 11.28 | 0.0021 |
| z | 53.0 | 12.82 | 0.0021 |

All of them add up to 0.2989. They are replaced by the one phonon that a slow carrier would absorb as often, which is 40.2 meV at 300 K.

The holes have a mass over 30, so they are localised already, and the models of a polaron and a hydrogen-like dopant don't apply to them.

For electrons, with their conductivity mass at 300 K, Fröhlich's coupling is α = (1/ε∞ − 1/ε₀) √(m Ry/ħω) = 0.2989 × √(2.78 × 13.606/0.0402) = 9.17. Feynman's model ties the carrier by a spring to a second particle that stands for the cloud, and chooses its two frequencies v and w, in units of ω, to make the energy least. At 0 K they are 10.27 and 1.27, which binds the polaron by 475 meV. At 300 K the free energy is least for 14.08 and 2.06. The length √(ħ/mω) is 8.3 Å, so the radius is 8.3 × √(3v/(2(v² − w²))) = 2.7 Å. That is under 5 Å, no more than a few bonds, so the continuum fails: its binding isn't to be believed, and its mass and mobility aren't given. Such a carrier is likely to trap itself on one site and move by hopping.

| Carriers | T (K) | Phonon (meV) | α | v | w | Radius (Å) |
| --- | --- | --- | --- | --- | --- | --- |
| electrons | 300 | 40.2 | 9.17 | 14.08 | 2.06 | 2.7 |
| electrons | 600 | 41.2 | 9.05 | 17.35 | 4.68 | 2.5 |
| electrons | 900 | 41.3 | 9.04 | 21.48 | 7.95 | 2.3 |

The model takes one round, parabolic band, with its mass at 300 K in every row, and one phonon, and leaves out the short-range pull of the lattice, which can trap a carrier even where the radius is large. Unlike the Boltzmann solver below, it allows for a collision that only deflects a carrier slightly, and doesn't follow hot carriers into other parts of the bands.

### Deformation potentials

A sound wave scatters a carrier by moving its level. So the cell was stretched and sheared by 1% in each of the six ways, which takes 6 distinct runs, and every level was followed on a 4×3×3 mesh, without spin–orbit coupling. The atoms shift with each strain, as they would in a sound wave, by the linear response of the potential PET-MAD, at most 0.027 Å here. Without rVV10 the cell isn't quite at rest, so a strain can lower the energy. A periodic cell has no vacuum to measure from, so levels are measured from the mean electrostatic potential at the atoms' cores. The table has the highest valence and lowest conduction levels on that mesh.

For the unstrained cell VASP printed:

```
       N       E                     dE             d eps       ncg     rms          rms(c)
DAV:   1    -0.560193441319E+03   -0.56019E+03   -0.10675E+01 20265   0.221E+01    0.327E+00
DAV:   2    -0.560032276753E+03    0.16116E+00   -0.12271E+00 22200   0.113E+01    0.201E+00
DAV:   3    -0.560034997142E+03   -0.27204E-02   -0.24913E-01 22800   0.323E+00    0.149E+00
DAV:   4    -0.560041115926E+03   -0.61188E-02   -0.38602E-02 22800   0.179E+00    0.599E-01
DAV:   5    -0.560037507383E+03    0.36085E-02   -0.16027E-02 22680   0.142E+00    0.268E-01
DAV:   6    -0.560037986549E+03   -0.47917E-03   -0.59313E-03 21645   0.460E-01    0.164E-01
DAV:   7    -0.560037773296E+03    0.21325E-03   -0.43244E-04 11355   0.231E-01    0.772E-02
DAV:   8    -0.560037209314E+03    0.56398E-03   -0.10035E-03 16335   0.268E-01    0.355E-02
DAV:   9    -0.560037162474E+03    0.46840E-04   -0.66727E-05  9120   0.152E-01    0.178E-02
DAV:  10    -0.560037091925E+03    0.70549E-04   -0.60332E-05  9120   0.147E-01    0.107E-02
DAV:  11    -0.560037072370E+03    0.19555E-04   -0.68807E-05  9120   0.107E-01    0.949E-03
DAV:  12    -0.560037079135E+03   -0.67650E-05   -0.46696E-05  9150   0.964E-02
   1 F= -.56003708E+03 E0= -.56003708E+03  d E =-.568773E-14
```

Its potentials at the cores, in eV, are F −119.3036, F −118.9559, F −119.2664, F −118.9876, F −118.6712, F −118.7578, F −119.1085, F −118.8548, F −118.5401, F −118.0216, F −118.5869, F −118.8252, F −119.2782, F −118.8761, F −118.7364, F −119.3548, F −119.6600, F −119.5900, F −119.5293, F −119.3348, F −118.9153, F −118.3313, F −118.8169, F −118.7040, F −118.8608, F −119.2839, F −119.3202, F −118.8703, F −119.2026, F −119.1205, F −118.9960, F −119.5257, F −118.5765, F −119.0549, F −119.3937, F −118.8124, Mg −39.9345, Mg −39.7931, Mg −39.7568, Mg −40.0058, K −82.4306, K −82.1081, K −82.3900, K −82.3313, K −82.2905, K −82.2394, K −82.1613, K −82.0460, K −82.1557, K −82.1260, K −82.1969, K −82.1977, Zn −69.9155, Zn −69.5033, Zn −69.6606, Sn −82.9076, Sn −82.7890, Sn −82.7297, Sn −82.8009 and Sn −82.7132. A shift in the table is the change in a level less the change in their mean.

| Strain | Energy change (meV) | Core potential (eV) | Valence top (eV) | Conduction bottom (eV) | Top's shift (meV) | Bottom's shift (meV) |
| --- | --- | --- | --- | --- | --- | --- |
| none | 0.0 | −100.8868 | 2.0783 | 6.1759 | 0.0 | 0.0 |
| +xx | −34.0 | −100.9617 | 1.9859 | 6.0831 | −17.5 | −17.9 |
| +yy | −41.2 | −100.9621 | 1.9806 | 6.0889 | −22.4 | −11.7 |
| +zz | −32.2 | −100.9630 | 1.9738 | 6.0827 | −28.3 | −17.0 |
| +yz | 7.4 | −100.8862 | 2.0899 | 6.1681 | +11.0 | −8.4 |
| +xz | 7.6 | −100.8860 | 2.0902 | 6.1816 | +11.1 | +4.9 |
| +xy | 4.9 | −100.8855 | 2.0652 | 6.1808 | −14.4 | +3.6 |

A deformation potential is the size of a level's shift over the strain. AMSET takes each level's own. To sum them up, each level counts by exp(−ΔE/30 meV), where ΔE is its distance from the edge. These levels have 54% of the weight at the holes' edge, with their potentials in eV:

| Level | k | ΔE (meV) | Weight | xx | yy | zz | yz | xz | xy |
| --- | --- | --- | --- | --- | --- | --- | --- | --- | --- |
| V1 | (0.25, 0.333, 0) | 0 | 0.037 | 1.75 | 2.99 | 2.83 | 0.97 | 0.76 | 1.97 |
| V1 | (−0.25, −0.333, 0) | 0 | 0.037 | 1.75 | 2.99 | 2.83 | 0.97 | 0.76 | 1.97 |
| V1 | (0.5, 0.333, 0.333) | 1 | 0.036 | 2.05 | 4.56 | 3.23 | 0.26 | 1.20 | 1.35 |
| V1 | (0.5, −0.333, −0.333) | 1 | 0.036 | 2.05 | 4.56 | 3.23 | 0.26 | 1.20 | 1.35 |
| V1 | (0.25, 0.333, −0.333) | 3 | 0.034 | 1.76 | 3.14 | 2.99 | 0.94 | 0.85 | 1.95 |
| V1 | (−0.25, −0.333, 0.333) | 3 | 0.034 | 1.76 | 3.14 | 2.99 | 0.94 | 0.85 | 1.95 |
| V1 | (0.5, 0, 0) | 3 | 0.033 | 2.06 | 4.59 | 3.24 | 0.34 | 1.20 | 1.41 |
| V1 | (0.5, 0.333, −0.333) | 3 | 0.033 | 2.06 | 4.55 | 3.23 | 0.25 | 1.19 | 1.37 |
| V1 | (0.5, −0.333, 0.333) | 3 | 0.033 | 2.06 | 4.55 | 3.23 | 0.25 | 1.19 | 1.37 |
| V1 | (0.5, 0, 0.333) | 3 | 0.033 | 2.07 | 4.59 | 3.25 | 0.32 | 1.21 | 1.44 |
| V1 | (0.5, 0, −0.333) | 3 | 0.033 | 2.07 | 4.59 | 3.25 | 0.32 | 1.21 | 1.44 |
| V1 | (0.25, 0.333, 0.333) | 4 | 0.032 | 1.74 | 3.07 | 2.98 | 0.97 | 0.84 | 1.90 |
| V1 | (−0.25, −0.333, −0.333) | 4 | 0.032 | 1.74 | 3.07 | 2.98 | 0.97 | 0.84 | 1.90 |
| V1 | (0.5, 0.333, 0) | 5 | 0.032 | 2.05 | 4.51 | 3.21 | 0.28 | 1.19 | 1.34 |
| V1 | (0.5, −0.333, 0) | 5 | 0.032 | 2.05 | 4.51 | 3.21 | 0.28 | 1.19 | 1.34 |
| V1 | (0.25, 0, 0) | 5 | 0.031 | 1.81 | 3.17 | 2.90 | 0.96 | 0.81 | 1.96 |

The mean over all the levels is:

```
    1.78     1.96     0.84
    1.96     3.23     0.93
    0.84     0.93     2.99
```

These levels have 94% of the weight at the electrons' edge, with their potentials in eV:

| Level | k | ΔE (meV) | Weight | xx | yy | zz | yz | xz | xy |
| --- | --- | --- | --- | --- | --- | --- | --- | --- | --- |
| C1 | (0, 0.333, 0.333) | 0 | 0.230 | 1.79 | 1.17 | 1.70 | 0.84 | 0.49 | 0.36 |
| C1 | (0, −0.333, −0.333) | 0 | 0.230 | 1.79 | 1.17 | 1.70 | 0.84 | 0.49 | 0.36 |
| C1 | (0, 0.333, −0.333) | 29 | 0.087 | 1.72 | 0.79 | 1.78 | 0.64 | 0.68 | 0.15 |
| C1 | (0, −0.333, 0.333) | 29 | 0.087 | 1.72 | 0.79 | 1.78 | 0.64 | 0.68 | 0.15 |
| C1 | (0.25, −0.333, −0.333) | 36 | 0.069 | 1.56 | 1.07 | 1.05 | 1.28 | 0.46 | 0.49 |
| C1 | (−0.25, 0.333, 0.333) | 36 | 0.069 | 1.56 | 1.07 | 1.05 | 1.28 | 0.46 | 0.49 |
| C1 | (0, 0, 0) | 48 | 0.047 | 2.39 | 1.39 | 1.75 | 0.30 | 0.38 | 0.07 |
| C1 | (0, 0.333, 0) | 67 | 0.024 | 2.08 | 1.51 | 2.33 | 0.16 | 0.80 | 0.13 |
| C1 | (0, −0.333, 0) | 67 | 0.024 | 2.08 | 1.51 | 2.33 | 0.16 | 0.80 | 0.13 |
| C1 | (0, 0, 0.333) | 74 | 0.019 | 1.92 | 0.41 | 1.49 | 0.05 | 0.66 | 0.14 |
| C1 | (0, 0, −0.333) | 74 | 0.019 | 1.92 | 0.41 | 1.49 | 0.05 | 0.66 | 0.14 |
| C1 | (0.25, 0, 0) | 101 | 0.008 | 1.86 | 1.29 | 0.97 | 0.79 | 0.45 | 0.33 |
| C1 | (−0.25, 0, 0) | 101 | 0.008 | 1.86 | 1.29 | 0.97 | 0.79 | 0.45 | 0.33 |
| C1 | (0.25, 0, −0.333) | 104 | 0.007 | 1.37 | 0.67 | 0.68 | 0.95 | 0.50 | 0.26 |
| C1 | (−0.25, 0, 0.333) | 104 | 0.007 | 1.37 | 0.67 | 0.68 | 0.95 | 0.50 | 0.26 |
| C1 | (0.25, 0.333, −0.333) | 106 | 0.007 | 1.73 | 0.36 | 1.29 | 0.58 | 0.74 | 0.28 |

The mean over all the levels is:

```
    1.79     0.30     0.55
    0.30     1.07     0.76
    0.55     0.76     1.60
```

### Mobility from the Boltzmann equation

AMSET 0.6.0 sums each state's rate of scattering into all the others, weighted by the overlaps of their orbitals (from the strained runs' mesh, without spin–orbit coupling), and then solves the Boltzmann equation with each state's own time. It counts polar optical phonons, from the permittivities and the one effective phonon above; sound waves, from the deformation potentials and the elastic constants; their piezoelectric fields; and ionised dopants, screened by the carriers. The carriers aren't allowed to screen the phonons' fields. To shorten its table of energies, AMSET is given a gap of 25 kT at most, which shows in the Fermi levels that it prints and lets heat excite too many carriers. That can spoil the conductivity and the Seebeck coefficient of the lightest doping, of which only the mobility is used. The elastic constants from the calculation of the elasticity, in GPa, were:

```
   88.3    25.5    25.1     2.3    -5.5    -2.3
   25.5    80.7    29.0     1.0    -3.5     1.1
   25.1    29.0    93.5     5.3    -4.4     0.9
    2.3     1.0     5.3    26.4    -0.8    -3.7
   -5.5    -3.5    -4.4    -0.8    25.3     2.2
   -2.3     1.1     0.9    -3.7     2.2    26.4
```

The piezoelectric constants from the calculation of the infrared response, in C/m², with rows for x, y and z and columns for the strains xx, yy, zz, yz, xz and xy, were:

```
    0.020    -0.058    -0.011    -0.004    -0.004     0.018
    0.012     0.012     0.062     0.043     0.021    -0.101
    0.073     0.085     0.128     0.116    -0.064    -0.010
```

For electrons at 300 K the rates were summed on a 19×13×11 mesh. Its first doping is so light that it stands for the pure crystal, and a negative one means electrons. AMSET printed:

```
DOS parameters:
  ├── emin: -0.03 eV
  ├── emax: 1.26 eV
  ├── dos weight: 2
  └── n points: 299
Generating tetrahedral DOS:
  └── time: 0.0866 s
Intrinsic DOS Fermi level: 0.3231 eV
Calculated Fermi levels:
  conc [cm⁻³]    temp [K]    E_fermi [eV]
-------------  ----------  --------------
    -1.00e+15         300          0.3688
    -3.00e+17         300          0.4986
    -1.00e+18         300          0.5298
    -3.00e+18         300          0.5584
    -1.00e+19         300          0.5901
    -3.00e+19         300          0.6201
    -1.00e+20         300          0.6564
    -3.00e+20         300          0.6973
    -1.00e+21         300          0.7652
Calculated Fermi–Dirac cut-offs:
  ├── min: -0.055 eV
  └── max: 0.899 eV
Scattering mechanisms to be calculated: ADP, IMP, PIE, POP
Initializing deformation potential interpolator
Inverse screening length (β) and impurity concentration (Nᵢᵢ):
  conc [cm⁻³]    temp [K]    β² [a₀⁻²]    Nᵢᵢ [cm⁻³]
-------------  ----------  -----------  ------------
    -1.00e+15         300     6.09e-07      1.00e+15
    -3.00e+17         300     6.18e-05      3.00e+17
    -1.00e+18         300     2.05e-04      1.00e+18
    -3.00e+18         300     6.13e-04      3.00e+18
    -1.00e+19         300     2.00e-03      1.00e+19
    -3.00e+19         300     5.67e-03      3.00e+19
    -1.00e+20         300     1.62e-02      1.00e+20
    -3.00e+20         300     3.72e-02      3.00e+20
    -1.00e+21         300     6.72e-02      1.00e+21
Initializing POP scattering
  ├── average N_po: 0.2677
  ├── ω_po: 61.07 2π THz
  └── ħω: 0.0402 eV
Forking 16 processes to calculate scattering
  └── time: 0.9073 s
Scattering information:
  └── # ir k-points: 1359
Calculating rates for spin-up band 1
  ├── # k-points within Fermi–Dirac cut-offs: 2717
  └── time: 119.6280 s
Calculating rates for spin-up band 2
  ├── # k-points within Fermi–Dirac cut-offs: 2717
  └── time: 201.3545 s
Calculating rates for spin-up band 3
  ├── # k-points within Fermi–Dirac cut-offs: 0
  └── time: 0.0013 s
Calculating rates for spin-up band 4
  ├── # k-points within Fermi–Dirac cut-offs: 0
  └── time: 0.0014 s
Interpolating missing scattering rates
  └── time: 0.0697 s
Filling scattering rates [s⁻¹] outside FD cutoffs with:
  conc [cm⁻³]    temp [K]       ADP       IMP       PIE       POP
-------------  ----------  --------  --------  --------  --------
    -1.00e+15         300  1.31e+14  7.03e+11  4.63e+12  3.57e-09
    -3.00e+17         300  1.31e+14  2.18e+13  4.63e+12  3.57e-09
    -1.00e+18         300  1.31e+14  4.18e+13  4.63e+12  3.57e-09
    -3.00e+18         300  1.31e+14  7.60e+13  4.63e+12  3.57e-09
    -1.00e+19         300  1.31e+14  1.38e+14  4.63e+12  3.57e-09
    -3.00e+19         300  1.31e+14  2.12e+14  4.63e+12  3.56e-09
    -1.00e+20         300  1.31e+14  2.95e+14  4.63e+12  3.53e-09
    -3.00e+20         300  1.31e+14  3.73e+14  4.63e+12  3.46e-09
    -1.00e+21         300  1.31e+14  6.08e+14  4.63e+12  3.36e-09
Calculating conductivity, Seebeck, and electronic thermal conductivity
  └── time: 0.1418 s
Calculating overall mobility
  └── time: 0.1314 s
Average conductivity (σ), Seebeck (S) and mobility (μ) results:
  conc [cm⁻³]    temp [K]    σ [S/m]    S [µV/K]    μ [cm²/Vs]
-------------  ----------  ---------  ----------  ------------
    -1.00e+15         300   3.64e-02   -1.02e+03           1.1
    -3.00e+17         300   5.28e+00   -6.31e+02           1.1
    -1.00e+18         300   1.72e+01   -5.28e+02           1.1
    -3.00e+18         300   4.96e+01   -4.36e+02           1.0
    -1.00e+19         300   1.55e+02   -3.34e+02           1.0
    -3.00e+19         300   4.18e+02   -2.44e+02           0.9
    -1.00e+20         300   1.09e+03   -1.52e+02           0.7
    -3.00e+20         300   2.13e+03   -8.15e+01           0.4
    -1.00e+21         300   2.94e+03    3.41e-02           0.2
```

Without the dopants' scattering, the mobility that it returned for the pure crystal is, in cm²/(V s):

```
    1.01    -0.14    -0.33
   -0.14     1.06    -0.22
   -0.33    -0.22     1.34
```

Its mean is 1.14, and a coarser mesh of 15×9×9 gives 1.17. Single entries are less sure, and any that symmetry forbids come from the mesh. By how much the mobility falls as each cause's rates rise, the scattering is 98% by polar optical phonons, 2% by sound waves' deformation of the bands and under 1% by sound waves' piezoelectric fields. With a mass of 2.78 mₑ the time between collisions is τ = μm/e = 1.8 fs. The thermal speed √(3kT/m) is 0.70 Å/fs, so the free path is 1.3 Å. That is no more than an atomic spacing, so the Boltzmann equation has failed here, and the value shows only that the mobility is low. AMSET's two meshes together took 461 s on 16 CPUs (AMD EPYC).

| Electrons per cm³ | Fermi level into the band (eV) | μ xx | μ yy | μ zz | Mean μ | Mean without the dopants' scattering |
| --- | --- | --- | --- | --- | --- | --- |
| 3×10¹⁷ | −0.148 | 0.978 | 1.03 | 1.29 | 1.10 | 1.13 |
| 10¹⁸ | −0.117 | 0.955 | 1.00 | 1.26 | 1.07 | 1.13 |
| 3×10¹⁸ | −0.088 | 0.923 | 0.959 | 1.21 | 1.03 | 1.12 |
| 10¹⁹ | −0.056 | 0.871 | 0.891 | 1.13 | 0.964 | 1.08 |
| 3×10¹⁹ | −0.026 | 0.800 | 0.794 | 1.02 | 0.871 | 0.984 |
| 10²⁰ | +0.010 | 0.664 | 0.598 | 0.788 | 0.683 | 0.762 |
| 3×10²⁰ | +0.051 | 0.494 | 0.344 | 0.491 | 0.443 | 0.502 |
| 10²¹ | +0.119 | 0.267 | 0.101 | 0.182 | 0.183 | 0.225 |

For electrons at 600 K the rates were summed on a 17×11×11 mesh. Its first doping is so light that it stands for the pure crystal, and a negative one means electrons. AMSET printed:

```
Average conductivity (σ), Seebeck (S) and mobility (μ) results:
  conc [cm⁻³]    temp [K]    σ [S/m]    S [µV/K]    μ [cm²/Vs]
-------------  ----------  ---------  ----------  ------------
    -1.00e+15         600   1.02e-02   -1.02e+03           0.2
    -3.00e+17         600   9.14e-01   -7.14e+02           0.2
    -1.00e+18         600   3.02e+00   -6.10e+02           0.2
    -3.00e+18         600   8.94e+00   -5.16e+02           0.2
    -1.00e+19         600   2.90e+01   -4.13e+02           0.2
    -3.00e+19         600   8.29e+01   -3.19e+02           0.2
    -1.00e+20         600   2.48e+02   -2.16e+02           0.2
    -3.00e+20         600   5.88e+02   -1.23e+02           0.1
    -1.00e+21         600   9.87e+02   -9.82e+00           0.1
```

Without the dopants' scattering, the mobility that it returned for the pure crystal is, in cm²/(V s):

```
    0.21    -0.02    -0.05
   -0.02     0.15    -0.04
   -0.05    -0.04     0.22
```

Its mean is 0.192, and a coarser mesh of 13×9×9 gives 0.194. By how much the mobility falls as each cause's rates rise, the scattering is 98% by polar optical phonons, 2% by sound waves' deformation of the bands and under 1% by sound waves' piezoelectric fields. With a mass of 4.94 mₑ the time between collisions is τ = μm/e = 0.54 fs. The thermal speed √(3kT/m) is 0.74 Å/fs, so the free path is 0.40 Å. That is no more than an atomic spacing, so the Boltzmann equation has failed here, and the value shows only that the mobility is low. AMSET's two meshes together took 1302 s on 16 CPUs (Intel Xeon).

| Electrons per cm³ | Fermi level into the band (eV) | μ xx | μ yy | μ zz | Mean μ | Mean without the dopants' scattering |
| --- | --- | --- | --- | --- | --- | --- |
| 3×10¹⁷ | −0.358 | 0.205 | 0.151 | 0.214 | 0.190 | 0.192 |
| 10¹⁸ | −0.296 | 0.203 | 0.150 | 0.212 | 0.189 | 0.192 |
| 3×10¹⁸ | −0.239 | 0.201 | 0.148 | 0.209 | 0.186 | 0.191 |
| 10¹⁹ | −0.176 | 0.196 | 0.143 | 0.203 | 0.181 | 0.189 |
| 3×10¹⁹ | −0.118 | 0.189 | 0.135 | 0.193 | 0.173 | 0.184 |
| 10²⁰ | −0.053 | 0.174 | 0.119 | 0.172 | 0.155 | 0.167 |
| 3×10²⁰ | +0.014 | 0.146 | 0.0875 | 0.134 | 0.122 | 0.134 |
| 10²¹ | +0.113 | 0.0833 | 0.0361 | 0.0655 | 0.0616 | 0.0710 |

For electrons at 900 K the rates were summed on a 17×11×11 mesh. Its first doping is so light that it stands for the pure crystal, and a negative one means electrons. AMSET printed:

```
Average conductivity (σ), Seebeck (S) and mobility (μ) results:
  conc [cm⁻³]    temp [K]    σ [S/m]    S [µV/K]    μ [cm²/Vs]
-------------  ----------  ---------  ----------  ------------
    -1.00e+15         900   5.65e-03   -1.01e+03           0.1
    -3.00e+17         900   3.62e-01   -7.45e+02           0.1
    -1.00e+18         900   1.20e+00   -6.42e+02           0.1
    -3.00e+18         900   3.57e+00   -5.47e+02           0.1
    -1.00e+19         900   1.17e+01   -4.43e+02           0.1
    -3.00e+19         900   3.38e+01   -3.49e+02           0.1
    -1.00e+20         900   1.04e+02   -2.44e+02           0.1
    -3.00e+20         900   2.63e+02   -1.47e+02           0.1
    -1.00e+21         900   5.00e+02   -3.46e+01           0.0
```

Without the dopants' scattering, the mobility that it returned for the pure crystal is, in cm²/(V s):

```
    0.09    -0.01    -0.02
   -0.01     0.06    -0.02
   -0.02    -0.02     0.08
```

Its mean is 0.0758, and a coarser mesh of 13×9×9 gives 0.0768. By how much the mobility falls as each cause's rates rise, the scattering is 98% by polar optical phonons, 2% by sound waves' deformation of the bands and under 1% by sound waves' piezoelectric fields. With a mass of 7.42 mₑ the time between collisions is τ = μm/e = 0.32 fs. The thermal speed √(3kT/m) is 0.74 Å/fs, so the free path is 0.24 Å. That is no more than an atomic spacing, so the Boltzmann equation has failed here, and the value shows only that the mobility is low. AMSET's two meshes together took 1088 s on 16 CPUs (AMD EPYC).

| Electrons per cm³ | Fermi level into the band (eV) | μ xx | μ yy | μ zz | Mean μ | Mean without the dopants' scattering |
| --- | --- | --- | --- | --- | --- | --- |
| 3×10¹⁷ | −0.582 | 0.0875 | 0.0554 | 0.0832 | 0.0753 | 0.0758 |
| 10¹⁸ | −0.489 | 0.0871 | 0.0550 | 0.0827 | 0.0749 | 0.0757 |
| 3×10¹⁸ | −0.404 | 0.0864 | 0.0545 | 0.0819 | 0.0743 | 0.0756 |
| 10¹⁹ | −0.310 | 0.0850 | 0.0533 | 0.0803 | 0.0729 | 0.0751 |
| 3×10¹⁹ | −0.224 | 0.0825 | 0.0512 | 0.0775 | 0.0704 | 0.0739 |
| 10²⁰ | −0.127 | 0.0773 | 0.0466 | 0.0713 | 0.0651 | 0.0697 |
| 3×10²⁰ | −0.032 | 0.0671 | 0.0376 | 0.0595 | 0.0547 | 0.0595 |
| 10²¹ | +0.102 | 0.0409 | 0.0191 | 0.0336 | 0.0312 | 0.0355 |

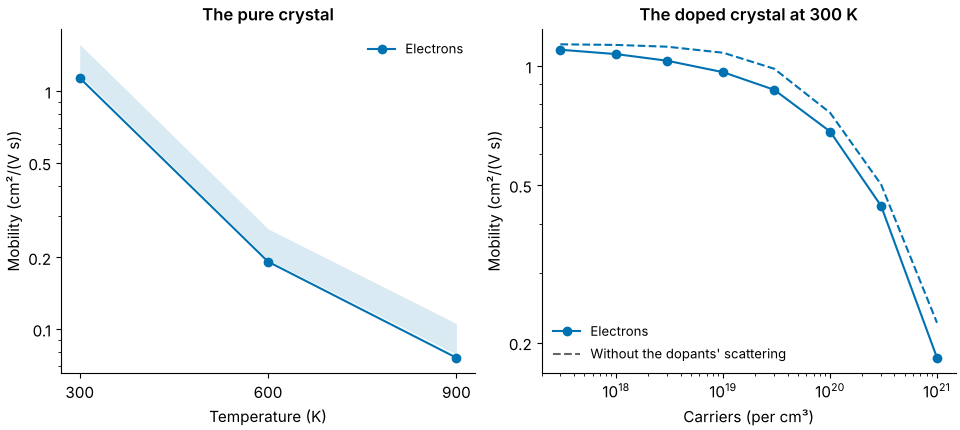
The mobility of electrons in K12Mg4Zn3Sn5F36 (S57), from the Boltzmann equation with calculated scattering rates. Lines are means over the three directions, and the shading on the left runs from the worst direction to the best, leaving out any along which the mass is over 3 at 300 K. On the right each carrier comes from one singly charged dopant. The free path is too short for the Boltzmann equation for electrons at 300, 600 and 900 K.

### Rates of scattering

A carrier can emit a polar phonon only once it has that much energy, so that rate steps up there. Dopants scatter slow carriers most.

At 300 K AMSET returned these rates for electrons, per ps, averaged over the states in each range of energy. The dopants' are for 10¹⁹ per cm³.

| Energy from the edge (eV) | States | Deformation | Dopants | Piezoelectric | Polar phonons |
| --- | --- | --- | --- | --- | --- |
| 0.006 | 20 | 2.77 | 113 | 2.04 | 288 |
| 0.015 | 22 | 4.20 | 74.1 | 1.39 | 292 |
| 0.025 | 42 | 5.89 | 53.1 | 1.15 | 310 |
| 0.034 | 40 | 7.04 | 40.3 | 1.02 | 350 |
| 0.044 | 68 | 8.94 | 33.8 | 0.958 | 643 |
| 0.054 | 60 | 10.7 | 29.7 | 0.971 | 960 |
| 0.064 | 88 | 13.2 | 32.9 | 1.07 | 988 |
| 0.073 | 115 | 17.5 | 60.6 | 1.81 | 912 |
| 0.083 | 150 | 22.3 | 53.5 | 1.80 | 957 |
| 0.093 | 182 | 31.5 | 97.3 | 2.85 | 1020 |
| 0.102 | 176 | 33.0 | 115 | 2.67 | 1140 |
| 0.111 | 172 | 30.2 | 43.0 | 1.34 | 1410 |
| 0.121 | 144 | 28.3 | 28.3 | 0.993 | 1640 |
| 0.131 | 156 | 27.9 | 23.3 | 0.953 | 1870 |
| 0.141 | 154 | 30.1 | 40.4 | 1.23 | 1970 |
| 0.150 | 148 | 29.4 | 41.5 | 1.43 | 1680 |
| 0.160 | 172 | 29.2 | 40.5 | 1.44 | 1550 |
| 0.170 | 168 | 28.9 | 48.5 | 1.72 | 1460 |
| 0.179 | 184 | 30.9 | 83.8 | 2.42 | 1470 |
| 0.189 | 174 | 26.9 | 113 | 3.15 | 1530 |
| 0.199 | 142 | 20.2 | 106 | 2.83 | 1640 |
| 0.209 | 88 | 13.0 | 104 | 2.42 | 1780 |
| 0.218 | 48 | 7.95 | 177 | 3.77 | 1970 |
| 0.224 | 4 | 4.79 | 152 | 3.27 | 2170 |

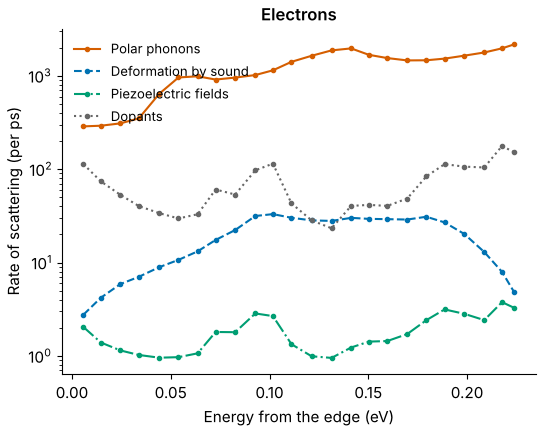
The rates at which electrons in K12Mg4Zn3Sn5F36 (S57) are scattered at 300 K, by cause, averaged over the states at each energy. The dopants' rate is for the doping that the table gives.

### The undoped crystal, and its dopants

A band holds carriers as N = 2(m kT/2πħ²)^(3/2) levels at its edge would, with m the density-of-states mass above. Heat then excites nᵢ = √(N_c N_v) exp(−E_g/2kT) of each kind. The gap is 4.070 + 2.774 = 6.844 eV, with the correction from the dielectric-dependent hybrid of r²SCAN, and is kept at its value for atoms at rest. Hybrids differ in how much exact exchange they mix in, and so in the gap. In the calculation of this polymorph's optics, HSE06 widens it by 4.858 − 4.015 = 0.843 eV. That would multiply nᵢ at 300 K by exp((2.774 − 0.843) eV/2kT), which is about 1.7×10¹⁶, and shows how uncertain nᵢ is.

| T (K) | N_c (per cm³) | N_v (per cm³) | E_g/2kT | nᵢ (per cm³) | Fermi level above the valence top (eV) |
| --- | --- | --- | --- | --- | --- |
| 300 | 8.86×10¹⁹ | 1.52×10²¹ | 132.37 | 1.20×10⁻³⁷ | 3.459 |
| 600 | 3.00×10²⁰ | 1.97×10²¹ | 66.19 | 1.39×10⁻⁸ | 3.471 |
| 900 | 5.42×10²⁰ | 2.30×10²¹ | 44.12 | 76.8 | 3.478 |

A singly charged donor that kept the band's shape would hold one of its electrons as a hydrogen atom does. With the mean static permittivity of 9.509, it is bound by 13.606 eV × 2.78/9.509² = 419 meV, at a radius of 0.529 Å × 9.509/2.78 = 1.8 Å. That is under 5 Å, too small for this picture, so the real level depends on the dopant and is likely to be deep.

Doping fills the band, which moves the absorption edge up once the Fermi level is inside it, and the free carriers reflect light below their plasma energy ħ√((σ/τ)/(ε_vac ε∞)), where ε_vac is the vacuum's permittivity. Carriers with a mass over 3 are left out. With a mean ε∞ of 2.47, at 300 K:

| Carriers | Per cm³ | Fermi level into the band (eV) | Mean σ/τ (10¹⁶ S/(m s)) | Plasma energy (eV) |
| --- | --- | --- | --- | --- |
| electrons | 10¹⁸ | −0.116 | 1.01 | 0.0142 |
| electrons | 10¹⁹ | −0.056 | 10.0 | 0.0445 |
| electrons | 10²⁰ | +0.011 | 90.0 | 0.134 |
| electrons | 10²¹ | +0.121 | 389 | 0.278 |

### The Hall effect

With one kind of carrier alone, a Hall measurement gives n/r in place of the carriers' density n. With one time between collisions, the factor r is 1 for a single parabolic band, and departs from it where bands are warped or where light and heavy carriers conduct together. The sums were taken on a mesh of 75×49×45. For each carrier, S is the sum of v²(−∂f/∂E) along an axis, in 1/mₑ, and A is that of the slopes times the band's curvature in the plane of two axes, in 1/mₑ². For a field along axis 3, r₃ = A₁₂/(S₁S₂), and likewise for the others. None is given where the carriers would have to move along an axis with a mass over 3, since they would hop. A time that changes with energy would raise r.

For electrons, axes 1, 2 and 3 lie along [−2 −1 2], (−0.66, 0.73, −0.16) and [1 1 1].

| T (K) | Per cm³ | S₁ | S₂ | S₃ | A₂₃ | A₁₃ | A₁₂ | r₃ |
| --- | --- | --- | --- | --- | --- | --- | --- | --- |
| 300 | 10¹⁷ | 0.4987 | 0.3641 | 0.2156 | 0.07697 | 0.1147 | 0.2077 | 1.14 |
| 300 | 10¹⁹ | 0.4925 | 0.3597 | 0.2134 | 0.07506 | 0.1120 | 0.2030 | 1.15 |
| 300 | 10²⁰ | 0.4407 | 0.3232 | 0.1951 | 0.05982 | 0.09092 | 0.1658 | 1.16 |
| 600 | 10¹⁷ | 0.2759 | 0.2040 | 0.1272 | 0.02882 | 0.04356 | 0.08411 | 1.50 |
| 600 | 10¹⁹ | 0.2737 | 0.2024 | 0.1263 | 0.02835 | 0.04287 | 0.08292 | 1.50 |
| 600 | 10²⁰ | 0.2550 | 0.1890 | 0.1188 | 0.02445 | 0.03707 | 0.07285 | 1.52 |
| 900 | 10¹⁷ | 0.1837 | 0.1349 | 0.08561 | 0.01509 | 0.02237 | 0.04622 | 1.88 |
| 900 | 10¹⁹ | 0.1826 | 0.1341 | 0.08513 | 0.01491 | 0.02209 | 0.04573 | 1.88 |
| 900 | 10²⁰ | 0.1729 | 0.1269 | 0.08086 | 0.01333 | 0.01966 | 0.04145 | 1.90 |

### Limits

A mass's error bar is its largest change when a tenth of the k-points is left out of the fit. An error bar on a value with calculated scattering is its change on a coarser mesh. That covers the sampling alone, and not the functional or the model. The electrons' coupling to polar phonons is α = 9.2, and AMSET's rates are only of the first order in it, so their mobility from the Boltzmann equation is rough. Along [1 1 1] the electrons' mass is over 3, so their motion that way would be by hopping, and band transport's values along it aren't to be believed. At 300, 600 and 900 K the electrons' free path is no more than an atomic spacing, so the Boltzmann equation fails there, with all that rests on it. Spin–orbit coupling is left out of S57, though heavy elements make up much of a band edge in the run that relaxed the cell, so that side's mass is uncertain. No Boltzmann mobility is given for holes. The holes' conductivity mass is over 3 electron masses, so they would go only about an atomic spacing between collisions, and band transport doesn't describe them. Scattering by optical phonons' short-range forces, by other defects and by grain boundaries is left out, which makes a mobility too high. AMSET counts each collision with a polar phonon in full, though most only deflect a carrier slightly, which makes it too low. These mobilities are of carriers that stay in their bands. One that traps itself on a site hops in every direction, and its band's mobility then doesn't apply. AMSET can't tell whether that happens. Whether the crystal can be doped is a question for its defects.

## The gap against temperature of K12Mg4Zn3Sn5F36 in polymorph S57

Structure: S57 (P1), 60 atoms

Atoms move even at 0 K, and that moves the band edges. The shift is found here by freezing the motion. In a supercell every phonon is given its root mean square amplitude at a temperature, with a random sign, and DFT gives the levels of that one arrangement. Each pattern of signs is calculated forward and reversed, which cancels every term that is odd in the displacements, and several patterns show how much is left of the cross terms between modes. The same signs serve at every temperature. Freezing the atoms is sound between levels that lie far more than a phonon's energy apart, and is rough for closer ones.

The levels are from VASP with r²SCAN+rVV10 at a cutoff of 500 eV. The density is summed at the one wave vector (¼, ¼, ¼) of the supercell, which can split degenerate levels a little, and the wave vectors of the band edges are added with no weight. The weighted point alone sets the Fermi level, so the occupations that VASP prints at the others mean nothing, and the edges are found by counting bands. Only differences from the same supercell at rest are used. A single edge's shift is measured from the cell's mean electrostatic potential, and only the gap's is free of that reference.

### The supercells and their phonons

A displaced supercell samples only the phonons whose waves fit it, so it should be wide in every direction. Among the multiples of the cell of its size, the roundest was taken, and a smaller one to show how much the size matters.

| Supercell | Atoms | Rows, in the cell's vectors | Lengths (Å) | Volume (Å³) |
| --- | --- | --- | --- | --- |
| Main | 120 | −1 1 0; −1 0 1; 2 0 0 | 11.35, 12.94, 14.12 | 1741 |
| Small | 60 | 1 0 0; 0 1 0; 0 0 1 | 7.06, 11.22, 12.12 | 870 |

The phonons come from PET-MAD, a potential learned from r²SCAN, which is the one meant here unless another is named, by displacements of 0.02 Å at DFT's lattice. Its atoms were first relaxed, and moved by at most 0.044 Å. The modes are then laid on DFT's own positions. The main supercell has 357 modes besides the translations, all real. Their frequencies in THz are:

```
1.24 1.34 1.56 1.66 1.70 1.78 1.80 1.81 1.91 1.95 1.99 2.01 2.08 2.09 2.11 2.14
2.18 2.21 2.27 2.30 2.32 2.39 2.41 2.42 2.43 2.48 2.49 2.49 2.55 2.55 2.62 2.63
2.68 2.70 2.72 2.72 2.78 2.79 2.82 2.85 2.87 2.94 2.95 2.96 3.02 3.03 3.04 3.07
3.08 3.09 3.13 3.15 3.19 3.20 3.25 3.27 3.27 3.31 3.31 3.33 3.34 3.39 3.42 3.43
3.45 3.48 3.48 3.50 3.50 3.52 3.55 3.57 3.59 3.60 3.60 3.62 3.66 3.67 3.68 3.68
3.73 3.75 3.76 3.76 3.79 3.81 3.83 3.84 3.87 3.90 3.92 3.93 3.96 3.96 3.98 3.99
4.01 4.01 4.03 4.04 4.08 4.09 4.10 4.15 4.15 4.15 4.16 4.22 4.23 4.23 4.27 4.27
4.28 4.30 4.33 4.36 4.37 4.39 4.41 4.43 4.44 4.47 4.49 4.52 4.53 4.54 4.58 4.59
4.61 4.63 4.63 4.64 4.66 4.67 4.69 4.72 4.76 4.77 4.80 4.81 4.84 4.86 4.87 4.89
4.93 4.95 4.98 4.99 5.02 5.03 5.06 5.06 5.08 5.13 5.13 5.16 5.18 5.22 5.23 5.26
5.29 5.29 5.33 5.36 5.36 5.45 5.46 5.46 5.47 5.49 5.54 5.57 5.58 5.60 5.61 5.65
5.67 5.67 5.72 5.76 5.76 5.82 5.83 5.86 5.87 5.87 5.89 5.93 5.95 6.00 6.01 6.04
6.05 6.09 6.10 6.14 6.19 6.20 6.21 6.22 6.29 6.29 6.30 6.34 6.34 6.35 6.38 6.42
6.45 6.47 6.51 6.59 6.60 6.63 6.63 6.65 6.72 6.76 6.79 6.82 6.87 6.90 6.94 6.95
6.98 7.06 7.07 7.09 7.12 7.17 7.25 7.29 7.32 7.33 7.39 7.40 7.45 7.51 7.55 7.61
7.61 7.66 7.71 7.81 7.83 7.85 7.86 7.90 7.99 8.00 8.04 8.10 8.19 8.21 8.28 8.31
8.32 8.33 8.48 8.51 8.56 8.61 8.66 8.73 8.74 8.86 8.87 9.02 9.02 9.10 9.16 9.24
9.26 9.32 9.42 9.52 9.52 9.57 9.62 9.66 9.70 9.76 9.77 9.78 9.88 9.94 9.94 10.05
10.10 10.12 10.13 10.17 10.31 10.34 10.46 10.50 10.52 10.63 10.67 10.77 10.83 10.89 10.94 10.95
10.98 11.02 11.14 11.14 11.16 11.33 11.37 11.48 11.53 11.59 11.73 11.75 11.91 11.94 12.03 12.06
12.11 12.15 12.26 12.31 12.47 12.61 12.63 12.73 12.83 12.92 13.03 13.19 13.28 13.51 13.56 13.70
13.78 13.88 13.90 14.10 14.11 14.20 14.41 14.50 14.52 14.61 14.63 14.75 14.88 15.29 15.44 15.48
15.71 16.70 16.73 17.65 17.68
```

A mode of angular frequency ω has the mean square amplitude σ² = (ħ/2ω) coth(ħω/2kT), in coordinates weighted by the square root of the mass. Summed over the modes, that gives each element's root mean square displacement along one axis, in pm:

| T (K) | F | Mg | K | Zn | Sn |
| --- | --- | --- | --- | --- | --- |
| 0 | 6.8 | 4.9 | 5.8 | 4.0 | 3.8 |
| 75 | 7.4 | 5.1 | 6.6 | 4.5 | 4.8 |
| 150 | 8.9 | 5.8 | 8.3 | 5.5 | 6.3 |
| 300 | 11.9 | 7.4 | 11.4 | 7.5 | 8.7 |
| 600 | 16.5 | 10.1 | 15.9 | 10.4 | 12.2 |

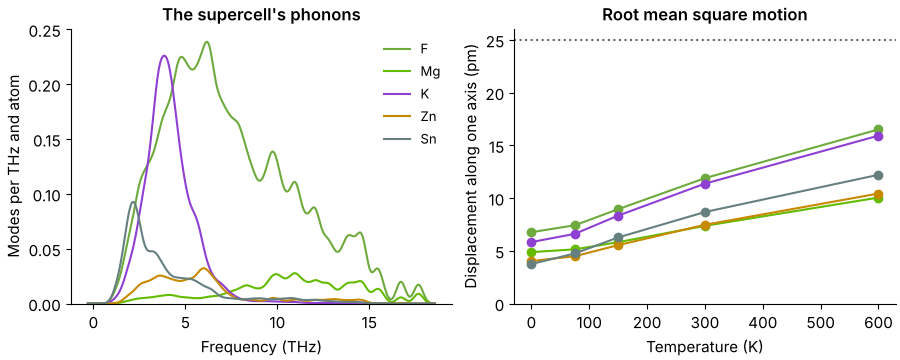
The phonons from which the supercell of 120 atoms is displaced, divided among the elements by their shares of each mode's kinetic energy (left), and each element's harmonic motion (right). Temperatures at which any element passes the dotted line aren't used.

Harmonic motion is taken as a guide only up to 25 pm, and the supercells are displaced as at 0, 300 and 600 K.

### The main supercell, of 120 atoms

At rest its 948 electrons fill 474 bands. VASP's settings, its cycles and its levels round the gap were:

```
ENCUT = 500
EDIFF = 3.6e-05
NBANDS = 582
ISMEAR = 0
SIGMA = 0.02
METAGGA = R2SCAN
LUSE_VDW = True
BPARAM = 11.95
CPARAM = 0.0093
ISYM = -1
```

```
       N       E                     dE             d eps       ncg     rms          rms(c)
DAV:   1    -0.109209038273E+04   -0.10921E+04   -0.49860E+01  6585   0.695E+01    0.139E+01
DAV:   2    -0.108806433532E+04    0.40260E+01   -0.16793E+01  6960   0.380E+01    0.358E+00
DAV:   3    -0.108817153072E+04   -0.10720E+00   -0.47555E+00  7020   0.924E+00    0.285E+00
DAV:   4    -0.108817822771E+04   -0.66970E-02   -0.81094E-01  6960   0.683E+00    0.117E+00
DAV:   5    -0.108816327073E+04    0.14957E-01   -0.94151E-02  6510   0.410E+00    0.236E-01
DAV:   6    -0.108816619986E+04   -0.29291E-02   -0.34621E-02  6315   0.150E+00    0.214E-01
DAV:   7    -0.108816784830E+04   -0.16484E-02   -0.18561E-02  6000   0.800E-01    0.275E-01
DAV:   8    -0.108816913462E+04   -0.12863E-02   -0.75934E-03  5235   0.308E-01    0.335E-01
DAV:   9    -0.108816804463E+04    0.10900E-02   -0.55528E-04  3570   0.481E-01    0.316E-01
DAV:  10    -0.108816739600E+04    0.64863E-03   -0.21430E-03  5580   0.512E-01    0.351E-01
DAV:  11    -0.108816745277E+04   -0.56774E-04   -0.71397E-04  4725   0.139E-01    0.372E-01
DAV:  12    -0.108816773026E+04   -0.27749E-03   -0.84031E-05  3375   0.891E-02    0.389E-01
DAV:  13    -0.108816861144E+04   -0.88118E-03   -0.14698E-03  5415   0.154E-01    0.475E-01
DAV:  14    -0.108816896996E+04   -0.35852E-03   -0.13160E-04  3420   0.828E-02    0.492E-01
DAV:  15    -0.108816900019E+04   -0.30231E-04   -0.32446E-05  2565   0.539E-02
   1 F= -.10881690E+04 E0= -.10881690E+04  d E =-.277244E-39
```

```
 k-point     1 :       0.2500    0.2500    0.2500
  band No.  band energies     occupation
    469       1.4763      2.00000
    470       1.5559      2.00000
    471       1.9105      2.00000
    472       1.9222      2.00000
    473       2.0508      2.00000
    474       2.0692      2.00000
    475       6.1449      0.00000
    476       6.2530      0.00000
    477       6.5271      0.00000
    478       6.5344      0.00000
    479       6.6920      0.00000
    480       6.7229      0.00000
 k-point     3 :       0.3333   -0.5000    0.0000
  band No.  band energies     occupation
    469       1.5170      2.00000
    470       1.6048      2.00000
    471       1.9074      2.00000
    472       1.9156      2.00000
    473       2.0392      2.00000
    474       2.0657      2.00000
    475       6.1060      0.00000
    476       6.2429      0.00000
    477       6.5100      0.00000
    478       6.5765      0.00000
    479       6.6820      0.00000
    480       6.7708      0.00000
```

In the supercell's zone the valence edge lies at (0.25, 0.25, 0.25), and the conduction edge at (0.333, −0.5, 0). The gap at rest is 6.1060 − 2.0692 = 4.0368 eV, the energy is −1088.1690 eV, and the root mean square force 0.008 eV/Å.

Vibrations mix levels that are closer than a phonon's energy, which here reaches 73 meV. So each edge is followed as the mean of a group of levels, cut off at the widest spacing that starts within 73 meV of the edge and ends beyond 35 meV. That is the mean of 2 levels within 0.018 eV for the valence edge, at 2.0600 eV, and one level for the conduction edge, at 6.1060 eV. Their separation at rest is 4.0460 eV, and its change is taken as the gap's shift.

#### Main supercell at 0 K

Pattern 1, forward: 14 cycles, energy −1085.7128 eV, root mean square force 0.379 eV/Å.

```
 k-point     1 :       0.2500    0.2500    0.2500
  band No.  band energies     occupation
    469       1.4114      2.00000
    470       1.5339      2.00000
    471       1.8540      2.00000
    472       2.1401      2.00000
    473       2.2204      2.00000
    474       2.3147      2.00000
    475       5.9919      0.00000
    476       6.1925      0.00000
    477       6.3779      0.00000
    478       6.5613      0.00000
    479       6.6470      0.00000
    480       6.7764      0.00000
 k-point     3 :       0.3333   -0.5000    0.0000
  band No.  band energies     occupation
    469       1.4336      2.00000
    470       1.5532      2.00000
    471       1.8613      2.00000
    472       2.1310      2.00000
    473       2.2252      2.00000
    474       2.3073      2.00000
    475       5.9628      0.00000
    476       6.1887      0.00000
    477       6.4112      0.00000
    478       6.5178      0.00000
    479       6.6197      0.00000
    480       6.7470      0.00000
```

Pattern 1, reversed: 17 cycles, energy −1085.6512 eV, root mean square force 0.373 eV/Å.

```
 k-point     1 :       0.2500    0.2500    0.2500
  band No.  band energies     occupation
    469       1.5087      2.00000
    470       1.5838      2.00000
    471       1.7232      2.00000
    472       1.8251      2.00000
    473       1.8943      2.00000
    474       2.2623      2.00000
    475       6.0381      0.00000
    476       6.1259      0.00000
    477       6.3217      0.00000
    478       6.4185      0.00000
    479       6.4922      0.00000
    480       6.6183      0.00000
 k-point     3 :       0.3333   -0.5000    0.0000
  band No.  band energies     occupation
    469       1.5559      2.00000
    470       1.6170      2.00000
    471       1.7171      2.00000
    472       1.8251      2.00000
    473       1.8801      2.00000
    474       2.2536      2.00000
    475       6.0105      0.00000
    476       6.1051      0.00000
    477       6.3465      0.00000
    478       6.4372      0.00000
    479       6.4986      0.00000
    480       6.5739      0.00000
```

Pattern 2, forward: 16 cycles, energy −1085.6928 eV, root mean square force 0.373 eV/Å.

```
 k-point     1 :       0.2500    0.2500    0.2500
  band No.  band energies     occupation
    469       1.5344      2.00000
    470       1.6083      2.00000
    471       1.6996      2.00000
    472       1.8653      2.00000
    473       2.0207      2.00000
    474       2.2298      2.00000
    475       5.9293      0.00000
    476       6.0832      0.00000
    477       6.2379      0.00000
    478       6.5670      0.00000
    479       6.6575      0.00000
    480       6.7523      0.00000
 k-point     3 :       0.3333   -0.5000    0.0000
  band No.  band energies     occupation
    469       1.6074      2.00000
    470       1.6287      2.00000
    471       1.6689      2.00000
    472       1.8734      2.00000
    473       2.0197      2.00000
    474       2.2230      2.00000
    475       5.9147      0.00000
    476       6.0664      0.00000
    477       6.2475      0.00000
    478       6.5261      0.00000
    479       6.7037      0.00000
    480       6.7617      0.00000
```

Pattern 2, reversed: 12 cycles, energy −1085.6696 eV, root mean square force 0.377 eV/Å.

```
 k-point     1 :       0.2500    0.2500    0.2500
  band No.  band energies     occupation
    469       1.3821      2.00000
    470       1.6869      2.00000
    471       1.9138      2.00000
    472       2.0229      2.00000
    473       2.1002      2.00000
    474       2.4843      2.00000
    475       6.0323      0.00000
    476       6.1488      0.00000
    477       6.3731      0.00000
    478       6.5728      0.00000
    479       6.6347      0.00000
    480       6.7524      0.00000
 k-point     3 :       0.3333   -0.5000    0.0000
  band No.  band energies     occupation
    469       1.4125      2.00000
    470       1.7132      2.00000
    471       1.9192      2.00000
    472       2.0120      2.00000
    473       2.0844      2.00000
    474       2.4821      2.00000
    475       5.9868      0.00000
    476       6.1420      0.00000
    477       6.4118      0.00000
    478       6.5663      0.00000
    479       6.6195      0.00000
    480       6.7052      0.00000
```

Pattern 3, forward: 16 cycles, energy −1085.6599 eV, root mean square force 0.383 eV/Å.

```
 k-point     1 :       0.2500    0.2500    0.2500
  band No.  band energies     occupation
    469       1.3359      2.00000
    470       1.4818      2.00000
    471       1.7391      2.00000
    472       1.9010      2.00000
    473       2.0617      2.00000
    474       2.1544      2.00000
    475       5.9331      0.00000
    476       6.1978      0.00000
    477       6.2804      0.00000
    478       6.3834      0.00000
    479       6.5670      0.00000
    480       6.6861      0.00000
 k-point     3 :       0.3333   -0.5000    0.0000
  band No.  band energies     occupation
    469       1.3705      2.00000
    470       1.5170      2.00000
    471       1.7372      2.00000
    472       1.9015      2.00000
    473       2.0604      2.00000
    474       2.1449      2.00000
    475       5.9078      0.00000
    476       6.2053      0.00000
    477       6.2729      0.00000
    478       6.3826      0.00000
    479       6.5360      0.00000
    480       6.6624      0.00000
```

Pattern 3, reversed: 16 cycles, energy −1085.6651 eV, root mean square force 0.368 eV/Å.

```
 k-point     1 :       0.2500    0.2500    0.2500
  band No.  band energies     occupation
    469       1.5357      2.00000
    470       1.7096      2.00000
    471       1.7696      2.00000
    472       1.9085      2.00000
    473       2.1762      2.00000
    474       2.3593      2.00000
    475       6.0339      0.00000
    476       6.3461      0.00000
    477       6.4488      0.00000
    478       6.6054      0.00000
    479       6.6966      0.00000
    480       6.7568      0.00000
 k-point     3 :       0.3333   -0.5000    0.0000
  band No.  band energies     occupation
    469       1.5839      2.00000
    470       1.7466      2.00000
    471       1.8102      2.00000
    472       1.8599      2.00000
    473       2.1682      2.00000
    474       2.3547      2.00000
    475       6.0041      0.00000
    476       6.3185      0.00000
    477       6.5276      0.00000
    478       6.6069      0.00000
    479       6.6945      0.00000
    480       6.7235      0.00000
```

| Pattern | Separation, forward (eV) | Reversed (eV) | Their mean (eV) | Less that at rest (meV) | Valence edge's shift (meV) | Conduction edge's shift (meV) |
| --- | --- | --- | --- | --- | --- | --- |
| 1 | 3.6952 | 3.9322 | 3.8137 | −232.3 | +112.9 | −119.3 |
| 2 | 3.7894 | 3.6945 | 3.7420 | −304.0 | +148.8 | −155.3 |
| 3 | 3.7997 | 3.7363 | 3.7680 | −277.9 | +127.9 | −150.1 |

The mean shift of the gap is −271.4 meV, with a standard error of 21.0 meV over the 3 patterns.

#### Main supercell at 300 K

Pattern 1, forward: 13 cycles, energy −1082.9382 eV, root mean square force 0.482 eV/Å.

```
 k-point     1 :       0.2500    0.2500    0.2500
  band No.  band energies     occupation
    469       1.3901      2.00000
    470       1.4878      2.00000
    471       1.7382      2.00000
    472       2.0350      2.00000
    473       2.2571      2.00000
    474       2.3267      2.00000
    475       5.8931      0.00000
    476       6.0813      0.00000
    477       6.3069      0.00000
    478       6.4337      0.00000
    479       6.5689      0.00000
    480       6.6908      0.00000
 k-point     3 :       0.3333   -0.5000    0.0000
  band No.  band energies     occupation
    469       1.4075      2.00000
    470       1.5021      2.00000
    471       1.7450      2.00000
    472       2.0343      2.00000
    473       2.2611      2.00000
    474       2.3168      2.00000
    475       5.8672      0.00000
    476       6.0736      0.00000
    477       6.3485      0.00000
    478       6.3926      0.00000
    479       6.5192      0.00000
    480       6.6601      0.00000
```

Pattern 1, reversed: 13 cycles, energy −1082.6653 eV, root mean square force 0.499 eV/Å.

```
 k-point     1 :       0.2500    0.2500    0.2500
  band No.  band energies     occupation
    469       1.4789      2.00000
    470       1.5476      2.00000
    471       1.7356      2.00000
    472       1.7841      2.00000
    473       1.9495      2.00000
    474       2.3610      2.00000
    475       5.8531      0.00000
    476       6.0613      0.00000
    477       6.1966      0.00000
    478       6.3101      0.00000
    479       6.3928      0.00000
    480       6.5824      0.00000
 k-point     3 :       0.3333   -0.5000    0.0000
  band No.  band energies     occupation
    469       1.5142      2.00000
    470       1.5648      2.00000
    471       1.7286      2.00000
    472       1.7979      2.00000
    473       1.9407      2.00000
    474       2.3524      2.00000
    475       5.8444      0.00000
    476       6.0535      0.00000
    477       6.2042      0.00000
    478       6.2810      0.00000
    479       6.4107      0.00000
    480       6.5450      0.00000
```

Pattern 2, forward: 23 cycles, energy −1082.9288 eV, root mean square force 0.485 eV/Å.

```
 k-point     1 :       0.2500    0.2500    0.2500
  band No.  band energies     occupation
    469       1.5011      2.00000
    470       1.6307      2.00000
    471       1.7172      2.00000
    472       1.9117      2.00000
    473       2.0653      2.00000
    474       2.2595      2.00000
    475       5.7349      0.00000
    476       5.9295      0.00000
    477       6.1906      0.00000
    478       6.5297      0.00000
    479       6.6504      0.00000
    480       6.7754      0.00000
 k-point     3 :       0.3333   -0.5000    0.0000
  band No.  band energies     occupation
    469       1.5625      2.00000
    470       1.6356      2.00000
    471       1.6938      2.00000
    472       1.9394      2.00000
    473       2.0643      2.00000
    474       2.2500      2.00000
    475       5.7260      0.00000
    476       5.9192      0.00000
    477       6.2059      0.00000
    478       6.4789      0.00000
    479       6.6915      0.00000
    480       6.7568      0.00000
```

Pattern 2, reversed: 12 cycles, energy −1082.6433 eV, root mean square force 0.518 eV/Å.

```
 k-point     1 :       0.2500    0.2500    0.2500
  band No.  band energies     occupation
    469       1.3170      2.00000
    470       1.7311      2.00000
    471       1.8314      2.00000
    472       2.0234      2.00000
    473       2.1220      2.00000
    474       2.4950      2.00000
    475       5.9342      0.00000
    476       6.0522      0.00000
    477       6.2525      0.00000
    478       6.4756      0.00000
    479       6.5798      0.00000
    480       6.6550      0.00000
 k-point     3 :       0.3333   -0.5000    0.0000
  band No.  band energies     occupation
    469       1.3435      2.00000
    470       1.7536      2.00000
    471       1.8375      2.00000
    472       2.0209      2.00000
    473       2.0980      2.00000
    474       2.4933      2.00000
    475       5.8835      0.00000
    476       6.0547      0.00000
    477       6.3243      0.00000
    478       6.4613      0.00000
    479       6.5263      0.00000
    480       6.5814      0.00000
```

Pattern 3, forward: 15 cycles, energy −1082.8703 eV, root mean square force 0.490 eV/Å.

```
 k-point     1 :       0.2500    0.2500    0.2500
  band No.  band energies     occupation
    469       1.3335      2.00000
    470       1.4450      2.00000
    471       1.7323      2.00000
    472       1.8454      2.00000
    473       2.0379      2.00000
    474       2.1914      2.00000
    475       5.8242      0.00000
    476       6.0519      0.00000
    477       6.1905      0.00000
    478       6.3414      0.00000
    479       6.4687      0.00000
    480       6.6172      0.00000
 k-point     3 :       0.3333   -0.5000    0.0000
  band No.  band energies     occupation
    469       1.3626      2.00000
    470       1.4749      2.00000
    471       1.7300      2.00000
    472       1.8459      2.00000
    473       2.0391      2.00000
    474       2.1828      2.00000
    475       5.8017      0.00000
    476       6.0580      0.00000
    477       6.1996      0.00000
    478       6.3483      0.00000
    479       6.4179      0.00000
    480       6.6076      0.00000
```

Pattern 3, reversed: 13 cycles, energy −1082.6872 eV, root mean square force 0.486 eV/Å.

```
 k-point     1 :       0.2500    0.2500    0.2500
  band No.  band energies     occupation
    469       1.5090      2.00000
    470       1.6592      2.00000
    471       1.7629      2.00000
    472       1.9435      2.00000
    473       2.2243      2.00000
    474       2.4055      2.00000
    475       5.9055      0.00000
    476       6.2839      0.00000
    477       6.3732      0.00000
    478       6.4974      0.00000
    479       6.6395      0.00000
    480       6.7614      0.00000
 k-point     3 :       0.3333   -0.5000    0.0000
  band No.  band energies     occupation
    469       1.5560      2.00000
    470       1.6570      2.00000
    471       1.8379      2.00000
    472       1.8976      2.00000
    473       2.2178      2.00000
    474       2.4008      2.00000
    475       5.8830      0.00000
    476       6.2844      0.00000
    477       6.4254      0.00000
    478       6.4741      0.00000
    479       6.6555      0.00000
    480       6.7273      0.00000
```

| Pattern | Separation, forward (eV) | Reversed (eV) | Their mean (eV) | Less that at rest (meV) | Valence edge's shift (meV) | Conduction edge's shift (meV) |
| --- | --- | --- | --- | --- | --- | --- |
| 1 | 3.5753 | 3.6892 | 3.6322 | −413.8 | +163.6 | −250.2 |
| 2 | 3.5636 | 3.5750 | 3.5693 | −476.7 | +175.5 | −301.2 |
| 3 | 3.6871 | 3.5681 | 3.6276 | −418.4 | +154.8 | −263.7 |

The mean shift of the gap is −436.3 meV, with a standard error of 20.2 meV over the 3 patterns.

#### Main supercell at 600 K

Pattern 1, forward: 13 cycles, energy −1078.2286 eV, root mean square force 0.675 eV/Å.

```
 k-point     1 :       0.2500    0.2500    0.2500
  band No.  band energies     occupation
    469       1.3582      2.00000
    470       1.4270      2.00000
    471       1.6553      2.00000
    472       1.9839      2.00000
    473       2.2927      2.00000
    474       2.3950      2.00000
    475       5.7580      0.00000
    476       5.9538      0.00000
    477       6.1719      0.00000
    478       6.2788      0.00000
    479       6.4557      0.00000
    480       6.5772      0.00000
 k-point     3 :       0.3333   -0.5000    0.0000
  band No.  band energies     occupation
    469       1.3659      2.00000
    470       1.4339      2.00000
    471       1.6635      2.00000
    472       1.9889      2.00000
    473       2.2909      2.00000
    474       2.3898      2.00000
    475       5.7376      0.00000
    476       5.9470      0.00000
    477       6.2081      0.00000
    478       6.2408      0.00000
    479       6.4111      0.00000
    480       6.5353      0.00000
```

Pattern 1, reversed: 12 cycles, energy −1077.5009 eV, root mean square force 0.725 eV/Å.

```
 k-point     1 :       0.2500    0.2500    0.2500
  band No.  band energies     occupation
    469       1.4287      2.00000
    470       1.5252      2.00000
    471       1.6242      2.00000
    472       1.8534      2.00000
    473       2.0608      2.00000
    474       2.4890      2.00000
    475       5.5677      0.00000
    476       5.8626      0.00000
    477       6.0429      0.00000
    478       6.1205      0.00000
    479       6.2469      0.00000
    480       6.4799      0.00000
 k-point     3 :       0.3333   -0.5000    0.0000
  band No.  band energies     occupation
    469       1.4310      2.00000
    470       1.5514      2.00000
    471       1.6244      2.00000
    472       1.8733      2.00000
    473       2.0511      2.00000
    474       2.4802      2.00000
    475       5.5635      0.00000
    476       5.8804      0.00000
    477       6.0111      0.00000
    478       6.1034      0.00000
    479       6.2551      0.00000
    480       6.4820      0.00000
```

Pattern 2, forward: 12 cycles, energy −1078.1693 eV, root mean square force 0.686 eV/Å.

```
 k-point     1 :       0.2500    0.2500    0.2500
  band No.  band energies     occupation
    469       1.4737      2.00000
    470       1.6620      2.00000
    471       1.7573      2.00000
    472       1.9748      2.00000
    473       2.1273      2.00000
    474       2.3203      2.00000
    475       5.4339      0.00000
    476       5.7276      0.00000
    477       6.1146      0.00000
    478       6.4290      0.00000
    479       6.5426      0.00000
    480       6.7401      0.00000
 k-point     3 :       0.3333   -0.5000    0.0000
  band No.  band energies     occupation
    469       1.5097      2.00000
    470       1.6630      2.00000
    471       1.7308      2.00000
    472       2.0167      2.00000
    473       2.1249      2.00000
    474       2.3084      2.00000
    475       5.4286      0.00000
    476       5.7240      0.00000
    477       6.1287      0.00000
    478       6.3997      0.00000
    479       6.5483      0.00000
    480       6.7162      0.00000
```

Pattern 2, reversed: 12 cycles, energy −1077.1886 eV, root mean square force 0.807 eV/Å.

```
 k-point     1 :       0.2500    0.2500    0.2500
  band No.  band energies     occupation
    469       1.2722      2.00000
    470       1.7379      2.00000
    471       1.8012      2.00000
    472       2.0071      2.00000
    473       2.2495      2.00000
    474       2.5943      2.00000
    475       5.7531      0.00000
    476       5.9280      0.00000
    477       6.1249      0.00000
    478       6.3614      0.00000
    479       6.4492      0.00000
    480       6.5534      0.00000
 k-point     3 :       0.3333   -0.5000    0.0000
  band No.  band energies     occupation
    469       1.2923      2.00000
    470       1.7366      2.00000
    471       1.8239      2.00000
    472       1.9995      2.00000
    473       2.2332      2.00000
    474       2.5936      2.00000
    475       5.7089      0.00000
    476       5.9346      0.00000
    477       6.1947      0.00000
    478       6.3436      0.00000
    479       6.4204      0.00000
    480       6.4461      0.00000
```

Pattern 3, forward: 21 cycles, energy −1078.1245 eV, root mean square force 0.682 eV/Å.

```
 k-point     1 :       0.2500    0.2500    0.2500
  band No.  band energies     occupation
    469       1.3223      2.00000
    470       1.3992      2.00000
    471       1.6827      2.00000
    472       1.8258      2.00000
    473       2.0250      2.00000
    474       2.2388      2.00000
    475       5.6527      0.00000
    476       5.8631      0.00000
    477       6.0717      0.00000
    478       6.2714      0.00000
    479       6.3396      0.00000
    480       6.4665      0.00000
 k-point     3 :       0.3333   -0.5000    0.0000
  band No.  band energies     occupation
    469       1.3419      2.00000
    470       1.4208      2.00000
    471       1.6792      2.00000
    472       1.8272      2.00000
    473       2.0286      2.00000
    474       2.2305      2.00000
    475       5.6359      0.00000
    476       5.8649      0.00000
    477       6.1100      0.00000
    478       6.2660      0.00000
    479       6.2831      0.00000
    480       6.4797      0.00000
```

Pattern 3, reversed: 14 cycles, energy −1077.4573 eV, root mean square force 0.708 eV/Å.

```
 k-point     1 :       0.2500    0.2500    0.2500
  band No.  band energies     occupation
    469       1.4695      2.00000
    470       1.5988      2.00000
    471       1.7804      2.00000
    472       2.0809      2.00000
    473       2.2788      2.00000
    474       2.5275      2.00000
    475       5.7217      0.00000
    476       6.1328      0.00000
    477       6.3271      0.00000
    478       6.3608      0.00000
    479       6.5557      0.00000
    480       6.6288      0.00000
 k-point     3 :       0.3333   -0.5000    0.0000
  band No.  band energies     occupation
    469       1.4833      2.00000
    470       1.6211      2.00000
    471       1.8175      2.00000
    472       2.0701      2.00000
    473       2.2721      2.00000
    474       2.5223      2.00000
    475       5.7082      0.00000
    476       6.1754      0.00000
    477       6.2917      0.00000
    478       6.3542      0.00000
    479       6.5639      0.00000
    480       6.6527      0.00000
```

| Pattern | Separation, forward (eV) | Reversed (eV) | Their mean (eV) | Less that at rest (meV) | Valence edge's shift (meV) | Conduction edge's shift (meV) |
| --- | --- | --- | --- | --- | --- | --- |
| 1 | 3.3937 | 3.2886 | 3.3412 | −704.8 | +249.4 | −455.4 |
| 2 | 3.2048 | 3.2870 | 3.2459 | −800.1 | +262.8 | −537.3 |
| 3 | 3.5040 | 3.3050 | 3.4045 | −641.5 | +207.5 | −433.9 |

The mean shift of the gap is −715.5 meV, with a standard error of 46.1 meV over the 3 patterns.

### The small supercell, of 60 atoms

At rest its 474 electrons fill 237 bands. VASP's settings, its cycles and its levels round the gap were:

```
ENCUT = 500
EDIFF = 1.8e-05
NBANDS = 291
ISMEAR = 0
SIGMA = 0.02
METAGGA = R2SCAN
LUSE_VDW = True
BPARAM = 11.95
CPARAM = 0.0093
ISYM = -1
```

```
       N       E                     dE             d eps       ncg     rms          rms(c)
DAV:   1    -0.544099163325E+03   -0.54410E+03   -0.95868E+00  3315   0.233E+01    0.280E+00
DAV:   2    -0.544059431934E+03    0.39731E-01   -0.14630E+00  3270   0.131E+01    0.168E+00
DAV:   3    -0.544084514516E+03   -0.25083E-01   -0.44838E-01  3600   0.551E+00    0.117E+00
DAV:   4    -0.544088855509E+03   -0.43410E-02   -0.40290E-02  3420   0.250E+00    0.640E-01
DAV:   5    -0.544088529468E+03    0.32604E-03   -0.21853E-02  3600   0.117E+00    0.168E-01
DAV:   6    -0.544088223302E+03    0.30617E-03   -0.58385E-03  3600   0.667E-01    0.127E-01
DAV:   7    -0.544088321815E+03   -0.98514E-04   -0.93162E-04  3330   0.289E-01    0.833E-02
DAV:   8    -0.544087730277E+03    0.59154E-03   -0.37491E-04  2595   0.223E-01    0.261E-02
DAV:   9    -0.544087599550E+03    0.13073E-03   -0.26356E-04  2775   0.150E-01    0.202E-02
DAV:  10    -0.544087545700E+03    0.53850E-04   -0.37525E-05  1500   0.984E-02    0.111E-02
DAV:  11    -0.544087561259E+03   -0.15559E-04   -0.42384E-05  1650   0.747E-02    0.774E-03
DAV:  12    -0.544087568272E+03   -0.70126E-05   -0.23584E-05  1440   0.607E-02
   1 F= -.54408757E+03 E0= -.54408757E+03  d E =-.585494E-12
```

```
 k-point     2 :       0.2500    0.3333    0.0000
  band No.  band energies     occupation
    232       0.2964      2.00000
    233       0.8765      2.00000
    234       1.2780      2.00000
    235       1.4721      2.00000
    236       1.9067      2.00000
    237       2.0662      2.00000
    238       6.2398      0.00000
    239       6.5199      0.00000
    240       6.6839      0.00000
    241       7.0073      0.00000
    242       7.0958      0.00000
    243       7.2811      0.00000
 k-point     3 :       0.0000    0.3333   -0.5000
  band No.  band energies     occupation
    232       0.2852      2.00000
    233       0.9079      2.00000
    234       1.0474      2.00000
    235       1.6001      2.00000
    236       1.9059      2.00000
    237       2.0368      2.00000
    238       6.1040      0.00000
    239       6.5764      0.00000
    240       6.6821      0.00000
    241       7.0975      0.00000
    242       7.2428      0.00000
    243       7.3050      0.00000
```

In the supercell's zone the valence edge lies at (0.25, 0.333, 0), and the conduction edge at (0, 0.333, −0.5). The gap at rest is 6.1040 − 2.0662 = 4.0378 eV, the energy is −544.0876 eV, and the root mean square force 0.008 eV/Å.

Vibrations mix levels that are closer than a phonon's energy, which here reaches 73 meV. So each edge is followed as the mean of a group of levels, cut off at the widest spacing that starts within 73 meV of the edge and ends beyond 35 meV. That is one level for the valence edge, at 2.0662 eV, and one level for the conduction edge, at 6.1040 eV. Their separation at rest is 4.0378 eV, and its change is taken as the gap's shift.

#### Small supercell at 300 K

Pattern 1, forward: 12 cycles, energy −541.2852 eV, root mean square force 0.504 eV/Å.

```
 k-point     2 :       0.2500    0.3333    0.0000
  band No.  band energies     occupation
    232       0.3019      2.00000
    233       0.8950      2.00000
    234       1.5693      2.00000
    235       1.7444      2.00000
    236       2.1335      2.00000
    237       2.1801      2.00000
    238       6.2617      0.00000
    239       6.4207      0.00000
    240       6.7863      0.00000
    241       7.0697      0.00000
    242       7.2025      0.00000
    243       7.5175      0.00000
 k-point     3 :       0.0000    0.3333   -0.5000
  band No.  band energies     occupation
    232       0.2837      2.00000
    233       0.8673      2.00000
    234       1.4521      2.00000
    235       1.7773      2.00000
    236       2.0985      2.00000
    237       2.2175      2.00000
    238       6.1414      0.00000
    239       6.4514      0.00000
    240       6.8978      0.00000
    241       7.1770      0.00000
    242       7.3867      0.00000
    243       7.5172      0.00000
```

Pattern 1, reversed: 12 cycles, energy −541.5084 eV, root mean square force 0.493 eV/Å.

```
 k-point     2 :       0.2500    0.3333    0.0000
  band No.  band energies     occupation
    232       0.1315      2.00000
    233       0.5048      2.00000
    234       0.9247      2.00000
    235       1.3012      2.00000
    236       1.7336      2.00000
    237       2.3067      2.00000
    238       5.9807      0.00000
    239       6.1243      0.00000
    240       6.4749      0.00000
    241       6.6832      0.00000
    242       6.7213      0.00000
    243       7.0374      0.00000
 k-point     3 :       0.0000    0.3333   -0.5000
  band No.  band energies     occupation
    232       0.1452      2.00000
    233       0.4983      2.00000
    234       0.8380      2.00000
    235       1.3220      2.00000
    236       1.7239      2.00000
    237       2.2998      2.00000
    238       5.8107      0.00000
    239       6.2531      0.00000
    240       6.4108      0.00000
    241       6.6660      0.00000
    242       6.9130      0.00000
    243       7.1162      0.00000
```

Pattern 2, forward: 12 cycles, energy −541.3999 eV, root mean square force 0.498 eV/Å.

```
 k-point     2 :       0.2500    0.3333    0.0000
  band No.  band energies     occupation
    232       0.5261      2.00000
    233       0.7590      2.00000
    234       1.0719      2.00000
    235       1.2875      2.00000
    236       1.7159      2.00000
    237       2.1426      2.00000
    238       5.9611      0.00000
    239       6.3019      0.00000
    240       6.4740      0.00000
    241       6.6635      0.00000
    242       6.7719      0.00000
    243       7.0148      0.00000
 k-point     3 :       0.0000    0.3333   -0.5000
  band No.  band energies     occupation
    232       0.5117      2.00000
    233       0.7722      2.00000
    234       0.9074      2.00000
    235       1.3617      2.00000
    236       1.6786      2.00000
    237       2.1491      2.00000
    238       5.8549      0.00000
    239       6.3029      0.00000
    240       6.5309      0.00000
    241       6.7582      0.00000
    242       6.8867      0.00000
    243       7.0645      0.00000
```

Pattern 2, reversed: 12 cycles, energy −541.4496 eV, root mean square force 0.445 eV/Å.

```
 k-point     2 :       0.2500    0.3333    0.0000
  band No.  band energies     occupation
    232       0.1363      2.00000
    233       0.8986      2.00000
    234       1.2560      2.00000
    235       1.7148      2.00000
    236       1.9216      2.00000
    237       2.2198      2.00000
    238       6.1493      0.00000
    239       6.3706      0.00000
    240       6.6585      0.00000
    241       7.0043      0.00000
    242       7.1974      0.00000
    243       7.2919      0.00000
 k-point     3 :       0.0000    0.3333   -0.5000
  band No.  band energies     occupation
    232       0.1386      2.00000
    233       0.8923      2.00000
    234       1.1130      2.00000
    235       1.7596      2.00000
    236       1.9525      2.00000
    237       2.1789      2.00000
    238       6.0916      0.00000
    239       6.4226      0.00000
    240       6.5141      0.00000
    241       7.0554      0.00000
    242       7.3420      0.00000
    243       7.4502      0.00000
```

| Pattern | Separation, forward (eV) | Reversed (eV) | Their mean (eV) | Less that at rest (meV) | Valence edge's shift (meV) | Conduction edge's shift (meV) |
| --- | --- | --- | --- | --- | --- | --- |
| 1 | 3.9613 | 3.5040 | 3.7326 | −305.2 | +177.2 | −128.0 |
| 2 | 3.7123 | 3.8718 | 3.7920 | −245.8 | +115.0 | −130.7 |

The mean shift of the gap is −275.5 meV, with a standard error of 29.7 meV over the 2 patterns.

### Wider groups of levels

Displacements also make the edge's levels repel those a little further out. That narrows the gap in the real crystal too, but a supercell holds only a few of those levels, and one that happens to lie close can push far too hard. In a flat band the outermost level is also just that of the site which the displacements favour most. The mean of a wider group, cut off at the widest spacing between 0.15 and 0.35 eV from the edge, has none of these effects among its own levels, real or not, though it keeps those with deeper ones, and may take in other bands that move differently. Its difference from the edge's own shift is counted as an error. In the main supercell the wide groups have 4 and 2 of the valence and conduction levels, whose means lie 4.1863 eV apart at rest. In the small supercell the wide groups have 2 and 1 of the valence and conduction levels, whose means lie 4.1175 eV apart at rest.

| Supercell | T (K) | Pattern | Separation, forward (eV) | Reversed (eV) | Their mean less that at rest (meV) |
| --- | --- | --- | --- | --- | --- |
| Main | 0 | 1 | 3.9434 | 4.1316 | −148.8 |
| Main | 0 | 2 | 4.0367 | 3.9341 | −200.9 |
| Main | 0 | 3 | 4.0925 | 4.1079 | −86.1 |
| Main | 300 | 1 | 3.8811 | 3.9914 | −250.0 |
| Main | 300 | 2 | 3.8342 | 3.8512 | −343.6 |
| Main | 300 | 3 | 3.9781 | 3.9997 | −197.4 |
| Main | 600 | 1 | 3.7606 | 3.7151 | −448.4 |
| Main | 600 | 2 | 3.5314 | 3.6587 | −591.2 |
| Main | 600 | 3 | 3.8073 | 3.7749 | −395.2 |
| Small | 300 | 1 | 3.9846 | 3.7905 | −230.0 |
| Small | 300 | 2 | 3.9257 | 4.0209 | −144.3 |

### The amplitudes against DFT's forces

The displaced supercells also test the amplitudes. DFT's forces F do the work W = −F·u against the displacements u, which for harmonic motion is twice the energy E above rest. So 2E − W/2 is the quadratic part of DFT's energy, which should equal the potential's harmonic energy, and W/2 − E is the quartic part.

| T (K) | Pattern | Potential's harmonic energy (eV) | E, mean of the pair (eV) | W, mean of the pair (eV) | Quadratic part (eV) | Quartic part (eV) |
| --- | --- | --- | --- | --- | --- | --- |
| 0 | 1 | 2.462 | 2.487 | 5.117 | 2.416 | 0.071 |
| 0 | 2 | 2.462 | 2.488 | 5.091 | 2.430 | 0.058 |
| 0 | 3 | 2.462 | 2.507 | 5.145 | 2.441 | 0.066 |
| 300 | 1 | 5.155 | 5.367 | 11.205 | 5.132 | 0.235 |
| 300 | 2 | 5.155 | 5.383 | 11.384 | 5.074 | 0.309 |
| 300 | 3 | 5.155 | 5.390 | 11.286 | 5.137 | 0.253 |
| 600 | 1 | 9.509 | 10.304 | 22.234 | 9.491 | 0.813 |
| 600 | 2 | 9.509 | 10.490 | 23.266 | 9.347 | 1.143 |
| 600 | 3 | 9.509 | 10.378 | 22.479 | 9.516 | 0.862 |

The mean work over twice the potential's mean harmonic energy is r = 1.039 at 0 K, r = 1.095 at 300 K and r = 1.191 at 600 K. A ratio above 1, from either part, means that DFT's own amplitudes would be smaller. Their squares, and with them the shift, go as 1/√r at 0 K and nearer to 1/r when warm.

### Polar waves longer than the supercell

A periodic supercell holds no wave longer than itself, and so misses the long-range field of those longitudinal optical phonons, which binds a free electron and a free hole. That part is added by Fröhlich's model, to lowest order, over a sphere of wave vectors with the volume of the supercell's zone. Its radius is q = (6π²/1741)^(1/3) = 0.3240 Å⁻¹. A phonon of energy ħω and strength s moves an edge of mass m into the gap by s (e²k/π) [(n + 1) arctan(q/k) + (n/2) ln|(q − k)/(q + k)|], where k = √(2mω/ħ), n is its Bose occupation and e² = 14.400 eV Å. The second term, for absorption, works against the first, so this part need not grow on warming. Its singularity at q = k is rounded off over a tenth of k.

The phonons and strengths are the poles of the inverse of the direction-averaged permittivity, from this structure's Born charges, modes at Γ and electronic permittivity, ε∞ = 2.469. Those three are taken from the calculation of the permittivity and Born charges, by perturbation theory and finite displacements. The strengths add up to 0.2981, which is 1/ε∞ less the inverse of the static permittivity. The bands' curvatures are second differences of VASP's r²SCAN levels in the relaxed structure, at each edge and 0.05 Å⁻¹ to either side of it:

| Inverse mass (1/mₑ) | Along x | Along y | Along z |
| --- | --- | --- | --- |
| Holes | 0.058 | 0.084 | 0.042 |
| Electrons | 0.462 | 0.378 | 0.504 |

The masses are the inverses of these, and are capped at 50 electron masses. An inverse mass under 0.1 means that the level moves by under 1 meV over that step, or the wrong way, so it shows little more than that the band is flat there. The formula is averaged over 400 directions d, along each of which the inverse mass is the sum of d²/m over x, y and z.

| Phonon (meV) | Strength s | Hole at 0 K (meV) | Electron at 0 K (meV) | Hole at 300 K (meV) | Electron at 300 K (meV) | Hole at 600 K (meV) | Electron at 600 K (meV) |
| --- | --- | --- | --- | --- | --- | --- | --- |
| 4.90 | 0.0004 | 0.3 | 0.1 | 1.2 | 0.8 | 2.2 | 1.4 |
| 6.12 | 0.0003 | 0.2 | 0.1 | 0.7 | 0.5 | 1.2 | 0.9 |
| 6.79 | 0.0007 | 0.6 | 0.3 | 1.4 | 1.0 | 2.4 | 1.9 |
| 7.29 | 0.0004 | 0.4 | 0.2 | 0.9 | 0.6 | 1.4 | 1.2 |
| 7.71 | 0.0003 | 0.3 | 0.1 | 0.6 | 0.5 | 0.9 | 0.8 |
| 7.96 | 0.0004 | 0.4 | 0.2 | 0.7 | 0.6 | 1.1 | 1.0 |
| 8.45 | 0.0002 | 0.2 | 0.1 | 0.3 | 0.2 | 0.4 | 0.4 |
| 8.62 | 0.0001 | 0.1 | 0.0 | 0.2 | 0.2 | 0.3 | 0.3 |
| 8.73 | 0.0022 | 2.1 | 1.0 | 3.7 | 3.1 | 5.5 | 5.5 |
| 9.52 | 0.0001 | 0.1 | 0.1 | 0.2 | 0.2 | 0.3 | 0.3 |
| 9.81 | 0.0001 | 0.1 | 0.1 | 0.2 | 0.2 | 0.3 | 0.3 |
| 10.44 | 0.0002 | 0.2 | 0.1 | 0.3 | 0.3 | 0.4 | 0.5 |
| 11.17 | 0.0005 | 0.5 | 0.3 | 0.6 | 0.6 | 0.8 | 1.1 |
| 11.58 | 0.0007 | 0.7 | 0.3 | 0.8 | 0.8 | 1.0 | 1.4 |
| 12.06 | 0.0013 | 1.3 | 0.7 | 1.5 | 1.6 | 1.6 | 2.7 |
| 12.28 | 0.0001 | 0.1 | 0.1 | 0.1 | 0.1 | 0.1 | 0.2 |
| 12.50 | 0.0003 | 0.3 | 0.2 | 0.4 | 0.4 | 0.4 | 0.7 |
| 12.59 | 0.0003 | 0.3 | 0.1 | 0.3 | 0.3 | 0.3 | 0.6 |
| 13.08 | 0.0002 | 0.2 | 0.1 | 0.2 | 0.2 | 0.2 | 0.3 |
| 14.10 | 0.0001 | 0.1 | 0.1 | 0.1 | 0.1 | 0.1 | 0.2 |
| 14.15 | 0.0001 | 0.1 | 0.1 | 0.1 | 0.1 | 0.1 | 0.2 |
| 14.74 | 0.0002 | 0.2 | 0.1 | 0.2 | 0.2 | 0.1 | 0.3 |
| 15.09 | 0.0002 | 0.2 | 0.1 | 0.1 | 0.2 | 0.1 | 0.3 |
| 15.16 | 0.0002 | 0.2 | 0.1 | 0.1 | 0.2 | 0.1 | 0.3 |
| 15.31 | 0.0002 | 0.3 | 0.1 | 0.2 | 0.3 | 0.1 | 0.4 |
| 15.45 | 0.0007 | 0.8 | 0.4 | 0.5 | 0.8 | 0.3 | 1.3 |
| 15.69 | 0.0005 | 0.5 | 0.3 | 0.4 | 0.5 | 0.1 | 0.8 |
| 15.81 | 0.0003 | 0.4 | 0.2 | 0.2 | 0.4 | 0.1 | 0.6 |
| 16.05 | 0.0002 | 0.2 | 0.1 | 0.2 | 0.2 | 0.1 | 0.4 |
| 16.09 | 0.0001 | 0.2 | 0.1 | 0.1 | 0.2 | 0.0 | 0.3 |
| 16.82 | 0.0001 | 0.2 | 0.1 | 0.1 | 0.2 | 0.0 | 0.2 |
| 16.92 | 0.0002 | 0.3 | 0.1 | 0.2 | 0.3 | 0.0 | 0.4 |
| 17.09 | 0.0004 | 0.5 | 0.3 | 0.3 | 0.5 | 0.0 | 0.7 |
| 17.37 | 0.0001 | 0.1 | 0.1 | 0.1 | 0.1 | 0.0 | 0.2 |
| 17.52 | 0.0013 | 1.4 | 0.8 | 0.8 | 1.4 | 0.0 | 2.2 |
| 17.76 | 0.0001 | 0.2 | 0.1 | 0.1 | 0.1 | 0.0 | 0.2 |
| 17.88 | 0.0003 | 0.3 | 0.2 | 0.2 | 0.3 | 0.0 | 0.5 |
| 18.39 | 0.0008 | 0.9 | 0.5 | 0.5 | 0.8 | −0.1 | 1.4 |
| 18.54 | 0.0002 | 0.2 | 0.1 | 0.1 | 0.2 | 0.0 | 0.3 |
| 18.65 | 0.0001 | 0.1 | 0.1 | 0.1 | 0.1 | 0.0 | 0.2 |
| 18.74 | 0.0004 | 0.4 | 0.2 | 0.2 | 0.4 | −0.1 | 0.6 |
| 18.80 | 0.0001 | 0.1 | 0.1 | 0.1 | 0.1 | 0.0 | 0.2 |
| 18.91 | 0.0002 | 0.3 | 0.2 | 0.1 | 0.3 | −0.1 | 0.4 |
| 19.12 | 0.0005 | 0.5 | 0.3 | 0.3 | 0.5 | −0.1 | 0.8 |
| 19.26 | 0.0017 | 1.9 | 1.1 | 1.0 | 1.8 | −0.4 | 2.8 |
| 19.41 | 0.0008 | 0.9 | 0.5 | 0.4 | 0.8 | −0.2 | 1.2 |
| 19.77 | 0.0005 | 0.5 | 0.3 | 0.3 | 0.5 | −0.1 | 0.7 |
| 19.95 | 0.0003 | 0.3 | 0.2 | 0.2 | 0.3 | −0.1 | 0.5 |
| 20.15 | 0.0001 | 0.1 | 0.1 | 0.1 | 0.1 | 0.0 | 0.2 |
| 20.20 | 0.0002 | 0.2 | 0.1 | 0.1 | 0.2 | −0.1 | 0.3 |
| 20.56 | 0.0013 | 1.5 | 0.8 | 0.7 | 1.3 | −0.4 | 2.0 |
| 20.73 | 0.0004 | 0.5 | 0.3 | 0.2 | 0.4 | −0.1 | 0.7 |
| 20.95 | 0.0005 | 0.6 | 0.3 | 0.3 | 0.5 | −0.2 | 0.8 |
| 21.31 | 0.0007 | 0.8 | 0.4 | 0.4 | 0.7 | −0.2 | 1.0 |
| 21.74 | 0.0003 | 0.4 | 0.2 | 0.2 | 0.3 | −0.1 | 0.5 |
| 22.04 | 0.0012 | 1.3 | 0.8 | 0.6 | 1.1 | −0.4 | 1.8 |
| 22.17 | 0.0009 | 1.1 | 0.6 | 0.5 | 0.9 | −0.3 | 1.4 |
| 22.53 | 0.0003 | 0.3 | 0.2 | 0.1 | 0.3 | −0.1 | 0.4 |
| 22.60 | 0.0002 | 0.2 | 0.1 | 0.1 | 0.2 | −0.1 | 0.3 |
| 22.74 | 0.0004 | 0.5 | 0.3 | 0.2 | 0.4 | −0.2 | 0.6 |
| 22.93 | 0.0014 | 1.6 | 0.9 | 0.8 | 1.4 | −0.5 | 2.1 |
| 23.16 | 0.0014 | 1.6 | 0.9 | 0.8 | 1.4 | −0.5 | 2.0 |
| 23.36 | 0.0014 | 1.7 | 0.9 | 0.8 | 1.4 | −0.5 | 2.1 |
| 23.44 | 0.0003 | 0.4 | 0.2 | 0.2 | 0.3 | −0.1 | 0.5 |
| 23.90 | 0.0004 | 0.4 | 0.2 | 0.2 | 0.3 | −0.1 | 0.5 |
| 24.07 | 0.0001 | 0.1 | 0.1 | 0.1 | 0.1 | 0.0 | 0.1 |
| 24.22 | 0.0001 | 0.2 | 0.1 | 0.1 | 0.1 | 0.0 | 0.2 |
| 24.64 | 0.0011 | 1.3 | 0.8 | 0.7 | 1.1 | −0.3 | 1.6 |
| 25.04 | 0.0011 | 1.3 | 0.7 | 0.7 | 1.0 | −0.3 | 1.5 |
| 25.74 | 0.0005 | 0.6 | 0.3 | 0.3 | 0.5 | −0.1 | 0.7 |
| 25.93 | 0.0002 | 0.3 | 0.2 | 0.2 | 0.2 | −0.1 | 0.3 |
| 26.34 | 0.0005 | 0.6 | 0.4 | 0.4 | 0.5 | −0.1 | 0.7 |
| 26.54 | 0.0007 | 0.8 | 0.5 | 0.4 | 0.6 | −0.1 | 0.9 |
| 26.87 | 0.0014 | 1.7 | 1.0 | 1.0 | 1.4 | −0.2 | 2.0 |
| 27.16 | 0.0001 | 0.1 | 0.1 | 0.1 | 0.1 | 0.0 | 0.1 |
| 27.20 | 0.0002 | 0.2 | 0.1 | 0.1 | 0.2 | 0.0 | 0.3 |
| 27.54 | 0.0001 | 0.1 | 0.1 | 0.1 | 0.1 | 0.0 | 0.2 |
| 27.90 | 0.0008 | 1.0 | 0.6 | 0.6 | 0.8 | −0.1 | 1.1 |
| 28.14 | 0.0004 | 0.5 | 0.3 | 0.3 | 0.4 | 0.0 | 0.5 |
| 28.34 | 0.0013 | 1.6 | 0.9 | 1.0 | 1.2 | −0.1 | 1.7 |
| 28.65 | 0.0010 | 1.2 | 0.7 | 0.7 | 0.9 | 0.0 | 1.3 |
| 29.15 | 0.0017 | 2.0 | 1.2 | 1.3 | 1.6 | 0.0 | 2.2 |
| 29.37 | 0.0018 | 2.1 | 1.3 | 1.4 | 1.6 | 0.1 | 2.3 |
| 29.53 | 0.0002 | 0.2 | 0.1 | 0.1 | 0.2 | 0.0 | 0.2 |
| 29.97 | 0.0036 | 4.4 | 2.6 | 2.9 | 3.3 | 0.3 | 4.7 |
| 30.62 | 0.0019 | 2.3 | 1.4 | 1.6 | 1.8 | 0.2 | 2.4 |
| 30.97 | 0.0030 | 3.6 | 2.2 | 2.5 | 2.8 | 0.5 | 3.8 |
| 31.31 | 0.0020 | 2.5 | 1.5 | 1.7 | 1.9 | 0.4 | 2.6 |
| 31.67 | 0.0010 | 1.2 | 0.7 | 0.8 | 0.9 | 0.2 | 1.2 |
| 32.08 | 0.0023 | 2.8 | 1.7 | 2.0 | 2.1 | 0.5 | 2.9 |
| 32.50 | 0.0017 | 2.1 | 1.3 | 1.6 | 1.6 | 0.5 | 2.2 |
| 33.02 | 0.0058 | 7.1 | 4.3 | 5.3 | 5.3 | 1.8 | 7.2 |
| 33.35 | 0.0010 | 1.2 | 0.7 | 0.9 | 0.9 | 0.3 | 1.2 |
| 33.72 | 0.0040 | 4.9 | 3.0 | 3.7 | 3.7 | 1.4 | 5.0 |
| 34.43 | 0.0002 | 0.2 | 0.1 | 0.1 | 0.1 | 0.1 | 0.2 |
| 34.76 | 0.0008 | 1.0 | 0.6 | 0.8 | 0.8 | 0.4 | 1.0 |
| 35.34 | 0.0026 | 3.2 | 1.9 | 2.5 | 2.3 | 1.2 | 3.1 |
| 35.53 | 0.0023 | 2.8 | 1.7 | 2.2 | 2.1 | 1.1 | 2.7 |
| 35.97 | 0.0020 | 2.5 | 1.5 | 2.0 | 1.8 | 1.0 | 2.4 |
| 36.48 | 0.0077 | 9.6 | 5.9 | 7.7 | 7.0 | 4.1 | 9.2 |
| 36.84 | 0.0018 | 2.2 | 1.4 | 1.8 | 1.6 | 1.0 | 2.1 |
| 37.24 | 0.0112 | 14.0 | 8.7 | 11.5 | 10.2 | 6.4 | 13.3 |
| 37.69 | 0.0019 | 2.3 | 1.5 | 1.9 | 1.7 | 1.1 | 2.2 |
| 37.96 | 0.0078 | 9.7 | 6.0 | 8.1 | 7.1 | 4.7 | 9.2 |
| 38.53 | 0.0017 | 2.1 | 1.3 | 1.8 | 1.5 | 1.1 | 2.0 |
| 38.99 | 0.0020 | 2.5 | 1.6 | 2.1 | 1.8 | 1.3 | 2.3 |
| 39.41 | 0.0004 | 0.5 | 0.3 | 0.4 | 0.4 | 0.3 | 0.4 |
| 39.85 | 0.0023 | 2.9 | 1.8 | 2.5 | 2.1 | 1.6 | 2.7 |
| 40.28 | 0.0009 | 1.1 | 0.7 | 1.0 | 0.8 | 0.6 | 1.0 |
| 40.67 | 0.0003 | 0.4 | 0.3 | 0.4 | 0.3 | 0.2 | 0.4 |
| 41.06 | 0.0025 | 3.2 | 2.0 | 2.8 | 2.3 | 1.9 | 2.9 |
| 41.41 | 0.0018 | 2.3 | 1.4 | 2.0 | 1.6 | 1.4 | 2.1 |
| 41.80 | 0.0014 | 1.8 | 1.1 | 1.6 | 1.3 | 1.1 | 1.6 |
| 42.13 | 0.0015 | 2.0 | 1.2 | 1.7 | 1.4 | 1.2 | 1.8 |
| 42.97 | 0.0009 | 1.2 | 0.8 | 1.1 | 0.8 | 0.8 | 1.1 |
| 43.69 | 0.0007 | 0.9 | 0.6 | 0.8 | 0.6 | 0.6 | 0.8 |
| 43.92 | 0.0013 | 1.7 | 1.1 | 1.5 | 1.2 | 1.1 | 1.5 |
| 44.54 | 0.0034 | 4.3 | 2.8 | 3.9 | 3.1 | 2.9 | 3.8 |
| 45.17 | 0.0010 | 1.2 | 0.8 | 1.1 | 0.9 | 0.8 | 1.1 |
| 45.50 | 0.0003 | 0.3 | 0.2 | 0.3 | 0.2 | 0.2 | 0.3 |
| 45.87 | 0.0006 | 0.8 | 0.5 | 0.7 | 0.5 | 0.5 | 0.7 |
| 46.36 | 0.0028 | 3.5 | 2.3 | 3.2 | 2.5 | 2.5 | 3.1 |
| 47.22 | 0.0027 | 3.5 | 2.3 | 3.2 | 2.5 | 2.5 | 3.0 |
| 48.30 | 0.0014 | 1.8 | 1.2 | 1.6 | 1.3 | 1.3 | 1.5 |
| 49.08 | 0.0004 | 0.5 | 0.3 | 0.5 | 0.4 | 0.4 | 0.4 |
| 49.68 | 0.0021 | 2.8 | 1.8 | 2.6 | 2.0 | 2.1 | 2.3 |
| 50.18 | 0.0004 | 0.5 | 0.3 | 0.4 | 0.3 | 0.4 | 0.4 |
| 50.98 | 0.0065 | 8.4 | 5.5 | 7.9 | 5.9 | 6.5 | 7.0 |
| 52.06 | 0.0028 | 3.7 | 2.4 | 3.5 | 2.6 | 2.9 | 3.0 |
| 52.75 | 0.0060 | 7.8 | 5.2 | 7.4 | 5.5 | 6.2 | 6.4 |
| 53.59 | 0.0003 | 0.4 | 0.3 | 0.4 | 0.3 | 0.4 | 0.4 |
| 54.33 | 0.0044 | 5.8 | 3.9 | 5.5 | 4.1 | 4.7 | 4.7 |
| 54.97 | 0.0118 | 15.5 | 10.4 | 14.8 | 11.0 | 12.8 | 12.7 |
| 56.43 | 0.0067 | 8.8 | 5.9 | 8.4 | 6.2 | 7.3 | 7.1 |
| 56.80 | 0.0016 | 2.1 | 1.4 | 2.0 | 1.5 | 1.8 | 1.7 |
| 58.27 | 0.0012 | 1.6 | 1.1 | 1.5 | 1.1 | 1.4 | 1.3 |
| 58.48 | 0.0027 | 3.6 | 2.4 | 3.4 | 2.5 | 3.0 | 2.9 |
| 59.69 | 0.0205 | 27.0 | 18.4 | 26.1 | 19.1 | 23.3 | 21.5 |
| 60.34 | 0.0048 | 6.4 | 4.4 | 6.2 | 4.5 | 5.5 | 5.1 |
| 60.84 | 0.0122 | 16.2 | 11.0 | 15.7 | 11.5 | 14.1 | 12.8 |
| 61.13 | 0.0166 | 21.9 | 15.0 | 21.3 | 15.5 | 19.1 | 17.4 |
| 64.76 | 0.0439 | 58.4 | 40.3 | 57.0 | 41.5 | 52.1 | 45.6 |
| 69.09 | 0.0005 | 0.6 | 0.4 | 0.6 | 0.5 | 0.6 | 0.5 |
| 73.24 | 0.0137 | 18.4 | 13.0 | 18.1 | 13.2 | 17.0 | 14.0 |
| Sum | 0.2981 | 377.5 | 243.8 | 335.8 | 282.8 | 247.6 | 355.4 |

Both edges move into the gap, so its shift is minus their sum. A band isn't parabolic over the whole sphere, so the sum is repeated with every mass halved and doubled, and the larger change is its error bar.

| T (K) | Shift of the gap (meV) | With the masses halved | Doubled | Error bar |
| --- | --- | --- | --- | --- |
| 0 | −621.3 | −531.2 | −701.1 | 90.0 |
| 300 | −618.6 | −552.5 | −685.4 | 66.8 |
| 600 | −602.9 | −565.4 | −645.8 | 42.9 |

Fröhlich's coupling constant, the sum of s e²k/2ħω averaged over directions, is 22.19 for holes and 8.13 for electrons with these masses. The carriers' calculation uses its own bands' thermally averaged masses and one effective phonon, so its constants differ.

### Thermal expansion

The supercells keep the static lattice. In the calculation of compression and biaxial strain, VASP's relaxations under pressure changed this polymorph's gap by dE/d ln V = 1.36 eV. The calculation of thermal expansion and heat capacity works to first order in the phonons' Grüneisen tensors, in the structure search's learned potential, which isn't PET-MAD. It gave the volume's expansion coefficient, in 10⁻⁶/K, as 52.6 at 100 K, 72.3 at 200 K, 78.7 at 300 K, 81.3 at 400 K and 83.5 at 600 K. That is joined by straight lines from zero at 0 K and integrated. This leaves out the expansion by zero-point motion, and takes the cell to swell in the shape in which it shrinks under pressure.

| T (K) | ΔV/V | Shift of the gap (meV) |
| --- | --- | --- |
| 300 | 0.01642 | 1.36 eV × 0.01642 = +22.4 |
| 600 | 0.04090 | 1.36 eV × 0.04090 = +55.8 |

### Error bars and the sum

The sampling error is the standard error over the patterns. The error from the choice of levels is the difference from the wide groups' mean shifts, of −145.2 meV at 0 K, −263.7 meV at 300 K and −478.3 meV at 600 K. The error from the size is the difference between the two supercells' wide groups at 300 K, |−263.7 − (−187.1)| = 76.5 meV, or that difference's standard error of 60.5 meV if it is more. It includes the smaller supercell's sampling noise and its coarser sum over the electrons' wave vectors, and tests no direction in which the two are equally long. At another temperature it is multiplied by the ratio of the wide groups' shifts, capped at 2. The error from the amplitudes is the shift times |1/√r − 1| at 0 K, and times |1/r − 1| above.

| T (K) | Sampling (meV) | Choice of levels (meV) | Supercell's size, by the wider groups (meV) | Amplitudes (meV) | In quadrature (meV) | DFT's restoring work over the harmonic one |
| --- | --- | --- | --- | --- | --- | --- |
| 0 | 21.0 | 126.2 | 42.2 | 5.2 | 134.8 | 1.04 |
| 300 | 20.2 | 172.6 | 76.5 | 38.0 | 193.7 | 1.10 |
| 600 | 46.1 | 237.2 | 138.8 | 115.0 | 301.5 | 1.19 |

The parts add up as follows, and their bars in quadrature.

| T (K) | In the supercell (meV) | By longer polar waves (meV) | By expansion (meV) | In all (meV) |
| --- | --- | --- | --- | --- |
| 0 | −271 ± 135 | −621 ± 90 | 0 | −892 ± 162 |
| 300 | −436 ± 194 | −619 ± 67 | +22 | −1033 ± 205 |
| 600 | −715 ± 301 | −603 ± 43 | +56 | −1262 ± 305 |

Between 300 and 600 K the slope is (−1262 − (−1033))/300 = −0.763 meV/K. The patterns' own slopes in the supercell are −0.970, −1.078 and −0.744 meV/K, with a standard error of 0.099. The errors from the levels, the size and the amplitudes change between those temperatures by 0.215, 0.208 and 0.257 meV/K, and all four in quadrature give ±0.406 meV/K.

If one phonon of energy E did it all, the supercell's shift would be A coth(E/2kT). A least-squares fit to the three temperatures gives A = −279.3 meV and E = 42.1 meV, and misses by at most 20.4 meV. Fitted one at a time, the patterns give 35.9, 41.8 and 49.4 meV, a standard error of 3.9. Fitted in the same way, the wider groups of levels give 32.5. The supercell's mean phonon has 27.6 meV.

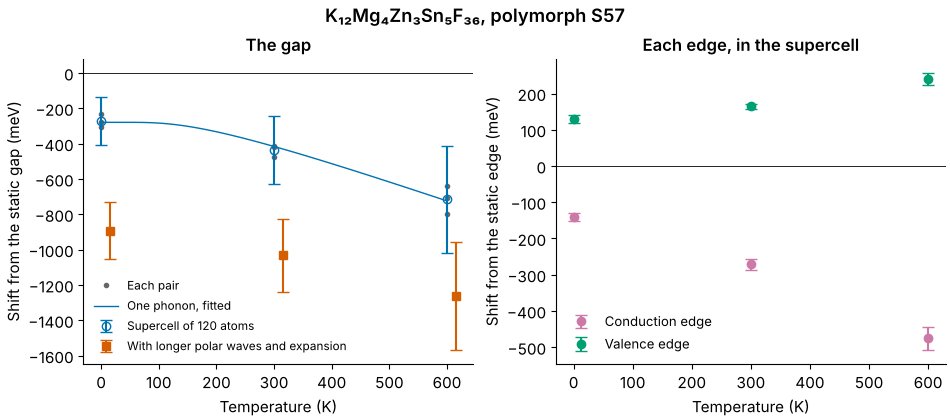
The gap's shift from its value with the atoms at rest, with its error bars (left), and each edge's shift in the main supercell, with its standard error (right). Points of one temperature are set a little apart.

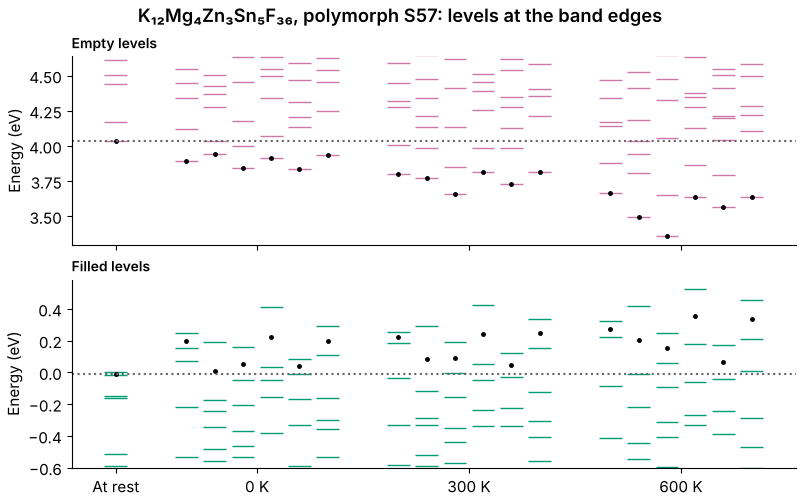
The levels at each band edge's wave vector in the main supercell, at rest and in each displaced arrangement that is used, measured from the highest filled level at rest. Black dots are the means that stand for the edges, and the dotted lines are those at rest.

### Limits

No bar covers the functional's error in the coupling, or the error of the expansion's part. Self-trapping and spin–orbit coupling are left out. Each edge is followed at one wave vector, and another may pass it.

Fröhlich's coupling constant is 22.2 for holes and 8.1 for electrons, from the masses at the very edges and summed over all polar phonons (thermally averaged masses and one effective phonon, as used for mobility, give other values). The longer polar waves are taken only to lowest order, which no bar covers.

The longer polar waves' part is for a free electron and a free hole, and would be smaller for a bound pair. Its bar is from halving and doubling the masses.

The expansion by zero-point motion is left out.

### Wall time and hardware

Phonons by finite displacements in PET-MAD, supercells of 120 and 60 atoms: 218 s of wall time on 16 virtual x86-64 CPUs (Intel(R) Xeon(R) Processor @ 2.80GHz), loading included
